# Simulated properties of K2TlAgHg2Sb6O18, polymorph F1 (part 2 of 5)

The nominal charges in K2TlAgHg2Sb6O18 are K +1, Tl +1, Ag +1, Hg +1, Sb +5 and O -2. A structure search gave the polymorphs and their orderings their names. Our DFT code, like VASP, is a plane-wave DFT code. These logs supplement a report on the compound, whose other calculations supply the inputs that aren't derived here.

F1-1, one ordering of polymorph F1, as relaxed in r²SCAN+rVV10 with no U, in fractional coordinates:
P1; a 7.378, b 10.383, c 12.744, α 114.0, β 106.7, γ 90.1
K 0.238 0.381 0.475
K 0.373 0.520 0.327
K 0.764 0.911 0.531
K 0.050 0.195 0.673
Tl 0.817 0.595 0.321
Tl 0.497 0.280 0.684
Ag 0.578 0.722 0.161
Ag 0.281 0.869 0.006
Hg 0.425 0.608 0.903
Hg 0.675 0.844 0.011
Hg 0.067 0.097 0.116
Hg 0.946 0.970 0.883
Sb 0.928 0.546 0.834
Sb 0.097 0.709 0.165
Sb 0.772 0.371 0.000
Sb 0.266 0.374 0.001
Sb 0.598 0.212 0.166
Sb 0.761 0.377 0.500
Sb 0.431 0.044 0.334
Sb 0.926 0.041 0.335
Sb 0.261 0.877 0.500
Sb 0.431 0.045 0.833
Sb 0.098 0.710 0.665
Sb 0.590 0.706 0.666
O 0.019 0.305 0.999
O 0.015 0.703 0.000
O 0.282 0.570 0.130
O 0.761 0.437 0.873
O 0.157 0.445 0.872
O 0.886 0.565 0.127
O 0.519 0.442 0.000
O 0.522 0.057 0.000
O 0.255 0.186 0.870
O 0.784 0.320 0.136
O 0.385 0.315 0.130
O 0.646 0.185 0.864
O 0.678 0.968 0.334
O 0.679 0.362 0.333
O 0.937 0.232 0.464
O 0.423 0.101 0.202
O 0.802 0.095 0.200
O 0.545 0.235 0.462
O 0.170 0.110 0.319
O 0.168 0.723 0.332
O 0.917 0.852 0.202
O 0.432 0.990 0.465
O 0.050 0.985 0.464
O 0.310 0.854 0.204
O 0.342 0.634 0.665
O 0.343 0.029 0.666
O 0.603 0.897 0.796
O 0.081 0.773 0.537
O 0.473 0.767 0.535
O 0.220 0.899 0.798
O 0.852 0.790 0.681
O 0.836 0.389 0.667
O 0.585 0.520 0.535
O 0.106 0.648 0.794
O 0.715 0.650 0.797
O 0.966 0.524 0.534
K has 6 O at 2.57–2.79 Å; Tl has 5 or 6 O at 2.52–3.00 Å (uncounted ones from 3.08); Ag has 6 O at 2.47–2.83 Å; Hg has 3 or 6 O at 2.38–2.91 Å (uncounted ones from 2.96); Sb has 6 O at 1.95–2.04 Å.
By those neighbours, the K polyhedra share corners with one another and form chains; no two Tl share an anion; the Ag polyhedra share corners with one another and form isolated groups; the Hg polyhedra share corners with one another and form isolated groups; the Sb polyhedra share corners with one another and form a three-dimensional network. All the bonds between cations and anions together form a three-dimensional network.

F1-26, an ordering of polymorph F1, as relaxed in r²SCAN+rVV10 with no U, in fractional coordinates:
P1; a 7.363, b 10.400, c 12.742, α 65.9, β 73.3, γ 90.0
K 0.753 0.621 0.489
K 0.619 0.481 0.328
K 0.119 0.441 0.328
K 0.253 0.139 0.489
Tl 0.040 0.826 0.695
Tl 0.541 0.727 0.696
Ag 0.240 0.127 0.001
Ag 0.736 0.121 0.001
Hg 0.432 0.242 0.119
Hg 0.552 0.365 0.881
Hg 0.933 0.889 0.119
Hg 0.051 0.004 0.881
Sb 0.068 0.457 0.836
Sb 0.903 0.292 0.167
Sb 0.232 0.625 0.002
Sb 0.732 0.622 0.002
Sb 0.403 0.790 0.167
Sb 0.239 0.625 0.501
Sb 0.571 0.955 0.337
Sb 0.071 0.957 0.337
Sb 0.739 0.123 0.501
Sb 0.568 0.956 0.836
Sb 0.906 0.291 0.667
Sb 0.406 0.292 0.667
O 0.983 0.692 0.000
O 0.983 0.299 0.001
O 0.718 0.430 0.131
O 0.245 0.564 0.871
O 0.855 0.568 0.865
O 0.119 0.432 0.129
O 0.484 0.558 0.998
O 0.482 0.949 0.001
O 0.745 0.815 0.872
O 0.219 0.688 0.132
O 0.618 0.687 0.129
O 0.355 0.815 0.866
O 0.328 0.038 0.325
O 0.325 0.638 0.335
O 0.064 0.769 0.468
O 0.581 0.898 0.205
O 0.191 0.898 0.206
O 0.454 0.767 0.466
O 0.828 0.887 0.325
O 0.826 0.276 0.334
O 0.081 0.146 0.204
O 0.564 0.012 0.468
O 0.954 0.017 0.466
O 0.692 0.145 0.206
O 0.651 0.363 0.676
O 0.658 0.973 0.669
O 0.395 0.103 0.798
O 0.915 0.233 0.537
O 0.532 0.236 0.536
O 0.782 0.102 0.799
O 0.151 0.210 0.677
O 0.158 0.608 0.669
O 0.415 0.479 0.537
O 0.895 0.350 0.797
O 0.283 0.349 0.799
O 0.032 0.477 0.536
K has 6 O at 2.56–2.73 Å; Tl has 4 O at 2.55–3.05 Å; Ag has 6 O at 2.57–2.66 Å; Hg has 4 or 5 O at 2.48–2.98 Å (uncounted ones from 2.99); Sb has 6 O at 1.96–2.01 Å.
By those neighbours, the K polyhedra share corners with one another and form chains; no two Tl share an anion; the Ag polyhedra share corners with one another and form chains; the Hg polyhedra share corners with one another and form isolated groups; the Sb polyhedra share corners with one another and form a three-dimensional network. All the bonds between cations and anions together form a three-dimensional network.

A calculation below may use another cell or other axes, or relax the structure again.

## Infrared spectrum and reflectivity: polymorph F1 of K2TlAgHg2Sb6O18

Polymorph F1 of K2TlAgHg2Sb6O18 has several orderings, and each that is calculated stands for those nearest to it. At 300 K, ordering F1-1 (P1) stands for 70% and ordering F1-26 (Cc) stands for 29% of the polymorph. Orderings that stand for the other 1% weren't taken further.

### Ordering F1-1 (P1)

#### The lines

A vibration absorbs infrared light if it moves charge. Its dipole p is the sum over the atoms of the Born charge times the mass-weighted eigenvector over the root of the mass. The modes are from r²SCAN+rVV10 and the Born charges from r²SCAN, both in our DFT code. A line's strength, averaged over directions, is 974.88 |p|² in km/mol of cells, with p in e/√amu. For the strongest, at 686 cm⁻¹ (A), that is 974.88 × 3.40270 = 3317.2 km/mol, or 1658.6 for each of the cell's 2 formula units.

| cm⁻¹ | µm | Symmetry | Strength (km/mol per formula unit) | Share of all (%) | Share along x, y, z (%) | Kinetic energy and motion |
| --- | --- | --- | --- | --- | --- | --- |
| 24.2 | 412.6 | A | 17.0 | 0.1 | 33 36 32 | Hg 53%, Ag 27% |
| 29.8 | 335.5 | A | 25.4 | 0.1 | 32 68 0 | Hg 40%, Tl 33%, K 20% |
| 32.7 | 305.6 | A | 21.3 | 0.1 | 35 33 32 | Hg 56%, Ag 19% |
| 34.2 | 292.8 | A | 11.8 | 0.1 | 90 10 0 | Hg 69% |
| 38.0 | 263.4 | A | 9.97 | 0.0 | 8 11 82 | Tl 59%, K 30% |
| 39.2 | 255.0 | A | 12.3 | 0.1 | 15 72 12 | Hg 74% |
| 39.5 | 253.1 | A | 15.3 | 0.1 | 1 93 6 | Hg 68%, Ag 17% |
| 41.6 | 240.2 | A | 15.1 | 0.1 | 3 35 62 | Hg 67% |
| 45.5 | 219.5 | A | 19.6 | 0.1 | 13 76 11 | Tl 63% |
| 48.2 | 207.3 | A | 23.1 | 0.1 | 18 14 67 | Tl 63%, Hg 23% |
| 48.3 | 206.9 | A | 20.6 | 0.1 | 66 8 25 | Hg 49%, Tl 32% |
| 51.0 | 195.9 | A | 19.6 | 0.1 | 34 42 24 | Hg 40%, Tl 34% |
| 54.2 | 184.5 | A | 10.6 | 0.0 | 54 44 2 | Hg 54%, Tl 27% |
| 59.1 | 169.1 | A | 9.74 | 0.0 | 7 92 1 | Hg 59%, Tl 20% |
| 61.5 | 162.5 | A | 31.9 | 0.1 | 93 5 2 | Tl 47%, Hg 22% |
| 67.3 | 148.7 | A | 25.3 | 0.1 | 3 0 97 | Hg 68% |
| 67.7 | 147.7 | A | 1.31 | 0.0 | 17 57 26 | Sb 33%, O 28%, Hg 21% |
| 76.1 | 131.4 | A | 1.69 | 0.0 | 19 26 55 | Ag 52%, Tl 18% |
| 78.0 | 128.2 | A | 0.792 | 0.0 | 2 58 40 | K 49%, Tl 28% |
| 80.8 | 123.8 | A | 16.3 | 0.1 | 66 3 31 | Ag 62%, Sb 16% |
| 83.6 | 119.6 | A | 9.20 | 0.0 | 34 4 62 | Ag 52%, Hg 20% |
| 85.5 | 117.0 | A | 11.6 | 0.1 | 2 14 84 | Ag 57%, Hg 27% |
| 92.6 | 108.0 | A | 1.28 | 0.0 | 5 10 85 | K 53%, Tl 27% |
| 96.3 | 103.9 | A | 6.63 | 0.0 | 25 68 7 | Ag 59%, Hg 20% |
| 99.0 | 101.0 | A | 2.66 | 0.0 | 46 1 53 | Sb 31%, O 30%, Ag 19% |
| 101.6 | 98.4 | A | 0.761 | 0.0 | 30 70 0 | Ag 43%, Hg 20%, Sb 19% |
| 105.4 | 94.9 | A | 0.0598 | 0.0 | 27 65 8 | Sb 42%, O 35% |
| 110.3 | 90.7 | A | 14.0 | 0.1 | 1 0 99 | K 59%, Sb 21%, O 16% |
| 115.1 | 86.9 | A | 4.43 | 0.0 | 31 54 15 | Sb 45%, O 36% |
| 117.8 | 84.9 | A | 12.4 | 0.1 | 57 43 1 | K 42%, Sb 27%, O 22% |
| 123.9 | 80.7 | A | 4.43 | 0.0 | 0 0 100 | K 42%, Sb 32%, O 22% |
| 127.0 | 78.7 | A | 7.53 | 0.0 | 38 62 0 | Sb 42%, O 38% |
| 129.2 | 77.4 | A | 2.73 | 0.0 | 11 8 81 | Sb 40%, K 29%, O 25% |
| 129.6 | 77.2 | A | 17.2 | 0.1 | 54 44 2 | Sb 37%, K 32%, O 24% |
| 136.9 | 73.1 | A | 3.92 | 0.0 | 51 45 4 | Sb 47%, O 26%, K 25% |
| 138.2 | 72.3 | A | 0.316 | 0.0 | 25 15 60 | Sb 53%, O 38% |
| 140.3 | 71.3 | A | 0.498 | 0.0 | 23 41 35 | Sb 48%, O 33% |
| 142.4 | 70.2 | A | 1.86 | 0.0 | 0 57 43 | Sb 56%, O 30% |
| 143.3 | 69.8 | A | 3.60 | 0.0 | 3 85 12 | Sb 53%, O 28%, K 16% |
| 144.0 | 69.5 | A | 1.43 | 0.0 | 0 72 28 | Sb 52%, O 29% |
| 148.2 | 67.5 | A | 1.97 | 0.0 | 0 7 93 | Sb 48%, O 37% |
| 149.9 | 66.7 | A | 1.80 | 0.0 | 44 31 25 | Hg 54%, Sb 21% |
| 153.5 | 65.1 | A | 0.510 | 0.0 | 18 39 43 | Sb 71%, O 22% |
| 159.9 | 62.5 | A | 0.0935 | 0.0 | 2 69 29 | Sb 55%, O 27% |
| 160.4 | 62.3 | A | 0.710 | 0.0 | 95 0 5 | Sb 54%, O 19% |
| 164.6 | 60.7 | A | 3.44 | 0.0 | 75 22 3 | Sb 41%, O 36%, K 19% |
| 169.4 | 59.0 | A | 0.365 | 0.0 | 76 24 0 | Sb 38%, K 29%, O 23% |
| 171.4 | 58.4 | A | 13.2 | 0.1 | 27 71 3 | K 38%, Sb 30%, O 22% |
| 173.6 | 57.6 | A | 0.0633 | 0.0 | 90 4 5 | Hg 59%, Sb 18% |
| 176.5 | 56.6 | A | 3.54 | 0.0 | 0 1 99 | O 46%, Sb 35%, K 17% |
| 183.0 | 54.6 | A | 1.57 | 0.0 | 0 6 94 | K 50%, O 31%, Sb 18% |
| 183.7 | 54.4 | A | 3.86 | 0.0 | 12 85 3 | O 48%, Sb 32%, K 16% |
| 184.7 | 54.2 | A | 9.40 | 0.0 | 3 52 46 | O 51%, Sb 23%, K 23% |
| 187.1 | 53.4 | A | 12.6 | 0.1 | 6 79 15 | O 50%, K 30%, Sb 19% |
| 188.3 | 53.1 | A | 8.08 | 0.0 | 3 4 94 | O 42%, Sb 32%, K 24% |
| 190.8 | 52.4 | A | 9.11 | 0.0 | 23 75 2 | O 42%, Sb 30%, K 24% |
| 192.2 | 52.0 | A | 7.13 | 0.0 | 30 0 70 | Sb 45%, O 36% |
| 194.1 | 51.5 | A | 5.51 | 0.0 | 4 6 90 | O 41%, Sb 39%, K 18% |
| 197.5 | 50.6 | A | 62.9 | 0.3 | 97 3 0 | O 43%, Sb 40% |
| 198.5 | 50.4 | A | 0.688 | 0.0 | 67 6 28 | Sb 51%, O 42% |
| 200.7 | 49.8 | A | 31.5 | 0.1 | 69 31 0 | O 46%, Sb 30%, K 22% |
| 206.9 | 48.3 | A | 55.4 | 0.2 | 21 41 38 | O 51%, Sb 37% |
| 209.3 | 47.8 | A | 154 | 0.7 | 45 32 23 | Sb 47%, O 41% |
| 212.8 | 47.0 | A | 121 | 0.5 | 55 8 37 | O 48%, Sb 42% |
| 214.0 | 46.7 | A | 28.1 | 0.1 | 67 14 19 | O 52%, Sb 40% |
| 215.6 | 46.4 | A | 5.71 | 0.0 | 28 50 22 | Sb 48%, O 46% |
| 216.2 | 46.3 | A | 128 | 0.6 | 12 88 0 | O 54%, Sb 37% |
| 220.2 | 45.4 | A | 530 | 2.3 | 0 0 100 | O 56%, Sb 39% |
| 222.9 | 44.9 | A | 478 | 2.1 | 32 66 2 | O 50%, Sb 42% |
| 223.6 | 44.7 | A | 224 | 1.0 | 45 54 0 | O 48%, Sb 39% |
| 229.2 | 43.6 | A | 363 | 1.6 | 0 12 88 | O 49%, Sb 31%, K 19% |
| 233.3 | 42.9 | A | 530 | 2.3 | 45 50 5 | O 41%, Sb 36%, K 21% |
| 238.0 | 42.0 | A | 143 | 0.6 | 65 30 5 | O 50%, Sb 29%, K 19% |
| 241.2 | 41.5 | A | 252 | 1.1 | 95 2 3 | O 62%, Sb 22%, K 16% |
| 242.4 | 41.3 | A | 27.9 | 0.1 | 98 2 0 | O 80%, Sb 16% |
| 245.4 | 40.8 | A | 78.3 | 0.3 | 2 2 96 | O 63%, Sb 26% |
| 248.7 | 40.2 | A | 35.8 | 0.2 | 32 63 5 | O 64%, Sb 30% |
| 252.5 | 39.6 | A | 27.2 | 0.1 | 33 48 18 | O 75%, Sb 18% |
| 253.0 | 39.5 | A | 9.97 | 0.0 | 1 52 47 | O 55%, Sb 40% |
| 254.3 | 39.3 | A | 32.4 | 0.1 | 58 41 1 | O 55%, Sb 39% |
| 264.1 | 37.9 | A | 6.57 | 0.0 | 13 72 15 | O 67%, Sb 26% |
| 267.4 | 37.4 | A | 7.37 | 0.0 | 71 22 8 | O 88% |
| 269.0 | 37.2 | A | 29.0 | 0.1 | 99 1 0 | O 78%, Sb 18% |
| 271.3 | 36.9 | A | 1.14 | 0.0 | 1 26 73 | O 74%, Sb 20% |
| 274.1 | 36.5 | A | 43.9 | 0.2 | 49 4 47 | O 83% |
| 275.9 | 36.2 | A | 14.1 | 0.1 | 66 19 15 | O 61%, Sb 34% |
| 279.0 | 35.8 | A | 71.9 | 0.3 | 10 63 28 | O 88% |
| 281.0 | 35.6 | A | 9.55 | 0.0 | 53 0 47 | O 88% |
| 283.7 | 35.3 | A | 43.9 | 0.2 | 2 98 0 | Sb 63%, O 36% |
| 285.7 | 35.0 | A | 26.8 | 0.1 | 7 37 56 | O 84% |
| 286.5 | 34.9 | A | 54.3 | 0.2 | 46 15 39 | O 83% |
| 288.9 | 34.6 | A | 108 | 0.5 | 33 24 43 | O 75%, Sb 22% |
| 295.7 | 33.8 | A | 19.4 | 0.1 | 7 46 47 | O 82% |
| 300.7 | 33.3 | A | 17.2 | 0.1 | 19 15 66 | O 75%, Sb 24% |
| 305.5 | 32.7 | A | 3.44 | 0.0 | 54 0 46 | O 70%, Sb 29% |
| 310.2 | 32.2 | A | 5.13 | 0.0 | 1 86 13 | O 78%, Sb 20% |
| 310.7 | 32.2 | A | 25.1 | 0.1 | 35 64 1 | O 74%, Sb 25% |
| 317.6 | 31.5 | A | 1.14 | 0.0 | 78 19 3 | O 71%, Sb 28% |
| 324.3 | 30.8 | A | 22.1 | 0.1 | 10 35 56 | O 60%, Sb 39% |
| 329.7 | 30.3 | A | 20.1 | 0.1 | 23 10 67 | Sb 50%, O 49% |
| 333.7 | 30.0 | A | 18.8 | 0.1 | 11 89 0 | O 69%, Sb 30% |
| 335.1 | 29.8 | A | 137 | 0.6 | 80 20 0 | O 73%, Sb 25% |
| 344.0 | 29.1 | A | 302 | 1.3 | 36 63 0 | O 85% |
| 347.3 | 28.8 | A | 46.3 | 0.2 | 84 14 1 | O 84%, Sb 15% |
| 351.2 | 28.5 | A | 49.9 | 0.2 | 69 19 12 | O 81%, Sb 18% |
| 353.1 | 28.3 | A | 49.8 | 0.2 | 31 7 63 | O 83%, Sb 16% |
| 355.4 | 28.1 | A | 296 | 1.3 | 7 1 92 | O 83%, Sb 16% |
| 382.6 | 26.1 | A | 580 | 2.6 | 99 0 0 | O 88% |
| 388.9 | 25.7 | A | 126 | 0.6 | 41 16 44 | O 85% |
| 394.5 | 25.3 | A | 257 | 1.1 | 54 40 6 | O 84%, Sb 15% |
| 396.8 | 25.2 | A | 328 | 1.5 | 12 74 14 | O 84%, Sb 16% |
| 397.5 | 25.2 | A | 366 | 1.6 | 2 60 38 | O 89% |
| 400.4 | 25.0 | A | 909 | 4.0 | 1 46 52 | O 82%, Sb 18% |
| 403.3 | 24.8 | A | 308 | 1.4 | 61 35 4 | O 88% |
| 406.3 | 24.6 | A | 321 | 1.4 | 0 62 37 | O 89% |
| 409.0 | 24.5 | A | 6.52 | 0.0 | 62 11 27 | O 87% |
| 410.2 | 24.4 | A | 798 | 3.5 | 10 86 4 | O 84%, Sb 16% |
| 412.0 | 24.3 | A | 246 | 1.1 | 47 25 28 | O 87% |
| 414.4 | 24.1 | A | 695 | 3.1 | 87 8 5 | O 86% |
| 417.7 | 23.9 | A | 1012 | 4.5 | 82 17 0 | O 78%, Sb 22% |
| 418.7 | 23.9 | A | 894 | 4.0 | 1 18 81 | O 79%, Sb 21% |
| 419.5 | 23.8 | A | 184 | 0.8 | 4 52 43 | O 87% |
| 421.4 | 23.7 | A | 897 | 4.0 | 0 11 88 | O 76%, Sb 23% |
| 425.5 | 23.5 | A | 257 | 1.1 | 0 5 95 | O 90% |
| 430.1 | 23.3 | A | 70.2 | 0.3 | 60 20 21 | O 90% |
| 431.8 | 23.2 | A | 168 | 0.7 | 47 29 24 | O 89% |
| 436.8 | 22.9 | A | 50.7 | 0.2 | 52 5 43 | O 92% |
| 439.4 | 22.8 | A | 27.3 | 0.1 | 4 82 13 | O 90% |
| 444.2 | 22.5 | A | 38.2 | 0.2 | 10 0 90 | O 73%, Sb 26% |
| 447.1 | 22.4 | A | 6.11 | 0.0 | 8 88 4 | O 70%, Sb 29% |
| 451.6 | 22.1 | A | 25.9 | 0.1 | 4 0 96 | O 66%, Sb 34% |
| 461.3 | 21.7 | A | 58.5 | 0.3 | 95 3 2 | O 80%, Sb 19% |
| 466.0 | 21.5 | A | 25.7 | 0.1 | 4 1 95 | O 81%, Sb 18% |
| 478.4 | 20.9 | A | 11.1 | 0.0 | 88 12 0 | O 96% |
| 481.9 | 20.7 | A | 22.5 | 0.1 | 72 17 11 | O 91% |
| 485.6 | 20.6 | A | 7.96 | 0.0 | 9 7 85 | O 82%, Sb 17% |
| 487.6 | 20.5 | A | 23.0 | 0.1 | 17 0 83 | O 93% |
| 489.3 | 20.4 | A | 7.95 | 0.0 | 1 86 13 | O 96% |
| 493.2 | 20.3 | A | 29.2 | 0.1 | 99 1 0 | O 93% |
| 495.8 | 20.2 | A | 3.92 | 0.0 | 25 0 75 | O 98% |
| 502.0 | 19.9 | A | 0.580 | 0.0 | 15 64 21 | O 99% |
| 567.7 | 17.6 | A | 122 | 0.5 | 83 14 3 | O 99%; stretches Sb–O |
| 575.2 | 17.4 | A | 38.7 | 0.2 | 21 22 56 | O 99%; stretches Sb–O |
| 583.7 | 17.1 | A | 2.09 | 0.0 | 80 1 18 | O 99%; stretches Sb–O |
| 588.7 | 17.0 | A | 12.9 | 0.1 | 18 81 1 | O 98%; stretches Sb–O |
| 591.6 | 16.9 | A | 5.69 | 0.0 | 48 35 17 | O 99%; stretches Sb–O |
| 613.1 | 16.3 | A | 8.01 | 0.0 | 24 0 76 | O 97%; stretches Sb–O |
| 622.5 | 16.1 | A | 23.3 | 0.1 | 42 28 30 | O 98%; stretches Sb–O |
| 634.8 | 15.8 | A | 41.8 | 0.2 | 3 23 75 | O 95%; stretches Sb–O |
| 637.4 | 15.7 | A | 9.76 | 0.0 | 82 17 2 | O 95%; stretches Sb–O |
| 659.0 | 15.2 | A | 36.2 | 0.2 | 60 11 29 | O 97%; stretches Sb–O |
| 666.7 | 15.0 | A | 1011 | 4.5 | 81 13 6 | O 96%; stretches Sb–O |
| 668.2 | 15.0 | A | 297 | 1.3 | 54 45 1 | O 97%; stretches Sb–O |
| 672.3 | 14.9 | A | 472 | 2.1 | 95 1 4 | O 96%; stretches Sb–O |
| 676.1 | 14.8 | A | 949 | 4.2 | 28 3 69 | O 96%; stretches Sb–O |
| 678.8 | 14.7 | A | 1082 | 4.8 | 5 93 2 | O 96%; stretches Sb–O |
| 683.1 | 14.6 | A | 1235 | 5.5 | 2 91 7 | O 95%; stretches Sb–O |
| 686.1 | 14.6 | A | 1659 | 7.3 | 4 2 94 | O 95%; stretches Sb–O |
| 688.8 | 14.5 | A | 57.0 | 0.3 | 62 20 19 | O 97%; stretches Sb–O |
| 699.5 | 14.3 | A | 237 | 1.0 | 17 0 83 | O 96%; stretches Sb–O |
| 700.7 | 14.3 | A | 534 | 2.4 | 65 35 0 | O 96%; stretches Sb–O |
| 710.9 | 14.1 | A | 11.5 | 0.1 | 2 59 39 | O 96%; stretches Sb–O |
| 722.3 | 13.8 | A | 190 | 0.8 | 89 8 3 | O 95%; stretches Sb–O |
| 731.3 | 13.7 | A | 189 | 0.8 | 46 54 0 | O 95%; stretches Sb–O |
| 737.3 | 13.6 | A | 18.2 | 0.1 | 3 0 97 | O 95%; stretches Sb–O |
| 743.5 | 13.4 | A | 16.3 | 0.1 | 6 28 66 | O 95%; stretches Sb–O |
| 775.9 | 12.9 | A | 155 | 0.7 | 0 2 98 | O 94%; stretches Sb–O |
| 779.1 | 12.8 | A | 20.4 | 0.1 | 51 11 38 | O 94%; stretches Sb–O |
| 793.9 | 12.6 | A | 17.4 | 0.1 | 93 4 2 | O 96%; stretches Sb–O |
| 800.9 | 12.5 | A | 2.37 | 0.0 | 86 6 8 | O 98%; stretches Sb–O |
| 802.4 | 12.5 | A | 5.74 | 0.0 | 55 4 41 | O 98%; stretches Sb–O |
| 809.2 | 12.4 | A | 28.4 | 0.1 | 53 45 2 | O 98%; stretches Sb–O |
| 812.1 | 12.3 | A | 17.0 | 0.1 | 3 75 21 | O 98%; stretches Sb–O |
| 815.5 | 12.3 | A | 4.87 | 0.0 | 41 1 58 | O 97%; stretches Sb–O |
| 826.4 | 12.1 | A | 6.98 | 0.0 | 11 43 47 | O 97%; stretches Sb–O |
| 832.1 | 12.0 | A | 12.6 | 0.1 | 64 33 3 | O 96%; stretches Sb–O |
| 833.9 | 12.0 | A | 46.1 | 0.2 | 34 65 2 | O 97%; stretches Sb–O |

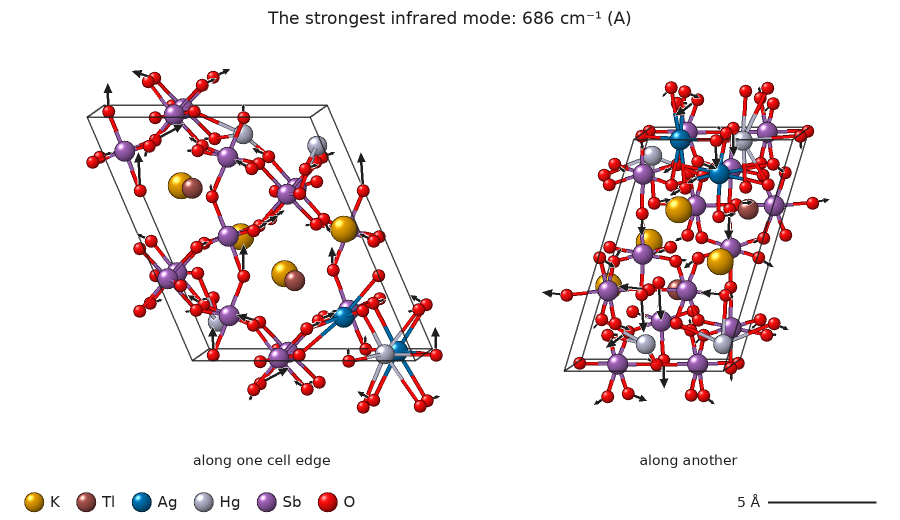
The strongest infrared mode of ordering F1-1 (P1), at 686 cm⁻¹ (A). Its kinetic energy and motion: O 95%; stretches Sb–O. The arrows give the atoms' displacements, much enlarged and seen along two edges of the cell. Those under 15% of the largest are left out.

#### The spectrum

A line's oscillator tensor is S(αβ) = 4π(e²/4πε₀) p(α) p(β)/V, with e²/4πε₀ = 14.400 eV Å and V = 842.95 Å³, times 521.47² to put it in cm⁻². With ε∞, from the permittivity's run, in the last row:

| cm⁻¹ | S xx | yy | zz | yz | xz | xy |
| --- | --- | --- | --- | --- | --- | --- |
| 24.2 | 662 | 725 | 648 | 685 | -655 | -693 |
| 29.8 | 973 | 2063 | 1 | -44 | -30 | 1417 |
| 32.7 | 890 | 834 | 827 | -830 | -858 | 861 |
| 34.2 | 1278 | 136 | 5 | -27 | -82 | 416 |
| 38.0 | 93 | 126 | 975 | -351 | 301 | -108 |
| 39.2 | 228 | 1060 | 183 | -441 | 204 | -491 |
| 39.5 | 18 | 1701 | 111 | -434 | 45 | -175 |
| 41.6 | 54 | 624 | 1130 | -840 | 247 | -183 |
| 45.5 | 305 | 1796 | 251 | 672 | -277 | -741 |
| 48.2 | 510 | 392 | 1868 | -855 | -976 | 447 |
| 48.3 | 1640 | 205 | 622 | 357 | 1010 | 579 |
| 51.0 | 797 | 979 | 575 | 751 | 677 | 883 |
| 54.2 | 685 | 561 | 20 | 106 | 118 | 620 |
| 59.1 | 80 | 1071 | 15 | 129 | 35 | 293 |
| 61.5 | 3566 | 190 | 65 | 111 | 482 | 822 |
| 67.3 | 90 | 0 | 2935 | 12 | 514 | 2 |
| 67.7 | 27 | 89 | 40 | 60 | 33 | 49 |
| 76.1 | 38 | 53 | 112 | 77 | -65 | -45 |
| 78.0 | 2 | 55 | 38 | -46 | -9 | 10 |
| 80.8 | 1294 | 62 | 602 | -193 | -883 | 282 |
| 83.6 | 378 | 45 | 679 | -174 | 507 | -130 |
| 85.5 | 33 | 190 | 1168 | 471 | -195 | -79 |
| 92.6 | 7 | 16 | 131 | -45 | 30 | -11 |
| 96.3 | 196 | 540 | 58 | 176 | 106 | 325 |
| 99.0 | 147 | 4 | 168 | 27 | 157 | 25 |
| 101.6 | 27 | 64 | 0 | 1 | 0 | -42 |
| 105.4 | 2 | 5 | 1 | -2 | -1 | 3 |
| 110.3 | 16 | 1 | 1654 | -37 | -165 | 4 |
| 115.1 | 165 | 287 | 78 | 150 | 114 | 218 |
| 117.8 | 844 | 637 | 10 | 81 | -93 | -733 |
| 123.9 | 1 | 0 | 530 | 9 | 26 | 0 |
| 127.0 | 345 | 556 | 0 | 13 | -10 | -438 |
| 129.2 | 36 | 26 | 264 | -83 | -98 | 31 |
| 129.6 | 1116 | 905 | 45 | 203 | 225 | 1005 |
| 136.9 | 240 | 210 | 19 | -64 | -68 | 224 |
| 138.2 | 10 | 6 | 23 | 11 | -15 | -7 |
| 140.3 | 14 | 25 | 21 | -23 | 17 | -19 |
| 142.4 | 0 | 127 | 96 | -110 | 2 | -2 |
| 143.3 | 13 | 368 | 51 | 137 | 25 | 68 |
| 144.0 | 0 | 124 | 47 | -77 | -4 | 6 |
| 148.2 | 1 | 16 | 219 | 60 | 11 | 3 |
| 149.9 | 96 | 66 | 54 | -60 | -72 | 80 |
| 153.5 | 11 | 24 | 26 | 25 | 17 | 16 |
| 159.9 | 0 | 8 | 3 | -5 | 1 | -1 |
| 160.4 | 81 | 0 | 4 | -1 | 19 | -3 |
| 164.6 | 311 | 89 | 12 | -33 | -62 | 167 |
| 169.4 | 33 | 10 | 0 | 0 | -1 | -19 |
| 171.4 | 419 | 1116 | 42 | 218 | 133 | 683 |
| 173.6 | 7 | 0 | 0 | 0 | -2 | -1 |
| 176.5 | 1 | 3 | 420 | 34 | 23 | 2 |
| 183.0 | 0 | 12 | 176 | -45 | 8 | -2 |
| 183.7 | 55 | 393 | 15 | 77 | 29 | 147 |
| 184.7 | 29 | 582 | 514 | -547 | 122 | -130 |
| 187.1 | 98 | 1183 | 223 | 513 | -147 | -340 |
| 188.3 | 26 | 35 | 907 | -178 | 153 | -30 |
| 190.8 | 247 | 820 | 24 | 141 | 77 | 450 |
| 192.2 | 253 | 3 | 597 | 40 | -389 | -26 |
| 194.1 | 26 | 38 | 596 | 150 | -125 | -32 |
| 197.5 | 7291 | 244 | 0 | -7 | -39 | 1333 |
| 198.5 | 55 | 5 | 23 | -10 | -35 | 16 |
| 200.7 | 2609 | 1167 | 3 | -56 | -83 | 1745 |
| 206.9 | 1382 | 2740 | 2510 | -2623 | 1863 | -1946 |
| 209.3 | 8235 | 5975 | 4270 | 5051 | -5930 | -7015 |
| 212.8 | 8022 | 1150 | 5292 | -2467 | 6515 | -3037 |
| 214.0 | 2248 | 484 | 633 | 554 | -1193 | -1043 |
| 215.6 | 191 | 345 | 148 | 226 | 168 | 256 |
| 216.2 | 1830 | 13437 | 34 | -672 | 248 | -4958 |
| 220.2 | 45 | 77 | 63371 | -2213 | 1695 | -59 |
| 222.9 | 18489 | 37827 | 979 | 6086 | 4255 | 26445 |
| 223.6 | 12169 | 14564 | 69 | -999 | -913 | 13313 |
| 229.2 | 13 | 5256 | 38159 | -14163 | -704 | 261 |
| 233.3 | 28530 | 31464 | 3439 | 10402 | -9905 | -29961 |
| 238.0 | 11096 | 5151 | 908 | -2162 | -3174 | 7560 |
| 241.2 | 28705 | 528 | 904 | -691 | 5094 | -3894 |
| 242.4 | 3284 | 51 | 12 | 25 | 199 | 408 |
| 245.4 | 202 | 154 | 9018 | 1178 | -1351 | -176 |
| 248.7 | 1368 | 2696 | 219 | 768 | 547 | 1920 |
| 252.5 | 1083 | 1578 | 595 | 969 | 803 | 1307 |
| 253.0 | 9 | 622 | 562 | 591 | 73 | 76 |
| 254.3 | 2255 | 1610 | 20 | -178 | -211 | 1905 |
| 264.1 | 102 | 568 | 116 | 257 | 109 | 241 |
| 267.4 | 624 | 191 | 67 | -113 | 205 | -346 |
| 269.0 | 3453 | 20 | 5 | 10 | 127 | 264 |
| 271.3 | 1 | 36 | 100 | 60 | -9 | -6 |
| 274.1 | 2563 | 213 | 2485 | -727 | 2524 | -738 |
| 275.9 | 1105 | 327 | 255 | 289 | -531 | -601 |
| 279.0 | 819 | 5403 | 2390 | -3594 | 1399 | -2104 |
| 281.0 | 601 | 0 | 543 | 0 | 571 | 0 |
| 283.7 | 91 | 5162 | 7 | 188 | -25 | -687 |
| 285.7 | 239 | 1174 | 1800 | -1454 | -655 | 529 |
| 286.5 | 2981 | 976 | 2540 | 1575 | -2752 | -1706 |
| 288.9 | 4196 | 3115 | 5594 | 4174 | 4845 | 3615 |
| 295.7 | 160 | 1058 | 1101 | -1079 | -420 | 412 |
| 300.7 | 387 | 306 | 1369 | -647 | 728 | -344 |
| 305.5 | 221 | 0 | 190 | 8 | 205 | 8 |
| 310.2 | 6 | 527 | 81 | 206 | -22 | -57 |
| 310.7 | 1048 | 1929 | 31 | 245 | -180 | -1422 |
| 317.6 | 106 | 26 | 4 | 10 | 21 | 52 |
| 324.3 | 260 | 915 | 1467 | -1158 | 617 | -487 |
| 329.7 | 547 | 247 | 1614 | -632 | -940 | 368 |
| 333.7 | 250 | 2001 | 1 | -44 | -15 | 708 |
| 335.1 | 13091 | 3255 | 39 | 354 | -710 | -6528 |
| 344.0 | 13169 | 22938 | 33 | 873 | 662 | 17380 |
| 347.3 | 4686 | 781 | 80 | -251 | -614 | 1914 |
| 351.2 | 4117 | 1110 | 745 | -909 | -1751 | 2138 |
| 353.1 | 1840 | 388 | 3733 | -1204 | -2621 | 845 |
| 355.4 | 2610 | 191 | 32675 | 2500 | 9234 | 707 |
| 382.6 | 69143 | 236 | 126 | 173 | 2954 | 4039 |
| 388.9 | 6138 | 2345 | 6609 | 3936 | -6369 | -3794 |
| 394.5 | 16668 | 12307 | 1779 | -4679 | 5445 | -14322 |
| 396.8 | 4899 | 29040 | 5379 | 12498 | -5134 | -11928 |
| 397.5 | 966 | 26426 | 16476 | 20866 | -3990 | -5053 |
| 400.4 | 1258 | 50557 | 57093 | -53726 | -8475 | 7975 |
| 403.3 | 22431 | 13026 | 1380 | 4240 | 5564 | 17093 |
| 406.3 | 96 | 24039 | 14358 | -18578 | -1171 | 1516 |
| 409.0 | 484 | 85 | 211 | 134 | -320 | -203 |
| 410.2 | 9364 | 82121 | 4030 | 18191 | 6143 | 27730 |
| 412.0 | 13750 | 7520 | 8226 | 7865 | 10635 | 10169 |
| 414.4 | 72446 | 6482 | 4355 | -5313 | -17762 | 21669 |
| 417.7 | 99759 | 21088 | 340 | -2679 | 5827 | -45866 |
| 418.7 | 704 | 19552 | 86840 | 41206 | 7816 | 3709 |
| 419.5 | 962 | 11519 | 9543 | 10484 | -3030 | -3328 |
| 421.4 | 241 | 12261 | 94872 | -34106 | 4786 | -1721 |
| 425.5 | 22 | 1501 | 29235 | 6625 | -795 | -180 |
| 430.1 | 5005 | 1644 | 1757 | 1699 | 2965 | 2868 |
| 431.8 | 9539 | 5769 | 4859 | -5294 | 6808 | -7418 |
| 436.8 | 3140 | 312 | 2617 | 904 | -2867 | -990 |
| 439.4 | 142 | 2693 | 434 | 1081 | 248 | 618 |
| 444.2 | 460 | 1 | 4117 | 56 | 1377 | 19 |
| 447.1 | 55 | 647 | 30 | -139 | 41 | -189 |
| 451.6 | 113 | 2 | 2982 | -74 | 581 | -14 |
| 461.3 | 6682 | 191 | 134 | -160 | -945 | 1131 |
| 466.0 | 124 | 30 | 2930 | 297 | 603 | 61 |
| 478.4 | 1166 | 156 | 5 | 28 | -78 | -426 |
| 481.9 | 1946 | 454 | 293 | 365 | 755 | 940 |
| 485.6 | 81 | 64 | 807 | -228 | -256 | 72 |
| 487.6 | 474 | 9 | 2276 | -139 | -1039 | 64 |
| 489.3 | 7 | 823 | 123 | 318 | 29 | 75 |
| 493.2 | 3476 | 24 | 2 | -6 | 73 | -287 |
| 495.8 | 116 | 0 | 353 | -12 | 203 | -7 |
| 502.0 | 10 | 44 | 15 | -26 | 12 | -21 |
| 567.7 | 12181 | 1984 | 428 | -922 | 2285 | -4916 |
| 575.2 | 989 | 1039 | 2610 | -1647 | -1607 | 1014 |
| 583.7 | 201 | 4 | 46 | 13 | -96 | -27 |
| 588.7 | 277 | 1248 | 21 | 164 | 77 | 588 |
| 591.6 | 327 | 236 | 119 | -167 | -197 | 278 |
| 613.1 | 229 | 1 | 729 | 25 | 409 | 14 |
| 622.5 | 1168 | 787 | 841 | 813 | -991 | -958 |
| 634.8 | 128 | 1142 | 3736 | 2066 | -690 | -382 |
| 637.4 | 954 | 196 | 18 | -60 | 131 | -433 |
| 659.0 | 2593 | 485 | 1262 | 783 | 1809 | 1122 |
| 666.7 | 97624 | 16076 | 7399 | 10906 | -26876 | -39616 |
| 668.2 | 19304 | 15951 | 368 | 2424 | 2666 | 17548 |
| 672.3 | 53407 | 584 | 2495 | -1208 | -11544 | 5587 |
| 676.1 | 32082 | 3244 | 78333 | -15940 | 50131 | -10201 |
| 678.8 | 7122 | 120465 | 2015 | 15579 | 3788 | 29291 |
| 683.1 | 3174 | 134746 | 9983 | -36677 | 5629 | -20681 |
| 686.1 | 7836 | 4089 | 186704 | 27631 | -38250 | -5661 |
| 688.8 | 4205 | 1342 | 1278 | -1310 | 2318 | -2376 |
| 699.5 | 4792 | 21 | 23586 | 706 | 10631 | 318 |
| 700.7 | 41729 | 22133 | 78 | -1318 | -1810 | 30391 |
| 710.9 | 26 | 809 | 538 | 660 | 118 | 144 |
| 722.3 | 20334 | 1802 | 633 | -1068 | -3588 | 6053 |
| 731.3 | 10441 | 12120 | 48 | -761 | 706 | -11249 |
| 737.3 | 63 | 3 | 2113 | -75 | 366 | -13 |
| 743.5 | 119 | 552 | 1278 | -840 | -389 | 256 |
| 775.9 | 66 | 325 | 18161 | 2429 | -1094 | -146 |
| 779.1 | 1254 | 268 | 925 | -498 | 1077 | -579 |
| 793.9 | 1950 | 86 | 50 | 66 | -313 | -409 |
| 800.9 | 246 | 16 | 22 | 19 | 74 | 63 |
| 802.4 | 376 | 30 | 281 | -91 | 325 | -106 |
| 809.2 | 1806 | 1522 | 71 | 329 | -358 | -1658 |
| 812.1 | 67 | 1532 | 435 | -816 | 171 | -321 |
| 815.5 | 238 | 7 | 338 | -49 | 283 | -42 |
| 826.4 | 89 | 358 | 389 | -373 | -186 | 178 |
| 832.1 | 961 | 504 | 44 | -149 | -206 | 696 |
| 833.9 | 1857 | 3565 | 104 | 609 | 440 | 2573 |
| ε∞ | 4.466 | 4.397 | 4.483 | 0.034 | 0.072 | 0.121 |

Each line is a damped oscillator, which adds S/(ω₀² − ω² − iγω) to ε∞. A harmonic calculation gives no γ, so for drawing and tabulating the curves it is set to 3 cm⁻¹ plus 2% of ω₀, which is a setting and not a result. The peaks' heights rest on that, and their areas don't. With the complex index N = √ε, the reflectivity at normal incidence is |(N − 1)/(N + 1)|² and the absorption coefficient is 4πω Im N, with ω in cm⁻¹. Where a line is strong enough for its longitudinal frequency to lie well above it compared with the damping, the real part of the permittivity along its polarisation is negative over much of the range between the two, so light of that polarisation is strongly reflected there (a reststrahlen band), with a peak reflectivity that depends on the assumed damping. The permittivity has off-diagonal entries, which mix the polarisations, so these curves from its diagonal are approximate.

| cm⁻¹ | ε xx (real, imaginary) | ε yy (real, imaginary) | ε zz (real, imaginary) | Reflectivity along x, y, z (%) | Mean absorption (cm⁻¹) |
| --- | --- | --- | --- | --- | --- |
| 10 | 18.80, 0.29 | 20.26, 0.37 | 17.22, 0.21 | 39.1 40.5 37.4 | 4.15 |
| 20 | 22.56, 1.89 | 25.06, 2.33 | 20.04, 1.50 | 42.6 44.6 40.4 | 50.1 |
| 30 | 20.62, 14.02 | 18.88, 23.17 | 19.59, 3.72 | 46.2 51.5 40.4 | 532 |
| 40 | 10.86, 4.73 | 8.23, 21.97 | 14.58, 10.56 | 31.2 50.9 40.4 | 799 |
| 50 | 8.45, 11.26 | 4.23, 8.98 | 4.25, 10.60 | 38.4 34.5 37.9 | 1102 |
| 60 | 13.39, 10.50 | 3.65, 5.28 | 10.76, 1.88 | 39.6 24.6 28.8 | 706 |
| 70 | 6.44, 1.50 | 6.79, 0.78 | 5.47, 4.44 | 19.7 20.0 23.3 | 390 |
| 80 | 9.92, 3.87 | 8.67, 0.71 | 10.76, 3.07 | 29.0 24.4 29.6 | 398 |
| 90 | 8.70, 0.68 | 9.52, 0.53 | 8.05, 1.39 | 24.5 26.1 23.4 | 168 |
| 100 | 9.72, 0.73 | 9.62, 0.69 | 9.91, 0.86 | 26.5 26.3 26.9 | 153 |
| 110 | 11.01, 0.51 | 10.87, 0.48 | 10.64, 3.17 | 28.9 28.6 29.5 | 290 |
| 120 | 10.73, 1.27 | 10.68, 1.13 | 10.57, 0.73 | 28.5 28.4 28.1 | 240 |
| 130 | 10.76, 2.10 | 10.56, 1.95 | 10.74, 0.82 | 29.0 28.5 28.4 | 404 |
| 140 | 11.31, 0.57 | 11.41, 0.88 | 11.75, 0.52 | 29.4 29.6 30.1 | 171 |
| 150 | 12.39, 0.49 | 11.81, 0.57 | 12.25, 0.61 | 31.1 30.2 30.9 | 151 |
| 160 | 13.49, 0.61 | 13.03, 0.53 | 13.30, 0.45 | 32.7 32.1 32.5 | 147 |
| 170 | 14.46, 0.99 | 14.33, 1.46 | 14.65, 0.67 | 34.1 34.0 34.3 | 292 |
| 180 | 16.13, 1.00 | 15.62, 1.35 | 16.22, 1.29 | 36.2 35.6 36.4 | 343 |
| 190 | 19.36, 2.56 | 16.48, 2.61 | 17.66, 2.54 | 39.9 36.9 38.2 | 726 |
| 200 | 18.13, 7.81 | 20.46, 3.76 | 21.65, 3.13 | 40.9 41.2 42.1 | 1380 |
| 210 | 20.10, 13.00 | 23.49, 11.10 | 27.26, 11.77 | 45.3 46.1 48.4 | 3170 |
| 220 | 21.12, 15.89 | 24.67, 25.91 | 18.16, 44.02 | 47.5 54.0 61.8 | 7210 |
| 230 | 14.61, 17.40 | 2.74, 21.90 | -6.85, 28.06 | 46.6 53.2 63.6 | 9007 |
| 240 | 0.61, 25.38 | -7.44, 9.46 | -3.46, 7.09 | 57.1 62.3 49.8 | 9071 |
| 250 | -4.44, 6.65 | -0.38, 4.72 | -1.78, 4.30 | 54.3 32.1 40.4 | 6165 |
| 260 | 0.91, 2.84 | 2.03, 2.15 | 2.36, 1.70 | 17.6 11.2 9.3 | 2418 |
| 270 | 3.82, 3.74 | 5.27, 1.88 | 5.57, 1.94 | 19.4 17.2 18.1 | 1903 |
| 280 | 4.66, 2.92 | 6.34, 4.71 | 6.24, 3.26 | 18.1 25.0 21.9 | 2537 |
| 290 | 4.38, 3.31 | 4.01, 3.37 | 4.62, 4.06 | 18.7 18.4 21.3 | 2920 |
| 300 | 6.20, 1.35 | 5.79, 1.48 | 5.70, 1.80 | 18.9 18.0 18.1 | 1191 |
| 310 | 7.97, 1.37 | 7.44, 1.74 | 7.21, 0.99 | 23.2 22.3 21.2 | 965 |
| 320 | 9.87, 1.42 | 8.86, 1.36 | 8.96, 1.14 | 27.1 25.1 25.2 | 863 |
| 330 | 12.58, 3.48 | 10.95, 2.48 | 9.91, 1.66 | 32.5 29.5 27.2 | 1551 |
| 340 | 11.08, 5.97 | 11.90, 5.71 | 12.08, 1.82 | 32.8 33.4 30.9 | 2756 |
| 350 | 8.68, 5.88 | 6.88, 4.28 | 15.38, 6.04 | 29.9 24.9 37.4 | 3647 |
| 360 | 10.50, 3.25 | 9.96, 2.02 | 6.86, 6.43 | 29.3 27.5 29.2 | 2927 |
| 370 | 15.84, 4.32 | 13.50, 2.25 | 11.10, 2.67 | 36.9 33.1 29.8 | 1924 |
| 380 | 19.84, 16.48 | 18.44, 4.14 | 15.84, 3.53 | 47.4 39.4 36.5 | 4210 |
| 390 | 8.84, 13.07 | 26.46, 12.69 | 21.32, 8.92 | 41.0 48.4 43.8 | 6552 |
| 400 | 12.31, 14.08 | 14.39, 33.43 | 17.08, 23.37 | 42.9 57.5 51.5 | 12635 |
| 410 | 15.87, 25.86 | -1.98, 34.39 | 15.20, 20.62 | 53.1 63.0 49.3 | 15870 |
| 420 | -17.11, 29.61 | -15.45, 21.44 | 0.40, 44.74 | 71.5 70.8 65.6 | 25246 |
| 430 | -12.91, 9.73 | -12.60, 7.59 | -19.93, 16.62 | 74.1 76.9 77.2 | 22151 |
| 440 | -9.06, 4.22 | -8.33, 3.55 | -12.06, 6.09 | 77.9 78.6 79.0 | 17712 |
| 450 | -5.13, 2.20 | -5.24, 1.76 | -7.68, 3.39 | 74.8 79.1 77.4 | 14076 |
| 460 | -2.96, 2.33 | -3.06, 1.08 | -4.83, 1.98 | 57.9 74.9 75.1 | 11272 |
| 470 | -2.06, 1.36 | -1.58, 0.77 | -3.16, 1.46 | 58.6 64.4 69.7 | 9094 |
| 480 | -0.79, 1.32 | -0.50, 0.69 | -1.57, 1.09 | 35.1 37.6 55.9 | 6475 |
| 490 | -0.14, 1.21 | 0.20, 0.61 | -0.90, 1.06 | 20.4 11.7 41.5 | 4855 |
| 500 | 0.22, 0.76 | 0.86, 0.42 | -0.09, 0.61 | 11.6 1.3 22.2 | 2823 |
| 510 | 1.02, 0.47 | 1.46, 0.34 | 0.70, 0.44 | 1.2 1.4 2.2 | 1310 |
| 520 | 1.69, 0.38 | 1.99, 0.30 | 1.35, 0.36 | 2.2 3.1 1.1 | 884 |
| 530 | 2.27, 0.36 | 2.46, 0.28 | 1.91, 0.32 | 4.4 5.0 2.9 | 718 |
| 540 | 2.83, 0.38 | 2.90, 0.28 | 2.41, 0.30 | 6.7 6.9 4.9 | 658 |
| 550 | 3.42, 0.49 | 3.33, 0.30 | 2.88, 0.31 | 9.2 8.6 6.8 | 702 |
| 560 | 4.08, 1.00 | 3.77, 0.40 | 3.35, 0.36 | 12.2 10.4 8.7 | 1047 |
| 570 | 3.30, 1.72 | 3.98, 0.59 | 3.75, 0.54 | 11.5 11.3 10.4 | 1778 |
| 580 | 3.42, 0.80 | 4.25, 0.51 | 3.87, 0.54 | 9.6 12.2 10.9 | 1156 |
| 590 | 4.04, 0.59 | 4.62, 0.54 | 4.33, 0.43 | 11.5 13.5 12.5 | 923 |
| 600 | 4.64, 0.53 | 5.07, 0.47 | 4.86, 0.45 | 13.6 14.9 14.3 | 823 |
| 610 | 5.33, 0.62 | 5.67, 0.53 | 5.45, 0.58 | 15.8 16.8 16.2 | 941 |
| 620 | 6.07, 0.84 | 6.36, 0.72 | 6.05, 0.77 | 18.1 18.9 18.0 | 1219 |
| 630 | 6.98, 1.12 | 7.17, 0.98 | 6.80, 1.09 | 20.7 21.1 20.2 | 1590 |
| 640 | 8.34, 1.74 | 8.26, 1.39 | 7.55, 1.39 | 24.2 23.8 22.3 | 2128 |
| 650 | 10.56, 3.35 | 10.07, 2.29 | 9.15, 1.97 | 29.5 27.9 26.0 | 3247 |
| 660 | 12.95, 9.15 | 12.72, 5.06 | 11.51, 3.93 | 37.9 33.8 31.3 | 6839 |
| 670 | 3.88, 16.77 | 13.68, 11.69 | 13.65, 9.49 | 47.4 40.9 38.7 | 14791 |
| 680 | -3.28, 10.14 | 4.79, 22.66 | 8.54, 18.11 | 50.4 52.7 47.1 | 22979 |
| 690 | -1.92, 5.86 | -8.02, 12.44 | -6.16, 16.92 | 42.2 62.2 59.2 | 25620 |
| 700 | -1.59, 5.98 | -5.80, 6.07 | -6.98, 7.43 | 40.6 61.0 63.1 | 22185 |
| 710 | -2.08, 3.39 | -4.15, 3.04 | -4.87, 3.24 | 43.7 62.6 66.1 | 18475 |
| 720 | -0.94, 3.08 | -2.25, 1.96 | -2.78, 1.73 | 32.8 53.4 62.2 | 14478 |
| 730 | -1.38, 2.44 | -1.43, 1.91 | -1.40, 1.18 | 38.5 42.0 50.7 | 12532 |
| 740 | -1.03, 1.24 | -1.17, 1.16 | -0.56, 0.98 | 41.4 46.1 33.2 | 10077 |
| 750 | -0.24, 0.68 | -0.45, 0.67 | 0.10, 0.75 | 27.2 36.2 14.6 | 6461 |
| 760 | 0.37, 0.47 | 0.15, 0.46 | 0.79, 0.74 | 6.9 13.8 3.7 | 3604 |
| 770 | 0.84, 0.40 | 0.61, 0.37 | 1.24, 1.25 | 1.3 2.6 6.0 | 3064 |
| 780 | 1.15, 0.40 | 0.95, 0.32 | 0.49, 1.37 | 1.0 0.7 10.8 | 3400 |
| 790 | 1.40, 0.40 | 1.26, 0.28 | 0.65, 0.63 | 1.4 0.7 3.8 | 2137 |
| 800 | 1.55, 0.39 | 1.53, 0.30 | 1.05, 0.38 | 1.7 1.5 0.9 | 1547 |
| 810 | 1.67, 0.36 | 1.67, 0.39 | 1.33, 0.30 | 2.1 2.1 0.9 | 1423 |
| 820 | 1.82, 0.28 | 1.77, 0.33 | 1.54, 0.24 | 2.4 2.4 1.4 | 1119 |
| 830 | 1.96, 0.31 | 1.89, 0.39 | 1.72, 0.19 | 3.0 2.9 1.9 | 1125 |
| 840 | 1.98, 0.23 | 1.85, 0.30 | 1.88, 0.15 | 3.0 2.6 2.5 | 866 |
| 850 | 2.12, 0.14 | 2.00, 0.17 | 2.04, 0.12 | 3.5 3.0 3.1 | 532 |
| 860 | 2.26, 0.11 | 2.14, 0.12 | 2.17, 0.10 | 4.1 3.6 3.7 | 393 |
| 870 | 2.37, 0.09 | 2.27, 0.09 | 2.29, 0.09 | 4.5 4.1 4.2 | 321 |
| 880 | 2.48, 0.07 | 2.38, 0.08 | 2.39, 0.08 | 5.0 4.6 4.6 | 274 |
| 890 | 2.57, 0.07 | 2.47, 0.07 | 2.49, 0.07 | 5.4 5.0 5.0 | 241 |
| 900 | 2.65, 0.06 | 2.56, 0.06 | 2.57, 0.06 | 5.7 5.3 5.4 | 215 |
| 910 | 2.72, 0.05 | 2.64, 0.06 | 2.65, 0.06 | 6.0 5.7 5.7 | 194 |
| 920 | 2.79, 0.05 | 2.71, 0.05 | 2.72, 0.05 | 6.3 6.0 6.0 | 177 |
| 930 | 2.85, 0.04 | 2.77, 0.05 | 2.79, 0.05 | 6.6 6.2 6.3 | 162 |
| 940 | 2.91, 0.04 | 2.83, 0.04 | 2.85, 0.04 | 6.8 6.5 6.6 | 150 |
| 950 | 2.97, 0.04 | 2.89, 0.04 | 2.91, 0.04 | 7.0 6.7 6.8 | 139 |
| 960 | 3.02, 0.04 | 2.94, 0.04 | 2.97, 0.04 | 7.2 6.9 7.0 | 130 |
| 970 | 3.06, 0.03 | 2.99, 0.03 | 3.02, 0.04 | 7.4 7.1 7.3 | 121 |

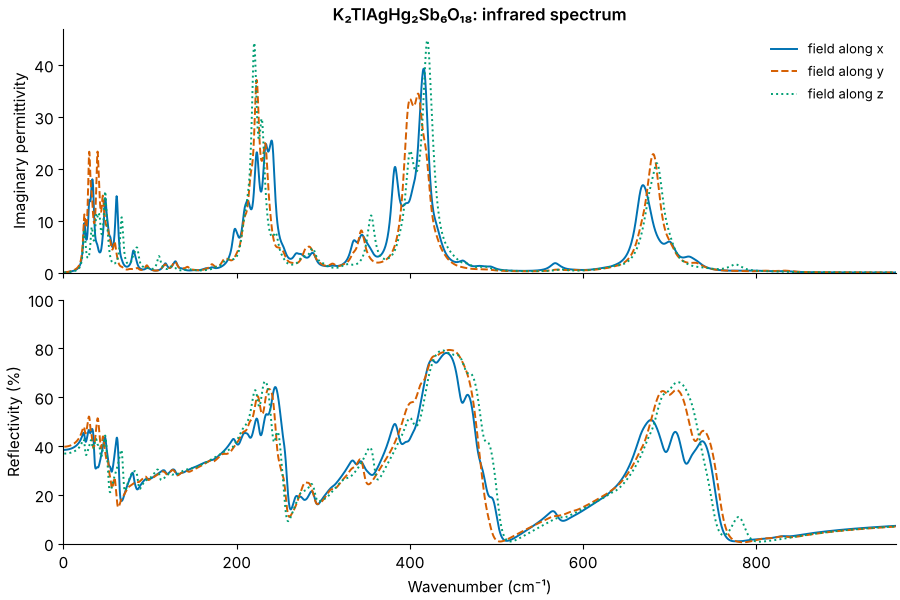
The imaginary permittivity (top) and the reflectivity at normal incidence (bottom) of ordering F1-1 (P1), for light polarised along each Cartesian axis. Each line has an assumed width of 3 cm⁻¹ plus 2% of its frequency.

Without damping, the widest bands of negative permittivity are 732–755 cm⁻¹ along x; 440–478 cm⁻¹ along y; 700–722 cm⁻¹ along z.

#### Error bars

The whole strength is 22585 ± 891 km/mol per formula unit. Worked out again, it changes by 890.8 with the Born charges raised by the program's estimate of their error.

The error bars are numerical, and rounded up. They leave out the functional's own error, which is usually the larger, and all effects of temperature.

### Ordering F1-26 (Cc)

#### The lines

A vibration absorbs infrared light if it moves charge. Its dipole p is the sum over the atoms of the Born charge times the mass-weighted eigenvector over the root of the mass. The modes are from r²SCAN+rVV10 and the Born charges from r²SCAN, both in our DFT code. A line's strength, averaged over directions, is 974.88 |p|² in km/mol of cells, with p in e/√amu. For the strongest, at 682 cm⁻¹ (A″), that is 974.88 × 3.81524 = 3719.4 km/mol, or 1859.7 for each of the cell's 2 formula units.

| cm⁻¹ | µm | Symmetry | Strength (km/mol per formula unit) | Share of all (%) | Share along x, y, z (%) | Kinetic energy and motion |
| --- | --- | --- | --- | --- | --- | --- |
| 20.9 | 479.6 | A′ (⊥ b) | 10.4 | 0.0 | 36 0 64 | Tl 85% |
| 21.4 | 467.4 | A″ (∥ b) | 22.6 | 0.1 | 0 100 0 | Hg 40%, Ag 34% |
| 29.3 | 341.7 | A″ (∥ b) | 1.02 | 0.0 | 0 100 0 | Hg 67%, Tl 15% |
| 30.0 | 333.9 | A′ (⊥ b) | 45.8 | 0.2 | 90 0 10 | K 60% |
| 31.2 | 320.6 | A′ (⊥ b) | 0.450 | 0.0 | 37 0 63 | Hg 85% |
| 31.8 | 314.1 | A″ (∥ b) | 4.25 | 0.0 | 0 100 0 | Tl 58%, Hg 30% |
| 35.2 | 284.2 | A′ (⊥ b) | 45.0 | 0.2 | 100 0 0 | Hg 33%, Ag 24%, K 22% |
| 38.6 | 258.8 | A″ (∥ b) | 3.48 | 0.0 | 0 100 0 | Hg 86% |
| 43.7 | 229.1 | A′ (⊥ b) | 0.359 | 0.0 | 31 0 69 | Hg 79% |
| 48.4 | 206.7 | A″ (∥ b) | 15.4 | 0.1 | 0 100 0 | Tl 50%, K 36% |
| 49.4 | 202.5 | A′ (⊥ b) | 34.2 | 0.2 | 85 0 15 | Tl 63%, Hg 19% |
| 52.2 | 191.7 | A″ (∥ b) | 4.46 | 0.0 | 0 100 0 | Hg 82% |
| 56.3 | 177.7 | A′ (⊥ b) | 7.61 | 0.0 | 63 0 37 | Hg 73% |
| 57.2 | 174.8 | A′ (⊥ b) | 5.51 | 0.0 | 95 0 5 | Ag 61% |
| 59.2 | 169.0 | A′ (⊥ b) | 20.0 | 0.1 | 28 0 72 | Tl 44%, K 21% |
| 59.6 | 167.7 | A″ (∥ b) | 18.4 | 0.1 | 0 100 0 | Tl 68%, Hg 18% |
| 62.2 | 160.6 | A″ (∥ b) | 1.09 | 0.0 | 0 100 0 | Hg 86% |
| 62.7 | 159.5 | A′ (⊥ b) | 0.190 | 0.0 | 2 0 98 | Hg 24%, Sb 22%, Ag 21% |
| 66.8 | 149.7 | A′ (⊥ b) | 66.5 | 0.3 | 1 0 99 | Hg 52%, Sb 21% |
| 75.3 | 132.9 | A″ (∥ b) | 32.6 | 0.1 | 0 100 0 | Ag 65% |
| 83.0 | 120.5 | A″ (∥ b) | 1.24 | 0.0 | 0 100 0 | K 52%, Tl 29% |
| 89.6 | 111.5 | A″ (∥ b) | 0.0004 | 0.0 | 0 100 0 | Ag 74% |
| 90.3 | 110.7 | A″ (∥ b) | 0.227 | 0.0 | 0 100 0 | Ag 60%, Hg 27% |
| 94.8 | 105.5 | A′ (⊥ b) | 15.9 | 0.1 | 2 0 98 | Ag 71% |
| 99.2 | 100.8 | A′ (⊥ b) | 4.07 | 0.0 | 98 0 2 | Ag 58%, Hg 24% |
| 103.4 | 96.7 | A′ (⊥ b) | 0.0390 | 0.0 | 97 0 3 | Sb 59%, O 34% |
| 104.7 | 95.5 | A″ (∥ b) | 9.81 | 0.0 | 0 100 0 | O 49%, Sb 36% |
| 111.8 | 89.5 | A″ (∥ b) | 0.221 | 0.0 | 0 100 0 | Sb 44%, O 32%, K 22% |
| 114.5 | 87.4 | A′ (⊥ b) | 5.68 | 0.0 | 1 0 99 | K 67% |
| 119.6 | 83.6 | A″ (∥ b) | 8.47 | 0.0 | 0 100 0 | Sb 44%, O 39% |
| 121.1 | 82.6 | A″ (∥ b) | 0.947 | 0.0 | 0 100 0 | K 41%, O 27%, Sb 26% |
| 126.6 | 79.0 | A″ (∥ b) | 3.41 | 0.0 | 0 100 0 | K 48%, Sb 28%, O 18% |
| 128.3 | 77.9 | A′ (⊥ b) | 5.15 | 0.0 | 6 0 94 | Sb 47%, O 23%, K 19% |
| 130.4 | 76.7 | A′ (⊥ b) | 6.82 | 0.0 | 92 0 8 | O 47%, Sb 33% |
| 135.4 | 73.8 | A′ (⊥ b) | 7.95 | 0.0 | 100 0 0 | Sb 48%, O 26%, K 22% |
| 136.5 | 73.3 | A′ (⊥ b) | 0.779 | 0.0 | 75 0 25 | Sb 54%, O 34% |
| 136.9 | 73.0 | A″ (∥ b) | 5.36 | 0.0 | 0 100 0 | Sb 38%, O 28%, K 28% |
| 141.6 | 70.6 | A′ (⊥ b) | 1.24 | 0.0 | 90 0 10 | Sb 63%, O 28% |
| 144.1 | 69.4 | A″ (∥ b) | 0.0819 | 0.0 | 0 100 0 | Sb 62%, O 25% |
| 146.3 | 68.3 | A″ (∥ b) | 3.52 | 0.0 | 0 100 0 | Sb 47%, O 42% |
| 146.9 | 68.1 | A′ (⊥ b) | 0.160 | 0.0 | 39 0 61 | Sb 66%, O 17% |
| 154.5 | 64.7 | A″ (∥ b) | 0.176 | 0.0 | 0 100 0 | Sb 72%, O 26% |
| 157.7 | 63.4 | A′ (⊥ b) | 0.0842 | 0.0 | 13 0 87 | Hg 76% |
| 158.5 | 63.1 | A″ (∥ b) | 0.843 | 0.0 | 0 100 0 | Sb 49%, O 35% |
| 160.4 | 62.3 | A″ (∥ b) | 0.338 | 0.0 | 0 100 0 | Hg 61%, Sb 19% |
| 164.6 | 60.7 | A″ (∥ b) | 0.0776 | 0.0 | 0 100 0 | Sb 33%, O 23%, K 22% |
| 166.6 | 60.0 | A″ (∥ b) | 1.52 | 0.0 | 0 100 0 | O 41%, Sb 32%, K 21% |
| 166.6 | 60.0 | A′ (⊥ b) | 0.203 | 0.0 | 100 0 0 | Sb 50%, O 32%, K 16% |
| 170.8 | 58.6 | A′ (⊥ b) | 3.49 | 0.0 | 99 0 1 | K 38%, O 30%, Sb 29% |
| 178.2 | 56.1 | A′ (⊥ b) | 14.3 | 0.1 | 65 0 35 | Sb 42%, O 35%, K 21% |
| 180.1 | 55.5 | A″ (∥ b) | 14.1 | 0.1 | 0 100 0 | O 46%, Sb 28%, K 23% |
| 183.2 | 54.6 | A′ (⊥ b) | 3.32 | 0.0 | 44 0 56 | K 61%, Sb 29% |
| 185.6 | 53.9 | A′ (⊥ b) | 24.4 | 0.1 | 0 0 100 | K 38%, Sb 36%, O 22% |
| 187.5 | 53.3 | A″ (∥ b) | 21.9 | 0.1 | 0 100 0 | O 46%, K 28%, Sb 26% |
| 190.1 | 52.6 | A″ (∥ b) | 0.481 | 0.0 | 0 100 0 | O 60%, Sb 21%, K 18% |
| 192.8 | 51.9 | A′ (⊥ b) | 22.3 | 0.1 | 60 0 40 | O 42%, Sb 38%, K 18% |
| 193.6 | 51.6 | A″ (∥ b) | 1.31 | 0.0 | 0 100 0 | Sb 49%, O 43% |
| 194.9 | 51.3 | A′ (⊥ b) | 6.45 | 0.0 | 22 0 78 | O 76%, Sb 20% |
| 197.9 | 50.5 | A′ (⊥ b) | 10.2 | 0.0 | 52 0 48 | Sb 51%, O 37% |
| 200.0 | 50.0 | A″ (∥ b) | 18.1 | 0.1 | 0 100 0 | O 71%, Sb 17% |
| 200.7 | 49.8 | A′ (⊥ b) | 60.2 | 0.3 | 89 0 11 | Sb 57%, O 29% |
| 206.8 | 48.4 | A″ (∥ b) | 67.5 | 0.3 | 0 100 0 | Sb 51%, O 40% |
| 209.9 | 47.6 | A′ (⊥ b) | 18.8 | 0.1 | 63 0 37 | Sb 59%, O 40% |
| 210.8 | 47.4 | A″ (∥ b) | 50.2 | 0.2 | 0 100 0 | O 63%, Sb 28% |
| 212.2 | 47.1 | A′ (⊥ b) | 379 | 1.7 | 94 0 6 | Sb 60%, O 32% |
| 214.8 | 46.6 | A″ (∥ b) | 81.9 | 0.4 | 0 100 0 | Sb 50%, O 47% |
| 219.7 | 45.5 | A″ (∥ b) | 13.5 | 0.1 | 0 100 0 | O 63%, Sb 34% |
| 224.0 | 44.6 | A′ (⊥ b) | 775 | 3.4 | 3 0 97 | O 49%, Sb 41% |
| 224.1 | 44.6 | A″ (∥ b) | 78.3 | 0.3 | 0 100 0 | O 63%, Sb 24% |
| 229.9 | 43.5 | A″ (∥ b) | 69.9 | 0.3 | 0 100 0 | K 38%, Sb 31%, O 30% |
| 230.8 | 43.3 | A′ (⊥ b) | 357 | 1.6 | 90 0 10 | O 68%, Sb 23% |
| 232.0 | 43.1 | A″ (∥ b) | 183 | 0.8 | 0 100 0 | O 39%, Sb 30%, K 30% |
| 236.4 | 42.3 | A′ (⊥ b) | 135 | 0.6 | 30 0 70 | O 71%, Sb 21% |
| 237.3 | 42.1 | A″ (∥ b) | 486 | 2.1 | 0 100 0 | Sb 42%, O 31%, K 25% |
| 243.7 | 41.0 | A′ (⊥ b) | 116 | 0.5 | 59 0 41 | O 68%, Sb 23% |
| 246.7 | 40.5 | A′ (⊥ b) | 96.6 | 0.4 | 73 0 27 | O 61%, Sb 33% |
| 251.6 | 39.7 | A′ (⊥ b) | 185 | 0.8 | 100 0 0 | O 50%, Sb 37% |
| 254.7 | 39.3 | A′ (⊥ b) | 23.0 | 0.1 | 98 0 2 | O 63%, Sb 30% |
| 257.7 | 38.8 | A″ (∥ b) | 6.18 | 0.0 | 0 100 0 | O 84% |
| 259.6 | 38.5 | A′ (⊥ b) | 0.222 | 0.0 | 95 0 5 | O 83% |
| 261.5 | 38.2 | A′ (⊥ b) | 8.06 | 0.0 | 22 0 78 | O 51%, Sb 42% |
| 264.4 | 37.8 | A″ (∥ b) | 60.3 | 0.3 | 0 100 0 | O 84% |
| 266.3 | 37.6 | A″ (∥ b) | 20.0 | 0.1 | 0 100 0 | O 73%, Sb 22% |
| 271.8 | 36.8 | A″ (∥ b) | 0.0290 | 0.0 | 0 100 0 | O 56%, Sb 42% |
| 273.7 | 36.5 | A′ (⊥ b) | 41.3 | 0.2 | 30 0 70 | O 90% |
| 275.1 | 36.4 | A″ (∥ b) | 0.0230 | 0.0 | 0 100 0 | O 87% |
| 275.1 | 36.4 | A′ (⊥ b) | 81.0 | 0.4 | 24 0 76 | O 81%, Sb 17% |
| 280.8 | 35.6 | A″ (∥ b) | 9.57 | 0.0 | 0 100 0 | O 85% |
| 283.0 | 35.3 | A″ (∥ b) | 7.36 | 0.0 | 0 100 0 | O 52%, Sb 45% |
| 285.3 | 35.0 | A″ (∥ b) | 26.1 | 0.1 | 0 100 0 | O 80%, Sb 16% |
| 288.9 | 34.6 | A′ (⊥ b) | 102 | 0.5 | 20 0 80 | O 75%, Sb 20% |
| 290.8 | 34.4 | A′ (⊥ b) | 136 | 0.6 | 45 0 55 | O 72%, Sb 23% |
| 295.0 | 33.9 | A′ (⊥ b) | 9.47 | 0.0 | 90 0 10 | O 94% |
| 302.2 | 33.1 | A″ (∥ b) | 0.760 | 0.0 | 0 100 0 | O 72%, Sb 27% |
| 302.7 | 33.0 | A′ (⊥ b) | 46.7 | 0.2 | 42 0 58 | O 76%, Sb 23% |
| 303.1 | 33.0 | A″ (∥ b) | 0.942 | 0.0 | 0 100 0 | O 74%, Sb 24% |
| 314.5 | 31.8 | A″ (∥ b) | 23.6 | 0.1 | 0 100 0 | O 67%, Sb 32% |
| 315.5 | 31.7 | A″ (∥ b) | 13.5 | 0.1 | 0 100 0 | O 76%, Sb 23% |
| 321.3 | 31.1 | A′ (⊥ b) | 31.5 | 0.1 | 1 0 99 | O 77%, Sb 23% |
| 327.2 | 30.6 | A″ (∥ b) | 4.82 | 0.0 | 0 100 0 | Sb 64%, O 36% |
| 336.7 | 29.7 | A″ (∥ b) | 21.3 | 0.1 | 0 100 0 | Sb 57%, O 42% |
| 338.0 | 29.6 | A″ (∥ b) | 187 | 0.8 | 0 100 0 | O 73%, Sb 25% |
| 338.4 | 29.5 | A′ (⊥ b) | 304 | 1.3 | 100 0 0 | O 78%, Sb 20% |
| 340.9 | 29.3 | A′ (⊥ b) | 8.43 | 0.0 | 20 0 80 | O 94% |
| 349.4 | 28.6 | A′ (⊥ b) | 62.1 | 0.3 | 12 0 88 | O 87% |
| 350.7 | 28.5 | A′ (⊥ b) | 2.97 | 0.0 | 100 0 0 | O 94% |
| 354.4 | 28.2 | A′ (⊥ b) | 230 | 1.0 | 1 0 99 | O 81%, Sb 17% |
| 384.8 | 26.0 | A′ (⊥ b) | 689 | 3.0 | 100 0 0 | O 89% |
| 391.3 | 25.6 | A′ (⊥ b) | 344 | 1.5 | 78 0 22 | O 76%, Sb 24% |
| 391.4 | 25.5 | A′ (⊥ b) | 187 | 0.8 | 19 0 81 | O 87% |
| 398.6 | 25.1 | A″ (∥ b) | 930 | 4.1 | 0 100 0 | O 79%, Sb 21% |
| 398.9 | 25.1 | A′ (⊥ b) | 68.3 | 0.3 | 52 0 48 | O 94% |
| 399.7 | 25.0 | A′ (⊥ b) | 84.4 | 0.4 | 2 0 98 | O 96% |
| 400.5 | 25.0 | A″ (∥ b) | 119 | 0.5 | 0 100 0 | O 91% |
| 405.8 | 24.6 | A″ (∥ b) | 618 | 2.7 | 0 100 0 | O 84%, Sb 16% |
| 410.9 | 24.3 | A′ (⊥ b) | 684 | 3.0 | 19 0 81 | O 78%, Sb 21% |
| 412.1 | 24.3 | A″ (∥ b) | 395 | 1.7 | 0 100 0 | O 86% |
| 413.8 | 24.2 | A″ (∥ b) | 58.9 | 0.3 | 0 100 0 | O 82%, Sb 17% |
| 415.5 | 24.1 | A″ (∥ b) | 151 | 0.7 | 0 100 0 | O 85% |
| 416.4 | 24.0 | A′ (⊥ b) | 1038 | 4.6 | 98 0 2 | O 75%, Sb 25% |
| 418.9 | 23.9 | A′ (⊥ b) | 1469 | 6.5 | 13 0 87 | O 76%, Sb 24% |
| 420.8 | 23.8 | A′ (⊥ b) | 493 | 2.2 | 97 0 3 | O 86% |
| 421.2 | 23.7 | A″ (∥ b) | 60.3 | 0.3 | 0 100 0 | O 89% |
| 423.2 | 23.6 | A″ (∥ b) | 196 | 0.9 | 0 100 0 | O 89% |
| 426.3 | 23.5 | A′ (⊥ b) | 761 | 3.4 | 3 0 97 | O 84%, Sb 16% |
| 426.8 | 23.4 | A″ (∥ b) | 3.79 | 0.0 | 0 100 0 | O 82%, Sb 18% |
| 431.5 | 23.2 | A″ (∥ b) | 92.3 | 0.4 | 0 100 0 | O 87% |
| 434.9 | 23.0 | A′ (⊥ b) | 70.5 | 0.3 | 7 0 93 | O 97% |
| 443.2 | 22.6 | A″ (∥ b) | 36.6 | 0.2 | 0 100 0 | O 70%, Sb 30% |
| 446.7 | 22.4 | A″ (∥ b) | 12.3 | 0.1 | 0 100 0 | O 70%, Sb 30% |
| 455.5 | 22.0 | A″ (∥ b) | 0.227 | 0.0 | 0 100 0 | O 75%, Sb 24% |
| 462.2 | 21.6 | A″ (∥ b) | 18.9 | 0.1 | 0 100 0 | O 79%, Sb 20% |
| 464.4 | 21.5 | A″ (∥ b) | 3.77 | 0.0 | 0 100 0 | O 83%, Sb 16% |
| 475.3 | 21.0 | A″ (∥ b) | 5.89 | 0.0 | 0 100 0 | O 98% |
| 475.8 | 21.0 | A′ (⊥ b) | 4.37 | 0.0 | 95 0 5 | O 82%, Sb 18% |
| 485.3 | 20.6 | A″ (∥ b) | 11.5 | 0.1 | 0 100 0 | O 98% |
| 486.2 | 20.6 | A′ (⊥ b) | 29.8 | 0.1 | 83 0 17 | O 93% |
| 491.2 | 20.4 | A″ (∥ b) | 5.06 | 0.0 | 0 100 0 | O 99% |
| 492.0 | 20.3 | A′ (⊥ b) | 28.4 | 0.1 | 58 0 42 | O 81%, Sb 19% |
| 496.1 | 20.2 | A′ (⊥ b) | 31.4 | 0.1 | 0 0 100 | O 97% |
| 504.5 | 19.8 | A′ (⊥ b) | 2.24 | 0.0 | 31 0 69 | O 99% |
| 580.2 | 17.2 | A″ (∥ b) | 1.05 | 0.0 | 0 100 0 | O 100%; stretches Sb–O |
| 585.0 | 17.1 | A″ (∥ b) | 5.36 | 0.0 | 0 100 0 | O 100%; stretches Sb–O |
| 586.3 | 17.1 | A′ (⊥ b) | 8.06 | 0.0 | 59 0 41 | O 99%; stretches Sb–O |
| 601.0 | 16.6 | A″ (∥ b) | 0.0104 | 0.0 | 0 100 0 | O 100%; stretches Sb–O |
| 605.1 | 16.5 | A′ (⊥ b) | 35.8 | 0.2 | 99 0 1 | O 96%; stretches Sb–O |
| 615.2 | 16.3 | A′ (⊥ b) | 0.101 | 0.0 | 22 0 78 | O 95%; stretches Sb–O |
| 620.5 | 16.1 | A″ (∥ b) | 16.6 | 0.1 | 0 100 0 | O 99%; stretches Sb–O |
| 635.0 | 15.7 | A″ (∥ b) | 0.951 | 0.0 | 0 100 0 | O 94%; stretches Sb–O |
| 643.0 | 15.6 | A″ (∥ b) | 28.6 | 0.1 | 0 100 0 | O 95%; stretches Sb–O |
| 654.6 | 15.3 | A′ (⊥ b) | 114 | 0.5 | 91 0 9 | O 97%; stretches Sb–O |
| 660.0 | 15.2 | A′ (⊥ b) | 760 | 3.4 | 94 0 6 | O 96%; stretches Sb–O |
| 664.3 | 15.1 | A′ (⊥ b) | 1241 | 5.5 | 100 0 0 | O 95%; stretches Sb–O |
| 667.9 | 15.0 | A′ (⊥ b) | 341 | 1.5 | 14 0 86 | O 98%; stretches Sb–O |
| 675.0 | 14.8 | A″ (∥ b) | 452 | 2.0 | 0 100 0 | O 97%; stretches Sb–O |
| 682.3 | 14.7 | A″ (∥ b) | 1860 | 8.2 | 0 100 0 | O 94%; stretches Sb–O |
| 682.9 | 14.6 | A′ (⊥ b) | 854 | 3.8 | 9 0 91 | O 95%; stretches Sb–O |
| 683.9 | 14.6 | A′ (⊥ b) | 1445 | 6.4 | 5 0 95 | O 95%; stretches Sb–O |
| 689.4 | 14.5 | A″ (∥ b) | 323 | 1.4 | 0 100 0 | O 97%; stretches Sb–O |
| 699.1 | 14.3 | A″ (∥ b) | 1.71 | 0.0 | 0 100 0 | O 97%; stretches Sb–O |
| 707.6 | 14.1 | A′ (⊥ b) | 154 | 0.7 | 3 0 97 | O 96%; stretches Sb–O |
| 707.7 | 14.1 | A″ (∥ b) | 226 | 1.0 | 0 100 0 | O 96%; stretches Sb–O |
| 719.8 | 13.9 | A′ (⊥ b) | 413 | 1.8 | 100 0 0 | O 95%; stretches Sb–O |
| 739.7 | 13.5 | A″ (∥ b) | 1.73 | 0.0 | 0 100 0 | O 95%; stretches Sb–O |
| 739.8 | 13.5 | A′ (⊥ b) | 5.78 | 0.0 | 93 0 7 | O 95%; stretches Sb–O |
| 740.6 | 13.5 | A′ (⊥ b) | 78.6 | 0.3 | 95 0 5 | O 94%; stretches Sb–O |
| 774.5 | 12.9 | A′ (⊥ b) | 18.1 | 0.1 | 79 0 21 | O 94%; stretches Sb–O |
| 777.7 | 12.9 | A′ (⊥ b) | 328 | 1.4 | 0 0 100 | O 94%; stretches Sb–O |
| 792.1 | 12.6 | A″ (∥ b) | 0.215 | 0.0 | 0 100 0 | O 98%; stretches Sb–O |
| 796.5 | 12.6 | A″ (∥ b) | 15.3 | 0.1 | 0 100 0 | O 98%; stretches Sb–O |
| 799.9 | 12.5 | A″ (∥ b) | 0.0076 | 0.0 | 0 100 0 | O 97%; stretches Sb–O |
| 806.2 | 12.4 | A′ (⊥ b) | 6.55 | 0.0 | 23 0 77 | O 100%; stretches Sb–O |
| 806.2 | 12.4 | A″ (∥ b) | 0.404 | 0.0 | 0 100 0 | O 97%; stretches Sb–O |
| 818.2 | 12.2 | A″ (∥ b) | 0.0226 | 0.0 | 0 100 0 | O 97%; stretches Sb–O |
| 820.2 | 12.2 | A′ (⊥ b) | 10.2 | 0.0 | 0 0 100 | O 97%; stretches Sb–O |
| 824.3 | 12.1 | A″ (∥ b) | 18.1 | 0.1 | 0 100 0 | O 98%; stretches Sb–O |
| 833.9 | 12.0 | A′ (⊥ b) | 0.359 | 0.0 | 1 0 99 | O 96%; stretches Sb–O |

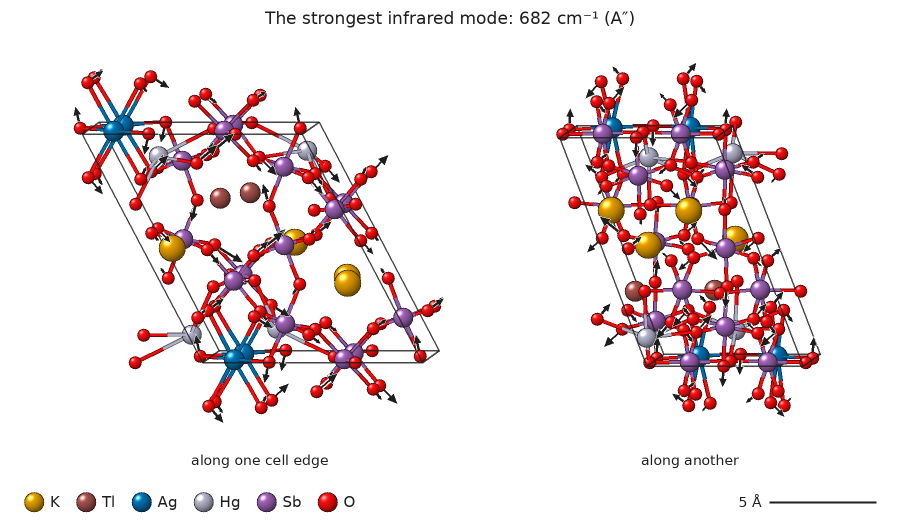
The strongest infrared mode of ordering F1-26 (Cc), at 682 cm⁻¹ (A″). Its kinetic energy and motion: O 94%; stretches Sb–O. The arrows give the atoms' displacements, much enlarged and seen along two edges of the cell. Those under 15% of the largest are left out.

#### The spectrum

A line's oscillator tensor is S(αβ) = 4π(e²/4πε₀) p(α) p(β)/V, with e²/4πε₀ = 14.400 eV Å and V = 842.40 Å³, times 521.47² to put it in cm⁻². With ε∞, from the permittivity's run, in the last row:

| cm⁻¹ | S xx | yy | zz | yz | xz | xy |
| --- | --- | --- | --- | --- | --- | --- |
| 20.9 | 447 | 0 | 805 | 0 | 600 | 0 |
| 21.4 | 0 | 2709 | 0 | 0 | 0 | 0 |
| 29.3 | 0 | 123 | 0 | 0 | 0 | 0 |
| 30.0 | 4921 | 0 | 562 | 0 | 1663 | 0 |
| 31.2 | 20 | 0 | 34 | 0 | -26 | 0 |
| 31.8 | 0 | 509 | 0 | 0 | 0 | 0 |
| 35.2 | 5369 | 0 | 23 | 0 | 352 | 0 |
| 38.6 | 0 | 416 | 0 | 0 | 0 | 0 |
| 43.7 | 13 | 0 | 30 | 0 | 20 | 0 |
| 48.4 | 0 | 1848 | 0 | 0 | 0 | 0 |
| 49.4 | 3500 | 0 | 601 | 0 | -1450 | 0 |
| 52.2 | 0 | 535 | 0 | 0 | 0 | 0 |
| 56.3 | 570 | 0 | 341 | 0 | 441 | 0 |
| 57.2 | 624 | 0 | 36 | 0 | 150 | 0 |
| 59.2 | 673 | 0 | 1727 | 0 | -1078 | 0 |
| 59.6 | 0 | 2207 | 0 | 0 | 0 | 0 |
| 62.2 | 0 | 130 | 0 | 0 | 0 | 0 |
| 62.7 | 1 | 0 | 22 | 0 | 3 | 0 |
| 66.8 | 101 | 0 | 7871 | 0 | -892 | 0 |
| 75.3 | 0 | 3903 | 0 | 0 | 0 | 0 |
| 83.0 | 0 | 149 | 0 | 0 | 0 | 0 |
| 89.6 | 0 | 0 | 0 | 0 | 0 | 0 |
| 90.3 | 0 | 27 | 0 | 0 | 0 | 0 |
| 94.8 | 35 | 0 | 1866 | 0 | -257 | 0 |
| 99.2 | 478 | 0 | 9 | 0 | -65 | 0 |
| 103.4 | 5 | 0 | 0 | 0 | 1 | 0 |
| 104.7 | 0 | 1175 | 0 | 0 | 0 | 0 |
| 111.8 | 0 | 26 | 0 | 0 | 0 | 0 |
| 114.5 | 10 | 0 | 670 | 0 | -80 | 0 |
| 119.6 | 0 | 1015 | 0 | 0 | 0 | 0 |
| 121.1 | 0 | 113 | 0 | 0 | 0 | 0 |
| 126.6 | 0 | 409 | 0 | 0 | 0 | 0 |
| 128.3 | 35 | 0 | 582 | 0 | 143 | 0 |
| 130.4 | 754 | 0 | 63 | 0 | -217 | 0 |
| 135.4 | 953 | 0 | 0 | 0 | 7 | 0 |
| 136.5 | 70 | 0 | 24 | 0 | -41 | 0 |
| 136.9 | 0 | 642 | 0 | 0 | 0 | 0 |
| 141.6 | 134 | 0 | 15 | 0 | -45 | 0 |
| 144.1 | 0 | 10 | 0 | 0 | 0 | 0 |
| 146.3 | 0 | 422 | 0 | 0 | 0 | 0 |
| 146.9 | 7 | 0 | 12 | 0 | 9 | 0 |
| 154.5 | 0 | 21 | 0 | 0 | 0 | 0 |
| 157.7 | 1 | 0 | 9 | 0 | -3 | 0 |
| 158.5 | 0 | 101 | 0 | 0 | 0 | 0 |
| 160.4 | 0 | 40 | 0 | 0 | 0 | 0 |
| 164.6 | 0 | 9 | 0 | 0 | 0 | 0 |
| 166.6 | 0 | 183 | 0 | 0 | 0 | 0 |
| 166.6 | 24 | 0 | 0 | 0 | 1 | 0 |
| 170.8 | 415 | 0 | 3 | 0 | 33 | 0 |
| 178.2 | 1124 | 0 | 596 | 0 | 818 | 0 |
| 180.1 | 0 | 1687 | 0 | 0 | 0 | 0 |
| 183.2 | 174 | 0 | 224 | 0 | -197 | 0 |
| 185.6 | 12 | 0 | 2915 | 0 | -184 | 0 |
| 187.5 | 0 | 2627 | 0 | 0 | 0 | 0 |
| 190.1 | 0 | 58 | 0 | 0 | 0 | 0 |
| 192.8 | 1596 | 0 | 1076 | 0 | -1310 | 0 |
| 193.6 | 0 | 156 | 0 | 0 | 0 | 0 |
| 194.9 | 167 | 0 | 606 | 0 | 318 | 0 |
| 197.9 | 640 | 0 | 580 | 0 | -609 | 0 |
| 200.0 | 0 | 2164 | 0 | 0 | 0 | 0 |
| 200.7 | 6397 | 0 | 821 | 0 | 2292 | 0 |
| 206.8 | 0 | 8086 | 0 | 0 | 0 | 0 |
| 209.9 | 1415 | 0 | 836 | 0 | 1088 | 0 |
| 210.8 | 0 | 6015 | 0 | 0 | 0 | 0 |
| 212.2 | 42830 | 0 | 2531 | 0 | -10411 | 0 |
| 214.8 | 0 | 9812 | 0 | 1 | 0 | 0 |
| 219.7 | 0 | 1619 | 0 | 0 | 0 | 0 |
| 224.0 | 2351 | 0 | 90567 | -5 | 14592 | -1 |
| 224.1 | 0 | 9383 | 0 | 0 | 0 | 0 |
| 229.9 | 0 | 8377 | 0 | 0 | 0 | 0 |
| 230.8 | 38293 | 0 | 4490 | 0 | -13113 | 0 |
| 232.0 | 0 | 21930 | 0 | 1 | 0 | 0 |
| 236.4 | 4815 | 0 | 11380 | -1 | 7402 | 0 |
| 237.3 | 0 | 58242 | 0 | 3 | 0 | 1 |
| 243.7 | 8168 | 0 | 5788 | 0 | -6876 | 0 |
| 246.7 | 8434 | 0 | 3146 | 0 | 5151 | 0 |
| 251.6 | 22121 | 0 | 35 | 0 | 876 | 0 |
| 254.7 | 2691 | 0 | 61 | 0 | 405 | 0 |
| 257.7 | 0 | 740 | 0 | 0 | 0 | 0 |
| 259.6 | 25 | 0 | 1 | 0 | 6 | 0 |
| 261.5 | 215 | 0 | 751 | 0 | -402 | 0 |
| 264.4 | 0 | 7227 | 0 | 0 | 0 | 0 |
| 266.3 | 0 | 2402 | 0 | 0 | 0 | 0 |
| 271.8 | 0 | 3 | 0 | 0 | 0 | 0 |
| 273.7 | 1481 | 0 | 3462 | 0 | 2265 | 0 |
| 275.1 | 0 | 3 | 0 | 0 | 0 | 0 |
| 275.1 | 2330 | 0 | 7378 | 0 | -4146 | 0 |
| 280.8 | 0 | 1146 | 0 | 0 | 0 | 0 |
| 283.0 | 0 | 882 | 0 | 0 | 0 | 0 |
| 285.3 | 0 | 3123 | 0 | 0 | 0 | 0 |
| 288.9 | 2505 | 0 | 9773 | 0 | -4948 | 0 |
| 290.8 | 7362 | 0 | 8990 | -1 | 8135 | -1 |
| 295.0 | 1027 | 0 | 108 | 0 | 333 | 0 |
| 302.2 | 0 | 91 | 0 | 0 | 0 | 0 |
| 302.7 | 2360 | 0 | 3230 | 0 | -2761 | 0 |
| 303.1 | 0 | 113 | 0 | 0 | 0 | 0 |
| 314.5 | 0 | 2827 | 0 | 0 | 0 | 0 |
| 315.5 | 0 | 1622 | 0 | 0 | 0 | 0 |
| 321.3 | 47 | 0 | 3732 | 0 | 419 | 0 |
| 327.2 | 0 | 577 | 0 | 0 | 0 | 0 |
| 336.7 | 0 | 2558 | 0 | 0 | 0 | 0 |
| 338.0 | 0 | 22379 | 0 | 1 | 0 | 0 |
| 338.4 | 36367 | 0 | 102 | 0 | -1923 | -1 |
| 340.9 | 202 | 0 | 809 | 0 | -404 | 0 |
| 349.4 | 896 | 0 | 6541 | 0 | 2421 | 0 |
| 350.7 | 356 | 0 | 0 | 0 | 2 | 0 |
| 354.4 | 166 | 0 | 27396 | -1 | -2130 | 0 |
| 384.8 | 82579 | 0 | 1 | 0 | 305 | -2 |
| 391.3 | 32263 | 0 | 8923 | -1 | 16967 | -2 |
| 391.4 | 4352 | 0 | 18083 | -1 | -8871 | 0 |
| 398.6 | 0 | 111391 | 0 | 6 | 0 | 2 |
| 398.9 | 4285 | 0 | 3902 | 0 | 4089 | 0 |
| 399.7 | 166 | 0 | 9943 | -1 | -1287 | 0 |
| 400.5 | 0 | 14286 | 0 | 1 | 0 | 0 |
| 405.8 | 0 | 74099 | 0 | 4 | 0 | 1 |
| 410.9 | 15533 | 0 | 66454 | -3 | -32129 | 1 |
| 412.1 | 0 | 47275 | 0 | 3 | 0 | 1 |
| 413.8 | 0 | 7056 | 0 | 0 | 0 | 0 |
| 415.5 | 0 | 18146 | 0 | 1 | 0 | 0 |
| 416.4 | 121860 | 0 | 2583 | 0 | -17742 | -2 |
| 418.9 | 22467 | 0 | 153535 | -9 | 58732 | -4 |
| 420.8 | 57431 | 0 | 1627 | 0 | -9666 | -1 |
| 421.2 | 0 | 7222 | 0 | 0 | 0 | 0 |
| 423.2 | 0 | 23510 | 0 | 1 | 0 | 0 |
| 426.3 | 2862 | 0 | 88314 | -4 | -15899 | 1 |
| 426.8 | 0 | 454 | 0 | 0 | 0 | 0 |
| 431.5 | 0 | 11064 | 0 | 1 | 0 | 0 |
| 434.9 | 616 | 0 | 7828 | 0 | 2196 | 0 |
| 443.2 | 0 | 4382 | 0 | 0 | 0 | 0 |
| 446.7 | 0 | 1470 | 0 | 0 | 0 | 0 |
| 455.5 | 0 | 27 | 0 | 0 | 0 | 0 |
| 462.2 | 0 | 2263 | 0 | 0 | 0 | 0 |
| 464.4 | 0 | 451 | 0 | 0 | 0 | 0 |
| 475.3 | 0 | 706 | 0 | 0 | 0 | 0 |
| 475.8 | 500 | 0 | 24 | 0 | -110 | 0 |
| 485.3 | 0 | 1379 | 0 | 0 | 0 | 0 |
| 486.2 | 2961 | 0 | 615 | 0 | 1350 | 0 |
| 491.2 | 0 | 606 | 0 | 0 | 0 | 0 |
| 492.0 | 1969 | 0 | 1440 | 0 | -1684 | 0 |
| 496.1 | 0 | 0 | 3759 | 0 | 9 | 0 |
| 504.5 | 83 | 0 | 185 | 0 | -124 | 0 |
| 580.2 | 0 | 125 | 0 | 0 | 0 | 0 |
| 585.0 | 0 | 643 | 0 | 0 | 0 | 0 |
| 586.3 | 566 | 0 | 401 | 0 | -476 | 0 |
| 601.0 | 0 | 1 | 0 | 0 | 0 | 0 |
| 605.1 | 4238 | 0 | 52 | 0 | 468 | 0 |
| 615.2 | 3 | 0 | 9 | 0 | 5 | 0 |
| 620.5 | 0 | 1995 | 0 | 0 | 0 | 0 |
| 635.0 | 0 | 114 | 0 | 0 | 0 | 0 |
| 643.0 | 0 | 3431 | 0 | 0 | 0 | 0 |
| 654.6 | 12473 | 0 | 1167 | 0 | -3815 | 0 |
| 660.0 | 85355 | 0 | 5736 | 0 | -22127 | -1 |
| 664.3 | 148333 | 0 | 387 | 0 | 7572 | -3 |
| 667.9 | 5713 | 0 | 35173 | -2 | 14176 | -1 |
| 675.0 | 0 | 54123 | 0 | 3 | 0 | 1 |
| 682.3 | 0 | 222855 | 0 | 12 | 0 | 4 |
| 682.9 | 8862 | 0 | 93426 | -4 | -28773 | 1 |
| 683.9 | 8289 | 0 | 164885 | -10 | 36970 | -2 |
| 689.4 | 0 | 38743 | 0 | 2 | 0 | 1 |
| 699.1 | 0 | 205 | 0 | 0 | 0 | 0 |
| 707.6 | 627 | 0 | 17857 | -1 | 3345 | 0 |
| 707.7 | 0 | 27106 | 0 | 1 | 0 | 1 |
| 719.8 | 49412 | 0 | 106 | 0 | -2287 | -1 |
| 739.7 | 0 | 207 | 0 | 0 | 0 | 0 |
| 739.8 | 643 | 0 | 50 | 0 | 180 | 0 |
| 740.6 | 8992 | 0 | 428 | 0 | -1961 | 0 |
| 774.5 | 1711 | 0 | 457 | 0 | -885 | 0 |
| 777.7 | 3 | 0 | 39265 | -2 | -354 | 0 |
| 792.1 | 0 | 26 | 0 | 0 | 0 | 0 |
| 796.5 | 0 | 1835 | 0 | 0 | 0 | 0 |
| 799.9 | 0 | 1 | 0 | 0 | 0 | 0 |
| 806.2 | 183 | 0 | 602 | 0 | -332 | 0 |
| 806.2 | 0 | 48 | 0 | 0 | 0 | 0 |
| 818.2 | 0 | 3 | 0 | 0 | 0 | 0 |
| 820.2 | 0 | 0 | 1220 | 0 | 9 | 0 |
| 824.3 | 0 | 2174 | 0 | 0 | 0 | 0 |
| 833.9 | 1 | 0 | 43 | 0 | -5 | 0 |
| ε∞ | 4.428 | 4.343 | 4.625 | 0.000 | -0.004 | 0.000 |

Each line is a damped oscillator, which adds S/(ω₀² − ω² − iγω) to ε∞. A harmonic calculation gives no γ, so for drawing and tabulating the curves it is set to 3 cm⁻¹ plus 2% of ω₀, which is a setting and not a result. The peaks' heights rest on that, and their areas don't. With the complex index N = √ε, the reflectivity at normal incidence is |(N − 1)/(N + 1)|² and the absorption coefficient is 4πω Im N, with ω in cm⁻¹. Where a line is strong enough for its longitudinal frequency to lie well above it compared with the damping, the real part of the permittivity along its polarisation is negative over much of the range between the two, so light of that polarisation is strongly reflected there (a reststrahlen band), with a peak reflectivity that depends on the assumed damping. The permittivity has off-diagonal entries, which mix the polarisations, so these curves from its diagonal are approximate.

| cm⁻¹ | ε xx (real, imaginary) | ε yy (real, imaginary) | ε zz (real, imaginary) | Reflectivity along x, y, z (%) | Mean absorption (cm⁻¹) |
| --- | --- | --- | --- | --- | --- |
| 10 | 25.10, 0.61 | 21.32, 0.80 | 16.89, 0.32 | 44.5 41.5 37.0 | 7.75 |
| 20 | 31.92, 7.26 | 34.01, 23.39 | 19.97, 9.61 | 49.6 55.0 43.2 | 301 |
| 30 | 26.20, 50.81 | 10.53, 4.91 | 13.00, 5.98 | 63.7 30.9 34.9 | 689 |
| 40 | -3.76, 7.56 | 10.92, 3.11 | 14.30, 0.75 | 51.0 29.8 33.9 | 508 |
| 50 | 0.90, 17.67 | 8.61, 7.64 | 15.79, 3.84 | 50.8 32.7 36.6 | 959 |
| 60 | 1.01, 4.87 | 8.09, 9.56 | 15.89, 9.13 | 26.6 35.6 40.1 | 1005 |
| 70 | 5.76, 0.74 | 11.80, 2.41 | -2.47, 8.92 | 17.2 30.8 47.1 | 857 |
| 80 | 7.93, 0.34 | 4.97, 2.52 | 7.06, 0.99 | 22.7 17.8 20.8 | 267 |
| 90 | 9.25, 0.31 | 8.38, 0.61 | 10.41, 1.21 | 25.5 23.7 28.0 | 130 |
| 100 | 9.52, 1.10 | 10.30, 0.79 | 8.44, 1.01 | 26.3 27.6 24.0 | 199 |
| 110 | 10.34, 0.27 | 9.58, 0.79 | 10.43, 0.60 | 27.6 26.3 27.8 | 121 |
| 120 | 11.24, 0.32 | 10.21, 2.05 | 10.50, 0.51 | 29.2 28.0 27.9 | 224 |
| 130 | 12.03, 1.55 | 10.36, 0.70 | 10.81, 0.93 | 30.8 27.7 28.6 | 258 |
| 140 | 11.18, 0.83 | 10.80, 0.76 | 11.66, 0.33 | 29.2 28.5 29.9 | 169 |
| 150 | 12.31, 0.40 | 11.47, 0.56 | 12.49, 0.32 | 31.0 29.6 31.2 | 116 |
| 160 | 13.47, 0.47 | 12.55, 0.59 | 13.43, 0.40 | 32.7 31.4 32.7 | 135 |
| 170 | 14.86, 1.06 | 13.77, 0.74 | 14.74, 0.63 | 34.7 33.2 34.4 | 227 |
| 180 | 15.80, 1.75 | 15.25, 2.43 | 16.36, 1.79 | 35.9 35.4 36.6 | 566 |
| 190 | 19.14, 2.56 | 15.25, 2.77 | 16.40, 2.57 | 39.7 35.6 36.8 | 764 |
| 200 | 21.85, 8.03 | 19.23, 4.56 | 18.70, 3.03 | 43.7 40.3 39.4 | 1433 |
| 210 | 26.16, 23.53 | 18.29, 11.10 | 25.04, 5.99 | 53.1 43.1 45.3 | 3487 |
| 220 | 8.54, 8.87 | 17.67, 10.00 | 38.70, 26.53 | 34.7 41.9 57.1 | 4192 |
| 230 | 12.78, 24.24 | 21.44, 24.06 | -10.11, 19.85 | 52.0 52.5 65.0 | 8720 |
| 240 | 4.35, 10.08 | -14.93, 24.94 | -3.38, 8.88 | 36.8 69.9 50.0 | 9096 |
| 250 | 2.69, 15.41 | -3.99, 4.23 | -0.70, 3.90 | 46.7 56.2 32.0 | 6583 |
| 260 | -1.70, 4.21 | 2.37, 3.76 | 4.22, 2.11 | 39.8 19.2 15.0 | 3573 |
| 270 | 3.59, 2.37 | 1.20, 2.87 | 7.88, 3.36 | 14.3 16.7 25.0 | 2443 |
| 280 | 5.18, 2.14 | 4.32, 2.20 | 6.24, 3.71 | 17.4 15.5 22.8 | 1982 |
| 290 | 6.31, 4.78 | 4.36, 1.50 | 5.57, 8.00 | 25.1 14.0 32.0 | 3275 |
| 300 | 5.96, 2.20 | 6.38, 0.95 | 4.94, 2.72 | 19.4 19.0 18.1 | 1536 |
| 310 | 7.52, 1.28 | 8.18, 1.51 | 6.47, 1.43 | 22.1 23.7 19.7 | 1005 |
| 320 | 9.96, 1.43 | 8.40, 1.76 | 8.32, 2.05 | 27.2 24.4 24.4 | 1179 |
| 330 | 13.38, 3.50 | 11.05, 2.93 | 9.36, 1.35 | 33.6 29.9 26.0 | 1564 |
| 340 | 6.80, 10.86 | 6.15, 6.99 | 11.90, 2.21 | 37.6 29.9 30.8 | 4716 |
| 350 | 7.68, 3.13 | 7.76, 1.89 | 13.54, 7.03 | 24.4 23.1 36.3 | 2663 |
| 360 | 11.53, 2.36 | 10.58, 1.51 | 7.09, 4.80 | 30.3 28.4 26.2 | 2165 |
| 370 | 16.43, 3.93 | 13.62, 2.03 | 11.14, 2.35 | 37.3 33.2 29.7 | 1713 |
| 380 | 23.43, 14.16 | 18.21, 3.77 | 15.46, 3.30 | 47.6 39.1 36.0 | 3599 |
| 390 | 4.99, 20.89 | 26.82, 11.17 | 18.93, 9.74 | 51.1 48.0 42.6 | 8191 |
| 400 | 7.22, 10.49 | 14.02, 38.09 | 19.49, 11.75 | 37.0 59.8 44.2 | 11031 |
| 410 | 17.85, 20.73 | -5.97, 29.43 | 24.25, 27.16 | 49.8 63.5 54.5 | 15265 |
| 420 | -13.00, 36.63 | -12.06, 16.22 | -0.98, 44.63 | 69.4 68.0 66.0 | 24428 |
| 430 | -16.78, 9.37 | -10.77, 8.14 | -21.63, 21.98 | 80.3 72.2 76.2 | 23141 |
| 440 | -9.57, 3.37 | -7.18, 3.82 | -14.57, 6.57 | 82.4 73.7 82.0 | 18092 |
| 450 | -5.67, 1.75 | -4.85, 2.16 | -8.53, 2.76 | 81.1 73.6 82.8 | 14364 |
| 460 | -3.31, 1.13 | -2.68, 1.52 | -5.11, 1.58 | 76.1 64.1 80.4 | 11232 |
| 470 | -1.66, 0.89 | -1.54, 1.02 | -2.92, 1.08 | 62.4 56.9 73.7 | 8606 |
| 480 | -0.48, 0.94 | -0.46, 0.82 | -1.34, 0.92 | 31.3 33.0 55.3 | 5889 |
| 490 | -0.08, 1.11 | 0.18, 0.70 | -0.27, 1.16 | 18.9 12.4 23.5 | 4405 |
| 500 | 0.45, 0.60 | 0.85, 0.44 | -0.13, 1.01 | 6.2 1.5 20.3 | 2883 |
| 510 | 1.16, 0.41 | 1.47, 0.34 | 0.64, 0.53 | 1.0 1.4 3.3 | 1365 |
| 520 | 1.76, 0.34 | 2.00, 0.30 | 1.35, 0.39 | 2.3 3.2 1.2 | 868 |
| 530 | 2.28, 0.31 | 2.46, 0.27 | 1.93, 0.33 | 4.3 5.0 3.0 | 679 |
| 540 | 2.75, 0.29 | 2.88, 0.26 | 2.44, 0.30 | 6.3 6.8 5.0 | 587 |
| 550 | 3.20, 0.29 | 3.27, 0.25 | 2.89, 0.29 | 8.1 8.4 6.9 | 542 |
| 560 | 3.65, 0.31 | 3.66, 0.26 | 3.33, 0.28 | 9.9 9.9 8.6 | 530 |
| 570 | 4.11, 0.34 | 4.05, 0.29 | 3.75, 0.29 | 11.6 11.4 10.3 | 553 |
| 580 | 4.62, 0.42 | 4.45, 0.36 | 4.18, 0.33 | 13.4 12.8 11.9 | 644 |
| 590 | 5.13, 0.55 | 4.80, 0.39 | 4.58, 0.37 | 15.2 14.0 13.3 | 739 |
| 600 | 5.75, 0.84 | 5.29, 0.42 | 5.07, 0.40 | 17.2 15.6 14.9 | 895 |
| 610 | 6.07, 1.00 | 5.88, 0.55 | 5.62, 0.47 | 18.3 17.4 16.6 | 1062 |
| 620 | 7.08, 1.06 | 6.46, 0.83 | 6.28, 0.60 | 20.9 19.2 18.6 | 1248 |
| 630 | 8.54, 1.59 | 7.22, 0.97 | 7.13, 0.82 | 24.5 21.2 20.9 | 1598 |
| 640 | 10.78, 3.01 | 8.31, 1.50 | 8.30, 1.26 | 29.6 24.0 23.8 | 2496 |
| 650 | 14.00, 7.75 | 9.71, 2.14 | 10.00, 2.28 | 37.4 27.2 27.8 | 4630 |
| 660 | 9.13, 20.14 | 12.41, 3.97 | 12.01, 4.95 | 49.0 32.6 32.9 | 10515 |
| 670 | -6.76, 13.67 | 15.74, 10.44 | 12.50, 9.67 | 59.5 41.0 38.1 | 16438 |
| 680 | -4.65, 5.83 | 8.02, 23.54 | 10.04, 20.50 | 56.2 52.3 49.2 | 22474 |
| 690 | -2.98, 3.22 | -8.26, 15.49 | -8.21, 14.95 | 52.5 62.3 62.2 | 26201 |
| 700 | -0.83, 2.10 | -6.49, 6.61 | -5.82, 5.76 | 31.6 62.7 61.7 | 19635 |
| 710 | 0.88, 2.69 | -5.15, 4.47 | -3.99, 3.63 | 16.9 62.1 58.5 | 16657 |
| 720 | -0.31, 4.64 | -3.74, 2.07 | -2.47, 1.81 | 31.5 67.3 57.8 | 15806 |
| 730 | -1.46, 2.38 | -2.23, 1.15 | -1.06, 1.11 | 39.8 64.9 44.5 | 12649 |
| 740 | -0.80, 1.67 | -1.21, 0.76 | -0.04, 0.85 | 32.7 57.3 18.4 | 9205 |
| 750 | -0.46, 0.91 | -0.49, 0.54 | 0.79, 0.77 | 31.3 42.8 3.9 | 6398 |
| 760 | 0.16, 0.54 | 0.07, 0.41 | 1.60, 0.97 | 12.9 18.1 4.3 | 3926 |
| 770 | 0.62, 0.44 | 0.50, 0.33 | 2.21, 1.94 | 2.9 3.7 10.2 | 3527 |
| 780 | 0.88, 0.35 | 0.87, 0.29 | 0.51, 2.82 | 0.9 0.7 19.6 | 4637 |
| 790 | 1.16, 0.24 | 1.16, 0.30 | 0.14, 1.20 | 0.4 0.6 14.7 | 3242 |
| 800 | 1.41, 0.19 | 1.31, 0.30 | 0.72, 0.61 | 0.9 0.9 3.2 | 1827 |
| 810 | 1.61, 0.16 | 1.51, 0.24 | 1.13, 0.42 | 1.5 1.3 1.0 | 1194 |
| 820 | 1.78, 0.13 | 1.69, 0.26 | 1.41, 0.34 | 2.1 1.9 1.2 | 996 |
| 830 | 1.94, 0.11 | 1.75, 0.22 | 1.63, 0.24 | 2.7 2.1 1.7 | 752 |
| 840 | 2.07, 0.10 | 1.89, 0.14 | 1.84, 0.17 | 3.3 2.6 2.4 | 527 |
| 850 | 2.19, 0.09 | 2.03, 0.11 | 2.02, 0.14 | 3.8 3.1 3.1 | 414 |
| 860 | 2.30, 0.08 | 2.16, 0.09 | 2.17, 0.12 | 4.2 3.6 3.7 | 346 |
| 870 | 2.40, 0.07 | 2.27, 0.08 | 2.31, 0.10 | 4.6 4.1 4.3 | 299 |
| 880 | 2.48, 0.06 | 2.37, 0.07 | 2.43, 0.09 | 5.0 4.5 4.8 | 263 |
| 890 | 2.57, 0.06 | 2.45, 0.06 | 2.53, 0.08 | 5.4 4.9 5.2 | 235 |
| 900 | 2.64, 0.05 | 2.53, 0.06 | 2.63, 0.07 | 5.7 5.2 5.6 | 211 |
| 910 | 2.71, 0.05 | 2.61, 0.05 | 2.71, 0.06 | 6.0 5.5 6.0 | 192 |
| 920 | 2.77, 0.04 | 2.68, 0.05 | 2.79, 0.06 | 6.2 5.8 6.3 | 176 |
| 930 | 2.83, 0.04 | 2.74, 0.05 | 2.86, 0.05 | 6.5 6.1 6.6 | 162 |
| 940 | 2.89, 0.04 | 2.80, 0.04 | 2.93, 0.05 | 6.7 6.3 6.9 | 150 |
| 950 | 2.94, 0.04 | 2.85, 0.04 | 2.99, 0.04 | 6.9 6.6 7.1 | 139 |
| 960 | 2.99, 0.03 | 2.90, 0.04 | 3.05, 0.04 | 7.1 6.8 7.4 | 130 |
| 970 | 3.04, 0.03 | 2.95, 0.03 | 3.10, 0.04 | 7.3 7.0 7.6 | 122 |

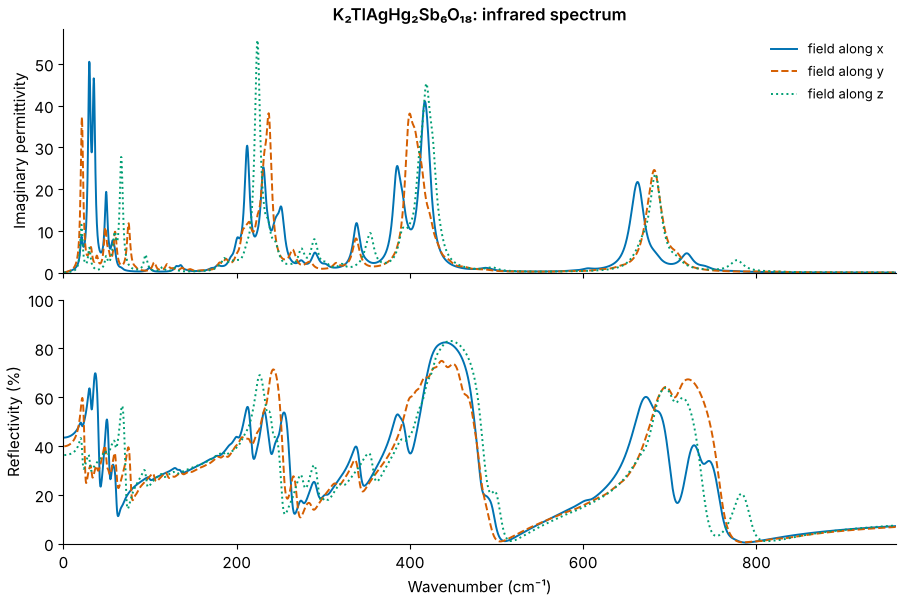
The imaginary permittivity (top) and the reflectivity at normal incidence (bottom) of ordering F1-26 (Cc), for light polarised along each Cartesian axis. Each line has an assumed width of 3 cm⁻¹ plus 2% of its frequency.

Without damping, the widest bands of negative permittivity are 427–475 cm⁻¹ along x; 708–759 cm⁻¹ along y; 435–485 cm⁻¹ along z.

#### Error bars

The whole strength is 22654 ± 852 km/mol per formula unit. Worked out again, it changes by 851.4 with the Born charges raised by the program's estimate of their error.

The error bars are numerical, and rounded up. They leave out the functional's own error, which is usually the larger, and all effects of temperature.

### The polymorph's average

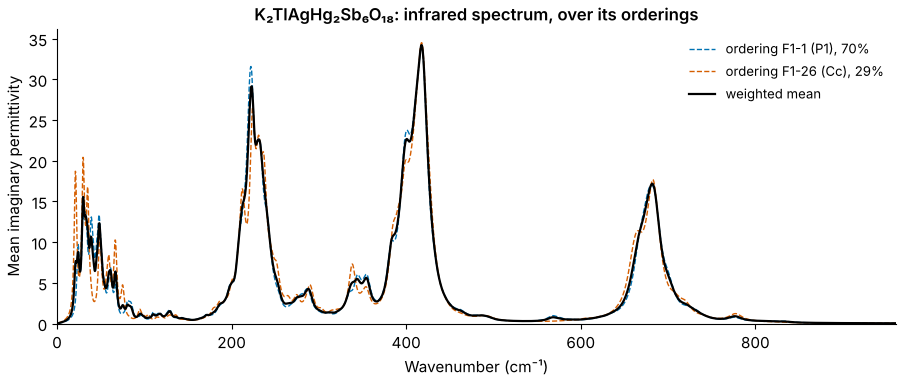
The infrared spectrum of each ordering that was calculated, with the share of the polymorph that it stands for at 300 K, and their mean, weighted by those shares alone. Real disorder would also widen the lines.

### Limits

Widths are assumed. Overtones, combinations, free carriers and the shifts that a powder's grains cause are left out.

## Raman spectrum: polymorph F1 of K2TlAgHg2Sb6O18

Polymorph F1 of K2TlAgHg2Sb6O18 has several orderings, and each that is calculated stands for those nearest to it. At 300 K, ordering F1-1 (P1) stands for 70% and ordering F1-26 (Cc) stands for 29% of the polymorph. Orderings that stand for the other 1% weren't taken further.

### Ordering F1-1 (P1)

#### The Raman tensors

A vibration scatters light if it changes the polarisability. The modes are from r²SCAN+rVV10. Third-order perturbation theory in r²SCAN, in our DFT code, gives how a shift of each atom changes the cell's polarisability. It bounds its own error by the change between its k-meshes and by a sum rule.

It returned these slopes of the polarisability in Å², for a shift of each atom along each axis, and 1.25 Å² as the bound on any one's error. They were then made to sum to zero over the atoms, and averaged over the symmetry.

| Atom | Shift | xx | yy | zz | yz | xz | xy |
| --- | --- | --- | --- | --- | --- | --- | --- |
| O1 | x | -0.8097 | -1.9241 | -0.3816 | -0.2744 | -0.1223 | -2.1920 |
| O1 | y | -6.8898 | -14.7502 | -3.5746 | -0.3067 | 0.2788 | -2.2806 |
| O1 | z | -0.3671 | 0.2007 | 0.2415 | -1.1245 | 0.0409 | -0.1724 |
| O2 | x | 3.2074 | 1.7410 | -0.2489 | 0.1721 | 0.6000 | 4.9956 |
| O2 | y | 7.4390 | 4.7146 | 2.2936 | -0.0248 | -0.0289 | -0.9018 |
| O2 | z | -0.9254 | -0.1450 | 0.2130 | 1.9117 | 0.2007 | -0.0982 |
| O3 | x | 5.7467 | 2.9466 | 1.1970 | -0.8047 | 0.7129 | 1.0305 |
| O3 | y | -0.0822 | 0.1742 | 0.3880 | 1.0848 | 0.6261 | 1.2853 |
| O3 | z | 1.5463 | 2.7759 | 2.1164 | 0.7247 | -0.0930 | 0.2561 |
| O4 | x | -5.3698 | -1.0731 | -2.8749 | -0.5531 | -1.8652 | 0.4487 |
| O4 | y | -0.5436 | -2.6173 | -1.0755 | -1.4882 | -0.6942 | -3.0494 |
| O4 | z | -0.3618 | -0.2661 | -3.4987 | -1.3286 | -1.4060 | 0.8310 |
| O5 | x | -0.5903 | -3.5740 | -2.2590 | -1.1884 | -0.9362 | -0.1167 |
| O5 | y | -4.0045 | -3.7495 | -1.6565 | -1.3826 | -0.9820 | -0.2947 |
| O5 | z | -1.8933 | -2.0860 | -1.0734 | 0.4262 | -0.2477 | -0.7548 |
| O6 | x | -5.0542 | -1.9779 | -3.1099 | 0.9243 | 1.9467 | -0.1455 |
| O6 | y | -1.0762 | -1.1468 | -0.3771 | 1.2502 | 0.5610 | -2.6691 |
| O6 | z | 0.6214 | 0.8239 | 3.8967 | -0.4657 | -2.1601 | -0.5729 |
| O7 | x | 1.9654 | 2.5597 | 0.9751 | 0.2457 | 0.0338 | 1.3282 |
| O7 | y | 1.1366 | 6.9242 | 3.8496 | -1.8640 | 1.4277 | -1.6708 |
| O7 | z | 0.9313 | 1.9246 | 1.7186 | 3.1477 | -0.6921 | 0.7989 |
| O8 | x | -5.8102 | -1.9712 | 0.1297 | -0.4246 | -0.1431 | -5.3694 |
| O8 | y | -2.8445 | -7.7872 | -2.4628 | 0.2758 | -0.7364 | 3.1924 |
| O8 | z | -1.0391 | -1.1486 | -1.0475 | -1.4921 | 0.3530 | -0.2495 |
| O9 | x | -4.4815 | -3.9047 | -0.7622 | 0.5421 | 0.0548 | -1.6457 |
| O9 | y | -0.9154 | -1.2362 | -0.2152 | -2.0329 | 0.2572 | -1.6593 |
| O9 | z | -1.4800 | -2.3801 | -2.7407 | -1.1094 | 0.2821 | -0.9219 |
| O10 | x | 5.2998 | 5.1254 | 1.7103 | 1.6903 | -0.1315 | -0.2319 |
| O10 | y | -0.4513 | 0.2846 | 1.3924 | 1.7189 | -0.2743 | 2.4278 |
| O10 | z | 1.2867 | 4.6766 | 3.6982 | 1.9705 | -0.3380 | -1.1756 |
| O11 | x | -5.1483 | -4.2364 | -0.9788 | -0.8054 | 0.1313 | -1.8352 |
| O11 | y | -0.3707 | -0.3965 | 0.3753 | 1.0615 | 0.1658 | -1.8333 |
| O11 | z | 1.1846 | 2.3075 | 2.1916 | -0.1877 | -0.1133 | 0.8700 |
| O12 | x | 4.8080 | 4.9174 | 1.4228 | -1.2401 | -0.0638 | 0.0611 |
| O12 | y | -0.6946 | -0.3434 | 0.7374 | -2.4023 | 0.2147 | 2.0656 |
| O12 | z | -1.6121 | -4.3357 | -4.1038 | 0.6844 | 0.1554 | 1.3765 |
| O13 | x | -1.9019 | -0.6819 | 0.0024 | -0.0928 | 1.2870 | -2.2070 |
| O13 | y | -2.7542 | -4.2480 | -5.3210 | -0.8094 | 0.1485 | 0.4678 |
| O13 | z | -0.1268 | -1.1606 | -1.3573 | -1.6385 | -0.5382 | -0.0337 |
| O14 | x | -0.6251 | 1.2411 | -1.0446 | 0.0561 | 0.1879 | 1.2576 |
| O14 | y | 4.4192 | 10.1333 | 3.9671 | -0.6949 | 0.0856 | 2.1917 |
| O14 | z | 0.3840 | 0.3922 | 0.6958 | 2.4895 | -0.2291 | -0.0731 |
| O15 | x | 2.6854 | 1.9555 | 0.9522 | -0.1476 | 0.5571 | -0.3030 |
| O15 | y | 0.5458 | 0.2598 | 1.6250 | 1.7961 | -0.4504 | 1.2093 |
| O15 | z | 2.7015 | 2.6866 | 5.6242 | 0.9553 | -0.5250 | -0.0997 |
| O16 | x | -6.3585 | -1.7453 | -0.4736 | -1.1120 | -0.5178 | -0.9209 |
| O16 | y | 0.3050 | 0.0018 | -0.2249 | -1.7145 | 0.6461 | 0.0197 |
| O16 | z | -6.5967 | -3.6278 | -5.6754 | -1.7603 | -1.8081 | -0.7636 |
| O17 | x | 5.3069 | 1.1944 | -0.1765 | 0.5795 | -0.6422 | 1.1535 |
| O17 | y | 5.3086 | 1.9978 | 0.1146 | -1.5726 | -0.5410 | 2.4211 |
| O17 | z | -0.2074 | 0.8838 | -4.9161 | -1.3561 | 1.6641 | 1.9512 |
| O18 | x | -3.2687 | -2.4292 | -4.8336 | -0.2425 | 1.9775 | -0.2551 |
| O18 | y | 0.2122 | 1.0906 | 1.0272 | 1.6900 | 0.9609 | -0.5309 |
| O18 | z | 1.2918 | 1.7674 | 9.5096 | 0.8096 | -1.6537 | -0.5476 |
| O19 | x | 1.8944 | 1.0169 | 0.8147 | 0.2940 | -0.3556 | 2.0373 |
| O19 | y | 0.6364 | 2.0089 | 2.7615 | -0.0356 | -0.1750 | 0.6402 |
| O19 | z | 2.4269 | -0.4278 | 2.2599 | 1.4530 | 0.2467 | -0.3947 |
| O20 | x | -1.8912 | -0.9880 | -0.3407 | 0.2629 | -0.3711 | -1.7929 |
| O20 | y | -5.3851 | -3.8614 | -2.8071 | 0.0508 | 0.2122 | -1.3691 |
| O20 | z | 1.7216 | 0.1618 | -0.3499 | -1.2881 | -0.4485 | 0.0169 |
| O21 | x | -4.9398 | -2.8693 | -3.3449 | 1.0022 | -1.7096 | -0.4038 |
| O21 | y | -4.1207 | -2.1276 | -1.0978 | -1.3758 | -0.2865 | -2.9894 |
| O21 | z | 0.4750 | -1.8757 | -7.1899 | 1.3882 | -2.0685 | 3.0124 |
| O22 | x | 2.9502 | 1.8103 | 1.1364 | -0.0155 | 0.5579 | 0.2133 |
| O22 | y | -0.6147 | 0.1508 | -0.2935 | 1.3694 | 0.2251 | 0.4470 |
| O22 | z | 1.7665 | 3.1435 | 7.1267 | 1.0662 | -0.4610 | 0.1131 |
| O23 | x | -2.2189 | -1.2998 | -0.1923 | 0.3618 | 0.0543 | 0.3807 |
| O23 | y | -1.6465 | -1.3441 | -3.1212 | 0.9248 | -0.1241 | -0.9890 |
| O23 | z | 2.9894 | 3.5236 | 6.2626 | -0.0829 | -0.1292 | 0.2911 |
| O24 | x | 7.7436 | 3.3568 | 2.5693 | -0.5579 | -0.7686 | -0.6831 |
| O24 | y | 1.6597 | 0.3862 | 0.4369 | -1.1543 | -0.1201 | 1.3859 |
| O24 | z | -4.5893 | -3.4075 | -6.1383 | 1.2286 | 1.1206 | 0.6624 |
| O25 | x | -0.8863 | -0.4726 | 0.4196 | -0.0145 | -1.0739 | -2.3454 |
| O25 | y | -2.2092 | -2.9803 | -4.9912 | 1.9061 | -0.2284 | 0.7696 |
| O25 | z | 0.1116 | 0.1870 | 1.4447 | -2.9027 | -0.1755 | -0.1262 |
| O26 | x | -0.5201 | 0.7418 | -1.0981 | 0.1514 | -0.1461 | 0.9629 |
| O26 | y | 3.1974 | 8.6037 | 4.0310 | 1.4751 | -0.1052 | 1.1618 |
| O26 | z | 0.5744 | -0.1538 | 0.1956 | 2.0967 | -0.1483 | 0.2757 |
| O27 | x | 6.0014 | 1.2566 | -0.3824 | -0.7301 | 0.5438 | 0.8536 |
| O27 | y | 2.5710 | 1.0761 | -0.4430 | 2.0169 | 0.9064 | 1.4423 |
| O27 | z | 2.8792 | 0.7832 | 5.9030 | -1.5876 | 1.4178 | -1.3539 |
| O28 | x | -3.6944 | -2.7142 | -4.8135 | -0.2552 | -1.8131 | -0.5960 |
| O28 | y | -0.1468 | 0.9851 | 0.9601 | -1.3850 | -0.7416 | -0.9171 |
| O28 | z | -0.9549 | -2.0322 | -9.4066 | -0.0694 | -2.2623 | 0.4354 |
| O29 | x | 3.1853 | 2.0235 | 1.0746 | 0.1731 | -0.3336 | -0.4776 |
| O29 | y | -0.0399 | -0.2310 | 1.3463 | -1.1404 | 0.1904 | 1.0814 |
| O29 | z | -1.5904 | -2.2042 | -4.9912 | 0.5248 | -0.2675 | 0.1711 |
| O30 | x | -7.8166 | -1.5833 | -0.6390 | 1.3052 | 1.3619 | -1.4325 |
| O30 | y | -0.0896 | -0.0354 | -0.1669 | 1.7026 | -0.9629 | 0.0386 |
| O30 | z | 7.7599 | 3.5839 | 6.6577 | -1.9582 | -1.8385 | 0.8284 |
| O31 | x | 0.4912 | 0.5479 | -0.3323 | -0.0482 | 0.0369 | 1.9115 |
| O31 | y | 0.4108 | 2.0553 | 2.8382 | 0.3876 | -0.1621 | 0.6613 |
| O31 | z | -2.1323 | -0.2297 | -3.2200 | 0.9427 | 0.1896 | 0.3155 |
| O32 | x | -2.2037 | -0.9267 | -0.3151 | -0.5083 | 0.5601 | -1.6847 |
| O32 | y | -4.6275 | -3.6470 | -3.0223 | -0.6417 | 0.0472 | -0.9964 |
| O32 | z | -1.2237 | -0.1594 | 0.2089 | -2.6239 | -0.1702 | 0.0890 |
| O33 | x | -2.7292 | -1.7897 | -0.3353 | -0.2223 | 0.0377 | 0.2952 |
| O33 | y | -0.5789 | -0.2608 | -2.5086 | -1.0581 | 0.1137 | -0.6994 |
| O33 | z | -1.4675 | -3.0187 | -5.6290 | -0.5699 | -0.1348 | 0.0274 |
| O34 | x | 5.9427 | 2.7760 | 2.8756 | -1.0179 | 2.6671 | -1.8016 |
| O34 | y | 3.0208 | 2.0473 | 1.3089 | 2.2525 | -0.2394 | 1.9299 |
| O34 | z | 2.5780 | 3.0450 | 5.5605 | 0.7972 | 2.4485 | -1.7124 |
| O35 | x | -7.7445 | -3.3500 | -4.3799 | 0.2135 | 2.0965 | -0.7159 |
| O35 | y | -1.1370 | 0.1891 | 0.6762 | 1.7691 | -0.1510 | -1.8434 |
| O35 | z | 3.5890 | 2.7917 | 8.3831 | 0.3667 | -2.1156 | -1.8344 |
| O36 | x | 3.0919 | 2.0037 | 1.1596 | -0.1256 | -0.5744 | 0.3773 |
| O36 | y | -0.1139 | 1.0229 | 0.3190 | -1.5434 | -0.5423 | 0.7262 |
| O36 | z | -1.3932 | -3.3920 | -7.5761 | 1.0693 | -0.3310 | -0.1812 |
| K1 | x | -0.5951 | -0.1500 | 0.0560 | -0.3668 | 0.2192 | 0.3244 |
| K1 | y | 0.3111 | 0.5278 | 0.1120 | 0.0006 | -0.2733 | -0.2156 |
| K1 | z | -0.6589 | -0.5051 | -1.0543 | -0.1597 | 0.0626 | 0.0447 |
| K2 | x | -0.4911 | -1.2929 | -0.5868 | -0.1868 | -0.0906 | 0.4593 |
| K2 | y | -0.2435 | -0.0803 | -0.9523 | -0.2020 | -0.1756 | -0.4196 |
| K2 | z | 0.7089 | 0.4730 | -0.1686 | -0.4707 | -0.0265 | 0.3722 |
| K3 | x | -0.4978 | -0.0113 | 0.1203 | 0.2730 | -0.2236 | 0.2104 |
| K3 | y | 0.6955 | 0.5811 | 0.1966 | 0.1735 | 0.2596 | 0.0390 |
| K3 | z | 0.2990 | 0.5924 | 0.8114 | -0.2713 | 0.0576 | 0.1242 |
| K4 | x | -0.4114 | -1.1785 | -0.5946 | 0.0560 | 0.1142 | 0.4604 |
| K4 | y | -0.0799 | 0.2116 | -0.5001 | 0.3107 | 0.0555 | -0.4826 |
| K4 | z | -0.9165 | -0.3630 | 0.3004 | -0.2198 | -0.1704 | -0.5154 |
| Ag1 | x | 0.0652 | 1.7278 | 1.3927 | -0.5941 | 1.7059 | 0.1446 |
| Ag1 | y | -0.8978 | -5.3697 | -1.7607 | 2.1732 | -2.6391 | 0.3465 |
| Ag1 | z | 1.9072 | 4.0276 | 2.6245 | -1.0451 | 2.9197 | -1.4970 |
| Ag2 | x | -4.0558 | -1.8373 | -0.4347 | 0.1059 | -1.7717 | 0.1808 |
| Ag2 | y | -1.0065 | 3.8747 | 1.0687 | 0.6985 | 0.6098 | -0.6081 |
| Ag2 | z | -2.2113 | 0.0706 | -0.7702 | -0.5308 | -0.3266 | -0.7624 |
| Sb1 | x | -1.1677 | -0.8888 | 3.6227 | 0.7911 | -3.3455 | -0.9926 |
| Sb1 | y | -3.1381 | -0.1072 | -3.7412 | 0.5707 | -0.1741 | 4.0076 |
| Sb1 | z | -0.6045 | -1.9001 | 4.7436 | 1.3449 | -0.9704 | 0.9004 |
| Sb2 | x | -2.9982 | -1.3998 | 4.0377 | -0.6403 | 1.5760 | -0.0645 |
| Sb2 | y | -0.3625 | 0.9915 | -1.7831 | 0.2472 | -1.9852 | 2.7225 |
| Sb2 | z | 2.6129 | 2.0599 | -4.1897 | 0.7483 | -1.9156 | -1.1623 |
| Sb3 | x | -4.8371 | 2.8498 | -0.1999 | -1.1031 | 0.7561 | -4.0631 |
| Sb3 | y | -1.7338 | 4.7111 | -2.0269 | 0.9459 | -0.4099 | -0.8100 |
| Sb3 | z | 1.0857 | -0.9222 | -0.2233 | -0.0723 | 2.2088 | -0.0722 |
| Sb4 | x | 4.4037 | -3.2030 | -0.8340 | 1.1219 | -0.5896 | 3.0210 |
| Sb4 | y | -0.3596 | 4.7799 | 0.6207 | 0.8436 | -1.1169 | 0.6819 |
| Sb4 | z | 0.0906 | -1.6367 | -1.1416 | 0.6497 | 0.1473 | 0.9133 |
| Sb5 | x | 3.8988 | 1.4892 | -1.0775 | -1.5882 | 2.3226 | 1.1579 |
| Sb5 | y | 4.3723 | -5.7250 | 2.2576 | 0.8501 | 0.9892 | -0.5746 |
| Sb5 | z | -0.0084 | 6.3502 | -3.9396 | -1.0957 | 0.4408 | -3.5672 |
| Sb6 | x | 0.8292 | 0.3937 | 1.6281 | 1.5122 | -1.6963 | 0.1075 |
| Sb6 | y | -0.2099 | -1.7596 | 1.1954 | 0.9383 | -1.0649 | -0.4135 |
| Sb6 | z | -1.0833 | 5.0766 | 0.7376 | 0.9538 | -0.6318 | 0.6266 |
| Sb7 | x | -3.1273 | -1.4745 | 0.9337 | -3.0317 | -1.3893 | 0.3734 |
| Sb7 | y | -2.1234 | 0.4547 | -1.8396 | -1.3814 | -1.0197 | -1.6186 |
| Sb7 | z | 9.8970 | 0.7965 | -1.8719 | -0.8783 | 2.5377 | 0.3853 |
| Sb8 | x | 2.6804 | 1.2238 | -2.4389 | 3.5659 | -2.3747 | -0.5384 |
| Sb8 | y | 0.3637 | 0.0138 | 1.5934 | -3.8058 | 4.5413 | -0.6505 |
| Sb8 | z | 5.9586 | -0.4863 | 2.1826 | -0.2393 | 1.3015 | -0.4447 |
| Sb9 | x | 0.3268 | 0.1420 | 2.1526 | -0.8877 | 1.4532 | 0.4894 |
| Sb9 | y | 1.4433 | -0.7253 | 1.3628 | -0.6674 | 0.9878 | 0.3231 |
| Sb9 | z | -0.6141 | -4.1691 | -1.6425 | -0.5823 | 0.1352 | -0.5959 |
| Sb10 | x | 2.8761 | 1.0478 | -1.2063 | 1.0534 | -2.9559 | 1.1957 |
| Sb10 | y | 7.8227 | -4.9899 | 3.0636 | -0.5398 | -0.5620 | 0.0874 |
| Sb10 | z | 2.3487 | -6.3519 | 5.3026 | 0.0407 | -0.1876 | 3.5517 |
| Sb11 | x | -2.6796 | -0.7541 | 0.8399 | 3.2285 | 2.5372 | -0.3612 |
| Sb11 | y | -2.9251 | -0.6389 | -1.7438 | -0.6017 | 3.3822 | -2.3360 |
| Sb11 | z | -11.8338 | 0.0867 | 1.6559 | 0.6571 | 0.7505 | 0.0464 |
| Sb12 | x | 1.9770 | 0.2412 | -1.1431 | -3.8944 | 2.3317 | -0.1914 |
| Sb12 | y | -0.7395 | -0.7183 | -0.2658 | 1.8338 | -3.7089 | -0.3226 |
| Sb12 | z | -8.6923 | 0.7972 | -2.0481 | 1.0208 | -0.1508 | 0.5866 |
| Hg1 | x | -8.0511 | 1.3918 | 1.5734 | 1.6590 | -5.7664 | -4.5844 |
| Hg1 | y | -2.8661 | -16.6836 | -7.0257 | -6.6464 | 0.2896 | -3.3437 |
| Hg1 | z | -5.8310 | -10.1834 | -15.6520 | -9.4268 | -1.9811 | 0.6384 |
| Hg2 | x | 29.0974 | 10.6072 | 4.9437 | 0.5187 | 3.3318 | 14.4387 |
| Hg2 | y | 11.8751 | 17.6151 | 1.8851 | 2.9853 | 1.8866 | 8.7473 |
| Hg2 | z | -2.0433 | 1.4114 | 5.5094 | 3.1806 | 5.5787 | -0.7371 |
| Hg3 | x | -2.4155 | -1.1545 | 1.4098 | 0.6191 | 7.5287 | -1.1550 |
| Hg3 | y | -1.6056 | 8.2738 | 4.4263 | 5.5994 | -0.4035 | -1.3930 |
| Hg3 | z | 8.3084 | 3.5152 | 16.5046 | 1.2485 | -0.2800 | 2.7213 |
| Hg4 | x | -2.2723 | -0.9340 | 1.6340 | -0.2928 | -7.4012 | -1.9164 |
| Hg4 | y | -1.5402 | 5.2389 | 3.2001 | -5.1926 | 0.8597 | -1.7320 |
| Hg4 | z | -6.8534 | -2.8318 | -15.1679 | 1.1258 | 0.2549 | -2.5578 |
| Tl1 | x | 0.8587 | -2.3451 | 0.5394 | 1.3558 | 0.5496 | 0.4180 |
| Tl1 | y | 1.8090 | -2.6752 | 1.2072 | -1.0012 | 1.2167 | -1.4737 |
| Tl1 | z | 0.2082 | -1.6558 | 4.1599 | -0.5638 | 1.7389 | 0.8446 |
| Tl2 | x | 0.3296 | -2.1938 | 0.5099 | -0.8676 | -0.6586 | 0.7346 |
| Tl2 | y | 1.6130 | -1.1445 | 2.3607 | 1.7624 | -1.0667 | -1.4324 |
| Tl2 | z | -0.9325 | 2.1401 | -1.6569 | 2.0783 | 0.7424 | -1.0999 |

Summing over the atoms with a mode's eigenvector, over the roots of the masses, gives its Raman tensor, in Å²/√amu. A degenerate mode has one for each partner.

| cm⁻¹ | Symmetry | xx | yy | zz | yz | xz | xy |
| --- | --- | --- | --- | --- | --- | --- | --- |
| 24.2 | A | 0.746 | -0.035 | -0.051 | -0.004 | -0.494 | 0.425 |
| 29.8 | A | 0.284 | -0.167 | -0.158 | -0.279 | -0.319 | 0.128 |
| 32.7 | A | 0.172 | -0.092 | -0.346 | -0.402 | 0.076 | 0.072 |
| 34.2 | A | 0.638 | -0.308 | 0.021 | 0.274 | 0.270 | 0.277 |
| 38.0 | A | -0.095 | 0.111 | 0.006 | 0.139 | -0.116 | -0.118 |
| 39.2 | A | -0.067 | 0.290 | -0.125 | 0.317 | -0.338 | 0.008 |
| 39.5 | A | -0.163 | 0.280 | -0.489 | -0.020 | 0.013 | 0.146 |
| 41.6 | A | -0.505 | -0.141 | 0.163 | 0.224 | -0.250 | -0.286 |
| 45.5 | A | -0.179 | -0.020 | 0.230 | -0.033 | -0.041 | 0.013 |
| 48.2 | A | 0.120 | 0.262 | 0.134 | 0.145 | -0.271 | 0.024 |
| 48.3 | A | -0.284 | -0.563 | -0.598 | -0.114 | -0.129 | -0.055 |
| 51.0 | A | -0.224 | -0.199 | 0.086 | 0.122 | 0.031 | -0.104 |
| 54.2 | A | -0.733 | -0.355 | 0.003 | 0.053 | 0.063 | -0.510 |
| 59.1 | A | -0.622 | 0.178 | 0.198 | 0.431 | -0.287 | -0.323 |
| 61.5 | A | -0.003 | 0.358 | 0.362 | 0.091 | -0.118 | -0.213 |
| 67.3 | A | -0.079 | -0.248 | -0.025 | 0.146 | 0.013 | 0.001 |
| 67.7 | A | -0.347 | -0.303 | -0.033 | -0.161 | 0.068 | -0.135 |
| 76.1 | A | 0.057 | 0.519 | 0.208 | -0.114 | 0.126 | -0.081 |
| 78.0 | A | 0.054 | -0.135 | 0.118 | -0.023 | -0.046 | 0.061 |
| 80.8 | A | 0.019 | -0.530 | -0.483 | -0.165 | 0.159 | -0.021 |
| 83.6 | A | -0.294 | 0.563 | 0.004 | -0.080 | -0.009 | -0.135 |
| 85.5 | A | -0.856 | -0.083 | -0.130 | 0.122 | -0.093 | -0.116 |
| 92.6 | A | -0.005 | -0.037 | -0.141 | -0.293 | 0.072 | 0.062 |
| 96.3 | A | 0.016 | 0.159 | -0.440 | 0.065 | -0.199 | 0.323 |
| 99.0 | A | 0.226 | 0.153 | -0.161 | -0.205 | -0.089 | 0.176 |
| 101.6 | A | 0.227 | -0.119 | -0.177 | -0.005 | 0.206 | 0.164 |
| 105.4 | A | -0.100 | 0.121 | -0.015 | -0.263 | 0.373 | -0.041 |
| 110.3 | A | 0.026 | -0.025 | 0.067 | 0.179 | 0.030 | 0.013 |
| 115.1 | A | -0.294 | -0.003 | 0.049 | 0.034 | -0.029 | 0.280 |
| 117.8 | A | -0.632 | -0.717 | -0.282 | -0.154 | 0.022 | -0.016 |
| 123.9 | A | -0.011 | -0.089 | -0.022 | -0.011 | 0.039 | -0.029 |
| 127.0 | A | 0.356 | -0.194 | 0.473 | -0.040 | -0.026 | 0.057 |
| 129.2 | A | 0.324 | 0.479 | 0.093 | -0.134 | 0.035 | 0.041 |
| 129.6 | A | 0.250 | 0.344 | -0.136 | 0.182 | 0.027 | -0.036 |
| 136.9 | A | -0.434 | -0.281 | 0.001 | -0.108 | -0.047 | -0.258 |
| 138.2 | A | 0.447 | 0.305 | 0.227 | 0.050 | -0.032 | 0.145 |
| 140.3 | A | -0.448 | 0.229 | -0.240 | 0.087 | -0.016 | 0.033 |
| 142.4 | A | -0.214 | -0.289 | -0.096 | -0.226 | 0.014 | -0.117 |
| 143.3 | A | 0.227 | 0.061 | 0.132 | 0.042 | -0.024 | 0.038 |
| 144.0 | A | -0.430 | -0.429 | -0.197 | -0.207 | -0.056 | -0.244 |
| 148.2 | A | 0.575 | 0.486 | 0.304 | -0.021 | 0.246 | 0.261 |
| 149.9 | A | 1.714 | 1.900 | 1.152 | 0.501 | 0.450 | 0.827 |
| 153.5 | A | -0.132 | -0.251 | -0.103 | -0.190 | -0.065 | -0.166 |
| 159.9 | A | 0.265 | 0.072 | 0.031 | 0.088 | 0.031 | 0.078 |
| 160.4 | A | 0.503 | 0.174 | -0.101 | 0.154 | 0.186 | 0.366 |
| 164.6 | A | -0.066 | -0.032 | -0.035 | -0.122 | -0.090 | -0.124 |
| 169.4 | A | -0.387 | -0.153 | -0.304 | -0.157 | -0.031 | -0.163 |
| 171.4 | A | 0.014 | -0.015 | -0.636 | -0.104 | -0.002 | -0.038 |
| 173.6 | A | 0.376 | -0.001 | 1.134 | -0.141 | -0.119 | 0.028 |
| 176.5 | A | 0.033 | 0.029 | 0.101 | -0.003 | -0.042 | 0.060 |
| 183.0 | A | 0.080 | -0.059 | -0.041 | -0.172 | -0.063 | 0.001 |
| 183.7 | A | -0.382 | 0.347 | 0.248 | -0.039 | -0.012 | -0.008 |
| 184.7 | A | 0.416 | 0.100 | -0.304 | -0.199 | -0.071 | -0.208 |
| 187.1 | A | -0.262 | -0.051 | 0.276 | -0.168 | -0.073 | 0.106 |
| 188.3 | A | 0.146 | -0.035 | 0.031 | -0.088 | 0.015 | 0.038 |
| 190.8 | A | -0.378 | -0.030 | 0.344 | -0.058 | 0.096 | -0.040 |
| 192.2 | A | 0.292 | 0.094 | -0.503 | -0.235 | 0.077 | 0.169 |
| 194.1 | A | -0.009 | -0.002 | -0.421 | 0.269 | -0.035 | 0.097 |
| 197.5 | A | -0.299 | -0.403 | 0.232 | -0.026 | -0.059 | 0.054 |
| 198.5 | A | 0.113 | 0.022 | -0.006 | -0.112 | 0.064 | 0.027 |
| 200.7 | A | -0.032 | -0.253 | -0.094 | 0.164 | -0.045 | 0.308 |
| 206.9 | A | 0.024 | -0.238 | -0.151 | -0.216 | 0.182 | 0.050 |
| 209.3 | A | -0.091 | -0.507 | -0.195 | 0.083 | -0.031 | 0.047 |
| 212.8 | A | -0.387 | -0.319 | 0.490 | -0.168 | 0.220 | -0.264 |
| 214.0 | A | -0.775 | -0.423 | 0.210 | 0.182 | -0.214 | -0.284 |
| 215.6 | A | -0.211 | -0.292 | 0.025 | -0.098 | 0.024 | -0.199 |
| 216.2 | A | 0.025 | 0.279 | -0.196 | 0.073 | -0.024 | 0.333 |
| 220.2 | A | 0.186 | 0.167 | 0.015 | -0.044 | -0.103 | 0.078 |
| 222.9 | A | -0.380 | 0.062 | -0.279 | 0.073 | -0.078 | 0.065 |
| 223.6 | A | -0.022 | 0.220 | -0.245 | -0.051 | 0.099 | 0.151 |
| 229.2 | A | -0.134 | -0.390 | -0.248 | 0.017 | 0.101 | -0.158 |
| 233.3 | A | -0.307 | 0.378 | -0.206 | -0.099 | 0.049 | 0.138 |
| 238.0 | A | 0.487 | 0.286 | -0.137 | -0.194 | 0.066 | 0.087 |
| 241.2 | A | -0.498 | -1.135 | 0.251 | -0.027 | 0.050 | -0.222 |
| 242.4 | A | 0.123 | 0.649 | 0.123 | -0.401 | 0.057 | 0.021 |
| 245.4 | A | -0.272 | -0.385 | 0.051 | 0.292 | -0.176 | -0.039 |
| 248.7 | A | 0.855 | -0.414 | 0.126 | 0.167 | 0.017 | 0.331 |
| 252.5 | A | -0.164 | -0.299 | -0.075 | 0.054 | -0.073 | 0.039 |
| 253.0 | A | -0.954 | 0.114 | -0.702 | 0.157 | -0.206 | -0.031 |
| 254.3 | A | 0.198 | -0.237 | 0.818 | -0.145 | 0.043 | 0.175 |
| 264.1 | A | 0.162 | 0.550 | 0.089 | -0.289 | 0.056 | -0.013 |
| 267.4 | A | 0.978 | 1.052 | -0.898 | -0.054 | 0.191 | 0.897 |
| 269.0 | A | -1.531 | -0.067 | 0.900 | 0.414 | 0.069 | -0.777 |
| 271.3 | A | 0.276 | -0.281 | 0.122 | -0.324 | -0.172 | 0.066 |
| 274.1 | A | -1.473 | 0.138 | 0.204 | -0.062 | 0.047 | -0.764 |
| 275.9 | A | 0.380 | 0.455 | -0.140 | 1.336 | 0.041 | 0.466 |
| 279.0 | A | 0.070 | -0.395 | -1.187 | -0.362 | -0.203 | -1.230 |
| 281.0 | A | 0.349 | -0.467 | -1.144 | 0.305 | -0.019 | 0.710 |
| 283.7 | A | 0.060 | 1.095 | -0.148 | -0.022 | -0.079 | -0.034 |
| 285.7 | A | -0.036 | -0.596 | -0.178 | -0.900 | -0.357 | 0.860 |
| 286.5 | A | -1.306 | -0.022 | 0.383 | -0.440 | -0.171 | -0.104 |
| 288.9 | A | 0.661 | -0.094 | -0.025 | 0.298 | 0.055 | -0.211 |
| 295.7 | A | -0.893 | 0.471 | -0.211 | -0.045 | -0.066 | -0.099 |
| 300.7 | A | 0.209 | -0.307 | -0.052 | -0.421 | -0.870 | 0.091 |
| 305.5 | A | 0.293 | 0.159 | 0.114 | -0.441 | 0.083 | -0.001 |
| 310.2 | A | -0.414 | -0.099 | -0.184 | 0.447 | 0.136 | -0.112 |
| 310.7 | A | -0.011 | -0.513 | 0.191 | 0.087 | 0.142 | 0.105 |
| 317.6 | A | -0.102 | -0.381 | -0.228 | 0.076 | -0.190 | -0.046 |
| 324.3 | A | -0.074 | 0.819 | -0.347 | -0.168 | 0.462 | 0.063 |
| 329.7 | A | 0.627 | -0.335 | 0.431 | -0.147 | 0.113 | 0.037 |
| 333.7 | A | 0.751 | 0.417 | 0.224 | -0.065 | 0.264 | 0.164 |
| 335.1 | A | 0.627 | 0.190 | 0.155 | 0.060 | -0.305 | 0.111 |
| 344.0 | A | 1.148 | -0.310 | 1.151 | 0.020 | 0.229 | -0.151 |
| 347.3 | A | -0.201 | 0.722 | -0.224 | 0.396 | 1.105 | 0.140 |
| 351.2 | A | -0.288 | -0.967 | 0.147 | 0.258 | 0.610 | -0.423 |
| 353.1 | A | 0.644 | 0.677 | 0.208 | -0.055 | -0.118 | -0.015 |
| 355.4 | A | 0.131 | 0.576 | 0.181 | -0.029 | -0.109 | 0.043 |
| 382.6 | A | -0.716 | -0.631 | -0.220 | 0.045 | 0.126 | -0.249 |
| 388.9 | A | -0.604 | -0.284 | -0.505 | -0.028 | 0.238 | -0.073 |
| 394.5 | A | 0.111 | -0.078 | 0.411 | 0.403 | -0.481 | 0.024 |
| 396.8 | A | -0.282 | -0.475 | 0.204 | -0.234 | 0.218 | -0.019 |
| 397.5 | A | 0.575 | -0.374 | 0.132 | -0.048 | -0.427 | 0.171 |
| 400.4 | A | -0.857 | -1.173 | -0.801 | -0.291 | 0.574 | -0.074 |
| 403.3 | A | -0.043 | 0.065 | 0.517 | -0.144 | 0.045 | 0.173 |
| 406.3 | A | -0.359 | 0.230 | -0.426 | -0.445 | 0.422 | 0.393 |
| 409.0 | A | -0.621 | 0.719 | 1.100 | -0.050 | -0.087 | -0.604 |
| 410.2 | A | 0.769 | 0.066 | 0.151 | 0.048 | 0.339 | 0.140 |
| 412.0 | A | 1.318 | 1.586 | -0.256 | -0.084 | -0.010 | 0.858 |
| 414.4 | A | 0.514 | -0.467 | 0.365 | -0.239 | -0.332 | 0.203 |
| 417.7 | A | -0.818 | -0.958 | -0.061 | 0.128 | 0.062 | 0.245 |
| 418.7 | A | -0.012 | 0.262 | 0.006 | -0.153 | 0.284 | -0.081 |
| 419.5 | A | -0.144 | -1.037 | -0.932 | -0.187 | 0.058 | 0.488 |
| 421.4 | A | 0.120 | 0.182 | 0.460 | 0.048 | 0.306 | -0.128 |
| 425.5 | A | 0.153 | -0.050 | -0.187 | 0.022 | 0.143 | 0.058 |
| 430.1 | A | 0.378 | -0.592 | -0.196 | -0.129 | 0.063 | 0.345 |
| 431.8 | A | 1.276 | 1.532 | 1.650 | 0.300 | 0.037 | 0.598 |
| 436.8 | A | -0.951 | -0.691 | -0.166 | -0.489 | 0.240 | -0.533 |
| 439.4 | A | -0.017 | 0.662 | 0.973 | 0.048 | 0.024 | 0.481 |
| 444.2 | A | -0.215 | 0.052 | 0.172 | 0.121 | -0.185 | 0.165 |
| 447.1 | A | -0.597 | -1.116 | 0.612 | -0.056 | 0.148 | -0.399 |
| 451.6 | A | 0.477 | 0.259 | 0.109 | -0.097 | 0.303 | 0.142 |
| 461.3 | A | 0.576 | 0.250 | -1.395 | 0.562 | -0.419 | 1.202 |
| 466.0 | A | 0.265 | 0.296 | 0.315 | -0.049 | 0.144 | 0.083 |
| 478.4 | A | -0.096 | -0.006 | -0.618 | -0.434 | 0.291 | -0.784 |
| 481.9 | A | 1.583 | 0.016 | -0.063 | -0.348 | 0.128 | -0.347 |
| 485.6 | A | 0.227 | 0.173 | 0.054 | -0.414 | 0.155 | 0.165 |
| 487.6 | A | -0.232 | -0.329 | 0.143 | -0.326 | 0.168 | 0.149 |
| 489.3 | A | 0.690 | 1.037 | -0.544 | -0.139 | 0.114 | -0.109 |
| 493.2 | A | 0.489 | 2.466 | 1.195 | 0.093 | -0.014 | 0.013 |
| 495.8 | A | -0.611 | -0.765 | -0.629 | -0.115 | 0.099 | 0.019 |
| 502.0 | A | -6.409 | -5.539 | -6.500 | 0.125 | -0.103 | 0.042 |
| 567.7 | A | -0.247 | -0.277 | 0.031 | -0.094 | 0.075 | -0.314 |
| 575.2 | A | -0.147 | -0.162 | -0.015 | 0.133 | 0.203 | -0.242 |
| 583.7 | A | -0.140 | -0.065 | -0.093 | -0.009 | -0.259 | -0.016 |
| 588.7 | A | -0.053 | -0.097 | -0.070 | -0.004 | -0.162 | -0.294 |
| 591.6 | A | -0.068 | -0.024 | -0.072 | 0.072 | -0.153 | 0.152 |
| 613.1 | A | 0.025 | 0.002 | 0.069 | -0.059 | 0.416 | 0.129 |
| 622.5 | A | -0.096 | -0.208 | -0.150 | 0.067 | -0.046 | 0.206 |
| 634.8 | A | 0.072 | 0.075 | 0.062 | 0.232 | -0.127 | 0.004 |
| 637.4 | A | 0.320 | 0.351 | 0.050 | 0.146 | 0.094 | -0.177 |
| 659.0 | A | 0.349 | 0.154 | 0.017 | -0.238 | -0.270 | 0.076 |
| 666.7 | A | -0.139 | 0.054 | -0.068 | -0.003 | -0.141 | 0.046 |
| 668.2 | A | -0.218 | -0.483 | -0.739 | 0.253 | -0.174 | -0.196 |
| 672.3 | A | -0.111 | -0.034 | -0.332 | -0.235 | 0.330 | -0.173 |
| 676.1 | A | 0.000 | 0.007 | 0.099 | -0.092 | -0.161 | -0.045 |
| 678.8 | A | -0.027 | -0.240 | -0.062 | 0.032 | -0.074 | 0.232 |
| 683.1 | A | -0.088 | -0.094 | -0.114 | -0.058 | -0.022 | 0.235 |
| 686.1 | A | -0.249 | -0.168 | -0.170 | 0.090 | 0.126 | -0.083 |
| 688.8 | A | -0.356 | -0.011 | -0.078 | 0.110 | -0.006 | -0.289 |
| 699.5 | A | -0.044 | -0.001 | -0.087 | -0.038 | 0.336 | -0.066 |
| 700.7 | A | 0.451 | 0.254 | 0.199 | 0.028 | -0.045 | -0.067 |
| 710.9 | A | 0.018 | -0.013 | 0.114 | -0.089 | -0.054 | 0.064 |
| 722.3 | A | 0.042 | 0.058 | 0.140 | -0.045 | 0.071 | 0.013 |
| 731.3 | A | 0.028 | -0.157 | -0.199 | -0.053 | 0.070 | -0.291 |
| 737.3 | A | 0.021 | -0.067 | 0.076 | -0.172 | -0.147 | -0.026 |
| 743.5 | A | 0.095 | 0.025 | 0.081 | -0.049 | 0.059 | -0.029 |
| 775.9 | A | 0.761 | 0.400 | 0.412 | 0.243 | -0.219 | 0.262 |
| 779.1 | A | -0.462 | -0.610 | -0.781 | 0.162 | -0.182 | -0.249 |
| 793.9 | A | -0.411 | 0.093 | 0.301 | 0.282 | 0.039 | 0.371 |
| 800.9 | A | -0.936 | -0.487 | -0.784 | -0.435 | 0.176 | -0.826 |
| 802.4 | A | -0.262 | 0.180 | 0.829 | 1.261 | 0.002 | -0.499 |
| 809.2 | A | -1.310 | -0.363 | 1.317 | 0.050 | -0.050 | -0.737 |
| 812.1 | A | 0.535 | -0.109 | -1.287 | 0.601 | -0.086 | 0.022 |
| 815.5 | A | 0.109 | 0.022 | -0.106 | -0.483 | -0.389 | -0.297 |
| 826.4 | A | -0.036 | 0.104 | 0.470 | 0.775 | -0.029 | 0.202 |
| 832.1 | A | 0.187 | 0.696 | 1.535 | 0.115 | -0.010 | 0.604 |
| 833.9 | A | 0.329 | 0.368 | -0.482 | -0.036 | 0.012 | 0.712 |

#### The lines of a powder

A powder sees only a tensor's mean a and its anisotropy γ, summed in squares over any partners. The activity, here for each primitive cell, is 45a² + 7γ², and the depolarisation ratio is 3γ²/(45a² + 4γ²), which is 0.75 unless the mode keeps the whole symmetry. For the strongest line, at 24 cm⁻¹ (A), a² = 0.0485 and γ² = 1.8964 Å⁴/amu, so 45a² + 7γ² = 15.46. A line's area is the activity times (ν₀ − ν)⁴ (n + 1)/ν, where ν₀ is the laser's 18,797 cm⁻¹ and n is the mode's occupation, here 8.113 at 300 K. These modes include polar ones. Light that is sent straight back makes a wave along its own path, whose field mixes those modes and moves some of their scattering to other frequencies. So the waves were found for 300 directions, and each one's scattering was shared among the modes that it is made of, with a weight of 1/(1 + (Δ/15 cm⁻¹)⁴) for its distance Δ from each. That usually lowers a polar line's activity, and mixing can raise it. The depolarisation ratios are those of the plain tensors. For this line the activity that is seen becomes 16.21. As the share of the light that is sent straight back, this line's is 524 × 10⁻⁹ per cm and steradian.

| cm⁻¹ | Symmetry | a² | γ² | Activity (Å⁴/amu) | Activity seen | Depolarisation | Area (strongest = 100) | Kinetic energy and motion |
| --- | --- | --- | --- | --- | --- | --- | --- | --- |
| 24.2 | A | 0.0485 | 1.90 | 15.5 | 16.2 | 0.58 | 100.0 | Hg 53%, Ag 27% |
| 29.8 | A | 0.0002 | 0.788 | 5.53 | 6.03 | 0.75 | 24.9 | Hg 40%, Tl 33%, K 20% |
| 32.7 | A | 0.0079 | 0.720 | 5.39 | 4.88 | 0.67 | 16.8 | Hg 56%, Ag 19% |
| 34.2 | A | 0.0137 | 1.37 | 10.2 | 8.74 | 0.67 | 27.7 | Hg 69% |
| 38.0 | A | 0.0001 | 0.173 | 1.21 | 1.31 | 0.75 | 3.4 | Tl 59%, K 30% |
| 39.2 | A | 0.0011 | 0.797 | 5.62 | 6.46 | 0.74 | 15.7 | Hg 74% |
| 39.5 | A | 0.0153 | 0.512 | 4.27 | 5.28 | 0.56 | 12.7 | Hg 68%, Ag 17% |
| 41.6 | A | 0.0260 | 0.919 | 7.60 | 5.82 | 0.57 | 12.6 | Hg 67% |
| 45.5 | A | 0.0001 | 0.136 | 0.960 | 1.76 | 0.74 | 3.2 | Tl 63% |
| 48.2 | A | 0.0296 | 0.303 | 3.45 | 4.83 | 0.36 | 7.9 | Tl 63%, Hg 23% |
| 48.3 | A | 0.232 | 0.186 | 11.7 | 8.10 | 0.05 | 13.2 | Hg 49%, Tl 32% |
| 51.0 | A | 0.0126 | 0.169 | 1.75 | 2.89 | 0.41 | 4.3 | Hg 40%, Tl 34% |
| 54.2 | A | 0.131 | 1.21 | 14.3 | 14.3 | 0.34 | 18.7 | Hg 54%, Tl 27% |
| 59.1 | A | 0.0067 | 1.77 | 12.7 | 11.8 | 0.72 | 13.1 | Hg 59%, Tl 20% |
| 61.5 | A | 0.0571 | 0.334 | 4.91 | 5.09 | 0.26 | 5.3 | Tl 47%, Hg 22% |
| 67.3 | A | 0.0138 | 0.105 | 1.36 | 2.71 | 0.30 | 2.4 | Hg 68% |
| 67.7 | A | 0.0518 | 0.233 | 3.96 | 3.61 | 0.21 | 3.1 | Sb 33%, O 28%, Hg 21% |
| 76.1 | A | 0.0682 | 0.273 | 4.98 | 4.57 | 0.20 | 3.2 | Ag 52%, Tl 18% |
| 78.0 | A | 0.0002 | 0.0715 | 0.507 | 0.557 | 0.73 | 0.4 | K 49%, Tl 28% |
| 80.8 | A | 0.110 | 0.436 | 7.99 | 7.57 | 0.20 | 4.7 | Ag 62%, Sb 16% |
| 83.6 | A | 0.0083 | 0.642 | 4.87 | 5.43 | 0.65 | 3.2 | Ag 52%, Hg 20% |
| 85.5 | A | 0.127 | 0.676 | 10.4 | 9.65 | 0.24 | 5.4 | Ag 57%, Hg 27% |
| 92.6 | A | 0.0037 | 0.300 | 2.26 | 2.32 | 0.66 | 1.1 | K 53%, Tl 27% |
| 96.3 | A | 0.0078 | 0.738 | 5.51 | 5.43 | 0.67 | 2.5 | Ag 59%, Hg 20% |
| 99.0 | A | 0.0053 | 0.370 | 2.83 | 2.86 | 0.65 | 1.2 | Sb 31%, O 30%, Ag 19% |
| 101.6 | A | 0.0005 | 0.352 | 2.49 | 2.47 | 0.74 | 1.0 | Ag 43%, Hg 20%, Sb 19% |
| 105.4 | A | 0 | 0.667 | 4.67 | 4.67 | 0.75 | 1.8 | Sb 42%, O 35% |
| 110.3 | A | 0.0005 | 0.106 | 0.762 | 0.782 | 0.71 | 0.3 | K 59%, Sb 21%, O 16% |
| 115.1 | A | 0.0068 | 0.343 | 2.71 | 2.84 | 0.61 | 0.9 | Sb 45%, O 36% |
| 117.8 | A | 0.296 | 0.233 | 14.9 | 14.9 | 0.05 | 4.7 | K 42%, Sb 27%, O 22% |
| 123.9 | A | 0.0017 | 0.0128 | 0.164 | 0.181 | 0.31 | 0.1 | K 42%, Sb 32%, O 22% |
| 127.0 | A | 0.0448 | 0.397 | 4.79 | 4.81 | 0.33 | 1.3 | Sb 42%, O 38% |
| 129.2 | A | 0.0893 | 0.176 | 5.25 | 5.02 | 0.11 | 1.3 | Sb 40%, K 29%, O 25% |
| 129.6 | A | 0.0233 | 0.300 | 3.15 | 3.16 | 0.40 | 0.8 | Sb 37%, K 32%, O 24% |
| 136.9 | A | 0.0566 | 0.387 | 5.26 | 5.38 | 0.28 | 1.3 | Sb 47%, O 26%, K 25% |
| 138.2 | A | 0.106 | 0.111 | 5.57 | 5.51 | 0.06 | 1.3 | Sb 53%, O 38% |
| 140.3 | A | 0.0235 | 0.388 | 3.77 | 3.78 | 0.45 | 0.9 | Sb 48%, O 33% |
| 142.4 | A | 0.0399 | 0.223 | 3.36 | 3.44 | 0.25 | 0.8 | Sb 56%, O 30% |
| 143.3 | A | 0.0196 | 0.0320 | 1.11 | 1.16 | 0.10 | 0.3 | Sb 53%, O 28%, K 16% |
| 144.0 | A | 0.124 | 0.371 | 8.18 | 8.44 | 0.16 | 1.9 | Sb 52%, O 29% |
| 148.2 | A | 0.207 | 0.444 | 12.4 | 11.9 | 0.12 | 2.5 | Sb 48%, O 37% |
| 149.9 | A | 2.52 | 3.86 | 141 | 141 | 0.09 | 29.3 | Hg 54%, Sb 21% |
| 153.5 | A | 0.0261 | 0.222 | 2.73 | 2.73 | 0.32 | 0.5 | Sb 71%, O 22% |
| 159.9 | A | 0.0151 | 0.0907 | 1.31 | 1.31 | 0.26 | 0.2 | Sb 55%, O 27% |
| 160.4 | A | 0.0368 | 0.852 | 7.62 | 7.62 | 0.50 | 1.4 | Sb 54%, O 19% |
| 164.6 | A | 0.0019 | 0.116 | 0.901 | 0.899 | 0.63 | 0.2 | Sb 41%, O 36%, K 19% |
| 169.4 | A | 0.0791 | 0.199 | 4.96 | 4.96 | 0.14 | 0.8 | Sb 38%, K 29%, O 23% |
| 171.4 | A | 0.0451 | 0.442 | 5.12 | 5.33 | 0.35 | 0.9 | K 38%, Sb 30%, O 22% |
| 173.6 | A | 0.253 | 1.11 | 19.1 | 19.2 | 0.21 | 3.1 | Hg 59%, Sb 18% |
| 176.5 | A | 0.0030 | 0.0212 | 0.282 | 0.283 | 0.29 | 0.0 | O 46%, Sb 35%, K 17% |
| 183.0 | A | 0 | 0.118 | 0.830 | 0.869 | 0.75 | 0.1 | K 50%, O 31%, Sb 18% |
| 183.7 | A | 0.0051 | 0.474 | 3.55 | 3.86 | 0.67 | 0.6 | O 48%, Sb 32%, K 16% |
| 184.7 | A | 0.0050 | 0.654 | 4.80 | 4.46 | 0.69 | 0.7 | O 51%, Sb 23%, K 23% |
| 187.1 | A | 0.0002 | 0.355 | 2.49 | 2.37 | 0.75 | 0.3 | O 50%, K 30%, Sb 19% |
| 188.3 | A | 0.0022 | 0.0535 | 0.475 | 0.490 | 0.51 | 0.1 | O 42%, Sb 32%, K 24% |
| 190.8 | A | 0.0005 | 0.434 | 3.06 | 3.04 | 0.74 | 0.4 | O 42%, Sb 30%, K 24% |
| 192.2 | A | 0.0015 | 0.783 | 5.55 | 5.50 | 0.73 | 0.8 | Sb 45%, O 36% |
| 194.1 | A | 0.0206 | 0.422 | 3.88 | 3.90 | 0.48 | 0.5 | O 41%, Sb 39%, K 18% |
| 197.5 | A | 0.0246 | 0.369 | 3.69 | 3.46 | 0.43 | 0.5 | O 43%, Sb 40% |
| 198.5 | A | 0.0019 | 0.0636 | 0.528 | 0.591 | 0.56 | 0.1 | Sb 51%, O 42% |
| 200.7 | A | 0.0159 | 0.409 | 3.58 | 4.14 | 0.52 | 0.5 | O 46%, Sb 30%, K 22% |
| 206.9 | A | 0.0148 | 0.300 | 2.77 | 2.75 | 0.48 | 0.3 | O 51%, Sb 37% |
| 209.3 | A | 0.0700 | 0.171 | 4.35 | 5.61 | 0.13 | 0.7 | Sb 47%, O 41% |
| 212.8 | A | 0.0052 | 1.15 | 8.31 | 8.23 | 0.71 | 1.0 | O 48%, Sb 42% |
| 214.0 | A | 0.109 | 1.23 | 13.5 | 13.5 | 0.38 | 1.5 | O 52%, Sb 40% |
| 215.6 | A | 0.0254 | 0.231 | 2.76 | 2.86 | 0.33 | 0.3 | Sb 48%, O 46% |
| 216.2 | A | 0.0013 | 0.520 | 3.70 | 3.60 | 0.73 | 0.4 | O 54%, Sb 37% |
| 220.2 | A | 0.0151 | 0.0822 | 1.25 | 1.80 | 0.24 | 0.2 | O 56%, Sb 39% |
| 222.9 | A | 0.0396 | 0.208 | 3.24 | 2.08 | 0.24 | 0.2 | O 50%, Sb 42% |
| 223.6 | A | 0.0003 | 0.268 | 1.88 | 1.77 | 0.74 | 0.2 | O 48%, Sb 39% |
| 229.2 | A | 0.0661 | 0.156 | 4.06 | 4.06 | 0.13 | 0.4 | O 49%, Sb 31%, K 19% |
| 233.3 | A | 0.0020 | 0.504 | 3.62 | 6.70 | 0.72 | 0.7 | O 41%, Sb 36%, K 21% |
| 238.0 | A | 0.0448 | 0.453 | 5.19 | 7.99 | 0.36 | 0.8 | O 50%, Sb 29%, K 19% |
| 241.2 | A | 0.212 | 1.60 | 20.8 | 11.8 | 0.30 | 1.1 | O 62%, Sb 22%, K 16% |
| 242.4 | A | 0.0891 | 0.770 | 9.40 | 5.80 | 0.33 | 0.5 | O 80%, Sb 16% |
| 245.4 | A | 0.0408 | 0.506 | 5.38 | 7.93 | 0.39 | 0.7 | O 63%, Sb 26% |
| 248.7 | A | 0.0358 | 1.63 | 13.0 | 12.9 | 0.60 | 1.2 | O 64%, Sb 30% |
| 252.5 | A | 0.0322 | 0.0671 | 1.92 | 8.57 | 0.12 | 0.8 | O 75%, Sb 18% |
| 253.0 | A | 0.264 | 1.14 | 19.9 | 12.7 | 0.21 | 1.1 | O 55%, Sb 40% |
| 254.3 | A | 0.0674 | 1.01 | 10.1 | 11.5 | 0.43 | 1.0 | O 55%, Sb 39% |
| 264.1 | A | 0.0712 | 0.445 | 6.32 | 6.40 | 0.27 | 0.5 | O 67%, Sb 26% |
| 267.4 | A | 0.142 | 6.20 | 49.8 | 39.6 | 0.60 | 3.2 | O 88% |
| 269.0 | A | 0.0541 | 6.83 | 50.2 | 49.3 | 0.69 | 3.9 | O 78%, Sb 18% |
| 271.3 | A | 0.0015 | 0.664 | 4.72 | 4.45 | 0.73 | 0.4 | O 74%, Sb 20% |
| 274.1 | A | 0.142 | 4.47 | 37.7 | 44.0 | 0.55 | 3.4 | O 83% |
| 275.9 | A | 0.0536 | 6.32 | 46.7 | 45.0 | 0.68 | 3.5 | O 61%, Sb 34% |
| 279.0 | A | 0.254 | 6.27 | 55.3 | 44.7 | 0.52 | 3.4 | O 88% |
| 281.0 | A | 0.177 | 3.47 | 32.2 | 34.7 | 0.48 | 2.6 | O 88% |
| 283.7 | A | 0.113 | 1.35 | 14.5 | 17.5 | 0.39 | 1.3 | Sb 63%, O 36% |
| 285.7 | A | 0.0730 | 5.28 | 40.3 | 36.9 | 0.65 | 2.7 | O 84% |
| 286.5 | A | 0.0992 | 3.03 | 25.7 | 21.0 | 0.55 | 1.5 | O 83% |
| 288.9 | A | 0.0326 | 0.932 | 7.99 | 14.1 | 0.54 | 1.0 | O 75%, Sb 22% |
| 295.7 | A | 0.0445 | 1.44 | 12.1 | 11.5 | 0.56 | 0.8 | O 82% |
| 300.7 | A | 0.0025 | 3.03 | 21.3 | 21.4 | 0.74 | 1.4 | O 75%, Sb 24% |
| 305.5 | A | 0.0356 | 0.629 | 6.00 | 5.76 | 0.46 | 0.4 | O 70%, Sb 29% |
| 310.2 | A | 0.0539 | 0.772 | 7.83 | 8.03 | 0.42 | 0.5 | O 78%, Sb 20% |
| 310.7 | A | 0.0123 | 0.510 | 4.13 | 3.86 | 0.59 | 0.2 | O 74%, Sb 25% |
| 317.6 | A | 0.0561 | 0.190 | 3.85 | 3.80 | 0.17 | 0.2 | O 71%, Sb 28% |
| 324.3 | A | 0.0175 | 1.85 | 13.8 | 13.8 | 0.68 | 0.8 | O 60%, Sb 39% |
| 329.7 | A | 0.0580 | 0.883 | 8.79 | 8.92 | 0.43 | 0.5 | Sb 50%, O 49% |
| 333.7 | A | 0.215 | 0.516 | 13.3 | 13.8 | 0.13 | 0.8 | O 69%, Sb 30% |
| 335.1 | A | 0.105 | 0.533 | 8.46 | 9.41 | 0.23 | 0.5 | O 73%, Sb 25% |
| 344.0 | A | 0.440 | 2.36 | 36.3 | 30.6 | 0.24 | 1.7 | O 85% |
| 347.3 | A | 0.0098 | 5.07 | 35.9 | 35.0 | 0.73 | 1.9 | O 84%, Sb 15% |
| 351.2 | A | 0.137 | 2.80 | 25.7 | 23.1 | 0.48 | 1.2 | O 81%, Sb 18% |
| 353.1 | A | 0.259 | 0.257 | 13.5 | 16.1 | 0.06 | 0.9 | O 83%, Sb 16% |
| 355.4 | A | 0.0877 | 0.222 | 5.50 | 6.69 | 0.14 | 0.4 | O 83%, Sb 16% |
| 382.6 | A | 0.273 | 0.450 | 15.4 | 15.8 | 0.10 | 0.7 | O 88% |
| 388.9 | A | 0.216 | 0.269 | 11.6 | 12.1 | 0.07 | 0.6 | O 85% |
| 394.5 | A | 0.0220 | 1.37 | 10.6 | 14.2 | 0.64 | 0.6 | O 84%, Sb 15% |
| 396.8 | A | 0.0338 | 0.675 | 6.25 | 9.31 | 0.48 | 0.4 | O 84%, Sb 16% |
| 397.5 | A | 0.0123 | 1.32 | 9.78 | 12.6 | 0.68 | 0.6 | O 89% |
| 400.4 | A | 0.890 | 1.38 | 49.7 | 24.8 | 0.09 | 1.1 | O 82%, Sb 18% |
| 403.3 | A | 0.0324 | 0.423 | 4.42 | 9.76 | 0.40 | 0.4 | O 88% |
| 406.3 | A | 0.0342 | 1.98 | 15.4 | 16.5 | 0.63 | 0.7 | O 89% |
| 409.0 | A | 0.160 | 3.57 | 32.2 | 31.5 | 0.50 | 1.4 | O 87% |
| 410.2 | A | 0.108 | 0.852 | 10.8 | 17.5 | 0.31 | 0.7 | O 84%, Sb 16% |
| 412.0 | A | 0.780 | 5.20 | 71.5 | 58.3 | 0.28 | 2.5 | O 87% |
| 414.4 | A | 0.0188 | 1.46 | 11.1 | 12.4 | 0.66 | 0.5 | O 86% |
| 417.7 | A | 0.375 | 0.938 | 23.4 | 17.9 | 0.14 | 0.7 | O 78%, Sb 22% |
| 418.7 | A | 0.0073 | 0.403 | 3.15 | 11.3 | 0.62 | 0.5 | O 79%, Sb 21% |
| 419.5 | A | 0.496 | 1.55 | 33.2 | 31.0 | 0.16 | 1.3 | O 87% |
| 421.4 | A | 0.0646 | 0.436 | 5.96 | 9.73 | 0.28 | 0.4 | O 76%, Sb 23% |
| 425.5 | A | 0.0008 | 0.160 | 1.16 | 2.14 | 0.71 | 0.1 | O 90% |
| 430.1 | A | 0.0187 | 1.13 | 8.78 | 18.4 | 0.63 | 0.7 | O 90% |
| 431.8 | A | 2.21 | 1.46 | 110 | 97.8 | 0.04 | 3.9 | O 89% |
| 436.8 | A | 0.363 | 2.22 | 31.9 | 32.6 | 0.26 | 1.3 | O 92% |
| 439.4 | A | 0.291 | 1.47 | 23.4 | 23.3 | 0.23 | 0.9 | O 90% |
| 444.2 | A | 0 | 0.346 | 2.42 | 2.53 | 0.75 | 0.1 | O 73%, Sb 26% |
| 447.1 | A | 0.135 | 2.91 | 26.4 | 26.9 | 0.49 | 1.0 | O 70%, Sb 29% |
| 451.6 | A | 0.0794 | 0.467 | 6.84 | 7.17 | 0.26 | 0.3 | O 66%, Sb 34% |
| 461.3 | A | 0.0360 | 9.16 | 65.7 | 64.8 | 0.72 | 2.4 | O 80%, Sb 19% |
| 466.0 | A | 0.0852 | 0.0922 | 4.48 | 4.72 | 0.07 | 0.2 | O 81%, Sb 18% |
| 478.4 | A | 0.0575 | 2.99 | 23.5 | 21.7 | 0.62 | 0.7 | O 96% |
| 481.9 | A | 0.262 | 3.36 | 35.3 | 32.0 | 0.40 | 1.1 | O 91% |
| 485.6 | A | 0.0229 | 0.691 | 5.87 | 11.5 | 0.55 | 0.4 | O 82%, Sb 17% |
| 487.6 | A | 0.0194 | 0.656 | 5.47 | 20.6 | 0.56 | 0.7 | O 93% |
| 489.3 | A | 0.156 | 2.20 | 22.4 | 24.7 | 0.42 | 0.8 | O 96% |
| 493.2 | A | 1.91 | 3.04 | 107 | 80.8 | 0.09 | 2.7 | O 93% |
| 495.8 | A | 0.446 | 0.0916 | 20.7 | 29.8 | 0.01 | 1.0 | O 98% |
| 502.0 | A | 37.8 | 0.929 | 1708 | 1595 | 0.00 | 51.7 | O 99% |
| 567.7 | A | 0.0271 | 0.427 | 4.20 | 3.82 | 0.44 | 0.1 | O 99%; stretches Sb–O |
| 575.2 | A | 0.0117 | 0.373 | 3.14 | 3.00 | 0.55 | 0.1 | O 99%; stretches Sb–O |
| 583.7 | A | 0.0099 | 0.207 | 1.89 | 1.85 | 0.49 | 0.0 | O 99%; stretches Sb–O |
| 588.7 | A | 0.0054 | 0.338 | 2.61 | 2.64 | 0.64 | 0.1 | O 98%; stretches Sb–O |
| 591.6 | A | 0.0030 | 0.157 | 1.23 | 1.28 | 0.62 | 0.0 | O 99%; stretches Sb–O |
| 613.1 | A | 0.0010 | 0.583 | 4.13 | 4.14 | 0.74 | 0.1 | O 97%; stretches Sb–O |
| 622.5 | A | 0.0229 | 0.157 | 2.13 | 2.04 | 0.28 | 0.0 | O 98%; stretches Sb–O |
| 634.8 | A | 0.0049 | 0.210 | 1.69 | 1.73 | 0.59 | 0.0 | O 95%; stretches Sb–O |
| 637.4 | A | 0.0579 | 0.266 | 4.47 | 4.44 | 0.22 | 0.1 | O 95%; stretches Sb–O |
| 659.0 | A | 0.0300 | 0.490 | 4.78 | 4.93 | 0.44 | 0.1 | O 97%; stretches Sb–O |
| 666.7 | A | 0.0026 | 0.0952 | 0.784 | 3.21 | 0.57 | 0.1 | O 96%; stretches Sb–O |
| 668.2 | A | 0.230 | 0.601 | 14.6 | 10.8 | 0.14 | 0.2 | O 97%; stretches Sb–O |
| 672.3 | A | 0.0254 | 0.654 | 5.72 | 4.46 | 0.52 | 0.1 | O 96%; stretches Sb–O |
| 676.1 | A | 0.0012 | 0.118 | 0.883 | 1.58 | 0.67 | 0.0 | O 96%; stretches Sb–O |
| 678.8 | A | 0.0121 | 0.219 | 2.08 | 2.36 | 0.46 | 0.1 | O 96%; stretches Sb–O |
| 683.1 | A | 0.0097 | 0.178 | 1.69 | 1.89 | 0.46 | 0.0 | O 95%; stretches Sb–O |
| 686.1 | A | 0.0382 | 0.0985 | 2.41 | 1.69 | 0.14 | 0.0 | O 95%; stretches Sb–O |
| 688.8 | A | 0.0220 | 0.388 | 3.71 | 3.58 | 0.46 | 0.1 | O 97%; stretches Sb–O |
| 699.5 | A | 0.0019 | 0.362 | 2.62 | 2.81 | 0.71 | 0.1 | O 96%; stretches Sb–O |
| 700.7 | A | 0.0908 | 0.0745 | 4.61 | 3.42 | 0.05 | 0.1 | O 96%; stretches Sb–O |
| 710.9 | A | 0.0016 | 0.0577 | 0.475 | 0.476 | 0.57 | 0.0 | O 96%; stretches Sb–O |
| 722.3 | A | 0.0064 | 0.0297 | 0.497 | 0.385 | 0.22 | 0.0 | O 95%; stretches Sb–O |
| 731.3 | A | 0.0119 | 0.321 | 2.78 | 2.08 | 0.53 | 0.0 | O 95%; stretches Sb–O |
| 737.3 | A | 0.0001 | 0.171 | 1.20 | 1.42 | 0.75 | 0.0 | O 95%; stretches Sb–O |
| 743.5 | A | 0.0045 | 0.0244 | 0.374 | 0.560 | 0.24 | 0.0 | O 95%; stretches Sb–O |
| 775.9 | A | 0.275 | 0.653 | 16.9 | 12.9 | 0.13 | 0.2 | O 94%; stretches Sb–O |
| 779.1 | A | 0.381 | 0.441 | 20.2 | 20.0 | 0.07 | 0.4 | O 94%; stretches Sb–O |
| 793.9 | A | 0 | 1.06 | 7.41 | 7.66 | 0.75 | 0.1 | O 96%; stretches Sb–O |
| 800.9 | A | 0.541 | 2.87 | 44.4 | 44.9 | 0.24 | 0.8 | O 98%; stretches Sb–O |
| 802.4 | A | 0.0622 | 6.42 | 47.7 | 44.8 | 0.68 | 0.8 | O 98%; stretches Sb–O |
| 809.2 | A | 0.0140 | 6.95 | 49.3 | 43.0 | 0.73 | 0.8 | O 98%; stretches Sb–O |
| 812.1 | A | 0.0823 | 3.67 | 29.4 | 35.3 | 0.60 | 0.6 | O 98%; stretches Sb–O |
| 815.5 | A | 0.0001 | 1.45 | 10.2 | 10.6 | 0.75 | 0.2 | O 97%; stretches Sb–O |
| 826.4 | A | 0.0321 | 2.13 | 16.4 | 16.0 | 0.64 | 0.3 | O 97%; stretches Sb–O |
| 832.1 | A | 0.650 | 2.52 | 46.9 | 46.5 | 0.19 | 0.8 | O 96%; stretches Sb–O |
| 833.9 | A | 0.0052 | 2.21 | 15.7 | 16.5 | 0.73 | 0.3 | O 97%; stretches Sb–O |

The Raman tensors are static ones, which hold for a laser well below the crystal's electronic transitions. On its k-mesh, r²SCAN+rVV10 gives a gap of 1.67 eV and a smallest direct gap of 2.01 eV. The r²SCAN run for the field gives a gap of 1.68 eV on its own mesh. The laser's 2.33 eV is above every gap calculated here, so the crystal is likely to absorb the light and scatter it resonantly.

These gaps are only a guide to where absorption starts, since semilocal functionals tend to make gaps too small, a k-mesh can miss the band edges, and excitons are left out. The modes' frequencies and symmetries don't depend on the laser, but the strengths are those of scattering far from resonance, and a spectrum measured with this laser may have different ones.

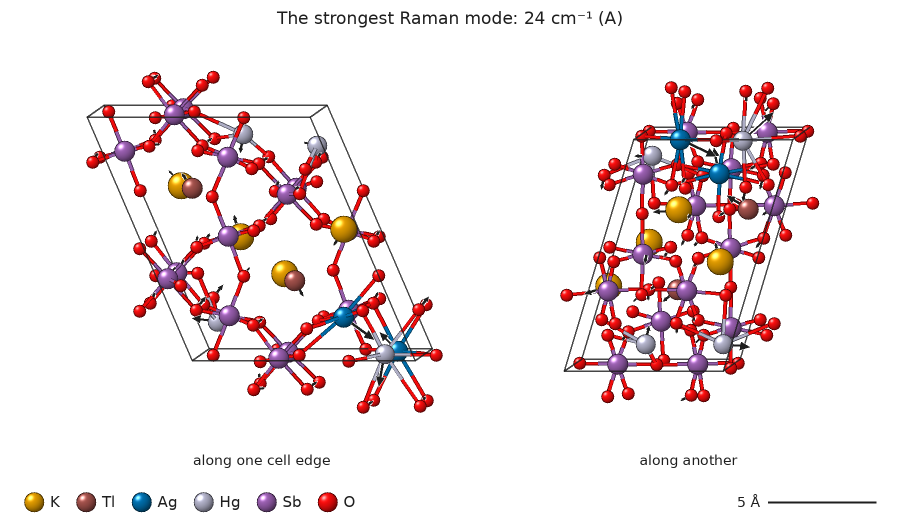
The strongest Raman mode of ordering F1-1 (P1), at 24 cm⁻¹ (A). Its kinetic energy and motion: Hg 53%, Ag 27%. The arrows give the atoms' displacements, much enlarged and seen along two edges of the cell. Those under 15% of the largest are left out.

With each line a Lorentzian of 6 cm⁻¹, an assumed width, the spectrum's peaks are as follows, in % of the tallest.

| cm⁻¹ | Height |
| --- | --- |
| 24 | 100.0 |
| 30 | 62.4 |
| 33 | 64.3 |
| 39 | 52.9 |
| 48 | 35.5 |
| 54 | 30.9 |
| 58 | 24.5 |
| 84 | 10.9 |
| 96 | 5.3 |
| 104 | 3.9 |
| 118 | 6.0 |
| 129 | 4.6 |
| 150 | 29.3 |
| 173 | 4.6 |
| 184 | 2.4 |
| 192 | 2.3 |
| 214 | 3.3 |
| 242 | 2.8 |
| 253 | 3.6 |
| 269 | 8.2 |
| 276 | 9.1 |
| 278 | 8.7 |
| 285 | 7.1 |
| 295 | 2.2 |
| 300 | 2.3 |
| 310 | 1.4 |
| 318 | 0.9 |
| 324 | 1.3 |
| 334 | 1.8 |
| 347 | 3.2 |
| 383 | 1.1 |
| 390 | 1.2 |
| 400 | 2.5 |
| 412 | 4.6 |
| 418 | 3.5 |
| 432 | 4.9 |
| 447 | 1.8 |
| 461 | 2.7 |
| 502 | 46.6 |
| 568 | 0.2 |
| 575 | 0.2 |
| 584 | 0.2 |
| 588 | 0.2 |
| 613 | 0.2 |
| 622 | 0.1 |
| 637 | 0.2 |
| 659 | 0.2 |
| 668 | 0.4 |
| 688 | 0.2 |
| 700 | 0.2 |
| 778 | 0.5 |
| 802 | 1.5 |
| 810 | 1.2 |
| 832 | 1.0 |

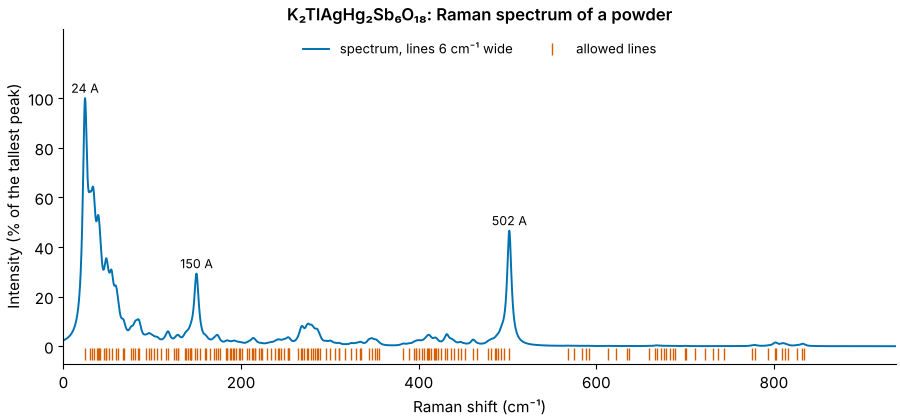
The Stokes Raman spectrum of a powder of ordering F1-1 (P1), for a laser at 532 nm and 300 K, with resonance left out, with an assumed width of 6 cm⁻¹. The ticks mark every real line that symmetry allows.

#### Error bars

The program's bound of 1.25 Å² is 4% of the largest slope, 29.1 Å². An area goes as a slope's square, so the strongest lines' areas are within about 9%, and weak lines' less well.

The error bars are numerical, and rounded up. They leave out the functional's own error, which is usually the larger, and all effects of temperature.

### Ordering F1-26 (Cc)

#### The Raman tensors

A vibration scatters light if it changes the polarisability. The modes are from r²SCAN+rVV10. Third-order perturbation theory in r²SCAN, in our DFT code, gives how a shift of each atom changes the cell's polarisability. It bounds its own error by the change between its k-meshes and by a sum rule.

It returned these slopes of the polarisability in Å², for a shift of each atom along each axis, and 2.3 Å² as the bound on any one's error. They were then made to sum to zero over the atoms, and averaged over the symmetry.

| Atom | Shift | xx | yy | zz | yz | xz | xy |
| --- | --- | --- | --- | --- | --- | --- | --- |
| Hg1 | x | -0.2989 | -0.0732 | -0.4328 | 0.0597 | 7.6382 | -0.0192 |
| Hg1 | y | 1.7891 | 6.3081 | 2.7581 | 7.3061 | 0.0040 | 0.3342 |
| Hg1 | z | 6.3040 | 3.9705 | 22.4816 | 1.4137 | -0.3103 | 0.1840 |
| Hg2 | x | 0.5390 | -0.6576 | -0.4914 | 0.4007 | -7.3744 | 0.2242 |
| Hg2 | y | 1.5306 | 13.7484 | 7.3330 | -12.3920 | 1.0970 | -0.6510 |
| Hg2 | z | -6.0911 | -9.3281 | -23.7275 | 5.8053 | -0.7877 | 0.7984 |
| Hg3 | x | -0.2990 | -0.0735 | -0.4330 | -0.0597 | 7.6382 | 0.0184 |
| Hg3 | y | -1.7897 | -6.3101 | -2.7589 | 7.3058 | -0.0040 | 0.3340 |
| Hg3 | z | 6.3038 | 3.9701 | 22.4810 | -1.4149 | -0.3104 | -0.1840 |
| Hg4 | x | 0.5389 | -0.6581 | -0.4918 | -0.4010 | -7.3745 | -0.2235 |
| Hg4 | y | -1.5301 | -13.7447 | -7.3331 | -12.3920 | -1.0972 | -0.6513 |
| Hg4 | z | -6.0913 | -9.3283 | -23.7295 | -5.8051 | -0.7882 | -0.7985 |
| Ag1 | x | 0.0856 | -0.0241 | 0.0059 | -0.0526 | -0.0305 | -0.0023 |
| Ag1 | y | -0.2708 | -0.5379 | -0.0278 | -0.3449 | 0.0858 | -0.1918 |
| Ag1 | z | 0.0748 | -0.0339 | 0.0505 | 0.0736 | -0.1974 | 0.2805 |
| Ag2 | x | 0.0856 | -0.0241 | 0.0059 | 0.0526 | -0.0305 | 0.0023 |
| Ag2 | y | 0.2707 | 0.5380 | 0.0277 | -0.3449 | -0.0858 | -0.1918 |
| Ag2 | z | 0.0748 | -0.0338 | 0.0505 | -0.0736 | -0.1974 | -0.2805 |
| Sb1 | x | -0.6365 | 0.3523 | -0.6903 | -0.2978 | -2.0081 | -0.2201 |
| Sb1 | y | 4.8388 | -5.1178 | 1.9893 | 0.3508 | 1.2091 | -1.3470 |
| Sb1 | z | -2.7454 | -0.0687 | 1.1034 | 1.4968 | 0.7726 | -1.0957 |
| Sb2 | x | -0.1552 | 0.1853 | -0.6001 | -0.0780 | 3.8745 | -0.5922 |
| Sb2 | y | 5.8908 | -3.5557 | 4.3106 | 0.1716 | 0.2618 | -0.3945 |
| Sb2 | z | 2.7970 | 6.6758 | -4.9169 | -2.0283 | -0.6101 | 0.4460 |
| Sb3 | x | -0.1501 | -0.5079 | 0.2382 | -1.0934 | -0.6539 | 1.5102 |
| Sb3 | y | 0.7838 | -0.3548 | 0.5364 | -0.9799 | -1.6025 | 1.7796 |
| Sb3 | z | 0.9976 | 0.4136 | -0.5700 | 0.1901 | -1.3682 | 0.4090 |
| Sb4 | x | -0.1502 | -0.5080 | 0.2384 | 1.0933 | -0.6539 | -1.5101 |
| Sb4 | y | -0.7837 | 0.3548 | -0.5365 | -0.9799 | 1.6028 | 1.7796 |
| Sb4 | z | 0.9975 | 0.4138 | -0.5701 | -0.1900 | -1.3680 | -0.4087 |
| Sb5 | x | -0.1554 | 0.1854 | -0.6002 | 0.0779 | 3.8745 | 0.5917 |
| Sb5 | y | -5.8911 | 3.5549 | -4.3100 | 0.1723 | -0.2619 | -0.3940 |
| Sb5 | z | 2.7963 | 6.6758 | -4.9169 | 2.0295 | -0.6101 | -0.4458 |
| Sb6 | x | -0.3964 | -0.6013 | -0.9711 | 0.8206 | -0.5794 | 0.8778 |
| Sb6 | y | 0.0269 | -2.0903 | -3.2442 | -0.9656 | -1.2291 | -0.0023 |
| Sb6 | z | -0.3281 | -6.7197 | 4.5682 | -0.9709 | 0.5774 | 0.4163 |
| Sb7 | x | 0.0341 | 0.0496 | 0.3623 | -4.2890 | -2.2590 | -0.0301 |
| Sb7 | y | 0.5612 | 0.1152 | 0.7124 | -0.9691 | -3.4301 | 0.2310 |
| Sb7 | z | 13.5831 | -0.6550 | 2.1953 | 0.4334 | -1.6317 | -1.0438 |
| Sb8 | x | 0.0340 | 0.0487 | 0.3631 | 4.2891 | -2.2587 | 0.0303 |
| Sb8 | y | -0.5626 | -0.1150 | -0.7128 | -0.9693 | 3.4304 | 0.2306 |
| Sb8 | z | 13.5831 | -0.6550 | 2.1952 | -0.4338 | -1.6312 | 1.0434 |
| Sb9 | x | -0.3965 | -0.6009 | -0.9711 | -0.8206 | -0.5794 | -0.8778 |
| Sb9 | y | -0.0268 | 2.0913 | 3.2436 | -0.9659 | 1.2290 | -0.0022 |
| Sb9 | z | -0.3281 | -6.7196 | 4.5688 | 0.9695 | 0.5776 | -0.4166 |
| Sb10 | x | -0.6367 | 0.3524 | -0.6903 | 0.2980 | -2.0081 | 0.2203 |
| Sb10 | y | -4.8386 | 5.1178 | -1.9893 | 0.3518 | -1.2092 | -1.3466 |
| Sb10 | z | -2.7458 | -0.0679 | 1.1029 | -1.4969 | 0.7725 | 1.0956 |
| Sb11 | x | 0.0240 | 0.1285 | -0.0718 | 6.6439 | 2.4997 | -0.1180 |
| Sb11 | y | 0.2190 | 0.0653 | 0.1436 | 0.6522 | 4.1054 | -0.3129 |
| Sb11 | z | -12.9224 | 0.6396 | -2.6413 | -0.0514 | 0.6305 | 1.3244 |
| Sb12 | x | 0.0240 | 0.1299 | -0.0732 | -6.6439 | 2.4992 | 0.1178 |
| Sb12 | y | -0.2176 | -0.0655 | -0.1432 | 0.6526 | -4.1056 | -0.3123 |
| Sb12 | z | -12.9226 | 0.6397 | -2.6413 | 0.0518 | 0.6299 | -1.3239 |
| O1 | x | -0.6172 | -0.1888 | -0.1141 | -0.0278 | 0.3517 | 1.1926 |
| O1 | y | 4.2018 | 12.4305 | 5.4940 | -1.2679 | 0.0457 | -0.3054 |
| O1 | z | 0.3454 | 1.3069 | 0.4588 | 2.2352 | 0.2461 | 0.0156 |
| O2 | x | -0.1248 | -0.2358 | -0.1330 | 0.0206 | -0.0173 | -2.8356 |
| O2 | y | -7.7494 | -8.3052 | -3.8827 | 0.1990 | -0.1270 | 0.0210 |
| O2 | z | 0.0014 | 0.5838 | 0.3136 | -2.2595 | -0.0554 | 0.0132 |
| O3 | x | -5.7754 | -4.8120 | -2.0971 | -0.7706 | 0.4126 | -1.5709 |
| O3 | y | -0.4122 | -0.7759 | 0.3806 | 1.0816 | 0.1743 | -2.6936 |
| O3 | z | 0.3559 | 2.1814 | 1.1008 | -0.6960 | 0.5328 | 0.3607 |
| O4 | x | 5.4592 | 1.2757 | 1.6343 | -0.9544 | -1.8138 | -0.4159 |
| O4 | y | 0.1749 | 1.0023 | 1.0754 | -2.4993 | 0.0677 | 1.9411 |
| O4 | z | -0.8655 | -2.3132 | -1.5501 | 0.5137 | 1.1521 | -0.3037 |
| O5 | x | -5.9155 | -2.2974 | -0.5565 | 0.5324 | -0.1160 | -1.3728 |
| O5 | y | -0.6573 | 1.0920 | 1.2285 | -2.4740 | -0.3578 | -2.1991 |
| O5 | z | -0.3206 | -3.7579 | -1.3079 | 0.8084 | 0.0566 | -1.3959 |
| O6 | x | 5.5803 | 4.1745 | 1.9850 | 0.7005 | 0.4193 | -1.3625 |
| O6 | y | 0.3475 | -0.1224 | 0.6172 | 1.0641 | -0.0279 | 2.4460 |
| O6 | z | -0.5311 | 1.2985 | 1.0741 | -0.6686 | 0.0779 | -0.6584 |
| O7 | x | -0.6175 | -0.1892 | -0.1143 | 0.0277 | 0.3516 | -1.1927 |
| O7 | y | -4.2018 | -12.4303 | -5.4943 | -1.2684 | -0.0459 | -0.3056 |
| O7 | z | 0.3450 | 1.3060 | 0.4577 | -2.2353 | 0.2460 | -0.0156 |
| O8 | x | -0.1243 | -0.2357 | -0.1328 | -0.0206 | -0.0170 | 2.8356 |
| O8 | y | 7.7494 | 8.3051 | 3.8827 | 0.1992 | 0.1270 | 0.0209 |
| O8 | z | 0.0022 | 0.5842 | 0.3145 | 2.2595 | -0.0553 | -0.0131 |
| O9 | x | 5.4593 | 1.2754 | 1.6345 | 0.9543 | -1.8137 | 0.4160 |
| O9 | y | -0.1749 | -1.0017 | -1.0758 | -2.4992 | -0.0676 | 1.9410 |
| O9 | z | -0.8655 | -2.3132 | -1.5503 | -0.5141 | 1.1521 | 0.3037 |
| O10 | x | -5.7753 | -4.8123 | -2.0970 | 0.7704 | 0.4128 | 1.5708 |
| O10 | y | 0.4121 | 0.7758 | -0.3804 | 1.0816 | -0.1746 | -2.6935 |
| O10 | z | 0.3560 | 2.1814 | 1.1009 | 0.6962 | 0.5327 | -0.3610 |
| O11 | x | 5.5804 | 4.1746 | 1.9848 | -0.7002 | 0.4195 | 1.3625 |
| O11 | y | -0.3475 | 0.1216 | -0.6172 | 1.0642 | 0.0282 | 2.4459 |
| O11 | z | -0.5310 | 1.2983 | 1.0742 | 0.6688 | 0.0780 | 0.6587 |
| O12 | x | -5.9154 | -2.2974 | -0.5567 | -0.5327 | -0.1159 | 1.3728 |
| O12 | y | 0.6574 | -1.0908 | -1.2289 | -2.4739 | 0.3574 | -2.1994 |
| O12 | z | -0.3204 | -3.7580 | -1.3082 | -0.8089 | 0.0567 | 1.3955 |
| O13 | x | 0.0549 | -0.0761 | -0.2052 | -0.1779 | 0.4245 | 1.3893 |
| O13 | y | 0.3265 | 2.0353 | 5.6581 | -0.6486 | -0.0501 | -0.1649 |
| O13 | z | 0.9624 | 0.2060 | 0.0110 | 1.0977 | 0.2505 | 0.0285 |
| O14 | x | 0.3513 | 0.1067 | 0.7947 | -0.1071 | -0.0271 | -1.3815 |
| O14 | y | -2.8439 | -3.3411 | -4.2932 | 0.3467 | 0.2284 | -0.0313 |
| O14 | z | -0.0874 | -0.0900 | -1.2224 | -2.6366 | 0.6564 | 0.0496 |
| O15 | x | -2.8261 | -1.7123 | -1.2244 | 0.1161 | 0.7829 | 0.3865 |
| O15 | y | -0.8576 | 0.1982 | -1.1926 | 1.4331 | -0.3029 | -0.6110 |
| O15 | z | 1.2326 | 3.3468 | 8.0636 | 0.7660 | 0.5857 | -0.1338 |
| O16 | x | 6.6413 | 1.8652 | 1.9602 | -0.9681 | -0.8773 | -1.0885 |
| O16 | y | -0.0851 | 0.2724 | 0.2335 | -1.3393 | 0.7539 | 0.1191 |
| O16 | z | -6.5213 | -3.1114 | -8.7707 | 1.6120 | 1.8170 | 0.5295 |
| O17 | x | -6.5414 | -1.6727 | -1.7894 | 0.9045 | -0.9489 | -1.3050 |
| O17 | y | 0.1832 | 0.4799 | 0.5147 | -1.3522 | -0.5402 | -0.1122 |
| O17 | z | -6.3834 | -2.9460 | -8.3566 | 1.6988 | -1.2656 | -0.4029 |
| O18 | x | 3.2586 | 2.0484 | 3.1392 | -0.3376 | 1.4212 | 0.2712 |
| O18 | y | -1.0750 | -0.7885 | -2.4403 | 1.1519 | 0.7130 | 0.7417 |
| O18 | z | 1.8990 | 3.7895 | 9.4515 | -0.0019 | 1.1846 | 0.3361 |
| O19 | x | 0.0548 | -0.0761 | -0.2054 | 0.1779 | 0.4244 | -1.3893 |
| O19 | y | -0.3266 | -2.0352 | -5.6583 | -0.6481 | 0.0500 | -0.1649 |
| O19 | z | 0.9623 | 0.2060 | 0.0102 | -1.0977 | 0.2504 | -0.0285 |
| O20 | x | 0.3515 | 0.1067 | 0.7949 | 0.1070 | -0.0269 | 1.3814 |
| O20 | y | 2.8439 | 3.3411 | 4.2934 | 0.3463 | -0.2285 | -0.0313 |
| O20 | z | -0.0871 | -0.0902 | -1.2214 | 2.6368 | 0.6565 | -0.0497 |
| O21 | x | 6.6414 | 1.8649 | 1.9604 | 0.9681 | -0.8771 | 1.0884 |
| O21 | y | 0.0855 | -0.2719 | -0.2329 | -1.3392 | -0.7541 | 0.1192 |
| O21 | z | -6.5214 | -3.1110 | -8.7710 | -1.6116 | 1.8168 | -0.5296 |
| O22 | x | -2.8261 | -1.7122 | -1.2244 | -0.1161 | 0.7828 | -0.3866 |
| O22 | y | 0.8576 | -0.1988 | 1.1921 | 1.4330 | 0.3028 | -0.6110 |
| O22 | z | 1.2327 | 3.3470 | 8.0636 | -0.7664 | 0.5857 | 0.1338 |
| O23 | x | 3.2586 | 2.0484 | 3.1394 | 0.3375 | 1.4212 | -0.2714 |
| O23 | y | 1.0747 | 0.7877 | 2.4394 | 1.1518 | -0.7131 | 0.7418 |
| O23 | z | 1.8991 | 3.7897 | 9.4518 | 0.0014 | 1.1845 | -0.3361 |
| O24 | x | -6.5413 | -1.6727 | -1.7896 | -0.9045 | -0.9488 | 1.3053 |
| O24 | y | -0.1823 | -0.4792 | -0.5140 | -1.3520 | 0.5403 | -0.1124 |
| O24 | z | -6.3834 | -2.9457 | -8.3570 | -1.6983 | -1.2655 | 0.4031 |
| O25 | x | 0.0812 | 0.0475 | 0.0604 | -0.0837 | -0.6821 | 1.4403 |
| O25 | y | 0.3797 | 1.4966 | 3.1655 | 2.8911 | -0.3007 | 0.1130 |
| O25 | z | -1.1943 | -1.0565 | -0.4021 | 2.5988 | -0.5446 | 0.2201 |
| O26 | x | 0.8669 | -0.4433 | 0.3904 | 0.3221 | 0.1993 | -1.2661 |
| O26 | y | -2.2024 | -10.2616 | -2.9507 | 1.7822 | -0.0558 | -0.5166 |
| O26 | z | 1.0130 | 0.5494 | 2.1940 | -1.9577 | -0.4330 | -0.2721 |
| O27 | x | -6.1378 | -0.0738 | -0.6312 | -0.3402 | 0.6218 | -1.4425 |
| O27 | y | -0.2488 | 0.0315 | 0.3483 | 2.7687 | 0.6107 | -0.0482 |
| O27 | z | 6.0279 | 3.2134 | 8.8261 | 1.1717 | -1.3648 | 0.6677 |
| O28 | x | 2.4694 | 1.8786 | 0.7026 | -0.2452 | -0.5989 | 0.4047 |
| O28 | y | -0.7415 | -1.5487 | -3.0408 | -0.9988 | -0.8255 | 1.1261 |
| O28 | z | -1.2991 | -2.7948 | -6.7641 | -1.1620 | -0.8290 | -0.2818 |
| O29 | x | -2.3872 | -1.7136 | -0.3737 | 0.2542 | -0.6604 | 0.3660 |
| O29 | y | -0.5937 | -0.6202 | -2.3594 | -0.6231 | 0.4693 | -1.0657 |
| O29 | z | -1.5489 | -3.0133 | -6.6236 | -1.1109 | 0.7498 | 0.3931 |
| O30 | x | 6.1273 | -0.1567 | 0.3924 | 0.2996 | 0.3345 | -1.6487 |
| O30 | y | -0.5655 | -0.1880 | 0.4763 | 2.8333 | -0.2546 | 0.4602 |
| O30 | z | 6.2815 | 3.4658 | 9.1325 | 1.2887 | 0.9759 | -0.9199 |
| O31 | x | 0.0811 | 0.0475 | 0.0603 | 0.0839 | -0.6823 | -1.4402 |
| O31 | y | -0.3795 | -1.4971 | -3.1649 | 2.8915 | 0.3009 | 0.1130 |
| O31 | z | -1.1943 | -1.0561 | -0.4030 | -2.5985 | -0.5447 | -0.2200 |
| O32 | x | 0.8670 | -0.4429 | 0.3904 | -0.3221 | 0.1995 | 1.2661 |
| O32 | y | 2.2022 | 10.2612 | 2.9508 | 1.7828 | 0.0559 | -0.5164 |
| O32 | z | 1.0133 | 0.5501 | 2.1947 | 1.9577 | -0.4329 | 0.2720 |
| O33 | x | 2.4694 | 1.8787 | 0.7028 | 0.2453 | -0.5989 | -0.4046 |
| O33 | y | 0.7416 | 1.5490 | 3.0413 | -0.9991 | 0.8257 | 1.1260 |
| O33 | z | -1.2990 | -2.7949 | -6.7636 | 1.1623 | -0.8289 | 0.2819 |
| O34 | x | -6.1377 | -0.0740 | -0.6311 | 0.3404 | 0.6219 | 1.4427 |
| O34 | y | 0.2484 | -0.0324 | -0.3486 | 2.7689 | -0.6105 | -0.0482 |
| O34 | z | 6.0279 | 3.2137 | 8.8258 | -1.1719 | -1.3650 | -0.6677 |
| O35 | x | 6.1275 | -0.1568 | 0.3923 | -0.2996 | 0.3346 | 1.6485 |
| O35 | y | 0.5646 | 0.1870 | -0.4767 | 2.8335 | 0.2547 | 0.4600 |
| O35 | z | 6.2816 | 3.4660 | 9.1322 | -1.2891 | 0.9760 | 0.9197 |
| O36 | x | -2.3872 | -1.7135 | -0.3737 | -0.2544 | -0.6604 | -0.3659 |
| O36 | y | 0.5939 | 0.6208 | 2.3600 | -0.6234 | -0.4695 | -1.0656 |
| O36 | z | -1.5488 | -3.0135 | -6.6231 | 1.1112 | 0.7498 | -0.3934 |
| K1 | x | 0.5415 | 0.1168 | -0.0720 | -0.3471 | -0.0864 | -0.3816 |
| K1 | y | -0.2520 | -1.1270 | -0.5141 | 0.0819 | -0.2788 | 0.1233 |
| K1 | z | -0.2691 | -0.1939 | -0.7927 | 0.0924 | 0.1141 | -0.1079 |
| K2 | x | 0.2950 | 0.5203 | 0.3354 | -0.3807 | 0.0086 | -0.1064 |
| K2 | y | 0.2864 | 0.1115 | 0.6780 | -0.2002 | -0.0641 | 0.1056 |
| K2 | z | 1.0398 | 0.4521 | 0.2946 | 0.2289 | -0.2952 | 0.3503 |
| K3 | x | 0.2950 | 0.5202 | 0.3354 | 0.3807 | 0.0087 | 0.1064 |
| K3 | y | -0.2865 | -0.1116 | -0.6781 | -0.2001 | 0.0641 | 0.1056 |
| K3 | z | 1.0397 | 0.4521 | 0.2945 | -0.2289 | -0.2953 | -0.3502 |
| K4 | x | 0.5415 | 0.1167 | -0.0719 | 0.3472 | -0.0863 | 0.3816 |
| K4 | y | 0.2520 | 1.1270 | 0.5142 | 0.0819 | 0.2788 | 0.1233 |
| K4 | z | -0.2690 | -0.1937 | -0.7926 | -0.0924 | 0.1142 | 0.1079 |
| Tl1 | x | -0.4472 | 2.4975 | -1.5463 | 0.4327 | -0.2560 | -1.0435 |
| Tl1 | y | -0.2032 | 1.1069 | 3.0817 | 2.9393 | 0.8743 | 1.1055 |
| Tl1 | z | -1.8075 | 3.9880 | -3.6718 | 2.1986 | -0.6867 | 0.6192 |
| Tl2 | x | -0.4471 | 2.4975 | -1.5465 | -0.4321 | -0.2559 | 1.0437 |
| Tl2 | y | 0.2035 | -1.1082 | -3.0806 | 2.9398 | -0.8740 | 1.1056 |
| Tl2 | z | -1.8076 | 3.9884 | -3.6726 | -2.1975 | -0.6869 | -0.6188 |

Summing over the atoms with a mode's eigenvector, over the roots of the masses, gives its Raman tensor, in Å²/√amu. A degenerate mode has one for each partner.

| cm⁻¹ | Symmetry | xx | yy | zz | yz | xz | xy |
| --- | --- | --- | --- | --- | --- | --- | --- |
| 20.9 | A′ | 0.140 | -0.237 | 0.357 | 0.000 | 0.100 | 0.000 |
| 21.4 | A″ | 0.000 | 0.000 | 0.000 | -0.272 | 0.000 | -0.007 |
| 29.3 | A″ | 0.000 | 0.000 | 0.000 | -0.020 | 0.000 | -0.013 |
| 30.0 | A′ | -0.030 | -0.074 | 0.144 | 0.000 | -0.035 | 0.000 |
| 31.2 | A′ | -0.012 | 0.440 | 0.253 | 0.000 | -0.063 | 0.000 |
| 31.8 | A″ | 0.000 | 0.000 | 0.000 | -0.228 | 0.000 | 0.003 |
| 35.2 | A′ | -0.063 | 0.181 | -0.084 | 0.000 | 0.306 | 0.000 |
| 38.6 | A″ | 0.000 | 0.000 | 0.000 | 1.086 | 0.000 | 0.019 |
| 43.7 | A′ | 0.067 | -0.030 | -0.094 | 0.000 | -0.947 | 0.000 |
| 48.4 | A″ | 0.000 | 0.000 | 0.000 | 0.127 | 0.000 | 0.091 |
| 49.4 | A′ | 0.133 | 0.189 | 0.168 | 0.000 | -0.231 | 0.000 |
| 52.2 | A″ | 0.000 | 0.000 | 0.000 | 0.904 | 0.000 | 0.018 |
| 56.3 | A′ | 0.136 | 1.380 | 0.427 | 0.000 | 0.155 | 0.000 |
| 57.2 | A′ | 0.037 | -0.295 | -0.073 | 0.000 | 0.178 | 0.000 |
| 59.2 | A′ | 0.198 | 0.646 | 0.689 | 0.000 | 0.106 | 0.000 |
| 59.6 | A″ | 0.000 | 0.000 | 0.000 | -0.488 | 0.000 | -0.062 |
| 62.2 | A″ | 0.000 | 0.000 | 0.000 | 0.271 | 0.000 | 0.195 |
| 62.7 | A′ | 0.225 | 0.256 | 0.294 | 0.000 | 0.078 | 0.000 |
| 66.8 | A′ | 0.101 | -0.235 | 0.110 | 0.000 | 0.091 | 0.000 |
| 75.3 | A″ | 0.000 | 0.000 | 0.000 | -0.145 | 0.000 | 0.007 |
| 83.0 | A″ | 0.000 | 0.000 | 0.000 | -0.347 | 0.000 | -0.023 |
| 89.6 | A″ | 0.000 | 0.000 | 0.000 | -0.026 | 0.000 | -0.078 |
| 90.3 | A″ | 0.000 | 0.000 | 0.000 | 0.261 | 0.000 | 0.059 |
| 94.8 | A′ | 0.023 | -0.071 | -0.151 | 0.000 | 0.026 | 0.000 |
| 99.2 | A′ | 0.047 | 0.077 | -0.050 | 0.000 | 0.017 | 0.000 |
| 103.4 | A′ | -0.005 | 0.050 | -0.083 | 0.000 | 0.348 | 0.000 |
| 104.7 | A″ | 0.000 | 0.000 | 0.000 | 0.361 | 0.000 | 0.001 |
| 111.8 | A″ | 0.000 | 0.000 | 0.000 | 0.054 | 0.000 | -0.117 |
| 114.5 | A′ | 0.560 | 0.385 | 0.339 | 0.000 | -0.045 | 0.000 |
| 119.6 | A″ | 0.000 | 0.000 | 0.000 | -0.482 | 0.000 | 0.150 |
| 121.1 | A″ | 0.000 | 0.000 | 0.000 | -0.373 | 0.000 | -0.203 |
| 126.6 | A″ | 0.000 | 0.000 | 0.000 | 0.014 | 0.000 | 0.189 |
| 128.3 | A′ | 1.014 | 0.477 | 1.013 | 0.000 | 0.065 | 0.000 |
| 130.4 | A′ | -0.028 | 0.032 | -0.050 | 0.000 | -0.028 | 0.000 |
| 135.4 | A′ | 0.175 | 0.134 | 0.064 | 0.000 | 0.076 | 0.000 |
| 136.5 | A′ | 0.638 | 0.623 | 0.511 | 0.000 | 0.021 | 0.000 |
| 136.9 | A″ | 0.000 | 0.000 | 0.000 | 0.035 | 0.000 | 0.019 |
| 141.6 | A′ | 0.210 | 0.372 | 0.227 | 0.000 | 0.012 | 0.000 |
| 144.1 | A″ | 0.000 | 0.000 | 0.000 | 0.042 | 0.000 | 0.237 |
| 146.3 | A″ | 0.000 | 0.000 | 0.000 | -0.084 | 0.000 | 0.000 |
| 146.9 | A′ | 0.500 | 0.151 | 0.713 | 0.000 | 0.037 | 0.000 |
| 154.5 | A″ | 0.000 | 0.000 | 0.000 | 0.211 | 0.000 | -0.020 |
| 157.7 | A′ | 0.383 | 0.498 | 2.660 | 0.000 | 0.019 | 0.000 |
| 158.5 | A″ | 0.000 | 0.000 | 0.000 | 0.071 | 0.000 | -0.064 |
| 160.4 | A″ | 0.000 | 0.000 | 0.000 | 0.198 | 0.000 | 0.049 |
| 164.6 | A″ | 0.000 | 0.000 | 0.000 | 0.153 | 0.000 | 0.030 |
| 166.6 | A″ | 0.000 | 0.000 | 0.000 | -0.019 | 0.000 | -0.079 |
| 166.6 | A′ | 0.019 | 0.021 | 0.227 | 0.000 | 0.059 | 0.000 |
| 170.8 | A′ | 0.355 | 0.081 | -0.453 | 0.000 | -0.032 | 0.000 |
| 178.2 | A′ | 0.174 | 0.055 | -0.175 | 0.000 | -0.084 | 0.000 |
| 180.1 | A″ | 0.000 | 0.000 | 0.000 | -0.073 | 0.000 | 0.271 |
| 183.2 | A′ | 0.175 | -0.240 | -0.113 | 0.000 | 0.015 | 0.000 |
| 185.6 | A′ | -0.640 | 0.167 | 0.822 | 0.000 | -0.010 | 0.000 |
| 187.5 | A″ | 0.000 | 0.000 | 0.000 | -0.241 | 0.000 | -0.345 |
| 190.1 | A″ | 0.000 | 0.000 | 0.000 | -0.115 | 0.000 | 0.128 |
| 192.8 | A′ | -0.179 | -0.001 | 0.172 | 0.000 | 0.002 | 0.000 |
| 193.6 | A″ | 0.000 | 0.000 | 0.000 | 0.022 | 0.000 | 0.068 |
| 194.9 | A′ | -0.113 | -0.054 | 0.079 | 0.000 | 0.181 | 0.000 |
| 197.9 | A′ | 0.334 | -0.178 | -0.733 | 0.000 | 0.035 | 0.000 |
| 200.0 | A″ | 0.000 | 0.000 | 0.000 | 0.141 | 0.000 | 0.017 |
| 200.7 | A′ | -0.010 | 0.146 | 0.183 | 0.000 | -0.045 | 0.000 |
| 206.8 | A″ | 0.000 | 0.000 | 0.000 | 0.065 | 0.000 | 0.200 |
| 209.9 | A′ | -0.066 | -0.125 | -0.048 | 0.000 | -0.525 | 0.000 |
| 210.8 | A″ | 0.000 | 0.000 | 0.000 | 0.185 | 0.000 | 0.015 |
| 212.2 | A′ | -0.114 | -0.167 | -0.304 | 0.000 | 0.072 | 0.000 |
| 214.8 | A″ | 0.000 | 0.000 | 0.000 | 0.171 | 0.000 | -0.301 |
| 219.7 | A″ | 0.000 | 0.000 | 0.000 | 0.028 | 0.000 | -0.348 |
| 224.0 | A′ | 0.071 | -0.123 | -0.580 | 0.000 | -0.175 | 0.000 |
| 224.1 | A″ | 0.000 | 0.000 | 0.000 | -0.044 | 0.000 | 0.092 |
| 229.9 | A″ | 0.000 | 0.000 | 0.000 | -0.030 | 0.000 | -0.040 |
| 230.8 | A′ | -0.366 | -0.038 | -0.039 | 0.000 | -0.280 | 0.000 |
| 232.0 | A″ | 0.000 | 0.000 | 0.000 | 0.252 | 0.000 | -0.123 |
| 236.4 | A′ | 0.260 | -0.819 | -0.425 | 0.000 | -0.032 | 0.000 |
| 237.3 | A″ | 0.000 | 0.000 | 0.000 | -0.065 | 0.000 | -0.174 |
| 243.7 | A′ | 0.073 | -0.513 | -0.408 | 0.000 | 0.060 | 0.000 |
| 246.7 | A′ | 0.552 | -1.246 | 0.822 | 0.000 | 0.139 | 0.000 |
| 251.6 | A′ | -0.829 | 0.378 | -0.493 | 0.000 | -0.021 | 0.000 |
| 254.7 | A′ | 0.639 | 0.130 | 0.168 | 0.000 | 0.228 | 0.000 |
| 257.7 | A″ | 0.000 | 0.000 | 0.000 | -0.006 | 0.000 | 0.065 |
| 259.6 | A′ | 0.078 | -0.043 | -0.183 | 0.000 | -0.115 | 0.000 |
| 261.5 | A′ | -0.356 | -0.441 | -0.150 | 0.000 | 0.175 | 0.000 |
| 264.4 | A″ | 0.000 | 0.000 | 0.000 | -0.528 | 0.000 | 0.739 |
| 266.3 | A″ | 0.000 | 0.000 | 0.000 | 0.170 | 0.000 | -0.293 |
| 271.8 | A″ | 0.000 | 0.000 | 0.000 | -1.642 | 0.000 | 0.146 |
| 273.7 | A′ | -1.546 | 0.182 | 1.991 | 0.000 | 0.161 | 0.000 |
| 275.1 | A″ | 0.000 | 0.000 | 0.000 | 0.956 | 0.000 | 0.253 |
| 275.1 | A′ | 0.581 | 0.040 | -2.019 | 0.000 | -0.014 | 0.000 |
| 280.8 | A″ | 0.000 | 0.000 | 0.000 | -0.242 | 0.000 | 0.230 |
| 283.0 | A″ | 0.000 | 0.000 | 0.000 | -0.028 | 0.000 | 0.690 |
| 285.3 | A″ | 0.000 | 0.000 | 0.000 | 0.019 | 0.000 | 1.697 |
| 288.9 | A′ | 0.004 | 0.241 | -0.350 | 0.000 | 0.190 | 0.000 |
| 290.8 | A′ | 0.654 | 0.069 | 0.087 | 0.000 | -0.063 | 0.000 |
| 295.0 | A′ | 1.794 | 0.316 | 0.549 | 0.000 | 0.126 | 0.000 |
| 302.2 | A″ | 0.000 | 0.000 | 0.000 | -0.806 | 0.000 | 0.171 |
| 302.7 | A′ | 0.339 | 0.005 | 0.281 | 0.000 | -0.502 | 0.000 |
| 303.1 | A″ | 0.000 | 0.000 | 0.000 | -0.462 | 0.000 | -0.619 |
| 314.5 | A″ | 0.000 | 0.000 | 0.000 | -0.416 | 0.000 | 0.040 |
| 315.5 | A″ | 0.000 | 0.000 | 0.000 | -0.110 | 0.000 | -0.474 |
| 321.3 | A′ | 0.267 | -0.422 | 0.436 | 0.000 | -0.123 | 0.000 |
| 327.2 | A″ | 0.000 | 0.000 | 0.000 | -0.266 | 0.000 | 0.074 |
| 336.7 | A″ | 0.000 | 0.000 | 0.000 | -0.059 | 0.000 | -0.150 |
| 338.0 | A″ | 0.000 | 0.000 | 0.000 | 0.112 | 0.000 | 0.002 |
| 338.4 | A′ | -0.561 | 0.261 | -0.435 | 0.000 | 0.333 | 0.000 |
| 340.9 | A′ | -1.197 | 2.100 | -0.482 | 0.000 | -0.158 | 0.000 |
| 349.4 | A′ | -0.180 | -1.317 | -0.439 | 0.000 | -0.405 | 0.000 |
| 350.7 | A′ | 0.093 | 0.018 | -0.141 | 0.000 | -0.769 | 0.000 |
| 354.4 | A′ | 0.442 | 0.446 | 0.216 | 0.000 | 0.229 | 0.000 |
| 384.8 | A′ | 0.115 | 0.188 | 0.249 | 0.000 | 0.293 | 0.000 |
| 391.3 | A′ | 0.154 | -0.598 | 0.366 | 0.000 | 0.182 | 0.000 |
| 391.4 | A′ | 0.109 | 1.112 | 0.033 | 0.000 | 0.253 | 0.000 |
| 398.6 | A″ | 0.000 | 0.000 | 0.000 | 0.175 | 0.000 | -0.166 |
| 398.9 | A′ | 0.519 | 1.323 | 1.034 | 0.000 | -0.195 | 0.000 |
| 399.7 | A′ | -0.591 | -1.499 | -1.077 | 0.000 | -0.117 | 0.000 |
| 400.5 | A″ | 0.000 | 0.000 | 0.000 | 0.732 | 0.000 | -0.080 |
| 405.8 | A″ | 0.000 | 0.000 | 0.000 | 0.126 | 0.000 | 0.023 |
| 410.9 | A′ | 0.038 | 1.335 | 0.295 | 0.000 | 0.675 | 0.000 |
| 412.1 | A″ | 0.000 | 0.000 | 0.000 | -0.299 | 0.000 | -0.312 |
| 413.8 | A″ | 0.000 | 0.000 | 0.000 | 0.402 | 0.000 | -0.287 |
| 415.5 | A″ | 0.000 | 0.000 | 0.000 | -0.318 | 0.000 | -0.219 |
| 416.4 | A′ | -0.301 | 0.700 | -0.091 | 0.000 | -0.031 | 0.000 |
| 418.9 | A′ | 0.304 | 0.128 | -0.937 | 0.000 | -0.430 | 0.000 |
| 420.8 | A′ | -0.718 | -0.312 | -0.911 | 0.000 | -0.160 | 0.000 |
| 421.2 | A″ | 0.000 | 0.000 | 0.000 | 0.247 | 0.000 | 0.060 |
| 423.2 | A″ | 0.000 | 0.000 | 0.000 | -0.618 | 0.000 | -0.084 |
| 426.3 | A′ | -0.560 | -1.641 | -1.337 | 0.000 | -0.139 | 0.000 |
| 426.8 | A″ | 0.000 | 0.000 | 0.000 | 0.458 | 0.000 | -0.156 |
| 431.5 | A″ | 0.000 | 0.000 | 0.000 | 0.081 | 0.000 | 0.357 |
| 434.9 | A′ | -0.371 | -0.495 | -0.733 | 0.000 | 0.050 | 0.000 |
| 443.2 | A″ | 0.000 | 0.000 | 0.000 | -0.301 | 0.000 | -0.026 |
| 446.7 | A″ | 0.000 | 0.000 | 0.000 | -0.115 | 0.000 | 0.026 |
| 455.5 | A″ | 0.000 | 0.000 | 0.000 | 0.183 | 0.000 | 0.297 |
| 462.2 | A″ | 0.000 | 0.000 | 0.000 | 0.640 | 0.000 | 0.175 |
| 464.4 | A″ | 0.000 | 0.000 | 0.000 | -0.004 | 0.000 | -0.065 |
| 475.3 | A″ | 0.000 | 0.000 | 0.000 | 0.583 | 0.000 | -0.244 |
| 475.8 | A′ | -2.891 | -0.296 | -0.032 | 0.000 | 0.219 | 0.000 |
| 485.3 | A″ | 0.000 | 0.000 | 0.000 | -0.476 | 0.000 | -0.079 |
| 486.2 | A′ | -2.740 | -4.494 | -1.714 | 0.000 | 0.220 | 0.000 |
| 491.2 | A″ | 0.000 | 0.000 | 0.000 | -0.584 | 0.000 | -0.059 |
| 492.0 | A′ | -2.770 | -0.021 | -1.671 | 0.000 | 0.061 | 0.000 |
| 496.1 | A′ | 2.070 | 0.915 | 2.891 | 0.000 | 0.135 | 0.000 |
| 504.5 | A′ | -5.920 | -4.919 | -6.657 | 0.000 | 0.093 | 0.000 |
| 580.2 | A″ | 0.000 | 0.000 | 0.000 | 0.010 | 0.000 | -0.213 |
| 585.0 | A″ | 0.000 | 0.000 | 0.000 | -0.010 | 0.000 | -0.065 |
| 586.3 | A′ | 0.065 | -0.069 | -0.026 | 0.000 | -0.108 | 0.000 |
| 601.0 | A″ | 0.000 | 0.000 | 0.000 | 0.029 | 0.000 | -0.023 |
| 605.1 | A′ | -0.066 | 0.061 | 0.093 | 0.000 | 0.044 | 0.000 |
| 615.2 | A′ | 0.102 | 0.025 | 0.116 | 0.000 | -0.966 | 0.000 |
| 620.5 | A″ | 0.000 | 0.000 | 0.000 | -0.016 | 0.000 | -0.510 |
| 635.0 | A″ | 0.000 | 0.000 | 0.000 | -0.530 | 0.000 | 0.051 |
| 643.0 | A″ | 0.000 | 0.000 | 0.000 | -0.017 | 0.000 | -0.130 |
| 654.6 | A′ | -0.058 | 0.238 | 0.102 | 0.000 | -0.226 | 0.000 |
| 660.0 | A′ | 0.171 | 0.258 | 0.211 | 0.000 | 0.222 | 0.000 |
| 664.3 | A′ | 0.040 | 0.036 | 0.140 | 0.000 | 0.170 | 0.000 |
| 667.9 | A′ | 0.102 | 0.166 | 1.110 | 0.000 | -0.157 | 0.000 |
| 675.0 | A″ | 0.000 | 0.000 | 0.000 | -0.386 | 0.000 | -0.015 |
| 682.3 | A″ | 0.000 | 0.000 | 0.000 | -0.262 | 0.000 | -0.167 |
| 682.9 | A′ | -0.219 | -0.082 | -0.419 | 0.000 | 0.269 | 0.000 |
| 683.9 | A′ | -0.070 | -0.165 | -0.251 | 0.000 | -0.082 | 0.000 |
| 689.4 | A″ | 0.000 | 0.000 | 0.000 | -0.410 | 0.000 | -0.011 |
| 699.1 | A″ | 0.000 | 0.000 | 0.000 | 0.008 | 0.000 | 0.127 |
| 707.6 | A′ | -0.040 | -0.019 | 0.018 | 0.000 | -0.379 | 0.000 |
| 707.7 | A″ | 0.000 | 0.000 | 0.000 | 0.019 | 0.000 | -0.545 |
| 719.8 | A′ | -0.307 | -0.243 | -0.427 | 0.000 | 0.109 | 0.000 |
| 739.7 | A″ | 0.000 | 0.000 | 0.000 | -0.086 | 0.000 | 0.037 |
| 739.8 | A′ | -0.170 | -0.217 | -0.298 | 0.000 | -0.127 | 0.000 |
| 740.6 | A′ | -0.184 | -0.108 | -0.291 | 0.000 | -0.048 | 0.000 |
| 774.5 | A′ | -1.499 | -0.983 | -2.028 | 0.000 | 0.254 | 0.000 |
| 777.7 | A′ | -0.056 | -0.021 | -0.579 | 0.000 | 0.016 | 0.000 |
| 792.1 | A″ | 0.000 | 0.000 | 0.000 | 0.156 | 0.000 | 0.773 |
| 796.5 | A″ | 0.000 | 0.000 | 0.000 | -1.434 | 0.000 | 0.077 |
| 799.9 | A″ | 0.000 | 0.000 | 0.000 | 0.433 | 0.000 | 0.132 |
| 806.2 | A′ | -0.985 | 0.541 | 2.766 | 0.000 | -0.021 | 0.000 |
| 806.2 | A″ | 0.000 | 0.000 | 0.000 | 0.034 | 0.000 | -0.061 |
| 818.2 | A″ | 0.000 | 0.000 | 0.000 | -1.229 | 0.000 | -0.181 |
| 820.2 | A′ | -0.295 | -0.765 | -0.847 | 0.000 | -0.074 | 0.000 |
| 824.3 | A″ | 0.000 | 0.000 | 0.000 | -0.337 | 0.000 | 0.736 |
| 833.9 | A′ | -0.358 | 0.425 | 1.666 | 0.000 | 0.243 | 0.000 |

#### The lines of a powder

A powder sees only a tensor's mean a and its anisotropy γ, summed in squares over any partners. The activity, here for each primitive cell, is 45a² + 7γ², and the depolarisation ratio is 3γ²/(45a² + 4γ²), which is 0.75 unless the mode keeps the whole symmetry. For the strongest line, at 39 cm⁻¹ (A″), a² = 0.0000 and γ² = 3.5416 Å⁴/amu, so 45a² + 7γ² = 24.79. A line's area is the activity times (ν₀ − ν)⁴ (n + 1)/ν, where ν₀ is the laser's 18,797 cm⁻¹ and n is the mode's occupation, here 4.911 at 300 K. These modes include polar ones. Light that is sent straight back makes a wave along its own path, whose field mixes those modes and moves some of their scattering to other frequencies. So the waves were found for 300 directions, and each one's scattering was shared among the modes that it is made of, with a weight of 1/(1 + (Δ/15 cm⁻¹)⁴) for its distance Δ from each. That usually lowers a polar line's activity, and mixing can raise it. The depolarisation ratios are those of the plain tensors. For this line the activity that is seen becomes 21.88. As the share of the light that is sent straight back, this line's is 287 × 10⁻⁹ per cm and steradian.

| cm⁻¹ | Symmetry | a² | γ² | Activity (Å⁴/amu) | Activity seen | Depolarisation | Area (strongest = 100) | Kinetic energy and motion |
| --- | --- | --- | --- | --- | --- | --- | --- | --- |
| 20.9 | A′ | 0.0075 | 0.302 | 2.45 | 2.43 | 0.59 | 36.7 | Tl 85% |
| 21.4 | A″ | 0 | 0.222 | 1.56 | 1.28 | 0.75 | 18.4 | Hg 40%, Ag 34% |
| 29.3 | A″ | 0 | 0.0017 | 0.0122 | 0.0335 | 0.75 | 0.3 | Hg 67%, Tl 15% |
| 30.0 | A′ | 0.0002 | 0.0433 | 0.311 | 1.41 | 0.72 | 10.5 | K 60% |
| 31.2 | A′ | 0.0514 | 0.167 | 3.48 | 3.30 | 0.17 | 22.8 | Hg 85% |
| 31.8 | A″ | 0 | 0.156 | 1.09 | 1.12 | 0.75 | 7.4 | Tl 58%, Hg 30% |
| 35.2 | A′ | 0.0001 | 0.346 | 2.43 | 4.73 | 0.75 | 25.9 | Hg 33%, Ag 24%, K 22% |
| 38.6 | A″ | 0 | 3.54 | 24.8 | 21.9 | 0.75 | 100.0 | Hg 86% |
| 43.7 | A′ | 0.0004 | 2.71 | 19.0 | 18.3 | 0.75 | 66.4 | Hg 79% |
| 48.4 | A″ | 0 | 0.0731 | 0.512 | 1.47 | 0.75 | 4.4 | Tl 50%, K 36% |
| 49.4 | A′ | 0.0267 | 0.163 | 2.34 | 4.57 | 0.26 | 13.1 | Tl 63%, Hg 19% |
| 52.2 | A″ | 0 | 2.45 | 17.2 | 16.3 | 0.75 | 42.1 | Hg 82% |
| 56.3 | A′ | 0.419 | 1.34 | 28.3 | 23.7 | 0.17 | 53.1 | Hg 73% |
| 57.2 | A′ | 0.0122 | 0.180 | 1.81 | 4.82 | 0.43 | 10.5 | Ag 61% |
| 59.2 | A′ | 0.261 | 0.255 | 13.5 | 10.0 | 0.06 | 20.4 | Tl 44%, K 21% |
| 59.6 | A″ | 0 | 0.727 | 5.09 | 6.50 | 0.75 | 13.0 | Tl 68%, Hg 18% |
| 62.2 | A″ | 0 | 0.334 | 2.34 | 3.07 | 0.75 | 5.7 | Hg 86% |
| 62.7 | A′ | 0.0667 | 0.0216 | 3.15 | 2.86 | 0.02 | 5.2 | Hg 24%, Sb 22%, Ag 21% |
| 66.8 | A′ | 0.0001 | 0.141 | 0.991 | 1.27 | 0.75 | 2.1 | Hg 52%, Sb 21% |
| 75.3 | A″ | 0 | 0.0629 | 0.440 | 0.386 | 0.75 | 0.5 | Ag 65% |
| 83.0 | A″ | 0 | 0.363 | 2.54 | 2.56 | 0.75 | 2.8 | K 52%, Tl 29% |
| 89.6 | A″ | 0 | 0.0203 | 0.142 | 0.142 | 0.75 | 0.1 | Ag 74% |
| 90.3 | A″ | 0 | 0.216 | 1.51 | 1.51 | 0.75 | 1.4 | Ag 60%, Hg 27% |
| 94.8 | A′ | 0.0044 | 0.0248 | 0.371 | 0.370 | 0.25 | 0.3 | Ag 71% |
| 99.2 | A′ | 0.0006 | 0.0140 | 0.125 | 0.123 | 0.50 | 0.1 | Ag 58%, Hg 24% |
| 103.4 | A′ | 0.0002 | 0.377 | 2.65 | 2.63 | 0.75 | 1.9 | Sb 59%, O 34% |
| 104.7 | A″ | 0 | 0.391 | 2.73 | 2.91 | 0.75 | 2.1 | O 49%, Sb 36% |
| 111.8 | A″ | 0 | 0.0501 | 0.351 | 0.343 | 0.75 | 0.2 | Sb 44%, O 32%, K 22% |
| 114.5 | A′ | 0.183 | 0.0467 | 8.57 | 8.37 | 0.02 | 5.1 | K 67% |
| 119.6 | A″ | 0 | 0.766 | 5.36 | 5.15 | 0.75 | 2.9 | Sb 44%, O 39% |
| 121.1 | A″ | 0 | 0.541 | 3.79 | 3.92 | 0.75 | 2.2 | K 41%, O 27%, Sb 26% |
| 126.6 | A″ | 0 | 0.108 | 0.755 | 0.758 | 0.75 | 0.4 | K 48%, Sb 28%, O 18% |
| 128.3 | A′ | 0.697 | 0.301 | 33.5 | 33.7 | 0.03 | 16.8 | Sb 47%, O 23%, K 19% |
| 130.4 | A′ | 0.0002 | 0.0078 | 0.0650 | 0.160 | 0.56 | 0.1 | O 47%, Sb 33% |
| 135.4 | A′ | 0.0155 | 0.0267 | 0.883 | 1.14 | 0.10 | 0.5 | Sb 48%, O 26%, K 22% |
| 136.5 | A′ | 0.349 | 0.0157 | 15.8 | 15.4 | 0.00 | 6.9 | Sb 54%, O 34% |
| 136.9 | A″ | 0 | 0.0048 | 0.0334 | 0.0860 | 0.75 | 0.0 | Sb 38%, O 28%, K 28% |
| 141.6 | A′ | 0.0728 | 0.0243 | 3.45 | 3.46 | 0.02 | 1.4 | Sb 63%, O 28% |
| 144.1 | A″ | 0 | 0.173 | 1.21 | 1.21 | 0.75 | 0.5 | Sb 62%, O 25% |
| 146.3 | A″ | 0 | 0.0212 | 0.148 | 0.138 | 0.75 | 0.1 | Sb 47%, O 42% |
| 146.9 | A′ | 0.207 | 0.245 | 11.0 | 11.0 | 0.07 | 4.3 | Sb 66%, O 17% |
| 154.5 | A″ | 0 | 0.134 | 0.940 | 0.946 | 0.75 | 0.3 | Sb 72%, O 26% |
| 157.7 | A′ | 1.39 | 4.93 | 97.2 | 97.2 | 0.18 | 33.8 | Hg 76% |
| 158.5 | A″ | 0 | 0.0275 | 0.192 | 0.198 | 0.75 | 0.1 | Sb 49%, O 35% |
| 160.4 | A″ | 0 | 0.125 | 0.877 | 0.877 | 0.75 | 0.3 | Hg 61%, Sb 19% |
| 164.6 | A″ | 0 | 0.0731 | 0.511 | 0.511 | 0.75 | 0.2 | Sb 33%, O 23%, K 22% |
| 166.6 | A″ | 0 | 0.0197 | 0.138 | 0.228 | 0.75 | 0.1 | O 41%, Sb 32%, K 21% |
| 166.6 | A′ | 0.0079 | 0.0532 | 0.730 | 0.634 | 0.28 | 0.2 | Sb 50%, O 32%, K 16% |
| 170.8 | A′ | 0 | 0.509 | 3.56 | 3.57 | 0.75 | 1.1 | K 38%, O 30%, Sb 29% |
| 178.2 | A′ | 0.0003 | 0.115 | 0.819 | 0.780 | 0.73 | 0.2 | Sb 42%, O 35%, K 21% |
| 180.1 | A″ | 0 | 0.236 | 1.65 | 1.70 | 0.75 | 0.5 | O 46%, Sb 28%, K 23% |
| 183.2 | A′ | 0.0035 | 0.136 | 1.11 | 1.21 | 0.58 | 0.3 | K 61%, Sb 29% |
| 185.6 | A′ | 0.0135 | 1.61 | 11.9 | 11.7 | 0.69 | 3.1 | K 38%, Sb 36%, O 22% |
| 187.5 | A″ | 0 | 0.532 | 3.72 | 4.03 | 0.75 | 1.0 | O 46%, K 28%, Sb 26% |
| 190.1 | A″ | 0 | 0.0887 | 0.621 | 0.614 | 0.75 | 0.2 | O 60%, Sb 21%, K 18% |
| 192.8 | A′ | 0 | 0.0924 | 0.647 | 0.833 | 0.75 | 0.2 | O 42%, Sb 38%, K 18% |
| 193.6 | A″ | 0 | 0.0155 | 0.109 | 0.0946 | 0.75 | 0.0 | Sb 49%, O 43% |
| 194.9 | A′ | 0.0009 | 0.127 | 0.925 | 0.888 | 0.70 | 0.2 | O 76%, Sb 20% |
| 197.9 | A′ | 0.0369 | 0.858 | 7.67 | 7.47 | 0.51 | 1.8 | Sb 51%, O 37% |
| 200.0 | A″ | 0 | 0.0607 | 0.425 | 0.414 | 0.75 | 0.1 | O 71%, Sb 17% |
| 200.7 | A′ | 0.0113 | 0.0378 | 0.772 | 0.727 | 0.17 | 0.2 | Sb 57%, O 29% |
| 206.8 | A″ | 0 | 0.132 | 0.926 | 1.03 | 0.75 | 0.2 | Sb 51%, O 40% |
| 209.9 | A′ | 0.0064 | 0.831 | 6.10 | 6.14 | 0.69 | 1.3 | Sb 59%, O 40% |
| 210.8 | A″ | 0 | 0.104 | 0.726 | 0.716 | 0.75 | 0.2 | O 63%, Sb 28% |
| 212.2 | A′ | 0.0380 | 0.0445 | 2.02 | 1.90 | 0.07 | 0.4 | Sb 60%, O 32% |
| 214.8 | A″ | 0 | 0.360 | 2.52 | 2.52 | 0.75 | 0.5 | Sb 50%, O 47% |
| 219.7 | A″ | 0 | 0.366 | 2.56 | 2.41 | 0.75 | 0.5 | O 63%, Sb 34% |
| 224.0 | A′ | 0.0444 | 0.427 | 4.99 | 4.34 | 0.35 | 0.8 | O 49%, Sb 41% |
| 224.1 | A″ | 0 | 0.0314 | 0.220 | 1.36 | 0.75 | 0.3 | O 63%, Sb 24% |
| 229.9 | A″ | 0 | 0.0075 | 0.0524 | 0.679 | 0.75 | 0.1 | K 38%, Sb 31%, O 30% |
| 230.8 | A′ | 0.0218 | 0.343 | 3.38 | 3.81 | 0.44 | 0.7 | O 68%, Sb 23% |
| 232.0 | A″ | 0 | 0.237 | 1.66 | 2.58 | 0.75 | 0.5 | O 39%, Sb 30%, K 30% |
| 236.4 | A′ | 0.108 | 0.898 | 11.1 | 7.37 | 0.32 | 1.3 | O 71%, Sb 21% |
| 237.3 | A″ | 0 | 0.104 | 0.726 | 4.42 | 0.75 | 0.8 | Sb 42%, O 31%, K 25% |
| 243.7 | A′ | 0.0799 | 0.303 | 5.72 | 7.70 | 0.19 | 1.3 | O 68%, Sb 23% |
| 246.7 | A′ | 0.0018 | 3.85 | 27.0 | 20.1 | 0.75 | 3.4 | O 61%, Sb 33% |
| 251.6 | A′ | 0.0990 | 1.17 | 12.6 | 13.3 | 0.38 | 2.2 | O 50%, Sb 37% |
| 254.7 | A′ | 0.0974 | 0.397 | 7.16 | 7.73 | 0.20 | 1.2 | O 63%, Sb 30% |
| 257.7 | A″ | 0 | 0.0129 | 0.0903 | 0.800 | 0.75 | 0.1 | O 84% |
| 259.6 | A′ | 0.0024 | 0.0911 | 0.747 | 0.860 | 0.58 | 0.1 | O 83% |
| 261.5 | A′ | 0.0994 | 0.159 | 5.59 | 4.67 | 0.09 | 0.7 | O 51%, Sb 42% |
| 264.4 | A″ | 0 | 2.47 | 17.3 | 14.9 | 0.75 | 2.2 | O 84% |
| 266.3 | A″ | 0 | 0.345 | 2.41 | 5.45 | 0.75 | 0.8 | O 73%, Sb 22% |
| 271.8 | A″ | 0 | 8.15 | 57.1 | 57.0 | 0.75 | 8.2 | O 56%, Sb 42% |
| 273.7 | A′ | 0.0437 | 9.46 | 68.2 | 60.3 | 0.71 | 8.6 | O 90% |
| 275.1 | A″ | 0 | 2.93 | 20.5 | 21.4 | 0.75 | 3.0 | O 87% |
| 275.1 | A′ | 0.217 | 5.64 | 49.3 | 48.4 | 0.52 | 6.8 | O 81%, Sb 17% |
| 280.8 | A″ | 0 | 0.333 | 2.33 | 3.23 | 0.75 | 0.4 | O 85% |
| 283.0 | A″ | 0 | 1.43 | 10.0 | 13.3 | 0.75 | 1.8 | O 52%, Sb 45% |
| 285.3 | A″ | 0 | 8.64 | 60.5 | 54.9 | 0.75 | 7.3 | O 80%, Sb 16% |
| 288.9 | A′ | 0.0012 | 0.373 | 2.67 | 5.16 | 0.72 | 0.7 | O 75%, Sb 20% |
| 290.8 | A′ | 0.0728 | 0.343 | 5.68 | 11.7 | 0.22 | 1.5 | O 72%, Sb 23% |
| 295.0 | A′ | 0.786 | 1.94 | 49.0 | 40.8 | 0.14 | 5.2 | O 94% |
| 302.2 | A″ | 0 | 2.04 | 14.3 | 13.7 | 0.75 | 1.7 | O 72%, Sb 27% |
| 302.7 | A′ | 0.0434 | 0.852 | 7.92 | 8.35 | 0.48 | 1.0 | O 76%, Sb 23% |
| 303.1 | A″ | 0 | 1.79 | 12.5 | 12.2 | 0.75 | 1.5 | O 74%, Sb 24% |
| 314.5 | A″ | 0 | 0.525 | 3.67 | 3.58 | 0.75 | 0.4 | O 67%, Sb 32% |
| 315.5 | A″ | 0 | 0.710 | 4.97 | 4.97 | 0.75 | 0.6 | O 76%, Sb 23% |
| 321.3 | A′ | 0.0087 | 0.665 | 5.05 | 5.19 | 0.65 | 0.6 | O 77%, Sb 23% |
| 327.2 | A″ | 0 | 0.228 | 1.60 | 1.64 | 0.75 | 0.2 | Sb 64%, O 36% |
| 336.7 | A″ | 0 | 0.0780 | 0.546 | 0.735 | 0.75 | 0.1 | Sb 57%, O 42% |
| 338.0 | A″ | 0 | 0.0375 | 0.262 | 3.82 | 0.75 | 0.4 | O 73%, Sb 25% |
| 338.4 | A′ | 0.0600 | 0.922 | 9.15 | 11.7 | 0.43 | 1.2 | O 78%, Sb 20% |
| 340.9 | A′ | 0.0197 | 9.10 | 64.6 | 58.0 | 0.73 | 5.9 | O 94% |
| 349.4 | A′ | 0.416 | 1.56 | 29.6 | 30.2 | 0.19 | 3.0 | O 87% |
| 350.7 | A′ | 0.0001 | 1.82 | 12.7 | 13.0 | 0.75 | 1.3 | O 94% |
| 354.4 | A′ | 0.135 | 0.208 | 7.55 | 6.59 | 0.09 | 0.6 | O 81%, Sb 17% |
| 384.8 | A′ | 0.0340 | 0.270 | 3.42 | 3.63 | 0.31 | 0.3 | O 89% |
| 391.3 | A′ | 0.0007 | 0.868 | 6.11 | 10.3 | 0.74 | 0.9 | O 76%, Sb 24% |
| 391.4 | A′ | 0.175 | 1.28 | 16.8 | 16.3 | 0.30 | 1.4 | O 87% |
| 398.6 | A″ | 0 | 0.175 | 1.22 | 14.3 | 0.75 | 1.2 | O 79%, Sb 21% |
| 398.9 | A′ | 0.919 | 0.612 | 45.6 | 35.8 | 0.04 | 2.9 | O 94% |
| 399.7 | A′ | 1.11 | 0.661 | 54.8 | 36.5 | 0.04 | 3.0 | O 96% |
| 400.5 | A″ | 0 | 1.63 | 11.4 | 19.0 | 0.75 | 1.5 | O 91% |
| 405.8 | A″ | 0 | 0.0492 | 0.344 | 2.73 | 0.75 | 0.2 | O 84%, Sb 16% |
| 410.9 | A′ | 0.309 | 2.78 | 33.4 | 21.6 | 0.33 | 1.7 | O 78%, Sb 21% |
| 412.1 | A″ | 0 | 0.559 | 3.92 | 8.89 | 0.75 | 0.7 | O 86% |
| 413.8 | A″ | 0 | 0.733 | 5.13 | 5.52 | 0.75 | 0.4 | O 82%, Sb 17% |
| 415.5 | A″ | 0 | 0.447 | 3.13 | 3.77 | 0.75 | 0.3 | O 85% |
| 416.4 | A′ | 0.0105 | 0.839 | 6.34 | 8.16 | 0.66 | 0.6 | O 75%, Sb 25% |
| 418.9 | A′ | 0.0284 | 1.91 | 14.6 | 14.7 | 0.64 | 1.1 | O 76%, Sb 24% |
| 420.8 | A′ | 0.419 | 0.357 | 21.3 | 16.5 | 0.05 | 1.2 | O 86% |
| 421.2 | A″ | 0 | 0.193 | 1.35 | 3.67 | 0.75 | 0.3 | O 89% |
| 423.2 | A″ | 0 | 1.17 | 8.16 | 17.2 | 0.75 | 1.3 | O 89% |
| 426.3 | A′ | 1.39 | 0.991 | 69.5 | 55.0 | 0.04 | 4.1 | O 84%, Sb 16% |
| 426.8 | A″ | 0 | 0.702 | 4.91 | 6.04 | 0.75 | 0.4 | O 82%, Sb 18% |
| 431.5 | A″ | 0 | 0.402 | 2.82 | 3.81 | 0.75 | 0.3 | O 87% |
| 434.9 | A′ | 0.284 | 0.109 | 13.5 | 16.0 | 0.02 | 1.2 | O 97% |
| 443.2 | A″ | 0 | 0.275 | 1.92 | 1.68 | 0.75 | 0.1 | O 70%, Sb 30% |
| 446.7 | A″ | 0 | 0.0415 | 0.291 | 0.219 | 0.75 | 0.0 | O 70%, Sb 30% |
| 455.5 | A″ | 0 | 0.365 | 2.56 | 2.60 | 0.75 | 0.2 | O 75%, Sb 24% |
| 462.2 | A″ | 0 | 1.32 | 9.24 | 9.87 | 0.75 | 0.7 | O 79%, Sb 20% |
| 464.4 | A″ | 0 | 0.0127 | 0.0892 | 0.202 | 0.75 | 0.0 | O 83%, Sb 16% |
| 475.3 | A″ | 0 | 1.20 | 8.39 | 10.6 | 0.75 | 0.7 | O 98% |
| 475.8 | A′ | 1.15 | 7.63 | 105 | 103 | 0.28 | 6.5 | O 82%, Sb 18% |
| 485.3 | A″ | 0 | 0.697 | 4.88 | 81.5 | 0.75 | 5.0 | O 98% |
| 486.2 | A′ | 8.90 | 6.07 | 443 | 227 | 0.04 | 14.0 | O 93% |
| 491.2 | A″ | 0 | 1.03 | 7.22 | 56.3 | 0.75 | 3.4 | O 99% |
| 492.0 | A′ | 2.21 | 5.75 | 140 | 179 | 0.14 | 10.9 | O 81%, Sb 19% |
| 496.1 | A′ | 3.84 | 3.01 | 194 | 191 | 0.05 | 11.5 | O 97% |
| 504.5 | A′ | 34.0 | 2.31 | 1547 | 1419 | 0.00 | 83.4 | O 99% |
| 580.2 | A″ | 0 | 0.136 | 0.955 | 0.945 | 0.75 | 0.0 | O 100%; stretches Sb–O |
| 585.0 | A″ | 0 | 0.0129 | 0.0906 | 0.0964 | 0.75 | 0.0 | O 100%; stretches Sb–O |
| 586.3 | A′ | 0.0001 | 0.0491 | 0.348 | 0.351 | 0.73 | 0.0 | O 99%; stretches Sb–O |
| 601.0 | A″ | 0 | 0.0042 | 0.0291 | 0.0289 | 0.75 | 0.0 | O 100%; stretches Sb–O |
| 605.1 | A′ | 0.0009 | 0.0268 | 0.226 | 0.201 | 0.55 | 0.0 | O 96%; stretches Sb–O |
| 615.2 | A′ | 0.0066 | 2.81 | 19.9 | 19.9 | 0.73 | 0.9 | O 95%; stretches Sb–O |
| 620.5 | A″ | 0 | 0.782 | 5.48 | 5.52 | 0.75 | 0.2 | O 99%; stretches Sb–O |
| 635.0 | A″ | 0 | 0.850 | 5.95 | 5.94 | 0.75 | 0.3 | O 94%; stretches Sb–O |
| 643.0 | A″ | 0 | 0.0518 | 0.363 | 0.348 | 0.75 | 0.0 | O 95%; stretches Sb–O |
| 654.6 | A′ | 0.0089 | 0.219 | 1.93 | 2.09 | 0.52 | 0.1 | O 97%; stretches Sb–O |
| 660.0 | A′ | 0.0455 | 0.154 | 3.13 | 3.18 | 0.17 | 0.1 | O 96%; stretches Sb–O |
| 664.3 | A′ | 0.0052 | 0.0972 | 0.912 | 2.62 | 0.47 | 0.1 | O 95%; stretches Sb–O |
| 667.9 | A′ | 0.211 | 1.03 | 16.7 | 14.1 | 0.23 | 0.6 | O 98%; stretches Sb–O |
| 675.0 | A″ | 0 | 0.447 | 3.13 | 4.47 | 0.75 | 0.2 | O 97%; stretches Sb–O |
| 682.3 | A″ | 0 | 0.290 | 2.03 | 1.99 | 0.75 | 0.1 | O 94%; stretches Sb–O |
| 682.9 | A′ | 0.0577 | 0.303 | 4.71 | 3.53 | 0.24 | 0.1 | O 95%; stretches Sb–O |
| 683.9 | A′ | 0.0263 | 0.0450 | 1.50 | 1.42 | 0.10 | 0.1 | O 95%; stretches Sb–O |
| 689.4 | A″ | 0 | 0.505 | 3.54 | 2.56 | 0.75 | 0.1 | O 97%; stretches Sb–O |
| 699.1 | A″ | 0 | 0.0488 | 0.341 | 0.305 | 0.75 | 0.0 | O 97%; stretches Sb–O |
| 707.6 | A′ | 0.0002 | 0.434 | 3.05 | 3.65 | 0.75 | 0.1 | O 96%; stretches Sb–O |
| 707.7 | A″ | 0 | 0.893 | 6.25 | 5.16 | 0.75 | 0.2 | O 96%; stretches Sb–O |
| 719.8 | A′ | 0.106 | 0.0617 | 5.20 | 3.36 | 0.04 | 0.1 | O 95%; stretches Sb–O |
| 739.7 | A″ | 0 | 0.0263 | 0.184 | 0.773 | 0.75 | 0.0 | O 95%; stretches Sb–O |
| 739.8 | A′ | 0.0520 | 0.0606 | 2.76 | 2.98 | 0.07 | 0.1 | O 95%; stretches Sb–O |
| 740.6 | A′ | 0.0376 | 0.0323 | 1.92 | 2.75 | 0.05 | 0.1 | O 94%; stretches Sb–O |
| 774.5 | A′ | 2.26 | 1.01 | 109 | 99.4 | 0.03 | 3.3 | O 94%; stretches Sb–O |
| 777.7 | A′ | 0.0478 | 0.293 | 4.21 | 8.83 | 0.26 | 0.3 | O 94%; stretches Sb–O |
| 792.1 | A″ | 0 | 1.87 | 13.1 | 12.7 | 0.75 | 0.4 | O 98%; stretches Sb–O |
| 796.5 | A″ | 0 | 6.19 | 43.3 | 45.5 | 0.75 | 1.5 | O 98%; stretches Sb–O |
| 799.9 | A″ | 0 | 0.615 | 4.31 | 4.24 | 0.75 | 0.1 | O 97%; stretches Sb–O |
| 806.2 | A′ | 0.599 | 10.7 | 102 | 79.2 | 0.46 | 2.5 | O 100%; stretches Sb–O |
| 806.2 | A″ | 0 | 0.0147 | 0.103 | 19.9 | 0.75 | 0.6 | O 97%; stretches Sb–O |
| 818.2 | A″ | 0 | 4.63 | 32.4 | 32.4 | 0.75 | 1.0 | O 97%; stretches Sb–O |
| 820.2 | A′ | 0.404 | 0.282 | 20.2 | 19.7 | 0.04 | 0.6 | O 97%; stretches Sb–O |
| 824.3 | A″ | 0 | 1.97 | 13.8 | 13.7 | 0.75 | 0.4 | O 98%; stretches Sb–O |
| 833.9 | A′ | 0.334 | 3.30 | 38.1 | 38.2 | 0.35 | 1.2 | O 96%; stretches Sb–O |

The Raman tensors are static ones, which hold for a laser well below the crystal's electronic transitions. On its k-mesh, r²SCAN+rVV10 gives a gap of 1.56 eV and a smallest direct gap of 1.63 eV. The r²SCAN run for the field gives a gap of 1.58 eV on its own mesh. The laser's 2.33 eV is above every gap calculated here, so the crystal is likely to absorb the light and scatter it resonantly.

These gaps are only a guide to where absorption starts, since semilocal functionals tend to make gaps too small, a k-mesh can miss the band edges, and excitons are left out. The modes' frequencies and symmetries don't depend on the laser, but the strengths are those of scattering far from resonance, and a spectrum measured with this laser may have different ones.

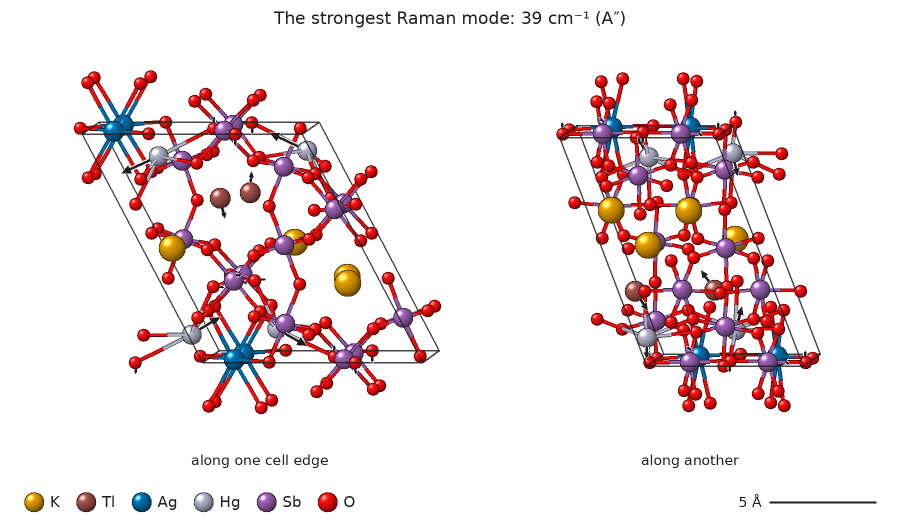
The strongest Raman mode of ordering F1-26 (Cc), at 39 cm⁻¹ (A″). Its kinetic energy and motion: Hg 86%. The arrows give the atoms' displacements, much enlarged and seen along two edges of the cell. Those under 15% of the largest are left out.

With each line a Lorentzian of 6 cm⁻¹, an assumed width, the spectrum's peaks are as follows, in % of the tallest.

| cm⁻¹ | Height |
| --- | --- |
| 21 | 45.6 |
| 39 | 100.0 |
| 43 | 80.6 |
| 56 | 75.2 |
| 83 | 4.8 |
| 90 | 3.5 |
| 104 | 4.5 |
| 115 | 6.2 |
| 120 | 6.7 |
| 128 | 14.2 |
| 136 | 8.3 |
| 147 | 6.5 |
| 158 | 25.1 |
| 186 | 3.8 |
| 198 | 2.3 |
| 210 | 2.0 |
| 224 | 1.7 |
| 237 | 2.6 |
| 247 | 4.1 |
| 252 | 3.6 |
| 274 | 17.0 |
| 285 | 8.4 |
| 295 | 5.7 |
| 302 | 4.1 |
| 315 | 1.4 |
| 321 | 1.1 |
| 341 | 5.4 |
| 350 | 3.7 |
| 392 | 2.7 |
| 400 | 6.4 |
| 412 | 3.0 |
| 426 | 4.6 |
| 463 | 1.5 |
| 476 | 7.4 |
| 486 | 18.1 |
| 492 | 18.9 |
| 496 | 19.3 |
| 504 | 60.8 |
| 580 | 0.2 |
| 615 | 0.8 |
| 635 | 0.3 |
| 668 | 0.5 |
| 674 | 0.3 |
| 683 | 0.3 |
| 708 | 0.3 |
| 720 | 0.2 |
| 740 | 0.2 |
| 774 | 2.5 |
| 796 | 1.5 |
| 806 | 2.5 |
| 819 | 1.3 |
| 834 | 1.0 |

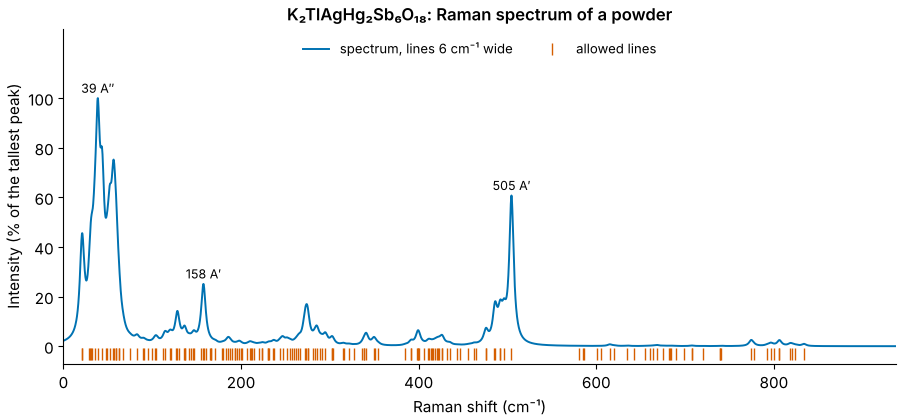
The Stokes Raman spectrum of a powder of ordering F1-26 (Cc), for a laser at 532 nm and 300 K, with resonance left out, with an assumed width of 6 cm⁻¹. The ticks mark every real line that symmetry allows.

#### Error bars

The program's bound of 2.3 Å² is 10% of the largest slope, 23.7 Å². An area goes as a slope's square, so the strongest lines' areas are within about 20%, and weak lines' less well.

The error bars are numerical, and rounded up. They leave out the functional's own error, which is usually the larger, and all effects of temperature.

### The polymorph's average

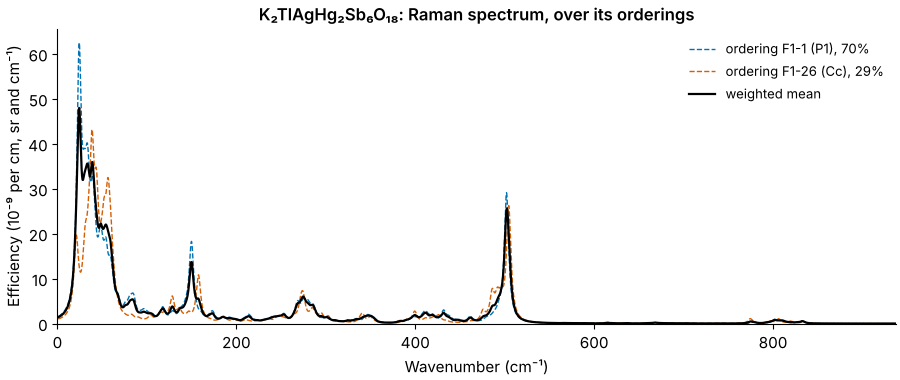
The Raman spectrum of each ordering that was calculated, with the share of the polymorph that it stands for at 300 K, and their mean, weighted by those shares alone. Real disorder would also widen the lines.

```
Our DFT code, r²SCAN, the Raman tensors by third-order perturbation theory: 60 atoms (P1 at rest), 4×3×2 k-points, 500 eV, 27.6 min on one NVIDIA GB200 GPU
Our DFT code, r²SCAN, the Raman tensors by third-order perturbation theory: 60 atoms (Cc at rest), 4×3×2 k-points, 500 eV, 27.9 min on one NVIDIA GB200 GPU
```

### Limits

The polarisability is the static one. Widths are assumed, and overtones and longitudinal lines are left out.

## The vibrations under pressure: polymorph F1 of K2TlAgHg2Sb6O18

### Ordering F1-1 (P1)

It stands for 70% of the polymorph at 300 K. Its modes are its own, so what follows isn't averaged with other orderings.

The modes are from r²SCAN+rVV10, in our DFT code.

Pressure shortens bonds and usually raises their frequencies, and a mode that falls instead may point to a coming distortion. The elastic constants and the atoms' shifts under strain, from strained cells, gave the cell and the atoms for a small pressure of each sign. Each of those cells then had its force constants calculated as the relaxed one had, by displacements of 0.015 Å in r²SCAN+rVV10, in our DFT code.

### The squeezed cell

Its vectors, as rows in Å, are:

```
 7.3357  -0.0004   0.0002
-0.0194  10.3297   0.0013
-3.6441  -5.1661  10.9907
```

It returned this stress in GPa, positive in tension:

```
-1.6588  -0.0006  -0.0007
-0.0006  -1.6589   0.0028
-0.0007   0.0028  -1.6580
```

So its pressure is +1.6562 GPa from the relaxed cell's 0.0024, at a volume -1.20% from it. The largest force left on an atom is 3.6 meV/Å. Its displaced cells returned these forces in eV/Å, with the shifts in Å:

```
at rest
O1 0.00037 0.00140 -0.00092
O2 0.00057 -0.00027 0.00101
O3 -0.00086 -0.00039 -0.00017
O4 0.00012 -0.00056 -0.00029
O5 0.00037 0.00023 -0.00038
O6 -0.00298 -0.00078 0.00140
O7 -0.00006 0.00020 0.00027
O8 0.00070 -0.00007 0.00157
O9 -0.00015 0.00060 0.00057
O10 0.00080 0.00158 0.00175
O11 0.00028 0.00036 0.00024
O12 0.00097 -0.00051 -0.00076
O13 -0.00013 0.00041 -0.00021
O14 0.00024 0.00074 -0.00049
O15 0.00153 0.00009 0.00037
O16 0.00033 -0.00011 -0.00034
O17 0.00054 -0.00128 -0.00098
O18 -0.00035 0.00062 0.00145
O19 -0.00112 -0.00109 -0.00055
O20 -0.00050 -0.00047 -0.00005
O21 0.00176 0.00054 0.00195
O22 0.00087 0.00127 0.00054
O23 0.00064 -0.00113 0.00136
O24 0.00192 -0.00016 -0.00142
O25 -0.00030 -0.00053 -0.00047
O26 0.00014 0.00182 0.00043
O27 0.00050 -0.00062 0.00074
O28 -0.00060 0.00050 -0.00163
O29 0.00039 -0.00003 -0.00056
O30 0.00038 -0.00020 -0.00019
O31 -0.00020 -0.00131 -0.00082
O32 0.00020 0.00041 0.00008
O33 -0.00034 -0.00090 -0.00121
O34 -0.00035 0.00089 0.00220
O35 0.00083 0.00008 -0.00272
O36 0.00029 0.00026 -0.00011
K1 -0.00075 0.00044 -0.00048
K2 0.00058 0.00098 -0.00091
K3 -0.00057 -0.00060 0.00008
K4 -0.00049 0.00008 0.00062
Ag1 -0.00101 0.00073 -0.00078
Ag2 -0.00061 -0.00088 -0.00136
Sb1 0.00106 -0.00005 0.00028
Sb2 0.00149 0.00142 -0.00167
Sb3 0.00065 -0.00167 -0.00020
Sb4 -0.00126 -0.00081 0.00122
Sb5 -0.00190 0.00244 -0.00192
Sb6 -0.00048 -0.00026 0.00131
Sb7 0.00156 -0.00171 -0.00036
Sb8 -0.00070 -0.00181 0.00161
Sb9 -0.00069 -0.00062 -0.00048
Sb10 -0.00120 0.00020 -0.00080
Sb11 -0.00018 0.00123 0.00146
Sb12 0.00118 0.00082 -0.00050
Hg1 -0.00102 -0.00049 0.00136
Hg2 -0.00195 0.00198 0.00141
Hg3 -0.00015 -0.00066 0.00103
Hg4 -0.00125 -0.00045 -0.00105
Tl1 0.00072 -0.00076 -0.00037
Tl2 0.00020 -0.00116 -0.00116

O1 moved by 0.01500 0.00000 0.00000
O1 -0.51351 -0.00028 -0.00261
O2 -0.00264 -0.00031 0.00074
O3 -0.00223 0.01963 0.01250
O4 -0.00058 -0.02148 0.01400
O5 0.00119 0.01950 -0.01125
O6 -0.00414 -0.02142 -0.01274
O7 0.01866 -0.00019 0.00031
O8 0.00511 -0.00059 0.00167
O9 0.04081 -0.01969 -0.02150
O10 0.03670 0.01817 -0.01689
O11 0.03949 -0.01902 0.02138
O12 0.03758 0.01619 0.01801
O13 0.00112 0.00038 -0.00002
O14 0.00412 0.00108 0.00011
O15 0.00164 0.00016 0.00025
O16 -0.00050 -0.00299 0.00096
O17 0.00013 0.00114 -0.00146
O18 -0.00052 0.00084 0.00205
O19 -0.00242 -0.00099 -0.00047
O20 -0.00278 -0.00052 -0.00020
O21 0.00169 -0.00214 0.00098
O22 0.00091 0.00151 0.00087
O23 0.00077 -0.00121 0.00122
O24 0.00143 0.00310 0.00005
O25 0.00096 -0.00063 -0.00065
O26 0.00402 0.00222 -0.00041
O27 0.00003 0.00191 0.00146
O28 -0.00086 0.00063 -0.00210
O29 0.00057 -0.00006 -0.00030
O30 -0.00050 -0.00327 -0.00160
O31 -0.00161 -0.00125 -0.00085
O32 -0.00192 0.00022 0.00073
O33 -0.00014 -0.00110 -0.00102
O34 -0.00097 0.00408 0.00069
O35 0.00074 -0.00262 -0.00168
O36 0.00025 0.00041 -0.00042
K1 -0.00063 0.00063 -0.00057
K2 0.00106 0.00078 -0.00366
K3 -0.00042 -0.00044 0.00011
K4 0.00005 -0.00032 0.00329
Ag1 -0.00479 0.00003 -0.00100
Ag2 -0.00051 -0.00088 -0.00124
Sb1 0.02268 0.00211 -0.00006
Sb2 0.02448 0.00177 -0.00129
Sb3 0.17391 -0.05803 -0.00102
Sb4 0.18335 0.06506 0.00349
Sb5 -0.02878 0.00300 -0.00373
Sb6 -0.00012 -0.00026 0.00122
Sb7 0.00162 -0.00203 -0.00346
Sb8 -0.00086 -0.00183 0.00340
Sb9 -0.00037 -0.00069 -0.00072
Sb10 -0.02857 0.00098 0.00110
Sb11 -0.00009 0.00110 0.00455
Sb12 0.00098 0.00095 -0.00249
Hg1 -0.00639 -0.00219 0.00111
Hg2 -0.00272 0.00183 0.00094
Hg3 0.00375 -0.00077 0.00126
Hg4 0.00220 -0.00060 -0.00127
Tl1 -0.00080 -0.00053 0.00368
Tl2 -0.00167 -0.00108 -0.00547

O1 moved by -0.01500 0.00000 0.00000
O1 0.51471 -0.01179 0.00049
O2 0.00379 -0.00020 0.00128
O3 0.00031 -0.02025 -0.01271
O4 0.00103 0.02056 -0.01471
O5 -0.00064 -0.01888 0.01036
O6 -0.00162 0.02005 0.01568
O7 -0.01878 0.00060 0.00023
O8 -0.00370 0.00033 0.00149
O9 -0.04042 0.02048 0.02193
O10 -0.03569 -0.01532 0.02107
O11 -0.03827 0.01934 -0.02020
O12 -0.03625 -0.01752 -0.02021
O13 -0.00138 0.00043 -0.00040
O14 -0.00365 0.00039 -0.00092
O15 0.00143 0.00001 0.00048
O16 0.00112 0.00270 -0.00163
O17 0.00100 -0.00376 -0.00049
O18 -0.00020 0.00039 0.00086
O19 0.00018 -0.00119 -0.00066
O20 0.00177 -0.00042 0.00011
O21 0.00184 0.00322 0.00290
O22 0.00085 0.00104 0.00018
O23 0.00051 -0.00105 0.00148
O24 0.00240 -0.00343 -0.00291
O25 -0.00155 -0.00043 -0.00029
O26 -0.00375 0.00140 0.00109
O27 0.00102 -0.00324 -0.00001
O28 -0.00037 0.00035 -0.00116
O29 0.00022 -0.00001 -0.00082
O30 0.00121 0.00278 0.00120
O31 0.00121 -0.00137 -0.00076
O32 0.00233 0.00061 -0.00058
O33 -0.00056 -0.00069 -0.00139
O34 0.00027 -0.00230 0.00374
O35 0.00092 0.00278 -0.00374
O36 0.00033 0.00013 0.00022
K1 -0.00088 0.00026 -0.00038
K2 0.00013 0.00116 0.00187
K3 -0.00072 -0.00075 0.00004
K4 -0.00101 0.00048 -0.00206
Ag1 0.00276 0.00142 -0.00056
Ag2 -0.00069 -0.00087 -0.00149
Sb1 -0.02055 -0.00215 0.00053
Sb2 -0.02150 0.00115 -0.00196
Sb3 -0.19178 0.06236 0.00072
Sb4 -0.16738 -0.05880 -0.00089
Sb5 0.02499 0.00207 -0.00015
Sb6 -0.00084 -0.00026 0.00134
Sb7 0.00154 -0.00136 0.00277
Sb8 -0.00058 -0.00176 -0.00016
Sb9 -0.00101 -0.00053 -0.00018
Sb10 0.02617 -0.00040 -0.00266
Sb11 -0.00023 0.00139 -0.00165
Sb12 0.00135 0.00072 0.00148
Hg1 0.00437 0.00119 0.00161
Hg2 -0.00123 0.00215 0.00188
Hg3 -0.00406 -0.00060 0.00087
Hg4 -0.00473 -0.00032 -0.00089
Tl1 0.00222 -0.00104 -0.00444
Tl2 0.00204 -0.00127 0.00316

O1 moved by -0.00003 0.01500 0.00000
O1 0.00703 -0.12420 -0.00305
O2 0.00084 0.00507 0.00077
O3 0.01009 0.00929 0.00860
O4 -0.01281 0.01047 -0.01198
O5 0.01219 0.01004 -0.00753
O6 -0.01534 0.00941 0.01243
O7 0.00025 -0.00104 0.00001
O8 0.00039 0.00180 0.00151
O9 -0.01061 0.00018 0.00654
O10 0.01079 0.00086 -0.00459
O11 -0.01005 -0.00018 -0.00557
O12 0.01064 -0.00149 0.00537
O13 -0.00003 0.00148 -0.00002
O14 0.00024 0.00028 -0.00425
O15 0.00188 -0.00007 -0.00071
O16 0.00022 0.00089 -0.00167
O17 0.00092 -0.00005 -0.00220
O18 -0.00050 0.00062 0.00017
O19 -0.00115 0.00060 -0.00330
O20 -0.00062 0.00042 0.00370
O21 0.00137 0.00449 0.00327
O22 0.00084 0.00142 0.00082
O23 0.00067 -0.00082 0.00178
O24 0.00217 0.00429 -0.00031
O25 -0.00021 0.00025 -0.00035
O26 0.00016 0.00137 0.00418
O27 0.00095 0.00047 0.00195
O28 -0.00075 0.00044 -0.00018
O29 0.00075 -0.00027 0.00065
O30 0.00022 0.00072 0.00115
O31 -0.00027 0.00032 0.00202
O32 0.00020 0.00125 -0.00334
O33 -0.00031 -0.00060 -0.00152
O34 -0.00003 0.00525 0.00100
O35 0.00026 0.00397 -0.00407
O36 0.00025 0.00036 -0.00022
K1 -0.00075 0.00056 0.00002
K2 0.00022 0.00262 -0.00143
K3 -0.00057 -0.00046 -0.00051
K4 -0.00084 0.00161 0.00100
Ag1 -0.00172 -0.00145 -0.00144
Ag2 0.00005 -0.00323 -0.00120
Sb1 0.00046 -0.01382 0.00643
Sb2 0.00196 -0.01333 -0.00775
Sb3 -0.06180 0.05146 0.00020
Sb4 0.05976 0.05274 0.00266
Sb5 -0.00213 -0.00140 -0.00004
Sb6 -0.00048 -0.00119 0.00487
Sb7 0.00252 -0.00478 0.00050
Sb8 -0.00170 -0.00481 0.00238
Sb9 -0.00074 -0.00154 -0.00436
Sb10 -0.00143 -0.00336 -0.00253
Sb11 0.00060 -0.00170 0.00038
Sb12 0.00033 -0.00206 -0.00147
Hg1 -0.00282 -0.00429 0.00084
Hg2 -0.00361 -0.00180 0.00176
Hg3 -0.00026 -0.00047 0.00479
Hg4 -0.00149 0.00026 -0.00471
Tl1 0.00214 0.00175 -0.00222
Tl2 0.00168 0.00139 0.00078

O1 moved by 0.00003 -0.01500 0.00000
O1 -0.00639 0.12842 0.00115
O2 0.00031 -0.00563 0.00124
O3 -0.01158 -0.01000 -0.00877
O4 0.01277 -0.01150 0.01120
O5 -0.01123 -0.00950 0.00663
O6 0.00912 -0.01090 -0.00944
O7 -0.00036 0.00140 0.00052
O8 0.00100 -0.00189 0.00163
O9 0.01028 0.00109 -0.00544
O10 -0.00920 0.00238 0.00816
O11 0.01060 0.00096 0.00611
O12 -0.00872 0.00054 -0.00696
O13 -0.00023 -0.00066 -0.00039
O14 0.00023 0.00120 0.00326
O15 0.00118 0.00025 0.00145
O16 0.00043 -0.00108 0.00096
O17 0.00017 -0.00248 0.00022
O18 -0.00019 0.00063 0.00273
O19 -0.00109 -0.00279 0.00223
O20 -0.00039 -0.00138 -0.00380
O21 0.00214 -0.00343 0.00064
O22 0.00091 0.00112 0.00025
O23 0.00061 -0.00145 0.00095
O24 0.00167 -0.00461 -0.00252
O25 -0.00039 -0.00130 -0.00060
O26 0.00011 0.00228 -0.00331
O27 0.00005 -0.00170 -0.00046
O28 -0.00046 0.00056 -0.00308
O29 0.00002 0.00022 -0.00177
O30 0.00053 -0.00110 -0.00150
O31 -0.00012 -0.00295 -0.00370
O32 0.00020 -0.00044 0.00351
O33 -0.00037 -0.00120 -0.00091
O34 -0.00067 -0.00348 0.00340
O35 0.00140 -0.00383 -0.00138
O36 0.00032 0.00016 0.00000
K1 -0.00075 0.00032 -0.00098
K2 0.00096 -0.00066 -0.00035
K3 -0.00057 -0.00074 0.00067
K4 -0.00014 -0.00144 0.00022
Ag1 -0.00031 0.00290 -0.00012
Ag2 -0.00129 0.00147 -0.00153
Sb1 0.00168 0.01375 -0.00585
Sb2 0.00103 0.01620 0.00438
Sb3 0.06149 -0.05571 -0.00060
Sb4 -0.06045 -0.05509 -0.00020
Sb5 -0.00166 0.00620 -0.00375
Sb6 -0.00048 0.00066 -0.00225
Sb7 0.00059 0.00136 -0.00121
Sb8 0.00031 0.00119 0.00084
Sb9 -0.00064 0.00030 0.00339
Sb10 -0.00096 0.00366 0.00088
Sb11 -0.00097 0.00415 0.00253
Sb12 0.00205 0.00370 0.00048
Hg1 0.00078 0.00332 0.00187
Hg2 -0.00025 0.00576 0.00105
Hg3 -0.00005 -0.00098 -0.00260
Hg4 -0.00102 -0.00128 0.00251
Tl1 -0.00070 -0.00327 0.00149
Tl2 -0.00130 -0.00368 -0.00312

O1 moved by -0.00431 -0.00611 0.01300
O1 0.14267 0.04933 -0.04552
O2 0.00125 -0.00235 -0.00252
O3 0.00225 0.00003 -0.00575
O4 0.01369 -0.01064 0.00318
O5 -0.01236 -0.01865 0.00616
O6 -0.00549 0.01189 0.00346
O7 -0.00548 0.00087 -0.00273
O8 -0.00042 -0.00090 -0.00323
O9 -0.02174 0.01184 0.00628
O10 -0.02645 -0.00757 0.01176
O11 0.00714 0.00092 -0.00161
O12 -0.00125 -0.00043 -0.00694
O13 -0.00047 0.00031 0.00022
O14 -0.00090 -0.00050 0.00440
O15 0.00142 -0.00013 0.00189
O16 -0.00018 -0.00059 -0.00027
O17 0.00126 -0.00332 -0.00073
O18 -0.00053 0.00033 0.00304
O19 -0.00081 -0.00153 0.00065
O20 0.00017 0.00028 0.00081
O21 0.00141 0.00128 0.00197
O22 0.00077 0.00129 0.00156
O23 0.00062 -0.00106 0.00247
O24 0.00207 -0.00123 -0.00171
O25 -0.00067 -0.00094 -0.00007
O26 -0.00098 0.00323 0.00264
O27 -0.00046 -0.00094 -0.00013
O28 -0.00018 0.00076 -0.00079
O29 0.00016 0.00036 -0.00005
O30 0.00159 0.00132 -0.00033
O31 0.00023 -0.00224 -0.00187
O32 0.00073 -0.00096 0.00354
O33 -0.00045 -0.00113 0.00015
O34 -0.00049 -0.00337 0.00375
O35 0.00147 -0.00223 -0.00180
O36 0.00041 0.00000 0.00129
K1 -0.00081 0.00075 -0.00144
K2 -0.00041 0.00010 -0.00301
K3 -0.00060 -0.00112 -0.00052
K4 0.00054 -0.00005 -0.00342
Ag1 -0.00009 0.00078 -0.00041
Ag2 -0.00101 0.00008 -0.00057
Sb1 -0.00382 0.01323 -0.00234
Sb2 -0.00519 -0.00160 0.00037
Sb3 -0.02738 -0.00599 0.02223
Sb4 -0.07360 -0.03927 0.02271
Sb5 0.00572 0.01343 -0.00202
Sb6 -0.00047 0.00203 -0.00436
Sb7 0.00107 -0.00076 -0.00196
Sb8 -0.00020 -0.00087 -0.00106
Sb9 -0.00085 -0.00216 -0.00312
Sb10 0.00698 -0.00820 -0.00092
Sb11 -0.00034 0.00273 -0.00116
Sb12 0.00139 0.00225 -0.00162
Hg1 0.00243 0.00297 0.00274
Hg2 -0.00057 0.00377 0.00247
Hg3 -0.00114 0.00303 -0.00020
Hg4 -0.00221 -0.00440 0.00106
Tl1 0.00126 -0.00228 -0.00333
Tl2 -0.00066 -0.00179 -0.00332

O1 moved by 0.00431 0.00611 -0.01300
O1 -0.14522 -0.04667 0.04291
O2 -0.00011 0.00179 0.00456
O3 -0.00407 -0.00087 0.00540
O4 -0.01365 0.00957 -0.00371
O5 0.01343 0.01961 -0.00712
O6 -0.00041 -0.01345 -0.00073
O7 0.00539 -0.00051 0.00327
O8 0.00183 0.00075 0.00637
O9 0.02184 -0.01088 -0.00533
O10 0.02741 0.01059 -0.00793
O11 -0.00659 -0.00021 0.00212
O12 0.00334 -0.00051 0.00544
O13 0.00021 0.00050 -0.00064
O14 0.00136 0.00198 -0.00536
O15 0.00165 0.00031 -0.00116
O16 0.00083 0.00038 -0.00042
O17 -0.00014 0.00075 -0.00123
O18 -0.00018 0.00091 -0.00014
O19 -0.00143 -0.00065 -0.00176
O20 -0.00118 -0.00123 -0.00093
O21 0.00212 -0.00023 0.00193
O22 0.00097 0.00125 -0.00049
O23 0.00066 -0.00121 0.00025
O24 0.00176 0.00088 -0.00114
O25 0.00008 -0.00011 -0.00088
O26 0.00127 0.00041 -0.00179
O27 0.00146 -0.00029 0.00160
O28 -0.00103 0.00024 -0.00248
O29 0.00062 -0.00041 -0.00108
O30 -0.00084 -0.00174 -0.00006
O31 -0.00063 -0.00039 0.00021
O32 -0.00034 0.00178 -0.00338
O33 -0.00024 -0.00067 -0.00257
O34 -0.00021 0.00519 0.00064
O35 0.00018 0.00237 -0.00364
O36 0.00017 0.00053 -0.00151
K1 -0.00070 0.00013 0.00047
K2 0.00157 0.00184 0.00120
K3 -0.00053 -0.00008 0.00068
K4 -0.00154 0.00021 0.00471
Ag1 -0.00193 0.00068 -0.00115
Ag2 -0.00021 -0.00184 -0.00217
Sb1 0.00609 -0.01334 0.00287
Sb2 0.00818 0.00456 -0.00367
Sb3 0.02942 0.00234 -0.02297
Sb4 0.07361 0.03799 -0.01909
Sb5 -0.00947 -0.00853 -0.00183
Sb6 -0.00049 -0.00255 0.00698
Sb7 0.00206 -0.00264 0.00125
Sb8 -0.00121 -0.00274 0.00429
Sb9 -0.00053 0.00092 0.00217
Sb10 -0.00947 0.00855 -0.00067
Sb11 -0.00002 -0.00028 0.00409
Sb12 0.00098 -0.00060 0.00062
Hg1 -0.00451 -0.00397 -0.00005
Hg2 -0.00333 0.00019 0.00034
Hg3 0.00083 -0.00433 0.00230
Hg4 -0.00029 0.00348 -0.00318
Tl1 0.00017 0.00072 0.00260
Tl2 0.00104 -0.00052 0.00097

O2 moved by 0.01500 0.00000 0.00000
O1 -0.00285 0.00166 -0.00109
O2 -0.06826 -0.00902 -0.00182
O3 0.00318 -0.01134 0.00656
O4 0.00455 0.01074 0.00729
O5 0.00650 -0.01019 -0.00770
O6 0.00096 0.01078 -0.00643
O7 0.00382 0.00083 0.00018
O8 0.00087 -0.00060 0.00161
O9 0.00066 -0.00046 0.00050
O10 0.00160 0.00335 0.00159
O11 0.00122 -0.00082 0.00026
O12 0.00181 0.00123 -0.00067
O13 0.00326 0.00034 -0.00015
O14 0.00042 0.00101 -0.00024
O15 0.00152 0.00009 0.00045
O16 0.00104 0.00096 -0.00026
O17 0.00074 -0.00204 -0.00047
O18 -0.00036 0.00089 0.00188
O19 -0.00318 -0.00115 -0.00026
O20 -0.00174 -0.00069 -0.00012
O21 0.00749 -0.00552 -0.01404
O22 0.00046 0.00099 0.00242
O23 0.00035 -0.00087 -0.00011
O24 0.00633 0.00406 0.01750
O25 0.00274 -0.00077 -0.00030
O26 0.00026 0.00211 0.00033
O27 0.00064 -0.00134 0.00005
O28 -0.00069 0.00061 -0.00186
O29 0.00042 -0.00019 -0.00049
O30 0.00090 0.00057 -0.00047
O31 -0.00196 -0.00163 -0.00104
O32 -0.00083 0.00035 0.00062
O33 -0.00062 -0.00061 0.00039
O34 0.00505 0.00470 -0.01399
O35 0.00646 -0.00583 0.01237
O36 -0.00008 0.00011 -0.00155
K1 -0.00090 0.00048 -0.00059
K2 0.00059 0.00124 -0.00160
K3 -0.00074 -0.00052 0.00011
K4 -0.00046 0.00029 0.00121
Ag1 -0.00485 0.00044 -0.00041
Ag2 0.00292 0.00288 -0.00116
Sb1 0.02321 0.00186 0.00228
Sb2 0.02519 0.00253 -0.00148
Sb3 -0.00112 -0.01000 -0.00015
Sb4 -0.00358 0.00708 0.00203
Sb5 -0.00444 0.00210 -0.00201
Sb6 0.00060 -0.00038 0.00098
Sb7 0.00008 -0.00657 -0.00534
Sb8 -0.00182 0.00289 0.00529
Sb9 0.00057 -0.00052 -0.00064
Sb10 -0.00344 -0.00027 -0.00065
Sb11 -0.00131 -0.00261 0.00549
Sb12 0.00013 0.00563 -0.00403
Hg1 -0.00642 -0.00215 -0.00002
Hg2 -0.00589 0.00727 0.00120
Hg3 0.00049 -0.00040 0.00085
Hg4 -0.00069 0.00000 -0.00071
Tl1 -0.00002 -0.00156 0.00139
Tl2 -0.00074 -0.00202 -0.00301

O2 moved by -0.01500 0.00000 0.00000
O1 0.00358 0.00115 -0.00076
O2 0.06908 0.00705 0.00380
O3 -0.00492 0.01042 -0.00684
O4 -0.00428 -0.01198 -0.00793
O5 -0.00577 0.01048 0.00687
O6 -0.00690 -0.01247 0.00930
O7 -0.00393 -0.00041 0.00036
O8 0.00051 0.00043 0.00154
O9 -0.00097 0.00167 0.00065
O10 0.00000 -0.00017 0.00191
O11 -0.00066 0.00155 0.00023
O12 0.00013 -0.00224 -0.00084
O13 -0.00351 0.00048 -0.00026
O14 0.00005 0.00047 -0.00075
O15 0.00155 0.00009 0.00028
O16 -0.00037 -0.00116 -0.00043
O17 0.00034 -0.00050 -0.00149
O18 -0.00034 0.00036 0.00103
O19 0.00094 -0.00103 -0.00084
O20 0.00074 -0.00024 -0.00004
O21 -0.00405 0.00664 0.01822
O22 0.00128 0.00154 -0.00134
O23 0.00094 -0.00140 0.00285
O24 -0.00244 -0.00434 -0.02005
O25 -0.00334 -0.00028 -0.00066
O26 0.00002 0.00153 0.00053
O27 0.00037 0.00010 0.00143
O28 -0.00052 0.00040 -0.00141
O29 0.00036 0.00014 -0.00064
O30 -0.00014 -0.00096 0.00009
O31 0.00157 -0.00099 -0.00060
O32 0.00123 0.00049 -0.00040
O33 -0.00006 -0.00120 -0.00283
O34 -0.00569 -0.00287 0.01813
O35 -0.00488 0.00604 -0.01805
O36 0.00064 0.00041 0.00131
K1 -0.00060 0.00040 -0.00037
K2 0.00058 0.00071 -0.00020
K3 -0.00040 -0.00068 0.00005
K4 -0.00052 -0.00013 0.00003
Ag1 0.00282 0.00102 -0.00114
Ag2 -0.00369 -0.00414 -0.00155
Sb1 -0.02103 -0.00133 -0.00094
Sb2 -0.02221 0.00097 -0.00265
Sb3 0.00239 0.00658 -0.00027
Sb4 0.00109 -0.00875 0.00040
Sb5 0.00064 0.00277 -0.00182
Sb6 -0.00156 -0.00014 0.00164
Sb7 0.00304 0.00315 0.00463
Sb8 0.00043 -0.00651 -0.00207
Sb9 -0.00195 -0.00071 -0.00032
Sb10 0.00104 0.00065 -0.00098
Sb11 0.00096 0.00506 -0.00257
Sb12 0.00223 -0.00398 0.00303
Hg1 0.00437 0.00119 0.00272
Hg2 0.00187 -0.00327 0.00160
Hg3 -0.00078 -0.00092 0.00121
Hg4 -0.00182 -0.00089 -0.00139
Tl1 0.00146 0.00003 -0.00211
Tl2 0.00112 -0.00029 0.00067

O2 moved by -0.00003 0.01500 0.00000
O1 0.00032 0.00675 -0.00082
O2 -0.00753 -0.13368 0.00239
O3 -0.01061 0.00837 -0.01015
O4 0.01085 0.01044 0.01186
O5 -0.01163 0.00756 0.01000
O6 0.00762 0.01046 -0.01050
O7 0.00005 0.00033 0.00066
O8 0.00090 0.00148 0.00146
O9 -0.00100 0.00451 0.00163
O10 0.00173 0.00609 0.00076
O11 -0.00063 0.00456 -0.00078
O12 0.00203 0.00391 0.00022
O13 -0.00008 0.00056 0.00083
O14 0.00028 0.00193 -0.00107
O15 0.00114 0.00067 0.00142
O16 0.00116 0.00150 0.00019
O17 -0.00021 -0.00047 -0.00087
O18 -0.00032 0.00110 0.00291
O19 -0.00119 -0.00105 0.00044
O20 -0.00057 -0.00156 -0.00482
O21 -0.00493 -0.00075 0.01272
O22 0.00020 0.00062 0.00240
O23 0.00125 -0.00201 0.00301
O24 0.00784 -0.00282 0.01207
O25 -0.00024 -0.00012 -0.00175
O26 0.00020 0.00295 0.00099
O27 -0.00021 0.00013 0.00082
O28 -0.00061 0.00100 -0.00321
O29 0.00000 0.00059 -0.00167
O30 0.00122 0.00143 -0.00087
O31 -0.00029 -0.00118 -0.00176
O32 0.00001 -0.00061 0.00433
O33 0.00024 -0.00172 -0.00292
O34 0.00508 -0.00135 -0.01046
O35 -0.00524 -0.00092 -0.01322
O36 -0.00036 -0.00026 -0.00203
K1 -0.00082 0.00048 -0.00059
K2 0.00068 0.00012 0.00052
K3 -0.00063 -0.00057 0.00022
K4 -0.00045 -0.00070 -0.00065
Ag1 -0.00057 0.00446 0.00029
Ag2 0.00404 0.00047 -0.00161
Sb1 0.00272 0.05540 0.04464
Sb2 0.00167 0.05923 -0.04728
Sb3 -0.00374 -0.01712 -0.00045
Sb4 0.00263 -0.01519 0.00003
Sb5 -0.00214 -0.00308 -0.00117
Sb6 -0.00037 0.00071 0.00060
Sb7 0.00097 -0.00416 -0.00450
Sb8 -0.00021 -0.00382 -0.00161
Sb9 -0.00055 0.00051 0.00045
Sb10 -0.00164 -0.00521 -0.00159
Sb11 -0.00061 -0.00139 0.00574
Sb12 0.00154 -0.00145 0.00275
Hg1 0.00021 0.00672 0.00085
Hg2 0.00288 0.00028 0.00079
Hg3 -0.00012 -0.00038 -0.00004
Hg4 -0.00103 0.00018 0.00003
Tl1 -0.00017 -0.00182 0.00322
Tl2 -0.00075 -0.00212 -0.00482

O2 moved by 0.00003 -0.01500 0.00000
O1 0.00042 -0.00395 -0.00104
O2 0.00829 0.13260 -0.00055
O3 0.00908 -0.00924 0.01004
O4 -0.01083 -0.01168 -0.01272
O5 0.01257 -0.00720 -0.01099
O6 -0.01380 -0.01216 0.01359
O7 -0.00016 0.00007 -0.00012
O8 0.00048 -0.00165 0.00169
O9 0.00069 -0.00331 -0.00048
O10 -0.00014 -0.00293 0.00274
O11 0.00119 -0.00384 0.00127
O12 -0.00011 -0.00492 -0.00174
O13 -0.00018 0.00026 -0.00125
O14 0.00019 -0.00045 0.00008
O15 0.00192 -0.00049 -0.00069
O16 -0.00050 -0.00171 -0.00087
O17 0.00131 -0.00210 -0.00109
O18 -0.00038 0.00015 -0.00001
O19 -0.00105 -0.00114 -0.00155
O20 -0.00044 0.00063 0.00469
O21 0.00842 0.00173 -0.00882
O22 0.00154 0.00192 -0.00133
O23 0.00004 -0.00025 -0.00029
O24 -0.00398 0.00241 -0.01491
O25 -0.00036 -0.00094 0.00081
O26 0.00008 0.00069 -0.00013
O27 0.00123 -0.00140 0.00065
O28 -0.00060 0.00000 -0.00005
O29 0.00078 -0.00065 0.00056
O30 -0.00046 -0.00184 0.00048
O31 -0.00011 -0.00146 0.00012
O32 0.00040 0.00145 -0.00413
O33 -0.00092 -0.00008 0.00050
O34 -0.00577 0.00304 0.01487
O35 0.00687 0.00099 0.00779
O36 0.00093 0.00078 0.00182
K1 -0.00068 0.00040 -0.00038
K2 0.00049 0.00183 -0.00233
K3 -0.00050 -0.00063 -0.00006
K4 -0.00053 0.00087 0.00190
Ag1 -0.00146 -0.00302 -0.00186
Ag2 -0.00483 -0.00197 -0.00111
Sb1 -0.00063 -0.05504 -0.04591
Sb2 0.00131 -0.05598 0.04593
Sb3 0.00508 0.01378 0.00005
Sb4 -0.00517 0.01359 0.00242
Sb5 -0.00166 0.00797 -0.00266
Sb6 -0.00059 -0.00124 0.00201
Sb7 0.00217 0.00078 0.00383
Sb8 -0.00120 0.00023 0.00487
Sb9 -0.00083 -0.00176 -0.00140
Sb10 -0.00076 0.00562 -0.00002
Sb11 0.00026 0.00389 -0.00287
Sb12 0.00081 0.00314 -0.00379
Hg1 -0.00225 -0.00770 0.00187
Hg2 -0.00673 0.00371 0.00200
Hg3 -0.00019 -0.00088 0.00211
Hg4 -0.00148 -0.00102 -0.00212
Tl1 0.00161 0.00030 -0.00397
Tl2 0.00114 -0.00019 0.00251

O2 moved by -0.00431 -0.00611 0.01300
O1 0.00108 -0.00107 -0.00466
O2 0.02100 0.06246 -0.37490
O3 0.01263 -0.01672 -0.00224
O4 0.00603 0.00912 -0.01085
O5 -0.00856 0.01565 -0.00656
O6 -0.01999 -0.02615 0.00522
O7 -0.00136 0.00004 -0.00480
O8 0.00068 -0.00113 -0.00235
O9 -0.00080 0.00081 -0.00099
O10 -0.00104 -0.00304 0.00096
O11 0.00142 -0.00295 -0.00053
O12 0.00149 -0.00076 -0.00238
O13 -0.00085 0.00366 0.00255
O14 0.00002 -0.00005 0.00284
O15 0.00076 0.00279 0.00315
O16 0.00083 0.00268 -0.00221
O17 -0.00020 0.00212 -0.00352
O18 0.00017 0.00315 0.00446
O19 -0.00067 0.00265 -0.00017
O20 -0.00067 -0.00314 0.01025
O21 -0.01681 0.01753 0.02826
O22 0.00034 0.00091 0.00474
O23 0.00132 -0.00176 0.00617
O24 0.01609 0.01402 0.01540
O25 -0.00107 -0.00355 0.00282
O26 0.00022 0.00138 0.00353
O27 0.00154 -0.00434 -0.00091
O28 -0.00105 -0.00243 0.00296
O29 0.00154 -0.00320 0.00320
O30 -0.00096 -0.00448 -0.00115
O31 0.00002 -0.00488 0.00064
O32 0.00086 0.00446 0.00673
O33 -0.00136 0.00036 0.00446
O34 -0.02235 -0.01265 0.03799
O35 0.01930 -0.01190 0.02401
O36 0.00150 0.00101 0.00659
K1 -0.00071 -0.00026 -0.00210
K2 0.00027 0.00257 -0.00318
K3 -0.00048 0.00005 -0.00171
K4 -0.00026 -0.00092 -0.00081
Ag1 -0.00136 -0.00003 0.00090
Ag2 -0.00346 -0.00275 0.00500
Sb1 -0.00471 0.01452 0.10000
Sb2 -0.00320 -0.06792 0.14752
Sb3 0.00313 0.00723 0.02166
Sb4 -0.00269 0.00324 0.02265
Sb5 -0.00127 0.00418 -0.00033
Sb6 -0.00023 -0.00441 -0.00754
Sb7 0.00138 -0.01349 -0.00930
Sb8 0.00014 -0.01577 -0.00931
Sb9 -0.00152 0.00271 -0.00999
Sb10 -0.00058 0.00355 0.00058
Sb11 0.00132 0.01701 -0.01328
Sb12 0.00002 0.01428 -0.01295
Hg1 0.00379 -0.00326 0.00673
Hg2 -0.00099 0.00077 0.01017
Hg3 -0.00041 -0.00253 0.00427
Hg4 -0.00123 0.00119 0.00121
Tl1 0.00275 0.00227 -0.00608
Tl2 -0.00077 -0.00286 -0.00282

O2 moved by 0.00431 0.00611 -0.01300
O1 -0.00034 0.00385 0.00276
O2 -0.02012 -0.05340 0.36760
O3 -0.01404 0.01565 0.00177
O4 -0.00561 -0.00995 0.01039
O5 0.00919 -0.01513 0.00592
O6 0.01352 0.02386 -0.00232
O7 0.00124 0.00040 0.00526
O8 0.00070 0.00097 0.00547
O9 0.00049 0.00041 0.00213
O10 0.00262 0.00615 0.00252
O11 -0.00086 0.00365 0.00100
O12 0.00047 -0.00021 0.00087
O13 0.00056 -0.00281 -0.00293
O14 0.00045 0.00153 -0.00383
O15 0.00230 -0.00260 -0.00239
O16 -0.00016 -0.00286 0.00147
O17 0.00126 -0.00460 0.00151
O18 -0.00088 -0.00189 -0.00153
O19 -0.00154 -0.00479 -0.00093
O20 -0.00033 0.00221 -0.01039
O21 0.01967 -0.01595 -0.02364
O22 0.00140 0.00163 -0.00363
O23 -0.00002 -0.00052 -0.00337
O24 -0.01184 -0.01401 -0.01804
O25 0.00053 0.00251 -0.00378
O26 0.00006 0.00228 -0.00263
O27 -0.00053 0.00312 0.00241
O28 -0.00017 0.00343 -0.00620
O29 -0.00076 0.00314 -0.00430
O30 0.00172 0.00411 0.00082
O31 -0.00044 0.00227 -0.00226
O32 -0.00046 -0.00362 -0.00645
O33 0.00069 -0.00218 -0.00689
O34 0.02241 0.01470 -0.03458
O35 -0.01808 0.01209 -0.02973
O36 -0.00095 -0.00051 -0.00686
K1 -0.00079 0.00115 0.00113
K2 0.00089 -0.00060 0.00137
K3 -0.00065 -0.00125 0.00186
K4 -0.00072 0.00107 0.00203
Ag1 -0.00064 0.00149 -0.00244
Ag2 0.00242 0.00117 -0.00764
Sb1 0.00634 -0.01836 -0.10617
Sb2 0.00686 0.06428 -0.13501
Sb3 -0.00184 -0.01060 -0.02172
Sb4 0.00020 -0.00492 -0.02002
Sb5 -0.00250 0.00071 -0.00346
Sb6 -0.00071 0.00392 0.01012
Sb7 0.00176 0.01000 0.00854
Sb8 -0.00155 0.01202 0.01243
Sb9 0.00012 -0.00395 0.00895
Sb10 -0.00184 -0.00319 -0.00220
Sb11 -0.00166 -0.01464 0.01620
Sb12 0.00231 -0.01261 0.01190
Hg1 -0.00583 0.00232 -0.00406
Hg2 -0.00298 0.00326 -0.00726
Hg3 0.00010 0.00119 -0.00217
Hg4 -0.00129 -0.00212 -0.00334
Tl1 -0.00128 -0.00377 0.00531
Tl2 0.00114 0.00053 0.00042

O3 moved by 0.01500 0.00000 0.00000
O1 -0.00074 0.01220 0.00739
O2 0.00464 -0.01002 0.01297
O3 -0.18627 0.11006 0.04937
O4 0.00402 0.00160 0.00104
O5 -0.00756 0.00413 -0.00351
O6 0.02948 0.00468 0.00523
O7 0.03676 -0.01113 -0.01692
O8 0.00135 -0.00063 0.00054
O9 -0.00128 -0.00060 -0.00131
O10 0.00434 0.00295 0.00232
O11 0.00536 -0.01804 0.00260
O12 0.00302 -0.00270 -0.00250
O13 0.00033 0.00074 0.00026
O14 0.00052 0.00059 0.00117
O15 0.00201 -0.00054 0.00031
O16 -0.00111 -0.00377 0.00131
O17 0.00139 -0.00192 -0.00033
O18 -0.00061 0.00017 0.00136
O19 -0.00150 -0.00179 -0.00039
O20 0.00408 -0.00620 -0.01777
O21 0.00672 -0.00534 0.00074
O22 -0.00017 -0.00019 -0.00005
O23 0.00195 -0.00303 0.00058
O24 -0.00789 -0.00133 -0.00344
O25 -0.00014 -0.00022 -0.00089
O26 0.00013 0.00156 -0.00092
O27 0.00095 -0.00119 -0.00042
O28 0.00116 0.00226 -0.00316
O29 -0.00052 0.00107 -0.00230
O30 -0.00001 -0.00078 -0.00091
O31 -0.00020 -0.00128 -0.00117
O32 -0.00004 0.00080 -0.00065
O33 -0.00073 -0.00023 -0.00095
O34 -0.00148 0.00094 0.00359
O35 0.00274 -0.00074 -0.00128
O36 0.00051 0.00059 0.00075
K1 -0.00078 0.00040 -0.00046
K2 0.00285 -0.00079 -0.00192
K3 -0.00055 -0.00056 0.00002
K4 -0.00042 0.00031 0.00107
Ag1 0.00425 0.00243 -0.00083
Ag2 0.00087 0.00065 -0.00130
Sb1 0.00336 -0.00611 -0.01031
Sb2 0.09546 -0.05364 -0.01457
Sb3 -0.02198 -0.00798 -0.01358
Sb4 0.03279 -0.01509 -0.00841
Sb5 -0.00864 0.00732 -0.00458
Sb6 -0.00034 -0.00026 0.00065
Sb7 0.00316 0.00137 0.00001
Sb8 -0.00264 0.00107 0.00173
Sb9 0.00038 0.00266 0.00935
Sb10 -0.00106 0.00184 0.00193
Sb11 0.00009 0.00068 0.00203
Sb12 0.00089 0.00062 0.00035
Hg1 -0.00032 -0.00445 0.00363
Hg2 -0.00502 0.00270 0.00096
Hg3 0.00057 -0.00030 0.00126
Hg4 -0.00135 -0.00052 -0.00127
Tl1 -0.00273 -0.00381 0.00195
Tl2 -0.00007 -0.00125 -0.00038

O3 moved by -0.01500 0.00000 0.00000
O1 0.00180 -0.00946 -0.00924
O2 -0.00346 0.00966 -0.01123
O3 0.19015 -0.11820 -0.05202
O4 -0.00370 -0.00270 -0.00166
O5 0.00831 -0.00377 0.00306
O6 -0.03647 -0.00640 -0.00249
O7 -0.03629 0.01124 0.01689
O8 0.00003 0.00052 0.00262
O9 0.00094 0.00185 0.00251
O10 -0.00275 0.00015 0.00118
O11 -0.00503 0.01878 -0.00214
O12 -0.00104 0.00166 0.00097
O13 -0.00057 0.00010 -0.00067
O14 -0.00007 0.00089 -0.00219
O15 0.00105 0.00073 0.00043
O16 0.00177 0.00360 -0.00202
O17 -0.00031 -0.00062 -0.00164
O18 -0.00009 0.00109 0.00155
O19 -0.00074 -0.00039 -0.00072
O20 -0.00519 0.00531 0.01815
O21 -0.00323 0.00641 0.00314
O22 0.00193 0.00275 0.00113
O23 -0.00069 0.00079 0.00215
O24 0.01183 0.00108 0.00060
O25 -0.00046 -0.00084 -0.00005
O26 0.00015 0.00209 0.00181
O27 0.00006 -0.00006 0.00190
O28 -0.00238 -0.00128 -0.00004
O29 0.00131 -0.00115 0.00120
O30 0.00076 0.00037 0.00055
O31 -0.00019 -0.00134 -0.00046
O32 0.00046 0.00001 0.00084
O33 0.00004 -0.00158 -0.00150
O34 0.00079 0.00081 0.00082
O35 -0.00108 0.00090 -0.00418
O36 0.00005 -0.00009 -0.00095
K1 -0.00073 0.00049 -0.00050
K2 -0.00169 0.00284 0.00004
K3 -0.00058 -0.00064 0.00013
K4 -0.00057 -0.00016 0.00015
Ag1 -0.00554 -0.00045 -0.00059
Ag2 -0.00209 -0.00242 -0.00143
Sb1 -0.00141 0.00613 0.01090
Sb2 -0.09849 0.06325 0.01353
Sb3 0.02309 0.00491 0.01335
Sb4 -0.03531 0.01345 0.01083
Sb5 0.00495 -0.00250 0.00077
Sb6 -0.00061 -0.00025 0.00196
Sb7 -0.00002 -0.00483 -0.00070
Sb8 0.00124 -0.00473 0.00150
Sb9 -0.00178 -0.00395 -0.01040
Sb10 -0.00132 -0.00147 -0.00355
Sb11 -0.00044 0.00181 0.00083
Sb12 0.00147 0.00104 -0.00135
Hg1 -0.00165 0.00348 -0.00091
Hg2 0.00114 0.00125 0.00185
Hg3 -0.00088 -0.00104 0.00081
Hg4 -0.00116 -0.00039 -0.00084
Tl1 0.00422 0.00231 -0.00275
Tl2 0.00046 -0.00107 -0.00195

O3 moved by -0.00003 0.01500 0.00000
O1 0.02011 0.01096 0.01062
O2 -0.01043 0.00861 -0.01733
O3 0.11543 -0.24744 -0.10811
O4 -0.00185 -0.00668 0.00177
O5 0.00382 -0.01074 0.00330
O6 -0.00585 -0.01393 -0.00460
O7 -0.01903 -0.00205 0.00548
O8 -0.00098 0.00482 0.00358
O9 -0.00211 0.00509 0.00660
O10 -0.00014 0.00198 -0.00056
O11 -0.01932 0.03441 -0.00308
O12 0.00360 0.00231 0.00283
O13 0.00280 0.00308 0.00149
O14 -0.00127 0.00175 -0.00509
O15 0.00079 0.00203 0.00128
O16 0.00422 0.01084 -0.00458
O17 -0.00033 0.00165 -0.00257
O18 0.00007 0.00252 0.00242
O19 -0.00397 0.00302 -0.00007
O20 -0.00661 -0.00181 0.01406
O21 -0.00371 0.00373 0.00242
O22 0.00053 0.00108 0.00457
O23 0.00017 -0.00027 0.00304
O24 0.00189 0.04178 0.01975
O25 -0.00034 -0.00023 -0.00095
O26 0.00006 0.00233 0.00426
O27 -0.00007 0.00113 0.00201
O28 -0.00181 -0.00091 0.00076
O29 0.00140 -0.00195 0.00058
O30 0.00091 0.00139 0.00104
O31 -0.00024 -0.00107 -0.00015
O32 0.00045 -0.00047 0.00163
O33 -0.00039 -0.00115 -0.00353
O34 0.00060 0.00029 0.00072
O35 -0.00005 0.00099 -0.00620
O36 -0.00047 -0.00071 -0.00081
K1 -0.00118 -0.00016 -0.00012
K2 0.00061 0.00988 -0.00450
K3 -0.00074 -0.00029 -0.00085
K4 -0.00041 -0.00009 -0.00105
Ag1 0.00158 0.00755 0.00231
Ag2 -0.00267 -0.00456 0.00131
Sb1 -0.00210 0.01278 0.01179
Sb2 -0.06123 0.08564 0.01944
Sb3 -0.00649 0.00797 0.00320
Sb4 -0.01183 0.07319 0.04952
Sb5 0.00953 -0.01339 0.00445
Sb6 0.00024 -0.00212 0.00260
Sb7 -0.00281 -0.01676 -0.01235
Sb8 -0.00031 -0.00670 0.00078
Sb9 -0.00103 -0.00144 -0.01055
Sb10 -0.00091 -0.00546 -0.00556
Sb11 0.00023 0.00122 0.00056
Sb12 0.00091 0.00012 0.00046
Hg1 -0.00061 0.00363 0.00093
Hg2 0.00015 -0.00168 0.00215
Hg3 -0.00081 -0.00504 0.00314
Hg4 -0.00118 -0.00256 -0.00205
Tl1 0.00305 0.00268 0.00094
Tl2 0.00013 -0.00082 -0.00312

O3 moved by 0.00003 -0.01500 0.00000
O1 -0.01978 -0.00836 -0.01272
O2 0.01135 -0.00899 0.01901
O3 -0.11353 0.24704 0.11134
O4 0.00211 0.00558 -0.00233
O5 -0.00308 0.01126 -0.00386
O6 0.00010 0.01236 0.00743
O7 0.01907 0.00265 -0.00495
O8 0.00241 -0.00501 -0.00050
O9 0.00178 -0.00383 -0.00542
O10 0.00177 0.00123 0.00407
O11 0.02034 -0.03475 0.00370
O12 -0.00169 -0.00331 -0.00436
O13 -0.00299 -0.00228 -0.00189
O14 0.00177 -0.00025 0.00418
O15 0.00227 -0.00185 -0.00053
O16 -0.00355 -0.01105 0.00390
O17 0.00142 -0.00421 0.00060
O18 -0.00076 -0.00127 0.00050
O19 0.00164 -0.00517 -0.00101
O20 0.00558 0.00070 -0.01417
O21 0.00725 -0.00274 0.00144
O22 0.00119 0.00141 -0.00345
O23 0.00113 -0.00202 -0.00032
O24 0.00201 -0.04081 -0.02200
O25 -0.00026 -0.00083 0.00000
O26 0.00021 0.00130 -0.00340
O27 0.00108 -0.00239 -0.00055
O28 0.00060 0.00191 -0.00404
O29 -0.00062 0.00189 -0.00170
O30 -0.00016 -0.00181 -0.00143
O31 -0.00014 -0.00156 -0.00150
O32 -0.00003 0.00129 -0.00144
O33 -0.00029 -0.00065 0.00111
O34 -0.00129 0.00147 0.00369
O35 0.00169 -0.00083 0.00074
O36 0.00104 0.00125 0.00059
K1 -0.00032 0.00103 -0.00085
K2 0.00058 -0.00813 0.00302
K3 -0.00040 -0.00090 0.00101
K4 -0.00058 0.00024 0.00229
Ag1 -0.00322 -0.00588 -0.00377
Ag2 0.00144 0.00280 -0.00400
Sb1 0.00413 -0.01277 -0.01124
Sb2 0.05829 -0.07894 -0.02101
Sb3 0.00785 -0.01151 -0.00370
Sb4 0.01104 -0.07935 -0.05310
Sb5 -0.01348 0.01832 -0.00832
Sb6 -0.00121 0.00158 -0.00003
Sb7 0.00589 0.01329 0.01149
Sb8 -0.00108 0.00313 0.00245
Sb9 -0.00032 0.00025 0.00965
Sb10 -0.00150 0.00585 0.00400
Sb11 -0.00058 0.00124 0.00237
Sb12 0.00145 0.00154 -0.00145
Hg1 -0.00139 -0.00457 0.00176
Hg2 -0.00404 0.00567 0.00065
Hg3 0.00054 0.00373 -0.00106
Hg4 -0.00133 0.00168 -0.00003
Tl1 -0.00164 -0.00424 -0.00166
Tl2 0.00026 -0.00150 0.00078

O3 moved by -0.00431 -0.00611 0.01300
O1 0.00355 0.00192 -0.00643
O2 0.00959 -0.00970 0.00077
O3 0.05012 -0.02601 -0.13255
O4 0.00109 -0.00005 -0.00051
O5 0.00190 -0.00113 0.02406
O6 -0.01498 -0.00221 -0.00703
O7 -0.01910 0.00844 0.00451
O8 0.00117 -0.00139 -0.00012
O9 -0.00082 0.00361 0.00240
O10 0.00092 0.00191 -0.00082
O11 0.00461 -0.00582 -0.00460
O12 0.00089 0.00152 0.00048
O13 0.00020 0.00091 -0.00047
O14 0.00132 -0.00074 -0.00060
O15 0.00113 0.00047 0.00124
O16 0.00046 0.00010 -0.00116
O17 0.00061 -0.00139 -0.00205
O18 -0.00018 0.00076 0.00270
O19 -0.00143 -0.00071 -0.00112
O20 -0.01221 0.01007 0.02243
O21 0.00037 0.00240 -0.00042
O22 0.00213 0.00379 0.00126
O23 -0.00126 0.00208 0.00221
O24 0.00601 0.00418 -0.00506
O25 -0.00066 -0.00158 0.00131
O26 0.00010 0.00284 0.00303
O27 0.00032 -0.00062 0.00205
O28 -0.00231 -0.00142 0.00257
O29 0.00140 -0.00079 0.00346
O30 0.00043 -0.00024 0.00107
O31 0.00002 -0.00191 0.00071
O32 0.00144 -0.00066 0.00481
O33 0.00103 -0.00246 0.00220
O34 -0.00109 -0.00262 0.00448
O35 0.00151 -0.00141 0.00007
O36 0.00012 -0.00045 0.00141
K1 -0.00016 0.00155 -0.00144
K2 -0.00290 -0.00735 0.01132
K3 -0.00077 -0.00112 -0.00070
K4 -0.00027 -0.00108 -0.00117
Ag1 -0.00595 -0.00144 -0.00004
Ag2 0.00007 0.00006 -0.00037
Sb1 -0.00852 0.00682 -0.00694
Sb2 -0.00807 -0.00450 0.02662
Sb3 0.00727 -0.00122 0.00926
Sb4 -0.01567 0.02352 0.06242
Sb5 -0.00394 0.00452 0.00053
Sb6 -0.00124 0.00246 -0.00292
Sb7 0.00105 -0.00404 -0.00048
Sb8 0.00000 -0.00392 0.00329
Sb9 -0.00157 -0.00695 -0.01383
Sb10 -0.00117 -0.00189 -0.00266
Sb11 0.00052 0.00461 -0.00412
Sb12 0.00073 0.00331 -0.00667
Hg1 0.00275 0.00390 0.00069
Hg2 -0.00176 0.00356 0.00325
Hg3 0.00014 -0.00047 0.00222
Hg4 -0.00131 -0.00063 -0.00138
Tl1 0.00236 0.00025 -0.00008
Tl2 0.00000 -0.00169 -0.00309

O3 moved by 0.00431 0.00611 -0.01300
O1 -0.00278 0.00094 0.00467
O2 -0.00856 0.00928 0.00131
O3 -0.05293 0.02819 0.13223
O4 -0.00084 -0.00106 -0.00003
O5 -0.00123 0.00159 -0.02557
O6 0.00907 0.00068 0.00977
O7 0.01939 -0.00814 -0.00406
O8 0.00022 0.00126 0.00328
O9 0.00049 -0.00237 -0.00120
O10 0.00069 0.00126 0.00431
O11 -0.00406 0.00653 0.00512
O12 0.00107 -0.00255 -0.00199
O13 -0.00047 -0.00011 0.00004
O14 -0.00084 0.00220 -0.00041
O15 0.00194 -0.00030 -0.00052
O16 0.00019 -0.00032 0.00047
O17 0.00048 -0.00117 0.00008
O18 -0.00052 0.00048 0.00019
O19 -0.00080 -0.00149 0.00000
O20 0.01092 -0.01086 -0.02206
O21 0.00320 -0.00137 0.00430
O22 -0.00037 -0.00122 -0.00021
O23 0.00252 -0.00431 0.00050
O24 -0.00213 -0.00461 0.00210
O25 0.00006 0.00053 -0.00225
O26 0.00018 0.00080 -0.00216
O27 0.00069 -0.00062 -0.00056
O28 0.00108 0.00241 -0.00581
O29 -0.00062 0.00074 -0.00456
O30 0.00033 -0.00016 -0.00143
O31 -0.00041 -0.00071 -0.00234
O32 -0.00105 0.00148 -0.00467
O33 -0.00169 0.00065 -0.00459
O34 0.00039 0.00443 -0.00006
O35 0.00016 0.00156 -0.00549
O36 0.00045 0.00098 -0.00163
K1 -0.00134 -0.00065 0.00047
K2 0.00404 0.00848 -0.01201
K3 -0.00036 -0.00008 0.00086
K4 -0.00072 0.00125 0.00242
Ag1 0.00402 0.00293 -0.00142
Ag2 -0.00128 -0.00181 -0.00238
Sb1 0.01073 -0.00703 0.00742
Sb2 0.01167 0.00703 -0.03009
Sb3 -0.00611 -0.00214 -0.00974
Sb4 0.01348 -0.02703 -0.06066
Sb5 0.00017 0.00036 -0.00434
Sb6 0.00026 -0.00296 0.00556
Sb7 0.00209 0.00067 -0.00014
Sb8 -0.00140 0.00031 -0.00003
Sb9 0.00018 0.00567 0.01285
Sb10 -0.00124 0.00228 0.00105
Sb11 -0.00087 -0.00216 0.00702
Sb12 0.00163 -0.00167 0.00563
Hg1 -0.00482 -0.00491 0.00199
Hg2 -0.00216 0.00040 -0.00045
Hg3 -0.00044 -0.00085 -0.00016
Hg4 -0.00120 -0.00028 -0.00073
Tl1 -0.00092 -0.00179 -0.00063
Tl2 0.00039 -0.00062 0.00075

O4 moved by 0.01500 0.00000 0.00000
O1 -0.00058 -0.01143 0.00856
O2 0.00497 0.01066 0.01440
O3 0.00296 -0.00236 0.00131
O4 -0.19255 -0.15378 0.05461
O5 0.03284 -0.00027 0.00450
O6 -0.01051 -0.00501 -0.00048
O7 0.03663 0.00727 -0.01224
O8 0.00168 0.00033 0.00039
O9 0.00353 -0.00110 0.00085
O10 -0.00014 0.00214 0.00025
O11 0.00224 0.00211 -0.00096
O12 0.00731 0.01847 0.00152
O13 -0.00049 0.00047 0.00006
O14 0.00007 0.00054 -0.00128
O15 0.00337 -0.00167 -0.00193
O16 0.00067 0.00044 -0.00051
O17 0.00017 -0.00109 -0.00171
O18 -0.00443 -0.00195 0.00169
O19 -0.00082 -0.00119 0.00012
O20 -0.00067 -0.00059 -0.00027
O21 0.00021 0.00111 0.00367
O22 0.00007 0.00263 0.00324
O23 0.00172 -0.00141 0.00219
O24 0.00357 0.00086 0.00131
O25 -0.00032 0.00008 -0.00102
O26 0.00154 0.00469 0.00114
O27 -0.00130 0.00365 0.00236
O28 0.00008 0.00179 -0.00191
O29 -0.00022 0.00131 -0.00085
O30 0.00149 0.00120 0.00009
O31 -0.00055 -0.00013 -0.00096
O32 0.00403 0.00803 -0.02353
O33 -0.00182 0.00029 -0.00247
O34 0.00440 0.00628 0.00080
O35 -0.00511 0.00371 -0.00556
O36 0.00173 0.00207 -0.00139
K1 -0.00123 0.00154 -0.00072
K2 0.00054 0.00097 -0.00085
K3 -0.00023 -0.00076 0.00018
K4 -0.00337 0.00221 0.00314
Ag1 -0.00147 0.00170 0.00014
Ag2 -0.00295 -0.00224 -0.00156
Sb1 0.10455 0.08214 -0.02394
Sb2 0.00354 0.00695 -0.01398
Sb3 0.03159 0.02164 -0.01659
Sb4 -0.02198 0.00617 -0.01094
Sb5 -0.00172 0.00158 0.00000
Sb6 0.00096 -0.00217 0.01322
Sb7 0.00196 -0.00184 -0.00312
Sb8 -0.00113 -0.00144 0.00111
Sb9 -0.00175 -0.00327 -0.00207
Sb10 -0.00829 -0.00514 -0.00133
Sb11 -0.00186 -0.00284 0.00277
Sb12 0.00284 -0.00427 0.00156
Hg1 -0.01052 0.00070 -0.00174
Hg2 0.00059 0.00035 0.00065
Hg3 -0.00010 -0.00013 0.00026
Hg4 -0.00039 -0.00108 -0.00084
Tl1 0.00066 -0.00091 0.00040
Tl2 0.01399 0.00197 0.00824

O4 moved by -0.01500 0.00000 0.00000
O1 0.00103 0.01416 -0.01042
O2 -0.00386 -0.01103 -0.01215
O3 -0.00476 0.00158 -0.00162
O4 0.18735 0.14553 -0.05205
O5 -0.03113 0.00071 -0.00519
O6 0.00452 0.00338 0.00294
O7 -0.03738 -0.00716 0.01335
O8 -0.00028 -0.00042 0.00275
O9 -0.00383 0.00225 0.00029
O10 0.00178 0.00108 0.00319
O11 -0.00173 -0.00142 0.00146
O12 -0.00516 -0.01952 -0.00305
O13 0.00023 0.00034 -0.00047
O14 0.00041 0.00096 0.00027
O15 -0.00028 0.00183 0.00264
O16 -0.00001 -0.00064 -0.00018
O17 0.00092 -0.00144 -0.00026
O18 0.00372 0.00320 0.00117
O19 -0.00142 -0.00099 -0.00123
O20 -0.00036 -0.00037 0.00014
O21 0.00332 -0.00007 0.00025
O22 0.00167 -0.00011 -0.00218
O23 -0.00043 -0.00087 0.00054
O24 0.00026 -0.00118 -0.00414
O25 -0.00028 -0.00113 0.00007
O26 -0.00125 -0.00101 -0.00024
O27 0.00231 -0.00486 -0.00089
O28 -0.00129 -0.00078 -0.00136
O29 0.00099 -0.00136 -0.00028
O30 -0.00073 -0.00160 -0.00046
O31 0.00015 -0.00249 -0.00068
O32 -0.00361 -0.00718 0.02324
O33 0.00112 -0.00207 0.00004
O34 -0.00514 -0.00453 0.00362
O35 0.00665 -0.00351 0.00011
O36 -0.00115 -0.00152 0.00116
K1 -0.00027 -0.00066 -0.00025
K2 0.00063 0.00098 -0.00096
K3 -0.00091 -0.00043 -0.00002
K4 0.00236 -0.00202 -0.00188
Ag1 -0.00058 -0.00024 -0.00171
Ag2 0.00174 0.00046 -0.00118
Sb1 -0.09701 -0.07475 0.02187
Sb2 -0.00040 -0.00397 0.01063
Sb3 -0.03017 -0.02512 0.01628
Sb4 0.01968 -0.00754 0.01328
Sb5 -0.00209 0.00327 -0.00384
Sb6 -0.00193 0.00160 -0.01055
Sb7 0.00117 -0.00157 0.00242
Sb8 -0.00029 -0.00216 0.00212
Sb9 0.00037 0.00204 0.00110
Sb10 0.00580 0.00545 -0.00026
Sb11 0.00150 0.00526 0.00016
Sb12 -0.00049 0.00590 -0.00257
Hg1 0.00839 -0.00172 0.00444
Hg2 -0.00452 0.00361 0.00217
Hg3 -0.00020 -0.00121 0.00181
Hg4 -0.00211 0.00017 -0.00126
Tl1 0.00076 -0.00064 -0.00110
Tl2 -0.01376 -0.00447 -0.01113

O4 moved by -0.00003 0.01500 0.00000
O1 -0.02044 0.01227 -0.01429
O2 0.01206 0.01092 0.02117
O3 0.00127 -0.00651 -0.00176
O4 -0.15173 -0.27541 0.13732
O5 0.00686 -0.01218 0.00533
O6 -0.00722 -0.01295 -0.00280
O7 0.01930 -0.00183 -0.00448
O8 0.00177 0.00591 -0.00117
O9 0.00079 0.00136 0.00230
O10 0.00268 0.00560 -0.00443
O11 -0.00268 0.00359 -0.00313
O12 0.02425 0.03735 0.00313
O13 -0.00008 0.00061 0.00018
O14 0.00038 0.00139 -0.00392
O15 0.00324 -0.00163 -0.00202
O16 0.00096 0.00178 -0.00127
O17 0.00015 0.00061 -0.00177
O18 -0.00290 -0.00101 0.00043
O19 -0.00100 -0.00071 -0.00082
O20 -0.00092 -0.00154 -0.00167
O21 0.00083 0.00025 0.00438
O22 0.00005 0.00084 0.00198
O23 0.00146 -0.00182 0.00266
O24 0.00339 0.00054 0.00235
O25 -0.00261 0.00065 -0.00150
O26 0.00085 0.00263 0.00518
O27 -0.00325 0.01023 0.00473
O28 0.00002 0.00214 -0.00262
O29 -0.00030 0.00158 -0.00121
O30 0.00142 0.00262 0.00093
O31 0.00249 0.00257 -0.00130
O32 0.00569 -0.00041 -0.01915
O33 -0.00058 -0.00109 -0.00490
O34 0.00487 0.00434 0.00048
O35 -0.00423 0.03642 -0.02267
O36 0.00105 0.00141 -0.00197
K1 -0.00091 0.00116 -0.00027
K2 0.00074 0.00102 0.00042
K3 -0.00046 -0.00089 -0.00020
K4 -0.00027 0.00119 -0.00099
Ag1 -0.00120 0.00261 -0.00063
Ag2 -0.00178 -0.00440 -0.00186
Sb1 0.08382 0.10462 -0.02913
Sb2 0.00435 0.01539 -0.01454
Sb3 0.01614 0.08552 -0.06133
Sb4 0.00576 0.01040 -0.00211
Sb5 -0.00192 -0.00346 0.00217
Sb6 -0.00053 -0.00218 0.01227
Sb7 0.00183 -0.00289 -0.00149
Sb8 -0.00119 -0.00200 0.00127
Sb9 -0.00067 -0.00218 -0.00201
Sb10 -0.01284 -0.01595 -0.00623
Sb11 -0.00173 -0.00345 0.00289
Sb12 0.00625 -0.01252 0.01090
Hg1 0.00100 0.00373 0.00031
Hg2 0.00000 -0.00244 -0.00106
Hg3 -0.00011 -0.00315 0.00204
Hg4 -0.00048 -0.00468 -0.00285
Tl1 0.00038 -0.00062 0.00187
Tl2 0.00597 0.00461 -0.00317

O4 moved by 0.00003 -0.01500 0.00000
O1 0.02159 -0.00967 0.01272
O2 -0.01064 -0.01120 -0.01873
O3 -0.00301 0.00573 0.00141
O4 0.14693 0.27391 -0.14187
O5 -0.00628 0.01252 -0.00609
O6 0.00126 0.01144 0.00537
O7 -0.01950 0.00242 0.00501
O8 -0.00040 -0.00610 0.00440
O9 -0.00114 -0.00012 -0.00115
O10 -0.00106 -0.00237 0.00789
O11 0.00327 -0.00287 0.00363
O12 -0.02290 -0.03960 -0.00478
O13 -0.00018 0.00021 -0.00059
O14 0.00010 0.00009 0.00294
O15 -0.00017 0.00181 0.00277
O16 -0.00031 -0.00200 0.00061
O17 0.00095 -0.00316 -0.00018
O18 0.00217 0.00225 0.00249
O19 -0.00124 -0.00148 -0.00026
O20 -0.00010 0.00059 0.00155
O21 0.00267 0.00082 -0.00046
O22 0.00169 0.00173 -0.00089
O23 -0.00017 -0.00044 0.00006
O24 0.00046 -0.00085 -0.00516
O25 0.00194 -0.00172 0.00053
O26 -0.00059 0.00108 -0.00442
O27 0.00425 -0.01148 -0.00327
O28 -0.00123 -0.00113 -0.00066
O29 0.00106 -0.00162 0.00007
O30 -0.00067 -0.00303 -0.00130
O31 -0.00280 -0.00516 -0.00038
O32 -0.00528 0.00099 0.01925
O33 -0.00008 -0.00076 0.00242
O34 -0.00562 -0.00264 0.00396
O35 0.00575 -0.03511 0.01671
O36 -0.00049 -0.00091 0.00174
K1 -0.00059 -0.00026 -0.00069
K2 0.00042 0.00093 -0.00223
K3 -0.00067 -0.00032 0.00037
K4 -0.00073 -0.00105 0.00223
Ag1 -0.00084 -0.00114 -0.00093
Ag2 0.00054 0.00264 -0.00087
Sb1 -0.07436 -0.09936 0.02717
Sb2 -0.00127 -0.01240 0.01116
Sb3 -0.01690 -0.09383 0.06758
Sb4 -0.00833 -0.01217 0.00460
Sb5 -0.00188 0.00833 -0.00607
Sb6 -0.00045 0.00171 -0.00968
Sb7 0.00131 -0.00053 0.00072
Sb8 -0.00022 -0.00162 0.00192
Sb9 -0.00071 0.00090 0.00110
Sb10 0.01060 0.01639 0.00469
Sb11 0.00136 0.00593 0.00005
Sb12 -0.00385 0.01410 -0.01172
Hg1 -0.00307 -0.00460 0.00239
Hg2 -0.00387 0.00642 0.00383
Hg3 -0.00018 0.00185 0.00000
Hg4 -0.00207 0.00379 0.00074
Tl1 0.00105 -0.00093 -0.00258
Tl2 -0.00555 -0.00695 0.00087

O4 moved by -0.00431 -0.00611 0.01300
O1 0.02182 -0.00950 0.00469
O2 0.00119 0.00267 -0.01446
O3 -0.00170 0.00449 0.00104
O4 0.16043 0.27851 -0.26144
O5 -0.01545 0.00993 -0.01336
O6 0.00248 0.00914 0.03604
O7 -0.03726 -0.00517 0.00787
O8 -0.00011 -0.00351 0.00198
O9 -0.00025 -0.00105 -0.00415
O10 -0.00194 -0.00513 0.00888
O11 0.00277 -0.00478 0.00445
O12 -0.01288 -0.02464 -0.01009
O13 -0.00042 0.00167 0.00137
O14 -0.00014 -0.00160 0.00558
O15 -0.00105 0.00363 0.00722
O16 -0.00045 -0.00196 0.00210
O17 0.00106 -0.00269 0.00151
O18 0.00176 0.00320 0.00665
O19 -0.00102 -0.00070 0.00202
O20 0.00124 0.00209 0.00749
O21 0.00136 0.00416 0.00274
O22 0.00150 0.00403 0.00217
O23 -0.00007 0.00101 0.00241
O24 0.00189 0.00122 -0.00150
O25 0.00195 -0.00255 -0.00044
O26 -0.00022 0.00501 -0.00438
O27 0.00335 -0.00929 -0.00356
O28 -0.00080 -0.00104 0.00070
O29 0.00117 -0.00163 0.00104
O30 -0.00009 -0.00235 -0.00223
O31 -0.00256 -0.00493 -0.00109
O32 -0.01587 -0.01382 0.04441
O33 0.00131 -0.00396 0.00226
O34 -0.00614 -0.00298 0.00045
O35 0.00697 -0.03206 0.00971
O36 -0.00211 -0.00492 0.00247
K1 -0.00076 0.00128 -0.00202
K2 0.00030 0.00173 -0.00332
K3 -0.00051 -0.00132 -0.00041
K4 0.00063 -0.00322 0.00153
Ag1 0.00029 -0.00265 -0.00209
Ag2 -0.00011 0.00033 -0.00062
Sb1 -0.07800 -0.08714 0.05416
Sb2 -0.01060 -0.01920 -0.00069
Sb3 -0.02685 -0.10700 0.11734
Sb4 -0.00190 -0.00903 0.01268
Sb5 -0.00156 0.01006 -0.00758
Sb6 -0.00119 0.00843 -0.02172
Sb7 0.00153 -0.00409 -0.00640
Sb8 -0.00017 -0.00551 -0.00531
Sb9 -0.00127 -0.00340 -0.00455
Sb10 0.00665 0.01131 0.00708
Sb11 0.00121 0.00755 0.00224
Sb12 -0.00297 0.01439 -0.00868
Hg1 0.00155 -0.00471 0.00712
Hg2 -0.00300 0.00376 0.00414
Hg3 -0.00024 0.00197 -0.00056
Hg4 -0.00154 0.00297 0.00163
Tl1 0.00276 0.00152 -0.00735
Tl2 0.00407 -0.00851 0.01282

O4 moved by 0.00431 0.00611 -0.01300
O1 -0.02066 0.01212 -0.00656
O2 -0.00021 -0.00339 0.01629
O3 -0.00007 -0.00520 -0.00137
O4 -0.16329 -0.27399 0.25113
O5 0.01600 -0.00951 0.01262
O6 -0.00827 -0.01039 -0.03226
O7 0.03611 0.00553 -0.00708
O8 0.00151 0.00332 0.00118
O9 -0.00005 0.00222 0.00525
O10 0.00356 0.00833 -0.00543
O11 -0.00221 0.00544 -0.00392
O12 0.01472 0.02322 0.00827
O13 0.00014 -0.00085 -0.00179
O14 0.00061 0.00306 -0.00656
O15 0.00418 -0.00351 -0.00655
O16 0.00110 0.00173 -0.00278
O17 0.00003 0.00013 -0.00349
O18 -0.00256 -0.00201 -0.00373
O19 -0.00120 -0.00148 -0.00312
O20 -0.00222 -0.00300 -0.00752
O21 0.00216 -0.00304 0.00114
O22 0.00025 -0.00145 -0.00108
O23 0.00136 -0.00327 0.00031
O24 0.00193 -0.00153 -0.00139
O25 -0.00256 0.00148 -0.00050
O26 0.00049 -0.00135 0.00519
O27 -0.00234 0.00802 0.00504
O28 -0.00041 0.00205 -0.00395
O29 -0.00039 0.00158 -0.00215
O30 0.00085 0.00194 0.00186
O31 0.00219 0.00231 -0.00055
O32 0.01693 0.01489 -0.04557
O33 -0.00204 0.00218 -0.00469
O34 0.00538 0.00469 0.00403
O35 -0.00544 0.03274 -0.01514
O36 0.00273 0.00551 -0.00269
K1 -0.00076 -0.00038 0.00105
K2 0.00087 0.00023 0.00150
K3 -0.00062 0.00011 0.00057
K4 -0.00162 0.00338 -0.00030
Ag1 -0.00230 0.00407 0.00052
Ag2 -0.00110 -0.00205 -0.00211
Sb1 0.08712 0.09365 -0.05454
Sb2 0.01345 0.02178 -0.00245
Sb3 0.02491 0.09156 -0.10648
Sb4 -0.00048 0.00733 -0.01010
Sb5 -0.00223 -0.00510 0.00373
Sb6 0.00028 -0.00897 0.02446
Sb7 0.00161 0.00069 0.00568
Sb8 -0.00125 0.00192 0.00855
Sb9 -0.00013 0.00211 0.00358
Sb10 -0.00901 -0.01085 -0.00868
Sb11 -0.00158 -0.00509 0.00061
Sb12 0.00533 -0.01273 0.00766
Hg1 -0.00363 0.00374 -0.00438
Hg2 -0.00090 0.00024 -0.00132
Hg3 -0.00006 -0.00327 0.00262
Hg4 -0.00098 -0.00386 -0.00373
Tl1 -0.00129 -0.00303 0.00656
Tl2 -0.00390 0.00599 -0.01545

O5 moved by 0.01500 0.00000 0.00000
O1 0.00145 0.01308 -0.00998
O2 0.00672 -0.01227 -0.01275
O3 -0.00877 0.00299 0.00045
O4 0.03162 0.00599 -0.00467
O5 -0.17116 0.08789 -0.04902
O6 0.00140 0.00111 -0.00014
O7 0.03851 -0.01438 0.01785
O8 0.00089 0.00136 0.00239
O9 0.00279 -0.01460 -0.00173
O10 0.00347 -0.00048 0.00349
O11 -0.00140 -0.00057 0.00205
O12 0.00483 0.00118 -0.00184
O13 -0.00018 0.00085 0.00049
O14 0.00017 0.00048 0.00111
O15 0.00053 0.00131 0.00260
O16 -0.00014 -0.00066 0.00088
O17 0.00114 -0.00166 0.00046
O18 0.00139 0.00242 0.00372
O19 -0.00094 -0.00100 0.00009
O20 -0.00056 -0.00025 0.00091
O21 0.00465 -0.00055 0.00169
O22 0.00111 0.00176 0.00018
O23 0.00028 -0.00048 0.00165
O24 0.00068 -0.00047 -0.00284
O25 -0.00051 -0.00110 -0.00081
O26 0.00034 0.00217 -0.00104
O27 0.00142 -0.00082 -0.00064
O28 -0.00076 0.00005 -0.00144
O29 0.00075 -0.00065 -0.00053
O30 -0.00108 -0.00342 -0.00214
O31 -0.00039 -0.00203 -0.00117
O32 0.00522 -0.00586 0.01846
O33 0.00096 -0.00298 -0.00055
O34 -0.00987 -0.00255 0.00403
O35 0.00719 -0.00639 -0.00302
O36 -0.00073 -0.00137 0.00063
K1 -0.00074 0.00051 -0.00067
K2 0.00070 0.00117 -0.00131
K3 -0.00059 -0.00078 -0.00006
K4 0.00202 -0.00192 0.00098
Ag1 -0.00024 -0.00107 -0.00117
Ag2 0.00080 0.00143 -0.00143
Sb1 0.07466 -0.03199 0.00790
Sb2 0.00225 -0.00337 0.01023
Sb3 -0.02513 -0.00787 0.01435
Sb4 0.03758 -0.01450 0.01189
Sb5 -0.00151 0.00340 -0.00560
Sb6 0.00066 0.00361 -0.00940
Sb7 0.00196 -0.00220 -0.00184
Sb8 -0.00084 -0.00257 -0.00066
Sb9 -0.00072 -0.00089 -0.00030
Sb10 -0.00670 0.00325 0.00302
Sb11 0.00082 0.00494 0.00112
Sb12 -0.00017 0.00396 0.00043
Hg1 0.00745 0.00462 0.01046
Hg2 -0.00870 -0.00130 -0.00138
Hg3 -0.00020 -0.00103 0.00127
Hg4 -0.00086 -0.00027 -0.00110
Tl1 0.00047 -0.00066 -0.00138
Tl2 -0.00393 -0.00461 -0.00419

O5 moved by -0.01500 0.00000 0.00000
O1 -0.00038 -0.01035 0.00814
O2 -0.00554 0.01192 0.01503
O3 0.00709 -0.00388 -0.00113
O4 -0.03236 -0.00728 0.00417
O5 0.17671 -0.09401 0.04982
O6 -0.00728 -0.00267 0.00300
O7 -0.03801 0.01436 -0.01668
O8 0.00048 -0.00144 0.00074
O9 -0.00339 0.01596 0.00292
O10 -0.00182 0.00362 0.00003
O11 0.00192 0.00134 -0.00162
O12 -0.00291 -0.00227 0.00032
O13 -0.00008 -0.00004 -0.00090
O14 0.00030 0.00100 -0.00213
O15 0.00256 -0.00116 -0.00188
O16 0.00080 0.00045 -0.00158
O17 -0.00005 -0.00088 -0.00243
O18 -0.00210 -0.00119 -0.00087
O19 -0.00130 -0.00118 -0.00120
O20 -0.00043 -0.00071 -0.00104
O21 -0.00112 0.00163 0.00225
O22 0.00063 0.00076 0.00088
O23 0.00100 -0.00180 0.00109
O24 0.00316 0.00011 -0.00001
O25 -0.00009 0.00006 -0.00015
O26 -0.00009 0.00147 0.00194
O27 -0.00042 -0.00041 0.00210
O28 -0.00044 0.00096 -0.00182
O29 0.00002 0.00061 -0.00060
O30 0.00185 0.00307 0.00179
O31 0.00002 -0.00059 -0.00047
O32 -0.00490 0.00673 -0.01873
O33 -0.00166 0.00121 -0.00189
O34 0.00926 0.00438 0.00037
O35 -0.00552 0.00653 -0.00242
O36 0.00131 0.00191 -0.00086
K1 -0.00076 0.00036 -0.00028
K2 0.00047 0.00077 -0.00047
K3 -0.00055 -0.00042 0.00022
K4 -0.00301 0.00219 0.00031
Ag1 -0.00174 0.00253 -0.00038
Ag2 -0.00202 -0.00319 -0.00130
Sb1 -0.07809 0.03760 -0.00945
Sb2 0.00053 0.00637 -0.01359
Sb3 0.02619 0.00480 -0.01491
Sb4 -0.03999 0.01285 -0.00932
Sb5 -0.00226 0.00145 0.00177
Sb6 -0.00164 -0.00418 0.01210
Sb7 0.00118 -0.00119 0.00116
Sb8 -0.00056 -0.00103 0.00388
Sb9 -0.00064 -0.00034 -0.00065
Sb10 0.00446 -0.00295 -0.00464
Sb11 -0.00115 -0.00252 0.00176
Sb12 0.00253 -0.00236 -0.00140
Hg1 -0.00849 -0.00473 -0.00751
Hg2 0.00477 0.00521 0.00416
Hg3 -0.00010 -0.00030 0.00080
Hg4 -0.00167 -0.00064 -0.00100
Tl1 0.00096 -0.00087 0.00064
Tl2 0.00436 0.00234 0.00192

O5 moved by -0.00003 0.01500 0.00000
O1 0.01935 0.01107 -0.01188
O2 -0.00990 0.00718 0.01897
O3 0.00310 -0.01135 -0.00568
O4 -0.00031 -0.01290 0.00494
O5 0.09280 -0.23267 0.09030
O6 -0.00484 -0.00715 -0.00100
O7 -0.01968 -0.00188 -0.00548
O8 -0.00126 0.00644 -0.00059
O9 -0.01935 0.03404 0.00380
O10 0.00351 0.00487 -0.00186
O11 -0.00203 0.00564 -0.00603
O12 0.00030 0.00061 0.00135
O13 -0.00040 0.00066 0.00044
O14 0.00010 0.00131 -0.00401
O15 0.00232 -0.00154 -0.00025
O16 0.00078 0.00156 -0.00095
O17 0.00009 0.00076 -0.00169
O18 -0.00152 -0.00061 0.00000
O19 -0.00096 -0.00084 -0.00083
O20 -0.00001 -0.00163 -0.00181
O21 0.00148 0.00084 0.00671
O22 0.00014 0.00049 0.00165
O23 0.00071 -0.00146 0.00400
O24 0.00298 -0.00100 0.00035
O25 0.00229 0.00125 -0.00175
O26 -0.00124 0.00339 0.00484
O27 -0.00036 0.00271 0.00166
O28 -0.00010 0.00241 -0.00272
O29 -0.00046 0.00191 -0.00160
O30 0.00427 0.01063 0.00376
O31 -0.00304 0.00293 -0.00160
O32 -0.00507 -0.00236 -0.01086
O33 -0.00063 -0.00060 -0.00318
O34 -0.00008 0.04590 -0.02140
O35 -0.00305 0.00260 -0.00526
O36 -0.00020 -0.00023 -0.00431
K1 -0.00097 0.00082 0.00023
K2 0.00071 0.00070 0.00082
K3 -0.00097 -0.00131 -0.00030
K4 -0.00031 0.00784 0.00293
Ag1 0.00020 0.00274 0.00020
Ag2 -0.00258 -0.00296 -0.00356
Sb1 -0.04622 0.07506 -0.01790
Sb2 -0.00323 0.01644 -0.01239
Sb3 -0.00644 0.00606 -0.00181
Sb4 -0.00690 0.06037 -0.03374
Sb5 -0.00134 -0.00413 0.00178
Sb6 -0.00048 -0.00021 0.00969
Sb7 0.00196 -0.00166 -0.00057
Sb8 -0.00074 -0.00283 -0.00074
Sb9 -0.00014 -0.00260 -0.00189
Sb10 0.01042 -0.01699 -0.00603
Sb11 -0.00544 -0.01388 0.01435
Sb12 0.00233 -0.00400 0.00172
Hg1 0.00197 0.01912 0.00295
Hg2 -0.00275 -0.00502 -0.00113
Hg3 -0.00012 -0.00321 0.00196
Hg4 -0.00179 -0.00453 -0.00298
Tl1 0.00060 -0.00048 0.00154
Tl2 0.00249 0.00167 -0.00319

O5 moved by 0.00003 -0.01500 0.00000
O1 -0.01903 -0.00850 0.01028
O2 0.01080 -0.00758 -0.01665
O3 -0.00483 0.01066 0.00518
O4 0.00079 0.01184 -0.00555
O5 -0.08970 0.23342 -0.09449
O6 -0.00111 0.00560 0.00380
O7 0.01975 0.00249 0.00603
O8 0.00269 -0.00664 0.00382
O9 0.01949 -0.03386 -0.00278
O10 -0.00194 -0.00169 0.00537
O11 0.00258 -0.00487 0.00649
O12 0.00166 -0.00157 -0.00286
O13 0.00013 0.00016 -0.00085
O14 0.00036 0.00016 0.00303
O15 0.00074 0.00173 0.00100
O16 -0.00013 -0.00178 0.00028
O17 0.00100 -0.00332 -0.00025
O18 0.00082 0.00187 0.00293
O19 -0.00128 -0.00134 -0.00026
O20 -0.00098 0.00068 0.00168
O21 0.00203 0.00024 -0.00280
O22 0.00161 0.00207 -0.00059
O23 0.00057 -0.00080 -0.00129
O24 0.00086 0.00067 -0.00319
O25 -0.00281 -0.00231 0.00079
O26 0.00155 0.00027 -0.00405
O27 0.00137 -0.00397 -0.00018
O28 -0.00111 -0.00141 -0.00056
O29 0.00124 -0.00196 0.00046
O30 -0.00351 -0.01104 -0.00413
O31 0.00256 -0.00551 -0.00007
O32 0.00550 0.00303 0.01113
O33 -0.00004 -0.00124 0.00074
O34 -0.00062 -0.04270 0.02511
O35 0.00474 -0.00251 -0.00015
O36 0.00075 0.00071 0.00403
K1 -0.00054 0.00007 -0.00120
K2 0.00046 0.00124 -0.00262
K3 -0.00017 0.00011 0.00047
K4 -0.00065 -0.00789 -0.00198
Ag1 -0.00221 -0.00127 -0.00175
Ag2 0.00135 0.00122 0.00080
Sb1 0.04357 -0.07209 0.01698
Sb2 0.00613 -0.01350 0.00907
Sb3 0.00783 -0.00960 0.00149
Sb4 0.00580 -0.06629 0.04151
Sb5 -0.00246 0.00902 -0.00565
Sb6 -0.00044 -0.00024 -0.00716
Sb7 0.00117 -0.00176 -0.00016
Sb8 -0.00066 -0.00078 0.00396
Sb9 -0.00125 0.00135 0.00099
Sb10 -0.01299 0.01745 0.00445
Sb11 0.00503 0.01627 -0.01128
Sb12 0.00004 0.00569 -0.00270
Hg1 -0.00323 -0.01947 -0.00012
Hg2 -0.00112 0.00902 0.00395
Hg3 -0.00018 0.00191 0.00009
Hg4 -0.00069 0.00364 0.00086
Tl1 0.00084 -0.00106 -0.00226
Tl2 -0.00213 -0.00402 0.00084

O5 moved by -0.00431 -0.00611 0.01300
O1 -0.01736 -0.01237 0.00694
O2 -0.00324 0.00925 -0.00648
O3 -0.00305 0.00632 0.02757
O4 -0.00453 0.00763 -0.01051
O5 -0.03075 0.15265 -0.18093
O6 -0.00481 0.00254 0.00362
O7 0.01444 0.00021 -0.00050
O8 0.00151 -0.00399 0.00112
O9 0.00886 -0.01105 -0.00547
O10 -0.00239 -0.00176 0.00476
O11 0.00349 -0.00625 0.00593
O12 -0.00052 -0.00235 -0.00461
O13 0.00036 0.00123 0.00081
O14 0.00039 -0.00061 0.00406
O15 0.00043 0.00161 0.00377
O16 0.00015 -0.00110 0.00096
O17 0.00080 -0.00253 0.00018
O18 0.00119 0.00251 0.00592
O19 -0.00151 -0.00076 0.00093
O20 -0.00210 0.00143 0.00574
O21 -0.00007 0.00215 0.00131
O22 0.00152 0.00247 0.00153
O23 -0.00046 0.00028 0.00249
O24 0.00242 0.00385 0.00015
O25 -0.00290 -0.00223 0.00014
O26 0.00008 0.00217 -0.00222
O27 0.00062 -0.00277 -0.00054
O28 -0.00104 -0.00087 0.00045
O29 0.00123 -0.00155 0.00112
O30 -0.00214 -0.00715 -0.00315
O31 0.00269 -0.00466 -0.00058
O32 0.01281 -0.00418 0.02019
O33 0.00100 -0.00327 0.00071
O34 0.00064 -0.03864 0.01640
O35 0.00343 -0.00068 -0.00391
O36 0.00006 -0.00107 0.00375
K1 -0.00036 0.00071 -0.00192
K2 0.00017 0.00225 -0.00386
K3 -0.00079 -0.00108 -0.00051
K4 0.00134 0.00121 0.00788
Ag1 -0.00362 -0.00216 -0.00139
Ag2 -0.00054 -0.00053 0.00128
Sb1 -0.00145 -0.02679 0.03555
Sb2 0.01418 -0.01526 -0.00605
Sb3 0.01220 -0.00493 0.00326
Sb4 -0.00098 -0.06930 0.08749
Sb5 -0.00257 0.00883 -0.00501
Sb6 -0.00023 0.00424 -0.01309
Sb7 0.00054 -0.00479 -0.00523
Sb8 -0.00021 -0.00326 -0.00174
Sb9 -0.00054 -0.00176 -0.00396
Sb10 -0.00495 0.00919 0.00408
Sb11 0.00398 0.01395 -0.00905
Sb12 0.00041 0.00495 -0.00060
Hg1 0.00220 -0.00848 0.00740
Hg2 0.00086 0.00552 0.00350
Hg3 -0.00007 0.00174 -0.00020
Hg4 -0.00139 0.00244 0.00172
Tl1 0.00117 -0.00035 -0.00337
Tl2 -0.00059 -0.00283 0.00215

O5 moved by 0.00431 0.00611 -0.01300
O1 0.01755 0.01467 -0.00859
O2 0.00450 -0.00987 0.00816
O3 0.00131 -0.00685 -0.02705
O4 0.00504 -0.00854 0.00975
O5 0.02906 -0.14495 0.17318
O6 -0.00115 -0.00405 -0.00083
O7 -0.01418 0.00027 0.00099
O8 -0.00010 0.00382 0.00204
O9 -0.00904 0.01202 0.00646
O10 0.00394 0.00490 -0.00123
O11 -0.00293 0.00697 -0.00545
O12 0.00245 0.00135 0.00307
O13 -0.00061 -0.00040 -0.00122
O14 0.00008 0.00207 -0.00503
O15 0.00263 -0.00143 -0.00302
O16 0.00051 0.00088 -0.00165
O17 0.00030 -0.00003 -0.00213
O18 -0.00189 -0.00126 -0.00300
O19 -0.00074 -0.00143 -0.00202
O20 0.00107 -0.00236 -0.00578
O21 0.00361 -0.00108 0.00254
O22 0.00023 0.00009 -0.00047
O23 0.00173 -0.00253 0.00023
O24 0.00140 -0.00412 -0.00301
O25 0.00232 0.00117 -0.00108
O26 0.00020 0.00148 0.00305
O27 0.00039 0.00151 0.00202
O28 -0.00017 0.00186 -0.00370
O29 -0.00045 0.00149 -0.00223
O30 0.00290 0.00673 0.00278
O31 -0.00311 0.00204 -0.00107
O32 -0.01267 0.00495 -0.02011
O33 -0.00168 0.00145 -0.00312
O34 -0.00147 0.04107 -0.01203
O35 -0.00172 0.00076 -0.00149
O36 0.00050 0.00157 -0.00397
K1 -0.00114 0.00017 0.00096
K2 0.00099 -0.00028 0.00203
K3 -0.00034 -0.00013 0.00067
K4 -0.00236 -0.00125 -0.00677
Ag1 0.00155 0.00359 -0.00018
Ag2 -0.00066 -0.00121 -0.00402
Sb1 0.00327 0.02687 -0.03489
Sb2 -0.01102 0.01781 0.00288
Sb3 -0.01076 0.00138 -0.00350
Sb4 0.00100 0.06031 -0.07845
Sb5 -0.00124 -0.00389 0.00114
Sb6 -0.00071 -0.00472 0.01561
Sb7 0.00258 0.00136 0.00450
Sb8 -0.00120 -0.00034 0.00497
Sb9 -0.00084 0.00050 0.00299
Sb10 0.00249 -0.00874 -0.00567
Sb11 -0.00433 -0.01145 0.01194
Sb12 0.00194 -0.00325 -0.00043
Hg1 -0.00409 0.00756 -0.00466
Hg2 -0.00477 -0.00151 -0.00066
Hg3 -0.00023 -0.00302 0.00225
Hg4 -0.00111 -0.00331 -0.00381
Tl1 0.00026 -0.00118 0.00262
Tl2 0.00095 0.00049 -0.00452

O6 moved by 0.01500 0.00000 0.00000
O1 -0.00104 -0.01087 -0.01002
O2 0.00449 0.01054 -0.01211
O3 0.03262 -0.00335 -0.00451
O4 -0.00741 -0.00484 0.00159
O5 0.00467 -0.00162 -0.00195
O6 -0.19961 -0.14874 -0.05362
O7 0.03705 0.00865 0.01479
O8 0.00173 0.00061 0.00263
O9 0.00180 0.00253 0.00181
O10 0.00670 0.02034 -0.00051
O11 0.00404 -0.00160 -0.00006
O12 -0.00001 0.00013 0.00069
O13 0.00027 0.00029 -0.00018
O14 0.00169 0.00334 -0.00115
O15 0.00092 0.00127 0.00060
O16 0.00139 0.00122 -0.00035
O17 -0.00106 0.00272 -0.00222
O18 0.00036 0.00173 0.00167
O19 -0.00168 -0.00014 -0.00041
O20 0.00317 0.00692 0.02294
O21 -0.00606 0.00298 0.00402
O22 0.00233 0.00310 0.00173
O23 -0.00089 0.00019 0.00233
O24 0.00640 0.00568 0.00067
O25 -0.00073 -0.00050 -0.00073
O26 -0.00007 0.00166 0.00112
O27 0.00018 -0.00032 0.00132
O28 -0.00459 -0.00204 -0.00197
O29 0.00210 -0.00168 0.00171
O30 0.00067 0.00035 -0.00007
O31 0.00017 -0.00139 -0.00148
O32 0.00007 0.00022 0.00025
O33 0.00075 -0.00127 -0.00203
O34 0.00134 0.00178 -0.00053
O35 -0.00048 0.00069 -0.00458
O36 -0.00048 0.00176 -0.00299
K1 -0.00040 0.00031 -0.00057
K2 -0.00207 0.00311 -0.00356
K3 -0.00103 0.00032 0.00039
K4 -0.00054 0.00007 0.00058
Ag1 -0.00520 0.00068 0.00082
Ag2 -0.00249 -0.00269 -0.00101
Sb1 0.00300 0.00577 0.01241
Sb2 0.10848 0.07866 0.02004
Sb3 0.03198 0.02093 0.01574
Sb4 -0.02244 0.00705 0.01540
Sb5 -0.00914 -0.00255 -0.00166
Sb6 -0.00167 -0.00263 0.00281
Sb7 -0.00056 -0.00540 -0.00176
Sb8 0.00107 -0.00583 0.00017
Sb9 0.00088 -0.00270 -0.01207
Sb10 -0.00097 -0.00091 -0.00251
Sb11 0.00017 0.00114 0.00426
Sb12 0.00086 0.00117 0.00004
Hg1 -0.00301 0.00215 0.00004
Hg2 0.00028 0.00068 0.00184
Hg3 0.00081 -0.00108 0.00070
Hg4 -0.00117 -0.00012 -0.00036
Tl1 0.01224 0.00274 -0.00827
Tl2 0.00016 -0.00121 -0.00189

O6 moved by -0.01500 0.00000 0.00000
O1 0.00148 0.01359 0.00817
O2 -0.00337 -0.01089 0.01386
O3 -0.03333 0.00248 0.00410
O4 0.00762 0.00366 -0.00182
O5 -0.00400 0.00209 0.00115
O6 0.18776 0.13988 0.05338
O7 -0.03778 -0.00852 -0.01484
O8 -0.00032 -0.00072 0.00053
O9 -0.00215 -0.00136 -0.00067
O10 -0.00488 -0.01719 0.00401
O11 -0.00347 0.00226 0.00056
O12 0.00198 -0.00110 -0.00214
O13 -0.00054 0.00055 -0.00022
O14 -0.00121 -0.00184 0.00013
O15 0.00214 -0.00108 0.00014
O16 -0.00073 -0.00142 -0.00034
O17 0.00215 -0.00524 0.00024
O18 -0.00106 -0.00047 0.00124
O19 -0.00057 -0.00203 -0.00070
O20 -0.00415 -0.00782 -0.02256
O21 0.00949 -0.00184 -0.00012
O22 -0.00057 -0.00053 -0.00065
O23 0.00216 -0.00243 0.00039
O24 -0.00257 -0.00603 -0.00354
O25 0.00014 -0.00056 -0.00022
O26 0.00035 0.00199 -0.00023
O27 0.00083 -0.00091 0.00017
O28 0.00337 0.00304 -0.00124
O29 -0.00130 0.00160 -0.00279
O30 0.00009 -0.00075 -0.00030
O31 -0.00057 -0.00123 -0.00015
O32 0.00031 0.00058 -0.00005
O33 -0.00143 -0.00054 -0.00040
O34 -0.00204 0.00001 0.00493
O35 0.00214 -0.00056 -0.00087
O36 0.00104 -0.00126 0.00278
K1 -0.00111 0.00058 -0.00040
K2 0.00322 -0.00112 0.00172
K3 -0.00010 -0.00152 -0.00024
K4 -0.00044 0.00010 0.00065
Ag1 0.00296 0.00084 -0.00236
Ag2 0.00127 0.00092 -0.00172
Sb1 -0.00072 -0.00574 -0.01183
Sb2 -0.09970 -0.06838 -0.02080
Sb3 -0.03053 -0.02434 -0.01618
Sb4 0.02010 -0.00838 -0.01279
Sb5 0.00525 0.00736 -0.00218
Sb6 0.00072 0.00212 -0.00019
Sb7 0.00369 0.00193 0.00104
Sb8 -0.00250 0.00218 0.00307
Sb9 -0.00226 0.00142 0.01104
Sb10 -0.00146 0.00128 0.00089
Sb11 -0.00052 0.00133 -0.00137
Sb12 0.00150 0.00050 -0.00106
Hg1 0.00095 -0.00314 0.00268
Hg2 -0.00418 0.00328 0.00097
Hg3 -0.00110 -0.00026 0.00137
Hg4 -0.00134 -0.00079 -0.00174
Tl1 -0.01088 -0.00443 0.00797
Tl2 0.00020 -0.00113 -0.00048

O6 moved by -0.00003 0.01500 0.00000
O1 -0.02016 0.01145 0.01146
O2 0.01232 0.01116 -0.01884
O3 0.00453 -0.01356 -0.00616
O4 -0.00406 -0.01272 0.00397
O5 0.00225 -0.00614 0.00107
O6 -0.14926 -0.26726 -0.13329
O7 0.01965 -0.00260 0.00537
O8 0.00182 0.00499 0.00385
O9 -0.00311 0.00375 0.00399
O10 0.02319 0.03876 -0.00236
O11 0.00131 0.00091 -0.00152
O12 0.00277 0.00319 0.00533
O13 -0.00248 0.00222 0.00128
O14 0.00087 0.00135 -0.00533
O15 0.00090 0.00172 0.00107
O16 0.00129 0.00266 -0.00169
O17 -0.00320 0.00963 -0.00477
O18 0.00022 0.00229 0.00240
O19 0.00139 0.00269 -0.00013
O20 0.00506 -0.00100 0.01879
O21 -0.00305 0.03876 0.02133
O22 0.00157 0.00239 0.00230
O23 0.00047 -0.00125 0.00485
O24 0.00695 0.00324 -0.00029
O25 -0.00018 -0.00014 -0.00092
O26 0.00028 0.00239 0.00395
O27 0.00003 0.00105 0.00194
O28 -0.00310 -0.00107 -0.00048
O29 0.00209 -0.00175 0.00189
O30 0.00105 0.00167 0.00099
O31 -0.00020 -0.00086 -0.00041
O32 -0.00028 -0.00063 0.00171
O33 0.00046 -0.00153 -0.00240
O34 0.00057 0.00186 -0.00146
O35 -0.00017 0.00009 -0.00469
O36 -0.00059 -0.00015 -0.00140
K1 -0.00069 0.00020 -0.00024
K2 0.00084 0.00215 0.00060
K3 -0.00072 0.00010 -0.00028
K4 -0.00035 0.00018 -0.00071
Ag1 0.00095 0.00285 -0.00010
Ag2 -0.00221 -0.00404 -0.00104
Sb1 0.00437 0.01331 0.01301
Sb2 0.08072 0.09837 0.02439
Sb3 0.01528 0.08638 0.06109
Sb4 0.00566 0.01075 0.00527
Sb5 -0.01339 -0.01308 0.00398
Sb6 -0.00039 -0.00184 0.00272
Sb7 0.00058 -0.00655 -0.00152
Sb8 0.00365 -0.01473 -0.00940
Sb9 -0.00074 -0.00244 -0.01137
Sb10 -0.00127 -0.00534 -0.00527
Sb11 0.00012 -0.00028 0.00229
Sb12 0.00059 0.00044 -0.00062
Hg1 -0.00129 0.00360 0.00076
Hg2 0.00184 -0.00319 0.00495
Hg3 0.00073 -0.00510 0.00297
Hg4 -0.00122 -0.00251 -0.00200
Tl1 0.00595 0.00413 0.00258
Tl2 -0.00016 -0.00096 -0.00348

O6 moved by 0.00003 -0.01500 0.00000
O1 0.02131 -0.00883 -0.01358
O2 -0.01091 -0.01146 0.02044
O3 -0.00643 0.01270 0.00583
O4 0.00431 0.01167 -0.00430
O5 -0.00151 0.00659 -0.00182
O6 0.13868 0.26588 0.14029
O7 -0.01986 0.00322 -0.00483
O8 -0.00045 -0.00517 -0.00079
O9 0.00283 -0.00254 -0.00286
O10 -0.02215 -0.03683 0.00601
O11 -0.00079 -0.00015 0.00201
O12 -0.00082 -0.00415 -0.00681
O13 0.00216 -0.00141 -0.00167
O14 -0.00041 0.00019 0.00444
O15 0.00216 -0.00153 -0.00032
O16 -0.00064 -0.00287 0.00101
O17 0.00427 -0.01218 0.00282
O18 -0.00092 -0.00103 0.00052
O19 -0.00356 -0.00483 -0.00095
O20 -0.00607 -0.00017 -0.01884
O21 0.00642 -0.03649 -0.01689
O22 0.00017 0.00012 -0.00122
O23 0.00084 -0.00106 -0.00207
O24 -0.00317 -0.00365 -0.00259
O25 -0.00042 -0.00091 -0.00004
O26 0.00000 0.00125 -0.00310
O27 0.00098 -0.00231 -0.00049
O28 0.00187 0.00206 -0.00281
O29 -0.00131 0.00169 -0.00302
O30 -0.00030 -0.00208 -0.00138
O31 -0.00019 -0.00177 -0.00125
O32 0.00067 0.00144 -0.00152
O33 -0.00114 -0.00026 -0.00003
O34 -0.00125 -0.00007 0.00582
O35 0.00182 0.00006 -0.00077
O36 0.00115 0.00070 0.00115
K1 -0.00082 0.00067 -0.00073
K2 0.00032 -0.00022 -0.00241
K3 -0.00041 -0.00128 0.00044
K4 -0.00063 -0.00002 0.00196
Ag1 -0.00304 -0.00133 -0.00143
Ag2 0.00097 0.00228 -0.00170
Sb1 -0.00216 -0.01326 -0.01243
Sb2 -0.07078 -0.09070 -0.02547
Sb3 -0.01601 -0.09477 -0.06818
Sb4 -0.00822 -0.01254 -0.00290
Sb5 0.00976 0.01802 -0.00789
Sb6 -0.00058 0.00128 -0.00014
Sb7 0.00254 0.00315 0.00078
Sb8 -0.00501 0.01106 0.01245
Sb9 -0.00066 0.00125 0.01046
Sb10 -0.00114 0.00572 0.00373
Sb11 -0.00047 0.00273 0.00068
Sb12 0.00177 0.00121 -0.00034
Hg1 -0.00077 -0.00455 0.00194
Hg2 -0.00570 0.00715 -0.00208
Hg3 -0.00106 0.00379 -0.00090
Hg4 -0.00129 0.00163 -0.00008
Tl1 -0.00450 -0.00570 -0.00334
Tl2 0.00054 -0.00137 0.00113

O6 moved by -0.00431 -0.00611 0.01300
O1 -0.00318 0.01025 -0.00089
O2 -0.01196 -0.01818 0.00928
O3 -0.00929 0.00056 -0.00621
O4 0.00244 0.00202 0.02919
O5 -0.00300 0.00126 0.00030
O6 0.06564 0.03125 -0.10720
O7 -0.00033 0.00293 -0.00383
O8 0.00005 -0.00184 -0.00083
O9 -0.00134 0.00199 0.00133
O10 -0.00795 -0.01679 -0.00263
O11 -0.00245 0.00236 -0.00268
O12 0.00275 0.00259 0.00052
O13 -0.00051 0.00133 -0.00091
O14 -0.00072 -0.00426 -0.00105
O15 0.00166 -0.00031 0.00125
O16 -0.00061 -0.00094 -0.00134
O17 0.00161 -0.00387 -0.00137
O18 -0.00098 0.00026 0.00279
O19 -0.00080 -0.00116 -0.00126
O20 0.00926 0.00962 0.01548
O21 0.00308 0.00172 -0.00369
O22 0.00183 0.00429 0.00085
O23 0.00003 0.00121 0.00116
O24 -0.00008 -0.00212 -0.00495
O25 0.00016 -0.00172 0.00137
O26 0.00047 0.00371 0.00321
O27 0.00048 -0.00067 0.00205
O28 0.00168 0.00079 0.00267
O29 0.00060 -0.00115 0.00285
O30 0.00046 -0.00022 0.00132
O31 -0.00059 -0.00197 0.00184
O32 -0.00111 -0.00118 0.00610
O33 -0.00093 -0.00226 0.00131
O34 -0.00223 -0.00168 0.00686
O35 0.00282 -0.00361 0.00113
O36 0.00085 -0.00310 0.00438
K1 -0.00109 0.00141 -0.00110
K2 0.00077 0.00201 0.00017
K3 -0.00019 -0.00248 -0.00133
K4 -0.00031 -0.00065 -0.00061
Ag1 -0.00047 0.00145 0.00031
Ag2 0.00110 0.00146 -0.00070
Sb1 0.00941 0.00582 -0.01627
Sb2 -0.03808 -0.03430 0.01820
Sb3 -0.00552 0.01032 0.04917
Sb4 0.00561 -0.00559 0.00234
Sb5 0.00382 0.00728 0.00109
Sb6 0.00074 0.00510 -0.00466
Sb7 0.00244 -0.00222 0.00210
Sb8 -0.00179 -0.00164 0.00390
Sb9 -0.00070 -0.00630 -0.00750
Sb10 -0.00153 -0.00213 -0.00209
Sb11 -0.00038 0.00450 -0.00690
Sb12 0.00105 0.00442 -0.00773
Hg1 -0.00157 0.00081 0.00121
Hg2 -0.00367 0.00467 0.00276
Hg3 -0.00097 -0.00039 0.00234
Hg4 -0.00123 -0.00110 -0.00213
Tl1 -0.01342 -0.00016 0.01486
Tl2 -0.00177 -0.00341 -0.00586

O6 moved by 0.00431 0.00611 -0.01300
O1 0.00383 -0.00744 -0.00085
O2 0.01341 0.01813 -0.00740
O3 0.00748 -0.00140 0.00591
O4 -0.00233 -0.00328 -0.03044
O5 0.00376 -0.00084 -0.00101
O6 -0.07051 -0.03192 0.10755
O7 0.00031 -0.00244 0.00441
O8 0.00134 0.00171 0.00397
O9 0.00101 -0.00076 -0.00015
O10 0.00949 0.01968 0.00606
O11 0.00298 -0.00160 0.00313
O12 -0.00081 -0.00357 -0.00197
O13 0.00026 -0.00050 0.00047
O14 0.00121 0.00574 0.00001
O15 0.00141 0.00048 -0.00053
O16 0.00127 0.00073 0.00064
O17 -0.00050 0.00129 -0.00059
O18 0.00028 0.00098 0.00011
O19 -0.00145 -0.00103 0.00014
O20 -0.01009 -0.01045 -0.01539
O21 0.00042 -0.00075 0.00750
O22 -0.00008 -0.00173 0.00021
O23 0.00125 -0.00346 0.00154
O24 0.00387 0.00176 0.00209
O25 -0.00076 0.00066 -0.00230
O26 -0.00019 -0.00006 -0.00232
O27 0.00053 -0.00057 -0.00056
O28 -0.00287 0.00022 -0.00596
O29 0.00016 0.00109 -0.00394
O30 0.00030 -0.00018 -0.00168
O31 0.00020 -0.00065 -0.00345
O32 0.00152 0.00199 -0.00592
O33 0.00024 0.00044 -0.00372
O34 0.00155 0.00346 -0.00245
O35 -0.00117 0.00377 -0.00656
O36 -0.00026 0.00358 -0.00457
K1 -0.00042 -0.00052 0.00014
K2 0.00042 -0.00006 -0.00193
K3 -0.00095 0.00125 0.00148
K4 -0.00067 0.00082 0.00184
Ag1 -0.00157 0.00002 -0.00185
Ag2 -0.00233 -0.00323 -0.00204
Sb1 -0.00733 -0.00592 0.01685
Sb2 0.04125 0.03732 -0.02040
Sb3 0.00632 -0.01446 -0.04921
Sb4 -0.00808 0.00394 0.00004
Sb5 -0.00763 -0.00245 -0.00491
Sb6 -0.00170 -0.00557 0.00729
Sb7 0.00070 -0.00121 -0.00277
Sb8 0.00036 -0.00193 -0.00059
Sb9 -0.00064 0.00505 0.00658
Sb10 -0.00086 0.00248 0.00045
Sb11 0.00000 -0.00205 0.00975
Sb12 0.00133 -0.00276 0.00667
Hg1 -0.00046 -0.00176 0.00148
Hg2 -0.00023 -0.00071 0.00004
Hg3 0.00067 -0.00094 -0.00028
Hg4 -0.00128 0.00019 0.00002
Tl1 0.01387 -0.00169 -0.01417
Tl2 0.00217 0.00112 0.00353

O7 moved by 0.01500 0.00000 0.00000
O1 0.01910 0.00174 -0.00083
O2 0.00444 -0.00009 0.00084
O3 0.03536 -0.01915 -0.01886
O4 0.03748 0.01913 -0.02153
O5 0.03832 -0.01917 0.01923
O6 0.03478 0.01926 0.02311
O7 -0.41322 0.00466 -0.00029
O8 -0.00281 -0.00039 0.00153
O9 -0.00288 0.02053 0.01364
O10 -0.00134 -0.01702 0.01495
O11 -0.00251 0.01909 -0.01208
O12 -0.00146 -0.02045 -0.01479
O13 -0.00143 0.00036 -0.00050
O14 -0.00244 0.00038 -0.00053
O15 0.00157 -0.00019 0.00042
O16 0.00020 0.00254 -0.00176
O17 0.00032 -0.00402 -0.00032
O18 -0.00013 0.00053 0.00092
O19 0.00022 -0.00120 -0.00079
O20 0.00290 -0.00022 0.00054
O21 0.00146 0.00310 0.00272
O22 0.00100 0.00132 0.00004
O23 0.00051 -0.00113 0.00150
O24 0.00198 -0.00337 -0.00308
O25 -0.00167 -0.00059 0.00009
O26 -0.00261 0.00141 0.00057
O27 0.00032 -0.00388 -0.00019
O28 -0.00036 0.00040 -0.00113
O29 0.00039 -0.00030 -0.00064
O30 0.00029 0.00255 0.00131
O31 0.00120 -0.00143 -0.00058
O32 0.00352 0.00083 -0.00072
O33 -0.00053 -0.00080 -0.00131
O34 -0.00099 -0.00251 0.00365
O35 0.00013 0.00255 -0.00337
O36 0.00047 0.00036 0.00037
K1 -0.00091 0.00026 -0.00045
K2 0.00010 0.00091 0.00130
K3 -0.00077 -0.00074 0.00007
K4 -0.00105 0.00008 -0.00170
Ag1 0.00326 0.00131 -0.00124
Ag2 -0.00042 -0.00105 -0.00145
Sb1 -0.02490 -0.00145 0.00040
Sb2 -0.02423 0.00061 -0.00188
Sb3 0.12397 -0.04526 -0.00082
Sb4 0.12420 0.03703 0.00164
Sb5 0.02169 0.00288 -0.00071
Sb6 -0.00027 -0.00024 0.00099
Sb7 0.00146 -0.00139 0.00299
Sb8 -0.00071 -0.00158 -0.00014
Sb9 -0.00042 -0.00050 -0.00011
Sb10 0.02373 0.00075 -0.00211
Sb11 -0.00046 0.00155 -0.00211
Sb12 0.00128 0.00122 0.00119
Hg1 0.00634 0.00079 0.00049
Hg2 -0.00091 0.00256 0.00253
Hg3 -0.00315 -0.00041 0.00118
Hg4 -0.00412 -0.00012 -0.00120
Tl1 0.00248 -0.00086 -0.00528
Tl2 0.00229 -0.00121 0.00422

O7 moved by -0.01500 0.00000 0.00000
O1 -0.01835 0.00107 -0.00102
O2 -0.00331 -0.00032 0.00118
O3 -0.03769 0.01881 0.01917
O4 -0.03653 -0.01982 0.02027
O5 -0.03819 0.02013 -0.02069
O6 -0.04005 -0.02039 -0.01960
O7 0.41416 0.00707 0.00080
O8 0.00422 0.00016 0.00162
O9 0.00275 -0.01956 -0.01266
O10 0.00280 0.01995 -0.01127
O11 0.00323 -0.01860 0.01272
O12 0.00322 0.01919 0.01310
O13 0.00118 0.00046 0.00008
O14 0.00292 0.00109 -0.00045
O15 0.00151 0.00035 0.00028
O16 0.00047 -0.00275 0.00104
O17 0.00076 0.00145 -0.00168
O18 -0.00059 0.00070 0.00197
O19 -0.00247 -0.00097 -0.00033
O20 -0.00393 -0.00069 -0.00045
O21 0.00199 -0.00195 0.00118
O22 0.00075 0.00123 0.00103
O23 0.00076 -0.00112 0.00122
O24 0.00189 0.00313 0.00027
O25 0.00107 -0.00046 -0.00102
O26 0.00289 0.00222 0.00028
O27 0.00067 0.00262 0.00170
O28 -0.00087 0.00059 -0.00212
O29 0.00040 0.00023 -0.00045
O30 0.00047 -0.00295 -0.00166
O31 -0.00159 -0.00118 -0.00105
O32 -0.00314 0.00002 0.00069
O33 -0.00016 -0.00099 -0.00112
O34 0.00032 0.00440 0.00072
O35 0.00148 -0.00231 -0.00209
O36 0.00011 0.00018 -0.00060
K1 -0.00059 0.00062 -0.00051
K2 0.00105 0.00106 -0.00313
K3 -0.00036 -0.00046 0.00009
K4 0.00005 0.00011 0.00295
Ag1 -0.00531 0.00016 -0.00034
Ag2 -0.00084 -0.00072 -0.00127
Sb1 0.02704 0.00114 0.00019
Sb2 0.02725 0.00200 -0.00151
Sb3 -0.10852 0.03589 0.00044
Sb4 -0.14195 -0.04477 0.00090
Sb5 -0.02548 0.00202 -0.00306
Sb6 -0.00069 -0.00031 0.00170
Sb7 0.00165 -0.00206 -0.00369
Sb8 -0.00068 -0.00205 0.00341
Sb9 -0.00095 -0.00076 -0.00091
Sb10 -0.02613 -0.00036 0.00042
Sb11 0.00008 0.00086 0.00501
Sb12 0.00110 0.00039 -0.00222
Hg1 -0.00854 -0.00177 0.00216
Hg2 -0.00291 0.00139 0.00030
Hg3 0.00285 -0.00090 0.00089
Hg4 0.00161 -0.00077 -0.00091
Tl1 -0.00101 -0.00065 0.00452
Tl2 -0.00186 -0.00107 -0.00652

O7 moved by -0.00003 0.01500 0.00000
O1 -0.00007 0.00020 -0.00083
O2 0.00119 -0.00016 0.00107
O3 -0.01213 -0.00279 0.00462
O4 0.00726 -0.00275 -0.00503
O5 -0.01414 -0.00204 -0.00628
O6 0.00553 -0.00377 0.00595
O7 -0.00043 -0.13789 0.00460
O8 -0.00088 0.01104 0.00147
O9 0.01168 0.01369 0.01253
O10 -0.01031 0.01387 -0.01035
O11 0.01192 0.01376 -0.01146
O12 -0.01035 0.01164 0.01163
O13 -0.00030 0.00164 0.00061
O14 0.00008 0.00128 -0.00527
O15 0.00152 0.00048 0.00021
O16 0.00101 0.00432 -0.00133
O17 0.00021 0.00409 -0.00076
O18 -0.00041 0.00109 0.00098
O19 -0.00080 0.00017 -0.00069
O20 -0.00054 -0.00081 0.00302
O21 0.00289 0.00128 0.00482
O22 0.00059 0.00099 0.00171
O23 0.00091 -0.00138 0.00285
O24 0.00230 0.00151 -0.00011
O25 -0.00020 0.00034 -0.00174
O26 0.00018 0.00258 0.00522
O27 0.00030 0.00462 0.00086
O28 -0.00056 0.00101 -0.00099
O29 0.00039 0.00028 -0.00023
O30 0.00094 0.00441 0.00064
O31 -0.00013 -0.00027 -0.00053
O32 -0.00007 0.00008 -0.00312
O33 -0.00016 -0.00110 -0.00251
O34 0.00014 0.00195 0.00100
O35 0.00088 0.00010 -0.00496
O36 -0.00001 -0.00013 -0.00097
K1 -0.00081 0.00045 0.00003
K2 -0.00003 0.00255 0.00020
K3 -0.00056 -0.00062 -0.00062
K4 -0.00119 0.00169 -0.00039
Ag1 -0.00061 0.00268 0.00483
Ag2 0.00075 -0.00312 -0.00206
Sb1 0.00340 -0.00354 0.00290
Sb2 0.00200 -0.00010 -0.00350
Sb3 -0.02844 0.04606 -0.00076
Sb4 0.02987 0.05022 -0.00032
Sb5 -0.00093 -0.01720 0.00405
Sb6 -0.00042 -0.00131 0.00536
Sb7 0.00174 -0.00469 -0.00114
Sb8 -0.00079 -0.00482 -0.00033
Sb9 -0.00087 -0.00164 -0.00483
Sb10 -0.00065 -0.01955 -0.00656
Sb11 0.00035 -0.00146 0.00215
Sb12 0.00077 -0.00181 0.00089
Hg1 0.00175 0.01710 -0.00425
Hg2 -0.00556 -0.00190 -0.00046
Hg3 -0.00014 -0.00381 0.00113
Hg4 -0.00116 -0.00315 -0.00111
Tl1 0.00175 0.00266 0.00123
Tl2 0.00133 0.00196 -0.00308

O7 moved by 0.00003 -0.01500 0.00000
O1 0.00079 0.00263 -0.00101
O2 -0.00003 -0.00042 0.00095
O3 0.01038 0.00189 -0.00493
O4 -0.00703 0.00155 0.00444
O5 0.01473 0.00232 0.00547
O6 -0.01150 0.00210 -0.00313
O7 0.00043 0.13623 -0.00353
O8 0.00226 -0.01109 0.00168
O9 -0.01227 -0.01257 -0.01159
O10 0.01217 -0.01076 0.01407
O11 -0.01165 -0.01311 0.01215
O12 0.01255 -0.01273 -0.01336
O13 0.00003 -0.00084 -0.00105
O14 0.00038 0.00021 0.00428
O15 0.00154 -0.00030 0.00054
O16 -0.00035 -0.00452 0.00065
O17 0.00088 -0.00661 -0.00117
O18 -0.00029 0.00016 0.00193
O19 -0.00143 -0.00235 -0.00040
O20 -0.00047 -0.00014 -0.00312
O21 0.00066 -0.00022 -0.00090
O22 0.00115 0.00154 -0.00064
O23 0.00038 -0.00090 -0.00012
O24 0.00154 -0.00183 -0.00273
O25 -0.00041 -0.00141 0.00080
O26 0.00009 0.00107 -0.00435
O27 0.00071 -0.00584 0.00058
O28 -0.00065 -0.00001 -0.00228
O29 0.00038 -0.00034 -0.00090
O30 -0.00019 -0.00481 -0.00102
O31 -0.00026 -0.00237 -0.00112
O32 0.00047 0.00074 0.00327
O33 -0.00053 -0.00070 0.00008
O34 -0.00077 -0.00018 0.00345
O35 0.00078 0.00003 -0.00048
O36 0.00058 0.00065 0.00075
K1 -0.00069 0.00043 -0.00099
K2 0.00120 -0.00060 -0.00200
K3 -0.00058 -0.00058 0.00079
K4 0.00020 -0.00152 0.00163
Ag1 -0.00143 -0.00101 -0.00603
Ag2 -0.00195 0.00139 -0.00068
Sb1 -0.00127 0.00346 -0.00236
Sb2 0.00097 0.00304 0.00021
Sb3 0.03133 -0.04896 0.00033
Sb4 -0.03377 -0.05121 0.00272
Sb5 -0.00286 0.02205 -0.00796
Sb6 -0.00054 0.00078 -0.00275
Sb7 0.00137 0.00128 0.00042
Sb8 -0.00060 0.00121 0.00353
Sb9 -0.00051 0.00040 0.00388
Sb10 -0.00174 0.01991 0.00503
Sb11 -0.00071 0.00395 0.00076
Sb12 0.00160 0.00348 -0.00187
Hg1 -0.00395 -0.01681 0.00610
Hg2 0.00166 0.00595 0.00327
Hg3 -0.00016 0.00250 0.00093
Hg4 -0.00135 0.00226 -0.00098
Tl1 -0.00031 -0.00419 -0.00193
Tl2 -0.00093 -0.00428 0.00070

O7 moved by -0.00431 -0.00611 0.01300
O1 -0.00483 0.00159 -0.00408
O2 -0.00087 -0.00001 -0.00385
O3 -0.02162 0.01063 0.00498
O4 -0.02421 -0.00935 0.00937
O5 0.01015 0.00178 -0.00185
O6 -0.00450 -0.00091 -0.00439
O7 0.12019 0.05966 -0.05533
O8 0.00250 -0.00596 -0.00233
O9 0.00330 0.00022 -0.00633
O10 0.01331 -0.00909 0.00608
O11 -0.01133 -0.02272 0.01140
O12 -0.00105 0.01027 0.00048
O13 0.00030 0.00022 0.00006
O14 0.00079 -0.00089 0.00401
O15 0.00147 -0.00004 0.00157
O16 -0.00032 -0.00445 0.00079
O17 0.00103 -0.00448 -0.00156
O18 -0.00115 0.00023 0.00407
O19 -0.00167 -0.00139 -0.00005
O20 -0.00102 0.00122 0.00201
O21 0.00088 0.00124 -0.00004
O22 0.00099 0.00205 0.00161
O23 0.00060 -0.00050 0.00173
O24 0.00192 0.00192 -0.00124
O25 0.00019 -0.00080 0.00039
O26 0.00114 0.00280 0.00097
O27 0.00001 -0.00046 0.00162
O28 0.00008 0.00061 0.00051
O29 0.00054 -0.00008 0.00070
O30 0.00078 -0.00143 0.00003
O31 -0.00074 -0.00169 -0.00043
O32 -0.00114 -0.00099 0.00486
O33 -0.00044 -0.00130 0.00054
O34 -0.00119 0.00051 0.00277
O35 0.00158 -0.00132 -0.00143
O36 0.00031 -0.00034 0.00175
K1 -0.00089 0.00103 -0.00146
K2 0.00136 0.00069 -0.00374
K3 -0.00033 -0.00105 -0.00049
K4 -0.00044 -0.00085 0.00004
Ag1 -0.00235 -0.00160 -0.00283
Ag2 -0.00186 0.00043 0.00017
Sb1 0.00633 0.01098 -0.00075
Sb2 0.00967 -0.00804 -0.00039
Sb3 -0.02316 -0.00890 0.02420
Sb4 -0.05186 -0.03334 0.02674
Sb5 -0.00969 0.02098 -0.00463
Sb6 0.00029 0.00282 -0.00480
Sb7 0.00172 -0.00169 -0.00381
Sb8 -0.00095 -0.00140 0.00122
Sb9 -0.00148 -0.00281 -0.00343
Sb10 -0.00824 -0.00035 0.00084
Sb11 -0.00050 0.00265 -0.00114
Sb12 0.00148 0.00202 -0.00399
Hg1 -0.00550 -0.00919 0.00379
Hg2 0.00093 0.00383 0.00350
Hg3 0.00067 0.00206 0.00175
Hg4 -0.00039 -0.00060 -0.00030
Tl1 -0.00063 -0.00255 -0.00377
Tl2 -0.00015 -0.00187 -0.00612

O7 moved by 0.00431 0.00611 -0.01300
O1 0.00554 0.00124 0.00223
O2 0.00202 -0.00051 0.00589
O3 0.01957 -0.01120 -0.00516
O4 0.02513 0.00839 -0.01024
O5 -0.00949 -0.00139 0.00109
O6 -0.00168 -0.00077 0.00716
O7 -0.11745 -0.05979 0.05658
O8 -0.00110 0.00588 0.00544
O9 -0.00349 0.00106 0.00751
O10 -0.01151 0.01222 -0.00260
O11 0.01152 0.02283 -0.01062
O12 0.00293 -0.01129 -0.00189
O13 -0.00055 0.00060 -0.00048
O14 -0.00029 0.00239 -0.00500
O15 0.00160 0.00022 -0.00084
O16 0.00098 0.00421 -0.00147
O17 0.00006 0.00196 -0.00040
O18 0.00045 0.00102 -0.00118
O19 -0.00058 -0.00079 -0.00105
O20 0.00000 -0.00217 -0.00211
O21 0.00264 -0.00019 0.00395
O22 0.00075 0.00048 -0.00053
O23 0.00069 -0.00178 0.00100
O24 0.00192 -0.00223 -0.00159
O25 -0.00079 -0.00025 -0.00132
O26 -0.00086 0.00084 -0.00007
O27 0.00099 -0.00075 -0.00016
O28 -0.00128 0.00040 -0.00376
O29 0.00023 0.00003 -0.00181
O30 -0.00002 0.00106 -0.00039
O31 0.00035 -0.00093 -0.00121
O32 0.00156 0.00182 -0.00474
O33 -0.00025 -0.00049 -0.00297
O34 0.00054 0.00127 0.00165
O35 0.00005 0.00150 -0.00402
O36 0.00027 0.00088 -0.00196
K1 -0.00061 -0.00015 0.00050
K2 -0.00018 0.00126 0.00191
K3 -0.00081 -0.00015 0.00065
K4 -0.00055 0.00103 0.00120
Ag1 0.00031 0.00307 0.00126
Ag2 0.00065 -0.00219 -0.00291
Sb1 -0.00424 -0.01115 0.00131
Sb2 -0.00660 0.01094 -0.00294
Sb3 0.02406 0.00589 -0.02447
Sb4 0.04712 0.03148 -0.02518
Sb5 0.00572 -0.01608 0.00079
Sb6 -0.00126 -0.00337 0.00743
Sb7 0.00141 -0.00171 0.00310
Sb8 -0.00045 -0.00220 0.00201
Sb9 0.00010 0.00157 0.00245
Sb10 0.00583 0.00058 -0.00247
Sb11 0.00014 -0.00020 0.00403
Sb12 0.00089 -0.00039 0.00299
Hg1 0.00336 0.00893 -0.00129
Hg2 -0.00484 0.00015 -0.00067
Hg3 -0.00095 -0.00336 0.00032
Hg4 -0.00212 -0.00032 -0.00179
Tl1 0.00204 0.00101 0.00305
Tl2 0.00055 -0.00042 0.00380

O8 moved by 0.01500 0.00000 0.00000
O1 0.00477 0.00109 -0.00090
O2 0.00075 -0.00005 0.00116
O3 -0.00020 -0.00209 -0.00020
O4 0.00110 0.00052 -0.00038
O5 0.00057 -0.00176 -0.00031
O6 -0.00196 0.00035 0.00153
O7 -0.00357 -0.00139 0.00044
O8 -0.06278 0.01158 0.00019
O9 0.00425 -0.01205 0.00824
O10 0.00339 0.01243 0.00985
O11 0.00470 -0.01218 -0.00756
O12 0.00323 0.01023 -0.00878
O13 -0.00213 0.00050 -0.00014
O14 -0.00101 0.00061 -0.00107
O15 0.00115 0.00041 0.00192
O16 0.00600 0.00497 -0.01615
O17 0.00667 -0.00725 0.01686
O18 -0.00057 0.00029 -0.00035
O19 0.00232 -0.00105 -0.00053
O20 -0.00029 -0.00047 -0.00001
O21 0.00220 0.00020 0.00111
O22 0.00082 0.00134 0.00041
O23 0.00065 -0.00127 0.00152
O24 0.00241 0.00091 -0.00148
O25 -0.00211 -0.00022 -0.00062
O26 -0.00102 0.00158 0.00106
O27 0.00604 -0.00635 -0.01447
O28 -0.00076 0.00024 0.00007
O29 -0.00001 0.00031 -0.00202
O30 0.00618 0.00524 0.01536
O31 0.00303 -0.00117 -0.00085
O32 0.00033 0.00037 -0.00009
O33 -0.00037 -0.00099 -0.00139
O34 -0.00041 0.00197 0.00193
O35 0.00121 -0.00005 -0.00214
O36 0.00025 0.00036 -0.00007
K1 -0.00104 0.00037 -0.00040
K2 0.00034 0.00142 -0.00012
K3 -0.00084 -0.00066 0.00001
K4 -0.00075 0.00057 -0.00012
Ag1 -0.00016 0.00091 -0.00127
Ag2 -0.00093 -0.00095 -0.00144
Sb1 -0.00103 -0.00050 0.00029
Sb2 -0.00115 0.00099 -0.00186
Sb3 -0.00233 -0.00877 -0.00017
Sb4 -0.00402 0.01044 0.00099
Sb5 0.02089 -0.00066 -0.00296
Sb6 0.00073 -0.00034 0.00151
Sb7 0.00045 -0.00607 0.00395
Sb8 -0.00212 0.00258 -0.00222
Sb9 0.00037 -0.00068 -0.00061
Sb10 0.02098 -0.00271 0.00055
Sb11 -0.00134 -0.00342 -0.00252
Sb12 0.00005 0.00451 0.00278
Hg1 0.00063 0.00013 0.00283
Hg2 -0.00370 0.00020 0.00025
Hg3 -0.00533 -0.00085 0.00095
Hg4 -0.00602 -0.00053 -0.00104
Tl1 0.00098 -0.00138 -0.00171
Tl2 0.00054 -0.00176 0.00014

O8 moved by -0.01500 0.00000 0.00000
O1 -0.00404 0.00168 -0.00095
O2 0.00040 -0.00047 0.00086
O3 -0.00152 0.00129 -0.00015
O4 -0.00086 -0.00165 -0.00018
O5 0.00017 0.00219 -0.00044
O6 -0.00400 -0.00193 0.00127
O7 0.00346 0.00176 0.00010
O8 0.06415 -0.01046 0.00296
O9 -0.00457 0.01341 -0.00719
O10 -0.00181 -0.00914 -0.00629
O11 -0.00416 0.01306 0.00815
O12 -0.00131 -0.01112 0.00720
O13 0.00187 0.00031 -0.00027
O14 0.00149 0.00085 0.00001
O15 0.00192 -0.00022 -0.00118
O16 -0.00540 -0.00522 0.01570
O17 -0.00550 0.00463 -0.01857
O18 -0.00013 0.00097 0.00326
O19 -0.00456 -0.00114 -0.00056
O20 -0.00072 -0.00048 -0.00009
O21 0.00132 0.00087 0.00278
O22 0.00092 0.00119 0.00067
O23 0.00063 -0.00100 0.00120
O24 0.00142 -0.00123 -0.00136
O25 0.00152 -0.00084 -0.00033
O26 0.00130 0.00204 -0.00012
O27 -0.00497 0.00503 0.01572
O28 -0.00045 0.00077 -0.00335
O29 0.00078 -0.00036 0.00089
O30 -0.00548 -0.00569 -0.01596
O31 -0.00342 -0.00145 -0.00080
O32 0.00007 0.00045 0.00025
O33 -0.00032 -0.00081 -0.00104
O34 -0.00029 -0.00019 0.00248
O35 0.00046 0.00020 -0.00330
O36 0.00032 0.00016 -0.00016
K1 -0.00046 0.00051 -0.00056
K2 0.00083 0.00054 -0.00168
K3 -0.00029 -0.00054 0.00015
K4 -0.00023 -0.00041 0.00136
Ag1 -0.00186 0.00054 -0.00030
Ag2 -0.00040 -0.00099 -0.00128
Sb1 0.00316 0.00042 0.00026
Sb2 0.00414 0.00187 -0.00147
Sb3 0.00365 0.00550 -0.00024
Sb4 0.00149 -0.01199 0.00145
Sb5 -0.02459 0.00490 -0.00181
Sb6 -0.00169 -0.00019 0.00111
Sb7 0.00268 0.00265 -0.00467
Sb8 0.00072 -0.00619 0.00544
Sb9 -0.00175 -0.00056 -0.00036
Sb10 -0.02328 0.00248 -0.00126
Sb11 0.00099 0.00587 0.00544
Sb12 0.00231 -0.00287 -0.00377
Hg1 -0.00266 -0.00110 -0.00012
Hg2 -0.00026 0.00361 0.00255
Hg3 0.00504 -0.00046 0.00109
Hg4 0.00353 -0.00036 -0.00104
Tl1 0.00046 -0.00014 0.00098
Tl2 -0.00015 -0.00054 -0.00248

O8 moved by -0.00003 0.01500 0.00000
O1 -0.00010 0.00324 -0.00116
O2 0.00007 0.00132 0.00037
O3 -0.00145 0.00452 0.00043
O4 0.00050 0.00544 -0.00127
O5 0.00175 0.00675 -0.00134
O6 -0.00232 0.00429 0.00196
O7 -0.00032 0.01124 -0.00145
O8 0.01166 -0.13873 0.00029
O9 -0.01130 0.01363 -0.01110
O10 0.01071 0.01352 0.01451
O11 -0.01076 0.01289 0.01197
O12 0.01082 0.01207 -0.01365
O13 0.00006 0.00065 -0.00086
O14 0.00032 0.00007 0.00511
O15 0.00206 -0.00059 -0.00112
O16 0.00498 -0.00223 -0.01039
O17 -0.00578 -0.00246 -0.01508
O18 -0.00071 -0.00013 0.00034
O19 -0.00159 -0.00089 -0.00133
O20 -0.00038 0.00046 0.00046
O21 0.00192 0.00071 0.00236
O22 0.00133 0.00194 -0.00046
O23 0.00030 -0.00053 0.00027
O24 0.00242 0.00089 -0.00190
O25 -0.00037 -0.00111 0.00107
O26 0.00011 0.00156 -0.00501
O27 -0.00483 -0.00168 0.01096
O28 -0.00091 -0.00059 -0.00002
O29 0.00096 -0.00102 0.00098
O30 0.00488 -0.00248 0.00905
O31 -0.00026 -0.00169 0.00005
O32 0.00039 0.00148 0.00028
O33 -0.00070 -0.00035 0.00021
O34 0.00159 0.00105 0.00363
O35 0.00003 -0.00057 -0.00227
O36 0.00079 0.00084 0.00136
K1 -0.00065 0.00059 -0.00081
K2 0.00080 0.00030 -0.00264
K3 -0.00049 -0.00042 0.00029
K4 -0.00022 -0.00083 0.00214
Ag1 -0.00180 -0.00069 0.00056
Ag2 0.00565 0.00150 -0.00123
Sb1 0.00020 -0.00464 0.00031
Sb2 0.00144 -0.00357 -0.00085
Sb3 -0.00247 -0.02106 0.00033
Sb4 0.00253 -0.02279 0.00235
Sb5 -0.00575 0.05367 0.03489
Sb6 -0.00070 0.00069 -0.00082
Sb7 0.00147 -0.00313 0.00214
Sb8 -0.00020 -0.00469 0.00472
Sb9 -0.00087 0.00033 0.00090
Sb10 -0.00440 0.04964 -0.03520
Sb11 -0.00033 0.00153 -0.00196
Sb12 0.00152 0.00030 -0.00339
Hg1 -0.00464 -0.00460 -0.00118
Hg2 -0.00586 0.01676 0.00384
Hg3 -0.00012 0.00267 0.00015
Hg4 -0.00160 0.00230 -0.00008
Tl1 0.00062 -0.00327 -0.00308
Tl2 0.00004 -0.00409 0.00136

O8 moved by 0.00003 -0.01500 0.00000
O1 0.00084 -0.00046 -0.00069
O2 0.00109 -0.00181 0.00166
O3 -0.00029 -0.00532 -0.00076
O4 -0.00024 -0.00657 0.00070
O5 -0.00106 -0.00634 0.00059
O6 -0.00364 -0.00586 0.00085
O7 0.00022 -0.01090 0.00201
O8 -0.01063 0.14060 0.00271
O9 0.01077 -0.01237 0.01199
O10 -0.00891 -0.01028 -0.01074
O11 0.01110 -0.01211 -0.01122
O12 -0.00869 -0.01302 0.01186
O13 -0.00032 0.00019 0.00044
O14 0.00015 0.00139 -0.00615
O15 0.00100 0.00076 0.00185
O16 -0.00434 0.00213 0.00969
O17 0.00692 0.00005 0.01320
O18 0.00000 0.00137 0.00254
O19 -0.00063 -0.00128 0.00022
O20 -0.00062 -0.00140 -0.00054
O21 0.00156 0.00039 0.00149
O22 0.00042 0.00060 0.00153
O23 0.00099 -0.00173 0.00245
O24 0.00141 -0.00119 -0.00094
O25 -0.00023 0.00008 -0.00201
O26 0.00017 0.00205 0.00592
O27 0.00587 0.00054 -0.00950
O28 -0.00029 0.00159 -0.00323
O29 -0.00018 0.00097 -0.00209
O30 -0.00414 0.00219 -0.00940
O31 -0.00012 -0.00092 -0.00168
O32 0.00001 -0.00065 -0.00014
O33 0.00002 -0.00145 -0.00264
O34 -0.00230 0.00076 0.00076
O35 0.00161 0.00076 -0.00316
O36 -0.00021 -0.00031 -0.00158
K1 -0.00085 0.00030 -0.00015
K2 0.00036 0.00166 0.00083
K3 -0.00065 -0.00077 -0.00013
K4 -0.00076 0.00100 -0.00090
Ag1 -0.00022 0.00211 -0.00214
Ag2 -0.00728 -0.00351 -0.00149
Sb1 0.00194 0.00450 0.00023
Sb2 0.00155 0.00638 -0.00248
Sb3 0.00371 0.01774 -0.00075
Sb4 -0.00499 0.02121 0.00007
Sb5 0.00196 -0.04933 -0.03704
Sb6 -0.00026 -0.00121 0.00346
Sb7 0.00164 -0.00033 -0.00279
Sb8 -0.00120 0.00106 -0.00144
Sb9 -0.00051 -0.00157 -0.00187
Sb10 0.00199 -0.04975 0.03195
Sb11 -0.00004 0.00086 0.00483
Sb12 0.00085 0.00130 0.00234
Hg1 0.00262 0.00354 0.00388
Hg2 0.00279 -0.01403 -0.00096
Hg3 -0.00018 -0.00397 0.00192
Hg4 -0.00090 -0.00318 -0.00202
Tl1 0.00082 0.00175 0.00234
Tl2 0.00035 0.00179 -0.00368

O8 moved by -0.00431 -0.00611 0.01300
O1 -0.00062 0.00067 -0.00560
O2 0.00077 -0.00107 -0.00271
O3 -0.00171 -0.00016 -0.00158
O4 -0.00133 -0.00570 -0.00092
O5 0.00048 -0.00376 -0.00111
O6 -0.00265 -0.00119 -0.00002
O7 0.00102 -0.00391 -0.00300
O8 0.01364 0.04826 -0.37586
O9 0.01410 -0.01817 -0.00144
O10 0.00685 0.01087 -0.00835
O11 -0.00757 0.01573 -0.00694
O12 -0.01436 -0.02619 0.00433
O13 0.00000 -0.00261 0.00179
O14 0.00048 0.00460 0.00568
O15 0.00066 0.00153 0.00574
O16 -0.02132 -0.01501 0.03260
O17 0.02219 -0.01648 0.03033
O18 0.00008 0.00222 0.00788
O19 -0.00139 -0.00378 0.00215
O20 -0.00047 -0.00140 0.00289
O21 0.00271 -0.00326 -0.00036
O22 -0.00041 -0.00176 0.00423
O23 0.00189 -0.00395 0.00491
O24 0.00013 -0.00442 -0.00254
O25 0.00055 0.00252 0.00069
O26 0.00069 -0.00154 0.01108
O27 -0.01810 0.01743 0.02916
O28 -0.00057 -0.00008 0.00272
O29 0.00108 -0.00091 0.00447
O30 0.01442 0.01335 0.01534
O31 -0.00160 0.00166 0.00139
O32 -0.00007 0.00047 0.00317
O33 -0.00129 0.00152 0.00140
O34 -0.00013 0.00407 0.00002
O35 -0.00011 0.00402 -0.00522
O36 0.00118 0.00270 0.00250
K1 -0.00088 -0.00058 -0.00224
K2 0.00105 -0.00008 -0.00236
K3 -0.00034 0.00034 -0.00192
K4 -0.00103 0.00157 -0.00175
Ag1 -0.00120 0.00151 0.00018
Ag2 -0.00346 -0.00196 0.00355
Sb1 0.00222 0.00113 0.00184
Sb2 0.00220 0.00478 -0.00043
Sb3 0.00302 0.00866 0.02267
Sb4 -0.00221 0.00528 0.02410
Sb5 -0.00957 0.02597 0.11513
Sb6 -0.00017 -0.00473 -0.00655
Sb7 0.00350 0.01174 -0.01389
Sb8 -0.00237 0.01074 -0.01041
Sb9 -0.00149 0.00304 -0.00983
Sb10 -0.00397 -0.05620 0.12607
Sb11 -0.00131 -0.00942 -0.00727
Sb12 0.00302 -0.01301 -0.01175
Hg1 0.00111 0.00111 0.00363
Hg2 -0.00025 -0.00306 0.00917
Hg3 0.00064 -0.00204 0.00678
Hg4 0.00153 -0.00177 0.00427
Tl1 0.00005 -0.00200 -0.00209
Tl2 0.00071 0.00273 -0.00572

O8 moved by 0.00431 0.00611 -0.01300
O1 0.00138 0.00212 0.00381
O2 0.00039 0.00054 0.00474
O3 0.00000 -0.00066 0.00123
O4 0.00158 0.00465 0.00037
O5 0.00030 0.00425 0.00038
O6 -0.00334 -0.00042 0.00282
O7 -0.00115 0.00438 0.00357
O8 -0.01142 -0.05727 0.38700
O9 -0.01476 0.01970 0.00271
O10 -0.00539 -0.00795 0.01169
O11 0.00822 -0.01509 0.00730
O12 0.01680 0.02593 -0.00597
O13 -0.00023 0.00340 -0.00221
O14 0.00000 -0.00312 -0.00680
O15 0.00239 -0.00132 -0.00498
O16 0.02126 0.01451 -0.03237
O17 -0.02053 0.01376 -0.03181
O18 -0.00076 -0.00094 -0.00491
O19 -0.00089 0.00157 -0.00322
O20 -0.00054 0.00045 -0.00303
O21 0.00082 0.00429 0.00423
O22 0.00216 0.00430 -0.00318
O23 -0.00061 0.00167 -0.00220
O24 0.00369 0.00404 -0.00034
O25 -0.00118 -0.00362 -0.00163
O26 -0.00042 0.00517 -0.01015
O27 0.01973 -0.01924 -0.02843
O28 -0.00065 0.00108 -0.00601
O29 -0.00032 0.00087 -0.00566
O30 -0.01403 -0.01403 -0.01586
O31 0.00127 -0.00432 -0.00307
O32 0.00048 0.00036 -0.00300
O33 0.00061 -0.00332 -0.00384
O34 -0.00055 -0.00234 0.00445
O35 0.00179 -0.00393 -0.00018
O36 -0.00062 -0.00218 -0.00273
K1 -0.00062 0.00146 0.00129
K2 0.00012 0.00204 0.00058
K3 -0.00080 -0.00154 0.00209
K4 0.00004 -0.00142 0.00299
Ag1 -0.00084 -0.00006 -0.00171
Ag2 0.00212 0.00007 -0.00631
Sb1 -0.00014 -0.00122 -0.00134
Sb2 0.00079 -0.00188 -0.00285
Sb3 -0.00169 -0.01201 -0.02344
Sb4 -0.00035 -0.00686 -0.02187
Sb5 0.00596 -0.01713 -0.11144
Sb6 -0.00080 0.00416 0.00919
Sb7 -0.00038 -0.01505 0.01315
Sb8 0.00100 -0.01432 0.01367
Sb9 0.00013 -0.00428 0.00893
Sb10 0.00031 0.06229 -0.14308
Sb11 0.00094 0.01194 0.01021
Sb12 -0.00066 0.01480 0.01084
Hg1 -0.00319 -0.00210 -0.00099
Hg2 -0.00350 0.00687 -0.00636
Hg3 -0.00090 0.00067 -0.00466
Hg4 -0.00410 0.00089 -0.00645
Tl1 0.00139 0.00050 0.00141
Tl2 -0.00032 -0.00508 0.00340

O9 moved by 0.01500 0.00000 0.00000
O1 0.04068 -0.00887 -0.01719
O2 0.00139 -0.00112 0.00014
O3 -0.00196 -0.00237 -0.00224
O4 0.00381 0.00045 0.00127
O5 0.00356 -0.01919 0.00184
O6 -0.00102 -0.00374 -0.00069
O7 -0.00303 0.01219 0.00888
O8 0.00509 -0.01120 0.01464
O9 -0.20877 0.15600 0.06457
O10 0.00475 0.00398 0.00251
O11 -0.00741 0.00476 -0.00424
O12 0.03077 0.00515 0.00432
O13 0.00009 0.00048 -0.00045
O14 -0.00004 0.00126 -0.00198
O15 0.00129 0.00001 0.00169
O16 -0.00067 0.00004 0.00043
O17 0.00239 -0.00195 0.00098
O18 0.00053 0.00122 0.00121
O19 -0.00124 -0.00074 -0.00131
O20 -0.00060 -0.00076 -0.00158
O21 0.00220 -0.00007 0.00103
O22 0.00205 0.00273 -0.00204
O23 -0.00096 0.00046 0.00021
O24 0.00157 -0.00073 -0.00232
O25 -0.00082 -0.00106 -0.00053
O26 0.00341 -0.00432 -0.01847
O27 0.00549 -0.00614 -0.00024
O28 -0.00197 -0.00078 -0.00244
O29 0.00162 -0.00180 -0.00147
O30 -0.00556 -0.00253 -0.00229
O31 0.00003 -0.00155 -0.00062
O32 0.00169 -0.00047 0.00162
O33 0.00024 -0.00154 -0.00145
O34 -0.00161 -0.00301 0.00407
O35 0.00186 -0.00054 -0.00207
O36 -0.00015 -0.00038 -0.00026
K1 -0.00054 0.00043 -0.00020
K2 0.00060 0.00124 0.00006
K3 -0.00130 -0.00097 -0.00033
K4 0.00382 -0.00549 0.00794
Ag1 -0.00070 0.00065 -0.00110
Ag2 0.00051 0.00004 -0.00144
Sb1 -0.00590 0.00465 -0.00178
Sb2 0.00151 0.00344 0.00081
Sb3 -0.02158 -0.00751 -0.01513
Sb4 0.03050 -0.01857 -0.01421
Sb5 0.00135 -0.00423 -0.01127
Sb6 -0.00141 0.00015 0.00086
Sb7 0.00165 -0.00243 0.00121
Sb8 -0.00091 -0.00217 0.00156
Sb9 0.00102 0.00242 0.00918
Sb10 0.12168 -0.08660 -0.02790
Sb11 0.00153 0.00459 0.00215
Sb12 -0.00065 0.00368 -0.00034
Hg1 0.00231 -0.00001 0.00198
Hg2 -0.00435 0.00493 0.00110
Hg3 -0.00054 -0.00186 0.00278
Hg4 -0.00598 -0.00443 -0.00305
Tl1 0.00070 -0.00062 0.00031
Tl2 -0.00201 -0.00522 0.00124

O9 moved by -0.01500 0.00000 0.00000
O1 -0.04056 0.01187 0.01591
O2 -0.00024 0.00057 0.00187
O3 0.00026 0.00152 0.00184
O4 -0.00355 -0.00150 -0.00185
O5 -0.00262 0.01964 -0.00261
O6 -0.00497 0.00220 0.00351
O7 0.00261 -0.01175 -0.00833
O8 -0.00372 0.01086 -0.01120
O9 0.20139 -0.14703 -0.06040
O10 -0.00322 -0.00083 0.00105
O11 0.00792 -0.00397 0.00444
O12 -0.02786 -0.00602 -0.00577
O13 -0.00035 0.00034 0.00003
O14 0.00048 0.00024 0.00095
O15 0.00176 0.00018 -0.00095
O16 0.00133 -0.00022 -0.00112
O17 -0.00131 -0.00060 -0.00292
O18 -0.00123 0.00004 0.00169
O19 -0.00100 -0.00144 0.00022
O20 -0.00041 -0.00019 0.00146
O21 0.00132 0.00114 0.00286
O22 -0.00029 -0.00017 0.00307
O23 0.00222 -0.00271 0.00248
O24 0.00227 0.00041 -0.00053
O25 0.00022 0.00000 -0.00041
O26 -0.00306 0.00791 0.01883
O27 -0.00450 0.00490 0.00174
O28 0.00074 0.00176 -0.00083
O29 -0.00083 0.00171 0.00034
O30 0.00618 0.00205 0.00191
O31 -0.00042 -0.00110 -0.00103
O32 -0.00127 0.00129 -0.00146
O33 -0.00092 -0.00028 -0.00099
O34 0.00091 0.00476 0.00036
O35 -0.00020 0.00069 -0.00337
O36 0.00072 0.00089 0.00003
K1 -0.00096 0.00045 -0.00076
K2 0.00056 0.00072 -0.00185
K3 0.00016 -0.00023 0.00050
K4 -0.00471 0.00571 -0.00684
Ag1 -0.00132 0.00082 -0.00046
Ag2 -0.00173 -0.00180 -0.00129
Sb1 0.00791 -0.00469 0.00231
Sb2 0.00146 -0.00058 -0.00412
Sb3 0.02301 0.00391 0.01452
Sb4 -0.03278 0.01712 0.01670
Sb5 -0.00497 0.00896 0.00742
Sb6 0.00044 -0.00068 0.00177
Sb7 0.00146 -0.00101 -0.00189
Sb8 -0.00048 -0.00146 0.00167
Sb9 -0.00239 -0.00363 -0.01004
Sb10 -0.11747 0.07905 0.02342
Sb11 -0.00190 -0.00210 0.00075
Sb12 0.00301 -0.00198 -0.00064
Hg1 -0.00434 -0.00092 0.00071
Hg2 0.00045 -0.00094 0.00171
Hg3 0.00021 0.00052 -0.00073
Hg4 0.00343 0.00361 0.00094
Tl1 0.00075 -0.00090 -0.00103
Tl2 0.00241 0.00285 -0.00354

O9 moved by -0.00003 0.01500 0.00000
O1 -0.01984 0.00081 0.00532
O2 -0.00051 0.00365 0.00275
O3 -0.00207 0.00402 0.00494
O4 -0.00158 0.00015 -0.00238
O5 -0.01512 0.03468 -0.00287
O6 -0.00102 0.00236 0.00512
O7 0.02021 0.01343 0.01274
O8 -0.01192 0.01285 -0.01823
O9 0.14936 -0.26341 -0.13885
O10 -0.00160 -0.00392 0.00345
O11 0.00462 -0.01066 0.00375
O12 -0.00484 -0.01321 -0.00684
O13 -0.00014 0.00076 0.00004
O14 0.00058 -0.00025 0.00110
O15 0.00230 -0.00023 -0.00170
O16 0.00077 -0.00028 -0.00228
O17 0.00000 0.00016 -0.00502
O18 -0.00078 -0.00002 -0.00040
O19 -0.00132 -0.00034 -0.00162
O20 -0.00051 0.00006 0.00352
O21 0.00137 0.00236 0.00367
O22 -0.00050 -0.00079 0.00299
O23 0.00216 -0.00300 0.00271
O24 0.00239 0.00181 -0.00011
O25 -0.00261 0.00275 0.00097
O26 -0.00625 0.00124 0.01825
O27 -0.00382 0.00290 0.00133
O28 -0.00013 0.00055 0.00266
O29 -0.00032 0.00098 0.00119
O30 0.00504 0.03687 0.01879
O31 0.00227 0.00097 0.00067
O32 -0.00050 0.00269 -0.00357
O33 -0.00132 0.00099 -0.00035
O34 0.00332 0.01194 -0.00211
O35 -0.00028 0.00297 -0.00438
O36 0.00110 0.00195 0.00075
K1 -0.00078 0.00010 -0.00051
K2 0.00072 0.00091 -0.00237
K3 -0.00049 0.00027 -0.00067
K4 -0.00547 0.00734 -0.00695
Ag1 -0.00105 -0.00184 -0.00195
Ag2 -0.00198 -0.00429 0.00051
Sb1 0.01164 -0.01373 0.00547
Sb2 0.00184 -0.00383 -0.00613
Sb3 -0.00170 0.00699 0.00409
Sb4 -0.02481 0.09150 0.07985
Sb5 -0.00527 0.01538 0.00952
Sb6 -0.00034 -0.00246 0.00295
Sb7 0.00238 -0.00178 -0.00045
Sb8 -0.00116 -0.00308 0.00256
Sb9 -0.00110 -0.00223 -0.01140
Sb10 -0.07699 0.09257 0.02510
Sb11 -0.00511 -0.01236 -0.00995
Sb12 0.00248 -0.00418 -0.00167
Hg1 -0.00428 -0.00859 0.00279
Hg2 -0.00074 -0.00416 0.00194
Hg3 0.00035 0.00102 0.00231
Hg4 -0.00694 -0.00105 0.00042
Tl1 0.00064 -0.00090 -0.00294
Tl2 -0.00033 0.00057 0.00147

O9 moved by 0.00003 -0.01500 0.00000
O1 0.02047 0.00176 -0.00717
O2 0.00163 -0.00416 -0.00068
O3 0.00037 -0.00489 -0.00535
O4 0.00179 -0.00132 0.00181
O5 0.01545 -0.03323 0.00200
O6 -0.00491 -0.00394 -0.00232
O7 -0.01989 -0.01286 -0.01193
O8 0.01355 -0.01315 0.02174
O9 -0.15444 0.26485 0.13581
O10 0.00318 0.00708 0.00004
O11 -0.00407 0.01132 -0.00348
O12 0.00656 0.01223 0.00531
O13 -0.00012 0.00006 -0.00045
O14 -0.00012 0.00173 -0.00213
O15 0.00076 0.00041 0.00244
O16 -0.00012 0.00010 0.00159
O17 0.00110 -0.00271 0.00308
O18 0.00008 0.00126 0.00330
O19 -0.00092 -0.00184 0.00052
O20 -0.00050 -0.00101 -0.00361
O21 0.00215 -0.00128 0.00025
O22 0.00225 0.00332 -0.00192
O23 -0.00088 0.00074 0.00002
O24 0.00145 -0.00212 -0.00272
O25 0.00208 -0.00384 -0.00194
O26 0.00655 0.00259 -0.01742
O27 0.00477 -0.00406 0.00018
O28 -0.00106 0.00049 -0.00597
O29 0.00108 -0.00101 -0.00232
O30 -0.00440 -0.03841 -0.01967
O31 -0.00273 -0.00358 -0.00232
O32 0.00088 -0.00189 0.00367
O33 0.00064 -0.00280 -0.00209
O34 -0.00403 -0.01015 0.00650
O35 0.00193 -0.00281 -0.00107
O36 -0.00053 -0.00143 -0.00099
K1 -0.00072 0.00078 -0.00044
K2 0.00044 0.00105 0.00057
K3 -0.00064 -0.00148 0.00082
K4 0.00438 -0.00716 0.00799
Ag1 -0.00098 0.00329 0.00037
Ag2 0.00077 0.00253 -0.00328
Sb1 -0.00938 0.01361 -0.00488
Sb2 0.00115 0.00669 0.00276
Sb3 0.00296 -0.01014 -0.00439
Sb4 0.02014 -0.08849 -0.07048
Sb5 0.00159 -0.01064 -0.01333
Sb6 -0.00062 0.00194 -0.00028
Sb7 0.00075 -0.00165 -0.00027
Sb8 -0.00025 -0.00055 0.00064
Sb9 -0.00030 0.00095 0.01038
Sb10 0.08174 -0.09681 -0.02905
Sb11 0.00479 0.01485 0.01300
Sb12 -0.00013 0.00581 0.00069
Hg1 0.00219 0.00759 -0.00010
Hg2 -0.00316 0.00812 0.00087
Hg3 -0.00067 -0.00236 -0.00024
Hg4 0.00443 0.00006 -0.00253
Tl1 0.00080 -0.00062 0.00222
Tl2 0.00073 -0.00283 -0.00381

O9 moved by -0.00431 -0.00611 0.01300
O1 -0.02216 0.00978 0.00334
O2 0.00071 -0.00070 -0.00060
O3 -0.00169 0.00354 0.00199
O4 -0.00001 0.00036 -0.00379
O5 0.00370 -0.00514 -0.00534
O6 -0.00328 0.00176 0.00298
O7 0.00399 0.00183 -0.00551
O8 0.01136 -0.01224 0.00140
O9 0.05212 -0.05605 -0.16123
O10 0.00147 0.00193 0.00183
O11 0.00450 0.00015 0.02558
O12 -0.01086 -0.00203 -0.00934
O13 0.00004 -0.00009 0.00143
O14 0.00167 -0.00050 0.00528
O15 0.00189 -0.00165 0.00330
O16 -0.00068 -0.00348 0.00202
O17 0.00129 -0.00289 0.00167
O18 -0.00093 -0.00020 0.00378
O19 -0.00131 -0.00231 0.00155
O20 -0.00055 0.00051 0.00274
O21 0.00163 0.00070 0.00310
O22 -0.00083 -0.00092 0.00483
O23 0.00136 -0.00210 0.00558
O24 0.00187 0.00000 -0.00008
O25 -0.00036 -0.00028 -0.00087
O26 -0.01235 0.01314 0.02724
O27 -0.00148 0.00098 -0.00160
O28 0.00121 0.00315 -0.00060
O29 -0.00153 0.00343 0.00032
O30 0.00307 0.00417 -0.00358
O31 0.00023 -0.00093 -0.00186
O32 0.00047 -0.00208 -0.00041
O33 -0.00071 -0.00066 -0.00017
O34 -0.00050 0.00110 0.00129
O35 0.00095 -0.00016 -0.00373
O36 0.00072 0.00048 0.00090
K1 -0.00067 0.00087 -0.00143
K2 0.00109 -0.00010 -0.00306
K3 -0.00098 -0.00160 -0.00103
K4 0.00547 -0.00779 0.01978
Ag1 -0.00117 0.00010 -0.00117
Ag2 -0.00031 0.00034 -0.00074
Sb1 -0.00004 0.00170 0.00336
Sb2 0.00188 -0.00113 -0.00331
Sb3 0.00741 -0.00192 0.00984
Sb4 -0.01930 0.03738 0.07903
Sb5 -0.01275 0.01216 -0.01023
Sb6 -0.00073 0.00291 -0.00375
Sb7 0.00176 0.00127 -0.00628
Sb8 -0.00072 0.00082 -0.00445
Sb9 -0.00157 -0.00671 -0.01391
Sb10 -0.01847 0.00354 0.02819
Sb11 -0.00096 -0.00113 0.00161
Sb12 0.00208 -0.00091 0.00130
Hg1 -0.00015 0.00008 0.00320
Hg2 -0.00272 0.00466 0.00166
Hg3 0.00109 0.00146 -0.00033
Hg4 0.00032 0.00026 0.00267
Tl1 0.00010 -0.00189 -0.00245
Tl2 0.00435 0.00306 -0.00200

O9 moved by 0.00431 0.00611 -0.01300
O1 0.02246 -0.00689 -0.00508
O2 0.00044 0.00017 0.00260
O3 -0.00002 -0.00436 -0.00239
O4 0.00025 -0.00147 0.00323
O5 -0.00295 0.00564 0.00454
O6 -0.00270 -0.00332 -0.00018
O7 -0.00410 -0.00151 0.00594
O8 -0.00985 0.01198 0.00167
O9 -0.05059 0.05373 0.16182
O10 0.00012 0.00124 0.00165
O11 -0.00384 0.00058 -0.02435
O12 0.01276 0.00098 0.00788
O13 -0.00029 0.00091 -0.00185
O14 -0.00118 0.00197 -0.00624
O15 0.00118 0.00184 -0.00259
O16 0.00134 0.00325 -0.00273
O17 -0.00021 0.00035 -0.00366
O18 0.00023 0.00145 -0.00088
O19 -0.00093 0.00013 -0.00266
O20 -0.00046 -0.00146 -0.00284
O21 0.00189 0.00038 0.00079
O22 0.00260 0.00347 -0.00379
O23 -0.00008 -0.00017 -0.00288
O24 0.00196 -0.00032 -0.00277
O25 -0.00026 -0.00076 -0.00006
O26 0.01294 -0.00971 -0.02697
O27 0.00243 -0.00218 0.00309
O28 -0.00244 -0.00218 -0.00263
O29 0.00233 -0.00352 -0.00142
O30 -0.00233 -0.00445 0.00333
O31 -0.00061 -0.00169 0.00023
O32 -0.00007 0.00294 0.00059
O33 0.00002 -0.00113 -0.00225
O34 -0.00018 0.00070 0.00312
O35 0.00071 0.00033 -0.00171
O36 -0.00014 0.00006 -0.00111
K1 -0.00083 0.00001 0.00047
K2 0.00008 0.00204 0.00124
K3 -0.00015 0.00041 0.00118
K4 -0.00707 0.00853 -0.01971
Ag1 -0.00086 0.00136 -0.00038
Ag2 -0.00092 -0.00211 -0.00198
Sb1 0.00213 -0.00181 -0.00284
Sb2 0.00111 0.00397 -0.00001
Sb3 -0.00599 -0.00140 -0.01018
Sb4 0.01635 -0.03627 -0.07540
Sb5 0.00883 -0.00715 0.00645
Sb6 -0.00022 -0.00347 0.00636
Sb7 0.00137 -0.00469 0.00559
Sb8 -0.00069 -0.00445 0.00772
Sb9 0.00020 0.00550 0.01296
Sb10 0.01538 -0.00285 -0.02947
Sb11 0.00059 0.00354 0.00121
Sb12 0.00029 0.00256 -0.00234
Hg1 -0.00189 -0.00105 -0.00051
Hg2 -0.00117 -0.00071 0.00116
Hg3 -0.00137 -0.00276 0.00240
Hg4 -0.00287 -0.00120 -0.00475
Tl1 0.00133 0.00036 0.00172
Tl2 -0.00400 -0.00539 -0.00034

O10 moved by 0.01500 0.00000 0.00000
O1 0.03681 0.01156 -0.01551
O2 0.00136 0.00066 -0.00040
O3 0.00268 -0.00131 0.00069
O4 -0.00085 0.00128 -0.00287
O5 0.00304 0.00297 -0.00187
O6 0.00271 0.02191 0.00391
O7 -0.00199 -0.01103 0.00861
O8 0.00332 0.00966 0.01399
O9 0.00387 -0.00179 0.00153
O10 -0.19028 -0.13041 0.06283
O11 0.02828 -0.00480 0.00649
O12 -0.00504 -0.00393 -0.00418
O13 -0.00046 0.00123 -0.00011
O14 0.00426 0.00671 -0.01965
O15 0.00030 0.00147 -0.00020
O16 0.00564 0.00582 -0.00139
O17 -0.00487 0.00137 -0.00285
O18 0.00112 0.00252 0.00049
O19 -0.00095 -0.00107 -0.00016
O20 -0.00048 -0.00009 0.00236
O21 0.00012 0.00414 0.00373
O22 0.00136 0.00190 0.00045
O23 0.00021 -0.00068 0.00132
O24 0.00275 0.00058 -0.00076
O25 -0.00025 -0.00065 -0.00073
O26 -0.00021 0.00133 -0.00089
O27 -0.00086 -0.00056 0.00168
O28 -0.00141 -0.00011 -0.00221
O29 0.00066 -0.00066 -0.00031
O30 0.00221 0.00034 0.00065
O31 -0.00020 -0.00182 -0.00189
O32 0.00025 0.00074 -0.00145
O33 0.00091 -0.00243 -0.00371
O34 0.00012 0.00150 0.00120
O35 0.00025 0.00052 -0.00360
O36 -0.00092 -0.00097 -0.00190
K1 -0.00110 0.00065 -0.00111
K2 -0.00207 0.00213 -0.00062
K3 -0.00066 -0.00061 0.00027
K4 -0.00062 -0.00004 0.00124
Ag1 -0.00051 0.00065 -0.00089
Ag2 -0.00226 -0.00184 -0.00148
Sb1 0.00090 -0.00145 0.00314
Sb2 -0.00559 -0.00465 -0.00489
Sb3 0.03232 0.01382 -0.01293
Sb4 -0.02257 0.00614 -0.01271
Sb5 0.10629 0.07053 -0.01676
Sb6 0.00063 -0.00371 0.01107
Sb7 -0.00037 -0.00472 -0.00031
Sb8 0.00104 -0.00501 0.00207
Sb9 -0.00049 -0.00038 -0.00112
Sb10 0.00097 0.00610 -0.01010
Sb11 -0.00075 0.00156 0.00270
Sb12 0.00154 0.00184 0.00084
Hg1 -0.00211 0.00036 0.00042
Hg2 0.00039 -0.00045 0.00147
Hg3 -0.00505 0.00484 -0.00094
Hg4 -0.00111 -0.00003 0.00089
Tl1 0.00748 -0.00005 -0.00349
Tl2 0.00031 -0.00157 -0.00007

O10 moved by -0.01500 0.00000 0.00000
O1 -0.03558 -0.00857 0.01316
O2 -0.00023 -0.00122 0.00242
O3 -0.00441 0.00058 -0.00103
O4 0.00107 -0.00245 0.00235
O5 -0.00225 -0.00249 0.00111
O6 -0.00887 -0.02345 -0.00112
O7 0.00216 0.01146 -0.00808
O8 -0.00187 -0.00997 -0.01109
O9 -0.00410 0.00297 -0.00044
O10 0.19878 0.14086 -0.06154
O11 -0.02868 0.00563 -0.00613
O12 0.00702 0.00296 0.00288
O13 0.00021 -0.00043 -0.00031
O14 -0.00388 -0.00529 0.01921
O15 0.00278 -0.00132 0.00094
O16 -0.00497 -0.00603 0.00069
O17 0.00608 -0.00400 0.00089
O18 -0.00184 -0.00130 0.00243
O19 -0.00128 -0.00113 -0.00093
O20 -0.00054 -0.00085 -0.00247
O21 0.00339 -0.00310 0.00016
O22 0.00038 0.00063 0.00063
O23 0.00108 -0.00160 0.00141
O24 0.00108 -0.00091 -0.00208
O25 -0.00035 -0.00041 -0.00021
O26 0.00051 0.00232 0.00178
O27 0.00186 -0.00066 -0.00022
O28 0.00019 0.00112 -0.00108
O29 0.00011 0.00062 -0.00080
O30 -0.00145 -0.00075 -0.00104
O31 -0.00019 -0.00081 0.00023
O32 0.00015 0.00008 0.00163
O33 -0.00161 0.00065 0.00132
O34 -0.00081 0.00028 0.00321
O35 0.00140 -0.00037 -0.00184
O36 0.00152 0.00152 0.00171
K1 -0.00040 0.00023 0.00014
K2 0.00324 -0.00020 -0.00123
K3 -0.00047 -0.00058 -0.00011
K4 -0.00037 0.00021 0.00000
Ag1 -0.00153 0.00082 -0.00067
Ag2 0.00103 0.00010 -0.00124
Sb1 0.00124 0.00138 -0.00260
Sb2 0.00867 0.00755 0.00158
Sb3 -0.03122 -0.01705 0.01248
Sb4 0.01995 -0.00802 0.01536
Sb5 -0.11652 -0.07301 0.01509
Sb6 -0.00160 0.00323 -0.00855
Sb7 0.00349 0.00135 -0.00042
Sb8 -0.00243 0.00144 0.00116
Sb9 -0.00088 -0.00086 0.00014
Sb10 -0.00352 -0.00583 0.00852
Sb11 0.00039 0.00088 0.00022
Sb12 0.00084 -0.00020 -0.00185
Hg1 0.00006 -0.00130 0.00227
Hg2 -0.00429 0.00443 0.00135
Hg3 0.00479 -0.00608 0.00301
Hg4 -0.00138 -0.00088 -0.00297
Tl1 -0.00602 -0.00150 0.00285
Tl2 0.00008 -0.00072 -0.00230

O10 moved by -0.00003 0.01500 0.00000
O1 0.01705 0.00055 -0.00615
O2 0.00235 0.00427 -0.00163
O3 0.00055 -0.00005 0.00083
O4 0.00064 0.00338 -0.00597
O5 -0.00169 0.00349 -0.00335
O6 0.01603 0.03759 0.00439
O7 -0.01869 0.01258 -0.01250
O8 0.01136 0.01175 0.02139
O9 0.00224 -0.00489 -0.00081
O10 -0.13226 -0.24006 0.12948
O11 0.00557 -0.01184 0.00580
O12 -0.00256 -0.00925 -0.00303
O13 0.00182 0.00449 -0.00130
O14 0.00713 0.00013 -0.01791
O15 0.00154 0.00042 -0.00281
O16 0.00455 0.00354 -0.00200
O17 -0.00230 0.03429 -0.01621
O18 0.00063 0.00194 -0.00054
O19 -0.00316 0.00140 -0.00204
O20 0.00102 0.00151 0.00417
O21 -0.00172 0.01112 0.00576
O22 0.00167 0.00323 -0.00027
O23 0.00010 0.00109 0.00076
O24 0.00278 0.00340 -0.00049
O25 -0.00003 -0.00064 -0.00030
O26 -0.00010 0.00111 -0.00015
O27 0.00014 -0.00019 0.00316
O28 0.00073 -0.00020 0.00256
O29 0.00110 -0.00119 0.00112
O30 0.00073 0.00076 0.00388
O31 -0.00019 -0.00073 0.00101
O32 0.00039 0.00096 -0.00297
O33 0.00084 -0.00279 -0.00356
O34 0.00051 0.00283 0.00119
O35 0.00018 0.00149 -0.00400
O36 -0.00069 -0.00219 -0.00122
K1 -0.00040 0.00103 0.00047
K2 -0.00015 0.00299 -0.00163
K3 -0.00016 -0.00142 -0.00059
K4 -0.00050 0.00002 0.00157
Ag1 0.00022 -0.00280 -0.00184
Ag2 -0.00146 -0.00404 -0.00175
Sb1 0.00104 -0.00488 0.00482
Sb2 -0.00949 -0.01410 -0.00675
Sb3 0.02240 0.08000 -0.06922
Sb4 0.00057 0.00833 -0.00216
Sb5 0.06254 0.08325 -0.01843
Sb6 -0.00045 -0.00178 0.01184
Sb7 0.00105 -0.00742 0.00149
Sb8 0.00319 -0.01549 0.01217
Sb9 -0.00184 -0.00323 -0.00264
Sb10 0.00069 0.01246 -0.01299
Sb11 0.00033 0.00140 -0.00110
Sb12 0.00068 0.00093 -0.00123
Hg1 -0.00099 -0.00617 0.00322
Hg2 -0.00085 -0.00496 -0.00092
Hg3 0.00653 -0.00148 0.00004
Hg4 -0.00170 0.00097 -0.00298
Tl1 0.00016 0.00461 -0.00892
Tl2 0.00034 -0.00148 0.00121

O10 moved by 0.00003 -0.01500 0.00000
O1 -0.01629 0.00204 0.00432
O2 -0.00117 -0.00476 0.00356
O3 -0.00223 -0.00080 -0.00120
O4 -0.00042 -0.00458 0.00545
O5 0.00241 -0.00306 0.00260
O6 -0.02148 -0.03797 -0.00152
O7 0.01827 -0.01203 0.01281
O8 -0.01020 -0.01205 -0.01863
O9 -0.00255 0.00609 0.00197
O10 0.13828 0.24348 -0.12202
O11 -0.00484 0.01262 -0.00531
O12 0.00452 0.00820 0.00169
O13 -0.00214 -0.00370 0.00091
O14 -0.00669 0.00153 0.01698
O15 0.00151 -0.00020 0.00358
O16 -0.00385 -0.00367 0.00128
O17 0.00345 -0.03796 0.01468
O18 -0.00132 -0.00067 0.00345
O19 0.00098 -0.00357 0.00095
O20 -0.00201 -0.00247 -0.00420
O21 0.00525 -0.01004 -0.00185
O22 0.00007 -0.00069 0.00136
O23 0.00119 -0.00336 0.00198
O24 0.00106 -0.00372 -0.00236
O25 -0.00056 -0.00041 -0.00064
O26 0.00039 0.00254 0.00107
O27 0.00088 -0.00103 -0.00169
O28 -0.00193 0.00121 -0.00581
O29 -0.00032 0.00113 -0.00223
O30 0.00002 -0.00117 -0.00426
O31 -0.00020 -0.00189 -0.00265
O32 0.00001 -0.00014 0.00313
O33 -0.00153 0.00099 0.00113
O34 -0.00120 -0.00104 0.00320
O35 0.00148 -0.00133 -0.00145
O36 0.00126 0.00272 0.00100
K1 -0.00110 -0.00016 -0.00142
K2 0.00132 -0.00102 -0.00017
K3 -0.00098 0.00022 0.00074
K4 -0.00049 0.00015 -0.00034
Ag1 -0.00223 0.00426 0.00029
Ag2 0.00024 0.00228 -0.00097
Sb1 0.00109 0.00480 -0.00423
Sb2 0.01233 0.01692 0.00339
Sb3 -0.01929 -0.07975 0.06289
Sb4 -0.00305 -0.00975 0.00451
Sb5 -0.07266 -0.08246 0.01629
Sb6 -0.00049 0.00122 -0.00917
Sb7 0.00208 0.00398 -0.00222
Sb8 -0.00464 0.01192 -0.00910
Sb9 0.00046 0.00199 0.00162
Sb10 -0.00320 -0.01222 0.01139
Sb11 -0.00069 0.00106 0.00401
Sb12 0.00169 0.00072 0.00023
Hg1 -0.00105 0.00518 -0.00050
Hg2 -0.00305 0.00894 0.00378
Hg3 -0.00683 0.00004 0.00204
Hg4 -0.00079 -0.00188 0.00088
Tl1 0.00125 -0.00588 0.00834
Tl2 0.00005 -0.00080 -0.00357

O10 moved by -0.00431 -0.00611 0.01300
O1 -0.03279 -0.00672 0.00698
O2 -0.00051 -0.00322 0.00123
O3 -0.00195 -0.00227 -0.00415
O4 -0.00110 -0.00807 0.00703
O5 0.00195 -0.00499 0.00327
O6 -0.01417 -0.02609 -0.00708
O7 0.01922 -0.01202 0.00615
O8 0.00262 0.00331 -0.01261
O9 -0.00162 0.00496 0.00185
O10 0.16689 0.24497 -0.22743
O11 -0.01409 0.01171 -0.01302
O12 0.00744 0.00555 0.02007
O13 -0.00211 -0.00188 0.00034
O14 -0.01995 -0.01011 0.04081
O15 0.00300 -0.00245 0.00356
O16 -0.00496 -0.00431 -0.00203
O17 0.00541 -0.03423 0.00658
O18 -0.00372 -0.00362 0.00443
O19 0.00106 -0.00305 -0.00059
O20 -0.00018 -0.00090 -0.00415
O21 0.00519 -0.00761 -0.00255
O22 -0.00038 -0.00045 0.00212
O23 0.00196 -0.00266 0.00286
O24 0.00099 -0.00262 -0.00335
O25 -0.00018 -0.00017 0.00112
O26 0.00193 0.00384 0.00693
O27 -0.00018 0.00224 0.00143
O28 0.00119 0.00177 -0.00019
O29 -0.00060 0.00139 0.00009
O30 0.00089 0.00080 -0.00011
O31 -0.00050 -0.00068 0.00061
O32 -0.00027 -0.00083 0.00554
O33 -0.00321 0.00240 0.00504
O34 -0.00101 -0.00095 0.00452
O35 0.00138 -0.00122 -0.00032
O36 0.00230 0.00313 0.00451
K1 -0.00160 0.00070 -0.00238
K2 0.00236 -0.00127 -0.00010
K3 -0.00011 -0.00094 -0.00125
K4 -0.00060 0.00044 -0.00163
Ag1 -0.00141 0.00320 0.00149
Ag2 -0.00015 0.00020 -0.00027
Sb1 0.00116 0.00629 -0.00518
Sb2 0.00838 0.01261 0.00579
Sb3 -0.03026 -0.08867 0.12149
Sb4 0.00338 -0.00719 0.01343
Sb5 -0.07435 -0.06704 0.04382
Sb6 -0.00100 0.00715 -0.02126
Sb7 0.00367 0.00368 0.00022
Sb8 -0.00522 0.00974 -0.00566
Sb9 -0.00129 -0.00159 -0.00356
Sb10 -0.01205 -0.01770 -0.00014
Sb11 -0.00056 -0.00041 -0.00367
Sb12 0.00191 -0.00204 -0.00631
Hg1 -0.00103 0.00504 -0.00055
Hg2 -0.00202 0.00497 0.00543
Hg3 -0.00365 -0.00140 0.00617
Hg4 0.00011 -0.00332 -0.00113
Tl1 -0.00580 -0.00903 0.00264
Tl2 0.00023 0.00159 -0.00690

O10 moved by 0.00431 0.00611 -0.01300
O1 0.03456 0.00959 -0.00909
O2 0.00166 0.00272 0.00077
O3 0.00024 0.00151 0.00386
O4 0.00132 0.00694 -0.00757
O5 -0.00120 0.00551 -0.00406
O6 0.00837 0.02503 0.01019
O7 -0.01976 0.01264 -0.00563
O8 -0.00109 -0.00325 0.01603
O9 0.00136 -0.00384 -0.00071
O10 -0.16335 -0.24869 0.24303
O11 0.01490 -0.01103 0.01352
O12 -0.00569 -0.00681 -0.02224
O13 0.00184 0.00269 -0.00076
O14 0.01972 0.01138 -0.04071
O15 0.00009 0.00260 -0.00284
O16 0.00568 0.00417 0.00128
O17 -0.00424 0.03122 -0.00863
O18 0.00298 0.00480 -0.00154
O19 -0.00328 0.00088 -0.00052
O20 -0.00083 -0.00005 0.00411
O21 -0.00168 0.00871 0.00646
O22 0.00213 0.00299 -0.00106
O23 -0.00069 0.00039 -0.00015
O24 0.00285 0.00232 0.00050
O25 -0.00043 -0.00088 -0.00205
O26 -0.00167 -0.00023 -0.00612
O27 0.00119 -0.00352 0.00006
O28 -0.00243 -0.00078 -0.00309
O29 0.00138 -0.00145 -0.00121
O30 -0.00013 -0.00121 -0.00021
O31 0.00012 -0.00193 -0.00223
O32 0.00068 0.00166 -0.00539
O33 0.00249 -0.00415 -0.00742
O34 0.00033 0.00276 -0.00011
O35 0.00027 0.00139 -0.00512
O36 -0.00170 -0.00257 -0.00471
K1 0.00009 0.00018 0.00143
K2 -0.00118 0.00323 -0.00169
K3 -0.00103 -0.00024 0.00142
K4 -0.00038 -0.00027 0.00288
Ag1 -0.00062 -0.00176 -0.00306
Ag2 -0.00108 -0.00200 -0.00246
Sb1 0.00095 -0.00646 0.00575
Sb2 -0.00545 -0.00983 -0.00914
Sb3 0.03517 0.09684 -0.13485
Sb4 -0.00605 0.00569 -0.01118
Sb5 0.06466 0.06700 -0.04733
Sb6 0.00001 -0.00765 0.02380
Sb7 -0.00054 -0.00710 -0.00087
Sb8 0.00382 -0.01337 0.00893
Sb9 -0.00007 0.00038 0.00261
Sb10 0.00979 0.01837 -0.00164
Sb11 0.00020 0.00282 0.00656
Sb12 0.00045 0.00366 0.00530
Hg1 -0.00102 -0.00608 0.00326
Hg2 -0.00186 -0.00107 -0.00260
Hg3 0.00341 -0.00001 -0.00410
Hg4 -0.00265 0.00248 -0.00099
Tl1 0.00724 0.00758 -0.00325
Tl2 0.00017 -0.00393 0.00461

O11 moved by 0.01500 0.00000 0.00000
O1 0.03895 -0.00875 0.01479
O2 0.00152 -0.00119 0.00221
O3 0.00443 -0.02021 -0.00276
O4 0.00209 -0.00352 0.00184
O5 -0.00127 -0.00212 0.00172
O6 0.00078 0.00031 0.00001
O7 -0.00307 0.01200 -0.00832
O8 0.00511 -0.01109 -0.01135
O9 -0.00784 0.00497 0.00503
O10 0.02976 0.00691 -0.00309
O11 -0.21171 0.16124 -0.06434
O12 0.00477 0.00181 -0.00156
O13 -0.00072 -0.00024 -0.00028
O14 0.00377 -0.00538 0.01888
O15 0.00282 -0.00180 0.00122
O16 -0.00583 -0.00231 0.00172
O17 0.00563 -0.00711 -0.00001
O18 -0.00171 -0.00070 0.00215
O19 -0.00086 -0.00129 -0.00081
O20 0.00102 -0.00142 -0.00189
O21 0.00290 -0.00022 0.00147
O22 0.00043 0.00059 0.00063
O23 0.00125 -0.00182 0.00157
O24 0.00066 -0.00407 -0.00328
O25 -0.00004 -0.00032 -0.00037
O26 -0.00013 0.00227 0.00184
O27 0.00245 -0.00127 -0.00095
O28 0.00031 0.00115 -0.00145
O29 0.00014 -0.00009 -0.00194
O30 -0.00070 -0.00004 -0.00097
O31 -0.00035 -0.00090 -0.00002
O32 0.00010 0.00012 0.00149
O33 -0.00197 0.00073 -0.00010
O34 -0.00080 0.00035 0.00303
O35 0.00138 -0.00046 -0.00194
O36 0.00150 0.00182 0.00245
K1 -0.00145 0.00008 -0.00007
K2 0.00490 -0.00464 -0.00793
K3 -0.00037 -0.00061 -0.00018
K4 -0.00049 0.00039 -0.00030
Ag1 0.00061 0.00108 -0.00065
Ag2 0.00062 0.00008 -0.00138
Sb1 0.00122 0.00161 -0.00229
Sb2 -0.00622 0.00713 0.00046
Sb3 -0.02112 -0.00767 0.01416
Sb4 0.03079 -0.01913 0.01619
Sb5 0.12624 -0.08713 0.02514
Sb6 0.00130 0.00282 -0.00846
Sb7 0.00321 0.00174 -0.00083
Sb8 -0.00254 0.00117 0.00142
Sb9 -0.00162 -0.00012 0.00019
Sb10 0.00205 -0.00652 0.00892
Sb11 -0.00001 0.00033 0.00000
Sb12 0.00093 0.00018 -0.00043
Hg1 0.00041 -0.00101 0.00220
Hg2 -0.00467 0.00474 0.00139
Hg3 -0.00549 -0.00537 0.00325
Hg4 -0.00158 -0.00115 -0.00292
Tl1 -0.00161 -0.00489 -0.00277
Tl2 0.00015 -0.00101 -0.00177

O11 moved by -0.01500 0.00000 0.00000
O1 -0.03880 0.01176 -0.01719
O2 -0.00036 0.00063 -0.00019
O3 -0.00596 0.01942 0.00242
O4 -0.00188 0.00243 -0.00242
O5 0.00205 0.00250 -0.00241
O6 -0.00673 -0.00181 0.00280
O7 0.00267 -0.01157 0.00886
O8 -0.00374 0.01075 0.01421
O9 0.00749 -0.00370 -0.00358
O10 -0.02721 -0.00361 0.00653
O11 0.20483 -0.15246 0.06179
O12 -0.00291 -0.00284 0.00000
O13 0.00046 0.00106 -0.00013
O14 -0.00322 0.00681 -0.01936
O15 0.00026 0.00196 -0.00047
O16 0.00636 0.00204 -0.00240
O17 -0.00455 0.00458 -0.00199
O18 0.00099 0.00193 0.00076
O19 -0.00139 -0.00091 -0.00028
O20 -0.00202 0.00046 0.00178
O21 0.00062 0.00129 0.00243
O22 0.00131 0.00194 0.00045
O23 0.00004 -0.00046 0.00116
O24 0.00317 0.00372 0.00043
O25 -0.00056 -0.00073 -0.00057
O26 0.00038 0.00138 -0.00094
O27 -0.00145 0.00001 0.00240
O28 -0.00151 -0.00014 -0.00181
O29 0.00063 0.00005 0.00081
O30 0.00146 -0.00033 0.00059
O31 -0.00004 -0.00172 -0.00163
O32 0.00030 0.00070 -0.00131
O33 0.00126 -0.00251 -0.00231
O34 0.00011 0.00143 0.00139
O35 0.00028 0.00061 -0.00350
O36 -0.00091 -0.00127 -0.00263
K1 -0.00006 0.00080 -0.00090
K2 -0.00365 0.00665 0.00626
K3 -0.00077 -0.00059 0.00033
K4 -0.00050 -0.00022 0.00152
Ag1 -0.00262 0.00040 -0.00090
Ag2 -0.00184 -0.00184 -0.00135
Sb1 0.00087 -0.00169 0.00283
Sb2 0.00910 -0.00422 -0.00377
Sb3 0.02254 0.00407 -0.01437
Sb4 -0.03307 0.01766 -0.01378
Sb5 -0.12308 0.08381 -0.02609
Sb6 -0.00225 -0.00331 0.01099
Sb7 -0.00010 -0.00513 0.00013
Sb8 0.00114 -0.00474 0.00179
Sb9 0.00023 -0.00112 -0.00116
Sb10 -0.00426 0.00676 -0.01052
Sb11 -0.00036 0.00211 0.00288
Sb12 0.00144 0.00147 -0.00057
Hg1 -0.00245 0.00008 0.00049
Hg2 0.00077 -0.00075 0.00143
Hg3 0.00515 0.00412 -0.00118
Hg4 -0.00095 0.00024 0.00084
Tl1 0.00305 0.00331 0.00200
Tl2 0.00025 -0.00129 -0.00057

O11 moved by -0.00003 0.01500 0.00000
O1 -0.01892 0.00070 -0.00694
O2 -0.00063 0.00395 -0.00126
O3 -0.01952 0.03470 0.00290
O4 0.00190 0.00267 -0.00408
O5 -0.00057 0.00545 -0.00583
O6 -0.00494 -0.00029 0.00329
O7 0.01899 0.01374 -0.01354
O8 -0.01181 0.01235 0.02087
O9 0.00422 -0.01042 -0.00329
O10 -0.00457 -0.01065 0.00739
O11 0.15509 -0.26945 0.13987
O12 -0.00129 -0.00592 -0.00249
O13 -0.00235 0.00409 -0.00126
O14 -0.00624 -0.00018 -0.01793
O15 0.00085 0.00116 -0.00129
O16 0.00475 0.03790 -0.01937
O17 -0.00360 0.00262 -0.00184
O18 -0.00001 0.00063 -0.00267
O19 0.00129 0.00121 -0.00193
O20 -0.00135 0.00189 0.00414
O21 0.00083 0.00363 0.00355
O22 0.00169 0.00303 -0.00018
O23 -0.00034 0.00080 0.00058
O24 0.00565 0.01106 0.00274
O25 -0.00030 -0.00046 -0.00044
O26 0.00055 0.00088 -0.00110
O27 0.00019 0.00056 0.00450
O28 -0.00103 -0.00020 0.00041
O29 0.00119 -0.00041 0.00165
O30 0.00073 -0.00049 0.00174
O31 -0.00040 -0.00070 0.00033
O32 0.00017 0.00096 -0.00325
O33 0.00112 -0.00274 -0.00236
O34 0.00036 0.00278 0.00100
O35 0.00011 0.00168 -0.00420
O36 -0.00106 -0.00184 -0.00231
K1 -0.00069 0.00129 0.00017
K2 -0.00437 0.00823 0.00622
K3 -0.00058 -0.00090 0.00004
K4 -0.00034 -0.00005 0.00205
Ag1 -0.00306 -0.00362 -0.00251
Ag2 -0.00208 -0.00458 -0.00333
Sb1 0.00156 -0.00527 0.00499
Sb2 0.01277 -0.01377 -0.00684
Sb3 -0.00131 0.00682 -0.00379
Sb4 -0.02510 0.09248 -0.07683
Sb5 -0.08176 0.09725 -0.02780
Sb6 -0.00083 -0.00173 0.01181
Sb7 -0.00321 -0.01548 0.01074
Sb8 0.00041 -0.00711 0.00280
Sb9 -0.00062 -0.00289 -0.00248
Sb10 -0.00490 0.01353 -0.01217
Sb11 0.00054 0.00141 0.00119
Sb12 0.00077 -0.00013 -0.00177
Hg1 -0.00098 -0.00642 0.00334
Hg2 -0.00072 -0.00400 0.00126
Hg3 -0.00614 -0.00074 -0.00017
Hg4 -0.00073 0.00107 -0.00263
Tl1 0.00050 0.00128 -0.00307
Tl2 0.00013 -0.00139 0.00133

O11 moved by 0.00003 -0.01500 0.00000
O1 0.01956 0.00188 0.00510
O2 0.00175 -0.00445 0.00320
O3 0.01734 -0.03446 -0.00313
O4 -0.00163 -0.00380 0.00351
O5 0.00133 -0.00507 0.00512
O6 -0.00106 -0.00133 -0.00049
O7 -0.01870 -0.01315 0.01381
O8 0.01345 -0.01265 -0.01809
O9 -0.00454 0.01155 0.00465
O10 0.00597 0.01386 -0.00388
O11 -0.15933 0.27025 -0.13508
O12 0.00321 0.00489 0.00098
O13 0.00217 -0.00330 0.00087
O14 0.00673 0.00184 0.01696
O15 0.00221 -0.00095 0.00203
O16 -0.00420 -0.03930 0.01920
O17 0.00463 -0.00508 -0.00016
O18 -0.00067 0.00067 0.00563
O19 -0.00360 -0.00338 0.00084
O20 0.00033 -0.00285 -0.00417
O21 0.00268 -0.00255 0.00035
O22 0.00005 -0.00050 0.00127
O23 0.00163 -0.00307 0.00216
O24 -0.00183 -0.01137 -0.00557
O25 -0.00030 -0.00060 -0.00051
O26 -0.00028 0.00277 0.00201
O27 0.00083 -0.00181 -0.00305
O28 -0.00019 0.00120 -0.00366
O29 -0.00041 0.00035 -0.00277
O30 0.00002 0.00010 -0.00210
O31 0.00001 -0.00192 -0.00197
O32 0.00023 -0.00014 0.00341
O33 -0.00180 0.00094 -0.00007
O34 -0.00104 -0.00099 0.00339
O35 0.00155 -0.00152 -0.00126
O36 0.00163 0.00236 0.00209
K1 -0.00081 -0.00042 -0.00113
K2 0.00544 -0.00626 -0.00783
K3 -0.00055 -0.00029 0.00011
K4 -0.00065 0.00022 -0.00082
Ag1 0.00099 0.00506 0.00095
Ag2 0.00086 0.00281 0.00064
Sb1 0.00056 0.00518 -0.00440
Sb2 -0.00964 0.01659 0.00348
Sb3 0.00257 -0.00998 0.00328
Sb4 0.02042 -0.08939 0.07230
Sb5 0.08520 -0.09693 0.02624
Sb6 -0.00016 0.00116 -0.00914
Sb7 0.00638 0.01209 -0.01160
Sb8 -0.00183 0.00347 0.00042
Sb9 -0.00076 0.00166 0.00147
Sb10 0.00261 -0.01328 0.01054
Sb11 -0.00090 0.00104 0.00172
Sb12 0.00159 0.00177 0.00078
Hg1 -0.00106 0.00542 -0.00062
Hg2 -0.00319 0.00797 0.00156
Hg3 0.00583 -0.00069 0.00225
Hg4 -0.00180 -0.00198 0.00052
Tl1 0.00094 -0.00276 0.00235
Tl2 0.00027 -0.00091 -0.00367

O11 moved by -0.00431 -0.00611 0.01300
O1 0.01483 -0.00048 -0.00132
O2 0.00079 -0.00259 0.00039
O3 0.00715 -0.01159 -0.00613
O4 -0.00220 -0.00394 0.00309
O5 0.00283 -0.00668 0.00493
O6 -0.00354 -0.00284 -0.00266
O7 -0.01737 -0.01863 0.01081
O8 -0.00230 0.00810 -0.00717
O9 -0.00347 0.00683 0.02574
O10 0.00004 0.00981 -0.00827
O11 -0.05637 0.17919 -0.23173
O12 -0.00017 0.00209 0.00117
O13 0.00221 -0.00234 0.00048
O14 0.01670 -0.00628 0.02998
O15 0.00332 -0.00318 0.00206
O16 -0.00246 -0.03479 0.01055
O17 0.00281 -0.00268 -0.00371
O18 -0.00161 -0.00118 0.00539
O19 -0.00379 -0.00312 -0.00033
O20 -0.00102 0.00054 -0.00279
O21 0.00174 -0.00120 -0.00013
O22 0.00002 -0.00004 0.00211
O23 0.00147 -0.00259 0.00293
O24 -0.00059 -0.00707 -0.00446
O25 -0.00062 -0.00012 0.00110
O26 -0.00144 0.00358 0.00667
O27 -0.00110 0.00040 0.00121
O28 -0.00020 0.00153 -0.00100
O29 -0.00044 0.00208 0.00143
O30 0.00172 0.00325 0.00112
O31 0.00025 -0.00087 -0.00005
O32 0.00032 -0.00083 0.00474
O33 -0.00130 0.00063 0.00335
O34 -0.00047 -0.00054 0.00413
O35 0.00120 -0.00110 -0.00073
O36 0.00241 0.00332 0.00455
K1 0.00000 0.00093 -0.00236
K2 -0.00430 0.00669 0.01710
K3 -0.00076 -0.00074 -0.00070
K4 -0.00115 0.00111 -0.00214
Ag1 -0.00066 0.00358 0.00129
Ag2 -0.00042 0.00031 0.00123
Sb1 0.00018 0.00554 -0.00359
Sb2 -0.00183 0.00864 0.00429
Sb3 0.00830 -0.00466 0.00447
Sb4 0.01455 -0.09649 0.12596
Sb5 0.01145 -0.03036 0.03372
Sb6 -0.00032 0.00520 -0.01513
Sb7 0.00531 0.00959 -0.00906
Sb8 -0.00150 0.00234 0.00272
Sb9 0.00010 -0.00220 -0.00432
Sb10 0.01065 -0.01636 -0.00563
Sb11 -0.00096 -0.00134 -0.00355
Sb12 0.00159 -0.00067 -0.00563
Hg1 -0.00176 0.00529 -0.00122
Hg2 -0.00052 0.00280 0.00309
Hg3 0.00616 0.00132 0.00473
Hg4 -0.00249 -0.00298 0.00003
Tl1 -0.00178 -0.00430 0.00213
Tl2 0.00085 0.00008 -0.00487

O11 moved by 0.00431 0.00611 -0.01300
O1 -0.01448 0.00319 -0.00050
O2 0.00035 0.00208 0.00162
O3 -0.00898 0.01103 0.00595
O4 0.00248 0.00285 -0.00369
O5 -0.00208 0.00712 -0.00567
O6 -0.00242 0.00125 0.00550
O7 0.01784 0.01963 -0.01054
O8 0.00357 -0.00808 0.01066
O9 0.00320 -0.00588 -0.02539
O10 0.00121 -0.00680 0.01193
O11 0.06105 -0.18858 0.24135
O12 0.00210 -0.00316 -0.00267
O13 -0.00243 0.00316 -0.00089
O14 -0.01587 0.00777 -0.03066
O15 -0.00025 0.00335 -0.00134
O16 0.00319 0.03406 -0.01125
O17 -0.00178 0.00022 0.00171
O18 0.00092 0.00243 -0.00249
O19 0.00153 0.00094 -0.00078
O20 -0.00001 -0.00149 0.00273
O21 0.00177 0.00229 0.00403
O22 0.00173 0.00258 -0.00105
O23 -0.00019 0.00032 -0.00021
O24 0.00443 0.00677 0.00162
O25 0.00002 -0.00093 -0.00204
O26 0.00174 0.00004 -0.00585
O27 0.00209 -0.00163 0.00031
O28 -0.00102 -0.00053 -0.00227
O29 0.00122 -0.00215 -0.00252
O30 -0.00096 -0.00369 -0.00147
O31 -0.00065 -0.00175 -0.00159
O32 0.00008 0.00167 -0.00461
O33 0.00062 -0.00243 -0.00578
O34 -0.00021 0.00234 0.00028
O35 0.00045 0.00127 -0.00473
O36 -0.00183 -0.00279 -0.00477
K1 -0.00149 -0.00004 0.00139
K2 0.00521 -0.00419 -0.01826
K3 -0.00037 -0.00045 0.00086
K4 0.00017 -0.00095 0.00340
Ag1 -0.00138 -0.00214 -0.00287
Ag2 -0.00081 -0.00210 -0.00395
Sb1 0.00195 -0.00570 0.00417
Sb2 0.00488 -0.00584 -0.00763
Sb3 -0.00706 0.00152 -0.00510
Sb4 -0.02126 0.10437 -0.13276
Sb5 -0.01490 0.03512 -0.03789
Sb6 -0.00064 -0.00576 0.01784
Sb7 -0.00219 -0.01306 0.00837
Sb8 0.00010 -0.00599 0.00054
Sb9 -0.00147 0.00097 0.00337
Sb10 -0.01323 0.01702 0.00387
Sb11 0.00061 0.00379 0.00647
Sb12 0.00078 0.00230 0.00462
Hg1 -0.00027 -0.00635 0.00395
Hg2 -0.00336 0.00109 -0.00027
Hg3 -0.00645 -0.00265 -0.00264
Hg4 0.00000 0.00211 -0.00214
Tl1 0.00324 0.00282 -0.00283
Tl2 -0.00047 -0.00240 0.00255

O12 moved by 0.01500 0.00000 0.00000
O1 0.03754 0.01124 0.01350
O2 0.00141 0.00080 0.00237
O3 0.00118 0.00226 0.00164
O4 0.00626 0.02305 -0.00305
O5 0.00424 -0.00042 -0.00112
O6 -0.00399 0.00098 0.00394
O7 -0.00224 -0.01123 -0.00818
O8 0.00300 0.00961 -0.01093
O9 0.02867 -0.00498 -0.00593
O10 -0.00521 -0.00194 0.00556
O11 0.00415 -0.00189 -0.00082
O12 -0.18842 -0.13062 -0.06189
O13 -0.00005 0.00041 0.00014
O14 -0.00016 0.00019 0.00087
O15 0.00183 -0.00053 0.00011
O16 0.00203 0.00044 -0.00124
O17 -0.00077 -0.00119 -0.00215
O18 -0.00116 0.00007 0.00198
O19 -0.00115 -0.00155 0.00041
O20 -0.00048 -0.00014 0.00156
O21 0.00128 0.00104 0.00288
O22 -0.00030 0.00012 0.00228
O23 0.00186 -0.00259 0.00381
O24 0.00236 0.00050 -0.00037
O25 -0.00065 0.00011 -0.00041
O26 0.00399 0.00768 0.01877
O27 -0.00519 0.00200 0.00270
O28 0.00085 0.00233 -0.00057
O29 -0.00078 0.00125 0.00005
O30 0.00551 0.00548 0.00083
O31 -0.00006 -0.00118 -0.00111
O32 0.00022 0.00082 -0.00234
O33 -0.00079 -0.00046 -0.00114
O34 0.00056 0.00161 0.00157
O35 -0.00087 0.00360 -0.00468
O36 0.00078 0.00088 0.00003
K1 -0.00086 0.00045 -0.00069
K2 0.00045 0.00090 -0.00155
K3 -0.00093 -0.00035 0.00074
K4 -0.00320 0.00122 0.00028
Ag1 -0.00125 0.00089 -0.00052
Ag2 -0.00210 -0.00191 -0.00128
Sb1 -0.00627 -0.00608 0.00363
Sb2 0.00156 -0.00036 -0.00453
Sb3 0.03265 0.01444 0.01367
Sb4 -0.02274 0.00628 0.01575
Sb5 0.00053 0.00835 0.00700
Sb6 -0.00028 -0.00003 0.00189
Sb7 0.00110 -0.00156 -0.00159
Sb8 -0.00043 -0.00103 0.00034
Sb9 0.00044 -0.00398 -0.01005
Sb10 0.10337 0.06653 0.01425
Sb11 -0.00208 -0.00164 0.00128
Sb12 0.00286 -0.00241 -0.00100
Hg1 -0.00111 -0.00017 0.00082
Hg2 0.00023 -0.00031 0.00173
Hg3 -0.00026 0.00017 -0.00074
Hg4 -0.00518 0.00470 0.00076
Tl1 0.00080 -0.00119 -0.00154
Tl2 0.00727 -0.00067 0.00223

O12 moved by -0.01500 0.00000 0.00000
O1 -0.03629 -0.00826 -0.01485
O2 -0.00027 -0.00135 -0.00036
O3 -0.00287 -0.00303 -0.00198
O4 -0.00621 -0.02411 0.00249
O5 -0.00349 0.00093 0.00037
O6 -0.00200 -0.00260 -0.00119
O7 0.00243 0.01168 0.00874
O8 -0.00154 -0.00991 0.01432
O9 -0.02996 0.00630 0.00720
O10 0.00685 0.00516 -0.00226
O11 -0.00352 0.00259 0.00137
O12 0.19696 0.13660 0.06249
O13 -0.00021 0.00041 -0.00056
O14 0.00065 0.00130 -0.00189
O15 0.00123 0.00073 0.00062
O16 -0.00137 -0.00066 0.00057
O17 0.00186 -0.00133 0.00020
O18 0.00045 0.00119 0.00095
O19 -0.00109 -0.00064 -0.00150
O20 -0.00054 -0.00081 -0.00168
O21 0.00224 0.00003 0.00101
O22 0.00207 0.00245 -0.00124
O23 -0.00060 0.00035 -0.00113
O24 0.00147 -0.00082 -0.00247
O25 0.00006 -0.00118 -0.00054
O26 -0.00381 -0.00411 -0.01843
O27 0.00632 -0.00333 -0.00124
O28 -0.00209 -0.00136 -0.00271
O29 0.00157 -0.00133 -0.00117
O30 -0.00474 -0.00589 -0.00119
O31 -0.00032 -0.00147 -0.00055
O32 0.00017 0.00001 0.00251
O33 0.00010 -0.00136 -0.00129
O34 -0.00125 0.00017 0.00283
O35 0.00252 -0.00347 -0.00075
O36 -0.00021 -0.00037 -0.00026
K1 -0.00064 0.00044 -0.00028
K2 0.00072 0.00106 -0.00026
K3 -0.00020 -0.00084 -0.00057
K4 0.00222 -0.00108 0.00100
Ag1 -0.00079 0.00057 -0.00104
Ag2 0.00087 0.00016 -0.00146
Sb1 0.00848 0.00604 -0.00310
Sb2 0.00144 0.00323 0.00120
Sb3 -0.03156 -0.01762 -0.01398
Sb4 0.02011 -0.00816 -0.01351
Sb5 -0.00448 -0.00359 -0.01087
Sb6 -0.00067 -0.00050 0.00074
Sb7 0.00202 -0.00187 0.00087
Sb8 -0.00096 -0.00260 0.00291
Sb9 -0.00183 0.00278 0.00918
Sb10 -0.11190 -0.07330 -0.01801
Sb11 0.00172 0.00415 0.00165
Sb12 -0.00048 0.00410 0.00000
Hg1 -0.00095 -0.00076 0.00187
Hg2 -0.00414 0.00429 0.00108
Hg3 -0.00001 -0.00151 0.00279
Hg4 0.00271 -0.00551 -0.00285
Tl1 0.00064 -0.00031 0.00083
Tl2 -0.00686 -0.00164 -0.00466

O12 moved by -0.00003 0.01500 0.00000
O1 0.01716 0.00029 0.00421
O2 0.00232 0.00417 0.00338
O3 -0.00305 0.00239 0.00277
O4 0.01938 0.03851 -0.00353
O5 0.00211 0.00129 -0.00141
O6 -0.00238 0.00284 0.00685
O7 -0.02004 0.01244 0.01198
O8 0.01125 0.01239 -0.01882
O9 0.00546 -0.01207 -0.00528
O10 -0.00262 -0.00716 0.00354
O11 0.00260 -0.00503 0.00150
O12 -0.13013 -0.24337 -0.13020
O13 0.00014 0.00057 -0.00012
O14 -0.00002 0.00003 0.00008
O15 0.00222 -0.00099 -0.00125
O16 0.00078 0.00102 -0.00445
O17 -0.00001 -0.00054 -0.00364
O18 0.00084 -0.00008 -0.00256
O19 -0.00112 -0.00037 -0.00230
O20 -0.00031 0.00000 0.00323
O21 0.00144 0.00212 0.00343
O22 -0.00011 -0.00113 0.00185
O23 0.00183 -0.00303 0.00378
O24 0.00248 0.00189 -0.00028
O25 0.00185 0.00330 0.00109
O26 0.00679 0.00121 0.01733
O27 -0.00296 0.03590 0.01820
O28 0.00041 0.00172 0.00056
O29 0.00049 0.00007 0.00300
O30 0.00477 0.00339 0.00110
O31 -0.00256 0.00117 0.00088
O32 0.00185 0.00248 -0.00400
O33 -0.00090 0.00142 -0.00055
O34 0.00081 0.00431 0.00119
O35 -0.00295 0.01039 -0.00669
O36 0.00111 0.00226 0.00088
K1 -0.00030 -0.00045 0.00019
K2 0.00058 0.00096 -0.00189
K3 -0.00017 0.00008 -0.00098
K4 -0.00121 0.00211 0.00123
Ag1 -0.00111 -0.00160 -0.00185
Ag2 -0.00150 -0.00397 -0.00078
Sb1 -0.00983 -0.01560 0.00558
Sb2 0.00144 -0.00322 -0.00604
Sb3 0.02348 0.08090 0.06997
Sb4 0.00141 0.00880 0.00522
Sb5 -0.00016 0.01413 0.01033
Sb6 -0.00161 -0.00302 0.00343
Sb7 0.00215 -0.00181 0.00189
Sb8 -0.00122 -0.00204 0.00218
Sb9 -0.00085 -0.00181 -0.01113
Sb10 0.06025 0.07993 0.01582
Sb11 -0.00083 -0.00421 -0.00063
Sb12 0.00531 -0.01372 -0.01163
Hg1 0.00032 -0.00696 0.00227
Hg2 -0.00097 -0.00425 0.00333
Hg3 -0.00043 0.00083 0.00269
Hg4 0.00569 -0.00184 0.00042
Tl1 0.00083 -0.00094 -0.00273
Tl2 -0.00020 0.00385 0.00736

O12 moved by 0.00003 -0.01500 0.00000
O1 -0.01640 0.00230 -0.00608
O2 -0.00114 -0.00466 -0.00128
O3 0.00131 -0.00321 -0.00312
O4 -0.01860 -0.03842 0.00289
O5 -0.00133 -0.00090 0.00068
O6 -0.00361 -0.00449 -0.00410
O7 0.01959 -0.01190 -0.01120
O8 -0.01009 -0.01271 0.02235
O9 -0.00560 0.01333 0.00642
O10 0.00425 0.01030 -0.00021
O11 -0.00204 0.00576 -0.00103
O12 0.13640 0.24272 0.12481
O13 -0.00039 0.00025 -0.00030
O14 0.00051 0.00146 -0.00113
O15 0.00085 0.00116 0.00197
O16 -0.00013 -0.00123 0.00377
O17 0.00111 -0.00199 0.00168
O18 -0.00154 0.00133 0.00545
O19 -0.00113 -0.00181 0.00120
O20 -0.00070 -0.00095 -0.00333
O21 0.00207 -0.00105 0.00048
O22 0.00186 0.00367 -0.00077
O23 -0.00055 0.00076 -0.00105
O24 0.00135 -0.00220 -0.00255
O25 -0.00252 -0.00439 -0.00206
O26 -0.00654 0.00260 -0.01653
O27 0.00404 -0.03829 -0.01721
O28 -0.00162 -0.00070 -0.00383
O29 0.00027 -0.00009 -0.00416
O30 -0.00397 -0.00371 -0.00144
O31 0.00223 -0.00378 -0.00254
O32 -0.00143 -0.00167 0.00409
O33 0.00022 -0.00322 -0.00190
O34 -0.00149 -0.00253 0.00322
O35 0.00462 -0.01023 0.00124
O36 -0.00055 -0.00174 -0.00112
K1 -0.00120 0.00134 -0.00114
K2 0.00059 0.00100 0.00009
K3 -0.00096 -0.00129 0.00114
K4 0.00022 -0.00193 -0.00001
Ag1 -0.00092 0.00305 0.00028
Ag2 0.00028 0.00220 -0.00195
Sb1 0.01181 0.01547 -0.00499
Sb2 0.00154 0.00610 0.00268
Sb3 -0.02032 -0.08070 -0.06445
Sb4 -0.00388 -0.01022 -0.00269
Sb5 -0.00374 -0.00941 -0.01416
Sb6 0.00064 0.00249 -0.00075
Sb7 0.00097 -0.00161 -0.00260
Sb8 -0.00018 -0.00158 0.00105
Sb9 -0.00051 0.00053 0.01013
Sb10 -0.06894 -0.08372 -0.01917
Sb11 0.00048 0.00664 0.00355
Sb12 -0.00299 0.01542 0.01078
Hg1 -0.00234 0.00598 0.00043
Hg2 -0.00293 0.00823 -0.00055
Hg3 0.00015 -0.00217 -0.00062
Hg4 -0.00822 0.00084 -0.00253
Tl1 0.00061 -0.00056 0.00202
Tl2 0.00056 -0.00588 -0.00985

O12 moved by -0.00431 -0.00611 0.01300
O1 -0.00057 0.00433 -0.00530
O2 -0.00030 -0.00152 -0.00153
O3 -0.00206 0.00080 0.00029
O4 -0.00741 -0.01948 -0.00506
O5 -0.00237 0.00178 -0.00301
O6 -0.00172 0.00245 0.00254
O7 -0.00336 0.00935 0.00019
O8 -0.01139 -0.01932 0.01133
O9 -0.00644 0.00215 -0.00482
O10 0.00092 0.00416 0.01924
O11 -0.00246 0.00171 0.00101
O12 0.05689 0.02591 -0.09729
O13 -0.00049 0.00028 0.00132
O14 -0.00115 -0.00036 0.00475
O15 0.00181 -0.00003 0.00250
O16 -0.00145 -0.00225 0.00355
O17 0.00226 -0.00451 0.00227
O18 -0.00259 0.00031 0.00584
O19 -0.00084 -0.00195 0.00170
O20 -0.00023 0.00016 0.00200
O21 0.00196 0.00039 0.00265
O22 0.00042 0.00115 0.00323
O23 0.00176 -0.00197 0.00415
O24 0.00171 -0.00028 -0.00061
O25 0.00041 -0.00181 -0.00121
O26 0.01158 0.00975 0.01518
O27 0.00102 0.00148 -0.00473
O28 0.00112 0.00263 -0.00080
O29 -0.00034 0.00149 -0.00031
O30 -0.00070 -0.00212 -0.00355
O31 -0.00086 -0.00131 -0.00192
O32 -0.00154 -0.00117 0.00069
O33 -0.00098 -0.00154 -0.00024
O34 -0.00113 0.00032 0.00123
O35 0.00129 -0.00228 -0.00305
O36 0.00059 -0.00008 0.00070
K1 -0.00151 0.00148 -0.00229
K2 0.00077 0.00075 -0.00203
K3 0.00025 -0.00155 -0.00147
K4 -0.00014 0.00000 0.00104
Ag1 -0.00091 -0.00015 -0.00128
Ag2 0.00048 0.00121 -0.00103
Sb1 0.00767 0.00502 0.00177
Sb2 0.00149 -0.00025 -0.00187
Sb3 -0.00093 0.01772 0.06728
Sb4 0.00491 -0.00551 0.00204
Sb5 0.00614 0.00707 -0.01635
Sb6 0.00102 0.00278 -0.00395
Sb7 0.00192 -0.00028 -0.00673
Sb8 -0.00129 0.00039 -0.00390
Sb9 -0.00088 -0.00490 -0.00872
Sb10 -0.04943 -0.04095 0.02108
Sb11 -0.00073 0.00186 0.00378
Sb12 0.00148 0.00215 0.00091
Hg1 -0.00134 -0.00036 0.00464
Hg2 -0.00381 0.00610 0.00185
Hg3 -0.00127 0.00092 0.00037
Hg4 -0.00052 -0.00195 0.00206
Tl1 0.00042 -0.00292 -0.00358
Tl2 0.00290 0.00273 -0.00658

O12 moved by 0.00431 0.00611 -0.01300
O1 0.00125 -0.00162 0.00341
O2 0.00145 0.00100 0.00356
O3 0.00035 -0.00162 -0.00066
O4 0.00769 0.01858 0.00456
O5 0.00312 -0.00137 0.00229
O6 -0.00425 -0.00406 0.00023
O7 0.00332 -0.00895 0.00024
O8 0.01247 0.01868 -0.00803
O9 0.00621 -0.00094 0.00589
O10 0.00076 -0.00090 -0.01533
O11 0.00299 -0.00097 -0.00056
O12 -0.05488 -0.02796 0.09682
O13 0.00024 0.00054 -0.00174
O14 0.00162 0.00184 -0.00575
O15 0.00125 0.00021 -0.00178
O16 0.00210 0.00204 -0.00424
O17 -0.00116 0.00195 -0.00424
O18 0.00191 0.00094 -0.00295
O19 -0.00141 -0.00024 -0.00282
O20 -0.00078 -0.00111 -0.00211
O21 0.00156 0.00068 0.00125
O22 0.00132 0.00138 -0.00216
O23 -0.00048 -0.00030 -0.00144
O24 0.00213 -0.00004 -0.00223
O25 -0.00100 0.00079 0.00028
O26 -0.01147 -0.00617 -0.01444
O27 -0.00001 -0.00261 0.00630
O28 -0.00233 -0.00163 -0.00246
O29 0.00111 -0.00155 -0.00080
O30 0.00149 0.00176 0.00320
O31 0.00046 -0.00131 0.00029
O32 0.00194 0.00200 -0.00051
O33 0.00030 -0.00025 -0.00219
O34 0.00043 0.00147 0.00318
O35 0.00036 0.00248 -0.00239
O36 -0.00002 0.00062 -0.00091
K1 0.00002 -0.00061 0.00134
K2 0.00040 0.00120 0.00022
K3 -0.00139 0.00036 0.00163
K4 -0.00086 0.00018 0.00018
Ag1 -0.00111 0.00162 -0.00027
Ag2 -0.00168 -0.00297 -0.00170
Sb1 -0.00554 -0.00510 -0.00125
Sb2 0.00148 0.00312 -0.00145
Sb3 0.00292 -0.01975 -0.06762
Sb4 -0.00743 0.00396 0.00048
Sb5 -0.00988 -0.00217 0.01246
Sb6 -0.00199 -0.00333 0.00658
Sb7 0.00121 -0.00313 0.00605
Sb8 -0.00012 -0.00400 0.00715
Sb9 -0.00051 0.00366 0.00772
Sb10 0.04656 0.04096 -0.02386
Sb11 0.00038 0.00057 -0.00090
Sb12 0.00090 -0.00058 -0.00199
Hg1 -0.00069 -0.00061 -0.00197
Hg2 -0.00012 -0.00213 0.00098
Hg3 0.00096 -0.00225 0.00171
Hg4 -0.00195 0.00104 -0.00416
Tl1 0.00101 0.00137 0.00284
Tl2 -0.00262 -0.00482 0.00406

O13 moved by 0.01500 0.00000 0.00000
O1 0.00162 0.00150 -0.00086
O2 0.00396 -0.00022 0.00126
O3 -0.00039 0.00248 0.00172
O4 -0.00024 -0.00051 -0.00070
O5 0.00033 -0.00004 0.00004
O6 -0.00260 -0.00312 0.00000
O7 -0.00136 0.00004 0.00025
O8 -0.00130 0.00012 0.00113
O9 0.00006 0.00060 0.00084
O10 0.00046 0.00356 0.00030
O11 -0.00031 -0.00191 0.00167
O12 0.00105 -0.00024 -0.00102
O13 -0.43253 -0.00676 -0.00307
O14 -0.00341 0.00027 -0.00079
O15 -0.00147 0.01833 0.01124
O16 -0.00001 -0.01781 0.01210
O17 0.00064 0.01683 -0.01467
O18 -0.00280 -0.01675 -0.00956
O19 0.01746 -0.00099 -0.00082
O20 0.00406 -0.00059 -0.00043
O21 0.03765 -0.01573 -0.02024
O22 0.03761 0.01822 -0.01862
O23 0.03961 -0.01885 0.02147
O24 0.03973 0.01674 0.02089
O25 0.00118 -0.00052 -0.00054
O26 0.00380 0.00210 0.00066
O27 0.00086 -0.00076 0.00068
O28 -0.00055 -0.00189 -0.00023
O29 0.00056 0.00217 -0.00215
O30 0.00066 0.00001 -0.00014
O31 -0.00154 -0.00116 -0.00088
O32 -0.00214 0.00047 0.00013
O33 -0.00085 -0.00323 -0.00263
O34 -0.00071 0.00095 0.00221
O35 0.00083 0.00012 -0.00267
O36 -0.00010 0.00256 0.00129
K1 -0.00362 0.00035 -0.00054
K2 0.00041 0.00086 -0.00086
K3 0.00472 -0.00075 0.00000
K4 -0.00011 0.00004 -0.00176
Ag1 0.00517 0.00025 -0.00081
Ag2 -0.00046 -0.00033 -0.00489
Sb1 0.00182 -0.00005 -0.00027
Sb2 -0.02425 0.00071 -0.00219
Sb3 0.00055 -0.00162 0.00258
Sb4 -0.00122 -0.00115 -0.00180
Sb5 0.01817 0.00242 -0.00171
Sb6 0.02243 -0.00072 0.00133
Sb7 0.12835 -0.04657 -0.00166
Sb8 0.14545 0.05000 0.00476
Sb9 -0.02808 -0.00059 -0.00049
Sb10 -0.00142 -0.00005 -0.00054
Sb11 -0.00038 0.00109 -0.00115
Sb12 0.00106 0.00058 0.00200
Hg1 -0.00098 0.00018 0.00158
Hg2 -0.00031 0.00156 0.00667
Hg3 -0.00722 -0.00079 0.00111
Hg4 -0.00085 -0.00043 -0.00110
Tl1 0.00126 0.00020 -0.00012
Tl2 -0.00029 -0.00117 0.00202

O13 moved by -0.01500 0.00000 0.00000
O1 -0.00088 0.00129 -0.00099
O2 -0.00281 -0.00033 0.00059
O3 -0.00129 -0.00331 -0.00208
O4 0.00048 -0.00061 0.00013
O5 0.00043 0.00049 -0.00080
O6 -0.00341 0.00151 0.00279
O7 0.00125 0.00038 0.00029
O8 0.00270 -0.00026 0.00201
O9 -0.00038 0.00061 0.00033
O10 0.00113 -0.00040 0.00322
O11 0.00087 0.00261 -0.00117
O12 0.00089 -0.00077 -0.00048
O13 0.43182 -0.00592 0.00286
O14 0.00389 0.00122 -0.00020
O15 0.00437 -0.01798 -0.01036
O16 0.00083 0.01776 -0.01291
O17 0.00029 -0.01921 0.01257
O18 0.00225 0.01817 0.01260
O19 -0.01970 -0.00119 -0.00032
O20 -0.00509 -0.00044 0.00033
O21 -0.03353 0.01645 0.02344
O22 -0.03655 -0.01597 0.02034
O23 -0.03760 0.01625 -0.01808
O24 -0.03656 -0.01746 -0.02448
O25 -0.00178 -0.00054 -0.00040
O26 -0.00352 0.00152 0.00038
O27 0.00017 -0.00051 0.00081
O28 -0.00071 0.00282 -0.00300
O29 0.00026 -0.00227 0.00107
O30 0.00008 -0.00043 -0.00022
O31 0.00115 -0.00145 -0.00078
O32 0.00254 0.00036 0.00003
O33 0.00017 0.00142 0.00020
O34 0.00003 0.00085 0.00218
O35 0.00081 0.00006 -0.00279
O36 0.00067 -0.00203 -0.00152
K1 0.00212 0.00053 -0.00043
K2 0.00075 0.00110 -0.00095
K3 -0.00586 -0.00036 0.00002
K4 -0.00086 0.00012 0.00301
Ag1 -0.00721 0.00119 -0.00079
Ag2 -0.00077 -0.00145 0.00217
Sb1 0.00030 -0.00005 0.00088
Sb2 0.02724 0.00229 -0.00111
Sb3 0.00077 -0.00171 -0.00300
Sb4 -0.00131 -0.00046 0.00424
Sb5 -0.02197 0.00252 -0.00219
Sb6 -0.02340 0.00025 0.00135
Sb7 -0.14015 0.05019 0.00096
Sb8 -0.13145 -0.04666 -0.00145
Sb9 0.02669 -0.00045 -0.00052
Sb10 -0.00099 0.00048 -0.00110
Sb11 0.00005 0.00138 0.00406
Sb12 0.00127 0.00108 -0.00301
Hg1 -0.00108 -0.00117 0.00111
Hg2 -0.00356 0.00237 -0.00384
Hg3 0.00692 -0.00054 0.00098
Hg4 -0.00166 -0.00046 -0.00099
Tl1 0.00020 -0.00171 -0.00062
Tl2 0.00067 -0.00117 -0.00436

O13 moved by -0.00003 0.01500 0.00000
O1 0.00034 0.00246 -0.00054
O2 0.00050 -0.00011 0.00479
O3 -0.00055 0.00228 0.00177
O4 0.00019 -0.00036 0.00128
O5 0.00082 0.00048 0.00083
O6 -0.00310 0.00104 0.00327
O7 -0.00010 0.00144 0.00062
O8 0.00080 0.00017 -0.00175
O9 -0.00008 0.00095 0.00018
O10 0.00163 0.00567 0.00131
O11 -0.00037 0.00405 -0.00142
O12 0.00096 -0.00035 -0.00084
O13 0.00038 -0.14232 0.00535
O14 0.00114 0.00670 -0.00152
O15 0.01199 0.01057 0.00967
O16 -0.01118 0.00985 -0.01172
O17 0.01241 0.00789 -0.01342
O18 -0.01071 0.01027 0.01059
O19 -0.00134 -0.00340 -0.00083
O20 -0.00065 0.00037 -0.00074
O21 -0.01058 -0.00254 0.00862
O22 0.00907 -0.00154 -0.00518
O23 -0.00893 -0.00324 -0.00485
O24 0.01561 -0.00385 0.00527
O25 -0.00044 0.00020 -0.00017
O26 0.00000 0.00165 -0.00287
O27 0.00003 -0.00096 -0.00049
O28 -0.00083 0.00208 -0.00340
O29 0.00044 0.00217 -0.00201
O30 0.00071 -0.00039 -0.00151
O31 -0.00016 0.00020 -0.00240
O32 0.00010 0.00138 0.00453
O33 -0.00095 0.00288 0.00061
O34 -0.00004 0.00084 0.00319
O35 0.00058 0.00024 -0.00155
O36 0.00109 0.00475 0.00075
K1 -0.00078 -0.00103 -0.00101
K2 0.00070 -0.00098 -0.00075
K3 -0.00040 0.00376 -0.00565
K4 -0.00074 0.00184 0.00007
Ag1 -0.00100 0.00232 0.00032
Ag2 0.00022 0.00128 -0.00116
Sb1 0.00071 -0.00149 -0.00433
Sb2 0.00129 -0.00372 -0.00470
Sb3 0.00034 -0.00468 -0.00186
Sb4 -0.00061 -0.00472 0.00031
Sb5 -0.00312 -0.01027 0.00369
Sb6 -0.00023 -0.01604 -0.00503
Sb7 -0.05328 0.06019 0.00236
Sb8 0.05335 0.05833 0.00525
Sb9 -0.00045 -0.00376 0.00277
Sb10 -0.00118 -0.00072 0.00242
Sb11 -0.00034 -0.00134 0.00200
Sb12 0.00148 -0.00203 -0.00049
Hg1 -0.00119 -0.00035 -0.00022
Hg2 -0.00279 0.00601 0.00164
Hg3 -0.00009 -0.00079 0.00254
Hg4 -0.00122 -0.00031 0.00042
Tl1 -0.00037 -0.00371 -0.00093
Tl2 0.00093 0.00071 -0.00313

O13 moved by 0.00003 -0.01500 0.00000
O1 0.00040 0.00033 -0.00131
O2 0.00065 -0.00041 -0.00277
O3 -0.00119 -0.00307 -0.00213
O4 0.00006 -0.00075 -0.00185
O5 -0.00008 -0.00003 -0.00159
O6 -0.00284 -0.00260 -0.00047
O7 -0.00001 -0.00103 -0.00007
O8 0.00060 -0.00030 0.00490
O9 -0.00022 0.00025 0.00096
O10 -0.00003 -0.00251 0.00218
O11 0.00093 -0.00334 0.00191
O12 0.00096 -0.00067 -0.00068
O13 -0.00038 0.14406 -0.00582
O14 -0.00068 -0.00524 0.00053
O15 -0.00866 -0.01028 -0.00872
O16 0.01157 -0.00994 0.01082
O17 -0.01105 -0.01035 0.01124
O18 0.00976 -0.00891 -0.00748
O19 -0.00090 0.00118 -0.00024
O20 -0.00036 -0.00128 0.00067
O21 0.01412 0.00371 -0.00474
O22 -0.00728 0.00415 0.00630
O23 0.01017 0.00105 0.00762
O24 -0.01177 0.00364 -0.00814
O25 -0.00016 -0.00125 -0.00078
O26 0.00027 0.00200 0.00371
O27 0.00097 -0.00029 0.00196
O28 -0.00037 -0.00106 0.00013
O29 0.00033 -0.00221 0.00089
O30 0.00005 -0.00001 0.00113
O31 -0.00023 -0.00283 0.00075
O32 0.00031 -0.00056 -0.00438
O33 0.00026 -0.00468 -0.00304
O34 -0.00066 0.00094 0.00122
O35 0.00108 -0.00008 -0.00390
O36 -0.00052 -0.00423 -0.00097
K1 -0.00073 0.00192 0.00004
K2 0.00048 0.00294 -0.00106
K3 -0.00075 -0.00518 0.00626
K4 -0.00024 -0.00167 0.00119
Ag1 -0.00105 -0.00112 -0.00227
Ag2 -0.00144 -0.00304 -0.00158
Sb1 0.00142 0.00139 0.00488
Sb2 0.00169 0.00647 0.00133
Sb3 0.00097 0.00133 0.00146
Sb4 -0.00191 0.00311 0.00214
Sb5 -0.00068 0.01517 -0.00750
Sb6 -0.00073 0.01550 0.00761
Sb7 0.05443 -0.06407 -0.00311
Sb8 -0.05301 -0.06251 -0.00207
Sb9 -0.00092 0.00241 -0.00370
Sb10 -0.00123 0.00111 -0.00400
Sb11 -0.00003 0.00379 0.00092
Sb12 0.00089 0.00368 -0.00049
Hg1 -0.00085 -0.00063 0.00293
Hg2 -0.00113 -0.00205 0.00116
Hg3 -0.00021 -0.00053 -0.00048
Hg4 -0.00129 -0.00058 -0.00252
Tl1 0.00182 0.00218 0.00020
Tl2 -0.00054 -0.00300 0.00081

O13 moved by -0.00431 -0.00611 0.01300
O1 0.00019 0.00110 -0.00054
O2 -0.00032 0.00056 0.00255
O3 -0.00072 -0.00084 -0.00094
O4 0.00043 -0.00032 0.00101
O5 0.00081 0.00076 0.00049
O6 -0.00302 0.00042 0.00096
O7 0.00008 0.00048 0.00066
O8 0.00129 -0.00078 0.00481
O9 -0.00045 0.00067 0.00233
O10 0.00064 -0.00160 0.00247
O11 0.00065 -0.00143 0.00075
O12 0.00125 -0.00057 0.00102
O13 0.11999 0.06409 -0.07406
O14 0.00103 -0.00053 -0.00419
O15 0.00493 0.00206 -0.00442
O16 0.01187 -0.00822 0.00255
O17 -0.01136 -0.01961 0.01041
O18 -0.00230 0.01210 0.00306
O19 -0.00624 0.00015 -0.00411
O20 -0.00183 -0.00120 -0.00532
O21 -0.01682 0.00879 0.00733
O22 -0.02585 -0.00707 0.01038
O23 0.00682 -0.00034 0.00012
O24 0.00134 -0.00113 -0.00886
O25 -0.00078 -0.00114 0.00073
O26 -0.00074 0.00087 0.00597
O27 0.00083 -0.00080 0.00302
O28 -0.00046 -0.00136 -0.00127
O29 -0.00044 -0.00333 0.00112
O30 -0.00008 -0.00046 0.00185
O31 0.00034 -0.00337 0.00240
O32 0.00082 0.00127 0.00175
O33 -0.00001 -0.00015 -0.00058
O34 0.00028 0.00042 0.00377
O35 0.00038 -0.00014 -0.00102
O36 0.00020 -0.00029 -0.00027
K1 0.00003 0.00039 0.00000
K2 0.00057 0.00168 0.00006
K3 -0.00245 -0.00552 0.01093
K4 -0.00145 -0.00103 -0.00169
Ag1 -0.00260 0.00383 0.00385
Ag2 -0.00085 -0.00163 -0.00218
Sb1 0.00059 -0.00145 -0.00259
Sb2 0.00832 -0.00470 0.00067
Sb3 0.00100 -0.00114 -0.00279
Sb4 -0.00158 -0.00035 -0.00006
Sb5 -0.00700 0.01372 -0.00328
Sb6 -0.00679 -0.00421 0.00263
Sb7 -0.00836 -0.01382 0.02511
Sb8 -0.06677 -0.04018 0.02587
Sb9 0.00734 0.01017 -0.00145
Sb10 -0.00121 0.00237 -0.00668
Sb11 -0.00064 0.00339 -0.00148
Sb12 0.00166 0.00321 -0.00511
Hg1 -0.00158 -0.00157 0.00022
Hg2 -0.00241 0.00079 -0.00276
Hg3 0.00189 -0.00040 0.00032
Hg4 -0.00145 -0.00052 -0.00331
Tl1 0.00079 0.00028 0.00211
Tl2 0.00022 -0.00237 -0.00435

O13 moved by 0.00431 0.00611 -0.01300
O1 0.00056 0.00170 -0.00131
O2 0.00148 -0.00109 -0.00053
O3 -0.00100 0.00007 0.00061
O4 -0.00018 -0.00079 -0.00159
O5 -0.00006 -0.00031 -0.00124
O6 -0.00294 -0.00199 0.00184
O7 -0.00020 -0.00006 -0.00012
O8 0.00010 0.00064 -0.00166
O9 0.00014 0.00053 -0.00118
O10 0.00095 0.00479 0.00102
O11 -0.00009 0.00213 -0.00025
O12 0.00068 -0.00044 -0.00253
O13 -0.12345 -0.06258 0.07204
O14 -0.00057 0.00199 0.00322
O15 -0.00195 -0.00193 0.00514
O16 -0.01139 0.00807 -0.00323
O17 0.01282 0.01761 -0.01271
O18 0.00164 -0.01084 -0.00022
O19 0.00403 -0.00239 0.00303
O20 0.00082 0.00025 0.00521
O21 0.02071 -0.00791 -0.00362
O22 0.02705 0.00948 -0.00902
O23 -0.00558 -0.00193 0.00263
O24 0.00268 0.00089 0.00606
O25 0.00018 0.00007 -0.00168
O26 0.00101 0.00278 -0.00509
O27 0.00018 -0.00045 -0.00155
O28 -0.00074 0.00235 -0.00199
O29 0.00121 0.00324 -0.00223
O30 0.00084 0.00005 -0.00222
O31 -0.00072 0.00069 -0.00402
O32 -0.00041 -0.00045 -0.00162
O33 -0.00067 -0.00168 -0.00186
O34 -0.00097 0.00135 0.00063
O35 0.00128 0.00029 -0.00443
O36 0.00036 0.00078 0.00004
K1 -0.00153 0.00050 -0.00096
K2 0.00060 0.00028 -0.00187
K3 0.00129 0.00359 -0.00979
K4 0.00046 0.00118 0.00292
Ag1 0.00056 -0.00254 -0.00547
Ag2 -0.00037 -0.00013 -0.00057
Sb1 0.00153 0.00136 0.00315
Sb2 -0.00543 0.00749 -0.00401
Sb3 0.00030 -0.00221 0.00239
Sb4 -0.00094 -0.00128 0.00248
Sb5 0.00334 -0.00885 -0.00060
Sb6 0.00583 0.00380 0.00003
Sb7 0.01221 0.00997 -0.02595
Sb8 0.06771 0.03695 -0.02166
Sb9 -0.00868 -0.01144 0.00052
Sb10 -0.00120 -0.00198 0.00508
Sb11 0.00027 -0.00089 0.00440
Sb12 0.00072 -0.00151 0.00412
Hg1 -0.00046 0.00060 0.00248
Hg2 -0.00148 0.00319 0.00559
Hg3 -0.00224 -0.00090 0.00174
Hg4 -0.00106 -0.00037 0.00120
Tl1 0.00065 -0.00179 -0.00284
Tl2 0.00017 0.00004 0.00204

O14 moved by 0.01500 0.00000 0.00000
O1 0.00425 0.00141 -0.00094
O2 0.00076 -0.00022 0.00084
O3 -0.00057 -0.00191 0.00046
O4 -0.00005 -0.00042 -0.00071
O5 0.00030 0.00010 -0.00028
O6 -0.00153 -0.00014 0.00108
O7 -0.00274 0.00005 -0.00007
O8 -0.00055 0.00002 0.00151
O9 -0.00041 0.00094 0.00229
O10 0.00492 0.00855 -0.01666
O11 0.00374 -0.00609 0.01706
O12 0.00056 -0.00077 -0.00262
O13 -0.00378 0.00132 -0.00007
O14 -0.06654 0.00104 0.00111
O15 0.00426 -0.01217 0.00835
O16 0.00484 0.01299 0.00900
O17 0.00381 -0.01237 -0.00961
O18 0.00372 0.01468 -0.00761
O19 0.00351 -0.00083 -0.00055
O20 0.00177 -0.00212 0.00014
O21 0.00314 -0.00059 0.00191
O22 0.00197 0.00306 0.00046
O23 0.00211 -0.00271 0.00153
O24 0.00265 0.00144 -0.00133
O25 0.00338 -0.00064 -0.00066
O26 0.00042 0.00189 0.00045
O27 0.00062 -0.00078 0.00062
O28 0.00060 0.00112 -0.00150
O29 0.00114 -0.00154 -0.00115
O30 0.00049 -0.00008 -0.00017
O31 -0.00245 -0.00133 -0.00079
O32 -0.00109 0.00038 -0.00028
O33 0.00357 -0.00755 -0.01793
O34 -0.00065 0.00040 0.00390
O35 0.00050 0.00056 -0.00469
O36 0.00357 0.00718 0.01708
K1 -0.00665 0.00027 -0.00070
K2 0.00416 0.00120 -0.00082
K3 0.00014 -0.00068 -0.00029
K4 -0.00052 0.00035 -0.00010
Ag1 -0.00024 0.00045 -0.00053
Ag2 -0.00095 -0.00135 -0.00260
Sb1 0.00234 -0.00005 0.00054
Sb2 -0.00178 0.00182 -0.00228
Sb3 -0.00074 -0.00616 0.00490
Sb4 -0.00239 0.00400 -0.00371
Sb5 0.02161 0.00097 -0.00655
Sb6 0.02431 -0.00164 0.00402
Sb7 -0.00071 -0.01198 -0.00152
Sb8 -0.00359 0.00605 0.00283
Sb9 -0.00430 0.00003 -0.00018
Sb10 -0.00022 0.00020 -0.00068
Sb11 -0.00192 -0.00271 -0.00268
Sb12 -0.00002 0.00525 0.00471
Hg1 -0.00110 -0.00026 0.00170
Hg2 -0.00196 0.00245 0.00340
Hg3 -0.00491 -0.00068 0.00094
Hg4 -0.00116 -0.00042 -0.00108
Tl1 0.00056 -0.00005 -0.00013
Tl2 -0.00015 -0.00193 0.00063

O14 moved by -0.01500 0.00000 0.00000
O1 -0.00351 0.00138 -0.00092
O2 0.00039 -0.00031 0.00117
O3 -0.00116 0.00113 -0.00081
O4 0.00029 -0.00070 0.00014
O5 0.00044 0.00036 -0.00047
O6 -0.00443 -0.00142 0.00175
O7 0.00262 0.00036 0.00060
O8 0.00195 -0.00014 0.00171
O9 0.00011 0.00025 -0.00115
O10 -0.00322 -0.00530 0.01989
O11 -0.00326 0.00688 -0.01674
O12 0.00137 -0.00025 0.00109
O13 0.00352 -0.00048 -0.00034
O14 0.06764 -0.00095 -0.00216
O15 -0.00120 0.01218 -0.00753
O16 -0.00418 -0.01336 -0.00978
O17 -0.00272 0.00969 0.00756
O18 -0.00444 -0.01362 0.01063
O19 -0.00575 -0.00135 -0.00055
O20 -0.00280 0.00120 -0.00023
O21 0.00038 0.00167 0.00199
O22 -0.00022 -0.00051 0.00060
O23 -0.00084 0.00046 0.00119
O24 0.00119 -0.00174 -0.00150
O25 -0.00398 -0.00042 -0.00027
O26 -0.00015 0.00176 0.00041
O27 0.00039 -0.00047 0.00085
O28 -0.00182 -0.00012 -0.00177
O29 -0.00037 0.00150 0.00004
O30 0.00027 -0.00033 -0.00020
O31 0.00206 -0.00128 -0.00084
O32 0.00150 0.00046 0.00037
O33 -0.00433 0.00584 0.01568
O34 -0.00005 0.00138 0.00051
O35 0.00116 -0.00041 -0.00075
O36 -0.00294 -0.00657 -0.01707
K1 0.00515 0.00064 -0.00031
K2 -0.00343 0.00111 -0.00101
K3 -0.00127 -0.00052 0.00044
K4 -0.00047 -0.00018 0.00134
Ag1 -0.00179 0.00099 -0.00104
Ag2 -0.00027 -0.00041 -0.00013
Sb1 -0.00022 -0.00005 0.00003
Sb2 0.00477 0.00100 -0.00105
Sb3 0.00204 0.00282 -0.00531
Sb4 -0.00012 -0.00559 0.00615
Sb5 -0.02547 0.00453 0.00381
Sb6 -0.02530 0.00169 -0.00240
Sb7 0.00380 0.00852 0.00081
Sb8 0.00222 -0.00970 0.00038
Sb9 0.00293 -0.00130 -0.00079
Sb10 -0.00218 0.00020 -0.00092
Sb11 0.00157 0.00517 0.00559
Sb12 0.00238 -0.00358 -0.00570
Hg1 -0.00094 -0.00072 0.00102
Hg2 -0.00194 0.00150 -0.00059
Hg3 0.00461 -0.00063 0.00113
Hg4 -0.00135 -0.00048 -0.00102
Tl1 0.00086 -0.00142 -0.00062
Tl2 0.00054 -0.00039 -0.00295

O14 moved by -0.00003 0.01500 0.00000
O1 0.00071 0.00093 -0.00246
O2 0.00084 0.00093 0.00074
O3 -0.00101 0.00060 -0.00146
O4 -0.00008 0.00009 -0.00274
O5 0.00011 0.00080 -0.00174
O6 -0.00039 -0.00022 -0.00325
O7 -0.00041 0.00073 -0.00149
O8 0.00058 -0.00071 0.00571
O9 0.00036 -0.00039 -0.00114
O10 0.00681 0.00083 -0.00893
O11 -0.00584 -0.00069 -0.01036
O12 0.00041 -0.00122 -0.00254
O13 -0.00060 0.00640 0.00099
O14 0.00136 -0.14133 -0.00276
O15 -0.00864 0.01143 -0.01076
O16 0.01173 0.01138 0.01313
O17 -0.00888 0.00922 0.01215
O18 0.01102 0.01226 -0.01082
O19 -0.00085 0.00097 -0.00015
O20 0.00344 0.00423 0.00071
O21 0.00093 0.00623 0.00284
O22 0.00267 0.00629 -0.00035
O23 -0.00067 0.00451 0.00085
O24 0.00340 0.00490 -0.00026
O25 0.00003 -0.00070 0.00057
O26 0.00023 0.00297 0.00028
O27 0.00078 0.00004 0.00207
O28 0.00071 0.00113 0.00139
O29 0.00032 0.00099 0.00066
O30 0.00025 0.00038 0.00146
O31 -0.00044 -0.00056 0.00091
O32 0.00027 -0.00048 -0.00494
O33 -0.00633 -0.00145 0.00918
O34 -0.00075 0.00008 0.00371
O35 0.00136 -0.00076 -0.00153
O36 0.00628 0.00035 0.01107
K1 -0.00050 0.00365 0.00031
K2 -0.00285 0.00436 -0.00120
K3 0.00004 -0.00246 -0.00075
K4 -0.00033 -0.00087 0.00214
Ag1 -0.00009 -0.00191 -0.00042
Ag2 -0.00114 -0.00213 -0.00316
Sb1 0.00111 0.00100 0.00248
Sb2 -0.00039 -0.00603 -0.00005
Sb3 0.00129 -0.00201 0.00531
Sb4 -0.00153 -0.00202 0.00556
Sb5 -0.00234 0.05415 0.04799
Sb6 -0.00142 0.05348 -0.04370
Sb7 -0.00276 -0.01857 -0.00216
Sb8 0.00382 -0.01941 -0.00159
Sb9 -0.00199 -0.00797 -0.00289
Sb10 -0.00142 0.00128 -0.00186
Sb11 0.00019 0.00019 -0.00273
Sb12 0.00099 -0.00080 -0.00418
Hg1 -0.00128 -0.00123 0.00185
Hg2 -0.00193 -0.00047 -0.00091
Hg3 -0.00041 0.00190 -0.00155
Hg4 -0.00125 -0.00071 -0.00254
Tl1 -0.00547 0.00848 0.00111
Tl2 0.00002 -0.00207 0.00221

O14 moved by 0.00003 -0.01500 0.00000
O1 0.00004 0.00185 0.00061
O2 0.00031 -0.00146 0.00126
O3 -0.00071 -0.00141 0.00110
O4 0.00033 -0.00120 0.00216
O5 0.00063 -0.00034 0.00098
O6 -0.00557 -0.00139 0.00602
O7 0.00029 -0.00034 0.00203
O8 0.00081 0.00060 -0.00251
O9 -0.00066 0.00159 0.00230
O10 -0.00516 0.00225 0.01246
O11 0.00635 0.00132 0.01090
O12 0.00151 0.00020 0.00103
O13 0.00033 -0.00553 -0.00139
O14 -0.00086 0.14089 0.00167
O15 0.01192 -0.01133 0.01177
O16 -0.01128 -0.01168 -0.01410
O17 0.01014 -0.01185 -0.01436
O18 -0.01194 -0.01108 0.01400
O19 -0.00138 -0.00314 -0.00094
O20 -0.00438 -0.00516 -0.00079
O21 0.00260 -0.00512 0.00106
O22 -0.00092 -0.00373 0.00143
O23 0.00195 -0.00675 0.00189
O24 0.00044 -0.00519 -0.00257
O25 -0.00062 -0.00036 -0.00152
O26 0.00005 0.00067 0.00059
O27 0.00022 -0.00129 -0.00060
O28 -0.00194 -0.00017 -0.00464
O29 0.00047 -0.00107 -0.00176
O30 0.00050 -0.00079 -0.00183
O31 0.00005 -0.00208 -0.00257
O32 0.00014 0.00132 0.00503
O33 0.00560 -0.00043 -0.01166
O34 0.00005 0.00171 0.00069
O35 0.00030 0.00092 -0.00393
O36 -0.00566 0.00010 -0.01131
K1 -0.00100 -0.00278 -0.00126
K2 0.00365 -0.00221 -0.00063
K3 -0.00116 0.00126 0.00089
K4 -0.00065 0.00103 -0.00090
Ag1 -0.00191 0.00334 -0.00110
Ag2 -0.00008 0.00036 0.00043
Sb1 0.00101 -0.00111 -0.00190
Sb2 0.00335 0.00886 -0.00325
Sb3 0.00004 -0.00127 -0.00577
Sb4 -0.00101 0.00047 -0.00317
Sb5 -0.00141 -0.04848 -0.05334
Sb6 0.00048 -0.05338 0.04792
Sb7 0.00593 0.01510 0.00144
Sb8 -0.00527 0.01574 0.00481
Sb9 0.00059 0.00673 0.00188
Sb10 -0.00098 -0.00089 0.00025
Sb11 -0.00052 0.00233 0.00572
Sb12 0.00135 0.00251 0.00325
Hg1 -0.00076 0.00025 0.00087
Hg2 -0.00197 0.00441 0.00374
Hg3 0.00011 -0.00324 0.00361
Hg4 -0.00126 -0.00018 0.00044
Tl1 0.00715 -0.00916 -0.00189
Tl2 0.00037 -0.00025 -0.00454

O14 moved by -0.00431 -0.00611 0.01300
O1 -0.00041 -0.00167 0.00319
O2 0.00063 -0.00126 0.00435
O3 0.00057 -0.00437 -0.00132
O4 -0.00041 -0.00384 0.00529
O5 0.00191 -0.00302 0.00374
O6 -0.00501 -0.00541 0.00073
O7 0.00081 -0.00409 0.00363
O8 0.00063 0.00506 0.00837
O9 -0.00155 0.00229 0.00677
O10 -0.01927 -0.01514 0.03893
O11 0.01809 -0.01243 0.02825
O12 0.00249 0.00037 0.00638
O13 0.00086 -0.00317 -0.00496
O14 0.02028 0.06094 -0.41251
O15 0.01662 -0.02008 -0.00157
O16 0.00713 0.01015 -0.01215
O17 -0.00761 0.01491 -0.00668
O18 -0.01935 -0.02794 0.00579
O19 -0.00222 -0.00126 -0.00695
O20 -0.00310 -0.00230 -0.00528
O21 0.00097 0.00045 0.00039
O22 -0.00176 -0.00387 -0.00019
O23 0.00230 -0.00581 0.00034
O24 0.00203 -0.00084 -0.00331
O25 -0.00167 0.00260 0.00348
O26 0.00000 0.00153 0.00459
O27 -0.00005 0.00220 0.00441
O28 -0.00065 0.00422 -0.00536
O29 -0.00171 0.00411 -0.00205
O30 0.00090 0.00247 0.00316
O31 0.00052 0.00272 0.00348
O32 0.00004 -0.00292 0.01229
O33 -0.01612 0.01739 0.02864
O34 -0.00009 -0.00029 0.00807
O35 0.00129 -0.00087 0.00391
O36 0.01454 0.01635 0.02080
K1 0.00039 -0.00016 0.00110
K2 0.00078 -0.00032 0.00581
K3 -0.00118 0.00026 0.00075
K4 -0.00090 0.00185 -0.00222
Ag1 -0.00136 0.00280 -0.00054
Ag2 -0.00091 -0.00188 -0.00247
Sb1 -0.00003 0.00277 -0.01070
Sb2 0.00273 0.00624 -0.00027
Sb3 0.00165 0.01418 -0.01763
Sb4 -0.00190 0.01343 -0.01260
Sb5 -0.00991 0.01904 0.12191
Sb6 -0.00608 -0.06424 0.15738
Sb7 0.00473 0.00973 0.02480
Sb8 -0.00294 0.00577 0.02622
Sb9 0.00129 0.00114 0.00203
Sb10 -0.00106 -0.00388 -0.00958
Sb11 -0.00139 -0.01204 -0.01090
Sb12 0.00293 -0.01461 -0.01566
Hg1 -0.00167 0.00135 -0.00205
Hg2 -0.00141 -0.00025 -0.00094
Hg3 0.00122 -0.00424 0.00227
Hg4 -0.00138 -0.00214 -0.00448
Tl1 0.00355 -0.00388 0.00886
Tl2 0.00126 0.00190 -0.00775

O14 moved by 0.00431 0.00611 -0.01300
O1 0.00120 0.00447 -0.00507
O2 0.00052 0.00074 -0.00230
O3 -0.00230 0.00361 0.00101
O4 0.00066 0.00272 -0.00584
O5 -0.00115 0.00347 -0.00447
O6 -0.00097 0.00391 0.00217
O7 -0.00095 0.00454 -0.00309
O8 0.00075 -0.00518 -0.00510
O9 0.00125 -0.00111 -0.00563
O10 0.02165 0.01860 -0.03642
O11 -0.01800 0.01320 -0.02811
O12 -0.00058 -0.00142 -0.00794
O13 -0.00111 0.00398 0.00450
O14 -0.02029 -0.04981 0.40320
O15 -0.01321 0.01995 0.00215
O16 -0.00627 -0.01005 0.01162
O17 0.00859 -0.01735 0.00488
O18 0.01808 0.02844 -0.00277
O19 -0.00003 -0.00090 0.00578
O20 0.00207 0.00133 0.00515
O21 0.00254 0.00065 0.00352
O22 0.00348 0.00635 0.00124
O23 -0.00102 0.00353 0.00237
O24 0.00183 0.00058 0.00046
O25 0.00104 -0.00364 -0.00437
O26 0.00028 0.00211 -0.00373
O27 0.00106 -0.00344 -0.00291
O28 -0.00055 -0.00317 0.00207
O29 0.00246 -0.00410 0.00090
O30 -0.00015 -0.00286 -0.00351
O31 -0.00088 -0.00530 -0.00508
O32 0.00036 0.00375 -0.01218
O33 0.01487 -0.01869 -0.03036
O34 -0.00060 0.00207 -0.00362
O35 0.00038 0.00101 -0.00927
O36 -0.01359 -0.01551 -0.02082
K1 -0.00186 0.00104 -0.00203
K2 0.00044 0.00225 -0.00759
K3 0.00004 -0.00146 -0.00058
K4 -0.00009 -0.00167 0.00346
Ag1 -0.00067 -0.00134 -0.00103
Ag2 -0.00032 0.00010 -0.00030
Sb1 0.00213 -0.00287 0.01118
Sb2 0.00026 -0.00341 -0.00310
Sb3 -0.00035 -0.01764 0.01724
Sb4 -0.00063 -0.01505 0.01500
Sb5 0.00576 -0.01850 -0.13444
Sb6 0.00577 0.05776 -0.13788
Sb7 -0.00163 -0.01318 -0.02515
Sb8 0.00158 -0.00945 -0.02280
Sb9 -0.00265 -0.00239 -0.00292
Sb10 -0.00133 0.00432 0.00794
Sb11 0.00105 0.01444 0.01374
Sb12 -0.00056 0.01612 0.01453
Hg1 -0.00037 -0.00234 0.00474
Hg2 -0.00250 0.00419 0.00370
Hg3 -0.00154 0.00296 -0.00023
Hg4 -0.00113 0.00124 0.00235
Tl1 -0.00194 0.00261 -0.00963
Tl2 -0.00085 -0.00419 0.00538

O15 moved by 0.01500 0.00000 0.00000
O1 0.00048 0.00175 -0.00086
O2 0.00056 -0.00065 -0.00006
O3 -0.00039 -0.00113 -0.00082
O4 0.00195 0.00114 -0.00187
O5 -0.00063 0.00101 -0.00160
O6 -0.00359 -0.00141 0.00106
O7 -0.00003 0.00020 0.00020
O8 0.00032 0.00046 0.00071
O9 -0.00039 0.00137 0.00126
O10 -0.00044 0.00158 0.00302
O11 0.00156 -0.00032 0.00240
O12 0.00126 0.00017 -0.00001
O13 -0.00292 0.01071 0.00764
O14 0.00300 -0.00946 0.01266
O15 -0.19368 0.11584 0.05297
O16 0.00466 0.00215 0.00111
O17 -0.00642 0.00235 -0.00511
O18 0.03123 0.00477 0.00687
O19 0.02928 -0.00756 -0.01570
O20 0.00022 -0.00213 -0.00199
O21 0.00079 -0.00107 -0.00060
O22 0.00491 0.00351 0.00076
O23 0.00795 -0.02505 0.00349
O24 0.00387 -0.00246 -0.00291
O25 -0.00016 -0.00031 0.00035
O26 0.00088 0.00167 0.00263
O27 0.00069 -0.00132 0.00049
O28 -0.00212 -0.00377 -0.00006
O29 0.00111 -0.00085 -0.00040
O30 0.00027 -0.00069 -0.00032
O31 -0.00049 -0.00223 -0.00134
O32 0.00402 -0.00571 -0.01807
O33 0.00593 -0.00536 -0.00232
O34 -0.00170 -0.00043 0.00140
O35 0.00225 -0.00189 -0.00360
O36 -0.00480 -0.00324 -0.00288
K1 0.01110 0.00912 -0.00292
K2 -0.00084 0.00130 -0.00051
K3 0.00027 -0.00137 0.00039
K4 0.00205 -0.00141 -0.00086
Ag1 -0.00106 0.00054 -0.00130
Ag2 -0.00066 -0.00072 -0.00112
Sb1 0.00242 0.00362 0.00945
Sb2 0.00133 0.00327 0.00075
Sb3 0.00069 -0.00257 0.00010
Sb4 -0.00152 -0.00090 0.00090
Sb5 0.00133 -0.00496 -0.01244
Sb6 0.09727 -0.06416 -0.01475
Sb7 -0.01859 -0.00895 -0.01494
Sb8 0.03127 -0.01673 -0.00737
Sb9 -0.00965 0.00624 -0.00278
Sb10 -0.00125 -0.00004 -0.00182
Sb11 0.00198 0.00490 0.00292
Sb12 -0.00067 0.00343 -0.00017
Hg1 -0.00078 -0.00005 0.00142
Hg2 -0.00174 0.00265 0.00251
Hg3 -0.00062 -0.00288 0.00502
Hg4 -0.00120 -0.00020 -0.00007
Tl1 0.00281 0.00150 -0.00035
Tl2 -0.00336 -0.00328 -0.00060

O15 moved by -0.01500 0.00000 0.00000
O1 0.00027 0.00104 -0.00099
O2 0.00059 0.00013 0.00210
O3 -0.00134 0.00035 0.00048
O4 -0.00171 -0.00227 0.00134
O5 0.00140 -0.00057 0.00086
O6 -0.00237 -0.00015 0.00176
O7 -0.00009 0.00021 0.00034
O8 0.00109 -0.00061 0.00247
O9 0.00008 -0.00017 -0.00013
O10 0.00204 0.00156 0.00048
O11 -0.00100 0.00103 -0.00192
O12 0.00066 -0.00121 -0.00150
O13 0.00292 -0.00992 -0.00805
O14 -0.00246 0.01109 -0.01391
O15 0.20203 -0.12342 -0.05472
O16 -0.00394 -0.00235 -0.00185
O17 0.00752 -0.00495 0.00343
O18 -0.03294 -0.00365 -0.00405
O19 -0.03110 0.00529 0.01415
O20 -0.00124 0.00120 0.00190
O21 0.00270 0.00221 0.00458
O22 -0.00318 -0.00103 0.00031
O23 -0.00687 0.02271 -0.00076
O24 0.00000 0.00213 0.00008
O25 -0.00044 -0.00073 -0.00127
O26 -0.00062 0.00197 -0.00178
O27 0.00031 0.00008 0.00099
O28 0.00091 0.00480 -0.00322
O29 -0.00034 0.00082 -0.00072
O30 0.00048 0.00029 -0.00005
O31 0.00011 -0.00038 -0.00029
O32 -0.00370 0.00658 0.01869
O33 -0.00656 0.00356 -0.00010
O34 0.00103 0.00223 0.00302
O35 -0.00061 0.00207 -0.00182
O36 0.00549 0.00384 0.00267
K1 -0.01170 -0.00752 0.00196
K2 0.00200 0.00064 -0.00129
K3 -0.00142 0.00015 -0.00021
K4 -0.00304 0.00163 0.00208
Ag1 -0.00097 0.00089 -0.00029
Ag2 -0.00056 -0.00105 -0.00161
Sb1 -0.00032 -0.00377 -0.00897
Sb2 0.00167 -0.00046 -0.00411
Sb3 0.00061 -0.00075 -0.00054
Sb4 -0.00100 -0.00070 0.00154
Sb5 -0.00527 0.00996 0.00860
Sb6 -0.10378 0.07057 0.01974
Sb7 0.02160 0.00581 0.01442
Sb8 -0.03284 0.01305 0.01062
Sb9 0.00836 -0.00755 0.00185
Sb10 -0.00114 0.00044 0.00020
Sb11 -0.00233 -0.00248 -0.00002
Sb12 0.00303 -0.00184 -0.00086
Hg1 -0.00126 -0.00093 0.00127
Hg2 -0.00216 0.00128 0.00025
Hg3 0.00037 0.00155 -0.00294
Hg4 -0.00132 -0.00069 -0.00203
Tl1 -0.00138 -0.00304 -0.00038
Tl2 0.00376 0.00101 -0.00180

O15 moved by -0.00003 0.01500 0.00000
O1 0.00044 0.00123 -0.00123
O2 0.00057 0.00032 0.00439
O3 -0.00150 0.00154 0.00097
O4 -0.00163 -0.00229 0.00244
O5 0.00161 -0.00141 0.00101
O6 -0.00180 0.00085 0.00210
O7 -0.00032 0.00059 0.00021
O8 0.00102 -0.00075 0.00303
O9 -0.00024 0.00028 -0.00162
O10 0.00220 0.00189 -0.00056
O11 -0.00161 0.00141 -0.00367
O12 0.00034 -0.00158 -0.00161
O13 0.01785 0.01076 0.01288
O14 -0.01207 0.01221 -0.02252
O15 0.12341 -0.26309 -0.12196
O16 -0.00247 -0.00572 0.00090
O17 0.00422 -0.01199 0.00361
O18 -0.00523 -0.01303 -0.00465
O19 -0.01578 -0.00404 0.00606
O20 -0.00161 0.00412 0.00297
O21 0.00059 0.00434 0.00903
O22 -0.00090 0.00039 -0.00089
O23 -0.02207 0.03847 -0.00157
O24 0.00455 0.00217 0.00230
O25 0.00188 0.00175 0.00156
O26 -0.00136 0.00295 -0.00434
O27 -0.00014 0.00126 0.00178
O28 0.00353 0.01206 -0.00585
O29 -0.00047 0.00366 -0.00178
O30 0.00077 0.00162 0.00079
O31 -0.00206 0.00273 0.00181
O32 -0.00652 -0.00023 0.01725
O33 -0.00431 0.00364 0.00098
O34 0.00033 0.00068 0.00684
O35 -0.00012 0.00120 -0.00036
O36 0.00322 0.03428 0.01864
K1 0.00617 0.01038 0.00040
K2 0.00156 -0.00119 -0.00006
K3 -0.00229 -0.00459 0.00193
K4 -0.00107 0.00656 -0.00017
Ag1 -0.00087 -0.00206 -0.00341
Ag2 -0.00060 -0.00092 -0.00270
Sb1 0.00032 -0.00242 -0.01100
Sb2 0.00143 -0.00355 -0.00669
Sb3 0.00067 -0.00141 -0.00043
Sb4 -0.00110 -0.00136 0.00241
Sb5 -0.00458 0.01600 0.01327
Sb6 -0.06483 0.08708 0.02183
Sb7 -0.00412 0.01027 0.00360
Sb8 -0.01860 0.08673 0.06361
Sb9 0.01189 -0.01819 0.00623
Sb10 -0.00056 -0.00139 0.00094
Sb11 -0.00507 -0.01345 -0.01156
Sb12 0.00225 -0.00573 -0.00319
Hg1 -0.00173 -0.00045 -0.00006
Hg2 -0.00239 0.00165 -0.00110
Hg3 0.00020 0.00167 -0.00143
Hg4 -0.00142 -0.00122 -0.00274
Tl1 -0.00206 -0.00680 0.00187
Tl2 0.00250 0.00213 -0.00054

O15 moved by 0.00003 -0.01500 0.00000
O1 0.00029 0.00155 -0.00063
O2 0.00057 -0.00085 -0.00238
O3 -0.00023 -0.00233 -0.00133
O4 0.00187 0.00117 -0.00303
O5 -0.00086 0.00186 -0.00177
O6 -0.00416 -0.00241 0.00069
O7 0.00022 -0.00018 0.00032
O8 0.00039 0.00060 0.00016
O9 -0.00007 0.00092 0.00277
O10 -0.00059 0.00126 0.00405
O11 0.00216 -0.00070 0.00413
O12 0.00160 0.00057 0.00010
O13 -0.01847 -0.01012 -0.01356
O14 0.01229 -0.01055 0.02111
O15 -0.11662 0.26370 0.12707
O16 0.00312 0.00550 -0.00158
O17 -0.00313 0.00952 -0.00536
O18 0.00471 0.01421 0.00755
O19 0.01357 0.00204 -0.00716
O20 0.00062 -0.00510 -0.00315
O21 0.00290 -0.00319 -0.00508
O22 0.00269 0.00221 0.00195
O23 0.02391 -0.04193 0.00443
O24 -0.00073 -0.00246 -0.00515
O25 -0.00242 -0.00282 -0.00249
O26 0.00166 0.00071 0.00528
O27 0.00115 -0.00250 -0.00029
O28 -0.00473 -0.01106 0.00260
O29 0.00125 -0.00372 0.00067
O30 -0.00001 -0.00202 -0.00114
O31 0.00161 -0.00532 -0.00341
O32 0.00688 0.00087 -0.01702
O33 0.00368 -0.00552 -0.00344
O34 -0.00103 0.00108 -0.00239
O35 0.00179 -0.00107 -0.00508
O36 -0.00254 -0.03277 -0.01845
K1 -0.00729 -0.00929 -0.00131
K2 -0.00039 0.00316 -0.00175
K3 0.00118 0.00340 -0.00178
K4 0.00012 -0.00653 0.00165
Ag1 -0.00116 0.00352 0.00186
Ag2 -0.00062 -0.00085 -0.00004
Sb1 0.00182 0.00234 0.01158
Sb2 0.00156 0.00636 0.00340
Sb3 0.00063 -0.00193 0.00004
Sb4 -0.00141 -0.00024 0.00005
Sb5 0.00070 -0.01096 -0.01711
Sb6 0.05743 -0.08304 -0.01715
Sb7 0.00729 -0.01389 -0.00438
Sb8 0.01930 -0.09514 -0.06720
Sb9 -0.01340 0.01698 -0.00722
Sb10 -0.00184 0.00178 -0.00259
Sb11 0.00468 0.01587 0.01432
Sb12 0.00012 0.00740 0.00218
Hg1 -0.00032 -0.00052 0.00277
Hg2 -0.00151 0.00227 0.00389
Hg3 -0.00047 -0.00297 0.00347
Hg4 -0.00109 0.00031 0.00062
Tl1 0.00349 0.00526 -0.00257
Tl2 -0.00211 -0.00446 -0.00176

O15 moved by -0.00431 -0.00611 0.01300
O1 0.00021 0.00043 0.00023
O2 0.00065 0.00052 0.00316
O3 -0.00079 -0.00018 0.00079
O4 -0.00169 -0.00243 0.00432
O5 0.00211 0.00013 0.00321
O6 -0.00308 -0.00066 0.00247
O7 0.00010 -0.00009 0.00147
O8 0.00202 -0.00122 0.00644
O9 0.00110 -0.00129 0.00377
O10 0.00009 -0.00131 0.00406
O11 0.00142 -0.00132 0.00249
O12 0.00091 -0.00166 0.00079
O13 0.00267 0.00121 -0.00573
O14 0.01122 -0.01063 0.00045
O15 0.05571 -0.03331 -0.13252
O16 0.00078 0.00039 -0.00057
O17 0.00216 0.00134 0.02275
O18 -0.01279 -0.00027 -0.00745
O19 -0.01815 0.00618 0.00341
O20 -0.00038 -0.00098 -0.00179
O21 0.00095 0.00410 0.00421
O22 0.00089 0.00179 -0.00171
O23 0.00566 -0.00781 -0.00383
O24 0.00167 0.00209 -0.00026
O25 0.00008 -0.00034 -0.00070
O26 0.00106 0.00037 0.00057
O27 0.00074 -0.00003 0.00198
O28 -0.00044 0.00074 -0.00208
O29 0.00035 -0.00025 -0.00089
O30 0.00007 0.00007 0.00119
O31 -0.00032 -0.00070 0.00013
O32 -0.01191 0.01184 0.02525
O33 -0.00226 0.00027 -0.00297
O34 0.00165 0.00330 0.00333
O35 -0.00149 0.00344 -0.00158
O36 0.00255 0.00540 -0.00271
K1 -0.00732 -0.00434 0.00257
K2 0.00036 0.00187 -0.00060
K3 0.00028 0.00164 0.00078
K4 -0.00330 -0.00346 0.00702
Ag1 -0.00110 0.00033 -0.00126
Ag2 -0.00075 -0.00163 -0.00234
Sb1 -0.00033 -0.00691 -0.01314
Sb2 0.00168 -0.00078 -0.00291
Sb3 0.00145 0.00167 -0.00526
Sb4 -0.00164 0.00133 -0.00377
Sb5 -0.01021 0.00955 -0.01066
Sb6 -0.01098 -0.00460 0.03113
Sb7 0.00824 -0.00185 0.01006
Sb8 -0.01772 0.02787 0.06948
Sb9 -0.00194 0.00082 0.00125
Sb10 -0.00195 0.00341 -0.00462
Sb11 -0.00098 -0.00140 -0.00010
Sb12 0.00195 -0.00128 -0.00003
Hg1 -0.00199 -0.00174 -0.00004
Hg2 -0.00178 -0.00092 -0.00236
Hg3 0.00259 0.00055 -0.00232
Hg4 -0.00138 -0.00047 -0.00293
Tl1 0.00159 0.00110 0.00055
Tl2 0.00173 0.00010 -0.00215

O15 moved by 0.00431 0.00611 -0.01300
O1 0.00053 0.00237 -0.00207
O2 0.00049 -0.00105 -0.00115
O3 -0.00094 -0.00060 -0.00112
O4 0.00191 0.00130 -0.00487
O5 -0.00135 0.00033 -0.00394
O6 -0.00288 -0.00090 0.00035
O7 -0.00022 0.00050 -0.00092
O8 -0.00064 0.00110 -0.00331
O9 -0.00139 0.00247 -0.00259
O10 0.00150 0.00449 -0.00055
O11 -0.00085 0.00202 -0.00197
O12 0.00102 0.00065 -0.00230
O13 -0.00294 -0.00031 0.00541
O14 -0.01089 0.01223 -0.00135
O15 -0.05387 0.03653 0.13353
O16 -0.00011 -0.00060 -0.00010
O17 -0.00114 -0.00396 -0.02538
O18 0.01215 0.00155 0.01030
O19 0.01631 -0.00845 -0.00462
O20 -0.00063 0.00004 0.00171
O21 0.00255 -0.00299 -0.00024
O22 0.00087 0.00076 0.00279
O23 -0.00438 0.00552 0.00662
O24 0.00218 -0.00242 -0.00257
O25 -0.00069 -0.00072 -0.00026
O26 -0.00077 0.00326 0.00028
O27 0.00027 -0.00123 -0.00052
O28 -0.00079 0.00024 -0.00118
O29 0.00043 0.00019 -0.00023
O30 0.00068 -0.00049 -0.00158
O31 -0.00006 -0.00194 -0.00179
O32 0.01203 -0.01086 -0.02459
O33 0.00163 -0.00213 0.00051
O34 -0.00233 -0.00149 0.00105
O35 0.00313 -0.00324 -0.00387
O36 -0.00195 -0.00497 0.00237
K1 0.00602 0.00530 -0.00344
K2 0.00080 0.00009 -0.00122
K3 -0.00141 -0.00283 -0.00061
K4 0.00232 0.00308 -0.00494
Ag1 -0.00093 0.00111 -0.00032
Ag2 -0.00046 -0.00013 -0.00039
Sb1 0.00244 0.00678 0.01370
Sb2 0.00130 0.00362 -0.00045
Sb3 -0.00015 -0.00502 0.00483
Sb4 -0.00087 -0.00295 0.00617
Sb5 0.00650 -0.00477 0.00673
Sb6 0.01061 0.00376 -0.02864
Sb7 -0.00525 -0.00159 -0.01086
Sb8 0.01673 -0.03379 -0.06719
Sb9 0.00059 -0.00208 -0.00217
Sb10 -0.00047 -0.00299 0.00305
Sb11 0.00065 0.00391 0.00311
Sb12 0.00042 0.00294 -0.00093
Hg1 -0.00005 0.00076 0.00275
Hg2 -0.00213 0.00491 0.00520
Hg3 -0.00292 -0.00187 0.00440
Hg4 -0.00113 -0.00042 0.00084
Tl1 -0.00014 -0.00261 -0.00131
Tl2 -0.00133 -0.00242 -0.00015

O16 moved by 0.01500 0.00000 0.00000
O1 -0.00044 0.00130 -0.00183
O2 0.00129 0.00057 0.00221
O3 -0.00230 0.00350 0.00133
O4 0.00046 0.00008 -0.00077
O5 -0.00010 0.00069 -0.00053
O6 -0.00192 0.00019 0.00113
O7 -0.00020 0.00089 -0.00021
O8 0.00642 0.00462 -0.01910
O9 -0.00116 0.00105 -0.00072
O10 0.00609 0.00578 -0.00064
O11 -0.00587 0.00483 -0.00292
O12 0.00267 -0.00003 -0.00203
O13 -0.00070 -0.01097 0.00771
O14 0.00471 0.01233 0.01426
O15 0.00578 -0.00268 0.00103
O16 -0.19854 -0.13469 0.05478
O17 0.04245 -0.00834 0.00100
O18 -0.00820 -0.00341 -0.00106
O19 0.04217 0.01312 -0.01859
O20 0.00084 0.00103 -0.00063
O21 0.00528 -0.00032 0.00307
O22 0.00005 0.00244 -0.00126
O23 0.00267 0.00128 -0.00008
O24 0.00793 0.02012 0.00125
O25 0.00003 -0.00013 -0.00028
O26 0.00026 0.00165 -0.00019
O27 0.00501 -0.00149 0.00067
O28 -0.00018 0.00121 -0.00150
O29 0.00026 0.00041 -0.00038
O30 -0.00134 -0.00093 -0.00108
O31 -0.00055 -0.00015 0.00117
O32 -0.00012 -0.00004 -0.00058
O33 -0.00167 -0.00018 0.00079
O34 -0.00073 0.00098 0.00272
O35 0.00141 0.00040 -0.00237
O36 0.00179 0.00168 0.00285
K1 -0.00154 0.00196 0.00076
K2 0.00166 0.00072 -0.00108
K3 -0.00039 -0.00038 -0.00052
K4 -0.00056 0.00019 0.00078
Ag1 0.00038 0.00065 -0.00018
Ag2 -0.00130 0.00423 0.00081
Sb1 0.00117 -0.00099 -0.00023
Sb2 -0.00524 -0.00401 -0.00369
Sb3 -0.00076 -0.00328 0.00193
Sb4 0.00039 -0.00513 0.00424
Sb5 0.08157 0.06590 -0.01513
Sb6 0.00194 0.00639 -0.01119
Sb7 0.03879 0.02391 -0.02410
Sb8 -0.02555 0.00213 -0.01076
Sb9 -0.00076 -0.00275 0.00073
Sb10 -0.00128 -0.00102 0.00937
Sb11 0.00046 -0.00019 0.00010
Sb12 0.00079 -0.00093 -0.00204
Hg1 -0.00035 -0.00079 0.00170
Hg2 -0.00537 0.00485 0.00506
Hg3 0.00211 -0.00312 0.00976
Hg4 0.00141 -0.00043 -0.00476
Tl1 -0.00136 -0.00350 -0.00045
Tl2 0.00026 -0.00117 -0.00036

O16 moved by -0.01500 0.00000 0.00000
O1 0.00118 0.00150 -0.00002
O2 -0.00013 -0.00109 -0.00017
O3 0.00058 -0.00426 -0.00166
O4 -0.00022 -0.00118 0.00019
O5 0.00084 -0.00022 -0.00023
O6 -0.00403 -0.00174 0.00168
O7 0.00007 -0.00047 0.00074
O8 -0.00498 -0.00473 0.02183
O9 0.00085 0.00017 0.00187
O10 -0.00453 -0.00264 0.00416
O11 0.00632 -0.00410 0.00345
O12 -0.00073 -0.00095 0.00050
O13 0.00014 0.01178 -0.00814
O14 -0.00431 -0.01069 -0.01500
O15 -0.00282 0.00289 -0.00023
O16 0.19506 0.12815 -0.05299
O17 -0.04007 0.00567 -0.00302
O18 0.00746 0.00458 0.00364
O19 -0.04530 -0.01573 0.01834
O20 -0.00183 -0.00196 0.00053
O21 -0.00176 0.00131 0.00081
O22 0.00174 0.00015 0.00228
O23 -0.00144 -0.00359 0.00282
O24 -0.00387 -0.02041 -0.00410
O25 -0.00063 -0.00093 -0.00067
O26 0.00002 0.00200 0.00103
O27 -0.00402 0.00022 0.00075
O28 -0.00103 -0.00020 -0.00177
O29 0.00051 -0.00046 -0.00075
O30 0.00210 0.00050 0.00068
O31 0.00017 -0.00250 -0.00287
O32 0.00050 0.00085 0.00069
O33 0.00098 -0.00166 -0.00324
O34 0.00003 0.00079 0.00169
O35 0.00026 -0.00026 -0.00308
O36 -0.00121 -0.00116 -0.00307
K1 0.00001 -0.00109 -0.00173
K2 -0.00050 0.00124 -0.00073
K3 -0.00074 -0.00084 0.00070
K4 -0.00042 -0.00003 0.00047
Ag1 -0.00239 0.00078 -0.00142
Ag2 0.00013 -0.00598 -0.00359
Sb1 0.00094 0.00090 0.00079
Sb2 0.00811 0.00678 0.00032
Sb3 0.00206 -0.00012 -0.00233
Sb4 -0.00292 0.00349 -0.00183
Sb5 -0.08037 -0.05448 0.00910
Sb6 -0.00271 -0.00677 0.01382
Sb7 -0.03562 -0.02756 0.02360
Sb8 0.02447 -0.00548 0.01388
Sb9 -0.00065 0.00149 -0.00166
Sb10 -0.00110 0.00137 -0.01091
Sb11 -0.00083 0.00267 0.00283
Sb12 0.00158 0.00263 0.00109
Hg1 -0.00168 -0.00018 0.00102
Hg2 0.00148 -0.00082 -0.00223
Hg3 -0.00365 0.00204 -0.00831
Hg4 -0.00397 -0.00046 0.00265
Tl1 0.00280 0.00196 -0.00030
Tl2 0.00012 -0.00117 -0.00192

O16 moved by -0.00003 0.01500 0.00000
O1 -0.00252 0.00236 -0.00199
O2 0.00162 0.00135 0.00526
O3 -0.00455 0.01053 0.00397
O4 0.00066 0.00134 -0.00136
O5 -0.00018 0.00190 -0.00093
O6 -0.00167 0.00199 0.00218
O7 0.00263 0.00466 -0.00180
O8 0.00580 -0.00234 -0.01478
O9 -0.00001 0.00039 -0.00338
O10 0.00669 0.00515 0.00053
O11 -0.00193 0.03955 -0.02233
O12 0.00151 0.00060 -0.00252
O13 -0.01771 0.01020 -0.01074
O14 0.01355 0.01237 0.02115
O15 0.00378 -0.00551 -0.00096
O16 -0.13275 -0.25140 0.12761
O17 0.00593 -0.01393 0.00582
O18 -0.00434 -0.01088 -0.00134
O19 0.01693 -0.00391 -0.00365
O20 0.00157 0.00369 -0.00208
O21 0.00334 0.00013 0.00427
O22 0.00261 0.00468 -0.00515
O23 -0.00185 0.00111 -0.00148
O24 0.02311 0.03879 0.00120
O25 -0.00014 -0.00077 -0.00021
O26 0.00026 0.00246 -0.00304
O27 0.00141 -0.00233 -0.00197
O28 0.00025 0.00218 -0.00271
O29 -0.00012 0.00180 -0.00166
O30 -0.00035 -0.00168 -0.00174
O31 -0.00017 -0.00138 -0.00171
O32 -0.00015 -0.00035 -0.00134
O33 -0.00164 -0.00103 0.00106
O34 -0.00067 -0.00002 0.00359
O35 0.00100 -0.00090 -0.00113
O36 0.00214 0.00161 0.00331
K1 -0.00043 0.00157 -0.00118
K2 0.00227 -0.00267 -0.00303
K3 -0.00048 -0.00226 0.00165
K4 -0.00035 -0.00004 0.00184
Ag1 0.00128 -0.00323 -0.00382
Ag2 0.00041 0.00476 -0.00117
Sb1 0.00116 -0.00154 -0.00134
Sb2 -0.01025 -0.01336 -0.00795
Sb3 -0.00067 -0.00635 0.00138
Sb4 0.00416 -0.01605 0.01380
Sb5 0.05852 0.08904 -0.02215
Sb6 0.00234 0.01270 -0.01263
Sb7 0.02060 0.08156 -0.06424
Sb8 0.00532 0.00721 -0.00189
Sb9 -0.00106 -0.00588 0.00435
Sb10 -0.00112 -0.00135 0.00873
Sb11 -0.00067 0.00090 0.00102
Sb12 0.00145 0.00136 -0.00022
Hg1 -0.00100 -0.00198 0.00150
Hg2 -0.00279 0.00582 0.00006
Hg3 0.00114 0.00519 -0.00420
Hg4 -0.00181 -0.00072 -0.00054
Tl1 -0.00218 -0.00558 -0.00072
Tl2 0.00016 -0.00147 0.00078

O16 moved by 0.00003 -0.01500 0.00000
O1 0.00317 0.00040 0.00010
O2 -0.00050 -0.00186 -0.00334
O3 0.00281 -0.01132 -0.00435
O4 -0.00042 -0.00244 0.00075
O5 0.00093 -0.00143 0.00015
O6 -0.00430 -0.00355 0.00063
O7 -0.00266 -0.00419 0.00228
O8 -0.00437 0.00202 0.01784
O9 -0.00028 0.00077 0.00446
O10 -0.00513 -0.00206 0.00298
O11 0.00240 -0.03762 0.02225
O12 0.00042 -0.00165 0.00099
O13 0.01785 -0.00957 0.01060
O14 -0.01279 -0.01069 -0.02170
O15 -0.00070 0.00569 0.00169
O16 0.12940 0.25092 -0.13200
O17 -0.00503 0.01133 -0.00778
O18 0.00362 0.01218 0.00406
O19 -0.01917 0.00201 0.00245
O20 -0.00262 -0.00466 0.00208
O21 0.00013 0.00102 -0.00036
O22 -0.00083 -0.00206 0.00618
O23 0.00316 -0.00335 0.00420
O24 -0.01988 -0.04038 -0.00414
O25 -0.00045 -0.00028 -0.00073
O26 0.00002 0.00118 0.00391
O27 -0.00036 0.00108 0.00347
O28 -0.00146 -0.00119 -0.00052
O29 0.00091 -0.00187 0.00056
O30 0.00108 0.00126 0.00138
O31 -0.00022 -0.00123 0.00010
O32 0.00054 0.00116 0.00146
O33 0.00094 -0.00078 -0.00347
O34 -0.00002 0.00182 0.00082
O35 0.00066 0.00108 -0.00433
O36 -0.00156 -0.00108 -0.00350
K1 -0.00108 -0.00067 0.00023
K2 -0.00109 0.00460 0.00118
K3 -0.00065 0.00106 -0.00150
K4 -0.00063 0.00020 -0.00060
Ag1 -0.00335 0.00469 0.00228
Ag2 -0.00171 -0.00662 -0.00178
Sb1 0.00096 0.00143 0.00197
Sb2 0.01342 0.01624 0.00467
Sb3 0.00197 0.00304 -0.00175
Sb4 -0.00663 0.01437 -0.01115
Sb5 -0.05615 -0.07966 0.01634
Sb6 -0.00320 -0.01307 0.01521
Sb7 -0.01943 -0.08904 0.06963
Sb8 -0.00686 -0.01100 0.00516
Sb9 -0.00032 0.00462 -0.00538
Sb10 -0.00133 0.00181 -0.01033
Sb11 0.00032 0.00155 0.00186
Sb12 0.00091 0.00028 -0.00081
Hg1 -0.00103 0.00097 0.00122
Hg2 -0.00111 -0.00191 0.00275
Hg3 -0.00142 -0.00655 0.00631
Hg4 -0.00067 -0.00017 -0.00160
Tl1 0.00361 0.00405 -0.00003
Tl2 0.00023 -0.00086 -0.00308

O16 moved by -0.00431 -0.00611 0.01300
O1 0.00287 -0.00012 -0.00033
O2 0.00001 -0.00069 -0.00272
O3 0.00249 -0.00965 -0.00437
O4 -0.00033 -0.00232 0.00230
O5 0.00180 -0.00111 0.00130
O6 -0.00383 -0.00337 -0.00038
O7 -0.00230 -0.00265 0.00156
O8 -0.01650 -0.00916 0.03740
O9 0.00074 -0.00113 0.00435
O10 -0.00407 -0.00256 0.00033
O11 0.00464 -0.03308 0.01389
O12 -0.00051 -0.00465 0.00228
O13 0.01830 -0.01019 0.00377
O14 0.00162 0.00445 -0.01718
O15 0.00065 0.00429 0.00144
O16 0.15656 0.25618 -0.24554
O17 -0.01668 0.01190 -0.01598
O18 0.00596 0.00997 0.03154
O19 -0.04161 -0.00874 0.00588
O20 -0.00176 -0.00366 -0.00026
O21 0.00071 -0.00061 -0.00324
O22 -0.00213 -0.00573 0.00744
O23 0.00301 -0.00571 0.00522
O24 -0.01082 -0.02520 -0.01240
O25 -0.00055 0.00049 0.00119
O26 0.00007 0.00021 0.00610
O27 -0.00088 0.00266 0.00699
O28 -0.00139 -0.00138 0.00042
O29 0.00075 -0.00180 0.00167
O30 0.00199 0.00182 0.00399
O31 -0.00019 -0.00008 0.00229
O32 0.00180 0.00259 0.00758
O33 -0.00011 0.00314 0.00019
O34 0.00084 0.00232 0.00295
O35 -0.00017 0.00176 -0.00188
O36 -0.00014 0.00168 -0.00010
K1 0.00093 -0.00231 -0.00178
K2 -0.00013 0.00151 0.00133
K3 -0.00066 0.00166 -0.00200
K4 -0.00081 0.00083 -0.00172
Ag1 -0.00229 0.00408 0.00271
Ag2 -0.00398 -0.00214 0.00454
Sb1 0.00055 -0.00131 -0.00311
Sb2 0.00891 0.01280 0.00563
Sb3 0.00251 0.00439 -0.00058
Sb4 -0.00584 0.01277 -0.00860
Sb5 -0.06032 -0.06690 0.04366
Sb6 -0.01344 -0.02097 0.00239
Sb7 -0.03245 -0.10314 0.12787
Sb8 0.00072 -0.00755 0.01311
Sb9 -0.00030 0.00717 -0.00625
Sb10 -0.00305 0.00703 -0.02060
Sb11 0.00014 -0.00121 -0.00351
Sb12 0.00133 -0.00311 -0.00695
Hg1 -0.00131 -0.00101 -0.00015
Hg2 0.00047 -0.00482 0.00334
Hg3 0.00578 -0.00890 0.01125
Hg4 -0.00039 -0.00100 -0.00192
Tl1 0.00180 0.00135 0.00132
Tl2 0.00101 0.00090 -0.00763

O16 moved by 0.00431 0.00611 -0.01300
O1 -0.00216 0.00289 -0.00153
O2 0.00114 0.00018 0.00468
O3 -0.00422 0.00884 0.00401
O4 0.00058 0.00121 -0.00286
O5 -0.00106 0.00157 -0.00204
O6 -0.00213 0.00179 0.00318
O7 0.00221 0.00307 -0.00103
O8 0.01854 0.00922 -0.03531
O9 -0.00108 0.00233 -0.00321
O10 0.00561 0.00565 0.00320
O11 -0.00421 0.03435 -0.01339
O12 0.00249 0.00366 -0.00380
O13 -0.01812 0.01081 -0.00417
O14 -0.00133 -0.00316 0.01597
O15 0.00238 -0.00404 -0.00068
O16 -0.15720 -0.24971 0.23354
O17 0.01753 -0.01442 0.01403
O18 -0.00651 -0.00840 -0.02775
O19 0.03825 0.00659 -0.00689
O20 0.00074 0.00269 0.00018
O21 0.00280 0.00166 0.00708
O22 0.00389 0.00831 -0.00642
O23 -0.00171 0.00339 -0.00245
O24 0.01451 0.02444 0.00921
O25 -0.00006 -0.00154 -0.00212
O26 0.00021 0.00341 -0.00521
O27 0.00199 -0.00395 -0.00553
O28 0.00016 0.00236 -0.00367
O29 0.00004 0.00173 -0.00278
O30 -0.00129 -0.00225 -0.00436
O31 -0.00020 -0.00253 -0.00389
O32 -0.00137 -0.00174 -0.00735
O33 -0.00056 -0.00489 -0.00261
O34 -0.00152 -0.00051 0.00147
O35 0.00182 -0.00158 -0.00356
O36 0.00069 -0.00115 -0.00015
K1 -0.00242 0.00316 0.00082
K2 0.00128 0.00048 -0.00313
K3 -0.00048 -0.00284 0.00215
K4 -0.00018 -0.00065 0.00295
Ag1 0.00025 -0.00261 -0.00426
Ag2 0.00269 0.00024 -0.00739
Sb1 0.00156 0.00116 0.00365
Sb2 -0.00587 -0.00990 -0.00894
Sb3 -0.00122 -0.00771 0.00014
Sb4 0.00333 -0.01437 0.01106
Sb5 0.06230 0.07708 -0.04817
Sb6 0.01233 0.02017 0.00041
Sb7 0.03186 0.08785 -0.11631
Sb8 -0.00207 0.00386 -0.00976
Sb9 -0.00107 -0.00834 0.00526
Sb10 0.00066 -0.00662 0.01911
Sb11 -0.00048 0.00367 0.00641
Sb12 0.00102 0.00475 0.00592
Hg1 -0.00072 0.00000 0.00285
Hg2 -0.00440 0.00878 -0.00053
Hg3 -0.00619 0.00749 -0.00898
Hg4 -0.00210 0.00011 -0.00025
Tl1 -0.00033 -0.00284 -0.00207
Tl2 -0.00061 -0.00320 0.00525

O17 moved by 0.01500 0.00000 0.00000
O1 -0.00007 0.00178 -0.00008
O2 0.00077 -0.00102 -0.00012
O3 -0.00002 -0.00126 -0.00023
O4 -0.00025 -0.00095 -0.00001
O5 0.00096 -0.00022 -0.00010
O6 -0.00459 -0.00451 0.00034
O7 -0.00027 -0.00012 0.00060
O8 0.00677 -0.00640 0.02502
O9 0.00169 0.00007 0.00179
O10 -0.00463 -0.00130 0.00416
O11 0.00539 -0.00376 0.00266
O12 -0.00035 -0.00105 0.00052
O13 0.00018 0.01212 -0.00857
O14 0.00353 -0.00870 -0.01312
O15 -0.00542 0.00371 0.00156
O16 0.04094 0.00542 -0.00380
O17 -0.19785 0.12437 -0.05682
O18 0.00397 0.00324 0.00071
O19 0.04358 -0.01513 0.01966
O20 -0.00001 -0.00206 0.00076
O21 0.00780 -0.02104 -0.00090
O22 0.00286 -0.00115 0.00212
O23 -0.00040 -0.00224 0.00293
O24 0.00543 0.00042 -0.00242
O25 -0.00003 -0.00103 -0.00059
O26 0.00024 0.00211 0.00098
O27 -0.00189 0.00024 0.00170
O28 -0.00086 0.00013 -0.00212
O29 0.00058 -0.00068 -0.00052
O30 0.00470 0.00076 -0.00030
O31 -0.00062 -0.00287 -0.00341
O32 -0.00002 0.00080 0.00064
O33 0.00097 -0.00218 -0.00377
O34 0.00018 0.00029 0.00173
O35 -0.00011 -0.00017 -0.00246
O36 -0.00094 -0.00071 -0.00214
K1 -0.00119 -0.00106 -0.00171
K2 -0.00050 0.00185 -0.00065
K3 -0.00059 -0.00093 0.00076
K4 -0.00042 -0.00003 0.00041
Ag1 -0.00035 0.00073 -0.00139
Ag2 -0.00276 -0.00142 -0.00303
Sb1 0.00129 0.00089 0.00075
Sb2 -0.00486 0.00677 0.00039
Sb3 0.00234 0.00163 -0.00284
Sb4 -0.00294 0.00086 -0.00051
Sb5 0.07431 -0.05674 0.00926
Sb6 0.00126 -0.00596 0.01278
Sb7 -0.02388 -0.00611 0.01206
Sb8 0.03493 -0.02607 0.02447
Sb9 -0.00043 0.00129 -0.00163
Sb10 -0.00186 0.00151 -0.01167
Sb11 -0.00090 0.00311 0.00305
Sb12 0.00203 0.00265 0.00043
Hg1 -0.00188 -0.00041 0.00072
Hg2 0.00254 -0.00134 0.00197
Hg3 0.00683 0.00160 -0.01044
Hg4 0.00212 -0.00028 0.00230
Tl1 0.00269 0.00182 -0.00019
Tl2 -0.00002 -0.00129 -0.00170

O17 moved by -0.01500 0.00000 0.00000
O1 0.00080 0.00102 -0.00176
O2 0.00037 0.00050 0.00216
O3 -0.00171 0.00048 -0.00012
O4 0.00050 -0.00015 -0.00057
O5 -0.00022 0.00069 -0.00065
O6 -0.00138 0.00297 0.00248
O7 0.00017 0.00055 -0.00006
O8 -0.00539 0.00629 -0.02233
O9 -0.00201 0.00117 -0.00065
O10 0.00632 0.00448 -0.00062
O11 -0.00479 0.00445 -0.00215
O12 0.00229 0.00007 -0.00203
O13 -0.00017 -0.01134 0.00816
O14 -0.00300 0.01031 0.01235
O15 0.00853 -0.00361 -0.00107
O16 -0.04159 -0.00570 0.00308
O17 0.20222 -0.13316 0.05728
O18 -0.00457 -0.00196 0.00226
O19 -0.04491 0.01253 -0.01987
O20 -0.00101 0.00113 -0.00087
O21 -0.00451 0.02209 0.00480
O22 -0.00106 0.00364 -0.00103
O23 0.00164 0.00002 -0.00027
O24 -0.00160 -0.00081 -0.00044
O25 -0.00058 -0.00004 -0.00035
O26 0.00003 0.00154 -0.00015
O27 0.00290 -0.00151 -0.00027
O28 -0.00035 0.00087 -0.00116
O29 0.00019 0.00062 -0.00061
O30 -0.00394 -0.00119 -0.00012
O31 0.00023 0.00021 0.00171
O32 0.00045 0.00001 -0.00052
O33 -0.00165 0.00037 0.00134
O34 -0.00087 0.00147 0.00269
O35 0.00176 0.00030 -0.00298
O36 0.00152 0.00120 0.00191
K1 -0.00028 0.00193 0.00073
K2 0.00166 0.00010 -0.00117
K3 -0.00055 -0.00029 -0.00057
K4 -0.00056 0.00017 0.00085
Ag1 -0.00170 0.00070 -0.00021
Ag2 0.00155 -0.00029 0.00031
Sb1 0.00083 -0.00099 -0.00019
Sb2 0.00795 -0.00400 -0.00375
Sb3 -0.00102 -0.00500 0.00239
Sb4 0.00043 -0.00253 0.00296
Sb5 -0.08248 0.06796 -0.01506
Sb6 -0.00240 0.00556 -0.01015
Sb7 0.02669 0.00295 -0.01287
Sb8 -0.03641 0.02230 -0.02109
Sb9 -0.00092 -0.00254 0.00070
Sb10 -0.00055 -0.00116 0.01011
Sb11 0.00053 -0.00060 -0.00010
Sb12 0.00035 -0.00095 -0.00140
Hg1 -0.00019 -0.00060 0.00197
Hg2 -0.00641 0.00535 0.00075
Hg3 -0.00567 -0.00262 0.01178
Hg4 -0.00458 -0.00060 -0.00441
Tl1 -0.00126 -0.00336 -0.00054
Tl2 0.00041 -0.00102 -0.00063

O17 moved by -0.00003 0.01500 0.00000
O1 0.00286 0.00261 -0.00191
O2 -0.00018 0.00056 0.00497
O3 -0.00151 0.00254 0.00086
O4 0.00030 0.00133 -0.00099
O5 -0.00002 0.00227 -0.00100
O6 0.00101 0.01014 0.00486
O7 -0.00283 0.00558 -0.00186
O8 -0.00527 -0.00142 -0.01854
O9 -0.00083 0.00201 -0.00086
O10 0.00356 0.03829 -0.01838
O11 -0.00555 0.00417 -0.00156
O12 0.00103 0.00019 -0.00415
O13 0.01771 0.00947 -0.01124
O14 -0.01093 0.01137 0.01964
O15 0.00521 -0.01067 -0.00052
O16 -0.00668 -0.01280 0.00658
O17 0.13194 -0.25591 0.12929
O18 -0.00254 -0.00469 0.00048
O19 -0.01837 -0.00511 -0.00345
O20 -0.00156 0.00376 -0.00278
O21 -0.02089 0.04217 0.00559
O22 0.00332 0.00313 -0.00231
O23 -0.00078 0.00220 -0.00405
O24 0.00069 -0.00099 0.00049
O25 -0.00048 -0.00111 0.00023
O26 -0.00002 0.00252 -0.00295
O27 0.00131 -0.00254 -0.00165
O28 0.00033 0.00198 -0.00261
O29 -0.00035 0.00174 -0.00189
O30 -0.00049 -0.00214 -0.00314
O31 -0.00024 -0.00182 -0.00185
O32 0.00056 -0.00022 -0.00062
O33 -0.00216 0.00020 0.00237
O34 0.00027 -0.00060 0.00407
O35 0.00024 -0.00121 -0.00068
O36 0.00175 0.00070 0.00223
K1 -0.00129 0.00135 -0.00150
K2 0.00168 -0.00076 -0.00129
K3 -0.00048 -0.00228 0.00160
K4 -0.00040 -0.00016 0.00184
Ag1 -0.00280 -0.00202 -0.00358
Ag2 0.00014 0.00145 -0.00149
Sb1 0.00083 -0.00160 -0.00107
Sb2 0.01330 -0.01323 -0.00804
Sb3 -0.00371 -0.01597 0.01252
Sb4 -0.00022 -0.00675 0.00269
Sb5 -0.06311 0.09202 -0.01971
Sb6 -0.00265 0.01171 -0.01341
Sb7 -0.00433 0.00899 -0.00422
Sb8 -0.01964 0.07982 -0.06007
Sb9 -0.00047 -0.00546 0.00462
Sb10 -0.00099 -0.00242 0.00907
Sb11 -0.00062 0.00264 0.00146
Sb12 0.00193 0.00131 -0.00115
Hg1 -0.00294 -0.00400 0.00029
Hg2 -0.00102 0.01175 -0.00433
Hg3 -0.00096 0.00527 -0.00443
Hg4 -0.00104 -0.00068 -0.00034
Tl1 -0.00179 -0.00714 -0.00230
Tl2 0.00024 -0.00153 0.00013

O17 moved by 0.00003 -0.01500 0.00000
O1 -0.00204 0.00016 0.00002
O2 0.00135 -0.00107 -0.00305
O3 -0.00021 -0.00333 -0.00122
O4 -0.00005 -0.00244 0.00038
O5 0.00076 -0.00181 0.00022
O6 -0.00696 -0.01170 -0.00208
O7 0.00264 -0.00512 0.00235
O8 0.00663 0.00108 0.02155
O9 0.00053 -0.00085 0.00199
O10 -0.00184 -0.03398 0.02139
O11 0.00615 -0.00353 0.00206
O12 0.00089 -0.00125 0.00258
O13 -0.01834 -0.00880 0.01111
O14 0.01115 -0.00969 -0.02018
O15 -0.00211 0.01084 0.00106
O16 0.00749 0.01251 -0.00726
O17 -0.12635 0.25255 -0.13457
O18 0.00183 0.00592 0.00242
O19 0.01602 0.00322 0.00222
O20 0.00059 -0.00474 0.00280
O21 0.02510 -0.04250 -0.00176
O22 -0.00159 -0.00055 0.00338
O23 0.00204 -0.00438 0.00673
O24 0.00319 0.00075 -0.00331
O25 -0.00012 0.00006 -0.00117
O26 0.00029 0.00111 0.00382
O27 -0.00027 0.00128 0.00313
O28 -0.00155 -0.00098 -0.00062
O29 0.00113 -0.00180 0.00080
O30 0.00120 0.00173 0.00280
O31 -0.00014 -0.00079 0.00024
O32 -0.00014 0.00103 0.00073
O33 0.00146 -0.00200 -0.00477
O34 -0.00097 0.00241 0.00032
O35 0.00142 0.00138 -0.00477
O36 -0.00117 -0.00019 -0.00242
K1 -0.00020 -0.00044 0.00054
K2 -0.00051 0.00272 -0.00053
K3 -0.00065 0.00108 -0.00145
K4 -0.00058 0.00032 -0.00058
Ag1 0.00080 0.00346 0.00204
Ag2 -0.00137 -0.00325 -0.00125
Sb1 0.00130 0.00148 0.00170
Sb2 -0.01051 0.01612 0.00476
Sb3 0.00498 0.01256 -0.01272
Sb4 -0.00229 0.00517 -0.00020
Sb5 0.05290 -0.08201 0.01389
Sb6 0.00157 -0.01204 0.01596
Sb7 0.00760 -0.01260 0.00354
Sb8 0.02005 -0.08719 0.06907
Sb9 -0.00092 0.00418 -0.00565
Sb10 -0.00137 0.00287 -0.01068
Sb11 0.00027 -0.00020 0.00142
Sb12 0.00042 0.00033 0.00013
Hg1 0.00090 0.00299 0.00242
Hg2 -0.00289 -0.00807 0.00686
Hg3 0.00062 -0.00662 0.00654
Hg4 -0.00150 -0.00021 -0.00180
Tl1 0.00323 0.00559 0.00150
Tl2 0.00015 -0.00078 -0.00244

O17 moved by -0.00431 -0.00611 0.01300
O1 -0.00093 -0.00028 -0.00115
O2 0.00128 -0.00028 -0.00264
O3 -0.00027 -0.00272 -0.00211
O4 -0.00047 -0.00190 0.00189
O5 0.00161 -0.00110 0.00108
O6 -0.00521 -0.00746 -0.00200
O7 0.00171 -0.00170 0.00073
O8 0.01648 -0.00990 0.03311
O9 0.00127 -0.00332 0.00239
O10 -0.00037 -0.02551 0.00999
O11 0.00208 -0.00079 -0.00246
O12 0.00031 -0.00295 0.00209
O13 -0.01965 -0.01771 0.00950
O14 -0.00360 0.01063 -0.00797
O15 -0.00168 0.00744 0.02535
O16 -0.00675 0.00945 -0.01394
O17 -0.04584 0.18335 -0.21221
O18 -0.00248 0.00322 0.00364
O19 0.01507 -0.00060 -0.00503
O20 -0.00018 -0.00282 -0.00038
O21 0.01143 -0.01415 -0.00751
O22 -0.00279 -0.00199 0.00401
O23 0.00401 -0.00787 0.00728
O24 0.00040 -0.00217 -0.00598
O25 -0.00030 0.00072 0.00153
O26 0.00026 0.00031 0.00603
O27 -0.00016 0.00173 0.00446
O28 -0.00113 -0.00094 0.00085
O29 0.00083 -0.00161 0.00175
O30 -0.00025 0.00248 0.00627
O31 0.00009 0.00084 0.00402
O32 -0.00151 0.00225 0.00720
O33 -0.00096 0.00152 0.00059
O34 0.00080 0.00282 0.00359
O35 -0.00002 0.00165 -0.00209
O36 0.00077 0.00498 0.00279
K1 -0.00249 -0.00168 -0.00134
K2 0.00074 0.00090 0.00000
K3 -0.00052 0.00198 -0.00243
K4 -0.00098 0.00167 -0.00291
Ag1 -0.00067 0.00415 0.00304
Ag2 -0.00051 -0.00438 0.00086
Sb1 0.00043 -0.00183 -0.00325
Sb2 -0.00258 0.01028 0.00442
Sb3 0.00416 0.00828 -0.00707
Sb4 -0.00262 0.00436 0.00309
Sb5 0.01538 -0.03749 0.03855
Sb6 0.01211 -0.01773 -0.00543
Sb7 0.01487 -0.00550 0.00333
Sb8 0.01028 -0.07955 0.11134
Sb9 -0.00118 0.00622 -0.00607
Sb10 0.00079 0.00671 -0.01627
Sb11 -0.00001 -0.00383 -0.00665
Sb12 0.00039 -0.00282 -0.00625
Hg1 -0.00217 -0.00189 -0.00029
Hg2 0.00355 -0.00262 0.00630
Hg3 -0.00974 -0.01011 0.01803
Hg4 -0.00398 -0.00095 -0.00360
Tl1 0.00044 0.00044 0.00263
Tl2 0.00047 -0.00024 -0.00474

O17 moved by 0.00431 0.00611 -0.01300
O1 0.00166 0.00303 -0.00068
O2 -0.00012 -0.00025 0.00462
O3 -0.00145 0.00191 0.00175
O4 0.00072 0.00078 -0.00244
O5 -0.00086 0.00155 -0.00182
O6 -0.00076 0.00587 0.00480
O7 -0.00182 0.00210 -0.00019
O8 -0.01557 0.00989 -0.03041
O9 -0.00159 0.00455 -0.00122
O10 0.00191 0.02905 -0.00639
O11 -0.00147 0.00143 0.00298
O12 0.00164 0.00193 -0.00358
O13 0.01876 0.01792 -0.00965
O14 0.00417 -0.00921 0.00663
O15 0.00469 -0.00697 -0.02385
O16 0.00776 -0.00946 0.01302
O17 0.04304 -0.17825 0.20198
O18 0.00176 -0.00192 -0.00075
O19 -0.01702 -0.00145 0.00380
O20 -0.00083 0.00186 0.00028
O21 -0.00779 0.01504 0.01117
O22 0.00450 0.00451 -0.00292
O23 -0.00273 0.00564 -0.00460
O24 0.00341 0.00188 0.00310
O25 -0.00028 -0.00178 -0.00247
O26 0.00002 0.00332 -0.00514
O27 0.00119 -0.00298 -0.00296
O28 -0.00008 0.00193 -0.00411
O29 -0.00005 0.00154 -0.00286
O30 0.00100 -0.00291 -0.00666
O31 -0.00049 -0.00348 -0.00568
O32 0.00188 -0.00141 -0.00699
O33 0.00030 -0.00334 -0.00307
O34 -0.00149 -0.00103 0.00081
O35 0.00166 -0.00148 -0.00335
O36 -0.00021 -0.00443 -0.00303
K1 0.00097 0.00254 0.00040
K2 0.00041 0.00108 -0.00181
K3 -0.00061 -0.00316 0.00257
K4 -0.00001 -0.00149 0.00413
Ag1 -0.00136 -0.00266 -0.00457
Ag2 -0.00072 0.00262 -0.00362
Sb1 0.00169 0.00172 0.00379
Sb2 0.00554 -0.00741 -0.00775
Sb3 -0.00286 -0.01155 0.00661
Sb4 0.00012 -0.00594 -0.00070
Sb5 -0.01984 0.04271 -0.04218
Sb6 -0.01289 0.01692 0.00822
Sb7 -0.01153 0.00182 -0.00385
Sb8 -0.00801 0.06794 -0.09965
Sb9 -0.00022 -0.00741 0.00510
Sb10 -0.00324 -0.00629 0.01463
Sb11 -0.00035 0.00630 0.00955
Sb12 0.00198 0.00449 0.00525
Hg1 0.00012 0.00090 0.00299
Hg2 -0.00743 0.00645 -0.00359
Hg3 0.01037 0.00896 -0.01612
Hg4 0.00150 0.00005 0.00140
Tl1 0.00103 -0.00192 -0.00336
Tl2 -0.00008 -0.00207 0.00240

O18 moved by 0.01500 0.00000 0.00000
O1 0.00021 0.00124 -0.00125
O2 0.00056 -0.00024 0.00163
O3 -0.00113 0.00002 0.00013
O4 -0.00396 -0.00311 -0.00032
O5 0.00213 -0.00094 0.00145
O6 -0.00227 -0.00021 0.00118
O7 0.00017 0.00015 -0.00060
O8 0.00047 -0.00043 0.00183
O9 0.00073 0.00017 0.00000
O10 0.00228 0.00256 -0.00117
O11 -0.00107 0.00067 -0.00151
O12 0.00016 0.00067 -0.00306
O13 -0.00279 -0.00985 -0.00813
O14 0.00429 0.01232 -0.01546
O15 0.03412 -0.00490 -0.00574
O16 -0.00752 -0.00413 0.00253
O17 0.00478 -0.00345 -0.00307
O18 -0.20197 -0.13313 -0.05628
O19 0.02961 0.00586 0.01381
O20 0.00112 0.00096 0.00135
O21 0.00383 0.00253 0.00303
O22 0.00834 0.02399 -0.00234
O23 0.00488 -0.00390 0.00126
O24 0.00098 0.00103 0.00029
O25 -0.00026 -0.00062 -0.00073
O26 0.00133 0.00303 -0.00071
O27 0.00024 0.00030 0.00107
O28 0.00045 0.00150 -0.00133
O29 -0.00112 0.00424 -0.00228
O30 0.00078 0.00065 0.00023
O31 -0.00054 -0.00033 -0.00007
O32 0.00410 0.00750 0.02155
O33 -0.00573 0.00323 0.00171
O34 0.00126 0.00260 0.00348
O35 -0.00061 0.00148 -0.00150
O36 0.00650 0.00537 0.00133
K1 0.00419 -0.00317 0.00120
K2 0.00177 0.00118 -0.00112
K3 0.00058 0.00028 -0.00029
K4 -0.00262 0.00200 -0.00167
Ag1 -0.00067 0.00107 0.00003
Ag2 -0.00077 -0.00107 -0.00194
Sb1 0.00214 -0.00273 -0.01068
Sb2 0.00107 -0.00010 -0.00327
Sb3 0.00103 -0.00161 0.00233
Sb4 -0.00161 -0.00048 0.00172
Sb5 0.00096 0.00960 0.01029
Sb6 0.10575 0.06871 0.02133
Sb7 0.03357 0.01798 0.01478
Sb8 -0.02089 0.00619 0.01768
Sb9 -0.00962 -0.00666 0.00073
Sb10 -0.00214 -0.00123 0.00019
Sb11 -0.00192 -0.00165 0.00009
Sb12 0.00331 -0.00385 -0.00273
Hg1 -0.00194 0.00029 0.00205
Hg2 -0.00193 0.00183 0.00140
Hg3 -0.00054 0.00133 -0.00243
Hg4 -0.00110 -0.00085 -0.00203
Tl1 -0.00139 -0.00326 0.00008
Tl2 0.00843 -0.00066 -0.00005

O18 moved by -0.01500 0.00000 0.00000
O1 0.00053 0.00155 -0.00059
O2 0.00059 -0.00029 0.00041
O3 -0.00060 -0.00080 -0.00047
O4 0.00420 0.00198 -0.00021
O5 -0.00136 0.00138 -0.00217
O6 -0.00368 -0.00135 0.00163
O7 -0.00028 0.00026 0.00115
O8 0.00090 0.00028 0.00135
O9 -0.00103 0.00102 0.00115
O10 -0.00068 0.00061 0.00466
O11 0.00163 0.00001 0.00200
O12 0.00176 -0.00171 0.00155
O13 0.00226 0.01063 0.00772
O14 -0.00386 -0.01065 0.01419
O15 -0.03005 0.00492 0.00638
O16 0.00815 0.00385 -0.00291
O17 -0.00376 0.00091 0.00104
O18 0.19542 0.12666 0.05618
O19 -0.03228 -0.00815 -0.01537
O20 -0.00212 -0.00189 -0.00145
O21 -0.00034 -0.00147 0.00088
O22 -0.00638 -0.02149 0.00342
O23 -0.00357 0.00157 0.00146
O24 0.00288 -0.00128 -0.00307
O25 -0.00034 -0.00042 -0.00019
O26 -0.00104 0.00063 0.00155
O27 0.00077 -0.00154 0.00041
O28 -0.00166 -0.00049 -0.00193
O29 0.00189 -0.00427 0.00115
O30 -0.00002 -0.00105 -0.00059
O31 0.00015 -0.00228 -0.00156
O32 -0.00365 -0.00663 -0.02094
O33 0.00492 -0.00499 -0.00415
O34 -0.00194 -0.00079 0.00094
O35 0.00225 -0.00129 -0.00393
O36 -0.00598 -0.00485 -0.00155
K1 -0.00639 0.00453 -0.00217
K2 -0.00060 0.00078 -0.00068
K3 -0.00170 -0.00150 0.00047
K4 0.00162 -0.00181 0.00288
Ag1 -0.00135 0.00036 -0.00162
Ag2 -0.00046 -0.00071 -0.00082
Sb1 -0.00003 0.00259 0.01116
Sb2 0.00190 0.00291 -0.00010
Sb3 0.00027 -0.00172 -0.00275
Sb4 -0.00090 -0.00112 0.00070
Sb5 -0.00460 -0.00459 -0.01412
Sb6 -0.10080 -0.06220 -0.01619
Sb7 -0.03015 -0.02127 -0.01527
Sb8 0.01960 -0.00951 -0.01425
Sb9 0.00815 0.00535 -0.00167
Sb10 -0.00026 0.00163 -0.00179
Sb11 0.00156 0.00405 0.00278
Sb12 -0.00096 0.00547 0.00174
Hg1 -0.00010 -0.00128 0.00065
Hg2 -0.00198 0.00212 0.00140
Hg3 0.00019 -0.00266 0.00451
Hg4 -0.00141 -0.00005 -0.00007
Tl1 0.00282 0.00171 -0.00081
Tl2 -0.00807 -0.00168 -0.00215

O18 moved by -0.00003 0.01500 0.00000
O1 0.00060 0.00139 -0.00119
O2 0.00084 0.00021 0.00422
O3 -0.00132 0.00150 0.00072
O4 -0.00246 -0.00219 0.00109
O5 0.00217 -0.00101 0.00180
O6 -0.00188 0.00088 0.00212
O7 -0.00014 0.00067 -0.00001
O8 0.00035 -0.00082 0.00295
O9 0.00043 -0.00003 -0.00048
O10 0.00271 0.00289 -0.00186
O11 -0.00104 0.00033 -0.00229
O12 0.00040 -0.00120 -0.00164
O13 -0.01740 0.00989 0.01162
O14 0.01452 0.01251 -0.02299
O15 0.00559 -0.01353 -0.00566
O16 -0.00365 -0.01160 0.00359
O17 0.00313 -0.00657 0.00036
O18 -0.13168 -0.26484 -0.14027
O19 0.01354 -0.00368 0.00594
O20 0.00162 0.00407 0.00251
O21 -0.00014 0.00267 0.00566
O22 0.02429 0.04150 -0.00288
O23 0.00254 -0.00174 0.00013
O24 0.00355 0.00362 0.00505
O25 -0.00278 0.00133 0.00155
O26 0.00083 0.00259 -0.00441
O27 0.00017 0.00102 0.00171
O28 0.00036 0.00367 -0.00269
O29 -0.00386 0.01162 -0.00495
O30 0.00104 0.00153 0.00090
O31 0.00194 0.00268 0.00190
O32 0.00589 -0.00073 0.01781
O33 -0.00341 0.03718 0.02126
O34 0.00076 0.00155 0.00466
O35 0.00049 -0.00021 0.00191
O36 0.00423 0.00517 0.00178
K1 -0.00337 0.00656 0.00035
K2 0.00210 -0.00280 0.00134
K3 0.00127 -0.00462 0.00204
K4 -0.00036 0.00140 0.00180
Ag1 -0.00086 -0.00192 -0.00323
Ag2 -0.00069 -0.00086 -0.00302
Sb1 0.00053 -0.00208 -0.01059
Sb2 0.00080 -0.00346 -0.00635
Sb3 0.00072 -0.00258 0.00055
Sb4 -0.00136 -0.00128 0.00142
Sb5 0.00078 0.01570 0.01281
Sb6 0.06557 0.08424 0.02287
Sb7 0.02104 0.09755 0.07450
Sb8 0.00461 0.00915 0.00550
Sb9 -0.01291 -0.01803 0.00650
Sb10 -0.00117 -0.00116 0.00073
Sb11 -0.00130 -0.00451 -0.00131
Sb12 0.00643 -0.01398 -0.01374
Hg1 -0.00168 -0.00017 0.00055
Hg2 -0.00216 0.00193 -0.00046
Hg3 -0.00049 0.00157 -0.00135
Hg4 -0.00119 -0.00115 -0.00280
Tl1 -0.00229 -0.00570 0.00068
Tl2 0.00376 0.00386 0.00126

O18 moved by 0.00003 -0.01500 0.00000
O1 0.00014 0.00140 -0.00067
O2 0.00031 -0.00075 -0.00222
O3 -0.00040 -0.00229 -0.00109
O4 0.00268 0.00107 -0.00169
O5 -0.00142 0.00146 -0.00257
O6 -0.00408 -0.00245 0.00066
O7 0.00003 -0.00026 0.00052
O8 0.00103 0.00068 0.00023
O9 -0.00074 0.00124 0.00163
O10 -0.00110 0.00027 0.00533
O11 0.00159 0.00037 0.00276
O12 0.00152 0.00021 0.00011
O13 0.01752 -0.00926 -0.01229
O14 -0.01376 -0.01085 0.02160
O15 -0.00271 0.01367 0.00642
O16 0.00431 0.01147 -0.00409
O17 -0.00205 0.00402 -0.00232
O18 0.12741 0.26721 0.14828
O19 -0.01585 0.00168 -0.00705
O20 -0.00267 -0.00506 -0.00269
O21 0.00368 -0.00157 -0.00178
O22 -0.02315 -0.04024 0.00408
O23 -0.00131 -0.00046 0.00258
O24 0.00032 -0.00386 -0.00786
O25 0.00212 -0.00240 -0.00247
O26 -0.00058 0.00109 0.00538
O27 0.00084 -0.00225 -0.00021
O28 -0.00158 -0.00268 -0.00057
O29 0.00463 -0.01168 0.00385
O30 -0.00028 -0.00193 -0.00125
O31 -0.00227 -0.00528 -0.00349
O32 -0.00548 0.00135 -0.01762
O33 0.00261 -0.03787 -0.02317
O34 -0.00147 0.00021 -0.00024
O35 0.00118 0.00033 -0.00730
O36 -0.00371 -0.00473 -0.00203
K1 0.00164 -0.00554 -0.00126
K2 -0.00093 0.00474 -0.00312
K3 -0.00244 0.00344 -0.00190
K4 -0.00062 -0.00126 -0.00055
Ag1 -0.00117 0.00338 0.00169
Ag2 -0.00054 -0.00092 0.00028
Sb1 0.00157 0.00202 0.01118
Sb2 0.00219 0.00628 0.00308
Sb3 0.00060 -0.00077 -0.00091
Sb4 -0.00116 -0.00033 0.00105
Sb5 -0.00449 -0.01068 -0.01665
Sb6 -0.06033 -0.08066 -0.01823
Sb7 -0.02003 -0.10613 -0.08255
Sb8 -0.00606 -0.01298 -0.00235
Sb9 0.01170 0.01685 -0.00752
Sb10 -0.00124 0.00154 -0.00239
Sb11 0.00094 0.00699 0.00420
Sb12 -0.00403 0.01561 0.01259
Hg1 -0.00036 -0.00079 0.00217
Hg2 -0.00174 0.00201 0.00327
Hg3 0.00016 -0.00288 0.00339
Hg4 -0.00132 0.00024 0.00068
Tl1 0.00372 0.00417 -0.00140
Tl2 -0.00334 -0.00623 -0.00354

O18 moved by -0.00431 -0.00611 0.01300
O1 0.00084 0.00033 0.00052
O2 0.00084 0.00080 0.00323
O3 -0.00069 -0.00045 0.00100
O4 0.00258 -0.00005 0.00400
O5 0.00112 -0.00020 0.00275
O6 -0.00344 -0.00080 0.00296
O7 -0.00054 -0.00038 0.00293
O8 -0.00066 -0.00061 0.00638
O9 -0.00086 -0.00063 0.00268
O10 -0.00124 -0.00097 0.00595
O11 0.00180 -0.00333 0.00423
O12 0.00188 -0.00405 0.00318
O13 -0.00192 0.00729 -0.00061
O14 -0.01443 -0.01785 0.00938
O15 -0.00471 0.00176 -0.00518
O16 0.00211 0.00333 0.02488
O17 -0.00241 0.00065 0.00067
O18 0.06116 0.02174 -0.10079
O19 0.00002 0.00302 -0.00421
O20 -0.00179 -0.00184 -0.00240
O21 0.00105 0.00179 0.00323
O22 -0.00891 -0.01846 -0.00347
O23 -0.00201 0.00103 -0.00104
O24 0.00342 0.00313 -0.00019
O25 -0.00066 -0.00003 -0.00077
O26 -0.00056 -0.00114 0.00039
O27 0.00125 -0.00068 0.00193
O28 -0.00154 -0.00022 -0.00243
O29 0.00112 -0.00236 0.00005
O30 -0.00015 -0.00028 0.00075
O31 0.00016 -0.00118 -0.00052
O32 0.00999 0.00957 0.01561
O33 0.00031 0.00062 -0.00643
O34 0.00129 0.00341 0.00252
O35 -0.00021 0.00232 -0.00279
O36 -0.00148 -0.00161 -0.00309
K1 -0.00163 0.00090 0.00182
K2 -0.00066 0.00343 -0.00060
K3 -0.00182 0.00086 0.00086
K4 -0.00073 0.00109 0.00115
Ag1 -0.00102 -0.00007 -0.00205
Ag2 -0.00135 -0.00251 -0.00383
Sb1 0.00078 -0.00573 -0.00625
Sb2 0.00129 -0.00011 -0.00253
Sb3 0.00020 0.00156 -0.00765
Sb4 -0.00106 0.00281 -0.00503
Sb5 0.00666 0.00660 -0.01843
Sb6 -0.04135 -0.03521 0.02218
Sb7 -0.00111 0.01844 0.05956
Sb8 0.00415 -0.00702 0.00231
Sb9 0.00558 0.00389 0.00066
Sb10 -0.00038 0.00497 -0.00509
Sb11 0.00046 0.00072 0.00320
Sb12 0.00035 0.00086 0.00027
Hg1 -0.00065 -0.00300 -0.00118
Hg2 -0.00223 0.00029 -0.00023
Hg3 -0.00293 -0.00055 -0.00074
Hg4 -0.00135 -0.00026 -0.00236
Tl1 0.00319 0.00255 -0.00024
Tl2 -0.00707 0.00180 -0.00111

O18 moved by 0.00431 0.00611 -0.01300
O1 -0.00010 0.00245 -0.00237
O2 0.00031 -0.00132 -0.00120
O3 -0.00105 -0.00033 -0.00133
O4 -0.00231 -0.00105 -0.00460
O5 -0.00039 0.00066 -0.00348
O6 -0.00252 -0.00075 -0.00014
O7 0.00043 0.00079 -0.00236
O8 0.00206 0.00048 -0.00323
O9 0.00054 0.00181 -0.00153
O10 0.00285 0.00412 -0.00244
O11 -0.00125 0.00404 -0.00373
O12 0.00007 0.00299 -0.00468
O13 0.00161 -0.00644 0.00030
O14 0.01526 0.01984 -0.01052
O15 0.00770 -0.00161 0.00598
O16 -0.00157 -0.00368 -0.02616
O17 0.00351 -0.00323 -0.00258
O18 -0.06137 -0.01970 0.10224
O19 -0.00223 -0.00515 0.00315
O20 0.00078 0.00090 0.00231
O21 0.00246 -0.00069 0.00072
O22 0.01060 0.02074 0.00449
O23 0.00328 -0.00325 0.00374
O24 0.00043 -0.00339 -0.00259
O25 0.00007 -0.00103 -0.00019
O26 0.00085 0.00480 0.00043
O27 -0.00024 -0.00058 -0.00048
O28 0.00034 0.00123 -0.00083
O29 -0.00032 0.00228 -0.00117
O30 0.00090 -0.00013 -0.00114
O31 -0.00055 -0.00146 -0.00114
O32 -0.00941 -0.00866 -0.01528
O33 -0.00101 -0.00250 0.00391
O34 -0.00198 -0.00160 0.00188
O35 0.00187 -0.00215 -0.00269
O36 0.00202 0.00208 0.00284
K1 0.00013 0.00000 -0.00279
K2 0.00183 -0.00147 -0.00122
K3 0.00068 -0.00207 -0.00069
K4 -0.00025 -0.00093 0.00013
Ag1 -0.00101 0.00150 0.00046
Ag2 0.00013 0.00076 0.00111
Sb1 0.00138 0.00561 0.00686
Sb2 0.00170 0.00291 -0.00084
Sb3 0.00107 -0.00490 0.00720
Sb4 -0.00143 -0.00441 0.00744
Sb5 -0.01050 -0.00169 0.01460
Sb6 0.04057 0.03487 -0.01848
Sb7 0.00363 -0.02286 -0.05997
Sb8 -0.00551 0.00335 0.00082
Sb9 -0.00697 -0.00520 -0.00161
Sb10 -0.00202 -0.00452 0.00352
Sb11 -0.00082 0.00175 -0.00025
Sb12 0.00200 0.00084 -0.00118
Hg1 -0.00137 0.00197 0.00386
Hg2 -0.00169 0.00367 0.00302
Hg3 0.00266 -0.00076 0.00278
Hg4 -0.00116 -0.00063 0.00027
Tl1 -0.00176 -0.00410 -0.00051
Tl2 0.00709 -0.00419 -0.00067

O19 moved by 0.01500 0.00000 0.00000
O1 -0.00093 0.00134 -0.00102
O2 -0.00148 -0.00034 0.00078
O3 -0.00124 -0.00320 -0.00198
O4 0.00042 -0.00044 -0.00002
O5 0.00056 0.00039 -0.00067
O6 -0.00354 0.00169 0.00275
O7 0.00129 0.00052 0.00023
O8 0.00414 -0.00053 0.00210
O9 -0.00028 0.00039 0.00022
O10 0.00099 -0.00046 0.00332
O11 0.00052 0.00283 -0.00160
O12 0.00095 -0.00051 -0.00044
O13 0.01846 0.00023 -0.00007
O14 0.00487 0.00106 -0.00009
O15 0.03147 -0.01440 -0.01611
O16 0.04449 0.01826 -0.02379
O17 0.04436 -0.01818 0.02371
O18 0.03085 0.01552 0.02023
O19 -0.36389 0.00314 -0.00291
O20 -0.00390 -0.00041 0.00009
O21 0.00213 0.02029 0.01508
O22 -0.00299 -0.01374 0.01050
O23 -0.00298 0.01274 -0.00753
O24 0.00209 -0.02089 -0.01417
O25 -0.00168 -0.00065 -0.00045
O26 -0.00212 0.00161 0.00057
O27 0.00003 -0.00073 0.00058
O28 -0.00103 0.00255 -0.00281
O29 0.00010 -0.00200 0.00072
O30 0.00003 -0.00026 -0.00006
O31 0.00107 -0.00137 -0.00080
O32 0.00350 0.00039 0.00035
O33 -0.00030 0.00132 0.00032
O34 0.00021 0.00101 0.00221
O35 0.00085 -0.00015 -0.00268
O36 0.00039 -0.00179 -0.00137
K1 0.00354 0.00017 -0.00076
K2 0.00080 0.00047 -0.00105
K3 -0.00312 -0.00052 0.00000
K4 -0.00076 -0.00013 0.00247
Ag1 -0.00506 0.00116 -0.00069
Ag2 -0.00043 -0.00071 0.00222
Sb1 0.00087 -0.00010 0.00072
Sb2 0.02354 0.00190 -0.00121
Sb3 0.00073 -0.00178 -0.00298
Sb4 -0.00135 -0.00081 0.00445
Sb5 -0.02879 0.00251 -0.00185
Sb6 -0.02576 0.00034 0.00103
Sb7 0.10643 -0.03493 0.00548
Sb8 0.09253 0.02738 -0.00487
Sb9 0.01959 -0.00035 -0.00045
Sb10 -0.00037 0.00047 -0.00113
Sb11 -0.00013 0.00142 0.00364
Sb12 0.00128 0.00100 -0.00282
Hg1 -0.00127 -0.00125 0.00106
Hg2 -0.00298 0.00156 -0.00397
Hg3 0.01441 -0.00050 0.00108
Hg4 -0.00220 -0.00051 -0.00095
Tl1 0.00022 -0.00110 -0.00035
Tl2 0.00086 -0.00093 -0.00431

O19 moved by -0.01500 0.00000 0.00000
O1 0.00167 0.00141 -0.00084
O2 0.00263 -0.00018 0.00121
O3 -0.00048 0.00241 0.00163
O4 -0.00018 -0.00068 -0.00054
O5 0.00019 0.00006 -0.00007
O6 -0.00242 -0.00326 0.00005
O7 -0.00140 -0.00011 0.00030
O8 -0.00274 0.00042 0.00084
O9 -0.00005 0.00079 0.00093
O10 0.00065 0.00367 0.00015
O11 -0.00001 -0.00206 0.00205
O12 0.00101 -0.00052 -0.00108
O13 -0.01871 0.00060 -0.00037
O14 -0.00439 0.00051 -0.00089
O15 -0.02891 0.01484 0.01737
O16 -0.04298 -0.01802 0.02228
O17 -0.04413 0.01606 -0.02657
O18 -0.03104 -0.01400 -0.01677
O19 0.36144 0.00549 0.00018
O20 0.00289 -0.00054 -0.00018
O21 0.00153 -0.01943 -0.01135
O22 0.00462 0.01611 -0.00928
O23 0.00437 -0.01519 0.01039
O24 0.00162 0.02034 0.01115
O25 0.00108 -0.00041 -0.00051
O26 0.00240 0.00201 0.00033
O27 0.00104 -0.00053 0.00092
O28 -0.00019 -0.00156 -0.00044
O29 0.00068 0.00194 -0.00183
O30 0.00067 -0.00015 -0.00029
O31 -0.00146 -0.00124 -0.00082
O32 -0.00311 0.00046 -0.00004
O33 -0.00042 -0.00305 -0.00271
O34 -0.00089 0.00081 0.00220
O35 0.00080 0.00034 -0.00276
O36 0.00022 0.00238 0.00118
K1 -0.00504 0.00050 -0.00035
K2 0.00039 0.00149 -0.00077
K3 0.00198 -0.00067 0.00015
K4 -0.00024 0.00031 -0.00125
Ag1 0.00303 0.00030 -0.00087
Ag2 -0.00079 -0.00105 -0.00491
Sb1 0.00125 -0.00004 -0.00022
Sb2 -0.02056 0.00089 -0.00214
Sb3 0.00055 -0.00155 0.00258
Sb4 -0.00113 -0.00080 -0.00199
Sb5 0.02497 0.00220 -0.00194
Sb6 0.02480 -0.00106 0.00153
Sb7 -0.09101 0.02602 -0.00492
Sb8 -0.10606 -0.03667 0.00944
Sb9 -0.02097 -0.00088 -0.00051
Sb10 -0.00204 -0.00003 -0.00040
Sb11 -0.00024 0.00099 -0.00078
Sb12 0.00110 0.00060 0.00177
Hg1 -0.00077 0.00026 0.00166
Hg2 -0.00096 0.00243 0.00683
Hg3 -0.01470 -0.00075 0.00097
Hg4 -0.00032 -0.00041 -0.00130
Tl1 0.00120 -0.00045 -0.00039
Tl2 -0.00045 -0.00137 0.00196

O19 moved by -0.00003 0.01500 0.00000
O1 0.00047 0.00309 -0.00060
O2 0.00052 -0.00022 0.00529
O3 -0.00156 0.00370 0.00197
O4 0.00003 -0.00017 0.00031
O5 0.00046 0.00048 0.00016
O6 -0.00203 0.00298 0.00341
O7 -0.00017 0.00147 0.00048
O8 0.00074 0.00013 -0.00140
O9 0.00020 0.00135 -0.00037
O10 0.00082 0.00407 0.00066
O11 0.00010 0.00264 -0.00108
O12 0.00051 0.00021 -0.00156
O13 -0.00006 -0.00186 0.00022
O14 0.00048 0.00278 0.00036
O15 -0.00492 -0.00298 0.00528
O16 0.01466 -0.00313 -0.00574
O17 -0.01336 -0.00550 -0.00709
O18 0.00656 -0.00211 0.00721
O19 -0.00154 -0.14134 -0.00274
O20 -0.00020 0.00339 0.00023
O21 0.01558 0.01255 0.01518
O22 -0.00765 0.01046 -0.00914
O23 0.00875 0.00723 -0.00709
O24 -0.01130 0.01196 0.01072
O25 -0.00023 0.00109 0.00103
O26 0.00008 0.00274 -0.00484
O27 -0.00116 -0.00086 -0.00145
O28 0.00032 0.00458 -0.00419
O29 -0.00054 0.00413 -0.00304
O30 0.00173 -0.00024 -0.00223
O31 -0.00019 -0.00095 -0.00202
O32 0.00016 0.00031 0.00247
O33 0.00016 0.00066 -0.00002
O34 -0.00029 0.00001 0.00336
O35 0.00086 -0.00069 -0.00162
O36 -0.00045 0.00217 0.00086
K1 -0.00119 0.01433 0.01052
K2 0.00023 -0.00197 -0.00072
K3 -0.00050 -0.00161 0.00110
K4 -0.00096 0.00119 0.00166
Ag1 -0.00056 -0.00067 -0.00201
Ag2 0.00032 0.00171 -0.00226
Sb1 0.00091 -0.00016 -0.00311
Sb2 0.00132 -0.01154 -0.00942
Sb3 0.00031 -0.00586 -0.00070
Sb4 -0.00087 -0.00515 0.00082
Sb5 -0.00228 -0.00492 0.00056
Sb6 -0.00026 -0.00197 -0.00106
Sb7 -0.03245 0.05331 -0.00994
Sb8 0.03439 0.05442 -0.00811
Sb9 -0.00066 -0.01568 0.00758
Sb10 -0.00097 -0.00264 0.00339
Sb11 -0.00012 -0.00094 0.00278
Sb12 0.00114 -0.00118 0.00083
Hg1 -0.00119 -0.00026 0.00103
Hg2 -0.00323 0.00638 -0.00015
Hg3 -0.00006 0.00271 0.00017
Hg4 -0.00124 -0.00055 0.00495
Tl1 -0.00042 -0.00382 -0.00027
Tl2 0.00081 0.00076 -0.00064

O19 moved by 0.00003 -0.01500 0.00000
O1 0.00027 -0.00030 -0.00125
O2 0.00063 -0.00031 -0.00328
O3 -0.00017 -0.00449 -0.00232
O4 0.00022 -0.00094 -0.00089
O5 0.00028 -0.00002 -0.00091
O6 -0.00393 -0.00454 -0.00060
O7 0.00006 -0.00105 0.00005
O8 0.00066 -0.00027 0.00456
O9 -0.00051 -0.00015 0.00151
O10 0.00076 -0.00090 0.00284
O11 0.00048 -0.00194 0.00157
O12 0.00142 -0.00123 0.00004
O13 -0.00020 0.00272 -0.00062
O14 -0.00001 -0.00133 -0.00133
O15 0.00805 0.00308 -0.00452
O16 -0.01401 0.00281 0.00505
O17 0.01446 0.00282 0.00513
O18 -0.00733 0.00328 -0.00429
O19 -0.00054 0.13843 0.00073
O20 -0.00081 -0.00433 -0.00033
O21 -0.01240 -0.01162 -0.01152
O22 0.00961 -0.00801 0.01041
O23 -0.00767 -0.00960 0.00999
O24 0.01548 -0.01243 -0.01379
O25 -0.00037 -0.00213 -0.00196
O26 0.00020 0.00090 0.00570
O27 0.00216 -0.00039 0.00292
O28 -0.00154 -0.00358 0.00093
O29 0.00132 -0.00418 0.00192
O30 -0.00097 -0.00017 0.00186
O31 -0.00020 -0.00168 0.00036
O32 0.00024 0.00050 -0.00234
O33 -0.00083 -0.00248 -0.00242
O34 -0.00041 0.00177 0.00104
O35 0.00080 0.00084 -0.00383
O36 0.00100 -0.00166 -0.00108
K1 -0.00035 -0.01270 -0.01067
K2 0.00093 0.00391 -0.00109
K3 -0.00063 0.00040 -0.00094
K4 -0.00002 -0.00103 -0.00041
Ag1 -0.00147 0.00213 0.00044
Ag2 -0.00155 -0.00348 -0.00047
Sb1 0.00121 0.00007 0.00369
Sb2 0.00167 0.01439 0.00611
Sb3 0.00099 0.00250 0.00030
Sb4 -0.00164 0.00353 0.00164
Sb5 -0.00152 0.00992 -0.00444
Sb6 -0.00069 0.00158 0.00371
Sb7 0.03706 -0.05640 0.00933
Sb8 -0.03742 -0.05775 0.01148
Sb9 -0.00072 0.01446 -0.00857
Sb10 -0.00143 0.00303 -0.00500
Sb11 -0.00022 0.00340 0.00013
Sb12 0.00121 0.00283 -0.00183
Hg1 -0.00085 -0.00071 0.00168
Hg2 -0.00066 -0.00243 0.00296
Hg3 -0.00023 -0.00391 0.00178
Hg4 -0.00127 -0.00037 -0.00704
Tl1 0.00186 0.00229 -0.00047
Tl2 -0.00042 -0.00308 -0.00168

O19 moved by -0.00431 -0.00611 0.01300
O1 0.00078 -0.00166 -0.00092
O2 0.00144 0.00060 0.00021
O3 -0.00033 -0.00082 -0.00083
O4 0.00067 -0.00098 0.00204
O5 0.00084 -0.00016 0.00104
O6 -0.00308 -0.00265 -0.00029
O7 -0.00060 -0.00052 0.00057
O8 -0.00029 -0.00069 0.00496
O9 -0.00092 -0.00057 0.00251
O10 0.00106 -0.00012 0.00120
O11 0.00005 -0.00247 0.00089
O12 0.00198 -0.00230 0.00129
O13 -0.00575 0.00115 -0.00419
O14 -0.00120 0.00017 -0.00713
O15 -0.01762 0.01134 0.00568
O16 -0.03368 -0.00677 0.00822
O17 0.01056 0.00289 -0.00558
O18 0.00039 0.00304 -0.00312
O19 0.10388 0.05470 -0.08806
O20 0.00029 -0.00315 -0.00462
O21 0.00242 -0.00112 -0.00743
O22 0.01222 -0.01052 0.00636
O23 -0.00804 -0.02041 0.01147
O24 0.00129 0.00955 -0.00306
O25 0.00008 0.00027 0.00167
O26 0.00083 -0.00006 0.00751
O27 0.00369 0.00034 0.00532
O28 -0.00151 -0.00417 0.00138
O29 0.00129 -0.00341 0.00198
O30 -0.00204 0.00052 0.00392
O31 -0.00050 -0.00046 0.00234
O32 -0.00063 0.00190 0.00435
O33 -0.00003 -0.00012 -0.00081
O34 -0.00013 0.00201 0.00345
O35 0.00065 0.00147 -0.00163
O36 -0.00015 0.00235 0.00112
K1 -0.00208 0.00189 0.00209
K2 0.00038 0.00209 0.00041
K3 0.00010 0.00101 -0.00097
K4 0.00017 0.00017 -0.00284
Ag1 0.00013 0.00101 0.00009
Ag2 -0.00174 -0.00287 -0.00261
Sb1 0.00046 -0.00258 -0.00311
Sb2 -0.00519 0.00192 0.00377
Sb3 0.00002 0.00250 -0.00091
Sb4 -0.00051 0.00290 -0.00086
Sb5 0.00620 0.01535 -0.00091
Sb6 0.00722 -0.01052 0.00223
Sb7 -0.01984 -0.01938 0.03147
Sb8 -0.03829 -0.03826 0.03733
Sb9 -0.00657 0.01823 -0.00716
Sb10 -0.00155 0.00500 -0.00735
Sb11 0.00104 -0.00032 -0.00574
Sb12 -0.00004 -0.00100 -0.00632
Hg1 -0.00092 -0.00121 0.00027
Hg2 -0.00195 -0.00168 0.00246
Hg3 -0.00432 -0.00033 0.02323
Hg4 -0.00118 -0.00201 -0.01219
Tl1 0.00154 0.00072 0.00137
Tl2 -0.00100 -0.00183 -0.00559

O19 moved by 0.00431 0.00611 -0.01300
O1 -0.00004 0.00449 -0.00092
O2 -0.00029 -0.00113 0.00185
O3 -0.00140 0.00008 0.00051
O4 -0.00041 -0.00012 -0.00262
O5 -0.00010 0.00063 -0.00179
O6 -0.00287 0.00112 0.00311
O7 0.00048 0.00094 -0.00003
O8 0.00170 0.00055 -0.00184
O9 0.00062 0.00178 -0.00137
O10 0.00052 0.00331 0.00230
O11 0.00051 0.00321 -0.00041
O12 -0.00006 0.00131 -0.00281
O13 0.00545 -0.00031 0.00377
O14 0.00167 0.00131 0.00619
O15 0.02037 -0.01097 -0.00479
O16 0.03522 0.00662 -0.00909
O17 -0.00954 -0.00551 0.00367
O18 -0.00140 -0.00196 0.00588
O19 -0.10274 -0.05703 0.09002
O20 -0.00128 0.00222 0.00449
O21 0.00124 0.00229 0.01134
O22 -0.01024 0.01304 -0.00531
O23 0.00906 0.01763 -0.00845
O24 0.00246 -0.00977 0.00038
O25 -0.00067 -0.00135 -0.00263
O26 -0.00053 0.00371 -0.00667
O27 -0.00272 -0.00161 -0.00389
O28 0.00030 0.00514 -0.00464
O29 -0.00052 0.00338 -0.00312
O30 0.00282 -0.00094 -0.00432
O31 0.00010 -0.00218 -0.00401
O32 0.00101 -0.00109 -0.00423
O33 -0.00066 -0.00172 -0.00164
O34 -0.00057 -0.00024 0.00096
O35 0.00101 -0.00133 -0.00381
O36 0.00073 -0.00183 -0.00134
K1 0.00055 -0.00102 -0.00312
K2 0.00078 -0.00014 -0.00223
K3 -0.00121 -0.00222 0.00114
K4 -0.00115 -0.00002 0.00407
Ag1 -0.00215 0.00043 -0.00167
Ag2 0.00056 0.00113 -0.00016
Sb1 0.00166 0.00249 0.00367
Sb2 0.00813 0.00075 -0.00716
Sb3 0.00128 -0.00590 0.00049
Sb4 -0.00200 -0.00457 0.00329
Sb5 -0.01004 -0.01050 -0.00296
Sb6 -0.00804 0.01011 0.00038
Sb7 0.02255 0.01634 -0.03240
Sb8 0.03390 0.03383 -0.03467
Sb9 0.00499 -0.01943 0.00622
Sb10 -0.00085 -0.00463 0.00577
Sb11 -0.00142 0.00282 0.00867
Sb12 0.00242 0.00269 0.00539
Hg1 -0.00112 0.00023 0.00244
Hg2 -0.00197 0.00568 0.00032
Hg3 0.00400 -0.00017 -0.02358
Hg4 -0.00134 0.00117 0.01018
Tl1 -0.00010 -0.00226 -0.00210
Tl2 0.00137 -0.00050 0.00327

O20 moved by 0.01500 0.00000 0.00000
O1 -0.00191 0.00127 -0.00096
O2 -0.00066 -0.00035 0.00040
O3 0.00380 -0.00651 -0.01491
O4 -0.00003 -0.00097 0.00146
O5 0.00030 0.00072 -0.00200
O6 0.00064 0.00476 0.01631
O7 0.00336 0.00018 0.00079
O8 0.00091 0.00005 0.00174
O9 -0.00025 0.00059 0.00048
O10 0.00083 0.00309 0.00284
O11 0.00180 -0.00049 -0.00024
O12 0.00099 -0.00032 -0.00035
O13 0.00445 0.00027 -0.00028
O14 0.00252 0.00462 -0.00087
O15 0.00227 -0.00104 0.00023
O16 0.00166 0.00199 -0.00035
O17 0.00105 -0.00236 -0.00094
O18 0.00126 0.00276 0.00151
O19 -0.00452 -0.00080 -0.00062
O20 -0.07550 0.01254 0.00079
O21 0.00564 -0.01134 0.01151
O22 0.00399 0.01325 0.00815
O23 0.00321 -0.01337 -0.00616
O24 0.00713 0.01241 -0.01043
O25 -0.00269 -0.00070 -0.00028
O26 -0.00116 0.00189 0.00106
O27 0.00029 -0.00020 0.00258
O28 0.00322 0.00618 -0.01645
O29 0.00424 -0.00684 0.01506
O30 0.00005 -0.00056 -0.00165
O31 0.00303 -0.00137 -0.00097
O32 0.00054 0.00037 0.00011
O33 0.00119 -0.00211 -0.00090
O34 -0.00014 0.00102 0.00208
O35 0.00090 -0.00006 -0.00268
O36 0.00061 0.00151 -0.00084
K1 0.00011 0.00064 -0.00065
K2 0.00760 -0.01009 -0.00081
K3 -0.00382 -0.00030 -0.00001
K4 -0.00066 0.00032 0.00123
Ag1 -0.00509 0.00140 -0.00072
Ag2 -0.00098 -0.00147 0.00015
Sb1 0.00174 0.00010 0.00053
Sb2 0.02531 0.00400 0.00002
Sb3 0.00032 -0.00542 -0.00496
Sb4 -0.00270 0.00356 0.00550
Sb5 -0.00518 0.00121 -0.00335
Sb6 -0.00400 -0.00098 0.00274
Sb7 -0.00231 -0.01218 0.00025
Sb8 -0.00274 0.00574 0.00036
Sb9 0.02470 0.00084 -0.00261
Sb10 -0.00006 0.00013 -0.00125
Sb11 -0.00052 -0.00268 0.00597
Sb12 -0.00032 0.00543 -0.00515
Hg1 -0.00140 -0.00077 0.00109
Hg2 -0.00279 0.00281 -0.00073
Hg3 0.00078 -0.00077 0.00119
Hg4 -0.00165 -0.00046 -0.00102
Tl1 0.00052 -0.00940 -0.00055
Tl2 0.00013 -0.00173 -0.00245

O20 moved by -0.01500 0.00000 0.00000
O1 0.00264 0.00152 -0.00089
O2 0.00181 -0.00021 0.00168
O3 -0.00547 0.00566 0.01441
O4 0.00028 -0.00014 -0.00204
O5 0.00044 -0.00025 0.00124
O6 -0.00668 -0.00639 -0.01369
O7 -0.00348 0.00024 -0.00027
O8 0.00048 -0.00019 0.00140
O9 -0.00006 0.00060 0.00065
O10 0.00077 0.00006 0.00065
O11 -0.00124 0.00119 0.00071
O12 0.00093 -0.00070 -0.00117
O13 -0.00470 0.00055 -0.00013
O14 -0.00205 -0.00321 -0.00011
O15 0.00081 0.00119 0.00050
O16 -0.00101 -0.00222 -0.00033
O17 0.00005 -0.00021 -0.00101
O18 -0.00198 -0.00154 0.00139
O19 0.00227 -0.00140 -0.00047
O20 0.07501 -0.01191 -0.00081
O21 -0.00211 0.01254 -0.00767
O22 -0.00226 -0.01059 -0.00699
O23 -0.00190 0.01125 0.00895
O24 -0.00328 -0.01257 0.00749
O25 0.00209 -0.00036 -0.00066
O26 0.00145 0.00173 -0.00027
O27 0.00071 -0.00105 -0.00111
O28 -0.00452 -0.00525 0.01339
O29 -0.00342 0.00672 -0.01603
O30 0.00070 0.00016 0.00128
O31 -0.00342 -0.00125 -0.00066
O32 -0.00013 0.00045 0.00005
O33 -0.00188 0.00030 -0.00151
O34 -0.00055 0.00077 0.00233
O35 0.00076 0.00022 -0.00276
O36 -0.00003 -0.00099 0.00063
K1 -0.00161 0.00025 -0.00031
K2 -0.00618 0.01146 -0.00102
K3 0.00268 -0.00092 0.00015
K4 -0.00033 -0.00015 0.00002
Ag1 0.00305 0.00003 -0.00084
Ag2 -0.00024 -0.00029 -0.00288
Sb1 0.00038 -0.00021 0.00002
Sb2 -0.02247 -0.00167 -0.00260
Sb3 0.00097 0.00205 0.00455
Sb4 0.00020 -0.00520 -0.00305
Sb5 0.00137 0.00373 -0.00047
Sb6 0.00304 0.00050 -0.00015
Sb7 0.00548 0.00881 -0.00098
Sb8 0.00129 -0.00927 0.00286
Sb9 -0.02623 -0.00261 0.00086
Sb10 -0.00235 0.00026 -0.00033
Sb11 0.00016 0.00512 -0.00306
Sb12 0.00269 -0.00382 0.00417
Hg1 -0.00064 -0.00022 0.00163
Hg2 -0.00112 0.00115 0.00354
Hg3 -0.00108 -0.00054 0.00086
Hg4 -0.00086 -0.00043 -0.00107
Tl1 0.00050 0.00780 -0.00021
Tl2 0.00027 -0.00058 0.00012

O20 moved by -0.00003 0.01500 0.00000
O1 0.00032 0.00230 0.00035
O2 0.00035 -0.00137 -0.00264
O3 -0.00661 -0.00162 0.00945
O4 0.00002 -0.00162 0.00211
O5 0.00060 -0.00093 0.00135
O6 0.00436 -0.00116 0.01520
O7 0.00017 -0.00013 0.00214
O8 0.00070 0.00086 0.00094
O9 -0.00044 0.00113 0.00186
O10 0.00118 0.00357 0.00232
O11 -0.00066 0.00272 0.00220
O12 0.00130 -0.00003 0.00031
O13 -0.00021 0.00124 -0.00067
O14 -0.00141 0.00542 -0.00093
O15 -0.00013 0.00469 0.00139
O16 0.00182 0.00406 -0.00154
O17 -0.00105 0.00297 -0.00222
O18 0.00107 0.00518 0.00249
O19 -0.00105 0.00277 -0.00181
O20 0.01137 -0.14634 -0.00214
O21 -0.00992 0.01149 -0.01355
O22 0.00967 0.01020 0.01081
O23 -0.00970 0.00963 0.01340
O24 0.01176 0.00837 -0.01336
O25 -0.00017 0.00045 -0.00194
O26 0.00005 0.00086 0.00461
O27 0.00088 -0.00147 -0.00106
O28 0.00648 -0.00029 -0.01389
O29 -0.00570 -0.00048 -0.01134
O30 -0.00002 -0.00092 -0.00205
O31 -0.00025 -0.00133 -0.00249
O32 0.00013 0.00145 0.00074
O33 -0.00132 0.00136 -0.00295
O34 -0.00046 0.00155 0.00091
O35 0.00073 0.00079 -0.00392
O36 0.00074 0.00200 -0.00058
K1 -0.00115 -0.00239 0.00004
K2 -0.01264 0.01828 -0.00082
K3 -0.00060 0.00235 -0.00069
K4 -0.00028 -0.00020 -0.00091
Ag1 -0.00133 0.00404 0.00076
Ag2 -0.00098 -0.00178 0.00070
Sb1 0.00129 0.00085 0.00079
Sb2 0.00625 0.05609 -0.05120
Sb3 -0.00019 -0.00482 -0.00560
Sb4 -0.00086 -0.00247 -0.00412
Sb5 -0.00122 -0.00491 -0.00217
Sb6 0.00024 -0.00772 0.00180
Sb7 -0.00349 -0.01566 0.00124
Sb8 0.00454 -0.01607 0.00403
Sb9 0.00253 0.05682 0.04893
Sb10 -0.00117 0.00099 -0.00176
Sb11 -0.00098 -0.00203 0.00647
Sb12 0.00167 -0.00159 0.00481
Hg1 -0.00063 0.00075 0.00119
Hg2 -0.00048 0.00047 0.00486
Hg3 -0.00023 -0.00295 0.00264
Hg4 -0.00117 -0.00028 -0.00005
Tl1 -0.00342 -0.00286 -0.00095
Tl2 -0.00025 -0.00230 -0.00349

O20 moved by 0.00003 -0.01500 0.00000
O1 0.00042 0.00050 -0.00220
O2 0.00079 0.00082 0.00470
O3 0.00492 0.00089 -0.00976
O4 0.00023 0.00051 -0.00268
O5 0.00014 0.00139 -0.00210
O6 -0.01038 -0.00034 -0.01242
O7 -0.00028 0.00054 -0.00160
O8 0.00070 -0.00100 0.00220
O9 0.00013 0.00006 -0.00072
O10 0.00042 -0.00040 0.00118
O11 0.00122 -0.00201 -0.00174
O12 0.00063 -0.00099 -0.00182
O13 -0.00005 -0.00042 0.00027
O14 0.00191 -0.00395 -0.00005
O15 0.00320 -0.00452 -0.00066
O16 -0.00117 -0.00428 0.00086
O17 0.00215 -0.00553 0.00026
O18 -0.00178 -0.00394 0.00041
O19 -0.00119 -0.00496 0.00071
O20 -0.01336 0.14732 0.00207
O21 0.01321 -0.01029 0.01714
O22 -0.00775 -0.00757 -0.00950
O23 0.01077 -0.01176 -0.01039
O24 -0.00773 -0.00859 0.01027
O25 -0.00043 -0.00149 0.00099
O26 0.00023 0.00277 -0.00379
O27 0.00013 0.00022 0.00252
O28 -0.00775 0.00135 0.01065
O29 0.00652 0.00049 0.01019
O30 0.00078 0.00051 0.00167
O31 -0.00014 -0.00129 0.00085
O32 0.00027 -0.00063 -0.00059
O33 0.00063 -0.00315 0.00054
O34 -0.00023 0.00024 0.00350
O35 0.00093 -0.00063 -0.00153
O36 -0.00017 -0.00147 0.00037
K1 -0.00035 0.00329 -0.00102
K2 0.01480 -0.01740 -0.00103
K3 -0.00052 -0.00354 0.00085
K4 -0.00071 0.00037 0.00216
Ag1 -0.00070 -0.00258 -0.00232
Ag2 -0.00023 0.00001 -0.00342
Sb1 0.00083 -0.00095 -0.00024
Sb2 -0.00320 -0.05392 0.04639
Sb3 0.00148 0.00144 0.00516
Sb4 -0.00164 0.00080 0.00655
Sb5 -0.00259 0.00982 -0.00167
Sb6 -0.00121 0.00721 0.00081
Sb7 0.00659 0.01223 -0.00195
Sb8 -0.00591 0.01244 -0.00079
Sb9 -0.00389 -0.05873 -0.04840
Sb10 -0.00124 -0.00058 0.00018
Sb11 0.00062 0.00445 -0.00353
Sb12 0.00072 0.00318 -0.00577
Hg1 -0.00140 -0.00173 0.00152
Hg2 -0.00342 0.00348 -0.00203
Hg3 -0.00007 0.00164 -0.00058
Hg4 -0.00134 -0.00061 -0.00204
Tl1 0.00484 0.00128 0.00022
Tl2 0.00064 -0.00001 0.00116

O20 moved by -0.00431 -0.00611 0.01300
O1 0.00090 0.00430 0.00091
O2 0.00098 -0.00393 0.01108
O3 -0.01515 0.01387 0.02266
O4 0.00003 -0.00140 0.00500
O5 0.00113 -0.00094 0.00468
O6 0.01247 0.01395 0.02098
O7 -0.00069 0.00301 0.00279
O8 0.00067 -0.00005 0.00496
O9 -0.00132 0.00346 0.00387
O10 0.00272 0.00395 -0.00050
O11 -0.00135 0.00321 -0.00199
O12 0.00222 0.00208 0.00253
O13 -0.00173 -0.00050 -0.00561
O14 0.00041 -0.00162 -0.00505
O15 0.00033 0.00116 -0.00108
O16 -0.00116 -0.00419 -0.00107
O17 0.00175 -0.00511 -0.00171
O18 -0.00020 0.00037 0.00012
O19 -0.00006 -0.00252 -0.00439
O20 0.01654 0.04942 -0.36748
O21 0.01834 -0.01989 0.00334
O22 0.00669 0.01113 -0.01048
O23 -0.00785 0.01775 -0.00507
O24 -0.01422 -0.02364 0.00140
O25 0.00011 -0.00467 0.00357
O26 0.00069 0.00658 0.00850
O27 0.00005 0.00083 0.00749
O28 -0.02349 -0.01663 0.03668
O29 0.01788 -0.01290 0.02576
O30 0.00106 0.00135 0.00742
O31 -0.00125 -0.00352 0.00524
O32 0.00015 -0.00058 0.00389
O33 0.00172 -0.00552 -0.00184
O34 -0.00074 -0.00269 0.00703
O35 0.00164 -0.00310 0.00194
O36 -0.00218 -0.00436 -0.00118
K1 -0.00087 0.00238 0.00019
K2 0.00385 -0.00277 0.00465
K3 0.00017 -0.00269 0.00099
K4 -0.00003 -0.00123 -0.00135
Ag1 0.00118 0.00125 -0.00064
Ag2 0.00050 0.00135 -0.00496
Sb1 0.00020 0.00294 -0.00925
Sb2 -0.01275 -0.05196 0.13305
Sb3 -0.00096 -0.01362 -0.01008
Sb4 0.00072 -0.01459 -0.01001
Sb5 -0.00144 0.00373 0.00079
Sb6 0.00015 0.00443 0.00239
Sb7 0.00368 0.00637 0.02219
Sb8 -0.00110 0.00021 0.02571
Sb9 -0.00457 0.01239 0.10589
Sb10 -0.00164 -0.00397 -0.01029
Sb11 0.00261 0.01849 -0.01667
Sb12 -0.00093 0.01473 -0.01639
Hg1 -0.00117 0.00109 -0.00142
Hg2 -0.00350 0.00511 -0.00274
Hg3 -0.00036 0.00004 0.00044
Hg4 -0.00136 -0.00184 -0.00513
Tl1 0.00130 0.00199 0.01206
Tl2 -0.00076 -0.00253 -0.00382

O20 moved by 0.00431 0.00611 -0.01300
O1 -0.00018 -0.00154 -0.00277
O2 0.00016 0.00339 -0.00902
O3 0.01396 -0.01508 -0.02361
O4 0.00021 0.00029 -0.00562
O5 -0.00040 0.00142 -0.00550
O6 -0.01886 -0.01587 -0.01845
O7 0.00060 -0.00261 -0.00229
O8 0.00073 -0.00009 -0.00181
O9 0.00102 -0.00228 -0.00274
O10 -0.00114 -0.00082 0.00405
O11 0.00194 -0.00254 0.00253
O12 -0.00030 -0.00311 -0.00407
O13 0.00149 0.00132 0.00528
O14 0.00005 0.00315 0.00409
O15 0.00276 -0.00102 0.00181
O16 0.00184 0.00403 0.00041
O17 -0.00067 0.00257 -0.00023
O18 -0.00053 0.00082 0.00278
O19 -0.00219 0.00032 0.00335
O20 -0.01813 -0.05972 0.37680
O21 -0.01521 0.02131 0.00067
O22 -0.00511 -0.00889 0.01146
O23 0.00927 -0.02013 0.00764
O24 0.01859 0.02402 -0.00432
O25 -0.00067 0.00359 -0.00451
O26 -0.00040 -0.00295 -0.00778
O27 0.00095 -0.00207 -0.00602
O28 0.02157 0.01734 -0.03891
O29 -0.01672 0.01281 -0.02668
O30 -0.00029 -0.00174 -0.00773
O31 0.00080 0.00090 -0.00686
O32 0.00025 0.00140 -0.00378
O33 -0.00241 0.00370 -0.00063
O34 0.00005 0.00449 -0.00264
O35 0.00001 0.00326 -0.00740
O36 0.00273 0.00483 0.00091
K1 -0.00065 -0.00149 -0.00115
K2 -0.00278 0.00490 -0.00656
K3 -0.00128 0.00146 -0.00079
K4 -0.00095 0.00141 0.00262
Ag1 -0.00325 0.00019 -0.00093
Ag2 -0.00173 -0.00313 0.00226
Sb1 0.00193 -0.00305 0.00988
Sb2 0.01602 0.06069 -0.15296
Sb3 0.00226 0.01034 0.00973
Sb4 -0.00324 0.01312 0.01256
Sb5 -0.00237 0.00115 -0.00471
Sb6 -0.00108 -0.00492 0.00029
Sb7 -0.00051 -0.00973 -0.02330
Sb8 -0.00036 -0.00370 -0.02273
Sb9 0.00388 -0.00996 -0.09945
Sb10 -0.00078 0.00435 0.00874
Sb11 -0.00296 -0.01595 0.01955
Sb12 0.00331 -0.01310 0.01546
Hg1 -0.00088 -0.00209 0.00414
Hg2 -0.00040 -0.00116 0.00556
Hg3 0.00006 -0.00136 0.00160
Hg4 -0.00114 0.00095 0.00304
Tl1 0.00002 -0.00363 -0.01282
Tl2 0.00115 0.00024 0.00155

O21 moved by 0.01500 0.00000 0.00000
O1 0.00029 0.00101 -0.00154
O2 0.00638 -0.00695 -0.02150
O3 0.00412 -0.00584 -0.00272
O4 -0.00144 -0.00149 -0.00170
O5 0.00326 -0.00006 -0.00168
O6 -0.01080 -0.00557 -0.00187
O7 -0.00033 0.00132 -0.00032
O8 0.00114 0.00011 0.00291
O9 0.00029 0.00020 0.00038
O10 -0.00084 -0.00192 0.00354
O11 0.00142 -0.00057 0.00017
O12 0.00048 -0.00083 -0.00084
O13 0.03516 -0.01172 -0.01551
O14 0.00162 -0.00011 -0.00134
O15 0.00060 -0.00109 -0.00144
O16 0.00385 0.00154 0.00037
O17 0.00680 -0.02423 0.00135
O18 0.00172 -0.00126 0.00044
O19 -0.00096 0.01293 0.00682
O20 0.00334 -0.01212 0.01531
O21 -0.19075 0.13386 0.05701
O22 0.00495 0.00405 0.00182
O23 -0.00665 0.00327 0.00015
O24 0.03586 0.00528 0.00334
O25 -0.00047 -0.00126 0.00072
O26 -0.00011 0.00238 0.00020
O27 -0.00035 -0.00101 0.00182
O28 -0.00227 -0.00046 0.00037
O29 0.00192 -0.00132 0.00233
O30 0.00088 -0.00028 0.00046
O31 0.00003 -0.00155 -0.00062
O32 0.00033 0.00039 -0.00050
O33 0.00018 -0.00179 -0.00148
O34 0.00335 0.00160 0.00111
O35 -0.00138 0.00111 -0.00435
O36 0.00002 -0.00012 -0.00063
K1 -0.00046 0.00045 -0.00085
K2 -0.00044 0.00223 -0.00101
K3 -0.00089 -0.00163 0.00101
K4 -0.00042 0.00003 0.00106
Ag1 0.00069 0.00441 -0.00289
Ag2 -0.00295 -0.00301 0.00111
Sb1 0.00111 0.00335 0.01132
Sb2 0.09099 -0.05910 -0.01641
Sb3 0.00317 0.00225 0.00216
Sb4 -0.00355 0.00127 0.00370
Sb5 -0.00928 0.00743 -0.00434
Sb6 -0.00092 0.00151 0.00311
Sb7 -0.02082 -0.00758 -0.01425
Sb8 0.03529 -0.02667 -0.01953
Sb9 0.00105 -0.00720 -0.01372
Sb10 -0.00129 0.00089 -0.00144
Sb11 -0.00028 0.00249 0.00057
Sb12 0.00155 0.00182 -0.00185
Hg1 -0.00262 -0.00331 0.00126
Hg2 0.00430 -0.00288 0.00783
Hg3 0.00195 -0.00297 0.00251
Hg4 -0.00117 -0.00043 -0.00034
Tl1 0.00306 0.00049 -0.00077
Tl2 0.00031 -0.00134 -0.00086

O21 moved by -0.01500 0.00000 0.00000
O1 0.00044 0.00178 -0.00031
O2 -0.00516 0.00638 0.02303
O3 -0.00583 0.00510 0.00239
O4 0.00167 0.00036 0.00112
O5 -0.00250 0.00049 0.00092
O6 0.00475 0.00394 0.00468
O7 0.00020 -0.00092 0.00084
O8 0.00026 -0.00026 0.00026
O9 -0.00059 0.00098 0.00076
O10 0.00243 0.00505 -0.00003
O11 -0.00086 0.00127 0.00032
O12 0.00144 -0.00020 -0.00068
O13 -0.03602 0.01284 0.01573
O14 -0.00114 0.00156 0.00034
O15 0.00250 0.00122 0.00212
O16 -0.00319 -0.00169 -0.00107
O17 -0.00550 0.02172 -0.00330
O18 -0.00245 0.00254 0.00247
O19 -0.00155 -0.01505 -0.00788
O20 -0.00441 0.01099 -0.01509
O21 0.18891 -0.12637 -0.05071
O22 -0.00328 -0.00153 -0.00069
O23 0.00787 -0.00547 0.00231
O24 -0.03099 -0.00548 -0.00614
O25 -0.00013 0.00021 -0.00167
O26 0.00036 0.00127 0.00062
O27 0.00135 -0.00022 -0.00034
O28 0.00105 0.00149 -0.00362
O29 -0.00114 0.00126 -0.00343
O30 -0.00012 -0.00013 -0.00083
O31 -0.00041 -0.00107 -0.00102
O32 0.00008 0.00043 0.00064
O33 -0.00086 -0.00002 -0.00096
O34 -0.00402 0.00021 0.00327
O35 0.00302 -0.00093 -0.00113
O36 0.00055 0.00064 0.00041
K1 -0.00105 0.00045 -0.00010
K2 0.00161 -0.00026 -0.00081
K3 -0.00027 0.00043 -0.00086
K4 -0.00057 0.00014 0.00020
Ag1 -0.00333 -0.00327 0.00126
Ag2 0.00170 0.00122 -0.00381
Sb1 0.00101 -0.00342 -0.01069
Sb2 -0.08256 0.05542 0.01081
Sb3 -0.00188 -0.00556 -0.00258
Sb4 0.00104 -0.00284 -0.00124
Sb5 0.00541 -0.00247 0.00048
Sb6 -0.00007 -0.00201 -0.00048
Sb7 0.02413 0.00390 0.01341
Sb8 -0.03653 0.02325 0.02290
Sb9 -0.00225 0.00580 0.01273
Sb10 -0.00111 -0.00049 -0.00015
Sb11 -0.00008 -0.00006 0.00235
Sb12 0.00081 -0.00018 0.00086
Hg1 0.00057 0.00229 0.00141
Hg2 -0.00820 0.00702 -0.00534
Hg3 -0.00222 0.00168 -0.00051
Hg4 -0.00134 -0.00047 -0.00176
Tl1 -0.00162 -0.00203 0.00003
Tl2 0.00009 -0.00096 -0.00146

O21 moved by -0.00003 0.01500 0.00000
O1 -0.00227 0.00534 0.00090
O2 -0.00552 -0.00140 0.01773
O3 -0.00677 0.00288 0.00158
O4 0.00072 -0.00082 0.00390
O5 -0.00072 0.00055 0.00126
O6 -0.00059 0.03627 0.02106
O7 0.00243 0.00098 0.00227
O8 0.00035 0.00009 -0.00287
O9 -0.00075 0.00242 0.00140
O10 0.00442 0.01218 -0.00151
O11 -0.00048 0.00345 -0.00057
O12 0.00147 0.00108 -0.00002
O13 -0.01630 -0.00283 0.00263
O14 -0.00091 0.00643 0.00173
O15 -0.00010 0.00382 0.00566
O16 -0.00052 -0.00058 -0.00213
O17 -0.02135 0.04176 -0.00516
O18 0.00166 0.00274 0.00455
O19 0.01897 0.01111 0.00990
O20 -0.01231 0.01031 -0.02244
O21 0.13044 -0.24520 -0.12568
O22 -0.00168 -0.00408 0.00174
O23 0.00491 -0.01200 0.00372
O24 -0.00400 -0.01253 -0.00715
O25 -0.00027 -0.00021 -0.00066
O26 0.00054 0.00108 0.00132
O27 0.00039 -0.00157 -0.00071
O28 0.00067 0.00039 -0.00490
O29 -0.00159 0.00129 -0.00441
O30 0.00065 -0.00093 -0.00197
O31 -0.00040 -0.00187 -0.00212
O32 0.00004 0.00095 0.00304
O33 -0.00084 0.00086 -0.00037
O34 -0.00225 -0.00072 0.00417
O35 0.00213 -0.00124 -0.00074
O36 0.00063 0.00233 0.00018
K1 -0.00082 -0.00161 -0.00178
K2 0.00156 -0.00148 -0.00061
K3 -0.00044 0.00072 0.00016
K4 -0.00041 0.00001 -0.00047
Ag1 -0.00101 0.00408 0.00118
Ag2 0.00061 0.00149 -0.00114
Sb1 0.00123 -0.00207 -0.00953
Sb2 -0.05322 0.07729 0.01540
Sb3 -0.00425 -0.01553 -0.01249
Sb4 0.00040 -0.00566 -0.00104
Sb5 0.00893 -0.01347 0.00353
Sb6 0.00005 -0.00564 -0.00262
Sb7 -0.00334 0.00875 0.00251
Sb8 -0.02207 0.08304 0.06896
Sb9 -0.00289 0.01278 0.01422
Sb10 -0.00137 -0.00180 0.00054
Sb11 -0.00041 0.00118 0.00291
Sb12 0.00146 0.00030 0.00089
Hg1 -0.00019 0.00234 0.00143
Hg2 -0.00541 0.00564 0.00404
Hg3 -0.00429 -0.00514 0.00711
Hg4 -0.00093 -0.00017 0.00110
Tl1 -0.00378 -0.00606 0.00343
Tl2 -0.00016 -0.00134 -0.00311

O21 moved by 0.00003 -0.01500 0.00000
O1 0.00309 -0.00258 -0.00279
O2 0.00667 0.00108 -0.01575
O3 0.00500 -0.00359 -0.00191
O4 -0.00046 -0.00025 -0.00453
O5 0.00147 -0.00005 -0.00203
O6 -0.00544 -0.03901 -0.01878
O7 -0.00261 -0.00053 -0.00176
O8 0.00102 -0.00023 0.00592
O9 0.00045 -0.00123 -0.00028
O10 -0.00284 -0.00900 0.00498
O11 0.00104 -0.00274 0.00105
O12 0.00046 -0.00210 -0.00152
O13 0.01602 0.00343 -0.00307
O14 0.00135 -0.00492 -0.00263
O15 0.00319 -0.00371 -0.00497
O16 0.00112 0.00031 0.00145
O17 0.02181 -0.04292 0.00308
O18 -0.00234 -0.00151 -0.00164
O19 -0.02076 -0.01308 -0.01071
O20 0.01159 -0.01148 0.02284
O21 -0.13051 0.24610 0.12572
O22 0.00343 0.00663 -0.00067
O23 -0.00365 0.00969 -0.00118
O24 0.00768 0.01226 0.00430
O25 -0.00033 -0.00086 -0.00027
O26 -0.00028 0.00257 -0.00051
O27 0.00061 0.00030 0.00218
O28 -0.00189 0.00062 0.00165
O29 0.00238 -0.00135 0.00332
O30 0.00011 0.00050 0.00158
O31 0.00001 -0.00076 0.00047
O32 0.00037 -0.00012 -0.00287
O33 0.00015 -0.00266 -0.00204
O34 0.00158 0.00250 0.00026
O35 -0.00048 0.00140 -0.00471
O36 -0.00005 -0.00180 -0.00038
K1 -0.00068 0.00249 0.00081
K2 -0.00039 0.00343 -0.00121
K3 -0.00071 -0.00193 0.00000
K4 -0.00058 0.00016 0.00172
Ag1 -0.00110 -0.00266 -0.00280
Ag2 -0.00183 -0.00323 -0.00160
Sb1 0.00085 0.00193 0.01005
Sb2 0.06202 -0.07839 -0.02061
Sb3 0.00561 0.01223 0.01227
Sb4 -0.00294 0.00400 0.00352
Sb5 -0.01255 0.01829 -0.00733
Sb6 -0.00101 0.00515 0.00517
Sb7 0.00639 -0.01198 -0.00318
Sb8 0.01872 -0.08274 -0.05980
Sb9 0.00162 -0.01420 -0.01521
Sb10 -0.00103 0.00220 -0.00207
Sb11 0.00004 0.00129 -0.00003
Sb12 0.00092 0.00136 -0.00191
Hg1 -0.00185 -0.00336 0.00128
Hg2 0.00140 -0.00165 -0.00131
Hg3 0.00393 0.00383 -0.00502
Hg4 -0.00158 -0.00072 -0.00318
Tl1 0.00525 0.00454 -0.00423
Tl2 0.00056 -0.00097 0.00080

O21 moved by -0.00431 -0.00611 0.01300
O1 0.00064 0.00105 -0.00121
O2 -0.01237 0.01133 0.02598
O3 -0.00097 0.00031 -0.00264
O4 0.00180 0.00191 0.00069
O5 -0.00025 0.00428 0.00057
O6 0.00006 0.00192 -0.00290
O7 -0.00033 0.00206 -0.00098
O8 -0.00001 0.00017 0.00063
O9 -0.00083 0.00145 0.00187
O10 0.00135 0.00158 0.00012
O11 -0.00015 0.00075 -0.00097
O12 0.00171 0.00022 0.00054
O13 -0.02296 0.01103 0.00509
O14 0.00026 -0.00056 -0.00236
O15 0.00024 0.00499 0.00305
O16 0.00062 0.00162 -0.00371
O17 0.00509 -0.00869 -0.00862
O18 -0.00084 0.00354 0.00356
O19 0.00214 0.00148 -0.00705
O20 0.01164 -0.01494 0.00259
O21 0.05068 -0.04703 -0.13606
O22 0.00180 0.00201 0.00094
O23 0.00470 -0.00120 0.02657
O24 -0.00845 -0.00181 -0.01044
O25 -0.00048 -0.00193 0.00212
O26 0.00171 0.00098 0.00695
O27 0.00070 -0.00167 0.00198
O28 -0.00183 -0.00355 0.00169
O29 0.00168 -0.00264 0.00242
O30 -0.00027 -0.00162 0.00180
O31 0.00002 -0.00238 0.00129
O32 0.00029 0.00141 0.00369
O33 -0.00038 -0.00054 0.00026
O34 0.00013 -0.00163 0.00789
O35 0.00201 -0.00176 -0.00067
O36 0.00022 0.00038 0.00207
K1 -0.00082 -0.00001 -0.00097
K2 0.00025 0.00180 -0.00016
K3 0.00088 0.00087 -0.00179
K4 0.00004 -0.00109 -0.00203
Ag1 0.00123 0.00345 0.00048
Ag2 -0.00006 0.00104 -0.00041
Sb1 -0.00246 -0.00566 -0.01201
Sb2 -0.01816 0.00742 0.03246
Sb3 0.00055 -0.00325 0.00094
Sb4 -0.00057 -0.00352 0.00344
Sb5 -0.00354 0.00284 0.00034
Sb6 0.00004 -0.00357 -0.00166
Sb7 0.00928 -0.00477 0.00834
Sb8 -0.01588 0.01934 0.06732
Sb9 -0.01201 0.00979 -0.01240
Sb10 -0.00076 0.00225 -0.00497
Sb11 0.00038 0.00599 -0.00625
Sb12 0.00113 0.00421 -0.00605
Hg1 -0.00061 -0.00406 0.00063
Hg2 0.00044 0.00458 0.00984
Hg3 0.00077 0.00010 0.00310
Hg4 -0.00172 -0.00041 -0.00244
Tl1 0.00280 0.00263 0.00126
Tl2 -0.00055 -0.00247 -0.00377

O21 moved by 0.00431 0.00611 -0.01300
O1 0.00008 0.00177 -0.00062
O2 0.01396 -0.01214 -0.02459
O3 -0.00082 -0.00105 0.00233
O4 -0.00158 -0.00306 -0.00124
O5 0.00101 -0.00388 -0.00132
O6 -0.00603 -0.00329 0.00588
O7 0.00024 -0.00166 0.00154
O8 0.00142 -0.00034 0.00252
O9 0.00052 -0.00025 -0.00072
O10 0.00026 0.00160 0.00338
O11 0.00072 -0.00003 0.00146
O12 0.00022 -0.00123 -0.00204
O13 0.02224 -0.01010 -0.00541
O14 0.00021 0.00203 0.00135
O15 0.00284 -0.00484 -0.00235
O16 0.00002 -0.00184 0.00302
O17 -0.00400 0.00620 0.00669
O18 0.00012 -0.00228 -0.00066
O19 -0.00441 -0.00379 0.00586
O20 -0.01249 0.01384 -0.00279
O21 -0.04575 0.04539 0.13907
O22 -0.00006 0.00052 0.00011
O23 -0.00330 -0.00105 -0.02315
O24 0.01217 0.00145 0.00765
O25 -0.00010 0.00088 -0.00308
O26 -0.00141 0.00264 -0.00606
O27 0.00030 0.00041 -0.00049
O28 0.00063 0.00454 -0.00498
O29 -0.00091 0.00260 -0.00357
O30 0.00103 0.00122 -0.00218
O31 -0.00042 -0.00024 -0.00294
O32 0.00011 -0.00059 -0.00354
O33 -0.00030 -0.00126 -0.00270
O34 -0.00082 0.00345 -0.00353
O35 -0.00038 0.00194 -0.00476
O36 0.00034 0.00014 -0.00231
K1 -0.00069 0.00090 0.00002
K2 0.00093 0.00015 -0.00165
K3 -0.00200 -0.00206 0.00195
K4 -0.00102 0.00126 0.00326
Ag1 -0.00326 -0.00199 -0.00206
Ag2 -0.00116 -0.00281 -0.00235
Sb1 0.00463 0.00558 0.01262
Sb2 0.02066 -0.00439 -0.03575
Sb3 0.00073 -0.00015 -0.00146
Sb4 -0.00194 0.00191 -0.00105
Sb5 -0.00028 0.00207 -0.00420
Sb6 -0.00100 0.00304 0.00430
Sb7 -0.00601 0.00138 -0.00894
Sb8 0.01394 -0.02052 -0.06287
Sb9 0.01051 -0.01089 0.01152
Sb10 -0.00166 -0.00185 0.00336
Sb11 -0.00074 -0.00356 0.00920
Sb12 0.00124 -0.00258 0.00507
Hg1 -0.00147 0.00310 0.00206
Hg2 -0.00476 -0.00042 -0.00764
Hg3 -0.00105 -0.00140 -0.00108
Hg4 -0.00078 -0.00048 0.00035
Tl1 -0.00137 -0.00416 -0.00196
Tl2 0.00093 0.00016 0.00145

O22 moved by 0.01500 0.00000 0.00000
O1 0.00040 0.00136 -0.00104
O2 0.00017 -0.00093 -0.00004
O3 -0.00191 -0.00071 0.00077
O4 -0.00068 -0.00138 -0.00023
O5 0.00061 -0.00050 0.00011
O6 -0.00153 -0.00008 0.00331
O7 0.00007 -0.00007 0.00031
O8 0.00065 0.00038 0.00030
O9 0.00101 -0.00077 -0.00164
O10 0.00129 0.00238 0.00085
O11 -0.00016 0.00117 -0.00050
O12 -0.00021 -0.00149 -0.00212
O13 0.03724 0.00872 -0.01479
O14 0.00133 0.00253 -0.00231
O15 0.00557 -0.00166 0.00089
O16 -0.00053 0.00158 -0.00326
O17 0.00252 0.00120 -0.00339
O18 0.00692 0.02440 0.00379
O19 -0.00482 -0.00973 0.00710
O20 0.00264 0.00817 0.01177
O21 0.00591 -0.00202 0.00316
O22 -0.21379 -0.13426 0.06640
O23 0.03828 -0.00598 0.00733
O24 -0.00548 -0.00458 -0.00587
O25 -0.00067 0.00024 -0.00057
O26 0.00331 0.00780 -0.01909
O27 -0.00086 0.00071 0.00004
O28 0.00561 0.00443 -0.00342
O29 -0.00469 0.00262 -0.00269
O30 0.00187 0.00162 -0.00100
O31 -0.00012 -0.00207 0.00007
O32 0.00057 0.00093 0.00263
O33 -0.00162 0.00333 0.00070
O34 0.00011 0.00143 0.00220
O35 0.00049 0.00043 -0.00264
O36 0.00096 0.00127 0.00023
K1 0.00002 0.00044 -0.00044
K2 0.00158 0.00009 -0.00079
K3 0.01708 -0.00890 0.00501
K4 -0.00294 0.00089 0.00096
Ag1 -0.00151 0.00271 0.00128
Ag2 -0.00072 -0.00114 -0.00051
Sb1 0.00112 0.00024 -0.00092
Sb2 0.00519 0.00872 -0.01146
Sb3 0.00025 -0.00202 -0.00013
Sb4 -0.00119 0.00003 0.00197
Sb5 -0.00209 0.00048 0.00065
Sb6 -0.00913 -0.00730 -0.00144
Sb7 0.03446 0.02334 -0.02040
Sb8 -0.02235 0.00622 -0.01314
Sb9 0.10008 0.07428 -0.01674
Sb10 0.00021 -0.00340 0.00798
Sb11 -0.00205 -0.00109 0.00174
Sb12 0.00319 -0.00265 0.00055
Hg1 -0.00096 -0.00029 0.00148
Hg2 -0.00214 0.00198 0.00193
Hg3 0.00005 -0.00047 0.00019
Hg4 -0.00133 -0.00057 -0.00131
Tl1 -0.00169 -0.00219 -0.00021
Tl2 0.00443 0.00010 -0.00361

O22 moved by -0.01500 0.00000 0.00000
O1 0.00034 0.00143 -0.00080
O2 0.00099 0.00041 0.00208
O3 0.00019 -0.00005 -0.00111
O4 0.00092 0.00027 -0.00036
O5 0.00013 0.00097 -0.00086
O6 -0.00443 -0.00148 -0.00052
O7 -0.00018 0.00049 0.00022
O8 0.00074 -0.00053 0.00286
O9 -0.00133 0.00198 0.00283
O10 0.00031 0.00078 0.00265
O11 0.00072 -0.00046 0.00099
O12 0.00216 0.00049 0.00063
O13 -0.03692 -0.00777 0.01390
O14 -0.00087 -0.00106 0.00132
O15 -0.00252 0.00191 -0.00014
O16 0.00116 -0.00185 0.00263
O17 -0.00140 -0.00372 0.00141
O18 -0.00781 -0.02305 -0.00089
O19 0.00279 0.00755 -0.00817
O20 -0.00360 -0.00925 -0.01210
O21 -0.00232 0.00308 0.00067
O22 0.22041 0.14449 -0.06802
O23 -0.03819 0.00383 -0.00471
O24 0.00933 0.00432 0.00330
O25 0.00008 -0.00130 -0.00037
O26 -0.00308 -0.00421 0.02043
O27 0.00188 -0.00198 0.00144
O28 -0.00676 -0.00343 0.00015
O29 0.00557 -0.00272 0.00156
O30 -0.00113 -0.00205 0.00065
O31 -0.00028 -0.00058 -0.00169
O32 -0.00018 -0.00011 -0.00248
O33 0.00093 -0.00516 -0.00313
O34 -0.00080 0.00035 0.00221
O35 0.00117 -0.00029 -0.00279
O36 -0.00039 -0.00076 -0.00045
K1 -0.00153 0.00046 -0.00051
K2 -0.00042 0.00187 -0.00102
K3 -0.01703 0.00700 -0.00440
K4 0.00195 -0.00075 0.00025
Ag1 -0.00049 -0.00125 -0.00283
Ag2 -0.00049 -0.00060 -0.00226
Sb1 0.00101 -0.00034 0.00145
Sb2 -0.00237 -0.00599 0.00814
Sb3 0.00105 -0.00135 -0.00028
Sb4 -0.00132 -0.00167 0.00045
Sb5 -0.00169 0.00443 -0.00451
Sb6 0.00826 0.00681 0.00408
Sb7 -0.03171 -0.02646 0.01950
Sb8 0.02085 -0.01010 0.01660
Sb9 -0.10668 -0.08276 0.01804
Sb10 -0.00263 0.00383 -0.00965
Sb11 0.00169 0.00360 0.00114
Sb12 -0.00081 0.00434 -0.00154
Hg1 -0.00108 -0.00068 0.00123
Hg2 -0.00176 0.00198 0.00089
Hg3 -0.00036 -0.00083 0.00183
Hg4 -0.00118 -0.00033 -0.00080
Tl1 0.00313 0.00068 -0.00050
Tl2 -0.00402 -0.00243 0.00135

O22 moved by -0.00003 0.01500 0.00000
O1 0.00061 0.00155 -0.00076
O2 0.00031 -0.00090 0.00022
O3 -0.00233 -0.00055 0.00215
O4 0.00149 -0.00099 0.00312
O5 0.00088 -0.00056 0.00079
O6 -0.00117 0.00036 0.00599
O7 -0.00001 -0.00007 0.00106
O8 0.00077 0.00060 -0.00157
O9 0.00129 -0.00145 -0.00244
O10 0.00143 0.00355 0.00090
O11 -0.00040 0.00212 -0.00066
O12 -0.00019 -0.00291 -0.00241
O13 0.01688 -0.00252 -0.00536
O14 0.00204 0.00577 -0.00348
O15 0.00382 -0.00085 0.00127
O16 0.00146 0.00322 -0.00644
O17 -0.00187 0.00054 -0.00465
O18 0.02267 0.04211 0.00566
O19 -0.01618 0.00819 -0.01489
O20 0.01128 0.00834 0.01941
O21 0.00454 -0.00480 0.00123
O22 -0.13604 -0.26644 0.15158
O23 0.00681 -0.01544 0.00801
O24 -0.00254 -0.01168 -0.00396
O25 0.00209 0.00360 -0.00239
O26 0.00677 0.00188 -0.01945
O27 -0.00060 -0.00058 -0.00438
O28 0.00463 0.00533 -0.00326
O29 -0.00297 0.03293 -0.02085
O30 0.00184 0.00109 -0.00286
O31 -0.00220 0.00061 -0.00331
O32 0.00146 0.00220 0.00444
O33 -0.00457 0.01098 0.00306
O34 0.00049 0.00282 0.00119
O35 0.00024 0.00214 -0.00361
O36 0.00132 0.00373 0.00107
K1 0.00047 -0.00330 -0.00167
K2 0.00167 -0.00285 -0.00251
K3 -0.00756 0.00678 -0.00400
K4 -0.00116 0.00237 0.00030
Ag1 -0.00102 0.00234 -0.00004
Ag2 -0.00068 -0.00087 0.00012
Sb1 0.00021 -0.00251 -0.00131
Sb2 0.00467 0.01415 -0.01686
Sb3 0.00046 -0.00180 -0.00219
Sb4 -0.00112 -0.00036 0.00108
Sb5 -0.00244 -0.00259 0.00271
Sb6 -0.01316 -0.01713 -0.00498
Sb7 0.03161 0.09538 -0.08189
Sb8 0.00132 0.00881 -0.00354
Sb9 0.06488 0.09292 -0.01985
Sb10 -0.00061 -0.00213 0.01135
Sb11 -0.00210 -0.00485 0.00417
Sb12 0.00636 -0.01475 0.01281
Hg1 -0.00052 -0.00106 0.00118
Hg2 -0.00196 0.00219 0.00275
Hg3 -0.00028 -0.00328 0.00643
Hg4 -0.00088 -0.00004 0.00199
Tl1 -0.00210 -0.00412 -0.00192
Tl2 -0.00012 0.00274 -0.00856

O22 moved by 0.00003 -0.01500 0.00000
O1 0.00013 0.00124 -0.00110
O2 0.00085 0.00039 0.00184
O3 0.00060 -0.00021 -0.00250
O4 -0.00125 -0.00011 -0.00370
O5 -0.00013 0.00101 -0.00154
O6 -0.00480 -0.00192 -0.00321
O7 -0.00010 0.00048 -0.00053
O8 0.00062 -0.00074 0.00473
O9 -0.00160 0.00265 0.00359
O10 0.00017 -0.00038 0.00259
O11 0.00095 -0.00141 0.00114
O12 0.00213 0.00189 0.00089
O13 -0.01716 0.00313 0.00498
O14 -0.00153 -0.00426 0.00241
O15 -0.00070 0.00096 -0.00056
O16 -0.00083 -0.00352 0.00582
O17 0.00293 -0.00312 0.00270
O18 -0.02279 -0.03962 -0.00264
O19 0.01365 -0.01025 0.01356
O20 -0.01254 -0.00945 -0.01992
O21 -0.00102 0.00589 0.00270
O22 0.14198 0.26969 -0.14630
O23 -0.00533 0.01328 -0.00530
O24 0.00639 0.01135 0.00137
O25 -0.00276 -0.00470 0.00148
O26 -0.00653 0.00194 0.02044
O27 0.00160 -0.00064 0.00591
O28 -0.00580 -0.00425 -0.00003
O29 0.00390 -0.03398 0.02020
O30 -0.00108 -0.00148 0.00250
O31 0.00188 -0.00321 0.00169
O32 -0.00104 -0.00140 -0.00421
O33 0.00390 -0.01279 -0.00547
O34 -0.00119 -0.00104 0.00324
O35 0.00142 -0.00199 -0.00180
O36 -0.00075 -0.00321 -0.00129
K1 -0.00196 0.00418 0.00070
K2 -0.00051 0.00482 0.00073
K3 0.00662 -0.00803 0.00428
K4 0.00017 -0.00219 0.00096
Ag1 -0.00099 -0.00091 -0.00155
Ag2 -0.00053 -0.00088 -0.00288
Sb1 0.00191 0.00240 0.00181
Sb2 -0.00180 -0.01150 0.01355
Sb3 0.00085 -0.00155 0.00179
Sb4 -0.00139 -0.00127 0.00137
Sb5 -0.00136 0.00751 -0.00652
Sb6 0.01205 0.01658 0.00756
Sb7 -0.02601 -0.09447 0.07426
Sb8 -0.00269 -0.01224 0.00668
Sb9 -0.07340 -0.09960 0.02113
Sb10 -0.00177 0.00251 -0.01292
Sb11 0.00176 0.00729 -0.00128
Sb12 -0.00403 0.01646 -0.01397
Hg1 -0.00152 0.00009 0.00152
Hg2 -0.00195 0.00177 0.00005
Hg3 -0.00003 0.00196 -0.00436
Hg4 -0.00164 -0.00086 -0.00410
Tl1 0.00354 0.00259 0.00119
Tl2 0.00052 -0.00493 0.00631

O22 moved by -0.00431 -0.00611 0.01300
O1 0.00055 0.00160 0.00029
O2 0.00241 0.00180 0.00709
O3 -0.00048 0.00323 0.00082
O4 0.00213 0.00110 0.00128
O5 -0.00021 0.00173 0.00036
O6 -0.00309 0.00008 0.00039
O7 -0.00053 0.00142 0.00134
O8 0.00057 -0.00133 0.00648
O9 -0.00332 0.00398 0.00704
O10 0.00032 -0.00014 0.00359
O11 0.00076 -0.00122 0.00213
O12 0.00332 0.00191 0.00406
O13 -0.03414 -0.00581 0.00766
O14 -0.00086 -0.00257 0.00013
O15 -0.00035 -0.00026 -0.00290
O16 -0.00145 -0.00691 0.00713
O17 0.00232 -0.00517 0.00394
O18 -0.01414 -0.02563 -0.00697
O19 0.01441 -0.01073 0.00772
O20 0.00040 0.00231 -0.01603
O21 0.00055 0.00446 0.00315
O22 0.17895 0.27624 -0.25131
O23 -0.01791 0.01181 -0.01362
O24 0.00743 0.00895 0.02621
O25 -0.00256 -0.00360 0.00127
O26 -0.01855 -0.00980 0.04475
O27 0.00338 -0.00286 0.00594
O28 -0.00584 -0.00443 -0.00237
O29 0.00568 -0.03102 0.01275
O30 -0.00330 -0.00431 0.00326
O31 0.00183 -0.00293 0.00118
O32 0.00022 0.00000 -0.00371
O33 0.00354 -0.01066 -0.00527
O34 -0.00110 -0.00109 0.00417
O35 0.00164 -0.00151 -0.00058
O36 -0.00061 -0.00240 -0.00176
K1 -0.00129 0.00271 0.00170
K2 -0.00001 0.00252 0.00096
K3 0.00265 -0.00572 0.00446
K4 0.00133 -0.00241 0.00074
Ag1 0.00130 -0.00251 -0.00370
Ag2 0.00038 0.00066 -0.00572
Sb1 0.00037 -0.00142 -0.00234
Sb2 -0.01125 -0.01726 0.00089
Sb3 0.00042 -0.00308 -0.00446
Sb4 -0.00046 -0.00432 -0.00424
Sb5 -0.00116 0.00891 -0.00708
Sb6 0.00796 0.01249 0.00867
Sb7 -0.04143 -0.11014 0.13621
Sb8 0.00439 -0.00979 0.01517
Sb9 -0.07236 -0.08261 0.04601
Sb10 -0.00280 0.00856 -0.02365
Sb11 0.00251 0.00768 -0.00002
Sb12 -0.00376 0.01469 -0.01200
Hg1 -0.00106 -0.00137 -0.00041
Hg2 -0.00259 0.00243 -0.00141
Hg3 -0.00029 0.00240 -0.00471
Hg4 -0.00176 -0.00046 -0.00477
Tl1 0.00186 0.00046 0.00167
Tl2 -0.00490 -0.00866 -0.00161

O22 moved by 0.00431 0.00611 -0.01300
O1 0.00017 0.00120 -0.00213
O2 -0.00130 -0.00235 -0.00514
O3 -0.00126 -0.00405 -0.00115
O4 -0.00191 -0.00223 -0.00188
O5 0.00095 -0.00128 -0.00112
O6 -0.00284 -0.00163 0.00248
O7 0.00043 -0.00100 -0.00080
O8 0.00083 0.00120 -0.00335
O9 0.00297 -0.00273 -0.00585
O10 0.00128 0.00333 -0.00009
O11 -0.00020 0.00195 -0.00164
O12 -0.00136 -0.00289 -0.00556
O13 0.03488 0.00665 -0.00831
O14 0.00134 0.00409 -0.00113
O15 0.00344 0.00044 0.00368
O16 0.00207 0.00666 -0.00777
O17 -0.00124 0.00266 -0.00595
O18 0.01361 0.02738 0.01021
O19 -0.01709 0.00872 -0.00887
O20 -0.00122 -0.00305 0.01618
O21 0.00302 -0.00346 0.00074
O22 -0.17611 -0.28127 0.26558
O23 0.01948 -0.01409 0.01633
O24 -0.00375 -0.00958 -0.02988
O25 0.00195 0.00255 -0.00222
O26 0.01817 0.01321 -0.04275
O27 -0.00234 0.00158 -0.00448
O28 0.00469 0.00553 -0.00095
O29 -0.00478 0.03056 -0.01392
O30 0.00401 0.00384 -0.00364
O31 -0.00220 0.00032 -0.00285
O32 0.00019 0.00081 0.00392
O33 -0.00424 0.00889 0.00285
O34 0.00040 0.00288 0.00023
O35 0.00001 0.00167 -0.00488
O36 0.00119 0.00295 0.00154
K1 -0.00021 -0.00183 -0.00267
K2 0.00119 -0.00061 -0.00278
K3 -0.00387 0.00459 -0.00440
K4 -0.00230 0.00259 0.00053
Ag1 -0.00335 0.00400 0.00215
Ag2 -0.00160 -0.00244 0.00302
Sb1 0.00176 0.00134 0.00290
Sb2 0.01438 0.02035 -0.00448
Sb3 0.00088 -0.00031 0.00403
Sb4 -0.00205 0.00268 0.00668
Sb5 -0.00265 -0.00408 0.00325
Sb6 -0.00898 -0.01308 -0.00607
Sb7 0.04945 0.12010 -0.15105
Sb8 -0.00595 0.00633 -0.01217
Sb9 0.06464 0.07523 -0.04626
Sb10 0.00037 -0.00813 0.02201
Sb11 -0.00286 -0.00525 0.00300
Sb12 0.00614 -0.01307 0.01105
Hg1 -0.00099 0.00040 0.00313
Hg2 -0.00131 0.00154 0.00423
Hg3 0.00000 -0.00373 0.00680
Hg4 -0.00075 -0.00043 0.00268
Tl1 -0.00047 -0.00204 -0.00242
Tl2 0.00531 0.00639 -0.00060

O23 moved by 0.01500 0.00000 0.00000
O1 0.00050 0.00143 -0.00089
O2 0.00027 0.00035 0.00198
O3 0.00046 -0.00087 -0.00214
O4 0.00120 0.00026 -0.00037
O5 0.00001 0.00030 -0.00173
O6 -0.00450 -0.00096 0.00011
O7 -0.00018 0.00047 0.00030
O8 0.00071 -0.00041 0.00287
O9 -0.00176 0.00212 0.00160
O10 0.00036 0.00103 0.00288
O11 0.00088 -0.00063 0.00094
O12 0.00221 0.00069 0.00152
O13 0.03818 -0.00900 0.01503
O14 0.00172 -0.00058 0.00129
O15 0.00905 -0.02286 -0.00218
O16 0.00236 -0.00259 0.00187
O17 -0.00046 -0.00271 0.00194
O18 0.00389 0.00260 0.00072
O19 -0.00491 0.00711 -0.00775
O20 0.00201 -0.01077 -0.01401
O21 -0.00551 0.00483 0.00630
O22 0.03970 0.00750 -0.00552
O23 -0.21622 0.14700 -0.05949
O24 0.00632 0.00246 -0.00243
O25 -0.00084 -0.00122 -0.00035
O26 0.00409 -0.00424 0.02020
O27 0.00199 -0.00238 0.00172
O28 -0.00597 -0.00259 0.00067
O29 0.00657 -0.00408 0.00150
O30 -0.00098 -0.00154 0.00056
O31 -0.00014 -0.00089 -0.00145
O32 0.00173 -0.00056 -0.00233
O33 0.00060 -0.00207 -0.00146
O34 -0.00067 0.00033 0.00213
O35 0.00134 -0.00049 -0.00262
O36 -0.00097 -0.00396 -0.00219
K1 0.00042 0.00046 -0.00044
K2 -0.00032 0.00214 -0.00089
K3 0.00764 0.00256 -0.00191
K4 0.00329 -0.00331 -0.00236
Ag1 -0.00174 -0.00125 -0.00284
Ag2 -0.00065 -0.00085 -0.00170
Sb1 0.00024 0.00020 0.00172
Sb2 0.00414 -0.00617 0.00906
Sb3 0.00080 -0.00182 -0.00116
Sb4 -0.00138 -0.00093 0.00181
Sb5 -0.00216 0.00418 -0.00477
Sb6 -0.00988 0.00686 0.00384
Sb7 -0.02043 -0.00932 0.01460
Sb8 0.03342 -0.02694 0.02134
Sb9 0.10606 -0.07607 0.01704
Sb10 -0.00005 0.00358 -0.00990
Sb11 0.00178 0.00522 0.00057
Sb12 -0.00061 0.00326 -0.00106
Hg1 -0.00080 -0.00081 0.00099
Hg2 -0.00220 0.00230 0.00008
Hg3 0.00011 -0.00086 0.00183
Hg4 -0.00149 -0.00041 -0.00091
Tl1 0.00266 -0.00093 -0.00105
Tl2 -0.00187 -0.00418 -0.00316

O23 moved by -0.01500 0.00000 0.00000
O1 0.00024 0.00136 -0.00096
O2 0.00086 -0.00087 0.00006
O3 -0.00218 0.00008 0.00178
O4 -0.00095 -0.00137 -0.00020
O5 0.00073 0.00016 0.00097
O6 -0.00146 -0.00058 0.00269
O7 0.00007 -0.00005 0.00024
O8 0.00069 0.00027 0.00030
O9 0.00143 -0.00091 -0.00043
O10 0.00123 0.00212 0.00062
O11 -0.00032 0.00133 -0.00045
O12 -0.00025 -0.00169 -0.00300
O13 -0.03903 0.00997 -0.01595
O14 -0.00123 0.00204 -0.00228
O15 -0.00577 0.02308 0.00292
O16 -0.00175 0.00242 -0.00258
O17 0.00158 0.00011 -0.00384
O18 -0.00457 -0.00127 0.00220
O19 0.00244 -0.00929 0.00670
O20 -0.00310 0.00968 0.01367
O21 0.00901 -0.00370 -0.00212
O22 -0.03676 -0.00479 0.00650
O23 0.21178 -0.14175 0.05943
O24 -0.00255 -0.00280 -0.00048
O25 0.00023 0.00015 -0.00059
O26 -0.00374 0.00784 -0.01888
O27 -0.00096 0.00110 -0.00023
O28 0.00464 0.00356 -0.00394
O29 -0.00584 0.00402 -0.00262
O30 0.00171 0.00111 -0.00092
O31 -0.00024 -0.00176 -0.00017
O32 -0.00131 0.00138 0.00248
O33 -0.00127 0.00026 -0.00097
O34 -0.00002 0.00145 0.00229
O35 0.00032 0.00064 -0.00282
O36 0.00154 0.00446 0.00196
K1 -0.00191 0.00044 -0.00051
K2 0.00149 -0.00017 -0.00092
K3 -0.00966 -0.00420 0.00236
K4 -0.00423 0.00350 0.00369
Ag1 -0.00031 0.00271 0.00128
Ag2 -0.00057 -0.00091 -0.00102
Sb1 0.00187 -0.00030 -0.00118
Sb2 -0.00101 0.00890 -0.01238
Sb3 0.00050 -0.00154 0.00073
Sb4 -0.00113 -0.00069 0.00063
Sb5 -0.00166 0.00073 0.00090
Sb6 0.00881 -0.00733 -0.00120
Sb7 0.02366 0.00563 -0.01509
Sb8 -0.03440 0.02342 -0.01815
Sb9 -0.10173 0.06767 -0.01565
Sb10 -0.00234 -0.00315 0.00823
Sb11 -0.00215 -0.00273 0.00234
Sb12 0.00297 -0.00155 0.00003
Hg1 -0.00124 -0.00017 0.00171
Hg2 -0.00173 0.00168 0.00269
Hg3 -0.00041 -0.00043 0.00019
Hg4 -0.00102 -0.00049 -0.00121
Tl1 -0.00123 -0.00059 0.00032
Tl2 0.00225 0.00183 0.00081

O23 moved by -0.00003 0.01500 0.00000
O1 0.00029 0.00172 -0.00072
O2 0.00083 -0.00114 -0.00001
O3 -0.00277 0.00048 0.00328
O4 -0.00015 -0.00125 0.00177
O5 0.00104 -0.00010 0.00131
O6 -0.00167 -0.00086 0.00449
O7 -0.00006 -0.00003 0.00089
O8 0.00056 0.00053 -0.00143
O9 0.00143 -0.00126 -0.00089
O10 0.00126 0.00381 0.00118
O11 -0.00040 0.00229 -0.00076
O12 -0.00050 -0.00241 -0.00310
O13 -0.01776 -0.00186 -0.00615
O14 -0.00136 0.00639 -0.00381
O15 -0.02266 0.04089 0.00371
O16 0.00277 0.00212 -0.00374
O17 -0.00057 0.00197 -0.00758
O18 -0.00312 -0.00006 0.00270
O19 0.01300 0.00740 -0.01399
O20 -0.01269 0.01013 0.02254
O21 0.00614 -0.01034 -0.00167
O22 -0.00422 -0.01308 0.00711
O23 0.14352 -0.27262 0.14624
O24 -0.00102 -0.00569 -0.00263
O25 -0.00258 0.00315 -0.00222
O26 -0.00650 0.00143 -0.01798
O27 -0.00095 0.00034 -0.00196
O28 0.00342 0.03767 -0.02190
O29 -0.00414 0.00460 -0.00255
O30 0.00121 -0.00023 -0.00479
O31 0.00191 0.00036 -0.00314
O32 -0.00105 0.00261 0.00478
O33 -0.00151 0.00246 -0.00015
O34 0.00021 0.00261 0.00139
O35 -0.00007 0.00197 -0.00360
O36 0.00444 0.01200 0.00409
K1 -0.00231 -0.00354 -0.00181
K2 0.00166 -0.00154 -0.00136
K3 0.00281 0.00498 -0.00237
K4 -0.00345 0.00618 0.00349
Ag1 -0.00091 0.00266 0.00026
Ag2 -0.00061 -0.00077 -0.00023
Sb1 0.00112 -0.00217 -0.00200
Sb2 -0.00060 0.01505 -0.01662
Sb3 0.00077 -0.00172 -0.00113
Sb4 -0.00125 -0.00149 0.00002
Sb5 -0.00191 -0.00296 0.00280
Sb6 0.01304 -0.01793 -0.00461
Sb7 0.00002 0.00773 -0.00496
Sb8 -0.03082 0.10186 -0.08547
Sb9 -0.06439 0.08476 -0.01826
Sb10 -0.00109 -0.00203 0.01019
Sb11 -0.00511 -0.01324 0.01345
Sb12 0.00321 -0.00475 0.00222
Hg1 -0.00096 -0.00044 0.00169
Hg2 -0.00160 0.00214 0.00345
Hg3 0.00001 -0.00337 0.00644
Hg4 -0.00136 0.00000 0.00179
Tl1 -0.00295 -0.00646 -0.00457
Tl2 0.00041 0.00104 -0.00313

O23 moved by 0.00003 -0.01500 0.00000
O1 0.00045 0.00108 -0.00113
O2 0.00030 0.00062 0.00206
O3 0.00106 -0.00127 -0.00365
O4 0.00040 0.00013 -0.00234
O5 -0.00029 0.00055 -0.00207
O6 -0.00429 -0.00069 -0.00169
O7 -0.00005 0.00045 -0.00036
O8 0.00084 -0.00067 0.00458
O9 -0.00174 0.00247 0.00203
O10 0.00034 -0.00064 0.00231
O11 0.00096 -0.00158 0.00124
O12 0.00244 0.00139 0.00159
O13 0.01747 0.00246 0.00576
O14 0.00181 -0.00487 0.00273
O15 0.02513 -0.03950 -0.00283
O16 -0.00209 -0.00236 0.00305
O17 0.00169 -0.00461 0.00567
O18 0.00236 0.00124 0.00019
O19 -0.01494 -0.00944 0.01266
O20 0.01195 -0.01125 -0.02308
O21 -0.00263 0.01135 0.00579
O22 0.00574 0.01568 -0.00602
O23 -0.14602 0.27026 -0.13861
O24 0.00486 0.00539 -0.00019
O25 0.00205 -0.00424 0.00131
O26 0.00681 0.00238 0.01891
O27 0.00194 -0.00157 0.00344
O28 -0.00478 -0.03777 0.01914
O29 0.00488 -0.00457 0.00140
O30 -0.00044 -0.00015 0.00446
O31 -0.00236 -0.00296 0.00152
O32 0.00143 -0.00181 -0.00453
O33 0.00082 -0.00426 -0.00227
O34 -0.00090 -0.00083 0.00304
O35 0.00173 -0.00181 -0.00183
O36 -0.00388 -0.01146 -0.00430
K1 0.00078 0.00442 0.00085
K2 -0.00049 0.00349 -0.00045
K3 -0.00406 -0.00622 0.00260
K4 0.00240 -0.00599 -0.00212
Ag1 -0.00114 -0.00123 -0.00184
Ag2 -0.00061 -0.00098 -0.00251
Sb1 0.00099 0.00206 0.00250
Sb2 0.00367 -0.01238 0.01329
Sb3 0.00053 -0.00163 0.00073
Sb4 -0.00126 -0.00013 0.00245
Sb5 -0.00188 0.00788 -0.00661
Sb6 -0.01385 0.01737 0.00719
Sb7 0.00305 -0.01094 0.00414
Sb8 0.02698 -0.10075 0.08126
Sb9 0.06973 -0.09066 0.01938
Sb10 -0.00133 0.00240 -0.01174
Sb11 0.00478 0.01572 -0.01067
Sb12 -0.00085 0.00637 -0.00322
Hg1 -0.00108 -0.00053 0.00101
Hg2 -0.00233 0.00185 -0.00067
Hg3 -0.00030 0.00205 -0.00436
Hg4 -0.00114 -0.00090 -0.00389
Tl1 0.00440 0.00493 0.00388
Tl2 -0.00001 -0.00332 0.00081

O23 moved by -0.00431 -0.00611 0.01300
O1 0.00025 0.00162 0.00022
O2 -0.00072 0.00133 0.00615
O3 -0.00116 0.00085 0.00032
O4 0.00063 0.00061 0.00072
O5 0.00045 0.00263 0.00162
O6 -0.00222 0.00230 0.00203
O7 0.00010 0.00151 0.00102
O8 0.00089 -0.00116 0.00558
O9 -0.00132 0.00208 0.00532
O10 0.00069 0.00032 0.00290
O11 0.00056 -0.00082 0.00176
O12 0.00336 0.00202 0.00404
O13 0.01288 -0.00140 -0.00032
O14 0.00060 -0.00161 -0.00086
O15 0.01090 -0.01214 -0.00596
O16 -0.00249 -0.00275 0.00264
O17 0.00269 -0.00690 0.00510
O18 -0.00054 -0.00075 -0.00176
O19 -0.01328 -0.01408 0.01071
O20 -0.00283 0.00847 -0.00885
O21 0.00112 0.00573 0.02742
O22 -0.00308 0.01104 -0.01083
O23 -0.04555 0.18632 -0.23269
O24 0.00133 0.00237 0.00007
O25 0.00194 -0.00356 0.00133
O26 0.01638 -0.00533 0.03161
O27 0.00319 -0.00346 0.00367
O28 -0.00334 -0.03361 0.01066
O29 0.00138 -0.00272 -0.00154
O30 -0.00141 -0.00187 0.00421
O31 -0.00224 -0.00333 0.00160
O32 0.00002 0.00132 -0.00225
O33 0.00008 -0.00285 -0.00256
O34 -0.00026 -0.00065 0.00439
O35 0.00133 -0.00147 -0.00089
O36 -0.00266 -0.00685 -0.00297
K1 -0.00047 0.00266 0.00149
K2 0.00051 0.00170 -0.00002
K3 -0.00717 -0.00624 0.00548
K4 -0.00302 0.00173 0.01187
Ag1 -0.00210 -0.00109 -0.00234
Ag2 -0.00043 -0.00036 -0.00317
Sb1 0.00110 -0.00171 -0.00324
Sb2 0.01046 -0.01221 -0.00422
Sb3 0.00028 -0.00424 -0.00449
Sb4 -0.00095 -0.00308 -0.00341
Sb5 -0.00206 0.00777 -0.00553
Sb6 -0.00460 0.00808 0.00717
Sb7 0.00815 -0.00451 0.00495
Sb8 0.02391 -0.10964 0.13716
Sb9 0.00516 -0.02826 0.03320
Sb10 -0.00160 0.00641 -0.01720
Sb11 0.00330 0.01340 -0.00909
Sb12 -0.00006 0.00583 -0.00215
Hg1 -0.00159 -0.00155 0.00001
Hg2 -0.00419 0.00429 -0.00383
Hg3 -0.00017 0.00246 -0.00497
Hg4 -0.00116 -0.00045 -0.00472
Tl1 0.00105 0.00046 0.00407
Tl2 -0.00202 -0.00468 -0.00066

O23 moved by 0.00431 0.00611 -0.01300
O1 0.00049 0.00118 -0.00207
O2 0.00189 -0.00189 -0.00417
O3 -0.00060 -0.00162 -0.00061
O4 -0.00040 -0.00174 -0.00129
O5 0.00030 -0.00218 -0.00236
O6 -0.00371 -0.00388 0.00081
O7 -0.00021 -0.00110 -0.00048
O8 0.00051 0.00103 -0.00245
O9 0.00102 -0.00089 -0.00418
O10 0.00090 0.00287 0.00060
O11 0.00000 0.00155 -0.00127
O12 -0.00142 -0.00303 -0.00555
O13 -0.01351 0.00213 -0.00005
O14 -0.00014 0.00312 -0.00014
O15 -0.00798 0.01256 0.00692
O16 0.00319 0.00256 -0.00336
O17 -0.00159 0.00431 -0.00704
O18 -0.00017 0.00196 0.00468
O19 0.01153 0.01235 -0.01211
O20 0.00170 -0.00930 0.00914
O21 0.00239 -0.00489 -0.02429
O22 0.00445 -0.00870 0.01211
O23 0.05221 -0.19853 0.24485
O24 0.00248 -0.00275 -0.00289
O25 -0.00252 0.00251 -0.00228
O26 -0.01575 0.00896 -0.03044
O27 -0.00218 0.00219 -0.00222
O28 0.00215 0.03416 -0.01395
O29 -0.00069 0.00274 0.00038
O30 0.00217 0.00147 -0.00461
O31 0.00184 0.00072 -0.00326
O32 0.00036 -0.00050 0.00243
O33 -0.00077 0.00106 0.00013
O34 -0.00044 0.00245 0.00000
O35 0.00032 0.00163 -0.00456
O36 0.00323 0.00740 0.00275
K1 -0.00104 -0.00179 -0.00247
K2 0.00067 0.00023 -0.00179
K3 0.00551 0.00480 -0.00523
K4 0.00185 -0.00118 -0.01006
Ag1 0.00009 0.00256 0.00078
Ag2 -0.00079 -0.00140 0.00044
Sb1 0.00103 0.00162 0.00380
Sb2 -0.00759 0.01530 0.00065
Sb3 0.00102 0.00088 0.00407
Sb4 -0.00156 0.00145 0.00583
Sb5 -0.00173 -0.00295 0.00170
Sb6 0.00370 -0.00865 -0.00455
Sb7 -0.00510 0.00133 -0.00591
Sb8 -0.03016 0.11603 -0.14386
Sb9 -0.00606 0.02677 -0.03426
Sb10 -0.00080 -0.00604 0.01569
Sb11 -0.00368 -0.01102 0.01206
Sb12 0.00243 -0.00422 0.00120
Hg1 -0.00045 0.00058 0.00270
Hg2 0.00032 -0.00035 0.00670
Hg3 -0.00013 -0.00380 0.00711
Hg4 -0.00135 -0.00044 0.00264
Tl1 0.00035 -0.00205 -0.00483
Tl2 0.00243 0.00240 -0.00162

O24 moved by 0.01500 0.00000 0.00000
O1 -0.00012 0.00164 -0.00079
O2 0.00494 0.00565 0.02111
O3 -0.01069 -0.00051 0.00122
O4 0.00177 0.00089 0.00092
O5 -0.00086 0.00127 0.00029
O6 0.00150 0.00431 0.00300
O7 0.00000 0.00059 0.00046
O8 0.00119 0.00043 -0.00007
O9 -0.00050 0.00106 0.00062
O10 0.00164 0.00243 0.00136
O11 -0.00097 0.00408 -0.00131
O12 0.00141 0.00005 -0.00059
O13 0.03836 0.01434 0.01848
O14 0.00096 0.00221 0.00056
O15 0.00349 0.00275 0.00196
O16 0.00613 0.02141 -0.00290
O17 0.00406 -0.00248 -0.00214
O18 -0.00132 0.00221 0.00359
O19 -0.00076 -0.01444 -0.00742
O20 0.00470 0.00919 -0.01250
O21 0.03465 -0.00518 -0.00158
O22 -0.00650 -0.00317 0.00229
O23 0.00512 -0.00408 0.00082
O24 -0.19786 -0.12624 -0.06298
O25 -0.00035 -0.00027 -0.00082
O26 -0.00009 0.00125 0.00109
O27 0.00083 -0.00087 -0.00018
O28 0.00100 0.00140 -0.00385
O29 -0.00083 0.00029 -0.00217
O30 0.00011 -0.00072 -0.00076
O31 0.00003 -0.00151 -0.00098
O32 0.00028 0.00068 0.00123
O33 -0.00075 -0.00015 -0.00082
O34 -0.00127 -0.00005 0.00416
O35 0.00305 -0.00133 -0.00147
O36 0.00071 0.00107 0.00076
K1 -0.00073 0.00031 -0.00029
K2 0.00165 -0.00002 -0.00104
K3 -0.00080 0.00064 -0.00125
K4 -0.00062 0.00007 0.00012
Ag1 0.01270 -0.00577 -0.00235
Ag2 -0.00015 0.00395 -0.00289
Sb1 0.00130 -0.00353 -0.00911
Sb2 0.09523 0.06756 0.01643
Sb3 -0.00079 -0.00429 -0.00127
Sb4 -0.00027 -0.00374 0.00057
Sb5 -0.00892 -0.00289 0.00012
Sb6 -0.00027 -0.00280 -0.00102
Sb7 0.03566 0.02095 0.01936
Sb8 -0.02393 0.00228 0.01457
Sb9 0.00154 0.00629 0.01095
Sb10 -0.00104 -0.00005 0.00003
Sb11 -0.00029 0.00095 0.00154
Sb12 0.00132 0.00084 -0.00022
Hg1 0.00077 -0.00043 0.00096
Hg2 -0.00435 0.00424 -0.00193
Hg3 0.00202 0.00109 -0.00033
Hg4 -0.00123 -0.00049 -0.00123
Tl1 -0.00190 -0.00213 -0.00036
Tl2 0.00005 -0.00126 -0.00198

O24 moved by -0.01500 0.00000 0.00000
O1 0.00086 0.00114 -0.00106
O2 -0.00383 -0.00619 -0.01959
O3 0.00903 -0.00035 -0.00156
O4 -0.00155 -0.00204 -0.00151
O5 0.00162 -0.00084 -0.00105
O6 -0.00746 -0.00582 -0.00018
O7 -0.00009 -0.00018 0.00008
O8 0.00020 -0.00058 0.00323
O9 0.00020 0.00013 0.00052
O10 -0.00004 0.00072 0.00214
O11 0.00154 -0.00339 0.00180
O12 0.00052 -0.00108 -0.00093
O13 -0.03793 -0.01319 -0.01821
O14 -0.00050 -0.00075 -0.00155
O15 -0.00039 -0.00253 -0.00122
O16 -0.00567 -0.02160 0.00220
O17 -0.00297 0.00000 0.00017
O18 0.00059 -0.00101 -0.00075
O19 -0.00123 0.01234 0.00636
O20 -0.00571 -0.01032 0.01272
O21 -0.03220 0.00638 0.00549
O22 0.00831 0.00578 -0.00149
O23 -0.00375 0.00179 0.00196
O24 0.20643 0.13338 0.06283
O25 -0.00024 -0.00078 -0.00013
O26 0.00039 0.00240 -0.00027
O27 0.00017 -0.00036 0.00165
O28 -0.00221 -0.00040 0.00061
O29 0.00162 -0.00032 0.00105
O30 0.00065 0.00032 0.00039
O31 -0.00043 -0.00111 -0.00066
O32 0.00012 0.00014 -0.00109
O33 0.00007 -0.00166 -0.00161
O34 0.00060 0.00186 0.00022
O35 -0.00142 0.00151 -0.00401
O36 -0.00014 -0.00055 -0.00098
K1 -0.00077 0.00059 -0.00066
K2 -0.00049 0.00198 -0.00077
K3 -0.00030 -0.00184 0.00140
K4 -0.00037 0.00010 0.00113
Ag1 -0.01352 0.00649 0.00047
Ag2 -0.00115 -0.00573 0.00014
Sb1 0.00082 0.00347 0.00974
Sb2 -0.09766 -0.07169 -0.02227
Sb3 0.00210 0.00097 0.00087
Sb4 -0.00224 0.00217 0.00187
Sb5 0.00521 0.00786 -0.00398
Sb6 -0.00067 0.00229 0.00366
Sb7 -0.03273 -0.02428 -0.02006
Sb8 0.02235 -0.00615 -0.01146
Sb9 -0.00310 -0.00769 -0.01195
Sb10 -0.00136 0.00044 -0.00161
Sb11 -0.00007 0.00149 0.00137
Sb12 0.00105 0.00079 -0.00075
Hg1 -0.00281 -0.00055 0.00173
Hg2 0.00050 -0.00031 0.00479
Hg3 -0.00235 -0.00239 0.00234
Hg4 -0.00128 -0.00041 -0.00087
Tl1 0.00335 0.00061 -0.00038
Tl2 0.00034 -0.00103 -0.00031

O24 moved by -0.00003 0.01500 0.00000
O1 0.00359 0.00583 0.00102
O2 0.00477 -0.00277 0.01730
O3 -0.00198 0.04025 0.02359
O4 0.00114 0.00016 0.00195
O5 0.00008 -0.00058 0.00370
O6 0.00289 0.00271 0.00275
O7 -0.00327 0.00188 0.00235
O8 0.00178 0.00096 -0.00250
O9 -0.00072 0.00255 0.00147
O10 0.00154 0.00514 0.00082
O11 -0.00360 0.01156 -0.00377
O12 0.00162 0.00153 0.00028
O13 0.01691 -0.00345 0.00250
O14 0.00184 0.00580 0.00163
O15 -0.00078 0.00239 0.00330
O16 0.02088 0.04011 -0.00369
O17 0.00117 -0.00217 -0.00353
O18 0.00080 0.00433 0.00733
O19 -0.02198 0.01121 0.00963
O20 0.01184 0.00793 -0.01918
O21 0.00716 -0.01182 -0.00397
O22 -0.00356 -0.01028 0.00424
O23 0.00326 -0.00666 0.00258
O24 -0.12560 -0.26476 -0.14270
O25 -0.00037 -0.00045 -0.00017
O26 -0.00036 0.00105 0.00187
O27 -0.00013 -0.00181 -0.00091
O28 0.00104 0.00129 -0.00579
O29 -0.00102 -0.00001 -0.00307
O30 0.00041 -0.00108 -0.00153
O31 0.00005 -0.00205 -0.00191
O32 0.00037 0.00099 0.00342
O33 -0.00085 0.00077 -0.00033
O34 -0.00123 -0.00087 0.00400
O35 0.00201 -0.00161 -0.00002
O36 0.00083 0.00225 0.00072
K1 -0.00073 -0.00167 -0.00185
K2 0.00162 -0.00283 0.00072
K3 -0.00068 0.00072 0.00022
K4 -0.00048 0.00000 -0.00044
Ag1 -0.00565 0.00756 0.00344
Ag2 0.00337 0.00424 -0.00370
Sb1 0.00056 -0.00190 -0.00913
Sb2 0.06460 0.08944 0.02037
Sb3 -0.00083 -0.00691 -0.00225
Sb4 0.00385 -0.01686 -0.01240
Sb5 -0.01313 -0.01331 0.00388
Sb6 -0.00063 -0.00552 -0.00323
Sb7 0.02332 0.08709 0.07190
Sb8 0.00440 0.00858 0.00481
Sb9 0.00284 0.01316 0.01381
Sb10 -0.00090 -0.00182 0.00032
Sb11 -0.00080 0.00089 0.00259
Sb12 0.00158 0.00156 -0.00025
Hg1 -0.00029 0.00147 0.00052
Hg2 -0.00282 0.00595 0.00187
Hg3 0.00365 -0.00458 0.00718
Hg4 -0.00134 -0.00019 0.00114
Tl1 -0.00202 -0.00390 0.00062
Tl2 -0.00002 -0.00148 -0.00355

O24 moved by 0.00003 -0.01500 0.00000
O1 -0.00294 -0.00308 -0.00290
O2 -0.00362 0.00246 -0.01529
O3 0.00039 -0.04233 -0.02457
O4 -0.00089 -0.00123 -0.00254
O5 0.00066 0.00109 -0.00451
O6 -0.00881 -0.00418 0.00009
O7 0.00324 -0.00145 -0.00185
O8 -0.00036 -0.00112 0.00557
O9 0.00042 -0.00136 -0.00035
O10 0.00006 -0.00197 0.00268
O11 0.00418 -0.01085 0.00424
O12 0.00030 -0.00256 -0.00181
O13 -0.01714 0.00403 -0.00295
O14 -0.00134 -0.00428 -0.00253
O15 0.00382 -0.00223 -0.00256
O16 -0.01965 -0.03906 0.00288
O17 -0.00004 -0.00044 0.00156
O18 -0.00152 -0.00316 -0.00447
O19 0.01925 -0.01315 -0.01045
O20 -0.01312 -0.00904 0.01947
O21 -0.00348 0.01293 0.00786
O22 0.00532 0.01275 -0.00334
O23 -0.00198 0.00440 0.00014
O24 0.13333 0.26452 0.13620
O25 -0.00022 -0.00061 -0.00077
O26 0.00065 0.00260 -0.00105
O27 0.00113 0.00055 0.00237
O28 -0.00226 -0.00030 0.00255
O29 0.00181 -0.00003 0.00196
O30 0.00034 0.00066 0.00116
O31 -0.00044 -0.00058 0.00027
O32 0.00003 -0.00016 -0.00326
O33 0.00016 -0.00257 -0.00208
O34 0.00055 0.00266 0.00042
O35 -0.00037 0.00176 -0.00540
O36 -0.00025 -0.00172 -0.00093
K1 -0.00077 0.00255 0.00088
K2 -0.00045 0.00479 -0.00256
K3 -0.00044 -0.00194 -0.00005
K4 -0.00051 0.00017 0.00169
Ag1 0.00390 -0.00618 -0.00511
Ag2 -0.00449 -0.00594 0.00072
Sb1 0.00159 0.00174 0.00963
Sb2 -0.06805 -0.09105 -0.02590
Sb3 0.00215 0.00353 0.00187
Sb4 -0.00641 0.01531 0.01504
Sb5 0.00916 0.01816 -0.00768
Sb6 -0.00033 0.00501 0.00579
Sb7 -0.01818 -0.08618 -0.06623
Sb8 -0.00570 -0.01201 -0.00153
Sb9 -0.00432 -0.01456 -0.01479
Sb10 -0.00150 0.00223 -0.00186
Sb11 0.00043 0.00157 0.00030
Sb12 0.00079 0.00010 -0.00076
Hg1 -0.00178 -0.00248 0.00220
Hg2 -0.00111 -0.00194 0.00093
Hg3 -0.00390 0.00327 -0.00507
Hg4 -0.00118 -0.00069 -0.00322
Tl1 0.00346 0.00235 -0.00136
Tl2 0.00042 -0.00082 0.00124

O24 moved by -0.00431 -0.00611 0.01300
O1 0.00047 0.00048 -0.00117
O2 0.01372 0.01074 0.01603
O3 0.00074 0.00096 -0.00599
O4 0.00159 0.00199 0.00071
O5 -0.00038 0.00180 -0.00034
O6 -0.00481 -0.00263 -0.00203
O7 -0.00020 0.00055 -0.00041
O8 0.00007 -0.00105 0.00238
O9 -0.00059 0.00079 0.00180
O10 0.00082 0.00070 0.00089
O11 0.00062 -0.00167 0.00044
O12 0.00147 -0.00052 0.00035
O13 0.00157 0.00377 -0.00483
O14 -0.00054 -0.00074 -0.00303
O15 0.00062 0.00160 0.00095
O16 -0.00727 -0.01994 -0.00714
O17 -0.00157 0.00106 -0.00365
O18 0.00091 0.00421 0.00272
O19 -0.00373 0.00840 -0.00308
O20 -0.01504 -0.01723 0.00701
O21 -0.00590 0.00231 -0.00466
O22 0.00087 0.00499 0.02439
O23 -0.00257 0.00092 0.00171
O24 0.05811 0.02342 -0.10137
O25 -0.00039 -0.00155 0.00144
O26 -0.00106 0.00110 0.00626
O27 0.00128 -0.00119 0.00316
O28 -0.00283 -0.00218 0.00220
O29 0.00199 -0.00405 0.00349
O30 -0.00003 -0.00073 0.00148
O31 -0.00029 -0.00195 0.00129
O32 0.00024 0.00112 0.00240
O33 0.00007 -0.00115 -0.00005
O34 -0.00123 0.00019 0.00441
O35 0.00100 -0.00107 0.00115
O36 -0.00005 0.00006 0.00070
K1 -0.00076 0.00016 -0.00081
K2 -0.00038 0.00322 -0.00010
K3 -0.00212 0.00025 -0.00122
K4 -0.00031 -0.00039 -0.00051
Ag1 -0.00629 0.00519 0.00004
Ag2 -0.00218 -0.00642 0.00873
Sb1 0.00212 -0.00446 -0.00789
Sb2 -0.03573 -0.03282 0.01881
Sb3 0.00058 -0.00143 0.00176
Sb4 -0.00143 0.00004 0.00219
Sb5 0.00405 0.00640 -0.00098
Sb6 -0.00061 -0.00207 0.00069
Sb7 -0.00126 0.01188 0.05600
Sb8 0.00421 -0.00712 0.00342
Sb9 0.00866 0.00586 -0.01738
Sb10 -0.00154 0.00238 -0.00609
Sb11 0.00064 0.00451 -0.00386
Sb12 0.00012 0.00447 -0.00690
Hg1 -0.00195 -0.00166 0.00193
Hg2 -0.00250 0.00198 0.00486
Hg3 -0.00258 -0.00129 0.00369
Hg4 -0.00149 -0.00047 -0.00268
Tl1 0.00354 0.00141 0.00118
Tl2 -0.00050 -0.00316 -0.00452

O24 moved by 0.00431 0.00611 -0.01300
O1 0.00028 0.00233 -0.00067
O2 -0.01287 -0.01143 -0.01421
O3 -0.00241 -0.00162 0.00574
O4 -0.00135 -0.00312 -0.00128
O5 0.00113 -0.00135 -0.00040
O6 -0.00111 0.00110 0.00485
O7 0.00008 -0.00014 0.00096
O8 0.00133 0.00091 0.00076
O9 0.00029 0.00040 -0.00065
O10 0.00077 0.00247 0.00261
O11 -0.00007 0.00241 0.00004
O12 0.00045 -0.00050 -0.00185
O13 -0.00189 -0.00305 0.00434
O14 0.00103 0.00222 0.00205
O15 0.00246 -0.00145 -0.00024
O16 0.00800 0.02007 0.00661
O17 0.00267 -0.00365 0.00171
O18 -0.00161 -0.00300 0.00015
O19 0.00155 -0.01060 0.00188
O20 0.01367 0.01582 -0.00694
O21 0.00948 -0.00120 0.00850
O22 0.00094 -0.00232 -0.02269
O23 0.00382 -0.00316 0.00098
O24 -0.05476 -0.02519 0.10054
O25 -0.00022 0.00050 -0.00238
O26 0.00133 0.00253 -0.00538
O27 -0.00028 -0.00005 -0.00169
O28 0.00161 0.00318 -0.00545
O29 -0.00121 0.00398 -0.00460
O30 0.00077 0.00028 -0.00179
O31 -0.00010 -0.00067 -0.00294
O32 0.00017 -0.00030 -0.00225
O33 -0.00075 -0.00066 -0.00239
O34 0.00055 0.00161 -0.00001
O35 0.00066 0.00124 -0.00661
O36 0.00062 0.00045 -0.00093
K1 -0.00074 0.00073 -0.00014
K2 0.00154 -0.00126 -0.00171
K3 0.00097 -0.00145 0.00138
K4 -0.00067 0.00055 0.00176
Ag1 0.00425 -0.00380 -0.00152
Ag2 0.00123 0.00532 -0.01269
Sb1 -0.00003 0.00436 0.00846
Sb2 0.03869 0.03568 -0.02315
Sb3 0.00072 -0.00191 -0.00219
Sb4 -0.00107 -0.00171 0.00019
Sb5 -0.00787 -0.00150 -0.00287
Sb6 -0.00037 0.00157 0.00194
Sb7 0.00490 -0.01438 -0.05705
Sb8 -0.00561 0.00353 -0.00012
Sb9 -0.00996 -0.00708 0.01633
Sb10 -0.00084 -0.00197 0.00449
Sb11 -0.00101 -0.00207 0.00675
Sb12 0.00225 -0.00282 0.00591
Hg1 -0.00007 0.00067 0.00074
Hg2 -0.00137 0.00199 -0.00208
Hg3 0.00229 0.00001 -0.00167
Hg4 -0.00104 -0.00041 0.00058
Tl1 -0.00208 -0.00293 -0.00191
Tl2 0.00089 0.00084 0.00218

O25 moved by 0.01500 0.00000 0.00000
O1 0.00162 0.00149 -0.00089
O2 0.00361 -0.00020 0.00121
O3 -0.00070 -0.00043 -0.00055
O4 0.00009 -0.00287 0.00125
O5 0.00018 0.00275 -0.00224
O6 -0.00342 -0.00066 0.00185
O7 -0.00143 0.00031 0.00043
O8 -0.00112 -0.00015 0.00194
O9 -0.00067 -0.00175 -0.00076
O10 0.00085 0.00185 0.00203
O11 0.00053 0.00036 -0.00005
O12 0.00060 0.00167 0.00095
O13 0.00135 0.00027 -0.00034
O14 0.00392 0.00106 -0.00077
O15 0.00169 0.00221 0.00185
O16 0.00065 0.00004 -0.00045
O17 0.00083 -0.00147 -0.00100
O18 -0.00033 -0.00186 -0.00013
O19 -0.00250 -0.00101 -0.00054
O20 -0.00290 -0.00035 -0.00033
O21 0.00158 0.00058 0.00169
O22 0.00050 0.00369 -0.00105
O23 0.00010 -0.00345 0.00267
O24 0.00187 -0.00023 -0.00157
O25 -0.45810 -0.00566 0.00187
O26 -0.00362 0.00135 0.00068
O27 0.00066 0.01753 0.01425
O28 -0.00292 -0.01733 0.00975
O29 -0.00253 0.01906 -0.01207
O30 -0.00011 -0.01808 -0.01287
O31 0.01837 -0.00101 -0.00072
O32 0.00482 0.00005 0.00023
O33 0.03859 -0.01900 -0.02161
O34 0.03731 0.01859 -0.02115
O35 0.03710 -0.01657 0.01888
O36 0.03706 0.01739 0.01913
K1 0.00461 0.00038 -0.00027
K2 0.00098 0.00092 0.00162
K3 -0.00349 -0.00074 0.00020
K4 -0.00069 -0.00005 0.00059
Ag1 -0.00116 0.00098 -0.00089
Ag2 -0.00036 -0.00083 0.00137
Sb1 -0.02482 0.00017 0.00031
Sb2 0.00221 0.00131 -0.00120
Sb3 0.00063 -0.00183 -0.00325
Sb4 -0.00142 -0.00114 0.00386
Sb5 -0.00211 0.00228 -0.00201
Sb6 -0.02789 -0.00011 0.00172
Sb7 0.00134 -0.00168 0.00260
Sb8 -0.00076 -0.00187 -0.00058
Sb9 0.02277 -0.00133 -0.00026
Sb10 0.01943 0.00045 -0.00165
Sb11 0.14113 -0.05151 0.00297
Sb12 0.15957 0.05796 -0.00264
Hg1 0.00519 -0.00181 0.00353
Hg2 -0.00097 0.00209 -0.00205
Hg3 0.00028 -0.00063 0.00101
Hg4 -0.00885 -0.00071 -0.00143
Tl1 0.00005 -0.00077 -0.00391
Tl2 0.00081 0.00027 -0.00125

O25 moved by -0.01500 0.00000 0.00000
O1 -0.00089 0.00130 -0.00095
O2 -0.00246 -0.00034 0.00098
O3 -0.00102 -0.00036 0.00020
O4 0.00012 0.00169 -0.00180
O5 0.00060 -0.00235 0.00152
O6 -0.00255 -0.00091 0.00097
O7 0.00131 0.00011 0.00011
O8 0.00252 -0.00001 0.00122
O9 0.00037 0.00293 0.00190
O10 0.00076 0.00132 0.00145
O11 0.00002 0.00036 0.00052
O12 0.00132 -0.00269 -0.00248
O13 -0.00161 0.00054 -0.00008
O14 -0.00344 0.00040 -0.00039
O15 0.00142 -0.00209 -0.00115
O16 -0.00001 -0.00027 -0.00025
O17 0.00028 -0.00110 -0.00099
O18 -0.00041 0.00304 0.00300
O19 0.00025 -0.00115 -0.00055
O20 0.00189 -0.00059 0.00023
O21 0.00191 0.00052 0.00221
O22 0.00125 -0.00116 0.00213
O23 0.00118 0.00117 0.00006
O24 0.00198 -0.00007 -0.00126
O25 0.45726 -0.00980 -0.00327
O26 0.00390 0.00229 0.00018
O27 0.00018 -0.01861 -0.01264
O28 0.00187 0.01849 -0.01314
O29 0.00313 -0.01895 0.01081
O30 0.00104 0.01782 0.01262
O31 -0.01875 -0.00161 -0.00090
O32 -0.00443 0.00068 -0.00008
O33 -0.03857 0.01687 0.01851
O34 -0.03870 -0.01720 0.02629
O35 -0.03481 0.01641 -0.02366
O36 -0.03715 -0.01715 -0.02000
K1 -0.00611 0.00060 -0.00054
K2 0.00021 0.00102 -0.00344
K3 0.00236 -0.00046 -0.00004
K4 -0.00031 0.00023 0.00065
Ag1 -0.00087 0.00046 -0.00065
Ag2 -0.00088 -0.00095 -0.00412
Sb1 0.02694 -0.00012 0.00019
Sb2 0.00078 0.00152 -0.00219
Sb3 0.00069 -0.00148 0.00283
Sb4 -0.00111 -0.00045 -0.00142
Sb5 -0.00169 0.00264 -0.00178
Sb6 0.02691 -0.00022 0.00096
Sb7 0.00182 -0.00172 -0.00330
Sb8 -0.00068 -0.00173 0.00383
Sb9 -0.02414 0.00016 -0.00076
Sb10 -0.02183 0.00003 0.00010
Sb11 -0.15755 0.06158 0.00001
Sb12 -0.14085 -0.04901 0.00172
Hg1 -0.00729 0.00074 -0.00070
Hg2 -0.00289 0.00186 0.00483
Hg3 -0.00058 -0.00069 0.00105
Hg4 0.00634 -0.00020 -0.00069
Tl1 0.00138 -0.00079 0.00319
Tl2 -0.00039 -0.00256 -0.00106

O25 moved by -0.00003 0.01500 0.00000
O1 0.00026 0.00217 -0.00108
O2 0.00032 0.00015 -0.00238
O3 -0.00055 -0.00010 -0.00114
O4 0.00073 0.00064 -0.00186
O5 -0.00021 0.00200 -0.00169
O6 -0.00295 -0.00040 0.00022
O7 -0.00012 0.00109 0.00034
O8 0.00101 -0.00066 0.00494
O9 -0.00068 0.00389 0.00222
O10 0.00068 0.00147 0.00207
O11 0.00049 0.00043 0.00082
O12 0.00161 0.00333 -0.00023
O13 -0.00012 0.00114 -0.00056
O14 0.00012 0.00057 0.00300
O15 0.00174 0.00238 0.00173
O16 0.00073 -0.00035 0.00085
O17 0.00004 -0.00186 0.00003
O18 -0.00044 0.00251 0.00288
O19 -0.00124 0.00052 0.00110
O20 -0.00067 0.00049 -0.00441
O21 0.00103 0.00086 0.00025
O22 0.00164 0.00541 -0.00081
O23 -0.00004 0.00256 -0.00063
O24 0.00217 -0.00008 -0.00248
O25 0.00280 -0.14259 -0.01439
O26 0.00079 0.00725 0.00127
O27 0.01214 0.00834 0.01176
O28 -0.01097 0.00939 -0.01062
O29 0.01093 0.00985 -0.00980
O30 -0.01105 0.00946 0.01094
O31 -0.00047 -0.00343 -0.00105
O32 0.00020 0.00145 0.00014
O33 -0.01059 -0.00243 0.00516
O34 0.01083 -0.00025 -0.00578
O35 -0.00938 -0.00110 -0.00944
O36 0.00904 -0.00218 0.00569
K1 -0.00053 0.00550 0.00642
K2 0.00037 0.00279 -0.00052
K3 -0.00065 -0.00200 0.00066
K4 -0.00039 -0.00181 0.00064
Ag1 -0.00107 0.00043 0.00032
Ag2 -0.00021 0.00094 -0.00184
Sb1 0.00093 -0.00522 0.00314
Sb2 0.00151 -0.00049 0.00239
Sb3 0.00034 -0.00398 0.00051
Sb4 -0.00075 -0.00395 0.00133
Sb5 -0.00200 0.00198 -0.00500
Sb6 -0.00033 -0.00413 -0.00158
Sb7 0.00141 -0.00447 -0.00052
Sb8 -0.00054 -0.00464 0.00199
Sb9 -0.00016 -0.01566 0.00613
Sb10 -0.00226 -0.01201 -0.00720
Sb11 -0.06415 0.06529 0.00071
Sb12 0.06193 0.06227 -0.00213
Hg1 -0.00144 -0.00366 0.00828
Hg2 -0.00142 0.00510 0.00070
Hg3 -0.00013 -0.00047 -0.00037
Hg4 -0.00157 -0.00018 -0.00278
Tl1 0.00160 0.00131 0.00151
Tl2 -0.00027 -0.00485 0.00013

O25 moved by 0.00003 -0.01500 0.00000
O1 0.00048 0.00062 -0.00077
O2 0.00083 -0.00067 0.00439
O3 -0.00118 -0.00069 0.00080
O4 -0.00048 -0.00174 0.00128
O5 0.00094 -0.00154 0.00094
O6 -0.00301 -0.00117 0.00259
O7 0.00001 -0.00067 0.00019
O8 0.00038 0.00053 -0.00180
O9 0.00038 -0.00270 -0.00108
O10 0.00092 0.00170 0.00144
O11 0.00007 0.00029 -0.00033
O12 0.00032 -0.00436 -0.00128
O13 -0.00013 -0.00031 0.00015
O14 0.00035 0.00092 -0.00397
O15 0.00132 -0.00219 -0.00099
O16 -0.00007 0.00014 -0.00153
O17 0.00104 -0.00069 -0.00199
O18 -0.00025 -0.00124 0.00003
O19 -0.00100 -0.00271 -0.00220
O20 -0.00034 -0.00144 0.00432
O21 0.00250 0.00021 0.00366
O22 0.00010 -0.00288 0.00187
O23 0.00132 -0.00483 0.00335
O24 0.00166 -0.00024 -0.00036
O25 -0.00304 0.14242 0.01399
O26 -0.00051 -0.00363 -0.00041
O27 -0.01087 -0.00950 -0.01011
O28 0.00952 -0.00829 0.00717
O29 -0.00990 -0.00981 0.00848
O30 0.01153 -0.00976 -0.01110
O31 0.00007 0.00078 -0.00063
O32 0.00020 -0.00059 0.00000
O33 0.00987 0.00070 -0.00764
O34 -0.01155 0.00211 0.01022
O35 0.01104 0.00133 0.00402
O36 -0.00844 0.00278 -0.00596
K1 -0.00099 -0.00488 -0.00791
K2 0.00080 -0.00083 -0.00132
K3 -0.00049 0.00081 -0.00050
K4 -0.00059 0.00198 0.00060
Ag1 -0.00095 0.00103 -0.00190
Ag2 -0.00101 -0.00270 -0.00088
Sb1 0.00119 0.00505 -0.00254
Sb2 0.00148 0.00333 -0.00573
Sb3 0.00097 0.00063 -0.00092
Sb4 -0.00177 0.00234 0.00111
Sb5 -0.00180 0.00290 0.00113
Sb6 -0.00062 0.00349 0.00416
Sb7 0.00171 0.00105 -0.00020
Sb8 -0.00086 0.00102 0.00122
Sb9 -0.00122 0.01441 -0.00705
Sb10 -0.00015 0.01242 0.00558
Sb11 0.06164 -0.06336 0.00225
Sb12 -0.05775 -0.06125 0.00120
Hg1 -0.00056 0.00267 -0.00565
Hg2 -0.00249 -0.00114 0.00213
Hg3 -0.00017 -0.00085 0.00244
Hg4 -0.00094 -0.00071 0.00069
Tl1 -0.00017 -0.00282 -0.00226
Tl2 0.00065 0.00255 -0.00247

O25 moved by -0.00431 -0.00611 0.01300
O1 -0.00011 0.00116 -0.00047
O2 -0.00004 -0.00156 0.00520
O3 -0.00140 -0.00092 0.00180
O4 -0.00059 -0.00127 -0.00063
O5 0.00038 -0.00234 0.00070
O6 -0.00309 -0.00136 0.00334
O7 0.00085 -0.00128 0.00068
O8 0.00096 0.00153 0.00183
O9 0.00016 0.00118 0.00045
O10 0.00061 0.00170 0.00312
O11 0.00021 0.00035 0.00171
O12 0.00086 -0.00135 -0.00156
O13 -0.00061 0.00042 0.00129
O14 -0.00094 0.00163 0.00244
O15 0.00211 0.00030 0.00023
O16 0.00024 0.00018 0.00101
O17 0.00057 -0.00037 0.00086
O18 -0.00056 0.00230 0.00177
O19 -0.00065 -0.00047 0.00154
O20 0.00041 -0.00217 0.00532
O21 0.00315 0.00023 0.00560
O22 0.00058 -0.00278 0.00246
O23 0.00118 -0.00351 0.00292
O24 0.00153 0.00010 0.00100
O25 0.13099 0.04462 -0.06033
O26 0.00099 -0.00079 -0.00421
O27 0.00290 -0.00028 -0.00533
O28 0.01114 -0.00790 0.00052
O29 -0.00987 -0.02061 0.00819
O30 -0.00202 0.01066 0.00131
O31 -0.00544 -0.00121 -0.00448
O32 -0.00116 0.00035 -0.00529
O33 -0.01994 0.00957 0.00342
O34 -0.02911 -0.00814 0.01519
O35 0.00571 0.00151 -0.00433
O36 -0.00187 0.00046 -0.00643
K1 -0.00211 0.00222 0.00536
K2 0.00155 0.00068 -0.00510
K3 0.00039 0.00057 0.00007
K4 -0.00050 0.00085 0.00159
Ag1 -0.00080 0.00119 -0.00290
Ag2 -0.00061 -0.00185 -0.00354
Sb1 0.00935 0.00991 0.00070
Sb2 0.00119 0.00459 -0.00806
Sb3 0.00039 -0.00057 -0.00135
Sb4 -0.00110 0.00134 -0.00175
Sb5 -0.00157 0.00061 -0.00545
Sb6 0.00716 -0.00766 0.00229
Sb7 0.00234 -0.00147 -0.00505
Sb8 -0.00124 -0.00187 -0.00248
Sb9 -0.00822 0.01578 -0.00459
Sb10 -0.00702 -0.00173 0.00358
Sb11 -0.02254 -0.00733 0.02642
Sb12 -0.06010 -0.03828 0.02648
Hg1 -0.00255 0.00588 -0.00437
Hg2 -0.00343 -0.00015 0.00073
Hg3 -0.00028 -0.00072 -0.00002
Hg4 0.00093 -0.00051 -0.00025
Tl1 0.00021 -0.00102 -0.00344
Tl2 0.00047 -0.00041 0.00024

O25 moved by 0.00431 0.00611 -0.01300
O1 0.00084 0.00163 -0.00138
O2 0.00119 0.00103 -0.00316
O3 -0.00033 0.00012 -0.00215
O4 0.00084 0.00015 0.00005
O5 0.00036 0.00277 -0.00145
O6 -0.00288 -0.00021 -0.00053
O7 -0.00095 0.00169 -0.00016
O8 0.00043 -0.00166 0.00129
O9 -0.00046 -0.00001 0.00068
O10 0.00099 0.00146 0.00038
O11 0.00035 0.00035 -0.00122
O12 0.00107 0.00031 0.00003
O13 0.00036 0.00041 -0.00170
O14 0.00142 -0.00014 -0.00342
O15 0.00095 -0.00011 0.00052
O16 0.00041 -0.00038 -0.00170
O17 0.00053 -0.00217 -0.00282
O18 -0.00015 -0.00106 0.00113
O19 -0.00159 -0.00170 -0.00264
O20 -0.00143 0.00122 -0.00540
O21 0.00038 0.00085 -0.00166
O22 0.00117 0.00535 -0.00139
O23 0.00011 0.00123 -0.00018
O24 0.00230 -0.00040 -0.00383
O25 -0.13466 -0.04577 0.05864
O26 -0.00073 0.00441 0.00510
O27 -0.00200 -0.00105 0.00677
O28 -0.01252 0.00892 -0.00374
O29 0.01096 0.02112 -0.00957
O30 0.00284 -0.01108 -0.00177
O31 0.00507 -0.00144 0.00283
O32 0.00157 0.00047 0.00542
O33 0.01962 -0.01157 -0.00603
O34 0.02766 0.00979 -0.01047
O35 -0.00409 -0.00133 -0.00110
O36 0.00262 0.00016 0.00623
K1 0.00060 -0.00153 -0.00643
K2 -0.00039 0.00128 0.00333
K3 -0.00155 -0.00176 0.00008
K4 -0.00049 -0.00068 -0.00034
Ag1 -0.00123 0.00027 0.00131
Ag2 -0.00062 0.00007 0.00082
Sb1 -0.00716 -0.01000 -0.00013
Sb2 0.00179 -0.00174 0.00472
Sb3 0.00092 -0.00275 0.00095
Sb4 -0.00142 -0.00292 0.00420
Sb5 -0.00223 0.00428 0.00160
Sb6 -0.00821 0.00707 0.00032
Sb7 0.00080 -0.00197 0.00435
Sb8 -0.00017 -0.00176 0.00567
Sb9 0.00703 -0.01706 0.00360
Sb10 0.00463 0.00226 -0.00513
Sb11 0.02282 0.00940 -0.02369
Sb12 0.06492 0.04037 -0.02645
Hg1 0.00052 -0.00689 0.00714
Hg2 -0.00048 0.00409 0.00212
Hg3 -0.00002 -0.00060 0.00208
Hg4 -0.00343 -0.00039 -0.00183
Tl1 0.00122 -0.00050 0.00268
Tl2 -0.00008 -0.00190 -0.00257

O26 moved by 0.01500 0.00000 0.00000
O1 0.00425 0.00143 -0.00092
O2 0.00069 -0.00020 0.00117
O3 -0.00088 -0.00047 -0.00025
O4 0.00151 0.00017 0.00010
O5 0.00058 -0.00116 -0.00102
O6 -0.00319 -0.00065 0.00178
O7 -0.00281 0.00025 0.00053
O8 -0.00047 -0.00009 0.00178
O9 0.00305 -0.00575 -0.01586
O10 0.00043 0.00133 0.00360
O11 0.00003 0.00077 -0.00147
O12 0.00492 0.00621 0.01710
O13 0.00353 0.00028 -0.00007
O14 0.00052 0.00083 -0.00052
O15 0.00228 -0.00141 0.00096
O16 0.00045 0.00002 -0.00033
O17 0.00065 -0.00143 -0.00089
O18 0.00083 0.00133 0.00136
O19 -0.00338 -0.00115 -0.00055
O20 -0.00181 -0.00055 0.00014
O21 0.00153 0.00094 0.00386
O22 0.00410 0.00797 -0.01656
O23 0.00452 -0.00774 0.01797
O24 0.00167 -0.00067 -0.00312
O25 -0.00406 0.00012 -0.00043
O26 -0.06791 0.00586 -0.00250
O27 0.00480 -0.01257 0.00930
O28 0.00338 0.01460 0.00759
O29 0.00298 -0.01187 -0.00832
O30 0.00450 0.01259 -0.00919
O31 0.00452 -0.00115 -0.00090
O32 0.00249 -0.00128 -0.00005
O33 0.00111 -0.00250 -0.00136
O34 0.00041 0.00227 0.00207
O35 0.00209 -0.00111 -0.00247
O36 0.00137 0.00197 -0.00005
K1 -0.00005 0.00039 -0.00011
K2 0.00057 0.00124 -0.00016
K3 -0.00670 -0.00077 0.00031
K4 0.00409 -0.00053 0.00042
Ag1 -0.00126 0.00083 -0.00097
Ag2 -0.00080 -0.00136 -0.00027
Sb1 -0.00214 0.00028 0.00088
Sb2 0.00271 0.00153 -0.00179
Sb3 -0.00074 -0.00619 -0.00528
Sb4 -0.00240 0.00375 0.00596
Sb5 -0.00093 0.00239 -0.00206
Sb6 -0.00407 0.00041 0.00098
Sb7 -0.00017 -0.00572 0.00381
Sb8 -0.00181 0.00252 -0.00345
Sb9 0.02438 -0.00231 -0.00361
Sb10 0.02303 -0.00198 0.00455
Sb11 -0.00241 -0.00885 0.00245
Sb12 -0.00165 0.00931 -0.00128
Hg1 -0.00002 -0.00077 0.00090
Hg2 -0.00210 0.00240 0.00006
Hg3 -0.00007 -0.00065 0.00103
Hg4 -0.00630 -0.00053 -0.00113
Tl1 0.00028 -0.00158 -0.00226
Tl2 -0.00015 -0.00100 -0.00147

O26 moved by -0.01500 0.00000 0.00000
O1 -0.00351 0.00136 -0.00093
O2 0.00045 -0.00033 0.00084
O3 -0.00085 -0.00032 -0.00009
O4 -0.00127 -0.00128 -0.00069
O5 0.00016 0.00163 0.00028
O6 -0.00277 -0.00092 0.00103
O7 0.00270 0.00017 0.00001
O8 0.00186 -0.00003 0.00130
O9 -0.00343 0.00702 0.01717
O10 0.00116 0.00183 -0.00008
O11 0.00054 -0.00006 0.00197
O12 -0.00289 -0.00714 -0.01836
O13 -0.00379 0.00054 -0.00035
O14 -0.00005 0.00065 -0.00047
O15 0.00078 0.00160 -0.00024
O16 0.00021 -0.00023 -0.00036
O17 0.00044 -0.00112 -0.00108
O18 -0.00154 -0.00008 0.00155
O19 0.00114 -0.00102 -0.00056
O20 0.00080 -0.00037 -0.00017
O21 0.00199 0.00013 0.00004
O22 -0.00230 -0.00535 0.01741
O23 -0.00331 0.00557 -0.01543
O24 0.00216 0.00035 0.00027
O25 0.00346 -0.00116 -0.00052
O26 0.06888 -0.00364 0.00334
O27 -0.00379 0.01117 -0.00774
O28 -0.00460 -0.01379 -0.01096
O29 -0.00221 0.01166 0.00711
O30 -0.00373 -0.01315 0.00891
O31 -0.00491 -0.00147 -0.00074
O32 -0.00212 0.00213 0.00021
O33 -0.00180 0.00071 -0.00107
O34 -0.00110 -0.00047 0.00233
O35 -0.00044 0.00128 -0.00298
O36 -0.00079 -0.00143 -0.00017
K1 -0.00145 0.00049 -0.00085
K2 0.00060 0.00071 -0.00166
K3 0.00556 -0.00041 -0.00011
K4 -0.00555 0.00110 0.00085
Ag1 -0.00077 0.00062 -0.00059
Ag2 -0.00042 -0.00040 -0.00246
Sb1 0.00427 -0.00040 -0.00033
Sb2 0.00027 0.00131 -0.00156
Sb3 0.00204 0.00285 0.00487
Sb4 -0.00012 -0.00534 -0.00351
Sb5 -0.00287 0.00250 -0.00178
Sb6 0.00312 -0.00096 0.00165
Sb7 0.00330 0.00231 -0.00453
Sb8 0.00040 -0.00612 0.00668
Sb9 -0.02583 0.00167 0.00367
Sb10 -0.02554 0.00297 -0.00720
Sb11 0.00203 0.01127 0.00046
Sb12 0.00404 -0.00770 0.00029
Hg1 -0.00202 -0.00022 0.00181
Hg2 -0.00181 0.00155 0.00275
Hg3 -0.00023 -0.00067 0.00103
Hg4 0.00379 -0.00035 -0.00097
Tl1 0.00116 0.00005 0.00152
Tl2 0.00053 -0.00128 -0.00085

O26 moved by -0.00003 0.01500 0.00000
O1 0.00077 0.00094 0.00062
O2 0.00087 0.00086 0.00112
O3 -0.00113 0.00012 0.00116
O4 0.00297 0.00020 0.00471
O5 0.00072 0.00178 0.00088
O6 -0.00314 -0.00021 0.00380
O7 -0.00045 0.00094 0.00161
O8 0.00047 -0.00030 -0.00252
O9 -0.00630 -0.00012 0.01142
O10 0.00030 0.00087 0.00359
O11 0.00073 -0.00059 0.00198
O12 0.00688 -0.00124 0.01002
O13 0.00016 0.00023 -0.00129
O14 0.00030 0.00189 -0.00027
O15 0.00139 0.00120 -0.00083
O16 0.00016 0.00054 -0.00195
O17 0.00083 -0.00057 -0.00229
O18 0.00083 0.00136 -0.00122
O19 -0.00131 -0.00018 -0.00235
O20 -0.00042 -0.00142 0.00506
O21 0.00232 -0.00020 0.00084
O22 0.00689 0.00120 -0.01070
O23 -0.00542 -0.00165 -0.00912
O24 0.00134 -0.00093 -0.00279
O25 -0.00077 0.00493 -0.00107
O26 0.00504 -0.14203 0.00101
O27 -0.01020 0.00941 -0.01203
O28 0.01063 0.01201 0.01096
O29 -0.00922 0.01038 0.01019
O30 0.01137 0.01083 -0.01341
O31 -0.00002 0.00083 -0.00095
O32 0.00394 0.00513 -0.00070
O33 -0.00166 0.00473 -0.00067
O34 0.00127 0.00570 0.00087
O35 -0.00016 0.00571 -0.00377
O36 0.00209 0.00524 0.00090
K1 -0.00016 -0.00146 0.00039
K2 0.00073 0.00006 -0.00245
K3 -0.00034 0.00270 -0.00068
K4 -0.00461 0.00397 0.00096
Ag1 -0.00111 0.00080 -0.00077
Ag2 -0.00094 -0.00204 0.00038
Sb1 -0.00126 -0.00751 -0.00130
Sb2 0.00155 0.00257 -0.00377
Sb3 0.00118 -0.00212 -0.00588
Sb4 -0.00136 -0.00236 -0.00296
Sb5 -0.00208 0.00339 -0.00117
Sb6 -0.00168 -0.00765 0.00372
Sb7 0.00182 -0.00306 0.00374
Sb8 -0.00081 -0.00357 0.00530
Sb9 -0.00212 0.05499 0.04723
Sb10 -0.00253 0.05331 -0.05042
Sb11 -0.00462 -0.01529 0.00297
Sb12 0.00578 -0.01687 0.00216
Hg1 0.00013 -0.00363 -0.00016
Hg2 -0.00231 0.00019 0.00319
Hg3 -0.00011 -0.00086 0.00242
Hg4 -0.00098 0.00178 0.00170
Tl1 0.00040 -0.00178 -0.00399
Tl2 -0.00659 0.00685 -0.00345

O26 moved by 0.00003 -0.01500 0.00000
O1 -0.00003 0.00184 -0.00248
O2 0.00028 -0.00139 0.00090
O3 -0.00060 -0.00091 -0.00150
O4 -0.00272 -0.00136 -0.00525
O5 0.00003 -0.00135 -0.00162
O6 -0.00281 -0.00135 -0.00098
O7 0.00034 -0.00056 -0.00108
O8 0.00093 0.00019 0.00561
O9 0.00594 0.00123 -0.01031
O10 0.00129 0.00229 -0.00010
O11 -0.00016 0.00130 -0.00151
O12 -0.00490 0.00015 -0.01156
O13 -0.00040 0.00058 0.00089
O14 0.00017 -0.00041 -0.00073
O15 0.00169 -0.00104 0.00155
O16 0.00050 -0.00075 0.00126
O17 0.00026 -0.00198 0.00032
O18 -0.00156 -0.00015 0.00412
O19 -0.00093 -0.00202 0.00126
O20 -0.00058 0.00049 -0.00510
O21 0.00120 0.00128 0.00309
O22 -0.00510 0.00127 0.01180
O23 0.00667 -0.00069 0.01189
O24 0.00249 0.00062 -0.00004
O25 0.00016 -0.00594 0.00013
O26 -0.00469 0.14386 -0.00007
O27 0.01140 -0.01073 0.01375
O28 -0.01206 -0.01108 -0.01449
O29 0.01020 -0.01052 -0.01156
O30 -0.01082 -0.01132 0.01332
O31 -0.00037 -0.00343 -0.00070
O32 -0.00348 -0.00429 0.00085
O33 0.00098 -0.00651 -0.00177
O34 -0.00196 -0.00389 0.00353
O35 0.00182 -0.00551 -0.00168
O36 -0.00150 -0.00469 -0.00112
K1 -0.00134 0.00235 -0.00133
K2 0.00044 0.00189 0.00063
K3 -0.00079 -0.00391 0.00082
K4 0.00322 -0.00359 0.00030
Ag1 -0.00091 0.00065 -0.00081
Ag2 -0.00027 0.00028 -0.00311
Sb1 0.00335 0.00740 0.00182
Sb2 0.00144 0.00026 0.00040
Sb3 0.00015 -0.00116 0.00553
Sb4 -0.00118 0.00081 0.00546
Sb5 -0.00172 0.00149 -0.00266
Sb6 0.00070 0.00712 -0.00105
Sb7 0.00134 -0.00030 -0.00453
Sb8 -0.00062 0.00002 -0.00215
Sb9 0.00076 -0.05562 -0.04990
Sb10 0.00018 -0.05218 0.05041
Sb11 0.00431 0.01770 -0.00006
Sb12 -0.00345 0.01846 -0.00315
Hg1 -0.00214 0.00264 0.00282
Hg2 -0.00160 0.00375 -0.00038
Hg3 -0.00019 -0.00046 -0.00036
Hg4 -0.00153 -0.00270 -0.00378
Tl1 0.00103 0.00025 0.00326
Tl2 0.00719 -0.00840 0.00117

O26 moved by -0.00431 -0.00611 0.01300
O1 -0.00159 0.00482 0.00199
O2 0.00033 -0.00026 0.00419
O3 -0.00194 0.00274 0.00308
O4 -0.00084 0.00310 -0.00509
O5 -0.00114 0.00387 -0.00197
O6 -0.00227 0.00201 0.00473
O7 0.00105 0.00406 0.00216
O8 0.00164 -0.00470 0.01168
O9 -0.01505 0.01840 0.03029
O10 -0.00006 0.00141 0.00638
O11 0.00139 -0.00073 0.00609
O12 0.01375 0.01269 0.01688
O13 -0.00115 -0.00233 0.00442
O14 0.00014 0.00012 0.00354
O15 0.00329 -0.00408 -0.00048
O16 -0.00017 -0.00342 0.00438
O17 0.00088 -0.00445 0.00390
O18 -0.00216 -0.00410 0.00027
O19 -0.00030 -0.00600 0.00516
O20 0.00041 0.00358 0.00795
O21 0.00142 0.00151 0.00867
O22 -0.01926 -0.01779 0.03942
O23 0.01869 -0.01494 0.02980
O24 0.00280 0.00155 0.00620
O25 0.00120 -0.00220 -0.00450
O26 0.01488 0.06403 -0.40767
O27 0.01593 -0.01884 -0.00036
O28 0.00657 0.01142 -0.01261
O29 -0.00766 0.01754 -0.00709
O30 -0.01815 -0.02718 0.00436
O31 -0.00166 -0.00303 -0.00725
O32 -0.00153 -0.00064 -0.00439
O33 -0.00174 0.00000 -0.00269
O34 -0.00210 -0.00321 0.00143
O35 0.00172 -0.00366 -0.00367
O36 0.00081 0.00019 -0.00170
K1 -0.00103 0.00121 -0.00066
K2 0.00087 -0.00018 -0.00292
K3 0.00158 -0.00258 0.00229
K4 -0.00024 -0.00133 0.00715
Ag1 -0.00079 -0.00084 -0.00290
Ag2 0.00020 0.00137 -0.00483
Sb1 0.00326 0.00121 0.00249
Sb2 0.00131 -0.00235 -0.01070
Sb3 -0.00016 -0.01442 -0.01004
Sb4 0.00039 -0.01674 -0.01226
Sb5 -0.00237 0.00563 -0.01140
Sb6 0.00069 0.00374 0.00222
Sb7 0.00366 0.01510 -0.01808
Sb8 -0.00169 0.01235 -0.01359
Sb9 -0.00956 0.01675 0.10874
Sb10 -0.00464 -0.06250 0.16883
Sb11 0.00134 0.00929 0.02473
Sb12 0.00155 0.00359 0.02270
Hg1 -0.00218 -0.00034 0.00276
Hg2 -0.00283 0.00523 -0.00229
Hg3 -0.00016 0.00142 -0.00343
Hg4 -0.00026 0.00089 -0.00224
Tl1 -0.00008 -0.00262 -0.00310
Tl2 0.00303 -0.00535 0.00905

O26 moved by 0.00431 0.00611 -0.01300
O1 0.00227 -0.00201 -0.00380
O2 0.00081 -0.00027 -0.00219
O3 0.00020 -0.00352 -0.00341
O4 0.00109 -0.00417 0.00446
O5 0.00186 -0.00336 0.00118
O6 -0.00370 -0.00356 -0.00190
O7 -0.00112 -0.00360 -0.00161
O8 -0.00024 0.00456 -0.00860
O9 0.01416 -0.01670 -0.02838
O10 0.00165 0.00175 -0.00284
O11 -0.00081 0.00143 -0.00553
O12 -0.01145 -0.01344 -0.01824
O13 0.00095 0.00316 -0.00485
O14 0.00033 0.00137 -0.00449
O15 -0.00023 0.00430 0.00126
O16 0.00083 0.00320 -0.00505
O17 0.00020 0.00190 -0.00585
O18 0.00146 0.00542 0.00272
O19 -0.00197 0.00385 -0.00626
O20 -0.00143 -0.00453 -0.00790
O21 0.00210 -0.00045 -0.00478
O22 0.02173 0.02069 -0.03939
O23 -0.01786 0.01276 -0.02742
O24 0.00102 -0.00190 -0.00911
O25 -0.00178 0.00114 0.00351
O26 -0.01547 -0.05084 0.39898
O27 -0.01459 0.01731 0.00172
O28 -0.00759 -0.01012 0.00951
O29 0.00834 -0.01751 0.00612
O30 0.01835 0.02604 -0.00460
O31 0.00126 0.00040 0.00552
O32 0.00191 0.00143 0.00452
O33 0.00103 -0.00177 0.00026
O34 0.00139 0.00495 0.00295
O35 -0.00007 0.00380 -0.00180
O36 -0.00021 0.00039 0.00148
K1 -0.00048 -0.00034 -0.00032
K2 0.00030 0.00212 0.00107
K3 -0.00273 0.00140 -0.00216
K4 -0.00068 0.00146 -0.00587
Ag1 -0.00125 0.00229 0.00133
Ag2 -0.00141 -0.00312 0.00208
Sb1 -0.00110 -0.00130 -0.00185
Sb2 0.00170 0.00523 0.00733
Sb3 0.00147 0.01101 0.00959
Sb4 -0.00289 0.01498 0.01459
Sb5 -0.00145 -0.00074 0.00749
Sb6 -0.00165 -0.00430 0.00033
Sb7 -0.00054 -0.01862 0.01738
Sb8 0.00027 -0.01597 0.01677
Sb9 0.00776 -0.02206 -0.11765
Sb10 0.00343 0.05690 -0.15311
Sb11 -0.00175 -0.00690 -0.02146
Sb12 0.00088 -0.00203 -0.02348
Hg1 0.00013 -0.00064 -0.00002
Hg2 -0.00107 -0.00125 0.00511
Hg3 -0.00014 -0.00273 0.00549
Hg4 -0.00221 -0.00178 0.00014
Tl1 0.00151 0.00108 0.00228
Tl2 -0.00249 0.00319 -0.01131

O27 moved by 0.01500 0.00000 0.00000
O1 -0.00013 0.00185 -0.00199
O2 0.00070 -0.00098 0.00189
O3 -0.00042 -0.00096 -0.00050
O4 -0.00168 -0.00430 0.00063
O5 0.00129 -0.00063 -0.00034
O6 -0.00330 -0.00125 0.00105
O7 -0.00022 0.00001 -0.00045
O8 0.00619 -0.00539 -0.02071
O9 0.00487 -0.00370 -0.00205
O10 -0.00056 0.00123 0.00033
O11 0.00223 0.00006 -0.00110
O12 -0.00474 -0.00401 -0.00374
O13 0.00022 -0.00006 0.00007
O14 0.00035 0.00103 -0.00095
O15 0.00172 -0.00055 0.00040
O16 0.00486 0.00078 -0.00006
O17 -0.00184 -0.00051 -0.00217
O18 -0.00062 0.00029 0.00208
O19 -0.00163 -0.00277 0.00223
O20 -0.00070 -0.00010 -0.00043
O21 0.00091 0.00042 0.00185
O22 -0.00050 0.00015 0.00287
O23 0.00212 -0.00258 0.00428
O24 0.00225 -0.00080 -0.00071
O25 0.00009 0.01096 0.00785
O26 0.00447 -0.00889 0.01426
O27 -0.20786 0.13128 0.05432
O28 0.00407 0.00331 -0.00077
O29 -0.00723 0.00363 -0.00135
O30 0.04038 0.00628 0.00300
O31 0.04681 -0.01713 -0.02290
O32 0.00065 -0.00124 -0.00059
O33 -0.00154 -0.00188 -0.00267
O34 0.00340 0.00115 0.00334
O35 0.00667 -0.01989 0.00010
O36 0.00241 -0.00233 -0.00182
K1 -0.00078 0.00009 -0.00125
K2 0.00067 0.00084 -0.00078
K3 -0.00106 -0.00225 0.00147
K4 -0.00170 0.00101 0.00035
Ag1 -0.00123 0.00086 -0.00036
Ag2 -0.00301 -0.00122 0.00003
Sb1 -0.00511 0.00550 -0.00169
Sb2 0.00180 0.00247 -0.00202
Sb3 0.00254 0.00169 0.00314
Sb4 -0.00306 0.00085 0.00349
Sb5 -0.00274 0.00366 0.00856
Sb6 -0.00016 0.00176 0.00225
Sb7 0.00087 0.00024 -0.00240
Sb8 0.00021 -0.00003 0.00048
Sb9 0.00092 -0.00653 -0.01341
Sb10 0.08269 -0.06362 -0.01350
Sb11 -0.02717 -0.00301 -0.01122
Sb12 0.03816 -0.02492 -0.02347
Hg1 -0.00110 -0.00043 0.00168
Hg2 0.00103 -0.00096 0.00258
Hg3 0.00320 -0.00083 -0.00211
Hg4 0.00862 0.00187 0.01399
Tl1 0.00047 -0.00098 0.00018
Tl2 0.00228 0.00151 -0.00124

O27 moved by -0.01500 0.00000 0.00000
O1 0.00086 0.00095 0.00013
O2 0.00044 0.00046 0.00009
O3 -0.00131 0.00019 0.00016
O4 0.00193 0.00321 -0.00121
O5 -0.00055 0.00110 -0.00041
O6 -0.00265 -0.00030 0.00177
O7 0.00012 0.00042 0.00098
O8 -0.00482 0.00528 0.02429
O9 -0.00513 0.00487 0.00318
O10 0.00216 0.00197 0.00316
O11 -0.00167 0.00069 0.00159
O12 0.00677 0.00302 0.00219
O13 -0.00047 0.00087 -0.00048
O14 0.00012 0.00046 -0.00001
O15 0.00134 0.00074 0.00034
O16 -0.00418 -0.00101 -0.00058
O17 0.00294 -0.00207 0.00024
O18 -0.00009 0.00097 0.00085
O19 -0.00062 0.00056 -0.00327
O20 -0.00028 -0.00086 0.00038
O21 0.00260 0.00064 0.00205
O22 0.00225 0.00235 -0.00178
O23 -0.00083 0.00030 -0.00155
O24 0.00159 0.00046 -0.00214
O25 -0.00040 -0.01205 -0.00878
O26 -0.00413 0.01270 -0.01366
O27 0.21224 -0.13927 -0.05594
O28 -0.00517 -0.00228 -0.00255
O29 0.00807 -0.00378 0.00055
O30 -0.04089 -0.00679 -0.00332
O31 -0.04625 0.01404 0.02031
O32 -0.00026 0.00207 0.00076
O33 0.00081 0.00013 0.00030
O34 -0.00408 0.00056 0.00109
O35 -0.00524 0.02003 -0.00557
O36 -0.00178 0.00280 0.00157
K1 -0.00073 0.00077 0.00027
K2 0.00051 0.00110 -0.00106
K3 -0.00004 0.00105 -0.00130
K4 0.00071 -0.00086 0.00090
Ag1 -0.00080 0.00058 -0.00120
Ag2 0.00179 -0.00050 -0.00277
Sb1 0.00733 -0.00566 0.00227
Sb2 0.00119 0.00038 -0.00133
Sb3 -0.00122 -0.00506 -0.00351
Sb4 0.00055 -0.00252 -0.00104
Sb5 -0.00107 0.00119 -0.01245
Sb6 -0.00077 -0.00229 0.00033
Sb7 0.00225 -0.00361 0.00163
Sb8 -0.00160 -0.00355 0.00272
Sb9 -0.00251 0.00545 0.01244
Sb10 -0.09005 0.07083 0.01421
Sb11 0.02648 0.00573 0.01423
Sb12 -0.03586 0.02645 0.02244
Hg1 -0.00096 -0.00057 0.00105
Hg2 -0.00494 0.00495 0.00031
Hg3 -0.00345 -0.00046 0.00420
Hg4 -0.00931 -0.00247 -0.01510
Tl1 0.00096 -0.00055 -0.00092
Tl2 -0.00189 -0.00383 -0.00109

O27 moved by -0.00003 0.01500 0.00000
O1 0.00298 0.00248 0.00009
O2 -0.00013 0.00051 -0.00314
O3 -0.00143 0.00137 0.00048
O4 0.00439 0.01031 -0.00375
O5 0.00017 0.00357 -0.00134
O6 -0.00268 0.00091 0.00225
O7 -0.00334 0.00545 0.00184
O8 -0.00502 -0.00127 0.02040
O9 -0.00566 0.00404 0.00219
O10 0.00085 0.00198 0.00532
O11 -0.00036 0.00152 0.00177
O12 0.00371 0.03718 0.02019
O13 -0.00026 0.00008 -0.00061
O14 0.00008 0.00139 0.00302
O15 0.00084 0.00197 0.00170
O16 -0.00056 -0.00181 0.00237
O17 0.00144 -0.00318 0.00113
O18 0.00057 0.00226 0.00245
O19 -0.00122 -0.00131 0.00041
O20 -0.00007 -0.00132 0.00139
O21 0.00136 -0.00039 0.00018
O22 0.00223 0.00130 -0.00158
O23 -0.00111 -0.00017 -0.00205
O24 0.00167 -0.00133 -0.00271
O25 0.01757 0.00832 0.01003
O26 -0.01187 0.01198 -0.01987
O27 0.13849 -0.26087 -0.13991
O28 -0.00280 -0.00512 -0.00023
O29 0.00453 -0.01163 0.00225
O30 -0.00600 -0.01301 -0.00742
O31 -0.02015 -0.00418 0.00285
O32 -0.00070 0.00474 0.00261
O33 -0.00191 0.00291 0.00439
O34 -0.00148 0.00076 -0.00006
O35 -0.02012 0.03791 -0.00754
O36 0.00278 0.00249 0.00309
K1 -0.00065 -0.00136 -0.00200
K2 0.00068 0.00070 -0.00234
K3 -0.00113 0.00054 0.00111
K4 0.00060 -0.00159 0.00101
Ag1 -0.00139 -0.00019 0.00017
Ag2 -0.00055 0.00146 -0.00107
Sb1 0.01176 -0.01424 0.00670
Sb2 0.00159 0.00024 -0.00059
Sb3 -0.00406 -0.01548 -0.01313
Sb4 0.00007 -0.00636 0.00005
Sb5 -0.00174 0.00013 -0.01166
Sb6 -0.00026 -0.00561 -0.00375
Sb7 0.00119 -0.00099 -0.00082
Sb8 -0.00009 -0.00185 0.00205
Sb9 -0.00363 0.01271 0.01373
Sb10 -0.06961 0.09467 0.02181
Sb11 -0.00570 0.01113 0.00522
Sb12 -0.01745 0.08670 0.06661
Hg1 -0.00203 -0.00448 0.00352
Hg2 -0.00222 0.00715 0.00626
Hg3 -0.00002 -0.00088 0.00076
Hg4 -0.00075 0.00625 0.00515
Tl1 0.00078 -0.00103 -0.00197
Tl2 -0.00213 -0.00742 0.00096

O27 moved by 0.00003 -0.01500 0.00000
O1 -0.00217 0.00029 -0.00190
O2 0.00130 -0.00102 0.00523
O3 -0.00030 -0.00215 -0.00081
O4 -0.00413 -0.01143 0.00319
O5 0.00058 -0.00311 0.00059
O6 -0.00327 -0.00246 0.00058
O7 0.00315 -0.00500 -0.00127
O8 0.00638 0.00095 -0.01715
O9 0.00540 -0.00292 -0.00106
O10 0.00074 0.00114 -0.00176
O11 0.00093 -0.00085 -0.00127
O12 -0.00165 -0.03704 -0.02119
O13 0.00000 0.00075 0.00019
O14 0.00039 0.00008 -0.00401
O15 0.00224 -0.00179 -0.00099
O16 0.00117 0.00161 -0.00308
O17 -0.00032 0.00064 -0.00310
O18 -0.00127 -0.00102 0.00042
O19 -0.00102 -0.00084 -0.00155
O20 -0.00092 0.00037 -0.00144
O21 0.00215 0.00148 0.00373
O22 -0.00047 0.00123 0.00263
O23 0.00238 -0.00209 0.00474
O24 0.00217 0.00103 -0.00012
O25 -0.01856 -0.00955 -0.01122
O26 0.01189 -0.00816 0.02031
O27 -0.13288 0.25930 0.14536
O28 0.00159 0.00611 -0.00303
O29 -0.00373 0.01162 -0.00319
O30 0.00691 0.01253 0.00705
O31 0.01976 0.00186 -0.00437
O32 0.00113 -0.00396 -0.00256
O33 0.00120 -0.00463 -0.00677
O34 0.00084 0.00109 0.00446
O35 0.02236 -0.03901 0.00219
O36 -0.00223 -0.00194 -0.00331
K1 -0.00085 0.00224 0.00105
K2 0.00049 0.00124 0.00052
K3 0.00001 -0.00171 -0.00096
K4 -0.00159 0.00177 0.00024
Ag1 -0.00064 0.00163 -0.00175
Ag2 -0.00068 -0.00325 -0.00165
Sb1 -0.00982 0.01418 -0.00619
Sb2 0.00140 0.00259 -0.00281
Sb3 0.00532 0.01208 0.01252
Sb4 -0.00257 0.00478 0.00236
Sb5 -0.00202 0.00481 0.00783
Sb6 -0.00071 0.00505 0.00644
Sb7 0.00195 -0.00245 0.00014
Sb8 -0.00133 -0.00178 0.00119
Sb9 0.00215 -0.01379 -0.01465
Sb10 0.06054 -0.08934 -0.02123
Sb11 0.00548 -0.00885 -0.00237
Sb12 0.02176 -0.08948 -0.07405
Hg1 0.00002 0.00348 -0.00084
Hg2 -0.00167 -0.00330 -0.00336
Hg3 -0.00031 -0.00043 0.00135
Hg4 -0.00181 -0.00721 -0.00733
Tl1 0.00066 -0.00050 0.00121
Tl2 0.00254 0.00509 -0.00323

O27 moved by -0.00431 -0.00611 0.01300
O1 0.00009 0.00186 -0.00119
O2 0.00023 -0.00030 0.00062
O3 -0.00177 0.00016 0.00115
O4 0.00031 -0.00045 -0.00134
O5 -0.00101 -0.00010 -0.00129
O6 -0.00251 -0.00028 0.00313
O7 0.00051 -0.00177 0.00051
O8 -0.01186 0.01094 0.02936
O9 -0.00017 0.00088 -0.00175
O10 0.00201 0.00363 0.00266
O11 -0.00149 0.00325 0.00151
O12 0.00324 0.00065 -0.00614
O13 -0.00023 -0.00038 0.00165
O14 0.00017 0.00154 0.00238
O15 0.00155 0.00041 0.00142
O16 -0.00067 -0.00204 0.00362
O17 0.00174 -0.00280 0.00152
O18 -0.00037 0.00089 0.00255
O19 -0.00109 -0.00241 0.00193
O20 0.00097 -0.00178 0.00604
O21 0.00310 -0.00029 0.00365
O22 0.00011 -0.00288 0.00364
O23 0.00178 -0.00345 0.00404
O24 0.00113 -0.00092 0.00040
O25 0.00392 0.00205 -0.00488
O26 0.01106 -0.01027 0.00081
O27 0.05319 -0.05566 -0.12624
O28 0.00087 0.00092 -0.00104
O29 0.00465 0.00028 0.02387
O30 -0.01120 -0.00266 -0.00911
O31 -0.02690 0.00944 0.00313
O32 0.00028 0.00034 -0.00204
O33 -0.00188 0.00325 0.00113
O34 -0.00115 0.00336 -0.00164
O35 0.00478 -0.00521 -0.00809
O36 0.00064 0.00301 0.00159
K1 -0.00086 -0.00049 -0.00123
K2 0.00094 -0.00033 -0.00336
K3 0.00196 0.00154 -0.00227
K4 -0.00085 0.00103 0.00142
Ag1 -0.00051 0.00152 -0.00234
Ag2 0.00054 0.00071 -0.00125
Sb1 0.00070 -0.00097 0.00221
Sb2 0.00189 0.00317 -0.00603
Sb3 -0.00029 -0.00255 0.00036
Sb4 0.00000 -0.00210 0.00201
Sb5 -0.00345 -0.00228 -0.01413
Sb6 -0.00020 -0.00380 -0.00042
Sb7 0.00205 0.00195 -0.00636
Sb8 -0.00086 0.00100 -0.00334
Sb9 -0.01221 0.00981 -0.01105
Sb10 -0.01684 0.00678 0.02904
Sb11 0.00571 -0.00109 0.00961
Sb12 -0.01266 0.02584 0.06412
Hg1 -0.00002 0.00020 0.00428
Hg2 -0.00613 0.00488 -0.00217
Hg3 0.00047 -0.00001 0.00090
Hg4 0.00503 0.00249 0.00499
Tl1 0.00041 -0.00136 -0.00304
Tl2 0.00121 0.00084 0.00048

O27 moved by 0.00431 0.00611 -0.01300
O1 0.00063 0.00092 -0.00066
O2 0.00091 -0.00023 0.00138
O3 0.00004 -0.00095 -0.00150
O4 -0.00008 -0.00070 0.00076
O5 0.00172 0.00053 0.00054
O6 -0.00345 -0.00129 -0.00033
O7 -0.00059 0.00213 0.00001
O8 0.01283 -0.01073 -0.02553
O9 -0.00009 0.00026 0.00286
O10 -0.00038 -0.00045 0.00083
O11 0.00201 -0.00250 -0.00103
O12 -0.00130 -0.00183 0.00448
O13 -0.00002 0.00120 -0.00206
O14 0.00031 -0.00007 -0.00336
O15 0.00152 -0.00023 -0.00068
O16 0.00130 0.00180 -0.00428
O17 -0.00063 0.00024 -0.00349
O18 -0.00034 0.00037 0.00036
O19 -0.00116 0.00024 -0.00303
O20 -0.00200 0.00085 -0.00615
O21 0.00042 0.00139 0.00024
O22 0.00163 0.00544 -0.00256
O23 -0.00048 0.00118 -0.00130
O24 0.00270 0.00061 -0.00323
O25 -0.00452 -0.00304 0.00402
O26 -0.01091 0.01403 0.00015
O27 -0.05290 0.05732 0.12898
O28 -0.00207 0.00009 -0.00220
O29 -0.00399 -0.00035 -0.02568
O30 0.01205 0.00228 0.00869
O31 0.02700 -0.01217 -0.00480
O32 0.00011 0.00048 0.00220
O33 0.00119 -0.00501 -0.00350
O34 0.00046 -0.00156 0.00604
O35 -0.00312 0.00533 0.00263
O36 -0.00005 -0.00250 -0.00181
K1 -0.00064 0.00137 0.00026
K2 0.00023 0.00229 0.00155
K3 -0.00312 -0.00275 0.00245
K4 -0.00015 -0.00086 -0.00018
Ag1 -0.00151 -0.00005 0.00075
Ag2 -0.00176 -0.00248 -0.00145
Sb1 0.00147 0.00084 -0.00163
Sb2 0.00111 -0.00034 0.00270
Sb3 0.00160 -0.00074 -0.00066
Sb4 -0.00250 0.00051 0.00047
Sb5 -0.00037 0.00716 0.01021
Sb6 -0.00076 0.00328 0.00302
Sb7 0.00109 -0.00538 0.00563
Sb8 -0.00056 -0.00462 0.00654
Sb9 0.01095 -0.01118 0.01001
Sb10 0.01503 -0.00677 -0.03077
Sb11 -0.00618 0.00351 -0.00678
Sb12 0.01540 -0.02660 -0.06612
Hg1 -0.00203 -0.00120 -0.00154
Hg2 0.00220 -0.00105 0.00513
Hg3 -0.00077 -0.00129 0.00119
Hg4 -0.00767 -0.00341 -0.00726
Tl1 0.00103 -0.00016 0.00230
Tl2 -0.00081 -0.00314 -0.00282

O28 moved by 0.01500 0.00000 0.00000
O1 0.00013 0.00125 -0.00058
O2 0.00048 -0.00026 0.00046
O3 0.00092 -0.00160 -0.00212
O4 0.00081 0.00007 0.00000
O5 0.00021 0.00074 -0.00070
O6 -0.00696 -0.00328 0.00151
O7 0.00019 0.00025 0.00116
O8 0.00053 -0.00038 0.00141
O9 -0.00151 0.00104 0.00245
O10 0.00000 0.00290 0.00420
O11 0.00119 -0.00007 0.00082
O12 0.00244 0.00051 0.00220
O13 -0.00004 0.00019 -0.00014
O14 0.00145 0.00208 0.00048
O15 0.00001 0.00423 0.00201
O16 0.00076 0.00076 -0.00070
O17 0.00029 -0.00033 -0.00124
O18 0.00071 0.00160 0.00117
O19 -0.00154 -0.00015 -0.00130
O20 0.00339 0.00667 -0.02163
O21 0.00009 0.00183 0.00058
O22 0.00703 0.00650 -0.00103
O23 -0.00472 0.00298 -0.00164
O24 0.00353 0.00151 -0.00268
O25 -0.00283 -0.01080 0.00757
O26 0.00410 0.01326 0.01539
O27 0.00509 -0.00281 0.00296
O28 -0.20328 -0.13240 0.05345
O29 0.03244 -0.00483 0.00533
O30 -0.00729 -0.00409 -0.00261
O31 0.03038 0.00578 -0.01563
O32 0.00176 0.00179 -0.00120
O33 0.00389 -0.00378 -0.00116
O34 -0.00128 0.00192 0.00063
O35 0.00273 0.00214 -0.00361
O36 0.00762 0.02231 0.00275
K1 0.00037 0.00135 -0.00005
K2 -0.00151 0.00294 0.00149
K3 0.00397 -0.00416 -0.00179
K4 0.00075 0.00022 0.00084
Ag1 -0.00164 0.00159 -0.00114
Ag2 -0.00071 -0.00112 -0.00082
Sb1 0.00080 -0.00152 0.00176
Sb2 0.00266 -0.00122 0.00936
Sb3 0.00099 -0.00169 -0.00285
Sb4 -0.00158 -0.00056 0.00074
Sb5 -0.00294 0.00088 -0.00295
Sb6 -0.00917 -0.00595 0.00030
Sb7 -0.00025 -0.00459 0.00106
Sb8 0.00140 -0.00624 0.00399
Sb9 0.10768 0.06894 -0.01995
Sb10 0.00141 0.00731 -0.01312
Sb11 0.03135 0.01923 -0.01233
Sb12 -0.01905 0.00883 -0.01665
Hg1 -0.00061 -0.00040 0.00036
Hg2 -0.00190 0.00178 0.00154
Hg3 0.00006 -0.00101 0.00197
Hg4 -0.00180 0.00142 0.00245
Tl1 0.00895 -0.00013 -0.00103
Tl2 -0.00189 -0.00346 -0.00175

O28 moved by -0.01500 0.00000 0.00000
O1 0.00062 0.00154 -0.00127
O2 0.00066 -0.00026 0.00153
O3 -0.00262 0.00080 0.00174
O4 -0.00056 -0.00118 -0.00058
O5 0.00053 -0.00028 -0.00006
O6 0.00099 0.00171 0.00125
O7 -0.00031 0.00016 -0.00063
O8 0.00084 0.00024 0.00171
O9 0.00120 0.00012 -0.00130
O10 0.00159 0.00024 -0.00070
O11 -0.00062 0.00077 -0.00034
O12 -0.00050 -0.00153 -0.00371
O13 -0.00021 0.00065 -0.00029
O14 -0.00097 -0.00057 -0.00145
O15 0.00305 -0.00402 -0.00126
O16 -0.00009 -0.00095 0.00000
O17 0.00080 -0.00221 -0.00074
O18 -0.00140 -0.00034 0.00173
O19 -0.00070 -0.00201 0.00019
O20 -0.00435 -0.00757 0.02108
O21 0.00341 -0.00073 0.00331
O22 -0.00533 -0.00396 0.00210
O23 0.00588 -0.00520 0.00436
O24 0.00032 -0.00180 -0.00018
O25 0.00196 0.00969 -0.00850
O26 -0.00387 -0.00943 -0.01425
O27 -0.00414 0.00157 -0.00144
O28 0.19610 0.12558 -0.05365
O29 -0.03067 0.00460 -0.00635
O30 0.00802 0.00361 0.00194
O31 -0.03120 -0.00851 0.01446
O32 -0.00134 -0.00095 0.00136
O33 -0.00455 0.00191 -0.00127
O34 0.00062 -0.00007 0.00371
O35 -0.00110 -0.00200 -0.00184
O36 -0.00683 -0.02183 -0.00298
K1 -0.00186 -0.00049 -0.00093
K2 0.00266 -0.00095 -0.00328
K3 -0.00577 0.00342 0.00197
K4 -0.00174 -0.00006 0.00040
Ag1 -0.00039 -0.00015 -0.00041
Ag2 -0.00052 -0.00066 -0.00188
Sb1 0.00131 0.00139 -0.00118
Sb2 0.00032 0.00402 -0.01262
Sb3 0.00032 -0.00164 0.00246
Sb4 -0.00094 -0.00104 0.00173
Sb5 -0.00086 0.00401 -0.00090
Sb6 0.00812 0.00535 0.00230
Sb7 0.00338 0.00111 -0.00174
Sb8 -0.00282 0.00258 -0.00077
Sb9 -0.10300 -0.06307 0.01647
Sb10 -0.00366 -0.00679 0.01150
Sb11 -0.03145 -0.01659 0.01496
Sb12 0.02153 -0.00688 0.01545
Hg1 -0.00142 -0.00060 0.00237
Hg2 -0.00200 0.00218 0.00128
Hg3 -0.00035 -0.00031 0.00010
Hg4 -0.00076 -0.00233 -0.00456
Tl1 -0.00755 -0.00143 0.00015
Tl2 0.00228 0.00112 -0.00058

O28 moved by -0.00003 0.01500 0.00000
O1 0.00051 0.00133 -0.00061
O2 0.00068 0.00023 -0.00210
O3 0.00091 -0.00179 -0.00245
O4 0.00140 0.00108 -0.00086
O5 -0.00008 0.00213 -0.00119
O6 -0.00552 -0.00235 0.00017
O7 -0.00015 0.00072 0.00060
O8 0.00043 -0.00116 0.00029
O9 -0.00143 0.00062 0.00324
O10 0.00018 0.00089 0.00269
O11 0.00092 -0.00033 0.00131
O12 0.00282 0.00070 0.00290
O13 -0.00252 0.00196 -0.00241
O14 0.00084 0.00141 0.00422
O15 -0.00276 0.01163 0.00465
O16 0.00103 0.00158 -0.00148
O17 0.00018 0.00020 -0.00208
O18 0.00064 0.00380 0.00244
O19 0.00097 0.00301 -0.00335
O20 0.00520 -0.00139 -0.01809
O21 0.00079 0.00040 -0.00311
O22 0.00476 0.00602 -0.00164
O23 -0.00248 0.03713 -0.02128
O24 0.00281 0.00062 -0.00384
O25 -0.01801 0.00821 -0.01186
O26 0.01447 0.01346 0.02317
O27 0.00328 -0.00623 -0.00051
O28 -0.13108 -0.26446 0.13818
O29 0.00428 -0.01370 0.00543
O30 -0.00340 -0.01153 -0.00369
O31 0.01424 -0.00366 -0.00751
O32 0.00224 0.00497 -0.00236
O33 0.00145 -0.00144 0.00011
O34 0.00086 0.00509 -0.00441
O35 -0.00132 0.00265 -0.00608
O36 0.02344 0.03963 0.00341
K1 0.00099 -0.00357 -0.00243
K2 0.00071 0.00229 -0.00210
K3 -0.00296 0.00536 -0.00060
K4 0.00106 -0.00368 -0.00157
Ag1 -0.00126 0.00126 0.00016
Ag2 -0.00079 -0.00094 0.00012
Sb1 0.00065 -0.00502 0.00476
Sb2 0.00136 -0.00083 0.00916
Sb3 0.00068 -0.00251 -0.00121
Sb4 -0.00135 -0.00124 0.00093
Sb5 -0.00198 0.00120 -0.00321
Sb6 -0.01227 -0.01742 -0.00547
Sb7 0.00022 -0.00747 0.00254
Sb8 0.00451 -0.01617 0.01516
Sb9 0.06618 0.08366 -0.02107
Sb10 0.00113 0.01379 -0.01593
Sb11 0.01709 0.09937 -0.07247
Sb12 0.00734 0.01224 -0.00458
Hg1 -0.00061 -0.00286 0.00366
Hg2 -0.00146 0.00192 0.00311
Hg3 -0.00004 -0.00131 0.00270
Hg4 -0.00161 0.00165 0.00141
Tl1 0.00457 0.00470 -0.00290
Tl2 -0.00272 -0.00587 -0.00212

O28 moved by 0.00003 -0.01500 0.00000
O1 0.00023 0.00146 -0.00124
O2 0.00047 -0.00077 0.00412
O3 -0.00263 0.00101 0.00211
O4 -0.00116 -0.00220 0.00032
O5 0.00083 -0.00168 0.00046
O6 -0.00046 0.00078 0.00266
O7 0.00004 -0.00030 -0.00005
O8 0.00095 0.00102 0.00283
O9 0.00111 0.00056 -0.00208
O10 0.00141 0.00231 0.00082
O11 -0.00036 0.00106 -0.00083
O12 -0.00087 -0.00172 -0.00438
O13 0.00219 -0.00116 0.00197
O14 -0.00039 0.00011 -0.00532
O15 0.00581 -0.01146 -0.00394
O16 -0.00037 -0.00179 0.00077
O17 0.00091 -0.00275 0.00009
O18 -0.00135 -0.00255 0.00046
O19 -0.00314 -0.00515 0.00219
O20 -0.00620 0.00025 0.01797
O21 0.00274 0.00063 0.00696
O22 -0.00307 -0.00356 0.00274
O23 0.00365 -0.03828 0.02348
O24 0.00101 -0.00096 0.00099
O25 0.01779 -0.00944 0.01117
O26 -0.01391 -0.00963 -0.02190
O27 -0.00228 0.00498 0.00197
O28 0.12618 0.26659 -0.14654
O29 -0.00369 0.01360 -0.00658
O30 0.00416 0.01119 0.00314
O31 -0.01470 0.00121 0.00589
O32 -0.00188 -0.00418 0.00261
O33 -0.00219 -0.00030 -0.00253
O34 -0.00152 -0.00323 0.00878
O35 0.00300 -0.00247 0.00065
O36 -0.02349 -0.04038 -0.00375
K1 -0.00253 0.00447 0.00148
K2 0.00046 -0.00036 0.00029
K3 0.00161 -0.00642 0.00071
K4 -0.00203 0.00383 0.00278
Ag1 -0.00077 0.00020 -0.00173
Ag2 -0.00044 -0.00084 -0.00284
Sb1 0.00147 0.00490 -0.00427
Sb2 0.00161 0.00372 -0.01254
Sb3 0.00063 -0.00084 0.00075
Sb4 -0.00117 -0.00037 0.00149
Sb5 -0.00183 0.00366 -0.00058
Sb6 0.01149 0.01695 0.00815
Sb7 0.00291 0.00408 -0.00323
Sb8 -0.00588 0.01252 -0.01178
Sb9 -0.06137 -0.08087 0.01815
Sb10 -0.00344 -0.01325 0.01432
Sb11 -0.01945 -0.10203 0.08263
Sb12 -0.00502 -0.01080 0.00366
Hg1 -0.00143 0.00189 -0.00098
Hg2 -0.00244 0.00203 -0.00029
Hg3 -0.00026 -0.00002 -0.00062
Hg4 -0.00093 -0.00254 -0.00349
Tl1 -0.00312 -0.00629 0.00212
Tl2 0.00311 0.00356 -0.00022

O28 moved by -0.00431 -0.00611 0.01300
O1 -0.00003 0.00272 0.00015
O2 0.00036 -0.00185 0.00631
O3 -0.00342 0.00258 0.00601
O4 -0.00084 -0.00226 0.00172
O5 0.00077 -0.00164 0.00174
O6 -0.00116 0.00156 0.00657
O7 0.00035 0.00054 0.00242
O8 0.00234 0.00187 0.00767
O9 0.00007 0.00421 0.00148
O10 0.00079 0.00513 0.00366
O11 -0.00009 0.00253 0.00115
O12 0.00070 0.00060 -0.00109
O13 0.00200 -0.00170 0.00071
O14 -0.00025 0.00272 -0.00518
O15 0.00509 -0.00947 -0.00357
O16 0.00004 -0.00198 0.00186
O17 0.00035 -0.00301 0.00148
O18 -0.00080 -0.00187 -0.00001
O19 -0.00285 -0.00524 0.00242
O20 -0.01657 -0.01275 0.04139
O21 0.00434 -0.00261 0.00697
O22 -0.00407 -0.00364 0.00004
O23 0.00536 -0.03517 0.01596
O24 -0.00082 -0.00455 0.00140
O25 0.01780 -0.00893 0.00369
O26 0.00114 0.00477 -0.01637
O27 -0.00122 0.00354 0.00202
O28 0.15438 0.27338 -0.25677
O29 -0.01491 0.01217 -0.01449
O30 0.00615 0.00800 0.02916
O31 -0.03148 -0.00770 0.00980
O32 -0.00110 -0.00282 0.00053
O33 -0.00152 -0.00109 -0.00490
O34 -0.00203 -0.00653 0.00991
O35 0.00240 -0.00469 0.00170
O36 -0.01340 -0.02614 -0.00865
K1 -0.00163 0.00190 0.00175
K2 0.00186 -0.00221 -0.00068
K3 -0.00064 -0.00378 0.00403
K4 -0.00117 0.00053 0.00256
Ag1 -0.00093 0.00158 -0.00247
Ag2 0.00028 0.00083 -0.00538
Sb1 0.00146 0.00659 -0.00535
Sb2 0.00085 0.01039 -0.02314
Sb3 0.00077 -0.00440 -0.00555
Sb4 -0.00096 -0.00463 -0.00496
Sb5 -0.00208 -0.00057 -0.00490
Sb6 0.00801 0.01276 0.00888
Sb7 0.00278 0.00545 -0.00147
Sb8 -0.00497 0.01249 -0.00982
Sb9 -0.06883 -0.06812 0.04662
Sb10 -0.01325 -0.01936 0.00190
Sb11 -0.03135 -0.11738 0.13780
Sb12 0.00291 -0.00787 0.01301
Hg1 -0.00169 0.00261 -0.00185
Hg2 -0.00265 0.00365 -0.00194
Hg3 -0.00032 -0.00020 -0.00208
Hg4 0.00200 -0.00322 -0.00708
Tl1 0.00040 -0.00860 0.00334
Tl2 0.00135 0.00089 -0.00016

O28 moved by 0.00431 0.00611 -0.01300
O1 0.00076 0.00007 -0.00200
O2 0.00078 0.00130 -0.00428
O3 0.00175 -0.00341 -0.00640
O4 0.00108 0.00113 -0.00229
O5 -0.00002 0.00208 -0.00249
O6 -0.00489 -0.00317 -0.00375
O7 -0.00044 -0.00014 -0.00188
O8 -0.00092 -0.00199 -0.00447
O9 -0.00036 -0.00298 -0.00036
O10 0.00081 -0.00193 -0.00015
O11 0.00065 -0.00181 -0.00067
O12 0.00120 -0.00163 -0.00048
O13 -0.00228 0.00249 -0.00111
O14 0.00071 -0.00123 0.00414
O15 -0.00202 0.00963 0.00430
O16 0.00062 0.00177 -0.00254
O17 0.00073 0.00046 -0.00343
O18 0.00009 0.00311 0.00292
O19 0.00063 0.00306 -0.00352
O20 0.01619 0.01202 -0.04260
O21 -0.00086 0.00371 -0.00307
O22 0.00578 0.00608 0.00111
O23 -0.00418 0.03347 -0.01322
O24 0.00471 0.00429 -0.00424
O25 -0.01801 0.00774 -0.00467
O26 -0.00108 -0.00137 0.01695
O27 0.00216 -0.00472 -0.00054
O28 -0.15846 -0.26458 0.24215
O29 0.01547 -0.01221 0.01339
O30 -0.00521 -0.00814 -0.02870
O31 0.03014 0.00502 -0.01112
O32 0.00149 0.00362 -0.00036
O33 0.00082 -0.00071 0.00244
O34 0.00137 0.00836 -0.00555
O35 -0.00075 0.00480 -0.00710
O36 0.01386 0.02623 0.00810
K1 0.00012 -0.00103 -0.00271
K2 -0.00070 0.00416 -0.00116
K3 -0.00042 0.00252 -0.00387
K4 0.00017 -0.00032 -0.00131
Ag1 -0.00111 -0.00012 0.00089
Ag2 -0.00149 -0.00258 0.00263
Sb1 0.00067 -0.00663 0.00589
Sb2 0.00218 -0.00757 0.01990
Sb3 0.00054 0.00107 0.00514
Sb4 -0.00156 0.00304 0.00741
Sb5 -0.00173 0.00543 0.00105
Sb6 -0.00891 -0.01324 -0.00627
Sb7 0.00033 -0.00885 0.00069
Sb8 0.00357 -0.01607 0.01303
Sb9 0.07392 0.07242 -0.04846
Sb10 0.01072 0.01950 -0.00323
Sb11 0.02776 0.10671 -0.12218
Sb12 -0.00037 0.00940 -0.01380
Hg1 -0.00036 -0.00357 0.00455
Hg2 -0.00125 0.00031 0.00474
Hg3 0.00003 -0.00112 0.00413
Hg4 -0.00447 0.00230 0.00493
Tl1 0.00099 0.00698 -0.00435
Tl2 -0.00092 -0.00314 -0.00216

O29 moved by 0.01500 0.00000 0.00000
O1 0.00054 0.00176 -0.00096
O2 0.00061 -0.00065 0.00215
O3 -0.00177 0.00060 0.00115
O4 -0.00048 -0.00123 0.00009
O5 0.00074 -0.00062 0.00032
O6 -0.00129 0.00091 0.00300
O7 -0.00006 0.00021 0.00044
O8 0.00031 0.00050 0.00250
O9 0.00107 -0.00010 -0.00157
O10 0.00107 0.00228 0.00103
O11 0.00003 0.00115 -0.00041
O12 -0.00020 -0.00041 -0.00193
O13 0.00002 0.00048 -0.00109
O14 0.00098 0.00066 -0.00268
O15 0.00226 -0.00076 0.00016
O16 0.00020 -0.00061 -0.00022
O17 0.00074 -0.00201 -0.00076
O18 -0.00186 -0.00361 -0.00021
O19 -0.00141 -0.00202 -0.00004
O20 0.00328 -0.00655 0.01808
O21 0.00328 -0.00143 0.00301
O22 -0.00420 -0.00214 0.00325
O23 0.00687 -0.00563 0.00250
O24 0.00070 -0.00157 -0.00065
O25 -0.00300 0.00986 -0.00853
O26 0.00277 -0.00781 -0.01237
O27 -0.00715 0.00346 0.00497
O28 0.03046 0.00448 -0.00675
O29 -0.19323 0.11250 -0.04990
O30 0.00460 0.00203 -0.00169
O31 0.02909 -0.00747 0.01400
O32 0.00095 -0.00124 0.00194
O33 0.00695 -0.02472 -0.00339
O34 0.00163 -0.00129 0.00361
O35 0.00021 -0.00152 -0.00039
O36 0.00429 0.00251 -0.00034
K1 0.00009 -0.00033 -0.00080
K2 0.00306 -0.00052 0.00064
K3 0.01100 0.00812 0.00280
K4 -0.00196 0.00042 0.00022
Ag1 -0.00095 0.00090 -0.00074
Ag2 -0.00059 -0.00068 -0.00166
Sb1 0.00069 0.00182 -0.00223
Sb2 0.00278 0.00501 -0.01088
Sb3 0.00069 -0.00259 -0.00064
Sb4 -0.00150 -0.00093 0.00136
Sb5 -0.00190 0.00221 -0.00103
Sb6 -0.00936 0.00645 0.00366
Sb7 0.00364 0.00203 -0.00164
Sb8 -0.00244 0.00073 0.00122
Sb9 0.09841 -0.06545 0.01518
Sb10 0.00248 -0.00741 0.00952
Sb11 -0.02003 -0.00597 0.01588
Sb12 0.03266 -0.01104 0.00574
Hg1 -0.00132 -0.00028 0.00190
Hg2 -0.00195 0.00262 0.00039
Hg3 -0.00014 -0.00051 0.00012
Hg4 -0.00160 -0.00242 -0.00508
Tl1 -0.00299 -0.00310 -0.00115
Tl2 0.00223 0.00091 -0.00107

O29 moved by -0.01500 0.00000 0.00000
O1 0.00020 0.00103 -0.00089
O2 0.00054 0.00013 -0.00016
O3 0.00006 -0.00141 -0.00152
O4 0.00073 0.00013 -0.00067
O5 0.00000 0.00108 -0.00107
O6 -0.00468 -0.00249 -0.00024
O7 -0.00005 0.00020 0.00008
O8 0.00110 -0.00064 0.00061
O9 -0.00138 0.00130 0.00273
O10 0.00052 0.00087 0.00246
O11 0.00053 -0.00044 0.00091
O12 0.00214 -0.00063 0.00041
O13 -0.00028 0.00036 0.00066
O14 -0.00053 0.00082 0.00170
O15 0.00080 0.00096 0.00057
O16 0.00045 0.00042 -0.00048
O17 0.00035 -0.00053 -0.00121
O18 0.00116 0.00489 0.00313
O19 -0.00083 -0.00015 -0.00107
O20 -0.00437 0.00566 -0.01864
O21 0.00022 0.00254 0.00088
O22 0.00607 0.00475 -0.00218
O23 -0.00554 0.00336 0.00022
O24 0.00315 0.00127 -0.00220
O25 0.00266 -0.01095 0.00758
O26 -0.00242 0.01160 0.01349
O27 0.00815 -0.00477 -0.00379
O28 -0.03266 -0.00361 0.00358
O29 0.19929 -0.12039 0.05125
O30 -0.00378 -0.00243 0.00137
O31 -0.02908 0.00476 -0.01521
O32 -0.00056 0.00208 -0.00178
O33 -0.00783 0.02283 0.00095
O34 -0.00229 0.00307 0.00079
O35 0.00142 0.00174 -0.00512
O36 -0.00373 -0.00205 0.00012
K1 -0.00161 0.00119 -0.00017
K2 -0.00189 0.00253 -0.00243
K3 -0.01125 -0.00860 -0.00261
K4 0.00097 -0.00027 0.00100
Ag1 -0.00108 0.00055 -0.00081
Ag2 -0.00063 -0.00109 -0.00106
Sb1 0.00144 -0.00196 0.00281
Sb2 0.00019 -0.00222 0.00762
Sb3 0.00062 -0.00073 0.00027
Sb4 -0.00101 -0.00067 0.00109
Sb5 -0.00188 0.00268 -0.00279
Sb6 0.00848 -0.00704 -0.00107
Sb7 -0.00049 -0.00549 0.00093
Sb8 0.00103 -0.00441 0.00204
Sb9 -0.10543 0.07124 -0.01847
Sb10 -0.00503 0.00794 -0.01113
Sb11 0.01953 0.00870 -0.01317
Sb12 -0.03039 0.01262 -0.00676
Hg1 -0.00072 -0.00072 0.00083
Hg2 -0.00195 0.00132 0.00246
Hg3 -0.00016 -0.00081 0.00195
Hg4 -0.00085 0.00152 0.00297
Tl1 0.00444 0.00161 0.00048
Tl2 -0.00185 -0.00324 -0.00126

O29 moved by -0.00003 0.01500 0.00000
O1 0.00034 0.00115 -0.00061
O2 0.00041 0.00035 -0.00242
O3 0.00025 -0.00232 -0.00159
O4 0.00146 0.00105 -0.00094
O5 -0.00025 0.00217 -0.00142
O6 -0.00463 -0.00251 -0.00124
O7 -0.00032 0.00051 0.00026
O8 0.00104 -0.00107 0.00017
O9 -0.00191 0.00159 0.00448
O10 0.00016 0.00042 0.00263
O11 0.00021 -0.00003 0.00248
O12 0.00226 -0.00043 0.00147
O13 0.00212 0.00260 -0.00224
O14 -0.00127 0.00178 0.00419
O15 0.00070 0.00378 0.00157
O16 0.00076 0.00174 -0.00138
O17 -0.00011 0.00050 -0.00220
O18 0.00391 0.01229 0.00567
O19 -0.00312 0.00308 -0.00319
O20 -0.00731 -0.00104 -0.01742
O21 0.00047 0.00185 -0.00088
O22 0.00362 0.03523 -0.01858
O23 -0.00339 0.00342 -0.00097
O24 0.00222 -0.00016 -0.00597
O25 0.01853 0.00923 -0.01346
O26 -0.01175 0.01235 0.02187
O27 0.00422 -0.01223 -0.00326
O28 -0.00529 -0.01321 0.00446
O29 0.11918 -0.25827 0.11436
O30 -0.00230 -0.00592 -0.00148
O31 -0.01456 -0.00399 -0.00736
O32 -0.00089 0.00510 -0.00283
O33 -0.02289 0.03860 0.00187
O34 0.00190 0.00364 -0.00182
O35 -0.00068 0.00413 -0.00932
O36 -0.00137 -0.00061 0.00148
K1 -0.00245 -0.00366 -0.00233
K2 0.00004 0.00795 0.00043
K3 0.00625 0.00953 -0.00063
K4 0.00049 -0.00209 -0.00021
Ag1 -0.00134 0.00112 0.00040
Ag2 -0.00076 -0.00107 0.00000
Sb1 0.00122 -0.00518 0.00529
Sb2 0.00104 -0.00089 0.00968
Sb3 0.00062 -0.00120 -0.00002
Sb4 -0.00108 -0.00119 0.00006
Sb5 -0.00138 0.00096 -0.00342
Sb6 0.01182 -0.01775 -0.00528
Sb7 -0.00341 -0.01672 0.01267
Sb8 0.00035 -0.00824 0.00462
Sb9 -0.06572 0.08848 -0.02074
Sb10 -0.00427 0.01396 -0.01596
Sb11 -0.00702 0.01344 -0.00234
Sb12 -0.01329 0.08281 -0.05594
Hg1 -0.00062 -0.00307 0.00398
Hg2 -0.00164 0.00175 0.00348
Hg3 -0.00028 -0.00140 0.00264
Hg4 -0.00087 0.00170 0.00148
Tl1 0.00306 0.00272 -0.00116
Tl2 -0.00249 -0.00672 -0.00308

O29 moved by 0.00003 -0.01500 0.00000
O1 0.00040 0.00164 -0.00124
O2 0.00074 -0.00088 0.00443
O3 -0.00198 0.00152 0.00124
O4 -0.00121 -0.00216 0.00038
O5 0.00100 -0.00171 0.00068
O6 -0.00134 0.00094 0.00406
O7 0.00021 -0.00010 0.00028
O8 0.00037 0.00092 0.00294
O9 0.00160 -0.00039 -0.00332
O10 0.00144 0.00275 0.00087
O11 0.00035 0.00074 -0.00200
O12 -0.00032 -0.00061 -0.00298
O13 -0.00232 -0.00179 0.00180
O14 0.00177 -0.00028 -0.00526
O15 0.00237 -0.00360 -0.00084
O16 -0.00011 -0.00194 0.00067
O17 0.00119 -0.00304 0.00021
O18 -0.00460 -0.01104 -0.00277
O19 0.00081 -0.00523 0.00204
O20 0.00626 -0.00008 0.01725
O21 0.00305 -0.00079 0.00478
O22 -0.00176 -0.03170 0.01924
O23 0.00473 -0.00576 0.00372
O24 0.00160 -0.00018 0.00308
O25 -0.01949 -0.01046 0.01277
O26 0.01179 -0.00854 -0.02060
O27 -0.00322 0.01103 0.00450
O28 0.00426 0.01413 -0.00772
O29 -0.11443 0.25826 -0.11944
O30 0.00306 0.00550 0.00110
O31 0.01421 0.00154 0.00573
O32 0.00131 -0.00431 0.00308
O33 0.02275 -0.04158 -0.00444
O34 -0.00261 -0.00183 0.00624
O35 0.00230 -0.00389 0.00383
O36 0.00199 0.00119 -0.00169
K1 0.00097 0.00455 0.00138
K2 0.00116 -0.00614 -0.00250
K3 -0.00700 -0.01050 0.00074
K4 -0.00148 0.00226 0.00145
Ag1 -0.00070 0.00034 -0.00196
Ag2 -0.00046 -0.00070 -0.00272
Sb1 0.00089 0.00505 -0.00477
Sb2 0.00197 0.00376 -0.01305
Sb3 0.00069 -0.00214 -0.00040
Sb4 -0.00144 -0.00041 0.00237
Sb5 -0.00243 0.00392 -0.00037
Sb6 -0.01291 0.01725 0.00793
Sb7 0.00651 0.01326 -0.01324
Sb8 -0.00175 0.00464 -0.00138
Sb9 0.05781 -0.08507 0.01776
Sb10 0.00177 -0.01340 0.01436
Sb11 0.00669 -0.01117 0.00532
Sb12 0.01760 -0.08570 0.06137
Hg1 -0.00142 0.00209 -0.00129
Hg2 -0.00226 0.00219 -0.00064
Hg3 -0.00002 0.00007 -0.00055
Hg4 -0.00160 -0.00258 -0.00355
Tl1 -0.00163 -0.00426 0.00039
Tl2 0.00288 0.00440 0.00072

O29 moved by -0.00431 -0.00611 0.01300
O1 0.00056 0.00244 0.00004
O2 0.00070 -0.00138 0.00540
O3 -0.00257 0.00108 0.00399
O4 -0.00050 -0.00157 0.00112
O5 0.00055 -0.00122 0.00112
O6 -0.00086 0.00155 0.00706
O7 -0.00003 0.00036 0.00158
O8 -0.00060 0.00151 0.00716
O9 -0.00056 0.00191 0.00090
O10 0.00120 0.00332 0.00300
O11 -0.00082 0.00220 0.00200
O12 0.00130 0.00254 0.00054
O13 -0.00246 -0.00177 0.00150
O14 0.00013 0.00139 -0.00296
O15 0.00180 -0.00224 -0.00085
O16 0.00035 -0.00167 0.00187
O17 0.00079 -0.00295 0.00122
O18 -0.00315 -0.00673 -0.00146
O19 0.00086 -0.00467 0.00228
O20 0.01447 -0.00783 0.02792
O21 0.00434 -0.00277 0.00506
O22 -0.00060 -0.02897 0.01185
O23 0.00232 -0.00346 0.00084
O24 0.00075 -0.00194 0.00277
O25 -0.01743 -0.01574 0.00916
O26 -0.00243 0.00971 -0.00908
O27 0.00037 0.00540 0.02705
O28 -0.00252 0.01021 -0.01252
O29 -0.03629 0.17730 -0.20392
O30 -0.00051 0.00269 0.00153
O31 0.01140 -0.00257 -0.00018
O32 0.00054 -0.00197 -0.00035
O33 0.00918 -0.01342 -0.00777
O34 -0.00301 -0.00240 0.00589
O35 0.00326 -0.00575 0.00343
O36 -0.00071 -0.00084 -0.00357
K1 -0.00067 0.00206 0.00199
K2 0.00244 0.00007 0.00391
K3 -0.00540 -0.00839 0.00236
K4 -0.00025 0.00075 0.00181
Ag1 -0.00049 0.00089 -0.00239
Ag2 -0.00025 -0.00008 -0.00343
Sb1 0.00084 0.00519 -0.00369
Sb2 0.00215 0.00809 -0.01897
Sb3 -0.00019 -0.00504 -0.00531
Sb4 -0.00076 -0.00282 -0.00331
Sb5 -0.00147 0.00054 -0.00507
Sb6 -0.00419 0.00873 0.00712
Sb7 0.00514 0.01123 -0.01159
Sb8 -0.00114 0.00403 -0.00024
Sb9 0.00121 -0.02725 0.03591
Sb10 0.00855 -0.01451 -0.00329
Sb11 0.01053 -0.00454 0.00666
Sb12 0.01298 -0.09158 0.11341
Hg1 -0.00123 0.00228 -0.00170
Hg2 -0.00264 0.00401 -0.00290
Hg3 -0.00002 -0.00025 -0.00152
Hg4 -0.00476 -0.00203 -0.00437
Tl1 -0.00062 -0.00357 -0.00015
Tl2 0.00043 0.00042 0.00110

O29 moved by 0.00431 0.00611 -0.01300
O1 0.00018 0.00035 -0.00189
O2 0.00045 0.00083 -0.00336
O3 0.00084 -0.00187 -0.00433
O4 0.00074 0.00045 -0.00170
O5 0.00019 0.00166 -0.00186
O6 -0.00512 -0.00313 -0.00425
O7 -0.00009 0.00004 -0.00105
O8 0.00197 -0.00162 -0.00397
O9 0.00028 -0.00073 0.00018
O10 0.00040 -0.00014 0.00050
O11 0.00137 -0.00147 -0.00152
O12 0.00061 -0.00354 -0.00208
O13 0.00222 0.00257 -0.00190
O14 0.00035 0.00009 0.00193
O15 0.00127 0.00240 0.00158
O16 0.00031 0.00145 -0.00255
O17 0.00030 0.00040 -0.00317
O18 0.00244 0.00796 0.00437
O19 -0.00312 0.00248 -0.00337
O20 -0.01581 0.00687 -0.02826
O21 -0.00083 0.00386 -0.00113
O22 0.00231 0.03190 -0.01072
O23 -0.00098 0.00111 0.00193
O24 0.00308 0.00162 -0.00559
O25 0.01627 0.01417 -0.00988
O26 0.00284 -0.00620 0.00957
O27 0.00064 -0.00641 -0.02480
O28 0.00165 -0.00903 0.00909
O29 0.03348 -0.16866 0.19428
O30 0.00128 -0.00303 -0.00192
O31 -0.01143 0.00000 -0.00146
O32 -0.00014 0.00276 0.00051
O33 -0.00974 0.01138 0.00512
O34 0.00228 0.00416 -0.00145
O35 -0.00162 0.00593 -0.00889
O36 0.00129 0.00140 0.00332
K1 -0.00083 -0.00118 -0.00293
K2 -0.00130 0.00168 -0.00593
K3 0.00452 0.00737 -0.00211
K4 -0.00075 -0.00056 -0.00057
Ag1 -0.00155 0.00056 0.00082
Ag2 -0.00097 -0.00168 0.00069
Sb1 0.00127 -0.00524 0.00423
Sb2 0.00085 -0.00522 0.01555
Sb3 0.00149 0.00170 0.00490
Sb4 -0.00175 0.00123 0.00577
Sb5 -0.00233 0.00432 0.00122
Sb6 0.00318 -0.00921 -0.00449
Sb7 -0.00199 -0.01459 0.01082
Sb8 -0.00027 -0.00760 0.00341
Sb9 -0.00302 0.02625 -0.03681
Sb10 -0.01082 0.01466 0.00193
Sb11 -0.01080 0.00674 -0.00352
Sb12 -0.00699 0.08463 -0.10612
Hg1 -0.00081 -0.00323 0.00438
Hg2 -0.00126 -0.00003 0.00567
Hg3 -0.00027 -0.00107 0.00357
Hg4 0.00220 0.00112 0.00227
Tl1 0.00204 0.00202 -0.00064
Tl2 0.00000 -0.00268 -0.00342

O30 moved by 0.01500 0.00000 0.00000
O1 -0.00048 0.00124 0.00012
O2 0.00110 0.00058 0.00001
O3 -0.00125 0.00014 0.00001
O4 0.00123 0.00050 0.00003
O5 -0.00110 0.00413 -0.00196
O6 -0.00269 -0.00010 0.00191
O7 -0.00015 0.00077 0.00096
O8 0.00655 0.00446 0.02226
O9 -0.00608 0.00531 0.00394
O10 0.00263 0.00196 0.00312
O11 -0.00081 0.00073 0.00160
O12 0.00607 0.00386 0.00173
O13 0.00016 0.00074 -0.00048
O14 0.00035 0.00062 0.00010
O15 0.00142 0.00049 0.00017
O16 -0.00139 -0.00084 0.00065
O17 0.00486 -0.00212 -0.00064
O18 0.00005 0.00128 0.00129
O19 -0.00144 0.00025 -0.00280
O20 -0.00084 -0.00088 0.00046
O21 0.00226 0.00080 0.00150
O22 0.00237 0.00273 -0.00249
O23 -0.00070 -0.00033 -0.00076
O24 0.00164 -0.00013 -0.00195
O25 -0.00103 -0.01182 -0.00876
O26 0.00422 0.01300 -0.01416
O27 0.04176 -0.00705 -0.00218
O28 -0.00828 -0.00333 0.00077
O29 0.00453 -0.00268 -0.00149
O30 -0.19691 -0.13281 -0.05448
O31 0.04354 0.01286 0.01794
O32 0.00150 0.00191 0.00060
O33 0.00171 0.00145 0.00022
O34 0.00527 0.02075 -0.00070
O35 0.00416 -0.00036 -0.00364
O36 -0.00060 0.00138 0.00159
K1 -0.00057 0.00068 0.00016
K2 0.00051 0.00108 -0.00101
K3 -0.00144 0.00095 -0.00112
K4 0.00063 -0.00019 0.00081
Ag1 -0.00094 0.00055 -0.00107
Ag2 -0.00088 0.00291 -0.00314
Sb1 -0.00519 -0.00541 0.00226
Sb2 0.00162 0.00043 -0.00121
Sb3 -0.00085 -0.00341 -0.00257
Sb4 0.00053 -0.00519 -0.00213
Sb5 -0.00194 0.00113 -0.01182
Sb6 -0.00053 -0.00234 0.00019
Sb7 0.00229 -0.00304 0.00105
Sb8 -0.00122 -0.00337 0.00315
Sb9 0.00172 0.00582 0.01222
Sb10 0.08313 0.06374 0.01109
Sb11 0.03709 0.02561 0.02454
Sb12 -0.02424 0.00547 0.01173
Hg1 0.00119 -0.00117 0.00142
Hg2 -0.00534 0.00395 -0.00095
Hg3 0.00274 -0.00044 0.00397
Hg4 -0.00087 -0.00285 -0.00973
Tl1 0.00079 -0.00075 -0.00120
Tl2 -0.00181 -0.00367 -0.00116

O30 moved by -0.01500 0.00000 0.00000
O1 0.00122 0.00156 -0.00197
O2 0.00006 -0.00110 0.00197
O3 -0.00048 -0.00092 -0.00035
O4 -0.00098 -0.00160 -0.00061
O5 0.00184 -0.00364 0.00118
O6 -0.00327 -0.00145 0.00091
O7 0.00003 -0.00036 -0.00043
O8 -0.00511 -0.00458 -0.01869
O9 0.00566 -0.00410 -0.00282
O10 -0.00103 0.00125 0.00039
O11 0.00136 0.00001 -0.00111
O12 -0.00418 -0.00490 -0.00326
O13 -0.00042 0.00008 0.00007
O14 0.00013 0.00087 -0.00106
O15 0.00164 -0.00030 0.00058
O16 0.00205 0.00060 -0.00131
O17 -0.00378 -0.00045 -0.00128
O18 -0.00075 -0.00003 0.00162
O19 -0.00080 -0.00246 0.00175
O20 -0.00019 -0.00008 -0.00051
O21 0.00126 0.00026 0.00240
O22 -0.00063 -0.00019 0.00357
O23 0.00199 -0.00198 0.00349
O24 0.00219 -0.00020 -0.00089
O25 0.00012 0.01075 0.00784
O26 -0.00401 -0.00921 0.01477
O27 -0.03950 0.00570 0.00369
O28 0.00703 0.00425 -0.00370
O29 -0.00386 0.00266 0.00031
O30 0.19354 0.12603 0.05165
O31 -0.04480 -0.01591 -0.02046
O32 -0.00108 -0.00107 -0.00044
O33 -0.00245 -0.00330 -0.00266
O34 -0.00575 -0.01896 0.00509
O35 -0.00250 0.00044 -0.00177
O36 0.00122 -0.00081 -0.00176
K1 -0.00093 0.00018 -0.00115
K2 0.00066 0.00086 -0.00080
K3 0.00028 -0.00216 0.00129
K4 -0.00162 0.00036 0.00043
Ag1 -0.00109 0.00091 -0.00050
Ag2 -0.00031 -0.00467 0.00047
Sb1 0.00721 0.00524 -0.00168
Sb2 0.00136 0.00242 -0.00213
Sb3 0.00215 0.00001 0.00215
Sb4 -0.00305 0.00355 0.00461
Sb5 -0.00184 0.00372 0.00792
Sb6 -0.00046 0.00180 0.00240
Sb7 0.00082 -0.00035 -0.00179
Sb8 -0.00017 -0.00020 0.00003
Sb9 -0.00291 -0.00693 -0.01319
Sb10 -0.08048 -0.05676 -0.01054
Sb11 -0.03742 -0.02337 -0.02179
Sb12 0.02695 -0.00355 -0.01263
Hg1 -0.00320 0.00017 0.00133
Hg2 0.00145 0.00008 0.00374
Hg3 -0.00309 -0.00087 -0.00189
Hg4 -0.00289 0.00215 0.00822
Tl1 0.00064 -0.00080 0.00041
Tl2 0.00221 0.00134 -0.00116

O30 moved by -0.00003 0.01500 0.00000
O1 -0.00270 0.00229 0.00027
O2 0.00133 0.00138 -0.00289
O3 -0.00144 0.00121 0.00035
O4 0.00152 0.00227 -0.00097
O5 -0.00287 0.01105 -0.00435
O6 -0.00243 0.00110 0.00246
O7 0.00274 0.00485 0.00193
O8 0.00618 -0.00249 0.01810
O9 -0.00248 0.03881 0.02275
O10 0.00134 0.00253 0.00355
O11 0.00043 0.00003 0.00418
O12 0.00662 0.00301 0.00055
O13 0.00009 0.00022 -0.00052
O14 0.00036 0.00132 0.00289
O15 0.00105 0.00190 0.00137
O16 -0.00040 -0.00158 0.00107
O17 0.00153 -0.00321 0.00153
O18 0.00049 0.00235 0.00244
O19 -0.00118 -0.00112 0.00024
O20 -0.00087 -0.00120 0.00130
O21 0.00168 -0.00017 -0.00003
O22 0.00271 0.00256 -0.00296
O23 -0.00068 -0.00118 -0.00102
O24 0.00140 -0.00102 -0.00258
O25 -0.01805 0.00898 0.01050
O26 0.01314 0.01300 -0.02097
O27 0.00687 -0.01340 -0.00594
O28 -0.00445 -0.01084 0.00115
O29 0.00261 -0.00573 0.00080
O30 -0.13079 -0.24745 -0.12917
O31 0.01849 -0.00380 0.00257
O32 0.00214 0.00448 0.00194
O33 -0.00289 0.00147 0.00175
O34 0.01871 0.03825 -0.00198
O35 0.00187 0.00017 -0.00456
O36 0.00211 0.00367 0.00544
K1 -0.00068 -0.00126 -0.00202
K2 0.00072 0.00090 -0.00214
K3 -0.00022 0.00055 0.00083
K4 0.00123 -0.00360 0.00274
Ag1 -0.00111 0.00019 -0.00039
Ag2 0.00017 0.00259 -0.00010
Sb1 -0.00969 -0.01376 0.00622
Sb2 0.00183 -0.00024 -0.00014
Sb3 -0.00065 -0.00621 -0.00193
Sb4 0.00398 -0.01582 -0.01139
Sb5 -0.00200 0.00115 -0.01127
Sb6 -0.00075 -0.00555 -0.00323
Sb7 0.00106 -0.00228 0.00023
Sb8 -0.00049 -0.00143 0.00170
Sb9 0.00194 0.01234 0.01356
Sb10 0.05954 0.08734 0.01824
Sb11 0.01738 0.08280 0.06553
Sb12 0.00740 0.01026 0.00292
Hg1 0.00192 -0.00551 0.00582
Hg2 -0.00236 0.00608 0.00210
Hg3 -0.00044 -0.00074 0.00080
Hg4 -0.00100 0.00520 0.00383
Tl1 0.00066 -0.00101 -0.00236
Tl2 -0.00261 -0.00571 -0.00074

O30 moved by 0.00003 -0.01500 0.00000
O1 0.00335 0.00048 -0.00209
O2 -0.00020 -0.00189 0.00497
O3 -0.00029 -0.00198 -0.00068
O4 -0.00128 -0.00338 0.00040
O5 0.00361 -0.01060 0.00362
O6 -0.00353 -0.00265 0.00037
O7 -0.00276 -0.00439 -0.00136
O8 -0.00474 0.00218 -0.01486
O9 0.00208 -0.03644 -0.02105
O10 0.00026 0.00060 -0.00003
O11 0.00014 0.00063 -0.00363
O12 -0.00473 -0.00410 -0.00208
O13 -0.00034 0.00061 0.00010
O14 0.00012 0.00016 -0.00388
O15 0.00202 -0.00173 -0.00066
O16 0.00103 0.00136 -0.00177
O17 -0.00040 0.00066 -0.00351
O18 -0.00120 -0.00111 0.00043
O19 -0.00106 -0.00104 -0.00137
O20 -0.00015 0.00024 -0.00135
O21 0.00183 0.00126 0.00396
O22 -0.00096 -0.00001 0.00400
O23 0.00196 -0.00110 0.00373
O24 0.00244 0.00072 -0.00026
O25 0.01785 -0.01022 -0.01171
O26 -0.01259 -0.00916 0.02139
O27 -0.00604 0.01209 0.00741
O28 0.00323 0.01188 -0.00422
O29 -0.00183 0.00567 -0.00191
O30 0.12738 0.24660 0.13264
O31 -0.01889 0.00146 -0.00411
O32 -0.00178 -0.00369 -0.00186
O33 0.00223 -0.00325 -0.00418
O34 -0.01995 -0.03768 0.00648
O35 -0.00026 0.00005 -0.00090
O36 -0.00151 -0.00307 -0.00561
K1 -0.00082 0.00215 0.00107
K2 0.00045 0.00106 0.00032
K3 -0.00092 -0.00172 -0.00068
K4 -0.00220 0.00374 -0.00146
Ag1 -0.00092 0.00125 -0.00118
Ag2 -0.00144 -0.00442 -0.00250
Sb1 0.01198 0.01369 -0.00571
Sb2 0.00115 0.00306 -0.00326
Sb3 0.00194 0.00289 0.00149
Sb4 -0.00645 0.01414 0.01364
Sb5 -0.00184 0.00379 0.00743
Sb6 -0.00021 0.00500 0.00591
Sb7 0.00208 -0.00115 -0.00092
Sb8 -0.00093 -0.00221 0.00155
Sb9 -0.00323 -0.01343 -0.01449
Sb10 -0.05574 -0.08243 -0.01791
Sb11 -0.01964 -0.08432 -0.06870
Sb12 -0.00516 -0.00878 -0.00397
Hg1 -0.00402 0.00452 -0.00316
Hg2 -0.00156 -0.00216 0.00072
Hg3 0.00017 -0.00058 0.00130
Hg4 -0.00148 -0.00615 -0.00597
Tl1 0.00077 -0.00053 0.00159
Tl2 0.00299 0.00339 -0.00158

O30 moved by -0.00431 -0.00611 0.01300
O1 0.00064 0.00221 -0.00171
O2 -0.00014 -0.00177 0.00155
O3 -0.00115 -0.00013 0.00110
O4 -0.00052 -0.00104 -0.00161
O5 0.00042 -0.00190 -0.00022
O6 -0.00319 -0.00071 0.00285
O7 0.00013 -0.00113 0.00037
O8 0.01048 0.00765 0.01289
O9 0.00064 0.00052 -0.00560
O10 0.00078 0.00462 0.00258
O11 -0.00015 0.00204 0.00010
O12 -0.00197 -0.00214 -0.00458
O13 -0.00027 -0.00075 0.00151
O14 0.00017 0.00196 0.00198
O15 0.00164 0.00008 0.00176
O16 0.00035 -0.00066 0.00209
O17 -0.00118 -0.00283 0.00313
O18 -0.00046 0.00067 0.00259
O19 -0.00090 -0.00324 0.00311
O20 -0.00152 -0.00168 0.00567
O21 0.00220 -0.00079 0.00435
O22 -0.00102 -0.00200 0.00494
O23 0.00221 -0.00536 0.00568
O24 0.00172 -0.00097 0.00010
O25 -0.00389 0.00834 -0.00020
O26 -0.01396 -0.01723 0.00957
O27 -0.01113 0.00012 -0.00659
O28 0.00113 0.00320 0.02321
O29 -0.00304 0.00192 -0.00008
O30 0.06343 0.02460 -0.09964
O31 -0.00069 0.00038 -0.00826
O32 -0.00089 -0.00056 -0.00212
O33 -0.00188 0.00037 -0.00060
O34 -0.00778 -0.01651 -0.00337
O35 -0.00114 0.00229 -0.00557
O36 0.00246 0.00375 0.00136
K1 -0.00084 -0.00060 -0.00166
K2 0.00082 0.00025 -0.00216
K3 -0.00200 0.00027 -0.00105
K4 -0.00179 0.00269 0.00106
Ag1 -0.00106 0.00122 -0.00148
Ag2 0.00170 -0.00361 0.00146
Sb1 0.00672 0.00299 0.00152
Sb2 0.00148 0.00426 -0.00669
Sb3 0.00065 -0.00282 0.00187
Sb4 -0.00190 0.00035 0.00281
Sb5 -0.00014 -0.00212 -0.00799
Sb6 -0.00055 -0.00249 0.00023
Sb7 0.00123 0.00224 -0.00609
Sb8 -0.00067 0.00275 -0.00531
Sb9 0.00816 0.00523 -0.01791
Sb10 -0.03478 -0.03179 0.02321
Sb11 -0.00660 0.01285 0.05625
Sb12 0.01004 -0.00337 0.00076
Hg1 -0.00209 0.00079 0.00262
Hg2 -0.00153 0.00409 0.00187
Hg3 -0.00226 0.00000 -0.00108
Hg4 -0.00836 0.00430 0.00997
Tl1 -0.00032 -0.00273 -0.00492
Tl2 0.00259 0.00187 0.00034

O30 moved by 0.00431 0.00611 -0.01300
O1 0.00011 0.00057 -0.00015
O2 0.00127 0.00122 0.00046
O3 -0.00057 -0.00066 -0.00145
O4 0.00078 -0.00007 0.00103
O5 0.00034 0.00233 -0.00053
O6 -0.00277 -0.00085 -0.00004
O7 -0.00026 0.00152 0.00016
O8 -0.00887 -0.00768 -0.00962
O9 -0.00096 0.00056 0.00664
O10 0.00081 -0.00144 0.00092
O11 0.00070 -0.00132 0.00037
O12 0.00386 0.00108 0.00305
O13 0.00000 0.00157 -0.00192
O14 0.00030 -0.00048 -0.00295
O15 0.00142 0.00011 -0.00101
O16 0.00030 0.00045 -0.00276
O17 0.00226 0.00027 -0.00508
O18 -0.00024 0.00059 0.00032
O19 -0.00133 0.00105 -0.00419
O20 0.00053 0.00074 -0.00577
O21 0.00131 0.00186 -0.00044
O22 0.00277 0.00453 -0.00388
O23 -0.00093 0.00310 -0.00296
O24 0.00213 0.00068 -0.00299
O25 0.00324 -0.00940 -0.00064
O26 0.01458 0.02141 -0.00888
O27 0.01207 -0.00141 0.00816
O28 -0.00247 -0.00231 -0.02708
O29 0.00384 -0.00202 -0.00101
O30 -0.06221 -0.02425 0.09803
O31 0.00042 -0.00292 0.00665
O32 0.00129 0.00139 0.00226
O33 0.00118 -0.00215 -0.00181
O34 0.00703 0.01803 0.00764
O35 0.00278 -0.00208 0.00009
O36 -0.00188 -0.00319 -0.00153
K1 -0.00066 0.00147 0.00068
K2 0.00034 0.00170 0.00034
K3 0.00087 -0.00146 0.00120
K4 0.00081 -0.00253 0.00017
Ag1 -0.00097 0.00023 -0.00009
Ag2 -0.00294 0.00151 -0.00368
Sb1 -0.00459 -0.00313 -0.00094
Sb2 0.00149 -0.00142 0.00334
Sb3 0.00065 -0.00052 -0.00226
Sb4 -0.00063 -0.00191 -0.00029
Sb5 -0.00365 0.00700 0.00417
Sb6 -0.00039 0.00193 0.00237
Sb7 0.00189 -0.00564 0.00538
Sb8 -0.00073 -0.00637 0.00853
Sb9 -0.00959 -0.00648 0.01702
Sb10 0.03270 0.03248 -0.02377
Sb11 0.00567 -0.01145 -0.05320
Sb12 -0.00766 0.00498 -0.00184
Hg1 0.00006 -0.00180 0.00010
Hg2 -0.00235 -0.00014 0.00097
Hg3 0.00193 -0.00129 0.00320
Hg4 0.00536 -0.00501 -0.01203
Tl1 0.00177 0.00122 0.00420
Tl2 -0.00221 -0.00420 -0.00268

O31 moved by 0.01500 0.00000 0.00000
O1 -0.00104 0.00130 -0.00093
O2 -0.00119 -0.00035 0.00065
O3 -0.00087 -0.00045 0.00004
O4 -0.00022 0.00209 -0.00189
O5 0.00017 -0.00257 0.00159
O6 -0.00261 -0.00079 0.00106
O7 0.00134 0.00028 0.00013
O8 0.00393 -0.00013 0.00107
O9 0.00005 0.00313 0.00232
O10 0.00081 0.00158 0.00139
O11 0.00011 0.00014 0.00062
O12 0.00112 -0.00288 -0.00259
O13 -0.00147 0.00044 -0.00002
O14 -0.00202 0.00048 -0.00057
O15 0.00123 -0.00175 -0.00075
O16 -0.00005 -0.00008 -0.00046
O17 0.00015 -0.00133 -0.00083
O18 -0.00070 0.00273 0.00273
O19 0.00015 -0.00107 -0.00049
O20 0.00272 -0.00051 -0.00026
O21 0.00197 0.00035 0.00218
O22 0.00097 -0.00074 0.00191
O23 0.00068 0.00103 0.00001
O24 0.00215 0.00010 -0.00135
O25 0.01826 -0.00076 -0.00048
O26 0.00486 0.00204 0.00039
O27 0.04660 -0.02025 -0.02381
O28 0.03044 0.01517 -0.02042
O29 0.02923 -0.01423 0.01527
O30 0.04496 0.01880 0.02306
O31 -0.35693 0.00599 0.00439
O32 -0.00319 0.00077 0.00030
O33 -0.00387 0.01290 0.00793
O34 0.00042 -0.02056 0.01598
O35 0.00022 0.02179 -0.01639
O36 -0.00361 -0.01479 -0.01018
K1 -0.00329 0.00050 -0.00046
K2 0.00030 0.00082 -0.00277
K3 0.00370 -0.00105 0.00044
K4 -0.00027 -0.00043 0.00076
Ag1 -0.00093 0.00044 -0.00059
Ag2 -0.00069 -0.00033 -0.00412
Sb1 0.02386 -0.00115 0.00062
Sb2 0.00130 0.00143 -0.00183
Sb3 0.00065 -0.00158 0.00299
Sb4 -0.00123 -0.00073 -0.00169
Sb5 -0.00112 0.00268 -0.00175
Sb6 0.01960 -0.00009 0.00074
Sb7 0.00159 -0.00174 -0.00276
Sb8 -0.00062 -0.00190 0.00358
Sb9 -0.02551 -0.00023 -0.00055
Sb10 -0.02927 0.00043 0.00003
Sb11 0.10587 -0.03011 -0.00447
Sb12 0.08559 0.02617 0.00343
Hg1 -0.00588 0.00044 -0.00013
Hg2 -0.00264 0.00143 0.00494
Hg3 -0.00115 -0.00072 0.00118
Hg4 0.01423 -0.00001 -0.00086
Tl1 0.00156 -0.00047 0.00306
Tl2 -0.00039 -0.00169 -0.00136

O31 moved by -0.01500 0.00000 0.00000
O1 0.00178 0.00145 -0.00091
O2 0.00234 -0.00016 0.00138
O3 -0.00086 -0.00035 -0.00041
O4 0.00047 -0.00320 0.00133
O5 0.00058 0.00302 -0.00234
O6 -0.00335 -0.00078 0.00173
O7 -0.00145 0.00014 0.00041
O8 -0.00252 0.00000 0.00230
O9 -0.00040 -0.00188 -0.00114
O10 0.00082 0.00157 0.00211
O11 0.00043 0.00056 -0.00013
O12 0.00086 0.00191 0.00111
O13 0.00122 0.00038 -0.00039
O14 0.00249 0.00098 -0.00046
O15 0.00184 0.00192 0.00147
O16 0.00066 -0.00013 -0.00025
O17 0.00100 -0.00123 -0.00116
O18 -0.00001 -0.00148 0.00016
O19 -0.00239 -0.00109 -0.00064
O20 -0.00373 -0.00041 0.00001
O21 0.00153 0.00076 0.00171
O22 0.00081 0.00334 -0.00088
O23 0.00057 -0.00324 0.00268
O24 0.00169 -0.00038 -0.00151
O25 -0.01886 -0.00029 -0.00044
O26 -0.00457 0.00168 0.00046
O27 -0.04647 0.01949 0.02620
O28 -0.03113 -0.01389 0.01659
O29 -0.02894 0.01444 -0.01689
O30 -0.04338 -0.01875 -0.02260
O31 0.35577 0.00174 -0.00460
O32 0.00359 0.00005 -0.00014
O33 0.00329 -0.01488 -0.01049
O34 -0.00123 0.02211 -0.01138
O35 0.00158 -0.02185 0.01114
O36 0.00407 0.01513 0.00982
K1 0.00178 0.00040 -0.00049
K2 0.00086 0.00115 0.00098
K3 -0.00483 -0.00037 -0.00014
K4 -0.00070 0.00060 0.00048
Ag1 -0.00110 0.00100 -0.00098
Ag2 -0.00052 -0.00142 0.00137
Sb1 -0.02173 0.00098 -0.00004
Sb2 0.00168 0.00136 -0.00145
Sb3 0.00062 -0.00175 -0.00341
Sb4 -0.00126 -0.00088 0.00412
Sb5 -0.00268 0.00224 -0.00215
Sb6 -0.02056 -0.00043 0.00188
Sb7 0.00153 -0.00172 0.00210
Sb8 -0.00078 -0.00176 -0.00030
Sb9 0.02413 -0.00121 -0.00035
Sb10 0.02685 -0.00019 -0.00168
Sb11 -0.09380 0.02715 0.00611
Sb12 -0.09488 -0.02983 -0.00563
Hg1 0.00383 -0.00143 0.00282
Hg2 -0.00129 0.00254 -0.00216
Hg3 0.00086 -0.00059 0.00103
Hg4 -0.01678 -0.00085 -0.00127
Tl1 -0.00010 -0.00104 -0.00376
Tl2 0.00076 -0.00064 -0.00097

O31 moved by -0.00003 0.01500 0.00000
O1 0.00043 0.00303 -0.00120
O2 0.00026 -0.00013 -0.00316
O3 -0.00084 -0.00015 -0.00074
O4 0.00131 0.00331 -0.00225
O5 -0.00035 0.00445 -0.00250
O6 -0.00306 -0.00033 0.00083
O7 -0.00018 0.00126 0.00028
O8 0.00083 -0.00045 0.00489
O9 -0.00037 0.00286 0.00200
O10 0.00029 0.00216 0.00257
O11 0.00069 0.00097 0.00117
O12 0.00111 0.00197 0.00046
O13 0.00002 0.00194 -0.00180
O14 0.00021 0.00150 0.00448
O15 0.00061 0.00412 0.00267
O16 0.00150 -0.00018 0.00143
O17 -0.00100 -0.00179 0.00075
O18 0.00063 0.00460 0.00381
O19 -0.00119 -0.00073 0.00060
O20 -0.00057 -0.00050 -0.00262
O21 0.00152 -0.00002 0.00038
O22 0.00012 0.00318 -0.00069
O23 0.00109 0.00052 -0.00004
O24 0.00171 -0.00089 -0.00257
O25 -0.00003 -0.00261 -0.00124
O26 0.00029 0.00393 -0.00050
O27 -0.01517 -0.00370 0.00665
O28 0.00645 -0.00198 -0.00771
O29 -0.00575 -0.00281 -0.00542
O30 0.01467 -0.00291 0.00522
O31 0.00266 -0.14183 0.00086
O32 0.00040 0.00437 0.00002
O33 0.00766 0.00718 0.00719
O34 -0.01506 0.01375 -0.01050
O35 0.01440 0.01378 -0.01557
O36 -0.00843 0.00932 0.00995
K1 -0.00067 -0.00050 -0.00138
K2 0.00012 0.00207 -0.00186
K3 -0.00107 0.01406 -0.01097
K4 -0.00083 -0.00284 0.00042
Ag1 -0.00112 0.00089 -0.00010
Ag2 0.00006 0.00118 -0.00115
Sb1 0.00232 -0.01340 0.00806
Sb2 0.00164 0.00104 0.00179
Sb3 0.00018 -0.00570 0.00013
Sb4 -0.00077 -0.00501 0.00154
Sb5 -0.00180 0.00015 -0.00591
Sb6 -0.00052 -0.01490 -0.00649
Sb7 0.00149 -0.00411 -0.00122
Sb8 -0.00071 -0.00391 0.00092
Sb9 -0.00043 -0.00245 0.00225
Sb10 -0.00121 -0.00798 -0.00428
Sb11 -0.03399 0.05465 0.01122
Sb12 0.03206 0.05555 0.00794
Hg1 0.00064 -0.00268 0.00405
Hg2 -0.00188 0.00570 0.00234
Hg3 -0.00044 -0.00142 -0.00442
Hg4 -0.00029 0.00514 0.00157
Tl1 0.00139 0.00141 -0.00097
Tl2 -0.00102 -0.00411 -0.00121

O31 moved by 0.00003 -0.01500 0.00000
O1 0.00031 -0.00024 -0.00064
O2 0.00089 -0.00041 0.00517
O3 -0.00090 -0.00063 0.00040
O4 -0.00106 -0.00442 0.00168
O5 0.00109 -0.00400 0.00174
O6 -0.00290 -0.00123 0.00199
O7 0.00007 -0.00084 0.00025
O8 0.00056 0.00031 -0.00175
O9 0.00008 -0.00167 -0.00085
O10 0.00130 0.00101 0.00093
O11 -0.00013 -0.00025 -0.00068
O12 0.00081 -0.00299 -0.00197
O13 -0.00027 -0.00110 0.00136
O14 0.00026 -0.00002 -0.00547
O15 0.00245 -0.00393 -0.00194
O16 -0.00084 -0.00003 -0.00211
O17 0.00208 -0.00075 -0.00272
O18 -0.00133 -0.00335 -0.00090
O19 -0.00105 -0.00146 -0.00169
O20 -0.00044 -0.00046 0.00255
O21 0.00200 0.00109 0.00353
O22 0.00161 -0.00065 0.00176
O23 0.00021 -0.00280 0.00277
O24 0.00212 0.00057 -0.00027
O25 -0.00057 0.00160 0.00028
O26 -0.00001 -0.00032 0.00135
O27 0.01618 0.00232 -0.00517
O28 -0.00772 0.00291 0.00443
O29 0.00658 0.00269 0.00427
O30 -0.01393 0.00238 -0.00558
O31 -0.00291 0.13837 -0.00161
O32 0.00000 -0.00353 0.00014
O33 -0.00854 -0.00908 -0.00979
O34 0.01473 -0.01212 0.01514
O35 -0.01310 -0.01379 0.01039
O36 0.00921 -0.00889 -0.01038
K1 -0.00083 0.00138 0.00041
K2 0.00105 -0.00012 0.00004
K3 -0.00011 -0.01446 0.01030
K4 -0.00017 0.00298 0.00082
Ag1 -0.00091 0.00057 -0.00146
Ag2 -0.00129 -0.00294 -0.00158
Sb1 -0.00020 0.01330 -0.00752
Sb2 0.00135 0.00181 -0.00514
Sb3 0.00112 0.00235 -0.00055
Sb4 -0.00175 0.00340 0.00090
Sb5 -0.00200 0.00473 0.00208
Sb6 -0.00044 0.01439 0.00913
Sb7 0.00164 0.00068 0.00051
Sb8 -0.00070 0.00029 0.00231
Sb9 -0.00094 0.00133 -0.00324
Sb10 -0.00120 0.00849 0.00272
Sb11 0.03504 -0.05181 -0.00843
Sb12 -0.03119 -0.05361 -0.00907
Hg1 -0.00269 0.00171 -0.00135
Hg2 -0.00202 -0.00174 0.00048
Hg3 0.00014 0.00007 0.00649
Hg4 -0.00221 -0.00592 -0.00356
Tl1 0.00004 -0.00294 0.00021
Tl2 0.00142 0.00180 -0.00112

O31 moved by -0.00431 -0.00611 0.01300
O1 0.00072 0.00324 -0.00070
O2 0.00102 -0.00111 0.00380
O3 -0.00118 0.00011 0.00169
O4 -0.00038 -0.00330 0.00048
O5 0.00042 -0.00134 -0.00026
O6 -0.00363 -0.00060 0.00436
O7 -0.00021 0.00001 0.00088
O8 -0.00031 0.00085 0.00298
O9 0.00005 0.00025 -0.00089
O10 0.00009 0.00293 0.00338
O11 0.00086 0.00117 0.00123
O12 0.00063 0.00066 -0.00120
O13 0.00015 -0.00157 0.00292
O14 0.00091 0.00202 0.00252
O15 0.00154 0.00125 0.00162
O16 0.00171 -0.00086 0.00227
O17 -0.00093 -0.00196 0.00196
O18 0.00000 0.00076 0.00175
O19 -0.00145 -0.00227 0.00166
O20 -0.00153 -0.00190 0.00636
O21 0.00197 -0.00030 0.00417
O22 0.00191 -0.00108 0.00188
O23 -0.00010 -0.00443 0.00361
O24 0.00179 -0.00087 0.00065
O25 -0.00568 0.00024 -0.00387
O26 -0.00135 0.00079 -0.00563
O27 -0.02550 0.00953 0.00481
O28 -0.02514 -0.00844 0.00941
O29 0.00722 -0.00045 -0.00102
O30 -0.00161 -0.00165 -0.00953
O31 0.10607 0.05551 -0.09613
O32 0.00121 -0.00026 -0.00445
O33 0.00378 0.00344 -0.00336
O34 0.01183 -0.00688 0.00318
O35 -0.01127 -0.02165 0.00627
O36 -0.00187 0.01353 0.00393
K1 0.00001 -0.00038 -0.00072
K2 0.00047 0.00012 -0.00247
K3 -0.00140 -0.01280 0.01062
K4 -0.00011 0.00161 0.00203
Ag1 -0.00109 0.00095 -0.00191
Ag2 -0.00012 -0.00099 -0.00160
Sb1 -0.00597 0.01019 -0.00057
Sb2 0.00201 0.00410 -0.00767
Sb3 0.00164 -0.00268 -0.00309
Sb4 -0.00237 -0.00123 0.00027
Sb5 -0.00212 -0.00021 -0.00562
Sb6 -0.00642 -0.00724 0.00138
Sb7 0.00035 0.00174 -0.00513
Sb8 0.00051 0.00154 -0.00460
Sb9 0.00598 0.01082 -0.00129
Sb10 0.00694 -0.00736 0.00189
Sb11 -0.00699 -0.00794 0.02896
Sb12 -0.04755 -0.02589 0.02483
Hg1 -0.00074 0.00119 0.00063
Hg2 -0.00118 0.00253 -0.00153
Hg3 -0.00006 0.00048 -0.00568
Hg4 -0.00501 -0.00206 0.02646
Tl1 0.00083 -0.00181 -0.00664
Tl2 0.00069 -0.00003 0.00067

O31 moved by 0.00431 0.00611 -0.01300
O1 0.00003 -0.00044 -0.00116
O2 0.00013 0.00059 -0.00181
O3 -0.00055 -0.00090 -0.00204
O4 0.00063 0.00217 -0.00105
O5 0.00032 0.00182 -0.00051
O6 -0.00232 -0.00096 -0.00156
O7 0.00009 0.00040 -0.00035
O8 0.00170 -0.00099 0.00018
O9 -0.00036 0.00094 0.00203
O10 0.00150 0.00023 0.00012
O11 -0.00030 -0.00045 -0.00074
O12 0.00131 -0.00167 -0.00030
O13 -0.00041 0.00242 -0.00336
O14 -0.00045 -0.00053 -0.00347
O15 0.00152 -0.00104 -0.00088
O16 -0.00105 0.00065 -0.00295
O17 0.00201 -0.00059 -0.00391
O18 -0.00070 0.00054 0.00117
O19 -0.00079 0.00009 -0.00275
O20 0.00054 0.00095 -0.00647
O21 0.00155 0.00137 -0.00028
O22 -0.00018 0.00363 -0.00081
O23 0.00139 0.00219 -0.00090
O24 0.00204 0.00056 -0.00349
O25 0.00507 -0.00125 0.00292
O26 0.00163 0.00285 0.00651
O27 0.02600 -0.01056 -0.00320
O28 0.02447 0.00961 -0.01299
O29 -0.00636 0.00035 -0.00007
O30 0.00222 0.00116 0.00914
O31 -0.10466 -0.05962 0.09410
O32 -0.00080 0.00110 0.00458
O33 -0.00441 -0.00517 0.00101
O34 -0.01239 0.00861 0.00119
O35 0.01256 0.02122 -0.01149
O36 0.00241 -0.01308 -0.00411
K1 -0.00152 0.00126 -0.00025
K2 0.00070 0.00185 0.00065
K3 0.00018 0.01266 -0.01117
K4 -0.00088 -0.00146 -0.00080
Ag1 -0.00094 0.00050 0.00035
Ag2 -0.00108 -0.00078 -0.00109
Sb1 0.00798 -0.01033 0.00116
Sb2 0.00097 -0.00126 0.00434
Sb3 -0.00033 -0.00066 0.00267
Sb4 -0.00014 -0.00040 0.00219
Sb5 -0.00167 0.00510 0.00175
Sb6 0.00551 0.00658 0.00119
Sb7 0.00278 -0.00520 0.00441
Sb8 -0.00192 -0.00520 0.00783
Sb9 -0.00744 -0.01202 0.00032
Sb10 -0.00928 0.00780 -0.00348
Sb11 0.00646 0.01056 -0.02580
Sb12 0.04864 0.02749 -0.02645
Hg1 -0.00126 -0.00218 0.00208
Hg2 -0.00272 0.00142 0.00434
Hg3 -0.00023 -0.00176 0.00775
Hg4 0.00249 0.00178 -0.02728
Tl1 0.00060 0.00031 0.00594
Tl2 -0.00030 -0.00229 -0.00300

O32 moved by 0.01500 0.00000 0.00000
O1 -0.00175 0.00139 -0.00101
O2 -0.00046 -0.00048 0.00130
O3 -0.00112 -0.00015 0.00129
O4 0.00391 0.00491 -0.01525
O5 0.00546 -0.00508 0.01360
O6 -0.00310 -0.00126 -0.00038
O7 0.00327 -0.00005 -0.00030
O8 0.00083 0.00012 0.00139
O9 0.00133 -0.00010 0.00106
O10 0.00085 0.00177 0.00131
O11 0.00018 0.00033 0.00034
O12 0.00100 0.00112 -0.00198
O13 -0.00247 0.00030 -0.00033
O14 -0.00106 0.00079 -0.00104
O15 0.00541 -0.00663 -0.01538
O16 0.00002 -0.00045 0.00122
O17 0.00031 -0.00092 -0.00285
O18 0.00348 0.00628 0.01650
O19 0.00218 -0.00112 -0.00042
O20 -0.00017 -0.00054 -0.00002
O21 0.00188 0.00037 0.00201
O22 0.00125 0.00252 0.00126
O23 0.00216 -0.00238 0.00107
O24 0.00199 0.00001 -0.00127
O25 0.00433 -0.00052 -0.00051
O26 0.00245 0.00550 0.00095
O27 0.00097 -0.00155 0.00055
O28 0.00094 0.00255 -0.00164
O29 0.00115 -0.00114 -0.00043
O30 0.00166 0.00175 -0.00010
O31 -0.00359 -0.00113 -0.00070
O32 -0.07557 0.01503 0.00067
O33 0.00201 -0.01266 0.00612
O34 0.00508 0.01382 0.01165
O35 0.00407 -0.01242 -0.01189
O36 0.00315 0.01197 -0.00757
K1 -0.00410 0.00073 -0.00039
K2 0.00041 0.00124 -0.00153
K3 0.00032 -0.00040 0.00023
K4 0.00701 -0.01184 0.00046
Ag1 -0.00111 0.00065 -0.00060
Ag2 -0.00107 -0.00113 -0.00254
Sb1 0.02509 0.00169 -0.00282
Sb2 0.00217 0.00159 -0.00184
Sb3 0.00022 -0.00527 0.00471
Sb4 -0.00242 0.00341 -0.00249
Sb5 -0.00081 0.00234 -0.00150
Sb6 0.02515 0.00058 0.00427
Sb7 0.00112 -0.00572 -0.00500
Sb8 -0.00225 0.00268 0.00616
Sb9 -0.00417 -0.00127 -0.00194
Sb10 -0.00435 -0.00125 0.00055
Sb11 -0.00382 -0.00906 0.00095
Sb12 -0.00125 0.00873 0.00029
Hg1 -0.00568 0.00024 0.00100
Hg2 -0.00238 0.00222 0.00282
Hg3 -0.00052 -0.00070 0.00102
Hg4 -0.00030 -0.00049 -0.00114
Tl1 0.00070 -0.00140 0.00105
Tl2 0.00002 -0.00952 -0.00097

O32 moved by -0.01500 0.00000 0.00000
O1 0.00249 0.00140 -0.00084
O2 0.00160 -0.00008 0.00065
O3 -0.00062 -0.00063 -0.00163
O4 -0.00374 -0.00609 0.01487
O5 -0.00466 0.00548 -0.01419
O6 -0.00286 -0.00030 0.00319
O7 -0.00339 0.00047 0.00085
O8 0.00057 -0.00026 0.00176
O9 -0.00164 0.00128 0.00010
O10 0.00074 0.00139 0.00220
O11 0.00038 0.00038 0.00016
O12 0.00095 -0.00216 0.00048
O13 0.00221 0.00052 -0.00009
O14 0.00153 0.00067 0.00013
O15 -0.00231 0.00675 0.01597
O16 0.00064 0.00024 -0.00191
O17 0.00078 -0.00162 0.00088
O18 -0.00427 -0.00511 -0.01380
O19 -0.00443 -0.00105 -0.00069
O20 -0.00084 -0.00041 -0.00007
O21 0.00164 0.00071 0.00189
O22 0.00050 0.00001 -0.00020
O23 -0.00088 0.00010 0.00163
O24 0.00184 -0.00032 -0.00157
O25 -0.00492 -0.00054 -0.00043
O26 -0.00217 -0.00193 -0.00010
O27 0.00005 0.00027 0.00091
O28 -0.00216 -0.00157 -0.00162
O29 -0.00036 0.00106 -0.00068
O30 -0.00092 -0.00218 -0.00028
O31 0.00319 -0.00152 -0.00095
O32 0.07644 -0.01256 -0.00064
O33 -0.00268 0.01099 -0.00861
O34 -0.00577 -0.01187 -0.00715
O35 -0.00239 0.01271 0.00651
O36 -0.00260 -0.01133 0.00727
K1 0.00258 0.00014 -0.00054
K2 0.00075 0.00072 -0.00029
K3 -0.00145 -0.00079 -0.00006
K4 -0.00772 0.01140 0.00081
Ag1 -0.00092 0.00080 -0.00097
Ag2 -0.00015 -0.00063 -0.00019
Sb1 -0.02308 -0.00234 0.00262
Sb2 0.00081 0.00124 -0.00149
Sb3 0.00107 0.00189 -0.00512
Sb4 -0.00008 -0.00504 0.00492
Sb5 -0.00299 0.00254 -0.00237
Sb6 -0.02624 -0.00166 -0.00084
Sb7 0.00200 0.00227 0.00428
Sb8 0.00085 -0.00634 -0.00295
Sb9 0.00279 0.00007 0.00100
Sb10 0.00194 0.00170 -0.00216
Sb11 0.00350 0.01157 0.00198
Sb12 0.00357 -0.00698 -0.00128
Hg1 0.00365 -0.00125 0.00169
Hg2 -0.00153 0.00175 0.00000
Hg3 0.00022 -0.00062 0.00104
Hg4 -0.00221 -0.00040 -0.00094
Tl1 0.00074 -0.00012 -0.00180
Tl2 -0.00007 0.00714 -0.00134

O32 moved by -0.00003 0.01500 0.00000
O1 0.00018 0.00225 -0.00217
O2 0.00051 -0.00131 0.00514
O3 -0.00047 -0.00127 -0.00169
O4 0.00768 -0.00122 -0.01460
O5 -0.00591 -0.00244 -0.00904
O6 -0.00315 -0.00181 -0.00097
O7 0.00034 -0.00012 -0.00137
O8 0.00066 0.00100 0.00213
O9 -0.00103 0.00289 -0.00153
O10 0.00113 0.00213 0.00068
O11 -0.00001 0.00091 -0.00103
O12 0.00137 0.00157 -0.00147
O13 -0.00007 0.00139 0.00126
O14 0.00020 -0.00017 -0.00475
O15 -0.00459 -0.00043 0.01121
O16 -0.00012 -0.00086 0.00165
O17 0.00094 -0.00190 0.00098
O18 0.00668 -0.00038 0.01380
O19 -0.00116 -0.00118 0.00113
O20 -0.00055 0.00057 -0.00072
O21 0.00174 0.00108 0.00335
O22 0.00139 0.00307 0.00108
O23 -0.00033 0.00108 0.00311
O24 0.00218 0.00042 -0.00023
O25 -0.00062 0.00049 -0.00017
O26 -0.00156 0.00652 0.00088
O27 -0.00115 0.00372 0.00215
O28 0.00076 0.00507 -0.00274
O29 -0.00127 0.00467 -0.00163
O30 0.00187 0.00387 0.00111
O31 0.00017 0.00263 0.00037
O32 0.01364 -0.15095 -0.00039
O33 -0.01010 0.00919 -0.01307
O34 0.01025 0.00939 0.01436
O35 -0.01018 0.01167 0.01170
O36 0.00865 0.00894 -0.01022
K1 -0.00075 0.00344 0.00025
K2 0.00080 0.00067 0.00065
K3 -0.00095 -0.00358 -0.00049
K4 -0.01440 0.01793 0.00052
Ag1 -0.00089 0.00096 -0.00128
Ag2 -0.00088 -0.00152 -0.00308
Sb1 0.00463 0.05749 0.05200
Sb2 0.00156 0.00238 -0.00236
Sb3 0.00001 -0.00484 0.00527
Sb4 -0.00120 -0.00188 0.00594
Sb5 -0.00175 0.00317 -0.00099
Sb6 0.00213 0.05889 -0.05011
Sb7 0.00080 -0.00475 -0.00538
Sb8 -0.00018 -0.00417 -0.00385
Sb9 -0.00002 -0.00816 -0.00100
Sb10 -0.00051 -0.00729 -0.00046
Sb11 -0.00490 -0.01239 -0.00002
Sb12 0.00659 -0.01438 -0.00168
Hg1 -0.00172 0.00476 -0.00008
Hg2 -0.00121 0.00088 -0.00116
Hg3 -0.00014 -0.00051 0.00006
Hg4 -0.00139 -0.00274 -0.00275
Tl1 0.00031 -0.00209 0.00220
Tl2 -0.00399 -0.00276 -0.00051

O32 moved by 0.00003 -0.01500 0.00000
O1 0.00056 0.00055 0.00032
O2 0.00064 0.00076 -0.00317
O3 -0.00126 0.00048 0.00134
O4 -0.00750 0.00018 0.01406
O5 0.00669 0.00296 0.00825
O6 -0.00280 0.00025 0.00377
O7 -0.00046 0.00054 0.00190
O8 0.00073 -0.00114 0.00102
O9 0.00073 -0.00169 0.00270
O10 0.00047 0.00103 0.00282
O11 0.00057 -0.00020 0.00152
O12 0.00056 -0.00258 -0.00004
O13 -0.00018 -0.00055 -0.00167
O14 0.00028 0.00163 0.00381
O15 0.00771 0.00067 -0.01043
O16 0.00077 0.00065 -0.00233
O17 0.00014 -0.00065 -0.00293
O18 -0.00744 0.00169 -0.01090
O19 -0.00108 -0.00100 -0.00223
O20 -0.00046 -0.00151 0.00062
O21 0.00178 0.00000 0.00055
O22 0.00035 -0.00052 -0.00002
O23 0.00162 -0.00334 -0.00041
O24 0.00165 -0.00074 -0.00260
O25 0.00003 -0.00155 -0.00078
O26 0.00187 -0.00288 -0.00002
O27 0.00216 -0.00498 -0.00068
O28 -0.00197 -0.00408 -0.00052
O29 0.00205 -0.00473 0.00051
O30 -0.00112 -0.00429 -0.00148
O31 -0.00056 -0.00527 -0.00201
O32 -0.01424 0.15354 0.00036
O33 0.00920 -0.01086 0.01036
O34 -0.01074 -0.00752 -0.00971
O35 0.01160 -0.01138 -0.01682
O36 -0.00791 -0.00832 0.00978
K1 -0.00075 -0.00255 -0.00121
K2 0.00036 0.00129 -0.00246
K3 -0.00018 0.00240 0.00066
K4 0.01443 -0.01885 0.00077
Ag1 -0.00114 0.00049 -0.00029
Ag2 -0.00034 -0.00025 0.00034
Sb1 -0.00245 -0.05819 -0.04972
Sb2 0.00142 0.00047 -0.00097
Sb3 0.00128 0.00145 -0.00565
Sb4 -0.00130 0.00021 -0.00348
Sb5 -0.00205 0.00172 -0.00286
Sb6 -0.00307 -0.06004 0.05111
Sb7 0.00232 0.00129 0.00463
Sb8 -0.00121 0.00049 0.00704
Sb9 -0.00137 0.00693 0.00005
Sb10 -0.00190 0.00771 -0.00114
Sb11 0.00451 0.01485 0.00293
Sb12 -0.00419 0.01603 0.00067
Hg1 -0.00031 -0.00573 0.00278
Hg2 -0.00269 0.00307 0.00396
Hg3 -0.00016 -0.00080 0.00200
Hg4 -0.00112 0.00185 0.00065
Tl1 0.00113 0.00056 -0.00293
Tl2 0.00436 0.00039 -0.00182

O32 moved by -0.00431 -0.00611 0.01300
O1 0.00165 -0.00193 0.00186
O2 0.00134 0.00388 0.00762
O3 -0.00160 0.00123 0.00516
O4 -0.02475 -0.01872 0.04090
O5 0.01776 -0.00664 0.02023
O6 -0.00274 0.00119 0.00962
O7 -0.00183 -0.00236 0.00440
O8 0.00053 -0.00038 0.00451
O9 0.00111 -0.00328 -0.00026
O10 -0.00068 -0.00134 0.00608
O11 0.00164 -0.00274 0.00445
O12 -0.00132 -0.00536 -0.00188
O13 0.00055 0.00389 0.00273
O14 0.00034 -0.00324 0.01154
O15 -0.01273 0.01683 0.02675
O16 0.00005 -0.00091 0.00508
O17 0.00095 -0.00171 0.00570
O18 0.01387 0.01463 0.02071
O19 -0.00187 0.00104 0.00402
O20 -0.00055 -0.00030 0.00433
O21 0.00124 0.00292 0.00600
O22 0.00276 0.00391 -0.00120
O23 -0.00147 0.00232 -0.00039
O24 0.00279 0.00245 0.00206
O25 -0.00136 -0.00089 -0.00583
O26 0.00005 -0.00181 -0.00469
O27 0.00047 0.00009 -0.00105
O28 -0.00270 -0.00409 -0.00210
O29 0.00245 -0.00418 -0.00124
O30 -0.00016 -0.00081 -0.00201
O31 0.00082 -0.00303 -0.00579
O32 0.01692 0.05352 -0.36347
O33 0.01436 -0.02072 -0.00255
O34 0.00493 0.00997 -0.00992
O35 -0.00796 0.01894 -0.01005
O36 -0.01370 -0.02304 0.00180
K1 0.00039 -0.00008 -0.00023
K2 0.00004 0.00238 -0.00378
K3 -0.00061 -0.00034 0.00113
K4 0.00371 -0.00462 0.00591
Ag1 -0.00102 -0.00088 -0.00283
Ag2 -0.00100 -0.00204 -0.00260
Sb1 -0.00422 0.01363 0.10371
Sb2 0.00113 -0.00224 -0.01053
Sb3 0.00291 0.01489 -0.01737
Sb4 -0.00207 0.01044 -0.01059
Sb5 -0.00184 0.00558 -0.01251
Sb6 -0.01235 -0.05858 0.13533
Sb7 -0.00020 -0.01371 -0.01175
Sb8 0.00188 -0.01632 -0.01281
Sb9 -0.00006 0.00109 0.00186
Sb10 -0.00014 0.00557 0.00127
Sb11 0.00348 0.01041 0.02514
Sb12 -0.00076 0.00566 0.02543
Hg1 -0.00194 -0.00583 0.00178
Hg2 -0.00232 -0.00048 -0.00179
Hg3 -0.00002 0.00083 -0.00212
Hg4 -0.00168 0.00040 -0.00034
Tl1 0.00198 0.00226 -0.00596
Tl2 0.00355 0.00261 0.01048

O32 moved by 0.00431 0.00611 -0.01300
O1 -0.00087 0.00470 -0.00371
O2 -0.00019 -0.00442 -0.00574
O3 -0.00013 -0.00201 -0.00552
O4 0.02420 0.01727 -0.04031
O5 -0.01669 0.00712 -0.02087
O6 -0.00320 -0.00272 -0.00676
O7 0.00164 0.00277 -0.00385
O8 0.00086 0.00023 -0.00140
O9 -0.00142 0.00447 0.00136
O10 0.00228 0.00451 -0.00261
O11 -0.00108 0.00346 -0.00398
O12 0.00322 0.00430 0.00032
O13 -0.00083 -0.00311 -0.00317
O14 0.00012 0.00471 -0.01249
O15 0.01635 -0.01713 -0.02669
O16 0.00061 0.00070 -0.00582
O17 0.00013 -0.00084 -0.00775
O18 -0.01498 -0.01371 -0.01806
O19 -0.00034 -0.00323 -0.00519
O20 -0.00045 -0.00064 -0.00443
O21 0.00228 -0.00186 -0.00213
O22 -0.00103 -0.00141 0.00230
O23 0.00278 -0.00465 0.00316
O24 0.00104 -0.00278 -0.00493
O25 0.00077 -0.00018 0.00496
O26 0.00021 0.00550 0.00560
O27 0.00055 -0.00137 0.00252
O28 0.00152 0.00514 -0.00114
O29 -0.00168 0.00414 0.00014
O30 0.00090 0.00036 0.00163
O31 -0.00122 0.00040 0.00420
O32 -0.01665 -0.06213 0.37348
O33 -0.01541 0.01927 0.00026
O34 -0.00583 -0.00848 0.01422
O35 0.00976 -0.01894 0.00444
O36 0.01473 0.02424 -0.00207
K1 -0.00192 0.00096 -0.00076
K2 0.00113 -0.00043 0.00198
K3 -0.00052 -0.00087 -0.00099
K4 -0.00476 0.00494 -0.00477
Ag1 -0.00100 0.00232 0.00128
Ag2 -0.00022 0.00029 -0.00009
Sb1 0.00702 -0.01005 -0.09623
Sb2 0.00183 0.00504 0.00724
Sb3 -0.00160 -0.01816 0.01694
Sb4 -0.00043 -0.01210 0.01312
Sb5 -0.00195 -0.00070 0.00875
Sb6 0.01141 0.06418 -0.14930
Sb7 0.00332 0.01036 0.01110
Sb8 -0.00330 0.01286 0.01618
Sb9 -0.00134 -0.00233 -0.00289
Sb10 -0.00223 -0.00516 -0.00283
Sb11 -0.00384 -0.00793 -0.02261
Sb12 0.00308 -0.00391 -0.02667
Hg1 -0.00006 0.00479 0.00097
Hg2 -0.00159 0.00447 0.00466
Hg3 -0.00028 -0.00216 0.00421
Hg4 -0.00083 -0.00128 -0.00174
Tl1 -0.00055 -0.00381 0.00525
Tl2 -0.00331 -0.00504 -0.01277

O33 moved by 0.01500 0.00000 0.00000
O1 0.00058 0.00143 -0.00096
O2 0.00029 0.00032 -0.00002
O3 -0.00125 -0.00044 0.00125
O4 -0.00135 -0.00079 0.00105
O5 0.00169 -0.00006 0.00147
O6 -0.00188 0.00002 0.00146
O7 -0.00024 0.00039 0.00018
O8 0.00067 -0.00043 0.00029
O9 0.00043 -0.00038 -0.00011
O10 0.00207 0.00278 -0.00058
O11 -0.00135 0.00182 -0.00073
O12 0.00052 -0.00108 -0.00191
O13 -0.00065 -0.00020 -0.00029
O14 0.00422 -0.00524 -0.02009
O15 0.00775 -0.00390 -0.00167
O16 -0.00101 -0.00141 -0.00114
O17 0.00186 -0.00310 -0.00214
O18 -0.00573 -0.00241 -0.00097
O19 -0.00106 -0.00060 0.00006
O20 0.00104 -0.00145 0.00240
O21 0.00228 0.00004 0.00184
O22 -0.00041 -0.00298 0.00262
O23 0.00158 -0.00230 0.00162
O24 0.00150 -0.00067 -0.00133
O25 0.03799 -0.01061 -0.01503
O26 0.00160 0.00050 -0.00130
O27 -0.00066 -0.00221 -0.00219
O28 0.00363 0.00237 -0.00073
O29 0.00788 -0.02281 0.00208
O30 0.00244 -0.00274 -0.00246
O31 -0.00389 0.00678 0.00649
O32 0.00251 -0.00931 0.01362
O33 -0.22177 0.14898 0.05844
O34 0.00386 0.00358 0.00311
O35 -0.00697 0.00469 -0.00701
O36 0.03941 0.00674 0.00564
K1 0.00812 0.00405 0.00142
K2 0.00442 -0.00259 0.00250
K3 0.00058 -0.00053 0.00004
K4 -0.00141 0.00124 0.00058
Ag1 -0.00079 0.00057 -0.00047
Ag2 -0.00066 -0.00077 -0.00103
Sb1 0.00379 -0.00773 -0.01022
Sb2 0.00066 0.00169 -0.00309
Sb3 0.00077 -0.00171 0.00075
Sb4 -0.00128 -0.00099 0.00067
Sb5 -0.00062 0.00581 0.00713
Sb6 0.11081 -0.08046 -0.01709
Sb7 0.00357 0.00215 0.00057
Sb8 -0.00255 0.00046 0.00217
Sb9 -0.00995 0.00652 -0.00300
Sb10 -0.00144 0.00199 0.00202
Sb11 -0.02218 -0.00618 -0.01347
Sb12 0.03480 -0.02215 -0.01866
Hg1 -0.00177 -0.00201 0.00307
Hg2 -0.00202 0.00233 0.00243
Hg3 -0.00033 -0.00064 0.00086
Hg4 -0.00083 -0.00060 -0.00179
Tl1 -0.00143 -0.00421 0.00195
Tl2 0.00219 -0.00153 -0.00031

O33 moved by -0.01500 0.00000 0.00000
O1 0.00016 0.00137 -0.00089
O2 0.00084 -0.00084 0.00199
O3 -0.00048 -0.00034 -0.00159
O4 0.00159 -0.00029 -0.00161
O5 -0.00094 0.00052 -0.00221
O6 -0.00407 -0.00158 0.00134
O7 0.00013 0.00002 0.00035
O8 0.00072 0.00029 0.00284
O9 -0.00073 0.00157 0.00125
O10 -0.00045 0.00040 0.00404
O11 0.00188 -0.00109 0.00119
O12 0.00141 0.00005 0.00039
O13 0.00038 0.00101 -0.00013
O14 -0.00368 0.00667 0.01863
O15 -0.00474 0.00407 0.00242
O16 0.00165 0.00118 0.00044
O17 -0.00076 0.00052 0.00015
O18 0.00491 0.00363 0.00388
O19 -0.00118 -0.00160 -0.00118
O20 -0.00203 0.00050 -0.00248
O21 0.00124 0.00103 0.00206
O22 0.00215 0.00550 -0.00153
O23 -0.00029 0.00002 0.00111
O24 0.00233 0.00035 -0.00152
O25 -0.03917 0.00970 0.01458
O26 -0.00131 0.00313 0.00217
O27 0.00170 0.00090 0.00360
O28 -0.00481 -0.00129 -0.00255
O29 -0.00690 0.02279 -0.00321
O30 -0.00172 0.00236 0.00210
O31 0.00328 -0.00941 -0.00818
O32 -0.00218 0.00999 -0.01320
O33 0.21527 -0.14303 -0.05806
O34 -0.00462 -0.00182 0.00137
O35 0.00858 -0.00446 0.00128
O36 -0.03763 -0.00603 -0.00577
K1 -0.01055 -0.00364 -0.00267
K2 -0.00321 0.00457 -0.00440
K3 -0.00170 -0.00065 0.00011
K4 0.00042 -0.00106 0.00065
Ag1 -0.00124 0.00088 -0.00109
Ag2 -0.00056 -0.00099 -0.00170
Sb1 -0.00151 0.00750 0.01076
Sb2 0.00231 0.00115 -0.00023
Sb3 0.00053 -0.00165 -0.00113
Sb4 -0.00122 -0.00064 0.00178
Sb5 -0.00316 -0.00088 -0.01090
Sb6 -0.10586 0.07249 0.01731
Sb7 -0.00045 -0.00554 -0.00129
Sb8 0.00114 -0.00402 0.00109
Sb9 0.00847 -0.00770 0.00201
Sb10 -0.00099 -0.00156 -0.00360
Sb11 0.02192 0.00838 0.01615
Sb12 -0.03207 0.02396 0.01774
Hg1 -0.00029 0.00102 -0.00037
Hg2 -0.00190 0.00165 0.00043
Hg3 0.00003 -0.00068 0.00123
Hg4 -0.00168 -0.00027 -0.00025
Tl1 0.00287 0.00264 -0.00265
Tl2 -0.00181 -0.00078 -0.00203

O33 moved by -0.00003 0.01500 0.00000
O1 0.00016 0.00170 -0.00112
O2 0.00086 -0.00108 0.00217
O3 -0.00019 -0.00065 -0.00186
O4 0.00131 -0.00071 -0.00351
O5 -0.00172 0.00055 -0.00364
O6 -0.00335 -0.00142 -0.00058
O7 0.00004 0.00001 -0.00026
O8 0.00061 0.00048 0.00460
O9 -0.00079 0.00250 0.00154
O10 -0.00074 -0.00031 0.00413
O11 0.00190 -0.00148 0.00169
O12 0.00142 0.00181 -0.00025
O13 -0.00241 0.00417 0.00166
O14 -0.00645 0.00032 0.01785
O15 -0.00296 0.00471 0.00244
O16 0.00108 -0.00021 0.00445
O17 -0.00074 -0.00017 0.00191
O18 0.00370 0.03761 0.02201
O19 0.00103 0.00049 0.00183
O20 -0.00173 0.00177 -0.00475
O21 0.00087 0.00229 0.00288
O22 0.00512 0.01317 -0.00376
O23 -0.00053 0.00223 0.00029
O24 0.00267 0.00151 -0.00068
O25 -0.01831 -0.00222 0.00504
O26 -0.00148 0.00746 0.00361
O27 -0.00048 0.00310 0.00691
O28 -0.00349 -0.00011 -0.00305
O29 -0.02370 0.04065 -0.00401
O30 0.00276 0.00215 0.00317
O31 0.01385 0.00689 0.01269
O32 -0.01150 0.01034 -0.02201
O33 0.14403 -0.26962 -0.14131
O34 -0.00310 -0.00468 0.00350
O35 0.00580 -0.01166 0.00090
O36 -0.00468 -0.01413 -0.00662
K1 0.00297 0.00634 0.00203
K2 -0.00259 0.00712 -0.00417
K3 -0.00206 -0.00455 0.00136
K4 0.00056 -0.00242 0.00112
Ag1 -0.00105 0.00033 -0.00137
Ag2 -0.00061 -0.00091 -0.00256
Sb1 -0.00130 0.01394 0.01498
Sb2 0.00152 -0.00072 0.00051
Sb3 0.00086 -0.00178 0.00074
Sb4 -0.00145 -0.00125 0.00225
Sb5 -0.00178 0.00030 -0.01287
Sb6 -0.06841 0.08969 0.01999
Sb7 -0.00345 -0.01617 -0.01260
Sb8 0.00125 -0.00735 -0.00124
Sb9 0.01258 -0.01825 0.00538
Sb10 -0.00115 -0.00544 -0.00563
Sb11 -0.00111 0.01033 0.00627
Sb12 -0.02745 0.09767 0.08113
Hg1 -0.00074 0.00175 0.00069
Hg2 -0.00176 0.00185 -0.00035
Hg3 -0.00041 -0.00022 -0.00164
Hg4 -0.00105 -0.00287 -0.00663
Tl1 0.00097 0.00160 0.00170
Tl2 -0.00322 -0.00649 0.00300

O33 moved by 0.00003 -0.01500 0.00000
O1 0.00057 0.00110 -0.00073
O2 0.00027 0.00056 -0.00020
O3 -0.00154 -0.00015 0.00152
O4 -0.00106 -0.00039 0.00295
O5 0.00248 -0.00009 0.00291
O6 -0.00262 -0.00014 0.00337
O7 -0.00015 0.00041 0.00080
O8 0.00079 -0.00062 -0.00145
O9 0.00048 -0.00130 -0.00038
O10 0.00234 0.00348 -0.00063
O11 -0.00135 0.00220 -0.00119
O12 0.00051 -0.00283 -0.00125
O13 0.00223 -0.00338 -0.00211
O14 0.00695 0.00133 -0.01891
O15 0.00598 -0.00445 -0.00167
O16 -0.00041 0.00003 -0.00519
O17 0.00181 -0.00237 -0.00388
O18 -0.00455 -0.03747 -0.01961
O19 -0.00334 -0.00265 -0.00295
O20 0.00070 -0.00274 0.00457
O21 0.00265 -0.00122 0.00100
O22 -0.00338 -0.01063 0.00482
O23 0.00181 -0.00449 0.00242
O24 0.00116 -0.00183 -0.00219
O25 0.01769 0.00094 -0.00600
O26 0.00173 -0.00378 -0.00266
O27 0.00152 -0.00444 -0.00551
O28 0.00222 0.00104 -0.00019
O29 0.02389 -0.03952 0.00275
O30 -0.00198 -0.00258 -0.00354
O31 -0.01394 -0.00938 -0.01410
O32 0.01216 -0.00970 0.02262
O33 -0.14883 0.26824 0.13440
O34 0.00241 0.00648 0.00088
O35 -0.00417 0.01177 -0.00657
O36 0.00502 0.01471 0.00639
K1 -0.00460 -0.00550 -0.00306
K2 0.00370 -0.00514 0.00223
K3 0.00091 0.00335 -0.00120
K4 -0.00155 0.00259 0.00011
Ag1 -0.00098 0.00113 -0.00018
Ag2 -0.00061 -0.00085 -0.00016
Sb1 0.00352 -0.01423 -0.01443
Sb2 0.00146 0.00356 -0.00379
Sb3 0.00044 -0.00157 -0.00116
Sb4 -0.00106 -0.00037 0.00018
Sb5 -0.00203 0.00456 0.00899
Sb6 0.07443 -0.09508 -0.01948
Sb7 0.00660 0.01277 0.01202
Sb8 -0.00266 0.00370 0.00448
Sb9 -0.01381 0.01699 -0.00631
Sb10 -0.00125 0.00586 0.00399
Sb11 0.00071 -0.00767 -0.00326
Sb12 0.02747 -0.09157 -0.07507
Hg1 -0.00131 -0.00275 0.00203
Hg2 -0.00215 0.00213 0.00319
Hg3 0.00011 -0.00111 0.00371
Hg4 -0.00145 0.00197 0.00452
Tl1 0.00048 -0.00309 -0.00245
Tl2 0.00362 0.00418 -0.00537

O33 moved by -0.00431 -0.00611 0.01300
O1 0.00056 0.00100 0.00045
O2 0.00194 -0.00159 0.00627
O3 -0.00079 -0.00228 0.00263
O4 -0.00102 -0.00360 0.00225
O5 0.00143 -0.00152 0.00173
O6 -0.00385 -0.00178 0.00399
O7 -0.00013 -0.00089 0.00171
O8 0.00059 0.00105 0.00386
O9 -0.00026 0.00086 0.00170
O10 -0.00110 -0.00002 0.00599
O11 0.00104 -0.00031 0.00434
O12 0.00097 -0.00071 0.00064
O13 -0.00027 0.00064 0.00003
O14 -0.01259 0.01156 0.02622
O15 0.00057 0.00132 -0.00103
O16 0.00214 0.00227 0.00084
O17 -0.00152 0.00187 0.00071
O18 0.00204 0.00552 -0.00154
O19 -0.00071 -0.00083 -0.00035
O20 -0.00019 -0.00261 -0.00007
O21 0.00174 0.00070 0.00335
O22 0.00118 0.00135 -0.00009
O23 0.00064 -0.00125 0.00074
O24 0.00207 0.00007 -0.00011
O25 -0.02169 0.00861 0.00314
O26 0.00024 0.00038 -0.00164
O27 -0.00003 0.00310 0.00317
O28 -0.00061 0.00135 -0.00442
O29 0.00607 -0.00704 -0.00575
O30 0.00005 0.00215 0.00133
O31 0.00318 0.00039 -0.00451
O32 0.01081 -0.01111 0.00122
O33 0.05429 -0.05461 -0.15838
O34 0.00062 0.00121 0.00215
O35 0.00408 0.00040 0.02303
O36 -0.01411 -0.00150 -0.00969
K1 -0.00250 -0.00064 0.00155
K2 0.00358 -0.00362 0.01090
K3 -0.00026 0.00032 0.00102
K4 -0.00077 0.00072 0.00112
Ag1 -0.00093 0.00130 -0.00167
Ag2 -0.00063 -0.00155 -0.00251
Sb1 -0.00904 0.00806 -0.00869
Sb2 0.00139 0.00489 -0.00627
Sb3 0.00084 0.00084 -0.00593
Sb4 -0.00139 0.00170 -0.00432
Sb5 -0.00226 -0.00402 -0.01481
Sb6 -0.01193 -0.00230 0.02961
Sb7 0.00091 -0.00403 -0.00156
Sb8 0.00005 -0.00342 0.00167
Sb9 -0.00215 0.00119 0.00217
Sb10 -0.00092 -0.00179 -0.00201
Sb11 0.00697 0.00085 0.01181
Sb12 -0.02107 0.04315 0.08286
Hg1 -0.00022 0.00107 -0.00066
Hg2 -0.00117 0.00003 -0.00224
Hg3 -0.00016 -0.00109 -0.00019
Hg4 -0.00162 -0.00139 -0.00235
Tl1 0.00410 0.00305 -0.00261
Tl2 0.00181 0.00251 -0.00083

O33 moved by 0.00431 0.00611 -0.01300
O1 0.00018 0.00179 -0.00231
O2 -0.00077 0.00105 -0.00423
O3 -0.00094 0.00151 -0.00299
O4 0.00127 0.00248 -0.00285
O5 -0.00069 0.00197 -0.00250
O6 -0.00211 0.00022 -0.00119
O7 0.00001 0.00130 -0.00118
O8 0.00080 -0.00119 -0.00072
O9 -0.00004 0.00034 -0.00056
O10 0.00272 0.00319 -0.00251
O11 -0.00048 0.00102 -0.00387
O12 0.00096 -0.00032 -0.00216
O13 0.00000 0.00021 -0.00043
O14 0.01337 -0.01029 -0.02775
O15 0.00245 -0.00108 0.00179
O16 -0.00151 -0.00250 -0.00150
O17 0.00263 -0.00446 -0.00267
O18 -0.00275 -0.00415 0.00457
O19 -0.00152 -0.00135 -0.00073
O20 -0.00082 0.00169 0.00000
O21 0.00177 0.00039 0.00056
O22 0.00058 0.00121 0.00116
O23 0.00064 -0.00101 0.00198
O24 0.00177 -0.00037 -0.00272
O25 0.02065 -0.00956 -0.00399
O26 0.00003 0.00325 0.00249
O27 0.00105 -0.00439 -0.00175
O28 -0.00061 -0.00036 0.00116
O29 -0.00530 0.00701 0.00458
O30 0.00068 -0.00255 -0.00170
O31 -0.00352 -0.00306 0.00277
O32 -0.01025 0.01178 -0.00113
O33 -0.05330 0.04904 0.15501
O34 -0.00133 0.00057 0.00223
O35 -0.00235 -0.00022 -0.02774
O36 0.01461 0.00198 0.00952
K1 0.00102 0.00156 -0.00252
K2 -0.00284 0.00598 -0.01362
K3 -0.00087 -0.00153 -0.00087
K4 -0.00021 -0.00056 0.00013
Ag1 -0.00110 0.00014 0.00010
Ag2 -0.00059 -0.00022 -0.00022
Sb1 0.01107 -0.00806 0.00932
Sb2 0.00161 -0.00208 0.00292
Sb3 0.00047 -0.00418 0.00554
Sb4 -0.00112 -0.00332 0.00680
Sb5 -0.00153 0.00894 0.01095
Sb6 0.01026 0.00218 -0.02681
Sb7 0.00219 0.00055 0.00075
Sb8 -0.00145 -0.00022 0.00151
Sb9 0.00074 -0.00242 -0.00316
Sb10 -0.00148 0.00219 0.00044
Sb11 -0.00723 0.00166 -0.00880
Sb12 0.02287 -0.03852 -0.08245
Hg1 -0.00180 -0.00204 0.00336
Hg2 -0.00271 0.00391 0.00502
Hg3 -0.00013 -0.00022 0.00225
Hg4 -0.00090 0.00050 0.00029
Tl1 -0.00270 -0.00459 0.00187
Tl2 -0.00143 -0.00480 -0.00147

O34 moved by 0.01500 0.00000 0.00000
O1 -0.00025 0.00171 -0.00114
O2 0.00593 0.00517 -0.02023
O3 -0.00199 0.00054 -0.00096
O4 0.00490 0.00472 -0.00288
O5 -0.00917 0.00045 -0.00222
O6 -0.00130 0.00011 0.00022
O7 -0.00070 0.00068 -0.00074
O8 0.00063 0.00188 0.00270
O9 -0.00141 0.00426 0.00170
O10 0.00126 0.00244 0.00154
O11 -0.00017 0.00105 0.00027
O12 0.00187 0.00064 -0.00081
O13 -0.00050 0.00073 0.00054
O14 -0.00005 0.00035 -0.00047
O15 0.00017 0.00078 0.00253
O16 -0.00005 -0.00043 0.00073
O17 0.00107 -0.00064 0.00082
O18 0.00125 0.00174 0.00439
O19 -0.00057 -0.00102 -0.00008
O20 -0.00030 -0.00059 -0.00048
O21 0.00544 -0.00136 0.00286
O22 0.00133 0.00211 0.00022
O23 0.00032 -0.00058 0.00163
O24 0.00099 -0.00104 -0.00316
O25 0.03803 0.01087 -0.01563
O26 0.00089 0.00343 -0.00056
O27 0.00425 -0.00174 0.00050
O28 -0.00157 0.00166 -0.00332
O29 0.00237 0.00224 -0.00190
O30 0.00579 0.01913 0.00218
O31 0.00078 -0.01617 0.00640
O32 0.00564 0.01082 0.01286
O33 0.00393 -0.00366 0.00000
O34 -0.20729 -0.13340 0.06287
O35 0.03376 -0.00664 0.00088
O36 -0.00704 -0.00396 -0.00098
K1 -0.00104 0.00152 0.00048
K2 0.00045 0.00102 -0.00062
K3 -0.00052 -0.00063 -0.00032
K4 0.00055 -0.00105 0.00078
Ag1 -0.00012 0.00128 -0.00231
Ag2 -0.00081 0.00449 0.00098
Sb1 0.10106 0.06593 -0.01717
Sb2 0.00071 -0.00090 0.00801
Sb3 -0.00018 -0.00417 0.00162
Sb4 -0.00101 -0.00401 0.00205
Sb5 -0.00139 0.00126 -0.00346
Sb6 0.00177 0.00584 -0.01163
Sb7 0.00147 -0.00221 -0.00162
Sb8 -0.00030 -0.00264 -0.00067
Sb9 -0.00069 -0.00260 0.00082
Sb10 -0.00758 -0.00495 -0.00118
Sb11 0.03460 0.02913 -0.02299
Sb12 -0.02159 0.00796 -0.01483
Hg1 0.01355 -0.00002 0.00670
Hg2 -0.00545 0.00084 0.00414
Hg3 -0.00028 -0.00078 0.00136
Hg4 0.00038 0.00219 0.00126
Tl1 0.00066 -0.00059 -0.00009
Tl2 -0.00245 -0.00318 -0.00158

O34 moved by -0.01500 0.00000 0.00000
O1 0.00099 0.00108 -0.00071
O2 -0.00481 -0.00571 0.02271
O3 0.00028 -0.00135 0.00061
O4 -0.00464 -0.00579 0.00230
O5 0.00996 -0.00005 0.00144
O6 -0.00468 -0.00171 0.00260
O7 0.00060 -0.00022 0.00126
O8 0.00075 -0.00201 0.00042
O9 0.00111 -0.00309 -0.00057
O10 0.00033 0.00072 0.00196
O11 0.00074 -0.00034 0.00022
O12 0.00006 -0.00167 -0.00070
O13 0.00024 0.00010 -0.00094
O14 0.00055 0.00115 -0.00048
O15 0.00290 -0.00057 -0.00179
O16 0.00071 0.00023 -0.00142
O17 0.00002 -0.00188 -0.00276
O18 -0.00195 -0.00049 -0.00150
O19 -0.00167 -0.00114 -0.00102
O20 -0.00071 -0.00036 0.00041
O21 -0.00193 0.00245 0.00111
O22 0.00042 0.00042 0.00086
O23 0.00097 -0.00169 0.00111
O24 0.00286 0.00075 0.00035
O25 -0.03797 -0.01166 0.01407
O26 -0.00063 0.00019 0.00143
O27 -0.00323 0.00056 0.00097
O28 0.00033 -0.00072 0.00012
O29 -0.00155 -0.00227 0.00077
O30 -0.00523 -0.01954 -0.00256
O31 -0.00087 0.01361 -0.00809
O32 -0.00522 -0.01018 -0.01302
O33 -0.00454 0.00184 -0.00248
O34 0.21222 0.14266 -0.06166
O35 -0.03321 0.00694 -0.00635
O36 0.00769 0.00455 0.00107
K1 -0.00043 -0.00064 -0.00144
K2 0.00071 0.00094 -0.00119
K3 -0.00061 -0.00055 0.00046
K4 -0.00154 0.00122 0.00046
Ag1 -0.00190 0.00018 0.00073
Ag2 -0.00047 -0.00626 -0.00367
Sb1 -0.10495 -0.07339 0.02049
Sb2 0.00226 0.00379 -0.01141
Sb3 0.00150 0.00087 -0.00205
Sb4 -0.00152 0.00243 0.00040
Sb5 -0.00240 0.00361 -0.00040
Sb6 -0.00293 -0.00654 0.01428
Sb7 0.00166 -0.00123 0.00090
Sb8 -0.00109 -0.00100 0.00384
Sb9 -0.00067 0.00138 -0.00180
Sb10 0.00527 0.00543 -0.00038
Sb11 -0.03518 -0.02647 0.02577
Sb12 0.02379 -0.00656 0.01397
Hg1 -0.01467 -0.00147 -0.00343
Hg2 0.00161 0.00311 -0.00131
Hg3 -0.00002 -0.00054 0.00071
Hg4 -0.00294 -0.00307 -0.00328
Tl1 0.00078 -0.00091 -0.00070
Tl2 0.00286 0.00088 -0.00074

O34 moved by -0.00003 0.01500 0.00000
O1 0.00351 0.00574 -0.00273
O2 0.00435 -0.00236 -0.01450
O3 -0.00081 -0.00096 -0.00445
O4 0.00555 0.00299 -0.00128
O5 -0.00298 0.04380 -0.02633
O6 -0.00209 0.00020 -0.00081
O7 -0.00346 0.00127 -0.00080
O8 0.00179 0.00005 0.00574
O9 -0.00403 0.01162 0.00471
O10 0.00141 0.00351 0.00074
O11 -0.00025 0.00223 -0.00070
O12 0.00169 0.00291 0.00043
O13 -0.00007 0.00036 -0.00076
O14 -0.00025 -0.00007 -0.00238
O15 0.00020 -0.00011 0.00258
O16 0.00043 -0.00103 0.00088
O17 -0.00005 -0.00280 0.00033
O18 0.00133 0.00130 0.00520
O19 -0.00102 -0.00197 0.00037
O20 -0.00038 0.00019 -0.00384
O21 0.00244 -0.00106 -0.00152
O22 0.00142 0.00321 -0.00067
O23 0.00008 0.00059 0.00018
O24 0.00097 -0.00192 -0.00339
O25 0.01755 -0.00181 -0.00539
O26 0.00152 0.00664 -0.00161
O27 0.00081 -0.00082 0.00360
O28 0.00038 0.00462 -0.00791
O29 -0.00181 0.00269 -0.00378
O30 0.02051 0.03837 0.00440
O31 -0.02179 0.01175 -0.01094
O32 0.01290 0.00880 0.01876
O33 0.00235 -0.00647 -0.00257
O34 -0.13601 -0.26597 0.15570
O35 0.00559 -0.01284 0.00459
O36 -0.00427 -0.01138 -0.00506
K1 -0.00081 0.00192 -0.00045
K2 0.00059 0.00083 0.00034
K3 -0.00058 -0.00278 0.00154
K4 0.00054 -0.00375 -0.00101
Ag1 -0.00098 0.00136 -0.00001
Ag2 0.00169 0.00219 -0.00252
Sb1 0.07014 0.08992 -0.02513
Sb2 0.00139 -0.00057 0.00771
Sb3 -0.00091 -0.00701 0.00135
Sb4 0.00373 -0.01714 0.01441
Sb5 -0.00181 0.00095 -0.00245
Sb6 0.00307 0.01396 -0.01216
Sb7 0.00086 -0.00187 -0.00085
Sb8 -0.00034 -0.00073 0.00231
Sb9 -0.00066 -0.00615 0.00456
Sb10 -0.01180 -0.01543 -0.00749
Sb11 0.02372 0.09190 -0.07377
Sb12 0.00499 0.01068 -0.00403
Hg1 0.00083 0.00353 -0.00194
Hg2 -0.00165 0.00685 0.00103
Hg3 -0.00029 -0.00062 -0.00097
Hg4 0.00268 -0.00420 -0.00773
Tl1 0.00055 -0.00130 0.00249
Tl2 -0.00242 -0.00384 -0.00204

O34 moved by 0.00003 -0.01500 0.00000
O1 -0.00287 -0.00299 0.00092
O2 -0.00320 0.00204 0.01650
O3 -0.00094 0.00023 0.00418
O4 -0.00524 -0.00400 0.00068
O5 0.00390 -0.04478 0.02629
O6 -0.00385 -0.00172 0.00362
O7 0.00345 -0.00084 0.00137
O8 -0.00037 -0.00023 -0.00250
O9 0.00374 -0.01044 -0.00355
O10 0.00018 -0.00036 0.00278
O11 0.00082 -0.00153 0.00121
O12 0.00025 -0.00393 -0.00194
O13 -0.00018 0.00046 0.00033
O14 0.00073 0.00155 0.00143
O15 0.00287 0.00030 -0.00186
O16 0.00023 0.00081 -0.00157
O17 0.00114 0.00022 -0.00229
O18 -0.00204 -0.00005 -0.00232
O19 -0.00122 -0.00021 -0.00147
O20 -0.00063 -0.00112 0.00374
O21 0.00106 0.00214 0.00538
O22 0.00034 -0.00066 0.00172
O23 0.00120 -0.00285 0.00251
O24 0.00287 0.00161 0.00053
O25 -0.01808 0.00052 0.00445
O26 -0.00121 -0.00296 0.00238
O27 0.00024 -0.00049 -0.00212
O28 -0.00162 -0.00370 0.00469
O29 0.00256 -0.00276 0.00265
O30 -0.01919 -0.03756 -0.00464
O31 0.02087 -0.01410 0.00899
O32 -0.01276 -0.00812 -0.01897
O33 -0.00303 0.00467 0.00014
O34 0.13930 0.26747 -0.14743
O35 -0.00372 0.01301 -0.01000
O36 0.00484 0.01181 0.00501
K1 -0.00068 -0.00105 -0.00052
K2 0.00057 0.00113 -0.00216
K3 -0.00056 0.00158 -0.00136
K4 -0.00152 0.00392 0.00228
Ag1 -0.00106 0.00008 -0.00154
Ag2 -0.00284 -0.00393 -0.00012
Sb1 -0.07453 -0.09421 0.02794
Sb2 0.00165 0.00334 -0.01099
Sb3 0.00222 0.00362 -0.00178
Sb4 -0.00629 0.01561 -0.01217
Sb5 -0.00199 0.00396 -0.00145
Sb6 -0.00412 -0.01463 0.01478
Sb7 0.00227 -0.00154 0.00016
Sb8 -0.00107 -0.00288 0.00095
Sb9 -0.00072 0.00492 -0.00546
Sb10 0.00922 0.01578 0.00584
Sb11 -0.02193 -0.08484 0.07009
Sb12 -0.00253 -0.00882 0.00296
Hg1 -0.00280 -0.00458 0.00480
Hg2 -0.00225 -0.00283 0.00178
Hg3 -0.00002 -0.00069 0.00302
Hg4 -0.00514 0.00331 0.00559
Tl1 0.00090 -0.00021 -0.00324
Tl2 0.00280 0.00151 -0.00028

O34 moved by -0.00431 -0.00611 0.01300
O1 -0.00209 -0.00153 0.00050
O2 -0.01678 -0.01203 0.04058
O3 0.00065 -0.00172 0.00388
O4 -0.00463 -0.00496 -0.00207
O5 0.00623 -0.03840 0.01615
O6 -0.00622 -0.00462 0.00503
O7 0.00283 -0.00140 0.00149
O8 0.00005 0.00054 -0.00211
O9 0.00340 -0.00868 -0.00357
O10 -0.00046 -0.00033 0.00384
O11 0.00134 -0.00165 0.00230
O12 -0.00013 -0.00311 -0.00279
O13 -0.00003 0.00120 0.00177
O14 0.00198 0.00248 0.00719
O15 0.00176 0.00396 0.00163
O16 0.00084 0.00156 0.00029
O17 0.00022 0.00078 -0.00003
O18 -0.00039 0.00215 0.00077
O19 -0.00131 0.00025 0.00065
O20 -0.00073 -0.00182 0.00588
O21 -0.00057 0.00346 0.00930
O22 0.00052 -0.00064 0.00266
O23 0.00089 -0.00270 0.00359
O24 0.00430 0.00239 0.00341
O25 -0.03852 -0.01024 0.00841
O26 -0.00075 -0.00174 0.00019
O27 0.00029 -0.00217 -0.00476
O28 -0.00208 -0.00728 0.00605
O29 0.00194 -0.00525 0.00355
O30 -0.01174 -0.02471 -0.01061
O31 0.01990 -0.01329 0.00089
O32 0.00165 0.00447 -0.01570
O33 -0.00188 0.00326 -0.00028
O34 0.17138 0.27774 -0.24810
O35 -0.01332 0.01279 -0.01810
O36 0.00839 0.00798 0.02898
K1 0.00109 -0.00233 -0.00270
K2 0.00048 0.00153 -0.00333
K3 -0.00059 0.00152 -0.00129
K4 -0.00100 0.00146 0.00272
Ag1 -0.00106 0.00041 -0.00152
Ag2 -0.00361 -0.00188 0.00395
Sb1 -0.08455 -0.08769 0.05411
Sb2 0.00018 0.00928 -0.02253
Sb3 0.00267 0.00420 -0.00064
Sb4 -0.00563 0.01353 -0.00957
Sb5 -0.00183 0.00164 -0.00615
Sb6 -0.01411 -0.02202 0.00213
Sb7 0.00143 -0.00428 -0.00500
Sb8 -0.00004 -0.00602 -0.00498
Sb9 -0.00060 0.00720 -0.00636
Sb10 0.00595 0.01265 0.00685
Sb11 -0.03419 -0.09277 0.11931
Sb12 0.00654 -0.00514 0.01199
Hg1 0.00248 -0.00744 0.00875
Hg2 -0.00016 -0.00371 0.00133
Hg3 0.00014 -0.00069 0.00099
Hg4 -0.00334 0.00212 0.00645
Tl1 0.00153 0.00192 -0.00682
Tl2 0.00129 -0.00025 0.00143

O34 moved by 0.00431 0.00611 -0.01300
O1 0.00280 0.00430 -0.00235
O2 0.01724 0.01133 -0.03742
O3 -0.00235 0.00092 -0.00423
O4 0.00496 0.00393 0.00145
O5 -0.00527 0.03815 -0.01688
O6 0.00021 0.00301 -0.00223
O7 -0.00290 0.00184 -0.00094
O8 0.00137 -0.00072 0.00532
O9 -0.00370 0.00988 0.00472
O10 0.00206 0.00349 -0.00035
O11 -0.00078 0.00236 -0.00182
O12 0.00207 0.00210 0.00128
O13 -0.00023 -0.00037 -0.00219
O14 -0.00153 -0.00103 -0.00826
O15 0.00129 -0.00382 -0.00090
O16 -0.00019 -0.00179 -0.00100
O17 0.00087 -0.00335 -0.00196
O18 -0.00029 -0.00091 0.00217
O19 -0.00092 -0.00244 -0.00176
O20 -0.00028 0.00090 -0.00600
O21 0.00399 -0.00233 -0.00540
O22 0.00123 0.00320 -0.00160
O23 0.00039 0.00045 -0.00088
O24 -0.00043 -0.00268 -0.00623
O25 0.03903 0.00925 -0.00963
O26 0.00103 0.00541 0.00067
O27 0.00073 0.00094 0.00630
O28 0.00085 0.00824 -0.00927
O29 -0.00116 0.00526 -0.00471
O30 0.01262 0.02472 0.01057
O31 -0.02073 0.01084 -0.00248
O32 -0.00106 -0.00347 0.01605
O33 0.00125 -0.00514 -0.00216
O34 -0.16974 -0.28240 0.26328
O35 0.01520 -0.01266 0.01268
O36 -0.00805 -0.00774 -0.03007
K1 -0.00261 0.00324 0.00176
K2 0.00068 0.00043 0.00153
K3 -0.00054 -0.00274 0.00145
K4 0.00003 -0.00132 -0.00148
Ag1 -0.00097 0.00102 -0.00001
Ag2 0.00245 0.00024 -0.00652
Sb1 0.07975 0.08168 -0.05263
Sb2 0.00279 -0.00643 0.01909
Sb3 -0.00136 -0.00755 0.00028
Sb4 0.00312 -0.01515 0.01201
Sb5 -0.00197 0.00329 0.00234
Sb6 0.01330 0.02177 0.00029
Sb7 0.00169 0.00082 0.00429
Sb8 -0.00136 0.00240 0.00824
Sb9 -0.00079 -0.00852 0.00543
Sb10 -0.00841 -0.01230 -0.00848
Sb11 0.03761 0.10769 -0.12860
Sb12 -0.00432 0.00688 -0.01316
Hg1 -0.00432 0.00629 -0.00598
Hg2 -0.00368 0.00773 0.00149
Hg3 -0.00044 -0.00062 0.00108
Hg4 0.00084 -0.00300 -0.00858
Tl1 -0.00009 -0.00347 0.00613
Tl2 -0.00094 -0.00209 -0.00376

O35 moved by 0.01500 0.00000 0.00000
O1 0.00027 0.00082 -0.00048
O2 0.00628 -0.00633 0.02184
O3 0.00106 -0.00128 0.00084
O4 -0.00583 -0.00560 0.00257
O5 0.00671 -0.00365 0.00288
O6 -0.00430 -0.00179 0.00281
O7 -0.00073 0.00026 0.00095
O8 0.00107 -0.00085 0.00022
O9 0.00088 -0.00051 0.00053
O10 0.00022 0.00093 0.00190
O11 0.00083 -0.00037 0.00053
O12 -0.00073 -0.00431 -0.00257
O13 -0.00012 0.00016 -0.00084
O14 -0.00011 0.00128 0.00019
O15 0.00296 -0.00086 -0.00227
O16 0.00090 0.00007 -0.00122
O17 -0.00039 -0.00185 -0.00253
O18 -0.00178 0.00029 -0.00038
O19 -0.00110 -0.00106 -0.00073
O20 -0.00043 -0.00058 0.00089
O21 -0.00045 0.00185 0.00324
O22 0.00053 0.00067 0.00109
O23 0.00115 -0.00204 0.00170
O24 0.00416 0.00105 0.00010
O25 0.03537 -0.01056 0.01207
O26 0.00141 0.00082 0.00142
O27 0.00655 -0.02183 -0.00272
O28 0.00129 -0.00164 -0.00020
O29 -0.00020 -0.00155 0.00139
O30 0.00370 0.00089 -0.00084
O31 -0.00103 0.01244 -0.00835
O32 0.00340 -0.01055 -0.01433
O33 -0.00814 0.00410 0.00239
O34 0.03368 0.00566 -0.00094
O35 -0.20344 0.15113 -0.07013
O36 0.00416 0.00315 -0.00110
K1 -0.00122 -0.00070 -0.00144
K2 0.00059 0.00107 -0.00155
K3 -0.00029 -0.00043 0.00032
K4 -0.00145 0.00137 0.00070
Ag1 -0.00129 -0.00038 0.00085
Ag2 -0.00377 -0.00184 -0.00282
Sb1 0.10952 -0.07945 0.02163
Sb2 0.00191 0.00455 -0.01182
Sb3 0.00264 0.00307 -0.00253
Sb4 -0.00292 0.00146 -0.00031
Sb5 -0.00222 0.00331 -0.00113
Sb6 0.00216 -0.00781 0.01364
Sb7 0.00154 -0.00144 0.00005
Sb8 -0.00062 -0.00142 0.00290
Sb9 -0.00105 0.00156 -0.00266
Sb10 -0.00806 0.00535 0.00133
Sb11 -0.02112 -0.00513 0.01493
Sb12 0.03503 -0.02453 0.02416
Hg1 -0.00468 -0.00101 -0.00182
Hg2 0.00336 -0.00080 -0.00126
Hg3 -0.00012 -0.00060 0.00049
Hg4 0.00098 -0.00298 -0.00222
Tl1 0.00086 -0.00087 -0.00076
Tl2 0.00238 -0.00073 -0.00058

O35 moved by -0.01500 0.00000 0.00000
O1 0.00046 0.00196 -0.00137
O2 -0.00505 0.00577 -0.01936
O3 -0.00277 0.00046 -0.00117
O4 0.00593 0.00441 -0.00314
O5 -0.00600 0.00412 -0.00364
O6 -0.00168 0.00020 0.00001
O7 0.00062 0.00016 -0.00041
O8 0.00032 0.00072 0.00291
O9 -0.00118 0.00169 0.00061
O10 0.00137 0.00223 0.00161
O11 -0.00027 0.00107 -0.00003
O12 0.00266 0.00326 0.00104
O13 -0.00014 0.00067 0.00044
O14 0.00055 0.00021 -0.00113
O15 0.00010 0.00104 0.00300
O16 -0.00025 -0.00027 0.00054
O17 0.00148 -0.00067 0.00058
O18 0.00108 0.00099 0.00329
O19 -0.00114 -0.00111 -0.00037
O20 -0.00057 -0.00038 -0.00095
O21 0.00396 -0.00076 0.00072
O22 0.00121 0.00186 -0.00001
O23 0.00013 -0.00024 0.00104
O24 -0.00030 -0.00134 -0.00290
O25 -0.03655 0.00973 -0.01355
O26 -0.00112 0.00280 -0.00056
O27 -0.00536 0.02062 0.00417
O28 -0.00254 0.00267 -0.00307
O29 0.00101 0.00143 -0.00244
O30 -0.00295 -0.00126 0.00047
O31 0.00034 -0.01505 0.00667
O32 -0.00307 0.01121 0.01420
O33 0.00741 -0.00584 -0.00454
O34 -0.03330 -0.00378 0.00533
O35 0.19857 -0.14368 0.06203
O36 -0.00366 -0.00264 0.00083
K1 -0.00031 0.00158 0.00048
K2 0.00056 0.00090 -0.00028
K3 -0.00085 -0.00075 -0.00017
K4 0.00046 -0.00119 0.00055
Ag1 -0.00075 0.00183 -0.00243
Ag2 0.00252 0.00005 0.00007
Sb1 -0.10115 0.07170 -0.01834
Sb2 0.00107 -0.00167 0.00841
Sb3 -0.00135 -0.00639 0.00214
Sb4 0.00039 -0.00302 0.00274
Sb5 -0.00158 0.00157 -0.00273
Sb6 -0.00294 0.00713 -0.01103
Sb7 0.00158 -0.00201 -0.00080
Sb8 -0.00078 -0.00222 0.00029
Sb9 -0.00036 -0.00277 0.00167
Sb10 0.00559 -0.00487 -0.00289
Sb11 0.02093 0.00735 -0.01192
Sb12 -0.03248 0.02654 -0.02543
Hg1 0.00243 -0.00004 0.00449
Hg2 -0.00725 0.00483 0.00427
Hg3 -0.00018 -0.00072 0.00158
Hg4 -0.00344 0.00213 0.00021
Tl1 0.00059 -0.00065 0.00001
Tl2 -0.00200 -0.00160 -0.00175

O35 moved by -0.00003 0.01500 0.00000
O1 -0.00229 0.00528 -0.00262
O2 -0.00536 -0.00111 -0.01527
O3 -0.00169 0.00053 -0.00173
O4 0.00372 0.03466 -0.01941
O5 -0.00611 0.00283 -0.00217
O6 -0.00234 -0.00074 -0.00261
O7 0.00234 0.00026 -0.00052
O8 0.00056 -0.00075 0.00585
O9 -0.00078 0.00349 0.00144
O10 0.00124 0.00299 0.00106
O11 -0.00025 0.00196 -0.00053
O12 0.00450 0.00982 0.00253
O13 -0.00010 0.00057 -0.00037
O14 0.00071 -0.00010 -0.00179
O15 -0.00045 0.00122 0.00409
O16 0.00066 -0.00110 0.00124
O17 0.00031 -0.00258 0.00014
O18 0.00103 0.00037 0.00436
O19 -0.00137 -0.00186 0.00062
O20 -0.00065 0.00024 -0.00343
O21 0.00278 -0.00078 -0.00047
O22 0.00124 0.00334 -0.00022
O23 0.00007 0.00076 0.00026
O24 0.00050 -0.00185 -0.00402
O25 -0.01687 -0.00186 -0.00490
O26 -0.00107 0.00744 -0.00167
O27 -0.01975 0.03845 0.00615
O28 0.00147 0.00306 -0.00522
O29 -0.00123 0.00394 -0.00594
O30 -0.00005 -0.00018 0.00223
O31 0.02187 0.01261 -0.01196
O32 -0.01222 0.01183 0.02295
O33 0.00424 -0.01264 -0.00474
O34 -0.00730 -0.01202 0.00855
O35 0.14632 -0.25952 0.14099
O36 -0.00240 -0.00538 -0.00167
K1 -0.00062 0.00194 -0.00042
K2 0.00068 0.00084 0.00036
K3 -0.00064 -0.00282 0.00152
K4 0.00051 -0.00235 0.00044
Ag1 -0.00077 0.00140 -0.00069
Ag2 0.00037 0.00159 -0.00187
Sb1 -0.06973 0.09020 -0.02149
Sb2 0.00150 -0.00125 0.00808
Sb3 -0.00447 -0.01506 0.01143
Sb4 0.00057 -0.00539 0.00263
Sb5 -0.00207 0.00124 -0.00265
Sb6 -0.00306 0.01416 -0.01358
Sb7 0.00126 -0.00137 -0.00088
Sb8 -0.00031 -0.00212 0.00090
Sb9 -0.00009 -0.00651 0.00385
Sb10 0.00901 -0.01494 -0.00715
Sb11 -0.00490 0.01136 -0.00132
Sb12 -0.02292 0.09170 -0.07752
Hg1 -0.00308 0.00228 0.00188
Hg2 -0.00242 0.00599 -0.00215
Hg3 0.00003 -0.00048 -0.00111
Hg4 -0.00587 -0.00535 -0.00805
Tl1 0.00039 -0.00102 0.00184
Tl2 -0.00464 -0.00724 -0.00524

O35 moved by 0.00003 -0.01500 0.00000
O1 0.00311 -0.00252 0.00080
O2 0.00652 0.00079 0.01731
O3 -0.00004 -0.00129 0.00139
O4 -0.00353 -0.03690 0.01935
O5 0.00683 -0.00227 0.00140
O6 -0.00360 -0.00078 0.00547
O7 -0.00252 0.00018 0.00108
O8 0.00082 0.00058 -0.00261
O9 0.00047 -0.00229 -0.00029
O10 0.00035 0.00017 0.00246
O11 0.00082 -0.00125 0.00104
O12 -0.00258 -0.01083 -0.00402
O13 -0.00016 0.00025 -0.00005
O14 -0.00026 0.00159 0.00085
O15 0.00352 -0.00105 -0.00338
O16 0.00000 0.00088 -0.00192
O17 0.00077 0.00001 -0.00210
O18 -0.00174 0.00090 -0.00147
O19 -0.00087 -0.00033 -0.00172
O20 -0.00036 -0.00118 0.00333
O21 0.00073 0.00186 0.00436
O22 0.00052 -0.00080 0.00127
O23 0.00121 -0.00302 0.00244
O24 0.00335 0.00153 0.00116
O25 0.01623 0.00060 0.00397
O26 0.00132 -0.00378 0.00245
O27 0.02020 -0.03847 -0.00458
O28 -0.00266 -0.00208 0.00195
O29 0.00203 -0.00408 0.00486
O30 0.00076 -0.00029 -0.00260
O31 -0.02177 -0.01500 0.00999
O32 0.01292 -0.01122 -0.02328
O33 -0.00494 0.01079 0.00253
O34 0.00640 0.01387 -0.00415
O35 -0.14921 0.25976 -0.14224
O36 0.00296 0.00590 0.00145
K1 -0.00090 -0.00107 -0.00054
K2 0.00048 0.00112 -0.00219
K3 -0.00050 0.00161 -0.00135
K4 -0.00149 0.00251 0.00081
Ag1 -0.00126 0.00003 -0.00085
Ag2 -0.00159 -0.00333 -0.00085
Sb1 0.07863 -0.09480 0.02426
Sb2 0.00145 0.00405 -0.01137
Sb3 0.00581 0.01177 -0.01202
Sb4 -0.00310 0.00372 -0.00020
Sb5 -0.00173 0.00366 -0.00125
Sb6 0.00222 -0.01488 0.01622
Sb7 0.00186 -0.00205 0.00019
Sb8 -0.00109 -0.00150 0.00236
Sb9 -0.00129 0.00530 -0.00475
Sb10 -0.01125 0.01529 0.00549
Sb11 0.00446 -0.00870 0.00418
Sb12 0.02307 -0.08578 0.07005
Hg1 0.00107 -0.00335 0.00084
Hg2 -0.00150 -0.00198 0.00499
Hg3 -0.00032 -0.00083 0.00316
Hg4 0.00329 0.00447 0.00592
Tl1 0.00105 -0.00050 -0.00258
Tl2 0.00507 0.00495 0.00298

O35 moved by -0.00431 -0.00611 0.01300
O1 0.00240 -0.00120 0.00031
O2 0.01474 -0.00723 0.02883
O3 0.00018 -0.00353 0.00195
O4 -0.00208 -0.03100 0.01037
O5 0.00088 -0.00188 -0.00295
O6 -0.00447 -0.00220 0.00515
O7 -0.00141 -0.00175 0.00059
O8 0.00114 0.00081 -0.00192
O9 0.00036 -0.00169 -0.00127
O10 0.00002 0.00009 0.00361
O11 0.00102 -0.00136 0.00211
O12 -0.00169 -0.00705 -0.00409
O13 -0.00009 0.00144 0.00224
O14 -0.00157 0.00196 0.00634
O15 0.00114 0.00195 0.00148
O16 0.00033 0.00163 0.00087
O17 0.00114 0.00119 0.00055
O18 0.00056 0.00481 0.00298
O19 -0.00100 0.00017 0.00058
O20 -0.00043 -0.00176 0.00525
O21 0.00057 0.00242 0.00494
O22 0.00089 -0.00018 0.00249
O23 0.00081 -0.00240 0.00321
O24 0.00296 0.00253 0.00455
O25 0.01435 -0.00295 -0.00057
O26 0.00048 -0.00107 -0.00031
O27 0.00933 -0.01429 -0.00688
O28 -0.00275 -0.00283 0.00217
O29 0.00328 -0.00694 0.00527
O30 -0.00122 -0.00213 -0.00482
O31 -0.02051 -0.02186 0.00536
O32 -0.00365 0.01126 -0.00911
O33 -0.00354 0.00553 0.02459
O34 -0.00426 0.01106 -0.01078
O35 -0.05681 0.18168 -0.21159
O36 -0.00090 0.00222 0.00168
K1 -0.00215 -0.00152 -0.00177
K2 -0.00002 0.00211 -0.00407
K3 -0.00058 0.00145 -0.00155
K4 -0.00047 0.00066 0.00164
Ag1 -0.00118 0.00148 -0.00293
Ag2 -0.00013 -0.00451 -0.00010
Sb1 0.02455 -0.04022 0.03992
Sb2 0.00380 0.00685 -0.01656
Sb3 0.00398 0.00841 -0.00826
Sb4 -0.00254 0.00447 0.00138
Sb5 -0.00179 0.00118 -0.00593
Sb6 0.01177 -0.01783 -0.00491
Sb7 0.00130 -0.00575 -0.00668
Sb8 -0.00090 -0.00436 -0.00354
Sb9 -0.00163 0.00586 -0.00511
Sb10 -0.00491 0.00988 0.00557
Sb11 0.00801 -0.00190 0.00553
Sb12 0.01599 -0.08006 0.11160
Hg1 -0.00209 -0.00290 0.00797
Hg2 -0.00403 -0.00149 0.00682
Hg3 -0.00001 -0.00076 0.00148
Hg4 0.00032 0.00334 0.00716
Tl1 0.00156 0.00078 -0.00450
Tl2 0.00098 -0.00064 0.00364

O35 moved by 0.00431 0.00611 -0.01300
O1 -0.00164 0.00399 -0.00216
O2 -0.01321 0.00668 -0.02652
O3 -0.00190 0.00273 -0.00231
O4 0.00240 0.02941 -0.01095
O5 -0.00021 0.00239 0.00215
O6 -0.00150 0.00065 -0.00237
O7 0.00129 0.00220 -0.00006
O8 0.00025 -0.00096 0.00510
O9 -0.00067 0.00290 0.00242
O10 0.00158 0.00308 -0.00012
O11 -0.00046 0.00208 -0.00163
O12 0.00362 0.00606 0.00257
O13 -0.00016 -0.00061 -0.00266
O14 0.00206 -0.00049 -0.00738
O15 0.00189 -0.00176 -0.00069
O16 0.00032 -0.00185 -0.00155
O17 -0.00004 -0.00376 -0.00251
O18 -0.00124 -0.00359 -0.00005
O19 -0.00125 -0.00235 -0.00168
O20 -0.00058 0.00083 -0.00536
O21 0.00292 -0.00134 -0.00108
O22 0.00086 0.00273 -0.00142
O23 0.00047 0.00016 -0.00050
O24 0.00089 -0.00283 -0.00738
O25 -0.01529 0.00180 -0.00034
O26 -0.00021 0.00474 0.00116
O27 -0.00843 0.01324 0.00856
O28 0.00157 0.00385 -0.00546
O29 -0.00250 0.00686 -0.00636
O30 0.00200 0.00171 0.00447
O31 0.02075 0.01986 -0.00716
O32 0.00391 -0.01032 0.00967
O33 0.00290 -0.00760 -0.02781
O34 0.00319 -0.00944 0.01534
O35 0.06233 -0.19036 0.21500
O36 0.00147 -0.00175 -0.00189
K1 0.00067 0.00242 0.00081
K2 0.00119 -0.00016 0.00228
K3 -0.00056 -0.00267 0.00172
K4 -0.00050 -0.00053 -0.00040
Ag1 -0.00086 -0.00003 0.00138
Ag2 -0.00107 0.00275 -0.00260
Sb1 -0.02175 0.03983 -0.03953
Sb2 -0.00078 -0.00405 0.01327
Sb3 -0.00267 -0.01183 0.00788
Sb4 0.00003 -0.00613 0.00110
Sb5 -0.00201 0.00372 0.00209
Sb6 -0.01289 0.01762 0.00731
Sb7 0.00182 0.00232 0.00596
Sb8 -0.00050 0.00072 0.00676
Sb9 0.00027 -0.00716 0.00416
Sb10 0.00254 -0.00952 -0.00717
Sb11 -0.00847 0.00458 -0.00279
Sb12 -0.01785 0.09049 -0.12147
Hg1 -0.00014 0.00178 -0.00523
Hg2 0.00006 0.00570 -0.00367
Hg3 -0.00028 -0.00056 0.00058
Hg4 -0.00282 -0.00421 -0.00931
Tl1 -0.00013 -0.00231 0.00378
Tl2 -0.00064 -0.00174 -0.00598

O36 moved by 0.01500 0.00000 0.00000
O1 0.00033 0.00136 -0.00082
O2 0.00022 -0.00091 0.00199
O3 -0.00063 -0.00114 -0.00065
O4 0.00156 0.00022 -0.00223
O5 -0.00065 -0.00024 -0.00119
O6 -0.00374 -0.00165 0.00139
O7 0.00013 -0.00008 0.00022
O8 0.00066 0.00043 0.00283
O9 -0.00059 0.00141 0.00130
O10 -0.00041 0.00061 0.00318
O11 0.00148 -0.00097 0.00244
O12 0.00146 0.00032 0.00015
O13 -0.00051 0.00121 -0.00005
O14 0.00347 0.00669 0.01937
O15 -0.00356 0.00294 0.00261
O16 0.00182 0.00173 0.00053
O17 -0.00068 0.00017 -0.00015
O18 0.00591 0.00460 0.00338
O19 -0.00104 -0.00183 -0.00139
O20 -0.00019 -0.00002 -0.00256
O21 0.00150 0.00087 0.00195
O22 0.00155 0.00230 0.00021
O23 -0.00062 0.00302 -0.00050
O24 0.00234 0.00038 -0.00141
O25 0.03709 0.00834 0.01362
O26 0.00121 0.00361 0.00223
O27 0.00262 0.00189 0.00301
O28 0.00653 0.02403 -0.00392
O29 0.00439 -0.00167 -0.00118
O30 -0.00054 0.00157 0.00284
O31 -0.00393 -0.01014 -0.00873
O32 0.00310 0.00863 -0.01135
O33 0.03757 -0.00562 -0.00721
O34 -0.00771 -0.00364 0.00696
O35 0.00477 -0.00260 -0.00401
O36 -0.21403 -0.13133 -0.06471
K1 0.01689 -0.00810 -0.00492
K2 -0.00184 0.00178 -0.00123
K3 0.00019 -0.00066 0.00003
K4 0.00051 -0.00079 0.00052
Ag1 -0.00103 0.00088 -0.00100
Ag2 -0.00071 -0.00111 -0.00209
Sb1 0.00485 0.00701 0.01000
Sb2 0.00155 0.00180 -0.00047
Sb3 0.00024 -0.00207 -0.00025
Sb4 -0.00122 0.00009 0.00044
Sb5 -0.00059 -0.00117 -0.01069
Sb6 0.09933 0.07293 0.01614
Sb7 -0.00029 -0.00402 -0.00071
Sb8 0.00131 -0.00524 0.00043
Sb9 -0.00922 -0.00764 0.00231
Sb10 -0.00138 -0.00179 -0.00336
Sb11 0.03317 0.02477 0.01972
Sb12 -0.02070 0.00897 0.01431
Hg1 -0.00142 0.00114 -0.00060
Hg2 -0.00214 0.00170 0.00106
Hg3 -0.00028 -0.00078 0.00132
Hg4 -0.00119 -0.00026 -0.00022
Tl1 0.00539 0.00055 0.00256
Tl2 -0.00227 -0.00247 -0.00145

O36 moved by -0.01500 0.00000 0.00000
O1 0.00041 0.00144 -0.00103
O2 0.00094 0.00039 0.00000
O3 -0.00110 0.00037 0.00029
O4 -0.00132 -0.00133 0.00168
O5 0.00140 0.00072 0.00044
O6 -0.00223 0.00009 0.00143
O7 -0.00024 0.00050 0.00032
O8 0.00073 -0.00057 0.00031
O9 0.00028 -0.00022 -0.00016
O10 0.00203 0.00257 0.00029
O11 -0.00094 0.00171 -0.00199
O12 0.00047 -0.00134 -0.00166
O13 0.00027 -0.00040 -0.00037
O14 -0.00304 -0.00526 -0.02085
O15 0.00673 -0.00280 -0.00187
O16 -0.00118 -0.00197 -0.00124
O17 0.00178 -0.00274 -0.00183
O18 -0.00656 -0.00336 -0.00046
O19 -0.00121 -0.00038 0.00026
O20 -0.00083 -0.00092 0.00247
O21 0.00202 0.00019 0.00194
O22 0.00019 0.00023 0.00086
O23 0.00190 -0.00530 0.00323
O24 0.00149 -0.00071 -0.00144
O25 -0.03713 -0.00927 -0.01409
O26 -0.00095 0.00002 -0.00136
O27 -0.00157 -0.00312 -0.00153
O28 -0.00792 -0.02292 0.00067
O29 -0.00363 0.00168 0.00005
O30 0.00127 -0.00204 -0.00327
O31 0.00375 0.00751 0.00705
O32 -0.00265 -0.00794 0.01175
O33 -0.03946 0.00393 0.00488
O34 0.00703 0.00550 -0.00283
O35 -0.00305 0.00274 -0.00136
O36 0.21944 0.13942 0.06700
K1 -0.01720 0.00827 0.00354
K2 0.00301 0.00015 -0.00054
K3 -0.00133 -0.00052 0.00012
K4 -0.00150 0.00096 0.00072
Ag1 -0.00100 0.00058 -0.00057
Ag2 -0.00050 -0.00064 -0.00061
Sb1 -0.00288 -0.00722 -0.00947
Sb2 0.00145 0.00104 -0.00284
Sb3 0.00106 -0.00129 -0.00016
Sb4 -0.00129 -0.00173 0.00203
Sb5 -0.00323 0.00610 0.00693
Sb6 -0.10552 -0.08064 -0.01568
Sb7 0.00341 0.00066 0.00004
Sb8 -0.00269 0.00166 0.00280
Sb9 0.00792 0.00643 -0.00329
Sb10 -0.00101 0.00221 0.00177
Sb11 -0.03385 -0.02194 -0.01655
Sb12 0.02297 -0.00759 -0.01554
Hg1 -0.00058 -0.00213 0.00331
Hg2 -0.00177 0.00227 0.00176
Hg3 -0.00001 -0.00054 0.00076
Hg4 -0.00133 -0.00061 -0.00183
Tl1 -0.00393 -0.00208 -0.00336
Tl2 0.00267 0.00018 -0.00090

O36 moved by -0.00003 0.01500 0.00000
O1 0.00051 0.00150 -0.00114
O2 0.00043 -0.00078 0.00156
O3 -0.00052 -0.00137 -0.00135
O4 0.00191 0.00061 -0.00514
O5 -0.00126 -0.00023 -0.00266
O6 -0.00147 -0.00120 -0.00215
O7 0.00003 -0.00018 -0.00059
O8 0.00080 0.00050 0.00469
O9 -0.00079 0.00228 0.00140
O10 -0.00044 -0.00087 0.00347
O11 0.00182 -0.00173 0.00329
O12 0.00159 0.00149 -0.00001
O13 0.00213 0.00489 0.00203
O14 0.00708 0.00096 0.02012
O15 -0.00192 0.03311 0.02069
O16 0.00175 0.00125 0.00239
O17 -0.00041 -0.00082 0.00430
O18 0.00477 0.00562 0.00336
O19 -0.00317 0.00083 0.00205
O20 0.00076 0.00126 -0.00415
O21 0.00138 0.00260 0.00293
O22 0.00189 0.00474 -0.00058
O23 -0.00356 0.01057 -0.00275
O24 0.00273 0.00182 -0.00045
O25 0.01688 -0.00310 0.00423
O26 0.00185 0.00680 0.00325
O27 -0.00208 0.00156 0.00410
O28 0.02175 0.04112 -0.00575
O29 0.00269 -0.00096 -0.00150
O30 0.00146 0.00313 0.00573
O31 -0.01529 0.00784 0.01397
O32 0.01173 0.00897 -0.01903
O33 0.00607 -0.01524 -0.00786
O34 -0.00458 -0.01070 0.00426
O35 0.00371 -0.00554 -0.00213
O36 -0.13264 -0.26029 -0.14378
K1 -0.00783 0.00796 0.00344
K2 -0.00010 0.00328 -0.00070
K3 0.00061 -0.00425 0.00119
K4 0.00061 -0.00378 0.00225
Ag1 -0.00069 -0.00006 -0.00118
Ag2 -0.00067 -0.00090 -0.00265
Sb1 0.00385 0.01231 0.01564
Sb2 0.00059 -0.00105 -0.00014
Sb3 0.00050 -0.00168 0.00197
Sb4 -0.00124 -0.00007 0.00137
Sb5 -0.00123 0.00006 -0.01412
Sb6 0.06322 0.09108 0.01885
Sb7 -0.00006 -0.00802 -0.00331
Sb8 0.00429 -0.01742 -0.01196
Sb9 -0.01302 -0.01711 0.00562
Sb10 -0.00161 -0.00498 -0.00546
Sb11 0.02921 0.09320 0.07680
Sb12 0.00254 0.01154 0.00513
Hg1 -0.00124 0.00140 0.00096
Hg2 -0.00190 0.00159 0.00010
Hg3 0.00001 -0.00026 -0.00182
Hg4 -0.00134 -0.00275 -0.00664
Tl1 0.00051 0.00379 0.00745
Tl2 -0.00256 -0.00434 0.00041

O36 moved by 0.00003 -0.01500 0.00000
O1 0.00023 0.00130 -0.00071
O2 0.00073 0.00026 0.00040
O3 -0.00120 0.00058 0.00100
O4 -0.00168 -0.00172 0.00460
O5 0.00201 0.00072 0.00191
O6 -0.00449 -0.00036 0.00495
O7 -0.00015 0.00060 0.00113
O8 0.00060 -0.00064 -0.00154
O9 0.00048 -0.00109 -0.00024
O10 0.00205 0.00404 0.00003
O11 -0.00127 0.00245 -0.00281
O12 0.00034 -0.00251 -0.00150
O13 -0.00246 -0.00411 -0.00249
O14 -0.00665 0.00071 -0.02125
O15 0.00514 -0.03392 -0.02043
O16 -0.00109 -0.00144 -0.00309
O17 0.00149 -0.00170 -0.00633
O18 -0.00543 -0.00429 -0.00043
O19 0.00099 -0.00299 -0.00318
O20 -0.00175 -0.00222 0.00398
O21 0.00214 -0.00153 0.00095
O22 -0.00014 -0.00220 0.00165
O23 0.00486 -0.01285 0.00546
O24 0.00110 -0.00214 -0.00241
O25 -0.01751 0.00183 -0.00520
O26 -0.00154 -0.00313 -0.00230
O27 0.00306 -0.00285 -0.00263
O28 -0.02238 -0.03889 0.00239
O29 -0.00186 0.00083 0.00041
O30 -0.00073 -0.00362 -0.00617
O31 0.01461 -0.01035 -0.01537
O32 -0.01157 -0.00831 0.01960
O33 -0.00656 0.01355 0.00545
O34 0.00391 0.01249 -0.00012
O35 -0.00206 0.00572 -0.00333
O36 0.13739 0.26173 0.13968
K1 0.00653 -0.00713 -0.00451
K2 0.00126 -0.00131 -0.00114
K3 -0.00173 0.00305 -0.00103
K4 -0.00159 0.00395 -0.00103
Ag1 -0.00134 0.00151 -0.00037
Ag2 -0.00054 -0.00085 -0.00005
Sb1 -0.00184 -0.01260 -0.01512
Sb2 0.00240 0.00388 -0.00314
Sb3 0.00080 -0.00167 -0.00239
Sb4 -0.00127 -0.00156 0.00107
Sb5 -0.00255 0.00481 0.01026
Sb6 -0.07123 -0.09701 -0.01836
Sb7 0.00320 0.00458 0.00262
Sb8 -0.00573 0.01387 0.01536
Sb9 0.01149 0.01585 -0.00654
Sb10 -0.00080 0.00541 0.00382
Sb11 -0.02717 -0.08667 -0.06736
Sb12 -0.00014 -0.00970 -0.00604
Hg1 -0.00077 -0.00242 0.00177
Hg2 -0.00200 0.00238 0.00273
Hg3 -0.00031 -0.00106 0.00389
Hg4 -0.00117 0.00186 0.00454
Tl1 0.00094 -0.00517 -0.00830
Tl2 0.00295 0.00202 -0.00274

O36 moved by -0.00431 -0.00611 0.01300
O1 0.00005 0.00126 0.00039
O2 -0.00051 -0.00154 0.00601
O3 -0.00034 -0.00039 0.00192
O4 -0.00213 -0.00286 0.00371
O5 0.00198 -0.00306 0.00316
O6 -0.00586 -0.00147 0.00596
O7 0.00028 -0.00030 0.00227
O8 0.00071 0.00083 0.00317
O9 0.00010 0.00043 0.00134
O10 0.00009 0.00190 0.00427
O11 0.00150 -0.00031 0.00285
O12 0.00070 -0.00070 -0.00007
O13 0.00027 -0.00089 -0.00056
O14 0.01121 0.00866 0.01549
O15 0.00206 0.00171 -0.00440
O16 0.00188 0.00177 0.00055
O17 -0.00046 0.00014 -0.00011
O18 -0.00296 -0.00086 -0.00164
O19 -0.00140 -0.00081 -0.00012
O20 -0.00175 -0.00172 0.00089
O21 0.00154 -0.00015 0.00371
O22 0.00056 0.00058 0.00002
O23 0.00092 -0.00346 0.00182
O24 0.00222 -0.00040 -0.00041
O25 -0.00107 0.00298 -0.00472
O26 -0.00081 0.00015 -0.00238
O27 -0.00051 0.00052 0.00121
O28 -0.00917 -0.01932 -0.00537
O29 -0.00189 0.00217 -0.00285
O30 0.00164 0.00267 0.00067
O31 -0.00165 0.00632 0.00071
O32 -0.01195 -0.01437 0.00706
O33 -0.00902 0.00073 -0.00742
O34 0.00269 0.00263 0.02737
O35 -0.00232 0.00181 -0.00174
O36 0.06054 0.02236 -0.09716
K1 -0.00774 0.00413 0.00300
K2 0.00074 0.00105 -0.00074
K3 -0.00143 0.00009 0.00138
K4 -0.00138 0.00219 0.00117
Ag1 -0.00134 0.00146 -0.00162
Ag2 -0.00129 -0.00179 -0.00368
Sb1 0.00876 0.00397 -0.01546
Sb2 0.00243 0.00485 -0.00606
Sb3 0.00125 -0.00038 -0.00620
Sb4 -0.00209 0.00130 -0.00410
Sb5 -0.00153 -0.00204 -0.00979
Sb6 -0.04723 -0.04415 0.02155
Sb7 0.00130 -0.00128 0.00076
Sb8 -0.00087 -0.00052 0.00167
Sb9 0.00597 0.00415 0.00039
Sb10 -0.00124 -0.00127 -0.00053
Sb11 0.00203 0.02180 0.06657
Sb12 0.00726 -0.00464 0.00039
Hg1 -0.00411 0.00126 -0.00145
Hg2 -0.00195 0.00127 -0.00033
Hg3 -0.00002 -0.00096 -0.00028
Hg4 -0.00114 -0.00151 -0.00308
Tl1 0.00373 0.00298 -0.00865
Tl2 0.00281 0.00105 -0.00053

O36 moved by 0.00431 0.00611 -0.01300
O1 0.00069 0.00152 -0.00225
O2 0.00164 0.00101 -0.00401
O3 -0.00140 -0.00041 -0.00227
O4 0.00237 0.00175 -0.00429
O5 -0.00124 0.00351 -0.00392
O6 -0.00006 -0.00010 -0.00318
O7 -0.00039 0.00070 -0.00175
O8 0.00069 -0.00097 -0.00003
O9 -0.00041 0.00076 -0.00021
O10 0.00150 0.00126 -0.00077
O11 -0.00095 0.00102 -0.00237
O12 0.00123 -0.00033 -0.00145
O13 -0.00052 0.00175 0.00017
O14 -0.01092 -0.00725 -0.01664
O15 0.00102 -0.00147 0.00522
O16 -0.00123 -0.00198 -0.00124
O17 0.00156 -0.00269 -0.00184
O18 0.00229 0.00216 0.00456
O19 -0.00084 -0.00135 -0.00097
O20 0.00074 0.00078 -0.00096
O21 0.00198 0.00125 0.00021
O22 0.00119 0.00196 0.00106
O23 0.00036 0.00122 0.00090
O24 0.00161 0.00010 -0.00242
O25 0.00041 -0.00411 0.00374
O26 0.00109 0.00348 0.00325
O27 0.00154 -0.00179 0.00023
O28 0.00800 0.02058 0.00217
O29 0.00268 -0.00227 0.00176
O30 -0.00090 -0.00312 -0.00109
O31 0.00129 -0.00895 -0.00245
O32 0.01206 0.01480 -0.00679
O33 0.00842 -0.00250 0.00490
O34 -0.00324 -0.00072 -0.02238
O35 0.00396 -0.00161 -0.00375
O36 -0.06014 -0.02252 0.09810
K1 0.00631 -0.00337 -0.00390
K2 0.00041 0.00092 -0.00110
K3 0.00030 -0.00127 -0.00124
K4 0.00040 -0.00202 0.00008
Ag1 -0.00067 -0.00004 0.00007
Ag2 0.00007 0.00001 0.00094
Sb1 -0.00659 -0.00408 0.01597
Sb2 0.00054 -0.00204 0.00271
Sb3 0.00005 -0.00294 0.00582
Sb4 -0.00042 -0.00289 0.00657
Sb5 -0.00227 0.00694 0.00591
Sb6 0.04592 0.04324 -0.02016
Sb7 0.00183 -0.00216 -0.00150
Sb8 -0.00053 -0.00317 0.00148
Sb9 -0.00734 -0.00535 -0.00138
Sb10 -0.00118 0.00171 -0.00104
Sb11 -0.00174 -0.01824 -0.06393
Sb12 -0.00489 0.00635 -0.00129
Hg1 0.00205 -0.00224 0.00417
Hg2 -0.00195 0.00268 0.00315
Hg3 -0.00028 -0.00035 0.00234
Hg4 -0.00136 0.00063 0.00102
Tl1 -0.00235 -0.00442 0.00785
Tl2 -0.00241 -0.00336 -0.00179

K1 moved by 0.01500 0.00000 0.00000
O1 0.00050 0.00139 -0.00095
O2 0.00043 -0.00034 0.00097
O3 -0.00088 -0.00083 0.00029
O4 -0.00035 -0.00071 -0.00052
O5 0.00038 0.00001 -0.00003
O6 -0.00263 -0.00071 0.00117
O7 -0.00022 0.00014 0.00003
O8 0.00041 0.00003 0.00138
O9 0.00006 0.00057 0.00072
O10 0.00044 0.00193 0.00083
O11 -0.00041 0.00041 0.00091
O12 0.00085 -0.00007 -0.00146
O13 -0.00300 0.00038 -0.00027
O14 -0.00566 0.00097 -0.00100
O15 0.01245 0.00650 -0.00038
O16 -0.00044 0.00022 0.00150
O17 0.00008 -0.00181 -0.00338
O18 0.00528 -0.00208 0.00101
O19 0.00317 -0.00146 -0.00081
O20 0.00036 -0.00087 -0.00007
O21 0.00205 0.00047 0.00194
O22 0.00166 0.00249 0.00074
O23 0.00180 -0.00267 0.00135
O24 0.00194 -0.00014 -0.00141
O25 0.00506 -0.00032 -0.00019
O26 0.00084 0.00241 0.00062
O27 0.00048 -0.00053 0.00065
O28 0.00050 0.00226 -0.00144
O29 0.00124 -0.00174 -0.00099
O30 0.00056 -0.00013 -0.00019
O31 -0.00273 -0.00123 -0.00074
O32 -0.00313 0.00042 0.00028
O33 0.00947 0.00312 0.00180
O34 -0.00066 0.00082 0.00420
O35 0.00038 0.00022 -0.00444
O36 0.01669 -0.00654 -0.00570
K1 -0.08661 -0.00302 0.00331
K2 0.00218 0.00848 -0.00660
K3 0.00003 -0.00058 0.00001
K4 -0.00019 0.00141 -0.00064
Ag1 -0.00087 0.00075 -0.00070
Ag2 -0.00073 -0.00099 -0.00166
Sb1 0.00325 0.00003 -0.00028
Sb2 0.00083 0.00169 -0.00183
Sb3 0.00055 -0.00194 0.00104
Sb4 -0.00141 -0.00042 0.00048
Sb5 0.00202 0.00253 -0.00094
Sb6 0.04044 -0.00050 0.00045
Sb7 0.00291 -0.01058 -0.00657
Sb8 -0.00077 0.00828 0.00870
Sb9 -0.00423 -0.00043 -0.00070
Sb10 -0.00165 -0.00023 -0.00049
Sb11 -0.00025 -0.00743 -0.00714
Sb12 0.00196 0.00859 0.00765
Hg1 -0.00160 -0.00023 0.00136
Hg2 -0.00203 0.00216 0.00199
Hg3 -0.00149 -0.00066 0.00100
Hg4 -0.00113 -0.00048 -0.00107
Tl1 0.00149 -0.00270 0.00144
Tl2 0.00037 -0.00631 0.00478

K1 moved by -0.01500 0.00000 0.00000
O1 0.00024 0.00140 -0.00090
O2 0.00072 -0.00019 0.00104
O3 -0.00084 0.00004 -0.00064
O4 0.00061 -0.00039 -0.00005
O5 0.00036 0.00044 -0.00073
O6 -0.00334 -0.00085 0.00164
O7 0.00010 0.00027 0.00051
O8 0.00099 -0.00017 0.00178
O9 -0.00036 0.00063 0.00043
O10 0.00114 0.00123 0.00268
O11 0.00098 0.00029 -0.00041
O12 0.00108 -0.00096 -0.00004
O13 0.00274 0.00044 -0.00015
O14 0.00614 0.00049 0.00008
O15 -0.01035 -0.00701 0.00111
O16 0.00111 -0.00042 -0.00216
O17 0.00099 -0.00072 0.00144
O18 -0.00529 0.00292 0.00188
O19 -0.00541 -0.00064 -0.00023
O20 -0.00137 -0.00007 -0.00002
O21 0.00146 0.00060 0.00196
O22 0.00010 0.00006 0.00033
O23 -0.00053 0.00041 0.00138
O24 0.00190 -0.00018 -0.00143
O25 -0.00567 -0.00080 -0.00084
O26 -0.00056 0.00123 0.00024
O27 0.00053 -0.00072 0.00083
O28 -0.00173 -0.00126 -0.00182
O29 -0.00045 0.00167 -0.00012
O30 0.00020 -0.00027 -0.00018
O31 0.00234 -0.00139 -0.00090
O32 0.00355 0.00042 -0.00017
O33 -0.00921 -0.00449 -0.00391
O34 -0.00005 0.00096 0.00019
O35 0.00129 -0.00006 -0.00102
O36 -0.01740 0.00777 0.00595
K1 0.08591 0.00382 -0.00513
K2 -0.00107 -0.00644 0.00474
K3 -0.00116 -0.00062 0.00015
K4 -0.00079 -0.00125 0.00189
Ag1 -0.00116 0.00071 -0.00087
Ag2 -0.00049 -0.00077 -0.00107
Sb1 -0.00114 -0.00013 0.00089
Sb2 0.00216 0.00115 -0.00150
Sb3 0.00075 -0.00140 -0.00145
Sb4 -0.00111 -0.00119 0.00196
Sb5 -0.00581 0.00234 -0.00300
Sb6 -0.04151 -0.00008 0.00228
Sb7 0.00015 0.00709 0.00582
Sb8 -0.00055 -0.01195 -0.00550
Sb9 0.00286 -0.00081 -0.00026
Sb10 -0.00075 0.00062 -0.00111
Sb11 -0.00005 0.00993 0.01008
Sb12 0.00035 -0.00687 -0.00860
Hg1 -0.00043 -0.00074 0.00135
Hg2 -0.00188 0.00179 0.00082
Hg3 0.00119 -0.00066 0.00110
Hg4 -0.00138 -0.00041 -0.00102
Tl1 -0.00004 0.00120 -0.00220
Tl2 -0.00004 0.00398 -0.00711

K1 moved by -0.00003 0.01500 0.00000
O1 0.00055 0.00151 -0.00045
O2 0.00061 -0.00022 0.00023
O3 -0.00091 -0.00098 0.00080
O4 0.00123 0.00016 0.00138
O5 0.00045 0.00060 0.00014
O6 -0.00311 -0.00101 0.00237
O7 -0.00024 0.00022 0.00089
O8 0.00063 0.00008 0.00044
O9 -0.00017 0.00026 0.00090
O10 0.00101 0.00218 0.00240
O11 -0.00008 0.00121 0.00108
O12 0.00097 -0.00141 0.00003
O13 -0.00021 -0.00107 -0.00099
O14 0.00006 0.00396 0.00026
O15 0.00960 0.00980 0.00216
O16 0.00185 0.00101 -0.00247
O17 -0.00094 -0.00039 -0.00349
O18 -0.00408 0.00659 0.00352
O19 -0.00128 0.01205 0.00706
O20 -0.00031 -0.00332 0.00093
O21 0.00176 -0.00151 0.00048
O22 0.00085 -0.00247 0.00140
O23 0.00066 -0.00510 0.00207
O24 0.00178 -0.00227 -0.00278
O25 -0.00041 0.00478 0.00432
O26 0.00008 -0.00010 0.00040
O27 0.00016 -0.00243 -0.00130
O28 0.00033 -0.00353 -0.00154
O29 -0.00039 -0.00414 -0.00089
O30 0.00063 -0.00191 -0.00211
O31 -0.00014 -0.00224 -0.00219
O32 0.00050 0.00340 0.00098
O33 0.00356 0.00505 0.00161
O34 0.00074 0.00239 0.00005
O35 -0.00031 0.00158 -0.00466
O36 -0.00807 0.00783 0.00512
K1 -0.00399 -0.07012 -0.02822
K2 0.00766 0.00736 -0.00926
K3 -0.00055 0.00073 -0.00013
K4 0.00035 0.00142 -0.00097
Ag1 -0.00104 0.00125 -0.00037
Ag2 -0.00056 -0.00071 -0.00063
Sb1 0.00056 -0.00321 0.00061
Sb2 0.00140 0.00448 -0.00233
Sb3 0.00058 -0.00159 -0.00218
Sb4 -0.00113 -0.00097 -0.00028
Sb5 -0.00178 -0.00148 -0.00127
Sb6 0.00007 -0.01660 -0.00250
Sb7 -0.00664 0.00787 0.00596
Sb8 0.00801 0.00966 0.00940
Sb9 -0.00092 0.00949 -0.00143
Sb10 -0.00089 0.00260 0.00006
Sb11 -0.00930 0.00870 0.01164
Sb12 0.00983 0.00700 0.00850
Hg1 -0.00077 -0.00166 0.00217
Hg2 -0.00185 0.00239 0.00244
Hg3 -0.00019 -0.00234 0.00456
Hg4 -0.00124 0.00012 0.00041
Tl1 -0.00044 0.00078 -0.00287
Tl2 -0.00453 0.00426 -0.01152

K1 moved by 0.00003 -0.01500 0.00000
O1 0.00019 0.00128 -0.00140
O2 0.00053 -0.00031 0.00179
O3 -0.00082 0.00020 -0.00114
O4 -0.00098 -0.00126 -0.00194
O5 0.00030 -0.00015 -0.00089
O6 -0.00284 -0.00054 0.00045
O7 0.00012 0.00020 -0.00035
O8 0.00076 -0.00021 0.00270
O9 -0.00014 0.00094 0.00024
O10 0.00059 0.00099 0.00110
O11 0.00064 -0.00050 -0.00060
O12 0.00096 0.00038 -0.00154
O13 -0.00004 0.00187 0.00057
O14 0.00041 -0.00248 -0.00126
O15 -0.00699 -0.00987 -0.00150
O16 -0.00120 -0.00124 0.00178
O17 0.00204 -0.00218 0.00153
O18 0.00362 -0.00550 -0.00066
O19 -0.00093 -0.01498 -0.00891
O20 -0.00070 0.00236 -0.00100
O21 0.00176 0.00258 0.00344
O22 0.00088 0.00502 -0.00032
O23 0.00064 0.00285 0.00067
O24 0.00206 0.00195 -0.00005
O25 -0.00018 -0.00560 -0.00483
O26 0.00019 0.00372 0.00044
O27 0.00085 0.00118 0.00276
O28 -0.00151 0.00451 -0.00175
O29 0.00113 0.00406 -0.00026
O30 0.00013 0.00150 0.00172
O31 -0.00025 -0.00036 0.00055
O32 -0.00010 -0.00258 -0.00082
O33 -0.00409 -0.00680 -0.00396
O34 -0.00143 -0.00059 0.00436
O35 0.00197 -0.00142 -0.00078
O36 0.00836 -0.00725 -0.00521
K1 0.00254 0.07192 0.02750
K2 -0.00630 -0.00530 0.00725
K3 -0.00059 -0.00193 0.00029
K4 -0.00135 -0.00125 0.00224
Ag1 -0.00099 0.00020 -0.00120
Ag2 -0.00066 -0.00105 -0.00211
Sb1 0.00156 0.00311 -0.00007
Sb2 0.00159 -0.00164 -0.00104
Sb3 0.00072 -0.00177 0.00176
Sb4 -0.00139 -0.00065 0.00273
Sb5 -0.00202 0.00638 -0.00256
Sb6 -0.00101 0.01611 0.00510
Sb7 0.00991 -0.01134 -0.00678
Sb8 -0.00958 -0.01335 -0.00631
Sb9 -0.00045 -0.01072 0.00048
Sb10 -0.00151 -0.00219 -0.00163
Sb11 0.00883 -0.00626 -0.00861
Sb12 -0.00737 -0.00538 -0.00940
Hg1 -0.00127 0.00068 0.00054
Hg2 -0.00206 0.00157 0.00036
Hg3 -0.00011 0.00103 -0.00250
Hg4 -0.00127 -0.00101 -0.00250
Tl1 0.00186 -0.00232 0.00210
Tl2 0.00503 -0.00663 0.00938

K1 moved by -0.00431 -0.00611 0.01300
O1 0.00018 0.00178 -0.00189
O2 0.00050 -0.00035 -0.00036
O3 -0.00082 0.00029 -0.00150
O4 -0.00038 -0.00061 -0.00240
O5 0.00017 0.00076 -0.00190
O6 -0.00310 -0.00049 0.00054
O7 0.00009 0.00066 -0.00068
O8 0.00087 -0.00044 0.00022
O9 0.00003 0.00072 -0.00048
O10 0.00028 0.00206 0.00005
O11 0.00098 0.00056 -0.00177
O12 0.00082 0.00030 -0.00247
O13 0.00069 0.00056 0.00038
O14 0.00182 0.00005 0.00117
O15 -0.00736 -0.00519 0.00242
O16 0.00101 -0.00126 -0.00124
O17 0.00023 -0.00236 -0.00091
O18 0.00111 -0.00040 0.00385
O19 -0.00247 0.00270 0.00317
O20 -0.00098 0.00125 0.00040
O21 0.00135 0.00027 0.00143
O22 0.00069 0.00141 0.00184
O23 0.00034 -0.00022 0.00254
O24 0.00213 -0.00049 -0.00171
O25 -0.00167 0.00360 0.00649
O26 0.00027 0.00317 0.00067
O27 -0.00001 -0.00124 0.00001
O28 -0.00092 -0.00006 -0.00017
O29 0.00018 0.00053 0.00130
O30 0.00079 -0.00086 -0.00101
O31 0.00053 -0.00172 -0.00088
O32 0.00112 -0.00017 0.00024
O33 -0.00285 -0.00221 0.00049
O34 0.00014 0.00033 0.00056
O35 0.00059 -0.00052 -0.00298
O36 -0.00494 0.00272 0.00327
K1 0.02907 0.00608 -0.02826
K2 -0.00677 -0.01015 0.00520
K3 -0.00068 -0.00098 -0.00024
K4 -0.00152 -0.00196 0.00174
Ag1 -0.00114 0.00060 -0.00060
Ag2 -0.00057 -0.00052 -0.00065
Sb1 0.00057 0.00051 0.00301
Sb2 0.00188 0.00035 -0.00005
Sb3 0.00075 -0.00302 0.00339
Sb4 -0.00130 -0.00227 0.00478
Sb5 -0.00285 0.00368 0.00005
Sb6 -0.01279 0.00201 -0.00578
Sb7 -0.00072 0.00333 -0.00192
Sb8 0.00122 -0.00203 -0.00387
Sb9 0.00029 -0.00288 -0.00295
Sb10 -0.00145 -0.00047 0.00075
Sb11 -0.00382 0.00911 0.00351
Sb12 0.00451 0.00339 -0.00335
Hg1 -0.00073 -0.00058 0.00336
Hg2 -0.00172 0.00254 0.00210
Hg3 0.00009 0.00048 0.00398
Hg4 -0.00120 -0.00042 -0.00001
Tl1 0.00137 -0.00199 -0.00077
Tl2 0.00613 -0.00991 0.00785

K1 moved by 0.00431 0.00611 -0.01300
O1 0.00057 0.00101 0.00005
O2 0.00065 -0.00018 0.00237
O3 -0.00091 -0.00108 0.00116
O4 0.00065 -0.00049 0.00185
O5 0.00058 -0.00030 0.00114
O6 -0.00285 -0.00107 0.00227
O7 -0.00020 -0.00025 0.00122
O8 0.00052 0.00031 0.00294
O9 -0.00034 0.00048 0.00163
O10 0.00133 0.00111 0.00345
O11 -0.00044 0.00016 0.00228
O12 0.00112 -0.00133 0.00097
O13 -0.00094 0.00025 -0.00080
O14 -0.00138 0.00144 -0.00218
O15 0.01019 0.00525 -0.00181
O16 -0.00035 0.00106 0.00055
O17 0.00086 -0.00018 -0.00107
O18 -0.00190 0.00169 -0.00093
O19 0.00022 -0.00488 -0.00422
O20 -0.00003 -0.00221 -0.00050
O21 0.00217 0.00080 0.00247
O22 0.00105 0.00112 -0.00077
O23 0.00095 -0.00205 0.00019
O24 0.00170 0.00017 -0.00114
O25 0.00109 -0.00445 -0.00731
O26 0.00000 0.00046 0.00019
O27 0.00102 -0.00001 0.00147
O28 -0.00029 0.00107 -0.00309
O29 0.00060 -0.00058 -0.00243
O30 -0.00004 0.00046 0.00064
O31 -0.00092 -0.00090 -0.00075
O32 -0.00069 0.00099 -0.00007
O33 0.00210 0.00039 -0.00292
O34 -0.00083 0.00144 0.00384
O35 0.00107 0.00068 -0.00246
O36 0.00551 -0.00213 -0.00357
K1 -0.03059 -0.00551 0.02729
K2 0.00821 0.01250 -0.00719
K3 -0.00045 -0.00022 0.00040
K4 0.00052 0.00210 -0.00049
Ag1 -0.00089 0.00086 -0.00096
Ag2 -0.00065 -0.00125 -0.00208
Sb1 0.00152 -0.00061 -0.00245
Sb2 0.00110 0.00250 -0.00329
Sb3 0.00055 -0.00032 -0.00382
Sb4 -0.00120 0.00066 -0.00235
Sb5 -0.00093 0.00118 -0.00389
Sb6 0.01179 -0.00253 0.00836
Sb7 0.00382 -0.00673 0.00127
Sb8 -0.00260 -0.00152 0.00713
Sb9 -0.00167 0.00163 0.00201
Sb10 -0.00094 0.00087 -0.00235
Sb11 0.00348 -0.00661 -0.00066
Sb12 -0.00218 -0.00177 0.00230
Hg1 -0.00130 -0.00040 -0.00064
Hg2 -0.00219 0.00142 0.00071
Hg3 -0.00039 -0.00183 -0.00194
Hg4 -0.00131 -0.00047 -0.00209
Tl1 0.00006 0.00046 0.00005
Tl2 -0.00555 0.00736 -0.00997

K2 moved by 0.01500 0.00000 0.00000
O1 0.00082 0.00103 -0.00209
O2 0.00057 -0.00017 0.00069
O3 0.00140 -0.00040 -0.00337
O4 0.00008 -0.00040 -0.00056
O5 0.00048 0.00036 -0.00076
O6 -0.00563 -0.00054 0.00085
O7 -0.00052 -0.00041 0.00072
O8 0.00046 0.00015 0.00213
O9 -0.00013 0.00073 0.00123
O10 -0.00186 0.00085 0.00258
O11 0.00453 -0.00458 -0.00616
O12 0.00083 -0.00051 -0.00059
O13 -0.00030 0.00052 -0.00023
O14 0.00425 -0.00270 -0.00056
O15 0.00011 0.00106 0.00010
O16 0.00141 0.00157 0.00000
O17 -0.00054 -0.00018 -0.00064
O18 0.00084 0.00214 0.00112
O19 -0.00092 -0.00144 -0.00088
O20 0.00627 -0.01386 -0.00036
O21 0.00073 0.00151 0.00168
O22 0.00187 0.00236 0.00069
O23 -0.00027 -0.00006 0.00147
O24 0.00299 0.00088 -0.00168
O25 0.00008 -0.00074 0.00067
O26 0.00012 0.00197 0.00082
O27 0.00058 -0.00053 0.00122
O28 -0.00269 0.00062 -0.00079
O29 0.00285 -0.00060 0.00213
O30 0.00030 -0.00007 0.00013
O31 -0.00047 -0.00178 -0.00127
O32 0.00003 0.00063 -0.00050
O33 0.00346 -0.00407 0.00229
O34 -0.00048 0.00090 0.00205
O35 0.00084 0.00018 -0.00337
O36 -0.00214 -0.00042 -0.00106
K1 0.00089 0.00737 -0.00526
K2 -0.04275 0.02849 0.00838
K3 -0.00027 0.00018 0.00070
K4 -0.00042 0.00001 0.00062
Ag1 -0.00099 0.00122 -0.00114
Ag2 -0.00075 -0.00103 -0.00144
Sb1 0.00126 -0.00021 0.00105
Sb2 0.00229 -0.00592 0.00471
Sb3 0.00279 -0.00101 0.00103
Sb4 -0.00502 0.00157 -0.00103
Sb5 0.00336 -0.00444 -0.00958
Sb6 0.00379 -0.00640 0.00855
Sb7 -0.00001 -0.00365 -0.00025
Sb8 0.00068 -0.00304 0.00174
Sb9 0.00002 -0.00705 -0.00655
Sb10 -0.00096 0.00001 -0.00163
Sb11 0.00171 0.00202 0.00050
Sb12 -0.00208 0.00317 0.00114
Hg1 -0.00113 -0.00036 0.00115
Hg2 -0.00175 0.00180 0.00139
Hg3 -0.00049 -0.00007 0.00140
Hg4 -0.00129 -0.00038 -0.00083
Tl1 0.02113 0.00503 -0.00124
Tl2 0.00004 -0.00135 -0.00112

K2 moved by -0.01500 0.00000 0.00000
O1 -0.00011 0.00176 0.00024
O2 0.00057 -0.00036 0.00132
O3 -0.00315 -0.00044 0.00311
O4 0.00017 -0.00072 -0.00001
O5 0.00026 0.00010 -0.00001
O6 -0.00033 -0.00104 0.00197
O7 0.00043 0.00082 -0.00017
O8 0.00095 -0.00029 0.00102
O9 -0.00017 0.00046 -0.00009
O10 0.00346 0.00233 0.00095
O11 -0.00402 0.00522 0.00658
O12 0.00110 -0.00050 -0.00092
O13 0.00005 0.00030 -0.00018
O14 -0.00333 0.00380 -0.00042
O15 0.00295 -0.00088 0.00063
O16 -0.00074 -0.00179 -0.00068
O17 0.00162 -0.00237 -0.00133
O18 -0.00153 -0.00089 0.00178
O19 -0.00133 -0.00074 -0.00022
O20 -0.00751 0.01354 0.00029
O21 0.00278 -0.00044 0.00223
O22 -0.00013 0.00018 0.00038
O23 0.00154 -0.00221 0.00125
O24 0.00085 -0.00119 -0.00115
O25 -0.00069 -0.00032 -0.00162
O26 0.00015 0.00167 0.00004
O27 0.00043 -0.00072 0.00026
O28 0.00148 0.00037 -0.00248
O29 -0.00210 0.00051 -0.00331
O30 0.00045 -0.00034 -0.00051
O31 0.00010 -0.00084 -0.00038
O32 0.00038 0.00019 0.00066
O33 -0.00417 0.00221 -0.00469
O34 -0.00022 0.00089 0.00235
O35 0.00081 -0.00002 -0.00208
O36 0.00271 0.00095 0.00081
K1 -0.00236 -0.00659 0.00437
K2 0.04326 -0.02655 -0.01028
K3 -0.00087 -0.00137 -0.00053
K4 -0.00056 0.00015 0.00062
Ag1 -0.00105 0.00024 -0.00043
Ag2 -0.00047 -0.00073 -0.00129
Sb1 0.00086 0.00010 -0.00049
Sb2 0.00078 0.00878 -0.00806
Sb3 -0.00148 -0.00233 -0.00148
Sb4 0.00248 -0.00319 0.00357
Sb5 -0.00719 0.00924 0.00566
Sb6 -0.00478 0.00580 -0.00587
Sb7 0.00312 0.00023 -0.00046
Sb8 -0.00207 -0.00058 0.00148
Sb9 -0.00133 0.00583 0.00559
Sb10 -0.00144 0.00039 0.00004
Sb11 -0.00206 0.00044 0.00245
Sb12 0.00441 -0.00151 -0.00220
Hg1 -0.00091 -0.00062 0.00156
Hg2 -0.00215 0.00215 0.00142
Hg3 0.00021 -0.00125 0.00066
Hg4 -0.00122 -0.00051 -0.00126
Tl1 -0.01922 -0.00639 0.00049
Tl2 0.00035 -0.00096 -0.00121

K2 moved by -0.00003 0.01500 0.00000
O1 0.00018 0.00303 -0.00123
O2 0.00084 -0.00111 0.00252
O3 -0.00270 0.00873 -0.00587
O4 0.00011 -0.00051 0.00059
O5 0.00057 -0.00004 0.00102
O6 -0.00085 0.00042 0.00386
O7 -0.00013 0.00179 0.00065
O8 0.00114 -0.00076 0.00018
O9 0.00011 0.00053 -0.00061
O10 0.00197 0.00358 0.00048
O11 -0.00531 0.00759 0.00793
O12 0.00089 -0.00053 -0.00105
O13 -0.00025 -0.00155 -0.00036
O14 0.00040 0.00394 -0.00042
O15 0.00187 -0.00209 0.00047
O16 0.00005 -0.00374 -0.00153
O17 0.00142 -0.00302 -0.00161
O18 -0.00017 -0.00314 0.00256
O19 -0.00162 -0.00402 -0.00081
O20 -0.01175 0.01792 0.00035
O21 0.00301 -0.00191 0.00217
O22 -0.00001 -0.00258 0.00023
O23 0.00180 -0.00364 0.00141
O24 0.00092 -0.00398 -0.00094
O25 -0.00035 0.00128 0.00002
O26 0.00040 0.00091 -0.00124
O27 0.00038 -0.00089 -0.00095
O28 0.00135 0.00184 -0.00403
O29 -0.00116 0.00711 0.00146
O30 0.00049 -0.00028 -0.00102
O31 -0.00036 -0.00021 -0.00136
O32 0.00046 0.00009 0.00164
O33 -0.00389 0.00521 -0.00498
O34 -0.00031 0.00074 0.00278
O35 0.00091 -0.00006 -0.00145
O36 0.00111 0.00255 0.00132
K1 0.00662 0.00672 -0.00798
K2 0.02859 -0.06649 0.00412
K3 0.00068 0.00065 0.00128
K4 -0.00056 0.00048 0.00062
Ag1 0.00030 0.00180 -0.00114
Ag2 -0.00036 -0.00013 -0.00134
Sb1 0.00048 0.00010 -0.00198
Sb2 -0.00550 0.01373 -0.01329
Sb3 0.00031 -0.00494 -0.00109
Sb4 0.00046 -0.00937 0.00044
Sb5 -0.00993 0.00858 0.00659
Sb6 -0.00660 0.00450 -0.00701
Sb7 0.00198 0.00752 -0.00030
Sb8 -0.00023 0.00341 0.00184
Sb9 -0.00723 0.01039 0.01061
Sb10 -0.00168 0.00039 0.00139
Sb11 -0.00072 -0.00188 0.00210
Sb12 0.00309 -0.00673 0.00077
Hg1 -0.00087 -0.00019 0.00093
Hg2 -0.00204 0.00302 0.00125
Hg3 0.00120 0.00110 0.00254
Hg4 -0.00114 -0.00042 -0.00018
Tl1 0.00118 -0.00514 -0.00062
Tl2 0.00048 -0.00033 -0.00177

K2 moved by 0.00003 -0.01500 0.00000
O1 0.00056 -0.00024 -0.00063
O2 0.00031 0.00060 -0.00051
O3 0.00094 -0.00927 0.00510
O4 0.00013 -0.00060 -0.00117
O5 0.00018 0.00050 -0.00178
O6 -0.00509 -0.00196 -0.00106
O7 0.00001 -0.00137 -0.00012
O8 0.00026 0.00061 0.00297
O9 -0.00041 0.00066 0.00175
O10 -0.00037 -0.00043 0.00301
O11 0.00601 -0.00690 -0.00771
O12 0.00104 -0.00049 -0.00047
O13 -0.00002 0.00237 -0.00005
O14 0.00032 -0.00264 -0.00057
O15 0.00120 0.00226 0.00025
O16 0.00059 0.00354 0.00087
O17 -0.00033 0.00046 -0.00035
O18 -0.00056 0.00441 0.00031
O19 -0.00060 0.00186 -0.00029
O20 0.00984 -0.01778 -0.00041
O21 0.00051 0.00300 0.00174
O22 0.00177 0.00510 0.00082
O23 -0.00052 0.00138 0.00131
O24 0.00292 0.00365 -0.00187
O25 -0.00025 -0.00234 -0.00095
O26 -0.00012 0.00274 0.00210
O27 0.00064 -0.00035 0.00242
O28 -0.00255 -0.00081 0.00078
O29 0.00189 -0.00698 -0.00230
O30 0.00027 -0.00012 0.00066
O31 -0.00003 -0.00241 -0.00028
O32 -0.00005 0.00072 -0.00148
O33 0.00329 -0.00704 0.00272
O34 -0.00039 0.00104 0.00162
O35 0.00075 0.00022 -0.00399
O36 -0.00054 -0.00204 -0.00154
K1 -0.00830 -0.00594 0.00721
K2 -0.02662 0.06711 -0.00590
K3 -0.00180 -0.00186 -0.00111
K4 -0.00043 -0.00032 0.00063
Ag1 -0.00231 -0.00035 -0.00045
Ag2 -0.00086 -0.00163 -0.00141
Sb1 0.00164 -0.00020 0.00254
Sb2 0.00835 -0.01081 0.00977
Sb3 0.00101 0.00159 0.00070
Sb4 -0.00299 0.00773 0.00211
Sb5 0.00624 -0.00365 -0.01052
Sb6 0.00572 -0.00497 0.00971
Sb7 0.00115 -0.01096 -0.00041
Sb8 -0.00118 -0.00704 0.00139
Sb9 0.00573 -0.01157 -0.01142
Sb10 -0.00073 0.00001 -0.00298
Sb11 0.00038 0.00433 0.00079
Sb12 -0.00074 0.00836 -0.00185
Hg1 -0.00117 -0.00079 0.00178
Hg2 -0.00186 0.00093 0.00155
Hg3 -0.00152 -0.00242 -0.00051
Hg4 -0.00137 -0.00048 -0.00192
Tl1 0.00021 0.00355 -0.00011
Tl2 -0.00009 -0.00198 -0.00055

K2 moved by -0.00431 -0.00611 0.01300
O1 -0.00207 0.00037 -0.00358
O2 -0.00014 0.00129 -0.00142
O3 -0.00163 -0.00693 0.01224
O4 0.00019 0.00053 -0.00242
O5 -0.00010 0.00179 -0.00321
O6 -0.00536 -0.00004 0.00145
O7 0.00202 0.00070 -0.00174
O8 0.00127 -0.00136 0.00002
O9 0.00057 -0.00068 -0.00161
O10 0.00134 0.00035 0.00260
O11 -0.00467 0.00466 0.01703
O12 0.00048 -0.00136 -0.00240
O13 0.00000 0.00132 0.00090
O14 -0.00081 0.00010 0.00612
O15 0.00215 0.00143 0.00117
O16 -0.00002 -0.00094 0.00137
O17 0.00072 -0.00121 0.00000
O18 -0.00097 0.00367 0.00225
O19 -0.00109 0.00037 0.00101
O20 0.00201 -0.00375 0.00558
O21 0.00145 0.00152 0.00277
O22 0.00105 0.00113 0.00185
O23 0.00044 -0.00081 0.00202
O24 0.00190 0.00252 -0.00010
O25 0.00182 -0.00086 -0.00435
O26 0.00068 0.00082 -0.00140
O27 0.00065 -0.00179 -0.00171
O28 0.00127 -0.00112 -0.00044
O29 0.00165 -0.00141 0.00397
O30 0.00026 -0.00128 -0.00172
O31 -0.00167 -0.00246 -0.00296
O32 -0.00039 0.00182 -0.00282
O33 0.00323 -0.00546 0.01176
O34 -0.00008 0.00204 0.00017
O35 0.00024 0.00121 -0.00589
O36 0.00035 -0.00029 -0.00025
K1 -0.00930 -0.01150 0.00528
K2 0.00952 0.02477 -0.08070
K3 -0.00010 0.00000 -0.00050
K4 -0.00049 -0.00006 0.00128
Ag1 -0.00282 -0.00137 -0.00096
Ag2 -0.00078 -0.00110 -0.00084
Sb1 0.00231 -0.00210 0.00509
Sb2 0.01022 -0.01135 -0.00069
Sb3 0.00205 -0.00113 0.00307
Sb4 -0.00381 0.00057 0.02150
Sb5 -0.00711 0.01011 -0.00548
Sb6 0.00723 -0.00822 0.00096
Sb7 0.00192 -0.00507 -0.00484
Sb8 -0.00127 -0.00386 -0.00080
Sb9 -0.00462 0.00686 -0.00437
Sb10 -0.00201 0.00238 0.00273
Sb11 -0.00222 0.00295 0.00540
Sb12 0.00363 0.00404 0.01661
Hg1 -0.00119 -0.00204 0.00307
Hg2 -0.00205 0.00175 0.00188
Hg3 0.00049 0.00070 0.00026
Hg4 -0.00107 0.00033 0.00041
Tl1 -0.00536 -0.00076 -0.00509
Tl2 0.00010 -0.00183 0.00043

K2 moved by 0.00431 0.00611 -0.01300
O1 0.00284 0.00244 0.00175
O2 0.00128 -0.00182 0.00342
O3 -0.00011 0.00696 -0.01380
O4 0.00006 -0.00164 0.00185
O5 0.00085 -0.00134 0.00245
O6 -0.00058 -0.00152 0.00132
O7 -0.00215 -0.00029 0.00229
O8 0.00014 0.00122 0.00312
O9 -0.00087 0.00189 0.00275
O10 0.00024 0.00282 0.00088
O11 0.00549 -0.00441 -0.01726
O12 0.00146 0.00034 0.00089
O13 -0.00026 -0.00049 -0.00132
O14 0.00124 0.00141 -0.00709
O15 0.00092 -0.00125 -0.00043
O16 0.00068 0.00072 -0.00206
O17 0.00037 -0.00134 -0.00196
O18 0.00026 -0.00240 0.00066
O19 -0.00115 -0.00255 -0.00210
O20 -0.00298 0.00272 -0.00566
O21 0.00205 -0.00043 0.00112
O22 0.00070 0.00143 -0.00078
O23 0.00083 -0.00145 0.00071
O24 0.00194 -0.00284 -0.00275
O25 -0.00239 -0.00021 0.00335
O26 -0.00041 0.00282 0.00227
O27 0.00035 0.00053 0.00318
O28 -0.00248 0.00210 -0.00280
O29 -0.00083 0.00147 -0.00486
O30 0.00049 0.00086 0.00134
O31 0.00128 -0.00017 0.00132
O32 0.00079 -0.00100 0.00297
O33 -0.00348 0.00327 -0.01326
O34 -0.00061 -0.00025 0.00423
O35 0.00142 -0.00105 0.00045
O36 0.00023 0.00081 0.00004
K1 0.00755 0.01202 -0.00608
K2 -0.00895 -0.02256 0.07964
K3 -0.00104 -0.00121 0.00065
K4 -0.00050 0.00022 -0.00004
Ag1 0.00081 0.00285 -0.00061
Ag2 -0.00044 -0.00066 -0.00189
Sb1 -0.00019 0.00199 -0.00453
Sb2 -0.00733 0.01426 -0.00260
Sb3 -0.00074 -0.00222 -0.00346
Sb4 0.00132 -0.00223 -0.01938
Sb5 0.00329 -0.00522 0.00167
Sb6 -0.00813 0.00767 0.00162
Sb7 0.00121 0.00164 0.00412
Sb8 -0.00013 0.00023 0.00402
Sb9 0.00327 -0.00814 0.00330
Sb10 -0.00040 -0.00198 -0.00432
Sb11 0.00182 -0.00046 -0.00249
Sb12 -0.00119 -0.00232 -0.01742
Hg1 -0.00085 0.00107 -0.00036
Hg2 -0.00185 0.00221 0.00093
Hg3 -0.00079 -0.00200 0.00181
Hg4 -0.00144 -0.00123 -0.00250
Tl1 0.00684 -0.00079 0.00440
Tl2 0.00029 -0.00049 -0.00276

K3 moved by 0.01500 0.00000 0.00000
O1 0.00052 0.00140 -0.00091
O2 0.00040 -0.00033 0.00102
O3 -0.00085 -0.00056 -0.00048
O4 0.00046 -0.00045 -0.00006
O5 0.00035 -0.00017 -0.00083
O6 -0.00344 -0.00093 0.00161
O7 -0.00026 0.00021 0.00048
O8 0.00042 0.00001 0.00179
O9 -0.00087 0.00067 -0.00012
O10 0.00070 0.00199 0.00243
O11 0.00048 0.00034 0.00008
O12 0.00059 -0.00012 0.00025
O13 0.00516 0.00056 -0.00049
O14 0.00094 0.00134 -0.00068
O15 0.00238 -0.00165 0.00080
O16 0.00050 -0.00002 -0.00035
O17 0.00053 -0.00119 -0.00090
O18 0.00078 0.00248 0.00126
O19 -0.00367 -0.00103 -0.00061
O20 -0.00375 -0.00051 -0.00029
O21 0.00145 0.00067 0.00359
O22 0.01730 -0.00545 0.00639
O23 0.00975 0.00252 -0.00162
O24 0.00166 -0.00028 -0.00333
O25 -0.00323 -0.00061 -0.00036
O26 -0.00599 0.00203 0.00095
O27 -0.00002 -0.00119 0.00322
O28 0.00460 -0.00197 -0.00122
O29 0.01104 0.00628 0.00052
O30 -0.00047 0.00016 -0.00197
O31 0.00407 -0.00175 -0.00057
O32 0.00108 0.00003 0.00014
O33 0.00079 -0.00238 -0.00118
O34 -0.00030 0.00088 0.00219
O35 0.00110 0.00001 -0.00267
O36 0.00105 0.00144 -0.00030
K1 -0.00016 0.00046 -0.00041
K2 0.00088 0.00221 0.00032
K3 -0.08456 -0.00457 -0.00529
K4 0.00141 0.00795 0.00648
Ag1 -0.00160 0.00091 -0.00082
Ag2 -0.00069 -0.00103 -0.00105
Sb1 0.00040 0.00017 0.00044
Sb2 0.00350 0.00158 -0.00105
Sb3 0.00052 -0.00201 -0.00144
Sb4 -0.00141 -0.00044 0.00198
Sb5 -0.00234 0.00203 -0.00224
Sb6 -0.00403 -0.00011 0.00150
Sb7 0.00141 -0.01010 0.00820
Sb8 0.00010 0.00562 -0.00640
Sb9 0.03999 -0.00072 0.00053
Sb10 0.00301 0.00023 -0.00191
Sb11 0.00133 -0.00764 0.00745
Sb12 0.00105 0.01107 -0.00744
Hg1 -0.00081 -0.00050 0.00119
Hg2 -0.00209 0.00219 0.00089
Hg3 -0.00003 -0.00071 0.00106
Hg4 -0.00272 -0.00043 -0.00103
Tl1 0.00071 -0.00570 -0.00600
Tl2 0.00089 -0.00291 -0.00277

K3 moved by -0.01500 0.00000 0.00000
O1 0.00022 0.00140 -0.00094
O2 0.00074 -0.00020 0.00100
O3 -0.00088 -0.00022 0.00014
O4 -0.00022 -0.00066 -0.00051
O5 0.00039 0.00063 0.00008
O6 -0.00251 -0.00062 0.00119
O7 0.00015 0.00020 0.00005
O8 0.00097 -0.00015 0.00135
O9 0.00058 0.00052 0.00125
O10 0.00089 0.00117 0.00106
O11 0.00008 0.00037 0.00041
O12 0.00132 -0.00091 -0.00177
O13 -0.00542 0.00020 0.00015
O14 -0.00047 0.00014 -0.00031
O15 0.00070 0.00182 -0.00007
O16 0.00015 -0.00019 -0.00034
O17 0.00056 -0.00136 -0.00107
O18 -0.00150 -0.00124 0.00164
O19 0.00143 -0.00115 -0.00049
O20 0.00275 -0.00042 0.00024
O21 0.00208 0.00040 0.00034
O22 -0.01682 0.00868 -0.00582
O23 -0.00756 -0.00439 0.00402
O24 0.00216 -0.00004 0.00051
O25 0.00263 -0.00044 -0.00058
O26 0.00627 0.00160 -0.00016
O27 0.00100 -0.00004 -0.00177
O28 -0.00514 0.00259 -0.00205
O29 -0.01121 -0.00702 -0.00165
O30 0.00125 -0.00055 0.00158
O31 -0.00446 -0.00080 -0.00113
O32 -0.00068 0.00080 0.00002
O33 -0.00149 0.00058 -0.00125
O34 -0.00039 0.00090 0.00222
O35 0.00054 0.00014 -0.00277
O36 -0.00047 -0.00091 0.00008
K1 -0.00134 0.00042 -0.00055
K2 0.00029 -0.00027 -0.00214
K3 0.08429 0.00330 0.00639
K4 -0.00245 -0.00769 -0.00518
Ag1 -0.00042 0.00055 -0.00074
Ag2 -0.00052 -0.00073 -0.00168
Sb1 0.00172 -0.00027 0.00011
Sb2 -0.00052 0.00126 -0.00234
Sb3 0.00078 -0.00133 0.00104
Sb4 -0.00110 -0.00118 0.00046
Sb5 -0.00146 0.00285 -0.00160
Sb6 0.00307 -0.00042 0.00112
Sb7 0.00177 0.00673 -0.00895
Sb8 -0.00155 -0.00917 0.00957
Sb9 -0.04150 -0.00059 -0.00162
Sb10 -0.00541 0.00015 0.00041
Sb11 -0.00177 0.01003 -0.00450
Sb12 0.00140 -0.00947 0.00647
Hg1 -0.00123 -0.00048 0.00152
Hg2 -0.00182 0.00177 0.00192
Hg3 -0.00027 -0.00061 0.00099
Hg4 0.00021 -0.00047 -0.00110
Tl1 0.00067 0.00416 0.00526
Tl2 -0.00048 0.00063 0.00045

K3 moved by -0.00003 0.01500 0.00000
O1 0.00052 0.00154 -0.00141
O2 0.00065 -0.00023 0.00179
O3 -0.00082 -0.00009 -0.00062
O4 -0.00004 -0.00084 -0.00131
O5 0.00019 -0.00048 -0.00132
O6 -0.00206 -0.00009 -0.00012
O7 -0.00020 0.00018 -0.00031
O8 0.00064 0.00011 0.00272
O9 -0.00052 0.00148 -0.00029
O10 0.00078 0.00076 0.00095
O11 0.00027 0.00005 -0.00006
O12 0.00121 0.00018 -0.00146
O13 -0.00033 0.00498 -0.00360
O14 0.00015 -0.00113 -0.00039
O15 0.00076 -0.00391 0.00083
O16 0.00056 -0.00176 0.00156
O17 0.00023 -0.00295 0.00109
O18 0.00055 -0.00342 0.00156
O19 -0.00104 -0.00208 0.00087
O20 -0.00018 0.00247 -0.00095
O21 0.00072 0.00187 0.00392
O22 -0.00723 0.00870 -0.00465
O23 0.00407 0.00449 -0.00128
O24 0.00316 0.00118 0.00060
O25 -0.00043 -0.00194 0.00017
O26 -0.00003 0.00512 -0.00037
O27 -0.00114 0.00049 0.00318
O28 -0.00428 0.00631 -0.00373
O29 0.00849 0.00986 -0.00214
O30 0.00193 0.00093 0.00187
O31 -0.00052 0.01255 -0.00853
O32 0.00039 -0.00258 -0.00097
O33 -0.00028 -0.00484 -0.00199
O34 -0.00039 -0.00129 0.00362
O35 0.00098 -0.00214 -0.00134
O36 0.00021 -0.00338 -0.00106
K1 -0.00073 0.00177 -0.00028
K2 0.00135 0.00223 0.00063
K3 -0.00432 -0.06979 0.02639
K4 0.00701 0.00665 0.00907
Ag1 -0.00085 -0.00068 -0.00187
Ag2 -0.00055 -0.00069 -0.00215
Sb1 0.00093 0.00310 0.00104
Sb2 0.00095 -0.00160 -0.00203
Sb3 0.00063 -0.00166 0.00174
Sb4 -0.00122 -0.00089 0.00267
Sb5 -0.00153 0.00471 -0.00280
Sb6 -0.00068 0.00978 0.00215
Sb7 -0.00704 0.00546 -0.01044
Sb8 0.00752 0.00406 -0.00731
Sb9 -0.00011 -0.01689 0.00335
Sb10 -0.00095 -0.00400 -0.00150
Sb11 -0.00820 0.01081 -0.00447
Sb12 0.00977 0.01244 -0.00789
Hg1 -0.00113 0.00019 0.00121
Hg2 -0.00194 0.00226 0.00030
Hg3 -0.00021 -0.00010 -0.00038
Hg4 -0.00127 -0.00197 -0.00480
Tl1 -0.00349 0.00447 0.00935
Tl2 -0.00087 0.00029 0.00115

K3 moved by 0.00003 -0.01500 0.00000
O1 0.00022 0.00126 -0.00044
O2 0.00050 -0.00030 0.00021
O3 -0.00091 -0.00070 0.00027
O4 0.00029 -0.00027 0.00072
O5 0.00055 0.00094 0.00056
O6 -0.00390 -0.00147 0.00292
O7 0.00008 0.00023 0.00084
O8 0.00076 -0.00024 0.00043
O9 0.00022 -0.00028 0.00144
O10 0.00081 0.00240 0.00254
O11 0.00029 0.00066 0.00056
O12 0.00072 -0.00119 -0.00005
O13 0.00008 -0.00395 0.00281
O14 0.00031 0.00259 -0.00058
O15 0.00228 0.00407 -0.00007
O16 0.00010 0.00156 -0.00223
O17 0.00086 0.00040 -0.00305
O18 -0.00122 0.00465 0.00137
O19 -0.00120 -0.00008 -0.00197
O20 -0.00082 -0.00342 0.00086
O21 0.00279 -0.00078 -0.00002
O22 0.00871 -0.00611 0.00559
O23 -0.00265 -0.00671 0.00393
O24 0.00068 -0.00149 -0.00344
O25 -0.00017 0.00087 -0.00111
O26 0.00031 -0.00148 0.00124
O27 0.00216 -0.00176 -0.00171
O28 0.00331 -0.00547 0.00051
O29 -0.00818 -0.01018 0.00108
O30 -0.00119 -0.00135 -0.00224
O31 0.00018 -0.01597 0.00765
O32 0.00001 0.00339 0.00110
O33 -0.00039 0.00306 -0.00045
O34 -0.00031 0.00307 0.00078
O35 0.00067 0.00229 -0.00412
O36 0.00034 0.00392 0.00084
K1 -0.00077 -0.00089 -0.00068
K2 -0.00020 -0.00028 -0.00246
K3 0.00324 0.06965 -0.02659
K4 -0.00780 -0.00638 -0.00764
Ag1 -0.00118 0.00214 0.00031
Ag2 -0.00067 -0.00108 -0.00058
Sb1 0.00119 -0.00320 -0.00045
Sb2 0.00203 0.00444 -0.00130
Sb3 0.00067 -0.00170 -0.00215
Sb4 -0.00129 -0.00073 -0.00022
Sb5 -0.00226 0.00019 -0.00106
Sb6 -0.00028 -0.01028 0.00045
Sb7 0.01007 -0.00890 0.00960
Sb8 -0.00883 -0.00772 0.01045
Sb9 -0.00124 0.01568 -0.00430
Sb10 -0.00145 0.00442 -0.00012
Sb11 0.00799 -0.00840 0.00748
Sb12 -0.00758 -0.01087 0.00703
Hg1 -0.00090 -0.00116 0.00151
Hg2 -0.00197 0.00170 0.00251
Hg3 -0.00009 -0.00122 0.00244
Hg4 -0.00124 0.00109 0.00271
Tl1 0.00503 -0.00605 -0.01027
Tl2 0.00124 -0.00262 -0.00345

K3 moved by -0.00431 -0.00611 0.01300
O1 0.00029 0.00083 -0.00156
O2 0.00062 -0.00014 -0.00104
O3 -0.00093 -0.00127 -0.00108
O4 0.00018 -0.00072 -0.00051
O5 0.00033 0.00030 -0.00064
O6 -0.00294 -0.00133 0.00049
O7 0.00005 -0.00040 -0.00042
O8 0.00074 0.00002 -0.00090
O9 -0.00015 -0.00043 -0.00040
O10 0.00100 0.00122 0.00032
O11 0.00001 0.00045 -0.00045
O12 0.00154 -0.00183 -0.00256
O13 -0.00156 -0.00624 0.00863
O14 -0.00025 0.00060 -0.00025
O15 0.00186 0.00381 0.00159
O16 -0.00035 0.00191 -0.00272
O17 0.00126 0.00071 -0.00354
O18 -0.00136 0.00344 0.00293
O19 -0.00049 0.00019 -0.00178
O20 0.00022 -0.00232 0.00094
O21 0.00307 0.00003 -0.00088
O22 0.00330 -0.00330 0.00498
O23 -0.00484 -0.00644 0.00689
O24 0.00035 -0.00055 -0.00332
O25 0.00070 0.00057 -0.00049
O26 0.00217 -0.00024 0.00259
O27 0.00254 0.00000 -0.00253
O28 -0.00213 -0.00180 0.00226
O29 -0.00399 -0.00672 0.00250
O30 -0.00106 -0.00012 -0.00168
O31 -0.00098 -0.01678 0.00941
O32 -0.00001 0.00125 0.00135
O33 -0.00073 0.00224 0.00055
O34 -0.00068 0.00304 0.00074
O35 0.00089 0.00225 -0.00427
O36 0.00005 0.00238 0.00209
K1 -0.00099 -0.00029 -0.00101
K2 0.00072 0.00115 -0.00180
K3 0.02006 0.05215 -0.04517
K4 0.00028 0.00187 -0.00335
Ag1 -0.00093 0.00212 0.00175
Ag2 -0.00068 -0.00136 -0.00013
Sb1 0.00136 -0.00174 0.00129
Sb2 0.00132 0.00327 0.00090
Sb3 0.00063 0.00005 0.00262
Sb4 -0.00118 0.00078 0.00323
Sb5 -0.00171 0.00146 0.00062
Sb6 0.00078 -0.00630 -0.00200
Sb7 0.01220 -0.01050 0.00499
Sb8 -0.01111 -0.01339 0.01070
Sb9 -0.01219 0.01047 -0.01120
Sb10 -0.00300 0.00243 0.00237
Sb11 0.00780 -0.00650 0.00112
Sb12 -0.00772 -0.01431 0.00382
Hg1 -0.00075 -0.00089 0.00216
Hg2 -0.00187 0.00107 0.00351
Hg3 -0.00018 -0.00110 0.00315
Hg4 -0.00063 -0.00055 0.00510
Tl1 -0.00092 0.00559 0.00252
Tl2 0.00001 -0.00011 -0.00246

K3 moved by 0.00431 0.00611 -0.01300
O1 0.00044 0.00196 -0.00029
O2 0.00053 -0.00039 0.00305
O3 -0.00079 0.00049 0.00073
O4 0.00007 -0.00040 -0.00006
O5 0.00041 0.00016 -0.00010
O6 -0.00300 -0.00023 0.00229
O7 -0.00016 0.00081 0.00096
O8 0.00065 -0.00016 0.00404
O9 -0.00015 0.00162 0.00155
O10 0.00060 0.00194 0.00317
O11 0.00055 0.00025 0.00093
O12 0.00039 0.00079 0.00104
O13 0.00134 0.00785 -0.01004
O14 0.00072 0.00086 -0.00074
O15 0.00120 -0.00366 -0.00087
O16 0.00100 -0.00212 0.00203
O17 -0.00016 -0.00326 0.00157
O18 0.00068 -0.00219 -0.00004
O19 -0.00176 -0.00236 0.00066
O20 -0.00125 0.00139 -0.00105
O21 0.00043 0.00105 0.00480
O22 -0.00151 0.00583 -0.00387
O23 0.00658 0.00443 -0.00432
O24 0.00350 0.00024 0.00048
O25 -0.00130 -0.00163 -0.00044
O26 -0.00187 0.00388 -0.00170
O27 -0.00150 -0.00122 0.00398
O28 0.00084 0.00283 -0.00551
O29 0.00452 0.00644 -0.00366
O30 0.00180 -0.00029 0.00131
O31 0.00069 0.01301 -0.01031
O32 0.00041 -0.00041 -0.00119
O33 0.00004 -0.00404 -0.00297
O34 -0.00001 -0.00125 0.00367
O35 0.00076 -0.00209 -0.00117
O36 0.00052 -0.00185 -0.00230
K1 -0.00051 0.00117 0.00005
K2 0.00045 0.00081 0.00000
K3 -0.02156 -0.05287 0.04587
K4 -0.00133 -0.00179 0.00453
Ag1 -0.00110 -0.00069 -0.00334
Ag2 -0.00054 -0.00040 -0.00260
Sb1 0.00076 0.00162 -0.00075
Sb2 0.00167 -0.00046 -0.00423
Sb3 0.00068 -0.00338 -0.00302
Sb4 -0.00133 -0.00239 -0.00080
Sb5 -0.00209 0.00345 -0.00446
Sb6 -0.00175 0.00578 0.00463
Sb7 -0.00920 0.00712 -0.00568
Sb8 0.00988 0.00996 -0.00758
Sb9 0.01090 -0.01170 0.01025
Sb10 0.00055 -0.00199 -0.00397
Sb11 -0.00811 0.00893 0.00174
Sb12 0.00996 0.01575 -0.00482
Hg1 -0.00129 -0.00009 0.00054
Hg2 -0.00204 0.00289 -0.00070
Hg3 -0.00012 -0.00022 -0.00107
Hg4 -0.00186 -0.00037 -0.00711
Tl1 0.00235 -0.00718 -0.00322
Tl2 0.00039 -0.00222 0.00011

K4 moved by 0.01500 0.00000 0.00000
O1 0.00089 0.00104 0.00028
O2 0.00060 -0.00022 0.00130
O3 -0.00079 -0.00031 0.00015
O4 -0.00274 -0.00034 0.00016
O5 0.00288 0.00038 0.00264
O6 -0.00303 -0.00064 0.00166
O7 -0.00059 -0.00049 -0.00018
O8 0.00044 0.00020 0.00100
O9 0.00408 -0.00436 0.00694
O10 0.00067 0.00158 0.00158
O11 0.00029 0.00051 -0.00044
O12 -0.00174 -0.00122 -0.00159
O13 0.00024 0.00016 -0.00130
O14 0.00021 0.00090 -0.00090
O15 0.00407 -0.00051 -0.00228
O16 0.00026 0.00003 -0.00066
O17 0.00061 -0.00119 -0.00148
O18 -0.00247 0.00074 0.00054
O19 -0.00137 -0.00156 -0.00009
O20 -0.00066 -0.00026 0.00053
O21 0.00183 0.00063 0.00263
O22 -0.00157 0.00060 0.00152
O23 0.00439 -0.00407 -0.00158
O24 0.00179 -0.00014 -0.00124
O25 -0.00049 -0.00043 -0.00049
O26 0.00520 -0.00230 0.00044
O27 -0.00070 0.00048 0.00045
O28 0.00065 0.00205 -0.00126
O29 -0.00108 0.00096 -0.00029
O30 0.00151 0.00151 -0.00051
O31 0.00002 -0.00164 -0.00046
O32 0.00744 -0.01366 0.00063
O33 -0.00126 0.00016 -0.00135
O34 0.00069 0.00193 0.00243
O35 -0.00013 0.00108 -0.00255
O36 0.00129 0.00137 -0.00028
K1 -0.00046 0.00129 -0.00116
K2 0.00065 0.00091 -0.00091
K3 0.00138 0.00675 0.00509
K4 -0.04635 0.02833 -0.01008
Ag1 -0.00104 0.00083 -0.00066
Ag2 -0.00073 -0.00101 -0.00129
Sb1 0.00178 -0.00714 -0.00616
Sb2 0.00165 0.00128 -0.00242
Sb3 0.00282 -0.00101 -0.00139
Sb4 -0.00497 0.00144 0.00372
Sb5 -0.00165 0.00224 -0.00109
Sb6 0.00032 -0.00669 0.00740
Sb7 0.00345 -0.00090 0.00053
Sb8 -0.00397 0.00054 0.00004
Sb9 0.00354 -0.00685 -0.00786
Sb10 0.00421 -0.00694 0.00697
Sb11 -0.00175 -0.00073 0.00135
Sb12 0.00258 -0.00049 -0.00054
Hg1 -0.00124 -0.00007 0.00183
Hg2 -0.00183 0.00183 0.00138
Hg3 -0.00019 -0.00059 0.00082
Hg4 -0.00152 0.00008 -0.00140
Tl1 0.00055 -0.00097 -0.00042
Tl2 0.02137 0.00489 0.00032

K4 moved by -0.01500 0.00000 0.00000
O1 -0.00017 0.00175 -0.00213
O2 0.00054 -0.00031 0.00071
O3 -0.00094 -0.00048 -0.00049
O4 0.00299 -0.00079 -0.00075
O5 -0.00216 0.00003 -0.00346
O6 -0.00293 -0.00092 0.00115
O7 0.00050 0.00090 0.00070
O8 0.00096 -0.00034 0.00215
O9 -0.00445 0.00548 -0.00572
O10 0.00093 0.00159 0.00192
O11 0.00027 0.00020 0.00093
O12 0.00368 0.00021 0.00005
O13 -0.00051 0.00066 0.00089
O14 0.00026 0.00058 -0.00009
O15 -0.00103 0.00067 0.00306
O16 0.00040 -0.00024 -0.00002
O17 0.00048 -0.00136 -0.00049
O18 0.00177 0.00049 0.00238
O19 -0.00086 -0.00062 -0.00100
O20 -0.00034 -0.00068 -0.00062
O21 0.00169 0.00045 0.00127
O22 0.00332 0.00195 -0.00042
O23 -0.00313 0.00176 0.00428
O24 0.00204 -0.00017 -0.00159
O25 -0.00010 -0.00063 -0.00045
O26 -0.00444 0.00552 0.00041
O27 0.00170 -0.00172 0.00103
O28 -0.00184 -0.00105 -0.00200
O29 0.00185 -0.00101 -0.00082
O30 -0.00074 -0.00192 0.00013
O31 -0.00042 -0.00099 -0.00118
O32 -0.00729 0.01514 -0.00049
O33 0.00057 -0.00196 -0.00108
O34 -0.00139 -0.00014 0.00197
O35 0.00178 -0.00092 -0.00289
O36 -0.00072 -0.00084 0.00007
K1 -0.00106 -0.00040 0.00019
K2 0.00051 0.00104 -0.00091
K3 -0.00248 -0.00806 -0.00501
K4 0.04465 -0.02819 0.01139
Ag1 -0.00099 0.00062 -0.00091
Ag2 -0.00049 -0.00076 -0.00144
Sb1 0.00042 0.00707 0.00673
Sb2 0.00134 0.00156 -0.00093
Sb3 -0.00151 -0.00233 0.00103
Sb4 0.00243 -0.00306 -0.00136
Sb5 -0.00215 0.00265 -0.00275
Sb6 -0.00121 0.00619 -0.00479
Sb7 -0.00031 -0.00252 -0.00129
Sb8 0.00254 -0.00415 0.00325
Sb9 -0.00494 0.00553 0.00684
Sb10 -0.00664 0.00724 -0.00849
Sb11 0.00139 0.00319 0.00156
Sb12 -0.00020 0.00214 -0.00045
Hg1 -0.00082 -0.00091 0.00089
Hg2 -0.00207 0.00212 0.00144
Hg3 -0.00011 -0.00073 0.00124
Hg4 -0.00097 -0.00097 -0.00069
Tl1 0.00089 -0.00055 -0.00032
Tl2 -0.02047 -0.00702 -0.00262

K4 moved by -0.00003 0.01500 0.00000
O1 -0.00003 0.00292 -0.00048
O2 0.00079 -0.00104 -0.00044
O3 -0.00063 -0.00056 -0.00151
O4 0.00225 0.00058 -0.00286
O5 -0.00170 0.00821 0.00425
O6 -0.00299 -0.00068 0.00060
O7 -0.00007 0.00181 -0.00007
O8 0.00119 -0.00099 0.00303
O9 -0.00570 0.00784 -0.00717
O10 0.00067 0.00151 0.00208
O11 0.00059 0.00022 0.00148
O12 0.00212 0.00151 0.00048
O13 -0.00017 0.00217 -0.00067
O14 0.00050 -0.00021 0.00118
O15 -0.00001 0.00672 -0.00094
O16 0.00043 -0.00022 0.00049
O17 0.00045 -0.00152 0.00069
O18 0.00157 0.00197 0.00388
O19 -0.00134 0.00002 0.00000
O20 -0.00027 -0.00076 -0.00162
O21 0.00170 0.00046 0.00053
O22 0.00170 0.00355 -0.00100
O23 -0.00273 0.00493 0.00469
O24 0.00190 -0.00024 -0.00201
O25 -0.00045 -0.00243 -0.00053
O26 -0.00054 0.00552 0.00033
O27 0.00144 -0.00231 0.00135
O28 -0.00048 -0.00325 -0.00284
O29 0.00074 -0.00221 -0.00071
O30 0.00009 -0.00387 0.00099
O31 -0.00070 -0.00421 -0.00059
O32 -0.01190 0.01935 -0.00068
O33 0.00081 -0.00340 -0.00127
O34 -0.00148 -0.00295 0.00161
O35 0.00211 -0.00235 -0.00275
O36 -0.00059 -0.00362 0.00022
K1 0.00059 0.00178 -0.00176
K2 0.00052 0.00138 -0.00091
K3 0.00715 0.00586 0.00774
K4 0.02826 -0.06725 -0.00355
Ag1 -0.00095 0.00084 -0.00057
Ag2 -0.00042 -0.00026 -0.00146
Sb1 -0.00590 0.01191 0.01174
Sb2 0.00104 0.00146 0.00052
Sb3 0.00042 -0.00488 0.00057
Sb4 0.00023 -0.00920 0.00159
Sb5 -0.00239 0.00277 -0.00404
Sb6 -0.00703 0.01064 -0.00962
Sb7 0.00099 -0.00488 -0.00098
Sb8 0.00122 -0.00933 0.00034
Sb9 -0.00671 0.00411 0.00804
Sb10 -0.00946 0.00650 -0.00958
Sb11 0.00033 0.01047 0.00152
Sb12 0.00150 0.00608 -0.00069
Hg1 0.00080 0.00102 0.00263
Hg2 -0.00172 0.00289 0.00147
Hg3 -0.00007 -0.00058 0.00025
Hg4 -0.00003 0.00125 -0.00253
Tl1 0.00105 0.00014 0.00022
Tl2 0.00136 -0.00520 -0.00066

K4 moved by 0.00003 -0.01500 0.00000
O1 0.00077 -0.00013 -0.00135
O2 0.00036 0.00052 0.00245
O3 -0.00110 -0.00023 0.00117
O4 -0.00199 -0.00167 0.00230
O5 0.00242 -0.00751 -0.00461
O6 -0.00297 -0.00088 0.00221
O7 -0.00004 -0.00139 0.00061
O8 0.00021 0.00084 0.00012
O9 0.00552 -0.00667 0.00858
O10 0.00092 0.00165 0.00142
O11 -0.00002 0.00049 -0.00098
O12 -0.00019 -0.00254 -0.00198
O13 -0.00009 -0.00135 0.00025
O14 -0.00003 0.00170 -0.00216
O15 0.00303 -0.00637 0.00142
O16 0.00022 0.00001 -0.00118
O17 0.00065 -0.00103 -0.00266
O18 -0.00226 -0.00070 -0.00098
O19 -0.00090 -0.00219 -0.00111
O20 -0.00074 -0.00019 0.00153
O21 0.00182 0.00061 0.00336
O22 0.00005 -0.00102 0.00207
O23 0.00410 -0.00723 -0.00214
O24 0.00193 -0.00007 -0.00084
O25 -0.00017 0.00137 -0.00042
O26 0.00110 -0.00206 0.00053
O27 -0.00043 0.00105 0.00012
O28 -0.00075 0.00427 -0.00039
O29 0.00004 0.00214 -0.00040
O30 0.00065 0.00348 -0.00140
O31 0.00033 0.00160 -0.00106
O32 0.01137 -0.01745 0.00079
O33 -0.00149 0.00161 -0.00116
O34 0.00079 0.00473 0.00276
O35 -0.00045 0.00252 -0.00270
O36 0.00117 0.00412 -0.00042
K1 -0.00207 -0.00090 0.00078
K2 0.00065 0.00058 -0.00091
K3 -0.00848 -0.00717 -0.00778
K4 -0.02844 0.06614 0.00477
Ag1 -0.00108 0.00061 -0.00099
Ag2 -0.00080 -0.00150 -0.00126
Sb1 0.00788 -0.01192 -0.01100
Sb2 0.00195 0.00137 -0.00386
Sb3 0.00089 0.00153 -0.00100
Sb4 -0.00275 0.00756 0.00076
Sb5 -0.00141 0.00212 0.00019
Sb6 0.00594 -0.01111 0.01208
Sb7 0.00214 0.00145 0.00028
Sb8 -0.00263 0.00568 0.00297
Sb9 0.00541 -0.00531 -0.00908
Sb10 0.00717 -0.00606 0.00808
Sb11 -0.00068 -0.00802 0.00139
Sb12 0.00086 -0.00444 -0.00031
Hg1 -0.00282 -0.00201 0.00010
Hg2 -0.00218 0.00106 0.00135
Hg3 -0.00022 -0.00074 0.00182
Hg4 -0.00250 -0.00214 0.00046
Tl1 0.00038 -0.00167 -0.00097
Tl2 -0.00101 0.00282 -0.00167

K4 moved by -0.00431 -0.00611 0.01300
O1 0.00271 0.00121 -0.00461
O2 0.00099 -0.00106 -0.00025
O3 -0.00059 -0.00180 -0.00206
O4 0.00227 -0.00248 0.00163
O5 0.00080 -0.00083 0.00546
O6 -0.00299 -0.00202 -0.00012
O7 -0.00191 -0.00113 -0.00113
O8 -0.00006 0.00154 -0.00082
O9 0.00765 -0.00770 0.02141
O10 0.00142 0.00244 -0.00002
O11 -0.00064 0.00161 -0.00251
O12 0.00097 -0.00059 -0.00043
O13 -0.00228 -0.00071 -0.00292
O14 -0.00049 0.00240 -0.00349
O15 0.00014 -0.00294 0.00636
O16 0.00044 0.00096 -0.00239
O17 0.00038 -0.00015 -0.00461
O18 -0.00249 0.00106 0.00104
O19 0.00064 -0.00050 -0.00340
O20 -0.00003 -0.00175 -0.00201
O21 0.00213 -0.00040 -0.00063
O22 0.00154 0.00025 0.00095
O23 -0.00159 -0.00048 0.01177
O24 0.00152 -0.00105 -0.00294
O25 -0.00022 0.00023 0.00052
O26 -0.00113 0.00171 0.00706
O27 0.00023 0.00008 0.00145
O28 -0.00083 -0.00031 -0.00013
O29 0.00033 -0.00015 0.00017
O30 0.00033 0.00263 0.00078
O31 0.00008 -0.00020 0.00036
O32 0.00268 -0.00307 0.00546
O33 -0.00058 0.00026 -0.00046
O34 -0.00004 0.00074 0.00385
O35 0.00064 0.00063 -0.00179
O36 0.00027 0.00294 0.00098
K1 -0.00247 -0.00173 0.00032
K2 0.00059 0.00083 -0.00025
K3 0.00077 0.00191 -0.00336
K4 -0.00875 0.01557 -0.06707
Ag1 -0.00090 0.00165 0.00012
Ag2 -0.00058 -0.00120 -0.00073
Sb1 -0.00209 0.00602 -0.00452
Sb2 0.00076 0.00345 0.00163
Sb3 -0.00159 0.00021 0.00297
Sb4 0.00182 0.00379 0.01933
Sb5 -0.00093 0.00027 0.00289
Sb6 0.00819 -0.01275 0.00304
Sb7 0.00268 -0.00137 0.00353
Sb8 -0.00262 -0.00012 0.02057
Sb9 -0.00576 0.00702 -0.00343
Sb10 0.00764 -0.00850 -0.00186
Sb11 0.00010 -0.00189 -0.00296
Sb12 0.00053 -0.00078 -0.00271
Hg1 0.00023 0.00116 0.00068
Hg2 -0.00167 0.00167 0.00248
Hg3 -0.00035 -0.00167 0.00320
Hg4 -0.00265 -0.00324 -0.00039
Tl1 0.00069 -0.00073 0.00073
Tl2 -0.00593 -0.00092 -0.00673

K4 moved by 0.00431 0.00611 -0.01300
O1 -0.00195 0.00157 0.00271
O2 0.00016 0.00053 0.00227
O3 -0.00115 0.00101 0.00172
O4 -0.00202 0.00135 -0.00218
O5 0.00000 0.00142 -0.00602
O6 -0.00297 0.00045 0.00293
O7 0.00179 0.00153 0.00166
O8 0.00146 -0.00168 0.00397
O9 -0.00729 0.00832 -0.01902
O10 0.00018 0.00073 0.00352
O11 0.00119 -0.00090 0.00300
O12 0.00097 -0.00043 -0.00107
O13 0.00204 0.00155 0.00252
O14 0.00096 -0.00092 0.00250
O15 0.00291 0.00364 -0.00651
O16 0.00022 -0.00117 0.00170
O17 0.00072 -0.00240 0.00265
O18 0.00180 0.00019 0.00183
O19 -0.00290 -0.00168 0.00231
O20 -0.00098 0.00080 0.00191
O21 0.00139 0.00149 0.00454
O22 0.00018 0.00229 0.00011
O23 0.00304 -0.00206 -0.00962
O24 0.00231 0.00074 0.00011
O25 -0.00039 -0.00129 -0.00146
O26 0.00135 0.00197 -0.00617
O27 0.00078 -0.00133 0.00003
O28 -0.00038 0.00130 -0.00314
O29 0.00044 0.00008 -0.00129
O30 0.00042 -0.00302 -0.00114
O31 -0.00046 -0.00242 -0.00199
O32 -0.00225 0.00384 -0.00529
O33 -0.00011 -0.00205 -0.00197
O34 -0.00064 0.00106 0.00056
O35 0.00101 -0.00046 -0.00365
O36 0.00031 -0.00243 -0.00122
K1 0.00099 0.00264 -0.00129
K2 0.00058 0.00113 -0.00156
K3 -0.00185 -0.00302 0.00358
K4 0.00674 -0.01528 0.06830
Ag1 -0.00113 -0.00020 -0.00169
Ag2 -0.00064 -0.00057 -0.00200
Sb1 0.00425 -0.00619 0.00497
Sb2 0.00223 -0.00061 -0.00497
Sb3 0.00284 -0.00353 -0.00338
Sb4 -0.00423 -0.00530 -0.01666
Sb5 -0.00287 0.00461 -0.00674
Sb6 -0.00926 0.01231 -0.00036
Sb7 0.00045 -0.00206 -0.00423
Sb8 0.00123 -0.00354 -0.01761
Sb9 0.00438 -0.00828 0.00252
Sb10 -0.00998 0.00888 0.00023
Sb11 -0.00045 0.00435 0.00586
Sb12 0.00183 0.00242 0.00171
Hg1 -0.00228 -0.00215 0.00202
Hg2 -0.00224 0.00228 0.00033
Hg3 0.00005 0.00035 -0.00114
Hg4 0.00012 0.00230 -0.00170
Tl1 0.00075 -0.00079 -0.00146
Tl2 0.00635 -0.00141 0.00444

Ag1 moved by 0.01500 0.00000 0.00000
O1 -0.00341 0.00069 -0.00144
O2 -0.00326 0.00016 -0.00043
O3 0.00356 0.00172 -0.00322
O4 -0.00031 -0.00074 0.00099
O5 0.00111 0.00143 -0.00253
O6 -0.00694 0.00118 0.00161
O7 0.00422 0.00063 0.00034
O8 0.00154 -0.00085 0.00128
O9 0.00015 0.00056 0.00048
O10 0.00132 0.00282 0.00203
O11 0.00188 -0.00166 0.00025
O12 0.00074 -0.00061 -0.00076
O13 0.00606 0.00048 0.00005
O14 0.00100 0.00164 -0.00022
O15 0.00150 0.00024 0.00033
O16 0.00170 0.00221 -0.00027
O17 0.00123 -0.00309 -0.00121
O18 -0.00002 0.00079 0.00164
O19 -0.00517 -0.00066 -0.00037
O20 -0.00457 -0.00078 0.00097
O21 0.00409 0.00070 0.00531
O22 0.00036 0.00125 0.00303
O23 -0.00006 -0.00103 -0.00010
O24 0.01431 -0.00454 -0.00521
O25 -0.00045 -0.00058 -0.00031
O26 -0.00010 0.00172 0.00056
O27 0.00029 -0.00099 0.00106
O28 -0.00122 0.00027 -0.00185
O29 0.00045 -0.00034 -0.00008
O30 0.00045 -0.00029 -0.00026
O31 -0.00011 -0.00141 -0.00093
O32 0.00011 0.00053 0.00010
O33 -0.00012 -0.00093 -0.00105
O34 0.00053 0.00093 0.00247
O35 0.00058 0.00032 -0.00288
O36 0.00027 0.00059 -0.00034
K1 -0.00061 0.00042 -0.00059
K2 0.00062 0.00228 -0.00237
K3 -0.00116 -0.00043 0.00005
K4 -0.00052 0.00015 0.00077
Ag1 -0.05530 -0.00167 0.00053
Ag2 -0.00146 -0.00368 0.00275
Sb1 0.00253 -0.00022 0.00153
Sb2 0.04680 0.00097 -0.00155
Sb3 0.00147 -0.00849 -0.00641
Sb4 -0.00458 0.00943 0.01186
Sb5 -0.00557 0.00252 -0.00210
Sb6 -0.00100 -0.00073 0.00148
Sb7 -0.00047 -0.01410 -0.01231
Sb8 -0.00014 0.00737 0.01080
Sb9 0.00190 -0.00025 -0.00181
Sb10 -0.00147 0.00063 -0.00099
Sb11 -0.00013 0.00144 0.00181
Sb12 0.00121 0.00094 -0.00103
Hg1 -0.00548 -0.00186 0.00237
Hg2 -0.00020 0.01419 -0.01011
Hg3 0.00112 -0.00073 0.00114
Hg4 -0.00105 -0.00039 -0.00077
Tl1 0.00171 -0.00876 0.00746
Tl2 0.00010 -0.00138 -0.00156

Ag1 moved by -0.01500 0.00000 0.00000
O1 0.00414 0.00212 -0.00039
O2 0.00441 -0.00071 0.00253
O3 -0.00623 -0.00311 0.00278
O4 0.00058 -0.00037 -0.00153
O5 -0.00040 -0.00098 0.00181
O6 0.00122 -0.00279 0.00118
O7 -0.00435 -0.00020 0.00018
O8 -0.00015 0.00073 0.00188
O9 -0.00047 0.00063 0.00067
O10 0.00030 0.00036 0.00146
O11 -0.00135 0.00239 0.00024
O12 0.00120 -0.00041 -0.00075
O13 -0.00633 0.00040 -0.00044
O14 -0.00054 -0.00019 -0.00079
O15 0.00158 -0.00005 0.00041
O16 -0.00107 -0.00243 -0.00044
O17 -0.00011 0.00051 -0.00076
O18 -0.00070 0.00047 0.00127
O19 0.00291 -0.00155 -0.00074
O20 0.00358 -0.00014 -0.00113
O21 0.00007 0.00060 -0.00124
O22 0.00137 0.00128 -0.00198
O23 0.00136 -0.00125 0.00280
O24 -0.01191 0.00499 0.00274
O25 -0.00015 -0.00046 -0.00065
O26 0.00038 0.00192 0.00029
O27 0.00072 -0.00024 0.00041
O28 0.00003 0.00075 -0.00141
O29 0.00032 0.00030 -0.00105
O30 0.00030 -0.00011 -0.00011
O31 -0.00028 -0.00121 -0.00071
O32 0.00030 0.00029 0.00007
O33 -0.00057 -0.00087 -0.00138
O34 -0.00125 0.00085 0.00195
O35 0.00111 -0.00017 -0.00257
O36 0.00030 -0.00007 0.00013
K1 -0.00090 0.00047 -0.00037
K2 0.00056 -0.00034 0.00057
K3 0.00003 -0.00076 0.00009
K4 -0.00047 0.00002 0.00047
Ag1 0.05509 0.00255 -0.00256
Ag2 0.00026 0.00199 -0.00555
Sb1 -0.00041 0.00012 -0.00107
Sb2 -0.04402 0.00182 -0.00177
Sb3 -0.00027 0.00503 0.00588
Sb4 0.00217 -0.01113 -0.00952
Sb5 0.00177 0.00237 -0.00174
Sb6 0.00004 0.00020 0.00113
Sb7 0.00376 0.01080 0.01174
Sb8 -0.00143 -0.01084 -0.00740
Sb9 -0.00328 -0.00100 0.00093
Sb10 -0.00093 -0.00024 -0.00061
Sb11 -0.00022 0.00100 0.00110
Sb12 0.00115 0.00070 0.00005
Hg1 0.00351 0.00087 0.00051
Hg2 -0.00379 -0.00999 0.01265
Hg3 -0.00141 -0.00058 0.00091
Hg4 -0.00146 -0.00051 -0.00133
Tl1 -0.00035 0.00710 -0.00805
Tl2 0.00028 -0.00092 -0.00077

Ag1 moved by -0.00003 0.01500 0.00000
O1 -0.00032 -0.00078 -0.00212
O2 0.00029 0.00347 0.00180
O3 0.00038 0.00621 0.00090
O4 0.00109 0.00132 -0.00295
O5 -0.00142 0.00221 -0.00334
O6 -0.00302 0.00128 0.00316
O7 0.00051 0.00193 -0.00148
O8 0.00088 -0.00146 0.00188
O9 -0.00024 -0.00196 -0.00138
O10 0.00071 -0.00194 0.00291
O11 0.00062 -0.00397 0.00162
O12 0.00113 -0.00282 -0.00281
O13 -0.00060 0.00230 0.00437
O14 -0.00003 -0.00189 0.00056
O15 0.00135 -0.00270 -0.00146
O16 0.00027 -0.00407 0.00164
O17 0.00056 -0.00401 0.00167
O18 0.00001 -0.00202 -0.00058
O19 -0.00068 -0.00249 -0.00073
O20 0.00019 0.00283 0.00235
O21 0.00566 0.00395 0.00799
O22 0.00286 0.00290 -0.00180
O23 -0.00134 0.00081 -0.00048
O24 -0.00440 0.00674 0.00504
O25 -0.00004 -0.00083 0.00000
O26 0.00025 0.00190 -0.00130
O27 0.00064 -0.00154 0.00126
O28 0.00027 0.00104 -0.00011
O29 0.00056 0.00036 -0.00013
O30 0.00020 -0.00073 0.00007
O31 -0.00047 -0.00115 -0.00058
O32 0.00012 0.00064 -0.00168
O33 -0.00050 -0.00130 -0.00079
O34 0.00019 0.00154 0.00233
O35 -0.00027 0.00076 -0.00189
O36 0.00043 -0.00053 0.00043
K1 -0.00073 0.00096 -0.00038
K2 0.00107 0.00205 -0.00266
K3 -0.00039 -0.00201 0.00109
K4 -0.00038 0.00020 0.00178
Ag1 -0.00305 -0.04082 -0.01193
Ag2 -0.00151 0.00074 -0.00467
Sb1 0.00213 -0.00432 0.00242
Sb2 0.00243 -0.02113 -0.00877
Sb3 -0.00633 0.00586 0.00511
Sb4 0.00602 0.01090 0.00976
Sb5 -0.00167 0.01036 -0.00382
Sb6 -0.00036 0.00335 0.00186
Sb7 -0.01017 0.00999 0.00782
Sb8 0.01073 0.00646 0.00645
Sb9 -0.00154 -0.00495 -0.00001
Sb10 -0.00161 0.00379 0.00074
Sb11 -0.00023 0.00156 0.00041
Sb12 0.00127 0.00095 -0.00145
Hg1 -0.00227 -0.01101 0.00327
Hg2 0.00589 0.01478 -0.01074
Hg3 -0.00038 0.00103 0.00001
Hg4 -0.00122 0.00008 -0.00124
Tl1 -0.00369 0.00632 -0.01027
Tl2 0.00021 -0.00117 0.00083

Ag1 moved by 0.00003 -0.01500 0.00000
O1 0.00106 0.00357 0.00027
O2 0.00086 -0.00401 0.00021
O3 -0.00247 -0.00720 -0.00133
O4 -0.00086 -0.00244 0.00239
O5 0.00218 -0.00178 0.00260
O6 -0.00288 -0.00290 -0.00040
O7 -0.00061 -0.00176 0.00179
O8 0.00051 0.00135 0.00126
O9 -0.00006 0.00317 0.00254
O10 0.00088 0.00512 0.00057
O11 -0.00005 0.00470 -0.00113
O12 0.00080 0.00182 0.00131
O13 0.00036 -0.00114 -0.00429
O14 0.00050 0.00337 -0.00156
O15 0.00171 0.00288 0.00219
O16 0.00040 0.00386 -0.00232
O17 0.00052 0.00148 -0.00361
O18 -0.00071 0.00327 0.00348
O19 -0.00155 0.00032 -0.00036
O20 -0.00119 -0.00379 -0.00244
O21 -0.00200 -0.00281 -0.00400
O22 -0.00111 -0.00036 0.00288
O23 0.00262 -0.00308 0.00321
O24 0.00790 -0.00699 -0.00774
O25 -0.00056 -0.00022 -0.00095
O26 0.00003 0.00174 0.00217
O27 0.00036 0.00029 0.00021
O28 -0.00147 -0.00003 -0.00314
O29 0.00022 -0.00042 -0.00099
O30 0.00056 0.00033 -0.00044
O31 0.00008 -0.00147 -0.00107
O32 0.00028 0.00017 0.00184
O33 -0.00018 -0.00050 -0.00164
O34 -0.00090 0.00025 0.00207
O35 0.00193 -0.00060 -0.00355
O36 0.00014 0.00105 -0.00065
K1 -0.00077 -0.00008 -0.00058
K2 0.00009 -0.00010 0.00086
K3 -0.00075 0.00081 -0.00094
K4 -0.00060 -0.00003 -0.00054
Ag1 0.00097 0.04197 0.00998
Ag2 0.00023 -0.00245 0.00187
Sb1 0.00000 0.00424 -0.00186
Sb2 0.00056 0.02403 0.00545
Sb3 0.00777 -0.00928 -0.00557
Sb4 -0.00872 -0.01264 -0.00743
Sb5 -0.00211 -0.00549 -0.00003
Sb6 -0.00060 -0.00387 0.00076
Sb7 0.01312 -0.01333 -0.00841
Sb8 -0.01199 -0.01003 -0.00316
Sb9 0.00015 0.00370 -0.00096
Sb10 -0.00080 -0.00342 -0.00233
Sb11 -0.00012 0.00089 0.00250
Sb12 0.00110 0.00070 0.00046
Hg1 0.00023 0.01007 -0.00039
Hg2 -0.00934 -0.01035 0.01300
Hg3 0.00008 -0.00236 0.00205
Hg4 -0.00129 -0.00098 -0.00086
Tl1 0.00534 -0.00814 0.00989
Tl2 0.00018 -0.00114 -0.00316

Ag1 moved by -0.00431 -0.00611 0.01300
O1 0.00155 0.00191 -0.00025
O2 0.00211 -0.00098 0.00331
O3 -0.00295 -0.00118 0.00211
O4 0.00066 -0.00114 -0.00055
O5 0.00053 -0.00010 0.00112
O6 -0.00039 -0.00163 0.00242
O7 -0.00192 0.00401 0.00097
O8 -0.00003 0.00190 0.00288
O9 -0.00048 0.00064 0.00044
O10 0.00059 0.00174 0.00301
O11 -0.00021 0.00120 0.00110
O12 0.00119 -0.00046 -0.00078
O13 -0.00172 0.00084 0.00313
O14 0.00035 0.00185 -0.00055
O15 0.00117 -0.00110 -0.00057
O16 0.00050 -0.00179 0.00125
O17 -0.00017 -0.00206 0.00050
O18 0.00012 -0.00047 0.00021
O19 -0.00006 -0.00171 -0.00012
O20 0.00044 -0.00040 -0.00052
O21 -0.00217 0.00086 0.00011
O22 0.00200 0.00127 -0.00125
O23 -0.00013 -0.00106 0.00081
O24 -0.00057 0.00214 -0.00079
O25 -0.00047 0.00057 -0.00239
O26 0.00000 0.00183 -0.00106
O27 0.00087 0.00068 -0.00060
O28 -0.00110 0.00116 -0.00359
O29 0.00033 0.00093 -0.00198
O30 0.00019 0.00038 -0.00089
O31 0.00006 -0.00076 -0.00169
O32 0.00042 -0.00015 -0.00142
O33 -0.00007 -0.00124 -0.00247
O34 -0.00213 0.00128 0.00118
O35 0.00276 -0.00019 -0.00467
O36 0.00005 0.00014 -0.00134
K1 -0.00073 0.00060 -0.00012
K2 0.00006 -0.00015 -0.00018
K3 -0.00050 -0.00102 0.00177
K4 -0.00042 0.00020 0.00113
Ag1 0.01677 0.00831 -0.03548
Ag2 0.00114 -0.00178 -0.00262
Sb1 -0.00004 0.00199 -0.00024
Sb2 -0.01224 0.00288 -0.00580
Sb3 -0.00114 0.00140 -0.00075
Sb4 0.00186 -0.00347 -0.00444
Sb5 -0.00111 0.00196 -0.00481
Sb6 -0.00079 0.00081 0.00367
Sb7 -0.00422 0.00654 0.00253
Sb8 0.00520 -0.00008 -0.00144
Sb9 -0.00091 -0.00156 0.00236
Sb10 -0.00071 -0.00126 0.00024
Sb11 0.00054 -0.00031 0.00463
Sb12 0.00049 -0.00058 0.00305
Hg1 0.00547 0.00231 0.02873
Hg2 -0.01336 -0.01734 0.00929
Hg3 -0.00032 -0.00053 0.00004
Hg4 -0.00148 -0.00062 -0.00118
Tl1 0.00488 -0.00651 0.00271
Tl2 0.00027 -0.00072 -0.00016

Ag1 moved by 0.00431 0.00611 -0.01300
O1 -0.00081 0.00088 -0.00160
O2 -0.00097 0.00045 -0.00133
O3 0.00124 0.00040 -0.00250
O4 -0.00041 0.00003 -0.00004
O5 0.00018 0.00053 -0.00190
O6 -0.00556 0.00006 0.00039
O7 0.00179 -0.00365 -0.00039
O8 0.00144 -0.00203 0.00025
O9 0.00018 0.00054 0.00070
O10 0.00100 0.00142 0.00051
O11 0.00077 -0.00050 -0.00060
O12 0.00074 -0.00056 -0.00074
O13 0.00148 0.00003 -0.00356
O14 0.00013 -0.00035 -0.00043
O15 0.00188 0.00129 0.00131
O16 0.00016 0.00160 -0.00193
O17 0.00126 -0.00046 -0.00245
O18 -0.00082 0.00172 0.00270
O19 -0.00218 -0.00046 -0.00097
O20 -0.00144 -0.00056 0.00046
O21 0.00570 0.00020 0.00391
O22 -0.00024 0.00127 0.00234
O23 0.00142 -0.00122 0.00193
O24 0.00441 -0.00241 -0.00211
O25 -0.00013 -0.00164 0.00147
O26 0.00028 0.00180 0.00193
O27 0.00013 -0.00195 0.00209
O28 -0.00012 -0.00018 0.00032
O29 0.00045 -0.00099 0.00087
O30 0.00057 -0.00079 0.00051
O31 -0.00045 -0.00186 0.00004
O32 -0.00002 0.00098 0.00157
O33 -0.00061 -0.00056 0.00004
O34 0.00146 0.00051 0.00320
O35 -0.00113 0.00036 -0.00077
O36 0.00053 0.00040 0.00111
K1 -0.00077 0.00028 -0.00085
K2 0.00109 0.00209 -0.00163
K3 -0.00063 -0.00018 -0.00159
K4 -0.00057 -0.00003 0.00012
Ag1 -0.01933 -0.00769 0.03601
Ag2 -0.00242 0.00005 -0.00010
Sb1 0.00219 -0.00212 0.00084
Sb2 0.01520 0.00002 0.00245
Sb3 0.00242 -0.00471 0.00038
Sb4 -0.00433 0.00189 0.00689
Sb5 -0.00269 0.00291 0.00095
Sb6 -0.00017 -0.00136 -0.00105
Sb7 0.00730 -0.00996 -0.00332
Sb8 -0.00657 -0.00358 0.00460
Sb9 -0.00048 0.00034 -0.00334
Sb10 -0.00171 0.00168 -0.00182
Sb11 -0.00091 0.00277 -0.00170
Sb12 0.00189 0.00223 -0.00405
Hg1 -0.00780 -0.00339 -0.02771
Hg2 0.01015 0.02243 -0.00710
Hg3 0.00002 -0.00080 0.00203
Hg4 -0.00102 -0.00027 -0.00090
Tl1 -0.00324 0.00470 -0.00328
Tl2 0.00012 -0.00160 -0.00216

Ag2 moved by 0.01500 0.00000 0.00000
O1 0.00045 0.00206 -0.00104
O2 0.00365 0.00392 0.00079
O3 0.00061 -0.00245 0.00012
O4 -0.00222 -0.00171 -0.00103
O5 0.00176 -0.00174 -0.00076
O6 -0.00485 -0.00237 0.00200
O7 0.00016 0.00155 -0.00048
O8 0.00048 0.00657 0.00131
O9 0.00097 -0.00077 0.00065
O10 -0.00085 0.00072 0.00133
O11 0.00151 -0.00111 0.00019
O12 -0.00052 -0.00141 -0.00042
O13 0.00004 0.00125 -0.00003
O14 -0.00011 0.00021 -0.00120
O15 0.00148 0.00011 0.00019
O16 -0.00038 0.00094 -0.00398
O17 -0.00161 -0.00051 -0.00122
O18 -0.00050 0.00055 0.00052
O19 -0.00095 -0.00017 -0.00135
O20 -0.00088 -0.00085 0.00093
O21 -0.00056 0.00175 0.00237
O22 0.00076 0.00119 0.00161
O23 0.00061 -0.00113 0.00156
O24 0.00244 0.00376 -0.00139
O25 -0.00003 -0.00013 -0.00019
O26 -0.00005 0.00149 0.00114
O27 -0.00189 -0.00056 0.00130
O28 -0.00070 0.00033 -0.00073
O29 0.00041 -0.00018 -0.00021
O30 0.00010 0.00060 0.00279
O31 -0.00029 -0.00065 0.00000
O32 -0.00026 0.00014 -0.00064
O33 -0.00039 -0.00090 -0.00125
O34 -0.00052 0.00314 -0.00026
O35 -0.00232 0.00105 -0.00275
O36 0.00018 0.00020 -0.00096
K1 -0.00088 0.00049 -0.00046
K2 0.00044 0.00123 -0.00103
K3 -0.00065 -0.00054 0.00000
K4 -0.00061 0.00027 0.00070
Ag1 -0.00189 -0.00016 0.00060
Ag2 -0.04362 -0.00179 0.00678
Sb1 0.00554 0.00677 0.01069
Sb2 0.00599 0.00948 -0.01225
Sb3 0.00297 -0.00033 0.00020
Sb4 -0.00401 0.00194 0.00134
Sb5 0.00128 0.00889 0.00473
Sb6 0.00019 0.00000 0.00247
Sb7 -0.00124 -0.00712 -0.00073
Sb8 -0.00015 -0.00277 0.00141
Sb9 -0.00020 -0.00029 -0.00193
Sb10 0.00101 0.00592 -0.00738
Sb11 -0.00262 -0.00317 0.00173
Sb12 0.00171 0.00038 -0.00084
Hg1 -0.00010 -0.01595 -0.00763
Hg2 0.02833 -0.00185 0.00457
Hg3 0.00665 -0.00856 -0.00789
Hg4 0.00474 -0.00612 0.00763
Tl1 0.00101 -0.00053 -0.00056
Tl2 0.00041 -0.00106 -0.00107

Ag2 moved by -0.01500 0.00000 0.00000
O1 0.00027 0.00072 -0.00081
O2 -0.00297 -0.00496 0.00120
O3 -0.00235 0.00166 -0.00049
O4 0.00246 0.00061 0.00047
O5 -0.00105 0.00218 0.00002
O6 -0.00109 0.00082 0.00079
O7 -0.00026 -0.00115 0.00101
O8 0.00100 -0.00635 0.00184
O9 -0.00127 0.00198 0.00050
O10 0.00245 0.00243 0.00216
O11 -0.00095 0.00183 0.00029
O12 0.00245 0.00038 -0.00108
O13 -0.00028 -0.00042 -0.00037
O14 0.00058 0.00127 0.00020
O15 0.00158 0.00008 0.00055
O16 0.00105 -0.00118 0.00319
O17 0.00270 -0.00201 -0.00074
O18 -0.00020 0.00070 0.00240
O19 -0.00131 -0.00203 0.00030
O20 -0.00013 -0.00010 -0.00103
O21 0.00409 -0.00068 0.00150
O22 0.00099 0.00134 -0.00053
O23 0.00068 -0.00114 0.00116
O24 0.00143 -0.00411 -0.00149
O25 -0.00055 -0.00093 -0.00076
O26 0.00033 0.00216 -0.00027
O27 0.00291 -0.00067 0.00019
O28 -0.00051 0.00067 -0.00254
O29 0.00037 0.00013 -0.00090
O30 0.00067 -0.00100 -0.00313
O31 -0.00012 -0.00200 -0.00170
O32 0.00066 0.00069 0.00082
O33 -0.00030 -0.00090 -0.00117
O34 -0.00018 -0.00139 0.00473
O35 0.00398 -0.00090 -0.00266
O36 0.00039 0.00033 0.00074
K1 -0.00063 0.00039 -0.00051
K2 0.00073 0.00073 -0.00078
K3 -0.00048 -0.00066 0.00016
K4 -0.00037 -0.00011 0.00054
Ag1 -0.00016 0.00158 -0.00212
Ag2 0.04151 0.00037 -0.00936
Sb1 -0.00339 -0.00696 -0.01032
Sb2 -0.00298 -0.00673 0.00913
Sb3 -0.00168 -0.00302 -0.00060
Sb4 0.00150 -0.00355 0.00110
Sb5 -0.00512 -0.00398 -0.00847
Sb6 -0.00115 -0.00052 0.00014
Sb7 0.00436 0.00370 -0.00009
Sb8 -0.00124 -0.00084 0.00183
Sb9 -0.00118 -0.00095 0.00096
Sb10 -0.00347 -0.00551 0.00569
Sb11 0.00226 0.00566 0.00125
Sb12 0.00067 0.00130 -0.00018
Hg1 -0.00191 0.01451 0.01008
Hg2 -0.03050 0.00563 -0.00165
Hg3 -0.00722 0.00764 0.01031
Hg4 -0.00748 0.00551 -0.01006
Tl1 0.00043 -0.00099 -0.00017
Tl2 -0.00002 -0.00126 -0.00127

Ag2 moved by -0.00003 0.01500 0.00000
O1 0.00037 -0.00095 -0.00092
O2 0.00386 0.00080 0.00048
O3 0.00067 -0.00407 -0.00032
O4 -0.00122 -0.00407 -0.00101
O5 0.00266 -0.00187 -0.00020
O6 -0.00478 -0.00394 0.00202
O7 -0.00022 -0.00207 0.00067
O8 0.00086 0.00256 0.00158
O9 0.00077 -0.00282 0.00070
O10 -0.00017 -0.00159 0.00120
O11 0.00124 -0.00334 0.00021
O12 -0.00007 -0.00360 -0.00014
O13 0.00043 0.00257 0.00013
O14 -0.00023 -0.00051 -0.00238
O15 0.00170 0.00005 -0.00046
O16 0.00550 0.00564 0.00280
O17 -0.00002 0.00108 -0.00411
O18 -0.00053 0.00066 -0.00048
O19 -0.00095 0.00150 -0.00158
O20 -0.00110 -0.00137 0.00192
O21 -0.00034 0.00289 0.00458
O22 0.00060 0.00127 0.00223
O23 0.00067 -0.00103 0.00202
O24 0.00670 0.00490 -0.00405
O25 -0.00023 0.00130 -0.00070
O26 -0.00034 0.00066 0.00232
O27 0.00014 0.00174 0.00356
O28 -0.00084 0.00045 0.00024
O29 0.00059 -0.00021 0.00035
O30 0.00422 0.00334 -0.00031
O31 0.00035 0.00075 0.00019
O32 -0.00005 -0.00023 -0.00165
O33 -0.00023 -0.00093 -0.00196
O34 0.00499 0.00394 0.00415
O35 -0.00011 0.00253 -0.00607
O36 0.00005 0.00023 -0.00124
K1 -0.00086 0.00061 -0.00001
K2 0.00044 0.00173 -0.00085
K3 -0.00072 -0.00041 -0.00044
K4 -0.00062 0.00070 0.00051
Ag1 -0.00381 0.00229 -0.00200
Ag2 -0.00150 -0.04983 -0.01004
Sb1 0.00538 0.00819 0.01256
Sb2 0.00936 0.01217 -0.01381
Sb3 0.00140 0.00531 -0.00044
Sb4 -0.00220 0.00733 0.00173
Sb5 0.00361 0.01223 0.00854
Sb6 0.00002 0.00018 0.00420
Sb7 -0.00104 -0.01358 -0.00025
Sb8 -0.00037 -0.00627 0.00213
Sb9 0.00007 -0.00007 -0.00365
Sb10 0.00360 0.00895 -0.01110
Sb11 -0.00183 -0.00792 0.00008
Sb12 0.00149 -0.00351 -0.00067
Hg1 -0.01463 0.01771 0.01035
Hg2 -0.00065 -0.00998 0.00041
Hg3 -0.01247 0.00499 0.00971
Hg4 -0.01130 0.00277 -0.00922
Tl1 0.00112 0.00033 -0.00076
Tl2 0.00061 -0.00021 -0.00077

Ag2 moved by 0.00003 -0.01500 0.00000
O1 0.00037 0.00374 -0.00093
O2 -0.00315 -0.00164 0.00152
O3 -0.00240 0.00328 -0.00004
O4 0.00147 0.00296 0.00045
O5 -0.00196 0.00229 -0.00055
O6 -0.00117 0.00237 0.00078
O7 0.00011 0.00245 -0.00013
O8 0.00081 -0.00243 0.00156
O9 -0.00107 0.00399 0.00046
O10 0.00176 0.00474 0.00229
O11 -0.00068 0.00404 0.00027
O12 0.00199 0.00257 -0.00137
O13 -0.00069 -0.00174 -0.00054
O14 0.00071 0.00199 0.00138
O15 0.00136 0.00013 0.00120
O16 -0.00472 -0.00575 -0.00321
O17 0.00110 -0.00361 0.00213
O18 -0.00017 0.00060 0.00338
O19 -0.00129 -0.00368 0.00049
O20 0.00009 0.00042 -0.00202
O21 0.00387 -0.00182 -0.00067
O22 0.00114 0.00127 -0.00115
O23 0.00061 -0.00124 0.00070
O24 -0.00298 -0.00528 0.00147
O25 -0.00036 -0.00235 -0.00025
O26 0.00062 0.00298 -0.00144
O27 0.00086 -0.00297 -0.00208
O28 -0.00037 0.00055 -0.00350
O29 0.00018 0.00015 -0.00147
O30 -0.00337 -0.00368 -0.00022
O31 -0.00074 -0.00337 -0.00185
O32 0.00045 0.00105 0.00180
O33 -0.00045 -0.00087 -0.00047
O34 -0.00576 -0.00219 0.00013
O35 0.00177 -0.00238 0.00062
O36 0.00052 0.00029 0.00102
K1 -0.00064 0.00027 -0.00095
K2 0.00073 0.00023 -0.00096
K3 -0.00042 -0.00079 0.00059
K4 -0.00037 -0.00053 0.00073
Ag1 0.00186 -0.00089 0.00050
Ag2 0.00051 0.04869 0.00752
Sb1 -0.00333 -0.00835 -0.01215
Sb2 -0.00650 -0.00941 0.01065
Sb3 -0.00010 -0.00864 0.00003
Sb4 -0.00031 -0.00892 0.00070
Sb5 -0.00731 -0.00725 -0.01221
Sb6 -0.00098 -0.00071 -0.00157
Sb7 0.00417 0.01014 -0.00050
Sb8 -0.00103 0.00264 0.00108
Sb9 -0.00144 -0.00117 0.00268
Sb10 -0.00593 -0.00848 0.00934
Sb11 0.00147 0.01036 0.00287
Sb12 0.00088 0.00515 -0.00032
Hg1 0.01336 -0.01951 -0.00825
Hg2 -0.00337 0.01394 0.00241
Hg3 0.01175 -0.00612 -0.00737
Hg4 0.00847 -0.00356 0.00690
Tl1 0.00031 -0.00185 0.00003
Tl2 -0.00022 -0.00210 -0.00156

Ag2 moved by -0.00431 -0.00611 0.01300
O1 0.00046 0.00231 0.00001
O2 -0.00176 -0.00237 0.00756
O3 -0.00186 0.00402 0.00192
O4 0.00118 0.00078 0.00071
O5 -0.00103 -0.00025 0.00140
O6 -0.00139 0.00125 0.00189
O7 -0.00013 0.00012 0.00156
O8 0.00075 -0.00276 0.00658
O9 -0.00091 0.00400 0.00186
O10 0.00156 0.00278 0.00299
O11 -0.00047 0.00056 0.00205
O12 0.00188 0.00151 -0.00051
O13 -0.00348 -0.00055 -0.00214
O14 -0.00054 -0.00015 -0.00169
O15 0.00169 -0.00105 -0.00069
O16 0.00036 -0.00241 0.00631
O17 -0.00007 -0.00256 0.00208
O18 -0.00072 -0.00080 -0.00079
O19 0.00186 -0.00321 -0.00044
O20 0.00116 0.00179 -0.00347
O21 0.00544 -0.00057 0.00255
O22 0.00177 0.00259 -0.00398
O23 0.00035 -0.00020 -0.00040
O24 -0.00168 -0.00566 0.00977
O25 0.00196 -0.00178 -0.00204
O26 0.00133 0.00389 -0.00297
O27 0.00252 -0.00135 0.00003
O28 -0.00002 0.00185 -0.00588
O29 0.00004 0.00127 -0.00262
O30 -0.00259 -0.00067 0.00124
O31 -0.00275 -0.00216 -0.00245
O32 -0.00058 -0.00073 -0.00130
O33 -0.00009 -0.00192 -0.00244
O34 -0.00048 -0.00207 0.00742
O35 0.00087 -0.00164 -0.00074
O36 -0.00023 -0.00083 -0.00245
K1 -0.00093 0.00100 0.00025
K2 0.00062 0.00063 -0.00037
K3 -0.00020 -0.00137 0.00132
K4 -0.00035 -0.00030 0.00126
Ag1 0.00404 -0.00254 -0.00207
Ag2 0.01942 0.01213 -0.04703
Sb1 0.00601 0.00280 -0.00994
Sb2 -0.01373 -0.01566 0.00230
Sb3 -0.00052 -0.00489 -0.00221
Sb4 0.00017 -0.00497 -0.00385
Sb5 0.00305 0.00466 -0.01169
Sb6 0.00050 0.00223 0.00457
Sb7 0.00314 0.00685 0.01997
Sb8 -0.00054 0.00066 0.00293
Sb9 -0.00268 -0.00377 0.00631
Sb10 -0.01072 -0.01284 0.00327
Sb11 0.00170 0.00567 0.01798
Sb12 0.00067 0.00262 0.00210
Hg1 -0.00564 0.00918 -0.00011
Hg2 -0.01164 0.00714 -0.00355
Hg3 -0.00781 0.00589 -0.00170
Hg4 0.01054 -0.00525 -0.00090
Tl1 0.00053 -0.00146 0.00061
Tl2 -0.00003 -0.00146 -0.00042

Ag2 moved by 0.00431 0.00611 -0.01300
O1 0.00030 0.00050 -0.00186
O2 0.00266 0.00161 -0.00552
O3 0.00013 -0.00476 -0.00223
O4 -0.00093 -0.00191 -0.00130
O5 0.00178 0.00071 -0.00216
O6 -0.00456 -0.00282 0.00094
O7 0.00001 0.00026 -0.00101
O8 0.00075 0.00276 -0.00348
O9 0.00061 -0.00285 -0.00074
O10 0.00003 0.00039 0.00051
O11 0.00104 0.00015 -0.00156
O12 0.00003 -0.00254 -0.00102
O13 0.00319 0.00134 0.00171
O14 0.00101 0.00164 0.00072
O15 0.00137 0.00123 0.00142
O16 0.00030 0.00231 -0.00675
O17 0.00113 0.00000 -0.00402
O18 0.00002 0.00204 0.00370
O19 -0.00408 0.00098 -0.00064
O20 -0.00216 -0.00272 0.00337
O21 -0.00189 0.00165 0.00139
O22 -0.00003 -0.00005 0.00503
O23 0.00094 -0.00208 0.00313
O24 0.00519 0.00461 -0.01121
O25 -0.00259 0.00075 0.00110
O26 -0.00107 -0.00028 0.00384
O27 -0.00158 0.00010 0.00141
O28 -0.00119 -0.00086 0.00266
O29 0.00074 -0.00132 0.00150
O30 0.00347 0.00058 -0.00217
O31 0.00240 -0.00045 0.00080
O32 0.00099 0.00156 0.00144
O33 -0.00060 0.00013 0.00001
O34 -0.00023 0.00381 -0.00321
O35 0.00080 0.00181 -0.00474
O36 0.00081 0.00137 0.00224
K1 -0.00057 -0.00012 -0.00122
K2 0.00055 0.00132 -0.00144
K3 -0.00093 0.00017 -0.00116
K4 -0.00064 0.00048 -0.00002
Ag1 -0.00596 0.00391 0.00049
Ag2 -0.01992 -0.01348 0.04311
Sb1 -0.00390 -0.00288 0.01059
Sb2 0.01639 0.01817 -0.00565
Sb3 0.00183 0.00155 0.00180
Sb4 -0.00268 0.00336 0.00629
Sb5 -0.00688 0.00018 0.00784
Sb6 -0.00147 -0.00276 -0.00196
Sb7 0.00003 -0.01006 -0.02033
Sb8 -0.00086 -0.00425 0.00027
Sb9 0.00130 0.00254 -0.00727
Sb10 0.00855 0.01350 -0.00487
Sb11 -0.00213 -0.00336 -0.01537
Sb12 0.00172 -0.00101 -0.00307
Hg1 0.00357 -0.01013 0.00295
Hg2 0.00771 -0.00325 0.00642
Hg3 0.00750 -0.00712 0.00367
Hg4 -0.01333 0.00446 -0.00112
Tl1 0.00090 -0.00007 -0.00137
Tl2 0.00043 -0.00084 -0.00189

Sb1 moved by 0.01500 0.00000 0.00000
O1 0.02200 0.00085 0.00023
O2 0.02267 0.00118 0.00209
O3 0.00154 -0.00351 -0.01196
O4 0.09796 0.07499 -0.02359
O5 0.07976 -0.04750 0.00219
O6 -0.00114 0.00248 0.01320
O7 -0.02602 0.00249 -0.00115
O8 -0.00140 -0.00098 0.00185
O9 -0.00706 0.01108 0.00196
O10 0.00063 0.00156 0.00180
O11 0.00046 0.00086 -0.00049
O12 -0.00643 -0.01138 -0.00070
O13 0.00063 0.00005 -0.00067
O14 0.00151 0.00079 -0.00130
O15 0.00293 -0.00068 -0.00116
O16 0.00045 -0.00001 -0.00085
O17 0.00077 -0.00152 -0.00176
O18 0.00070 0.00008 0.00120
O19 -0.00131 -0.00124 -0.00138
O20 0.00017 -0.00024 -0.00071
O21 0.00176 0.00075 -0.00202
O22 0.00093 0.00042 -0.00064
O23 -0.00017 -0.00107 0.00117
O24 0.00220 -0.00065 -0.00031
O25 -0.02618 -0.00073 0.00037
O26 -0.00306 -0.00046 0.00078
O27 -0.00573 0.01020 0.00331
O28 -0.00086 0.00009 -0.00145
O29 0.00002 0.00014 -0.00085
O30 -0.00580 -0.01101 -0.00080
O31 0.02260 -0.00005 -0.00067
O32 0.02434 0.00426 0.00391
O33 0.00229 -0.00329 -0.01304
O34 0.10589 0.07716 -0.02572
O35 0.10275 -0.07011 0.02289
O36 0.00416 0.00312 0.01138
K1 0.00144 -0.00005 -0.00055
K2 0.00078 0.00040 0.00033
K3 -0.00123 -0.00073 0.00014
K4 0.00016 -0.00682 -0.00606
Ag1 0.00045 0.00179 -0.00106
Ag2 0.00383 0.00349 0.00791
Sb1 -0.53772 -0.04601 0.00172
Sb2 -0.00772 0.00072 -0.00038
Sb3 0.01376 0.03189 -0.03694
Sb4 0.00754 -0.03942 0.03788
Sb5 -0.00092 0.00255 -0.00083
Sb6 -0.01226 -0.00118 0.00352
Sb7 0.00129 -0.00137 0.00267
Sb8 -0.00062 -0.00046 0.00306
Sb9 0.00172 0.00023 0.00104
Sb10 0.01680 0.00122 -0.00331
Sb11 0.01143 0.03761 -0.03492
Sb12 0.01577 -0.03490 0.03327
Hg1 0.05816 0.00357 0.01071
Hg2 0.00542 -0.00156 -0.00908
Hg3 -0.00024 -0.00053 0.00134
Hg4 -0.00744 -0.00114 -0.00190
Tl1 0.00123 0.00004 -0.00198
Tl2 0.01444 0.01254 0.01629

Sb1 moved by -0.01500 0.00000 0.00000
O1 -0.02123 0.00199 -0.00213
O2 -0.02157 -0.00224 -0.00142
O3 -0.00324 0.00271 0.01159
O4 -0.10360 -0.08357 0.02555
O5 -0.07300 0.04207 -0.00101
O6 -0.00485 -0.00405 -0.01041
O7 0.02593 -0.00208 0.00173
O8 0.00280 0.00077 0.00134
O9 0.00676 -0.00992 -0.00084
O10 0.00097 0.00160 0.00169
O11 0.00011 -0.00015 0.00097
O12 0.00832 0.01028 -0.00086
O13 -0.00089 0.00076 0.00025
O14 -0.00104 0.00069 0.00030
O15 0.00019 0.00081 0.00183
O16 0.00022 -0.00021 0.00014
O17 0.00030 -0.00105 -0.00023
O18 -0.00147 0.00112 0.00166
O19 -0.00093 -0.00094 0.00028
O20 -0.00118 -0.00070 0.00062
O21 0.00166 0.00037 0.00595
O22 0.00081 0.00212 0.00173
O23 0.00146 -0.00120 0.00156
O24 0.00171 0.00038 -0.00247
O25 0.02559 -0.00038 -0.00134
O26 0.00335 0.00416 0.00005
O27 0.00670 -0.01136 -0.00181
O28 -0.00035 0.00091 -0.00180
O29 0.00076 -0.00019 -0.00026
O30 0.00659 0.01068 0.00046
O31 -0.02299 -0.00266 -0.00092
O32 -0.02383 -0.00290 -0.00244
O33 -0.00301 0.00151 0.01065
O34 -0.10013 -0.06794 0.02734
O35 -0.10792 0.07791 -0.03093
O36 -0.00356 -0.00258 -0.01157
K1 -0.00295 0.00094 -0.00043
K2 0.00039 0.00156 -0.00214
K3 0.00009 -0.00047 0.00002
K4 -0.00119 0.00695 0.00728
Ag1 -0.00249 -0.00035 -0.00047
Ag2 -0.00510 -0.00523 -0.01059
Sb1 0.53956 0.04418 -0.00032
Sb2 0.01072 0.00217 -0.00319
Sb3 -0.01262 -0.03546 0.03666
Sb4 -0.00985 0.03757 -0.03525
Sb5 -0.00288 0.00236 -0.00300
Sb6 0.01131 0.00058 -0.00071
Sb7 0.00184 -0.00204 -0.00339
Sb8 -0.00079 -0.00315 0.00020
Sb9 -0.00310 -0.00148 -0.00201
Sb10 -0.01919 -0.00082 0.00170
Sb11 -0.01162 -0.03491 0.03770
Sb12 -0.01361 0.03688 -0.03446
Hg1 -0.05970 -0.00455 -0.00784
Hg2 -0.00918 0.00567 0.01195
Hg3 -0.00005 -0.00078 0.00072
Hg4 0.00493 0.00023 -0.00018
Tl1 0.00021 -0.00157 0.00124
Tl2 -0.01413 -0.01505 -0.01875

Sb1 moved by -0.00003 0.01500 0.00000
O1 0.00246 -0.01235 0.00855
O2 0.00214 0.05488 0.04718
O3 -0.00700 0.01235 0.01179
O4 0.07480 0.09877 -0.02933
O5 -0.03236 0.07236 -0.00771
O6 0.00278 0.01249 0.01628
O7 -0.00131 -0.00334 0.01100
O8 0.00023 -0.00462 0.00063
O9 0.00450 -0.01308 -0.00229
O10 -0.00060 -0.00326 0.00635
O11 0.00191 -0.00487 0.00481
O12 -0.00506 -0.01606 -0.00425
O13 -0.00013 -0.00103 -0.00250
O14 0.00023 0.00180 0.00325
O15 0.00525 -0.00231 -0.00744
O16 -0.00062 -0.00158 -0.00280
O17 0.00149 -0.00279 -0.00345
O18 -0.00304 -0.00145 -0.00696
O19 -0.00115 -0.00120 -0.00355
O20 -0.00035 0.00042 0.00389
O21 0.00513 -0.00144 -0.00429
O22 0.00116 -0.00119 -0.00210
O23 0.00090 -0.00325 -0.00145
O24 -0.00156 -0.00196 -0.00850
O25 -0.00010 -0.00564 0.00860
O26 0.00048 -0.00563 -0.00151
O27 0.00611 -0.01481 -0.00513
O28 -0.00207 -0.00446 0.00319
O29 0.00229 -0.00514 0.00368
O30 -0.00495 -0.01389 -0.00487
O31 -0.00130 -0.01472 0.00443
O32 0.00214 0.05832 0.04089
O33 -0.00796 0.01319 0.01221
O34 0.07220 0.09499 -0.03001
O35 -0.07822 0.09478 -0.03159
O36 0.00739 0.01274 0.01274
K1 -0.00068 -0.00272 -0.00129
K2 0.00043 0.00113 -0.00325
K3 -0.00035 0.00255 -0.00032
K4 -0.00752 0.01193 0.01082
Ag1 -0.00118 -0.00356 -0.00048
Ag2 0.00628 0.00741 0.00811
Sb1 -0.04147 -0.53069 -0.00063
Sb2 0.00097 -0.02420 0.01148
Sb3 0.01894 0.03558 -0.04094
Sb4 -0.01662 0.03022 -0.03295
Sb5 -0.00204 0.01084 -0.00400
Sb6 -0.00082 -0.02819 0.01818
Sb7 0.00234 0.00317 0.00880
Sb8 -0.00141 0.00258 0.01058
Sb9 -0.00112 0.00880 -0.00103
Sb10 -0.00065 0.02560 0.00451
Sb11 0.01629 0.03416 -0.03394
Sb12 -0.01701 0.03504 -0.03756
Hg1 -0.00109 -0.03546 0.01223
Hg2 -0.01249 0.00822 0.01136
Hg3 -0.00037 0.00183 0.00339
Hg4 -0.00138 0.01244 0.00560
Tl1 0.00125 -0.00056 -0.00464
Tl2 0.01390 0.00684 0.01622

Sb1 moved by 0.00003 -0.01500 0.00000
O1 -0.00171 0.01522 -0.01055
O2 -0.00097 -0.05556 -0.04367
O3 0.00526 -0.01319 -0.01217
O4 -0.08172 -0.10521 0.03109
O5 0.03745 -0.07483 0.00815
O6 -0.00873 -0.01410 -0.01352
O7 0.00119 0.00367 -0.01038
O8 0.00115 0.00452 0.00252
O9 -0.00487 0.01427 0.00340
O10 0.00223 0.00642 -0.00287
O11 -0.00139 0.00558 -0.00434
O12 0.00703 0.01499 0.00271
O13 -0.00013 0.00185 0.00210
O14 0.00024 -0.00031 -0.00425
O15 -0.00214 0.00244 0.00814
O16 0.00127 0.00139 0.00208
O17 -0.00039 0.00028 0.00147
O18 0.00229 0.00266 0.00981
O19 -0.00109 -0.00097 0.00243
O20 -0.00066 -0.00137 -0.00397
O21 -0.00164 0.00255 0.00829
O22 0.00058 0.00371 0.00320
O23 0.00039 0.00098 0.00422
O24 0.00544 0.00169 0.00572
O25 -0.00049 0.00463 -0.00964
O26 -0.00022 0.00928 0.00238
O27 -0.00508 0.01363 0.00661
O28 0.00084 0.00546 -0.00643
O29 -0.00149 0.00509 -0.00479
O30 0.00568 0.01354 0.00451
O31 0.00092 0.01198 -0.00599
O32 -0.00181 -0.05736 -0.04207
O33 0.00728 -0.01496 -0.01461
O34 -0.06669 -0.08913 0.03241
O35 0.07326 -0.09020 0.02415
O36 -0.00682 -0.01218 -0.01293
K1 -0.00083 0.00360 0.00034
K2 0.00074 0.00083 0.00144
K3 -0.00079 -0.00374 0.00045
K4 0.00669 -0.01190 -0.00977
Ag1 -0.00084 0.00501 -0.00109
Ag2 -0.00744 -0.00914 -0.01074
Sb1 0.04679 0.53039 0.00167
Sb2 0.00200 0.02716 -0.01488
Sb3 -0.01822 -0.03910 0.04083
Sb4 0.01466 -0.03196 0.03572
Sb5 -0.00175 -0.00598 0.00016
Sb6 -0.00014 0.02757 -0.01553
Sb7 0.00080 -0.00661 -0.00951
Sb8 0.00000 -0.00622 -0.00738
Sb9 -0.00025 -0.01003 0.00004
Sb10 -0.00173 -0.02525 -0.00610
Sb11 -0.01612 -0.03157 0.03659
Sb12 0.01884 -0.03322 0.03631
Hg1 -0.00096 0.03441 -0.00963
Hg2 0.00857 -0.00427 -0.00850
Hg3 0.00007 -0.00316 -0.00126
Hg4 -0.00113 -0.01324 -0.00764
Tl1 0.00019 -0.00096 0.00390
Tl2 -0.01362 -0.00913 -0.01864

Sb1 moved by -0.00431 -0.00611 0.01300
O1 -0.00699 0.01255 -0.00535
O2 -0.00482 0.01774 0.10708
O3 -0.00830 0.00528 -0.00722
O4 -0.08395 -0.09248 0.05582
O5 -0.00005 -0.03176 0.03286
O6 0.00469 0.00395 -0.01604
O7 0.00805 0.00325 -0.00355
O8 0.00150 0.00209 0.00351
O9 -0.00185 0.00761 0.00596
O10 0.00392 0.00751 -0.00293
O11 -0.00267 0.00642 -0.00410
O12 0.00848 0.01349 0.00527
O13 -0.00084 -0.00290 -0.00405
O14 0.00010 0.00221 -0.01173
O15 0.00763 -0.00848 -0.01139
O16 0.00024 -0.00096 -0.00341
O17 0.00050 -0.00177 -0.00370
O18 -0.00906 -0.00784 -0.00923
O19 -0.00065 -0.00394 -0.00373
O20 -0.00054 -0.00047 -0.01075
O21 0.00990 -0.00719 -0.00743
O22 -0.00029 0.00115 -0.00164
O23 0.00203 -0.00225 -0.00145
O24 -0.00488 -0.00741 -0.01352
O25 0.00711 0.00409 -0.00290
O26 0.00144 0.00416 0.00281
O27 -0.00170 0.00767 0.00635
O28 0.00132 0.00654 -0.00700
O29 -0.00245 0.00635 -0.00484
O30 0.00603 0.01370 0.00612
O31 -0.00599 0.01045 -0.00059
O32 -0.01019 0.01824 0.09903
O33 -0.00705 0.00678 -0.00929
O34 -0.07143 -0.07784 0.05924
O35 0.01864 -0.03631 0.03734
O36 0.00469 0.00769 -0.01520
K1 -0.00191 0.00215 0.00256
K2 0.00126 -0.00088 0.00380
K3 -0.00032 -0.00118 0.00159
K4 -0.00339 0.00706 -0.00360
Ag1 -0.00024 0.00403 -0.00011
Ag2 0.00440 0.00520 -0.01009
Sb1 0.17543 0.22841 -0.44614
Sb2 0.00329 0.00101 0.06250
Sb3 -0.02333 -0.04914 0.02921
Sb4 0.01472 -0.02368 0.00536
Sb5 -0.00197 -0.00301 0.00638
Sb6 0.00242 -0.00141 0.06942
Sb7 0.00431 0.00986 0.01249
Sb8 -0.00346 0.00947 0.01517
Sb9 -0.00117 -0.00585 0.00741
Sb10 -0.00675 -0.01464 -0.01060
Sb11 -0.02216 -0.04609 0.02678
Sb12 0.01748 -0.02760 0.00544
Hg1 -0.01423 0.02115 -0.01568
Hg2 -0.00927 0.00951 -0.00236
Hg3 -0.00029 -0.00192 0.00175
Hg4 0.00015 -0.00795 -0.00937
Tl1 -0.00169 -0.00477 0.00974
Tl2 0.00415 0.00296 -0.02202

Sb1 moved by 0.00431 0.00611 -0.01300
O1 0.00769 -0.00965 0.00349
O2 0.00639 -0.01482 -0.09889
O3 0.00647 -0.00604 0.00685
O4 0.07761 0.08521 -0.05553
O5 0.00054 0.03263 -0.03392
O6 -0.01056 -0.00544 0.01867
O7 -0.00812 -0.00285 0.00419
O8 -0.00011 -0.00221 -0.00033
O9 0.00154 -0.00645 -0.00480
O10 -0.00230 -0.00431 0.00644
O11 0.00321 -0.00568 0.00461
O12 -0.00654 -0.01457 -0.00678
O13 0.00059 0.00372 0.00364
O14 0.00039 -0.00070 0.01080
O15 -0.00453 0.00870 0.01214
O16 0.00043 0.00076 0.00272
O17 0.00058 -0.00075 0.00176
O18 0.00833 0.00909 0.01208
O19 -0.00160 0.00177 0.00264
O20 -0.00048 -0.00051 0.01063
O21 -0.00639 0.00823 0.01141
O22 0.00203 0.00137 0.00271
O23 -0.00074 -0.00004 0.00418
O24 0.00875 0.00710 0.01073
O25 -0.00775 -0.00513 0.00184
O26 -0.00117 -0.00053 -0.00198
O27 0.00271 -0.00887 -0.00491
O28 -0.00256 -0.00558 0.00373
O29 0.00324 -0.00643 0.00371
O30 -0.00528 -0.01407 -0.00652
O31 0.00568 -0.01319 -0.00109
O32 0.00999 -0.02077 -0.10516
O33 0.00645 -0.00860 0.00688
O34 0.07717 0.08507 -0.05574
O35 -0.01694 0.03601 -0.04219
O36 -0.00418 -0.00722 0.01515
K1 0.00043 -0.00129 -0.00354
K2 -0.00009 0.00283 -0.00562
K3 -0.00081 0.00001 -0.00143
K4 0.00238 -0.00689 0.00488
Ag1 -0.00179 -0.00256 -0.00144
Ag2 -0.00565 -0.00700 0.00733
Sb1 -0.17282 -0.22791 0.44658
Sb2 -0.00016 0.00219 -0.06506
Sb3 0.02408 0.04517 -0.02959
Sb4 -0.01692 0.02196 -0.00305
Sb5 -0.00183 0.00782 -0.01029
Sb6 -0.00357 0.00051 -0.06752
Sb7 -0.00119 -0.01328 -0.01320
Sb8 0.00207 -0.01310 -0.01198
Sb9 -0.00019 0.00469 -0.00833
Sb10 0.00436 0.01505 0.00901
Sb11 0.02241 0.04922 -0.02393
Sb12 -0.01545 0.02940 -0.00631
Hg1 0.01209 -0.02216 0.01830
Hg2 0.00542 -0.00554 0.00510
Hg3 -0.00001 0.00059 0.00031
Hg4 -0.00267 0.00706 0.00733
Tl1 0.00312 0.00325 -0.01047
Tl2 -0.00370 -0.00521 0.01976

Sb2 moved by 0.01500 0.00000 0.00000
O1 0.02336 0.00193 -0.00075
O2 0.02428 -0.00032 0.00383
O3 0.09940 -0.06349 -0.00852
O4 0.00208 0.00225 -0.01217
O5 0.00125 -0.00446 0.01225
O6 0.09797 0.07141 0.02458
O7 -0.02578 0.00070 0.00133
O8 -0.00194 -0.00016 0.00146
O9 -0.00012 0.00094 0.00119
O10 -0.00635 -0.00937 0.00225
O11 -0.00737 0.01152 -0.00089
O12 0.00102 -0.00056 -0.00075
O13 -0.02587 0.00012 -0.00093
O14 -0.00303 -0.00111 -0.00102
O15 0.00136 0.00002 0.00050
O16 -0.00633 -0.01191 0.00039
O17 -0.00587 0.01066 -0.00221
O18 -0.00076 -0.00007 0.00075
O19 0.02092 -0.00126 -0.00100
O20 0.02346 0.00454 -0.00714
O21 0.08554 -0.05365 -0.01755
O22 0.00467 0.00452 -0.01148
O23 0.00320 -0.00325 0.01160
O24 0.10135 0.06990 0.02013
O25 0.00042 -0.00052 -0.00057
O26 0.00136 0.00188 0.00064
O27 0.00080 -0.00053 0.00134
O28 0.00052 0.00035 -0.00205
O29 0.00171 -0.00051 0.00043
O30 0.00051 0.00014 0.00001
O31 -0.00039 -0.00117 -0.00022
O32 0.00088 0.00048 -0.00007
O33 -0.00117 -0.00087 -0.00161
O34 -0.00109 0.00078 0.00035
O35 0.00121 0.00013 0.00005
O36 0.00034 -0.00064 0.00056
K1 -0.00141 0.00035 -0.00029
K2 0.00132 -0.00596 0.00622
K3 0.00144 -0.00114 0.00030
K4 -0.00034 -0.00037 -0.00039
Ag1 0.04449 0.00177 -0.00108
Ag2 0.00386 0.00708 -0.01355
Sb1 -0.00816 -0.00055 -0.00093
Sb2 -0.52873 -0.03031 -0.00547
Sb3 0.01213 0.03316 0.03573
Sb4 0.01114 -0.04041 -0.03935
Sb5 0.01717 0.00268 -0.00043
Sb6 0.00194 0.00079 0.00084
Sb7 0.01427 0.03495 0.03726
Sb8 0.01141 -0.03465 -0.03219
Sb9 -0.01178 -0.00217 -0.00115
Sb10 -0.00023 -0.00013 -0.00140
Sb11 -0.00044 0.00080 -0.00029
Sb12 0.00126 0.00135 -0.00067
Hg1 0.00417 0.00272 0.00017
Hg2 0.00866 -0.00793 0.01792
Hg3 -0.00617 -0.00075 0.00116
Hg4 -0.00139 -0.00048 -0.00155
Tl1 0.01295 0.01093 -0.01642
Tl2 0.00092 -0.00015 0.00082

Sb2 moved by -0.01500 0.00000 0.00000
O1 -0.02262 0.00091 -0.00105
O2 -0.02312 -0.00076 -0.00045
O3 -0.09455 0.05573 0.00599
O4 -0.00187 -0.00337 0.01162
O5 -0.00047 0.00491 -0.01299
O6 -0.11021 -0.08050 -0.02427
O7 0.02570 -0.00023 -0.00081
O8 0.00334 -0.00003 0.00164
O9 -0.00018 0.00026 -0.00004
O10 0.00791 0.01247 0.00130
O11 0.00796 -0.01086 0.00141
O12 0.00091 -0.00046 -0.00075
O13 0.02563 0.00061 0.00050
O14 0.00352 0.00265 0.00007
O15 0.00170 0.00015 0.00023
O16 0.00702 0.01178 -0.00111
O17 0.00693 -0.01313 0.00023
O18 0.00007 0.00132 0.00214
O19 -0.02318 -0.00100 -0.00014
O20 -0.02432 -0.00499 0.00572
O21 -0.08801 0.06130 0.02372
O22 -0.00289 -0.00196 0.01253
O23 -0.00196 0.00102 -0.00892
O24 -0.09155 -0.06314 -0.02046
O25 -0.00102 -0.00055 -0.00036
O26 -0.00108 0.00176 0.00023
O27 0.00020 -0.00073 0.00015
O28 -0.00181 0.00060 -0.00117
O29 -0.00088 0.00041 -0.00149
O30 0.00025 -0.00055 -0.00037
O31 0.00000 -0.00146 -0.00142
O32 -0.00048 0.00034 0.00022
O33 0.00049 -0.00094 -0.00083
O34 0.00047 0.00104 0.00399
O35 0.00037 0.00007 -0.00554
O36 0.00023 0.00117 -0.00081
K1 -0.00009 0.00054 -0.00067
K2 -0.00019 0.00789 -0.00802
K3 -0.00258 -0.00006 -0.00012
K4 -0.00065 0.00054 0.00163
Ag1 -0.04632 -0.00027 -0.00049
Ag2 -0.00511 -0.00880 0.01076
Sb1 0.01028 0.00051 0.00170
Sb2 0.53121 0.03405 0.00202
Sb3 -0.01098 -0.03677 -0.03629
Sb4 -0.01348 0.03853 0.04164
Sb5 -0.02097 0.00220 -0.00343
Sb6 -0.00291 -0.00132 0.00180
Sb7 -0.01102 -0.03813 -0.03786
Sb8 -0.01296 0.03132 0.03558
Sb9 0.01041 0.00086 0.00000
Sb10 -0.00218 0.00053 -0.00021
Sb11 0.00008 0.00167 0.00321
Sb12 0.00112 0.00031 -0.00034
Hg1 -0.00624 -0.00372 0.00249
Hg2 -0.01253 0.01203 -0.01517
Hg3 0.00587 -0.00058 0.00089
Hg4 -0.00112 -0.00042 -0.00054
Tl1 -0.01157 -0.01263 0.01581
Tl2 -0.00053 -0.00216 -0.00315

Sb2 moved by -0.00003 0.01500 0.00000
O1 0.00064 -0.01334 -0.01125
O2 0.00131 0.05730 -0.04864
O3 -0.05663 0.08000 0.01173
O4 0.00558 0.01332 -0.01554
O5 -0.00452 0.01518 -0.01405
O6 0.06695 0.09134 0.02787
O7 -0.00069 -0.00138 -0.01169
O8 0.00026 -0.00504 0.00293
O9 0.00184 -0.00466 -0.00417
O10 -0.00527 -0.01395 0.00539
O11 0.00595 -0.01485 0.00337
O12 -0.00082 -0.00518 -0.00548
O13 -0.00086 -0.00467 -0.00986
O14 0.00064 -0.00670 0.00171
O15 0.00341 -0.00486 -0.00389
O16 -0.00506 -0.01486 0.00398
O17 0.00595 -0.01592 0.00411
O18 -0.00187 -0.00424 -0.00309
O19 -0.00066 -0.01411 -0.00584
O20 0.00225 0.05464 -0.03754
O21 -0.05846 0.08034 0.02725
O22 0.00822 0.01413 -0.01267
O23 -0.00689 0.01259 -0.01060
O24 0.07448 0.09229 0.02560
O25 -0.00040 -0.00243 0.00225
O26 0.00025 0.00297 -0.00336
O27 0.00155 -0.00179 0.00257
O28 -0.00325 -0.00180 0.00682
O29 0.00403 -0.00237 0.00725
O30 -0.00062 -0.00185 0.00200
O31 -0.00016 -0.00169 0.00211
O32 0.00038 0.00136 -0.00362
O33 -0.00007 -0.00305 0.00187
O34 -0.00267 -0.00104 0.00953
O35 0.00392 -0.00254 0.00331
O36 0.00066 -0.00221 0.00282
K1 -0.00049 0.00351 -0.00019
K2 -0.00669 0.01318 -0.01227
K3 -0.00041 -0.00362 0.00086
K4 -0.00063 0.00013 0.00294
Ag1 -0.00154 -0.02187 -0.00989
Ag2 0.00753 0.00994 -0.01314
Sb1 0.00035 -0.02568 -0.01267
Sb2 -0.02946 -0.52996 0.00446
Sb3 0.02158 0.03524 0.04111
Sb4 -0.02161 0.03482 0.04230
Sb5 -0.00172 0.02885 -0.00723
Sb6 -0.00087 0.00916 0.00165
Sb7 0.01842 0.03263 0.03699
Sb8 -0.01680 0.02914 0.03772
Sb9 -0.00190 -0.02789 -0.01738
Sb10 -0.00120 0.00882 0.00118
Sb11 0.00045 0.00682 -0.00803
Sb12 0.00069 0.00573 -0.00943
Hg1 -0.00184 -0.01104 0.00393
Hg2 -0.01537 0.01150 -0.01334
Hg3 -0.00036 0.01186 -0.00535
Hg4 -0.00176 0.00176 -0.00350
Tl1 0.01354 0.00716 -0.01699
Tl2 0.00077 -0.00115 0.00306

Sb2 moved by 0.00003 -0.01500 0.00000
O1 0.00010 0.01620 0.00954
O2 -0.00017 -0.05791 0.04896
O3 0.06056 -0.08458 -0.01358
O4 -0.00533 -0.01448 0.01500
O5 0.00523 -0.01477 0.01331
O6 -0.07968 -0.09771 -0.02713
O7 0.00060 0.00176 0.01215
O8 0.00113 0.00491 0.00021
O9 -0.00217 0.00585 0.00533
O10 0.00691 0.01706 -0.00186
O11 -0.00543 0.01553 -0.00284
O12 0.00278 0.00415 0.00398
O13 0.00062 0.00552 0.00952
O14 -0.00019 0.00819 -0.00270
O15 -0.00032 0.00505 0.00462
O16 0.00571 0.01472 -0.00470
O17 -0.00485 0.01346 -0.00608
O18 0.00114 0.00550 0.00597
O19 -0.00159 0.01182 0.00466
O20 -0.00333 -0.05536 0.03856
O21 0.05634 -0.07534 -0.02163
O22 -0.00648 -0.01155 0.01372
O23 0.00817 -0.01481 0.01329
O24 -0.06439 -0.08821 -0.02640
O25 -0.00019 0.00138 -0.00320
O26 0.00003 0.00067 0.00424
O27 -0.00053 0.00056 -0.00107
O28 0.00199 0.00276 -0.01001
O29 -0.00319 0.00226 -0.00831
O30 0.00137 0.00145 -0.00234
O31 -0.00023 -0.00092 -0.00373
O32 0.00002 -0.00055 0.00377
O33 -0.00062 0.00124 -0.00434
O34 0.00202 0.00288 -0.00518
O35 -0.00230 0.00274 -0.00882
O36 -0.00010 0.00272 -0.00305
K1 -0.00102 -0.00262 -0.00076
K2 0.00801 -0.01136 0.01065
K3 -0.00072 0.00242 -0.00071
K4 -0.00035 0.00004 -0.00170
Ag1 -0.00052 0.02330 0.00833
Ag2 -0.00866 -0.01164 0.01030
Sb1 0.00177 0.02567 0.01330
Sb2 0.03299 0.53297 -0.00748
Sb3 -0.02082 -0.03873 -0.04178
Sb4 0.01962 -0.03654 -0.04013
Sb5 -0.00206 -0.02400 0.00340
Sb6 -0.00009 -0.00968 0.00100
Sb7 -0.01481 -0.03593 -0.03747
Sb8 0.01491 -0.03261 -0.03427
Sb9 0.00053 0.02655 0.01636
Sb10 -0.00121 -0.00843 -0.00279
Sb11 -0.00081 -0.00438 0.01092
Sb12 0.00167 -0.00409 0.00844
Hg1 -0.00021 0.01002 -0.00121
Hg2 0.01141 -0.00754 0.01611
Hg3 0.00006 -0.01311 0.00738
Hg4 -0.00075 -0.00266 0.00134
Tl1 -0.01218 -0.00866 0.01632
Tl2 -0.00038 -0.00116 -0.00539

Sb2 moved by -0.00431 -0.00611 0.01300
O1 -0.00608 0.00198 0.00289
O2 -0.00635 -0.06095 0.13456
O3 -0.01749 0.00103 0.02950
O4 -0.01329 -0.01812 0.00147
O5 0.01238 -0.01375 -0.00383
O6 -0.04515 -0.03946 0.01818
O7 0.00746 -0.00090 0.00524
O8 0.00146 0.00266 0.00251
O9 0.00116 -0.00121 -0.00043
O10 0.00251 0.00661 0.00463
O11 0.00202 -0.00118 0.00381
O12 -0.00080 -0.00238 -0.00165
O13 0.00714 -0.00005 0.00495
O14 0.00048 0.00574 0.00067
O15 0.00293 -0.00224 -0.00051
O16 0.00273 0.00390 0.00179
O17 0.00196 -0.00421 0.00136
O18 -0.00099 -0.00128 0.00029
O19 -0.00726 -0.00247 0.00417
O20 -0.00755 -0.06977 0.14933
O21 -0.01124 0.00058 0.03526
O22 -0.01174 -0.01815 0.00304
O23 0.01229 -0.01911 -0.00219
O24 -0.03739 -0.03608 0.01843
O25 -0.00004 0.00377 -0.00616
O26 -0.00036 -0.00048 -0.00800
O27 -0.00031 0.00079 -0.00419
O28 0.00962 0.01088 -0.01884
O29 -0.00944 0.01088 -0.01931
O30 0.00115 0.00172 -0.00537
O31 -0.00032 0.00181 -0.00683
O32 -0.00022 -0.00060 -0.00758
O33 -0.00145 0.00182 -0.00652
O34 0.00927 0.00987 -0.01448
O35 -0.00936 0.00957 -0.01988
O36 0.00114 0.00282 -0.00495
K1 -0.00081 -0.00134 0.00066
K2 0.00894 -0.01207 -0.00019
K3 -0.00065 0.00047 0.00230
K4 -0.00113 0.00209 0.00394
Ag1 -0.01380 0.00346 -0.00396
Ag2 -0.01437 -0.01806 0.00279
Sb1 0.00519 0.02202 0.07500
Sb2 0.16415 0.23250 -0.45262
Sb3 0.00171 -0.00489 -0.02507
Sb4 -0.00945 0.01792 -0.00165
Sb5 -0.00710 -0.00434 -0.00891
Sb6 -0.00098 -0.00314 0.00936
Sb7 0.00364 -0.00130 -0.02530
Sb8 -0.00980 0.01811 -0.00456
Sb9 0.00305 0.02334 0.08186
Sb10 -0.00165 -0.00130 0.00682
Sb11 -0.00361 -0.01434 0.02300
Sb12 0.00481 -0.01497 0.02110
Hg1 -0.00686 0.00052 0.00240
Hg2 0.00838 -0.00713 -0.00553
Hg3 0.00185 -0.00307 -0.00199
Hg4 -0.00074 -0.00162 0.00187
Tl1 -0.02161 -0.01882 0.00316
Tl2 0.00199 0.00191 0.00413

Sb2 moved by 0.00431 0.00611 -0.01300
O1 0.00681 0.00075 -0.00480
O2 0.00686 0.06713 -0.14888
O3 0.01497 -0.00121 -0.02946
O4 0.01362 0.01715 -0.00203
O5 -0.01175 0.01432 0.00311
O6 0.03914 0.03802 -0.01602
O7 -0.00759 0.00130 -0.00479
O8 -0.00007 -0.00283 0.00060
O9 -0.00146 0.00240 0.00155
O10 -0.00095 -0.00351 -0.00108
O11 -0.00143 0.00182 -0.00327
O12 0.00273 0.00136 0.00012
O13 -0.00737 0.00088 -0.00527
O14 -0.00001 -0.00418 -0.00163
O15 0.00013 0.00243 0.00127
O16 -0.00203 -0.00404 -0.00251
O17 -0.00091 0.00176 -0.00334
O18 0.00029 0.00253 0.00264
O19 0.00502 0.00035 -0.00522
O20 0.00622 0.06260 -0.13240
O21 0.01557 -0.00022 -0.03176
O22 0.01341 0.02058 -0.00197
O23 -0.01095 0.01672 0.00487
O24 0.04119 0.03560 -0.02067
O25 -0.00056 -0.00482 0.00520
O26 0.00063 0.00411 0.00882
O27 0.00131 -0.00203 0.00566
O28 -0.01089 -0.00991 0.01562
O29 0.01028 -0.01096 0.01816
O30 -0.00039 -0.00213 0.00500
O31 -0.00007 -0.00443 0.00519
O32 0.00062 0.00142 0.00777
O33 0.00077 -0.00363 0.00406
O34 -0.00993 -0.00805 0.01886
O35 0.01096 -0.00940 0.01440
O36 -0.00057 -0.00230 0.00471
K1 -0.00069 0.00221 -0.00162
K2 -0.00768 0.01390 -0.00162
K3 -0.00049 -0.00167 -0.00214
K4 0.00014 -0.00192 -0.00270
Ag1 0.01175 -0.00203 0.00242
Ag2 0.01335 0.01655 -0.00559
Sb1 -0.00315 -0.02204 -0.07544
Sb2 -0.16007 -0.23002 0.44855
Sb3 -0.00038 0.00156 0.02483
Sb4 0.00691 -0.01955 0.00434
Sb5 0.00331 0.00921 0.00504
Sb6 0.00002 0.00259 -0.00675
Sb7 -0.00052 -0.00214 0.02437
Sb8 0.00837 -0.02162 0.00754
Sb9 -0.00441 -0.02463 -0.08180
Sb10 -0.00075 0.00171 -0.00838
Sb11 0.00325 0.01680 -0.02008
Sb12 -0.00244 0.01660 -0.02206
Hg1 0.00487 -0.00150 0.00031
Hg2 -0.01225 0.01112 0.00843
Hg3 -0.00216 0.00173 0.00409
Hg4 -0.00178 0.00072 -0.00396
Tl1 0.02282 0.01706 -0.00387
Tl2 -0.00161 -0.00422 -0.00646

Sb3 moved by 0.01500 0.00000 0.00000
O1 0.19284 -0.06390 -0.00202
O2 -0.00114 -0.00467 0.00123
O3 -0.02346 -0.00767 -0.00334
O4 0.03076 0.01570 -0.01181
O5 -0.02538 -0.00703 0.00099
O6 0.02804 0.01459 0.01205
O7 0.10906 -0.02665 -0.00244
O8 -0.00233 -0.00314 0.00185
O9 -0.02240 -0.00171 -0.00018
O10 0.03284 0.02271 -0.01580
O11 -0.02150 -0.00155 0.00090
O12 0.03336 0.02165 0.01817
O13 -0.00025 0.00009 0.00001
O14 -0.00118 0.00136 0.00051
O15 0.00157 0.00011 0.00131
O16 -0.00109 -0.00141 0.00071
O17 0.00222 -0.00564 0.00159
O18 0.00003 0.00068 0.00110
O19 -0.00102 -0.00144 -0.00141
O20 -0.00081 -0.00131 -0.00238
O21 0.00428 -0.00436 0.00039
O22 0.00048 0.00108 0.00004
O23 0.00079 -0.00101 0.00105
O24 0.00047 -0.00166 -0.00269
O25 -0.00034 -0.00084 -0.00093
O26 -0.00127 0.00233 -0.00075
O27 0.00238 -0.00533 -0.00194
O28 -0.00027 0.00052 -0.00138
O29 0.00043 -0.00006 -0.00154
O30 -0.00113 -0.00149 -0.00129
O31 -0.00017 -0.00179 0.00010
O32 -0.00020 -0.00023 0.00221
O33 -0.00022 -0.00069 -0.00086
O34 -0.00118 -0.00068 0.00352
O35 0.00282 -0.00503 -0.00066
O36 -0.00012 0.00011 0.00037
K1 -0.00085 0.00037 -0.00043
K2 0.00272 0.00063 0.00128
K3 -0.00070 -0.00062 0.00000
K4 0.00167 -0.00015 -0.00135
Ag1 -0.00013 -0.00629 -0.00583
Ag2 0.00171 -0.00013 -0.00160
Sb1 0.01413 0.01865 -0.01401
Sb2 0.01293 0.02275 0.01341
Sb3 -0.53478 0.00581 -0.00135
Sb4 0.15533 0.02706 -0.00058
Sb5 0.01248 0.01997 -0.01831
Sb6 -0.00063 -0.00036 -0.00170
Sb7 0.00326 -0.00053 -0.00004
Sb8 -0.00281 0.00021 0.00087
Sb9 -0.00080 -0.00041 0.00273
Sb10 0.01318 0.01817 0.01552
Sb11 0.00169 0.00256 0.00124
Sb12 -0.00115 0.00324 -0.00001
Hg1 0.00584 -0.01986 0.01307
Hg2 -0.00665 0.00329 0.00069
Hg3 -0.00183 -0.00722 0.00668
Hg4 -0.00305 -0.00534 -0.00597
Tl1 -0.00374 -0.00617 -0.00434
Tl2 -0.00471 -0.00733 0.00332

Sb3 moved by -0.01500 0.00000 0.00000
O1 -0.17287 0.05895 0.00006
O2 0.00236 0.00415 0.00079
O3 0.02162 0.00676 0.00296
O4 -0.03100 -0.01740 0.01174
O5 0.02595 0.00734 -0.00172
O6 -0.03448 -0.01676 -0.00976
O7 -0.12345 0.03288 0.00296
O8 0.00364 0.00304 0.00130
O9 0.02219 0.00303 0.00139
O10 -0.03069 -0.01906 0.01885
O11 0.02216 0.00241 -0.00048
O12 -0.03086 -0.02223 -0.01929
O13 -0.00003 0.00073 -0.00043
O14 0.00160 0.00012 -0.00147
O15 0.00149 0.00007 -0.00058
O16 0.00174 0.00123 -0.00141
O17 -0.00113 0.00304 -0.00353
O18 -0.00073 0.00056 0.00180
O19 -0.00120 -0.00075 0.00031
O20 -0.00016 0.00036 0.00234
O21 -0.00077 0.00549 0.00355
O22 0.00127 0.00147 0.00102
O23 0.00049 -0.00125 0.00168
O24 0.00337 0.00132 -0.00017
O25 -0.00028 -0.00021 -0.00001
O26 0.00151 0.00131 0.00158
O27 -0.00137 0.00403 0.00339
O28 -0.00094 0.00048 -0.00188
O29 0.00035 0.00000 0.00041
O30 0.00188 0.00111 0.00093
O31 -0.00020 -0.00084 -0.00174
O32 0.00064 0.00105 -0.00211
O33 -0.00047 -0.00111 -0.00157
O34 0.00050 0.00245 0.00091
O35 -0.00117 0.00525 -0.00481
O36 0.00070 0.00042 -0.00059
K1 -0.00065 0.00051 -0.00053
K2 -0.00155 0.00132 -0.00303
K3 -0.00044 -0.00058 0.00016
K4 -0.00265 0.00032 0.00253
Ag1 -0.00186 0.00781 0.00432
Ag2 -0.00294 -0.00163 -0.00113
Sb1 -0.01224 -0.01856 0.01444
Sb2 -0.01019 -0.01968 -0.01661
Sb3 0.53073 -0.00716 0.00118
Sb4 -0.15764 -0.02863 0.00300
Sb5 -0.01603 -0.01538 0.01465
Sb6 -0.00033 -0.00017 0.00432
Sb7 -0.00013 -0.00289 -0.00064
Sb8 0.00141 -0.00382 0.00233
Sb9 -0.00058 -0.00083 -0.00369
Sb10 -0.01535 -0.01805 -0.01730
Sb11 -0.00205 -0.00011 0.00164
Sb12 0.00352 -0.00159 -0.00096
Hg1 -0.00786 0.01901 -0.01045
Hg2 0.00279 0.00068 0.00214
Hg3 0.00148 0.00590 -0.00457
Hg4 0.00050 0.00445 0.00384
Tl1 0.00525 0.00463 0.00353
Tl2 0.00517 0.00502 -0.00558

Sb3 moved by -0.00003 0.01500 0.00000
O1 -0.05951 0.05530 -0.00051
O2 -0.00776 -0.01576 0.00127
O3 -0.00731 0.00940 0.00283
O4 0.02443 0.09162 -0.06793
O5 -0.00596 0.00812 -0.00247
O6 0.02057 0.09233 0.06906
O7 -0.04132 0.04758 0.00063
O8 -0.00637 -0.01944 0.00201
O9 -0.00578 0.00910 0.00238
O10 0.01542 0.07970 -0.05954
O11 -0.00551 0.00869 -0.00130
O12 0.01616 0.07856 0.06135
O13 -0.00009 -0.00259 -0.00100
O14 -0.00427 0.00035 0.01624
O15 0.00063 0.00034 0.00403
O16 -0.00126 -0.00481 0.00387
O17 0.00386 -0.01555 0.00482
O18 -0.00031 -0.00030 0.00475
O19 -0.00123 -0.00526 0.00227
O20 -0.00423 -0.00360 -0.01654
O21 0.00565 -0.01330 -0.00508
O22 0.00055 0.00116 -0.00125
O23 0.00049 -0.00117 -0.00168
O24 -0.00071 -0.00538 -0.00449
O25 -0.00048 -0.00283 -0.00034
O26 -0.00440 0.00132 -0.01602
O27 0.00388 -0.01442 -0.00564
O28 -0.00064 -0.00035 -0.00517
O29 -0.00053 0.00043 -0.00451
O30 -0.00134 -0.00476 -0.00418
O31 -0.00010 -0.00533 -0.00383
O32 -0.00336 -0.00273 0.01643
O33 -0.00038 -0.00099 0.00164
O34 -0.00286 -0.00442 0.00567
O35 0.00555 -0.01329 0.00423
O36 -0.00010 0.00027 0.00125
K1 -0.00102 0.00053 -0.00208
K2 0.00124 -0.00229 -0.00160
K3 -0.00091 -0.00058 0.00195
K4 0.00016 -0.00312 0.00150
Ag1 -0.00781 0.00830 0.00409
Ag2 0.00073 0.00610 -0.00135
Sb1 0.03483 0.03739 -0.02560
Sb2 0.03657 0.03851 0.02385
Sb3 0.00760 -0.51722 -0.00016
Sb4 -0.02876 -0.04674 0.00022
Sb5 0.03498 0.03935 -0.02797
Sb6 -0.00061 0.00356 -0.01385
Sb7 0.00116 0.00615 -0.00204
Sb8 -0.00163 0.00950 0.00106
Sb9 -0.00057 0.00296 0.01509
Sb10 0.03552 0.03661 0.02474
Sb11 -0.00003 0.00879 0.00354
Sb12 -0.00024 0.01207 0.00071
Hg1 -0.01031 0.01291 -0.00342
Hg2 -0.00412 0.01524 0.00103
Hg3 -0.00682 0.01025 -0.00396
Hg4 -0.00713 0.00944 0.00357
Tl1 -0.00651 -0.01752 0.00671
Tl2 -0.00766 -0.01822 -0.00928

Sb3 moved by 0.00003 -0.01500 0.00000
O1 0.06132 -0.05188 -0.00135
O2 0.00882 0.01516 0.00073
O3 0.00549 -0.01008 -0.00312
O4 -0.02228 -0.08776 0.06098
O5 0.00661 -0.00754 0.00166
O6 -0.02465 -0.08885 -0.05983
O7 0.04007 -0.04741 -0.00009
O8 0.00789 0.01938 0.00114
O9 0.00555 -0.00802 -0.00128
O10 -0.01538 -0.08004 0.06874
O11 0.00614 -0.00808 0.00184
O12 -0.01583 -0.08302 -0.06855
O13 -0.00018 0.00342 0.00056
O14 0.00470 0.00111 -0.01713
O15 0.00245 -0.00018 -0.00332
O16 0.00189 0.00459 -0.00461
O17 -0.00276 0.01295 -0.00683
O18 -0.00041 0.00152 -0.00188
O19 -0.00100 0.00309 -0.00341
O20 0.00325 0.00267 0.01652
O21 -0.00215 0.01443 0.00894
O22 0.00121 0.00140 0.00229
O23 0.00078 -0.00108 0.00437
O24 0.00454 0.00508 0.00161
O25 -0.00013 0.00178 -0.00057
O26 0.00464 0.00229 0.01678
O27 -0.00286 0.01312 0.00715
O28 -0.00059 0.00132 0.00194
O29 0.00132 -0.00051 0.00343
O30 0.00207 0.00434 0.00387
O31 -0.00027 0.00272 0.00223
O32 0.00379 0.00357 -0.01634
O33 -0.00032 -0.00079 -0.00403
O34 0.00218 0.00622 -0.00121
O35 -0.00390 0.01351 -0.00964
O36 0.00068 0.00028 -0.00144
K1 -0.00048 0.00036 0.00112
K2 -0.00007 0.00424 -0.00021
K3 -0.00023 -0.00061 -0.00179
K4 -0.00115 0.00329 -0.00025
Ag1 0.00572 -0.00683 -0.00560
Ag2 -0.00195 -0.00786 -0.00137
Sb1 -0.03246 -0.03734 0.02565
Sb2 -0.03332 -0.03551 -0.02668
Sb3 -0.00671 0.51028 -0.00029
Sb4 0.02625 0.04512 0.00223
Sb5 -0.03903 -0.03451 0.02464
Sb6 -0.00035 -0.00409 0.01646
Sb7 0.00198 -0.00958 0.00142
Sb8 0.00022 -0.01313 0.00225
Sb9 -0.00081 -0.00420 -0.01604
Sb10 -0.03818 -0.03625 -0.02684
Sb11 -0.00031 -0.00634 -0.00073
Sb12 0.00259 -0.01044 -0.00178
Hg1 0.00816 -0.01389 0.00602
Hg2 0.00023 -0.01127 0.00180
Hg3 0.00657 -0.01159 0.00613
Hg4 0.00466 -0.01036 -0.00577
Tl1 0.00796 0.01593 -0.00751
Tl2 0.00806 0.01584 0.00701

Sb3 moved by -0.00431 -0.00611 0.01300
O1 -0.02911 -0.00230 0.02184
O2 0.00448 0.00706 0.02239
O3 -0.00342 0.00073 0.00658
O4 -0.03088 -0.09175 0.10443
O5 0.02289 -0.00228 0.00695
O6 -0.00729 0.01394 0.05191
O7 -0.01694 -0.01123 0.02479
O8 0.00453 0.00925 0.02465
O9 -0.00427 0.00141 0.00748
O10 -0.02752 -0.10030 0.13719
O11 0.02142 -0.00556 0.00818
O12 -0.00298 0.01801 0.06610
O13 0.00229 0.00029 -0.00241
O14 0.00688 0.00554 -0.02124
O15 0.00218 -0.00023 -0.00645
O16 0.00324 0.00356 -0.00149
O17 -0.00355 0.01670 -0.00654
O18 0.00170 0.00161 -0.00617
O19 -0.00350 0.00027 -0.00315
O20 -0.00301 -0.00362 -0.00604
O21 0.00149 -0.00309 0.00212
O22 0.00119 -0.00034 -0.00363
O23 -0.00017 -0.00195 -0.00224
O24 0.00248 0.00062 0.00102
O25 -0.00287 0.00111 -0.00213
O26 -0.00203 -0.00307 -0.00620
O27 0.00148 -0.00481 0.00033
O28 -0.00301 -0.00002 -0.00679
O29 0.00036 -0.00005 -0.00382
O30 -0.00054 0.00053 0.00245
O31 0.00255 0.00076 -0.00168
O32 0.00605 0.00659 -0.02076
O33 0.00045 -0.00009 -0.00754
O34 0.00251 0.00486 0.00113
O35 -0.00370 0.01721 -0.01012
O36 0.00053 0.00220 -0.00593
K1 0.00046 -0.00128 0.00332
K2 0.00078 0.00164 0.00202
K3 -0.00147 0.00108 0.00260
K4 -0.00242 0.00213 0.00396
Ag1 -0.00383 0.00427 -0.00147
Ag2 -0.00148 -0.00414 -0.00329
Sb1 -0.04814 -0.05574 0.01673
Sb2 0.01512 0.01612 -0.01395
Sb3 0.15067 0.20633 -0.47120
Sb4 -0.03413 0.00890 -0.02406
Sb5 -0.05584 -0.05588 0.01591
Sb6 -0.00303 -0.01002 0.02661
Sb7 0.00044 -0.00344 0.00667
Sb8 0.00120 -0.00555 0.01301
Sb9 0.00186 0.00598 0.01048
Sb10 0.01432 0.01801 -0.01307
Sb11 -0.00044 -0.00341 0.00703
Sb12 0.00215 -0.00540 0.01040
Hg1 0.00522 -0.00538 -0.00392
Hg2 -0.00101 -0.00376 -0.00429
Hg3 0.00894 -0.00940 -0.00132
Hg4 -0.00402 0.00274 -0.00464
Tl1 -0.00168 0.01177 0.02683
Tl2 0.01244 0.00288 0.03042

Sb3 moved by 0.00431 0.00611 -0.01300
O1 0.02840 0.00537 -0.02343
O2 -0.00338 -0.00764 -0.02047
O3 0.00172 -0.00143 -0.00685
O4 0.03452 0.10291 -0.11671
O5 -0.02239 0.00278 -0.00780
O6 0.00146 -0.01520 -0.04955
O7 0.01788 0.01134 -0.02433
O8 -0.00306 -0.00928 -0.02141
O9 0.00396 -0.00028 -0.00641
O10 0.02546 0.09167 -0.12026
O11 -0.02065 0.00622 -0.00761
O12 0.00456 -0.01997 -0.06780
O13 -0.00257 0.00053 0.00201
O14 -0.00643 -0.00404 0.02035
O15 0.00090 0.00041 0.00719
O16 -0.00256 -0.00375 0.00080
O17 0.00464 -0.01929 0.00459
O18 -0.00244 -0.00037 0.00911
O19 0.00128 -0.00245 0.00208
O20 0.00200 0.00268 0.00607
O21 0.00202 0.00423 0.00182
O22 0.00056 0.00290 0.00472
O23 0.00144 -0.00031 0.00498
O24 0.00136 -0.00092 -0.00385
O25 0.00225 -0.00218 0.00117
O26 0.00229 0.00673 0.00696
O27 -0.00046 0.00350 0.00111
O28 0.00176 0.00101 0.00348
O29 0.00042 -0.00002 0.00270
O30 0.00130 -0.00095 -0.00283
O31 -0.00292 -0.00339 0.00002
O32 -0.00564 -0.00583 0.02086
O33 -0.00114 -0.00171 0.00512
O34 -0.00321 -0.00309 0.00328
O35 0.00535 -0.01700 0.00465
O36 0.00005 -0.00167 0.00571
K1 -0.00197 0.00217 -0.00428
K2 0.00038 0.00033 -0.00383
K3 0.00033 -0.00228 -0.00244
K4 0.00146 -0.00198 -0.00274
Ag1 0.00182 -0.00286 -0.00013
Ag2 0.00026 0.00238 0.00056
Sb1 0.05068 0.05644 -0.01664
Sb2 -0.01218 -0.01346 0.01065
Sb3 -0.14823 -0.20963 0.46952
Sb4 0.03161 -0.01047 0.02652
Sb5 0.05155 0.05997 -0.01922
Sb6 0.00207 0.00951 -0.02402
Sb7 0.00268 0.00000 -0.00742
Sb8 -0.00259 0.00190 -0.00984
Sb9 -0.00323 -0.00723 -0.01146
Sb10 -0.01670 -0.01749 0.01143
Sb11 0.00008 0.00588 -0.00408
Sb12 0.00021 0.00709 -0.01135
Hg1 -0.00723 0.00435 0.00665
Hg2 -0.00289 0.00772 0.00712
Hg3 -0.00922 0.00811 0.00338
Hg4 0.00148 -0.00358 0.00255
Tl1 0.00313 -0.01315 -0.02725
Tl2 -0.01221 -0.00521 -0.03315

Sb4 moved by 0.01500 0.00000 0.00000
O1 0.16651 0.05798 0.00057
O2 -0.00179 0.00363 0.00039
O3 0.03339 -0.01201 -0.01128
O4 -0.02061 0.00639 -0.00468
O5 0.03930 -0.00632 0.00861
O6 -0.02418 0.00606 0.00545
O7 0.14071 0.03531 0.00229
O8 -0.00202 0.00370 0.00135
O9 0.03116 -0.02153 -0.01977
O10 -0.02051 0.00342 0.00095
O11 0.03189 -0.02207 0.02050
O12 -0.02051 0.00216 0.00051
O13 -0.00008 0.00106 -0.00025
O14 -0.00088 0.00048 -0.00170
O15 0.00127 0.00025 -0.00009
O16 0.00198 0.00526 -0.00254
O17 -0.00114 -0.00023 -0.00264
O18 -0.00071 0.00053 0.00151
O19 -0.00124 -0.00070 0.00046
O20 -0.00198 -0.00009 0.00196
O21 -0.00054 0.00219 0.00276
O22 0.00094 0.00141 0.00154
O23 0.00052 -0.00112 0.00167
O24 0.00291 0.00501 0.00113
O25 -0.00045 -0.00002 -0.00010
O26 -0.00098 0.00173 0.00188
O27 -0.00130 0.00071 0.00220
O28 -0.00093 0.00041 -0.00144
O29 0.00015 0.00015 0.00002
O30 0.00216 0.00498 0.00211
O31 -0.00019 -0.00082 -0.00188
O32 -0.00099 0.00046 -0.00124
O33 -0.00037 -0.00109 -0.00147
O34 -0.00009 0.00594 -0.00042
O35 -0.00082 0.00190 -0.00389
O36 0.00032 0.00028 -0.00106
K1 -0.00090 0.00057 -0.00053
K2 -0.00315 0.00270 -0.00431
K3 -0.00072 -0.00057 0.00013
K4 -0.00418 0.00156 0.00359
Ag1 -0.00443 0.00812 0.00516
Ag2 -0.00337 -0.00183 -0.00108
Sb1 0.00986 -0.01555 0.01400
Sb2 0.01392 -0.01904 -0.01663
Sb3 0.15701 -0.02891 0.00096
Sb4 -0.53798 -0.01775 0.00865
Sb5 0.01340 -0.01699 0.01496
Sb6 -0.00007 -0.00012 0.00414
Sb7 -0.00072 -0.00468 -0.00097
Sb8 0.00074 -0.00283 0.00180
Sb9 -0.00029 -0.00100 -0.00387
Sb10 0.01391 -0.01966 -0.01769
Sb11 -0.00267 -0.00176 0.00184
Sb12 0.00280 -0.00028 -0.00053
Hg1 -0.01073 0.02084 -0.01221
Hg2 0.00212 0.00036 0.00190
Hg3 -0.00108 0.00572 -0.00444
Hg4 -0.00182 0.00434 0.00369
Tl1 0.00387 0.00074 0.00173
Tl2 0.00360 0.00063 -0.00373

Sb4 moved by -0.01500 0.00000 0.00000
O1 -0.18424 -0.06312 -0.00257
O2 0.00288 -0.00417 0.00161
O3 -0.03472 0.01069 0.01044
O4 0.02104 -0.00763 0.00418
O5 -0.03828 0.00621 -0.00885
O6 0.01837 -0.00774 -0.00272
O7 -0.12545 -0.02902 -0.00181
O8 0.00348 -0.00382 0.00179
O9 -0.03212 0.02326 0.02142
O10 0.02202 -0.00012 0.00250
O11 -0.03198 0.02331 -0.02052
O12 0.02235 -0.00305 -0.00197
O13 -0.00017 -0.00024 -0.00016
O14 0.00139 0.00100 0.00076
O15 0.00179 -0.00006 0.00082
O16 -0.00133 -0.00553 0.00188
O17 0.00224 -0.00229 0.00068
O18 0.00000 0.00072 0.00141
O19 -0.00102 -0.00148 -0.00155
O20 0.00093 -0.00087 -0.00202
O21 0.00405 -0.00114 0.00115
O22 0.00081 0.00113 -0.00047
O23 0.00076 -0.00114 0.00104
O24 0.00093 -0.00526 -0.00394
O25 -0.00014 -0.00104 -0.00084
O26 0.00130 0.00191 -0.00107
O27 0.00231 -0.00193 -0.00072
O28 -0.00029 0.00059 -0.00183
O29 0.00063 -0.00021 -0.00113
O30 -0.00142 -0.00546 -0.00251
O31 -0.00022 -0.00181 0.00023
O32 0.00136 0.00036 0.00138
O33 -0.00031 -0.00071 -0.00095
O34 -0.00060 -0.00409 0.00480
O35 0.00248 -0.00177 -0.00155
O36 0.00025 0.00025 0.00084
K1 -0.00060 0.00031 -0.00044
K2 0.00435 -0.00074 0.00247
K3 -0.00041 -0.00063 0.00003
K4 0.00322 -0.00140 -0.00232
Ag1 0.00233 -0.00661 -0.00667
Ag2 0.00215 0.00008 -0.00165
Sb1 -0.00753 0.01571 -0.01358
Sb2 -0.01070 0.02214 0.01344
Sb3 -0.15595 0.02551 -0.00138
Sb4 0.53937 0.01801 -0.00597
Sb5 -0.01744 0.02162 -0.01867
Sb6 -0.00089 -0.00040 -0.00153
Sb7 0.00384 0.00126 0.00021
Sb8 -0.00214 -0.00079 0.00144
Sb9 -0.00109 -0.00024 0.00291
Sb10 -0.01656 0.01981 0.01596
Sb11 0.00232 0.00422 0.00111
Sb12 -0.00044 0.00193 -0.00047
Hg1 0.00858 -0.02170 0.01481
Hg2 -0.00599 0.00362 0.00092
Hg3 0.00082 -0.00703 0.00653
Hg4 -0.00066 -0.00522 -0.00581
Tl1 -0.00245 -0.00226 -0.00238
Tl2 -0.00323 -0.00294 0.00130

Sb4 moved by -0.00003 0.01500 0.00000
O1 0.06118 0.05555 0.00040
O2 0.00853 -0.01467 0.00158
O3 -0.01606 0.07818 0.06311
O4 0.00707 0.01079 -0.00217
O5 -0.01414 0.06576 -0.05257
O6 0.00482 0.01092 0.00397
O7 0.04098 0.05072 0.00030
O8 0.01186 -0.02203 0.00196
O9 -0.01710 0.08825 0.07613
O10 0.00789 0.01059 0.00097
O11 -0.01720 0.08890 -0.07555
O12 0.00820 0.00896 0.00061
O13 -0.00047 -0.00351 -0.00164
O14 0.00504 -0.00050 0.01700
O15 0.00145 -0.00048 0.00253
O16 -0.00400 -0.01536 0.00671
O17 0.00225 -0.00723 0.00271
O18 -0.00004 0.00014 0.00548
O19 -0.00114 -0.00543 0.00170
O20 0.00387 -0.00210 -0.01530
O21 0.00381 -0.00428 -0.00279
O22 0.00173 0.00174 -0.00302
O23 0.00051 -0.00180 -0.00162
O24 -0.00102 -0.01622 -0.00897
O25 -0.00064 -0.00367 0.00041
O26 0.00470 0.00024 -0.01716
O27 0.00220 -0.00620 -0.00281
O28 -0.00037 0.00006 -0.00617
O29 0.00026 -0.00043 -0.00311
O30 -0.00401 -0.01523 -0.00736
O31 -0.00013 -0.00551 -0.00324
O32 0.00442 -0.00063 0.01397
O33 -0.00052 -0.00133 0.00143
O34 -0.00357 -0.01545 0.00998
O35 0.00306 -0.00447 0.00202
O36 0.00120 0.00102 0.00298
K1 -0.00036 0.00028 -0.00211
K2 0.00297 -0.00757 -0.00255
K3 -0.00020 -0.00068 0.00199
K4 0.00177 -0.00829 0.00270
Ag1 0.00932 0.01253 0.00511
Ag2 0.00214 0.00725 -0.00144
Sb1 -0.03754 0.03105 -0.02446
Sb2 -0.03811 0.03712 0.02384
Sb3 0.02820 -0.04750 -0.00137
Sb4 -0.01826 -0.53170 -0.01000
Sb5 -0.04268 0.04379 -0.03076
Sb6 -0.00029 0.00346 -0.01396
Sb7 0.00253 0.01153 -0.00019
Sb8 -0.00007 0.00688 0.00238
Sb9 -0.00033 0.00350 0.01587
Sb10 -0.04161 0.04146 0.02782
Sb11 0.00123 0.01421 0.00181
Sb12 0.00150 0.00903 -0.00072
Hg1 0.02111 0.02759 -0.00690
Hg2 -0.00221 0.01570 0.00203
Hg3 0.00624 0.00983 -0.00358
Hg4 0.00417 0.00856 0.00316
Tl1 -0.00197 -0.00670 0.00093
Tl2 -0.00218 -0.00664 -0.00209

Sb4 moved by 0.00003 -0.01500 0.00000
O1 -0.06178 -0.05229 -0.00226
O2 -0.00731 0.01409 0.00042
O3 0.01265 -0.07434 -0.05756
O4 -0.00671 -0.01178 0.00152
O5 0.01339 -0.06087 0.04645
O6 -0.01070 -0.01238 -0.00110
O7 -0.04013 -0.05074 0.00026
O8 -0.01058 0.02194 0.00118
O9 0.01876 -0.09175 -0.08174
O10 -0.00635 -0.00752 0.00261
O11 0.01975 -0.09298 0.08285
O12 -0.00632 -0.01007 -0.00220
O13 0.00023 0.00433 0.00121
O14 -0.00455 0.00197 -0.01787
O15 0.00164 0.00064 -0.00181
O16 0.00463 0.01509 -0.00743
O17 -0.00114 0.00468 -0.00471
O18 -0.00068 0.00109 -0.00260
O19 -0.00112 0.00326 -0.00283
O20 -0.00490 0.00116 0.01529
O21 -0.00030 0.00537 0.00666
O22 0.00003 0.00082 0.00406
O23 0.00075 -0.00044 0.00432
O24 0.00489 0.01598 0.00611
O25 0.00006 0.00261 -0.00133
O26 -0.00440 0.00339 0.01792
O27 -0.00117 0.00494 0.00433
O28 -0.00086 0.00093 0.00293
O29 0.00053 0.00035 0.00202
O30 0.00474 0.01476 0.00702
O31 -0.00028 0.00290 0.00162
O32 -0.00403 0.00145 -0.01386
O33 -0.00017 -0.00045 -0.00383
O34 0.00288 0.01733 -0.00558
O35 -0.00143 0.00464 -0.00742
O36 -0.00062 -0.00048 -0.00317
K1 -0.00114 0.00060 0.00115
K2 -0.00180 0.00953 0.00066
K3 -0.00094 -0.00052 -0.00183
K4 -0.00274 0.00847 -0.00139
Ag1 -0.01126 -0.01102 -0.00658
Ag2 -0.00336 -0.00901 -0.00128
Sb1 0.03948 -0.03103 0.02462
Sb2 0.04089 -0.03417 -0.02675
Sb3 -0.02692 0.04416 0.00096
Sb4 0.01491 0.53001 0.01189
Sb5 0.03915 -0.03901 0.02742
Sb6 -0.00067 -0.00399 0.01657
Sb7 0.00060 -0.01496 -0.00046
Sb8 -0.00134 -0.01050 0.00092
Sb9 -0.00105 -0.00475 -0.01683
Sb10 0.03947 -0.04115 -0.02991
Sb11 -0.00158 -0.01176 0.00105
Sb12 0.00085 -0.00738 -0.00035
Hg1 -0.02290 -0.02832 0.00938
Hg2 -0.00164 -0.01168 0.00082
Hg3 -0.00659 -0.01116 0.00575
Hg4 -0.00672 -0.00946 -0.00535
Tl1 0.00339 0.00515 -0.00169
Tl2 0.00255 0.00431 -0.00022

Sb4 moved by -0.00431 -0.00611 0.01300
O1 -0.07437 -0.03703 0.01972
O2 -0.00126 0.00343 0.02199
O3 -0.01325 0.01697 0.05845
O4 -0.00711 -0.01006 0.00821
O5 0.00280 -0.05265 0.08432
O6 0.01224 -0.00394 0.00611
O7 -0.05358 -0.03084 0.02547
O8 -0.00330 0.00880 0.02489
O9 -0.01523 0.03432 0.07712
O10 -0.00818 -0.00556 0.00926
O11 0.01361 -0.09971 0.13488
O12 0.01683 -0.00170 0.00487
O13 -0.00261 0.00103 -0.00212
O14 -0.00567 0.00511 -0.02064
O15 0.00137 0.00129 -0.00496
O16 0.00422 0.01533 -0.00645
O17 -0.00117 0.00211 -0.00002
O18 0.00006 0.00101 -0.00620
O19 0.00169 0.00022 -0.00307
O20 0.00183 -0.00456 -0.00656
O21 0.00372 0.00006 0.00568
O22 0.00117 0.00092 -0.00360
O23 0.00123 -0.00190 -0.00246
O24 0.00228 -0.00692 -0.00384
O25 0.00219 0.00070 -0.00311
O26 0.00272 -0.00114 -0.00667
O27 0.00231 0.00027 0.00272
O28 -0.00104 0.00046 -0.00627
O29 0.00063 -0.00093 -0.00467
O30 -0.00129 -0.00649 -0.00246
O31 -0.00276 0.00053 -0.00120
O32 -0.00440 0.00488 -0.01623
O33 -0.00075 0.00024 -0.00752
O34 0.00162 0.01769 -0.00537
O35 -0.00093 0.00263 -0.00404
O36 -0.00079 0.00007 -0.00659
K1 -0.00151 -0.00084 0.00294
K2 -0.00130 0.00326 0.02035
K3 -0.00002 0.00067 0.00211
K4 0.00182 0.00340 0.01770
Ag1 0.00501 0.00124 -0.00397
Ag2 -0.00083 -0.00347 -0.00624
Sb1 0.04580 -0.03771 0.00697
Sb2 -0.02104 0.02849 -0.00552
Sb3 -0.05724 0.02398 -0.02630
Sb4 0.16614 0.21278 -0.45231
Sb5 0.04651 -0.04769 0.00926
Sb6 0.00014 -0.00888 0.02404
Sb7 0.00156 -0.00487 0.01183
Sb8 -0.00095 -0.00446 0.00585
Sb9 -0.00181 0.00510 0.01181
Sb10 -0.02460 0.02705 -0.00176
Sb11 -0.00021 -0.00404 0.01395
Sb12 0.00071 -0.00264 0.00565
Hg1 -0.02227 -0.03005 0.00372
Hg2 -0.00475 -0.00438 -0.00235
Hg3 -0.00789 -0.01206 0.00163
Hg4 0.00128 -0.00091 -0.00718
Tl1 0.00303 0.00291 0.00354
Tl2 -0.00237 -0.00151 0.00462

Sb4 moved by 0.00431 0.00611 -0.01300
O1 0.07290 0.03926 -0.02252
O2 0.00244 -0.00397 -0.02005
O3 0.01137 -0.01627 -0.05800
O4 0.00750 0.00903 -0.00891
O5 -0.00452 0.06062 -0.09239
O6 -0.01814 0.00241 -0.00322
O7 0.05542 0.03163 -0.02423
O8 0.00466 -0.00892 -0.02168
O9 0.01521 -0.03541 -0.07719
O10 0.00970 0.00867 -0.00566
O11 -0.00912 0.09067 -0.12444
O12 -0.01496 0.00065 -0.00648
O13 0.00238 -0.00020 0.00172
O14 0.00613 -0.00360 0.01974
O15 0.00170 -0.00112 0.00571
O16 -0.00360 -0.01561 0.00580
O17 0.00225 -0.00465 -0.00192
O18 -0.00078 0.00024 0.00914
O19 -0.00396 -0.00239 0.00199
O20 -0.00285 0.00358 0.00657
O21 -0.00020 0.00103 -0.00176
O22 0.00058 0.00162 0.00469
O23 0.00004 -0.00035 0.00519
O24 0.00157 0.00670 0.00103
O25 -0.00276 -0.00176 0.00215
O26 -0.00244 0.00480 0.00743
O27 -0.00129 -0.00152 -0.00125
O28 -0.00017 0.00054 0.00301
O29 0.00015 0.00086 0.00353
O30 0.00202 0.00601 0.00206
O31 0.00234 -0.00315 -0.00045
O32 0.00479 -0.00411 0.01635
O33 0.00005 -0.00203 0.00507
O34 -0.00230 -0.01583 0.00973
O35 0.00259 -0.00248 -0.00142
O36 0.00136 0.00044 0.00637
K1 0.00000 0.00172 -0.00389
K2 0.00247 -0.00126 -0.02179
K3 -0.00112 -0.00188 -0.00195
K4 -0.00287 -0.00330 -0.01672
Ag1 -0.00708 0.00015 0.00237
Ag2 -0.00039 0.00171 0.00351
Sb1 -0.04396 0.03799 -0.00658
Sb2 0.02408 -0.02566 0.00218
Sb3 0.05850 -0.02731 0.02586
Sb4 -0.17016 -0.21147 0.45268
Sb5 -0.04995 0.05213 -0.01286
Sb6 -0.00108 0.00837 -0.02144
Sb7 0.00156 0.00139 -0.01261
Sb8 -0.00046 0.00083 -0.00266
Sb9 0.00042 -0.00635 -0.01277
Sb10 0.02217 -0.02667 0.00016
Sb11 -0.00015 0.00653 -0.01100
Sb12 0.00166 0.00431 -0.00661
Hg1 0.02044 0.02942 -0.00105
Hg2 0.00090 0.00839 0.00519
Hg3 0.00756 0.01069 0.00046
Hg4 -0.00376 0.00007 0.00506
Tl1 -0.00158 -0.00442 -0.00429
Tl2 0.00280 -0.00080 -0.00696

Sb5 moved by 0.01500 0.00000 0.00000
O1 -0.02652 0.00108 -0.00122
O2 -0.00196 -0.00049 0.00074
O3 -0.00767 0.01112 0.00062
O4 0.00031 -0.00058 0.00015
O5 0.00074 0.00078 -0.00075
O6 -0.01016 -0.01234 0.00018
O7 0.02354 0.00117 -0.00030
O8 0.02338 -0.00362 -0.00092
O9 0.00299 -0.00283 -0.01243
O10 0.11566 0.07310 -0.01065
O11 0.12121 -0.07880 0.01635
O12 0.00349 0.00128 0.01016
O13 0.01994 -0.00073 -0.00009
O14 0.02380 0.00004 -0.00275
O15 0.00486 -0.00256 -0.00944
O16 0.07857 0.05416 -0.01619
O17 0.08133 -0.06224 0.01908
O18 0.00241 0.00325 0.01349
O19 -0.02801 -0.00148 -0.00029
O20 -0.00377 0.00019 -0.00025
O21 -0.00557 0.01124 0.00267
O22 0.00068 0.00073 0.00107
O23 0.00039 -0.00114 0.00108
O24 -0.00516 -0.01134 -0.00214
O25 -0.00051 -0.00062 -0.00021
O26 0.00111 0.00164 0.00014
O27 -0.00028 -0.00050 -0.00126
O28 -0.00164 0.00043 -0.00221
O29 0.00038 0.00050 0.00018
O30 0.00028 -0.00030 0.00177
O31 0.00058 -0.00120 -0.00076
O32 0.00129 0.00056 0.00058
O33 0.00090 -0.00075 -0.00114
O34 0.00015 0.00099 0.00250
O35 0.00051 -0.00008 -0.00278
O36 0.00163 0.00094 0.00110
K1 0.00316 0.00057 -0.00020
K2 0.00585 -0.00704 -0.00892
K3 -0.00101 -0.00024 0.00032
K4 -0.00024 -0.00041 0.00159
Ag1 -0.00468 0.00094 -0.00098
Ag2 0.00260 0.00456 0.00797
Sb1 0.00204 -0.00020 0.00046
Sb2 0.02055 0.00162 -0.00125
Sb3 0.01499 0.03554 -0.04010
Sb4 0.01408 -0.04152 0.04266
Sb5 -0.52632 0.02357 -0.00086
Sb6 -0.01171 -0.00061 0.00033
Sb7 0.01410 0.03293 -0.03594
Sb8 0.01098 -0.03268 0.03503
Sb9 0.00175 -0.00048 -0.00089
Sb10 -0.01152 0.00195 -0.00124
Sb11 -0.00002 0.00076 0.00209
Sb12 0.00115 0.00101 -0.00166
Hg1 -0.00231 -0.00164 0.00087
Hg2 -0.00195 -0.00609 -0.01182
Hg3 0.05244 -0.00108 0.00075
Hg4 -0.00103 -0.00046 -0.00084
Tl1 -0.00199 0.00744 0.00985
Tl2 0.00023 -0.00005 -0.00330

Sb5 moved by -0.01500 0.00000 0.00000
O1 0.02724 0.00165 -0.00065
O2 0.00312 -0.00001 0.00123
O3 0.00592 -0.01185 -0.00093
O4 -0.00006 -0.00054 -0.00072
O5 -0.00001 -0.00034 0.00001
O6 0.00424 0.01084 0.00265
O7 -0.02363 -0.00085 0.00090
O8 -0.02209 0.00400 0.00551
O9 -0.00333 0.00401 0.01359
O10 -0.10715 -0.06257 0.01212
O11 -0.12812 0.08776 -0.01856
O12 -0.00152 -0.00231 -0.01166
O13 -0.02020 0.00163 -0.00036
O14 -0.02329 0.00088 0.00013
O15 -0.00174 0.00271 0.01014
O16 -0.08337 -0.06083 0.01756
O17 -0.07546 0.05348 -0.01925
O18 -0.00315 -0.00203 -0.01062
O19 0.02575 -0.00062 -0.00080
O20 0.00278 -0.00116 0.00020
O21 0.00912 -0.01023 0.00122
O22 0.00107 0.00182 -0.00001
O23 0.00089 -0.00111 0.00164
O24 0.00897 0.01097 -0.00072
O25 -0.00009 -0.00042 -0.00073
O26 -0.00083 0.00199 0.00073
O27 0.00139 -0.00078 0.00271
O28 0.00043 0.00058 -0.00105
O29 0.00040 -0.00055 -0.00130
O30 0.00039 -0.00014 -0.00217
O31 -0.00098 -0.00140 -0.00085
O32 -0.00089 0.00025 -0.00042
O33 -0.00164 -0.00101 -0.00125
O34 -0.00086 0.00081 0.00191
O35 0.00115 0.00025 -0.00266
O36 -0.00101 -0.00038 -0.00126
K1 -0.00467 0.00031 -0.00071
K2 -0.00470 0.00911 0.00718
K3 -0.00013 -0.00096 -0.00016
K4 -0.00074 0.00058 -0.00035
Ag1 0.00266 0.00050 -0.00058
Ag2 -0.00379 -0.00636 -0.01074
Sb1 0.00008 0.00008 0.00011
Sb2 -0.01758 0.00121 -0.00208
Sb3 -0.01352 -0.03853 0.03950
Sb4 -0.01676 0.04027 -0.04041
Sb5 0.52389 -0.02164 -0.00184
Sb6 0.01075 0.00015 0.00212
Sb7 -0.01111 -0.03664 0.03539
Sb8 -0.01226 0.02877 -0.03166
Sb9 -0.00314 -0.00077 -0.00009
Sb10 0.00912 -0.00159 -0.00018
Sb11 -0.00032 0.00167 0.00079
Sb12 0.00120 0.00061 0.00065
Hg1 0.00028 0.00066 0.00183
Hg2 -0.00203 0.01008 0.01464
Hg3 -0.05267 -0.00039 0.00130
Hg4 -0.00148 -0.00042 -0.00137
Tl1 0.00336 -0.00898 -0.01058
Tl2 0.00016 -0.00225 0.00098

Sb5 moved by -0.00003 0.01500 0.00000
O1 0.00087 -0.00238 0.01007
O2 0.00024 -0.00580 0.00029
O3 0.00408 -0.01623 -0.00357
O4 -0.00073 -0.00645 0.00541
O5 0.00136 -0.00634 0.00420
O6 -0.00794 -0.01629 -0.00192
O7 0.00033 -0.01947 0.01263
O8 -0.00211 0.05160 0.04903
O9 -0.00675 0.01362 0.01565
O10 0.07541 0.08644 -0.01349
O11 -0.08887 0.09966 -0.02131
O12 0.00693 0.01129 0.01207
O13 -0.00022 -0.01227 0.00677
O14 -0.00161 0.05184 0.04519
O15 -0.00593 0.01354 0.01248
O16 0.05739 0.08199 -0.02279
O17 -0.05880 0.08315 -0.02616
O18 0.00674 0.01380 0.01475
O19 -0.00093 -0.00854 0.01098
O20 -0.00177 -0.00785 -0.00244
O21 0.00672 -0.01540 -0.00342
O22 -0.00109 -0.00379 0.00499
O23 0.00236 -0.00656 0.00557
O24 -0.00344 -0.01592 -0.00606
O25 -0.00048 -0.00099 -0.00286
O26 0.00008 0.00277 0.00452
O27 0.00175 -0.00299 -0.00544
O28 -0.00218 -0.00073 -0.00623
O29 0.00015 -0.00150 -0.00353
O30 -0.00093 -0.00156 -0.00655
O31 0.00003 -0.00361 -0.00491
O32 0.00010 0.00113 0.00401
O33 0.00297 -0.00300 -0.00855
O34 -0.00151 -0.00062 0.00017
O35 0.00169 -0.00114 -0.00445
O36 -0.00333 -0.00208 -0.00759
K1 -0.00066 -0.00349 -0.00086
K2 -0.00632 0.00710 0.00859
K3 -0.00098 0.00166 -0.00013
K4 -0.00070 0.00041 -0.00179
Ag1 -0.00094 0.00865 0.00242
Ag2 0.00578 0.00883 0.00786
Sb1 0.00115 0.00836 -0.00200
Sb2 0.00169 0.02786 0.00301
Sb3 0.01858 0.03527 -0.04385
Sb4 -0.02086 0.04069 -0.04354
Sb5 0.02190 -0.54434 -0.01689
Sb6 -0.00057 -0.02577 0.01793
Sb7 0.01640 0.03139 -0.03604
Sb8 -0.01528 0.03145 -0.03408
Sb9 0.00022 0.00903 -0.00060
Sb10 0.00064 -0.02602 0.01043
Sb11 -0.00052 0.00462 0.01068
Sb12 0.00132 0.00515 0.00802
Hg1 0.00018 0.00920 0.00047
Hg2 -0.00843 0.02239 0.01796
Hg3 -0.00102 -0.01977 0.01289
Hg4 -0.00116 -0.00196 0.00145
Tl1 0.00885 0.02019 0.01602
Tl2 0.00016 -0.00022 -0.00549

Sb5 moved by 0.00003 -0.01500 0.00000
O1 -0.00016 0.00522 -0.01200
O2 0.00091 0.00526 0.00171
O3 -0.00576 0.01549 0.00327
O4 0.00096 0.00535 -0.00597
O5 -0.00059 0.00681 -0.00494
O6 0.00195 0.01478 0.00476
O7 -0.00043 0.01979 -0.01195
O8 0.00353 -0.05140 -0.04720
O9 0.00646 -0.01239 -0.01451
O10 -0.06767 -0.07928 0.01552
O11 0.08246 -0.09450 0.01984
O12 -0.00500 -0.01226 -0.01358
O13 -0.00003 0.01317 -0.00728
O14 0.00204 -0.05079 -0.04510
O15 0.00900 -0.01342 -0.01179
O16 -0.06268 -0.08671 0.02393
O17 0.06619 -0.09086 0.02611
O18 -0.00745 -0.01260 -0.01188
O19 -0.00134 0.00630 -0.01196
O20 0.00073 0.00688 0.00235
O21 -0.00321 0.01638 0.00732
O22 0.00286 0.00632 -0.00393
O23 -0.00110 0.00427 -0.00285
O24 0.00729 0.01553 0.00319
O25 -0.00012 -0.00007 0.00193
O26 0.00020 0.00087 -0.00369
O27 -0.00072 0.00168 0.00683
O28 0.00095 0.00174 0.00289
O29 0.00061 0.00146 0.00238
O30 0.00166 0.00109 0.00610
O31 -0.00041 0.00096 0.00322
O32 0.00030 -0.00031 -0.00384
O33 -0.00371 0.00125 0.00618
O34 0.00083 0.00238 0.00427
O35 -0.00005 0.00128 -0.00095
O36 0.00395 0.00268 0.00742
K1 -0.00084 0.00437 -0.00012
K2 0.00738 -0.00513 -0.01033
K3 -0.00016 -0.00286 0.00032
K4 -0.00029 -0.00024 0.00304
Ag1 -0.00110 -0.00719 -0.00398
Ag2 -0.00708 -0.01065 -0.01070
Sb1 0.00097 -0.00846 0.00254
Sb2 0.00128 -0.02499 -0.00636
Sb3 -0.01673 -0.03852 0.04317
Sb4 0.01779 -0.04220 0.04569
Sb5 -0.02525 0.55065 0.01310
Sb6 -0.00040 0.02535 -0.01539
Sb7 -0.01379 -0.03496 0.03556
Sb8 0.01439 -0.03525 0.03754
Sb9 -0.00157 -0.01025 -0.00032
Sb10 -0.00304 0.02630 -0.01191
Sb11 0.00014 -0.00216 -0.00774
Sb12 0.00106 -0.00347 -0.00900
Hg1 -0.00226 -0.01020 0.00218
Hg2 0.00471 -0.01857 -0.01535
Hg3 0.00074 0.01864 -0.01079
Hg4 -0.00136 0.00109 -0.00354
Tl1 -0.00726 -0.02155 -0.01658
Tl2 0.00023 -0.00209 0.00315

Sb5 moved by -0.00431 -0.00611 0.01300
O1 0.00633 0.00464 -0.00523
O2 0.00136 0.00270 0.00319
O3 -0.00323 0.00831 0.00526
O4 0.00207 0.00541 -0.00616
O5 -0.00333 0.00594 -0.00476
O6 0.00134 0.01405 0.00861
O7 -0.00596 0.01304 -0.00449
O8 -0.00525 0.00942 0.10720
O9 -0.00642 0.00615 -0.00819
O10 -0.07153 -0.06457 0.04471
O11 0.02149 -0.03888 0.03611
O12 0.00552 0.00477 -0.01590
O13 -0.00569 0.01084 -0.00209
O14 -0.01014 0.02594 0.13287
O15 -0.00554 0.00853 -0.00732
O16 -0.06062 -0.07017 0.04896
O17 0.01390 -0.03442 0.04093
O18 0.00657 0.00731 -0.01453
O19 0.00660 0.00420 -0.00317
O20 -0.00030 0.00212 0.00324
O21 -0.00024 0.00860 0.00772
O22 0.00399 0.00751 -0.00397
O23 -0.00246 0.00516 -0.00278
O24 0.00792 0.01446 0.00457
O25 -0.00026 -0.00297 -0.00438
O26 -0.00024 0.00214 -0.01032
O27 0.00936 -0.00813 -0.00933
O28 -0.00055 -0.00010 -0.00341
O29 0.00125 -0.00089 -0.00308
O30 -0.00765 -0.00776 -0.01093
O31 -0.00034 -0.00388 -0.00445
O32 0.00030 0.00087 -0.01182
O33 0.00573 -0.00955 -0.01297
O34 -0.00135 0.00104 -0.00194
O35 0.00127 0.00000 -0.00607
O36 -0.00623 -0.00954 -0.01273
K1 -0.00103 0.00258 0.00213
K2 -0.00476 0.00824 -0.00475
K3 -0.00055 -0.00239 0.00220
K4 0.00024 -0.00174 0.00552
Ag1 -0.00014 -0.00421 -0.00573
Ag2 0.00158 0.00260 -0.01147
Sb1 0.00169 -0.00520 0.00898
Sb2 -0.00279 -0.01401 -0.01241
Sb3 -0.02465 -0.04988 0.03105
Sb4 0.01660 -0.03102 0.01157
Sb5 0.14009 0.20608 -0.46821
Sb6 0.00090 -0.00092 0.06907
Sb7 -0.02116 -0.04762 0.02416
Sb8 0.01453 -0.02807 0.00418
Sb9 -0.00105 -0.00628 0.00757
Sb10 0.00147 0.00091 0.06200
Sb11 0.00248 0.01190 0.01520
Sb12 -0.00136 0.01137 0.01331
Hg1 0.00014 -0.00559 0.00464
Hg2 -0.01079 0.01614 -0.00974
Hg3 -0.01532 0.01398 -0.01334
Hg4 -0.00202 0.00214 -0.00127
Tl1 0.00914 0.00405 -0.01684
Tl2 -0.00086 -0.00533 0.00882

Sb5 moved by 0.00431 0.00611 -0.01300
O1 -0.00564 -0.00184 0.00330
O2 -0.00021 -0.00323 -0.00121
O3 0.00149 -0.00906 -0.00561
O4 -0.00184 -0.00656 0.00557
O5 0.00407 -0.00552 0.00399
O6 -0.00729 -0.01557 -0.00582
O7 0.00591 -0.01278 0.00504
O8 0.00654 -0.01321 -0.11101
O9 0.00622 -0.00501 0.00936
O10 0.07856 0.07219 -0.04149
O11 -0.02080 0.03899 -0.03496
O12 -0.00367 -0.00586 0.01452
O13 0.00538 -0.00991 0.00169
O14 0.01091 -0.02038 -0.12583
O15 0.00852 -0.00831 0.00801
O16 0.05596 0.06510 -0.04897
O17 -0.01285 0.03220 -0.04339
O18 -0.00721 -0.00599 0.01726
O19 -0.00880 -0.00642 0.00222
O20 -0.00071 -0.00306 -0.00330
O21 0.00376 -0.00757 -0.00380
O22 -0.00221 -0.00493 0.00505
O23 0.00372 -0.00741 0.00552
O24 -0.00407 -0.01482 -0.00740
O25 -0.00033 0.00191 0.00343
O26 0.00052 0.00152 0.01122
O27 -0.00834 0.00690 0.01075
O28 -0.00065 0.00113 0.00015
O29 -0.00048 0.00085 0.00196
O30 0.00838 0.00736 0.01053
O31 -0.00006 0.00124 0.00277
O32 0.00009 -0.00008 0.01191
O33 -0.00645 0.00771 0.01053
O34 0.00064 0.00074 0.00634
O35 0.00040 0.00014 0.00061
O36 0.00684 0.01006 0.01254
K1 -0.00050 -0.00167 -0.00309
K2 0.00592 -0.00624 0.00289
K3 -0.00058 0.00117 -0.00203
K4 -0.00122 0.00191 -0.00427
Ag1 -0.00188 0.00565 0.00416
Ag2 -0.00278 -0.00433 0.00876
Sb1 0.00045 0.00517 -0.00837
Sb2 0.00577 0.01684 0.00907
Sb3 0.02653 0.04720 -0.03153
Sb4 -0.01941 0.02956 -0.00896
Sb5 -0.14429 -0.20093 0.46270
Sb6 -0.00172 0.00075 -0.06569
Sb7 0.02370 0.04353 -0.02481
Sb8 -0.01559 0.02425 -0.00108
Sb9 -0.00035 0.00497 -0.00858
Sb10 -0.00398 -0.00086 -0.06436
Sb11 -0.00284 -0.00945 -0.01227
Sb12 0.00373 -0.00970 -0.01427
Hg1 -0.00218 0.00465 -0.00194
Hg2 0.00688 -0.01210 0.01264
Hg3 0.01502 -0.01523 0.01545
Hg4 -0.00048 -0.00304 -0.00085
Tl1 -0.00774 -0.00566 0.01605
Tl2 0.00125 0.00304 -0.01114

Sb6 moved by 0.01500 0.00000 0.00000
O1 0.00073 0.00140 -0.00079
O2 0.00165 -0.00015 0.00169
O3 -0.00073 0.00033 -0.00064
O4 0.00152 -0.00062 -0.00066
O5 0.00155 0.00019 0.00029
O6 -0.00417 -0.00069 0.00245
O7 0.00015 0.00026 0.00126
O8 0.00191 -0.00029 0.00223
O9 -0.00107 0.00074 0.00003
O10 0.00194 0.00162 0.00152
O11 0.00203 0.00005 0.00084
O12 0.00116 -0.00162 0.00049
O13 0.02277 0.00073 0.00028
O14 0.02505 -0.00044 0.00120
O15 0.10512 -0.06428 -0.00851
O16 0.00264 0.00266 -0.01311
O17 0.00239 -0.00339 0.01306
O18 0.09970 0.06032 0.01690
O19 -0.02640 -0.00087 -0.00004
O20 -0.00402 0.00024 -0.00019
O21 0.00133 0.00108 0.00267
O22 -0.00783 -0.01137 0.00151
O23 -0.00869 0.01226 -0.00019
O24 0.00212 -0.00030 -0.00156
O25 -0.02771 -0.00050 -0.00067
O26 -0.00344 0.00065 0.00006
O27 0.00080 -0.00041 0.00125
O28 -0.00923 -0.01136 -0.00034
O29 -0.00855 0.01235 -0.00198
O30 0.00034 -0.00048 -0.00043
O31 0.01988 -0.00133 -0.00106
O32 0.02595 0.00332 -0.00455
O33 0.10480 -0.06847 -0.01049
O34 0.00202 0.00449 -0.01115
O35 0.00336 -0.00255 0.01109
O36 0.10557 0.07119 0.01276
K1 0.04029 0.00108 -0.00082
K2 0.00487 -0.00512 0.00644
K3 -0.00412 -0.00081 0.00026
K4 0.00026 -0.00643 0.00791
Ag1 -0.00153 0.00084 -0.00125
Ag2 0.00006 -0.00038 0.00023
Sb1 -0.01073 -0.00045 -0.00043
Sb2 0.00391 0.00102 -0.00162
Sb3 0.00051 -0.00180 -0.00324
Sb4 -0.00085 -0.00061 0.00216
Sb5 -0.01313 0.00237 -0.00411
Sb6 -0.54720 0.00168 0.00685
Sb7 0.01334 0.03580 0.03962
Sb8 0.01396 -0.04259 -0.04134
Sb9 0.02187 -0.00153 0.00032
Sb10 0.00121 0.00103 -0.00168
Sb11 0.01651 0.03799 0.04276
Sb12 0.01776 -0.03793 -0.04224
Hg1 0.00153 -0.00173 0.00135
Hg2 -0.00160 0.00086 -0.00172
Hg3 0.00341 -0.00044 0.00064
Hg4 -0.00188 -0.00057 -0.00121
Tl1 -0.00027 0.00504 -0.00927
Tl2 0.00721 0.00790 -0.01487

Sb6 moved by -0.01500 0.00000 0.00000
O1 0.00000 0.00139 -0.00106
O2 -0.00051 -0.00038 0.00032
O3 -0.00100 -0.00112 0.00031
O4 -0.00137 -0.00055 0.00011
O5 -0.00075 0.00023 -0.00101
O6 -0.00178 -0.00087 0.00035
O7 -0.00026 0.00014 -0.00073
O8 -0.00051 0.00015 0.00091
O9 0.00078 0.00046 0.00110
O10 -0.00029 0.00157 0.00193
O11 -0.00152 0.00070 -0.00039
O12 0.00077 0.00062 -0.00205
O13 -0.02305 0.00014 -0.00064
O14 -0.02456 0.00138 -0.00069
O15 -0.09594 0.05764 0.00705
O16 -0.00202 -0.00288 0.01246
O17 -0.00128 0.00083 -0.01502
O18 -0.10686 -0.06600 -0.01640
O19 0.02416 -0.00120 -0.00105
O20 0.00302 -0.00120 0.00006
O21 0.00219 0.00001 0.00125
O22 0.00956 0.01386 -0.00040
O23 0.01001 -0.01459 0.00296
O24 0.00172 0.00000 -0.00127
O25 0.02710 -0.00068 -0.00031
O26 0.00374 0.00304 0.00086
O27 0.00020 -0.00085 0.00020
O28 0.00807 0.01244 -0.00294
O29 0.00930 -0.01235 0.00083
O30 0.00042 0.00006 0.00004
O31 -0.02028 -0.00133 -0.00061
O32 -0.02543 -0.00198 0.00335
O33 -0.11188 0.07400 0.01024
O34 -0.00268 -0.00270 0.01552
O35 -0.00174 0.00273 -0.01656
O36 -0.09929 -0.06364 -0.01102
K1 -0.04166 -0.00016 -0.00021
K2 -0.00370 0.00719 -0.00834
K3 0.00299 -0.00039 -0.00010
K4 -0.00128 0.00655 -0.00663
Ag1 -0.00049 0.00060 -0.00031
Ag2 -0.00128 -0.00139 -0.00296
Sb1 0.01284 0.00027 0.00081
Sb2 -0.00094 0.00180 -0.00171
Sb3 0.00080 -0.00154 0.00286
Sb4 -0.00166 -0.00100 0.00029
Sb5 0.00933 0.00259 0.00041
Sb6 0.54716 -0.00282 -0.00386
Sb7 -0.01038 -0.03958 -0.04055
Sb8 -0.01521 0.03863 0.04437
Sb9 -0.02326 0.00028 -0.00131
Sb10 -0.00362 -0.00064 0.00009
Sb11 -0.01675 -0.03516 -0.03967
Sb12 -0.01552 0.03994 0.04147
Hg1 -0.00358 0.00075 0.00138
Hg2 -0.00230 0.00310 0.00454
Hg3 -0.00371 -0.00088 0.00140
Hg4 -0.00063 -0.00032 -0.00088
Tl1 0.00165 -0.00658 0.00853
Tl2 -0.00681 -0.01033 0.01268

Sb6 moved by -0.00003 0.01500 0.00000
O1 0.00037 0.00047 0.00128
O2 0.00045 0.00070 -0.00338
O3 -0.00087 -0.00224 0.00209
O4 -0.00180 -0.00253 0.00824
O5 0.00429 0.00022 0.00611
O6 -0.00536 -0.00234 0.00608
O7 -0.00002 -0.00083 0.00336
O8 0.00062 0.00088 -0.00314
O9 0.00026 -0.00160 0.00334
O10 -0.00264 0.00011 0.00840
O11 0.00331 -0.00105 0.00687
O12 0.00120 -0.00327 0.00154
O13 -0.00066 -0.01533 -0.01234
O14 -0.00147 0.05402 -0.04678
O15 -0.06288 0.08283 0.01227
O16 0.00690 0.01277 -0.01580
O17 -0.00521 0.01058 -0.01733
O18 0.06190 0.08101 0.02059
O19 -0.00037 -0.00286 -0.01310
O20 -0.00125 -0.00795 0.00159
O21 0.00351 -0.00486 -0.00380
O22 -0.00615 -0.01561 0.00503
O23 0.00774 -0.01882 0.00511
O24 -0.00062 -0.00543 -0.00684
O25 -0.00019 -0.00434 -0.01071
O26 0.00083 -0.00555 0.00183
O27 0.00253 -0.00595 -0.00519
O28 -0.00624 -0.01663 0.00339
O29 0.00716 -0.01752 0.00378
O30 -0.00170 -0.00548 -0.00591
O31 -0.00006 -0.01598 -0.01568
O32 0.00125 0.05995 -0.04163
O33 -0.08036 0.09391 0.01520
O34 0.00584 0.01521 -0.01426
O35 -0.00665 0.01460 -0.01886
O36 0.08035 0.09706 0.02015
K1 -0.00106 -0.01592 -0.00561
K2 -0.00557 0.00572 -0.00992
K3 -0.00040 0.00942 -0.00212
K4 -0.00687 0.01090 -0.01080
Ag1 -0.00148 0.00433 0.00201
Ag2 -0.00035 -0.00044 0.00180
Sb1 0.00020 -0.02798 -0.01425
Sb2 0.00255 0.01085 -0.00021
Sb3 0.00056 0.00214 -0.00970
Sb4 -0.00111 0.00291 -0.00693
Sb5 -0.00226 -0.02307 -0.01497
Sb6 0.00255 -0.56206 0.00061
Sb7 0.02318 0.03671 0.04306
Sb8 -0.02302 0.03964 0.04801
Sb9 -0.00156 0.03112 -0.00696
Sb10 -0.00125 0.01004 0.00118
Sb11 0.02022 0.04021 0.04614
Sb12 -0.02021 0.04162 0.04608
Hg1 -0.00016 -0.00498 0.00314
Hg2 -0.00223 0.00302 0.00574
Hg3 -0.00012 -0.00445 0.00766
Hg4 -0.00129 0.00314 0.00642
Tl1 0.00778 0.01476 -0.01620
Tl2 0.00791 0.00421 -0.01572

Sb6 moved by 0.00003 -0.01500 0.00000
O1 0.00037 0.00232 -0.00314
O2 0.00070 -0.00124 0.00540
O3 -0.00086 0.00147 -0.00241
O4 0.00198 0.00136 -0.00874
O5 -0.00349 0.00018 -0.00682
O6 -0.00063 0.00078 -0.00319
O7 -0.00009 0.00125 -0.00281
O8 0.00078 -0.00102 0.00628
O9 -0.00057 0.00280 -0.00223
O10 0.00430 0.00313 -0.00495
O11 -0.00281 0.00183 -0.00644
O12 0.00073 0.00224 -0.00307
O13 0.00040 0.01621 0.01204
O14 0.00194 -0.05284 0.04460
O15 0.07221 -0.08727 -0.01337
O16 -0.00625 -0.01302 0.01513
O17 0.00630 -0.01316 0.01536
O18 -0.06860 -0.08390 -0.01950
O19 -0.00186 0.00069 0.01191
O20 0.00022 0.00698 -0.00169
O21 -0.00001 0.00592 0.00773
O22 0.00793 0.01809 -0.00393
O23 -0.00648 0.01650 -0.00234
O24 0.00447 0.00511 0.00401
O25 -0.00041 0.00328 0.00983
O26 -0.00056 0.00921 -0.00096
O27 -0.00152 0.00471 0.00665
O28 0.00502 0.01772 -0.00669
O29 -0.00636 0.01751 -0.00495
O30 0.00244 0.00508 0.00552
O31 -0.00033 0.01330 0.01392
O32 -0.00090 -0.05897 0.04309
O33 0.07297 -0.09084 -0.01576
O34 -0.00653 -0.01339 0.01865
O35 0.00830 -0.01442 0.01341
O36 -0.07285 -0.09106 -0.01841
K1 -0.00049 0.01678 0.00466
K2 0.00665 -0.00375 0.00804
K3 -0.00073 -0.01064 0.00228
K4 0.00601 -0.01085 0.01220
Ag1 -0.00055 -0.00289 -0.00358
Ag2 -0.00087 -0.00132 -0.00454
Sb1 0.00192 0.02778 0.01475
Sb2 0.00045 -0.00800 -0.00316
Sb3 0.00074 -0.00551 0.00927
Sb4 -0.00140 -0.00454 0.00938
Sb5 -0.00154 0.02805 0.01121
Sb6 -0.00393 0.56004 0.00164
Sb7 -0.02055 -0.04027 -0.04404
Sb8 0.02210 -0.04339 -0.04504
Sb9 0.00017 -0.03236 0.00602
Sb10 -0.00114 -0.00964 -0.00275
Sb11 -0.02011 -0.03757 -0.04298
Sb12 0.02210 -0.03981 -0.04680
Hg1 -0.00188 0.00399 -0.00046
Hg2 -0.00168 0.00094 -0.00294
Hg3 -0.00018 0.00313 -0.00557
Hg4 -0.00122 -0.00402 -0.00848
Tl1 -0.00624 -0.01620 0.01530
Tl2 -0.00755 -0.00648 0.01345

Sb6 moved by -0.00431 -0.00611 0.01300
O1 0.00021 0.00486 -0.00611
O2 0.00002 -0.00132 -0.00663
O3 -0.00147 0.00129 -0.00484
O4 0.01073 0.00975 -0.01880
O5 -0.01083 0.00750 -0.01721
O6 -0.00038 0.00107 -0.00572
O7 -0.00044 0.00413 -0.00584
O8 0.00056 -0.00224 -0.00536
O9 -0.00045 0.00286 -0.00494
O10 0.01043 0.01133 -0.01633
O11 -0.00994 0.01013 -0.01767
O12 0.00131 0.00276 -0.00632
O13 -0.00653 0.00123 0.00331
O14 -0.00368 -0.05746 0.13911
O15 -0.01528 0.00020 0.03044
O16 -0.01382 -0.01819 0.00136
O17 0.01227 -0.01815 -0.00785
O18 -0.04043 -0.03326 0.02231
O19 0.00563 -0.00248 0.00424
O20 0.00205 0.00278 0.00096
O21 0.00272 -0.00080 0.00003
O22 0.00383 0.00629 0.00248
O23 0.00264 -0.00296 0.00450
O24 0.00087 -0.00188 -0.00232
O25 0.00789 -0.00149 0.00373
O26 0.00060 0.00727 0.00183
O27 0.00042 -0.00293 -0.00051
O28 0.00333 0.00506 0.00043
O29 0.00223 -0.00213 0.00184
O30 0.00028 -0.00194 -0.00103
O31 -0.00653 -0.00209 0.00206
O32 -0.00543 -0.07179 0.14944
O33 -0.01472 -0.00138 0.02655
O34 -0.01481 -0.01773 0.00444
O35 0.01386 -0.01804 -0.00878
O36 -0.04647 -0.04123 0.02200
K1 -0.01321 0.00362 -0.00716
K2 0.00805 -0.00639 -0.00103
K3 0.00055 -0.00389 -0.00199
K4 0.00723 -0.01193 0.00226
Ag1 -0.00052 -0.00030 0.00086
Ag2 0.00010 0.00130 0.00166
Sb1 0.00666 0.02600 0.08280
Sb2 -0.00004 -0.00201 0.00578
Sb3 -0.00187 -0.01634 0.02281
Sb4 0.00102 -0.01561 0.02162
Sb5 0.00067 0.02734 0.07747
Sb6 0.16055 0.22756 -0.46782
Sb7 0.00325 -0.00417 -0.02480
Sb8 -0.00941 0.01649 0.00118
Sb9 -0.00750 -0.00771 -0.00778
Sb10 -0.00182 -0.00391 0.00605
Sb11 -0.00044 0.00040 -0.02355
Sb12 -0.00893 0.02287 -0.00169
Hg1 0.00110 0.00168 0.00566
Hg2 -0.00234 0.00650 0.00763
Hg3 -0.00124 0.00088 0.00326
Hg4 -0.00090 0.00007 0.00105
Tl1 -0.01205 -0.02405 0.00576
Tl2 -0.01955 -0.01746 0.00517

Sb6 moved by 0.00431 0.00611 -0.01300
O1 0.00052 -0.00206 0.00425
O2 0.00112 0.00077 0.00861
O3 -0.00026 -0.00207 0.00451
O4 -0.01057 -0.01092 0.01829
O5 0.01164 -0.00708 0.01645
O6 -0.00560 -0.00263 0.00858
O7 0.00033 -0.00372 0.00638
O8 0.00084 0.00212 0.00854
O9 0.00015 -0.00166 0.00607
O10 -0.00877 -0.00814 0.01983
O11 0.01044 -0.00937 0.01814
O12 0.00061 -0.00376 0.00479
O13 0.00626 -0.00049 -0.00380
O14 0.00363 0.06518 -0.15738
O15 0.01749 0.00070 -0.02931
O16 0.01456 0.01810 -0.00203
O17 -0.01125 0.01573 0.00592
O18 0.03970 0.03461 -0.01998
O19 -0.00789 0.00031 -0.00543
O20 -0.00308 -0.00375 -0.00111
O21 0.00080 0.00186 0.00385
O22 -0.00212 -0.00383 -0.00137
O23 -0.00132 0.00061 -0.00174
O24 0.00296 0.00156 -0.00055
O25 -0.00847 0.00043 -0.00459
O26 -0.00032 -0.00356 -0.00091
O27 0.00058 0.00169 0.00201
O28 -0.00452 -0.00398 -0.00374
O29 -0.00150 0.00217 -0.00299
O30 0.00049 0.00154 0.00068
O31 0.00614 -0.00048 -0.00362
O32 0.00581 0.06613 -0.13222
O33 0.01504 -0.00125 -0.02940
O34 0.01405 0.01940 -0.00005
O35 -0.01214 0.01806 0.00330
O36 0.04734 0.04192 -0.02149
K1 0.01176 -0.00276 0.00625
K2 -0.00696 0.00840 -0.00077
K3 -0.00169 0.00268 0.00215
K4 -0.00814 0.01199 -0.00100
Ag1 -0.00151 0.00176 -0.00240
Ag2 -0.00132 -0.00306 -0.00439
Sb1 -0.00450 -0.02613 -0.08127
Sb2 0.00304 0.00488 -0.00908
Sb3 0.00318 0.01299 -0.02323
Sb4 -0.00354 0.01399 -0.01916
Sb5 -0.00454 -0.02241 -0.08232
Sb6 -0.16128 -0.22800 0.47048
Sb7 -0.00009 0.00077 0.02428
Sb8 0.00797 -0.02012 0.00232
Sb9 0.00613 0.00647 0.00680
Sb10 -0.00058 0.00427 -0.00767
Sb11 0.00006 0.00205 0.02627
Sb12 0.01134 -0.02119 0.00040
Hg1 -0.00313 -0.00266 -0.00295
Hg2 -0.00156 -0.00254 -0.00482
Hg3 0.00095 -0.00221 -0.00119
Hg4 -0.00160 -0.00098 -0.00317
Tl1 0.01360 0.02275 -0.00659
Tl2 0.01975 0.01495 -0.00742

Sb7 moved by 0.01500 0.00000 0.00000
O1 0.00040 0.00236 -0.00103
O2 -0.00093 -0.00087 -0.00001
O3 0.00073 -0.00477 -0.00231
O4 0.00052 -0.00030 -0.00009
O5 0.00076 0.00063 -0.00124
O6 -0.00511 -0.00176 0.00125
O7 -0.00015 0.00040 0.00050
O8 -0.00040 -0.00016 0.00338
O9 -0.00006 0.00142 0.00121
O10 -0.00113 0.00106 0.00330
O11 0.00194 -0.00441 0.00285
O12 0.00050 0.00009 -0.00022
O13 0.14167 -0.05679 0.00721
O14 -0.00198 -0.00361 0.00039
O15 -0.01859 -0.00572 -0.00124
O16 0.03724 0.01974 -0.01541
O17 -0.02482 -0.00733 0.00306
O18 0.03122 0.02087 0.01867
O19 0.09137 -0.03309 -0.00903
O20 -0.00444 -0.00552 -0.00129
O21 -0.02066 -0.00433 0.00104
O22 0.03430 0.03023 -0.02736
O23 -0.02137 -0.00262 0.00095
O24 0.03642 0.02089 0.01638
O25 -0.00055 -0.00068 0.00026
O26 -0.00162 0.00206 0.00241
O27 -0.00020 -0.00101 0.00087
O28 -0.00243 -0.00083 -0.00146
O29 0.00246 -0.00501 0.00193
O30 0.00111 -0.00072 -0.00057
O31 -0.00015 -0.00139 -0.00226
O32 -0.00022 -0.00035 -0.00244
O33 0.00166 -0.00590 -0.00363
O34 -0.00044 0.00019 0.00169
O35 0.00080 -0.00022 -0.00317
O36 -0.00156 -0.00139 -0.00181
K1 0.00064 -0.00779 -0.00651
K2 -0.00098 0.00139 -0.00083
K3 -0.00077 -0.00920 0.00836
K4 0.00139 -0.00049 0.00229
Ag1 -0.00317 -0.01096 -0.01364
Ag2 -0.00341 -0.00350 -0.00168
Sb1 0.00078 0.00072 0.00373
Sb2 0.01425 0.01796 0.01268
Sb3 0.00234 -0.00208 -0.00114
Sb4 -0.00354 0.00015 0.00094
Sb5 0.01060 0.01767 -0.01659
Sb6 0.01123 0.02174 0.01752
Sb7 -0.47478 -0.01248 -0.00504
Sb8 0.15622 0.03068 -0.00372
Sb9 0.01612 0.02030 -0.01524
Sb10 -0.00103 -0.00026 -0.00407
Sb11 0.00148 0.00304 0.00279
Sb12 -0.00099 0.00408 -0.00012
Hg1 -0.00139 -0.00046 0.00017
Hg2 0.00040 0.00177 -0.00081
Hg3 -0.00102 -0.01793 0.02823
Hg4 -0.00087 0.00026 0.00311
Tl1 0.00291 -0.00058 -0.00068
Tl2 -0.00273 -0.00520 -0.00254

Sb7 moved by -0.01500 0.00000 0.00000
O1 0.00032 0.00042 -0.00083
O2 0.00203 0.00033 0.00197
O3 -0.00245 0.00392 0.00193
O4 -0.00027 -0.00082 -0.00049
O5 -0.00002 -0.00017 0.00048
O6 -0.00086 0.00021 0.00157
O7 0.00005 0.00003 0.00004
O8 0.00183 0.00002 -0.00027
O9 -0.00025 -0.00022 -0.00007
O10 0.00273 0.00209 0.00021
O11 -0.00137 0.00518 -0.00239
O12 0.00143 -0.00110 -0.00129
O13 -0.12684 0.05064 -0.00756
O14 0.00253 0.00508 -0.00137
O15 0.02161 0.00576 0.00192
O16 -0.03718 -0.02038 0.01511
O17 0.02574 0.00470 -0.00497
O18 -0.03251 -0.02026 -0.01632
O19 -0.10609 0.03622 0.00697
O20 0.00335 0.00457 0.00121
O21 0.02430 0.00549 0.00292
O22 -0.03187 -0.02745 0.02826
O23 0.02272 0.00049 0.00174
O24 -0.03197 -0.02069 -0.01874
O25 -0.00007 -0.00038 -0.00121
O26 0.00185 0.00158 -0.00151
O27 0.00119 -0.00025 0.00059
O28 0.00121 0.00186 -0.00182
O29 -0.00167 0.00490 -0.00301
O30 -0.00035 0.00030 0.00019
O31 -0.00022 -0.00124 0.00059
O32 0.00067 0.00117 0.00263
O33 -0.00236 0.00414 0.00123
O34 -0.00025 0.00160 0.00271
O35 0.00085 0.00038 -0.00228
O36 0.00214 0.00188 0.00157
K1 -0.00212 0.00876 0.00559
K2 0.00215 0.00057 -0.00099
K3 -0.00041 0.00792 -0.00815
K4 -0.00237 0.00065 -0.00099
Ag1 0.00107 0.01234 0.01201
Ag2 0.00219 0.00173 -0.00096
Sb1 0.00134 -0.00082 -0.00315
Sb2 -0.01104 -0.01531 -0.01615
Sb3 -0.00104 -0.00127 0.00071
Sb4 0.00102 -0.00177 0.00155
Sb5 -0.01460 -0.01256 0.01258
Sb6 -0.01249 -0.02203 -0.01477
Sb7 0.47509 0.01098 0.00555
Sb8 -0.15754 -0.03439 0.00679
Sb9 -0.01722 -0.02176 0.01441
Sb10 -0.00136 0.00066 0.00248
Sb11 -0.00184 -0.00057 0.00016
Sb12 0.00337 -0.00242 -0.00089
Hg1 -0.00065 -0.00053 0.00252
Hg2 -0.00432 0.00219 0.00354
Hg3 0.00080 0.01682 -0.02637
Hg4 -0.00165 -0.00116 -0.00525
Tl1 -0.00147 -0.00094 -0.00007
Tl2 0.00315 0.00289 0.00015

Sb7 moved by -0.00003 0.01500 0.00000
O1 0.00003 -0.00168 -0.00139
O2 -0.00430 -0.00275 -0.01536
O3 0.00225 -0.01543 -0.00889
O4 -0.00001 -0.00175 -0.00363
O5 -0.00013 0.00027 -0.00405
O6 -0.00664 -0.00563 -0.00265
O7 0.00029 -0.00278 -0.00099
O8 -0.00364 -0.00147 0.01487
O9 -0.00087 0.00054 0.00375
O10 -0.00224 -0.00412 0.00430
O11 0.00370 -0.01340 0.00799
O12 0.00113 -0.00060 0.00089
O13 -0.04780 0.06258 -0.00076
O14 -0.01008 -0.01616 0.00140
O15 -0.00584 0.01221 0.00347
O16 0.02695 0.08723 -0.06462
O17 -0.00399 0.00957 -0.00167
O18 0.02018 0.10502 0.08325
O19 -0.03227 0.05378 -0.00550
O20 -0.01093 -0.01439 -0.00080
O21 -0.00390 0.01087 0.00135
O22 0.02467 0.09410 -0.07587
O23 -0.00676 0.00815 -0.00008
O24 0.02355 0.08432 0.05890
O25 -0.00028 -0.00329 -0.00149
O26 -0.00389 0.00042 0.01794
O27 0.00243 0.00010 0.00593
O28 -0.00345 -0.00528 0.00293
O29 0.00416 -0.01501 0.00850
O30 -0.00098 -0.00078 0.00364
O31 -0.00020 -0.00371 0.00203
O32 -0.00377 -0.00261 -0.01651
O33 0.00348 -0.01534 -0.00941
O34 -0.00083 0.00074 -0.00099
O35 0.00111 0.00043 -0.00714
O36 -0.00205 -0.00605 -0.00336
K1 -0.00966 0.01009 0.00697
K2 -0.00136 0.01023 -0.00108
K3 -0.00893 0.00656 -0.00946
K4 0.00031 -0.00307 -0.00020
Ag1 -0.01340 0.01235 0.01004
Ag2 -0.00602 -0.01274 0.00106
Sb1 0.00140 0.00483 0.01604
Sb2 0.03790 0.03568 0.02680
Sb3 0.00183 0.00619 0.00186
Sb4 -0.00422 0.01243 0.00282
Sb5 0.03298 0.03572 -0.02757
Sb6 0.03734 0.03834 0.02933
Sb7 -0.00968 -0.55837 0.00296
Sb8 -0.03339 -0.05481 0.00441
Sb9 0.03645 0.03926 -0.03099
Sb10 -0.00198 0.00462 -0.01548
Sb11 0.00148 0.00833 0.00021
Sb12 -0.00207 0.01244 -0.00164
Hg1 -0.00086 -0.00060 0.00287
Hg2 -0.00019 -0.00541 0.00256
Hg3 -0.01767 0.00476 -0.01606
Hg4 -0.00065 -0.00100 -0.00532
Tl1 0.00573 0.00856 -0.00052
Tl2 -0.00437 -0.01251 0.00441

Sb7 moved by 0.00003 -0.01500 0.00000
O1 0.00070 0.00447 -0.00044
O2 0.00541 0.00221 0.01729
O3 -0.00395 0.01460 0.00860
O4 0.00025 0.00061 0.00308
O5 0.00088 0.00017 0.00333
O6 0.00069 0.00407 0.00551
O7 -0.00039 0.00318 0.00156
O8 0.00507 0.00135 -0.01180
O9 0.00055 0.00067 -0.00258
O10 0.00382 0.00729 -0.00076
O11 -0.00316 0.01414 -0.00745
O12 0.00082 -0.00040 -0.00239
O13 0.04924 -0.06170 0.00038
O14 0.01042 0.01754 -0.00239
O15 0.00885 -0.01195 -0.00269
O16 -0.02443 -0.08340 0.05805
O17 0.00498 -0.01203 -0.00035
O18 -0.01900 -0.09866 -0.07326
O19 0.02888 -0.05595 0.00429
O20 0.01005 0.01351 0.00070
O21 0.00750 -0.00987 0.00251
O22 -0.02507 -0.09574 0.08349
O23 0.00810 -0.01049 0.00284
O24 -0.02161 -0.08896 -0.06794
O25 -0.00032 0.00223 0.00051
O26 0.00413 0.00320 -0.01698
O27 -0.00142 -0.00137 -0.00450
O28 0.00224 0.00628 -0.00624
O29 -0.00335 0.01494 -0.00968
O30 0.00172 0.00035 -0.00403
O31 -0.00018 0.00108 -0.00371
O32 0.00421 0.00345 0.01674
O33 -0.00420 0.01357 0.00692
O34 0.00015 0.00107 0.00537
O35 0.00054 -0.00025 0.00166
O36 0.00263 0.00656 0.00310
K1 0.00802 -0.00911 -0.00781
K2 0.00251 -0.00825 -0.00074
K3 0.00789 -0.00780 0.00975
K4 -0.00130 0.00325 0.00144
Ag1 0.01149 -0.01097 -0.01172
Ag2 0.00479 0.01098 -0.00372
Sb1 0.00072 -0.00494 -0.01547
Sb2 -0.03515 -0.03297 -0.03065
Sb3 -0.00053 -0.00954 -0.00235
Sb4 0.00171 -0.01405 -0.00045
Sb5 -0.03653 -0.03071 0.02320
Sb6 -0.03801 -0.03870 -0.02616
Sb7 0.01262 0.55425 -0.00516
Sb8 0.03198 0.05119 -0.00120
Sb9 -0.03811 -0.04062 0.03054
Sb10 -0.00043 -0.00421 0.01389
Sb11 -0.00184 -0.00588 0.00279
Sb12 0.00444 -0.01080 0.00075
Hg1 -0.00117 -0.00038 -0.00018
Hg2 -0.00372 0.00938 0.00025
Hg3 0.01728 -0.00615 0.01805
Hg4 -0.00186 0.00012 0.00322
Tl1 -0.00430 -0.01009 -0.00023
Tl2 0.00477 0.01018 -0.00680

Sb7 moved by -0.00431 -0.00611 0.01300
O1 -0.00222 0.00310 -0.00286
O2 -0.00135 -0.00270 -0.00416
O3 -0.00227 -0.00340 -0.00094
O4 -0.00236 -0.00112 -0.00629
O5 -0.00083 -0.00009 -0.00401
O6 -0.00209 0.00047 0.00467
O7 0.00274 0.00070 -0.00209
O8 0.00654 0.00267 -0.01569
O9 0.00145 0.00032 -0.00642
O10 0.00263 0.00565 0.00159
O11 -0.00202 0.01706 -0.00795
O12 -0.00002 0.00132 -0.00741
O13 -0.02072 -0.00692 0.02424
O14 0.00402 0.00725 0.02232
O15 -0.00239 0.00029 0.00745
O16 -0.03954 -0.09276 0.11064
O17 0.02034 -0.00725 0.00368
O18 -0.00435 0.02152 0.06045
O19 -0.01206 -0.02205 0.03334
O20 0.00545 0.00807 0.02423
O21 -0.00144 0.00015 0.00824
O22 -0.03862 -0.12040 0.15442
O23 0.02299 -0.00842 0.00996
O24 -0.00018 0.01808 0.05816
O25 0.00231 0.00051 -0.00419
O26 0.00588 0.00593 -0.02204
O27 -0.00182 -0.00123 -0.00820
O28 0.00230 0.00576 -0.00305
O29 -0.00282 0.01872 -0.01127
O30 0.00194 0.00067 -0.00673
O31 -0.00230 -0.00106 -0.00742
O32 -0.00206 -0.00249 -0.00716
O33 -0.00169 -0.00420 -0.00307
O34 -0.00121 0.00073 -0.00156
O35 0.00108 -0.00043 -0.00721
O36 0.00144 0.00074 0.00151
K1 -0.00291 0.00442 -0.00256
K2 0.00191 -0.00286 -0.00529
K3 0.01040 -0.00978 0.00536
K4 -0.00058 0.00100 0.00437
Ag1 -0.00577 0.00636 0.00128
Ag2 0.00211 0.00477 0.01774
Sb1 0.00364 0.00568 0.01031
Sb2 0.01557 0.01506 -0.01639
Sb3 -0.00005 -0.00626 0.00564
Sb4 0.00009 -0.00634 0.01277
Sb5 -0.05043 -0.04620 0.01201
Sb6 0.01547 0.01546 -0.00987
Sb7 0.13906 0.23320 -0.50356
Sb8 -0.02776 0.01346 -0.02713
Sb9 -0.05685 -0.06238 0.02187
Sb10 -0.00176 -0.00907 0.02334
Sb11 -0.00244 -0.00179 0.00980
Sb12 0.00391 -0.00430 0.01565
Hg1 -0.00113 0.00210 0.00551
Hg2 -0.00344 0.00683 0.00426
Hg3 0.02655 -0.00643 0.00871
Hg4 -0.00137 -0.00012 0.00534
Tl1 -0.00208 -0.00437 -0.00435
Tl2 0.00115 0.00641 0.02002

Sb7 moved by 0.00431 0.00611 -0.01300
O1 0.00293 -0.00032 0.00100
O2 0.00248 0.00217 0.00607
O3 0.00055 0.00253 0.00056
O4 0.00256 -0.00001 0.00568
O5 0.00158 0.00054 0.00325
O6 -0.00388 -0.00205 -0.00187
O7 -0.00283 -0.00028 0.00262
O8 -0.00513 -0.00283 0.01877
O9 -0.00176 0.00088 0.00757
O10 -0.00105 -0.00251 0.00191
O11 0.00256 -0.01629 0.00844
O12 0.00196 -0.00232 0.00588
O13 0.01928 0.00810 -0.02450
O14 -0.00361 -0.00585 -0.02343
O15 0.00549 -0.00005 -0.00666
O16 0.04429 0.10471 -0.12403
O17 -0.01950 0.00478 -0.00574
O18 0.00391 -0.01970 -0.05788
O19 0.01086 0.01944 -0.03428
O20 -0.00641 -0.00896 -0.02425
O21 0.00494 0.00087 -0.00441
O22 0.03543 0.10929 -0.13869
O23 -0.02150 0.00612 -0.00716
O24 0.00373 -0.01903 -0.06073
O25 -0.00293 -0.00156 0.00325
O26 -0.00562 -0.00226 0.02301
O27 0.00284 -0.00002 0.00967
O28 -0.00350 -0.00473 -0.00021
O29 0.00365 -0.01880 0.01015
O30 -0.00120 -0.00109 0.00636
O31 0.00193 -0.00155 0.00576
O32 0.00247 0.00330 0.00743
O33 0.00099 0.00247 0.00068
O34 0.00052 0.00107 0.00598
O35 0.00057 0.00060 0.00178
O36 -0.00087 -0.00020 -0.00173
K1 0.00143 -0.00355 0.00155
K2 -0.00075 0.00481 0.00348
K3 -0.01143 0.00848 -0.00516
K4 -0.00042 -0.00082 -0.00312
Ag1 0.00371 -0.00488 -0.00277
Ag2 -0.00336 -0.00662 -0.02074
Sb1 -0.00150 -0.00577 -0.00976
Sb2 -0.01250 -0.01205 0.01300
Sb3 0.00136 0.00292 -0.00602
Sb4 -0.00261 0.00476 -0.01028
Sb5 0.04700 0.05177 -0.01633
Sb6 -0.01649 -0.01616 0.01253
Sb7 -0.13460 -0.23491 0.50079
Sb8 0.02629 -0.01706 0.03034
Sb9 0.05502 0.06038 -0.02231
Sb10 -0.00066 0.00947 -0.02492
Sb11 0.00208 0.00421 -0.00691
Sb12 -0.00153 0.00589 -0.01667
Hg1 -0.00092 -0.00311 -0.00282
Hg2 -0.00044 -0.00290 -0.00144
Hg3 -0.02708 0.00520 -0.00664
Hg4 -0.00114 -0.00076 -0.00748
Tl1 0.00352 0.00285 0.00360
Tl2 -0.00072 -0.00866 -0.02216

Sb8 moved by 0.01500 0.00000 0.00000
O1 0.00024 0.00039 -0.00086
O2 -0.00053 0.00023 0.00181
O3 -0.00280 0.00000 0.00018
O4 -0.00030 -0.00105 -0.00004
O5 0.00023 0.00018 0.00013
O6 -0.00120 0.00352 0.00278
O7 -0.00008 0.00011 -0.00007
O8 -0.00074 0.00043 -0.00063
O9 -0.00037 0.00014 0.00027
O10 0.00253 0.00553 -0.00106
O11 -0.00156 0.00147 -0.00076
O12 0.00123 -0.00103 -0.00160
O13 0.13055 0.05051 -0.00680
O14 -0.00271 0.00527 -0.00193
O15 0.03383 -0.01901 -0.01794
O16 -0.02459 0.00589 -0.00416
O17 0.03650 -0.02127 0.01224
O18 -0.02057 0.00585 0.00277
O19 0.10435 0.03784 0.00712
O20 -0.00248 0.00475 0.00132
O21 0.03740 -0.01954 -0.01270
O22 -0.02077 0.00330 0.00023
O23 0.03416 -0.02978 0.02999
O24 -0.02127 0.00489 -0.00105
O25 -0.00033 -0.00037 -0.00104
O26 -0.00094 0.00172 -0.00110
O27 0.00140 -0.00001 0.00115
O28 0.00150 0.00568 -0.00340
O29 -0.00134 0.00104 -0.00115
O30 -0.00014 0.00001 -0.00023
O31 -0.00013 -0.00132 0.00059
O32 -0.00137 0.00092 0.00280
O33 -0.00220 0.00104 -0.00005
O34 0.00004 0.00126 0.00326
O35 0.00091 0.00047 -0.00274
O36 0.00229 0.00530 0.00272
K1 -0.00089 0.00927 0.00583
K2 0.00196 0.00146 -0.00088
K3 0.00028 0.00754 -0.00788
K4 -0.00374 0.00200 -0.00180
Ag1 -0.00035 0.01204 0.01152
Ag2 -0.00007 -0.00055 -0.00087
Sb1 0.00115 -0.00075 -0.00320
Sb2 0.01357 -0.01451 -0.01563
Sb3 -0.00146 -0.00260 0.00087
Sb4 0.00018 -0.00017 0.00170
Sb5 0.00982 -0.01226 0.01227
Sb6 0.01426 -0.02269 -0.01440
Sb7 0.15838 -0.03410 0.00518
Sb8 -0.47835 0.00570 0.00574
Sb9 0.01513 -0.02213 0.01492
Sb10 -0.00126 0.00051 0.00245
Sb11 -0.00236 -0.00192 0.00016
Sb12 0.00284 -0.00094 -0.00140
Hg1 -0.00044 -0.00060 0.00265
Hg2 -0.00720 0.00649 0.00501
Hg3 -0.00157 0.01675 -0.02649
Hg4 -0.00102 -0.00114 -0.00533
Tl1 -0.00181 -0.00195 -0.00016
Tl2 0.00222 0.00019 -0.00033

Sb8 moved by -0.01500 0.00000 0.00000
O1 0.00051 0.00240 -0.00099
O2 0.00172 -0.00076 0.00015
O3 0.00108 -0.00077 -0.00051
O4 0.00054 -0.00007 -0.00055
O5 0.00051 0.00027 -0.00088
O6 -0.00477 -0.00515 0.00000
O7 -0.00005 0.00030 0.00061
O8 0.00210 -0.00056 0.00372
O9 0.00006 0.00106 0.00088
O10 -0.00093 -0.00231 0.00454
O11 0.00212 -0.00077 0.00126
O12 0.00070 0.00002 0.00007
O13 -0.14636 -0.05658 0.00640
O14 0.00310 -0.00380 0.00094
O15 -0.03028 0.01873 0.01828
O16 0.02543 -0.00619 0.00352
O17 -0.03484 0.01827 -0.01380
O18 0.01992 -0.00474 0.00007
O19 -0.09425 -0.03450 -0.00927
O20 0.00155 -0.00569 -0.00141
O21 -0.03442 0.02107 0.01697
O22 0.02244 -0.00062 0.00079
O23 -0.03366 0.02787 -0.02762
O24 0.02500 -0.00512 -0.00174
O25 -0.00025 -0.00069 0.00008
O26 0.00127 0.00193 0.00200
O27 -0.00040 -0.00125 0.00032
O28 -0.00272 -0.00473 0.00016
O29 0.00213 -0.00106 0.00001
O30 0.00091 -0.00042 -0.00015
O31 -0.00029 -0.00131 -0.00226
O32 0.00173 -0.00010 -0.00262
O33 0.00150 -0.00287 -0.00240
O34 -0.00075 0.00053 0.00113
O35 0.00074 -0.00031 -0.00271
O36 -0.00170 -0.00473 -0.00292
K1 -0.00066 -0.00831 -0.00676
K2 -0.00079 0.00050 -0.00094
K3 -0.00138 -0.00882 0.00810
K4 0.00277 -0.00183 0.00300
Ag1 -0.00164 -0.01068 -0.01316
Ag2 -0.00116 -0.00121 -0.00192
Sb1 0.00099 0.00066 0.00377
Sb2 -0.01080 0.01714 0.01213
Sb3 0.00276 -0.00074 -0.00124
Sb4 -0.00270 -0.00145 0.00071
Sb5 -0.01342 0.01737 -0.01626
Sb6 -0.01492 0.02237 0.01715
Sb7 -0.15537 0.03066 -0.00604
Sb8 0.48050 -0.00794 -0.00109
Sb9 -0.01681 0.02067 -0.01574
Sb10 -0.00116 -0.00012 -0.00403
Sb11 0.00199 0.00438 0.00274
Sb12 -0.00047 0.00259 0.00045
Hg1 -0.00160 -0.00037 0.00006
Hg2 0.00335 -0.00253 -0.00207
Hg3 0.00120 -0.01787 0.02836
Hg4 -0.00148 0.00025 0.00318
Tl1 0.00326 0.00044 -0.00058
Tl2 -0.00184 -0.00250 -0.00192

Sb8 moved by -0.00003 0.01500 0.00000
O1 0.00034 -0.00160 -0.00126
O2 0.00530 -0.00229 -0.01445
O3 0.00203 -0.00530 -0.00394
O4 0.00048 -0.00075 -0.00453
O5 -0.00040 -0.00082 -0.00280
O6 -0.00700 -0.01372 -0.00580
O7 0.00018 -0.00282 -0.00059
O8 0.00506 -0.00292 0.01609
O9 -0.00051 -0.00066 0.00291
O10 -0.00243 -0.01212 0.00762
O11 0.00324 -0.00493 0.00357
O12 0.00176 -0.00072 0.00194
O13 0.04712 0.06091 -0.00023
O14 0.00819 -0.01686 0.00263
O15 -0.01438 0.09341 0.07708
O16 0.00424 0.00904 -0.00139
O17 -0.02455 0.08402 -0.05754
O18 0.00756 0.01173 0.00329
O19 0.03127 0.05502 -0.00523
O20 0.00694 -0.01467 -0.00201
O21 -0.02242 0.08149 0.05282
O22 0.00905 0.01178 -0.00108
O23 -0.02351 0.09785 -0.08596
O24 0.00613 0.01010 -0.00134
O25 -0.00036 -0.00336 -0.00191
O26 0.00448 0.00003 0.01740
O27 0.00227 -0.00067 0.00453
O28 -0.00503 -0.01387 0.00661
O29 0.00296 -0.00646 0.00396
O30 -0.00121 0.00017 0.00471
O31 -0.00027 -0.00341 0.00203
O32 0.00470 -0.00191 -0.01632
O33 0.00191 -0.00643 -0.00494
O34 -0.00117 0.00198 -0.00245
O35 0.00122 -0.00022 -0.00568
O36 -0.00315 -0.01538 -0.00712
K1 0.00944 0.01201 0.00806
K2 -0.00065 0.00620 -0.00122
K3 0.00678 0.00528 -0.00809
K4 0.00186 -0.00742 -0.00017
Ag1 0.00804 0.00894 0.00808
Ag2 -0.00158 -0.00534 -0.00095
Sb1 0.00241 0.00435 0.01583
Sb2 -0.03138 0.03219 0.02455
Sb3 0.00267 0.00966 0.00144
Sb4 -0.00228 0.00788 0.00187
Sb5 -0.03279 0.03583 -0.02694
Sb6 -0.04126 0.04128 0.02874
Sb7 0.03383 -0.05459 0.00314
Sb8 0.00708 -0.54168 0.02665
Sb9 -0.03894 0.03976 -0.03124
Sb10 -0.00133 0.00517 -0.01572
Sb11 0.00282 0.01231 0.00080
Sb12 -0.00062 0.00795 -0.00142
Hg1 -0.00128 -0.00052 0.00239
Hg2 0.00684 -0.01784 0.00555
Hg3 0.01735 0.00568 -0.01660
Hg4 -0.00190 -0.00101 -0.00532
Tl1 0.00682 0.01369 -0.00022
Tl2 -0.00192 -0.00542 0.00013

Sb8 moved by 0.00003 -0.01500 0.00000
O1 0.00040 0.00439 -0.00057
O2 -0.00411 0.00174 0.01640
O3 -0.00377 0.00452 0.00364
O4 -0.00024 -0.00038 0.00398
O5 0.00114 0.00124 0.00206
O6 0.00102 0.01211 0.00866
O7 -0.00029 0.00320 0.00116
O8 -0.00371 0.00282 -0.01303
O9 0.00019 0.00187 -0.00175
O10 0.00403 0.01531 -0.00403
O11 -0.00266 0.00564 -0.00303
O12 0.00019 -0.00028 -0.00343
O13 -0.04882 -0.05991 -0.00016
O14 -0.00757 0.01828 -0.00364
O15 0.01556 -0.08847 -0.06981
O16 -0.00347 -0.00916 0.00066
O17 0.02397 -0.08297 0.05010
O18 -0.00822 -0.01041 -0.00036
O19 -0.03224 -0.05714 0.00398
O20 -0.00807 0.01383 0.00189
O21 0.02768 -0.08427 -0.05462
O22 -0.00735 -0.00930 0.00219
O23 0.02701 -0.10478 0.09584
O24 -0.00240 -0.01049 -0.00154
O25 -0.00023 0.00230 0.00092
O26 -0.00417 0.00360 -0.01646
O27 -0.00125 -0.00060 -0.00308
O28 0.00379 0.01485 -0.00993
O29 -0.00219 0.00641 -0.00512
O30 0.00196 -0.00060 -0.00512
O31 -0.00013 0.00078 -0.00372
O32 -0.00433 0.00274 0.01655
O33 -0.00259 0.00462 0.00246
O34 0.00047 -0.00016 0.00680
O35 0.00042 0.00040 0.00021
O36 0.00376 0.01594 0.00683
K1 -0.01079 -0.01101 -0.00887
K2 0.00182 -0.00424 -0.00060
K3 -0.00800 -0.00650 0.00835
K4 -0.00284 0.00759 0.00138
Ag1 -0.01017 -0.00753 -0.00972
Ag2 0.00035 0.00357 -0.00179
Sb1 -0.00028 -0.00445 -0.01525
Sb2 0.03464 -0.02950 -0.02843
Sb3 -0.00136 -0.01299 -0.00195
Sb4 -0.00023 -0.00949 0.00049
Sb5 0.02869 -0.03081 0.02253
Sb6 0.04003 -0.04169 -0.02558
Sb7 -0.03066 0.05116 -0.00385
Sb8 -0.00885 0.53794 -0.02581
Sb9 0.03783 -0.04110 0.03080
Sb10 -0.00108 -0.00477 0.01415
Sb11 -0.00318 -0.00986 0.00222
Sb12 0.00299 -0.00630 0.00052
Hg1 -0.00076 -0.00045 0.00031
Hg2 -0.01069 0.02183 -0.00261
Hg3 -0.01752 -0.00705 0.01856
Hg4 -0.00060 0.00013 0.00321
Tl1 -0.00539 -0.01526 -0.00055
Tl2 0.00231 0.00310 -0.00246

Sb8 moved by -0.00431 -0.00611 0.01300
O1 0.00197 0.00355 -0.00266
O2 0.00219 -0.00238 -0.00414
O3 -0.00139 0.00076 0.00262
O4 -0.00034 -0.00063 -0.00584
O5 -0.00124 -0.00140 -0.00451
O6 -0.00313 -0.00629 0.00131
O7 -0.00169 -0.00022 -0.00097
O8 -0.00402 0.00363 -0.01568
O9 -0.00001 0.00208 -0.00601
O10 0.00203 0.01528 -0.00264
O11 -0.00055 0.00321 0.00071
O12 -0.00053 0.00022 -0.00727
O13 -0.05790 -0.03677 0.02753
O14 -0.00106 0.00381 0.02215
O15 -0.00956 0.02610 0.06862
O16 -0.00464 -0.00859 0.00757
O17 0.01806 -0.08141 0.09845
O18 0.01612 -0.00198 0.00730
O19 -0.04734 -0.04234 0.02912
O20 -0.00409 0.00592 0.02523
O21 -0.01659 0.02726 0.06891
O22 -0.00917 -0.00807 0.00864
O23 0.02062 -0.11154 0.14766
O24 0.01810 -0.00304 0.00521
O25 -0.00216 0.00092 -0.00428
O26 -0.00570 0.00581 -0.02109
O27 -0.00143 -0.00042 -0.00602
O28 0.00262 0.01652 -0.00972
O29 -0.00051 0.00490 -0.00296
O30 0.00251 -0.00036 -0.00861
O31 0.00148 -0.00103 -0.00834
O32 0.00275 -0.00352 -0.00936
O33 -0.00026 -0.00168 -0.00097
O34 -0.00208 0.00095 -0.00320
O35 0.00177 -0.00053 -0.00659
O36 0.00010 -0.00660 -0.00387
K1 0.00130 0.00001 -0.00601
K2 0.00080 -0.00109 -0.00307
K3 -0.01083 -0.01318 0.00901
K4 -0.00190 0.00146 0.01986
Ag1 0.00300 -0.00169 -0.00637
Ag2 -0.00056 0.00128 -0.00020
Sb1 0.00173 0.00614 0.01260
Sb2 -0.01797 0.02457 -0.00962
Sb3 -0.00020 -0.00651 0.00979
Sb4 -0.00109 -0.00387 0.00542
Sb5 0.03606 -0.03771 0.00159
Sb6 -0.02523 0.02958 0.00082
Sb7 -0.06134 0.03160 -0.03254
Sb8 0.13600 0.23996 -0.51164
Sb9 0.04655 -0.05161 0.01484
Sb10 -0.00037 -0.00924 0.02142
Sb11 -0.00111 -0.00257 0.01848
Sb12 0.00205 -0.00128 0.00910
Hg1 0.00101 0.00308 0.00474
Hg2 0.00224 0.01053 0.02688
Hg3 -0.02626 -0.01736 0.02441
Hg4 -0.00034 0.00036 0.00727
Tl1 -0.00076 -0.00616 -0.00836
Tl2 0.00232 0.00156 0.00524

Sb8 moved by 0.00431 0.00611 -0.01300
O1 -0.00122 -0.00080 0.00080
O2 -0.00101 0.00187 0.00604
O3 -0.00034 -0.00157 -0.00298
O4 0.00058 -0.00050 0.00526
O5 0.00198 0.00182 0.00374
O6 -0.00285 0.00463 0.00146
O7 0.00157 0.00062 0.00150
O8 0.00538 -0.00375 0.01871
O9 -0.00033 -0.00087 0.00713
O10 -0.00040 -0.01209 0.00614
O11 0.00111 -0.00251 -0.00024
O12 0.00249 -0.00124 0.00576
O13 0.05550 0.03691 -0.02861
O14 0.00156 -0.00235 -0.02324
O15 0.01233 -0.02393 -0.06674
O16 0.00544 0.00846 -0.00838
O17 -0.02075 0.08724 -0.10941
O18 -0.01680 0.00324 -0.00432
O19 0.04808 0.04118 -0.02981
O20 0.00304 -0.00685 -0.02527
O21 0.02049 -0.02837 -0.06629
O22 0.01084 0.01056 -0.00746
O23 -0.01477 0.09901 -0.13427
O24 -0.01433 0.00269 -0.00814
O25 0.00158 -0.00196 0.00335
O26 0.00597 -0.00215 0.02206
O27 0.00247 -0.00083 0.00750
O28 -0.00389 -0.01555 0.00650
O29 0.00130 -0.00493 0.00185
O30 -0.00179 -0.00005 0.00826
O31 -0.00189 -0.00155 0.00671
O32 -0.00236 0.00430 0.00962
O33 -0.00043 -0.00011 -0.00145
O34 0.00139 0.00086 0.00761
O35 -0.00012 0.00071 0.00115
O36 0.00049 0.00722 0.00369
K1 -0.00283 0.00082 0.00502
K2 0.00036 0.00305 0.00126
K3 0.00952 0.01176 -0.00873
K4 0.00092 -0.00126 -0.01834
Ag1 -0.00499 0.00321 0.00487
Ag2 -0.00066 -0.00307 -0.00252
Sb1 0.00039 -0.00624 -0.01203
Sb2 0.02090 -0.02171 0.00626
Sb3 0.00150 0.00322 -0.01016
Sb4 -0.00141 0.00231 -0.00294
Sb5 -0.04010 0.04288 -0.00564
Sb6 0.02435 -0.03012 0.00179
Sb7 0.06445 -0.03501 0.03177
Sb8 -0.13937 -0.24187 0.51395
Sb9 -0.04761 0.05000 -0.01560
Sb10 -0.00202 0.00965 -0.02298
Sb11 0.00076 0.00495 -0.01563
Sb12 0.00030 0.00288 -0.01011
Hg1 -0.00306 -0.00409 -0.00206
Hg2 -0.00620 -0.00666 -0.02430
Hg3 0.02642 0.01640 -0.02268
Hg4 -0.00218 -0.00126 -0.00946
Tl1 0.00220 0.00464 0.00761
Tl2 -0.00193 -0.00385 -0.00757

Sb9 moved by 0.01500 0.00000 0.00000
O1 0.00069 0.00134 -0.00103
O2 0.00184 -0.00012 0.00055
O3 0.00024 -0.00076 -0.00101
O4 -0.00093 -0.00054 -0.00128
O5 0.00033 0.00078 0.00003
O6 -0.00145 -0.00085 0.00186
O7 0.00021 0.00002 -0.00064
O8 0.00175 -0.00025 0.00091
O9 0.00152 0.00022 -0.00005
O10 0.00099 0.00044 0.00059
O11 -0.00064 0.00042 0.00088
O12 0.00213 -0.00066 -0.00065
O13 -0.02752 0.00054 0.00006
O14 -0.00337 -0.00053 -0.00006
O15 -0.00749 0.01275 0.00188
O16 0.00028 -0.00048 -0.00009
O17 0.00078 -0.00105 -0.00134
O18 -0.00921 -0.01166 -0.00003
O19 0.01915 -0.00104 -0.00045
O20 0.02503 0.00303 0.00571
O21 0.00339 -0.00170 -0.01154
O22 0.10712 0.07414 -0.01265
O23 0.10144 -0.06450 0.00982
O24 0.00425 0.00343 0.01179
O25 0.02314 0.00007 -0.00125
O26 0.02527 0.00015 -0.00265
O27 0.00223 -0.00351 -0.01343
O28 0.10144 0.06098 -0.01778
O29 0.10541 -0.06508 0.00785
O30 0.00268 0.00238 0.01202
O31 -0.02501 -0.00105 -0.00121
O32 -0.00327 0.00107 0.00000
O33 -0.00954 0.01224 0.00024
O34 -0.00036 0.00094 0.00232
O35 0.00048 0.00069 -0.00366
O36 -0.00829 -0.01203 -0.00106
K1 -0.00429 0.00020 -0.00064
K2 0.00124 -0.00552 -0.00829
K3 0.04025 0.00006 0.00060
K4 0.00375 -0.00592 -0.00663
Ag1 0.00157 -0.00012 -0.00057
Ag2 -0.00012 -0.00013 -0.00314
Sb1 0.00346 -0.00049 0.00031
Sb2 -0.00960 0.00015 -0.00154
Sb3 0.00055 -0.00155 0.00273
Sb4 -0.00086 -0.00045 0.00024
Sb5 0.00054 0.00334 -0.00110
Sb6 0.02207 -0.00109 0.00055
Sb7 0.01830 0.03578 -0.04191
Sb8 0.01520 -0.03999 0.04308
Sb9 -0.54747 -0.00509 -0.00237
Sb10 -0.01295 0.00053 0.00159
Sb11 0.01100 0.03887 -0.03808
Sb12 0.01545 -0.04043 0.04269
Hg1 -0.00161 -0.00023 0.00209
Hg2 -0.00101 0.00057 0.00447
Hg3 -0.00073 -0.00068 0.00114
Hg4 0.00260 -0.00027 -0.00053
Tl1 0.00856 0.00899 0.01417
Tl2 -0.00058 0.00362 0.00650

Sb9 moved by -0.01500 0.00000 0.00000
O1 0.00004 0.00145 -0.00082
O2 -0.00069 -0.00041 0.00146
O3 -0.00191 -0.00006 0.00062
O4 0.00118 -0.00057 0.00071
O5 0.00041 -0.00032 -0.00080
O6 -0.00459 -0.00077 0.00092
O7 -0.00032 0.00038 0.00118
O8 -0.00036 0.00011 0.00225
O9 -0.00188 0.00101 0.00123
O10 0.00060 0.00274 0.00295
O11 0.00121 0.00029 -0.00038
O12 -0.00015 -0.00033 -0.00082
O13 0.02726 0.00017 -0.00044
O14 0.00386 0.00207 -0.00099
O15 0.01053 -0.01252 -0.00110
O16 0.00039 0.00026 -0.00058
O17 0.00030 -0.00150 -0.00061
O18 0.00856 0.01298 0.00296
O19 -0.02140 -0.00117 -0.00062
O20 -0.02590 -0.00347 -0.00445
O21 0.00009 0.00280 0.01546
O22 -0.09965 -0.06453 0.01167
O23 -0.10636 0.06927 -0.00925
O24 -0.00038 -0.00374 -0.01460
O25 -0.02377 -0.00108 0.00026
O26 -0.02494 0.00294 0.00201
O27 -0.00119 0.00226 0.01488
O28 -0.10926 -0.06701 0.01692
O29 -0.09843 0.05811 -0.00682
O30 -0.00196 -0.00280 -0.01243
O31 0.02463 -0.00147 -0.00044
O32 0.00369 -0.00027 0.00020
O33 0.00889 -0.01411 -0.00271
O34 -0.00034 0.00087 0.00207
O35 0.00118 -0.00051 -0.00180
O36 0.00885 0.01251 0.00081
K1 0.00279 0.00068 -0.00032
K2 -0.00011 0.00743 0.00645
K3 -0.04124 -0.00122 -0.00037
K4 -0.00473 0.00619 0.00795
Ag1 -0.00361 0.00156 -0.00101
Ag2 -0.00110 -0.00164 0.00041
Sb1 -0.00135 0.00037 0.00024
Sb2 0.01259 0.00262 -0.00163
Sb3 0.00076 -0.00178 -0.00317
Sb4 -0.00166 -0.00116 0.00221
Sb5 -0.00435 0.00154 -0.00276
Sb6 -0.02306 0.00056 0.00209
Sb7 -0.01505 -0.03884 0.04101
Sb8 -0.01673 0.03673 -0.04008
Sb9 0.54683 0.00368 0.00121
Sb10 0.01054 -0.00005 -0.00334
Sb11 -0.01152 -0.03676 0.04120
Sb12 -0.01293 0.04174 -0.04350
Hg1 -0.00043 -0.00076 0.00061
Hg2 -0.00289 0.00338 -0.00166
Hg3 0.00044 -0.00063 0.00092
Hg4 -0.00511 -0.00063 -0.00154
Tl1 -0.00713 -0.01064 -0.01505
Tl2 0.00092 -0.00595 -0.00883

Sb9 moved by -0.00003 0.01500 0.00000
O1 0.00028 0.00048 -0.00316
O2 0.00067 0.00087 0.00541
O3 0.00246 -0.00126 -0.00678
O4 -0.00255 -0.00210 -0.00511
O5 0.00009 -0.00174 -0.00271
O6 -0.00507 -0.00266 -0.00673
O7 0.00007 -0.00081 -0.00270
O8 0.00064 0.00088 0.00622
O9 0.00284 -0.00096 -0.00619
O10 0.00104 -0.00103 -0.00053
O11 0.00078 -0.00192 -0.00247
O12 -0.00239 -0.00165 -0.00735
O13 -0.00015 -0.00268 0.01075
O14 0.00090 -0.00660 -0.00170
O15 0.00846 -0.01748 -0.00391
O16 -0.00179 -0.00536 0.00544
O17 0.00247 -0.00609 0.00526
O18 -0.00635 -0.01676 -0.00347
O19 -0.00089 -0.01619 0.01423
O20 0.00115 0.05741 0.03996
O21 -0.00475 0.01404 0.01809
O22 0.08270 0.10030 -0.02017
O23 -0.07461 0.08890 -0.01399
O24 0.00890 0.01372 0.01487
O25 -0.00109 -0.01554 0.01110
O26 -0.00191 0.05699 0.04877
O27 -0.00549 0.01260 0.01710
O28 0.06218 0.08073 -0.02117
O29 -0.06494 0.08438 -0.01247
O30 0.00675 0.01267 0.01471
O31 0.00034 -0.00320 0.01167
O32 -0.00047 -0.00715 -0.00171
O33 0.00677 -0.01856 -0.00508
O34 -0.00233 -0.00465 0.00799
O35 0.00299 -0.00583 0.00272
O36 -0.00672 -0.01624 -0.00473
K1 -0.00056 0.01054 0.00173
K2 -0.00580 0.01190 0.01070
K3 -0.00073 -0.01690 0.00518
K4 -0.00673 0.00480 0.00966
Ag1 -0.00064 -0.00360 -0.00377
Ag2 -0.00028 -0.00034 -0.00463
Sb1 0.00192 0.00937 -0.00108
Sb2 0.00000 -0.02585 0.01275
Sb3 0.00086 0.00190 0.00918
Sb4 -0.00164 0.00331 0.00964
Sb5 -0.00176 0.01208 -0.00385
Sb6 -0.00143 0.03148 0.00774
Sb7 0.02280 0.03830 -0.04545
Sb8 -0.02237 0.03874 -0.04532
Sb9 -0.00450 -0.56110 0.00029
Sb10 -0.00067 -0.02583 0.01252
Sb11 0.02242 0.03953 -0.04183
Sb12 -0.02169 0.04174 -0.04652
Hg1 -0.00185 0.00259 -0.00035
Hg2 -0.00278 0.00255 -0.00293
Hg3 -0.00019 0.00318 -0.00615
Hg4 -0.00150 -0.00392 -0.00794
Tl1 0.00920 0.00549 0.01529
Tl2 0.00699 0.01251 0.01296

Sb9 moved by 0.00003 -0.01500 0.00000
O1 0.00045 0.00232 0.00131
O2 0.00048 -0.00140 -0.00341
O3 -0.00414 0.00042 0.00638
O4 0.00276 0.00099 0.00446
O5 0.00064 0.00221 0.00193
O6 -0.00095 0.00104 0.00947
O7 -0.00018 0.00123 0.00323
O8 0.00076 -0.00102 -0.00307
O9 -0.00320 0.00221 0.00739
O10 0.00055 0.00418 0.00404
O11 -0.00022 0.00263 0.00299
O12 0.00438 0.00070 0.00588
O13 -0.00011 0.00349 -0.01123
O14 -0.00044 0.00809 0.00070
O15 -0.00537 0.01771 0.00470
O16 0.00244 0.00515 -0.00611
O17 -0.00137 0.00354 -0.00721
O18 0.00563 0.01809 0.00642
O19 -0.00135 0.01396 -0.01522
O20 -0.00221 -0.05814 -0.04121
O21 0.00826 -0.01293 -0.01418
O22 -0.07396 -0.09225 0.01919
O23 0.06948 -0.08649 0.01488
O24 -0.00507 -0.01401 -0.01769
O25 0.00049 0.01454 -0.01216
O26 0.00217 -0.05362 -0.04661
O27 0.00650 -0.01389 -0.01564
O28 -0.06939 -0.08381 0.01968
O29 0.07209 -0.08914 0.01316
O30 -0.00599 -0.01312 -0.01510
O31 -0.00072 0.00058 -0.01323
O32 0.00086 0.00795 0.00188
O33 -0.00748 0.01670 0.00261
O34 0.00165 0.00643 -0.00361
O35 -0.00134 0.00598 -0.00819
O36 0.00732 0.01670 0.00448
K1 -0.00095 -0.00968 -0.00270
K2 0.00709 -0.01006 -0.01267
K3 -0.00045 0.01567 -0.00504
K4 0.00566 -0.00462 -0.00834
Ag1 -0.00139 0.00504 0.00223
Ag2 -0.00094 -0.00143 0.00190
Sb1 0.00022 -0.00946 0.00166
Sb2 0.00299 0.02859 -0.01602
Sb3 0.00044 -0.00527 -0.00956
Sb4 -0.00088 -0.00493 -0.00720
Sb5 -0.00203 -0.00719 -0.00002
Sb6 0.00047 -0.03200 -0.00514
Sb7 -0.01920 -0.04153 0.04448
Sb8 0.02049 -0.04219 0.04827
Sb9 0.00227 0.55847 -0.00096
Sb10 -0.00174 0.02632 -0.01420
Sb11 -0.02328 -0.03721 0.04501
Sb12 0.02455 -0.04022 0.04578
Hg1 -0.00019 -0.00357 0.00307
Hg2 -0.00112 0.00141 0.00575
Hg3 -0.00010 -0.00448 0.00818
Hg4 -0.00101 0.00302 0.00582
Tl1 -0.00780 -0.00698 -0.01608
Tl2 -0.00649 -0.01476 -0.01514

Sb9 moved by -0.00431 -0.00611 0.01300
O1 0.00009 -0.00158 -0.00428
O2 0.00004 0.00005 -0.00978
O3 0.00606 -0.00868 -0.01187
O4 0.00014 -0.00127 -0.00321
O5 0.00065 -0.00036 -0.00356
O6 -0.01263 -0.00951 -0.01028
O7 0.00016 -0.00310 -0.00287
O8 0.00030 0.00079 -0.00900
O9 0.00643 -0.00808 -0.01158
O10 0.00010 0.00112 -0.00111
O11 0.00093 -0.00046 -0.00328
O12 -0.00630 -0.00921 -0.01338
O13 0.00776 0.00441 -0.00446
O14 0.00127 0.00204 0.00143
O15 -0.00070 0.00947 0.00547
O16 0.00224 0.00634 -0.00620
O17 -0.00131 0.00507 -0.00726
O18 0.00570 0.01739 0.00824
O19 -0.00701 0.01200 -0.00997
O20 -0.01034 0.01555 0.10057
O21 -0.00749 0.00841 -0.01050
O22 -0.07298 -0.07292 0.04455
O23 0.01424 -0.03408 0.03551
O24 0.00829 0.00554 -0.01951
O25 -0.00654 0.01119 -0.00632
O26 -0.00925 0.02373 0.11726
O27 -0.00879 0.00711 -0.01034
O28 -0.07654 -0.07100 0.04637
O29 0.01346 -0.03411 0.03569
O30 0.00817 0.00601 -0.01795
O31 0.00668 0.00179 -0.00545
O32 0.00020 0.00284 0.00260
O33 -0.00276 0.00753 0.00426
O34 0.00162 0.00751 -0.00367
O35 -0.00184 0.00605 -0.00818
O36 0.00804 0.01576 0.00621
K1 0.00000 -0.00443 -0.00427
K2 -0.00226 0.00791 -0.00462
K3 -0.01135 0.00918 -0.01100
K4 -0.00557 0.00734 -0.00256
Ag1 -0.00309 0.00312 0.00303
Ag2 -0.00214 -0.00407 0.00556
Sb1 0.00133 -0.00426 0.00890
Sb2 0.00472 -0.00194 0.06691
Sb3 0.00338 0.01034 0.01337
Sb4 -0.00415 0.01158 0.01606
Sb5 -0.00300 -0.00183 0.00654
Sb6 -0.00589 -0.01858 -0.01079
Sb7 -0.02438 -0.05510 0.03519
Sb8 0.01658 -0.03406 0.01579
Sb9 0.15711 0.22872 -0.46973
Sb10 0.00275 -0.00302 0.06781
Sb11 -0.02716 -0.05044 0.03505
Sb12 0.02015 -0.02802 0.01058
Hg1 -0.00044 -0.00220 0.00538
Hg2 0.00043 -0.00209 0.00952
Hg3 0.00008 -0.00404 0.00874
Hg4 -0.00153 0.00080 0.00675
Tl1 0.00911 0.00547 -0.01569
Tl2 0.00726 0.00627 -0.01069

Sb9 moved by 0.00431 0.00611 -0.01300
O1 0.00067 0.00436 0.00243
O2 0.00112 -0.00055 0.01183
O3 -0.00775 0.00791 0.01152
O4 0.00013 0.00018 0.00263
O5 0.00009 0.00084 0.00281
O6 0.00663 0.00792 0.01302
O7 -0.00029 0.00352 0.00339
O8 0.00108 -0.00094 0.01211
O9 -0.00678 0.00925 0.01273
O10 0.00149 0.00202 0.00461
O11 -0.00037 0.00115 0.00376
O12 0.00827 0.00819 0.01192
O13 -0.00807 -0.00361 0.00397
O14 -0.00080 -0.00056 -0.00246
O15 0.00375 -0.00924 -0.00474
O16 -0.00160 -0.00659 0.00550
O17 0.00241 -0.00763 0.00527
O18 -0.00639 -0.01607 -0.00533
O19 0.00480 -0.01424 0.00886
O20 0.00869 -0.01992 -0.10744
O21 0.01109 -0.00736 0.01442
O22 0.08057 0.08107 -0.04405
O23 -0.01285 0.03141 -0.03230
O24 -0.00454 -0.00592 0.01682
O25 0.00589 -0.01216 0.00539
O26 0.00985 -0.01625 -0.10910
O27 0.00971 -0.00832 0.01179
O28 0.06934 0.06699 -0.04889
O29 -0.01273 0.03441 -0.03726
O30 -0.00733 -0.00635 0.01741
O31 -0.00702 -0.00438 0.00390
O32 0.00020 -0.00201 -0.00240
O33 0.00208 -0.00938 -0.00668
O34 -0.00228 -0.00568 0.00808
O35 0.00348 -0.00587 0.00275
O36 -0.00747 -0.01529 -0.00642
K1 -0.00150 0.00532 0.00331
K2 0.00341 -0.00595 0.00285
K3 0.01015 -0.01037 0.01115
K4 0.00457 -0.00713 0.00377
Ag1 0.00109 -0.00170 -0.00459
Ag2 0.00092 0.00230 -0.00829
Sb1 0.00077 0.00409 -0.00838
Sb2 -0.00190 0.00444 -0.07092
Sb3 -0.00208 -0.01367 -0.01377
Sb4 0.00165 -0.01319 -0.01361
Sb5 -0.00078 0.00679 -0.01034
Sb6 0.00493 0.01805 0.01341
Sb7 0.02804 0.05231 -0.03592
Sb8 -0.01826 0.03054 -0.01238
Sb9 -0.15797 -0.23096 0.46795
Sb10 -0.00499 0.00376 -0.06868
Sb11 0.02624 0.05223 -0.03209
Sb12 -0.01751 0.02955 -0.01176
Hg1 -0.00159 0.00119 -0.00269
Hg2 -0.00434 0.00604 -0.00670
Hg3 -0.00038 0.00275 -0.00667
Hg4 -0.00100 -0.00169 -0.00886
Tl1 -0.00763 -0.00695 0.01504
Tl2 -0.00690 -0.00865 0.00831

Sb10 moved by 0.01500 0.00000 0.00000
O1 -0.02701 0.00107 -0.00064
O2 -0.00166 -0.00069 0.00080
O3 -0.00073 -0.00010 0.00005
O4 -0.00690 -0.01226 0.00088
O5 -0.00522 0.01195 -0.00104
O6 -0.00273 -0.00085 0.00106
O7 0.02488 0.00075 0.00067
O8 0.02277 -0.00298 0.00424
O9 0.11587 -0.07459 -0.01519
O10 0.00306 0.00353 -0.00919
O11 0.00342 -0.00340 0.01329
O12 0.11192 0.06789 0.01100
O13 -0.00034 0.00044 -0.00028
O14 0.00122 0.00052 -0.00012
O15 0.00148 0.00073 -0.00020
O16 0.00020 -0.00002 -0.00245
O17 -0.00006 -0.00110 0.00124
O18 -0.00129 0.00066 0.00210
O19 -0.00028 -0.00085 -0.00059
O20 0.00064 -0.00043 -0.00015
O21 0.00167 0.00037 0.00236
O22 0.00232 0.00187 -0.00058
O23 0.00176 -0.00099 0.00132
O24 0.00208 0.00014 -0.00164
O25 0.02033 -0.00151 -0.00080
O26 0.02446 0.00023 0.00397
O27 0.08956 -0.06892 -0.02060
O28 0.00191 0.00278 -0.01352
O29 0.00416 -0.00306 0.01046
O30 0.07943 0.05434 0.01415
O31 -0.02826 -0.00133 -0.00080
O32 -0.00294 0.00109 0.00054
O33 -0.00057 -0.00085 -0.00094
O34 -0.00679 -0.00966 0.00342
O35 -0.00598 0.01017 -0.00452
O36 0.00010 -0.00014 -0.00040
K1 -0.00120 0.00075 -0.00078
K2 0.00083 0.00050 -0.00198
K3 0.00364 -0.00034 -0.00048
K4 0.00492 -0.00816 0.00864
Ag1 -0.00128 0.00032 -0.00048
Ag2 0.00164 0.00388 -0.00948
Sb1 0.01905 0.00052 0.00010
Sb2 0.00247 0.00142 -0.00186
Sb3 0.01500 0.03538 0.03984
Sb4 0.01389 -0.04114 -0.03964
Sb5 -0.01221 0.00425 -0.00144
Sb6 0.00193 -0.00032 0.00138
Sb7 0.00174 -0.00250 -0.00129
Sb8 -0.00076 -0.00195 0.00249
Sb9 -0.01243 -0.00008 0.00042
Sb10 -0.52763 0.02769 0.00179
Sb11 0.01266 0.03635 0.03715
Sb12 0.01290 -0.03332 -0.03462
Hg1 -0.00541 -0.00049 0.00051
Hg2 -0.00228 -0.00337 0.00988
Hg3 0.00032 -0.00053 0.00098
Hg4 0.05184 -0.00129 0.00042
Tl1 0.00090 0.00042 0.00174
Tl2 -0.00295 0.00718 -0.01120

Sb10 moved by -0.01500 0.00000 0.00000
O1 0.02773 0.00165 -0.00119
O2 0.00282 0.00019 0.00125
O3 -0.00100 -0.00069 -0.00040
O4 0.00719 0.01121 -0.00147
O5 0.00594 -0.01144 0.00025
O6 -0.00322 -0.00072 0.00174
O7 -0.02497 -0.00043 -0.00018
O8 -0.02148 0.00334 -0.00247
O9 -0.12329 0.08375 0.01901
O10 -0.00143 -0.00037 0.01268
O11 -0.00289 0.00411 -0.01282
O12 -0.10336 -0.06175 -0.01050
O13 0.00009 0.00039 -0.00014
O14 -0.00075 0.00096 -0.00087
O15 0.00159 -0.00055 0.00094
O16 0.00037 -0.00022 0.00179
O17 0.00125 -0.00148 -0.00316
O18 0.00059 0.00059 0.00080
O19 -0.00196 -0.00131 -0.00055
O20 -0.00165 -0.00051 0.00005
O21 0.00185 0.00072 0.00154
O22 -0.00052 0.00071 0.00159
O23 -0.00053 -0.00124 0.00136
O24 0.00175 -0.00045 -0.00121
O25 -0.02093 0.00052 -0.00009
O26 -0.02410 0.00286 -0.00154
O27 -0.08317 0.06092 0.01992
O28 -0.00316 -0.00180 0.01030
O29 -0.00335 0.00298 -0.01154
O30 -0.08419 -0.06125 -0.01653
O31 0.02786 -0.00122 -0.00086
O32 0.00335 -0.00029 -0.00043
O33 -0.00012 -0.00095 -0.00148
O34 0.00606 0.01139 0.00101
O35 0.00767 -0.01006 -0.00091
O36 0.00047 0.00067 0.00018
K1 -0.00030 0.00013 -0.00018
K2 0.00034 0.00145 0.00017
K3 -0.00477 -0.00085 0.00058
K4 -0.00592 0.00845 -0.00747
Ag1 -0.00075 0.00113 -0.00108
Ag2 -0.00284 -0.00567 0.00678
Sb1 -0.01694 -0.00063 0.00045
Sb2 0.00052 0.00141 -0.00148
Sb3 -0.01353 -0.03837 -0.04006
Sb4 -0.01657 0.03988 0.04229
Sb5 0.00842 0.00060 -0.00259
Sb6 -0.00290 -0.00021 0.00126
Sb7 0.00141 -0.00094 0.00060
Sb8 -0.00066 -0.00169 0.00075
Sb9 0.01106 -0.00110 -0.00121
Sb10 0.52587 -0.02918 -0.00415
Sb11 -0.01317 -0.03419 -0.03440
Sb12 -0.01039 0.03467 0.03348
Hg1 0.00337 -0.00049 0.00220
Hg2 -0.00169 0.00738 -0.00710
Hg3 -0.00062 -0.00077 0.00119
Hg4 -0.05425 0.00023 -0.00249
Tl1 0.00054 -0.00195 -0.00248
Tl2 0.00328 -0.00951 0.00887

Sb10 moved by -0.00003 0.01500 0.00000
O1 0.00110 -0.00210 -0.01196
O2 0.00012 -0.00568 0.00220
O3 0.00081 -0.00604 -0.00469
O4 -0.00517 -0.01668 0.00310
O5 0.00350 -0.01699 0.00288
O6 -0.00408 -0.00630 -0.00423
O7 0.00046 -0.01957 -0.00942
O8 -0.00192 0.04978 -0.04355
O9 -0.08661 0.09753 0.02232
O10 0.00676 0.01395 -0.01125
O11 -0.00636 0.01378 -0.01494
O12 0.07371 0.08337 0.01441
O13 -0.00040 -0.00051 0.00177
O14 0.00023 0.00183 -0.00470
O15 0.00128 -0.00149 0.00326
O16 -0.00088 -0.00172 0.00642
O17 0.00189 -0.00395 0.00575
O18 -0.00179 -0.00072 0.00586
O19 -0.00087 -0.00394 0.00378
O20 -0.00057 0.00031 -0.00450
O21 0.00244 -0.00147 0.00358
O22 -0.00272 -0.00103 0.00785
O23 0.00398 -0.00331 0.00859
O24 0.00167 -0.00220 0.00004
O25 -0.00012 -0.01270 -0.00839
O26 -0.00240 0.05437 -0.04493
O27 -0.06365 0.08889 0.02852
O28 0.00644 0.01400 -0.01530
O29 -0.00729 0.01362 -0.01350
O30 0.05748 0.08241 0.02174
O31 0.00016 -0.00958 -0.01340
O32 -0.00128 -0.00711 0.00225
O33 0.00142 -0.00656 -0.00557
O34 -0.00552 -0.01474 0.00754
O35 0.00594 -0.01509 0.00306
O36 -0.00170 -0.00495 -0.00493
K1 -0.00118 0.00283 -0.00029
K2 0.00040 0.00117 0.00164
K3 -0.00054 -0.00482 0.00067
K4 -0.00765 0.00637 -0.00886
Ag1 -0.00058 0.00433 -0.00063
Ag2 0.00507 0.00781 -0.01049
Sb1 0.00204 0.02539 -0.00455
Sb2 0.00116 0.01005 0.00055
Sb3 0.01900 0.03477 0.04348
Sb4 -0.02130 0.04059 0.04529
Sb5 -0.00011 -0.02377 -0.01266
Sb6 0.00036 0.00959 0.00147
Sb7 0.00109 0.00270 -0.00914
Sb8 -0.00038 0.00318 -0.00684
Sb9 -0.00038 -0.02664 -0.01651
Sb10 0.02833 -0.54488 0.00474
Sb11 0.01494 0.03460 0.03787
Sb12 -0.01371 0.03573 0.03492
Hg1 -0.00095 0.01349 -0.00115
Hg2 -0.00634 0.01730 -0.01146
Hg3 -0.00018 -0.00306 -0.00117
Hg4 -0.00401 -0.01632 -0.01372
Tl1 0.00068 -0.00003 0.00418
Tl2 0.00817 0.02015 -0.01703

Sb10 moved by 0.00003 -0.01500 0.00000
O1 -0.00039 0.00493 0.01019
O2 0.00103 0.00515 -0.00019
O3 -0.00251 0.00526 0.00433
O4 0.00540 0.01564 -0.00373
O5 -0.00272 0.01749 -0.00368
O6 -0.00190 0.00475 0.00702
O7 -0.00056 0.01989 0.00982
O8 0.00335 -0.04962 0.04794
O9 0.07945 -0.09183 -0.01916
O10 -0.00517 -0.01074 0.01474
O11 0.00693 -0.01303 0.01542
O12 -0.06568 -0.08030 -0.01442
O13 0.00014 0.00132 -0.00220
O14 0.00024 -0.00034 0.00374
O15 0.00177 0.00169 -0.00248
O16 0.00151 0.00145 -0.00704
O17 -0.00078 0.00133 -0.00763
O18 0.00106 0.00199 -0.00287
O19 -0.00136 0.00173 -0.00483
O20 -0.00044 -0.00126 0.00440
O21 0.00106 0.00252 0.00027
O22 0.00452 0.00363 -0.00682
O23 -0.00275 0.00110 -0.00592
O24 0.00216 0.00186 -0.00291
O25 -0.00047 0.01172 0.00755
O26 0.00263 -0.05111 0.04464
O27 0.07111 -0.09512 -0.02907
O28 -0.00765 -0.01306 0.01208
O29 0.00807 -0.01373 0.01243
O30 -0.06271 -0.08737 -0.02388
O31 -0.00056 0.00688 0.01162
O32 0.00165 0.00790 -0.00210
O33 -0.00213 0.00474 0.00315
O34 0.00485 0.01646 -0.00311
O35 -0.00430 0.01517 -0.00850
O36 0.00230 0.00545 0.00472
K1 -0.00033 -0.00195 -0.00071
K2 0.00077 0.00078 -0.00346
K3 -0.00060 0.00361 -0.00050
K4 0.00655 -0.00619 0.01003
Ag1 -0.00146 -0.00288 -0.00091
Ag2 -0.00636 -0.00962 0.00786
Sb1 0.00007 -0.02546 0.00512
Sb2 0.00183 -0.00720 -0.00387
Sb3 -0.01717 -0.03801 -0.04361
Sb4 0.01824 -0.04210 -0.04255
Sb5 -0.00368 0.02854 0.00870
Sb6 -0.00130 -0.01010 0.00110
Sb7 0.00201 -0.00612 0.00839
Sb8 -0.00101 -0.00677 0.01005
Sb9 -0.00100 0.02551 0.01562
Sb10 -0.03046 0.54623 -0.00615
Sb11 -0.01584 -0.03230 -0.03522
Sb12 0.01662 -0.03426 -0.03617
Hg1 -0.00112 -0.01448 0.00385
Hg2 0.00256 -0.01337 0.01443
Hg3 -0.00012 0.00177 0.00324
Hg4 0.00153 0.01559 0.01157
Tl1 0.00076 -0.00150 -0.00492
Tl2 -0.00762 -0.02228 0.01453

Sb10 moved by -0.00431 -0.00611 0.01300
O1 0.00959 0.00143 0.00327
O2 0.00155 0.00139 0.00172
O3 0.00080 -0.00232 -0.00140
O4 0.00384 0.00471 0.00345
O5 0.00401 -0.00062 0.00230
O6 -0.00408 -0.00241 0.00021
O7 -0.00853 0.00308 0.00303
O8 -0.00326 -0.05152 0.14836
O9 -0.02250 0.00785 0.02922
O10 -0.01039 -0.01465 0.00329
O11 0.01055 -0.01393 -0.00393
O12 -0.04425 -0.03726 0.02484
O13 0.00028 0.00356 -0.00549
O14 0.00006 -0.00055 -0.00805
O15 0.00077 0.00209 -0.00403
O16 0.00962 0.00879 -0.01553
O17 -0.00922 0.00829 -0.01887
O18 0.00135 0.00252 -0.00388
O19 -0.00177 0.00363 -0.00724
O20 -0.00120 -0.00164 -0.00823
O21 0.00095 0.00252 -0.00267
O22 0.00961 0.01259 -0.01748
O23 -0.00895 0.00924 -0.01619
O24 0.00268 0.00153 -0.00657
O25 -0.00707 -0.00083 0.00435
O26 -0.00125 -0.05994 0.15114
O27 -0.00939 -0.00034 0.02976
O28 -0.01484 -0.01875 0.00024
O29 0.01136 -0.01778 -0.00423
O30 -0.03839 -0.03577 0.01975
O31 0.00847 -0.00098 0.00573
O32 0.00286 0.00355 0.00161
O33 0.00143 -0.00278 -0.00191
O34 0.00325 0.00447 0.00453
O35 0.00255 -0.00219 -0.00014
O36 -0.00107 -0.00153 -0.00045
K1 -0.00018 0.00011 0.00150
K2 -0.00013 0.00293 0.00254
K3 -0.00278 0.00044 0.00254
K4 0.00750 -0.00770 -0.00026
Ag1 -0.00128 0.00070 0.00067
Ag2 -0.00931 -0.01477 0.00276
Sb1 -0.00669 -0.00597 -0.00606
Sb2 0.00083 -0.00038 0.00570
Sb3 0.00339 -0.00474 -0.02656
Sb4 -0.01217 0.01905 0.00094
Sb5 -0.00006 0.02220 0.07034
Sb6 -0.00227 -0.00255 0.00863
Sb7 -0.00114 -0.01602 0.02068
Sb8 0.00199 -0.01673 0.02184
Sb9 0.00464 0.02146 0.07973
Sb10 0.14094 0.21894 -0.46764
Sb11 0.00248 0.00100 -0.02463
Sb12 -0.00849 0.02015 -0.00612
Hg1 -0.00129 -0.00465 -0.00307
Hg2 0.01121 -0.02327 0.00382
Hg3 0.00010 -0.00183 0.00313
Hg4 -0.01629 0.00028 -0.00642
Tl1 0.00201 0.00224 0.00503
Tl2 -0.01245 -0.02633 0.00036

Sb10 moved by 0.00431 0.00611 -0.01300
O1 -0.00884 0.00136 -0.00504
O2 -0.00040 -0.00191 0.00033
O3 -0.00253 0.00153 0.00108
O4 -0.00359 -0.00576 -0.00409
O5 -0.00331 0.00115 -0.00308
O6 -0.00188 0.00085 0.00262
O7 0.00844 -0.00260 -0.00242
O8 0.00573 0.04557 -0.12930
O9 0.02320 -0.00739 -0.02867
O10 0.01191 0.01770 0.00020
O11 -0.00989 0.01448 0.00438
O12 0.04657 0.03637 -0.02570
O13 -0.00055 -0.00274 0.00507
O14 0.00040 0.00203 0.00703
O15 0.00229 -0.00189 0.00480
O16 -0.00899 -0.00900 0.01484
O17 0.01038 -0.01085 0.01699
O18 -0.00207 -0.00127 0.00682
O19 -0.00045 -0.00582 0.00617
O20 0.00020 0.00070 0.00818
O21 0.00258 -0.00147 0.00656
O22 -0.00780 -0.01004 0.01856
O23 0.01017 -0.01147 0.01890
O24 0.00115 -0.00185 0.00372
O25 0.00647 -0.00028 -0.00535
O26 0.00045 0.06989 -0.16802
O27 0.00950 0.00001 -0.02782
O28 0.01371 0.01986 -0.00348
O29 -0.01063 0.01786 0.00316
O30 0.03893 0.03532 -0.02076
O31 -0.00888 -0.00166 -0.00747
O32 -0.00249 -0.00276 -0.00150
O33 -0.00212 0.00097 -0.00055
O34 -0.00397 -0.00275 -0.00010
O35 -0.00086 0.00226 -0.00528
O36 0.00164 0.00205 0.00021
K1 -0.00133 0.00078 -0.00247
K2 0.00130 -0.00098 -0.00436
K3 0.00168 -0.00165 -0.00240
K4 -0.00856 0.00792 0.00152
Ag1 -0.00075 0.00074 -0.00224
Ag2 0.00796 0.01283 -0.00544
Sb1 0.00883 0.00589 0.00663
Sb2 0.00215 0.00322 -0.00908
Sb3 -0.00210 0.00140 0.02598
Sb4 0.00968 -0.02059 0.00121
Sb5 -0.00363 -0.01741 -0.07319
Sb6 0.00133 0.00204 -0.00599
Sb7 0.00426 0.01260 -0.02142
Sb8 -0.00340 0.01314 -0.01865
Sb9 -0.00614 -0.02264 -0.08169
Sb10 -0.14359 -0.21923 0.46800
Sb11 -0.00283 0.00144 0.02773
Sb12 0.01086 -0.01858 0.00537
Hg1 -0.00077 0.00363 0.00573
Hg2 -0.01500 0.02712 -0.00098
Hg3 -0.00041 0.00050 -0.00106
Hg4 0.01367 -0.00114 0.00424
Tl1 -0.00058 -0.00376 -0.00577
Tl2 0.01297 0.02429 -0.00268

Sb11 moved by 0.01500 0.00000 0.00000
O1 0.00043 0.00218 -0.00071
O2 -0.00058 -0.00071 0.00217
O3 -0.00060 0.00001 0.00091
O4 -0.00156 -0.00210 0.00003
O5 0.00135 -0.00504 0.00230
O6 -0.00263 -0.00049 0.00144
O7 -0.00032 0.00075 0.00005
O8 -0.00045 -0.00021 -0.00016
O9 0.00156 -0.00432 -0.00206
O10 0.00023 0.00210 0.00136
O11 0.00046 0.00108 -0.00026
O12 -0.00093 -0.00118 -0.00235
O13 -0.00036 0.00025 -0.00087
O14 -0.00153 0.00109 -0.00233
O15 0.00370 -0.00481 -0.00216
O16 0.00097 -0.00060 0.00000
O17 -0.00017 -0.00172 -0.00123
O18 -0.00209 -0.00048 0.00109
O19 -0.00105 -0.00104 0.00093
O20 -0.00082 -0.00128 0.00267
O21 0.00166 0.00031 0.00246
O22 -0.00099 -0.00068 0.00212
O23 0.00260 -0.00605 0.00370
O24 0.00181 -0.00077 -0.00079
O25 0.15712 -0.06707 -0.00666
O26 -0.00204 -0.00265 -0.00063
O27 -0.02641 -0.00631 -0.00398
O28 0.03052 0.01845 -0.01635
O29 -0.01942 -0.00699 0.00198
O30 0.03734 0.01811 0.01360
O31 0.09333 -0.03311 0.00878
O32 -0.00350 -0.00430 0.00087
O33 -0.02236 -0.00178 -0.00076
O34 0.03486 0.02402 -0.01706
O35 -0.02013 -0.00458 -0.00244
O36 0.03411 0.02857 0.02649
K1 -0.00088 -0.00866 -0.00901
K2 0.00247 0.00043 -0.00290
K3 0.00100 -0.00864 0.00595
K4 -0.00206 0.00058 0.00066
Ag1 -0.00096 0.00067 0.00005
Ag2 -0.00305 -0.00253 -0.00078
Sb1 0.01269 0.01606 -0.01390
Sb2 0.00123 0.00206 -0.00543
Sb3 0.00252 -0.00153 0.00019
Sb4 -0.00375 0.00060 0.00100
Sb5 -0.00174 0.00211 0.00104
Sb6 0.01628 0.01981 0.01595
Sb7 0.00322 -0.00005 -0.00166
Sb8 -0.00288 0.00119 0.00122
Sb9 0.01042 0.02237 -0.01687
Sb10 0.01161 0.01574 0.01388
Sb11 -0.49313 -0.00139 0.01084
Sb12 0.15949 0.03190 0.00629
Hg1 -0.00683 -0.00640 0.01028
Hg2 0.00019 0.00186 0.00242
Hg3 -0.00003 -0.00036 -0.00319
Hg4 -0.00006 -0.01769 -0.02949
Tl1 -0.00239 -0.00548 0.00145
Tl2 0.00257 -0.00127 -0.00015

Sb11 moved by -0.01500 0.00000 0.00000
O1 0.00029 0.00060 -0.00114
O2 0.00169 0.00017 -0.00011
O3 -0.00113 -0.00080 -0.00124
O4 0.00180 0.00100 -0.00061
O5 -0.00061 0.00542 -0.00301
O6 -0.00333 -0.00108 0.00138
O7 0.00023 -0.00031 0.00048
O8 0.00188 0.00009 0.00335
O9 -0.00186 0.00557 0.00323
O10 0.00137 0.00108 0.00214
O11 0.00010 -0.00036 0.00076
O12 0.00287 0.00014 0.00082
O13 0.00008 0.00056 0.00047
O14 0.00196 0.00039 0.00131
O15 -0.00061 0.00494 0.00287
O16 -0.00031 0.00039 -0.00068
O17 0.00125 -0.00083 -0.00072
O18 0.00138 0.00176 0.00182
O19 -0.00117 -0.00114 -0.00200
O20 -0.00014 0.00032 -0.00278
O21 0.00186 0.00076 0.00146
O22 0.00275 0.00318 -0.00102
O23 -0.00133 0.00383 -0.00100
O24 0.00203 0.00046 -0.00204
O25 -0.14157 0.05840 0.00564
O26 0.00240 0.00628 0.00148
O27 0.02724 0.00497 0.00539
O28 -0.03228 -0.01815 0.01370
O29 0.02014 0.00679 -0.00303
O30 -0.03717 -0.01900 -0.01439
O31 -0.10634 0.03573 -0.00949
O32 0.00383 0.00512 -0.00072
O33 0.02174 0.00012 -0.00163
O34 -0.03493 -0.02171 0.02101
O35 0.02192 0.00485 -0.00308
O36 -0.03291 -0.02787 -0.02661
K1 -0.00067 0.00946 0.00799
K2 -0.00130 0.00152 0.00102
K3 -0.00210 0.00754 -0.00583
K4 0.00108 -0.00041 0.00059
Ag1 -0.00106 0.00078 -0.00161
Ag2 0.00182 0.00077 -0.00202
Sb1 -0.01035 -0.01639 0.01461
Sb2 0.00175 0.00080 0.00206
Sb3 -0.00122 -0.00181 -0.00058
Sb4 0.00124 -0.00221 0.00140
Sb5 -0.00205 0.00277 -0.00489
Sb6 -0.01698 -0.02057 -0.01347
Sb7 -0.00010 -0.00337 0.00089
Sb8 0.00148 -0.00480 0.00201
Sb9 -0.01210 -0.02336 0.01576
Sb10 -0.01422 -0.01509 -0.01530
Sb11 0.48891 0.00657 -0.00904
Sb12 -0.15689 -0.03036 -0.00713
Hg1 0.00472 0.00540 -0.00762
Hg2 -0.00409 0.00210 0.00046
Hg3 -0.00027 -0.00096 0.00531
Hg4 -0.00237 0.01701 0.02764
Tl1 0.00386 0.00396 -0.00212
Tl2 -0.00218 -0.00104 -0.00217

Sb11 moved by -0.00003 0.01500 0.00000
O1 0.00022 -0.00153 -0.00062
O2 -0.00327 -0.00292 0.01678
O3 -0.00143 -0.00042 0.00352
O4 -0.00392 -0.00525 0.00343
O5 0.00410 -0.01487 0.00840
O6 -0.00308 -0.00230 0.00443
O7 0.00030 -0.00250 0.00075
O8 -0.00393 0.00026 -0.01210
O9 0.00318 -0.01297 -0.00742
O10 0.00114 0.00176 0.00007
O11 -0.00062 0.00055 -0.00294
O12 -0.00193 -0.00594 -0.00354
O13 -0.00027 -0.00216 0.00103
O14 -0.00372 -0.00035 -0.01762
O15 0.00524 -0.01457 -0.00833
O16 -0.00111 -0.00045 -0.00378
O17 0.00240 0.00014 -0.00552
O18 -0.00319 -0.00513 -0.00277
O19 -0.00090 -0.00326 -0.00330
O20 -0.00439 -0.00371 0.01696
O21 0.00303 0.00049 0.00788
O22 -0.00147 -0.00481 0.00438
O23 0.00460 -0.01558 0.00999
O24 0.00166 -0.00049 0.00213
O25 -0.05610 0.06387 0.00137
O26 -0.00998 -0.01473 -0.00132
O27 -0.00387 0.00941 0.00136
O28 0.01816 0.10374 -0.08093
O29 -0.00694 0.01232 -0.00374
O30 0.02572 0.08535 0.06421
O31 -0.02945 0.05191 0.00408
O32 -0.01004 -0.01318 0.00083
O33 -0.00756 0.00805 0.00011
O34 0.02642 0.08696 -0.05926
O35 -0.00532 0.01006 -0.00380
O36 0.02257 0.08823 0.06997
K1 -0.00938 0.00790 0.00916
K2 0.00137 -0.00212 -0.00013
K3 -0.00948 0.00905 -0.00731
K4 -0.00246 0.00933 0.00072
Ag1 -0.00080 0.00105 -0.00232
Ag2 -0.00503 -0.01002 -0.00195
Sb1 0.03717 0.03276 -0.02690
Sb2 0.00105 0.00701 -0.01714
Sb3 0.00199 0.00590 -0.00153
Sb4 -0.00424 0.01218 0.00027
Sb5 -0.00235 0.00584 0.01183
Sb6 0.03592 0.03860 0.03052
Sb7 0.00336 0.00540 0.00008
Sb8 -0.00385 0.00926 0.00139
Sb9 0.03725 0.03786 -0.02934
Sb10 0.03418 0.03375 0.02663
Sb11 -0.00361 -0.54949 0.00382
Sb12 -0.03129 -0.05131 -0.00325
Hg1 -0.01550 0.01033 -0.01456
Hg2 -0.00237 -0.00538 0.00127
Hg3 0.00057 -0.00121 0.00492
Hg4 -0.01922 0.00369 0.01681
Tl1 -0.00450 -0.01378 -0.00606
Tl2 0.00502 0.00738 -0.00161

Sb11 moved by 0.00003 -0.01500 0.00000
O1 0.00051 0.00432 -0.00124
O2 0.00439 0.00238 -0.01470
O3 -0.00029 -0.00038 -0.00389
O4 0.00417 0.00414 -0.00405
O5 -0.00336 0.01525 -0.00920
O6 -0.00289 0.00071 -0.00165
O7 -0.00039 0.00291 -0.00023
O8 0.00536 -0.00039 0.01532
O9 -0.00350 0.01420 0.00851
O10 0.00046 0.00142 0.00341
O11 0.00117 0.00018 0.00340
O12 0.00385 0.00492 0.00198
O13 0.00001 0.00298 -0.00141
O14 0.00416 0.00180 0.01655
O15 -0.00214 0.01473 0.00913
O16 0.00175 0.00021 0.00311
O17 -0.00130 -0.00270 0.00360
O18 0.00250 0.00638 0.00572
O19 -0.00133 0.00108 0.00224
O20 0.00341 0.00278 -0.01712
O21 0.00048 0.00060 -0.00394
O22 0.00322 0.00734 -0.00326
O23 -0.00335 0.01334 -0.00720
O24 0.00220 0.00020 -0.00496
O25 0.05731 -0.06481 -0.00234
O26 0.01012 0.01828 0.00218
O27 0.00477 -0.01057 0.00016
O28 -0.01760 -0.09765 0.07066
O29 0.00766 -0.01230 0.00258
O30 -0.02318 -0.08180 -0.05874
O31 0.02802 -0.05457 -0.00562
O32 0.01057 0.01408 -0.00067
O33 0.00693 -0.00993 -0.00258
O34 -0.02911 -0.08980 0.07007
O35 0.00708 -0.00999 -0.00160
O36 -0.02407 -0.09162 -0.07632
K1 0.00798 -0.00706 -0.01027
K2 -0.00020 0.00408 -0.00169
K3 0.00820 -0.01015 0.00735
K4 0.00146 -0.00915 0.00054
Ag1 -0.00123 0.00038 0.00077
Ag2 0.00380 0.00827 -0.00083
Sb1 -0.03531 -0.03304 0.02799
Sb2 0.00193 -0.00418 0.01379
Sb3 -0.00068 -0.00924 0.00119
Sb4 0.00172 -0.01378 0.00224
Sb5 -0.00144 -0.00094 -0.01568
Sb6 -0.03718 -0.03924 -0.02841
Sb7 -0.00024 -0.00882 -0.00088
Sb8 0.00245 -0.01288 0.00174
Sb9 -0.03834 -0.03893 0.02782
Sb10 -0.03633 -0.03323 -0.02770
Sb11 0.00315 0.55141 -0.00008
Sb12 0.03364 0.05296 0.00226
Hg1 0.01351 -0.01133 0.01735
Hg2 -0.00151 0.00936 0.00155
Hg3 -0.00088 -0.00009 -0.00284
Hg4 0.01663 -0.00466 -0.01883
Tl1 0.00595 0.01223 0.00539
Tl2 -0.00463 -0.00969 -0.00069

Sb11 moved by -0.00431 -0.00611 0.01300
O1 0.00308 0.00143 -0.00328
O2 0.00595 0.00470 -0.01753
O3 -0.00018 -0.00128 -0.00776
O4 0.00339 0.00305 -0.00013
O5 -0.00170 0.01894 -0.01008
O6 -0.00062 0.00044 -0.00702
O7 -0.00319 0.00177 -0.00319
O8 -0.00051 -0.00311 -0.00355
O9 -0.00140 -0.00235 0.00033
O10 0.00191 -0.00083 -0.00325
O11 -0.00066 -0.00014 -0.00385
O12 0.00253 0.00009 0.00226
O13 -0.00227 0.00195 -0.00398
O14 -0.00125 -0.00258 -0.00830
O15 0.00069 -0.00378 -0.00183
O16 -0.00046 -0.00020 -0.00457
O17 0.00136 -0.00171 -0.00668
O18 0.00014 0.00089 0.00350
O19 0.00070 0.00093 -0.00588
O20 0.00510 0.00540 -0.02258
O21 0.00049 0.00189 -0.00798
O22 0.00262 0.00664 -0.00179
O23 -0.00233 0.01666 -0.00874
O24 0.00214 0.00115 -0.00786
O25 -0.01954 -0.00918 0.02579
O26 0.00571 0.01111 0.02540
O27 -0.00104 0.00023 0.00796
O28 -0.02716 -0.10649 0.12144
O29 0.02155 -0.00633 0.00768
O30 -0.00006 0.01893 0.05941
O31 -0.02152 -0.00467 0.02430
O32 0.00504 0.00607 0.02272
O33 -0.00389 -0.00021 0.00606
O34 -0.04492 -0.11058 0.12797
O35 0.02117 -0.00505 0.00460
O36 -0.00330 0.01760 0.06238
K1 -0.00465 0.00874 0.00176
K2 -0.00111 0.00295 0.00327
K3 0.00774 -0.00732 0.00035
K4 0.00067 -0.00377 -0.00383
Ag1 -0.00081 -0.00030 0.00246
Ag2 0.00211 0.00214 0.01496
Sb1 -0.04870 -0.04913 0.01634
Sb2 0.00023 -0.00925 0.02289
Sb3 -0.00060 -0.00297 0.00659
Sb4 0.00100 -0.00619 0.01439
Sb5 -0.00120 0.00913 0.00929
Sb6 0.01560 0.01683 -0.00984
Sb7 0.00149 -0.00618 0.00803
Sb8 0.00009 -0.00777 0.01821
Sb9 -0.05350 -0.06017 0.02008
Sb10 0.01168 0.01376 -0.01703
Sb11 0.15199 0.22830 -0.49563
Sb12 -0.03710 0.00942 -0.03059
Hg1 0.01948 -0.01371 0.01378
Hg2 -0.00116 0.00440 0.00565
Hg3 -0.00042 -0.00082 0.00625
Hg4 -0.01442 0.01124 0.00888
Tl1 0.00652 0.00369 0.02684
Tl2 -0.00250 -0.00441 -0.00509

Sb11 moved by 0.00431 0.00611 -0.01300
O1 -0.00237 0.00135 0.00144
O2 -0.00481 -0.00519 0.01960
O3 -0.00153 0.00050 0.00742
O4 -0.00313 -0.00413 -0.00043
O5 0.00246 -0.01857 0.00935
O6 -0.00538 -0.00202 0.00986
O7 0.00311 -0.00132 0.00374
O8 0.00193 0.00297 0.00680
O9 0.00109 0.00362 0.00085
O10 -0.00030 0.00403 0.00676
O11 0.00121 0.00088 0.00433
O12 -0.00059 -0.00110 -0.00377
O13 0.00200 -0.00116 0.00356
O14 0.00171 0.00409 0.00719
O15 0.00239 0.00389 0.00253
O16 0.00111 -0.00003 0.00387
O17 -0.00027 -0.00085 0.00472
O18 -0.00084 0.00034 -0.00060
O19 -0.00292 -0.00312 0.00477
O20 -0.00610 -0.00639 0.02242
O21 0.00302 -0.00083 0.01188
O22 -0.00089 -0.00414 0.00286
O23 0.00357 -0.01888 0.01146
O24 0.00171 -0.00146 0.00502
O25 0.01765 0.00851 -0.02658
O26 -0.00549 -0.00754 -0.02463
O27 0.00204 -0.00141 -0.00640
O28 0.02925 0.12087 -0.13792
O29 -0.02097 0.00632 -0.00888
O30 0.00115 -0.01860 -0.05991
O31 0.02164 0.00193 -0.02620
O32 -0.00458 -0.00518 -0.02246
O33 0.00318 -0.00164 -0.00855
O34 0.04019 0.09966 -0.11094
O35 -0.01928 0.00513 -0.00994
O36 0.00356 -0.01775 -0.06239
K1 0.00314 -0.00791 -0.00269
K2 0.00230 -0.00102 -0.00510
K3 -0.00893 0.00617 -0.00018
K4 -0.00165 0.00394 0.00508
Ag1 -0.00122 0.00175 -0.00401
Ag2 -0.00330 -0.00385 -0.01748
Sb1 0.05042 0.04830 -0.01529
Sb2 0.00277 0.01210 -0.02623
Sb3 0.00190 -0.00041 -0.00703
Sb4 -0.00351 0.00453 -0.01200
Sb5 -0.00261 -0.00426 -0.01314
Sb6 -0.01650 -0.01720 0.01240
Sb7 0.00164 0.00280 -0.00873
Sb8 -0.00150 0.00422 -0.01495
Sb9 0.05252 0.05970 -0.02153
Sb10 -0.01417 -0.01355 0.01549
Sb11 -0.15088 -0.22690 0.49897
Sb12 0.03949 -0.00776 0.02965
Hg1 -0.02140 0.01260 -0.01103
Hg2 -0.00273 -0.00039 -0.00282
Hg3 0.00011 -0.00050 -0.00416
Hg4 0.01186 -0.01201 -0.01103
Tl1 -0.00512 -0.00523 -0.02780
Tl2 0.00288 0.00211 0.00276

Sb12 moved by 0.01500 0.00000 0.00000
O1 0.00019 0.00053 -0.00116
O2 -0.00046 0.00010 -0.00047
O3 -0.00115 -0.00066 -0.00092
O4 0.00179 0.00447 -0.00213
O5 -0.00098 0.00137 -0.00118
O6 -0.00331 -0.00138 0.00086
O7 0.00003 -0.00020 0.00045
O8 -0.00045 0.00027 0.00350
O9 -0.00199 0.00189 0.00160
O10 0.00115 0.00109 0.00247
O11 0.00003 -0.00005 0.00043
O12 0.00264 0.00367 0.00210
O13 -0.00022 0.00070 0.00045
O14 -0.00094 0.00056 0.00102
O15 -0.00031 0.00117 0.00114
O16 -0.00006 0.00016 -0.00017
O17 0.00138 -0.00052 -0.00126
O18 0.00178 0.00583 0.00365
O19 -0.00104 -0.00112 -0.00194
O20 -0.00203 0.00000 -0.00278
O21 0.00213 0.00081 0.00214
O22 0.00288 0.00650 -0.00208
O23 -0.00115 0.00088 0.00029
O24 0.00205 0.00024 -0.00242
O25 0.14169 0.05604 0.00536
O26 -0.00274 0.00642 0.00204
O27 0.03782 -0.02043 -0.01261
O28 -0.02087 0.00658 -0.00354
O29 0.03211 -0.01563 0.01433
O30 -0.02513 0.00598 0.00444
O31 0.09597 0.03312 -0.01103
O32 -0.00217 0.00580 -0.00041
O33 0.03273 -0.02811 -0.02818
O34 -0.02311 0.00466 0.00266
O35 0.03427 -0.02262 0.01700
O36 -0.02159 0.00163 0.00029
K1 0.00007 0.00900 0.00765
K2 -0.00265 0.00289 0.00171
K3 -0.00077 0.00812 -0.00612
K4 0.00090 0.00041 0.00049
Ag1 -0.00098 0.00081 -0.00154
Ag2 -0.00010 -0.00057 -0.00163
Sb1 0.01565 -0.01806 0.01581
Sb2 0.00157 0.00093 0.00230
Sb3 -0.00168 -0.00309 -0.00056
Sb4 0.00036 -0.00048 0.00138
Sb5 -0.00193 0.00257 -0.00481
Sb6 0.01601 -0.02150 -0.01486
Sb7 -0.00062 -0.00497 0.00053
Sb8 0.00095 -0.00361 0.00230
Sb9 0.01365 -0.02361 0.01503
Sb10 0.01055 -0.01481 -0.01514
Sb11 0.15787 -0.03095 -0.00532
Sb12 -0.48109 0.01202 -0.01314
Hg1 0.00028 0.00599 -0.00854
Hg2 -0.00566 0.00394 0.00020
Hg3 0.00031 -0.00101 0.00534
Hg4 -0.00386 0.01768 0.02817
Tl1 0.00287 0.00085 -0.00119
Tl2 -0.00262 -0.00227 -0.00208

Sb12 moved by -0.01500 0.00000 0.00000
O1 0.00056 0.00225 -0.00069
O2 0.00164 -0.00063 0.00253
O3 -0.00058 -0.00012 0.00057
O4 -0.00155 -0.00565 0.00159
O5 0.00172 -0.00091 0.00042
O6 -0.00267 -0.00019 0.00196
O7 -0.00016 0.00063 0.00010
O8 0.00181 -0.00040 -0.00031
O9 0.00168 -0.00071 -0.00047
O10 0.00045 0.00209 0.00104
O11 0.00054 0.00077 0.00005
O12 -0.00071 -0.00464 -0.00358
O13 -0.00001 0.00011 -0.00085
O14 0.00146 0.00092 -0.00204
O15 0.00339 -0.00096 -0.00039
O16 0.00073 -0.00038 -0.00051
O17 -0.00029 -0.00203 -0.00070
O18 -0.00250 -0.00464 -0.00078
O19 -0.00123 -0.00106 0.00087
O20 0.00098 -0.00095 0.00266
O21 0.00138 0.00027 0.00177
O22 -0.00112 -0.00391 0.00313
O23 0.00242 -0.00318 0.00245
O24 0.00178 -0.00055 -0.00042
O25 -0.15874 -0.06442 -0.00642
O26 0.00294 -0.00280 -0.00118
O27 -0.03620 0.01860 0.01356
O28 0.01972 -0.00571 0.00035
O29 -0.03094 0.01511 -0.01504
O30 0.02606 -0.00648 -0.00487
O31 -0.08451 -0.03063 0.01027
O32 0.00265 -0.00498 0.00055
O33 -0.03415 0.02664 0.02606
O34 0.02227 -0.00277 0.00168
O35 -0.03324 0.02321 -0.02275
O36 0.02209 -0.00096 -0.00046
K1 -0.00154 -0.00821 -0.00868
K2 0.00384 -0.00093 -0.00349
K3 -0.00042 -0.00923 0.00624
K4 -0.00188 -0.00024 0.00076
Ag1 -0.00105 0.00064 -0.00003
Ag2 -0.00113 -0.00119 -0.00105
Sb1 -0.01373 0.01774 -0.01510
Sb2 0.00143 0.00191 -0.00565
Sb3 0.00299 -0.00025 0.00010
Sb4 -0.00288 -0.00113 0.00109
Sb5 -0.00189 0.00231 0.00095
Sb6 -0.01727 0.02075 0.01735
Sb7 0.00374 0.00156 -0.00123
Sb8 -0.00235 0.00000 0.00088
Sb9 -0.01474 0.02259 -0.01612
Sb10 -0.01274 0.01546 0.01369
Sb11 -0.15850 0.03337 0.00837
Sb12 0.48866 -0.00805 0.01111
Hg1 -0.00224 -0.00702 0.01124
Hg2 0.00180 0.00003 0.00254
Hg3 -0.00060 -0.00030 -0.00323
Hg4 0.00125 -0.01837 -0.03004
Tl1 -0.00144 -0.00238 0.00036
Tl2 0.00303 -0.00002 -0.00024

Sb12 moved by -0.00003 0.01500 0.00000
O1 0.00048 -0.00148 -0.00060
O2 0.00540 -0.00256 0.01708
O3 -0.00107 -0.00111 0.00229
O4 -0.00498 -0.01391 0.00739
O5 0.00352 -0.00462 0.00311
O6 -0.00265 -0.00117 0.00546
O7 0.00036 -0.00245 0.00055
O8 0.00438 -0.00055 -0.01344
O9 0.00269 -0.00440 -0.00286
O10 0.00183 0.00170 -0.00116
O11 -0.00037 -0.00059 -0.00213
O12 -0.00229 -0.01507 -0.00716
O13 -0.00037 -0.00245 0.00110
O14 0.00466 -0.00091 -0.01758
O15 0.00417 -0.00647 -0.00425
O16 -0.00145 0.00042 -0.00520
O17 0.00235 -0.00080 -0.00436
O18 -0.00503 -0.01421 -0.00702
O19 -0.00092 -0.00310 -0.00353
O20 0.00411 -0.00285 0.01639
O21 0.00275 0.00002 0.00595
O22 -0.00261 -0.01434 0.00808
O23 0.00305 -0.00670 0.00536
O24 0.00195 0.00058 0.00316
O25 0.05207 0.06134 0.00092
O26 0.00872 -0.01587 -0.00179
O27 -0.02620 0.08963 0.06700
O28 0.00731 0.01206 -0.00358
O29 -0.01238 0.08649 -0.06955
O30 0.00500 0.00936 0.00099
O31 0.02812 0.05329 0.00341
O32 0.00800 -0.01474 0.00108
O33 -0.02242 0.09153 0.07941
O34 0.00690 0.01061 0.00228
O35 -0.02381 0.08671 -0.06470
O36 0.00858 0.01087 0.00127
K1 0.00693 0.00662 0.00790
K2 0.00293 -0.00657 0.00001
K3 0.00978 0.01112 -0.00843
K4 -0.00181 0.00534 0.00082
Ag1 -0.00089 0.00085 -0.00230
Ag2 -0.00107 -0.00521 -0.00146
Sb1 -0.03469 0.03396 -0.02825
Sb2 0.00201 0.00633 -0.01741
Sb3 0.00308 0.00960 -0.00127
Sb4 -0.00237 0.00740 0.00073
Sb5 -0.00171 0.00676 0.01232
Sb6 -0.03932 0.04037 0.03270
Sb7 0.00482 0.00993 0.00026
Sb8 -0.00247 0.00533 0.00193
Sb9 -0.04192 0.04039 -0.02837
Sb10 -0.03536 0.03524 0.02700
Sb11 0.03068 -0.05080 -0.00278
Sb12 0.01216 -0.54613 -0.02835
Hg1 0.00454 0.00517 -0.00747
Hg2 0.00153 -0.01135 -0.00110
Hg3 -0.00067 -0.00108 0.00500
Hg4 0.01916 0.00428 0.01843
Tl1 -0.00162 -0.00551 -0.00148
Tl2 0.00646 0.01369 -0.00183

Sb12 moved by 0.00003 -0.01500 0.00000
O1 0.00025 0.00428 -0.00126
O2 -0.00421 0.00202 -0.01498
O3 -0.00065 0.00031 -0.00264
O4 0.00520 0.01274 -0.00801
O5 -0.00281 0.00506 -0.00389
O6 -0.00332 -0.00041 -0.00268
O7 -0.00047 0.00284 -0.00003
O8 -0.00301 0.00043 0.01667
O9 -0.00298 0.00559 0.00396
O10 -0.00022 0.00148 0.00464
O11 0.00092 0.00132 0.00261
O12 0.00423 0.01409 0.00556
O13 0.00013 0.00326 -0.00148
O14 -0.00417 0.00238 0.01650
O15 -0.00111 0.00665 0.00503
O16 0.00210 -0.00065 0.00454
O17 -0.00125 -0.00178 0.00242
O18 0.00430 0.01542 0.00997
O19 -0.00133 0.00091 0.00247
O20 -0.00515 0.00191 -0.01656
O21 0.00075 0.00108 -0.00204
O22 0.00439 0.01691 -0.00695
O23 -0.00177 0.00442 -0.00260
O24 0.00190 -0.00088 -0.00596
O25 -0.05413 -0.06215 -0.00189
O26 -0.00830 0.01945 0.00267
O27 0.02537 -0.08652 -0.05937
O28 -0.00848 -0.01098 0.00028
O29 0.01144 -0.08203 0.06232
O30 -0.00413 -0.00967 -0.00131
O31 -0.02739 -0.05587 -0.00494
O32 -0.00772 0.01566 -0.00091
O33 0.02386 -0.09773 -0.08862
O34 -0.00771 -0.00890 0.00216
O35 0.02741 -0.09075 0.06554
O36 -0.00806 -0.01041 -0.00154
K1 -0.00852 -0.00576 -0.00898
K2 -0.00176 0.00852 -0.00179
K3 -0.01076 -0.01219 0.00843
K4 0.00082 -0.00517 0.00044
Ag1 -0.00114 0.00060 0.00073
Ag2 -0.00015 0.00345 -0.00127
Sb1 0.03714 -0.03424 0.02934
Sb2 0.00098 -0.00350 0.01405
Sb3 -0.00177 -0.01293 0.00095
Sb4 -0.00015 -0.00901 0.00177
Sb5 -0.00210 -0.00187 -0.01618
Sb6 0.03862 -0.04099 -0.03058
Sb7 -0.00170 -0.01334 -0.00107
Sb8 0.00107 -0.00893 0.00121
Sb9 0.04028 -0.04150 0.02688
Sb10 0.03267 -0.03468 -0.02804
Sb11 -0.03100 0.05323 0.00570
Sb12 -0.01025 0.54714 0.02773
Hg1 -0.00660 -0.00614 0.01021
Hg2 -0.00538 0.01535 0.00382
Hg3 0.00037 -0.00022 -0.00293
Hg4 -0.02153 -0.00524 -0.02042
Tl1 0.00305 0.00398 0.00075
Tl2 -0.00608 -0.01607 -0.00047

Sb12 moved by -0.00431 -0.00611 0.01300
O1 -0.00134 0.00197 -0.00308
O2 -0.00413 0.00340 -0.01716
O3 0.00005 0.00080 -0.00647
O4 0.00350 0.01320 -0.00584
O5 0.00027 0.00380 -0.00048
O6 -0.00256 -0.00058 -0.00718
O7 0.00121 0.00263 -0.00233
O8 0.00235 -0.00245 -0.00431
O9 -0.00065 0.00124 0.00305
O10 0.00145 0.00107 -0.00298
O11 0.00067 -0.00022 -0.00446
O12 0.00138 -0.00544 -0.00223
O13 0.00219 0.00147 -0.00482
O14 0.00330 -0.00174 -0.00916
O15 0.00129 0.00012 0.00149
O16 -0.00018 -0.00015 -0.00517
O17 0.00036 -0.00226 -0.00526
O18 -0.00102 -0.00631 -0.00102
O19 -0.00323 0.00087 -0.00489
O20 -0.00600 0.00492 -0.02114
O21 0.00005 0.00189 -0.00512
O22 0.00266 0.01776 -0.00755
O23 -0.00030 0.00289 -0.00067
O24 0.00211 -0.00035 -0.00922
O25 -0.06816 -0.04475 0.02199
O26 -0.00317 0.00998 0.02479
O27 -0.01969 0.03103 0.06645
O28 -0.01186 -0.00953 0.00677
O29 -0.00006 -0.07639 0.10527
O30 0.01649 -0.00285 0.00426
O31 -0.03310 -0.02521 0.03115
O32 -0.00165 0.00405 0.02566
O33 -0.01612 0.03475 0.08083
O34 -0.00932 -0.00724 0.00910
O35 0.02515 -0.09800 0.11642
O36 0.01610 0.00041 0.00659
K1 0.00292 0.00322 -0.00309
K2 0.00199 0.00461 0.01590
K3 -0.01066 -0.01421 0.00455
K4 -0.00040 -0.00231 -0.00172
Ag1 -0.00155 -0.00018 0.00307
Ag2 -0.00087 0.00065 0.00118
Sb1 0.04096 -0.04093 0.00827
Sb2 0.00112 -0.00818 0.02148
Sb3 0.00076 -0.00481 0.01183
Sb4 -0.00130 -0.00443 0.00742
Sb5 -0.00298 0.00801 0.01002
Sb6 -0.02570 0.02943 -0.00114
Sb7 0.00119 -0.00651 0.01491
Sb8 -0.00125 -0.00500 0.01021
Sb9 0.04916 -0.05039 0.01096
Sb10 -0.02018 0.02106 -0.00891
Sb11 -0.05249 0.02932 -0.02415
Sb12 0.12588 0.19701 -0.48200
Hg1 -0.00982 -0.01048 0.00933
Hg2 -0.00492 0.00539 0.02264
Hg3 -0.00058 -0.00078 0.00358
Hg4 0.01371 0.00269 -0.00682
Tl1 -0.00066 -0.00080 0.00750
Tl2 -0.00234 -0.00716 -0.00832

Sb12 moved by 0.00431 0.00611 -0.01300
O1 0.00209 0.00083 0.00123
O2 0.00530 -0.00392 0.01926
O3 -0.00176 -0.00159 0.00614
O4 -0.00328 -0.01436 0.00530
O5 0.00049 -0.00333 -0.00025
O6 -0.00343 -0.00099 0.01001
O7 -0.00135 -0.00216 0.00288
O8 -0.00097 0.00230 0.00756
O9 0.00034 -0.00002 -0.00190
O10 0.00015 0.00213 0.00650
O11 -0.00012 0.00097 0.00496
O12 0.00056 0.00451 0.00075
O13 -0.00242 -0.00069 0.00440
O14 -0.00282 0.00324 0.00806
O15 0.00177 0.00004 -0.00076
O16 0.00086 -0.00007 0.00449
O17 0.00072 -0.00032 0.00330
O18 0.00029 0.00747 0.00389
O19 0.00097 -0.00308 0.00380
O20 0.00498 -0.00591 0.02094
O21 0.00342 -0.00081 0.00900
O22 -0.00086 -0.01519 0.00861
O23 0.00157 -0.00518 0.00339
O24 0.00174 0.00003 0.00637
O25 0.06536 0.04311 -0.02379
O26 0.00349 -0.00635 -0.02398
O27 0.02045 -0.03022 -0.06392
O28 0.01071 0.01059 -0.01013
O29 -0.00252 0.08519 -0.11536
O30 -0.01566 0.00248 -0.00455
O31 0.03362 0.02284 -0.03241
O32 0.00201 -0.00320 -0.02540
O33 0.01588 -0.03917 -0.08480
O34 0.00852 0.00895 -0.00458
O35 -0.01937 0.08906 -0.11244
O36 -0.01559 0.00010 -0.00689
K1 -0.00440 -0.00232 0.00217
K2 -0.00087 -0.00272 -0.01794
K3 0.00966 0.01324 -0.00444
K4 -0.00059 0.00248 0.00297
Ag1 -0.00049 0.00163 -0.00461
Ag2 -0.00037 -0.00239 -0.00390
Sb1 -0.03855 0.04046 -0.00746
Sb2 0.00187 0.01104 -0.02484
Sb3 0.00056 0.00140 -0.01230
Sb4 -0.00122 0.00277 -0.00500
Sb5 -0.00082 -0.00315 -0.01386
Sb6 0.02469 -0.02996 0.00373
Sb7 0.00192 0.00317 -0.01560
Sb8 -0.00013 0.00145 -0.00697
Sb9 -0.05086 0.04954 -0.01215
Sb10 0.01784 -0.02069 0.00735
Sb11 0.05216 -0.02687 0.02706
Sb12 -0.12310 -0.19435 0.48148
Hg1 0.00768 0.00935 -0.00661
Hg2 0.00105 -0.00135 -0.01959
Hg3 0.00029 -0.00054 -0.00152
Hg4 -0.01627 -0.00360 0.00457
Tl1 0.00212 -0.00074 -0.00826
Tl2 0.00273 0.00484 0.00598

Hg1 moved by 0.01500 0.00000 0.00000
O1 -0.00502 -0.00039 0.00043
O2 -0.00480 0.00092 0.00526
O3 -0.00022 -0.00001 0.00457
O4 -0.00933 0.00151 0.00049
O5 0.00767 0.00236 0.00696
O6 -0.00494 -0.00104 -0.00005
O7 0.00741 0.00309 -0.00106
O8 0.00233 -0.00365 0.00288
O9 0.00315 -0.00262 0.00115
O10 -0.00027 0.00161 0.00140
O11 0.00170 0.00040 -0.00012
O12 0.00091 0.00084 -0.00054
O13 -0.00008 0.00025 -0.00090
O14 0.00015 0.00048 -0.00137
O15 0.00177 -0.00060 -0.00098
O16 0.00099 -0.00008 -0.00045
O17 -0.00029 -0.00318 -0.00346
O18 -0.00127 -0.00003 0.00127
O19 -0.00137 -0.00125 -0.00059
O20 -0.00088 -0.00010 -0.00016
O21 0.00021 0.00135 0.00234
O22 0.00093 0.00177 0.00076
O23 0.00086 -0.00107 0.00082
O24 0.00368 0.00058 -0.00156
O25 0.00595 -0.00096 -0.00037
O26 0.00114 0.00296 -0.00003
O27 0.00045 -0.00167 0.00137
O28 -0.00020 0.00090 -0.00206
O29 0.00009 0.00036 -0.00071
O30 0.00256 0.00275 0.00068
O31 -0.00506 0.00032 -0.00135
O32 -0.00446 -0.00029 -0.00284
O33 -0.00108 -0.00062 -0.00039
O34 0.01318 0.00296 0.01129
O35 -0.00263 -0.00204 -0.00606
O36 -0.00013 0.00002 -0.00388
K1 -0.00134 0.00069 -0.00023
K2 0.00047 0.00113 -0.00107
K3 -0.00036 -0.00071 0.00040
K4 -0.00069 0.00188 0.00285
Ag1 -0.00552 -0.00053 0.00465
Ag2 0.00028 -0.01465 -0.01281
Sb1 0.05979 -0.00008 0.00456
Sb2 0.00668 0.00063 -0.00699
Sb3 0.00741 -0.01101 0.00502
Sb4 -0.01082 0.02110 -0.01621
Sb5 -0.00318 0.00364 -0.00046
Sb6 0.00208 0.00059 0.00493
Sb7 0.00120 -0.00157 -0.00056
Sb8 -0.00013 -0.00208 0.00399
Sb9 -0.00128 -0.00145 -0.00042
Sb10 -0.00559 0.00026 -0.00248
Sb11 -0.00590 -0.01320 0.01621
Sb12 0.00238 0.00650 -0.00764
Hg1 -0.08508 -0.03865 -0.03174
Hg2 0.02493 0.04854 0.03121
Hg3 0.00070 -0.00046 0.00027
Hg4 0.00047 -0.00083 -0.00155
Tl1 0.00071 -0.00119 0.00071
Tl2 -0.00029 -0.00442 -0.00541

Hg1 moved by -0.01500 0.00000 0.00000
O1 0.00574 0.00322 -0.00231
O2 0.00599 -0.00151 -0.00341
O3 -0.00155 -0.00078 -0.00496
O4 0.00959 -0.00253 -0.00111
O5 -0.00827 -0.00288 -0.00802
O6 -0.00098 -0.00052 0.00279
O7 -0.00746 -0.00264 0.00155
O8 -0.00096 0.00361 0.00024
O9 -0.00349 0.00384 -0.00003
O10 0.00190 0.00156 0.00211
O11 -0.00116 0.00032 0.00061
O12 0.00106 -0.00183 -0.00100
O13 -0.00018 0.00059 0.00052
O14 0.00031 0.00100 0.00042
O15 0.00128 0.00080 0.00175
O16 -0.00034 -0.00012 -0.00022
O17 0.00139 0.00067 0.00155
O18 0.00057 0.00130 0.00167
O19 -0.00086 -0.00092 -0.00049
O20 -0.00012 -0.00086 0.00008
O21 0.00340 -0.00031 0.00163
O22 0.00081 0.00077 0.00033
O23 0.00042 -0.00120 0.00193
O24 0.00011 -0.00091 -0.00127
O25 -0.00654 -0.00010 -0.00057
O26 -0.00086 0.00069 0.00090
O27 0.00059 0.00039 0.00005
O28 -0.00101 0.00009 -0.00118
O29 0.00070 -0.00043 -0.00040
O30 -0.00183 -0.00320 -0.00109
O31 0.00465 -0.00300 -0.00029
O32 0.00487 0.00114 0.00308
O33 0.00040 -0.00118 -0.00199
O34 -0.01504 -0.00071 -0.00765
O35 0.00448 0.00212 0.00051
O36 0.00070 0.00049 0.00371
K1 -0.00017 0.00019 -0.00074
K2 0.00070 0.00083 -0.00075
K3 -0.00077 -0.00048 -0.00025
K4 -0.00028 -0.00174 -0.00162
Ag1 0.00347 0.00199 -0.00648
Ag2 -0.00152 0.01333 0.01037
Sb1 -0.05807 -0.00018 -0.00420
Sb2 -0.00373 0.00225 0.00384
Sb3 -0.00629 0.00743 -0.00522
Sb4 0.00849 -0.02287 0.01879
Sb5 -0.00060 0.00121 -0.00343
Sb6 -0.00303 -0.00114 -0.00245
Sb7 0.00194 -0.00187 -0.00021
Sb8 -0.00128 -0.00156 -0.00085
Sb9 -0.00010 0.00022 -0.00058
Sb10 0.00319 0.00012 0.00097
Sb11 0.00566 0.01584 -0.01347
Sb12 -0.00014 -0.00465 0.00648
Hg1 0.08561 0.03656 0.03495
Hg2 -0.02871 -0.04324 -0.02746
Hg3 -0.00101 -0.00087 0.00180
Hg4 -0.00298 -0.00004 -0.00050
Tl1 0.00072 -0.00032 -0.00147
Tl2 0.00062 0.00203 0.00300

Hg1 moved by -0.00003 0.01500 0.00000
O1 -0.00132 -0.00241 0.00074
O2 -0.00107 0.00692 0.00061
O3 -0.00480 0.00368 0.00549
O4 0.00133 0.00356 -0.00278
O5 0.00454 0.01914 0.00094
O6 -0.00036 0.00328 0.00566
O7 0.00131 0.01646 -0.00141
O8 0.00129 -0.00404 0.00170
O9 0.00031 -0.00745 -0.00242
O10 0.00163 -0.00406 0.00576
O11 -0.00027 -0.00552 0.00398
O12 0.00125 -0.00695 -0.00354
O13 0.00054 0.00056 -0.00116
O14 0.00046 0.00000 0.00136
O15 0.00197 0.00013 -0.00090
O16 0.00002 -0.00157 -0.00172
O17 0.00065 -0.00474 -0.00417
O18 0.00043 0.00095 -0.00099
O19 -0.00187 -0.00086 -0.00152
O20 -0.00077 0.00076 0.00228
O21 -0.00101 0.00336 -0.00173
O22 0.00106 0.00069 -0.00068
O23 0.00033 -0.00109 0.00006
O24 0.00197 0.00181 -0.00181
O25 -0.00159 -0.00368 0.00500
O26 -0.00014 -0.00132 -0.00095
O27 0.00057 -0.00459 -0.00033
O28 -0.00051 -0.00188 0.00086
O29 0.00061 -0.00261 0.00148
O30 -0.00029 -0.00523 -0.00129
O31 0.00075 -0.00351 0.00039
O32 0.00096 0.00566 -0.00332
O33 -0.00186 0.00135 0.00113
O34 0.00038 0.00492 -0.00359
O35 0.00036 0.00290 -0.00428
O36 0.00192 0.00218 0.00336
K1 -0.00050 -0.00073 -0.00105
K2 0.00071 0.00127 -0.00252
K3 -0.00058 0.00008 -0.00007
K4 -0.00008 0.00160 0.00337
Ag1 -0.00237 -0.00978 -0.00296
Ag2 -0.01623 0.01814 0.01380
Sb1 0.00503 -0.03496 0.01021
Sb2 0.00468 -0.00904 -0.00436
Sb3 -0.01859 0.01159 -0.00595
Sb4 0.01974 0.02692 -0.01275
Sb5 -0.00304 0.01208 -0.00367
Sb6 -0.00173 -0.00476 0.00128
Sb7 0.00161 -0.00183 0.00260
Sb8 -0.00082 -0.00185 0.00565
Sb9 -0.00043 0.00247 -0.00091
Sb10 -0.00118 0.01415 0.00103
Sb11 -0.00611 0.01211 -0.01068
Sb12 0.00772 0.00649 -0.00711
Hg1 -0.03865 -0.11743 -0.03377
Hg2 0.04494 0.05389 0.04202
Hg3 -0.00010 0.00107 0.00169
Hg4 -0.00176 0.00208 -0.00044
Tl1 0.00072 -0.00084 -0.00335
Tl2 -0.00174 0.00049 0.00571

Hg1 moved by 0.00003 -0.01500 0.00000
O1 0.00204 0.00520 -0.00258
O2 0.00225 -0.00749 0.00138
O3 0.00314 -0.00450 -0.00588
O4 -0.00112 -0.00477 0.00226
O5 -0.00478 -0.01945 -0.00177
O6 -0.00565 -0.00489 -0.00290
O7 -0.00122 -0.01745 0.00271
O8 0.00006 0.00408 0.00142
O9 -0.00059 0.00872 0.00358
O10 -0.00003 0.00729 -0.00229
O11 0.00083 0.00631 -0.00352
O12 0.00067 0.00599 0.00205
O13 -0.00081 0.00028 0.00077
O14 0.00001 0.00149 -0.00235
O15 0.00109 0.00006 0.00165
O16 0.00063 0.00138 0.00104
O17 0.00045 0.00224 0.00225
O18 -0.00114 0.00031 0.00392
O19 -0.00036 -0.00131 0.00043
O20 -0.00023 -0.00173 -0.00237
O21 0.00458 -0.00232 0.00571
O22 0.00068 0.00184 0.00177
O23 0.00096 -0.00118 0.00268
O24 0.00186 -0.00214 -0.00102
O25 0.00098 0.00265 -0.00592
O26 0.00042 0.00496 0.00184
O27 0.00043 0.00336 0.00175
O28 -0.00070 0.00288 -0.00411
O29 0.00017 0.00255 -0.00260
O30 0.00106 0.00481 0.00088
O31 -0.00113 0.00089 -0.00204
O32 -0.00055 -0.00484 0.00350
O33 0.00117 -0.00315 -0.00356
O34 -0.00103 -0.00319 0.00798
O35 0.00131 -0.00274 -0.00121
O36 -0.00135 -0.00165 -0.00357
K1 -0.00101 0.00161 0.00009
K2 0.00046 0.00068 0.00071
K3 -0.00055 -0.00127 0.00022
K4 -0.00092 -0.00143 -0.00215
Ag1 0.00035 0.01131 0.00129
Ag2 0.01425 -0.01907 -0.01589
Sb1 -0.00287 0.03490 -0.00959
Sb2 -0.00174 0.01201 0.00104
Sb3 0.02030 -0.01517 0.00562
Sb4 -0.02285 -0.02900 0.01537
Sb5 -0.00074 -0.00731 -0.00020
Sb6 0.00077 0.00422 0.00131
Sb7 0.00153 -0.00161 -0.00334
Sb8 -0.00059 -0.00178 -0.00250
Sb9 -0.00096 -0.00369 -0.00007
Sb10 -0.00120 -0.01382 -0.00257
Sb11 0.00566 -0.00958 0.01346
Sb12 -0.00528 -0.00482 0.00610
Hg1 0.03627 0.11650 0.03339
Hg2 -0.04687 -0.04830 -0.03744
Hg3 -0.00021 -0.00240 0.00037
Hg4 -0.00076 -0.00298 -0.00163
Tl1 0.00072 -0.00067 0.00263
Tl2 0.00217 -0.00282 -0.00814

Hg1 moved by -0.00431 -0.00611 0.01300
O1 0.00238 0.00301 -0.00087
O2 0.00161 -0.00400 0.00470
O3 0.00254 -0.00254 -0.00402
O4 -0.00034 -0.00375 0.00494
O5 0.00382 -0.00717 0.00618
O6 -0.00463 -0.00289 -0.00067
O7 -0.00339 -0.01244 0.00179
O8 0.00124 0.00049 0.00282
O9 -0.00073 0.00607 0.00425
O10 -0.00003 0.00551 -0.00120
O11 0.00083 0.00449 -0.00271
O12 0.00041 0.00255 0.00384
O13 -0.00022 -0.00097 -0.00130
O14 0.00046 0.00155 -0.00407
O15 0.00135 -0.00094 -0.00066
O16 0.00056 0.00062 -0.00108
O17 0.00021 -0.00019 -0.00117
O18 0.00020 0.00000 -0.00013
O19 -0.00099 -0.00141 -0.00143
O20 -0.00051 -0.00125 -0.00387
O21 0.00332 -0.00081 0.00270
O22 0.00088 0.00120 -0.00083
O23 0.00040 -0.00089 0.00076
O24 0.00103 -0.00192 -0.00105
O25 0.00028 0.00689 -0.00507
O26 -0.00043 0.00147 0.00178
O27 0.00076 0.00315 0.00482
O28 -0.00162 0.00333 -0.00504
O29 0.00084 0.00317 -0.00314
O30 0.00008 0.00486 0.00307
O31 -0.00048 0.00144 -0.00123
O32 0.00093 -0.00275 0.00203
O33 0.00195 -0.00246 -0.00417
O34 -0.00037 -0.00414 0.00923
O35 -0.00067 0.00001 0.00469
O36 -0.00193 -0.00079 -0.00397
K1 -0.00069 0.00154 0.00199
K2 0.00038 0.00044 0.00127
K3 -0.00076 -0.00097 0.00075
K4 -0.00020 0.00005 -0.00116
Ag1 0.00177 0.00704 0.02855
Ag2 -0.00228 0.00357 -0.00443
Sb1 -0.00934 0.02355 -0.01481
Sb2 -0.00237 0.00823 0.00275
Sb3 0.01688 -0.00855 -0.00316
Sb4 -0.01902 -0.02578 0.00711
Sb5 -0.00146 -0.00264 0.00113
Sb6 -0.00071 0.00284 0.00527
Sb7 0.00063 -0.00039 0.00290
Sb8 0.00031 -0.00081 0.00341
Sb9 0.00001 -0.00308 0.00320
Sb10 -0.00069 -0.00768 -0.00665
Sb11 0.01145 -0.01276 0.01059
Sb12 -0.01024 -0.01063 0.00569
Hg1 0.01008 0.02963 -0.04198
Hg2 -0.00275 0.00174 -0.01030
Hg3 -0.00031 -0.00172 0.00126
Hg4 -0.00128 -0.00275 -0.00351
Tl1 0.00095 -0.00150 0.00342
Tl2 -0.00009 0.00213 -0.00324

Hg1 moved by 0.00431 0.00611 -0.01300
O1 -0.00166 -0.00023 -0.00095
O2 -0.00047 0.00346 -0.00269
O3 -0.00424 0.00173 0.00369
O4 0.00056 0.00262 -0.00552
O5 -0.00337 0.00737 -0.00689
O6 -0.00133 0.00131 0.00349
O7 0.00338 0.01198 -0.00102
O8 0.00013 -0.00052 0.00030
O9 0.00045 -0.00488 -0.00311
O10 0.00162 -0.00232 0.00470
O11 -0.00028 -0.00374 0.00320
O12 0.00151 -0.00355 -0.00537
O13 -0.00005 0.00178 0.00090
O14 0.00001 -0.00005 0.00312
O15 0.00171 0.00114 0.00141
O16 0.00010 -0.00082 0.00042
O17 0.00089 -0.00230 -0.00072
O18 -0.00090 0.00127 0.00305
O19 -0.00124 -0.00076 0.00036
O20 -0.00049 0.00027 0.00380
O21 0.00025 0.00185 0.00129
O22 0.00086 0.00132 0.00192
O23 0.00089 -0.00140 0.00199
O24 0.00278 0.00158 -0.00174
O25 -0.00084 -0.00801 0.00405
O26 0.00071 0.00216 -0.00093
O27 0.00024 -0.00446 -0.00343
O28 0.00043 -0.00239 0.00181
O29 -0.00008 -0.00328 0.00205
O30 0.00071 -0.00530 -0.00352
O31 0.00005 -0.00407 -0.00044
O32 -0.00055 0.00360 -0.00190
O33 -0.00269 0.00069 0.00178
O34 -0.00043 0.00605 -0.00494
O35 0.00236 0.00022 -0.01026
O36 0.00255 0.00134 0.00375
K1 -0.00082 -0.00069 -0.00300
K2 0.00079 0.00151 -0.00310
K3 -0.00037 -0.00022 -0.00059
K4 -0.00079 0.00013 0.00242
Ag1 -0.00356 -0.00544 -0.02844
Ag2 0.00118 -0.00542 0.00157
Sb1 0.01176 -0.02387 0.01550
Sb2 0.00526 -0.00526 -0.00609
Sb3 -0.01541 0.00518 0.00271
Sb4 0.01619 0.02383 -0.00479
Sb5 -0.00231 0.00744 -0.00503
Sb6 -0.00023 -0.00344 -0.00268
Sb7 0.00249 -0.00302 -0.00367
Sb8 -0.00170 -0.00280 -0.00027
Sb9 -0.00140 0.00192 -0.00420
Sb10 -0.00174 0.00810 0.00515
Sb11 -0.01220 0.01535 -0.00766
Sb12 0.01293 0.01255 -0.00680
Hg1 -0.01181 -0.02905 0.04325
Hg2 -0.00157 0.00179 0.01300
Hg3 0.00001 0.00039 0.00080
Hg4 -0.00121 0.00186 0.00146
Tl1 0.00049 -0.00003 -0.00417
Tl2 0.00048 -0.00446 0.00096

Hg2 moved by 0.01500 0.00000 0.00000
O1 -0.00038 -0.00031 -0.00036
O2 -0.00323 0.00452 0.00313
O3 -0.00397 0.00171 0.00002
O4 0.00269 0.00139 0.00027
O5 -0.00643 -0.00063 0.00026
O6 -0.00073 0.00301 0.00193
O7 0.00096 -0.00346 0.00225
O8 -0.00100 -0.00435 0.00087
O9 -0.00255 0.00179 -0.00055
O10 0.00314 0.00268 0.00295
O11 -0.00245 0.00157 0.00156
O12 0.00315 0.00047 -0.00169
O13 0.00149 -0.00042 -0.00060
O14 0.00022 0.00076 0.00014
O15 0.00174 -0.00035 0.00044
O16 -0.00311 -0.00095 0.00092
O17 0.00496 -0.00033 0.00731
O18 -0.00033 0.00041 0.00104
O19 -0.00212 -0.00238 -0.00148
O20 -0.00133 0.00099 -0.00142
O21 0.00801 -0.00295 0.00552
O22 0.00069 0.00126 -0.00027
O23 0.00040 -0.00077 -0.00115
O24 -0.00053 -0.00101 -0.00328
O25 0.00066 0.00002 -0.00161
O26 -0.00001 0.00146 -0.00080
O27 0.00348 -0.00088 -0.00322
O28 -0.00055 0.00099 -0.00219
O29 0.00039 0.00028 -0.00121
O30 -0.00303 -0.00060 -0.00101
O31 -0.00087 -0.00124 -0.00012
O32 -0.00022 0.00115 -0.00014
O33 -0.00041 -0.00070 -0.00025
O34 -0.00395 0.00121 0.00318
O35 0.00612 -0.00040 -0.00352
O36 0.00010 0.00031 -0.00015
K1 -0.00083 0.00055 -0.00018
K2 0.00079 0.00089 -0.00100
K3 -0.00071 -0.00059 0.00014
K4 -0.00037 0.00032 0.00110
Ag1 0.00080 0.00822 -0.01007
Ag2 0.02794 0.00062 -0.00214
Sb1 0.00841 -0.01066 -0.01085
Sb2 0.01211 -0.01206 0.00760
Sb3 -0.00411 -0.00384 -0.00172
Sb4 0.00283 -0.00105 -0.00085
Sb5 -0.00180 -0.00412 -0.01515
Sb6 -0.00012 -0.00054 0.00085
Sb7 0.00392 0.00006 -0.00044
Sb8 -0.00601 0.00698 0.00882
Sb9 0.00025 -0.00146 0.00219
Sb10 -0.00147 -0.00424 0.01210
Sb11 0.00196 0.00077 0.00286
Sb12 -0.00257 0.00430 -0.00355
Hg1 0.02563 0.04476 0.03076
Hg2 -0.07143 -0.03311 -0.02535
Hg3 0.00305 0.00170 0.00424
Hg4 0.00104 0.00087 -0.00497
Tl1 0.00000 -0.00135 -0.00051
Tl2 -0.00031 -0.00129 -0.00064

Hg2 moved by -0.01500 0.00000 0.00000
O1 0.00111 0.00306 -0.00148
O2 0.00453 -0.00507 -0.00110
O3 0.00219 -0.00247 -0.00036
O4 -0.00241 -0.00248 -0.00082
O5 0.00704 0.00103 -0.00100
O6 -0.00519 -0.00454 0.00086
O7 -0.00105 0.00376 -0.00168
O8 0.00243 0.00429 0.00231
O9 0.00224 -0.00062 0.00169
O10 -0.00153 0.00047 0.00054
O11 0.00299 -0.00089 -0.00107
O12 -0.00122 -0.00151 0.00019
O13 -0.00177 0.00124 0.00017
O14 0.00024 0.00072 -0.00113
O15 0.00132 0.00053 0.00031
O16 0.00374 0.00074 -0.00163
O17 -0.00399 -0.00220 -0.00922
O18 -0.00038 0.00083 0.00185
O19 -0.00010 0.00020 0.00037
O20 0.00033 -0.00194 0.00133
O21 -0.00449 0.00383 -0.00143
O22 0.00106 0.00128 0.00133
O23 0.00088 -0.00150 0.00387
O24 0.00431 0.00070 0.00043
O25 -0.00126 -0.00105 0.00065
O26 0.00028 0.00217 0.00166
O27 -0.00250 -0.00034 0.00466
O28 -0.00066 0.00001 -0.00107
O29 0.00039 -0.00033 0.00008
O30 0.00376 0.00021 0.00066
O31 0.00048 -0.00137 -0.00151
O32 0.00062 -0.00033 0.00029
O33 -0.00028 -0.00109 -0.00217
O34 0.00312 0.00062 0.00118
O35 -0.00449 0.00051 -0.00190
O36 0.00047 0.00021 -0.00007
K1 -0.00068 0.00033 -0.00078
K2 0.00038 0.00107 -0.00081
K3 -0.00043 -0.00061 0.00002
K4 -0.00061 -0.00014 0.00014
Ag1 -0.00279 -0.00701 0.00868
Ag2 -0.03089 -0.00220 -0.00064
Sb1 -0.00618 0.01037 0.01114
Sb2 -0.00908 0.01469 -0.01065
Sb3 0.00534 0.00052 0.00130
Sb4 -0.00528 -0.00049 0.00324
Sb5 -0.00187 0.00902 0.01139
Sb6 -0.00082 0.00001 0.00177
Sb7 -0.00080 -0.00349 -0.00020
Sb8 0.00455 -0.01052 -0.00565
Sb9 -0.00163 0.00021 -0.00314
Sb10 -0.00087 0.00466 -0.01377
Sb11 -0.00231 0.00162 0.00003
Sb12 0.00488 -0.00260 0.00256
Hg1 -0.02801 -0.04712 -0.02884
Hg2 0.06971 0.03894 0.02861
Hg3 -0.00336 -0.00297 -0.00208
Hg4 -0.00355 -0.00173 0.00277
Tl1 0.00144 -0.00018 -0.00023
Tl2 0.00069 -0.00102 -0.00168

Hg2 moved by -0.00003 0.01500 0.00000
O1 0.00020 -0.00239 -0.00069
O2 0.00583 -0.00200 0.00053
O3 -0.00015 -0.00408 0.00017
O4 -0.00150 -0.00500 -0.00087
O5 -0.00290 -0.00683 -0.00071
O6 -0.00428 -0.00595 0.00165
O7 0.00054 -0.00381 0.00076
O8 -0.00136 0.01602 0.00248
O9 0.00281 -0.00558 0.00176
O10 -0.00166 -0.00541 0.00115
O11 0.00305 -0.00566 -0.00067
O12 -0.00135 -0.00680 0.00030
O13 -0.00053 0.00445 0.00017
O14 0.00071 -0.00170 -0.00406
O15 0.00222 -0.00022 -0.00292
O16 0.00320 0.00378 -0.00547
O17 -0.00284 0.00881 -0.00248
O18 -0.00050 0.00058 -0.00058
O19 -0.00156 0.00332 -0.00288
O20 0.00032 -0.00198 0.00314
O21 -0.00320 0.00421 0.00487
O22 0.00087 0.00148 0.00115
O23 0.00095 -0.00099 0.00421
O24 0.00419 0.00380 0.00121
O25 -0.00018 0.00261 -0.00142
O26 0.00056 0.00003 0.00349
O27 -0.00249 0.00467 0.00563
O28 -0.00081 0.00045 0.00021
O29 0.00104 -0.00024 0.00189
O30 0.00234 0.00394 0.00487
O31 -0.00076 0.00242 0.00139
O32 0.00044 -0.00069 -0.00324
O33 0.00000 -0.00104 -0.00341
O34 -0.00151 0.00575 -0.00253
O35 -0.00198 0.00407 -0.00594
O36 0.00000 -0.00013 -0.00121
K1 -0.00057 0.00085 0.00043
K2 0.00041 0.00202 -0.00074
K3 -0.00035 -0.00032 -0.00077
K4 -0.00064 0.00100 0.00066
Ag1 0.01085 0.01305 -0.01349
Ag2 -0.00439 -0.01290 -0.00224
Sb1 -0.00252 0.00620 0.01066
Sb2 -0.00843 0.01093 -0.01102
Sb3 0.00194 0.01163 -0.00017
Sb4 -0.00288 0.01294 -0.00027
Sb5 -0.01005 0.02310 0.02159
Sb6 -0.00160 0.00078 0.00666
Sb7 0.00135 -0.00913 0.00172
Sb8 0.00380 -0.02166 0.00369
Sb9 -0.00210 -0.00005 -0.00538
Sb10 -0.00664 0.01568 -0.02469
Sb11 -0.00030 -0.00619 0.00072
Sb12 0.00313 -0.01259 -0.00223
Hg1 0.04384 0.04980 0.03970
Hg2 -0.03629 -0.09678 -0.02436
Hg3 0.00608 -0.00017 0.00375
Hg4 0.00342 -0.00084 -0.00453
Tl1 0.00144 0.00186 -0.00115
Tl2 0.00079 0.00088 -0.00050

Hg2 moved by 0.00003 -0.01500 0.00000
O1 0.00052 0.00517 -0.00115
O2 -0.00472 0.00143 0.00152
O3 -0.00161 0.00328 -0.00050
O4 0.00177 0.00387 0.00032
O5 0.00358 0.00723 -0.00005
O6 -0.00167 0.00440 0.00116
O7 -0.00063 0.00404 -0.00017
O8 0.00205 -0.01479 0.00061
O9 -0.00308 0.00670 -0.00061
O10 0.00324 0.00850 0.00234
O11 -0.00245 0.00630 0.00116
O12 0.00326 0.00570 -0.00180
O13 0.00028 -0.00361 -0.00058
O14 -0.00024 0.00318 0.00304
O15 0.00085 0.00039 0.00364
O16 -0.00250 -0.00396 0.00471
O17 0.00387 -0.01099 0.00092
O18 -0.00021 0.00066 0.00346
O19 -0.00069 -0.00549 0.00176
O20 -0.00134 0.00103 -0.00323
O21 0.00673 -0.00307 -0.00102
O22 0.00087 0.00106 -0.00008
O23 0.00033 -0.00127 -0.00149
O24 -0.00037 -0.00410 -0.00402
O25 -0.00041 -0.00363 0.00045
O26 -0.00028 0.00359 -0.00261
O27 0.00344 -0.00578 -0.00418
O28 -0.00041 0.00056 -0.00347
O29 -0.00026 0.00020 -0.00299
O30 -0.00154 -0.00430 -0.00518
O31 0.00035 -0.00501 -0.00302
O32 -0.00003 0.00150 0.00336
O33 -0.00068 -0.00076 0.00097
O34 0.00075 -0.00392 0.00688
O35 0.00367 -0.00390 0.00048
O36 0.00057 0.00065 0.00097
K1 -0.00094 0.00003 -0.00138
K2 0.00076 -0.00006 -0.00107
K3 -0.00078 -0.00088 0.00093
K4 -0.00035 -0.00083 0.00059
Ag1 -0.01333 -0.01210 0.01248
Ag2 0.00320 0.01104 -0.00050
Sb1 0.00475 -0.00632 -0.01021
Sb2 0.01156 -0.00813 0.00775
Sb3 -0.00068 -0.01490 -0.00026
Sb4 0.00040 -0.01443 0.00267
Sb5 0.00612 -0.01785 -0.02492
Sb6 0.00064 -0.00130 -0.00400
Sb7 0.00179 0.00567 -0.00241
Sb8 -0.00524 0.01802 -0.00047
Sb9 0.00072 -0.00119 0.00441
Sb10 0.00411 -0.01499 0.02265
Sb11 -0.00005 0.00855 0.00221
Sb12 -0.00078 0.01413 0.00125
Hg1 -0.04787 -0.05239 -0.03868
Hg2 0.03552 0.10079 0.02804
Hg3 -0.00628 -0.00112 -0.00166
Hg4 -0.00584 -0.00004 0.00240
Tl1 -0.00001 -0.00338 0.00042
Tl2 -0.00040 -0.00317 -0.00183

Hg2 moved by -0.00431 -0.00611 0.01300
O1 0.00023 0.00372 -0.00010
O2 -0.00064 -0.00150 0.00902
O3 -0.00067 0.00116 0.00169
O4 -0.00061 -0.00143 0.00130
O5 0.00118 0.00108 -0.00019
O6 -0.00271 0.00331 0.00409
O7 0.00040 0.00117 0.00117
O8 0.00085 -0.00297 0.00978
O9 -0.00093 0.00321 0.00078
O10 0.00118 0.00206 0.00473
O11 -0.00008 0.00231 0.00186
O12 0.00156 0.00340 0.00038
O13 0.00414 -0.00079 -0.00282
O14 0.00177 -0.00028 -0.00191
O15 0.00217 -0.00182 -0.00278
O16 0.00331 -0.00261 0.00381
O17 0.00117 -0.01044 0.00027
O18 -0.00030 -0.00092 0.00000
O19 -0.00534 -0.00388 -0.00046
O20 -0.00246 0.00272 -0.00430
O21 0.00794 0.00229 0.01186
O22 0.00138 0.00235 -0.00160
O23 -0.00055 0.00049 -0.00389
O24 -0.00126 -0.00111 0.00078
O25 -0.00357 -0.00255 -0.00174
O26 -0.00115 0.00417 -0.00382
O27 0.00183 0.00155 -0.00161
O28 -0.00043 0.00186 -0.00483
O29 -0.00077 0.00176 -0.00508
O30 -0.00145 -0.00117 -0.00196
O31 0.00326 -0.00202 -0.00345
O32 0.00143 -0.00156 -0.00239
O33 0.00040 -0.00243 -0.00465
O34 0.00343 -0.00145 0.00433
O35 -0.00192 -0.00452 0.00167
O36 0.00015 -0.00072 -0.00203
K1 -0.00030 0.00114 0.00036
K2 0.00058 0.00045 -0.00055
K3 -0.00106 -0.00167 0.00191
K4 -0.00049 -0.00029 0.00157
Ag1 -0.01669 -0.01746 0.00759
Ag2 -0.00478 0.00274 -0.00532
Sb1 -0.00857 0.00894 -0.00343
Sb2 0.01694 -0.01140 -0.00878
Sb3 0.00082 -0.00677 -0.00586
Sb4 -0.00131 -0.00574 -0.00099
Sb5 -0.01007 0.01040 -0.01586
Sb6 -0.00283 0.00314 0.00635
Sb7 -0.00094 0.00181 0.00152
Sb8 0.00209 0.00741 0.02711
Sb9 0.00226 -0.00436 0.00796
Sb10 0.00830 -0.01582 0.00479
Sb11 0.00010 0.00419 0.00584
Sb12 0.00046 0.00309 0.02065
Hg1 -0.00185 0.00018 -0.01005
Hg2 0.00945 0.03013 -0.03671
Hg3 0.00355 0.00253 -0.00586
Hg4 -0.00942 -0.00318 -0.00122
Tl1 0.00031 -0.00256 0.00102
Tl2 0.00047 -0.00131 0.00002

Hg2 moved by 0.00431 0.00611 -0.01300
O1 0.00048 -0.00095 -0.00174
O2 0.00177 0.00092 -0.00698
O3 -0.00107 -0.00194 -0.00199
O4 0.00085 0.00032 -0.00190
O5 -0.00054 -0.00071 -0.00058
O6 -0.00324 -0.00484 -0.00124
O7 -0.00048 -0.00087 -0.00060
O8 0.00046 0.00293 -0.00669
O9 0.00061 -0.00203 0.00033
O10 0.00043 0.00111 -0.00120
O11 0.00063 -0.00160 -0.00135
O12 0.00038 -0.00448 -0.00195
O13 -0.00436 0.00159 0.00240
O14 -0.00130 0.00177 0.00095
O15 0.00089 0.00199 0.00352
O16 -0.00267 0.00238 -0.00447
O17 -0.00004 0.00787 -0.00204
O18 -0.00040 0.00216 0.00289
O19 0.00309 0.00168 -0.00065
O20 0.00144 -0.00364 0.00422
O21 -0.00393 -0.00136 -0.00719
O22 0.00037 0.00017 0.00268
O23 0.00183 -0.00276 0.00659
O24 0.00504 0.00081 -0.00355
O25 0.00304 0.00155 0.00079
O26 0.00145 -0.00058 0.00468
O27 -0.00083 -0.00269 0.00284
O28 -0.00078 -0.00086 0.00157
O29 0.00155 -0.00182 0.00401
O30 0.00224 0.00077 0.00155
O31 -0.00373 -0.00058 0.00182
O32 -0.00106 0.00241 0.00253
O33 -0.00109 0.00065 0.00225
O34 -0.00424 0.00330 -0.00003
O35 0.00364 0.00467 -0.00740
O36 0.00042 0.00126 0.00180
K1 -0.00121 -0.00027 -0.00132
K2 0.00059 0.00150 -0.00128
K3 -0.00007 0.00048 -0.00175
K4 -0.00049 0.00047 -0.00031
Ag1 0.01393 0.01780 -0.00855
Ag2 0.00368 -0.00449 0.00252
Sb1 0.01091 -0.00920 0.00415
Sb2 -0.01378 0.01413 0.00526
Sb3 0.00043 0.00345 0.00545
Sb4 -0.00116 0.00419 0.00338
Sb5 0.00630 -0.00554 0.01187
Sb6 0.00189 -0.00369 -0.00375
Sb7 0.00402 -0.00520 -0.00225
Sb8 -0.00341 -0.01080 -0.02357
Sb9 -0.00365 0.00314 -0.00894
Sb10 -0.01097 0.01652 -0.00620
Sb11 -0.00047 -0.00181 -0.00288
Sb12 0.00194 -0.00153 -0.02208
Hg1 0.00011 -0.00066 0.01308
Hg2 -0.01369 -0.02565 0.03825
Hg3 -0.00389 -0.00385 0.00795
Hg4 0.00713 0.00237 -0.00084
Tl1 0.00113 0.00102 -0.00177
Tl2 -0.00008 -0.00099 -0.00232

Hg3 moved by 0.01500 0.00000 0.00000
O1 0.00428 0.00132 -0.00080
O2 0.00121 -0.00025 0.00096
O3 -0.00013 -0.00108 0.00009
O4 0.00016 -0.00052 -0.00035
O5 0.00033 0.00025 -0.00028
O6 -0.00203 0.00011 0.00120
O7 -0.00305 0.00020 0.00023
O8 -0.00449 -0.00004 0.00087
O9 -0.00051 0.00112 0.00213
O10 -0.00418 0.00821 -0.00078
O11 -0.00499 -0.00570 0.00298
O12 0.00082 -0.00079 -0.00220
O13 -0.00720 0.00051 -0.00018
O14 -0.00453 0.00043 -0.00068
O15 0.00101 0.00044 0.00351
O16 0.00382 0.00114 0.00844
O17 0.00606 -0.00212 -0.01049
O18 -0.00069 0.00031 -0.00209
O19 0.01343 -0.00112 -0.00032
O20 0.00043 -0.00055 -0.00004
O21 0.00380 -0.00355 0.00176
O22 0.00110 0.00113 0.00038
O23 0.00088 -0.00099 0.00150
O24 0.00415 0.00364 -0.00174
O25 0.00013 -0.00052 -0.00048
O26 0.00022 0.00187 0.00047
O27 0.00377 -0.00047 0.00261
O28 -0.00040 0.00061 -0.00173
O29 0.00039 -0.00016 -0.00049
O30 0.00334 -0.00050 -0.00179
O31 -0.00120 -0.00164 -0.00127
O32 -0.00017 0.00042 0.00010
O33 -0.00052 -0.00118 -0.00144
O34 -0.00047 0.00074 0.00244
O35 0.00085 0.00023 -0.00247
O36 0.00014 0.00041 0.00005
K1 -0.00209 0.00039 -0.00068
K2 0.00022 0.00234 0.00036
K3 -0.00045 -0.00066 0.00007
K4 -0.00053 0.00015 0.00041
Ag1 0.00025 0.00049 -0.00068
Ag2 0.00644 -0.01322 -0.01381
Sb1 0.00096 -0.00025 -0.00002
Sb2 -0.00453 0.00121 -0.00147
Sb3 -0.00094 -0.00835 0.00650
Sb4 -0.00227 0.00564 -0.00507
Sb5 0.05064 0.00193 -0.00239
Sb6 0.00308 -0.00021 0.00133
Sb7 0.00039 -0.01934 0.02230
Sb8 -0.00182 0.01548 -0.02080
Sb9 -0.00127 -0.00065 -0.00041
Sb10 -0.00072 0.00015 -0.00046
Sb11 -0.00009 0.00199 0.00156
Sb12 0.00167 0.00035 -0.00106
Hg1 -0.00018 -0.00043 0.00147
Hg2 0.00127 0.00807 0.00956
Hg3 -0.05403 0.00589 0.00457
Hg4 -0.01296 0.00012 0.00093
Tl1 0.00110 -0.00157 -0.00162
Tl2 0.00012 -0.00143 -0.00075

Hg3 moved by -0.01500 0.00000 0.00000
O1 -0.00353 0.00151 -0.00103
O2 -0.00006 -0.00032 0.00109
O3 -0.00157 0.00027 -0.00043
O4 0.00007 -0.00059 -0.00021
O5 0.00044 0.00020 -0.00046
O6 -0.00395 -0.00169 0.00162
O7 0.00294 0.00019 0.00034
O8 0.00588 -0.00009 0.00251
O9 0.00024 0.00010 -0.00094
O10 0.00566 -0.00514 0.00436
O11 0.00564 0.00629 -0.00240
O12 0.00107 -0.00021 0.00073
O13 0.00694 0.00041 -0.00030
O14 0.00500 0.00097 -0.00045
O15 0.00200 -0.00024 -0.00284
O16 -0.00194 -0.00142 -0.00850
O17 -0.00645 -0.00057 0.00931
O18 0.00005 0.00096 0.00492
O19 -0.01568 -0.00134 -0.00047
O20 -0.00144 -0.00039 -0.00010
O21 -0.00037 0.00466 0.00213
O22 0.00069 0.00138 0.00070
O23 0.00036 -0.00131 0.00123
O24 -0.00023 -0.00392 -0.00112
O25 -0.00073 -0.00056 -0.00047
O26 0.00006 0.00179 0.00039
O27 -0.00288 -0.00077 -0.00116
O28 -0.00081 0.00039 -0.00156
O29 0.00037 0.00010 -0.00066
O30 -0.00249 0.00010 0.00139
O31 0.00081 -0.00106 -0.00052
O32 0.00057 0.00040 0.00004
O33 -0.00015 -0.00066 -0.00103
O34 -0.00021 0.00101 0.00198
O35 0.00079 -0.00012 -0.00297
O36 0.00041 0.00008 -0.00032
K1 0.00059 0.00047 -0.00030
K2 0.00092 -0.00037 -0.00216
K3 -0.00069 -0.00055 0.00011
K4 -0.00046 0.00000 0.00083
Ag1 -0.00228 0.00095 -0.00090
Ag2 -0.00743 0.01097 0.01063
Sb1 0.00115 0.00019 0.00057
Sb2 0.00751 0.00166 -0.00189
Sb3 0.00237 0.00506 -0.00706
Sb4 -0.00037 -0.00718 0.00736
Sb5 -0.05447 0.00350 -0.00150
Sb6 -0.00404 -0.00029 0.00145
Sb7 0.00221 0.01561 -0.02253
Sb8 0.00095 -0.01939 0.02449
Sb9 -0.00010 -0.00056 -0.00051
Sb10 -0.00167 0.00020 -0.00135
Sb11 -0.00032 0.00054 0.00141
Sb12 0.00075 0.00138 0.00012
Hg1 -0.00188 -0.00055 0.00122
Hg2 -0.00514 -0.00429 -0.00697
Hg3 0.05379 -0.00596 -0.00523
Hg4 0.01050 -0.00099 -0.00196
Tl1 0.00036 0.00008 0.00092
Tl2 0.00026 -0.00089 -0.00159

Hg3 moved by -0.00003 0.01500 0.00000
O1 0.00027 0.00168 0.00343
O2 0.00083 -0.00006 -0.00093
O3 -0.00050 -0.00481 -0.00190
O4 0.00067 -0.00308 0.00177
O5 0.00000 -0.00237 0.00106
O6 -0.00339 -0.00526 -0.00053
O7 0.00020 -0.00297 0.00200
O8 0.00051 0.00329 0.00150
O9 -0.00137 0.00231 0.00343
O10 0.00630 0.00087 0.00240
O11 -0.00449 0.00038 0.00093
O12 0.00183 0.00101 0.00209
O13 -0.00024 0.00025 -0.00002
O14 0.00022 0.00334 -0.00346
O15 -0.00069 0.00242 0.00213
O16 -0.00224 0.00580 -0.00792
O17 0.00263 0.00471 -0.00848
O18 0.00166 0.00286 0.00331
O19 -0.00103 0.00209 0.00111
O20 -0.00062 -0.00277 -0.00038
O21 -0.00055 -0.00397 -0.00007
O22 0.00105 -0.00137 0.00291
O23 0.00042 -0.00386 0.00363
O24 0.00364 -0.00412 -0.00344
O25 -0.00027 -0.00034 -0.00044
O26 0.00015 0.00162 0.00275
O27 0.00029 -0.00084 0.00130
O28 -0.00095 -0.00014 -0.00153
O29 0.00053 -0.00076 -0.00039
O30 0.00060 -0.00027 0.00059
O31 -0.00026 -0.00209 0.00003
O32 0.00016 0.00055 0.00188
O33 -0.00032 -0.00046 -0.00150
O34 -0.00047 0.00091 0.00214
O35 0.00089 0.00024 -0.00273
O36 0.00017 0.00066 -0.00032
K1 -0.00075 -0.00126 0.00005
K2 0.00118 0.00275 0.00170
K3 -0.00061 -0.00004 -0.00018
K4 -0.00042 0.00016 -0.00050
Ag1 -0.00109 0.00243 0.00014
Ag2 -0.00855 0.00462 0.00597
Sb1 0.00118 0.00248 0.00001
Sb2 0.00142 0.01389 0.00141
Sb3 -0.00603 0.00935 -0.00743
Sb4 0.00524 0.00979 -0.00489
Sb5 -0.00235 -0.01700 0.00586
Sb6 -0.00026 -0.00407 0.00138
Sb7 -0.01578 0.00384 -0.01028
Sb8 0.01658 0.00465 -0.00903
Sb9 -0.00071 0.00322 -0.00260
Sb10 -0.00108 -0.00227 -0.00326
Sb11 0.00009 0.00067 0.00111
Sb12 0.00085 0.00040 -0.00095
Hg1 -0.00081 0.00127 0.00102
Hg2 0.00038 0.00248 0.00605
Hg3 0.00570 -0.02875 0.00837
Hg4 -0.00066 -0.00426 0.00086
Tl1 0.00091 0.00111 0.00187
Tl2 -0.00004 -0.00091 -0.00308

Hg3 moved by 0.00003 -0.01500 0.00000
O1 0.00046 0.00116 -0.00525
O2 0.00031 -0.00056 0.00297
O3 -0.00123 0.00396 0.00153
O4 -0.00041 0.00191 -0.00229
O5 0.00073 0.00276 -0.00177
O6 -0.00256 0.00364 0.00330
O7 -0.00030 0.00334 -0.00144
O8 0.00088 -0.00335 0.00162
O9 0.00101 -0.00106 -0.00223
O10 -0.00464 0.00239 0.00109
O11 0.00498 0.00043 -0.00046
O12 0.00015 -0.00199 -0.00355
O13 -0.00002 0.00051 -0.00039
O14 0.00025 -0.00180 0.00244
O15 0.00373 -0.00221 -0.00135
O16 0.00292 -0.00594 0.00721
O17 -0.00156 -0.00719 0.00650
O18 -0.00234 -0.00159 -0.00036
O19 -0.00122 -0.00454 -0.00192
O20 -0.00039 0.00182 0.00024
O21 0.00411 0.00499 0.00395
O22 0.00070 0.00387 -0.00182
O23 0.00085 0.00155 -0.00090
O24 0.00016 0.00374 0.00058
O25 -0.00033 -0.00071 -0.00050
O26 0.00013 0.00203 -0.00185
O27 0.00068 -0.00039 0.00017
O28 -0.00025 0.00115 -0.00175
O29 0.00023 0.00071 -0.00075
O30 0.00018 -0.00011 -0.00097
O31 -0.00013 -0.00060 -0.00180
O32 0.00024 0.00026 -0.00168
O33 -0.00037 -0.00135 -0.00093
O34 -0.00023 0.00084 0.00227
O35 0.00077 -0.00011 -0.00270
O36 0.00041 -0.00014 0.00009
K1 -0.00075 0.00211 -0.00103
K2 0.00000 -0.00078 -0.00346
K3 -0.00052 -0.00116 0.00034
K4 -0.00057 0.00001 0.00171
Ag1 -0.00093 -0.00096 -0.00170
Ag2 0.00769 -0.00652 -0.00892
Sb1 0.00094 -0.00251 0.00047
Sb2 0.00157 -0.01108 -0.00472
Sb3 0.00708 -0.01249 0.00689
Sb4 -0.00751 -0.01121 0.00722
Sb5 -0.00146 0.02141 -0.00955
Sb6 -0.00069 0.00350 0.00122
Sb7 0.01895 -0.00707 0.00964
Sb8 -0.01803 -0.00807 0.01233
Sb9 -0.00067 -0.00443 0.00165
Sb10 -0.00132 0.00256 0.00163
Sb11 -0.00050 0.00180 0.00181
Sb12 0.00157 0.00127 -0.00004
Hg1 -0.00122 -0.00220 0.00169
Hg2 -0.00428 0.00154 -0.00327
Hg3 -0.00636 0.02763 -0.00720
Hg4 -0.00183 0.00325 -0.00220
Tl1 0.00051 -0.00263 -0.00256
Tl2 0.00043 -0.00139 0.00072

Hg3 moved by -0.00431 -0.00611 0.01300
O1 -0.00054 0.00454 -0.00240
O2 0.00013 -0.00132 0.00457
O3 -0.00103 0.00340 0.00256
O4 -0.00078 0.00132 -0.00248
O5 0.00073 0.00206 -0.00174
O6 -0.00337 0.00244 0.00424
O7 0.00083 0.00157 0.00039
O8 0.00220 -0.00218 0.00719
O9 0.00195 0.00089 -0.00134
O10 -0.00172 -0.00090 0.00637
O11 0.00563 0.00104 0.00299
O12 -0.00087 0.00042 -0.00198
O13 0.00202 0.00175 -0.00037
O14 0.00154 -0.00246 0.00092
O15 0.00604 -0.00307 -0.00448
O16 0.00839 -0.00740 0.01083
O17 -0.01226 -0.00836 0.01674
O18 -0.00409 -0.00226 -0.00202
O19 -0.00531 -0.00375 0.02329
O20 -0.00058 0.00189 0.00019
O21 0.00343 0.00884 0.00785
O22 0.00003 0.00706 -0.00419
O23 0.00137 0.00462 -0.00322
O24 -0.00060 0.00568 0.00431
O25 -0.00045 -0.00184 -0.00212
O26 0.00011 0.00311 -0.00442
O27 -0.00316 -0.00084 -0.00125
O28 0.00029 0.00218 -0.00383
O29 -0.00048 0.00170 -0.00284
O30 0.00204 -0.00030 -0.00147
O31 0.00018 -0.00567 -0.01003
O32 0.00032 -0.00050 -0.00423
O33 -0.00046 -0.00334 -0.00341
O34 0.00002 -0.00083 0.00139
O35 0.00032 -0.00191 -0.00337
O36 0.00062 -0.00244 -0.00249
K1 -0.00040 0.00422 0.00376
K2 0.00076 0.00119 -0.00237
K3 -0.00055 -0.00204 0.00175
K4 -0.00069 -0.00065 0.00293
Ag1 -0.00125 -0.00078 -0.00257
Ag2 -0.00717 0.00769 -0.00268
Sb1 0.00131 0.00105 0.00221
Sb2 0.00339 -0.00914 -0.00859
Sb3 0.00859 -0.00853 -0.00203
Sb4 -0.00826 -0.01092 0.00256
Sb5 -0.01713 0.02074 -0.01457
Sb6 -0.00193 0.00704 0.00612
Sb7 0.03279 -0.01371 0.00588
Sb8 -0.03144 -0.02494 0.02123
Sb9 -0.00042 -0.00841 0.00522
Sb10 -0.00146 -0.00077 0.00121
Sb11 -0.00403 0.00462 0.00716
Sb12 0.00492 0.00462 0.00529
Hg1 -0.00201 -0.00063 0.00174
Hg2 -0.00107 0.00237 -0.00780
Hg3 0.01810 0.01726 -0.18712
Hg4 0.00458 0.00711 0.12941
Tl1 0.00046 -0.00093 -0.00123
Tl2 0.00043 -0.00160 0.00237

Hg3 moved by 0.00431 0.00611 -0.01300
O1 0.00130 -0.00172 0.00057
O2 0.00102 0.00076 -0.00252
O3 -0.00070 -0.00421 -0.00291
O4 0.00103 -0.00247 0.00193
O5 -0.00001 -0.00164 0.00101
O6 -0.00258 -0.00401 -0.00144
O7 -0.00095 -0.00117 0.00016
O8 -0.00081 0.00207 -0.00401
O9 -0.00228 0.00034 0.00252
O10 0.00332 0.00406 -0.00289
O11 -0.00514 -0.00034 -0.00255
O12 0.00280 -0.00139 0.00048
O13 -0.00225 -0.00094 -0.00003
O14 -0.00106 0.00395 -0.00190
O15 -0.00294 0.00325 0.00519
O16 -0.00771 0.00720 -0.01161
O17 0.01231 0.00558 -0.01834
O18 0.00335 0.00349 0.00491
O19 0.00305 0.00045 -0.02162
O20 -0.00043 -0.00282 -0.00030
O21 0.00011 -0.00769 -0.00388
O22 0.00172 -0.00449 0.00524
O23 -0.00008 -0.00686 0.00591
O24 0.00439 -0.00596 -0.00710
O25 -0.00015 0.00076 0.00115
O26 0.00016 0.00055 0.00526
O27 0.00408 -0.00042 0.00265
O28 -0.00149 -0.00116 0.00054
O29 0.00124 -0.00173 0.00169
O30 -0.00119 -0.00012 0.00104
O31 -0.00058 0.00301 0.00833
O32 0.00009 0.00130 0.00436
O33 -0.00023 0.00151 0.00096
O34 -0.00072 0.00258 0.00301
O35 0.00134 0.00204 -0.00208
O36 -0.00004 0.00293 0.00225
K1 -0.00109 -0.00330 -0.00467
K2 0.00040 0.00076 0.00056
K3 -0.00058 0.00083 -0.00157
K4 -0.00029 0.00081 -0.00168
Ag1 -0.00078 0.00224 0.00100
Ag2 0.00599 -0.00951 0.00000
Sb1 0.00082 -0.00108 -0.00166
Sb2 -0.00038 0.01193 0.00521
Sb3 -0.00745 0.00523 0.00161
Sb4 0.00590 0.00944 -0.00016
Sb5 0.01326 -0.01589 0.01075
Sb6 0.00095 -0.00749 -0.00347
Sb7 -0.02922 0.01015 -0.00651
Sb8 0.02943 0.02087 -0.01749
Sb9 -0.00096 0.00710 -0.00612
Sb10 -0.00091 0.00106 -0.00287
Sb11 0.00365 -0.00212 -0.00420
Sb12 -0.00254 -0.00292 -0.00623
Hg1 -0.00003 -0.00033 0.00098
Hg2 -0.00280 0.00161 0.01054
Hg3 -0.01654 -0.01585 0.19228
Hg4 -0.00770 -0.00893 -0.13810
Tl1 0.00098 -0.00060 0.00050
Tl2 -0.00004 -0.00071 -0.00468

Hg4 moved by 0.01500 0.00000 0.00000
O1 0.00384 0.00118 -0.00101
O2 0.00114 -0.00006 0.00132
O3 -0.00095 -0.00032 -0.00024
O4 0.00097 0.00023 0.00004
O5 0.00079 -0.00033 -0.00067
O6 -0.00290 -0.00075 0.00147
O7 -0.00292 0.00028 0.00034
O8 -0.00409 -0.00042 0.00295
O9 -0.00483 -0.00516 -0.00187
O10 0.00091 0.00114 0.00315
O11 -0.00002 0.00090 -0.00107
O12 -0.00303 0.00639 0.00198
O13 0.00028 0.00044 -0.00028
O14 0.00033 0.00075 -0.00060
O15 0.00159 -0.00008 0.00018
O16 0.00308 -0.00067 0.00128
O17 0.00384 -0.00104 -0.00291
O18 -0.00020 0.00069 0.00144
O19 -0.00206 -0.00112 -0.00070
O20 -0.00090 -0.00039 -0.00026
O21 0.00183 0.00084 0.00158
O22 0.00079 0.00163 0.00013
O23 0.00041 -0.00126 0.00136
O24 0.00194 -0.00025 -0.00171
O25 -0.00790 -0.00080 -0.00059
O26 -0.00491 0.00205 0.00008
O27 0.00857 -0.00016 0.01082
O28 -0.00109 0.00017 0.00181
O29 -0.00001 0.00035 -0.00449
O30 0.00198 0.00000 -0.00796
O31 0.01532 -0.00045 0.00028
O32 0.00116 0.00027 -0.00013
O33 0.00006 -0.00071 -0.00139
O34 0.00135 0.00483 0.00218
O35 0.00299 -0.00448 -0.00233
O36 0.00038 0.00016 0.00000
K1 -0.00062 0.00045 -0.00038
K2 0.00055 0.00108 -0.00065
K3 -0.00203 -0.00063 0.00031
K4 -0.00078 0.00132 -0.00050
Ag1 -0.00081 0.00076 -0.00095
Ag2 0.00560 -0.01096 0.01000
Sb1 -0.00513 -0.00017 -0.00019
Sb2 0.00135 0.00093 -0.00135
Sb3 -0.00107 -0.00755 -0.00667
Sb4 -0.00190 0.00467 0.00656
Sb5 -0.00168 0.00252 -0.00259
Sb6 -0.00110 -0.00028 0.00147
Sb7 0.00192 -0.00107 -0.00010
Sb8 -0.00045 -0.00242 0.00241
Sb9 0.00316 -0.00085 0.00030
Sb10 0.05181 -0.00218 -0.00171
Sb11 0.00071 -0.01686 -0.02201
Sb12 -0.00110 0.02100 0.02526
Hg1 0.00071 -0.00099 0.00166
Hg2 0.00037 0.00656 -0.00511
Hg3 -0.01189 -0.00011 0.00397
Hg4 -0.05655 0.00389 -0.01318
Tl1 0.00063 -0.00100 -0.00079
Tl2 0.00054 -0.00199 0.00003

Hg4 moved by -0.01500 0.00000 0.00000
O1 -0.00309 0.00165 -0.00087
O2 0.00001 -0.00051 0.00066
O3 -0.00076 -0.00047 -0.00011
O4 -0.00075 -0.00136 -0.00063
O5 -0.00002 0.00077 -0.00010
O6 -0.00307 -0.00081 0.00133
O7 0.00281 0.00011 0.00015
O8 0.00546 0.00030 -0.00004
O9 0.00459 0.00623 0.00293
O10 0.00064 0.00205 0.00031
O11 0.00062 -0.00017 0.00151
O12 0.00485 -0.00751 -0.00359
O13 -0.00053 0.00036 -0.00013
O14 0.00014 0.00075 -0.00038
O15 0.00147 0.00026 0.00058
O16 -0.00231 0.00046 -0.00194
O17 -0.00285 -0.00151 0.00096
O18 -0.00050 0.00056 0.00150
O19 -0.00018 -0.00115 -0.00027
O20 -0.00010 -0.00056 0.00018
O21 0.00167 0.00020 0.00232
O22 0.00094 0.00087 0.00099
O23 0.00089 -0.00104 0.00141
O24 0.00190 -0.00010 -0.00113
O25 0.00729 -0.00015 -0.00028
O26 0.00518 0.00151 0.00093
O27 -0.00937 -0.00127 -0.01031
O28 -0.00006 0.00085 -0.00499
O29 0.00073 -0.00038 0.00344
O30 -0.00003 -0.00047 0.00699
O31 -0.01568 -0.00243 -0.00227
O32 -0.00076 0.00055 0.00033
O33 -0.00080 -0.00112 -0.00104
O34 -0.00196 -0.00300 0.00223
O35 -0.00143 0.00467 -0.00312
O36 0.00024 0.00033 -0.00023
K1 -0.00088 0.00042 -0.00061
K2 0.00062 0.00086 -0.00117
K3 0.00090 -0.00060 -0.00013
K4 -0.00023 -0.00114 0.00172
Ag1 -0.00122 0.00069 -0.00059
Ag2 -0.00662 0.00879 -0.01231
Sb1 0.00724 0.00010 0.00078
Sb2 0.00163 0.00194 -0.00199
Sb3 0.00249 0.00425 0.00640
Sb4 -0.00073 -0.00621 -0.00397
Sb5 -0.00213 0.00233 -0.00106
Sb6 0.00015 -0.00021 0.00111
Sb7 0.00115 -0.00228 -0.00067
Sb8 -0.00090 -0.00112 0.00076
Sb9 -0.00454 -0.00037 -0.00143
Sb10 -0.05427 0.00316 0.00019
Sb11 -0.00161 0.01899 0.02439
Sb12 0.00401 -0.01968 -0.02675
Hg1 -0.00275 0.00001 0.00107
Hg2 -0.00422 -0.00272 0.00809
Hg3 0.01156 -0.00124 -0.00295
Hg4 0.05454 -0.00360 0.01409
Tl1 0.00080 -0.00053 0.00005
Tl2 -0.00013 -0.00028 -0.00239

Hg4 moved by -0.00003 0.01500 0.00000
O1 0.00022 0.00218 -0.00517
O2 0.00101 0.00029 0.00333
O3 -0.00094 -0.00254 -0.00141
O4 -0.00049 -0.00482 0.00147
O5 0.00055 -0.00388 0.00109
O6 -0.00264 -0.00287 -0.00023
O7 0.00028 -0.00252 -0.00107
O8 0.00062 0.00271 0.00131
O9 -0.00420 0.00009 -0.00017
O10 0.00125 0.00303 -0.00082
O11 -0.00044 0.00190 -0.00223
O12 0.00612 -0.00181 -0.00141
O13 -0.00011 0.00054 -0.00023
O14 0.00027 0.00048 -0.00257
O15 0.00177 -0.00067 0.00006
O16 0.00035 -0.00037 -0.00111
O17 0.00069 -0.00150 -0.00162
O18 -0.00075 -0.00007 0.00121
O19 -0.00117 -0.00121 -0.00238
O20 -0.00052 -0.00031 -0.00160
O21 0.00178 0.00080 0.00212
O22 0.00075 0.00168 0.00068
O23 0.00068 -0.00068 0.00158
O24 0.00188 0.00008 -0.00135
O25 -0.00054 -0.00029 -0.00051
O26 0.00006 0.00410 0.00301
O27 0.00267 0.00616 0.00804
O28 0.00129 0.00261 -0.00324
O29 -0.00159 0.00212 -0.00204
O30 -0.00213 0.00551 0.00706
O31 0.00020 0.00409 -0.00047
O32 0.00015 -0.00189 -0.00003
O33 -0.00051 -0.00335 -0.00350
O34 0.00225 -0.00290 0.00427
O35 -0.00171 -0.00485 -0.00151
O36 0.00046 -0.00206 -0.00238
K1 -0.00079 0.00101 -0.00020
K2 0.00065 0.00101 0.00004
K3 -0.00054 -0.00215 -0.00073
K4 0.00004 0.00178 -0.00163
Ag1 -0.00095 0.00127 -0.00071
Ag2 -0.00631 0.00226 -0.00735
Sb1 0.00040 0.01275 -0.00259
Sb2 0.00146 0.00366 -0.00195
Sb3 -0.00435 0.00832 0.00654
Sb4 0.00363 0.00828 0.00651
Sb5 -0.00192 0.00087 0.00036
Sb6 -0.00061 0.00334 0.00355
Sb7 0.00225 -0.00227 -0.00001
Sb8 -0.00137 -0.00237 0.00205
Sb9 -0.00051 -0.00412 -0.00060
Sb10 -0.00206 -0.01600 -0.00782
Sb11 -0.01753 0.00552 0.01107
Sb12 0.01920 0.00571 0.01127
Hg1 -0.00141 0.00206 -0.00024
Hg2 -0.00065 0.00160 -0.00154
Hg3 0.00042 -0.00451 0.00835
Hg4 0.00245 -0.02794 -0.02080
Tl1 0.00053 -0.00060 0.00136
Tl2 0.00044 0.00078 -0.00314

Hg4 moved by 0.00003 -0.01500 0.00000
O1 0.00051 0.00064 0.00328
O2 0.00012 -0.00091 -0.00135
O3 -0.00081 0.00170 0.00102
O4 0.00075 0.00365 -0.00202
O5 0.00018 0.00428 -0.00183
O6 -0.00330 0.00126 0.00298
O7 -0.00038 0.00288 0.00159
O8 0.00077 -0.00277 0.00187
O9 0.00383 0.00119 0.00133
O10 0.00039 0.00017 0.00426
O11 0.00096 -0.00114 0.00266
O12 -0.00411 0.00088 -0.00009
O13 -0.00014 0.00028 -0.00019
O14 0.00021 0.00101 0.00155
O15 0.00128 0.00086 0.00068
O16 0.00033 0.00018 0.00042
O17 0.00038 -0.00103 -0.00035
O18 0.00006 0.00132 0.00171
O19 -0.00107 -0.00104 0.00140
O20 -0.00049 -0.00064 0.00147
O21 0.00174 0.00025 0.00177
O22 0.00100 0.00086 0.00040
O23 0.00060 -0.00158 0.00114
O24 0.00195 -0.00042 -0.00150
O25 -0.00006 -0.00082 -0.00045
O26 0.00022 -0.00038 -0.00212
O27 -0.00163 -0.00731 -0.00651
O28 -0.00247 -0.00159 -0.00007
O29 0.00234 -0.00215 0.00088
O30 0.00287 -0.00583 -0.00738
O31 -0.00058 -0.00697 -0.00151
O32 0.00025 0.00271 0.00023
O33 -0.00018 0.00150 0.00106
O34 -0.00300 0.00462 0.00015
O35 0.00342 0.00496 -0.00390
O36 0.00011 0.00254 0.00214
K1 -0.00072 -0.00012 -0.00077
K2 0.00052 0.00095 -0.00183
K3 -0.00059 0.00092 0.00090
K4 -0.00101 -0.00161 0.00282
Ag1 -0.00107 0.00020 -0.00085
Ag2 0.00534 -0.00408 0.00479
Sb1 0.00174 -0.01294 0.00311
Sb2 0.00152 -0.00076 -0.00131
Sb3 0.00544 -0.01148 -0.00683
Sb4 -0.00593 -0.00973 -0.00398
Sb5 -0.00188 0.00392 -0.00417
Sb6 -0.00035 -0.00382 -0.00095
Sb7 0.00083 -0.00114 -0.00070
Sb8 0.00002 -0.00123 0.00118
Sb9 -0.00086 0.00283 -0.00033
Sb10 -0.00034 0.01591 0.00605
Sb11 0.01718 -0.00284 -0.00823
Sb12 -0.01687 -0.00381 -0.01236
Hg1 -0.00062 -0.00300 0.00296
Hg2 -0.00324 0.00241 0.00435
Hg3 -0.00073 0.00300 -0.00699
Hg4 -0.00524 0.02726 0.01964
Tl1 0.00090 -0.00092 -0.00205
Tl2 -0.00006 -0.00308 0.00076

Hg4 moved by -0.00431 -0.00611 0.01300
O1 -0.00073 -0.00200 0.00141
O2 0.00053 0.00036 0.00275
O3 -0.00100 -0.00043 -0.00046
O4 0.00032 -0.00061 0.00092
O5 0.00014 0.00039 0.00108
O6 -0.00254 -0.00078 0.00076
O7 0.00050 0.00123 0.00145
O8 0.00209 -0.00024 0.00699
O9 0.00111 0.00373 0.00529
O10 0.00225 -0.00053 0.00207
O11 -0.00097 -0.00178 0.00151
O12 0.00157 -0.00068 0.00295
O13 -0.00030 0.00161 -0.00185
O14 0.00017 -0.00044 -0.00364
O15 0.00226 -0.00100 -0.00172
O16 -0.00363 0.00062 -0.00218
O17 0.00237 -0.00061 -0.00137
O18 -0.00108 -0.00062 -0.00074
O19 -0.00067 0.00411 -0.00834
O20 -0.00036 0.00030 -0.00302
O21 0.00234 0.00218 0.00167
O22 0.00072 0.00362 -0.00194
O23 0.00082 0.00117 -0.00119
O24 0.00177 0.00164 -0.00216
O25 0.00165 -0.00205 -0.00044
O26 0.00154 0.00320 -0.00058
O27 0.00979 0.00187 0.00772
O28 0.00182 0.00188 -0.00594
O29 -0.00219 0.00117 -0.00227
O30 -0.00646 0.00157 0.00945
O31 -0.00464 -0.00204 0.02580
O32 -0.00014 -0.00008 0.00019
O33 -0.00107 -0.00480 -0.00404
O34 0.00006 -0.00445 0.00683
O35 0.00020 -0.00265 0.00172
O36 0.00089 -0.00362 -0.00331
K1 -0.00080 0.00146 0.00099
K2 0.00075 0.00168 0.00051
K3 -0.00013 -0.00321 0.00490
K4 -0.00093 -0.00225 0.00178
Ag1 -0.00086 0.00034 -0.00090
Ag2 0.00779 -0.00637 -0.00270
Sb1 0.00237 0.00046 -0.00433
Sb2 0.00110 -0.00143 0.00018
Sb3 -0.00109 0.00002 -0.00415
Sb4 0.00107 -0.00234 -0.00542
Sb5 -0.00172 0.00518 -0.00170
Sb6 -0.00039 0.00473 0.00542
Sb7 0.00477 -0.00533 0.00529
Sb8 -0.00415 -0.00506 0.00658
Sb9 -0.00143 -0.00508 0.00445
Sb10 -0.01477 -0.00347 -0.00776
Sb11 -0.01814 0.01997 0.01309
Sb12 0.01978 0.00991 -0.00218
Hg1 -0.00181 -0.00086 -0.00046
Hg2 -0.00653 -0.00223 0.00182
Hg3 0.00455 0.00244 0.13511
Hg4 0.00056 -0.00748 -0.18702
Tl1 0.00082 -0.00030 0.00218
Tl2 0.00008 -0.00204 -0.00107

Hg4 moved by 0.00431 0.00611 -0.01300
O1 0.00148 0.00476 -0.00327
O2 0.00063 -0.00089 -0.00078
O3 -0.00073 -0.00035 0.00011
O4 -0.00006 -0.00049 -0.00149
O5 0.00061 0.00007 -0.00184
O6 -0.00341 -0.00078 0.00204
O7 -0.00063 -0.00082 -0.00093
O8 -0.00072 0.00011 -0.00388
O9 -0.00142 -0.00255 -0.00418
O10 -0.00067 0.00371 0.00142
O11 0.00154 0.00251 -0.00104
O12 0.00033 -0.00033 -0.00445
O13 0.00004 -0.00081 0.00144
O14 0.00030 0.00193 0.00267
O15 0.00080 0.00119 0.00248
O16 0.00435 -0.00084 0.00151
O17 -0.00140 -0.00194 -0.00053
O18 0.00039 0.00188 0.00366
O19 -0.00156 -0.00635 0.00737
O20 -0.00065 -0.00125 0.00294
O21 0.00117 -0.00113 0.00223
O22 0.00102 -0.00110 0.00304
O23 0.00046 -0.00346 0.00393
O24 0.00206 -0.00198 -0.00069
O25 -0.00227 0.00100 -0.00050
O26 -0.00129 0.00043 0.00146
O27 -0.00850 -0.00318 -0.00598
O28 -0.00303 -0.00087 0.00272
O29 0.00297 -0.00122 0.00117
O30 0.00762 -0.00215 -0.00981
O31 0.00427 -0.00142 -0.02899
O32 0.00054 0.00092 -0.00001
O33 0.00038 0.00300 0.00163
O34 -0.00078 0.00629 -0.00241
O35 0.00149 0.00283 -0.00715
O36 -0.00031 0.00415 0.00311
K1 -0.00071 -0.00059 -0.00197
K2 0.00041 0.00027 -0.00232
K3 -0.00102 0.00204 -0.00480
K4 -0.00005 0.00244 -0.00056
Ag1 -0.00117 0.00112 -0.00066
Ag2 -0.00877 0.00447 0.00003
Sb1 -0.00026 -0.00063 0.00487
Sb2 0.00188 0.00428 -0.00347
Sb3 0.00240 -0.00340 0.00374
Sb4 -0.00360 0.00074 0.00793
Sb5 -0.00207 -0.00034 -0.00207
Sb6 -0.00057 -0.00529 -0.00284
Sb7 -0.00168 0.00195 -0.00602
Sb8 0.00279 0.00150 -0.00339
Sb9 0.00006 0.00388 -0.00546
Sb10 0.01259 0.00391 0.00618
Sb11 0.01791 -0.01776 -0.01039
Sb12 -0.01747 -0.00826 0.00122
Hg1 -0.00022 -0.00012 0.00319
Hg2 0.00256 0.00613 0.00105
Hg3 -0.00426 -0.00295 -0.12625
Hg4 -0.00467 0.00728 0.17916
Tl1 0.00062 -0.00124 -0.00293
Tl2 0.00031 -0.00028 -0.00126

Tl1 moved by 0.01500 0.00000 0.00000
O1 -0.00112 0.00282 -0.00013
O2 -0.00016 -0.00115 0.00268
O3 -0.00434 0.00194 0.00170
O4 0.00007 -0.00089 0.00187
O5 0.00013 0.00011 0.00002
O6 0.00867 0.00460 -0.00824
O7 0.00167 0.00125 -0.00020
O8 0.00095 -0.00018 0.00084
O9 -0.00018 0.00052 -0.00018
O10 0.00753 0.00101 -0.00387
O11 -0.00207 0.00016 -0.00351
O12 0.00104 -0.00040 -0.00103
O13 0.00039 -0.00069 -0.00046
O14 0.00002 -0.00559 -0.00035
O15 0.00363 -0.00270 0.00074
O16 -0.00175 -0.00301 -0.00117
O17 0.00253 -0.00380 -0.00184
O18 -0.00246 -0.00240 0.00219
O19 -0.00160 -0.00224 -0.00030
O20 -0.00023 -0.00450 -0.00124
O21 0.00411 -0.00399 0.00303
O22 -0.00154 -0.00158 -0.00025
O23 0.00260 -0.00482 0.00067
O24 -0.00072 -0.00292 -0.00033
O25 -0.00094 0.00036 -0.00086
O26 -0.00029 0.00151 -0.00079
O27 0.00026 -0.00057 0.00031
O28 0.00771 0.00444 0.00270
O29 -0.00332 0.00231 -0.00226
O30 0.00045 -0.00026 -0.00139
O31 0.00062 -0.00063 -0.00009
O32 0.00018 -0.00001 0.00135
O33 -0.00251 -0.00064 0.00209
O34 -0.00041 0.00071 0.00305
O35 0.00096 -0.00025 -0.00185
O36 0.00492 0.00002 0.00491
K1 -0.00001 -0.00071 -0.00001
K2 0.02052 0.00139 -0.00100
K3 -0.00052 -0.00485 -0.00379
K4 -0.00066 0.00042 0.00069
Ag1 0.00005 -0.00375 0.00208
Ag2 -0.00032 -0.00047 -0.00130
Sb1 0.00157 0.00048 -0.00209
Sb2 0.01377 0.01440 -0.01734
Sb3 -0.00388 -0.00895 -0.00782
Sb4 0.00191 -0.00350 0.00362
Sb5 -0.00449 0.01052 0.01071
Sb6 -0.00137 0.00678 -0.01050
Sb7 0.00376 0.00334 -0.00050
Sb8 -0.00324 0.00432 0.00193
Sb9 0.00714 0.00796 0.01594
Sb10 -0.00102 0.00016 0.00074
Sb11 -0.00332 -0.00402 0.00462
Sb12 0.00334 -0.00152 -0.00244
Hg1 -0.00102 -0.00049 0.00162
Hg2 -0.00268 0.00271 0.00103
Hg3 0.00021 -0.00045 0.00095
Hg4 -0.00134 -0.00063 -0.00104
Tl1 -0.05353 -0.00101 0.00761
Tl2 0.00033 -0.00068 -0.00152

Tl1 moved by -0.01500 0.00000 0.00000
O1 0.00190 -0.00001 -0.00171
O2 0.00132 0.00063 -0.00065
O3 0.00261 -0.00274 -0.00198
O4 0.00017 -0.00022 -0.00245
O5 0.00062 0.00034 -0.00075
O6 -0.01444 -0.00589 0.01062
O7 -0.00182 -0.00082 0.00075
O8 0.00043 0.00003 0.00230
O9 -0.00013 0.00068 0.00133
O10 -0.00597 0.00207 0.00720
O11 0.00260 0.00061 0.00404
O12 0.00088 -0.00062 -0.00051
O13 -0.00066 0.00149 0.00005
O14 0.00033 0.00703 -0.00064
O15 -0.00056 0.00284 -0.00003
O16 0.00240 0.00279 0.00048
O17 -0.00143 0.00121 -0.00011
O18 0.00175 0.00362 0.00071
O19 -0.00063 0.00004 -0.00080
O20 -0.00025 0.00374 0.00114
O21 -0.00056 0.00503 0.00091
O22 0.00327 0.00407 0.00131
O23 -0.00129 0.00253 0.00203
O24 0.00453 0.00257 -0.00249
O25 0.00039 -0.00141 -0.00008
O26 0.00059 0.00214 0.00163
O27 0.00075 -0.00069 0.00114
O28 -0.00878 -0.00328 -0.00572
O29 0.00411 -0.00236 0.00106
O30 0.00030 -0.00014 0.00103
O31 -0.00105 -0.00198 -0.00155
O32 0.00021 0.00082 -0.00118
O33 0.00179 -0.00112 -0.00456
O34 -0.00029 0.00106 0.00139
O35 0.00069 0.00041 -0.00359
O36 -0.00440 0.00043 -0.00499
K1 -0.00153 0.00159 -0.00095
K2 -0.01982 0.00035 -0.00080
K3 -0.00056 0.00367 0.00398
K4 -0.00033 -0.00025 0.00056
Ag1 -0.00201 0.00528 -0.00373
Ag2 -0.00090 -0.00128 -0.00144
Sb1 0.00055 -0.00058 0.00262
Sb2 -0.01075 -0.01136 0.01367
Sb3 0.00512 0.00552 0.00751
Sb4 -0.00442 0.00185 -0.00128
Sb5 0.00086 -0.00557 -0.01455
Sb6 0.00055 -0.00724 0.01313
Sb7 -0.00062 -0.00669 -0.00021
Sb8 0.00182 -0.00787 0.00129
Sb9 -0.00854 -0.00907 -0.01658
Sb10 -0.00138 0.00024 -0.00232
Sb11 0.00293 0.00643 -0.00182
Sb12 -0.00097 0.00314 0.00153
Hg1 -0.00102 -0.00049 0.00108
Hg2 -0.00124 0.00126 0.00177
Hg3 -0.00053 -0.00085 0.00111
Hg4 -0.00117 -0.00027 -0.00105
Tl1 0.05455 -0.00112 -0.00806
Tl2 0.00006 -0.00163 -0.00080

Tl1 moved by -0.00003 0.01500 0.00000
O1 0.00063 0.00388 -0.00140
O2 -0.00022 -0.00131 0.00371
O3 -0.00391 0.00304 0.00159
O4 -0.00001 -0.00039 0.00234
O5 0.00048 0.00052 0.00027
O6 0.00062 0.00415 0.00575
O7 -0.00017 0.00362 -0.00023
O8 0.00008 -0.00257 -0.00124
O9 -0.00001 0.00046 -0.00074
O10 0.00150 0.00666 -0.00518
O11 -0.00379 0.00234 -0.00424
O12 0.00052 -0.00070 -0.00346
O13 0.00084 -0.00250 -0.00007
O14 0.00075 0.00912 0.00015
O15 0.00379 -0.00590 0.00041
O16 -0.00238 -0.00490 -0.00108
O17 0.00312 -0.00761 -0.00173
O18 -0.00282 -0.00429 0.00213
O19 -0.00145 -0.00414 -0.00037
O20 -0.00907 -0.00247 -0.00063
O21 0.00301 -0.00473 0.00382
O22 -0.00055 -0.00206 -0.00008
O23 0.00044 -0.00681 0.00006
O24 0.00056 -0.00326 -0.00084
O25 -0.00029 0.00152 0.00021
O26 -0.00067 0.00082 -0.00244
O27 0.00029 -0.00089 -0.00015
O28 0.00005 0.00601 -0.00777
O29 -0.00195 0.00345 -0.00291
O30 0.00040 -0.00044 -0.00255
O31 0.00008 0.00086 -0.00092
O32 -0.00044 -0.00091 0.00272
O33 -0.00374 0.00141 0.00312
O34 -0.00019 0.00035 0.00509
O35 0.00072 -0.00018 -0.00111
O36 0.00157 0.00465 0.00671
K1 -0.00269 0.00199 -0.00181
K2 0.00623 -0.00330 -0.00104
K3 -0.00553 0.00468 0.00837
K4 -0.00070 0.00098 0.00101
Ag1 -0.00907 0.00807 -0.00666
Ag2 -0.00038 0.00020 -0.00158
Sb1 0.00186 0.00014 -0.00395
Sb2 0.01326 0.00923 -0.01474
Sb3 -0.00472 -0.01828 0.00458
Sb4 0.00023 -0.00668 0.00316
Sb5 0.00625 0.02315 0.01597
Sb6 0.00528 0.01511 -0.01626
Sb7 0.00172 0.00756 -0.00009
Sb8 -0.00188 0.01265 0.00178
Sb9 0.00912 0.00554 0.01287
Sb10 -0.00002 0.00094 0.00338
Sb11 -0.00488 -0.01170 -0.00112
Sb12 0.00278 -0.00388 -0.00222
Hg1 -0.00146 -0.00058 0.00033
Hg2 -0.00254 0.00459 0.00037
Hg3 -0.00097 0.00121 0.00143
Hg4 -0.00149 -0.00029 -0.00051
Tl1 0.00115 -0.04768 -0.00077
Tl2 0.00068 -0.00044 -0.00146

Tl1 moved by 0.00003 -0.01500 0.00000
O1 0.00012 -0.00113 -0.00046
O2 0.00138 0.00082 -0.00172
O3 0.00220 -0.00385 -0.00197
O4 0.00026 -0.00071 -0.00296
O5 0.00027 -0.00006 -0.00103
O6 -0.00650 -0.00568 -0.00307
O7 0.00004 -0.00323 0.00073
O8 0.00132 0.00245 0.00442
O9 -0.00030 0.00073 0.00189
O10 0.00008 -0.00383 0.00855
O11 0.00441 -0.00168 0.00480
O12 0.00141 -0.00032 0.00196
O13 -0.00107 0.00338 -0.00032
O14 -0.00064 -0.00855 -0.00110
O15 -0.00074 0.00614 0.00029
O16 0.00307 0.00473 0.00042
O17 -0.00205 0.00511 -0.00019
O18 0.00215 0.00558 0.00075
O19 -0.00080 0.00197 -0.00072
O20 0.00814 0.00169 0.00055
O21 0.00050 0.00585 0.00013
O22 0.00231 0.00464 0.00114
O23 0.00079 0.00456 0.00263
O24 0.00329 0.00299 -0.00199
O25 -0.00030 -0.00261 -0.00115
O26 0.00096 0.00285 0.00332
O27 0.00072 -0.00035 0.00163
O28 -0.00121 -0.00497 0.00462
O29 0.00275 -0.00352 0.00182
O30 0.00035 0.00004 0.00222
O31 -0.00049 -0.00350 -0.00070
O32 0.00085 0.00174 -0.00260
O33 0.00310 -0.00326 -0.00561
O34 -0.00051 0.00144 -0.00071
O35 0.00094 0.00034 -0.00435
O36 -0.00104 -0.00433 -0.00690
K1 0.00121 -0.00110 0.00087
K2 -0.00510 0.00537 -0.00078
K3 0.00432 -0.00584 -0.00805
K4 -0.00028 -0.00082 0.00024
Ag1 0.00680 -0.00638 0.00476
Ag2 -0.00084 -0.00197 -0.00116
Sb1 0.00025 -0.00025 0.00457
Sb2 -0.01025 -0.00659 0.01132
Sb3 0.00606 0.01516 -0.00489
Sb4 -0.00276 0.00515 -0.00072
Sb5 -0.01018 -0.01859 -0.02027
Sb6 -0.00634 -0.01585 0.01928
Sb7 0.00138 -0.01107 -0.00063
Sb8 0.00050 -0.01627 0.00143
Sb9 -0.01048 -0.00694 -0.01378
Sb10 -0.00239 -0.00054 -0.00502
Sb11 0.00455 0.01431 0.00396
Sb12 -0.00043 0.00560 0.00123
Hg1 -0.00058 -0.00041 0.00239
Hg2 -0.00137 -0.00065 0.00242
Hg3 0.00068 -0.00253 0.00060
Hg4 -0.00102 -0.00061 -0.00159
Tl1 0.00083 0.04726 0.00034
Tl2 -0.00029 -0.00188 -0.00085

Tl1 moved by -0.00431 -0.00611 0.01300
O1 0.00420 -0.00162 -0.00351
O2 0.00261 0.00353 -0.00430
O3 0.00336 -0.00134 0.00002
O4 0.00084 0.00141 -0.00779
O5 -0.00048 0.00179 -0.00327
O6 -0.01430 -0.00158 0.01495
O7 -0.00472 -0.00012 -0.00358
O8 -0.00029 -0.00137 -0.00031
O9 0.00037 -0.00155 -0.00162
O10 -0.00415 -0.00788 0.00458
O11 0.00054 -0.00276 0.00383
O12 0.00010 -0.00252 -0.00409
O13 -0.00045 0.00147 0.00213
O14 0.00017 0.00007 0.00919
O15 0.00002 0.00529 0.00209
O16 0.00197 0.00239 0.00172
O17 -0.00092 0.00039 0.00185
O18 0.00164 0.00441 0.00166
O19 -0.00083 0.00057 0.00108
O20 0.00288 0.00108 0.01262
O21 0.00025 0.00729 0.00392
O22 0.00227 0.00211 0.00247
O23 -0.00043 -0.00141 0.00461
O24 0.00323 0.00277 -0.00003
O25 -0.00320 -0.00001 -0.00396
O26 -0.00104 -0.00082 -0.00275
O27 0.00114 -0.00192 -0.00194
O28 -0.00368 -0.00504 0.00251
O29 0.00171 -0.00281 0.00060
O30 -0.00036 -0.00181 -0.00445
O31 0.00241 -0.00292 -0.00656
O32 0.00171 0.00331 -0.00552
O33 0.00370 -0.00012 -0.00468
O34 -0.00013 0.00365 -0.00446
O35 0.00050 0.00219 -0.00699
O36 0.00099 0.00529 -0.00847
K1 0.00141 -0.00201 -0.00098
K2 -0.00828 0.00239 -0.00595
K3 -0.00344 0.00700 0.00306
K4 -0.00040 0.00013 0.00176
Ag1 0.00848 -0.00946 0.00176
Ag2 -0.00095 -0.00178 -0.00052
Sb1 -0.00081 -0.00399 0.01059
Sb2 -0.02055 -0.01982 0.00023
Sb3 0.00072 0.01320 0.02866
Sb4 -0.00099 0.00350 0.00480
Sb5 0.00438 0.00582 -0.01977
Sb6 -0.01038 -0.02243 0.00910
Sb7 0.00062 -0.00710 -0.00455
Sb8 0.00067 -0.00933 -0.00638
Sb9 0.00569 0.00799 -0.01539
Sb10 0.00009 0.00386 0.00490
Sb11 0.00427 0.00317 0.02719
Sb12 -0.00079 0.00250 0.00799
Hg1 0.00010 -0.00304 0.00460
Hg2 -0.00163 0.00003 0.00297
Hg3 -0.00102 0.00044 0.00056
Hg4 -0.00150 0.00102 0.00187
Tl1 0.02239 0.01794 -0.04953
Tl2 0.00030 -0.00145 0.00145

Tl1 moved by 0.00431 0.00611 -0.01300
O1 -0.00351 0.00445 0.00167
O2 -0.00150 -0.00409 0.00632
O3 -0.00521 0.00055 -0.00043
O4 -0.00060 -0.00252 0.00728
O5 0.00122 -0.00133 0.00251
O6 0.00936 0.00036 -0.01365
O7 0.00469 0.00054 0.00411
O8 0.00169 0.00123 0.00345
O9 -0.00068 0.00276 0.00277
O10 0.00582 0.01107 -0.00123
O11 -0.00001 0.00346 -0.00339
O12 0.00184 0.00151 0.00258
O13 0.00020 -0.00058 -0.00255
O14 0.00021 0.00103 -0.01006
O15 0.00305 -0.00506 -0.00132
O16 -0.00132 -0.00261 -0.00242
O17 0.00202 -0.00295 -0.00382
O18 -0.00236 -0.00315 0.00127
O19 -0.00142 -0.00275 -0.00219
O20 -0.00383 -0.00197 -0.01285
O21 0.00331 -0.00627 -0.00008
O22 -0.00054 0.00044 -0.00139
O23 0.00174 -0.00082 -0.00189
O24 0.00058 -0.00308 -0.00284
O25 0.00258 -0.00108 0.00301
O26 0.00132 0.00446 0.00364
O27 -0.00012 0.00065 0.00341
O28 0.00262 0.00602 -0.00541
O29 -0.00093 0.00273 -0.00167
O30 0.00110 0.00139 0.00410
O31 -0.00279 0.00026 0.00487
O32 -0.00129 -0.00246 0.00567
O33 -0.00432 -0.00168 0.00225
O34 -0.00057 -0.00186 0.00882
O35 0.00116 -0.00204 0.00154
O36 -0.00040 -0.00483 0.00832
K1 -0.00289 0.00289 0.00000
K2 0.00946 -0.00040 0.00408
K3 0.00232 -0.00816 -0.00297
K4 -0.00058 0.00003 -0.00053
Ag1 -0.01084 0.01127 -0.00347
Ag2 -0.00026 0.00003 -0.00220
Sb1 0.00294 0.00389 -0.01004
Sb2 0.02404 0.02298 -0.00350
Sb3 0.00056 -0.01691 -0.02951
Sb4 -0.00151 -0.00514 -0.00229
Sb5 -0.00818 -0.00083 0.01598
Sb6 0.00924 0.02156 -0.00657
Sb7 0.00255 0.00364 0.00384
Sb8 -0.00212 0.00568 0.00966
Sb9 -0.00713 -0.00926 0.01436
Sb10 -0.00250 -0.00346 -0.00651
Sb11 -0.00446 -0.00052 -0.02402
Sb12 0.00310 -0.00077 -0.00897
Hg1 -0.00214 0.00207 -0.00187
Hg2 -0.00228 0.00394 -0.00015
Hg3 0.00072 -0.00176 0.00151
Hg4 -0.00101 -0.00191 -0.00395
Tl1 -0.02222 -0.01979 0.05052
Tl2 0.00008 -0.00087 -0.00380

Tl2 moved by 0.01500 0.00000 0.00000
O1 -0.00146 0.00289 -0.00183
O2 -0.00035 -0.00121 -0.00086
O3 -0.00113 -0.00046 -0.00052
O4 0.01413 0.00538 0.01191
O5 -0.00378 0.00252 -0.00159
O6 -0.00300 -0.00113 -0.00104
O7 0.00200 0.00135 0.00108
O8 0.00103 -0.00023 0.00221
O9 -0.00238 0.00009 0.00438
O10 0.00091 0.00172 0.00190
O11 0.00023 0.00029 0.00095
O12 0.00802 -0.00092 0.00468
O13 -0.00058 0.00114 0.00001
O14 -0.00010 0.00057 0.00053
O15 -0.00202 0.00239 0.00207
O16 0.00040 -0.00014 0.00059
O17 0.00033 -0.00123 -0.00070
O18 0.00797 0.00426 -0.00242
O19 -0.00048 -0.00047 -0.00141
O20 -0.00058 -0.00092 -0.00138
O21 0.00186 0.00018 0.00096
O22 0.00507 0.00093 -0.00416
O23 -0.00143 -0.00091 -0.00178
O24 0.00177 -0.00038 -0.00239
O25 0.00029 -0.00100 -0.00018
O26 -0.00026 -0.00508 0.00026
O27 0.00259 -0.00297 0.00149
O28 -0.00269 -0.00243 -0.00239
O29 0.00243 -0.00272 -0.00088
O30 -0.00164 -0.00302 0.00060
O31 -0.00076 -0.00254 -0.00102
O32 0.00053 -0.00367 0.00209
O33 0.00167 -0.00433 -0.00028
O34 -0.00302 -0.00174 0.00137
O35 0.00304 -0.00479 -0.00335
O36 -0.00219 -0.00252 0.00079
K1 -0.00052 -0.00433 0.00406
K2 0.00042 0.00126 -0.00094
K3 0.00010 -0.00165 -0.00041
K4 0.02018 0.00119 0.00103
Ag1 -0.00111 0.00074 -0.00072
Ag2 -0.00039 -0.00047 -0.00136
Sb1 0.01537 0.01385 0.01620
Sb2 0.00222 0.00200 0.00093
Sb3 -0.00432 -0.00959 0.00863
Sb4 0.00216 -0.00318 -0.00168
Sb5 -0.00186 0.00240 -0.00315
Sb6 0.00652 0.00755 -0.01556
Sb7 -0.00139 -0.00631 -0.00235
Sb8 0.00133 -0.00394 0.00370
Sb9 -0.00138 0.00615 0.01061
Sb10 -0.00423 0.00812 -0.01279
Sb11 0.00220 0.00609 0.00141
Sb12 -0.00165 0.00712 -0.00142
Hg1 -0.00145 -0.00243 -0.00002
Hg2 -0.00245 0.00257 0.00184
Hg3 -0.00022 -0.00089 0.00116
Hg4 -0.00093 -0.00019 -0.00094
Tl1 0.00085 -0.00028 0.00002
Tl2 -0.05585 -0.00471 -0.01800

Tl2 moved by -0.01500 0.00000 0.00000
O1 0.00225 -0.00008 -0.00003
O2 0.00151 0.00069 0.00285
O3 -0.00060 -0.00033 0.00016
O4 -0.01362 -0.00619 -0.01193
O5 0.00452 -0.00209 0.00077
O6 -0.00296 -0.00043 0.00385
O7 -0.00215 -0.00092 -0.00055
O8 0.00035 0.00008 0.00095
O9 0.00205 0.00117 -0.00328
O10 0.00068 0.00144 0.00162
O11 0.00032 0.00043 -0.00047
O12 -0.00612 -0.00019 -0.00602
O13 0.00037 -0.00032 -0.00042
O14 0.00059 0.00092 -0.00150
O15 0.00510 -0.00221 -0.00126
O16 0.00026 -0.00007 -0.00129
O17 0.00076 -0.00132 -0.00125
O18 -0.00853 -0.00287 0.00509
O19 -0.00180 -0.00170 0.00031
O20 -0.00044 -0.00004 0.00128
O21 0.00165 0.00090 0.00294
O22 -0.00337 0.00155 0.00511
O23 0.00269 -0.00132 0.00453
O24 0.00206 0.00006 -0.00048
O25 -0.00090 -0.00007 -0.00077
O26 0.00042 0.00870 0.00060
O27 -0.00158 0.00169 -0.00004
O28 0.00147 0.00341 -0.00087
O29 -0.00165 0.00263 -0.00022
O30 0.00238 0.00259 -0.00097
O31 0.00039 -0.00010 -0.00063
O32 0.00044 0.00467 -0.00192
O33 -0.00233 0.00250 -0.00213
O34 0.00230 0.00349 0.00302
O35 -0.00134 0.00491 -0.00212
O36 0.00275 0.00300 -0.00100
K1 -0.00093 0.00524 -0.00505
K2 0.00074 0.00069 -0.00088
K3 -0.00126 0.00045 0.00056
K4 -0.02166 -0.00126 0.00019
Ag1 -0.00092 0.00071 -0.00084
Ag2 -0.00082 -0.00129 -0.00136
Sb1 -0.01320 -0.01372 -0.01529
Sb2 0.00077 0.00084 -0.00425
Sb3 0.00555 0.00616 -0.00914
Sb4 -0.00467 0.00153 0.00423
Sb5 -0.00193 0.00248 -0.00071
Sb6 -0.00751 -0.00795 0.01785
Sb7 0.00449 0.00285 0.00174
Sb8 -0.00273 0.00028 -0.00056
Sb9 0.00012 -0.00733 -0.01157
Sb10 0.00200 -0.00765 0.01119
Sb11 -0.00255 -0.00357 0.00150
Sb12 0.00400 -0.00541 0.00042
Hg1 -0.00054 0.00148 0.00277
Hg2 -0.00145 0.00139 0.00098
Hg3 -0.00008 -0.00043 0.00089
Hg4 -0.00160 -0.00069 -0.00114
Tl1 0.00059 -0.00124 -0.00077
Tl2 0.05572 0.00183 0.01529

Tl2 moved by -0.00003 0.01500 0.00000
O1 0.00047 0.00391 -0.00043
O2 -0.00029 -0.00120 -0.00168
O3 -0.00096 -0.00005 -0.00065
O4 0.00336 0.00523 -0.00483
O5 -0.00308 0.00305 -0.00209
O6 -0.00302 -0.00057 -0.00109
O7 -0.00014 0.00330 0.00089
O8 0.00009 -0.00300 0.00447
O9 -0.00416 0.00226 0.00486
O10 0.00038 0.00124 0.00463
O11 0.00042 0.00012 0.00161
O12 0.00144 0.00418 0.00611
O13 -0.00013 0.00225 -0.00072
O14 -0.00053 -0.00016 0.00232
O15 -0.00060 0.00337 0.00264
O16 0.00033 -0.00040 0.00186
O17 0.00041 -0.00165 -0.00015
O18 0.00016 0.00568 0.00741
O19 -0.00091 0.00082 -0.00035
O20 -0.00108 -0.00161 -0.00235
O21 0.00157 0.00036 0.00029
O22 0.00211 0.00502 -0.00591
O23 -0.00234 0.00102 -0.00266
O24 0.00180 -0.00049 -0.00391
O25 0.00113 -0.00421 -0.00089
O26 0.00013 0.00906 -0.00089
O27 0.00316 -0.00685 0.00095
O28 -0.00288 -0.00419 -0.00227
O29 0.00245 -0.00556 -0.00068
O30 -0.00211 -0.00474 0.00033
O31 -0.00072 -0.00426 -0.00109
O32 -0.00809 -0.00109 0.00097
O33 -0.00074 -0.00622 0.00039
O34 -0.00237 -0.00175 0.00133
O35 0.00124 -0.00599 -0.00484
O36 -0.00103 -0.00289 0.00050
K1 -0.00594 0.00591 -0.00969
K2 0.00039 0.00180 -0.00136
K3 -0.00233 0.00086 0.00138
K4 0.00540 -0.00386 0.00099
Ag1 -0.00124 0.00071 -0.00036
Ag2 -0.00051 0.00005 -0.00125
Sb1 0.01485 0.00782 0.01334
Sb2 0.00249 0.00142 0.00217
Sb3 -0.00549 -0.01858 -0.00566
Sb4 0.00052 -0.00623 -0.00116
Sb5 -0.00081 0.00338 -0.00592
Sb6 0.00863 0.00500 -0.01182
Sb7 -0.00246 -0.01298 0.00169
Sb8 0.00063 -0.00603 0.00316
Sb9 0.00406 0.01291 0.01592
Sb10 0.00708 0.02125 -0.01701
Sb11 -0.00032 0.00972 0.00167
Sb12 0.00008 0.01570 -0.00080
Hg1 -0.00426 0.00114 0.00488
Hg2 -0.00209 0.00400 0.00214
Hg3 -0.00041 -0.00042 0.00054
Hg4 -0.00210 0.00148 -0.00143
Tl1 0.00119 -0.00004 -0.00022
Tl2 -0.00284 -0.03896 0.00467

Tl2 moved by 0.00003 -0.01500 0.00000
O1 0.00028 -0.00116 -0.00141
O2 0.00145 0.00072 0.00371
O3 -0.00078 -0.00073 0.00032
O4 -0.00303 -0.00632 0.00437
O5 0.00385 -0.00261 0.00137
O6 -0.00294 -0.00098 0.00396
O7 0.00001 -0.00293 -0.00032
O8 0.00131 0.00288 -0.00136
O9 0.00390 -0.00112 -0.00378
O10 0.00122 0.00192 -0.00114
O11 0.00014 0.00059 -0.00113
O12 0.00049 -0.00556 -0.00747
O13 -0.00012 -0.00146 0.00031
O14 0.00101 0.00166 -0.00333
O15 0.00368 -0.00321 -0.00193
O16 0.00033 0.00020 -0.00258
O17 0.00068 -0.00090 -0.00182
O18 -0.00082 -0.00440 -0.00461
O19 -0.00134 -0.00302 -0.00077
O20 0.00007 0.00067 0.00230
O21 0.00195 0.00072 0.00363
O22 -0.00041 -0.00265 0.00698
O23 0.00366 -0.00334 0.00544
O24 0.00203 0.00018 0.00109
O25 -0.00170 0.00318 -0.00007
O26 -0.00016 -0.00623 0.00171
O27 -0.00218 0.00565 0.00048
O28 0.00170 0.00524 -0.00096
O29 -0.00169 0.00555 -0.00041
O30 0.00290 0.00437 -0.00073
O31 0.00032 0.00165 -0.00056
O32 0.00858 0.00207 -0.00083
O33 0.00001 0.00444 -0.00278
O34 0.00168 0.00359 0.00307
O35 0.00038 0.00617 -0.00066
O36 0.00162 0.00346 -0.00072
K1 0.00435 -0.00498 0.00854
K2 0.00078 0.00015 -0.00047
K3 0.00122 -0.00205 -0.00124
K4 -0.00643 0.00414 0.00025
Ag1 -0.00078 0.00074 -0.00121
Ag2 -0.00071 -0.00183 -0.00148
Sb1 -0.01269 -0.00814 -0.01269
Sb2 0.00048 0.00141 -0.00557
Sb3 0.00683 0.01548 0.00515
Sb4 -0.00304 0.00470 0.00360
Sb5 -0.00301 0.00151 0.00212
Sb6 -0.00957 -0.00569 0.01442
Sb7 0.00562 0.00971 -0.00235
Sb8 -0.00205 0.00247 0.00005
Sb9 -0.00552 -0.01435 -0.01726
Sb10 -0.00962 -0.02118 0.01585
Sb11 -0.00008 -0.00734 0.00124
Sb12 0.00232 -0.01403 -0.00020
Hg1 0.00220 -0.00216 -0.00213
Hg2 -0.00182 -0.00005 0.00069
Hg3 0.00012 -0.00090 0.00153
Hg4 -0.00040 -0.00237 -0.00064
Tl1 0.00024 -0.00149 -0.00054
Tl2 0.00350 0.03795 -0.00706

Tl2 moved by -0.00431 -0.00611 0.01300
O1 -0.00288 0.00160 -0.00345
O2 -0.00040 -0.00277 -0.00099
O3 -0.00007 -0.00221 -0.00236
O4 0.00342 -0.00626 0.01451
O5 0.00033 -0.00335 0.00234
O6 -0.00357 -0.00277 -0.00268
O7 0.00405 -0.00305 -0.00440
O8 0.00198 0.00338 -0.00295
O9 0.00423 0.00236 -0.00135
O10 0.00190 0.00375 -0.00393
O11 -0.00028 0.00264 -0.00338
O12 0.00176 0.00495 -0.00575
O13 0.00275 -0.00223 -0.00312
O14 0.00219 0.00407 -0.00659
O15 0.00391 -0.00138 -0.00164
O16 0.00098 0.00170 -0.00691
O17 0.00019 -0.00002 -0.00460
O18 -0.00187 -0.00030 0.00087
O19 -0.00408 -0.00159 -0.00549
O20 -0.00136 -0.00190 -0.00272
O21 0.00207 -0.00097 -0.00039
O22 -0.00297 -0.00660 0.00021
O23 0.00073 -0.00378 0.00301
O24 0.00128 -0.00203 -0.00468
O25 -0.00112 0.00226 0.00151
O26 -0.00011 -0.00147 0.01017
O27 -0.00125 0.00442 0.00291
O28 0.00041 0.00243 -0.00071
O29 -0.00095 0.00135 0.00109
O30 0.00197 0.00282 0.00107
O31 0.00001 0.00021 0.00110
O32 0.00378 0.00285 0.01099
O33 -0.00002 0.00583 0.00012
O34 0.00088 0.00198 0.00491
O35 0.00054 0.00042 0.00160
O36 0.00129 0.00371 0.00056
K1 0.00633 -0.00934 0.00821
K2 0.00074 0.00004 0.00064
K3 -0.00143 0.00110 -0.00112
K4 -0.00763 0.00182 -0.00463
Ag1 -0.00124 0.00246 0.00072
Ag2 -0.00062 -0.00105 -0.00050
Sb1 0.00646 0.00781 -0.01828
Sb2 0.00259 0.00491 0.00357
Sb3 0.00857 0.00057 0.02934
Sb4 -0.00519 0.00132 0.00772
Sb5 -0.00420 -0.00167 0.00765
Sb6 -0.01793 -0.01719 0.00786
Sb7 0.00287 0.00894 0.02222
Sb8 -0.00114 0.00163 0.00753
Sb9 0.00420 0.00409 -0.01194
Sb10 -0.01248 -0.02458 0.00150
Sb11 0.00008 -0.00403 -0.00243
Sb12 0.00164 -0.00762 -0.00776
Hg1 -0.00320 0.00540 -0.00021
Hg2 -0.00131 0.00154 0.00257
Hg3 0.00034 -0.00233 0.00405
Hg4 0.00005 -0.00300 -0.00127
Tl1 0.00018 -0.00145 0.00185
Tl2 0.00266 0.02060 -0.04622

Tl2 moved by 0.00431 0.00611 -0.01300
O1 0.00361 0.00115 0.00161
O2 0.00156 0.00226 0.00304
O3 -0.00165 0.00141 0.00203
O4 -0.00277 0.00525 -0.01457
O5 0.00040 0.00379 -0.00303
O6 -0.00240 0.00120 0.00553
O7 -0.00413 0.00340 0.00492
O8 -0.00058 -0.00348 0.00610
O9 -0.00448 -0.00116 0.00251
O10 -0.00031 -0.00059 0.00742
O11 0.00085 -0.00194 0.00387
O12 0.00024 -0.00622 0.00451
O13 -0.00306 0.00310 0.00274
O14 -0.00175 -0.00264 0.00564
O15 -0.00092 0.00157 0.00234
O16 -0.00033 -0.00191 0.00630
O17 0.00089 -0.00252 0.00265
O18 0.00148 0.00170 0.00147
O19 0.00190 -0.00056 0.00443
O20 0.00036 0.00096 0.00263
O21 0.00145 0.00206 0.00432
O22 0.00478 0.00924 0.00078
O23 0.00054 0.00153 -0.00033
O24 0.00256 0.00173 0.00187
O25 0.00054 -0.00328 -0.00248
O26 0.00033 0.00479 -0.00929
O27 0.00227 -0.00564 -0.00141
O28 -0.00164 -0.00144 -0.00257
O29 0.00175 -0.00143 -0.00223
O30 -0.00123 -0.00323 -0.00142
O31 -0.00041 -0.00283 -0.00275
O32 -0.00331 -0.00197 -0.01101
O33 -0.00067 -0.00774 -0.00260
O34 -0.00158 -0.00018 -0.00051
O35 0.00113 -0.00021 -0.00707
O36 -0.00074 -0.00320 -0.00081
K1 -0.00805 0.01045 -0.00932
K2 0.00042 0.00194 -0.00246
K3 0.00030 -0.00230 0.00129
K4 0.00670 -0.00162 0.00584
Ag1 -0.00079 -0.00100 -0.00230
Ag2 -0.00060 -0.00073 -0.00225
Sb1 -0.00446 -0.00803 0.01888
Sb2 0.00039 -0.00208 -0.00696
Sb3 -0.00701 -0.00373 -0.02944
Sb4 0.00258 -0.00286 -0.00529
Sb5 0.00043 0.00656 -0.01154
Sb6 0.01741 0.01696 -0.00522
Sb7 0.00021 -0.01265 -0.02329
Sb8 -0.00025 -0.00531 -0.00430
Sb9 -0.00562 -0.00530 0.01111
Sb10 0.00992 0.02465 -0.00320
Sb11 -0.00040 0.00649 0.00536
Sb12 0.00069 0.00928 0.00685
Hg1 0.00120 -0.00638 0.00282
Hg2 -0.00261 0.00238 0.00022
Hg3 -0.00064 0.00102 -0.00202
Hg4 -0.00255 0.00209 -0.00083
Tl1 0.00127 -0.00006 -0.00258
Tl2 -0.00322 -0.02275 0.04396
```

### The stretched cell

Its vectors, as rows in Å, are:

```
 7.3983  -0.0006  -0.0006
-0.0199  10.4133  -0.0007
-3.6762  -5.2100  11.0741
```

It returned this stress in GPa, positive in tension:

```
 1.5592  -0.0005  -0.0007
-0.0005   1.5594   0.0028
-0.0007   0.0028   1.5600
```

So its pressure is -1.5620 GPa from the relaxed cell's 0.0024, at a volume +1.20% from it. The largest force left on an atom is 3.7 meV/Å. Its displaced cells returned these forces in eV/Å, with the shifts in Å:

```
at rest
O1 0.00037 0.00099 -0.00092
O2 0.00053 -0.00001 0.00109
O3 -0.00088 -0.00039 -0.00018
O4 0.00005 -0.00051 -0.00029
O5 0.00036 0.00024 -0.00038
O6 -0.00300 -0.00075 0.00147
O7 -0.00002 0.00036 0.00031
O8 0.00068 -0.00025 0.00154
O9 -0.00020 0.00054 0.00055
O10 0.00083 0.00159 0.00170
O11 0.00022 0.00029 0.00024
O12 0.00098 -0.00055 -0.00079
O13 -0.00017 0.00022 -0.00021
O14 0.00026 0.00091 -0.00043
O15 0.00151 0.00008 0.00034
O16 0.00034 -0.00010 -0.00032
O17 0.00054 -0.00129 -0.00100
O18 -0.00035 0.00059 0.00148
O19 -0.00113 -0.00093 -0.00055
O20 -0.00050 -0.00065 -0.00006
O21 0.00176 0.00056 0.00190
O22 0.00092 0.00134 0.00052
O23 0.00066 -0.00114 0.00134
O24 0.00190 -0.00013 -0.00143
O25 -0.00033 -0.00080 -0.00039
O26 0.00015 0.00198 0.00039
O27 0.00049 -0.00065 0.00076
O28 -0.00062 0.00048 -0.00164
O29 0.00039 -0.00005 -0.00056
O30 0.00038 -0.00020 -0.00016
O31 -0.00019 -0.00117 -0.00085
O32 0.00022 0.00021 0.00008
O33 -0.00032 -0.00090 -0.00120
O34 -0.00032 0.00090 0.00219
O35 0.00067 0.00005 -0.00259
O36 0.00030 0.00031 -0.00013
K1 -0.00063 0.00059 -0.00060
K2 0.00043 0.00082 -0.00083
K3 -0.00048 -0.00044 0.00020
K4 -0.00065 -0.00008 0.00055
Ag1 -0.00097 0.00069 -0.00067
Ag2 -0.00074 -0.00085 -0.00135
Sb1 0.00106 -0.00012 0.00027
Sb2 0.00150 0.00136 -0.00171
Sb3 0.00058 -0.00168 -0.00012
Sb4 -0.00122 -0.00075 0.00122
Sb5 -0.00192 0.00251 -0.00196
Sb6 -0.00052 -0.00029 0.00128
Sb7 0.00156 -0.00177 -0.00027
Sb8 -0.00065 -0.00177 0.00167
Sb9 -0.00070 -0.00064 -0.00050
Sb10 -0.00119 0.00025 -0.00072
Sb11 -0.00016 0.00126 0.00141
Sb12 0.00118 0.00082 -0.00053
Hg1 -0.00076 -0.00045 0.00096
Hg2 -0.00177 0.00185 0.00132
Hg3 -0.00011 -0.00043 0.00124
Hg4 -0.00122 -0.00025 -0.00124
Tl1 0.00074 -0.00075 -0.00035
Tl2 0.00018 -0.00104 -0.00110

O1 moved by 0.01500 0.00000 0.00000
O1 -0.47451 0.00014 -0.00302
O2 -0.00272 -0.00010 0.00077
O3 -0.00232 0.01947 0.01226
O4 -0.00090 -0.02151 0.01405
O5 0.00124 0.01926 -0.01079
O6 -0.00425 -0.02145 -0.01272
O7 0.01826 -0.00004 0.00034
O8 0.00497 -0.00077 0.00164
O9 0.03895 -0.01928 -0.02029
O10 0.03527 0.01789 -0.01580
O11 0.03768 -0.01862 0.02013
O12 0.03610 0.01586 0.01687
O13 0.00110 0.00021 -0.00001
O14 0.00390 0.00122 0.00022
O15 0.00160 0.00015 0.00025
O16 -0.00041 -0.00285 0.00104
O17 0.00019 0.00101 -0.00149
O18 -0.00052 0.00081 0.00214
O19 -0.00246 -0.00083 -0.00047
O20 -0.00274 -0.00072 -0.00022
O21 0.00175 -0.00215 0.00090
O22 0.00095 0.00159 0.00088
O23 0.00077 -0.00121 0.00120
O24 0.00140 0.00311 0.00008
O25 0.00094 -0.00090 -0.00057
O26 0.00378 0.00237 -0.00050
O27 0.00007 0.00179 0.00153
O28 -0.00088 0.00059 -0.00214
O29 0.00056 -0.00009 -0.00030
O30 -0.00043 -0.00315 -0.00163
O31 -0.00164 -0.00112 -0.00088
O32 -0.00186 -0.00002 0.00080
O33 -0.00012 -0.00112 -0.00100
O34 -0.00098 0.00403 0.00062
O35 0.00061 -0.00266 -0.00151
O36 0.00026 0.00045 -0.00045
K1 -0.00054 0.00077 -0.00070
K2 0.00086 0.00063 -0.00353
K3 -0.00036 -0.00029 0.00024
K4 -0.00016 -0.00049 0.00314
Ag1 -0.00474 -0.00005 -0.00093
Ag2 -0.00060 -0.00086 -0.00123
Sb1 0.02271 0.00245 -0.00007
Sb2 0.02465 0.00191 -0.00130
Sb3 0.15709 -0.05078 -0.00071
Sb4 0.16827 0.05707 0.00354
Sb5 -0.02831 0.00317 -0.00367
Sb6 -0.00014 -0.00025 0.00109
Sb7 0.00161 -0.00211 -0.00346
Sb8 -0.00082 -0.00177 0.00346
Sb9 -0.00037 -0.00071 -0.00070
Sb10 -0.02811 0.00115 0.00112
Sb11 -0.00008 0.00114 0.00457
Sb12 0.00096 0.00098 -0.00257
Hg1 -0.00609 -0.00227 0.00059
Hg2 -0.00257 0.00169 0.00083
Hg3 0.00353 -0.00065 0.00150
Hg4 0.00202 -0.00046 -0.00148
Tl1 -0.00074 -0.00060 0.00378
Tl2 -0.00164 -0.00106 -0.00550

O1 moved by -0.01500 0.00000 0.00000
O1 0.47556 -0.01186 0.00093
O2 0.00379 0.00010 0.00140
O3 0.00037 -0.02008 -0.01250
O4 0.00120 0.02068 -0.01475
O5 -0.00070 -0.01862 0.00990
O6 -0.00154 0.02013 0.01579
O7 -0.01831 0.00076 0.00028
O8 -0.00360 0.00014 0.00143
O9 -0.03870 0.01997 0.02072
O10 -0.03418 -0.01501 0.01983
O11 -0.03661 0.01882 -0.01901
O12 -0.03471 -0.01725 -0.01909
O13 -0.00143 0.00023 -0.00041
O14 -0.00338 0.00058 -0.00090
O15 0.00144 -0.00001 0.00043
O16 0.00106 0.00257 -0.00165
O17 0.00093 -0.00366 -0.00049
O18 -0.00020 0.00037 0.00083
O19 0.00020 -0.00103 -0.00066
O20 0.00174 -0.00058 0.00010
O21 0.00178 0.00325 0.00287
O22 0.00090 0.00110 0.00014
O23 0.00054 -0.00106 0.00145
O24 0.00239 -0.00339 -0.00295
O25 -0.00160 -0.00070 -0.00020
O26 -0.00348 0.00158 0.00111
O27 0.00094 -0.00315 -0.00003
O28 -0.00038 0.00034 -0.00115
O29 0.00023 -0.00002 -0.00082
O30 0.00114 0.00267 0.00129
O31 0.00127 -0.00122 -0.00078
O32 0.00230 0.00044 -0.00064
O33 -0.00053 -0.00068 -0.00139
O34 0.00034 -0.00224 0.00378
O35 0.00074 0.00276 -0.00365
O36 0.00036 0.00019 0.00022
K1 -0.00072 0.00040 -0.00050
K2 0.00003 0.00099 0.00189
K3 -0.00061 -0.00059 0.00017
K4 -0.00110 0.00031 -0.00207
Ag1 0.00280 0.00142 -0.00041
Ag2 -0.00084 -0.00084 -0.00146
Sb1 -0.02059 -0.00262 0.00052
Sb2 -0.02166 0.00090 -0.00204
Sb3 -0.17415 0.05450 0.00055
Sb4 -0.15300 -0.05129 -0.00093
Sb5 0.02448 0.00203 -0.00027
Sb6 -0.00091 -0.00032 0.00141
Sb7 0.00154 -0.00140 0.00294
Sb8 -0.00051 -0.00174 -0.00011
Sb9 -0.00103 -0.00056 -0.00025
Sb10 0.02573 -0.00047 -0.00252
Sb11 -0.00020 0.00141 -0.00178
Sb12 0.00136 0.00069 0.00149
Hg1 0.00460 0.00136 0.00132
Hg2 -0.00101 0.00205 0.00180
Hg3 -0.00375 -0.00027 0.00104
Hg4 -0.00448 -0.00007 -0.00107
Tl1 0.00221 -0.00096 -0.00451
Tl2 0.00198 -0.00107 0.00331

O1 moved by -0.00003 0.01500 0.00000
O1 0.00725 -0.11845 -0.00301
O2 0.00080 0.00492 0.00086
O3 0.01000 0.00877 0.00824
O4 -0.01274 0.01007 -0.01186
O5 0.01198 0.00950 -0.00698
O6 -0.01531 0.00893 0.01227
O7 0.00026 -0.00095 0.00008
O8 0.00037 0.00166 0.00147
O9 -0.01009 0.00043 0.00625
O10 0.01033 0.00123 -0.00432
O11 -0.00955 0.00004 -0.00531
O12 0.01015 -0.00119 0.00503
O13 -0.00007 0.00125 -0.00002
O14 0.00025 0.00054 -0.00410
O15 0.00184 -0.00005 -0.00065
O16 0.00037 0.00096 -0.00153
O17 0.00077 -0.00002 -0.00209
O18 -0.00051 0.00060 0.00033
O19 -0.00118 0.00062 -0.00297
O20 -0.00063 0.00017 0.00352
O21 0.00135 0.00428 0.00321
O22 0.00088 0.00148 0.00083
O23 0.00069 -0.00086 0.00177
O24 0.00215 0.00407 -0.00032
O25 -0.00024 -0.00007 -0.00028
O26 0.00015 0.00163 0.00406
O27 0.00076 0.00049 0.00185
O28 -0.00077 0.00043 -0.00031
O29 0.00072 -0.00027 0.00056
O30 0.00037 0.00080 0.00106
O31 -0.00027 0.00033 0.00165
O32 0.00021 0.00098 -0.00318
O33 -0.00030 -0.00064 -0.00154
O34 -0.00002 0.00502 0.00097
O35 0.00010 0.00374 -0.00392
O36 0.00026 0.00040 -0.00028
K1 -0.00064 0.00068 -0.00013
K2 0.00009 0.00238 -0.00128
K3 -0.00049 -0.00032 -0.00036
K4 -0.00097 0.00137 0.00085
Ag1 -0.00170 -0.00138 -0.00132
Ag2 -0.00014 -0.00308 -0.00120
Sb1 0.00033 -0.01318 0.00636
Sb2 0.00194 -0.01267 -0.00775
Sb3 -0.05521 0.04970 0.00018
Sb4 0.05321 0.05060 0.00265
Sb5 -0.00210 -0.00160 -0.00005
Sb6 -0.00050 -0.00117 0.00474
Sb7 0.00242 -0.00469 0.00043
Sb8 -0.00155 -0.00459 0.00229
Sb9 -0.00074 -0.00152 -0.00426
Sb10 -0.00137 -0.00359 -0.00249
Sb11 0.00050 -0.00151 0.00051
Sb12 0.00043 -0.00188 -0.00134
Hg1 -0.00268 -0.00404 0.00035
Hg2 -0.00313 -0.00162 0.00160
Hg3 -0.00032 -0.00136 0.00516
Hg4 -0.00154 -0.00062 -0.00497
Tl1 0.00218 0.00173 -0.00210
Tl2 0.00169 0.00152 0.00078

O1 moved by 0.00003 -0.01500 0.00000
O1 -0.00655 0.12182 0.00113
O2 0.00027 -0.00496 0.00132
O3 -0.01154 -0.00947 -0.00843
O4 0.01255 -0.01101 0.01109
O5 -0.01104 -0.00894 0.00609
O6 0.00905 -0.01037 -0.00916
O7 -0.00031 0.00162 0.00054
O8 0.00098 -0.00213 0.00160
O9 0.00968 0.00069 -0.00521
O10 -0.00869 0.00199 0.00779
O11 0.00999 0.00058 0.00584
O12 -0.00820 0.00014 -0.00669
O13 -0.00026 -0.00080 -0.00040
O14 0.00027 0.00128 0.00326
O15 0.00119 0.00022 0.00132
O16 0.00031 -0.00116 0.00088
O17 0.00031 -0.00254 0.00008
O18 -0.00019 0.00059 0.00264
O19 -0.00109 -0.00250 0.00190
O20 -0.00038 -0.00148 -0.00365
O21 0.00218 -0.00319 0.00059
O22 0.00096 0.00120 0.00022
O23 0.00063 -0.00144 0.00090
O24 0.00165 -0.00436 -0.00253
O25 -0.00041 -0.00152 -0.00049
O26 0.00015 0.00235 -0.00328
O27 0.00022 -0.00177 -0.00032
O28 -0.00047 0.00053 -0.00297
O29 0.00005 0.00018 -0.00168
O30 0.00038 -0.00118 -0.00136
O31 -0.00010 -0.00268 -0.00337
O32 0.00022 -0.00057 0.00336
O33 -0.00035 -0.00117 -0.00087
O34 -0.00061 -0.00324 0.00341
O35 0.00125 -0.00367 -0.00126
O36 0.00035 0.00022 0.00002
K1 -0.00062 0.00049 -0.00106
K2 0.00078 -0.00075 -0.00035
K3 -0.00048 -0.00056 0.00076
K4 -0.00031 -0.00153 0.00021
Ag1 -0.00025 0.00275 -0.00002
Ag2 -0.00135 0.00137 -0.00150
Sb1 0.00179 0.01297 -0.00580
Sb2 0.00107 0.01543 0.00429
Sb3 0.05488 -0.05391 -0.00041
Sb4 -0.05400 -0.05282 -0.00020
Sb5 -0.00172 0.00655 -0.00381
Sb6 -0.00054 0.00059 -0.00219
Sb7 0.00069 0.00115 -0.00097
Sb8 0.00027 0.00106 0.00104
Sb9 -0.00066 0.00024 0.00326
Sb10 -0.00100 0.00400 0.00100
Sb11 -0.00083 0.00404 0.00230
Sb12 0.00194 0.00353 0.00029
Hg1 0.00117 0.00315 0.00156
Hg2 -0.00038 0.00533 0.00103
Hg3 0.00010 0.00041 -0.00259
Hg4 -0.00091 0.00003 0.00240
Tl1 -0.00070 -0.00324 0.00140
Tl2 -0.00134 -0.00360 -0.00299

O1 moved by -0.00432 -0.00612 0.01300
O1 0.13125 0.04639 -0.04513
O2 0.00122 -0.00190 -0.00241
O3 0.00217 0.00009 -0.00554
O4 0.01348 -0.01035 0.00324
O5 -0.01213 -0.01802 0.00565
O6 -0.00544 0.01205 0.00369
O7 -0.00532 0.00109 -0.00253
O8 -0.00041 -0.00108 -0.00300
O9 -0.02021 0.01108 0.00564
O10 -0.02447 -0.00719 0.01081
O11 0.00608 0.00104 -0.00174
O12 -0.00190 -0.00097 -0.00694
O13 -0.00051 0.00013 0.00019
O14 -0.00079 -0.00028 0.00416
O15 0.00140 -0.00011 0.00177
O16 -0.00013 -0.00061 -0.00028
O17 0.00119 -0.00325 -0.00076
O18 -0.00049 0.00033 0.00294
O19 -0.00081 -0.00136 0.00054
O20 0.00016 0.00009 0.00081
O21 0.00141 0.00136 0.00194
O22 0.00084 0.00136 0.00148
O23 0.00064 -0.00107 0.00237
O24 0.00204 -0.00114 -0.00174
O25 -0.00069 -0.00119 0.00002
O26 -0.00089 0.00328 0.00240
O27 -0.00029 -0.00101 -0.00003
O28 -0.00024 0.00070 -0.00080
O29 0.00019 0.00029 -0.00004
O30 0.00138 0.00120 -0.00021
O31 0.00025 -0.00200 -0.00171
O32 0.00073 -0.00107 0.00341
O33 -0.00042 -0.00111 0.00011
O34 -0.00042 -0.00319 0.00374
O35 0.00130 -0.00215 -0.00170
O36 0.00041 0.00007 0.00123
K1 -0.00067 0.00089 -0.00152
K2 -0.00056 -0.00004 -0.00286
K3 -0.00050 -0.00092 -0.00039
K4 0.00038 -0.00018 -0.00329
Ag1 -0.00006 0.00071 -0.00031
Ag2 -0.00111 0.00005 -0.00058
Sb1 -0.00365 0.01255 -0.00235
Sb2 -0.00525 -0.00184 0.00028
Sb3 -0.02508 -0.00752 0.02283
Sb4 -0.06684 -0.03614 0.02309
Sb5 0.00551 0.01304 -0.00215
Sb6 -0.00053 0.00184 -0.00418
Sb7 0.00111 -0.00087 -0.00170
Sb8 -0.00017 -0.00090 -0.00087
Sb9 -0.00087 -0.00206 -0.00304
Sb10 0.00685 -0.00752 -0.00085
Sb11 -0.00025 0.00268 -0.00122
Sb12 0.00133 0.00216 -0.00164
Hg1 0.00283 0.00290 0.00247
Hg2 -0.00054 0.00352 0.00236
Hg3 -0.00096 0.00367 -0.00009
Hg4 -0.00209 -0.00360 0.00091
Tl1 0.00133 -0.00219 -0.00334
Tl2 -0.00076 -0.00174 -0.00317

O1 moved by 0.00432 0.00612 -0.01300
O1 -0.13352 -0.04453 0.04260
O2 -0.00016 0.00187 0.00461
O3 -0.00403 -0.00091 0.00518
O4 -0.01358 0.00937 -0.00377
O5 0.01317 0.01899 -0.00660
O6 -0.00050 -0.01354 -0.00085
O7 0.00529 -0.00042 0.00316
O8 0.00178 0.00057 0.00606
O9 0.02019 -0.01022 -0.00472
O10 0.02555 0.01022 -0.00711
O11 -0.00564 -0.00047 0.00225
O12 0.00401 -0.00005 0.00535
O13 0.00018 0.00031 -0.00061
O14 0.00130 0.00210 -0.00499
O15 0.00162 0.00027 -0.00110
O16 0.00081 0.00040 -0.00036
O17 -0.00009 0.00066 -0.00123
O18 -0.00023 0.00086 0.00002
O19 -0.00145 -0.00051 -0.00164
O20 -0.00117 -0.00140 -0.00096
O21 0.00212 -0.00028 0.00186
O22 0.00100 0.00132 -0.00044
O23 0.00068 -0.00122 0.00029
O24 0.00176 0.00085 -0.00112
O25 0.00004 -0.00041 -0.00079
O26 0.00120 0.00070 -0.00162
O27 0.00126 -0.00027 0.00156
O28 -0.00101 0.00025 -0.00249
O29 0.00059 -0.00038 -0.00107
O30 -0.00063 -0.00162 -0.00013
O31 -0.00064 -0.00034 0.00001
O32 -0.00031 0.00149 -0.00324
O33 -0.00023 -0.00070 -0.00251
O34 -0.00022 0.00502 0.00063
O35 0.00005 0.00222 -0.00348
O36 0.00020 0.00056 -0.00149
K1 -0.00059 0.00029 0.00032
K2 0.00141 0.00165 0.00119
K3 -0.00046 0.00005 0.00080
K4 -0.00169 0.00001 0.00442
Ag1 -0.00188 0.00067 -0.00102
Ag2 -0.00037 -0.00175 -0.00212
Sb1 0.00590 -0.01279 0.00286
Sb2 0.00826 0.00469 -0.00367
Sb3 0.02681 0.00389 -0.02337
Sb4 0.06680 0.03493 -0.01958
Sb5 -0.00930 -0.00800 -0.00176
Sb6 -0.00051 -0.00242 0.00673
Sb7 0.00201 -0.00266 0.00116
Sb8 -0.00112 -0.00262 0.00421
Sb9 -0.00054 0.00078 0.00206
Sb10 -0.00932 0.00798 -0.00059
Sb11 -0.00007 -0.00016 0.00406
Sb12 0.00103 -0.00051 0.00057
Hg1 -0.00439 -0.00382 -0.00058
Hg2 -0.00301 0.00019 0.00027
Hg3 0.00074 -0.00450 0.00260
Hg4 -0.00034 0.00306 -0.00342
Tl1 0.00016 0.00065 0.00264
Tl2 0.00111 -0.00035 0.00095

O2 moved by 0.01500 0.00000 0.00000
O1 -0.00288 0.00126 -0.00108
O2 -0.06556 -0.00786 -0.00170
O3 0.00307 -0.01114 0.00648
O4 0.00442 0.01085 0.00730
O5 0.00646 -0.01024 -0.00766
O6 0.00092 0.01073 -0.00631
O7 0.00380 0.00081 0.00030
O8 0.00089 -0.00074 0.00157
O9 0.00060 -0.00050 0.00046
O10 0.00167 0.00330 0.00154
O11 0.00114 -0.00086 0.00027
O12 0.00187 0.00114 -0.00070
O13 0.00307 0.00014 -0.00015
O14 0.00044 0.00118 -0.00017
O15 0.00148 0.00010 0.00043
O16 0.00103 0.00090 -0.00022
O17 0.00073 -0.00204 -0.00051
O18 -0.00037 0.00084 0.00190
O19 -0.00315 -0.00100 -0.00026
O20 -0.00167 -0.00086 -0.00014
O21 0.00719 -0.00538 -0.01318
O22 0.00050 0.00105 0.00235
O23 0.00036 -0.00088 -0.00010
O24 0.00598 0.00394 0.01650
O25 0.00257 -0.00101 -0.00028
O26 0.00028 0.00228 0.00029
O27 0.00063 -0.00135 0.00013
O28 -0.00072 0.00058 -0.00188
O29 0.00041 -0.00018 -0.00050
O30 0.00087 0.00054 -0.00045
O31 -0.00195 -0.00148 -0.00108
O32 -0.00077 0.00015 0.00063
O33 -0.00061 -0.00061 0.00036
O34 0.00454 0.00460 -0.01310
O35 0.00591 -0.00575 0.01170
O36 -0.00007 0.00014 -0.00153
K1 -0.00078 0.00063 -0.00070
K2 0.00043 0.00107 -0.00150
K3 -0.00065 -0.00036 0.00023
K4 -0.00062 0.00013 0.00113
Ag1 -0.00465 0.00042 -0.00037
Ag2 0.00187 0.00199 -0.00119
Sb1 0.02361 0.00178 0.00157
Sb2 0.02548 0.00247 -0.00095
Sb3 -0.00137 -0.00997 -0.00003
Sb4 -0.00339 0.00700 0.00195
Sb5 -0.00438 0.00216 -0.00205
Sb6 0.00055 -0.00041 0.00094
Sb7 0.00010 -0.00643 -0.00511
Sb8 -0.00176 0.00281 0.00522
Sb9 0.00053 -0.00056 -0.00063
Sb10 -0.00340 -0.00023 -0.00056
Sb11 -0.00126 -0.00248 0.00539
Sb12 0.00007 0.00549 -0.00397
Hg1 -0.00618 -0.00209 -0.00034
Hg2 -0.00644 0.00726 0.00115
Hg3 0.00052 -0.00011 0.00104
Hg4 -0.00063 0.00026 -0.00090
Tl1 0.00001 -0.00157 0.00142
Tl2 -0.00075 -0.00192 -0.00297

O2 moved by -0.01500 0.00000 0.00000
O1 0.00362 0.00075 -0.00076
O2 0.06627 0.00656 0.00385
O3 -0.00484 0.01023 -0.00677
O4 -0.00432 -0.01200 -0.00792
O5 -0.00575 0.01056 0.00683
O6 -0.00691 -0.01235 0.00930
O7 -0.00384 -0.00009 0.00033
O8 0.00046 0.00020 0.00150
O9 -0.00100 0.00158 0.00064
O10 -0.00001 -0.00011 0.00186
O11 -0.00070 0.00145 0.00020
O12 0.00010 -0.00222 -0.00088
O13 -0.00340 0.00030 -0.00027
O14 0.00008 0.00064 -0.00069
O15 0.00154 0.00006 0.00024
O16 -0.00033 -0.00110 -0.00042
O17 0.00035 -0.00053 -0.00149
O18 -0.00034 0.00035 0.00106
O19 0.00088 -0.00086 -0.00084
O20 0.00067 -0.00043 -0.00004
O21 -0.00374 0.00654 0.01723
O22 0.00133 0.00162 -0.00130
O23 0.00097 -0.00141 0.00278
O24 -0.00212 -0.00417 -0.01908
O25 -0.00323 -0.00058 -0.00050
O26 0.00002 0.00169 0.00050
O27 0.00034 0.00006 0.00140
O28 -0.00053 0.00038 -0.00141
O29 0.00037 0.00009 -0.00062
O30 -0.00011 -0.00093 0.00013
O31 0.00158 -0.00086 -0.00062
O32 0.00121 0.00028 -0.00041
O33 -0.00004 -0.00121 -0.00278
O34 -0.00511 -0.00276 0.01723
O35 -0.00464 0.00590 -0.01710
O36 0.00067 0.00047 0.00127
K1 -0.00048 0.00054 -0.00050
K2 0.00043 0.00056 -0.00015
K3 -0.00031 -0.00051 0.00017
K4 -0.00067 -0.00030 -0.00004
Ag1 0.00271 0.00096 -0.00096
Ag2 -0.00295 -0.00324 -0.00150
Sb1 -0.02144 -0.00144 -0.00035
Sb2 -0.02248 0.00088 -0.00318
Sb3 0.00249 0.00655 -0.00021
Sb4 0.00098 -0.00856 0.00047
Sb5 0.00055 0.00285 -0.00185
Sb6 -0.00159 -0.00017 0.00161
Sb7 0.00302 0.00289 0.00456
Sb8 0.00047 -0.00634 -0.00189
Sb9 -0.00194 -0.00072 -0.00036
Sb10 0.00101 0.00071 -0.00090
Sb11 0.00094 0.00501 -0.00257
Sb12 0.00228 -0.00384 0.00291
Hg1 0.00465 0.00121 0.00224
Hg2 0.00282 -0.00355 0.00147
Hg3 -0.00073 -0.00076 0.00144
Hg4 -0.00180 -0.00077 -0.00159
Tl1 0.00147 0.00006 -0.00211
Tl2 0.00111 -0.00016 0.00075

O2 moved by -0.00003 0.01500 0.00000
O1 0.00028 0.00594 -0.00081
O2 -0.00674 -0.12868 0.00273
O3 -0.01046 0.00803 -0.01011
O4 0.01037 0.01030 0.01190
O5 -0.01159 0.00732 0.00998
O6 0.00724 0.01016 -0.01038
O7 0.00005 0.00051 0.00067
O8 0.00084 0.00128 0.00142
O9 -0.00110 0.00428 0.00161
O10 0.00184 0.00592 0.00069
O11 -0.00077 0.00433 -0.00080
O12 0.00213 0.00369 0.00020
O13 -0.00011 0.00036 0.00077
O14 0.00032 0.00208 -0.00104
O15 0.00112 0.00066 0.00135
O16 0.00116 0.00148 0.00011
O17 -0.00023 -0.00048 -0.00093
O18 -0.00030 0.00107 0.00287
O19 -0.00121 -0.00090 0.00041
O20 -0.00057 -0.00170 -0.00473
O21 -0.00468 -0.00039 0.01206
O22 0.00024 0.00066 0.00238
O23 0.00128 -0.00204 0.00295
O24 0.00778 -0.00235 0.01171
O25 -0.00028 -0.00040 -0.00158
O26 0.00022 0.00311 0.00098
O27 -0.00027 0.00015 0.00087
O28 -0.00059 0.00099 -0.00315
O29 -0.00002 0.00058 -0.00163
O30 0.00120 0.00141 -0.00071
O31 -0.00026 -0.00104 -0.00175
O32 0.00001 -0.00080 0.00419
O33 0.00027 -0.00175 -0.00290
O34 0.00519 -0.00087 -0.01014
O35 -0.00522 -0.00053 -0.01268
O36 -0.00035 -0.00026 -0.00203
K1 -0.00070 0.00065 -0.00070
K2 0.00052 0.00001 0.00057
K3 -0.00054 -0.00040 0.00034
K4 -0.00061 -0.00081 -0.00071
Ag1 -0.00052 0.00431 0.00037
Ag2 0.00281 0.00006 -0.00160
Sb1 0.00289 0.05284 0.03967
Sb2 0.00184 0.05682 -0.04254
Sb3 -0.00394 -0.01664 -0.00032
Sb4 0.00269 -0.01458 0.00001
Sb5 -0.00214 -0.00295 -0.00111
Sb6 -0.00041 0.00065 0.00063
Sb7 0.00097 -0.00423 -0.00431
Sb8 -0.00018 -0.00371 -0.00140
Sb9 -0.00056 0.00045 0.00036
Sb10 -0.00161 -0.00511 -0.00160
Sb11 -0.00059 -0.00139 0.00557
Sb12 0.00153 -0.00145 0.00262
Hg1 0.00070 0.00668 0.00043
Hg2 0.00314 0.00026 0.00074
Hg3 -0.00008 -0.00007 0.00011
Hg4 -0.00103 0.00037 -0.00009
Tl1 -0.00016 -0.00184 0.00322
Tl2 -0.00078 -0.00205 -0.00476

O2 moved by 0.00003 -0.01500 0.00000
O1 0.00047 -0.00394 -0.00104
O2 0.00745 0.12802 -0.00076
O3 0.00889 -0.00889 0.00998
O4 -0.01049 -0.01144 -0.01275
O5 0.01250 -0.00692 -0.01097
O6 -0.01345 -0.01178 0.01358
O7 -0.00009 0.00020 -0.00004
O8 0.00050 -0.00181 0.00165
O9 0.00070 -0.00320 -0.00051
O10 -0.00019 -0.00274 0.00271
O11 0.00122 -0.00375 0.00127
O12 -0.00017 -0.00478 -0.00179
O13 -0.00022 0.00008 -0.00119
O14 0.00021 -0.00026 0.00019
O15 0.00191 -0.00050 -0.00067
O16 -0.00048 -0.00170 -0.00074
O17 0.00131 -0.00211 -0.00106
O18 -0.00041 0.00012 0.00009
O19 -0.00105 -0.00098 -0.00151
O20 -0.00043 0.00041 0.00458
O21 0.00818 0.00142 -0.00825
O22 0.00160 0.00202 -0.00134
O23 0.00004 -0.00025 -0.00028
O24 -0.00395 0.00200 -0.01456
O25 -0.00038 -0.00120 0.00081
O26 0.00008 0.00086 -0.00019
O27 0.00125 -0.00146 0.00065
O28 -0.00066 -0.00003 -0.00013
O29 0.00079 -0.00067 0.00052
O30 -0.00045 -0.00181 0.00038
O31 -0.00012 -0.00132 0.00006
O32 0.00043 0.00124 -0.00399
O33 -0.00092 -0.00006 0.00050
O34 -0.00581 0.00258 0.01451
O35 0.00654 0.00055 0.00751
O36 0.00096 0.00088 0.00178
K1 -0.00056 0.00052 -0.00050
K2 0.00034 0.00162 -0.00223
K3 -0.00042 -0.00048 0.00007
K4 -0.00068 0.00064 0.00180
Ag1 -0.00143 -0.00295 -0.00171
Ag2 -0.00390 -0.00151 -0.00109
Sb1 -0.00080 -0.05259 -0.04078
Sb2 0.00114 -0.05367 0.04095
Sb3 0.00512 0.01330 0.00008
Sb4 -0.00516 0.01308 0.00244
Sb5 -0.00169 0.00798 -0.00279
Sb6 -0.00063 -0.00124 0.00192
Sb7 0.00217 0.00073 0.00381
Sb8 -0.00113 0.00021 0.00477
Sb9 -0.00085 -0.00173 -0.00136
Sb10 -0.00078 0.00561 0.00015
Sb11 0.00029 0.00396 -0.00280
Sb12 0.00081 0.00314 -0.00372
Hg1 -0.00221 -0.00758 0.00149
Hg2 -0.00662 0.00348 0.00187
Hg3 -0.00014 -0.00075 0.00238
Hg4 -0.00141 -0.00082 -0.00240
Tl1 0.00165 0.00033 -0.00394
Tl2 0.00115 -0.00003 0.00257

O2 moved by -0.00432 -0.00612 0.01300
O1 0.00108 -0.00130 -0.00464
O2 0.01986 0.06042 -0.35333
O3 0.01255 -0.01658 -0.00222
O4 0.00591 0.00930 -0.01088
O5 -0.00867 0.01582 -0.00660
O6 -0.01965 -0.02586 0.00524
O7 -0.00135 0.00028 -0.00467
O8 0.00067 -0.00125 -0.00245
O9 -0.00084 0.00078 -0.00099
O10 -0.00108 -0.00288 0.00093
O11 0.00144 -0.00295 -0.00051
O12 0.00150 -0.00074 -0.00242
O13 -0.00085 0.00344 0.00243
O14 0.00003 0.00016 0.00293
O15 0.00076 0.00275 0.00306
O16 0.00091 0.00266 -0.00211
O17 -0.00021 0.00207 -0.00346
O18 0.00017 0.00310 0.00442
O19 -0.00072 0.00270 -0.00019
O20 -0.00067 -0.00326 0.00997
O21 -0.01587 0.01712 0.02713
O22 0.00035 0.00091 0.00469
O23 0.00137 -0.00180 0.00606
O24 0.01544 0.01378 0.01501
O25 -0.00103 -0.00380 0.00279
O26 0.00025 0.00152 0.00350
O27 0.00159 -0.00434 -0.00087
O28 -0.00109 -0.00244 0.00285
O29 0.00154 -0.00321 0.00314
O30 -0.00102 -0.00442 -0.00117
O31 0.00000 -0.00464 0.00058
O32 0.00080 0.00419 0.00657
O33 -0.00140 0.00043 0.00441
O34 -0.02131 -0.01269 0.03664
O35 0.01807 -0.01204 0.02317
O36 0.00156 0.00118 0.00647
K1 -0.00060 -0.00013 -0.00221
K2 0.00014 0.00235 -0.00309
K3 -0.00039 0.00020 -0.00157
K4 -0.00042 -0.00107 -0.00087
Ag1 -0.00143 -0.00005 0.00091
Ag2 -0.00289 -0.00234 0.00509
Sb1 -0.00470 0.01068 0.09401
Sb2 -0.00341 -0.06230 0.13650
Sb3 0.00315 0.00697 0.02178
Sb4 -0.00276 0.00311 0.02264
Sb5 -0.00134 0.00422 -0.00045
Sb6 -0.00028 -0.00454 -0.00745
Sb7 0.00140 -0.01342 -0.00920
Sb8 0.00015 -0.01553 -0.00911
Sb9 -0.00150 0.00281 -0.00984
Sb10 -0.00061 0.00357 0.00071
Sb11 0.00129 0.01683 -0.01317
Sb12 0.00005 0.01415 -0.01285
Hg1 0.00430 -0.00303 0.00629
Hg2 -0.00067 0.00055 0.00968
Hg3 -0.00040 -0.00246 0.00449
Hg4 -0.00114 0.00147 0.00099
Tl1 0.00280 0.00224 -0.00602
Tl2 -0.00079 -0.00272 -0.00275

O2 moved by 0.00432 0.00612 -0.01300
O1 -0.00033 0.00328 0.00275
O2 -0.01903 -0.05146 0.34682
O3 -0.01401 0.01553 0.00172
O4 -0.00563 -0.01002 0.01042
O5 0.00928 -0.01528 0.00597
O6 0.01315 0.02365 -0.00222
O7 0.00129 0.00046 0.00522
O8 0.00068 0.00072 0.00549
O9 0.00043 0.00032 0.00209
O10 0.00272 0.00601 0.00245
O11 -0.00099 0.00352 0.00097
O12 0.00049 -0.00030 0.00083
O13 0.00048 -0.00296 -0.00282
O14 0.00049 0.00165 -0.00379
O15 0.00226 -0.00258 -0.00237
O16 -0.00021 -0.00283 0.00143
O17 0.00127 -0.00458 0.00142
O18 -0.00088 -0.00190 -0.00143
O19 -0.00152 -0.00453 -0.00090
O20 -0.00034 0.00197 -0.01015
O21 0.01877 -0.01551 -0.02265
O22 0.00148 0.00177 -0.00360
O23 -0.00003 -0.00051 -0.00332
O24 -0.01124 -0.01373 -0.01766
O25 0.00042 0.00222 -0.00357
O26 0.00006 0.00246 -0.00267
O27 -0.00061 0.00307 0.00243
O28 -0.00016 0.00339 -0.00611
O29 -0.00076 0.00312 -0.00423
O30 0.00178 0.00406 0.00089
O31 -0.00040 0.00232 -0.00226
O32 -0.00038 -0.00377 -0.00628
O33 0.00076 -0.00226 -0.00682
O34 0.02140 0.01476 -0.03320
O35 -0.01714 0.01216 -0.02861
O36 -0.00098 -0.00058 -0.00677
K1 -0.00067 0.00130 0.00100
K2 0.00072 -0.00071 0.00143
K3 -0.00057 -0.00108 0.00196
K4 -0.00087 0.00090 0.00193
Ag1 -0.00050 0.00143 -0.00223
Ag2 0.00159 0.00082 -0.00770
Sb1 0.00635 -0.01446 -0.10019
Sb2 0.00702 0.05897 -0.12473
Sb3 -0.00202 -0.01035 -0.02167
Sb4 0.00035 -0.00467 -0.02002
Sb5 -0.00247 0.00081 -0.00341
Sb6 -0.00074 0.00398 0.00997
Sb7 0.00174 0.00981 0.00861
Sb8 -0.00145 0.01186 0.01234
Sb9 0.00008 -0.00409 0.00877
Sb10 -0.00180 -0.00311 -0.00218
Sb11 -0.00159 -0.01438 0.01599
Sb12 0.00227 -0.01249 0.01174
Hg1 -0.00581 0.00217 -0.00442
Hg2 -0.00293 0.00322 -0.00695
Hg3 0.00017 0.00157 -0.00196
Hg4 -0.00130 -0.00200 -0.00350
Tl1 -0.00128 -0.00373 0.00528
Tl2 0.00114 0.00061 0.00047

O3 moved by 0.01500 0.00000 0.00000
O1 -0.00081 0.01173 0.00727
O2 0.00450 -0.00959 0.01304
O3 -0.17534 0.09981 0.04305
O4 0.00381 0.00165 0.00104
O5 -0.00764 0.00414 -0.00347
O6 0.02869 0.00484 0.00522
O7 0.03549 -0.01027 -0.01596
O8 0.00132 -0.00085 0.00047
O9 -0.00129 -0.00058 -0.00129
O10 0.00429 0.00292 0.00224
O11 0.00561 -0.01751 0.00261
O12 0.00287 -0.00274 -0.00252
O13 0.00034 0.00054 0.00022
O14 0.00057 0.00079 0.00129
O15 0.00199 -0.00054 0.00028
O16 -0.00112 -0.00371 0.00136
O17 0.00138 -0.00192 -0.00034
O18 -0.00062 0.00015 0.00139
O19 -0.00148 -0.00163 -0.00039
O20 0.00378 -0.00622 -0.01705
O21 0.00658 -0.00516 0.00068
O22 -0.00012 -0.00009 -0.00003
O23 0.00195 -0.00303 0.00060
O24 -0.00747 -0.00137 -0.00358
O25 -0.00017 -0.00050 -0.00079
O26 0.00013 0.00172 -0.00094
O27 0.00096 -0.00123 -0.00039
O28 0.00099 0.00218 -0.00323
O29 -0.00050 0.00104 -0.00224
O30 -0.00001 -0.00076 -0.00090
O31 -0.00019 -0.00114 -0.00119
O32 -0.00002 0.00061 -0.00068
O33 -0.00070 -0.00023 -0.00090
O34 -0.00146 0.00097 0.00353
O35 0.00251 -0.00081 -0.00112
O36 0.00054 0.00070 0.00066
K1 -0.00064 0.00055 -0.00057
K2 0.00276 -0.00099 -0.00165
K3 -0.00048 -0.00040 0.00012
K4 -0.00057 0.00015 0.00100
Ag1 0.00336 0.00130 -0.00051
Ag2 0.00076 0.00066 -0.00131
Sb1 0.00349 -0.00624 -0.01033
Sb2 0.08668 -0.04571 -0.01232
Sb3 -0.02162 -0.00791 -0.01326
Sb4 0.03310 -0.01321 -0.00624
Sb5 -0.00860 0.00742 -0.00464
Sb6 -0.00042 -0.00033 0.00064
Sb7 0.00321 0.00131 0.00012
Sb8 -0.00258 0.00106 0.00174
Sb9 0.00038 0.00257 0.00917
Sb10 -0.00100 0.00189 0.00202
Sb11 0.00009 0.00069 0.00206
Sb12 0.00089 0.00065 0.00028
Hg1 0.00005 -0.00454 0.00326
Hg2 -0.00465 0.00254 0.00081
Hg3 0.00051 -0.00009 0.00143
Hg4 -0.00133 -0.00029 -0.00144
Tl1 -0.00265 -0.00382 0.00200
Tl2 -0.00009 -0.00115 -0.00034

O3 moved by -0.01500 0.00000 0.00000
O1 0.00188 -0.00980 -0.00912
O2 -0.00341 0.00975 -0.01114
O3 0.17877 -0.10734 -0.04555
O4 -0.00366 -0.00265 -0.00166
O5 0.00837 -0.00376 0.00301
O6 -0.03569 -0.00650 -0.00235
O7 -0.03498 0.01071 0.01606
O8 0.00002 0.00036 0.00261
O9 0.00085 0.00171 0.00245
O10 -0.00265 0.00019 0.00116
O11 -0.00538 0.01811 -0.00215
O12 -0.00086 0.00163 0.00093
O13 -0.00065 -0.00008 -0.00064
O14 -0.00006 0.00103 -0.00217
O15 0.00103 0.00071 0.00040
O16 0.00181 0.00354 -0.00201
O17 -0.00030 -0.00064 -0.00165
O18 -0.00009 0.00105 0.00158
O19 -0.00078 -0.00022 -0.00072
O20 -0.00488 0.00497 0.01739
O21 -0.00308 0.00626 0.00310
O22 0.00198 0.00280 0.00109
O23 -0.00065 0.00077 0.00208
O24 0.01139 0.00119 0.00074
O25 -0.00049 -0.00110 0.00002
O26 0.00017 0.00226 0.00176
O27 0.00002 -0.00006 0.00192
O28 -0.00225 -0.00124 0.00000
O29 0.00129 -0.00116 0.00115
O30 0.00076 0.00036 0.00059
O31 -0.00018 -0.00121 -0.00049
O32 0.00047 -0.00020 0.00088
O33 0.00005 -0.00158 -0.00153
O34 0.00084 0.00079 0.00085
O35 -0.00116 0.00090 -0.00408
O36 0.00006 -0.00010 -0.00090
K1 -0.00062 0.00062 -0.00062
K2 -0.00190 0.00272 -0.00007
K3 -0.00048 -0.00049 0.00028
K4 -0.00072 -0.00033 0.00006
Ag1 -0.00460 0.00055 -0.00068
Ag2 -0.00224 -0.00237 -0.00138
Sb1 -0.00154 0.00613 0.01089
Sb2 -0.08931 0.05472 0.01106
Sb3 0.02257 0.00483 0.01319
Sb4 -0.03547 0.01160 0.00857
Sb5 0.00488 -0.00247 0.00076
Sb6 -0.00061 -0.00025 0.00190
Sb7 -0.00007 -0.00489 -0.00066
Sb8 0.00128 -0.00463 0.00160
Sb9 -0.00180 -0.00390 -0.01027
Sb10 -0.00137 -0.00142 -0.00348
Sb11 -0.00039 0.00187 0.00070
Sb12 0.00146 0.00102 -0.00134
Hg1 -0.00149 0.00366 -0.00134
Hg2 0.00113 0.00117 0.00182
Hg3 -0.00074 -0.00079 0.00106
Hg4 -0.00112 -0.00022 -0.00106
Tl1 0.00418 0.00235 -0.00276
Tl2 0.00045 -0.00093 -0.00187

O3 moved by -0.00003 0.01500 0.00000
O1 0.01994 0.01004 0.01039
O2 -0.01027 0.00852 -0.01720
O3 0.10467 -0.22907 -0.09747
O4 -0.00195 -0.00664 0.00181
O5 0.00383 -0.01061 0.00313
O6 -0.00570 -0.01371 -0.00457
O7 -0.01839 -0.00166 0.00525
O8 -0.00094 0.00452 0.00350
O9 -0.00212 0.00488 0.00645
O10 -0.00010 0.00197 -0.00055
O11 -0.01892 0.03265 -0.00303
O12 0.00363 0.00232 0.00275
O13 0.00270 0.00286 0.00139
O14 -0.00117 0.00197 -0.00495
O15 0.00075 0.00203 0.00126
O16 0.00423 0.01046 -0.00446
O17 -0.00034 0.00154 -0.00254
O18 0.00007 0.00245 0.00244
O19 -0.00397 0.00299 -0.00006
O20 -0.00635 -0.00177 0.01377
O21 -0.00358 0.00362 0.00228
O22 0.00058 0.00114 0.00445
O23 0.00016 -0.00025 0.00294
O24 0.00191 0.03981 0.01886
O25 -0.00038 -0.00055 -0.00079
O26 0.00009 0.00251 0.00418
O27 -0.00014 0.00109 0.00202
O28 -0.00179 -0.00094 0.00071
O29 0.00138 -0.00194 0.00059
O30 0.00094 0.00135 0.00105
O31 -0.00023 -0.00097 -0.00022
O32 0.00044 -0.00067 0.00168
O33 -0.00030 -0.00120 -0.00343
O34 0.00064 0.00029 0.00079
O35 -0.00025 0.00098 -0.00595
O36 -0.00045 -0.00065 -0.00082
K1 -0.00102 0.00003 -0.00028
K2 0.00034 0.00894 -0.00353
K3 -0.00065 -0.00014 -0.00070
K4 -0.00055 -0.00025 -0.00109
Ag1 0.00069 0.00696 0.00238
Ag2 -0.00272 -0.00447 0.00126
Sb1 -0.00212 0.01260 0.01173
Sb2 -0.05265 0.07905 0.01751
Sb3 -0.00670 0.00788 0.00335
Sb4 -0.00974 0.06632 0.04130
Sb5 0.00919 -0.01323 0.00439
Sb6 0.00018 -0.00209 0.00250
Sb7 -0.00277 -0.01646 -0.01201
Sb8 -0.00027 -0.00648 0.00096
Sb9 -0.00105 -0.00151 -0.01053
Sb10 -0.00101 -0.00541 -0.00546
Sb11 0.00024 0.00133 0.00048
Sb12 0.00092 0.00017 0.00035
Hg1 -0.00045 0.00376 0.00066
Hg2 0.00025 -0.00158 0.00200
Hg3 -0.00062 -0.00449 0.00324
Hg4 -0.00115 -0.00222 -0.00211
Tl1 0.00297 0.00262 0.00099
Tl2 0.00010 -0.00070 -0.00307

O3 moved by 0.00003 -0.01500 0.00000
O1 -0.01961 -0.00823 -0.01248
O2 0.01111 -0.00839 0.01905
O3 -0.10310 0.22867 0.10038
O4 0.00205 0.00564 -0.00237
O5 -0.00310 0.01116 -0.00369
O6 -0.00009 0.01222 0.00753
O7 0.01850 0.00257 -0.00463
O8 0.00233 -0.00507 -0.00050
O9 0.00170 -0.00375 -0.00531
O10 0.00180 0.00126 0.00396
O11 0.01981 -0.03306 0.00363
O12 -0.00169 -0.00341 -0.00435
O13 -0.00296 -0.00243 -0.00180
O14 0.00172 -0.00013 0.00417
O15 0.00227 -0.00186 -0.00057
O16 -0.00354 -0.01066 0.00383
O17 0.00143 -0.00413 0.00054
O18 -0.00077 -0.00125 0.00055
O19 0.00162 -0.00482 -0.00101
O20 0.00532 0.00030 -0.01390
O21 0.00713 -0.00259 0.00148
O22 0.00124 0.00150 -0.00336
O23 0.00117 -0.00206 -0.00027
O24 0.00196 -0.03887 -0.02116
O25 -0.00028 -0.00105 0.00002
O26 0.00020 0.00145 -0.00339
O27 0.00111 -0.00239 -0.00051
O28 0.00054 0.00189 -0.00402
O29 -0.00061 0.00185 -0.00172
O30 -0.00019 -0.00176 -0.00138
O31 -0.00014 -0.00138 -0.00148
O32 0.00000 0.00108 -0.00149
O33 -0.00034 -0.00061 0.00103
O34 -0.00126 0.00148 0.00359
O35 0.00159 -0.00088 0.00076
O36 0.00106 0.00129 0.00056
K1 -0.00023 0.00114 -0.00093
K2 0.00056 -0.00750 0.00217
K3 -0.00032 -0.00074 0.00111
K4 -0.00074 0.00008 0.00217
Ag1 -0.00228 -0.00537 -0.00362
Ag2 0.00124 0.00277 -0.00392
Sb1 0.00414 -0.01274 -0.01121
Sb2 0.05011 -0.07263 -0.01925
Sb3 0.00791 -0.01142 -0.00369
Sb4 0.00896 -0.07219 -0.04446
Sb5 -0.01317 0.01830 -0.00833
Sb6 -0.00123 0.00149 0.00000
Sb7 0.00585 0.01288 0.01132
Sb8 -0.00101 0.00298 0.00237
Sb9 -0.00032 0.00028 0.00959
Sb10 -0.00138 0.00590 0.00406
Sb11 -0.00055 0.00120 0.00234
Sb12 0.00143 0.00148 -0.00140
Hg1 -0.00103 -0.00461 0.00122
Hg2 -0.00377 0.00533 0.00063
Hg3 0.00044 0.00363 -0.00075
Hg4 -0.00129 0.00173 -0.00036
Tl1 -0.00151 -0.00417 -0.00168
Tl2 0.00026 -0.00139 0.00086

O3 moved by -0.00432 -0.00612 0.01300
O1 0.00343 0.00144 -0.00631
O2 0.00944 -0.00931 0.00087
O3 0.04570 -0.02121 -0.12529
O4 0.00102 0.00005 -0.00054
O5 0.00182 -0.00122 0.02371
O6 -0.01476 -0.00229 -0.00678
O7 -0.01811 0.00810 0.00420
O8 0.00113 -0.00149 -0.00011
O9 -0.00085 0.00340 0.00230
O10 0.00096 0.00194 -0.00077
O11 0.00425 -0.00537 -0.00430
O12 0.00096 0.00144 0.00039
O13 0.00019 0.00077 -0.00043
O14 0.00129 -0.00049 -0.00055
O15 0.00112 0.00050 0.00119
O16 0.00051 0.00016 -0.00113
O17 0.00059 -0.00138 -0.00203
O18 -0.00016 0.00076 0.00267
O19 -0.00147 -0.00053 -0.00109
O20 -0.01155 0.00942 0.02158
O21 0.00042 0.00233 -0.00037
O22 0.00217 0.00381 0.00120
O23 -0.00120 0.00199 0.00211
O24 0.00580 0.00420 -0.00468
O25 -0.00068 -0.00180 0.00130
O26 0.00012 0.00295 0.00292
O27 0.00031 -0.00063 0.00202
O28 -0.00229 -0.00143 0.00236
O29 0.00136 -0.00083 0.00334
O30 0.00042 -0.00024 0.00103
O31 0.00004 -0.00176 0.00062
O32 0.00140 -0.00081 0.00471
O33 0.00095 -0.00240 0.00202
O34 -0.00100 -0.00255 0.00441
O35 0.00136 -0.00142 0.00005
O36 0.00015 -0.00038 0.00133
K1 -0.00009 0.00160 -0.00154
K2 -0.00272 -0.00629 0.00984
K3 -0.00069 -0.00094 -0.00056
K4 -0.00043 -0.00121 -0.00119
Ag1 -0.00534 -0.00114 0.00022
Ag2 -0.00011 0.00007 -0.00036
Sb1 -0.00830 0.00660 -0.00675
Sb2 -0.00693 -0.00575 0.02661
Sb3 0.00701 -0.00116 0.00915
Sb4 -0.01462 0.01889 0.05739
Sb5 -0.00383 0.00445 0.00041
Sb6 -0.00125 0.00226 -0.00285
Sb7 0.00106 -0.00412 -0.00046
Sb8 0.00002 -0.00385 0.00332
Sb9 -0.00152 -0.00669 -0.01352
Sb10 -0.00121 -0.00178 -0.00254
Sb11 0.00054 0.00458 -0.00398
Sb12 0.00073 0.00326 -0.00644
Hg1 0.00317 0.00407 0.00032
Hg2 -0.00153 0.00336 0.00314
Hg3 0.00015 -0.00029 0.00239
Hg4 -0.00127 -0.00038 -0.00156
Tl1 0.00242 0.00028 -0.00009
Tl2 -0.00005 -0.00157 -0.00295

O3 moved by 0.00432 0.00612 -0.01300
O1 -0.00267 0.00062 0.00454
O2 -0.00848 0.00940 0.00137
O3 -0.04845 0.02311 0.12496
O4 -0.00092 -0.00107 -0.00001
O5 -0.00117 0.00171 -0.02521
O6 0.00881 0.00082 0.00964
O7 0.01845 -0.00748 -0.00366
O8 0.00023 0.00099 0.00319
O9 0.00044 -0.00228 -0.00115
O10 0.00071 0.00124 0.00416
O11 -0.00382 0.00594 0.00481
O12 0.00103 -0.00254 -0.00197
O13 -0.00053 -0.00034 -0.00001
O14 -0.00076 0.00230 -0.00032
O15 0.00190 -0.00034 -0.00053
O16 0.00016 -0.00038 0.00049
O17 0.00049 -0.00120 0.00003
O18 -0.00055 0.00041 0.00028
O19 -0.00078 -0.00135 -0.00002
O20 0.01028 -0.01058 -0.02126
O21 0.00315 -0.00127 0.00415
O22 -0.00031 -0.00110 -0.00017
O23 0.00250 -0.00425 0.00055
O24 -0.00196 -0.00457 0.00171
O25 0.00002 0.00021 -0.00206
O26 0.00018 0.00102 -0.00212
O27 0.00067 -0.00066 -0.00048
O28 0.00102 0.00237 -0.00563
O29 -0.00058 0.00074 -0.00443
O30 0.00033 -0.00015 -0.00134
O31 -0.00041 -0.00057 -0.00230
O32 -0.00098 0.00124 -0.00457
O33 -0.00158 0.00058 -0.00439
O34 0.00037 0.00436 -0.00001
O35 -0.00001 0.00151 -0.00521
O36 0.00046 0.00100 -0.00159
K1 -0.00116 -0.00042 0.00034
K2 0.00357 0.00719 -0.01048
K3 -0.00027 0.00006 0.00096
K4 -0.00087 0.00105 0.00228
Ag1 0.00350 0.00254 -0.00147
Ag2 -0.00136 -0.00175 -0.00235
Sb1 0.01051 -0.00694 0.00720
Sb2 0.01044 0.00824 -0.03011
Sb3 -0.00600 -0.00220 -0.00947
Sb4 0.01252 -0.02215 -0.05560
Sb5 0.00002 0.00057 -0.00429
Sb6 0.00019 -0.00283 0.00542
Sb7 0.00208 0.00063 0.00001
Sb8 -0.00131 0.00032 0.00005
Sb9 0.00012 0.00536 0.01249
Sb10 -0.00119 0.00227 0.00108
Sb11 -0.00084 -0.00205 0.00678
Sb12 0.00162 -0.00162 0.00534
Hg1 -0.00471 -0.00500 0.00156
Hg2 -0.00202 0.00035 -0.00052
Hg3 -0.00036 -0.00058 0.00009
Hg4 -0.00117 -0.00013 -0.00094
Tl1 -0.00093 -0.00180 -0.00058
Tl2 0.00040 -0.00051 0.00074

O4 moved by 0.01500 0.00000 0.00000
O1 -0.00083 -0.01168 0.00838
O2 0.00489 0.01051 0.01423
O3 0.00282 -0.00238 0.00127
O4 -0.18032 -0.14150 0.04751
O5 0.03214 0.00016 0.00462
O6 -0.01044 -0.00503 -0.00065
O7 0.03501 0.00665 -0.01101
O8 0.00163 0.00038 0.00030
O9 0.00335 -0.00107 0.00078
O10 0.00000 0.00216 0.00019
O11 0.00195 0.00207 -0.00097
O12 0.00788 0.01776 0.00154
O13 -0.00054 0.00028 0.00007
O14 0.00009 0.00076 -0.00121
O15 0.00318 -0.00162 -0.00192
O16 0.00068 0.00046 -0.00048
O17 0.00017 -0.00106 -0.00169
O18 -0.00415 -0.00195 0.00172
O19 -0.00081 -0.00103 0.00010
O20 -0.00067 -0.00082 -0.00035
O21 0.00034 0.00106 0.00365
O22 0.00016 0.00260 0.00325
O23 0.00173 -0.00150 0.00218
O24 0.00348 0.00088 0.00131
O25 -0.00033 -0.00017 -0.00089
O26 0.00157 0.00479 0.00119
O27 -0.00133 0.00362 0.00238
O28 0.00007 0.00178 -0.00196
O29 -0.00022 0.00130 -0.00087
O30 0.00146 0.00123 0.00008
O31 -0.00052 0.00000 -0.00099
O32 0.00373 0.00749 -0.02232
O33 -0.00174 0.00026 -0.00242
O34 0.00417 0.00601 0.00077
O35 -0.00489 0.00362 -0.00548
O36 0.00172 0.00213 -0.00135
K1 -0.00113 0.00164 -0.00081
K2 0.00039 0.00080 -0.00075
K3 -0.00015 -0.00061 0.00028
K4 -0.00343 0.00195 0.00291
Ag1 -0.00144 0.00163 0.00020
Ag2 -0.00293 -0.00227 -0.00155
Sb1 0.09465 0.07382 -0.02143
Sb2 0.00370 0.00717 -0.01379
Sb3 0.03121 0.01935 -0.01412
Sb4 -0.02115 0.00607 -0.01038
Sb5 -0.00168 0.00151 -0.00009
Sb6 0.00097 -0.00218 0.01293
Sb7 0.00194 -0.00185 -0.00303
Sb8 -0.00105 -0.00135 0.00119
Sb9 -0.00177 -0.00319 -0.00206
Sb10 -0.00828 -0.00530 -0.00128
Sb11 -0.00178 -0.00273 0.00266
Sb12 0.00283 -0.00424 0.00157
Hg1 -0.01050 0.00089 -0.00186
Hg2 0.00043 0.00029 0.00060
Hg3 -0.00005 0.00001 0.00053
Hg4 -0.00041 -0.00092 -0.00106
Tl1 0.00067 -0.00092 0.00045
Tl2 0.01352 0.00227 0.00789

O4 moved by -0.01500 0.00000 0.00000
O1 0.00127 0.01361 -0.01024
O2 -0.00385 -0.01036 -0.01181
O3 -0.00465 0.00161 -0.00159
O4 0.17548 0.13398 -0.04517
O5 -0.03048 0.00031 -0.00530
O6 0.00441 0.00347 0.00326
O7 -0.03565 -0.00619 0.01215
O8 -0.00027 -0.00085 0.00276
O9 -0.00375 0.00211 0.00030
O10 0.00170 0.00107 0.00315
O11 -0.00155 -0.00151 0.00146
O12 -0.00573 -0.01890 -0.00315
O13 0.00021 0.00017 -0.00049
O14 0.00044 0.00107 0.00033
O15 -0.00013 0.00176 0.00256
O16 0.00000 -0.00067 -0.00016
O17 0.00091 -0.00150 -0.00031
O18 0.00343 0.00313 0.00121
O19 -0.00146 -0.00083 -0.00120
O20 -0.00036 -0.00051 0.00019
O21 0.00319 0.00002 0.00017
O22 0.00167 0.00006 -0.00221
O23 -0.00040 -0.00081 0.00050
O24 0.00031 -0.00114 -0.00415
O25 -0.00034 -0.00142 0.00011
O26 -0.00126 -0.00078 -0.00037
O27 0.00230 -0.00488 -0.00085
O28 -0.00131 -0.00081 -0.00133
O29 0.00099 -0.00138 -0.00025
O30 -0.00071 -0.00162 -0.00040
O31 0.00014 -0.00233 -0.00070
O32 -0.00328 -0.00704 0.02204
O33 0.00108 -0.00205 0.00001
O34 -0.00485 -0.00425 0.00363
O35 0.00612 -0.00348 0.00029
O36 -0.00110 -0.00148 0.00108
K1 -0.00013 -0.00047 -0.00039
K2 0.00048 0.00083 -0.00091
K3 -0.00082 -0.00026 0.00012
K4 0.00212 -0.00209 -0.00181
Ag1 -0.00052 -0.00026 -0.00155
Ag2 0.00145 0.00055 -0.00115
Sb1 -0.08762 -0.06710 0.01951
Sb2 -0.00055 -0.00429 0.01036
Sb3 -0.03001 -0.02293 0.01406
Sb4 0.01894 -0.00733 0.01271
Sb5 -0.00217 0.00348 -0.00382
Sb6 -0.00202 0.00155 -0.01032
Sb7 0.00118 -0.00168 0.00249
Sb8 -0.00025 -0.00217 0.00216
Sb9 0.00037 0.00191 0.00105
Sb10 0.00581 0.00571 -0.00015
Sb11 0.00146 0.00522 0.00017
Sb12 -0.00049 0.00586 -0.00264
Hg1 0.00892 -0.00184 0.00376
Hg2 -0.00399 0.00341 0.00204
Hg3 -0.00016 -0.00090 0.00196
Hg4 -0.00203 0.00039 -0.00143
Tl1 0.00080 -0.00061 -0.00112
Tl2 -0.01330 -0.00455 -0.01064

O4 moved by -0.00003 0.01500 0.00000
O1 -0.02051 0.01143 -0.01424
O2 0.01209 0.01099 0.02135
O3 0.00126 -0.00652 -0.00171
O4 -0.13978 -0.25752 0.12512
O5 0.00714 -0.01193 0.00537
O6 -0.00726 -0.01268 -0.00258
O7 0.01858 -0.00162 -0.00396
O8 0.00172 0.00541 -0.00112
O9 0.00071 0.00122 0.00219
O10 0.00268 0.00545 -0.00425
O11 -0.00278 0.00350 -0.00308
O12 0.02359 0.03485 0.00307
O13 -0.00013 0.00040 0.00015
O14 0.00038 0.00156 -0.00382
O15 0.00316 -0.00167 -0.00207
O16 0.00102 0.00175 -0.00124
O17 0.00009 0.00050 -0.00181
O18 -0.00287 -0.00111 0.00050
O19 -0.00101 -0.00060 -0.00077
O20 -0.00091 -0.00170 -0.00171
O21 0.00077 0.00033 0.00421
O22 0.00008 0.00093 0.00202
O23 0.00149 -0.00184 0.00261
O24 0.00344 0.00063 0.00231
O25 -0.00261 0.00043 -0.00136
O26 0.00080 0.00293 0.00499
O27 -0.00331 0.00981 0.00469
O28 0.00004 0.00215 -0.00264
O29 -0.00031 0.00157 -0.00121
O30 0.00146 0.00257 0.00095
O31 0.00251 0.00257 -0.00134
O32 0.00543 -0.00022 -0.01899
O33 -0.00057 -0.00107 -0.00482
O34 0.00490 0.00431 0.00065
O35 -0.00432 0.03437 -0.02176
O36 0.00112 0.00152 -0.00192
K1 -0.00081 0.00133 -0.00041
K2 0.00059 0.00086 0.00047
K3 -0.00038 -0.00073 -0.00004
K4 -0.00054 0.00105 -0.00097
Ag1 -0.00114 0.00249 -0.00054
Ag2 -0.00200 -0.00430 -0.00180
Sb1 0.07446 0.09776 -0.02672
Sb2 0.00439 0.01528 -0.01481
Sb3 0.01437 0.07834 -0.05335
Sb4 0.00611 0.01066 -0.00221
Sb5 -0.00180 -0.00332 0.00214
Sb6 -0.00046 -0.00222 0.01239
Sb7 0.00181 -0.00288 -0.00143
Sb8 -0.00113 -0.00185 0.00140
Sb9 -0.00073 -0.00222 -0.00199
Sb10 -0.01246 -0.01573 -0.00619
Sb11 -0.00169 -0.00333 0.00271
Sb12 0.00621 -0.01233 0.01069
Hg1 0.00103 0.00341 -0.00027
Hg2 0.00020 -0.00237 -0.00105
Hg3 -0.00009 -0.00271 0.00210
Hg4 -0.00060 -0.00426 -0.00297
Tl1 0.00039 -0.00064 0.00188
Tl2 0.00620 0.00498 -0.00285

O4 moved by 0.00003 -0.01500 0.00000
O1 0.02167 -0.00962 0.01267
O2 -0.01075 -0.01076 -0.01874
O3 -0.00303 0.00574 0.00135
O4 0.13510 0.25592 -0.12928
O5 -0.00657 0.01229 -0.00613
O6 0.00126 0.01124 0.00528
O7 -0.01871 0.00252 0.00459
O8 -0.00039 -0.00597 0.00427
O9 -0.00114 -0.00010 -0.00109
O10 -0.00101 -0.00221 0.00762
O11 0.00325 -0.00292 0.00357
O12 -0.02218 -0.03709 -0.00479
O13 -0.00020 0.00005 -0.00056
O14 0.00014 0.00026 0.00297
O15 -0.00013 0.00183 0.00276
O16 -0.00034 -0.00197 0.00063
O17 0.00099 -0.00308 -0.00017
O18 0.00214 0.00228 0.00249
O19 -0.00126 -0.00128 -0.00031
O20 -0.00011 0.00039 0.00156
O21 0.00274 0.00077 -0.00040
O22 0.00175 0.00178 -0.00095
O23 -0.00017 -0.00043 0.00006
O24 0.00038 -0.00089 -0.00513
O25 0.00188 -0.00204 0.00057
O26 -0.00051 0.00110 -0.00430
O27 0.00427 -0.01110 -0.00317
O28 -0.00128 -0.00118 -0.00066
O29 0.00107 -0.00165 0.00007
O30 -0.00070 -0.00296 -0.00127
O31 -0.00280 -0.00488 -0.00039
O32 -0.00498 0.00042 0.01907
O33 -0.00006 -0.00078 0.00236
O34 -0.00558 -0.00260 0.00377
O35 0.00552 -0.03321 0.01609
O36 -0.00052 -0.00092 0.00166
K1 -0.00044 -0.00014 -0.00079
K2 0.00027 0.00077 -0.00213
K3 -0.00058 -0.00016 0.00046
K4 -0.00076 -0.00124 0.00206
Ag1 -0.00081 -0.00111 -0.00080
Ag2 0.00051 0.00259 -0.00090
Sb1 -0.06536 -0.09268 0.02478
Sb2 -0.00129 -0.01240 0.01134
Sb3 -0.01523 -0.08642 0.05932
Sb4 -0.00860 -0.01231 0.00469
Sb5 -0.00203 0.00833 -0.00611
Sb6 -0.00061 0.00168 -0.00986
Sb7 0.00132 -0.00066 0.00083
Sb8 -0.00017 -0.00169 0.00191
Sb9 -0.00068 0.00090 0.00103
Sb10 0.01022 0.01627 0.00481
Sb11 0.00137 0.00587 0.00013
Sb12 -0.00382 0.01392 -0.01157
Hg1 -0.00256 -0.00420 0.00218
Hg2 -0.00371 0.00609 0.00364
Hg3 -0.00012 0.00186 0.00035
Hg4 -0.00188 0.00376 0.00046
Tl1 0.00108 -0.00090 -0.00256
Tl2 -0.00583 -0.00710 0.00066

O4 moved by -0.00432 -0.00612 0.01300
O1 0.02197 -0.00965 0.00484
O2 0.00113 0.00315 -0.01437
O3 -0.00168 0.00454 0.00102
O4 0.14618 0.25683 -0.24470
O5 -0.01539 0.00969 -0.01323
O6 0.00243 0.00889 0.03503
O7 -0.03545 -0.00451 0.00709
O8 -0.00012 -0.00366 0.00197
O9 -0.00023 -0.00111 -0.00405
O10 -0.00192 -0.00492 0.00858
O11 0.00284 -0.00482 0.00436
O12 -0.01301 -0.02379 -0.00976
O13 -0.00046 0.00145 0.00131
O14 -0.00011 -0.00137 0.00554
O15 -0.00100 0.00359 0.00694
O16 -0.00048 -0.00196 0.00207
O17 0.00110 -0.00265 0.00141
O18 0.00170 0.00316 0.00653
O19 -0.00103 -0.00054 0.00188
O20 0.00116 0.00186 0.00740
O21 0.00138 0.00406 0.00266
O22 0.00157 0.00405 0.00211
O23 -0.00004 0.00093 0.00233
O24 0.00182 0.00118 -0.00154
O25 0.00189 -0.00280 -0.00033
O26 -0.00005 0.00506 -0.00435
O27 0.00339 -0.00910 -0.00345
O28 -0.00086 -0.00106 0.00066
O29 0.00116 -0.00164 0.00101
O30 -0.00012 -0.00230 -0.00213
O31 -0.00257 -0.00465 -0.00108
O32 -0.01457 -0.01345 0.04259
O33 0.00128 -0.00386 0.00216
O34 -0.00591 -0.00280 0.00043
O35 0.00661 -0.03037 0.00953
O36 -0.00211 -0.00481 0.00231
K1 -0.00064 0.00138 -0.00209
K2 0.00016 0.00153 -0.00320
K3 -0.00041 -0.00112 -0.00031
K4 0.00043 -0.00323 0.00143
Ag1 0.00024 -0.00256 -0.00197
Ag2 -0.00021 0.00035 -0.00063
Sb1 -0.06920 -0.08049 0.05249
Sb2 -0.01038 -0.01922 -0.00055
Sb3 -0.02440 -0.09563 0.10601
Sb4 -0.00252 -0.00914 0.01241
Sb5 -0.00175 0.01008 -0.00754
Sb6 -0.00126 0.00810 -0.02147
Sb7 0.00153 -0.00406 -0.00611
Sb8 -0.00011 -0.00540 -0.00499
Sb9 -0.00128 -0.00331 -0.00454
Sb10 0.00655 0.01149 0.00721
Sb11 0.00120 0.00738 0.00225
Sb12 -0.00295 0.01416 -0.00866
Hg1 0.00231 -0.00464 0.00643
Hg2 -0.00283 0.00353 0.00389
Hg3 -0.00018 0.00198 -0.00022
Hg4 -0.00141 0.00303 0.00134
Tl1 0.00280 0.00154 -0.00724
Tl2 0.00381 -0.00838 0.01323

O4 moved by 0.00432 0.00612 -0.01300
O1 -0.02079 0.01148 -0.00671
O2 -0.00023 -0.00335 0.01635
O3 -0.00013 -0.00524 -0.00136
O4 -0.14890 -0.25274 0.23514
O5 0.01592 -0.00925 0.01249
O6 -0.00826 -0.01008 -0.03116
O7 0.03442 0.00519 -0.00624
O8 0.00148 0.00310 0.00112
O9 -0.00017 0.00215 0.00510
O10 0.00360 0.00813 -0.00523
O11 -0.00239 0.00534 -0.00384
O12 0.01486 0.02229 0.00788
O13 0.00011 -0.00100 -0.00173
O14 0.00063 0.00317 -0.00638
O15 0.00409 -0.00349 -0.00634
O16 0.00116 0.00173 -0.00270
O17 -0.00002 0.00006 -0.00342
O18 -0.00250 -0.00203 -0.00354
O19 -0.00123 -0.00134 -0.00298
O20 -0.00214 -0.00313 -0.00745
O21 0.00214 -0.00291 0.00112
O22 0.00027 -0.00132 -0.00104
O23 0.00137 -0.00321 0.00034
O24 0.00196 -0.00145 -0.00136
O25 -0.00257 0.00119 -0.00043
O26 0.00034 -0.00106 0.00509
O27 -0.00241 0.00779 0.00498
O28 -0.00038 0.00203 -0.00393
O29 -0.00039 0.00155 -0.00211
O30 0.00087 0.00189 0.00182
O31 0.00221 0.00231 -0.00061
O32 0.01561 0.01410 -0.04368
O33 -0.00197 0.00208 -0.00456
O34 0.00521 0.00452 0.00401
O35 -0.00538 0.03094 -0.01471
O36 0.00277 0.00549 -0.00256
K1 -0.00062 -0.00019 0.00088
K2 0.00071 0.00011 0.00153
K3 -0.00055 0.00023 0.00071
K4 -0.00174 0.00306 -0.00035
Ag1 -0.00217 0.00390 0.00062
Ag2 -0.00125 -0.00201 -0.00206
Sb1 0.07797 0.08668 -0.05299
Sb2 0.01325 0.02169 -0.00268
Sb3 0.02235 0.08094 -0.09565
Sb4 0.00021 0.00755 -0.00984
Sb5 -0.00208 -0.00499 0.00362
Sb6 0.00027 -0.00870 0.02414
Sb7 0.00160 0.00054 0.00555
Sb8 -0.00119 0.00189 0.00834
Sb9 -0.00015 0.00197 0.00353
Sb10 -0.00890 -0.01093 -0.00865
Sb11 -0.00153 -0.00485 0.00050
Sb12 0.00530 -0.01250 0.00757
Hg1 -0.00387 0.00375 -0.00449
Hg2 -0.00071 0.00022 -0.00125
Hg3 -0.00004 -0.00283 0.00270
Hg4 -0.00105 -0.00353 -0.00384
Tl1 -0.00128 -0.00303 0.00648
Tl2 -0.00367 0.00607 -0.01574

O5 moved by 0.01500 0.00000 0.00000
O1 0.00151 0.01247 -0.00977
O2 0.00665 -0.01195 -0.01277
O3 -0.00886 0.00301 0.00034
O4 0.03088 0.00632 -0.00467
O5 -0.16134 0.07488 -0.04261
O6 0.00133 0.00119 -0.00007
O7 0.03760 -0.01425 0.01722
O8 0.00088 0.00107 0.00234
O9 0.00285 -0.01385 -0.00179
O10 0.00338 -0.00056 0.00347
O11 -0.00144 -0.00064 0.00203
O12 0.00476 0.00105 -0.00194
O13 -0.00024 0.00067 0.00048
O14 0.00017 0.00063 0.00119
O15 0.00053 0.00130 0.00251
O16 -0.00014 -0.00067 0.00092
O17 0.00115 -0.00171 0.00042
O18 0.00120 0.00232 0.00382
O19 -0.00093 -0.00085 0.00009
O20 -0.00054 -0.00040 0.00096
O21 0.00460 -0.00055 0.00157
O22 0.00117 0.00189 0.00024
O23 0.00033 -0.00049 0.00159
O24 0.00067 -0.00045 -0.00283
O25 -0.00049 -0.00133 -0.00075
O26 0.00039 0.00239 -0.00110
O27 0.00138 -0.00088 -0.00054
O28 -0.00077 0.00005 -0.00144
O29 0.00075 -0.00065 -0.00051
O30 -0.00107 -0.00331 -0.00210
O31 -0.00040 -0.00185 -0.00120
O32 0.00478 -0.00588 0.01758
O33 0.00095 -0.00298 -0.00058
O34 -0.00961 -0.00251 0.00389
O35 0.00678 -0.00618 -0.00274
O36 -0.00071 -0.00131 0.00055
K1 -0.00064 0.00067 -0.00078
K2 0.00054 0.00102 -0.00126
K3 -0.00049 -0.00062 0.00006
K4 0.00189 -0.00213 0.00069
Ag1 -0.00017 -0.00108 -0.00110
Ag2 0.00067 0.00146 -0.00143
Sb1 0.06436 -0.02314 0.00528
Sb2 0.00233 -0.00360 0.01031
Sb3 -0.02518 -0.00773 0.01429
Sb4 0.03809 -0.01225 0.00979
Sb5 -0.00146 0.00356 -0.00562
Sb6 0.00066 0.00354 -0.00925
Sb7 0.00194 -0.00228 -0.00183
Sb8 -0.00079 -0.00250 -0.00057
Sb9 -0.00080 -0.00100 -0.00040
Sb10 -0.00659 0.00331 0.00314
Sb11 0.00082 0.00486 0.00108
Sb12 -0.00013 0.00388 0.00042
Hg1 0.00966 0.00568 0.01015
Hg2 -0.00836 -0.00165 -0.00157
Hg3 -0.00019 -0.00075 0.00144
Hg4 -0.00088 -0.00008 -0.00127
Tl1 0.00049 -0.00069 -0.00136
Tl2 -0.00389 -0.00447 -0.00403

O5 moved by -0.01500 0.00000 0.00000
O1 -0.00043 -0.01055 0.00793
O2 -0.00556 0.01212 0.01522
O3 0.00715 -0.00389 -0.00103
O4 -0.03175 -0.00752 0.00417
O5 0.16622 -0.08040 0.04316
O6 -0.00725 -0.00268 0.00306
O7 -0.03705 0.01455 -0.01599
O8 0.00045 -0.00152 0.00071
O9 -0.00354 0.01509 0.00293
O10 -0.00167 0.00371 -0.00005
O11 0.00184 0.00127 -0.00161
O12 -0.00281 -0.00221 0.00034
O13 -0.00010 -0.00023 -0.00090
O14 0.00035 0.00119 -0.00207
O15 0.00252 -0.00116 -0.00186
O16 0.00082 0.00047 -0.00156
O17 -0.00007 -0.00085 -0.00242
O18 -0.00192 -0.00115 -0.00091
O19 -0.00133 -0.00102 -0.00120
O20 -0.00044 -0.00092 -0.00112
O21 -0.00106 0.00165 0.00226
O22 0.00066 0.00077 0.00080
O23 0.00099 -0.00181 0.00110
O24 0.00313 0.00014 -0.00002
O25 -0.00016 -0.00024 -0.00003
O26 -0.00011 0.00158 0.00193
O27 -0.00041 -0.00040 0.00206
O28 -0.00047 0.00092 -0.00185
O29 0.00002 0.00057 -0.00061
O30 0.00183 0.00297 0.00181
O31 0.00004 -0.00048 -0.00049
O32 -0.00443 0.00634 -0.01783
O33 -0.00162 0.00121 -0.00184
O34 0.00907 0.00435 0.00048
O35 -0.00542 0.00627 -0.00244
O36 0.00133 0.00195 -0.00081
K1 -0.00061 0.00049 -0.00041
K2 0.00032 0.00060 -0.00038
K3 -0.00048 -0.00026 0.00034
K4 -0.00319 0.00206 0.00044
Ag1 -0.00172 0.00246 -0.00023
Ag2 -0.00215 -0.00316 -0.00126
Sb1 -0.06729 0.02802 -0.00671
Sb2 0.00047 0.00649 -0.01376
Sb3 0.02610 0.00465 -0.01469
Sb4 -0.04035 0.01065 -0.00715
Sb5 -0.00235 0.00143 0.00172
Sb6 -0.00172 -0.00417 0.01189
Sb7 0.00119 -0.00123 0.00133
Sb8 -0.00051 -0.00102 0.00390
Sb9 -0.00060 -0.00028 -0.00059
Sb10 0.00436 -0.00291 -0.00461
Sb11 -0.00111 -0.00237 0.00171
Sb12 0.00248 -0.00228 -0.00145
Hg1 -0.01010 -0.00562 -0.00796
Hg2 0.00480 0.00532 0.00417
Hg3 -0.00003 -0.00013 0.00104
Hg4 -0.00158 -0.00044 -0.00122
Tl1 0.00099 -0.00082 0.00064
Tl2 0.00429 0.00242 0.00189

O5 moved by -0.00003 0.01500 0.00000
O1 0.01910 0.01012 -0.01150
O2 -0.01000 0.00718 0.01910
O3 0.00308 -0.01122 -0.00576
O4 0.00002 -0.01260 0.00491
O5 0.07926 -0.21451 0.07848
O6 -0.00484 -0.00712 -0.00097
O7 -0.01903 -0.00188 -0.00503
O8 -0.00118 0.00602 -0.00059
O9 -0.01888 0.03218 0.00376
O10 0.00358 0.00491 -0.00183
O11 -0.00210 0.00544 -0.00590
O12 0.00036 0.00054 0.00124
O13 -0.00045 0.00046 0.00040
O14 0.00014 0.00149 -0.00390
O15 0.00228 -0.00150 -0.00027
O16 0.00083 0.00150 -0.00092
O17 0.00004 0.00070 -0.00172
O18 -0.00144 -0.00062 0.00009
O19 -0.00095 -0.00072 -0.00078
O20 -0.00001 -0.00183 -0.00191
O21 0.00145 0.00088 0.00651
O22 0.00019 0.00055 0.00161
O23 0.00081 -0.00152 0.00388
O24 0.00296 -0.00099 0.00027
O25 0.00219 0.00096 -0.00161
O26 -0.00115 0.00361 0.00471
O27 -0.00041 0.00257 0.00169
O28 -0.00010 0.00235 -0.00274
O29 -0.00049 0.00190 -0.00161
O30 0.00428 0.01029 0.00370
O31 -0.00305 0.00292 -0.00165
O32 -0.00470 -0.00239 -0.01032
O33 -0.00060 -0.00062 -0.00310
O34 -0.00028 0.04387 -0.02079
O35 -0.00314 0.00250 -0.00491
O36 -0.00020 -0.00024 -0.00425
K1 -0.00084 0.00097 0.00009
K2 0.00057 0.00053 0.00087
K3 -0.00084 -0.00111 -0.00014
K4 -0.00061 0.00687 0.00200
Ag1 0.00030 0.00267 0.00027
Ag2 -0.00269 -0.00281 -0.00350
Sb1 -0.03650 0.06815 -0.01590
Sb2 -0.00336 0.01645 -0.01238
Sb3 -0.00679 0.00591 -0.00175
Sb4 -0.00448 0.05259 -0.02500
Sb5 -0.00146 -0.00403 0.00173
Sb6 -0.00050 -0.00024 0.00950
Sb7 0.00196 -0.00166 -0.00045
Sb8 -0.00068 -0.00277 -0.00060
Sb9 -0.00017 -0.00254 -0.00183
Sb10 0.01005 -0.01680 -0.00595
Sb11 -0.00543 -0.01357 0.01420
Sb12 0.00233 -0.00381 0.00157
Hg1 0.00298 0.02074 0.00281
Hg2 -0.00258 -0.00513 -0.00126
Hg3 -0.00008 -0.00278 0.00202
Hg4 -0.00162 -0.00408 -0.00308
Tl1 0.00060 -0.00047 0.00156
Tl2 0.00231 0.00171 -0.00311

O5 moved by 0.00003 -0.01500 0.00000
O1 -0.01878 -0.00834 0.00989
O2 0.01082 -0.00707 -0.01662
O3 -0.00485 0.01055 0.00524
O4 0.00029 0.01164 -0.00552
O5 -0.07661 0.21521 -0.08239
O6 -0.00115 0.00564 0.00390
O7 0.01917 0.00279 0.00567
O8 0.00257 -0.00659 0.00373
O9 0.01891 -0.03207 -0.00278
O10 -0.00196 -0.00172 0.00524
O11 0.00253 -0.00481 0.00634
O12 0.00164 -0.00158 -0.00283
O13 0.00011 -0.00002 -0.00082
O14 0.00037 0.00032 0.00305
O15 0.00075 0.00167 0.00096
O16 -0.00015 -0.00172 0.00030
O17 0.00105 -0.00328 -0.00026
O18 0.00074 0.00181 0.00290
O19 -0.00131 -0.00115 -0.00031
O20 -0.00099 0.00052 0.00176
O21 0.00206 0.00023 -0.00270
O22 0.00166 0.00215 -0.00058
O23 0.00051 -0.00077 -0.00122
O24 0.00084 0.00071 -0.00313
O25 -0.00277 -0.00257 0.00082
O26 0.00148 0.00038 -0.00400
O27 0.00139 -0.00387 -0.00015
O28 -0.00114 -0.00140 -0.00057
O29 0.00126 -0.00199 0.00048
O30 -0.00352 -0.01069 -0.00402
O31 0.00259 -0.00522 -0.00007
O32 0.00515 0.00266 0.01060
O33 -0.00003 -0.00123 0.00069
O34 -0.00034 -0.04074 0.02451
O35 0.00452 -0.00247 -0.00024
O36 0.00079 0.00081 0.00393
K1 -0.00042 0.00021 -0.00129
K2 0.00029 0.00109 -0.00252
K3 -0.00012 0.00023 0.00056
K4 -0.00066 -0.00723 -0.00117
Ag1 -0.00223 -0.00128 -0.00160
Ag2 0.00120 0.00113 0.00078
Sb1 0.03430 -0.06551 0.01505
Sb2 0.00628 -0.01362 0.00897
Sb3 0.00804 -0.00946 0.00159
Sb4 0.00337 -0.05820 0.03230
Sb5 -0.00237 0.00905 -0.00567
Sb6 -0.00050 -0.00028 -0.00704
Sb7 0.00116 -0.00188 -0.00010
Sb8 -0.00062 -0.00077 0.00394
Sb9 -0.00124 0.00124 0.00088
Sb10 -0.01260 0.01736 0.00453
Sb11 0.00507 0.01604 -0.01123
Sb12 0.00004 0.00550 -0.00262
Hg1 -0.00364 -0.02095 -0.00075
Hg2 -0.00092 0.00888 0.00390
Hg3 -0.00013 0.00193 0.00044
Hg4 -0.00079 0.00358 0.00058
Tl1 0.00089 -0.00105 -0.00225
Tl2 -0.00198 -0.00383 0.00089

O5 moved by -0.00432 -0.00612 0.01300
O1 -0.01686 -0.01200 0.00656
O2 -0.00321 0.00958 -0.00643
O3 -0.00301 0.00614 0.02721
O4 -0.00451 0.00753 -0.01031
O5 -0.02243 0.13833 -0.16725
O6 -0.00479 0.00252 0.00366
O7 0.01380 0.00054 -0.00057
O8 0.00144 -0.00401 0.00109
O9 0.00853 -0.01050 -0.00512
O10 -0.00232 -0.00171 0.00458
O11 0.00338 -0.00608 0.00573
O12 -0.00046 -0.00232 -0.00448
O13 0.00034 0.00103 0.00074
O14 0.00041 -0.00038 0.00399
O15 0.00048 0.00159 0.00364
O16 0.00013 -0.00105 0.00091
O17 0.00083 -0.00250 0.00011
O18 0.00120 0.00248 0.00563
O19 -0.00154 -0.00058 0.00081
O20 -0.00205 0.00121 0.00565
O21 0.00002 0.00211 0.00126
O22 0.00155 0.00247 0.00143
O23 -0.00042 0.00026 0.00239
O24 0.00235 0.00377 0.00008
O25 -0.00289 -0.00251 0.00024
O26 0.00007 0.00220 -0.00216
O27 0.00066 -0.00272 -0.00048
O28 -0.00109 -0.00090 0.00038
O29 0.00124 -0.00161 0.00111
O30 -0.00219 -0.00695 -0.00303
O31 0.00272 -0.00441 -0.00056
O32 0.01202 -0.00411 0.01938
O33 0.00099 -0.00318 0.00063
O34 0.00068 -0.03694 0.01619
O35 0.00320 -0.00072 -0.00381
O36 0.00011 -0.00093 0.00363
K1 -0.00022 0.00083 -0.00202
K2 0.00002 0.00205 -0.00369
K3 -0.00070 -0.00087 -0.00039
K4 0.00092 0.00058 0.00719
Ag1 -0.00357 -0.00216 -0.00121
Ag2 -0.00065 -0.00049 0.00126
Sb1 -0.00489 -0.02470 0.03484
Sb2 0.01400 -0.01513 -0.00587
Sb3 0.01209 -0.00497 0.00339
Sb4 -0.00376 -0.05893 0.07602
Sb5 -0.00249 0.00876 -0.00497
Sb6 -0.00038 0.00392 -0.01277
Sb7 0.00059 -0.00478 -0.00487
Sb8 -0.00019 -0.00322 -0.00149
Sb9 -0.00055 -0.00165 -0.00391
Sb10 -0.00481 0.00922 0.00405
Sb11 0.00398 0.01377 -0.00905
Sb12 0.00041 0.00480 -0.00061
Hg1 0.00172 -0.00922 0.00756
Hg2 0.00086 0.00538 0.00328
Hg3 -0.00003 0.00171 0.00017
Hg4 -0.00140 0.00247 0.00140
Tl1 0.00125 -0.00036 -0.00327
Tl2 -0.00056 -0.00270 0.00213

O5 moved by 0.00432 0.00612 -0.01300
O1 0.01707 0.01353 -0.00822
O2 0.00439 -0.00968 0.00827
O3 0.00122 -0.00666 -0.02671
O4 0.00485 -0.00834 0.00956
O5 0.02100 -0.13136 0.16025
O6 -0.00121 -0.00396 -0.00073
O7 -0.01348 0.00026 0.00115
O8 -0.00006 0.00346 0.00199
O9 -0.00880 0.01134 0.00606
O10 0.00393 0.00486 -0.00115
O11 -0.00293 0.00666 -0.00526
O12 0.00243 0.00125 0.00286
O13 -0.00067 -0.00058 -0.00116
O14 0.00011 0.00218 -0.00482
O15 0.00254 -0.00143 -0.00296
O16 0.00055 0.00083 -0.00154
O17 0.00026 -0.00009 -0.00209
O18 -0.00191 -0.00129 -0.00265
O19 -0.00073 -0.00129 -0.00190
O20 0.00102 -0.00249 -0.00572
O21 0.00352 -0.00101 0.00248
O22 0.00030 0.00023 -0.00039
O23 0.00173 -0.00253 0.00028
O24 0.00143 -0.00400 -0.00295
O25 0.00225 0.00091 -0.00100
O26 0.00024 0.00178 0.00290
O27 0.00032 0.00141 0.00201
O28 -0.00016 0.00185 -0.00365
O29 -0.00046 0.00151 -0.00221
O30 0.00295 0.00654 0.00271
O31 -0.00313 0.00207 -0.00114
O32 -0.01182 0.00448 -0.01929
O33 -0.00164 0.00136 -0.00301
O34 -0.00144 0.03935 -0.01184
O35 -0.00180 0.00074 -0.00133
O36 0.00048 0.00153 -0.00389
K1 -0.00104 0.00035 0.00082
K2 0.00084 -0.00041 0.00201
K3 -0.00027 -0.00002 0.00080
K4 -0.00224 -0.00093 -0.00623
Ag1 0.00159 0.00350 -0.00014
Ag2 -0.00081 -0.00119 -0.00395
Sb1 0.00664 0.02472 -0.03430
Sb2 -0.01083 0.01757 0.00262
Sb3 -0.01080 0.00142 -0.00346
Sb4 0.00361 0.05072 -0.06768
Sb5 -0.00136 -0.00368 0.00104
Sb6 -0.00064 -0.00446 0.01523
Sb7 0.00253 0.00123 0.00431
Sb8 -0.00110 -0.00030 0.00484
Sb9 -0.00086 0.00035 0.00290
Sb10 0.00236 -0.00866 -0.00548
Sb11 -0.00429 -0.01120 0.01185
Sb12 0.00193 -0.00311 -0.00047
Hg1 -0.00308 0.00838 -0.00562
Hg2 -0.00440 -0.00161 -0.00062
Hg3 -0.00019 -0.00254 0.00230
Hg4 -0.00104 -0.00295 -0.00388
Tl1 0.00024 -0.00116 0.00255
Tl2 0.00089 0.00059 -0.00436

O6 moved by 0.01500 0.00000 0.00000
O1 -0.00113 -0.01123 -0.00996
O2 0.00443 0.01043 -0.01179
O3 0.03180 -0.00317 -0.00441
O4 -0.00740 -0.00481 0.00156
O5 0.00462 -0.00159 -0.00191
O6 -0.18797 -0.13708 -0.04726
O7 0.03572 0.00803 0.01371
O8 0.00169 0.00048 0.00263
O9 0.00157 0.00249 0.00179
O10 0.00720 0.01964 -0.00062
O11 0.00389 -0.00164 -0.00004
O12 0.00006 0.00004 0.00064
O13 0.00023 0.00017 -0.00019
O14 0.00169 0.00338 -0.00117
O15 0.00090 0.00125 0.00059
O16 0.00138 0.00120 -0.00035
O17 -0.00107 0.00265 -0.00226
O18 0.00035 0.00170 0.00173
O19 -0.00168 0.00001 -0.00042
O20 0.00292 0.00648 0.02181
O21 -0.00557 0.00302 0.00402
O22 0.00235 0.00318 0.00165
O23 -0.00082 0.00016 0.00227
O24 0.00626 0.00553 0.00058
O25 -0.00077 -0.00078 -0.00063
O26 -0.00006 0.00188 0.00109
O27 0.00016 -0.00032 0.00134
O28 -0.00433 -0.00201 -0.00191
O29 0.00196 -0.00165 0.00167
O30 0.00068 0.00037 0.00000
O31 0.00019 -0.00125 -0.00146
O32 0.00009 -0.00001 0.00031
O33 0.00075 -0.00133 -0.00200
O34 0.00130 0.00179 -0.00049
O35 -0.00056 0.00064 -0.00440
O36 -0.00041 0.00166 -0.00292
K1 -0.00029 0.00046 -0.00067
K2 -0.00214 0.00286 -0.00335
K3 -0.00094 0.00043 0.00049
K4 -0.00070 -0.00011 0.00048
Ag1 -0.00582 0.00105 0.00087
Ag2 -0.00256 -0.00266 -0.00100
Sb1 0.00306 0.00584 0.01218
Sb2 0.09918 0.07029 0.01733
Sb3 0.03183 0.01909 0.01391
Sb4 -0.02180 0.00702 0.01505
Sb5 -0.00914 -0.00252 -0.00155
Sb6 -0.00169 -0.00252 0.00272
Sb7 -0.00048 -0.00540 -0.00156
Sb8 0.00109 -0.00580 0.00023
Sb9 0.00087 -0.00273 -0.01188
Sb10 -0.00089 -0.00091 -0.00246
Sb11 0.00018 0.00120 0.00407
Sb12 0.00087 0.00121 -0.00008
Hg1 -0.00291 0.00224 -0.00032
Hg2 0.00030 0.00065 0.00173
Hg3 0.00080 -0.00087 0.00095
Hg4 -0.00114 0.00002 -0.00062
Tl1 0.01184 0.00294 -0.00788
Tl2 0.00014 -0.00110 -0.00185

O6 moved by -0.01500 0.00000 0.00000
O1 0.00157 0.01314 0.00811
O2 -0.00339 -0.01027 0.01371
O3 -0.03258 0.00231 0.00399
O4 0.00745 0.00373 -0.00181
O5 -0.00396 0.00208 0.00110
O6 0.17656 0.12886 0.04736
O7 -0.03635 -0.00757 -0.01362
O8 -0.00032 -0.00097 0.00044
O9 -0.00201 -0.00143 -0.00070
O10 -0.00535 -0.01650 0.00403
O11 -0.00343 0.00217 0.00053
O12 0.00194 -0.00109 -0.00217
O13 -0.00057 0.00030 -0.00022
O14 -0.00116 -0.00153 0.00029
O15 0.00212 -0.00108 0.00009
O16 -0.00069 -0.00140 -0.00029
O17 0.00215 -0.00520 0.00025
O18 -0.00106 -0.00050 0.00124
O19 -0.00059 -0.00186 -0.00068
O20 -0.00389 -0.00774 -0.02146
O21 0.00899 -0.00184 -0.00022
O22 -0.00050 -0.00047 -0.00059
O23 0.00212 -0.00243 0.00040
O24 -0.00247 -0.00582 -0.00346
O25 0.00012 -0.00082 -0.00014
O26 0.00037 0.00211 -0.00027
O27 0.00082 -0.00096 0.00019
O28 0.00307 0.00295 -0.00132
O29 -0.00115 0.00153 -0.00275
O30 0.00008 -0.00077 -0.00031
O31 -0.00057 -0.00109 -0.00023
O32 0.00032 0.00041 -0.00010
O33 -0.00139 -0.00049 -0.00040
O34 -0.00193 0.00001 0.00487
O35 0.00191 -0.00057 -0.00078
O36 0.00101 -0.00106 0.00268
K1 -0.00096 0.00072 -0.00052
K2 0.00298 -0.00120 0.00167
K3 -0.00002 -0.00131 -0.00009
K4 -0.00059 -0.00006 0.00060
Ag1 0.00371 0.00036 -0.00220
Ag2 0.00108 0.00094 -0.00169
Sb1 -0.00079 -0.00594 -0.01164
Sb2 -0.09082 -0.06062 -0.01833
Sb3 -0.03061 -0.02259 -0.01426
Sb4 0.01956 -0.00825 -0.01245
Sb5 0.00522 0.00747 -0.00235
Sb6 0.00065 0.00195 -0.00016
Sb7 0.00361 0.00181 0.00100
Sb8 -0.00241 0.00222 0.00311
Sb9 -0.00228 0.00140 0.01080
Sb10 -0.00152 0.00138 0.00100
Sb11 -0.00048 0.00135 -0.00129
Sb12 0.00148 0.00045 -0.00101
Hg1 0.00137 -0.00315 0.00224
Hg2 -0.00384 0.00306 0.00090
Hg3 -0.00101 -0.00001 0.00154
Hg4 -0.00130 -0.00053 -0.00188
Tl1 -0.01042 -0.00461 0.00760
Tl2 0.00019 -0.00100 -0.00040

O6 moved by -0.00003 0.01500 0.00000
O1 -0.02021 0.01054 0.01135
O2 0.01220 0.01108 -0.01866
O3 0.00464 -0.01337 -0.00618
O4 -0.00419 -0.01244 0.00373
O5 0.00228 -0.00613 0.00101
O6 -0.13784 -0.24991 -0.12192
O7 0.01901 -0.00231 0.00502
O8 0.00176 0.00464 0.00372
O9 -0.00320 0.00372 0.00392
O10 0.02257 0.03644 -0.00235
O11 0.00121 0.00078 -0.00145
O12 0.00275 0.00301 0.00507
O13 -0.00249 0.00201 0.00119
O14 0.00084 0.00164 -0.00512
O15 0.00087 0.00171 0.00105
O16 0.00132 0.00260 -0.00162
O17 -0.00320 0.00922 -0.00467
O18 0.00025 0.00228 0.00245
O19 0.00137 0.00269 -0.00011
O20 0.00480 -0.00086 0.01849
O21 -0.00318 0.03693 0.02059
O22 0.00165 0.00251 0.00223
O23 0.00048 -0.00125 0.00474
O24 0.00678 0.00320 -0.00035
O25 -0.00023 -0.00047 -0.00076
O26 0.00026 0.00257 0.00386
O27 -0.00003 0.00096 0.00194
O28 -0.00307 -0.00115 -0.00053
O29 0.00202 -0.00178 0.00189
O30 0.00108 0.00164 0.00099
O31 -0.00018 -0.00077 -0.00049
O32 -0.00025 -0.00081 0.00172
O33 0.00048 -0.00155 -0.00237
O34 0.00068 0.00190 -0.00142
O35 -0.00036 0.00010 -0.00451
O36 -0.00057 -0.00008 -0.00146
K1 -0.00057 0.00035 -0.00040
K2 0.00061 0.00199 0.00060
K3 -0.00065 0.00027 -0.00013
K4 -0.00051 0.00001 -0.00076
Ag1 0.00140 0.00250 -0.00019
Ag2 -0.00232 -0.00396 -0.00103
Sb1 0.00437 0.01314 0.01310
Sb2 0.07204 0.09158 0.02185
Sb3 0.01360 0.07972 0.05411
Sb4 0.00592 0.01091 0.00542
Sb5 -0.01305 -0.01288 0.00394
Sb6 -0.00048 -0.00188 0.00262
Sb7 0.00057 -0.00648 -0.00135
Sb8 0.00365 -0.01443 -0.00912
Sb9 -0.00066 -0.00246 -0.01145
Sb10 -0.00110 -0.00527 -0.00513
Sb11 0.00010 -0.00015 0.00226
Sb12 0.00061 0.00056 -0.00068
Hg1 -0.00105 0.00367 0.00041
Hg2 0.00190 -0.00310 0.00470
Hg3 0.00063 -0.00459 0.00308
Hg4 -0.00121 -0.00215 -0.00205
Tl1 0.00608 0.00423 0.00260
Tl2 -0.00017 -0.00089 -0.00341

O6 moved by 0.00003 -0.01500 0.00000
O1 0.02137 -0.00872 -0.01346
O2 -0.01087 -0.01087 0.02042
O3 -0.00657 0.01253 0.00583
O4 0.00428 0.01148 -0.00407
O5 -0.00156 0.00661 -0.00176
O6 0.12748 0.24844 0.12871
O7 -0.01915 0.00322 -0.00439
O8 -0.00043 -0.00520 -0.00074
O9 0.00283 -0.00264 -0.00283
O10 -0.02146 -0.03441 0.00589
O11 -0.00081 -0.00016 0.00193
O12 -0.00076 -0.00404 -0.00662
O13 0.00208 -0.00158 -0.00159
O14 -0.00033 0.00024 0.00437
O15 0.00215 -0.00154 -0.00035
O16 -0.00064 -0.00281 0.00099
O17 0.00427 -0.01179 0.00269
O18 -0.00095 -0.00108 0.00054
O19 -0.00356 -0.00452 -0.00096
O20 -0.00579 -0.00065 -0.01855
O21 0.00655 -0.03470 -0.01629
O22 0.00018 0.00015 -0.00117
O23 0.00086 -0.00108 -0.00202
O24 -0.00303 -0.00357 -0.00253
O25 -0.00042 -0.00112 -0.00002
O26 0.00004 0.00140 -0.00309
O27 0.00101 -0.00227 -0.00043
O28 0.00180 0.00209 -0.00278
O29 -0.00124 0.00169 -0.00301
O30 -0.00033 -0.00205 -0.00133
O31 -0.00020 -0.00158 -0.00122
O32 0.00067 0.00122 -0.00153
O33 -0.00113 -0.00024 -0.00004
O34 -0.00130 -0.00010 0.00576
O35 0.00170 -0.00002 -0.00069
O36 0.00117 0.00073 0.00118
K1 -0.00069 0.00081 -0.00081
K2 0.00025 -0.00039 -0.00226
K3 -0.00031 -0.00113 0.00054
K4 -0.00078 -0.00018 0.00185
Ag1 -0.00339 -0.00106 -0.00111
Ag2 0.00083 0.00226 -0.00167
Sb1 -0.00216 -0.01323 -0.01254
Sb2 -0.06246 -0.08412 -0.02309
Sb3 -0.01441 -0.08788 -0.06061
Sb4 -0.00840 -0.01259 -0.00306
Sb5 0.00938 0.01795 -0.00791
Sb6 -0.00057 0.00126 -0.00011
Sb7 0.00254 0.00297 0.00078
Sb8 -0.00490 0.01084 0.01229
Sb9 -0.00077 0.00123 0.01049
Sb10 -0.00128 0.00576 0.00375
Sb11 -0.00041 0.00267 0.00060
Sb12 0.00174 0.00109 -0.00035
Hg1 -0.00048 -0.00454 0.00150
Hg2 -0.00540 0.00682 -0.00202
Hg3 -0.00088 0.00373 -0.00059
Hg4 -0.00124 0.00166 -0.00042
Tl1 -0.00459 -0.00579 -0.00331
Tl2 0.00052 -0.00122 0.00118

O6 moved by -0.00432 -0.00612 0.01300
O1 -0.00315 0.00985 -0.00079
O2 -0.01192 -0.01763 0.00927
O3 -0.00921 0.00042 -0.00608
O4 0.00215 0.00212 0.02825
O5 -0.00301 0.00124 0.00026
O6 0.06317 0.03098 -0.10503
O7 -0.00048 0.00300 -0.00356
O8 0.00005 -0.00191 -0.00080
O9 -0.00136 0.00190 0.00126
O10 -0.00760 -0.01537 -0.00228
O11 -0.00247 0.00231 -0.00262
O12 0.00275 0.00246 0.00040
O13 -0.00056 0.00108 -0.00086
O14 -0.00075 -0.00394 -0.00099
O15 0.00165 -0.00032 0.00117
O16 -0.00057 -0.00094 -0.00125
O17 0.00157 -0.00376 -0.00137
O18 -0.00096 0.00021 0.00275
O19 -0.00082 -0.00101 -0.00123
O20 0.00846 0.00878 0.01457
O21 0.00299 0.00167 -0.00343
O22 0.00188 0.00425 0.00079
O23 0.00007 0.00109 0.00110
O24 -0.00009 -0.00210 -0.00484
O25 0.00015 -0.00190 0.00134
O26 0.00049 0.00380 0.00309
O27 0.00047 -0.00068 0.00198
O28 0.00151 0.00081 0.00248
O29 0.00067 -0.00114 0.00263
O30 0.00045 -0.00019 0.00127
O31 -0.00060 -0.00181 0.00169
O32 -0.00103 -0.00134 0.00597
O33 -0.00091 -0.00214 0.00123
O34 -0.00220 -0.00167 0.00674
O35 0.00263 -0.00357 0.00115
O36 0.00081 -0.00290 0.00426
K1 -0.00096 0.00151 -0.00121
K2 0.00069 0.00176 0.00019
K3 -0.00008 -0.00226 -0.00116
K4 -0.00048 -0.00077 -0.00064
Ag1 -0.00032 0.00121 0.00057
Ag2 0.00095 0.00146 -0.00070
Sb1 0.00914 0.00573 -0.01608
Sb2 -0.03438 -0.03118 0.01976
Sb3 -0.00658 0.00698 0.04659
Sb4 0.00562 -0.00542 0.00228
Sb5 0.00361 0.00717 0.00095
Sb6 0.00069 0.00486 -0.00456
Sb7 0.00242 -0.00219 0.00208
Sb8 -0.00171 -0.00154 0.00386
Sb9 -0.00077 -0.00604 -0.00724
Sb10 -0.00150 -0.00204 -0.00193
Sb11 -0.00031 0.00437 -0.00664
Sb12 0.00099 0.00424 -0.00740
Hg1 -0.00109 0.00076 0.00087
Hg2 -0.00335 0.00443 0.00261
Hg3 -0.00088 -0.00020 0.00249
Hg4 -0.00120 -0.00082 -0.00228
Tl1 -0.01292 -0.00038 0.01474
Tl2 -0.00179 -0.00332 -0.00570

O6 moved by 0.00432 0.00612 -0.01300
O1 0.00382 -0.00785 -0.00094
O2 0.01327 0.01808 -0.00722
O3 0.00737 -0.00124 0.00577
O4 -0.00220 -0.00329 -0.02946
O5 0.00375 -0.00079 -0.00098
O6 -0.06808 -0.03162 0.10554
O7 0.00052 -0.00221 0.00423
O8 0.00130 0.00140 0.00386
O9 0.00094 -0.00079 -0.00013
O10 0.00920 0.01828 0.00562
O11 0.00289 -0.00169 0.00306
O12 -0.00077 -0.00351 -0.00194
O13 0.00023 -0.00063 0.00042
O14 0.00129 0.00576 0.00008
O15 0.00138 0.00047 -0.00051
O16 0.00125 0.00073 0.00061
O17 -0.00047 0.00116 -0.00063
O18 0.00024 0.00097 0.00021
O19 -0.00146 -0.00087 0.00012
O20 -0.00930 -0.00999 -0.01452
O21 0.00052 -0.00066 0.00715
O22 -0.00004 -0.00155 0.00024
O23 0.00124 -0.00337 0.00155
O24 0.00384 0.00179 0.00197
O25 -0.00081 0.00031 -0.00209
O26 -0.00020 0.00018 -0.00227
O27 0.00051 -0.00061 -0.00044
O28 -0.00274 0.00016 -0.00579
O29 0.00009 0.00104 -0.00371
O30 0.00030 -0.00020 -0.00158
O31 0.00023 -0.00053 -0.00335
O32 0.00147 0.00175 -0.00579
O33 0.00025 0.00032 -0.00362
O34 0.00158 0.00345 -0.00235
O35 -0.00129 0.00366 -0.00632
O36 -0.00018 0.00349 -0.00449
K1 -0.00030 -0.00033 0.00001
K2 0.00020 -0.00013 -0.00181
K3 -0.00088 0.00135 0.00156
K4 -0.00081 0.00060 0.00172
Ag1 -0.00164 0.00018 -0.00189
Ag2 -0.00244 -0.00317 -0.00200
Sb1 -0.00707 -0.00597 0.01664
Sb2 0.03758 0.03411 -0.02211
Sb3 0.00724 -0.01111 -0.04652
Sb4 -0.00801 0.00389 0.00009
Sb5 -0.00745 -0.00219 -0.00483
Sb6 -0.00173 -0.00540 0.00712
Sb7 0.00071 -0.00135 -0.00259
Sb8 0.00039 -0.00195 -0.00045
Sb9 -0.00060 0.00474 0.00628
Sb10 -0.00088 0.00250 0.00046
Sb11 -0.00003 -0.00185 0.00940
Sb12 0.00138 -0.00258 0.00628
Hg1 -0.00043 -0.00163 0.00103
Hg2 -0.00019 -0.00071 0.00001
Hg3 0.00066 -0.00068 -0.00001
Hg4 -0.00125 0.00030 -0.00023
Tl1 0.01344 -0.00148 -0.01401
Tl2 0.00216 0.00125 0.00350

O7 moved by 0.01500 0.00000 0.00000
O1 0.01867 0.00132 -0.00082
O2 0.00435 0.00013 0.00087
O3 0.03407 -0.01856 -0.01792
O4 0.03571 0.01841 -0.02038
O5 0.03740 -0.01854 0.01848
O6 0.03337 0.01861 0.02220
O7 -0.36854 0.00469 -0.00039
O8 -0.00275 -0.00062 0.00147
O9 -0.00337 0.02004 0.01314
O10 -0.00180 -0.01680 0.01450
O11 -0.00303 0.01850 -0.01154
O12 -0.00193 -0.02027 -0.01445
O13 -0.00148 0.00017 -0.00049
O14 -0.00231 0.00056 -0.00045
O15 0.00156 -0.00019 0.00039
O16 0.00024 0.00245 -0.00175
O17 0.00035 -0.00397 -0.00033
O18 -0.00014 0.00051 0.00091
O19 0.00020 -0.00104 -0.00078
O20 0.00275 -0.00039 0.00048
O21 0.00145 0.00302 0.00264
O22 0.00105 0.00139 0.00001
O23 0.00054 -0.00114 0.00146
O24 0.00196 -0.00326 -0.00309
O25 -0.00173 -0.00087 0.00017
O26 -0.00250 0.00158 0.00055
O27 0.00035 -0.00387 -0.00022
O28 -0.00039 0.00037 -0.00111
O29 0.00040 -0.00032 -0.00063
O30 0.00031 0.00245 0.00138
O31 0.00122 -0.00129 -0.00061
O32 0.00337 0.00064 -0.00066
O33 -0.00051 -0.00079 -0.00128
O34 -0.00085 -0.00244 0.00370
O35 0.00007 0.00239 -0.00323
O36 0.00050 0.00041 0.00037
K1 -0.00075 0.00040 -0.00057
K2 -0.00001 0.00076 0.00131
K3 -0.00066 -0.00057 0.00019
K4 -0.00114 -0.00008 -0.00173
Ag1 0.00327 0.00130 -0.00116
Ag2 -0.00060 -0.00100 -0.00140
Sb1 -0.02461 -0.00164 0.00027
Sb2 -0.02386 0.00038 -0.00188
Sb3 0.10448 -0.03704 -0.00089
Sb4 0.10569 0.03005 0.00168
Sb5 0.02148 0.00294 -0.00080
Sb6 -0.00034 -0.00028 0.00096
Sb7 0.00147 -0.00144 0.00311
Sb8 -0.00067 -0.00155 -0.00008
Sb9 -0.00044 -0.00052 -0.00015
Sb10 0.02363 0.00082 -0.00197
Sb11 -0.00043 0.00163 -0.00226
Sb12 0.00128 0.00122 0.00118
Hg1 0.00655 0.00082 0.00005
Hg2 -0.00067 0.00248 0.00253
Hg3 -0.00285 -0.00015 0.00139
Hg4 -0.00388 0.00008 -0.00138
Tl1 0.00241 -0.00082 -0.00535
Tl2 0.00214 -0.00108 0.00438

O7 moved by -0.01500 0.00000 0.00000
O1 -0.01790 0.00068 -0.00103
O2 -0.00329 -0.00003 0.00131
O3 -0.03641 0.01821 0.01818
O4 -0.03495 -0.01903 0.01917
O5 -0.03725 0.01953 -0.01989
O6 -0.03871 -0.01969 -0.01860
O7 0.36949 0.00617 0.00099
O8 0.00413 0.00002 0.00160
O9 0.00315 -0.01918 -0.01220
O10 0.00332 0.01974 -0.01093
O11 0.00363 -0.01814 0.01216
O12 0.00373 0.01894 0.01269
O13 0.00115 0.00028 0.00007
O14 0.00283 0.00125 -0.00039
O15 0.00148 0.00034 0.00025
O16 0.00045 -0.00265 0.00109
O17 0.00072 0.00138 -0.00171
O18 -0.00059 0.00067 0.00204
O19 -0.00247 -0.00082 -0.00033
O20 -0.00377 -0.00088 -0.00042
O21 0.00200 -0.00183 0.00116
O22 0.00080 0.00131 0.00104
O23 0.00077 -0.00114 0.00121
O24 0.00187 0.00307 0.00026
O25 0.00107 -0.00072 -0.00092
O26 0.00280 0.00238 0.00023
O27 0.00062 0.00256 0.00178
O28 -0.00088 0.00057 -0.00216
O29 0.00039 0.00022 -0.00046
O30 0.00045 -0.00284 -0.00167
O31 -0.00160 -0.00104 -0.00108
O32 -0.00295 -0.00020 0.00064
O33 -0.00015 -0.00101 -0.00112
O34 0.00025 0.00434 0.00065
O35 0.00123 -0.00222 -0.00196
O36 0.00012 0.00022 -0.00064
K1 -0.00051 0.00077 -0.00063
K2 0.00086 0.00089 -0.00298
K3 -0.00030 -0.00031 0.00022
K4 -0.00016 -0.00006 0.00283
Ag1 -0.00525 0.00011 -0.00019
Ag2 -0.00093 -0.00071 -0.00128
Sb1 0.02673 0.00119 0.00029
Sb2 0.02688 0.00212 -0.00159
Sb3 -0.09044 0.02828 0.00067
Sb4 -0.12202 -0.03710 0.00086
Sb5 -0.02531 0.00210 -0.00303
Sb6 -0.00070 -0.00032 0.00166
Sb7 0.00164 -0.00213 -0.00364
Sb8 -0.00062 -0.00200 0.00346
Sb9 -0.00096 -0.00078 -0.00092
Sb10 -0.02601 -0.00032 0.00045
Sb11 0.00010 0.00086 0.00506
Sb12 0.00109 0.00039 -0.00226
Hg1 -0.00824 -0.00170 0.00180
Hg2 -0.00279 0.00121 0.00013
Hg3 0.00264 -0.00071 0.00110
Hg4 0.00143 -0.00059 -0.00112
Tl1 -0.00088 -0.00067 0.00462
Tl2 -0.00173 -0.00098 -0.00656

O7 moved by -0.00003 0.01500 0.00000
O1 -0.00007 -0.00028 -0.00079
O2 0.00098 0.00013 0.00121
O3 -0.01145 -0.00254 0.00438
O4 0.00639 -0.00264 -0.00470
O5 -0.01419 -0.00217 -0.00617
O6 0.00472 -0.00358 0.00574
O7 0.00003 -0.13461 0.00531
O8 -0.00083 0.01049 0.00140
O9 0.01132 0.01345 0.01232
O10 -0.01004 0.01395 -0.01031
O11 0.01143 0.01351 -0.01121
O12 -0.01008 0.01152 0.01147
O13 -0.00035 0.00135 0.00050
O14 0.00010 0.00150 -0.00509
O15 0.00148 0.00049 0.00020
O16 0.00108 0.00417 -0.00128
O17 0.00016 0.00393 -0.00076
O18 -0.00042 0.00104 0.00108
O19 -0.00080 0.00024 -0.00064
O20 -0.00056 -0.00099 0.00293
O21 0.00284 0.00128 0.00459
O22 0.00064 0.00107 0.00167
O23 0.00093 -0.00141 0.00278
O24 0.00229 0.00147 -0.00016
O25 -0.00022 0.00003 -0.00147
O26 0.00018 0.00275 0.00506
O27 0.00019 0.00434 0.00099
O28 -0.00058 0.00096 -0.00106
O29 0.00037 0.00026 -0.00023
O30 0.00103 0.00425 0.00067
O31 -0.00015 -0.00018 -0.00061
O32 -0.00010 -0.00008 -0.00308
O33 -0.00015 -0.00110 -0.00245
O34 0.00014 0.00206 0.00090
O35 0.00062 0.00021 -0.00463
O36 0.00002 -0.00006 -0.00100
K1 -0.00070 0.00059 -0.00013
K2 -0.00017 0.00234 0.00025
K3 -0.00048 -0.00045 -0.00046
K4 -0.00134 0.00149 -0.00042
Ag1 -0.00047 0.00181 0.00404
Ag2 0.00069 -0.00311 -0.00209
Sb1 0.00370 -0.00377 0.00291
Sb2 0.00205 -0.00003 -0.00346
Sb3 -0.02113 0.04429 -0.00078
Sb4 0.02265 0.04889 -0.00057
Sb5 -0.00096 -0.01690 0.00393
Sb6 -0.00043 -0.00134 0.00527
Sb7 0.00169 -0.00460 -0.00105
Sb8 -0.00070 -0.00458 -0.00022
Sb9 -0.00087 -0.00160 -0.00477
Sb10 -0.00070 -0.01912 -0.00636
Sb11 0.00027 -0.00133 0.00211
Sb12 0.00085 -0.00167 0.00075
Hg1 0.00216 0.01734 -0.00440
Hg2 -0.00506 -0.00169 -0.00052
Hg3 -0.00007 -0.00334 0.00129
Hg4 -0.00110 -0.00273 -0.00124
Tl1 0.00183 0.00260 0.00137
Tl2 0.00136 0.00209 -0.00301

O7 moved by 0.00003 -0.01500 0.00000
O1 0.00080 0.00230 -0.00105
O2 0.00010 -0.00018 0.00097
O3 0.00966 0.00166 -0.00470
O4 -0.00631 0.00155 0.00411
O5 0.01475 0.00248 0.00536
O6 -0.01073 0.00199 -0.00279
O7 0.00010 0.13335 -0.00410
O8 0.00216 -0.01092 0.00167
O9 -0.01200 -0.01244 -0.01142
O10 0.01195 -0.01084 0.01392
O11 -0.01126 -0.01299 0.01188
O12 0.01231 -0.01268 -0.01328
O13 0.00001 -0.00093 -0.00094
O14 0.00042 0.00033 0.00423
O15 0.00155 -0.00032 0.00048
O16 -0.00039 -0.00437 0.00065
O17 0.00092 -0.00648 -0.00120
O18 -0.00029 0.00015 0.00189
O19 -0.00146 -0.00210 -0.00045
O20 -0.00045 -0.00033 -0.00306
O21 0.00070 -0.00019 -0.00077
O22 0.00120 0.00161 -0.00063
O23 0.00039 -0.00089 -0.00010
O24 0.00152 -0.00175 -0.00269
O25 -0.00044 -0.00163 0.00070
O26 0.00011 0.00123 -0.00426
O27 0.00079 -0.00561 0.00052
O28 -0.00066 0.00000 -0.00223
O29 0.00041 -0.00035 -0.00089
O30 -0.00028 -0.00464 -0.00100
O31 -0.00021 -0.00217 -0.00109
O32 0.00053 0.00050 0.00323
O33 -0.00050 -0.00071 0.00004
O34 -0.00070 -0.00028 0.00353
O35 0.00073 -0.00014 -0.00054
O36 0.00059 0.00068 0.00075
K1 -0.00056 0.00058 -0.00107
K2 0.00103 -0.00071 -0.00190
K3 -0.00048 -0.00043 0.00087
K4 0.00005 -0.00166 0.00150
Ag1 -0.00149 -0.00026 -0.00507
Ag2 -0.00215 0.00143 -0.00061
Sb1 -0.00158 0.00355 -0.00239
Sb2 0.00094 0.00286 0.00008
Sb3 0.02378 -0.04727 0.00052
Sb4 -0.02642 -0.04986 0.00296
Sb5 -0.00285 0.02188 -0.00789
Sb6 -0.00061 0.00075 -0.00272
Sb7 0.00142 0.00108 0.00051
Sb8 -0.00059 0.00106 0.00353
Sb9 -0.00053 0.00032 0.00377
Sb10 -0.00168 0.01958 0.00498
Sb11 -0.00058 0.00388 0.00070
Sb12 0.00150 0.00333 -0.00179
Hg1 -0.00387 -0.01690 0.00544
Hg2 0.00154 0.00549 0.00315
Hg3 -0.00015 0.00248 0.00119
Hg4 -0.00135 0.00223 -0.00124
Tl1 -0.00034 -0.00411 -0.00204
Tl2 -0.00099 -0.00418 0.00076

O7 moved by -0.00432 -0.00612 0.01300
O1 -0.00471 0.00124 -0.00393
O2 -0.00076 0.00022 -0.00370
O3 -0.02077 0.01013 0.00458
O4 -0.02247 -0.00870 0.00866
O5 0.00984 0.00204 -0.00182
O6 -0.00481 -0.00109 -0.00421
O7 0.10705 0.05901 -0.05488
O8 0.00242 -0.00591 -0.00226
O9 0.00320 0.00013 -0.00622
O10 0.01304 -0.00893 0.00600
O11 -0.01065 -0.02227 0.01106
O12 -0.00068 0.00999 0.00028
O13 0.00028 0.00004 0.00005
O14 0.00080 -0.00066 0.00395
O15 0.00146 -0.00005 0.00146
O16 -0.00034 -0.00431 0.00082
O17 0.00103 -0.00438 -0.00157
O18 -0.00105 0.00021 0.00392
O19 -0.00170 -0.00120 -0.00010
O20 -0.00098 0.00097 0.00189
O21 0.00101 0.00121 0.00004
O22 0.00104 0.00208 0.00154
O23 0.00061 -0.00054 0.00168
O24 0.00185 0.00187 -0.00123
O25 0.00016 -0.00108 0.00040
O26 0.00111 0.00289 0.00090
O27 0.00004 -0.00041 0.00161
O28 -0.00002 0.00058 0.00037
O29 0.00055 -0.00011 0.00064
O30 0.00071 -0.00138 0.00002
O31 -0.00071 -0.00153 -0.00046
O32 -0.00104 -0.00115 0.00468
O33 -0.00042 -0.00127 0.00048
O34 -0.00111 0.00050 0.00279
O35 0.00136 -0.00136 -0.00140
O36 0.00032 -0.00024 0.00166
K1 -0.00076 0.00114 -0.00153
K2 0.00120 0.00052 -0.00358
K3 -0.00025 -0.00087 -0.00036
K4 -0.00061 -0.00099 -0.00004
Ag1 -0.00227 -0.00201 -0.00260
Ag2 -0.00201 0.00049 0.00017
Sb1 0.00601 0.01070 -0.00081
Sb2 0.00959 -0.00769 -0.00051
Sb3 -0.02078 -0.01057 0.02481
Sb4 -0.04338 -0.03075 0.02752
Sb5 -0.00968 0.02066 -0.00467
Sb6 0.00018 0.00262 -0.00467
Sb7 0.00174 -0.00174 -0.00360
Sb8 -0.00090 -0.00142 0.00133
Sb9 -0.00145 -0.00270 -0.00334
Sb10 -0.00818 -0.00024 0.00082
Sb11 -0.00043 0.00259 -0.00101
Sb12 0.00143 0.00194 -0.00385
Hg1 -0.00543 -0.00905 0.00340
Hg2 0.00088 0.00349 0.00324
Hg3 0.00060 0.00201 0.00194
Hg4 -0.00041 -0.00038 -0.00056
Tl1 -0.00059 -0.00254 -0.00371
Tl2 -0.00013 -0.00179 -0.00608

O7 moved by 0.00432 0.00612 -0.01300
O1 0.00543 0.00078 0.00209
O2 0.00183 -0.00022 0.00589
O3 0.01870 -0.01070 -0.00478
O4 0.02317 0.00783 -0.00950
O5 -0.00920 -0.00161 0.00105
O6 -0.00140 -0.00052 0.00710
O7 -0.10448 -0.05883 0.05612
O8 -0.00106 0.00546 0.00530
O9 -0.00349 0.00102 0.00735
O10 -0.01117 0.01208 -0.00262
O11 0.01076 0.02226 -0.01030
O12 0.00258 -0.01108 -0.00176
O13 -0.00060 0.00040 -0.00047
O14 -0.00026 0.00249 -0.00481
O15 0.00157 0.00021 -0.00080
O16 0.00102 0.00407 -0.00145
O17 0.00006 0.00184 -0.00042
O18 0.00035 0.00098 -0.00097
O19 -0.00058 -0.00067 -0.00100
O20 -0.00004 -0.00227 -0.00201
O21 0.00251 -0.00012 0.00376
O22 0.00080 0.00059 -0.00050
O23 0.00071 -0.00176 0.00100
O24 0.00195 -0.00213 -0.00161
O25 -0.00082 -0.00052 -0.00116
O26 -0.00082 0.00108 -0.00007
O27 0.00092 -0.00085 -0.00009
O28 -0.00122 0.00038 -0.00364
O29 0.00023 0.00003 -0.00174
O30 0.00005 0.00101 -0.00033
O31 0.00034 -0.00081 -0.00123
O32 0.00149 0.00159 -0.00455
O33 -0.00023 -0.00053 -0.00288
O34 0.00053 0.00130 0.00161
O35 -0.00003 0.00148 -0.00378
O36 0.00029 0.00087 -0.00191
K1 -0.00049 0.00003 0.00033
K2 -0.00032 0.00111 0.00190
K3 -0.00071 -0.00001 0.00076
K4 -0.00068 0.00084 0.00112
Ag1 0.00030 0.00340 0.00126
Ag2 0.00055 -0.00220 -0.00287
Sb1 -0.00394 -0.01100 0.00135
Sb2 -0.00650 0.01048 -0.00292
Sb3 0.02168 0.00753 -0.02495
Sb4 0.03884 0.02900 -0.02584
Sb5 0.00567 -0.01562 0.00077
Sb6 -0.00123 -0.00323 0.00724
Sb7 0.00139 -0.00178 0.00306
Sb8 -0.00040 -0.00210 0.00201
Sb9 0.00005 0.00142 0.00231
Sb10 0.00579 0.00057 -0.00230
Sb11 0.00012 -0.00007 0.00380
Sb12 0.00093 -0.00031 0.00279
Hg1 0.00380 0.00886 -0.00169
Hg2 -0.00442 0.00025 -0.00060
Hg3 -0.00080 -0.00287 0.00054
Hg4 -0.00203 -0.00015 -0.00191
Tl1 0.00205 0.00102 0.00302
Tl2 0.00049 -0.00027 0.00388

O8 moved by 0.01500 0.00000 0.00000
O1 0.00466 0.00069 -0.00090
O2 0.00075 0.00017 0.00123
O3 -0.00023 -0.00203 -0.00021
O4 0.00099 0.00054 -0.00039
O5 0.00057 -0.00164 -0.00032
O6 -0.00199 0.00034 0.00159
O7 -0.00346 -0.00117 0.00047
O8 -0.06152 0.00992 0.00025
O9 0.00381 -0.01173 0.00785
O10 0.00329 0.01229 0.00955
O11 0.00424 -0.01191 -0.00722
O12 0.00312 0.00996 -0.00849
O13 -0.00214 0.00032 -0.00014
O14 -0.00093 0.00080 -0.00098
O15 0.00112 0.00040 0.00185
O16 0.00562 0.00484 -0.01537
O17 0.00646 -0.00708 0.01598
O18 -0.00059 0.00026 -0.00028
O19 0.00217 -0.00089 -0.00052
O20 -0.00029 -0.00065 -0.00003
O21 0.00221 0.00020 0.00113
O22 0.00087 0.00140 0.00040
O23 0.00067 -0.00127 0.00148
O24 0.00240 0.00090 -0.00151
O25 -0.00213 -0.00051 -0.00050
O26 -0.00095 0.00177 0.00100
O27 0.00580 -0.00618 -0.01362
O28 -0.00079 0.00022 0.00003
O29 -0.00001 0.00028 -0.00197
O30 0.00576 0.00507 0.01466
O31 0.00291 -0.00104 -0.00088
O32 0.00034 0.00018 -0.00007
O33 -0.00036 -0.00097 -0.00136
O34 -0.00034 0.00194 0.00195
O35 0.00102 -0.00012 -0.00206
O36 0.00026 0.00039 -0.00009
K1 -0.00090 0.00052 -0.00052
K2 0.00020 0.00125 -0.00006
K3 -0.00074 -0.00050 0.00013
K4 -0.00088 0.00040 -0.00018
Ag1 -0.00015 0.00086 -0.00113
Ag2 -0.00140 -0.00160 -0.00139
Sb1 -0.00095 -0.00058 0.00028
Sb2 -0.00105 0.00094 -0.00190
Sb3 -0.00246 -0.00862 -0.00006
Sb4 -0.00399 0.01021 0.00098
Sb5 0.02149 -0.00031 -0.00245
Sb6 0.00067 -0.00037 0.00148
Sb7 0.00046 -0.00603 0.00393
Sb8 -0.00206 0.00250 -0.00210
Sb9 0.00033 -0.00069 -0.00064
Sb10 0.02159 -0.00234 -0.00002
Sb11 -0.00133 -0.00327 -0.00248
Sb12 0.00008 0.00445 0.00267
Hg1 0.00089 0.00019 0.00239
Hg2 -0.00366 0.00130 0.00008
Hg3 -0.00506 -0.00063 0.00119
Hg4 -0.00580 -0.00035 -0.00124
Tl1 0.00097 -0.00138 -0.00171
Tl2 0.00047 -0.00165 0.00021

O8 moved by -0.01500 0.00000 0.00000
O1 -0.00392 0.00128 -0.00095
O2 0.00032 -0.00017 0.00095
O3 -0.00153 0.00124 -0.00015
O4 -0.00090 -0.00158 -0.00017
O5 0.00015 0.00211 -0.00043
O6 -0.00401 -0.00186 0.00134
O7 0.00342 0.00184 0.00016
O8 0.06286 -0.00928 0.00281
O9 -0.00422 0.01295 -0.00684
O10 -0.00164 -0.00899 -0.00609
O11 -0.00380 0.01264 0.00779
O12 -0.00117 -0.01094 0.00685
O13 0.00181 0.00012 -0.00028
O14 0.00145 0.00101 0.00005
O15 0.00190 -0.00024 -0.00117
O16 -0.00499 -0.00509 0.01496
O17 -0.00530 0.00443 -0.01773
O18 -0.00011 0.00094 0.00326
O19 -0.00443 -0.00098 -0.00056
O20 -0.00071 -0.00066 -0.00010
O21 0.00132 0.00089 0.00266
O22 0.00097 0.00128 0.00065
O23 0.00065 -0.00102 0.00119
O24 0.00140 -0.00118 -0.00135
O25 0.00147 -0.00109 -0.00028
O26 0.00126 0.00219 -0.00014
O27 -0.00475 0.00481 0.01494
O28 -0.00046 0.00075 -0.00332
O29 0.00078 -0.00037 0.00084
O30 -0.00506 -0.00552 -0.01519
O31 -0.00328 -0.00130 -0.00082
O32 0.00009 0.00023 0.00024
O33 -0.00029 -0.00084 -0.00105
O34 -0.00030 -0.00015 0.00243
O35 0.00033 0.00020 -0.00312
O36 0.00034 0.00023 -0.00017
K1 -0.00036 0.00065 -0.00068
K2 0.00066 0.00038 -0.00159
K3 -0.00023 -0.00038 0.00028
K4 -0.00041 -0.00056 0.00127
Ag1 -0.00179 0.00051 -0.00022
Ag2 -0.00018 -0.00026 -0.00129
Sb1 0.00307 0.00036 0.00024
Sb2 0.00406 0.00181 -0.00152
Sb3 0.00364 0.00535 -0.00018
Sb4 0.00154 -0.01165 0.00146
Sb5 -0.02525 0.00473 -0.00226
Sb6 -0.00171 -0.00022 0.00108
Sb7 0.00267 0.00249 -0.00448
Sb8 0.00077 -0.00603 0.00543
Sb9 -0.00174 -0.00059 -0.00037
Sb10 -0.02389 0.00226 -0.00066
Sb11 0.00102 0.00579 0.00529
Sb12 0.00227 -0.00281 -0.00372
Hg1 -0.00240 -0.00108 -0.00048
Hg2 0.00006 0.00228 0.00255
Hg3 0.00485 -0.00023 0.00127
Hg4 0.00336 -0.00015 -0.00123
Tl1 0.00052 -0.00012 0.00101
Tl2 -0.00012 -0.00042 -0.00242

O8 moved by -0.00003 0.01500 0.00000
O1 -0.00009 0.00288 -0.00113
O2 0.00007 0.00156 0.00052
O3 -0.00149 0.00440 0.00045
O4 0.00066 0.00517 -0.00131
O5 0.00163 0.00653 -0.00129
O6 -0.00227 0.00417 0.00212
O7 -0.00033 0.01103 -0.00131
O8 0.01022 -0.13398 0.00011
O9 -0.01085 0.01345 -0.01079
O10 0.01046 0.01346 0.01417
O11 -0.01028 0.01270 0.01167
O12 0.01047 0.01186 -0.01326
O13 0.00006 0.00046 -0.00084
O14 0.00037 0.00022 0.00502
O15 0.00207 -0.00064 -0.00118
O16 0.00486 -0.00195 -0.00994
O17 -0.00572 -0.00220 -0.01462
O18 -0.00071 -0.00017 0.00031
O19 -0.00164 -0.00069 -0.00135
O20 -0.00039 0.00025 0.00043
O21 0.00187 0.00082 0.00230
O22 0.00137 0.00200 -0.00047
O23 0.00030 -0.00053 0.00025
O24 0.00239 0.00091 -0.00184
O25 -0.00040 -0.00127 0.00095
O26 0.00013 0.00166 -0.00492
O27 -0.00466 -0.00150 0.01044
O28 -0.00096 -0.00058 -0.00008
O29 0.00098 -0.00103 0.00092
O30 0.00472 -0.00224 0.00865
O31 -0.00023 -0.00145 0.00000
O32 0.00044 0.00122 0.00022
O33 -0.00067 -0.00036 0.00013
O34 0.00145 0.00111 0.00349
O35 0.00012 -0.00041 -0.00230
O36 0.00079 0.00088 0.00126
K1 -0.00052 0.00071 -0.00087
K2 0.00065 0.00015 -0.00253
K3 -0.00040 -0.00028 0.00039
K4 -0.00036 -0.00097 0.00205
Ag1 -0.00178 -0.00076 0.00068
Ag2 0.00465 0.00080 -0.00118
Sb1 0.00010 -0.00453 0.00034
Sb2 0.00146 -0.00352 -0.00107
Sb3 -0.00243 -0.02038 0.00029
Sb4 0.00259 -0.02227 0.00225
Sb5 -0.00557 0.05263 0.02951
Sb6 -0.00077 0.00067 -0.00068
Sb7 0.00150 -0.00322 0.00220
Sb8 -0.00016 -0.00469 0.00479
Sb9 -0.00087 0.00027 0.00086
Sb10 -0.00415 0.04853 -0.02974
Sb11 -0.00021 0.00142 -0.00183
Sb12 0.00145 0.00012 -0.00323
Hg1 -0.00460 -0.00469 -0.00132
Hg2 -0.00436 0.01457 0.00388
Hg3 -0.00002 0.00258 0.00040
Hg4 -0.00151 0.00222 -0.00038
Tl1 0.00061 -0.00321 -0.00310
Tl2 -0.00003 -0.00388 0.00148

O8 moved by 0.00003 -0.01500 0.00000
O1 0.00083 -0.00090 -0.00071
O2 0.00101 -0.00153 0.00166
O3 -0.00028 -0.00519 -0.00080
O4 -0.00056 -0.00620 0.00074
O5 -0.00095 -0.00609 0.00053
O6 -0.00372 -0.00567 0.00082
O7 0.00030 -0.01039 0.00196
O8 -0.00921 0.13530 0.00283
O9 0.01025 -0.01232 0.01164
O10 -0.00862 -0.01021 -0.01051
O11 0.01051 -0.01205 -0.01094
O12 -0.00832 -0.01288 0.01141
O13 -0.00040 0.00000 0.00041
O14 0.00015 0.00158 -0.00593
O15 0.00095 0.00080 0.00184
O16 -0.00420 0.00184 0.00930
O17 0.00685 -0.00023 0.01271
O18 0.00000 0.00136 0.00264
O19 -0.00062 -0.00116 0.00024
O20 -0.00062 -0.00155 -0.00054
O21 0.00162 0.00031 0.00146
O22 0.00046 0.00068 0.00152
O23 0.00102 -0.00175 0.00241
O24 0.00141 -0.00117 -0.00101
O25 -0.00026 -0.00030 -0.00171
O26 0.00016 0.00229 0.00575
O27 0.00567 0.00030 -0.00892
O28 -0.00028 0.00154 -0.00319
O29 -0.00021 0.00094 -0.00203
O30 -0.00399 0.00194 -0.00894
O31 -0.00014 -0.00088 -0.00169
O32 -0.00001 -0.00080 -0.00008
O33 0.00002 -0.00145 -0.00253
O34 -0.00209 0.00072 0.00088
O35 0.00121 0.00054 -0.00287
O36 -0.00018 -0.00026 -0.00152
K1 -0.00074 0.00046 -0.00033
K2 0.00021 0.00149 0.00088
K3 -0.00056 -0.00059 0.00001
K4 -0.00093 0.00081 -0.00097
Ag1 -0.00016 0.00211 -0.00204
Ag2 -0.00649 -0.00272 -0.00150
Sb1 0.00203 0.00425 0.00018
Sb2 0.00154 0.00622 -0.00235
Sb3 0.00353 0.01706 -0.00054
Sb4 -0.00499 0.02081 0.00017
Sb5 0.00175 -0.04810 -0.03180
Sb6 -0.00026 -0.00125 0.00325
Sb7 0.00160 -0.00037 -0.00268
Sb8 -0.00112 0.00114 -0.00140
Sb9 -0.00053 -0.00155 -0.00187
Sb10 0.00176 -0.04848 0.02672
Sb11 -0.00012 0.00104 0.00459
Sb12 0.00092 0.00148 0.00212
Hg1 0.00312 0.00371 0.00322
Hg2 0.00156 -0.01202 -0.00118
Hg3 -0.00019 -0.00344 0.00208
Hg4 -0.00092 -0.00271 -0.00211
Tl1 0.00088 0.00170 0.00239
Tl2 0.00039 0.00181 -0.00368

O8 moved by -0.00432 -0.00612 0.01300
O1 -0.00058 0.00025 -0.00534
O2 0.00069 -0.00078 -0.00272
O3 -0.00174 -0.00016 -0.00157
O4 -0.00154 -0.00544 -0.00085
O5 0.00050 -0.00365 -0.00111
O6 -0.00265 -0.00116 0.00006
O7 0.00104 -0.00366 -0.00290
O8 0.01384 0.04659 -0.34715
O9 0.01345 -0.01800 -0.00167
O10 0.00662 0.01070 -0.00849
O11 -0.00716 0.01531 -0.00707
O12 -0.01374 -0.02582 0.00375
O13 -0.00004 -0.00273 0.00171
O14 0.00052 0.00466 0.00554
O15 0.00060 0.00157 0.00562
O16 -0.02028 -0.01483 0.03158
O17 0.02139 -0.01616 0.02919
O18 0.00016 0.00225 0.00784
O19 -0.00141 -0.00359 0.00204
O20 -0.00046 -0.00159 0.00289
O21 0.00279 -0.00321 -0.00031
O22 -0.00035 -0.00164 0.00414
O23 0.00190 -0.00393 0.00481
O24 0.00009 -0.00433 -0.00253
O25 0.00048 0.00212 0.00085
O26 0.00065 -0.00125 0.01074
O27 -0.01729 0.01672 0.02792
O28 -0.00064 -0.00015 0.00265
O29 0.00110 -0.00097 0.00437
O30 0.01382 0.01303 0.01518
O31 -0.00150 0.00174 0.00126
O32 -0.00009 0.00030 0.00318
O33 -0.00127 0.00148 0.00138
O34 -0.00002 0.00402 0.00003
O35 -0.00045 0.00384 -0.00493
O36 0.00120 0.00272 0.00243
K1 -0.00076 -0.00039 -0.00233
K2 0.00088 -0.00020 -0.00227
K3 -0.00027 0.00047 -0.00174
K4 -0.00118 0.00136 -0.00179
Ag1 -0.00115 0.00151 0.00023
Ag2 -0.00311 -0.00141 0.00356
Sb1 0.00227 0.00096 0.00181
Sb2 0.00217 0.00470 -0.00044
Sb3 0.00290 0.00833 0.02250
Sb4 -0.00216 0.00523 0.02402
Sb5 -0.00940 0.02129 0.10529
Sb6 -0.00024 -0.00486 -0.00647
Sb7 0.00346 0.01158 -0.01365
Sb8 -0.00229 0.01059 -0.01023
Sb9 -0.00146 0.00312 -0.00967
Sb10 -0.00476 -0.05074 0.11229
Sb11 -0.00134 -0.00933 -0.00728
Sb12 0.00301 -0.01273 -0.01164
Hg1 0.00159 0.00126 0.00304
Hg2 -0.00065 -0.00259 0.00906
Hg3 0.00045 -0.00170 0.00681
Hg4 0.00160 -0.00149 0.00403
Tl1 0.00011 -0.00196 -0.00203
Tl2 0.00074 0.00276 -0.00563

O8 moved by 0.00432 0.00612 -0.01300
O1 0.00134 0.00174 0.00355
O2 0.00038 0.00077 0.00492
O3 0.00000 -0.00065 0.00120
O4 0.00165 0.00448 0.00031
O5 0.00026 0.00416 0.00038
O6 -0.00337 -0.00038 0.00287
O7 -0.00110 0.00444 0.00356
O8 -0.01179 -0.05532 0.35760
O9 -0.01418 0.01941 0.00289
O10 -0.00510 -0.00777 0.01175
O11 0.00770 -0.01481 0.00743
O12 0.01619 0.02546 -0.00545
O13 -0.00027 0.00315 -0.00214
O14 0.00001 -0.00285 -0.00652
O15 0.00240 -0.00139 -0.00493
O16 0.02029 0.01433 -0.03134
O17 -0.01977 0.01342 -0.03073
O18 -0.00085 -0.00102 -0.00481
O19 -0.00089 0.00169 -0.00310
O20 -0.00055 0.00028 -0.00305
O21 0.00074 0.00427 0.00408
O22 0.00219 0.00432 -0.00311
O23 -0.00058 0.00163 -0.00215
O24 0.00370 0.00400 -0.00036
O25 -0.00117 -0.00375 -0.00162
O26 -0.00035 0.00521 -0.00989
O27 0.01886 -0.01855 -0.02711
O28 -0.00061 0.00111 -0.00598
O29 -0.00034 0.00090 -0.00555
O30 -0.01343 -0.01370 -0.01566
O31 0.00118 -0.00412 -0.00299
O32 0.00052 0.00012 -0.00300
O33 0.00063 -0.00330 -0.00379
O34 -0.00060 -0.00228 0.00441
O35 0.00182 -0.00382 -0.00021
O36 -0.00059 -0.00211 -0.00269
K1 -0.00049 0.00156 0.00114
K2 -0.00002 0.00184 0.00064
K3 -0.00070 -0.00135 0.00215
K4 -0.00011 -0.00154 0.00288
Ag1 -0.00081 -0.00013 -0.00154
Ag2 0.00152 -0.00041 -0.00628
Sb1 -0.00020 -0.00119 -0.00134
Sb2 0.00084 -0.00192 -0.00293
Sb3 -0.00171 -0.01169 -0.02310
Sb4 -0.00032 -0.00669 -0.02179
Sb5 0.00575 -0.01259 -0.10202
Sb6 -0.00082 0.00424 0.00904
Sb7 -0.00036 -0.01501 0.01308
Sb8 0.00103 -0.01409 0.01360
Sb9 0.00008 -0.00440 0.00873
Sb10 0.00127 0.05657 -0.12817
Sb11 0.00101 0.01193 0.01012
Sb12 -0.00066 0.01451 0.01067
Hg1 -0.00315 -0.00217 -0.00120
Hg2 -0.00273 0.00613 -0.00642
Hg3 -0.00063 0.00079 -0.00427
Hg4 -0.00410 0.00099 -0.00660
Tl1 0.00138 0.00047 0.00138
Tl2 -0.00037 -0.00488 0.00344

O9 moved by 0.01500 0.00000 0.00000
O1 0.03891 -0.00872 -0.01571
O2 0.00134 -0.00091 0.00020
O3 -0.00194 -0.00234 -0.00221
O4 0.00360 0.00046 0.00129
O5 0.00365 -0.01864 0.00179
O6 -0.00123 -0.00375 -0.00068
O7 -0.00344 0.01202 0.00857
O8 0.00469 -0.01088 0.01400
O9 -0.19606 0.14378 0.05935
O10 0.00450 0.00398 0.00258
O11 -0.00751 0.00479 -0.00432
O12 0.03115 0.00528 0.00433
O13 0.00004 0.00027 -0.00044
O14 -0.00003 0.00147 -0.00196
O15 0.00128 0.00007 0.00160
O16 -0.00056 0.00007 0.00045
O17 0.00224 -0.00198 0.00095
O18 0.00049 0.00119 0.00127
O19 -0.00124 -0.00065 -0.00122
O20 -0.00060 -0.00095 -0.00159
O21 0.00220 -0.00010 0.00097
O22 0.00202 0.00274 -0.00192
O23 -0.00084 0.00038 0.00022
O24 0.00155 -0.00073 -0.00231
O25 -0.00083 -0.00136 -0.00045
O26 0.00309 -0.00386 -0.01743
O27 0.00527 -0.00591 -0.00024
O28 -0.00193 -0.00077 -0.00242
O29 0.00158 -0.00178 -0.00143
O30 -0.00510 -0.00253 -0.00228
O31 0.00003 -0.00146 -0.00069
O32 0.00165 -0.00060 0.00165
O33 0.00025 -0.00154 -0.00145
O34 -0.00154 -0.00297 0.00408
O35 0.00166 -0.00059 -0.00194
O36 -0.00012 -0.00032 -0.00029
K1 -0.00042 0.00056 -0.00034
K2 0.00043 0.00108 0.00012
K3 -0.00115 -0.00078 -0.00017
K4 0.00333 -0.00498 0.00652
Ag1 -0.00066 0.00067 -0.00095
Ag2 0.00034 0.00006 -0.00142
Sb1 -0.00583 0.00453 -0.00186
Sb2 0.00160 0.00345 0.00074
Sb3 -0.02111 -0.00791 -0.01503
Sb4 0.03048 -0.01693 -0.01251
Sb5 0.00151 -0.00430 -0.01095
Sb6 -0.00141 0.00004 0.00090
Sb7 0.00162 -0.00244 0.00123
Sb8 -0.00084 -0.00204 0.00162
Sb9 0.00094 0.00228 0.00891
Sb10 0.11087 -0.07847 -0.02502
Sb11 0.00152 0.00466 0.00214
Sb12 -0.00056 0.00363 -0.00039
Hg1 0.00268 0.00015 0.00166
Hg2 -0.00394 0.00483 0.00100
Hg3 -0.00056 -0.00155 0.00282
Hg4 -0.00564 -0.00396 -0.00302
Tl1 0.00071 -0.00063 0.00033
Tl2 -0.00208 -0.00509 0.00130

O9 moved by -0.01500 0.00000 0.00000
O1 -0.03874 0.01090 0.01437
O2 -0.00027 0.00089 0.00197
O3 0.00021 0.00149 0.00179
O4 -0.00350 -0.00141 -0.00187
O5 -0.00274 0.01913 -0.00256
O6 -0.00481 0.00227 0.00362
O7 0.00309 -0.01129 -0.00795
O8 -0.00335 0.01019 -0.01064
O9 0.18922 -0.13554 -0.05547
O10 -0.00291 -0.00082 0.00087
O11 0.00791 -0.00415 0.00451
O12 -0.02819 -0.00622 -0.00585
O13 -0.00037 0.00018 0.00002
O14 0.00053 0.00036 0.00106
O15 0.00174 0.00009 -0.00092
O16 0.00124 -0.00024 -0.00108
O17 -0.00116 -0.00060 -0.00293
O18 -0.00119 0.00001 0.00170
O19 -0.00103 -0.00122 0.00013
O20 -0.00040 -0.00036 0.00144
O21 0.00132 0.00120 0.00282
O22 -0.00016 -0.00003 0.00292
O23 0.00213 -0.00264 0.00243
O24 0.00224 0.00045 -0.00056
O25 0.00017 -0.00024 -0.00031
O26 -0.00273 0.00778 0.01772
O27 -0.00431 0.00463 0.00179
O28 0.00067 0.00170 -0.00087
O29 -0.00079 0.00166 0.00030
O30 0.00571 0.00205 0.00194
O31 -0.00041 -0.00090 -0.00102
O32 -0.00121 0.00101 -0.00148
O33 -0.00090 -0.00028 -0.00096
O34 0.00091 0.00473 0.00032
O35 -0.00030 0.00068 -0.00324
O36 0.00073 0.00093 0.00003
K1 -0.00084 0.00061 -0.00085
K2 0.00042 0.00056 -0.00177
K3 0.00018 -0.00010 0.00058
K4 -0.00454 0.00487 -0.00556
Ag1 -0.00128 0.00072 -0.00039
Ag2 -0.00182 -0.00176 -0.00127
Sb1 0.00784 -0.00472 0.00236
Sb2 0.00138 -0.00069 -0.00415
Sb3 0.02239 0.00430 0.01459
Sb4 -0.03275 0.01568 0.01509
Sb5 -0.00516 0.00917 0.00703
Sb6 0.00036 -0.00063 0.00167
Sb7 0.00150 -0.00112 -0.00175
Sb8 -0.00045 -0.00151 0.00173
Sb9 -0.00233 -0.00352 -0.00982
Sb10 -0.10722 0.07156 0.02088
Sb11 -0.00185 -0.00209 0.00066
Sb12 0.00292 -0.00193 -0.00066
Hg1 -0.00419 -0.00099 0.00024
Hg2 0.00041 -0.00109 0.00163
Hg3 0.00032 0.00067 -0.00035
Hg4 0.00316 0.00352 0.00052
Tl1 0.00079 -0.00087 -0.00103
Tl2 0.00245 0.00296 -0.00348

O9 moved by -0.00003 0.01500 0.00000
O1 -0.01937 0.00075 0.00480
O2 -0.00052 0.00375 0.00281
O3 -0.00201 0.00389 0.00472
O4 -0.00157 0.00012 -0.00239
O5 -0.01431 0.03284 -0.00274
O6 -0.00103 0.00243 0.00517
O7 0.01981 0.01339 0.01254
O8 -0.01156 0.01255 -0.01794
O9 0.13754 -0.24676 -0.12871
O10 -0.00158 -0.00384 0.00329
O11 0.00466 -0.01059 0.00359
O12 -0.00502 -0.01340 -0.00702
O13 -0.00018 0.00056 0.00005
O14 0.00059 -0.00008 0.00124
O15 0.00227 -0.00030 -0.00166
O16 0.00082 -0.00027 -0.00217
O17 -0.00010 0.00015 -0.00490
O18 -0.00085 -0.00006 -0.00023
O19 -0.00132 -0.00025 -0.00151
O20 -0.00049 -0.00012 0.00349
O21 0.00137 0.00237 0.00363
O22 -0.00043 -0.00071 0.00296
O23 0.00214 -0.00301 0.00274
O24 0.00237 0.00179 -0.00012
O25 -0.00262 0.00235 0.00103
O26 -0.00593 0.00183 0.01805
O27 -0.00381 0.00283 0.00128
O28 -0.00017 0.00058 0.00250
O29 -0.00036 0.00104 0.00113
O30 0.00508 0.03455 0.01800
O31 0.00221 0.00106 0.00055
O32 -0.00046 0.00242 -0.00348
O33 -0.00131 0.00098 -0.00035
O34 0.00325 0.01156 -0.00208
O35 -0.00040 0.00287 -0.00422
O36 0.00110 0.00197 0.00071
K1 -0.00067 0.00025 -0.00063
K2 0.00057 0.00073 -0.00228
K3 -0.00042 0.00036 -0.00054
K4 -0.00504 0.00686 -0.00590
Ag1 -0.00099 -0.00182 -0.00183
Ag2 -0.00209 -0.00418 0.00045
Sb1 0.01135 -0.01338 0.00547
Sb2 0.00170 -0.00379 -0.00615
Sb3 -0.00148 0.00707 0.00455
Sb4 -0.02368 0.08495 0.07219
Sb5 -0.00526 0.01543 0.00942
Sb6 -0.00032 -0.00234 0.00279
Sb7 0.00235 -0.00180 -0.00049
Sb8 -0.00108 -0.00297 0.00247
Sb9 -0.00115 -0.00228 -0.01151
Sb10 -0.06865 0.08692 0.02307
Sb11 -0.00501 -0.01210 -0.00961
Sb12 0.00250 -0.00406 -0.00152
Hg1 -0.00401 -0.00856 0.00223
Hg2 -0.00054 -0.00416 0.00182
Hg3 0.00033 0.00101 0.00248
Hg4 -0.00662 -0.00119 0.00022
Tl1 0.00069 -0.00089 -0.00290
Tl2 -0.00024 0.00069 0.00140

O9 moved by 0.00003 -0.01500 0.00000
O1 0.02001 0.00104 -0.00665
O2 0.00156 -0.00374 -0.00057
O3 0.00027 -0.00475 -0.00514
O4 0.00163 -0.00119 0.00182
O5 0.01465 -0.03143 0.00188
O6 -0.00494 -0.00395 -0.00223
O7 -0.01943 -0.01252 -0.01164
O8 0.01314 -0.01322 0.02136
O9 -0.14246 0.24823 0.12597
O10 0.00322 0.00701 0.00010
O11 -0.00423 0.01111 -0.00333
O12 0.00677 0.01235 0.00542
O13 -0.00015 -0.00011 -0.00046
O14 -0.00008 0.00191 -0.00214
O15 0.00076 0.00045 0.00233
O16 -0.00014 0.00009 0.00154
O17 0.00119 -0.00272 0.00293
O18 0.00014 0.00125 0.00319
O19 -0.00094 -0.00162 0.00042
O20 -0.00051 -0.00118 -0.00361
O21 0.00216 -0.00126 0.00018
O22 0.00227 0.00339 -0.00192
O23 -0.00082 0.00073 -0.00006
O24 0.00143 -0.00205 -0.00273
O25 0.00203 -0.00397 -0.00182
O26 0.00625 0.00232 -0.01731
O27 0.00473 -0.00403 0.00028
O28 -0.00106 0.00041 -0.00583
O29 0.00113 -0.00111 -0.00225
O30 -0.00446 -0.03600 -0.01879
O31 -0.00266 -0.00339 -0.00226
O32 0.00088 -0.00202 0.00359
O33 0.00067 -0.00279 -0.00208
O34 -0.00390 -0.00976 0.00645
O35 0.00174 -0.00278 -0.00096
O36 -0.00050 -0.00135 -0.00098
K1 -0.00058 0.00093 -0.00056
K2 0.00029 0.00092 0.00063
K3 -0.00055 -0.00125 0.00093
K4 0.00365 -0.00700 0.00679
Ag1 -0.00095 0.00318 0.00047
Ag2 0.00062 0.00248 -0.00317
Sb1 -0.00909 0.01312 -0.00491
Sb2 0.00130 0.00654 0.00269
Sb3 0.00259 -0.01023 -0.00468
Sb4 0.01913 -0.08203 -0.06323
Sb5 0.00155 -0.01056 -0.01330
Sb6 -0.00072 0.00176 -0.00019
Sb7 0.00077 -0.00175 -0.00006
Sb8 -0.00021 -0.00057 0.00085
Sb9 -0.00027 0.00097 0.01046
Sb10 0.07311 -0.09109 -0.02683
Sb11 0.00474 0.01467 0.01255
Sb12 -0.00015 0.00568 0.00048
Hg1 0.00244 0.00764 -0.00034
Hg2 -0.00300 0.00788 0.00081
Hg3 -0.00056 -0.00189 0.00001
Hg4 0.00419 0.00060 -0.00273
Tl1 0.00080 -0.00061 0.00220
Tl2 0.00061 -0.00273 -0.00363

O9 moved by -0.00432 -0.00612 0.01300
O1 -0.02077 0.00886 0.00273
O2 0.00065 -0.00035 -0.00049
O3 -0.00172 0.00348 0.00195
O4 -0.00012 0.00037 -0.00372
O5 0.00330 -0.00455 -0.00502
O6 -0.00324 0.00175 0.00301
O7 0.00390 0.00197 -0.00534
O8 0.01097 -0.01223 0.00122
O9 0.04887 -0.05073 -0.15289
O10 0.00167 0.00198 0.00164
O11 0.00451 0.00009 0.02506
O12 -0.01093 -0.00221 -0.00945
O13 0.00000 -0.00026 0.00133
O14 0.00165 -0.00033 0.00525
O15 0.00191 -0.00159 0.00313
O16 -0.00071 -0.00339 0.00197
O17 0.00135 -0.00283 0.00150
O18 -0.00088 -0.00020 0.00367
O19 -0.00133 -0.00205 0.00141
O20 -0.00054 0.00028 0.00266
O21 0.00164 0.00073 0.00302
O22 -0.00071 -0.00077 0.00462
O23 0.00138 -0.00210 0.00540
O24 0.00185 0.00003 -0.00014
O25 -0.00041 -0.00052 -0.00073
O26 -0.01139 0.01274 0.02587
O27 -0.00133 0.00086 -0.00143
O28 0.00112 0.00305 -0.00066
O29 -0.00150 0.00333 0.00026
O30 0.00300 0.00428 -0.00306
O31 0.00025 -0.00078 -0.00181
O32 0.00046 -0.00214 -0.00040
O33 -0.00069 -0.00063 -0.00018
O34 -0.00039 0.00121 0.00126
O35 0.00075 -0.00016 -0.00354
O36 0.00073 0.00054 0.00087
K1 -0.00055 0.00101 -0.00151
K2 0.00094 -0.00024 -0.00295
K3 -0.00086 -0.00137 -0.00087
K4 0.00418 -0.00700 0.01748
Ag1 -0.00113 0.00007 -0.00106
Ag2 -0.00043 0.00031 -0.00073
Sb1 0.00010 0.00144 0.00327
Sb2 0.00185 -0.00116 -0.00330
Sb3 0.00718 -0.00169 0.00983
Sb4 -0.01852 0.03276 0.07515
Sb5 -0.01276 0.01242 -0.01011
Sb6 -0.00077 0.00271 -0.00366
Sb7 0.00180 0.00113 -0.00593
Sb8 -0.00071 0.00075 -0.00411
Sb9 -0.00154 -0.00646 -0.01360
Sb10 -0.01651 0.00187 0.02827
Sb11 -0.00096 -0.00113 0.00143
Sb12 0.00206 -0.00091 0.00118
Hg1 0.00017 0.00004 0.00270
Hg2 -0.00259 0.00442 0.00154
Hg3 0.00104 0.00150 -0.00001
Hg4 0.00037 0.00058 0.00221
Tl1 0.00015 -0.00185 -0.00237
Tl2 0.00421 0.00306 -0.00183

O9 moved by 0.00432 0.00612 -0.01300
O1 0.02110 -0.00678 -0.00449
O2 0.00042 0.00034 0.00265
O3 -0.00003 -0.00429 -0.00235
O4 0.00021 -0.00139 0.00315
O5 -0.00257 0.00509 0.00422
O6 -0.00277 -0.00324 -0.00008
O7 -0.00394 -0.00135 0.00587
O8 -0.00950 0.01161 0.00177
O9 -0.04753 0.04842 0.15342
O10 -0.00002 0.00120 0.00174
O11 -0.00396 0.00050 -0.02387
O12 0.01285 0.00108 0.00792
O13 -0.00033 0.00070 -0.00176
O14 -0.00111 0.00214 -0.00608
O15 0.00112 0.00176 -0.00248
O16 0.00139 0.00317 -0.00262
O17 -0.00028 0.00027 -0.00352
O18 0.00017 0.00140 -0.00072
O19 -0.00094 0.00019 -0.00252
O20 -0.00047 -0.00159 -0.00278
O21 0.00188 0.00038 0.00077
O22 0.00256 0.00347 -0.00360
O23 -0.00006 -0.00019 -0.00275
O24 0.00194 -0.00030 -0.00272
O25 -0.00026 -0.00107 -0.00002
O26 0.01196 -0.00896 -0.02563
O27 0.00225 -0.00210 0.00297
O28 -0.00239 -0.00212 -0.00260
O29 0.00230 -0.00346 -0.00136
O30 -0.00226 -0.00457 0.00286
O31 -0.00062 -0.00156 0.00013
O32 -0.00003 0.00259 0.00058
O33 0.00004 -0.00117 -0.00222
O34 -0.00022 0.00061 0.00312
O35 0.00059 0.00027 -0.00164
O36 -0.00012 0.00009 -0.00111
K1 -0.00071 0.00015 0.00031
K2 -0.00007 0.00187 0.00128
K3 -0.00010 0.00050 0.00128
K4 -0.00602 0.00737 -0.01748
Ag1 -0.00082 0.00131 -0.00027
Ag2 -0.00105 -0.00203 -0.00195
Sb1 0.00199 -0.00169 -0.00277
Sb2 0.00115 0.00389 -0.00011
Sb3 -0.00591 -0.00164 -0.00999
Sb4 0.01562 -0.03163 -0.07151
Sb5 0.00880 -0.00727 0.00627
Sb6 -0.00027 -0.00332 0.00621
Sb7 0.00133 -0.00467 0.00541
Sb8 -0.00059 -0.00429 0.00749
Sb9 0.00015 0.00521 0.01260
Sb10 0.01352 -0.00112 -0.02947
Sb11 0.00063 0.00361 0.00129
Sb12 0.00030 0.00255 -0.00228
Hg1 -0.00168 -0.00092 -0.00080
Hg2 -0.00094 -0.00072 0.00110
Hg3 -0.00124 -0.00235 0.00250
Hg4 -0.00285 -0.00112 -0.00467
Tl1 0.00133 0.00033 0.00167
Tl2 -0.00390 -0.00516 -0.00038

O10 moved by 0.01500 0.00000 0.00000
O1 0.03533 0.01066 -0.01397
O2 0.00137 0.00100 -0.00035
O3 0.00259 -0.00130 0.00067
O4 -0.00082 0.00131 -0.00286
O5 0.00292 0.00302 -0.00184
O6 0.00318 0.02129 0.00421
O7 -0.00244 -0.01064 0.00826
O8 0.00317 0.00921 0.01348
O9 0.00354 -0.00186 0.00160
O10 -0.17977 -0.12024 0.05777
O11 0.02858 -0.00506 0.00649
O12 -0.00527 -0.00414 -0.00437
O13 -0.00050 0.00109 -0.00013
O14 0.00385 0.00652 -0.01853
O15 0.00033 0.00144 -0.00021
O16 0.00544 0.00561 -0.00145
O17 -0.00446 0.00138 -0.00289
O18 0.00106 0.00245 0.00055
O19 -0.00095 -0.00084 -0.00021
O20 -0.00048 -0.00028 0.00237
O21 0.00013 0.00416 0.00368
O22 0.00140 0.00198 0.00040
O23 0.00023 -0.00066 0.00127
O24 0.00272 0.00062 -0.00080
O25 -0.00030 -0.00091 -0.00062
O26 -0.00022 0.00146 -0.00096
O27 -0.00076 -0.00062 0.00172
O28 -0.00135 -0.00015 -0.00210
O29 0.00067 -0.00069 -0.00030
O30 0.00205 0.00035 0.00078
O31 -0.00017 -0.00161 -0.00180
O32 0.00027 0.00054 -0.00142
O33 0.00085 -0.00238 -0.00359
O34 0.00016 0.00155 0.00120
O35 0.00012 0.00050 -0.00346
O36 -0.00084 -0.00090 -0.00184
K1 -0.00094 0.00077 -0.00114
K2 -0.00207 0.00197 -0.00046
K3 -0.00057 -0.00046 0.00036
K4 -0.00076 -0.00020 0.00112
Ag1 -0.00051 0.00054 -0.00078
Ag2 -0.00236 -0.00182 -0.00145
Sb1 0.00090 -0.00156 0.00308
Sb2 -0.00566 -0.00481 -0.00494
Sb3 0.03227 0.01292 -0.01132
Sb4 -0.02198 0.00671 -0.01284
Sb5 0.09681 0.06285 -0.01538
Sb6 0.00053 -0.00360 0.01081
Sb7 -0.00027 -0.00476 -0.00018
Sb8 0.00106 -0.00503 0.00219
Sb9 -0.00054 -0.00040 -0.00110
Sb10 0.00126 0.00636 -0.00985
Sb11 -0.00071 0.00154 0.00250
Sb12 0.00150 0.00178 0.00073
Hg1 -0.00196 0.00033 0.00007
Hg2 0.00042 -0.00062 0.00140
Hg3 -0.00460 0.00495 -0.00056
Hg4 -0.00111 0.00015 0.00052
Tl1 0.00743 0.00000 -0.00364
Tl2 0.00029 -0.00147 0.00003

O10 moved by -0.01500 0.00000 0.00000
O1 -0.03412 -0.00849 0.01167
O2 -0.00031 -0.00103 0.00253
O3 -0.00435 0.00058 -0.00103
O4 0.00089 -0.00238 0.00234
O5 -0.00214 -0.00252 0.00108
O6 -0.00936 -0.02275 -0.00129
O7 0.00268 0.01137 -0.00763
O8 -0.00176 -0.00988 -0.01066
O9 -0.00387 0.00292 -0.00056
O10 0.18777 0.13008 -0.05645
O11 -0.02909 0.00576 -0.00614
O12 0.00728 0.00309 0.00299
O13 0.00017 -0.00066 -0.00029
O14 -0.00342 -0.00476 0.01820
O15 0.00271 -0.00130 0.00089
O16 -0.00474 -0.00582 0.00080
O17 0.00566 -0.00405 0.00091
O18 -0.00179 -0.00129 0.00243
O19 -0.00131 -0.00105 -0.00088
O20 -0.00054 -0.00102 -0.00250
O21 0.00339 -0.00308 0.00010
O22 0.00043 0.00069 0.00065
O23 0.00109 -0.00164 0.00141
O24 0.00108 -0.00090 -0.00205
O25 -0.00036 -0.00068 -0.00015
O26 0.00054 0.00252 0.00178
O27 0.00173 -0.00066 -0.00020
O28 0.00010 0.00112 -0.00121
O29 0.00010 0.00061 -0.00082
O30 -0.00130 -0.00076 -0.00112
O31 -0.00020 -0.00073 0.00009
O32 0.00015 -0.00012 0.00161
O33 -0.00152 0.00060 0.00122
O34 -0.00079 0.00024 0.00319
O35 0.00122 -0.00042 -0.00172
O36 0.00147 0.00155 0.00161
K1 -0.00031 0.00040 -0.00007
K2 0.00294 -0.00037 -0.00124
K3 -0.00040 -0.00042 0.00005
K4 -0.00053 0.00004 -0.00003
Ag1 -0.00145 0.00085 -0.00056
Ag2 0.00088 0.00014 -0.00124
Sb1 0.00122 0.00135 -0.00257
Sb2 0.00874 0.00759 0.00153
Sb3 -0.03125 -0.01604 0.01091
Sb4 0.01944 -0.00848 0.01549
Sb5 -0.10656 -0.06467 0.01357
Sb6 -0.00159 0.00305 -0.00836
Sb7 0.00339 0.00127 -0.00038
Sb8 -0.00234 0.00154 0.00115
Sb9 -0.00085 -0.00088 0.00008
Sb10 -0.00380 -0.00599 0.00844
Sb11 0.00039 0.00097 0.00031
Sb12 0.00087 -0.00015 -0.00181
Hg1 0.00044 -0.00118 0.00182
Hg2 -0.00396 0.00436 0.00124
Hg3 0.00442 -0.00574 0.00304
Hg4 -0.00131 -0.00067 -0.00299
Tl1 -0.00591 -0.00152 0.00303
Tl2 0.00007 -0.00059 -0.00227

O10 moved by -0.00003 0.01500 0.00000
O1 0.01677 0.00053 -0.00564
O2 0.00225 0.00435 -0.00147
O3 0.00050 -0.00006 0.00084
O4 0.00058 0.00328 -0.00580
O5 -0.00179 0.00353 -0.00332
O6 0.01531 0.03522 0.00476
O7 -0.01844 0.01281 -0.01219
O8 0.01120 0.01150 0.02109
O9 0.00220 -0.00487 -0.00075
O10 -0.12197 -0.22454 0.11957
O11 0.00566 -0.01204 0.00595
O12 -0.00272 -0.00934 -0.00293
O13 0.00173 0.00418 -0.00125
O14 0.00682 0.00068 -0.01778
O15 0.00149 0.00046 -0.00273
O16 0.00451 0.00352 -0.00188
O17 -0.00246 0.03217 -0.01551
O18 0.00064 0.00199 -0.00042
O19 -0.00309 0.00149 -0.00198
O20 0.00101 0.00131 0.00406
O21 -0.00166 0.01076 0.00559
O22 0.00174 0.00331 -0.00029
O23 0.00012 0.00104 0.00073
O24 0.00273 0.00334 -0.00051
O25 -0.00005 -0.00093 -0.00022
O26 -0.00009 0.00127 -0.00026
O27 0.00008 -0.00027 0.00308
O28 0.00060 -0.00022 0.00247
O29 0.00114 -0.00124 0.00105
O30 0.00083 0.00077 0.00380
O31 -0.00019 -0.00064 0.00088
O32 0.00039 0.00075 -0.00294
O33 0.00086 -0.00280 -0.00356
O34 0.00053 0.00285 0.00114
O35 0.00005 0.00145 -0.00387
O36 -0.00069 -0.00213 -0.00127
K1 -0.00031 0.00112 0.00032
K2 -0.00026 0.00279 -0.00149
K3 -0.00006 -0.00124 -0.00045
K4 -0.00064 -0.00016 0.00149
Ag1 0.00020 -0.00275 -0.00169
Ag2 -0.00156 -0.00399 -0.00174
Sb1 0.00117 -0.00490 0.00477
Sb2 -0.00918 -0.01387 -0.00671
Sb3 0.02188 0.07557 -0.06219
Sb4 0.00032 0.00846 -0.00260
Sb5 0.05406 0.07676 -0.01713
Sb6 -0.00041 -0.00187 0.01195
Sb7 0.00105 -0.00737 0.00144
Sb8 0.00318 -0.01516 0.01192
Sb9 -0.00188 -0.00314 -0.00256
Sb10 0.00082 0.01257 -0.01292
Sb11 0.00036 0.00147 -0.00102
Sb12 0.00067 0.00098 -0.00112
Hg1 -0.00070 -0.00628 0.00281
Hg2 -0.00070 -0.00492 -0.00095
Hg3 0.00660 -0.00178 0.00024
Hg4 -0.00166 0.00097 -0.00316
Tl1 0.00019 0.00464 -0.00896
Tl2 0.00032 -0.00138 0.00127

O10 moved by 0.00003 -0.01500 0.00000
O1 -0.01599 0.00127 0.00380
O2 -0.00115 -0.00432 0.00357
O3 -0.00222 -0.00078 -0.00121
O4 -0.00052 -0.00438 0.00528
O5 0.00249 -0.00308 0.00256
O6 -0.02082 -0.03561 -0.00175
O7 0.01808 -0.01195 0.01259
O8 -0.01008 -0.01217 -0.01841
O9 -0.00259 0.00595 0.00186
O10 0.12767 0.22787 -0.11249
O11 -0.00504 0.01269 -0.00547
O12 0.00472 0.00821 0.00153
O13 -0.00213 -0.00376 0.00086
O14 -0.00633 0.00130 0.01700
O15 0.00152 -0.00027 0.00344
O16 -0.00377 -0.00365 0.00121
O17 0.00361 -0.03578 0.01392
O18 -0.00134 -0.00078 0.00339
O19 0.00088 -0.00334 0.00090
O20 -0.00200 -0.00263 -0.00411
O21 0.00519 -0.00965 -0.00178
O22 0.00010 -0.00063 0.00135
O23 0.00121 -0.00334 0.00196
O24 0.00107 -0.00361 -0.00235
O25 -0.00060 -0.00067 -0.00055
O26 0.00040 0.00272 0.00110
O27 0.00090 -0.00100 -0.00156
O28 -0.00184 0.00118 -0.00574
O29 -0.00036 0.00114 -0.00216
O30 -0.00009 -0.00117 -0.00413
O31 -0.00019 -0.00170 -0.00258
O32 0.00004 -0.00033 0.00311
O33 -0.00151 0.00099 0.00115
O34 -0.00116 -0.00105 0.00323
O35 0.00129 -0.00136 -0.00131
O36 0.00130 0.00275 0.00102
K1 -0.00095 0.00005 -0.00152
K2 0.00112 -0.00114 -0.00015
K3 -0.00090 0.00037 0.00085
K4 -0.00065 0.00000 -0.00041
Ag1 -0.00212 0.00412 0.00036
Ag2 0.00009 0.00229 -0.00095
Sb1 0.00095 0.00469 -0.00421
Sb2 0.01204 0.01657 0.00326
Sb3 -0.01889 -0.07533 0.05629
Sb4 -0.00272 -0.00977 0.00495
Sb5 -0.06386 -0.07576 0.01492
Sb6 -0.00061 0.00126 -0.00936
Sb7 0.00208 0.00380 -0.00199
Sb8 -0.00452 0.01167 -0.00873
Sb9 0.00047 0.00186 0.00150
Sb10 -0.00331 -0.01224 0.01148
Sb11 -0.00068 0.00106 0.00383
Sb12 0.00169 0.00067 0.00006
Hg1 -0.00082 0.00537 -0.00090
Hg2 -0.00283 0.00865 0.00363
Hg3 -0.00684 0.00081 0.00225
Hg4 -0.00078 -0.00149 0.00067
Tl1 0.00127 -0.00589 0.00841
Tl2 0.00005 -0.00068 -0.00350

O10 moved by -0.00432 -0.00612 0.01300
O1 -0.03128 -0.00685 0.00594
O2 -0.00054 -0.00292 0.00130
O3 -0.00196 -0.00221 -0.00405
O4 -0.00123 -0.00776 0.00680
O5 0.00203 -0.00494 0.00316
O6 -0.01411 -0.02487 -0.00681
O7 0.01896 -0.01189 0.00610
O8 0.00248 0.00297 -0.01270
O9 -0.00148 0.00478 0.00161
O10 0.15509 0.22743 -0.21344
O11 -0.01437 0.01187 -0.01318
O12 0.00769 0.00539 0.02054
O13 -0.00211 -0.00204 0.00033
O14 -0.01839 -0.00950 0.03944
O15 0.00297 -0.00244 0.00339
O16 -0.00474 -0.00423 -0.00188
O17 0.00544 -0.03254 0.00648
O18 -0.00365 -0.00362 0.00429
O19 0.00098 -0.00285 -0.00058
O20 -0.00013 -0.00109 -0.00410
O21 0.00517 -0.00737 -0.00248
O22 -0.00033 -0.00038 0.00210
O23 0.00196 -0.00266 0.00282
O24 0.00099 -0.00255 -0.00328
O25 -0.00018 -0.00042 0.00111
O26 0.00190 0.00401 0.00688
O27 -0.00021 0.00221 0.00143
O28 0.00113 0.00177 -0.00026
O29 -0.00058 0.00136 0.00005
O30 0.00086 0.00077 -0.00017
O31 -0.00051 -0.00058 0.00051
O32 -0.00026 -0.00101 0.00543
O33 -0.00311 0.00234 0.00486
O34 -0.00099 -0.00096 0.00448
O35 0.00122 -0.00125 -0.00026
O36 0.00229 0.00313 0.00440
K1 -0.00140 0.00085 -0.00242
K2 0.00218 -0.00137 -0.00012
K3 -0.00004 -0.00079 -0.00108
K4 -0.00078 0.00027 -0.00163
Ag1 -0.00129 0.00304 0.00156
Ag2 -0.00028 0.00026 -0.00028
Sb1 0.00106 0.00616 -0.00508
Sb2 0.00832 0.01249 0.00564
Sb3 -0.02900 -0.08061 0.11060
Sb4 0.00347 -0.00748 0.01372
Sb5 -0.06685 -0.06107 0.04294
Sb6 -0.00106 0.00693 -0.02097
Sb7 0.00363 0.00353 0.00030
Sb8 -0.00509 0.00955 -0.00549
Sb9 -0.00128 -0.00161 -0.00359
Sb10 -0.01227 -0.01799 0.00007
Sb11 -0.00051 -0.00032 -0.00352
Sb12 0.00190 -0.00202 -0.00617
Hg1 -0.00081 0.00524 -0.00089
Hg2 -0.00179 0.00485 0.00524
Hg3 -0.00355 -0.00105 0.00613
Hg4 0.00011 -0.00287 -0.00125
Tl1 -0.00593 -0.00887 0.00280
Tl2 0.00028 0.00175 -0.00683

O10 moved by 0.00432 0.00612 -0.01300
O1 0.03300 0.00892 -0.00802
O2 0.00162 0.00295 0.00086
O3 0.00022 0.00145 0.00374
O4 0.00129 0.00672 -0.00734
O5 -0.00130 0.00548 -0.00395
O6 0.00827 0.02386 0.01004
O7 -0.01944 0.01281 -0.00549
O8 -0.00098 -0.00327 0.01604
O9 0.00113 -0.00378 -0.00052
O10 -0.15174 -0.23069 0.22801
O11 0.01507 -0.01132 0.01367
O12 -0.00592 -0.00673 -0.02280
O13 0.00176 0.00248 -0.00076
O14 0.01826 0.01112 -0.03926
O15 0.00009 0.00256 -0.00274
O16 0.00548 0.00409 0.00118
O17 -0.00428 0.02954 -0.00855
O18 0.00290 0.00475 -0.00134
O19 -0.00323 0.00099 -0.00054
O20 -0.00088 -0.00022 0.00403
O21 -0.00166 0.00850 0.00629
O22 0.00217 0.00306 -0.00106
O23 -0.00065 0.00036 -0.00015
O24 0.00281 0.00229 0.00043
O25 -0.00048 -0.00116 -0.00187
O26 -0.00162 -0.00008 -0.00615
O27 0.00118 -0.00354 0.00011
O28 -0.00241 -0.00083 -0.00305
O29 0.00136 -0.00146 -0.00116
O30 -0.00011 -0.00116 -0.00010
O31 0.00015 -0.00174 -0.00219
O32 0.00070 0.00144 -0.00528
O33 0.00242 -0.00409 -0.00722
O34 0.00037 0.00278 -0.00009
O35 0.00012 0.00136 -0.00492
O36 -0.00165 -0.00246 -0.00463
K1 0.00015 0.00031 0.00123
K2 -0.00131 0.00301 -0.00152
K3 -0.00093 -0.00008 0.00149
K4 -0.00052 -0.00043 0.00273
Ag1 -0.00065 -0.00168 -0.00291
Ag2 -0.00120 -0.00199 -0.00242
Sb1 0.00104 -0.00647 0.00563
Sb2 -0.00538 -0.00983 -0.00908
Sb3 0.03380 0.08821 -0.12301
Sb4 -0.00606 0.00610 -0.01148
Sb5 0.05732 0.06124 -0.04635
Sb6 -0.00002 -0.00750 0.02344
Sb7 -0.00050 -0.00707 -0.00078
Sb8 0.00380 -0.01309 0.00887
Sb9 -0.00011 0.00036 0.00260
Sb10 0.01002 0.01876 -0.00170
Sb11 0.00020 0.00280 0.00631
Sb12 0.00045 0.00363 0.00510
Hg1 -0.00072 -0.00619 0.00279
Hg2 -0.00172 -0.00119 -0.00259
Hg3 0.00340 0.00009 -0.00364
Hg4 -0.00258 0.00242 -0.00126
Tl1 0.00743 0.00744 -0.00337
Tl2 0.00009 -0.00387 0.00466

O11 moved by 0.01500 0.00000 0.00000
O1 0.03724 -0.00861 0.01336
O2 0.00146 -0.00100 0.00233
O3 0.00471 -0.01974 -0.00280
O4 0.00178 -0.00351 0.00190
O5 -0.00126 -0.00211 0.00166
O6 0.00067 0.00030 0.00007
O7 -0.00350 0.01170 -0.00780
O8 0.00469 -0.01073 -0.01074
O9 -0.00793 0.00500 0.00510
O10 0.03014 0.00706 -0.00321
O11 -0.20031 0.15053 -0.05952
O12 0.00450 0.00177 -0.00172
O13 -0.00075 -0.00046 -0.00027
O14 0.00347 -0.00493 0.01794
O15 0.00276 -0.00179 0.00115
O16 -0.00530 -0.00226 0.00175
O17 0.00539 -0.00689 0.00002
O18 -0.00166 -0.00070 0.00215
O19 -0.00086 -0.00119 -0.00076
O20 0.00098 -0.00156 -0.00195
O21 0.00287 -0.00022 0.00143
O22 0.00048 0.00067 0.00063
O23 0.00126 -0.00184 0.00156
O24 0.00065 -0.00403 -0.00329
O25 -0.00008 -0.00061 -0.00029
O26 -0.00013 0.00248 0.00185
O27 0.00225 -0.00130 -0.00092
O28 0.00025 0.00113 -0.00151
O29 0.00013 -0.00004 -0.00189
O30 -0.00059 -0.00001 -0.00095
O31 -0.00033 -0.00083 -0.00016
O32 0.00011 -0.00009 0.00148
O33 -0.00185 0.00066 -0.00013
O34 -0.00076 0.00034 0.00300
O35 0.00121 -0.00055 -0.00179
O36 0.00145 0.00181 0.00230
K1 -0.00126 0.00025 -0.00023
K2 0.00449 -0.00414 -0.00663
K3 -0.00029 -0.00046 -0.00003
K4 -0.00066 0.00023 -0.00035
Ag1 0.00067 0.00112 -0.00050
Ag2 0.00044 0.00010 -0.00136
Sb1 0.00132 0.00160 -0.00227
Sb2 -0.00624 0.00713 0.00046
Sb3 -0.02060 -0.00811 0.01419
Sb4 0.03068 -0.01769 0.01460
Sb5 0.11649 -0.08010 0.02260
Sb6 0.00122 0.00266 -0.00825
Sb7 0.00317 0.00170 -0.00079
Sb8 -0.00238 0.00116 0.00146
Sb9 -0.00159 -0.00020 0.00013
Sb10 0.00224 -0.00665 0.00861
Sb11 -0.00003 0.00041 0.00004
Sb12 0.00095 0.00028 -0.00043
Hg1 0.00077 -0.00087 0.00172
Hg2 -0.00423 0.00463 0.00128
Hg3 -0.00516 -0.00481 0.00318
Hg4 -0.00161 -0.00094 -0.00292
Tl1 -0.00162 -0.00485 -0.00277
Tl2 0.00012 -0.00093 -0.00172

O11 moved by -0.01500 0.00000 0.00000
O1 -0.03704 0.01079 -0.01570
O2 -0.00038 0.00097 -0.00015
O3 -0.00629 0.01897 0.00245
O4 -0.00172 0.00251 -0.00247
O5 0.00202 0.00252 -0.00235
O6 -0.00665 -0.00174 0.00287
O7 0.00316 -0.01098 0.00844
O8 -0.00335 0.01004 0.01352
O9 0.00749 -0.00386 -0.00371
O10 -0.02753 -0.00375 0.00654
O11 0.19389 -0.14245 0.05718
O12 -0.00261 -0.00288 0.00008
O13 0.00041 0.00089 -0.00015
O14 -0.00288 0.00670 -0.01829
O15 0.00029 0.00192 -0.00047
O16 0.00585 0.00198 -0.00236
O17 -0.00432 0.00433 -0.00204
O18 0.00094 0.00186 0.00083
O19 -0.00142 -0.00070 -0.00032
O20 -0.00197 0.00025 0.00182
O21 0.00066 0.00132 0.00236
O22 0.00135 0.00200 0.00042
O23 0.00006 -0.00046 0.00112
O24 0.00314 0.00373 0.00043
O25 -0.00058 -0.00099 -0.00048
O26 0.00041 0.00150 -0.00102
O27 -0.00128 0.00000 0.00243
O28 -0.00149 -0.00016 -0.00177
O29 0.00063 -0.00004 0.00076
O30 0.00135 -0.00036 0.00063
O31 -0.00004 -0.00151 -0.00155
O32 0.00032 0.00050 -0.00130
O33 0.00118 -0.00244 -0.00225
O34 0.00013 0.00145 0.00139
O35 0.00014 0.00063 -0.00339
O36 -0.00082 -0.00116 -0.00252
K1 0.00000 0.00092 -0.00098
K2 -0.00355 0.00582 0.00509
K3 -0.00068 -0.00043 0.00043
K4 -0.00065 -0.00038 0.00142
Ag1 -0.00260 0.00028 -0.00083
Ag2 -0.00192 -0.00180 -0.00133
Sb1 0.00077 -0.00181 0.00278
Sb2 0.00914 -0.00434 -0.00386
Sb3 0.02187 0.00450 -0.01423
Sb4 -0.03295 0.01642 -0.01229
Sb5 -0.11392 0.07739 -0.02378
Sb6 -0.00225 -0.00321 0.01071
Sb7 -0.00007 -0.00521 0.00026
Sb8 0.00109 -0.00465 0.00186
Sb9 0.00018 -0.00108 -0.00115
Sb10 -0.00444 0.00698 -0.01005
Sb11 -0.00029 0.00210 0.00275
Sb12 0.00141 0.00136 -0.00063
Hg1 -0.00229 0.00002 0.00017
Hg2 0.00070 -0.00090 0.00136
Hg3 0.00492 0.00402 -0.00070
Hg4 -0.00085 0.00042 0.00045
Tl1 0.00311 0.00329 0.00204
Tl2 0.00025 -0.00115 -0.00050

O11 moved by -0.00003 0.01500 0.00000
O1 -0.01847 0.00061 -0.00644
O2 -0.00063 0.00405 -0.00116
O3 -0.01892 0.03295 0.00289
O4 0.00184 0.00270 -0.00404
O5 -0.00058 0.00533 -0.00561
O6 -0.00493 -0.00032 0.00336
O7 0.01850 0.01370 -0.01316
O8 -0.01148 0.01204 0.02049
O9 0.00427 -0.01035 -0.00321
O10 -0.00474 -0.01078 0.00747
O11 0.14478 -0.25455 0.13096
O12 -0.00127 -0.00586 -0.00242
O13 -0.00234 0.00380 -0.00120
O14 -0.00597 0.00039 -0.01776
O15 0.00078 0.00125 -0.00124
O16 0.00486 0.03550 -0.01845
O17 -0.00357 0.00261 -0.00176
O18 -0.00004 0.00065 -0.00249
O19 0.00121 0.00131 -0.00183
O20 -0.00133 0.00163 0.00407
O21 0.00085 0.00355 0.00347
O22 0.00172 0.00307 -0.00018
O23 -0.00033 0.00077 0.00056
O24 0.00556 0.01073 0.00266
O25 -0.00034 -0.00075 -0.00037
O26 0.00055 0.00103 -0.00120
O27 0.00007 0.00051 0.00439
O28 -0.00110 -0.00024 0.00027
O29 0.00118 -0.00049 0.00156
O30 0.00078 -0.00049 0.00168
O31 -0.00038 -0.00062 0.00019
O32 0.00021 0.00077 -0.00323
O33 0.00110 -0.00274 -0.00242
O34 0.00037 0.00276 0.00096
O35 -0.00003 0.00167 -0.00408
O36 -0.00103 -0.00178 -0.00235
K1 -0.00058 0.00135 0.00005
K2 -0.00397 0.00769 0.00512
K3 -0.00051 -0.00073 0.00017
K4 -0.00049 -0.00024 0.00196
Ag1 -0.00299 -0.00355 -0.00240
Ag2 -0.00219 -0.00447 -0.00325
Sb1 0.00144 -0.00526 0.00496
Sb2 0.01259 -0.01347 -0.00688
Sb3 -0.00105 0.00690 -0.00409
Sb4 -0.02426 0.08702 -0.07023
Sb5 -0.07438 0.09244 -0.02593
Sb6 -0.00091 -0.00182 0.01190
Sb7 -0.00311 -0.01530 0.01045
Sb8 0.00045 -0.00694 0.00269
Sb9 -0.00060 -0.00276 -0.00239
Sb10 -0.00490 0.01360 -0.01203
Sb11 0.00054 0.00150 0.00128
Sb12 0.00079 -0.00006 -0.00163
Hg1 -0.00065 -0.00648 0.00292
Hg2 -0.00051 -0.00398 0.00119
Hg3 -0.00584 -0.00093 0.00004
Hg4 -0.00076 0.00104 -0.00278
Tl1 0.00063 0.00128 -0.00292
Tl2 0.00014 -0.00124 0.00138

O11 moved by 0.00003 -0.01500 0.00000
O1 0.01911 0.00119 0.00459
O2 0.00167 -0.00403 0.00327
O3 0.01673 -0.03277 -0.00313
O4 -0.00173 -0.00374 0.00347
O5 0.00133 -0.00493 0.00491
O6 -0.00111 -0.00124 -0.00043
O7 -0.01816 -0.01282 0.01353
O8 0.01308 -0.01271 -0.01779
O9 -0.00469 0.01136 0.00452
O10 0.00620 0.01400 -0.00406
O11 -0.14894 0.25537 -0.12648
O12 0.00322 0.00476 0.00084
O13 0.00209 -0.00338 0.00081
O14 0.00651 0.00160 0.01695
O15 0.00223 -0.00106 0.00191
O16 -0.00430 -0.03680 0.01830
O17 0.00460 -0.00509 -0.00027
O18 -0.00065 0.00058 0.00551
O19 -0.00354 -0.00316 0.00075
O20 0.00031 -0.00295 -0.00412
O21 0.00267 -0.00244 0.00033
O22 0.00011 -0.00039 0.00124
O23 0.00165 -0.00307 0.00213
O24 -0.00178 -0.01100 -0.00551
O25 -0.00032 -0.00084 -0.00040
O26 -0.00027 0.00295 0.00203
O27 0.00092 -0.00180 -0.00288
O28 -0.00015 0.00120 -0.00355
O29 -0.00041 0.00039 -0.00268
O30 -0.00003 0.00011 -0.00200
O31 0.00001 -0.00172 -0.00189
O32 0.00023 -0.00035 0.00339
O33 -0.00175 0.00094 0.00001
O34 -0.00099 -0.00096 0.00342
O35 0.00137 -0.00157 -0.00111
O36 0.00164 0.00240 0.00209
K1 -0.00068 -0.00019 -0.00124
K2 0.00474 -0.00604 -0.00660
K3 -0.00046 -0.00015 0.00023
K4 -0.00081 0.00009 -0.00089
Ag1 0.00101 0.00491 0.00106
Ag2 0.00072 0.00277 0.00059
Sb1 0.00067 0.00504 -0.00440
Sb2 -0.00945 0.01617 0.00343
Sb3 0.00217 -0.01006 0.00375
Sb4 0.01967 -0.08396 0.06601
Sb5 0.07755 -0.09205 0.02428
Sb6 -0.00016 0.00120 -0.00930
Sb7 0.00628 0.01180 -0.01114
Sb8 -0.00176 0.00339 0.00064
Sb9 -0.00081 0.00149 0.00133
Sb10 0.00263 -0.01326 0.01057
Sb11 -0.00085 0.00102 0.00153
Sb12 0.00156 0.00170 0.00059
Hg1 -0.00086 0.00556 -0.00100
Hg2 -0.00303 0.00770 0.00144
Hg3 0.00562 -0.00004 0.00246
Hg4 -0.00170 -0.00156 0.00028
Tl1 0.00086 -0.00275 0.00223
Tl2 0.00023 -0.00083 -0.00359

O11 moved by -0.00432 -0.00612 0.01300
O1 0.01408 -0.00093 -0.00147
O2 0.00076 -0.00225 0.00047
O3 0.00681 -0.01096 -0.00579
O4 -0.00223 -0.00382 0.00300
O5 0.00281 -0.00649 0.00472
O6 -0.00353 -0.00271 -0.00250
O7 -0.01652 -0.01806 0.01053
O8 -0.00204 0.00756 -0.00740
O9 -0.00360 0.00655 0.02507
O10 0.00004 0.00995 -0.00844
O11 -0.05141 0.16873 -0.21941
O12 -0.00016 0.00193 0.00098
O13 0.00216 -0.00247 0.00044
O14 0.01580 -0.00606 0.02929
O15 0.00333 -0.00321 0.00191
O16 -0.00275 -0.03286 0.01032
O17 0.00271 -0.00273 -0.00369
O18 -0.00155 -0.00120 0.00524
O19 -0.00377 -0.00290 -0.00036
O20 -0.00099 0.00025 -0.00272
O21 0.00176 -0.00114 -0.00010
O22 0.00008 0.00004 0.00204
O23 0.00150 -0.00262 0.00286
O24 -0.00060 -0.00686 -0.00440
O25 -0.00064 -0.00036 0.00110
O26 -0.00136 0.00373 0.00655
O27 -0.00100 0.00036 0.00119
O28 -0.00020 0.00150 -0.00104
O29 -0.00046 0.00201 0.00130
O30 0.00165 0.00317 0.00113
O31 0.00025 -0.00073 -0.00007
O32 0.00032 -0.00099 0.00465
O33 -0.00130 0.00065 0.00326
O34 -0.00044 -0.00051 0.00409
O35 0.00106 -0.00112 -0.00065
O36 0.00239 0.00333 0.00442
K1 0.00005 0.00105 -0.00241
K2 -0.00367 0.00539 0.01513
K3 -0.00067 -0.00058 -0.00054
K4 -0.00129 0.00096 -0.00217
Ag1 -0.00061 0.00343 0.00136
Ag2 -0.00053 0.00034 0.00117
Sb1 0.00024 0.00537 -0.00355
Sb2 -0.00176 0.00846 0.00409
Sb3 0.00780 -0.00472 0.00470
Sb4 0.01335 -0.08889 0.11814
Sb5 0.00905 -0.02877 0.03357
Sb6 -0.00034 0.00504 -0.01505
Sb7 0.00525 0.00936 -0.00875
Sb8 -0.00146 0.00230 0.00285
Sb9 0.00002 -0.00213 -0.00426
Sb10 0.01052 -0.01639 -0.00525
Sb11 -0.00092 -0.00132 -0.00348
Sb12 0.00157 -0.00069 -0.00548
Hg1 -0.00162 0.00539 -0.00150
Hg2 -0.00047 0.00265 0.00295
Hg3 0.00576 0.00154 0.00477
Hg4 -0.00231 -0.00249 -0.00021
Tl1 -0.00172 -0.00419 0.00211
Tl2 0.00080 0.00015 -0.00470

O11 moved by 0.00432 0.00612 -0.01300
O1 -0.01373 0.00284 -0.00034
O2 0.00030 0.00226 0.00169
O3 -0.00868 0.01042 0.00559
O4 0.00235 0.00283 -0.00360
O5 -0.00207 0.00696 -0.00546
O6 -0.00248 0.00119 0.00547
O7 0.01704 0.01935 -0.01015
O8 0.00327 -0.00791 0.01081
O9 0.00325 -0.00573 -0.02475
O10 0.00127 -0.00695 0.01200
O11 0.05580 -0.17760 0.22847
O12 0.00213 -0.00307 -0.00255
O13 -0.00246 0.00292 -0.00086
O14 -0.01494 0.00788 -0.02984
O15 -0.00030 0.00336 -0.00125
O16 0.00348 0.03217 -0.01097
O17 -0.00169 0.00024 0.00165
O18 0.00085 0.00240 -0.00229
O19 0.00148 0.00104 -0.00074
O20 -0.00004 -0.00155 0.00263
O21 0.00176 0.00226 0.00390
O22 0.00176 0.00264 -0.00101
O23 -0.00019 0.00033 -0.00020
O24 0.00440 0.00661 0.00155
O25 -0.00001 -0.00123 -0.00187
O26 0.00168 0.00022 -0.00580
O27 0.00196 -0.00163 0.00039
O28 -0.00105 -0.00055 -0.00225
O29 0.00125 -0.00211 -0.00239
O30 -0.00089 -0.00360 -0.00143
O31 -0.00063 -0.00161 -0.00162
O32 0.00011 0.00142 -0.00451
O33 0.00065 -0.00246 -0.00567
O34 -0.00018 0.00232 0.00029
O35 0.00028 0.00123 -0.00454
O36 -0.00177 -0.00270 -0.00467
K1 -0.00130 0.00012 0.00121
K2 0.00430 -0.00326 -0.01619
K3 -0.00030 -0.00029 0.00095
K4 0.00000 -0.00113 0.00328
Ag1 -0.00134 -0.00207 -0.00271
Ag2 -0.00096 -0.00207 -0.00386
Sb1 0.00188 -0.00566 0.00410
Sb2 0.00482 -0.00577 -0.00753
Sb3 -0.00670 0.00158 -0.00517
Sb4 -0.01987 0.09636 -0.12445
Sb5 -0.01245 0.03356 -0.03773
Sb6 -0.00071 -0.00566 0.01768
Sb7 -0.00214 -0.01295 0.00823
Sb8 0.00018 -0.00587 0.00053
Sb9 -0.00142 0.00086 0.00326
Sb10 -0.01308 0.01715 0.00365
Sb11 0.00061 0.00385 0.00629
Sb12 0.00078 0.00232 0.00441
Hg1 0.00011 -0.00636 0.00343
Hg2 -0.00305 0.00100 -0.00031
Hg3 -0.00596 -0.00241 -0.00226
Hg4 -0.00012 0.00200 -0.00229
Tl1 0.00323 0.00273 -0.00277
Tl2 -0.00044 -0.00223 0.00251

O12 moved by 0.01500 0.00000 0.00000
O1 0.03602 0.01032 0.01200
O2 0.00141 0.00114 0.00251
O3 0.00101 0.00229 0.00166
O4 0.00676 0.02242 -0.00333
O5 0.00415 -0.00037 -0.00109
O6 -0.00395 0.00098 0.00398
O7 -0.00270 -0.01084 -0.00778
O8 0.00285 0.00906 -0.01047
O9 0.02898 -0.00523 -0.00600
O10 -0.00543 -0.00212 0.00561
O11 0.00381 -0.00196 -0.00093
O12 -0.17773 -0.12019 -0.05689
O13 -0.00010 0.00024 0.00012
O14 -0.00015 0.00033 0.00097
O15 0.00182 -0.00055 0.00006
O16 0.00190 0.00047 -0.00130
O17 -0.00068 -0.00123 -0.00219
O18 -0.00109 0.00001 0.00190
O19 -0.00115 -0.00132 0.00030
O20 -0.00048 -0.00032 0.00153
O21 0.00128 0.00108 0.00280
O22 -0.00018 0.00022 0.00219
O23 0.00180 -0.00255 0.00368
O24 0.00236 0.00058 -0.00039
O25 -0.00068 -0.00011 -0.00030
O26 0.00355 0.00747 0.01763
O27 -0.00482 0.00204 0.00279
O28 0.00078 0.00227 -0.00061
O29 -0.00073 0.00119 0.00004
O30 0.00529 0.00526 0.00093
O31 -0.00005 -0.00096 -0.00109
O32 0.00022 0.00059 -0.00237
O33 -0.00076 -0.00044 -0.00112
O34 0.00057 0.00163 0.00158
O35 -0.00099 0.00358 -0.00457
O36 0.00079 0.00094 0.00005
K1 -0.00073 0.00058 -0.00077
K2 0.00030 0.00075 -0.00145
K3 -0.00081 -0.00021 0.00078
K4 -0.00318 0.00106 0.00010
Ag1 -0.00123 0.00079 -0.00043
Ag2 -0.00219 -0.00189 -0.00127
Sb1 -0.00637 -0.00627 0.00364
Sb2 0.00162 -0.00048 -0.00455
Sb3 0.03260 0.01367 0.01229
Sb4 -0.02213 0.00679 0.01587
Sb5 0.00077 0.00859 0.00679
Sb6 -0.00035 -0.00006 0.00182
Sb7 0.00112 -0.00168 -0.00136
Sb8 -0.00041 -0.00105 0.00048
Sb9 0.00039 -0.00385 -0.00983
Sb10 0.09380 0.05877 0.01273
Sb11 -0.00195 -0.00158 0.00119
Sb12 0.00282 -0.00251 -0.00110
Hg1 -0.00099 -0.00020 0.00040
Hg2 0.00027 -0.00046 0.00165
Hg3 -0.00023 0.00035 -0.00036
Hg4 -0.00477 0.00470 0.00041
Tl1 0.00082 -0.00120 -0.00155
Tl2 0.00717 -0.00055 0.00259

O12 moved by -0.01500 0.00000 0.00000
O1 -0.03479 -0.00816 -0.01340
O2 -0.00036 -0.00117 -0.00033
O3 -0.00273 -0.00304 -0.00201
O4 -0.00684 -0.02336 0.00277
O5 -0.00342 0.00090 0.00033
O6 -0.00207 -0.00253 -0.00110
O7 0.00296 0.01157 0.00841
O8 -0.00144 -0.00974 0.01379
O9 -0.03036 0.00644 0.00723
O10 0.00712 0.00534 -0.00241
O11 -0.00329 0.00252 0.00146
O12 0.18576 0.12549 0.05728
O13 -0.00024 0.00020 -0.00054
O14 0.00069 0.00150 -0.00185
O15 0.00120 0.00073 0.00061
O16 -0.00121 -0.00068 0.00068
O17 0.00176 -0.00133 0.00021
O18 0.00037 0.00119 0.00108
O19 -0.00112 -0.00054 -0.00139
O20 -0.00053 -0.00099 -0.00167
O21 0.00224 0.00002 0.00099
O22 0.00204 0.00249 -0.00117
O23 -0.00050 0.00029 -0.00104
O24 0.00144 -0.00086 -0.00246
O25 0.00003 -0.00150 -0.00047
O26 -0.00335 -0.00356 -0.01736
O27 0.00592 -0.00342 -0.00128
O28 -0.00204 -0.00134 -0.00269
O29 0.00152 -0.00131 -0.00116
O30 -0.00453 -0.00566 -0.00124
O31 -0.00031 -0.00140 -0.00062
O32 0.00020 -0.00017 0.00254
O33 0.00011 -0.00139 -0.00129
O34 -0.00121 0.00016 0.00280
O35 0.00234 -0.00351 -0.00060
O36 -0.00019 -0.00033 -0.00031
K1 -0.00053 0.00059 -0.00044
K2 0.00056 0.00088 -0.00021
K3 -0.00015 -0.00066 -0.00037
K4 0.00189 -0.00126 0.00102
Ag1 -0.00072 0.00059 -0.00091
Ag2 0.00071 0.00020 -0.00144
Sb1 0.00856 0.00609 -0.00313
Sb2 0.00139 0.00323 0.00114
Sb3 -0.03159 -0.01676 -0.01231
Sb4 0.01957 -0.00857 -0.01364
Sb5 -0.00475 -0.00369 -0.01072
Sb6 -0.00068 -0.00053 0.00075
Sb7 0.00199 -0.00188 0.00081
Sb8 -0.00088 -0.00250 0.00287
Sb9 -0.00180 0.00260 0.00893
Sb10 -0.10181 -0.06491 -0.01624
Sb11 0.00164 0.00416 0.00164
Sb12 -0.00045 0.00420 0.00005
Hg1 -0.00055 -0.00066 0.00150
Hg2 -0.00381 0.00419 0.00098
Hg3 0.00003 -0.00123 0.00283
Hg4 0.00235 -0.00513 -0.00290
Tl1 0.00067 -0.00029 0.00088
Tl2 -0.00678 -0.00154 -0.00489

O12 moved by -0.00003 0.01500 0.00000
O1 0.01687 0.00025 0.00371
O2 0.00222 0.00425 0.00342
O3 -0.00308 0.00245 0.00273
O4 0.01862 0.03601 -0.00389
O5 0.00201 0.00127 -0.00139
O6 -0.00245 0.00273 0.00673
O7 -0.01979 0.01251 0.01178
O8 0.01101 0.01203 -0.01854
O9 0.00558 -0.01228 -0.00548
O10 -0.00276 -0.00720 0.00325
O11 0.00254 -0.00501 0.00139
O12 -0.11956 -0.22820 -0.12046
O13 0.00013 0.00036 -0.00013
O14 0.00001 0.00021 0.00020
O15 0.00225 -0.00102 -0.00121
O16 0.00089 0.00104 -0.00433
O17 -0.00006 -0.00057 -0.00357
O18 0.00076 -0.00010 -0.00251
O19 -0.00115 -0.00027 -0.00222
O20 -0.00034 -0.00019 0.00318
O21 0.00144 0.00210 0.00335
O22 -0.00008 -0.00108 0.00182
O23 0.00183 -0.00305 0.00375
O24 0.00247 0.00191 -0.00028
O25 0.00182 0.00287 0.00116
O26 0.00643 0.00175 0.01719
O27 -0.00319 0.03401 0.01771
O28 0.00041 0.00175 0.00047
O29 0.00047 0.00008 0.00292
O30 0.00472 0.00335 0.00104
O31 -0.00251 0.00126 0.00081
O32 0.00190 0.00230 -0.00390
O33 -0.00089 0.00141 -0.00053
O34 0.00080 0.00426 0.00118
O35 -0.00304 0.01004 -0.00645
O36 0.00116 0.00235 0.00087
K1 -0.00015 -0.00032 0.00006
K2 0.00043 0.00078 -0.00181
K3 -0.00012 0.00020 -0.00084
K4 -0.00129 0.00191 0.00109
Ag1 -0.00109 -0.00158 -0.00171
Ag2 -0.00162 -0.00389 -0.00077
Sb1 -0.00952 -0.01549 0.00544
Sb2 0.00159 -0.00319 -0.00604
Sb3 0.02306 0.07685 0.06359
Sb4 0.00119 0.00897 0.00563
Sb5 -0.00009 0.01417 0.01031
Sb6 -0.00170 -0.00300 0.00334
Sb7 0.00216 -0.00182 0.00192
Sb8 -0.00118 -0.00194 0.00215
Sb9 -0.00077 -0.00180 -0.01127
Sb10 0.05170 0.07318 0.01435
Sb11 -0.00085 -0.00407 -0.00052
Sb12 0.00530 -0.01353 -0.01142
Hg1 0.00046 -0.00684 0.00190
Hg2 -0.00077 -0.00417 0.00314
Hg3 -0.00038 0.00084 0.00289
Hg4 0.00569 -0.00208 0.00023
Tl1 0.00085 -0.00095 -0.00268
Tl2 -0.00032 0.00422 0.00723

O12 moved by 0.00003 -0.01500 0.00000
O1 -0.01610 0.00155 -0.00557
O2 -0.00113 -0.00423 -0.00117
O3 0.00130 -0.00326 -0.00310
O4 -0.01802 -0.03591 0.00324
O5 -0.00124 -0.00085 0.00065
O6 -0.00358 -0.00431 -0.00385
O7 0.01940 -0.01166 -0.01090
O8 -0.00988 -0.01271 0.02199
O9 -0.00580 0.01343 0.00658
O10 0.00445 0.01035 -0.00004
O11 -0.00209 0.00559 -0.00094
O12 0.12547 0.22739 0.11528
O13 -0.00046 0.00008 -0.00029
O14 0.00053 0.00162 -0.00111
O15 0.00078 0.00118 0.00188
O16 -0.00022 -0.00125 0.00371
O17 0.00115 -0.00198 0.00158
O18 -0.00146 0.00129 0.00546
O19 -0.00112 -0.00160 0.00113
O20 -0.00067 -0.00111 -0.00331
O21 0.00208 -0.00099 0.00046
O22 0.00192 0.00377 -0.00077
O23 -0.00052 0.00076 -0.00108
O24 0.00133 -0.00217 -0.00256
O25 -0.00254 -0.00450 -0.00196
O26 -0.00617 0.00238 -0.01648
O27 0.00425 -0.03636 -0.01664
O28 -0.00165 -0.00078 -0.00376
O29 0.00029 -0.00014 -0.00408
O30 -0.00392 -0.00366 -0.00132
O31 0.00220 -0.00359 -0.00252
O32 -0.00145 -0.00189 0.00400
O33 0.00025 -0.00322 -0.00190
O34 -0.00143 -0.00247 0.00321
O35 0.00440 -0.00995 0.00126
O36 -0.00056 -0.00173 -0.00114
K1 -0.00111 0.00149 -0.00125
K2 0.00043 0.00086 0.00016
K3 -0.00085 -0.00109 0.00124
K4 0.00000 -0.00206 -0.00002
Ag1 -0.00085 0.00295 0.00036
Ag2 0.00015 0.00219 -0.00193
Sb1 0.01150 0.01522 -0.00489
Sb2 0.00141 0.00595 0.00259
Sb3 -0.02002 -0.07668 -0.05817
Sb4 -0.00359 -0.01027 -0.00310
Sb5 -0.00385 -0.00932 -0.01421
Sb6 0.00065 0.00240 -0.00073
Sb7 0.00096 -0.00172 -0.00247
Sb8 -0.00011 -0.00160 0.00119
Sb9 -0.00061 0.00049 0.01024
Sb10 -0.06002 -0.07679 -0.01753
Sb11 0.00055 0.00658 0.00334
Sb12 -0.00298 0.01524 0.01050
Hg1 -0.00196 0.00594 0.00000
Hg2 -0.00277 0.00789 -0.00054
Hg3 0.00018 -0.00172 -0.00040
Hg4 -0.00816 0.00149 -0.00274
Tl1 0.00064 -0.00053 0.00200
Tl2 0.00066 -0.00601 -0.00961

O12 moved by -0.00432 -0.00612 0.01300
O1 -0.00101 0.00366 -0.00507
O2 -0.00033 -0.00120 -0.00144
O3 -0.00201 0.00073 0.00022
O4 -0.00734 -0.01825 -0.00446
O5 -0.00237 0.00173 -0.00291
O6 -0.00175 0.00235 0.00252
O7 -0.00294 0.00935 0.00013
O8 -0.01100 -0.01895 0.01073
O9 -0.00663 0.00209 -0.00487
O10 0.00096 0.00435 0.01978
O11 -0.00254 0.00170 0.00094
O12 0.05385 0.02504 -0.09425
O13 -0.00056 0.00011 0.00126
O14 -0.00110 -0.00019 0.00479
O15 0.00172 0.00000 0.00240
O16 -0.00142 -0.00222 0.00349
O17 0.00224 -0.00444 0.00217
O18 -0.00256 0.00026 0.00591
O19 -0.00083 -0.00173 0.00164
O20 -0.00022 -0.00004 0.00192
O21 0.00198 0.00041 0.00258
O22 0.00048 0.00129 0.00315
O23 0.00174 -0.00193 0.00399
O24 0.00168 -0.00026 -0.00065
O25 0.00039 -0.00201 -0.00108
O26 0.01056 0.00935 0.01424
O27 0.00087 0.00144 -0.00426
O28 0.00103 0.00252 -0.00088
O29 -0.00031 0.00141 -0.00034
O30 -0.00075 -0.00208 -0.00338
O31 -0.00088 -0.00121 -0.00191
O32 -0.00163 -0.00137 0.00068
O33 -0.00095 -0.00157 -0.00025
O34 -0.00108 0.00032 0.00124
O35 0.00105 -0.00228 -0.00289
O36 0.00059 -0.00006 0.00065
K1 -0.00143 0.00165 -0.00238
K2 0.00062 0.00061 -0.00191
K3 0.00027 -0.00135 -0.00124
K4 -0.00044 -0.00021 0.00100
Ag1 -0.00086 -0.00015 -0.00116
Ag2 0.00033 0.00119 -0.00103
Sb1 0.00761 0.00488 0.00181
Sb2 0.00147 -0.00024 -0.00186
Sb3 -0.00195 0.01367 0.06284
Sb4 0.00481 -0.00547 0.00185
Sb5 0.00613 0.00734 -0.01617
Sb6 0.00104 0.00271 -0.00396
Sb7 0.00189 -0.00046 -0.00651
Sb8 -0.00123 0.00035 -0.00367
Sb9 -0.00092 -0.00478 -0.00838
Sb10 -0.04433 -0.03684 0.02223
Sb11 -0.00071 0.00192 0.00365
Sb12 0.00144 0.00226 0.00079
Hg1 -0.00084 -0.00042 0.00405
Hg2 -0.00360 0.00584 0.00170
Hg3 -0.00120 0.00106 0.00055
Hg4 -0.00074 -0.00140 0.00171
Tl1 0.00041 -0.00293 -0.00356
Tl2 0.00329 0.00242 -0.00614

O12 moved by 0.00432 0.00612 -0.01300
O1 0.00170 -0.00175 0.00318
O2 0.00140 0.00119 0.00363
O3 0.00027 -0.00154 -0.00060
O4 0.00747 0.01745 0.00395
O5 0.00312 -0.00129 0.00219
O6 -0.00426 -0.00389 0.00038
O7 0.00297 -0.00865 0.00040
O8 0.01206 0.01797 -0.00752
O9 0.00631 -0.00100 0.00590
O10 0.00077 -0.00107 -0.01596
O11 0.00296 -0.00109 -0.00050
O12 -0.05188 -0.02712 0.09375
O13 0.00023 0.00033 -0.00169
O14 0.00162 0.00201 -0.00566
O15 0.00130 0.00015 -0.00174
O16 0.00209 0.00202 -0.00413
O17 -0.00115 0.00186 -0.00417
O18 0.00187 0.00092 -0.00297
O19 -0.00144 -0.00014 -0.00275
O20 -0.00079 -0.00126 -0.00205
O21 0.00155 0.00069 0.00121
O22 0.00135 0.00138 -0.00211
O23 -0.00043 -0.00036 -0.00133
O24 0.00211 -0.00002 -0.00221
O25 -0.00104 0.00045 0.00032
O26 -0.01042 -0.00543 -0.01358
O27 0.00011 -0.00263 0.00587
O28 -0.00228 -0.00158 -0.00240
O29 0.00109 -0.00150 -0.00076
O30 0.00154 0.00173 0.00309
O31 0.00050 -0.00113 0.00023
O32 0.00207 0.00179 -0.00050
O33 0.00031 -0.00022 -0.00215
O34 0.00045 0.00148 0.00315
O35 0.00029 0.00241 -0.00229
O36 0.00002 0.00069 -0.00090
K1 0.00018 -0.00049 0.00120
K2 0.00024 0.00102 0.00026
K3 -0.00124 0.00048 0.00165
K4 -0.00087 0.00006 0.00007
Ag1 -0.00109 0.00154 -0.00018
Ag2 -0.00179 -0.00288 -0.00166
Sb1 -0.00550 -0.00509 -0.00132
Sb2 0.00152 0.00299 -0.00155
Sb3 0.00375 -0.01583 -0.06307
Sb4 -0.00726 0.00403 0.00066
Sb5 -0.00990 -0.00231 0.01222
Sb6 -0.00210 -0.00332 0.00652
Sb7 0.00124 -0.00307 0.00601
Sb8 -0.00007 -0.00387 0.00703
Sb9 -0.00049 0.00350 0.00734
Sb10 0.04153 0.03698 -0.02478
Sb11 0.00040 0.00058 -0.00087
Sb12 0.00093 -0.00068 -0.00193
Hg1 -0.00067 -0.00046 -0.00218
Hg2 0.00004 -0.00212 0.00095
Hg3 0.00097 -0.00193 0.00194
Hg4 -0.00168 0.00088 -0.00420
Tl1 0.00107 0.00141 0.00285
Tl2 -0.00304 -0.00425 0.00371

O13 moved by 0.01500 0.00000 0.00000
O1 0.00163 0.00109 -0.00086
O2 0.00377 0.00005 0.00134
O3 -0.00036 0.00242 0.00173
O4 -0.00033 -0.00048 -0.00072
O5 0.00030 -0.00004 0.00005
O6 -0.00262 -0.00306 0.00006
O7 -0.00134 0.00018 0.00030
O8 -0.00129 -0.00003 0.00111
O9 0.00000 0.00053 0.00081
O10 0.00049 0.00352 0.00027
O11 -0.00036 -0.00193 0.00167
O12 0.00106 -0.00025 -0.00108
O13 -0.39999 -0.00706 -0.00258
O14 -0.00337 0.00049 -0.00075
O15 -0.00167 0.01811 0.01100
O16 -0.00007 -0.01751 0.01185
O17 0.00062 0.01652 -0.01435
O18 -0.00308 -0.01654 -0.00925
O19 0.01704 -0.00081 -0.00078
O20 0.00398 -0.00073 -0.00038
O21 0.03655 -0.01540 -0.01911
O22 0.03630 0.01815 -0.01777
O23 0.03778 -0.01840 0.02027
O24 0.03842 0.01637 0.01969
O25 0.00118 -0.00079 -0.00045
O26 0.00358 0.00222 0.00061
O27 0.00084 -0.00078 0.00070
O28 -0.00054 -0.00182 -0.00023
O29 0.00055 0.00208 -0.00216
O30 0.00065 0.00001 -0.00011
O31 -0.00156 -0.00104 -0.00090
O32 -0.00204 0.00027 0.00016
O33 -0.00080 -0.00321 -0.00267
O34 -0.00067 0.00096 0.00220
O35 0.00066 0.00007 -0.00255
O36 -0.00006 0.00259 0.00131
K1 -0.00348 0.00050 -0.00065
K2 0.00026 0.00071 -0.00079
K3 0.00474 -0.00060 0.00017
K4 -0.00032 -0.00011 -0.00177
Ag1 0.00531 0.00021 -0.00070
Ag2 -0.00063 -0.00032 -0.00482
Sb1 0.00184 -0.00010 -0.00027
Sb2 -0.02396 0.00067 -0.00224
Sb3 0.00045 -0.00161 0.00268
Sb4 -0.00118 -0.00107 -0.00185
Sb5 0.01815 0.00252 -0.00187
Sb6 0.02241 -0.00076 0.00131
Sb7 0.11466 -0.04025 -0.00187
Sb8 0.13247 0.04344 0.00494
Sb9 -0.02762 -0.00061 -0.00047
Sb10 -0.00142 -0.00001 -0.00048
Sb11 -0.00038 0.00113 -0.00120
Sb12 0.00105 0.00060 0.00202
Hg1 -0.00068 0.00023 0.00112
Hg2 -0.00010 0.00148 0.00641
Hg3 -0.00711 -0.00061 0.00134
Hg4 -0.00081 -0.00024 -0.00131
Tl1 0.00124 0.00014 -0.00012
Tl2 -0.00014 -0.00110 0.00197

O13 moved by -0.01500 0.00000 0.00000
O1 -0.00089 0.00089 -0.00099
O2 -0.00270 -0.00007 0.00067
O3 -0.00135 -0.00324 -0.00210
O4 0.00042 -0.00054 0.00015
O5 0.00044 0.00052 -0.00080
O6 -0.00342 0.00151 0.00286
O7 0.00129 0.00054 0.00033
O8 0.00266 -0.00048 0.00194
O9 -0.00041 0.00056 0.00030
O10 0.00116 -0.00034 0.00315
O11 0.00081 0.00250 -0.00119
O12 0.00092 -0.00083 -0.00049
O13 0.39912 -0.00495 0.00227
O14 0.00390 0.00134 -0.00011
O15 0.00453 -0.01778 -0.01019
O16 0.00092 0.01746 -0.01260
O17 0.00030 -0.01892 0.01222
O18 0.00252 0.01789 0.01235
O19 -0.01930 -0.00106 -0.00034
O20 -0.00500 -0.00066 0.00025
O21 -0.03245 0.01615 0.02224
O22 -0.03510 -0.01576 0.01942
O23 -0.03579 0.01580 -0.01697
O24 -0.03525 -0.01703 -0.02326
O25 -0.00184 -0.00082 -0.00032
O26 -0.00328 0.00173 0.00035
O27 0.00016 -0.00053 0.00084
O28 -0.00075 0.00271 -0.00303
O29 0.00026 -0.00223 0.00108
O30 0.00009 -0.00043 -0.00020
O31 0.00118 -0.00129 -0.00080
O32 0.00248 0.00015 0.00001
O33 0.00016 0.00139 0.00025
O34 0.00005 0.00085 0.00217
O35 0.00067 0.00003 -0.00264
O36 0.00066 -0.00197 -0.00158
K1 0.00222 0.00067 -0.00055
K2 0.00059 0.00093 -0.00087
K3 -0.00571 -0.00021 0.00012
K4 -0.00095 -0.00006 0.00287
Ag1 -0.00727 0.00115 -0.00070
Ag2 -0.00086 -0.00141 0.00214
Sb1 0.00027 -0.00013 0.00085
Sb2 0.02696 0.00221 -0.00115
Sb3 0.00071 -0.00172 -0.00294
Sb4 -0.00127 -0.00042 0.00429
Sb5 -0.02199 0.00256 -0.00209
Sb6 -0.02345 0.00023 0.00129
Sb7 -0.12563 0.04320 0.00140
Sb8 -0.11912 -0.04053 -0.00148
Sb9 0.02620 -0.00047 -0.00058
Sb10 -0.00098 0.00054 -0.00101
Sb11 0.00009 0.00141 0.00401
Sb12 0.00128 0.00106 -0.00309
Hg1 -0.00085 -0.00113 0.00077
Hg2 -0.00341 0.00221 -0.00376
Hg3 0.00690 -0.00027 0.00116
Hg4 -0.00163 -0.00026 -0.00118
Tl1 0.00027 -0.00163 -0.00059
Tl2 0.00049 -0.00101 -0.00418

O13 moved by -0.00003 0.01500 0.00000
O1 0.00036 0.00202 -0.00055
O2 0.00045 0.00014 0.00482
O3 -0.00058 0.00225 0.00180
O4 0.00010 -0.00034 0.00123
O5 0.00081 0.00048 0.00081
O6 -0.00306 0.00105 0.00327
O7 -0.00007 0.00150 0.00063
O8 0.00078 -0.00002 -0.00171
O9 -0.00015 0.00087 0.00017
O10 0.00170 0.00555 0.00125
O11 -0.00045 0.00388 -0.00141
O12 0.00100 -0.00041 -0.00085
O13 -0.00034 -0.13758 0.00387
O14 0.00114 0.00655 -0.00147
O15 0.01191 0.01035 0.00951
O16 -0.01100 0.00958 -0.01141
O17 0.01236 0.00756 -0.01317
O18 -0.01052 0.01006 0.01041
O19 -0.00138 -0.00323 -0.00083
O20 -0.00062 0.00018 -0.00077
O21 -0.01023 -0.00227 0.00835
O22 0.00877 -0.00111 -0.00495
O23 -0.00837 -0.00299 -0.00453
O24 0.01506 -0.00370 0.00496
O25 -0.00046 -0.00007 -0.00011
O26 0.00001 0.00186 -0.00284
O27 0.00004 -0.00095 -0.00040
O28 -0.00079 0.00207 -0.00336
O29 0.00041 0.00212 -0.00200
O30 0.00068 -0.00037 -0.00142
O31 -0.00014 0.00024 -0.00235
O32 0.00011 0.00115 0.00444
O33 -0.00096 0.00276 0.00061
O34 -0.00002 0.00081 0.00318
O35 0.00045 0.00018 -0.00145
O36 0.00114 0.00462 0.00082
K1 -0.00065 -0.00080 -0.00112
K2 0.00054 -0.00111 -0.00067
K3 -0.00037 0.00356 -0.00456
K4 -0.00090 0.00160 -0.00002
Ag1 -0.00096 0.00260 0.00003
Ag2 0.00005 0.00127 -0.00114
Sb1 0.00069 -0.00147 -0.00430
Sb2 0.00133 -0.00373 -0.00467
Sb3 0.00021 -0.00459 -0.00174
Sb4 -0.00050 -0.00460 0.00033
Sb5 -0.00322 -0.00988 0.00370
Sb6 -0.00030 -0.01570 -0.00511
Sb7 -0.04616 0.05756 0.00272
Sb8 0.04699 0.05610 0.00547
Sb9 -0.00045 -0.00382 0.00269
Sb10 -0.00117 -0.00069 0.00244
Sb11 -0.00036 -0.00125 0.00187
Sb12 0.00153 -0.00197 -0.00056
Hg1 -0.00096 -0.00031 -0.00054
Hg2 -0.00258 0.00580 0.00160
Hg3 -0.00015 -0.00039 0.00269
Hg4 -0.00116 -0.00012 0.00017
Tl1 -0.00043 -0.00356 -0.00092
Tl2 0.00087 0.00070 -0.00298

O13 moved by 0.00003 -0.01500 0.00000
O1 0.00038 -0.00003 -0.00130
O2 0.00062 -0.00014 -0.00264
O3 -0.00120 -0.00303 -0.00217
O4 -0.00001 -0.00068 -0.00180
O5 -0.00009 0.00000 -0.00157
O6 -0.00292 -0.00254 -0.00034
O7 0.00003 -0.00078 0.00001
O8 0.00058 -0.00048 0.00479
O9 -0.00025 0.00020 0.00093
O10 -0.00005 -0.00238 0.00214
O11 0.00090 -0.00331 0.00189
O12 0.00096 -0.00069 -0.00075
O13 0.00026 0.13895 -0.00430
O14 -0.00062 -0.00475 0.00061
O15 -0.00863 -0.01008 -0.00862
O16 0.01141 -0.00968 0.01056
O17 -0.01101 -0.01004 0.01098
O18 0.00957 -0.00876 -0.00725
O19 -0.00089 0.00133 -0.00024
O20 -0.00038 -0.00146 0.00066
O21 0.01378 0.00347 -0.00457
O22 -0.00690 0.00386 0.00604
O23 0.00965 0.00077 0.00725
O24 -0.01127 0.00352 -0.00785
O25 -0.00020 -0.00152 -0.00066
O26 0.00029 0.00212 0.00361
O27 0.00093 -0.00034 0.00192
O28 -0.00045 -0.00109 0.00007
O29 0.00036 -0.00220 0.00089
O30 0.00008 -0.00003 0.00110
O31 -0.00023 -0.00259 0.00065
O32 0.00032 -0.00074 -0.00428
O33 0.00031 -0.00457 -0.00302
O34 -0.00062 0.00098 0.00120
O35 0.00090 -0.00009 -0.00374
O36 -0.00053 -0.00401 -0.00107
K1 -0.00061 0.00197 -0.00008
K2 0.00033 0.00275 -0.00100
K3 -0.00061 -0.00465 0.00539
K4 -0.00039 -0.00176 0.00113
Ag1 -0.00101 -0.00151 -0.00177
Ag2 -0.00153 -0.00298 -0.00156
Sb1 0.00142 0.00123 0.00483
Sb2 0.00167 0.00638 0.00120
Sb3 0.00095 0.00124 0.00150
Sb4 -0.00194 0.00310 0.00211
Sb5 -0.00062 0.01491 -0.00759
Sb6 -0.00074 0.01510 0.00763
Sb7 0.04746 -0.06153 -0.00330
Sb8 -0.04668 -0.06017 -0.00217
Sb9 -0.00094 0.00242 -0.00366
Sb10 -0.00122 0.00118 -0.00386
Sb11 0.00004 0.00378 0.00094
Sb12 0.00083 0.00361 -0.00049
Hg1 -0.00055 -0.00058 0.00245
Hg2 -0.00097 -0.00209 0.00102
Hg3 -0.00006 -0.00047 -0.00021
Hg4 -0.00128 -0.00039 -0.00266
Tl1 0.00192 0.00204 0.00022
Tl2 -0.00051 -0.00277 0.00078

O13 moved by -0.00432 -0.00612 0.01300
O1 0.00019 0.00072 -0.00056
O2 -0.00031 0.00077 0.00251
O3 -0.00077 -0.00089 -0.00097
O4 0.00037 -0.00028 0.00097
O5 0.00080 0.00076 0.00041
O6 -0.00307 0.00038 0.00106
O7 0.00013 0.00057 0.00066
O8 0.00126 -0.00096 0.00468
O9 -0.00048 0.00063 0.00222
O10 0.00064 -0.00149 0.00243
O11 0.00061 -0.00141 0.00073
O12 0.00124 -0.00061 0.00091
O13 0.11155 0.06076 -0.07145
O14 0.00106 -0.00026 -0.00409
O15 0.00485 0.00202 -0.00429
O16 0.01162 -0.00794 0.00243
O17 -0.01123 -0.01921 0.01018
O18 -0.00212 0.01193 0.00311
O19 -0.00615 0.00028 -0.00399
O20 -0.00182 -0.00138 -0.00519
O21 -0.01586 0.00845 0.00681
O22 -0.02449 -0.00695 0.00981
O23 0.00614 -0.00029 0.00001
O24 0.00100 -0.00129 -0.00864
O25 -0.00082 -0.00137 0.00074
O26 -0.00067 0.00106 0.00573
O27 0.00078 -0.00081 0.00294
O28 -0.00048 -0.00131 -0.00127
O29 -0.00040 -0.00321 0.00111
O30 -0.00005 -0.00045 0.00178
O31 0.00033 -0.00301 0.00222
O32 0.00081 0.00102 0.00171
O33 -0.00001 -0.00014 -0.00055
O34 0.00026 0.00046 0.00368
O35 0.00029 -0.00014 -0.00100
O36 0.00023 -0.00021 -0.00029
K1 0.00015 0.00051 -0.00015
K2 0.00041 0.00150 0.00009
K3 -0.00225 -0.00451 0.00942
K4 -0.00156 -0.00115 -0.00160
Ag1 -0.00260 0.00363 0.00379
Ag2 -0.00100 -0.00159 -0.00211
Sb1 0.00055 -0.00145 -0.00246
Sb2 0.00828 -0.00447 0.00054
Sb3 0.00094 -0.00113 -0.00266
Sb4 -0.00153 -0.00028 0.00007
Sb5 -0.00699 0.01349 -0.00329
Sb6 -0.00685 -0.00420 0.00252
Sb7 -0.00762 -0.01443 0.02541
Sb8 -0.06045 -0.03722 0.02600
Sb9 0.00717 0.00982 -0.00157
Sb10 -0.00119 0.00235 -0.00642
Sb11 -0.00051 0.00331 -0.00139
Sb12 0.00157 0.00305 -0.00500
Hg1 -0.00139 -0.00156 0.00001
Hg2 -0.00218 0.00066 -0.00271
Hg3 0.00203 -0.00027 0.00056
Hg4 -0.00143 -0.00033 -0.00342
Tl1 0.00086 0.00019 0.00200
Tl2 0.00015 -0.00214 -0.00418

O13 moved by 0.00432 0.00612 -0.01300
O1 0.00056 0.00128 -0.00129
O2 0.00139 -0.00078 -0.00034
O3 -0.00098 0.00013 0.00062
O4 -0.00028 -0.00074 -0.00154
O5 -0.00007 -0.00027 -0.00117
O6 -0.00293 -0.00189 0.00186
O7 -0.00018 0.00016 -0.00003
O8 0.00008 0.00045 -0.00160
O9 0.00008 0.00045 -0.00111
O10 0.00101 0.00469 0.00096
O11 -0.00017 0.00198 -0.00024
O12 0.00072 -0.00047 -0.00250
O13 -0.11481 -0.05970 0.06958
O14 -0.00055 0.00206 0.00325
O15 -0.00191 -0.00190 0.00495
O16 -0.01111 0.00778 -0.00306
O17 0.01267 0.01718 -0.01250
O18 0.00145 -0.01072 -0.00020
O19 0.00391 -0.00220 0.00292
O20 0.00082 0.00008 0.00506
O21 0.01974 -0.00753 -0.00320
O22 0.02582 0.00950 -0.00850
O23 -0.00485 -0.00201 0.00269
O24 0.00298 0.00109 0.00582
O25 0.00016 -0.00024 -0.00152
O26 0.00096 0.00292 -0.00491
O27 0.00019 -0.00049 -0.00141
O28 -0.00075 0.00225 -0.00201
O29 0.00116 0.00309 -0.00222
O30 0.00080 0.00005 -0.00210
O31 -0.00070 0.00063 -0.00390
O32 -0.00038 -0.00061 -0.00158
O33 -0.00063 -0.00170 -0.00187
O34 -0.00090 0.00133 0.00070
O35 0.00106 0.00022 -0.00419
O36 0.00038 0.00080 0.00002
K1 -0.00141 0.00067 -0.00104
K2 0.00045 0.00014 -0.00175
K3 0.00127 0.00296 -0.00813
K4 0.00025 0.00096 0.00268
Ag1 0.00064 -0.00241 -0.00518
Ag2 -0.00048 -0.00011 -0.00061
Sb1 0.00156 0.00122 0.00301
Sb2 -0.00537 0.00715 -0.00397
Sb3 0.00021 -0.00223 0.00242
Sb4 -0.00090 -0.00123 0.00235
Sb5 0.00330 -0.00848 -0.00065
Sb6 0.00581 0.00372 0.00008
Sb7 0.01132 0.01051 -0.02606
Sb8 0.06136 0.03402 -0.02176
Sb9 -0.00853 -0.01113 0.00060
Sb10 -0.00120 -0.00186 0.00497
Sb11 0.00019 -0.00075 0.00421
Sb12 0.00079 -0.00136 0.00395
Hg1 -0.00012 0.00067 0.00190
Hg2 -0.00135 0.00307 0.00536
Hg3 -0.00230 -0.00058 0.00191
Hg4 -0.00101 -0.00018 0.00092
Tl1 0.00063 -0.00169 -0.00270
Tl2 0.00021 0.00004 0.00199

O14 moved by 0.01500 0.00000 0.00000
O1 0.00401 0.00099 -0.00093
O2 0.00071 0.00005 0.00091
O3 -0.00057 -0.00183 0.00042
O4 -0.00013 -0.00039 -0.00072
O5 0.00027 0.00013 -0.00030
O6 -0.00157 -0.00016 0.00104
O7 -0.00259 0.00020 -0.00001
O8 -0.00051 -0.00013 0.00151
O9 -0.00048 0.00087 0.00220
O10 0.00451 0.00821 -0.01527
O11 0.00336 -0.00591 0.01601
O12 0.00056 -0.00081 -0.00263
O13 -0.00380 0.00111 -0.00008
O14 -0.06524 0.00098 0.00032
O15 0.00422 -0.01215 0.00819
O16 0.00481 0.01270 0.00878
O17 0.00366 -0.01205 -0.00935
O18 0.00363 0.01442 -0.00728
O19 0.00339 -0.00068 -0.00054
O20 0.00174 -0.00211 0.00015
O21 0.00310 -0.00051 0.00186
O22 0.00202 0.00310 0.00043
O23 0.00210 -0.00268 0.00153
O24 0.00265 0.00145 -0.00133
O25 0.00314 -0.00091 -0.00057
O26 0.00044 0.00205 0.00042
O27 0.00060 -0.00079 0.00065
O28 0.00051 0.00103 -0.00146
O29 0.00114 -0.00149 -0.00113
O30 0.00048 -0.00009 -0.00014
O31 -0.00235 -0.00121 -0.00083
O32 -0.00101 0.00020 -0.00028
O33 0.00318 -0.00713 -0.01661
O34 -0.00063 0.00044 0.00377
O35 0.00033 0.00051 -0.00446
O36 0.00316 0.00671 0.01549
K1 -0.00616 0.00043 -0.00081
K2 0.00340 0.00140 -0.00078
K3 0.00021 -0.00051 -0.00015
K4 -0.00068 0.00018 -0.00016
Ag1 -0.00019 0.00036 -0.00040
Ag2 -0.00109 -0.00132 -0.00256
Sb1 0.00231 -0.00014 0.00055
Sb2 -0.00170 0.00167 -0.00226
Sb3 -0.00083 -0.00593 0.00479
Sb4 -0.00237 0.00390 -0.00353
Sb5 0.02215 0.00143 -0.00582
Sb6 0.02474 -0.00153 0.00380
Sb7 -0.00077 -0.01193 -0.00148
Sb8 -0.00347 0.00591 0.00294
Sb9 -0.00423 -0.00003 -0.00029
Sb10 -0.00024 0.00025 -0.00060
Sb11 -0.00183 -0.00249 -0.00251
Sb12 -0.00004 0.00510 0.00450
Hg1 -0.00079 -0.00023 0.00126
Hg2 -0.00175 0.00232 0.00325
Hg3 -0.00463 -0.00045 0.00118
Hg4 -0.00111 -0.00022 -0.00126
Tl1 0.00034 -0.00050 -0.00007
Tl2 -0.00009 -0.00178 0.00062

O14 moved by -0.01500 0.00000 0.00000
O1 -0.00326 0.00100 -0.00092
O2 0.00035 -0.00006 0.00127
O3 -0.00120 0.00106 -0.00079
O4 0.00022 -0.00063 0.00014
O5 0.00046 0.00036 -0.00046
O6 -0.00443 -0.00134 0.00190
O7 0.00255 0.00053 0.00063
O8 0.00187 -0.00035 0.00162
O9 0.00008 0.00020 -0.00111
O10 -0.00276 -0.00495 0.01842
O11 -0.00299 0.00656 -0.01569
O12 0.00140 -0.00029 0.00103
O13 0.00347 -0.00064 -0.00034
O14 0.06626 -0.00044 -0.00122
O15 -0.00120 0.01215 -0.00744
O16 -0.00413 -0.01306 -0.00950
O17 -0.00258 0.00935 0.00729
O18 -0.00435 -0.01342 0.01035
O19 -0.00566 -0.00119 -0.00056
O20 -0.00277 0.00083 -0.00027
O21 0.00043 0.00163 0.00194
O22 -0.00018 -0.00041 0.00061
O23 -0.00079 0.00040 0.00114
O24 0.00115 -0.00171 -0.00152
O25 -0.00380 -0.00069 -0.00019
O26 -0.00014 0.00193 0.00037
O27 0.00038 -0.00050 0.00087
O28 -0.00176 -0.00007 -0.00183
O29 -0.00037 0.00140 0.00003
O30 0.00027 -0.00031 -0.00018
O31 0.00198 -0.00113 -0.00085
O32 0.00145 0.00024 0.00038
O33 -0.00390 0.00541 0.01436
O34 -0.00001 0.00135 0.00062
O35 0.00103 -0.00042 -0.00071
O36 -0.00250 -0.00601 -0.01553
K1 0.00490 0.00076 -0.00043
K2 -0.00292 0.00056 -0.00089
K3 -0.00117 -0.00037 0.00056
K4 -0.00061 -0.00034 0.00125
Ag1 -0.00176 0.00100 -0.00094
Ag2 -0.00039 -0.00039 -0.00013
Sb1 -0.00020 -0.00010 -0.00001
Sb2 0.00471 0.00104 -0.00117
Sb3 0.00198 0.00257 -0.00503
Sb4 -0.00006 -0.00538 0.00596
Sb5 -0.02602 0.00416 0.00287
Sb6 -0.02581 0.00148 -0.00211
Sb7 0.00386 0.00835 0.00094
Sb8 0.00221 -0.00948 0.00039
Sb9 0.00283 -0.00127 -0.00072
Sb10 -0.00214 0.00025 -0.00084
Sb11 0.00152 0.00502 0.00533
Sb12 0.00239 -0.00343 -0.00556
Hg1 -0.00072 -0.00067 0.00065
Hg2 -0.00179 0.00138 -0.00062
Hg3 0.00441 -0.00040 0.00130
Hg4 -0.00133 -0.00028 -0.00122
Tl1 0.00114 -0.00096 -0.00065
Tl2 0.00045 -0.00031 -0.00282

O14 moved by -0.00003 0.01500 0.00000
O1 0.00069 0.00062 -0.00236
O2 0.00080 0.00117 0.00086
O3 -0.00100 0.00066 -0.00134
O4 -0.00010 0.00014 -0.00265
O5 0.00009 0.00083 -0.00167
O6 -0.00055 -0.00006 -0.00300
O7 -0.00036 0.00093 -0.00134
O8 0.00058 -0.00092 0.00554
O9 0.00036 -0.00046 -0.00116
O10 0.00649 0.00124 -0.00842
O11 -0.00563 -0.00035 -0.01004
O12 0.00040 -0.00125 -0.00259
O13 -0.00059 0.00589 0.00097
O14 0.00110 -0.13533 -0.00097
O15 -0.00856 0.01133 -0.01079
O16 0.01131 0.01084 0.01281
O17 -0.00843 0.00870 0.01185
O18 0.01065 0.01183 -0.01048
O19 -0.00088 0.00105 -0.00016
O20 0.00320 0.00392 0.00071
O21 0.00086 0.00600 0.00282
O22 0.00270 0.00619 -0.00040
O23 -0.00070 0.00428 0.00076
O24 0.00339 0.00475 -0.00026
O25 -0.00003 -0.00089 0.00059
O26 0.00023 0.00305 0.00019
O27 0.00076 -0.00001 0.00203
O28 0.00050 0.00117 0.00104
O29 0.00030 0.00100 0.00057
O30 0.00027 0.00036 0.00139
O31 -0.00041 -0.00043 0.00083
O32 0.00028 -0.00068 -0.00477
O33 -0.00603 -0.00113 0.00868
O34 -0.00072 0.00013 0.00365
O35 0.00123 -0.00076 -0.00142
O36 0.00598 0.00068 0.01032
K1 -0.00038 0.00365 0.00019
K2 -0.00249 0.00391 -0.00110
K3 0.00007 -0.00223 -0.00056
K4 -0.00049 -0.00097 0.00205
Ag1 -0.00003 -0.00198 -0.00035
Ag2 -0.00125 -0.00206 -0.00312
Sb1 0.00107 0.00084 0.00234
Sb2 -0.00026 -0.00591 -0.00032
Sb3 0.00124 -0.00210 0.00517
Sb4 -0.00151 -0.00209 0.00541
Sb5 -0.00203 0.05218 0.04141
Sb6 -0.00131 0.05168 -0.03818
Sb7 -0.00281 -0.01807 -0.00205
Sb8 0.00390 -0.01870 -0.00157
Sb9 -0.00182 -0.00772 -0.00267
Sb10 -0.00142 0.00139 -0.00167
Sb11 0.00022 0.00008 -0.00258
Sb12 0.00098 -0.00092 -0.00414
Hg1 -0.00102 -0.00127 0.00142
Hg2 -0.00180 -0.00048 -0.00099
Hg3 -0.00029 0.00187 -0.00124
Hg4 -0.00124 -0.00053 -0.00273
Tl1 -0.00551 0.00687 0.00136
Tl2 0.00006 -0.00188 0.00213

O14 moved by 0.00003 -0.01500 0.00000
O1 0.00006 0.00136 0.00051
O2 0.00027 -0.00117 0.00130
O3 -0.00076 -0.00146 0.00097
O4 0.00020 -0.00116 0.00207
O5 0.00064 -0.00034 0.00091
O6 -0.00545 -0.00148 0.00590
O7 0.00032 -0.00024 0.00197
O8 0.00078 0.00044 -0.00242
O9 -0.00075 0.00153 0.00226
O10 -0.00478 0.00187 0.01184
O11 0.00602 0.00086 0.01055
O12 0.00156 0.00016 0.00100
O13 0.00024 -0.00540 -0.00138
O14 -0.00054 0.13535 0.00002
O15 0.01180 -0.01126 0.01173
O16 -0.01083 -0.01112 -0.01371
O17 0.00967 -0.01135 -0.01408
O18 -0.01157 -0.01070 0.01371
O19 -0.00138 -0.00289 -0.00092
O20 -0.00415 -0.00520 -0.00082
O21 0.00268 -0.00485 0.00098
O22 -0.00085 -0.00348 0.00144
O23 0.00202 -0.00654 0.00192
O24 0.00041 -0.00499 -0.00258
O25 -0.00061 -0.00071 -0.00137
O26 0.00007 0.00092 0.00060
O27 0.00022 -0.00128 -0.00050
O28 -0.00177 -0.00025 -0.00432
O29 0.00049 -0.00111 -0.00167
O30 0.00048 -0.00076 -0.00171
O31 0.00003 -0.00193 -0.00254
O32 0.00015 0.00112 0.00488
O33 0.00533 -0.00074 -0.01112
O34 0.00008 0.00167 0.00072
O35 0.00012 0.00085 -0.00378
O36 -0.00533 -0.00011 -0.01059
K1 -0.00087 -0.00248 -0.00138
K2 0.00301 -0.00209 -0.00058
K3 -0.00103 0.00135 0.00095
K4 -0.00081 0.00080 -0.00096
Ag1 -0.00189 0.00333 -0.00095
Ag2 -0.00023 0.00036 0.00043
Sb1 0.00104 -0.00109 -0.00179
Sb2 0.00323 0.00862 -0.00307
Sb3 -0.00006 -0.00119 -0.00546
Sb4 -0.00095 0.00065 -0.00302
Sb5 -0.00176 -0.04643 -0.04672
Sb6 0.00028 -0.05166 0.04222
Sb7 0.00597 0.01448 0.00150
Sb8 -0.00523 0.01511 0.00490
Sb9 0.00040 0.00643 0.00163
Sb10 -0.00097 -0.00090 0.00023
Sb11 -0.00050 0.00250 0.00547
Sb12 0.00135 0.00263 0.00314
Hg1 -0.00049 0.00037 0.00050
Hg2 -0.00173 0.00418 0.00363
Hg3 0.00008 -0.00275 0.00371
Hg4 -0.00120 0.00003 0.00024
Tl1 0.00722 -0.00763 -0.00211
Tl2 0.00030 -0.00020 -0.00433

O14 moved by -0.00432 -0.00612 0.01300
O1 -0.00029 -0.00204 0.00289
O2 0.00060 -0.00103 0.00444
O3 0.00058 -0.00434 -0.00134
O4 -0.00051 -0.00375 0.00517
O5 0.00192 -0.00297 0.00360
O6 -0.00505 -0.00529 0.00078
O7 0.00081 -0.00385 0.00355
O8 0.00062 0.00474 0.00810
O9 -0.00165 0.00230 0.00668
O10 -0.01807 -0.01513 0.03718
O11 0.01716 -0.01265 0.02741
O12 0.00256 0.00037 0.00634
O13 0.00078 -0.00324 -0.00494
O14 0.01931 0.05991 -0.38126
O15 0.01642 -0.02004 -0.00172
O16 0.00708 0.01020 -0.01207
O17 -0.00751 0.01475 -0.00661
O18 -0.01886 -0.02754 0.00528
O19 -0.00217 -0.00109 -0.00679
O20 -0.00301 -0.00248 -0.00537
O21 0.00096 0.00053 0.00032
O22 -0.00172 -0.00368 -0.00014
O23 0.00239 -0.00574 0.00037
O24 0.00204 -0.00076 -0.00329
O25 -0.00161 0.00233 0.00332
O26 0.00000 0.00177 0.00461
O27 -0.00008 0.00214 0.00434
O28 -0.00051 0.00404 -0.00514
O29 -0.00171 0.00397 -0.00199
O30 0.00091 0.00244 0.00312
O31 0.00050 0.00269 0.00340
O32 0.00007 -0.00303 0.01201
O33 -0.01496 0.01658 0.02694
O34 -0.00011 -0.00034 0.00800
O35 0.00125 -0.00093 0.00385
O36 0.01363 0.01579 0.01997
K1 0.00044 0.00003 0.00082
K2 0.00060 -0.00049 0.00577
K3 -0.00107 0.00037 0.00086
K4 -0.00106 0.00161 -0.00227
Ag1 -0.00132 0.00277 -0.00038
Ag2 -0.00104 -0.00182 -0.00246
Sb1 -0.00005 0.00285 -0.01046
Sb2 0.00268 0.00611 -0.00027
Sb3 0.00170 0.01395 -0.01715
Sb4 -0.00194 0.01334 -0.01236
Sb5 -0.00948 0.01415 0.11053
Sb6 -0.00677 -0.05803 0.14307
Sb7 0.00483 0.00944 0.02491
Sb8 -0.00296 0.00567 0.02624
Sb9 0.00117 0.00104 0.00193
Sb10 -0.00102 -0.00401 -0.00936
Sb11 -0.00130 -0.01185 -0.01080
Sb12 0.00289 -0.01433 -0.01539
Hg1 -0.00154 0.00141 -0.00223
Hg2 -0.00120 -0.00030 -0.00098
Hg3 0.00127 -0.00368 0.00244
Hg4 -0.00137 -0.00188 -0.00464
Tl1 0.00368 -0.00287 0.00867
Tl2 0.00113 0.00188 -0.00753

O14 moved by 0.00432 0.00612 -0.01300
O1 0.00109 0.00404 -0.00476
O2 0.00047 0.00102 -0.00222
O3 -0.00234 0.00359 0.00102
O4 0.00060 0.00273 -0.00571
O5 -0.00118 0.00345 -0.00434
O6 -0.00096 0.00385 0.00225
O7 -0.00089 0.00460 -0.00292
O8 0.00074 -0.00524 -0.00491
O9 0.00126 -0.00124 -0.00559
O10 0.02045 0.01861 -0.03473
O11 -0.01716 0.01329 -0.02726
O12 -0.00061 -0.00150 -0.00798
O13 -0.00110 0.00367 0.00447
O14 -0.01918 -0.04920 0.37264
O15 -0.01305 0.01989 0.00223
O16 -0.00619 -0.01009 0.01159
O17 0.00849 -0.01722 0.00477
O18 0.01760 0.02799 -0.00222
O19 -0.00010 -0.00076 0.00562
O20 0.00199 0.00115 0.00520
O21 0.00255 0.00061 0.00349
O22 0.00353 0.00631 0.00117
O23 -0.00107 0.00343 0.00228
O24 0.00178 0.00054 0.00044
O25 0.00091 -0.00391 -0.00405
O26 0.00030 0.00220 -0.00381
O27 0.00106 -0.00343 -0.00279
O28 -0.00073 -0.00303 0.00183
O29 0.00245 -0.00401 0.00083
O30 -0.00017 -0.00283 -0.00341
O31 -0.00085 -0.00499 -0.00504
O32 0.00036 0.00346 -0.01189
O33 0.01379 -0.01791 -0.02868
O34 -0.00051 0.00212 -0.00358
O35 0.00011 0.00100 -0.00895
O36 -0.01266 -0.01486 -0.02001
K1 -0.00167 0.00114 -0.00198
K2 0.00031 0.00210 -0.00739
K3 0.00010 -0.00125 -0.00045
K4 -0.00024 -0.00177 0.00336
Ag1 -0.00063 -0.00139 -0.00097
Ag2 -0.00045 0.00010 -0.00028
Sb1 0.00214 -0.00309 0.01091
Sb2 0.00032 -0.00339 -0.00320
Sb3 -0.00055 -0.01741 0.01693
Sb4 -0.00052 -0.01485 0.01476
Sb5 0.00531 -0.01313 -0.12277
Sb6 0.00627 0.05195 -0.12456
Sb7 -0.00174 -0.01301 -0.02509
Sb8 0.00170 -0.00926 -0.02271
Sb9 -0.00255 -0.00233 -0.00287
Sb10 -0.00135 0.00454 0.00789
Sb11 0.00100 0.01431 0.01354
Sb12 -0.00053 0.01584 0.01420
Hg1 0.00002 -0.00232 0.00412
Hg2 -0.00235 0.00399 0.00356
Hg3 -0.00151 0.00284 0.00002
Hg4 -0.00108 0.00137 0.00212
Tl1 -0.00202 0.00161 -0.00941
Tl2 -0.00075 -0.00395 0.00529

O15 moved by 0.01500 0.00000 0.00000
O1 0.00046 0.00132 -0.00087
O2 0.00050 -0.00040 0.00003
O3 -0.00040 -0.00115 -0.00082
O4 0.00169 0.00113 -0.00187
O5 -0.00062 0.00100 -0.00153
O6 -0.00360 -0.00139 0.00112
O7 0.00002 0.00033 0.00025
O8 0.00030 0.00030 0.00065
O9 -0.00043 0.00129 0.00128
O10 -0.00036 0.00156 0.00295
O11 0.00146 -0.00044 0.00240
O12 0.00129 0.00018 -0.00009
O13 -0.00314 0.01047 0.00750
O14 0.00301 -0.00919 0.01256
O15 -0.18177 0.10561 0.04673
O16 0.00452 0.00215 0.00122
O17 -0.00641 0.00236 -0.00511
O18 0.03098 0.00474 0.00693
O19 0.02810 -0.00715 -0.01476
O20 0.00024 -0.00230 -0.00203
O21 0.00080 -0.00100 -0.00058
O22 0.00489 0.00354 0.00069
O23 0.00816 -0.02419 0.00358
O24 0.00375 -0.00243 -0.00292
O25 -0.00019 -0.00060 0.00041
O26 0.00090 0.00183 0.00261
O27 0.00068 -0.00133 0.00051
O28 -0.00212 -0.00370 -0.00002
O29 0.00110 -0.00086 -0.00041
O30 0.00027 -0.00068 -0.00030
O31 -0.00049 -0.00209 -0.00139
O32 0.00359 -0.00568 -0.01700
O33 0.00572 -0.00525 -0.00241
O34 -0.00163 -0.00039 0.00140
O35 0.00202 -0.00188 -0.00343
O36 -0.00447 -0.00315 -0.00293
K1 0.01009 0.00813 -0.00259
K2 -0.00095 0.00118 -0.00047
K3 0.00034 -0.00115 0.00047
K4 0.00191 -0.00159 -0.00079
Ag1 -0.00103 0.00051 -0.00120
Ag2 -0.00079 -0.00070 -0.00111
Sb1 0.00239 0.00345 0.00921
Sb2 0.00140 0.00322 0.00070
Sb3 0.00059 -0.00256 0.00023
Sb4 -0.00147 -0.00079 0.00084
Sb5 0.00136 -0.00492 -0.01246
Sb6 0.08752 -0.05546 -0.01244
Sb7 -0.01816 -0.00935 -0.01478
Sb8 0.03160 -0.01537 -0.00561
Sb9 -0.00965 0.00620 -0.00284
Sb10 -0.00128 -0.00005 -0.00172
Sb11 0.00198 0.00498 0.00288
Sb12 -0.00063 0.00340 -0.00021
Hg1 -0.00049 0.00001 0.00105
Hg2 -0.00156 0.00253 0.00241
Hg3 -0.00053 -0.00254 0.00516
Hg4 -0.00115 0.00002 -0.00025
Tl1 0.00280 0.00144 -0.00036
Tl2 -0.00304 -0.00316 -0.00051

O15 moved by -0.01500 0.00000 0.00000
O1 0.00029 0.00067 -0.00098
O2 0.00057 0.00039 0.00216
O3 -0.00136 0.00038 0.00047
O4 -0.00162 -0.00217 0.00135
O5 0.00137 -0.00053 0.00080
O6 -0.00239 -0.00011 0.00182
O7 -0.00007 0.00039 0.00038
O8 0.00108 -0.00082 0.00246
O9 0.00003 -0.00022 -0.00019
O10 0.00202 0.00160 0.00045
O11 -0.00101 0.00101 -0.00193
O12 0.00067 -0.00129 -0.00148
O13 0.00306 -0.01005 -0.00790
O14 -0.00241 0.01116 -0.01367
O15 0.18956 -0.11252 -0.04839
O16 -0.00378 -0.00235 -0.00190
O17 0.00750 -0.00497 0.00339
O18 -0.03267 -0.00369 -0.00406
O19 -0.02997 0.00520 0.01325
O20 -0.00125 0.00101 0.00190
O21 0.00269 0.00217 0.00445
O22 -0.00307 -0.00092 0.00035
O23 -0.00702 0.02182 -0.00090
O24 0.00008 0.00215 0.00007
O25 -0.00047 -0.00098 -0.00116
O26 -0.00062 0.00214 -0.00184
O27 0.00030 0.00005 0.00103
O28 0.00088 0.00469 -0.00327
O29 -0.00033 0.00078 -0.00071
O30 0.00048 0.00029 -0.00001
O31 0.00012 -0.00024 -0.00030
O32 -0.00323 0.00615 0.01761
O33 -0.00632 0.00343 0.00000
O34 0.00101 0.00220 0.00300
O35 -0.00069 0.00200 -0.00174
O36 0.00520 0.00386 0.00269
K1 -0.01048 -0.00629 0.00141
K2 0.00181 0.00044 -0.00118
K3 -0.00132 0.00026 -0.00005
K4 -0.00321 0.00147 0.00187
Ag1 -0.00091 0.00084 -0.00016
Ag2 -0.00069 -0.00101 -0.00159
Sb1 -0.00030 -0.00373 -0.00877
Sb2 0.00161 -0.00052 -0.00415
Sb3 0.00057 -0.00078 -0.00050
Sb4 -0.00096 -0.00070 0.00159
Sb5 -0.00533 0.01006 0.00856
Sb6 -0.09365 0.06125 0.01725
Sb7 0.02116 0.00609 0.01443
Sb8 -0.03298 0.01170 0.00889
Sb9 0.00833 -0.00755 0.00187
Sb10 -0.00109 0.00055 0.00027
Sb11 -0.00228 -0.00249 -0.00008
Sb12 0.00298 -0.00181 -0.00088
Hg1 -0.00103 -0.00092 0.00085
Hg2 -0.00198 0.00115 0.00017
Hg3 0.00037 0.00166 -0.00267
Hg4 -0.00130 -0.00052 -0.00225
Tl1 -0.00132 -0.00296 -0.00034
Tl2 0.00341 0.00111 -0.00176

O15 moved by -0.00003 0.01500 0.00000
O1 0.00045 0.00086 -0.00119
O2 0.00055 0.00058 0.00445
O3 -0.00151 0.00156 0.00101
O4 -0.00165 -0.00227 0.00241
O5 0.00160 -0.00135 0.00103
O6 -0.00183 0.00088 0.00216
O7 -0.00029 0.00076 0.00026
O8 0.00101 -0.00098 0.00303
O9 -0.00021 0.00016 -0.00157
O10 0.00220 0.00195 -0.00056
O11 -0.00164 0.00144 -0.00364
O12 0.00034 -0.00165 -0.00161
O13 0.01761 0.01037 0.01269
O14 -0.01202 0.01228 -0.02244
O15 0.11261 -0.24494 -0.11200
O16 -0.00246 -0.00572 0.00086
O17 0.00422 -0.01180 0.00352
O18 -0.00529 -0.01299 -0.00473
O19 -0.01549 -0.00360 0.00578
O20 -0.00159 0.00379 0.00294
O21 0.00063 0.00425 0.00875
O22 -0.00083 0.00050 -0.00083
O23 -0.02134 0.03638 -0.00173
O24 0.00453 0.00222 0.00222
O25 0.00179 0.00151 0.00150
O26 -0.00129 0.00312 -0.00429
O27 -0.00016 0.00122 0.00181
O28 0.00341 0.01160 -0.00585
O29 -0.00046 0.00353 -0.00177
O30 0.00075 0.00157 0.00079
O31 -0.00203 0.00271 0.00176
O32 -0.00608 -0.00007 0.01698
O33 -0.00427 0.00355 0.00091
O34 0.00033 0.00071 0.00673
O35 -0.00024 0.00123 -0.00033
O36 0.00337 0.03252 0.01823
K1 0.00527 0.00957 0.00047
K2 0.00141 -0.00131 -0.00005
K3 -0.00213 -0.00431 0.00198
K4 -0.00130 0.00595 0.00025
Ag1 -0.00081 -0.00216 -0.00330
Ag2 -0.00073 -0.00089 -0.00266
Sb1 0.00029 -0.00252 -0.01097
Sb2 0.00134 -0.00356 -0.00670
Sb3 0.00062 -0.00141 -0.00041
Sb4 -0.00106 -0.00138 0.00235
Sb5 -0.00462 0.01610 0.01329
Sb6 -0.05565 0.07949 0.01973
Sb7 -0.00399 0.01026 0.00397
Sb8 -0.01713 0.08078 0.05625
Sb9 0.01168 -0.01790 0.00625
Sb10 -0.00057 -0.00118 0.00097
Sb11 -0.00497 -0.01321 -0.01118
Sb12 0.00220 -0.00559 -0.00303
Hg1 -0.00151 -0.00049 -0.00039
Hg2 -0.00218 0.00152 -0.00113
Hg3 0.00025 0.00181 -0.00124
Hg4 -0.00140 -0.00101 -0.00298
Tl1 -0.00205 -0.00653 0.00178
Tl2 0.00237 0.00212 -0.00052

O15 moved by 0.00003 -0.01500 0.00000
O1 0.00029 0.00113 -0.00067
O2 0.00052 -0.00059 -0.00227
O3 -0.00025 -0.00234 -0.00138
O4 0.00173 0.00125 -0.00299
O5 -0.00086 0.00182 -0.00179
O6 -0.00417 -0.00238 0.00076
O7 0.00025 -0.00004 0.00036
O8 0.00037 0.00046 0.00008
O9 -0.00019 0.00091 0.00267
O10 -0.00054 0.00121 0.00395
O11 0.00207 -0.00086 0.00410
O12 0.00162 0.00056 0.00003
O13 -0.01830 -0.01009 -0.01337
O14 0.01230 -0.01029 0.02116
O15 -0.10620 0.24555 0.11677
O16 0.00314 0.00551 -0.00148
O17 -0.00314 0.00931 -0.00531
O18 0.00477 0.01411 0.00770
O19 0.01326 0.00191 -0.00688
O20 0.00060 -0.00513 -0.00314
O21 0.00287 -0.00306 -0.00490
O22 0.00271 0.00225 0.00186
O23 0.02319 -0.03979 0.00454
O24 -0.00075 -0.00246 -0.00508
O25 -0.00239 -0.00312 -0.00225
O26 0.00161 0.00087 0.00516
O27 0.00113 -0.00251 -0.00026
O28 -0.00465 -0.01065 0.00258
O29 0.00124 -0.00362 0.00066
O30 0.00000 -0.00196 -0.00109
O31 0.00160 -0.00502 -0.00341
O32 0.00647 0.00032 -0.01673
O33 0.00368 -0.00544 -0.00334
O34 -0.00097 0.00106 -0.00230
O35 0.00160 -0.00115 -0.00485
O36 -0.00264 -0.03099 -0.01809
K1 -0.00618 -0.00821 -0.00160
K2 -0.00055 0.00296 -0.00161
K3 0.00119 0.00345 -0.00159
K4 0.00005 -0.00624 0.00106
Ag1 -0.00113 0.00354 0.00198
Ag2 -0.00074 -0.00082 -0.00003
Sb1 0.00184 0.00231 0.01153
Sb2 0.00166 0.00626 0.00332
Sb3 0.00053 -0.00193 0.00019
Sb4 -0.00137 -0.00012 0.00010
Sb5 0.00071 -0.01092 -0.01720
Sb6 0.04860 -0.07567 -0.01516
Sb7 0.00715 -0.01400 -0.00459
Sb8 0.01791 -0.08900 -0.05938
Sb9 -0.01322 0.01665 -0.00728
Sb10 -0.00182 0.00168 -0.00247
Sb11 0.00463 0.01571 0.01385
Sb12 0.00016 0.00725 0.00196
Hg1 -0.00001 -0.00040 0.00230
Hg2 -0.00135 0.00216 0.00374
Hg3 -0.00043 -0.00266 0.00369
Hg4 -0.00105 0.00050 0.00047
Tl1 0.00354 0.00501 -0.00246
Tl2 -0.00201 -0.00422 -0.00166

O15 moved by -0.00432 -0.00612 0.01300
O1 0.00024 0.00010 0.00018
O2 0.00062 0.00075 0.00319
O3 -0.00082 -0.00017 0.00074
O4 -0.00169 -0.00237 0.00410
O5 0.00205 0.00014 0.00307
O6 -0.00309 -0.00062 0.00248
O7 0.00013 0.00008 0.00145
O8 0.00196 -0.00142 0.00628
O9 0.00097 -0.00126 0.00358
O10 0.00013 -0.00123 0.00391
O11 0.00133 -0.00134 0.00238
O12 0.00092 -0.00165 0.00070
O13 0.00259 0.00100 -0.00557
O14 0.01114 -0.01045 0.00041
O15 0.05110 -0.02899 -0.12540
O16 0.00084 0.00040 -0.00064
O17 0.00207 0.00141 0.02216
O18 -0.01272 -0.00041 -0.00733
O19 -0.01724 0.00599 0.00301
O20 -0.00039 -0.00110 -0.00175
O21 0.00096 0.00399 0.00404
O22 0.00092 0.00183 -0.00163
O23 0.00529 -0.00719 -0.00354
O24 0.00169 0.00207 -0.00032
O25 0.00008 -0.00059 -0.00057
O26 0.00102 0.00059 0.00054
O27 0.00069 -0.00005 0.00198
O28 -0.00039 0.00081 -0.00211
O29 0.00035 -0.00023 -0.00087
O30 0.00011 0.00008 0.00118
O31 -0.00033 -0.00053 0.00012
O32 -0.01089 0.01111 0.02408
O33 -0.00212 0.00024 -0.00282
O34 0.00160 0.00321 0.00333
O35 -0.00152 0.00330 -0.00153
O36 0.00253 0.00557 -0.00218
K1 -0.00621 -0.00341 0.00229
K2 0.00021 0.00164 -0.00050
K3 0.00031 0.00169 0.00090
K4 -0.00320 -0.00299 0.00609
Ag1 -0.00105 0.00029 -0.00113
Ag2 -0.00088 -0.00158 -0.00230
Sb1 -0.00027 -0.00666 -0.01281
Sb2 0.00165 -0.00080 -0.00291
Sb3 0.00139 0.00155 -0.00499
Sb4 -0.00160 0.00129 -0.00353
Sb5 -0.01007 0.00957 -0.01039
Sb6 -0.00997 -0.00572 0.03105
Sb7 0.00805 -0.00162 0.01003
Sb8 -0.01671 0.02340 0.06467
Sb9 -0.00185 0.00066 0.00120
Sb10 -0.00188 0.00334 -0.00447
Sb11 -0.00096 -0.00141 -0.00031
Sb12 0.00191 -0.00127 -0.00010
Hg1 -0.00181 -0.00167 -0.00036
Hg2 -0.00163 -0.00099 -0.00235
Hg3 0.00261 0.00067 -0.00200
Hg4 -0.00138 -0.00034 -0.00310
Tl1 0.00156 0.00104 0.00052
Tl2 0.00172 0.00021 -0.00216

O15 moved by 0.00432 0.00612 -0.01300
O1 0.00051 0.00189 -0.00202
O2 0.00045 -0.00076 -0.00101
O3 -0.00095 -0.00061 -0.00109
O4 0.00176 0.00134 -0.00465
O5 -0.00131 0.00035 -0.00381
O6 -0.00291 -0.00087 0.00046
O7 -0.00018 0.00064 -0.00081
O8 -0.00062 0.00093 -0.00323
O9 -0.00135 0.00232 -0.00244
O10 0.00152 0.00442 -0.00050
O11 -0.00087 0.00191 -0.00187
O12 0.00105 0.00056 -0.00229
O13 -0.00293 -0.00048 0.00524
O14 -0.01075 0.01238 -0.00118
O15 -0.04918 0.03193 0.12633
O16 -0.00013 -0.00060 0.00002
O17 -0.00106 -0.00404 -0.02480
O18 0.01208 0.00162 0.01024
O19 0.01536 -0.00794 -0.00421
O20 -0.00061 -0.00020 0.00165
O21 0.00255 -0.00285 -0.00018
O22 0.00093 0.00086 0.00268
O23 -0.00397 0.00486 0.00628
O24 0.00213 -0.00234 -0.00253
O25 -0.00075 -0.00101 -0.00022
O26 -0.00071 0.00337 0.00024
O27 0.00029 -0.00125 -0.00047
O28 -0.00087 0.00012 -0.00118
O29 0.00042 0.00013 -0.00024
O30 0.00064 -0.00049 -0.00152
O31 -0.00003 -0.00183 -0.00184
O32 0.01107 -0.01054 -0.02344
O33 0.00153 -0.00210 0.00039
O34 -0.00221 -0.00139 0.00103
O35 0.00285 -0.00318 -0.00366
O36 -0.00190 -0.00504 0.00181
K1 0.00512 0.00464 -0.00340
K2 0.00064 0.00000 -0.00116
K3 -0.00126 -0.00256 -0.00048
K4 0.00193 0.00233 -0.00423
Ag1 -0.00089 0.00107 -0.00023
Ag2 -0.00060 -0.00012 -0.00040
Sb1 0.00238 0.00640 0.01333
Sb2 0.00134 0.00352 -0.00054
Sb3 -0.00024 -0.00491 0.00473
Sb4 -0.00083 -0.00280 0.00593
Sb5 0.00632 -0.00465 0.00639
Sb6 0.00940 0.00490 -0.02855
Sb7 -0.00506 -0.00194 -0.01067
Sb8 0.01585 -0.02909 -0.06222
Sb9 0.00047 -0.00196 -0.00217
Sb10 -0.00053 -0.00283 0.00305
Sb11 0.00067 0.00398 0.00321
Sb12 0.00044 0.00293 -0.00091
Hg1 0.00030 0.00077 0.00227
Hg2 -0.00192 0.00473 0.00500
Hg3 -0.00285 -0.00153 0.00449
Hg4 -0.00106 -0.00015 0.00063
Tl1 -0.00007 -0.00254 -0.00124
Tl2 -0.00135 -0.00230 -0.00002

O16 moved by 0.01500 0.00000 0.00000
O1 -0.00036 0.00103 -0.00169
O2 0.00122 0.00082 0.00236
O3 -0.00235 0.00351 0.00137
O4 0.00039 0.00018 -0.00080
O5 -0.00012 0.00073 -0.00055
O6 -0.00196 0.00023 0.00122
O7 -0.00013 0.00110 -0.00016
O8 0.00601 0.00430 -0.01818
O9 -0.00110 0.00103 -0.00073
O10 0.00590 0.00573 -0.00054
O11 -0.00541 0.00487 -0.00304
O12 0.00254 0.00003 -0.00205
O13 -0.00081 -0.01098 0.00746
O14 0.00470 0.01206 0.01405
O15 0.00561 -0.00270 0.00099
O16 -0.18537 -0.12299 0.04937
O17 0.04100 -0.00831 0.00087
O18 -0.00826 -0.00353 -0.00098
O19 0.04044 0.01257 -0.01729
O20 0.00082 0.00085 -0.00068
O21 0.00520 -0.00024 0.00304
O22 0.00012 0.00246 -0.00123
O23 0.00255 0.00125 -0.00012
O24 0.00804 0.01962 0.00129
O25 0.00000 -0.00044 -0.00020
O26 0.00027 0.00185 -0.00026
O27 0.00474 -0.00158 0.00056
O28 -0.00021 0.00119 -0.00157
O29 0.00026 0.00038 -0.00042
O30 -0.00122 -0.00097 -0.00112
O31 -0.00055 -0.00012 0.00100
O32 -0.00010 -0.00025 -0.00063
O33 -0.00161 -0.00022 0.00072
O34 -0.00071 0.00096 0.00272
O35 0.00122 0.00032 -0.00222
O36 0.00176 0.00172 0.00275
K1 -0.00138 0.00203 0.00061
K2 0.00150 0.00055 -0.00101
K3 -0.00031 -0.00026 -0.00035
K4 -0.00071 0.00000 0.00074
Ag1 0.00042 0.00060 -0.00010
Ag2 -0.00125 0.00411 0.00064
Sb1 0.00118 -0.00105 -0.00021
Sb2 -0.00520 -0.00416 -0.00376
Sb3 -0.00078 -0.00335 0.00185
Sb4 0.00049 -0.00519 0.00422
Sb5 0.07402 0.05805 -0.01319
Sb6 0.00202 0.00646 -0.01106
Sb7 0.03834 0.02131 -0.02080
Sb8 -0.02476 0.00216 -0.01028
Sb9 -0.00070 -0.00275 0.00078
Sb10 -0.00127 -0.00097 0.00933
Sb11 0.00046 -0.00006 0.00017
Sb12 0.00079 -0.00078 -0.00192
Hg1 -0.00005 -0.00076 0.00128
Hg2 -0.00505 0.00480 0.00482
Hg3 -0.00046 -0.00235 0.00847
Hg4 0.00129 -0.00032 -0.00488
Tl1 -0.00132 -0.00342 -0.00040
Tl2 0.00024 -0.00109 -0.00027

O16 moved by -0.01500 0.00000 0.00000
O1 0.00111 0.00097 -0.00015
O2 -0.00014 -0.00082 -0.00016
O3 0.00058 -0.00425 -0.00171
O4 -0.00029 -0.00118 0.00022
O5 0.00084 -0.00024 -0.00021
O6 -0.00403 -0.00173 0.00172
O7 0.00008 -0.00038 0.00079
O8 -0.00460 -0.00479 0.02084
O9 0.00070 0.00007 0.00183
O10 -0.00428 -0.00257 0.00396
O11 0.00574 -0.00426 0.00354
O12 -0.00057 -0.00109 0.00044
O13 0.00017 0.01143 -0.00790
O14 -0.00424 -0.01009 -0.01465
O15 -0.00269 0.00289 -0.00026
O16 0.18214 0.11699 -0.04772
O17 -0.03869 0.00561 -0.00291
O18 0.00752 0.00464 0.00362
O19 -0.04355 -0.01483 0.01699
O20 -0.00181 -0.00214 0.00055
O21 -0.00167 0.00127 0.00074
O22 0.00177 0.00027 0.00222
O23 -0.00128 -0.00358 0.00282
O24 -0.00403 -0.01987 -0.00415
O25 -0.00066 -0.00117 -0.00057
O26 0.00003 0.00214 0.00103
O27 -0.00378 0.00027 0.00092
O28 -0.00103 -0.00023 -0.00172
O29 0.00051 -0.00047 -0.00071
O30 0.00197 0.00055 0.00077
O31 0.00018 -0.00225 -0.00275
O32 0.00051 0.00065 0.00075
O33 0.00096 -0.00163 -0.00315
O34 0.00007 0.00082 0.00166
O35 0.00013 -0.00024 -0.00296
O36 -0.00115 -0.00111 -0.00301
K1 0.00009 -0.00086 -0.00182
K2 -0.00064 0.00109 -0.00065
K3 -0.00065 -0.00064 0.00077
K4 -0.00058 -0.00017 0.00036
Ag1 -0.00234 0.00074 -0.00127
Ag2 -0.00018 -0.00581 -0.00341
Sb1 0.00093 0.00083 0.00075
Sb2 0.00808 0.00681 0.00031
Sb3 0.00192 -0.00005 -0.00209
Sb4 -0.00293 0.00366 -0.00182
Sb5 -0.07316 -0.04694 0.00720
Sb6 -0.00287 -0.00690 0.01362
Sb7 -0.03525 -0.02513 0.02052
Sb8 0.02379 -0.00544 0.01351
Sb9 -0.00073 0.00145 -0.00175
Sb10 -0.00110 0.00142 -0.01071
Sb11 -0.00078 0.00262 0.00266
Sb12 0.00157 0.00247 0.00092
Hg1 -0.00146 -0.00013 0.00064
Hg2 0.00152 -0.00101 -0.00217
Hg3 -0.00084 0.00167 -0.00651
Hg4 -0.00378 -0.00017 0.00238
Tl1 0.00280 0.00189 -0.00031
Tl2 0.00011 -0.00101 -0.00188

O16 moved by -0.00003 0.01500 0.00000
O1 -0.00238 0.00204 -0.00192
O2 0.00152 0.00159 0.00529
O3 -0.00451 0.01015 0.00388
O4 0.00061 0.00136 -0.00136
O5 -0.00021 0.00186 -0.00090
O6 -0.00170 0.00196 0.00221
O7 0.00257 0.00466 -0.00168
O8 0.00566 -0.00224 -0.01453
O9 -0.00003 0.00033 -0.00330
O10 0.00652 0.00514 0.00050
O11 -0.00193 0.03698 -0.02125
O12 0.00155 0.00058 -0.00251
O13 -0.01745 0.00975 -0.01045
O14 0.01327 0.01199 0.02092
O15 0.00375 -0.00553 -0.00098
O16 -0.12116 -0.23341 0.11646
O17 0.00598 -0.01362 0.00566
O18 -0.00445 -0.01081 -0.00119
O19 0.01657 -0.00325 -0.00353
O20 0.00151 0.00339 -0.00206
O21 0.00329 0.00019 0.00417
O22 0.00257 0.00469 -0.00496
O23 -0.00178 0.00113 -0.00146
O24 0.02243 0.03704 0.00120
O25 -0.00016 -0.00099 -0.00017
O26 0.00026 0.00260 -0.00301
O27 0.00150 -0.00232 -0.00185
O28 0.00021 0.00215 -0.00272
O29 -0.00012 0.00173 -0.00163
O30 -0.00040 -0.00166 -0.00170
O31 -0.00017 -0.00122 -0.00165
O32 -0.00013 -0.00056 -0.00137
O33 -0.00157 -0.00102 0.00100
O34 -0.00069 -0.00002 0.00353
O35 0.00090 -0.00092 -0.00107
O36 0.00211 0.00166 0.00322
K1 -0.00035 0.00172 -0.00126
K2 0.00204 -0.00275 -0.00288
K3 -0.00041 -0.00206 0.00171
K4 -0.00051 -0.00020 0.00173
Ag1 0.00124 -0.00329 -0.00361
Ag2 0.00023 0.00436 -0.00178
Sb1 0.00114 -0.00153 -0.00131
Sb2 -0.00997 -0.01322 -0.00787
Sb3 -0.00069 -0.00619 0.00138
Sb4 0.00417 -0.01568 0.01346
Sb5 0.04994 0.08141 -0.01999
Sb6 0.00241 0.01267 -0.01258
Sb7 0.01854 0.07559 -0.05671
Sb8 0.00513 0.00709 -0.00185
Sb9 -0.00095 -0.00580 0.00426
Sb10 -0.00114 -0.00130 0.00880
Sb11 -0.00060 0.00087 0.00099
Sb12 0.00141 0.00129 -0.00025
Hg1 -0.00074 -0.00196 0.00112
Hg2 -0.00259 0.00559 -0.00003
Hg3 0.00152 0.00527 -0.00341
Hg4 -0.00172 -0.00054 -0.00086
Tl1 -0.00214 -0.00538 -0.00068
Tl2 0.00016 -0.00137 0.00082

O16 moved by 0.00003 -0.01500 0.00000
O1 0.00304 -0.00007 0.00004
O2 -0.00048 -0.00159 -0.00321
O3 0.00274 -0.01094 -0.00427
O4 -0.00052 -0.00236 0.00076
O5 0.00093 -0.00136 0.00012
O6 -0.00431 -0.00345 0.00072
O7 -0.00253 -0.00389 0.00226
O8 -0.00426 0.00156 0.01751
O9 -0.00035 0.00070 0.00433
O10 -0.00490 -0.00204 0.00292
O11 0.00229 -0.03529 0.02120
O12 0.00041 -0.00170 0.00091
O13 0.01752 -0.00949 0.01030
O14 -0.01248 -0.00998 -0.02135
O15 -0.00072 0.00569 0.00165
O16 0.11818 0.23306 -0.12056
O17 -0.00508 0.01100 -0.00766
O18 0.00373 0.01205 0.00397
O19 -0.01886 0.00165 0.00234
O20 -0.00256 -0.00472 0.00204
O21 0.00019 0.00099 -0.00036
O22 -0.00071 -0.00193 0.00596
O23 0.00312 -0.00340 0.00413
O24 -0.01921 -0.03851 -0.00416
O25 -0.00049 -0.00060 -0.00059
O26 0.00004 0.00137 0.00380
O27 -0.00048 0.00103 0.00340
O28 -0.00146 -0.00120 -0.00054
O29 0.00090 -0.00183 0.00055
O30 0.00113 0.00125 0.00139
O31 -0.00021 -0.00111 -0.00001
O32 0.00054 0.00097 0.00150
O33 0.00092 -0.00080 -0.00339
O34 0.00007 0.00183 0.00086
O35 0.00044 0.00102 -0.00413
O36 -0.00149 -0.00104 -0.00344
K1 -0.00092 -0.00053 0.00006
K2 -0.00116 0.00437 0.00118
K3 -0.00055 0.00119 -0.00132
K4 -0.00078 0.00003 -0.00063
Ag1 -0.00322 0.00466 0.00228
Ag2 -0.00179 -0.00615 -0.00111
Sb1 0.00097 0.00128 0.00191
Sb2 0.01315 0.01598 0.00450
Sb3 0.00184 0.00287 -0.00158
Sb4 -0.00657 0.01410 -0.01083
Sb5 -0.04803 -0.07211 0.01419
Sb6 -0.00336 -0.01310 0.01510
Sb7 -0.01730 -0.08308 0.06192
Sb8 -0.00655 -0.01080 0.00524
Sb9 -0.00045 0.00450 -0.00533
Sb10 -0.00129 0.00186 -0.01025
Sb11 0.00030 0.00165 0.00179
Sb12 0.00094 0.00034 -0.00084
Hg1 -0.00077 0.00103 0.00080
Hg2 -0.00095 -0.00193 0.00266
Hg3 -0.00173 -0.00617 0.00593
Hg4 -0.00070 0.00004 -0.00167
Tl1 0.00362 0.00386 -0.00004
Tl2 0.00020 -0.00073 -0.00299

O16 moved by -0.00432 -0.00612 0.01300
O1 0.00284 -0.00050 -0.00037
O2 0.00002 -0.00051 -0.00261
O3 0.00248 -0.00941 -0.00430
O4 -0.00042 -0.00227 0.00226
O5 0.00181 -0.00108 0.00122
O6 -0.00386 -0.00327 -0.00023
O7 -0.00225 -0.00243 0.00158
O8 -0.01572 -0.00906 0.03635
O9 0.00064 -0.00113 0.00423
O10 -0.00397 -0.00245 0.00038
O11 0.00442 -0.03142 0.01359
O12 -0.00053 -0.00465 0.00215
O13 0.01791 -0.01006 0.00360
O14 0.00156 0.00465 -0.01709
O15 0.00074 0.00423 0.00130
O16 0.14363 0.23557 -0.22921
O17 -0.01638 0.01163 -0.01556
O18 0.00626 0.00989 0.03087
O19 -0.03991 -0.00848 0.00529
O20 -0.00175 -0.00377 -0.00025
O21 0.00073 -0.00057 -0.00311
O22 -0.00198 -0.00547 0.00717
O23 0.00298 -0.00567 0.00509
O24 -0.01063 -0.02423 -0.01191
O25 -0.00059 0.00018 0.00119
O26 0.00007 0.00043 0.00592
O27 -0.00100 0.00257 0.00680
O28 -0.00141 -0.00139 0.00036
O29 0.00075 -0.00176 0.00162
O30 0.00202 0.00183 0.00392
O31 -0.00016 0.00001 0.00210
O32 0.00173 0.00235 0.00746
O33 -0.00012 0.00302 0.00017
O34 0.00083 0.00232 0.00284
O35 -0.00029 0.00171 -0.00182
O36 -0.00011 0.00165 -0.00019
K1 0.00103 -0.00205 -0.00191
K2 -0.00028 0.00136 0.00132
K3 -0.00056 0.00175 -0.00177
K4 -0.00096 0.00062 -0.00172
Ag1 -0.00221 0.00402 0.00277
Ag2 -0.00407 -0.00263 0.00395
Sb1 0.00056 -0.00130 -0.00302
Sb2 0.00882 0.01266 0.00539
Sb3 0.00243 0.00414 -0.00048
Sb4 -0.00590 0.01263 -0.00847
Sb5 -0.05272 -0.05962 0.04202
Sb6 -0.01350 -0.02103 0.00256
Sb7 -0.02907 -0.09299 0.11628
Sb8 0.00075 -0.00751 0.01297
Sb9 -0.00043 0.00695 -0.00617
Sb10 -0.00289 0.00696 -0.02026
Sb11 0.00015 -0.00109 -0.00334
Sb12 0.00134 -0.00302 -0.00675
Hg1 -0.00118 -0.00089 -0.00040
Hg2 0.00066 -0.00474 0.00314
Hg3 0.00540 -0.00818 0.01120
Hg4 -0.00044 -0.00080 -0.00207
Tl1 0.00186 0.00131 0.00128
Tl2 0.00088 0.00097 -0.00735

O16 moved by 0.00432 0.00612 -0.01300
O1 -0.00212 0.00246 -0.00149
O2 0.00105 0.00052 0.00472
O3 -0.00424 0.00861 0.00393
O4 0.00051 0.00126 -0.00282
O5 -0.00108 0.00157 -0.00196
O6 -0.00214 0.00176 0.00317
O7 0.00223 0.00316 -0.00096
O8 0.01768 0.00873 -0.03429
O9 -0.00107 0.00221 -0.00313
O10 0.00557 0.00555 0.00306
O11 -0.00408 0.03252 -0.01311
O12 0.00255 0.00358 -0.00373
O13 -0.01781 0.01031 -0.00401
O14 -0.00121 -0.00302 0.01600
O15 0.00225 -0.00399 -0.00061
O16 -0.14417 -0.22957 0.21814
O17 0.01722 -0.01418 0.01358
O18 -0.00680 -0.00838 -0.02705
O19 0.03657 0.00664 -0.00632
O20 0.00073 0.00244 0.00015
O21 0.00278 0.00166 0.00685
O22 0.00383 0.00820 -0.00618
O23 -0.00165 0.00333 -0.00237
O24 0.01428 0.02353 0.00872
O25 -0.00007 -0.00177 -0.00195
O26 0.00023 0.00352 -0.00510
O27 0.00207 -0.00391 -0.00529
O28 0.00015 0.00232 -0.00363
O29 0.00003 0.00165 -0.00272
O30 -0.00132 -0.00225 -0.00423
O31 -0.00020 -0.00233 -0.00375
O32 -0.00127 -0.00190 -0.00722
O33 -0.00052 -0.00479 -0.00258
O34 -0.00145 -0.00050 0.00155
O35 0.00163 -0.00159 -0.00336
O36 0.00070 -0.00103 -0.00009
K1 -0.00227 0.00320 0.00071
K2 0.00113 0.00030 -0.00298
K3 -0.00041 -0.00261 0.00216
K4 -0.00034 -0.00078 0.00280
Ag1 0.00025 -0.00264 -0.00409
Ag2 0.00252 0.00079 -0.00676
Sb1 0.00155 0.00102 0.00353
Sb2 -0.00576 -0.00988 -0.00879
Sb3 -0.00129 -0.00747 0.00021
Sb4 0.00347 -0.01412 0.01092
Sb5 0.05440 0.06971 -0.04668
Sb6 0.01231 0.02017 0.00018
Sb7 0.02866 0.07830 -0.10533
Sb8 -0.00199 0.00390 -0.00951
Sb9 -0.00097 -0.00816 0.00513
Sb10 0.00052 -0.00645 0.01892
Sb11 -0.00044 0.00362 0.00613
Sb12 0.00100 0.00466 0.00566
Hg1 -0.00034 -0.00004 0.00230
Hg2 -0.00422 0.00845 -0.00052
Hg3 -0.00574 0.00723 -0.00854
Hg4 -0.00199 0.00030 -0.00050
Tl1 -0.00034 -0.00278 -0.00200
Tl2 -0.00050 -0.00304 0.00509

O17 moved by 0.01500 0.00000 0.00000
O1 0.00000 0.00123 -0.00020
O2 0.00072 -0.00077 -0.00006
O3 -0.00004 -0.00127 -0.00026
O4 -0.00032 -0.00095 0.00003
O5 0.00097 -0.00026 -0.00009
O6 -0.00461 -0.00447 0.00036
O7 -0.00020 -0.00001 0.00063
O8 0.00655 -0.00651 0.02406
O9 0.00150 -0.00009 0.00175
O10 -0.00419 -0.00144 0.00421
O11 0.00510 -0.00380 0.00248
O12 -0.00023 -0.00114 0.00048
O13 0.00013 0.01189 -0.00845
O14 0.00341 -0.00808 -0.01277
O15 -0.00542 0.00371 0.00144
O16 0.03956 0.00546 -0.00385
O17 -0.18528 0.11173 -0.04959
O18 0.00378 0.00316 0.00068
O19 0.04154 -0.01423 0.01850
O20 -0.00001 -0.00221 0.00075
O21 0.00785 -0.02024 -0.00094
O22 0.00280 -0.00105 0.00208
O23 -0.00036 -0.00221 0.00289
O24 0.00534 0.00039 -0.00240
O25 -0.00007 -0.00127 -0.00050
O26 0.00024 0.00227 0.00096
O27 -0.00179 0.00025 0.00179
O28 -0.00086 0.00013 -0.00209
O29 0.00057 -0.00069 -0.00049
O30 0.00447 0.00085 -0.00012
O31 -0.00059 -0.00265 -0.00337
O32 -0.00001 0.00059 0.00068
O33 0.00094 -0.00219 -0.00371
O34 0.00022 0.00030 0.00171
O35 -0.00023 -0.00020 -0.00240
O36 -0.00088 -0.00065 -0.00209
K1 -0.00106 -0.00083 -0.00177
K2 -0.00062 0.00168 -0.00058
K3 -0.00050 -0.00074 0.00084
K4 -0.00058 -0.00016 0.00030
Ag1 -0.00036 0.00069 -0.00126
Ag2 -0.00297 -0.00126 -0.00291
Sb1 0.00125 0.00086 0.00070
Sb2 -0.00483 0.00672 0.00035
Sb3 0.00230 0.00172 -0.00273
Sb4 -0.00286 0.00097 -0.00035
Sb5 0.06605 -0.04758 0.00683
Sb6 0.00131 -0.00601 0.01257
Sb7 -0.02332 -0.00633 0.01188
Sb8 0.03489 -0.02348 0.02139
Sb9 -0.00039 0.00123 -0.00169
Sb10 -0.00175 0.00154 -0.01157
Sb11 -0.00092 0.00302 0.00286
Sb12 0.00206 0.00255 0.00032
Hg1 -0.00171 -0.00038 0.00036
Hg2 0.00298 -0.00152 0.00163
Hg3 0.00558 0.00111 -0.00954
Hg4 0.00222 0.00000 0.00208
Tl1 0.00268 0.00175 -0.00018
Tl2 -0.00001 -0.00115 -0.00165

O17 moved by -0.01500 0.00000 0.00000
O1 0.00074 0.00077 -0.00164
O2 0.00034 0.00077 0.00225
O3 -0.00173 0.00050 -0.00010
O4 0.00041 -0.00005 -0.00060
O5 -0.00025 0.00075 -0.00067
O6 -0.00138 0.00300 0.00259
O7 0.00017 0.00075 0.00000
O8 -0.00521 0.00603 -0.02143
O9 -0.00191 0.00120 -0.00065
O10 0.00594 0.00465 -0.00079
O11 -0.00461 0.00435 -0.00199
O12 0.00221 0.00007 -0.00206
O13 -0.00019 -0.01148 0.00802
O14 -0.00283 0.01002 0.01214
O15 0.00849 -0.00363 -0.00101
O16 -0.04012 -0.00575 0.00320
O17 0.18927 -0.11995 0.04984
O18 -0.00438 -0.00194 0.00235
O19 -0.04295 0.01197 -0.01876
O20 -0.00101 0.00092 -0.00088
O21 -0.00455 0.02132 0.00473
O22 -0.00091 0.00369 -0.00101
O23 0.00163 -0.00004 -0.00027
O24 -0.00154 -0.00074 -0.00047
O25 -0.00059 -0.00034 -0.00027
O26 0.00005 0.00171 -0.00020
O27 0.00277 -0.00158 -0.00031
O28 -0.00039 0.00083 -0.00121
O29 0.00020 0.00060 -0.00064
O30 -0.00371 -0.00128 -0.00024
O31 0.00022 0.00028 0.00162
O32 0.00046 -0.00019 -0.00055
O33 -0.00159 0.00038 0.00130
O34 -0.00084 0.00147 0.00267
O35 0.00157 0.00026 -0.00277
O36 0.00149 0.00123 0.00183
K1 -0.00017 0.00199 0.00055
K2 0.00148 -0.00005 -0.00109
K3 -0.00046 -0.00016 -0.00041
K4 -0.00071 -0.00002 0.00082
Ag1 -0.00161 0.00066 -0.00011
Ag2 0.00149 -0.00039 0.00023
Sb1 0.00086 -0.00109 -0.00016
Sb2 0.00793 -0.00406 -0.00381
Sb3 -0.00113 -0.00510 0.00245
Sb4 0.00043 -0.00254 0.00280
Sb5 -0.07391 0.05842 -0.01255
Sb6 -0.00253 0.00555 -0.01001
Sb7 0.02613 0.00305 -0.01253
Sb8 -0.03616 0.01973 -0.01783
Sb9 -0.00099 -0.00252 0.00072
Sb10 -0.00065 -0.00108 0.01018
Sb11 0.00059 -0.00044 -0.00001
Sb12 0.00032 -0.00086 -0.00136
Hg1 0.00016 -0.00055 0.00154
Hg2 -0.00649 0.00528 0.00089
Hg3 -0.00439 -0.00171 0.01132
Hg4 -0.00461 -0.00048 -0.00458
Tl1 -0.00120 -0.00327 -0.00053
Tl2 0.00037 -0.00094 -0.00056

O17 moved by -0.00003 0.01500 0.00000
O1 0.00275 0.00225 -0.00182
O2 -0.00021 0.00082 0.00501
O3 -0.00152 0.00245 0.00084
O4 0.00027 0.00128 -0.00096
O5 -0.00007 0.00223 -0.00098
O6 0.00094 0.00977 0.00487
O7 -0.00274 0.00559 -0.00174
O8 -0.00511 -0.00134 -0.01803
O9 -0.00089 0.00195 -0.00081
O10 0.00362 0.03610 -0.01747
O11 -0.00537 0.00410 -0.00153
O12 0.00103 0.00014 -0.00411
O13 0.01737 0.00896 -0.01101
O14 -0.01057 0.01103 0.01943
O15 0.00521 -0.01048 -0.00037
O16 -0.00663 -0.01248 0.00648
O17 0.11880 -0.23577 0.11665
O18 -0.00252 -0.00469 0.00052
O19 -0.01788 -0.00450 -0.00333
O20 -0.00153 0.00344 -0.00278
O21 -0.02024 0.04014 0.00530
O22 0.00333 0.00326 -0.00227
O23 -0.00070 0.00208 -0.00393
O24 0.00072 -0.00098 0.00042
O25 -0.00051 -0.00130 0.00023
O26 0.00000 0.00266 -0.00291
O27 0.00133 -0.00251 -0.00152
O28 0.00029 0.00193 -0.00261
O29 -0.00034 0.00171 -0.00190
O30 -0.00055 -0.00211 -0.00304
O31 -0.00022 -0.00164 -0.00180
O32 0.00057 -0.00043 -0.00064
O33 -0.00210 0.00022 0.00229
O34 0.00025 -0.00059 0.00402
O35 0.00027 -0.00122 -0.00069
O36 0.00172 0.00075 0.00214
K1 -0.00109 0.00150 -0.00152
K2 0.00152 -0.00089 -0.00118
K3 -0.00038 -0.00208 0.00167
K4 -0.00055 -0.00032 0.00171
Ag1 -0.00269 -0.00206 -0.00338
Ag2 -0.00007 0.00148 -0.00143
Sb1 0.00077 -0.00156 -0.00109
Sb2 0.01317 -0.01302 -0.00798
Sb3 -0.00380 -0.01565 0.01214
Sb4 -0.00022 -0.00652 0.00257
Sb5 -0.05329 0.08290 -0.01694
Sb6 -0.00275 0.01160 -0.01330
Sb7 -0.00411 0.00885 -0.00414
Sb8 -0.01743 0.07329 -0.05143
Sb9 -0.00060 -0.00538 0.00454
Sb10 -0.00103 -0.00236 0.00908
Sb11 -0.00054 0.00260 0.00140
Sb12 0.00190 0.00118 -0.00114
Hg1 -0.00276 -0.00404 0.00005
Hg2 -0.00094 0.01099 -0.00512
Hg3 -0.00122 0.00549 -0.00381
Hg4 -0.00103 -0.00052 -0.00063
Tl1 -0.00179 -0.00692 -0.00225
Tl2 0.00020 -0.00143 0.00017

O17 moved by 0.00003 -0.01500 0.00000
O1 -0.00193 -0.00028 -0.00006
O2 0.00130 -0.00081 -0.00293
O3 -0.00024 -0.00322 -0.00120
O4 -0.00017 -0.00229 0.00035
O5 0.00079 -0.00174 0.00021
O6 -0.00692 -0.01127 -0.00196
O7 0.00262 -0.00482 0.00232
O8 0.00643 0.00063 0.02096
O9 0.00050 -0.00092 0.00189
O10 -0.00184 -0.03186 0.02041
O11 0.00586 -0.00360 0.00202
O12 0.00093 -0.00127 0.00247
O13 -0.01807 -0.00866 0.01087
O14 0.01084 -0.00902 -0.01983
O15 -0.00215 0.01063 0.00084
O16 0.00745 0.01218 -0.00710
O17 -0.11362 0.23251 -0.12171
O18 0.00180 0.00586 0.00244
O19 0.01551 0.00290 0.00211
O20 0.00055 -0.00478 0.00276
O21 0.02442 -0.04036 -0.00157
O22 -0.00151 -0.00054 0.00331
O23 0.00200 -0.00428 0.00656
O24 0.00313 0.00078 -0.00325
O25 -0.00015 -0.00029 -0.00100
O26 0.00029 0.00131 0.00370
O27 -0.00032 0.00121 0.00305
O28 -0.00154 -0.00098 -0.00064
O29 0.00113 -0.00181 0.00080
O30 0.00126 0.00171 0.00275
O31 -0.00015 -0.00069 0.00014
O32 -0.00012 0.00084 0.00075
O33 0.00144 -0.00203 -0.00466
O34 -0.00088 0.00240 0.00035
O35 0.00107 0.00132 -0.00450
O36 -0.00111 -0.00015 -0.00238
K1 -0.00015 -0.00030 0.00032
K2 -0.00066 0.00253 -0.00049
K3 -0.00058 0.00120 -0.00128
K4 -0.00074 0.00015 -0.00061
Ag1 0.00077 0.00341 0.00205
Ag2 -0.00141 -0.00322 -0.00127
Sb1 0.00135 0.00131 0.00169
Sb2 -0.01037 0.01579 0.00460
Sb3 0.00492 0.01224 -0.01217
Sb4 -0.00222 0.00504 -0.00009
Sb5 0.04356 -0.07304 0.01119
Sb6 0.00159 -0.01200 0.01578
Sb7 0.00737 -0.01257 0.00363
Sb8 0.01785 -0.08041 0.06012
Sb9 -0.00082 0.00406 -0.00561
Sb10 -0.00132 0.00290 -0.01053
Sb11 0.00024 -0.00009 0.00138
Sb12 0.00044 0.00045 0.00006
Hg1 0.00125 0.00311 0.00186
Hg2 -0.00260 -0.00755 0.00749
Hg3 0.00097 -0.00638 0.00634
Hg4 -0.00144 0.00001 -0.00190
Tl1 0.00328 0.00539 0.00149
Tl2 0.00016 -0.00066 -0.00235

O17 moved by -0.00432 -0.00612 0.01300
O1 -0.00091 -0.00055 -0.00112
O2 0.00121 -0.00006 -0.00249
O3 -0.00029 -0.00264 -0.00205
O4 -0.00054 -0.00182 0.00178
O5 0.00160 -0.00106 0.00100
O6 -0.00523 -0.00717 -0.00184
O7 0.00172 -0.00146 0.00076
O8 0.01572 -0.00980 0.03196
O9 0.00126 -0.00324 0.00224
O10 -0.00049 -0.02397 0.00971
O11 0.00203 -0.00078 -0.00234
O12 0.00028 -0.00290 0.00197
O13 -0.01927 -0.01753 0.00934
O14 -0.00343 0.01062 -0.00782
O15 -0.00169 0.00729 0.02466
O16 -0.00647 0.00918 -0.01349
O17 -0.03772 0.16748 -0.19841
O18 -0.00245 0.00313 0.00352
O19 0.01415 -0.00066 -0.00490
O20 -0.00020 -0.00294 -0.00038
O21 0.01116 -0.01349 -0.00690
O22 -0.00267 -0.00191 0.00388
O23 0.00395 -0.00769 0.00707
O24 0.00039 -0.00207 -0.00581
O25 -0.00034 0.00040 0.00150
O26 0.00026 0.00054 0.00582
O27 -0.00027 0.00162 0.00430
O28 -0.00116 -0.00094 0.00074
O29 0.00084 -0.00161 0.00169
O30 -0.00006 0.00239 0.00602
O31 0.00009 0.00089 0.00381
O32 -0.00140 0.00203 0.00706
O33 -0.00092 0.00144 0.00051
O34 0.00081 0.00278 0.00352
O35 -0.00010 0.00164 -0.00203
O36 0.00080 0.00489 0.00271
K1 -0.00231 -0.00143 -0.00148
K2 0.00056 0.00075 0.00001
K3 -0.00046 0.00205 -0.00218
K4 -0.00114 0.00143 -0.00285
Ag1 -0.00063 0.00408 0.00310
Ag2 -0.00054 -0.00436 0.00076
Sb1 0.00040 -0.00185 -0.00313
Sb2 -0.00257 0.01007 0.00420
Sb3 0.00419 0.00802 -0.00685
Sb4 -0.00263 0.00415 0.00308
Sb5 0.01120 -0.03378 0.03788
Sb6 0.01177 -0.01757 -0.00521
Sb7 0.01458 -0.00555 0.00336
Sb8 0.00696 -0.06985 0.10025
Sb9 -0.00106 0.00603 -0.00596
Sb10 0.00080 0.00664 -0.01593
Sb11 0.00005 -0.00363 -0.00636
Sb12 0.00037 -0.00267 -0.00600
Hg1 -0.00199 -0.00180 -0.00053
Hg2 0.00336 -0.00318 0.00564
Hg3 -0.00861 -0.00913 0.01775
Hg4 -0.00393 -0.00076 -0.00367
Tl1 0.00054 0.00043 0.00260
Tl2 0.00047 -0.00015 -0.00453

O17 moved by 0.00432 0.00612 -0.01300
O1 0.00165 0.00250 -0.00072
O2 -0.00013 0.00005 0.00463
O3 -0.00146 0.00184 0.00168
O4 0.00062 0.00080 -0.00233
O5 -0.00086 0.00154 -0.00174
O6 -0.00078 0.00564 0.00476
O7 -0.00177 0.00217 -0.00013
O8 -0.01481 0.00941 -0.02931
O9 -0.00168 0.00434 -0.00112
O10 0.00210 0.02748 -0.00622
O11 -0.00153 0.00129 0.00285
O12 0.00170 0.00180 -0.00353
O13 0.01831 0.01738 -0.00950
O14 0.00405 -0.00886 0.00662
O15 0.00466 -0.00684 -0.02324
O16 0.00749 -0.00919 0.01263
O17 0.03520 -0.16304 0.18887
O18 0.00173 -0.00189 -0.00057
O19 -0.01613 -0.00107 0.00367
O20 -0.00081 0.00162 0.00025
O21 -0.00750 0.01441 0.01047
O22 0.00447 0.00458 -0.00281
O23 -0.00263 0.00542 -0.00444
O24 0.00338 0.00183 0.00292
O25 -0.00030 -0.00200 -0.00227
O26 0.00005 0.00342 -0.00501
O27 0.00127 -0.00291 -0.00275
O28 -0.00008 0.00188 -0.00403
O29 -0.00007 0.00150 -0.00280
O30 0.00080 -0.00281 -0.00635
O31 -0.00047 -0.00325 -0.00552
O32 0.00181 -0.00159 -0.00684
O33 0.00029 -0.00326 -0.00297
O34 -0.00144 -0.00099 0.00086
O35 0.00143 -0.00153 -0.00315
O36 -0.00021 -0.00425 -0.00298
K1 0.00104 0.00259 0.00029
K2 0.00029 0.00090 -0.00167
K3 -0.00050 -0.00291 0.00257
K4 -0.00016 -0.00159 0.00391
Ag1 -0.00132 -0.00268 -0.00440
Ag2 -0.00095 0.00265 -0.00348
Sb1 0.00171 0.00159 0.00365
Sb2 0.00554 -0.00731 -0.00762
Sb3 -0.00304 -0.01130 0.00656
Sb4 0.00021 -0.00562 -0.00069
Sb5 -0.01569 0.03921 -0.04166
Sb6 -0.01263 0.01670 0.00794
Sb7 -0.01125 0.00176 -0.00370
Sb8 -0.00486 0.05895 -0.08909
Sb9 -0.00036 -0.00726 0.00495
Sb10 -0.00323 -0.00612 0.01445
Sb11 -0.00037 0.00617 0.00916
Sb12 0.00199 0.00434 0.00494
Hg1 0.00046 0.00089 0.00243
Hg2 -0.00687 0.00678 -0.00311
Hg3 0.00929 0.00840 -0.01542
Hg4 0.00152 0.00025 0.00109
Tl1 0.00097 -0.00189 -0.00331
Tl2 -0.00011 -0.00194 0.00231

O18 moved by 0.01500 0.00000 0.00000
O1 0.00021 0.00083 -0.00120
O2 0.00052 0.00005 0.00172
O3 -0.00115 0.00004 0.00016
O4 -0.00375 -0.00303 -0.00028
O5 0.00194 -0.00085 0.00144
O6 -0.00229 -0.00015 0.00129
O7 0.00020 0.00029 -0.00045
O8 0.00043 -0.00061 0.00189
O9 0.00065 0.00004 -0.00001
O10 0.00225 0.00258 -0.00115
O11 -0.00108 0.00058 -0.00143
O12 0.00025 0.00055 -0.00307
O13 -0.00310 -0.00984 -0.00792
O14 0.00423 0.01212 -0.01504
O15 0.03383 -0.00497 -0.00580
O16 -0.00756 -0.00424 0.00281
O17 0.00459 -0.00343 -0.00310
O18 -0.18977 -0.12135 -0.05026
O19 0.02821 0.00564 0.01277
O20 0.00111 0.00079 0.00140
O21 0.00373 0.00254 0.00302
O22 0.00853 0.02309 -0.00246
O23 0.00482 -0.00387 0.00126
O24 0.00099 0.00104 0.00030
O25 -0.00027 -0.00082 -0.00068
O26 0.00129 0.00306 -0.00083
O27 0.00025 0.00027 0.00111
O28 0.00038 0.00144 -0.00139
O29 -0.00111 0.00414 -0.00233
O30 0.00077 0.00064 0.00026
O31 -0.00053 -0.00018 -0.00010
O32 0.00368 0.00696 0.02012
O33 -0.00536 0.00316 0.00171
O34 0.00122 0.00258 0.00342
O35 -0.00068 0.00142 -0.00143
O36 0.00628 0.00523 0.00137
K1 0.00381 -0.00252 0.00084
K2 0.00158 0.00100 -0.00103
K3 0.00064 0.00037 -0.00012
K4 -0.00269 0.00175 -0.00161
Ag1 -0.00062 0.00099 0.00011
Ag2 -0.00091 -0.00106 -0.00197
Sb1 0.00216 -0.00279 -0.01039
Sb2 0.00113 -0.00017 -0.00338
Sb3 0.00091 -0.00156 0.00224
Sb4 -0.00152 -0.00037 0.00158
Sb5 0.00119 0.00978 0.01004
Sb6 0.09596 0.06026 0.01866
Sb7 0.03388 0.01615 0.01291
Sb8 -0.02025 0.00648 0.01754
Sb9 -0.00962 -0.00668 0.00088
Sb10 -0.00214 -0.00099 0.00019
Sb11 -0.00182 -0.00156 0.00016
Sb12 0.00329 -0.00385 -0.00269
Hg1 -0.00161 0.00012 0.00147
Hg2 -0.00178 0.00168 0.00130
Hg3 -0.00057 0.00147 -0.00219
Hg4 -0.00108 -0.00067 -0.00226
Tl1 -0.00133 -0.00318 0.00009
Tl2 0.00773 -0.00042 0.00050

O18 moved by -0.01500 0.00000 0.00000
O1 0.00054 0.00115 -0.00064
O2 0.00055 -0.00006 0.00047
O3 -0.00062 -0.00081 -0.00051
O4 0.00383 0.00200 -0.00025
O5 -0.00118 0.00132 -0.00216
O6 -0.00370 -0.00135 0.00165
O7 -0.00025 0.00042 0.00108
O8 0.00091 0.00010 0.00121
O9 -0.00104 0.00102 0.00111
O10 -0.00059 0.00059 0.00454
O11 0.00152 -0.00003 0.00191
O12 0.00171 -0.00166 0.00149
O13 0.00250 0.01025 0.00751
O14 -0.00375 -0.01012 0.01391
O15 -0.02981 0.00497 0.00637
O16 0.00822 0.00397 -0.00315
O17 -0.00357 0.00087 0.00104
O18 0.18370 0.11544 0.05043
O19 -0.03088 -0.00761 -0.01430
O20 -0.00211 -0.00208 -0.00152
O21 -0.00023 -0.00145 0.00078
O22 -0.00649 -0.02045 0.00352
O23 -0.00348 0.00152 0.00142
O24 0.00284 -0.00125 -0.00308
O25 -0.00039 -0.00075 -0.00007
O26 -0.00098 0.00093 0.00160
O27 0.00073 -0.00155 0.00042
O28 -0.00162 -0.00048 -0.00190
O29 0.00188 -0.00420 0.00120
O30 -0.00001 -0.00103 -0.00057
O31 0.00015 -0.00214 -0.00159
O32 -0.00320 -0.00650 -0.01952
O33 0.00459 -0.00490 -0.00411
O34 -0.00183 -0.00077 0.00098
O35 0.00201 -0.00130 -0.00374
O36 -0.00572 -0.00461 -0.00163
K1 -0.00573 0.00413 -0.00202
K2 -0.00073 0.00063 -0.00062
K3 -0.00158 -0.00127 0.00054
K4 0.00138 -0.00189 0.00268
Ag1 -0.00132 0.00036 -0.00147
Ag2 -0.00058 -0.00065 -0.00075
Sb1 -0.00005 0.00251 0.01083
Sb2 0.00185 0.00287 -0.00007
Sb3 0.00025 -0.00178 -0.00250
Sb4 -0.00092 -0.00112 0.00083
Sb5 -0.00487 -0.00463 -0.01393
Sb6 -0.09156 -0.05433 -0.01372
Sb7 -0.03055 -0.01965 -0.01334
Sb8 0.01907 -0.00972 -0.01399
Sb9 0.00813 0.00532 -0.00186
Sb10 -0.00026 0.00149 -0.00164
Sb11 0.00150 0.00403 0.00262
Sb12 -0.00095 0.00546 0.00163
Hg1 0.00010 -0.00102 0.00043
Hg2 -0.00176 0.00203 0.00133
Hg3 0.00031 -0.00235 0.00469
Hg4 -0.00137 0.00016 -0.00023
Tl1 0.00282 0.00165 -0.00079
Tl2 -0.00739 -0.00169 -0.00260

O18 moved by -0.00003 0.01500 0.00000
O1 0.00059 0.00100 -0.00116
O2 0.00078 0.00046 0.00427
O3 -0.00133 0.00146 0.00073
O4 -0.00250 -0.00221 0.00105
O5 0.00210 -0.00097 0.00180
O6 -0.00190 0.00092 0.00217
O7 -0.00010 0.00081 0.00005
O8 0.00033 -0.00102 0.00296
O9 0.00039 -0.00011 -0.00048
O10 0.00270 0.00297 -0.00186
O11 -0.00106 0.00031 -0.00225
O12 0.00040 -0.00123 -0.00170
O13 -0.01719 0.00952 0.01145
O14 0.01431 0.01226 -0.02270
O15 0.00557 -0.01347 -0.00579
O16 -0.00373 -0.01149 0.00357
O17 0.00308 -0.00655 0.00028
O18 -0.12007 -0.24618 -0.12839
O19 0.01315 -0.00322 0.00561
O20 0.00160 0.00377 0.00249
O21 -0.00016 0.00272 0.00552
O22 0.02328 0.03897 -0.00303
O23 0.00252 -0.00176 0.00017
O24 0.00348 0.00352 0.00483
O25 -0.00275 0.00115 0.00149
O26 0.00078 0.00282 -0.00426
O27 0.00017 0.00097 0.00173
O28 0.00030 0.00355 -0.00269
O29 -0.00377 0.01117 -0.00488
O30 0.00104 0.00154 0.00093
O31 0.00192 0.00267 0.00185
O32 0.00556 -0.00053 0.01739
O33 -0.00349 0.03491 0.02046
O34 0.00080 0.00161 0.00459
O35 0.00041 -0.00019 0.00190
O36 0.00421 0.00507 0.00169
K1 -0.00278 0.00629 0.00030
K2 0.00190 -0.00288 0.00132
K3 0.00127 -0.00433 0.00207
K4 -0.00057 0.00124 0.00164
Ag1 -0.00084 -0.00200 -0.00312
Ag2 -0.00085 -0.00085 -0.00300
Sb1 0.00058 -0.00213 -0.01062
Sb2 0.00094 -0.00345 -0.00635
Sb3 0.00064 -0.00257 0.00061
Sb4 -0.00132 -0.00120 0.00138
Sb5 0.00097 0.01580 0.01278
Sb6 0.05678 0.07763 0.02065
Sb7 0.01964 0.09040 0.06644
Sb8 0.00460 0.00918 0.00579
Sb9 -0.01269 -0.01767 0.00650
Sb10 -0.00120 -0.00102 0.00074
Sb11 -0.00119 -0.00436 -0.00119
Sb12 0.00637 -0.01381 -0.01343
Hg1 -0.00147 -0.00024 0.00018
Hg2 -0.00197 0.00180 -0.00050
Hg3 -0.00047 0.00170 -0.00116
Hg4 -0.00115 -0.00097 -0.00305
Tl1 -0.00226 -0.00550 0.00067
Tl2 0.00367 0.00371 0.00150

O18 moved by 0.00003 -0.01500 0.00000
O1 0.00015 0.00099 -0.00070
O2 0.00029 -0.00048 -0.00211
O3 -0.00043 -0.00224 -0.00111
O4 0.00256 0.00118 -0.00164
O5 -0.00137 0.00145 -0.00257
O6 -0.00410 -0.00243 0.00073
O7 0.00006 -0.00009 0.00056
O8 0.00102 0.00051 0.00014
O9 -0.00079 0.00119 0.00158
O10 -0.00104 0.00020 0.00523
O11 0.00150 0.00025 0.00272
O12 0.00156 0.00016 0.00009
O13 0.01723 -0.00926 -0.01212
O14 -0.01351 -0.01027 0.02145
O15 -0.00274 0.01359 0.00648
O16 0.00441 0.01136 -0.00401
O17 -0.00201 0.00398 -0.00227
O18 0.11609 0.24843 0.13610
O19 -0.01550 0.00153 -0.00673
O20 -0.00264 -0.00511 -0.00270
O21 0.00371 -0.00160 -0.00174
O22 -0.02202 -0.03747 0.00421
O23 -0.00126 -0.00047 0.00249
O24 0.00035 -0.00371 -0.00765
O25 0.00203 -0.00276 -0.00224
O26 -0.00050 0.00118 0.00515
O27 0.00081 -0.00226 -0.00018
O28 -0.00155 -0.00260 -0.00059
O29 0.00454 -0.01127 0.00379
O30 -0.00029 -0.00193 -0.00122
O31 -0.00223 -0.00498 -0.00349
O32 -0.00512 0.00077 -0.01718
O33 0.00273 -0.03569 -0.02238
O34 -0.00144 0.00016 -0.00020
O35 0.00095 0.00024 -0.00703
O36 -0.00365 -0.00453 -0.00198
K1 0.00132 -0.00499 -0.00145
K2 -0.00102 0.00451 -0.00296
K3 -0.00226 0.00347 -0.00168
K4 -0.00072 -0.00143 -0.00055
Ag1 -0.00110 0.00338 0.00180
Ag2 -0.00064 -0.00087 0.00029
Sb1 0.00151 0.00193 0.01119
Sb2 0.00207 0.00616 0.00298
Sb3 0.00052 -0.00078 -0.00081
Sb4 -0.00112 -0.00030 0.00108
Sb5 -0.00471 -0.01064 -0.01668
Sb6 -0.05200 -0.07422 -0.01613
Sb7 -0.01860 -0.09893 -0.07391
Sb8 -0.00594 -0.01293 -0.00253
Sb9 0.01145 0.01645 -0.00756
Sb10 -0.00120 0.00150 -0.00224
Sb11 0.00088 0.00691 0.00398
Sb12 -0.00398 0.01543 0.01222
Hg1 -0.00004 -0.00064 0.00174
Hg2 -0.00157 0.00190 0.00313
Hg3 0.00023 -0.00256 0.00362
Hg4 -0.00129 0.00046 0.00054
Tl1 0.00375 0.00399 -0.00136
Tl2 -0.00329 -0.00585 -0.00365

O18 moved by -0.00432 -0.00612 0.01300
O1 0.00089 0.00003 0.00043
O2 0.00080 0.00099 0.00323
O3 -0.00071 -0.00044 0.00090
O4 0.00240 0.00005 0.00386
O5 0.00125 -0.00017 0.00247
O6 -0.00343 -0.00077 0.00296
O7 -0.00054 -0.00016 0.00277
O8 -0.00064 -0.00085 0.00621
O9 -0.00087 -0.00055 0.00257
O10 -0.00116 -0.00092 0.00574
O11 0.00169 -0.00328 0.00406
O12 0.00180 -0.00405 0.00317
O13 -0.00173 0.00694 -0.00060
O14 -0.01403 -0.01715 0.00895
O15 -0.00463 0.00164 -0.00511
O16 0.00223 0.00344 0.02423
O17 -0.00239 0.00063 0.00052
O18 0.05822 0.02128 -0.09673
O19 -0.00052 0.00286 -0.00415
O20 -0.00175 -0.00195 -0.00240
O21 0.00105 0.00173 0.00301
O22 -0.00833 -0.01692 -0.00294
O23 -0.00188 0.00092 -0.00096
O24 0.00339 0.00302 -0.00029
O25 -0.00076 -0.00037 -0.00060
O26 -0.00058 -0.00077 0.00044
O27 0.00119 -0.00073 0.00190
O28 -0.00150 -0.00022 -0.00237
O29 0.00104 -0.00221 0.00004
O30 -0.00010 -0.00029 0.00075
O31 0.00020 -0.00103 -0.00052
O32 0.00901 0.00862 0.01458
O33 0.00016 0.00091 -0.00581
O34 0.00125 0.00325 0.00251
O35 -0.00028 0.00217 -0.00263
O36 -0.00143 -0.00146 -0.00295
K1 -0.00163 0.00103 0.00172
K2 -0.00074 0.00317 -0.00051
K3 -0.00167 0.00095 0.00096
K4 -0.00088 0.00081 0.00102
Ag1 -0.00100 -0.00007 -0.00186
Ag2 -0.00148 -0.00242 -0.00373
Sb1 0.00066 -0.00548 -0.00606
Sb2 0.00130 -0.00010 -0.00247
Sb3 0.00020 0.00132 -0.00728
Sb4 -0.00110 0.00261 -0.00464
Sb5 0.00642 0.00664 -0.01798
Sb6 -0.03779 -0.03227 0.02319
Sb7 -0.00195 0.01485 0.05633
Sb8 0.00413 -0.00676 0.00236
Sb9 0.00537 0.00370 0.00054
Sb10 -0.00031 0.00480 -0.00484
Sb11 0.00044 0.00080 0.00295
Sb12 0.00042 0.00082 0.00001
Hg1 -0.00054 -0.00267 -0.00127
Hg2 -0.00197 0.00029 -0.00021
Hg3 -0.00274 -0.00042 -0.00036
Hg4 -0.00133 -0.00011 -0.00253
Tl1 0.00314 0.00241 -0.00026
Tl2 -0.00625 0.00188 -0.00241

O18 moved by 0.00432 0.00612 -0.01300
O1 -0.00015 0.00195 -0.00227
O2 0.00027 -0.00100 -0.00104
O3 -0.00106 -0.00032 -0.00125
O4 -0.00229 -0.00106 -0.00445
O5 -0.00053 0.00065 -0.00321
O6 -0.00256 -0.00072 -0.00001
O7 0.00050 0.00087 -0.00211
O8 0.00201 0.00035 -0.00313
O9 0.00047 0.00160 -0.00146
O10 0.00282 0.00408 -0.00233
O11 -0.00124 0.00385 -0.00357
O12 0.00019 0.00292 -0.00474
O13 0.00135 -0.00646 0.00028
O14 0.01489 0.01946 -0.00995
O15 0.00759 -0.00151 0.00584
O16 -0.00166 -0.00378 -0.02544
O17 0.00349 -0.00323 -0.00247
O18 -0.05845 -0.01937 0.09834
O19 -0.00174 -0.00467 0.00309
O20 0.00074 0.00065 0.00228
O21 0.00246 -0.00059 0.00082
O22 0.01010 0.01936 0.00395
O23 0.00317 -0.00317 0.00361
O24 0.00042 -0.00325 -0.00251
O25 0.00011 -0.00123 -0.00019
O26 0.00089 0.00476 0.00032
O27 -0.00021 -0.00058 -0.00039
O28 0.00025 0.00118 -0.00092
O29 -0.00025 0.00209 -0.00115
O30 0.00085 -0.00012 -0.00108
O31 -0.00057 -0.00133 -0.00120
O32 -0.00842 -0.00813 -0.01425
O33 -0.00083 -0.00278 0.00332
O34 -0.00187 -0.00143 0.00186
O35 0.00163 -0.00207 -0.00258
O36 0.00201 0.00204 0.00267
K1 0.00038 0.00016 -0.00293
K2 0.00161 -0.00153 -0.00117
K3 0.00070 -0.00184 -0.00054
K4 -0.00041 -0.00098 0.00010
Ag1 -0.00095 0.00142 0.00050
Ag2 0.00001 0.00073 0.00104
Sb1 0.00148 0.00523 0.00664
Sb2 0.00171 0.00279 -0.00099
Sb3 0.00092 -0.00468 0.00700
Sb4 -0.00132 -0.00410 0.00704
Sb5 -0.01029 -0.00160 0.01408
Sb6 0.03691 0.03187 -0.01961
Sb7 0.00449 -0.01934 -0.05659
Sb8 -0.00539 0.00317 0.00088
Sb9 -0.00678 -0.00504 -0.00153
Sb10 -0.00208 -0.00426 0.00343
Sb11 -0.00075 0.00174 -0.00011
Sb12 0.00192 0.00088 -0.00099
Hg1 -0.00096 0.00173 0.00315
Hg2 -0.00159 0.00341 0.00283
Hg3 0.00254 -0.00043 0.00281
Hg4 -0.00111 -0.00038 0.00004
Tl1 -0.00167 -0.00394 -0.00046
Tl2 0.00629 -0.00404 0.00068

O19 moved by 0.01500 0.00000 0.00000
O1 -0.00096 0.00093 -0.00102
O2 -0.00148 -0.00008 0.00083
O3 -0.00123 -0.00318 -0.00201
O4 0.00036 -0.00038 0.00001
O5 0.00057 0.00042 -0.00068
O6 -0.00354 0.00171 0.00281
O7 0.00132 0.00069 0.00027
O8 0.00398 -0.00075 0.00199
O9 -0.00031 0.00034 0.00020
O10 0.00103 -0.00038 0.00324
O11 0.00048 0.00269 -0.00160
O12 0.00097 -0.00057 -0.00045
O13 0.01801 0.00002 -0.00009
O14 0.00479 0.00121 0.00001
O15 0.03030 -0.01411 -0.01533
O16 0.04274 0.01792 -0.02252
O17 0.04238 -0.01770 0.02226
O18 0.02944 0.01511 0.01902
O19 -0.33226 0.00245 -0.00240
O20 -0.00388 -0.00062 0.00005
O21 0.00207 0.01994 0.01460
O22 -0.00303 -0.01339 0.01021
O23 -0.00308 0.01241 -0.00732
O24 0.00208 -0.02065 -0.01396
O25 -0.00175 -0.00091 -0.00034
O26 -0.00202 0.00180 0.00053
O27 0.00003 -0.00074 0.00062
O28 -0.00104 0.00250 -0.00283
O29 0.00011 -0.00202 0.00077
O30 0.00004 -0.00027 -0.00004
O31 0.00110 -0.00122 -0.00081
O32 0.00329 0.00017 0.00029
O33 -0.00026 0.00122 0.00034
O34 0.00023 0.00100 0.00221
O35 0.00072 -0.00018 -0.00255
O36 0.00042 -0.00166 -0.00140
K1 0.00379 0.00043 -0.00079
K2 0.00062 0.00033 -0.00096
K3 -0.00301 -0.00036 0.00013
K4 -0.00087 -0.00028 0.00235
Ag1 -0.00501 0.00113 -0.00058
Ag2 -0.00055 -0.00073 0.00219
Sb1 0.00083 -0.00017 0.00071
Sb2 0.02354 0.00191 -0.00123
Sb3 0.00067 -0.00179 -0.00290
Sb4 -0.00131 -0.00076 0.00449
Sb5 -0.02838 0.00256 -0.00178
Sb6 -0.02530 0.00035 0.00100
Sb7 0.09281 -0.02876 0.00457
Sb8 0.08067 0.02195 -0.00365
Sb9 0.01962 -0.00035 -0.00054
Sb10 -0.00035 0.00052 -0.00105
Sb11 -0.00009 0.00144 0.00358
Sb12 0.00126 0.00100 -0.00291
Hg1 -0.00105 -0.00123 0.00072
Hg2 -0.00284 0.00145 -0.00391
Hg3 0.01461 -0.00015 0.00123
Hg4 -0.00219 -0.00032 -0.00120
Tl1 0.00028 -0.00107 -0.00031
Tl2 0.00067 -0.00083 -0.00412

O19 moved by -0.01500 0.00000 0.00000
O1 0.00170 0.00102 -0.00083
O2 0.00255 0.00008 0.00132
O3 -0.00053 0.00240 0.00164
O4 -0.00028 -0.00064 -0.00056
O5 0.00017 0.00006 -0.00006
O6 -0.00246 -0.00321 0.00011
O7 -0.00136 0.00003 0.00036
O8 -0.00262 0.00026 0.00087
O9 -0.00010 0.00072 0.00089
O10 0.00067 0.00360 0.00013
O11 -0.00007 -0.00206 0.00204
O12 0.00101 -0.00054 -0.00114
O13 -0.01833 0.00043 -0.00036
O14 -0.00427 0.00069 -0.00086
O15 -0.02776 0.01453 0.01650
O16 -0.04124 -0.01768 0.02111
O17 -0.04211 0.01554 -0.02510
O18 -0.02966 -0.01366 -0.01554
O19 0.32984 0.00549 -0.00017
O20 0.00288 -0.00069 -0.00017
O21 0.00159 -0.01905 -0.01097
O22 0.00476 0.01590 -0.00903
O23 0.00451 -0.01487 0.01013
O24 0.00160 0.02014 0.01093
O25 0.00109 -0.00069 -0.00044
O26 0.00232 0.00215 0.00030
O27 0.00100 -0.00056 0.00093
O28 -0.00021 -0.00154 -0.00044
O29 0.00067 0.00192 -0.00187
O30 0.00067 -0.00014 -0.00027
O31 -0.00148 -0.00110 -0.00085
O32 -0.00287 0.00028 0.00002
O33 -0.00043 -0.00296 -0.00271
O34 -0.00085 0.00082 0.00217
O35 0.00062 0.00030 -0.00263
O36 0.00023 0.00234 0.00118
K1 -0.00504 0.00056 -0.00054
K2 0.00026 0.00130 -0.00071
K3 0.00205 -0.00050 0.00027
K4 -0.00043 0.00013 -0.00128
Ag1 0.00306 0.00025 -0.00076
Ag2 -0.00092 -0.00097 -0.00485
Sb1 0.00128 -0.00011 -0.00023
Sb2 -0.02054 0.00078 -0.00221
Sb3 0.00046 -0.00155 0.00267
Sb4 -0.00109 -0.00074 -0.00203
Sb5 0.02452 0.00229 -0.00208
Sb6 0.02426 -0.00113 0.00149
Sb7 -0.07820 0.02025 -0.00391
Sb8 -0.09333 -0.03068 0.00824
Sb9 -0.02102 -0.00093 -0.00046
Sb10 -0.00204 0.00002 -0.00033
Sb11 -0.00024 0.00104 -0.00082
Sb12 0.00111 0.00059 0.00180
Hg1 -0.00046 0.00032 0.00120
Hg2 -0.00072 0.00228 0.00659
Hg3 -0.01484 -0.00064 0.00121
Hg4 -0.00025 -0.00020 -0.00145
Tl1 0.00119 -0.00045 -0.00040
Tl2 -0.00029 -0.00124 0.00189

O19 moved by -0.00003 0.01500 0.00000
O1 0.00047 0.00255 -0.00065
O2 0.00047 0.00003 0.00526
O3 -0.00159 0.00352 0.00190
O4 -0.00005 -0.00017 0.00030
O5 0.00045 0.00046 0.00016
O6 -0.00206 0.00285 0.00339
O7 -0.00014 0.00153 0.00052
O8 0.00072 -0.00002 -0.00138
O9 0.00009 0.00123 -0.00033
O10 0.00092 0.00400 0.00065
O11 -0.00002 0.00252 -0.00106
O12 0.00059 0.00012 -0.00153
O13 -0.00008 -0.00204 0.00020
O14 0.00050 0.00287 0.00040
O15 -0.00469 -0.00269 0.00507
O16 0.01396 -0.00261 -0.00560
O17 -0.01264 -0.00504 -0.00691
O18 0.00619 -0.00183 0.00689
O19 -0.00195 -0.13405 -0.00194
O20 -0.00020 0.00308 0.00022
O21 0.01534 0.01207 0.01459
O22 -0.00738 0.01012 -0.00870
O23 0.00863 0.00691 -0.00687
O24 -0.01119 0.01156 0.01033
O25 -0.00028 0.00077 0.00088
O26 0.00007 0.00290 -0.00468
O27 -0.00112 -0.00084 -0.00134
O28 0.00031 0.00440 -0.00414
O29 -0.00055 0.00396 -0.00300
O30 0.00162 -0.00020 -0.00209
O31 -0.00017 -0.00084 -0.00199
O32 0.00018 0.00013 0.00242
O33 0.00009 0.00062 -0.00006
O34 -0.00026 0.00003 0.00330
O35 0.00073 -0.00070 -0.00155
O36 -0.00030 0.00215 0.00080
K1 -0.00095 0.01173 0.00827
K2 0.00010 -0.00199 -0.00068
K3 -0.00041 -0.00142 0.00118
K4 -0.00110 0.00100 0.00151
Ag1 -0.00051 -0.00066 -0.00179
Ag2 0.00015 0.00166 -0.00221
Sb1 0.00090 -0.00018 -0.00307
Sb2 0.00136 -0.01118 -0.00927
Sb3 0.00021 -0.00564 -0.00063
Sb4 -0.00081 -0.00487 0.00082
Sb5 -0.00230 -0.00475 0.00051
Sb6 -0.00033 -0.00214 -0.00106
Sb7 -0.02699 0.05081 -0.00920
Sb8 0.02912 0.05206 -0.00743
Sb9 -0.00067 -0.01517 0.00744
Sb10 -0.00095 -0.00255 0.00331
Sb11 -0.00019 -0.00081 0.00272
Sb12 0.00123 -0.00109 0.00081
Hg1 -0.00092 -0.00025 0.00066
Hg2 -0.00303 0.00609 -0.00011
Hg3 0.00023 0.00328 0.00104
Hg4 -0.00120 -0.00031 0.00457
Tl1 -0.00038 -0.00367 -0.00027
Tl2 0.00080 0.00070 -0.00060

O19 moved by 0.00003 -0.01500 0.00000
O1 0.00027 -0.00057 -0.00120
O2 0.00060 -0.00005 -0.00308
O3 -0.00018 -0.00430 -0.00226
O4 0.00014 -0.00085 -0.00088
O5 0.00027 0.00002 -0.00092
O6 -0.00393 -0.00435 -0.00045
O7 0.00009 -0.00081 0.00010
O8 0.00064 -0.00049 0.00446
O9 -0.00049 -0.00015 0.00143
O10 0.00072 -0.00083 0.00275
O11 0.00048 -0.00195 0.00154
O12 0.00137 -0.00121 -0.00006
O13 -0.00026 0.00252 -0.00060
O14 0.00002 -0.00108 -0.00124
O15 0.00776 0.00279 -0.00436
O16 -0.01327 0.00230 0.00495
O17 0.01373 0.00235 0.00491
O18 -0.00695 0.00295 -0.00390
O19 -0.00016 0.13156 0.00004
O20 -0.00081 -0.00437 -0.00034
O21 -0.01215 -0.01110 -0.01102
O22 0.00942 -0.00753 0.00994
O23 -0.00751 -0.00929 0.00972
O24 0.01532 -0.01197 -0.01340
O25 -0.00038 -0.00235 -0.00164
O26 0.00023 0.00108 0.00547
O27 0.00209 -0.00045 0.00286
O28 -0.00156 -0.00344 0.00086
O29 0.00133 -0.00405 0.00189
O30 -0.00087 -0.00019 0.00177
O31 -0.00020 -0.00151 0.00029
O32 0.00025 0.00028 -0.00228
O33 -0.00072 -0.00244 -0.00235
O34 -0.00037 0.00176 0.00108
O35 0.00062 0.00079 -0.00363
O36 0.00089 -0.00154 -0.00106
K1 -0.00033 -0.00994 -0.00877
K2 0.00075 0.00360 -0.00099
K3 -0.00055 0.00053 -0.00077
K4 -0.00019 -0.00117 -0.00041
Ag1 -0.00143 0.00204 0.00044
Ag2 -0.00164 -0.00336 -0.00048
Sb1 0.00122 -0.00005 0.00362
Sb2 0.00164 0.01391 0.00586
Sb3 0.00094 0.00228 0.00039
Sb4 -0.00162 0.00336 0.00163
Sb5 -0.00153 0.00987 -0.00446
Sb6 -0.00070 0.00167 0.00364
Sb7 0.03146 -0.05405 0.00877
Sb8 -0.03190 -0.05532 0.01090
Sb9 -0.00074 0.01390 -0.00847
Sb10 -0.00143 0.00304 -0.00475
Sb11 -0.00011 0.00334 0.00009
Sb12 0.00112 0.00274 -0.00186
Hg1 -0.00060 -0.00065 0.00125
Hg2 -0.00051 -0.00238 0.00274
Hg3 -0.00043 -0.00403 0.00135
Hg4 -0.00124 -0.00022 -0.00706
Tl1 0.00187 0.00216 -0.00044
Tl2 -0.00044 -0.00279 -0.00159

O19 moved by -0.00432 -0.00612 0.01300
O1 0.00080 -0.00173 -0.00088
O2 0.00139 0.00083 0.00031
O3 -0.00035 -0.00074 -0.00079
O4 0.00056 -0.00087 0.00192
O5 0.00082 -0.00009 0.00094
O6 -0.00311 -0.00254 -0.00017
O7 -0.00056 -0.00029 0.00059
O8 -0.00027 -0.00090 0.00480
O9 -0.00086 -0.00052 0.00238
O10 0.00102 -0.00006 0.00117
O11 0.00005 -0.00241 0.00089
O12 0.00188 -0.00225 0.00116
O13 -0.00566 0.00096 -0.00405
O14 -0.00114 0.00037 -0.00691
O15 -0.01661 0.01088 0.00523
O16 -0.03177 -0.00677 0.00770
O17 0.00983 0.00265 -0.00542
O18 0.00002 0.00271 -0.00297
O19 0.09524 0.05275 -0.08565
O20 0.00029 -0.00327 -0.00460
O21 0.00236 -0.00100 -0.00718
O22 0.01202 -0.01012 0.00612
O23 -0.00785 -0.02010 0.01129
O24 0.00130 0.00953 -0.00297
O25 0.00007 0.00000 0.00171
O26 0.00083 0.00013 0.00732
O27 0.00361 0.00023 0.00518
O28 -0.00154 -0.00410 0.00136
O29 0.00132 -0.00335 0.00196
O30 -0.00188 0.00044 0.00374
O31 -0.00051 -0.00035 0.00219
O32 -0.00055 0.00166 0.00417
O33 0.00001 -0.00015 -0.00081
O34 -0.00012 0.00200 0.00339
O35 0.00052 0.00142 -0.00156
O36 -0.00015 0.00232 0.00110
K1 -0.00197 0.00141 0.00188
K2 0.00024 0.00188 0.00040
K3 0.00018 0.00113 -0.00079
K4 0.00002 -0.00003 -0.00281
Ag1 0.00017 0.00095 0.00018
Ag2 -0.00193 -0.00271 -0.00249
Sb1 0.00048 -0.00261 -0.00297
Sb2 -0.00516 0.00178 0.00361
Sb3 0.00003 0.00225 -0.00075
Sb4 -0.00055 0.00268 -0.00079
Sb5 0.00599 0.01508 -0.00108
Sb6 0.00700 -0.01024 0.00206
Sb7 -0.01923 -0.01981 0.03172
Sb8 -0.03151 -0.03525 0.03699
Sb9 -0.00661 0.01783 -0.00720
Sb10 -0.00156 0.00504 -0.00701
Sb11 0.00114 -0.00021 -0.00559
Sb12 -0.00009 -0.00096 -0.00617
Hg1 -0.00070 -0.00115 -0.00002
Hg2 -0.00171 -0.00163 0.00234
Hg3 -0.00464 0.00029 0.02208
Hg4 -0.00116 -0.00198 -0.01231
Tl1 0.00153 0.00068 0.00129
Tl2 -0.00093 -0.00168 -0.00528

O19 moved by 0.00432 0.00612 -0.01300
O1 -0.00005 0.00374 -0.00096
O2 -0.00032 -0.00084 0.00191
O3 -0.00141 0.00001 0.00045
O4 -0.00046 -0.00013 -0.00249
O5 -0.00010 0.00059 -0.00170
O6 -0.00288 0.00108 0.00312
O7 0.00051 0.00102 0.00004
O8 0.00163 0.00039 -0.00176
O9 0.00047 0.00161 -0.00129
O10 0.00063 0.00326 0.00223
O11 0.00039 0.00302 -0.00042
O12 0.00008 0.00118 -0.00276
O13 0.00528 -0.00050 0.00363
O14 0.00166 0.00146 0.00610
O15 0.01933 -0.01054 -0.00440
O16 0.03327 0.00664 -0.00851
O17 -0.00883 -0.00529 0.00346
O18 -0.00103 -0.00169 0.00580
O19 -0.09441 -0.05475 0.08748
O20 -0.00127 0.00199 0.00445
O21 0.00130 0.00220 0.01099
O22 -0.00996 0.01280 -0.00511
O23 0.00892 0.01730 -0.00832
O24 0.00241 -0.00971 0.00028
O25 -0.00072 -0.00162 -0.00250
O26 -0.00051 0.00385 -0.00655
O27 -0.00267 -0.00155 -0.00369
O28 0.00029 0.00503 -0.00465
O29 -0.00055 0.00328 -0.00310
O30 0.00266 -0.00085 -0.00408
O31 0.00013 -0.00201 -0.00392
O32 0.00097 -0.00125 -0.00405
O33 -0.00065 -0.00169 -0.00162
O34 -0.00051 -0.00023 0.00099
O35 0.00083 -0.00135 -0.00362
O36 0.00076 -0.00170 -0.00136
K1 0.00069 -0.00023 -0.00312
K2 0.00062 -0.00025 -0.00207
K3 -0.00112 -0.00202 0.00120
K4 -0.00130 -0.00014 0.00389
Ag1 -0.00210 0.00040 -0.00154
Ag2 0.00049 0.00103 -0.00025
Sb1 0.00163 0.00238 0.00350
Sb2 0.00812 0.00079 -0.00709
Sb3 0.00112 -0.00565 0.00050
Sb4 -0.00188 -0.00425 0.00322
Sb5 -0.00987 -0.01008 -0.00286
Sb6 -0.00791 0.00976 0.00049
Sb7 0.02205 0.01660 -0.03250
Sb8 0.02743 0.03098 -0.03414
Sb9 0.00500 -0.01908 0.00622
Sb10 -0.00082 -0.00457 0.00559
Sb11 -0.00147 0.00278 0.00842
Sb12 0.00247 0.00265 0.00517
Hg1 -0.00081 0.00026 0.00194
Hg2 -0.00184 0.00538 0.00026
Hg3 0.00441 -0.00039 -0.02196
Hg4 -0.00129 0.00152 0.00991
Tl1 -0.00005 -0.00219 -0.00200
Tl2 0.00127 -0.00042 0.00309

O20 moved by 0.01500 0.00000 0.00000
O1 -0.00187 0.00086 -0.00096
O2 -0.00063 -0.00008 0.00051
O3 0.00348 -0.00625 -0.01415
O4 -0.00011 -0.00090 0.00138
O5 0.00031 0.00073 -0.00194
O6 0.00036 0.00452 0.01525
O7 0.00323 0.00031 0.00082
O8 0.00089 -0.00014 0.00171
O9 -0.00029 0.00055 0.00048
O10 0.00086 0.00308 0.00284
O11 0.00170 -0.00053 -0.00021
O12 0.00101 -0.00038 -0.00038
O13 0.00433 0.00011 -0.00029
O14 0.00252 0.00455 -0.00083
O15 0.00226 -0.00103 0.00019
O16 0.00165 0.00192 -0.00035
O17 0.00104 -0.00234 -0.00097
O18 0.00125 0.00270 0.00158
O19 -0.00452 -0.00064 -0.00063
O20 -0.07337 0.01099 0.00070
O21 0.00560 -0.01088 0.01110
O22 0.00413 0.01349 0.00812
O23 0.00323 -0.01316 -0.00599
O24 0.00688 0.01204 -0.01018
O25 -0.00268 -0.00096 -0.00020
O26 -0.00109 0.00205 0.00099
O27 0.00028 -0.00023 0.00252
O28 0.00285 0.00586 -0.01525
O29 0.00382 -0.00644 0.01396
O30 0.00006 -0.00055 -0.00154
O31 0.00284 -0.00123 -0.00099
O32 0.00055 0.00017 0.00011
O33 0.00113 -0.00206 -0.00088
O34 -0.00012 0.00101 0.00208
O35 0.00074 -0.00008 -0.00256
O36 0.00063 0.00147 -0.00085
K1 0.00018 0.00077 -0.00076
K2 0.00664 -0.00845 -0.00068
K3 -0.00369 -0.00016 0.00010
K4 -0.00080 0.00015 0.00115
Ag1 -0.00497 0.00137 -0.00062
Ag2 -0.00110 -0.00144 0.00013
Sb1 0.00169 0.00002 0.00052
Sb2 0.02561 0.00347 0.00081
Sb3 0.00026 -0.00519 -0.00474
Sb4 -0.00264 0.00351 0.00538
Sb5 -0.00513 0.00131 -0.00329
Sb6 -0.00396 -0.00096 0.00266
Sb7 -0.00227 -0.01208 0.00046
Sb8 -0.00273 0.00565 0.00039
Sb9 0.02503 0.00039 -0.00347
Sb10 -0.00009 0.00018 -0.00116
Sb11 -0.00049 -0.00246 0.00573
Sb12 -0.00027 0.00525 -0.00502
Hg1 -0.00116 -0.00074 0.00073
Hg2 -0.00262 0.00265 -0.00073
Hg3 0.00080 -0.00054 0.00139
Hg4 -0.00160 -0.00026 -0.00122
Tl1 0.00035 -0.00942 -0.00061
Tl2 0.00007 -0.00158 -0.00235

O20 moved by -0.01500 0.00000 0.00000
O1 0.00261 0.00112 -0.00089
O2 0.00170 0.00005 0.00173
O3 -0.00519 0.00541 0.01365
O4 0.00020 -0.00010 -0.00196
O5 0.00042 -0.00024 0.00118
O6 -0.00644 -0.00609 -0.01249
O7 -0.00328 0.00041 -0.00021
O8 0.00047 -0.00037 0.00136
O9 -0.00010 0.00052 0.00061
O10 0.00080 0.00008 0.00055
O11 -0.00125 0.00110 0.00067
O12 0.00095 -0.00072 -0.00122
O13 -0.00466 0.00033 -0.00013
O14 -0.00200 -0.00280 -0.00002
O15 0.00078 0.00116 0.00048
O16 -0.00098 -0.00215 -0.00028
O17 0.00005 -0.00026 -0.00102
O18 -0.00197 -0.00154 0.00138
O19 0.00225 -0.00124 -0.00046
O20 0.07286 -0.01085 -0.00073
O21 -0.00206 0.01211 -0.00735
O22 -0.00231 -0.01069 -0.00699
O23 -0.00189 0.01101 0.00872
O24 -0.00308 -0.01216 0.00724
O25 0.00203 -0.00063 -0.00057
O26 0.00139 0.00189 -0.00027
O27 0.00070 -0.00106 -0.00100
O28 -0.00418 -0.00498 0.01215
O29 -0.00301 0.00629 -0.01494
O30 0.00070 0.00015 0.00122
O31 -0.00322 -0.00111 -0.00070
O32 -0.00012 0.00025 0.00005
O33 -0.00178 0.00025 -0.00151
O34 -0.00051 0.00078 0.00231
O35 0.00061 0.00017 -0.00263
O36 -0.00001 -0.00086 0.00060
K1 -0.00143 0.00040 -0.00044
K2 -0.00552 0.00955 -0.00099
K3 0.00272 -0.00074 0.00029
K4 -0.00050 -0.00031 -0.00005
Ag1 0.00301 -0.00002 -0.00072
Ag2 -0.00037 -0.00026 -0.00283
Sb1 0.00042 -0.00027 0.00001
Sb2 -0.02274 -0.00122 -0.00359
Sb3 0.00088 0.00182 0.00450
Sb4 0.00022 -0.00504 -0.00293
Sb5 0.00129 0.00376 -0.00060
Sb6 0.00291 0.00040 -0.00013
Sb7 0.00543 0.00860 -0.00102
Sb8 0.00138 -0.00910 0.00294
Sb9 -0.02656 -0.00217 0.00179
Sb10 -0.00230 0.00032 -0.00025
Sb11 0.00017 0.00497 -0.00291
Sb12 0.00263 -0.00364 0.00398
Hg1 -0.00036 -0.00016 0.00119
Hg2 -0.00093 0.00106 0.00335
Hg3 -0.00101 -0.00032 0.00108
Hg4 -0.00084 -0.00024 -0.00126
Tl1 0.00075 0.00784 -0.00012
Tl2 0.00030 -0.00050 0.00015

O20 moved by -0.00003 0.01500 0.00000
O1 0.00031 0.00182 0.00030
O2 0.00032 -0.00107 -0.00248
O3 -0.00646 -0.00140 0.00905
O4 -0.00011 -0.00155 0.00205
O5 0.00062 -0.00093 0.00130
O6 0.00408 -0.00082 0.01457
O7 0.00021 0.00003 0.00211
O8 0.00069 0.00065 0.00088
O9 -0.00049 0.00106 0.00178
O10 0.00120 0.00356 0.00225
O11 -0.00068 0.00258 0.00204
O12 0.00132 -0.00009 0.00024
O13 -0.00021 0.00104 -0.00068
O14 -0.00120 0.00546 -0.00086
O15 -0.00014 0.00453 0.00137
O16 0.00183 0.00395 -0.00150
O17 -0.00102 0.00282 -0.00222
O18 0.00107 0.00502 0.00255
O19 -0.00109 0.00279 -0.00182
O20 0.01011 -0.13989 -0.00227
O21 -0.00943 0.01085 -0.01303
O22 0.00979 0.01036 0.01088
O23 -0.00943 0.00928 0.01312
O24 0.01136 0.00805 -0.01316
O25 -0.00020 0.00011 -0.00175
O26 0.00008 0.00103 0.00444
O27 0.00086 -0.00150 -0.00100
O28 0.00617 0.00004 -0.01320
O29 -0.00548 -0.00021 -0.01092
O30 -0.00003 -0.00093 -0.00198
O31 -0.00026 -0.00117 -0.00246
O32 0.00015 0.00121 0.00076
O33 -0.00127 0.00130 -0.00279
O34 -0.00041 0.00153 0.00095
O35 0.00052 0.00073 -0.00371
O36 0.00076 0.00203 -0.00055
K1 -0.00098 -0.00207 -0.00013
K2 -0.01095 0.01563 -0.00081
K3 -0.00052 0.00243 -0.00053
K4 -0.00044 -0.00037 -0.00095
Ag1 -0.00130 0.00397 0.00077
Ag2 -0.00109 -0.00173 0.00069
Sb1 0.00129 0.00074 0.00075
Sb2 0.00570 0.05394 -0.04532
Sb3 -0.00025 -0.00475 -0.00535
Sb4 -0.00082 -0.00240 -0.00391
Sb5 -0.00132 -0.00464 -0.00210
Sb6 0.00015 -0.00752 0.00164
Sb7 -0.00346 -0.01545 0.00137
Sb8 0.00452 -0.01558 0.00406
Sb9 0.00204 0.05464 0.04271
Sb10 -0.00116 0.00099 -0.00161
Sb11 -0.00096 -0.00190 0.00623
Sb12 0.00168 -0.00158 0.00458
Hg1 -0.00035 0.00086 0.00074
Hg2 -0.00030 0.00040 0.00464
Hg3 -0.00018 -0.00262 0.00285
Hg4 -0.00112 -0.00008 -0.00022
Tl1 -0.00341 -0.00308 -0.00098
Tl2 -0.00028 -0.00209 -0.00338

O20 moved by 0.00003 -0.01500 0.00000
O1 0.00044 0.00017 -0.00215
O2 0.00075 0.00104 0.00469
O3 0.00474 0.00067 -0.00938
O4 0.00020 0.00054 -0.00262
O5 0.00011 0.00141 -0.00205
O6 -0.01014 -0.00062 -0.01167
O7 -0.00026 0.00069 -0.00148
O8 0.00067 -0.00116 0.00219
O9 0.00010 0.00001 -0.00068
O10 0.00045 -0.00037 0.00115
O11 0.00113 -0.00200 -0.00159
O12 0.00065 -0.00101 -0.00182
O13 -0.00012 -0.00060 0.00026
O14 0.00175 -0.00365 0.00001
O15 0.00317 -0.00438 -0.00070
O16 -0.00115 -0.00416 0.00087
O17 0.00211 -0.00540 0.00023
O18 -0.00179 -0.00384 0.00042
O19 -0.00117 -0.00466 0.00072
O20 -0.01200 0.14037 0.00216
O21 0.01274 -0.00963 0.01654
O22 -0.00778 -0.00758 -0.00960
O23 0.01054 -0.01144 -0.01017
O24 -0.00738 -0.00824 0.01007
O25 -0.00046 -0.00169 0.00098
O26 0.00022 0.00293 -0.00369
O27 0.00012 0.00021 0.00252
O28 -0.00748 0.00096 0.00994
O29 0.00630 0.00017 0.00978
O30 0.00078 0.00053 0.00166
O31 -0.00012 -0.00116 0.00077
O32 0.00028 -0.00079 -0.00059
O33 0.00062 -0.00310 0.00040
O34 -0.00022 0.00027 0.00343
O35 0.00082 -0.00063 -0.00147
O36 -0.00015 -0.00140 0.00030
K1 -0.00027 0.00326 -0.00108
K2 0.01269 -0.01496 -0.00088
K3 -0.00044 -0.00330 0.00094
K4 -0.00085 0.00020 0.00204
Ag1 -0.00064 -0.00260 -0.00211
Ag2 -0.00039 0.00002 -0.00338
Sb1 0.00082 -0.00098 -0.00022
Sb2 -0.00265 -0.05185 0.04051
Sb3 0.00139 0.00136 0.00508
Sb4 -0.00159 0.00085 0.00633
Sb5 -0.00252 0.00968 -0.00180
Sb6 -0.00120 0.00695 0.00091
Sb7 0.00655 0.01191 -0.00191
Sb8 -0.00578 0.01205 -0.00072
Sb9 -0.00343 -0.05656 -0.04234
Sb10 -0.00123 -0.00049 0.00019
Sb11 0.00064 0.00440 -0.00340
Sb12 0.00069 0.00317 -0.00560
Hg1 -0.00117 -0.00176 0.00117
Hg2 -0.00324 0.00331 -0.00199
Hg3 -0.00004 0.00176 -0.00037
Hg4 -0.00132 -0.00042 -0.00226
Tl1 0.00488 0.00152 0.00027
Tl2 0.00064 0.00001 0.00117

O20 moved by -0.00432 -0.00612 0.01300
O1 0.00090 0.00379 0.00088
O2 0.00091 -0.00359 0.01090
O3 -0.01451 0.01348 0.02187
O4 -0.00008 -0.00138 0.00494
O5 0.00117 -0.00100 0.00460
O6 0.01166 0.01368 0.02032
O7 -0.00065 0.00310 0.00271
O8 0.00065 -0.00023 0.00493
O9 -0.00136 0.00338 0.00379
O10 0.00276 0.00388 -0.00053
O11 -0.00145 0.00311 -0.00190
O12 0.00222 0.00203 0.00243
O13 -0.00171 -0.00070 -0.00546
O14 0.00039 -0.00132 -0.00503
O15 0.00028 0.00119 -0.00107
O16 -0.00116 -0.00410 -0.00103
O17 0.00174 -0.00505 -0.00171
O18 -0.00015 0.00040 0.00016
O19 -0.00008 -0.00230 -0.00435
O20 0.01643 0.04712 -0.33932
O21 0.01781 -0.01923 0.00299
O22 0.00668 0.01121 -0.01071
O23 -0.00769 0.01744 -0.00527
O24 -0.01372 -0.02311 0.00124
O25 0.00005 -0.00476 0.00347
O26 0.00067 0.00661 0.00830
O27 0.00001 0.00087 0.00740
O28 -0.02212 -0.01631 0.03455
O29 0.01700 -0.01283 0.02493
O30 0.00110 0.00140 0.00727
O31 -0.00113 -0.00334 0.00500
O32 0.00018 -0.00078 0.00392
O33 0.00177 -0.00542 -0.00186
O34 -0.00072 -0.00265 0.00692
O35 0.00157 -0.00309 0.00190
O36 -0.00214 -0.00420 -0.00116
K1 -0.00074 0.00241 0.00004
K2 0.00321 -0.00250 0.00484
K3 0.00024 -0.00243 0.00112
K4 -0.00021 -0.00135 -0.00140
Ag1 0.00129 0.00114 -0.00043
Ag2 0.00032 0.00135 -0.00490
Sb1 0.00014 0.00300 -0.00905
Sb2 -0.01176 -0.04627 0.11936
Sb3 -0.00108 -0.01347 -0.00991
Sb4 0.00077 -0.01436 -0.00985
Sb5 -0.00142 0.00370 0.00070
Sb6 0.00008 0.00424 0.00242
Sb7 0.00363 0.00602 0.02223
Sb8 -0.00097 0.00014 0.02561
Sb9 -0.00543 0.00793 0.09653
Sb10 -0.00159 -0.00401 -0.01006
Sb11 0.00270 0.01817 -0.01636
Sb12 -0.00101 0.01456 -0.01612
Hg1 -0.00096 0.00110 -0.00164
Hg2 -0.00324 0.00492 -0.00265
Hg3 -0.00028 0.00034 0.00066
Hg4 -0.00137 -0.00156 -0.00530
Tl1 0.00122 0.00201 0.01189
Tl2 -0.00076 -0.00237 -0.00377

O20 moved by 0.00432 0.00612 -0.01300
O1 -0.00018 -0.00183 -0.00275
O2 0.00015 0.00358 -0.00867
O3 0.01326 -0.01467 -0.02282
O4 0.00017 0.00037 -0.00556
O5 -0.00046 0.00150 -0.00542
O6 -0.01808 -0.01553 -0.01766
O7 0.00064 -0.00239 -0.00213
O8 0.00071 -0.00027 -0.00186
O9 0.00097 -0.00232 -0.00271
O10 -0.00113 -0.00074 0.00397
O11 0.00192 -0.00258 0.00242
O12 -0.00026 -0.00313 -0.00404
O13 0.00139 0.00114 0.00512
O14 0.00012 0.00319 0.00420
O15 0.00276 -0.00107 0.00174
O16 0.00187 0.00394 0.00041
O17 -0.00066 0.00250 -0.00027
O18 -0.00058 0.00074 0.00280
O19 -0.00219 0.00042 0.00332
O20 -0.01790 -0.05704 0.34789
O21 -0.01466 0.02068 0.00091
O22 -0.00502 -0.00884 0.01166
O23 0.00914 -0.01985 0.00779
O24 0.01804 0.02353 -0.00416
O25 -0.00066 0.00315 -0.00425
O26 -0.00036 -0.00265 -0.00765
O27 0.00096 -0.00215 -0.00587
O28 0.02020 0.01698 -0.03688
O29 -0.01586 0.01270 -0.02584
O30 -0.00033 -0.00178 -0.00753
O31 0.00070 0.00099 -0.00668
O32 0.00025 0.00119 -0.00380
O33 -0.00242 0.00359 -0.00060
O34 0.00009 0.00446 -0.00255
O35 -0.00022 0.00318 -0.00710
O36 0.00272 0.00477 0.00087
K1 -0.00053 -0.00123 -0.00123
K2 -0.00243 0.00429 -0.00658
K3 -0.00118 0.00152 -0.00069
K4 -0.00108 0.00119 0.00252
Ag1 -0.00327 0.00021 -0.00093
Ag2 -0.00181 -0.00307 0.00224
Sb1 0.00199 -0.00325 0.00966
Sb2 0.01499 0.05444 -0.13836
Sb3 0.00223 0.01019 0.00972
Sb4 -0.00322 0.01299 0.01240
Sb5 -0.00243 0.00132 -0.00468
Sb6 -0.00109 -0.00479 0.00019
Sb7 -0.00047 -0.00950 -0.02318
Sb8 -0.00038 -0.00355 -0.02251
Sb9 0.00462 -0.00580 -0.09035
Sb10 -0.00082 0.00449 0.00868
Sb11 -0.00301 -0.01557 0.01914
Sb12 0.00339 -0.01293 0.01513
Hg1 -0.00057 -0.00201 0.00356
Hg2 -0.00029 -0.00122 0.00529
Hg3 0.00007 -0.00120 0.00180
Hg4 -0.00107 0.00105 0.00281
Tl1 0.00015 -0.00364 -0.01263
Tl2 0.00113 0.00031 0.00163

O21 moved by 0.01500 0.00000 0.00000
O1 0.00036 0.00058 -0.00153
O2 0.00604 -0.00644 -0.02034
O3 0.00396 -0.00572 -0.00266
O4 -0.00139 -0.00151 -0.00167
O5 0.00320 -0.00007 -0.00161
O6 -0.01033 -0.00566 -0.00182
O7 -0.00031 0.00142 -0.00015
O8 0.00113 -0.00014 0.00293
O9 0.00024 0.00014 0.00037
O10 -0.00081 -0.00186 0.00349
O11 0.00133 -0.00062 0.00018
O12 0.00050 -0.00088 -0.00086
O13 0.03405 -0.01157 -0.01461
O14 0.00160 -0.00001 -0.00133
O15 0.00059 -0.00107 -0.00145
O16 0.00378 0.00148 0.00037
O17 0.00684 -0.02359 0.00134
O18 0.00161 -0.00132 0.00042
O19 -0.00103 0.01283 0.00663
O20 0.00330 -0.01182 0.01489
O21 -0.17814 0.12131 0.05097
O22 0.00490 0.00411 0.00177
O23 -0.00665 0.00326 0.00019
O24 0.03468 0.00526 0.00328
O25 -0.00051 -0.00143 0.00066
O26 -0.00010 0.00254 0.00012
O27 -0.00035 -0.00092 0.00180
O28 -0.00222 -0.00044 0.00028
O29 0.00188 -0.00133 0.00226
O30 0.00087 -0.00022 0.00050
O31 0.00006 -0.00139 -0.00066
O32 0.00035 0.00016 -0.00050
O33 0.00020 -0.00181 -0.00152
O34 0.00315 0.00162 0.00110
O35 -0.00125 0.00108 -0.00425
O36 0.00005 -0.00010 -0.00063
K1 -0.00036 0.00059 -0.00095
K2 -0.00058 0.00204 -0.00091
K3 -0.00082 -0.00146 0.00113
K4 -0.00058 -0.00012 0.00097
Ag1 -0.00073 0.00363 -0.00311
Ag2 -0.00307 -0.00296 0.00106
Sb1 0.00104 0.00323 0.01108
Sb2 0.08208 -0.05036 -0.01345
Sb3 0.00317 0.00233 0.00222
Sb4 -0.00348 0.00127 0.00356
Sb5 -0.00927 0.00758 -0.00432
Sb6 -0.00088 0.00150 0.00312
Sb7 -0.02041 -0.00757 -0.01373
Sb8 0.03542 -0.02420 -0.01645
Sb9 0.00116 -0.00729 -0.01349
Sb10 -0.00126 0.00089 -0.00141
Sb11 -0.00022 0.00242 0.00057
Sb12 0.00151 0.00173 -0.00176
Hg1 -0.00254 -0.00332 0.00100
Hg2 0.00413 -0.00212 0.00632
Hg3 0.00200 -0.00284 0.00266
Hg4 -0.00115 -0.00024 -0.00056
Tl1 0.00301 0.00056 -0.00078
Tl2 0.00029 -0.00118 -0.00076

O21 moved by -0.01500 0.00000 0.00000
O1 0.00039 0.00140 -0.00032
O2 -0.00490 0.00640 0.02205
O3 -0.00570 0.00498 0.00231
O4 0.00147 0.00047 0.00109
O5 -0.00246 0.00053 0.00084
O6 0.00423 0.00409 0.00475
O7 0.00025 -0.00072 0.00076
O8 0.00024 -0.00038 0.00015
O9 -0.00064 0.00092 0.00072
O10 0.00246 0.00501 -0.00008
O11 -0.00088 0.00119 0.00029
O12 0.00146 -0.00023 -0.00073
O13 -0.03496 0.01231 0.01479
O14 -0.00107 0.00181 0.00048
O15 0.00248 0.00118 0.00207
O16 -0.00310 -0.00163 -0.00101
O17 -0.00556 0.02105 -0.00332
O18 -0.00235 0.00254 0.00255
O19 -0.00152 -0.01465 -0.00769
O20 -0.00436 0.01033 -0.01470
O21 0.17673 -0.11437 -0.04499
O22 -0.00313 -0.00145 -0.00067
O23 0.00790 -0.00548 0.00222
O24 -0.02989 -0.00541 -0.00609
O25 -0.00015 -0.00016 -0.00144
O26 0.00038 0.00144 0.00062
O27 0.00132 -0.00036 -0.00028
O28 0.00097 0.00143 -0.00356
O29 -0.00110 0.00123 -0.00336
O30 -0.00012 -0.00017 -0.00082
O31 -0.00043 -0.00095 -0.00103
O32 0.00009 0.00025 0.00064
O33 -0.00085 0.00000 -0.00089
O34 -0.00375 0.00020 0.00325
O35 0.00258 -0.00096 -0.00097
O36 0.00056 0.00071 0.00038
K1 -0.00090 0.00060 -0.00023
K2 0.00144 -0.00039 -0.00076
K3 -0.00017 0.00058 -0.00073
K4 -0.00072 -0.00003 0.00014
Ag1 -0.00174 -0.00252 0.00173
Ag2 0.00156 0.00122 -0.00372
Sb1 0.00107 -0.00344 -0.01047
Sb2 -0.07398 0.04706 0.00792
Sb3 -0.00203 -0.00564 -0.00247
Sb4 0.00105 -0.00274 -0.00111
Sb5 0.00536 -0.00247 0.00039
Sb6 -0.00018 -0.00207 -0.00056
Sb7 0.02372 0.00377 0.01306
Sb8 -0.03664 0.02093 0.02000
Sb9 -0.00239 0.00585 0.01246
Sb10 -0.00113 -0.00039 -0.00001
Sb11 -0.00010 0.00009 0.00225
Sb12 0.00085 -0.00011 0.00071
Hg1 0.00101 0.00239 0.00088
Hg2 -0.00769 0.00601 -0.00400
Hg3 -0.00218 0.00200 -0.00024
Hg4 -0.00129 -0.00027 -0.00194
Tl1 -0.00152 -0.00209 0.00006
Tl2 0.00008 -0.00089 -0.00143

O21 moved by -0.00003 0.01500 0.00000
O1 -0.00229 0.00471 0.00086
O2 -0.00542 -0.00081 0.01752
O3 -0.00662 0.00275 0.00147
O4 0.00057 -0.00070 0.00378
O5 -0.00074 0.00059 0.00121
O6 -0.00058 0.03453 0.02023
O7 0.00237 0.00111 0.00222
O8 0.00032 -0.00001 -0.00282
O9 -0.00085 0.00235 0.00138
O10 0.00445 0.01181 -0.00146
O11 -0.00055 0.00328 -0.00057
O12 0.00151 0.00100 -0.00006
O13 -0.01602 -0.00276 0.00243
O14 -0.00082 0.00635 0.00177
O15 -0.00006 0.00370 0.00546
O16 -0.00044 -0.00054 -0.00204
O17 -0.02055 0.03962 -0.00514
O18 0.00164 0.00275 0.00451
O19 0.01858 0.01077 0.00968
O20 -0.01187 0.00949 -0.02189
O21 0.11829 -0.22697 -0.11429
O22 -0.00162 -0.00401 0.00172
O23 0.00493 -0.01177 0.00355
O24 -0.00384 -0.01224 -0.00711
O25 -0.00030 -0.00051 -0.00057
O26 0.00054 0.00128 0.00133
O27 0.00038 -0.00158 -0.00069
O28 0.00064 0.00040 -0.00476
O29 -0.00155 0.00129 -0.00431
O30 0.00059 -0.00092 -0.00188
O31 -0.00039 -0.00172 -0.00211
O32 0.00006 0.00073 0.00300
O33 -0.00083 0.00081 -0.00033
O34 -0.00216 -0.00078 0.00417
O35 0.00189 -0.00133 -0.00062
O36 0.00067 0.00228 0.00019
K1 -0.00068 -0.00137 -0.00189
K2 0.00138 -0.00155 -0.00054
K3 -0.00036 0.00084 0.00031
K4 -0.00056 -0.00017 -0.00054
Ag1 -0.00164 0.00398 0.00111
Ag2 0.00048 0.00150 -0.00113
Sb1 0.00117 -0.00208 -0.00958
Sb2 -0.04460 0.06998 0.01290
Sb3 -0.00438 -0.01521 -0.01210
Sb4 0.00048 -0.00542 -0.00088
Sb5 0.00866 -0.01322 0.00343
Sb6 -0.00012 -0.00554 -0.00265
Sb7 -0.00325 0.00854 0.00262
Sb8 -0.01983 0.07665 0.06081
Sb9 -0.00301 0.01259 0.01393
Sb10 -0.00133 -0.00177 0.00055
Sb11 -0.00040 0.00129 0.00274
Sb12 0.00147 0.00036 0.00077
Hg1 0.00015 0.00241 0.00096
Hg2 -0.00452 0.00530 0.00482
Hg3 -0.00423 -0.00484 0.00727
Hg4 -0.00089 0.00009 0.00092
Tl1 -0.00371 -0.00604 0.00336
Tl2 -0.00019 -0.00126 -0.00302

O21 moved by 0.00003 -0.01500 0.00000
O1 0.00311 -0.00275 -0.00274
O2 0.00651 0.00100 -0.01538
O3 0.00482 -0.00345 -0.00181
O4 -0.00047 -0.00026 -0.00441
O5 0.00147 -0.00006 -0.00197
O6 -0.00548 -0.03713 -0.01780
O7 -0.00248 -0.00035 -0.00162
O8 0.00101 -0.00051 0.00580
O9 0.00046 -0.00128 -0.00030
O10 -0.00281 -0.00862 0.00484
O11 0.00100 -0.00270 0.00104
O12 0.00045 -0.00209 -0.00155
O13 0.01565 0.00300 -0.00287
O14 0.00132 -0.00450 -0.00253
O15 0.00311 -0.00361 -0.00483
O16 0.00107 0.00027 0.00141
O17 0.02103 -0.04089 0.00303
O18 -0.00233 -0.00158 -0.00153
O19 -0.02041 -0.01243 -0.01049
O20 0.01114 -0.01099 0.02224
O21 -0.11801 0.22783 0.11448
O22 0.00345 0.00669 -0.00068
O23 -0.00363 0.00945 -0.00106
O24 0.00748 0.01201 0.00425
O25 -0.00036 -0.00110 -0.00019
O26 -0.00026 0.00270 -0.00058
O27 0.00059 0.00027 0.00221
O28 -0.00189 0.00057 0.00149
O29 0.00234 -0.00139 0.00322
O30 0.00016 0.00050 0.00155
O31 0.00002 -0.00062 0.00041
O32 0.00037 -0.00031 -0.00283
O33 0.00018 -0.00262 -0.00205
O34 0.00156 0.00257 0.00023
O35 -0.00055 0.00142 -0.00457
O36 -0.00005 -0.00165 -0.00043
K1 -0.00058 0.00254 0.00068
K2 -0.00052 0.00317 -0.00113
K3 -0.00062 -0.00173 0.00010
K4 -0.00074 0.00001 0.00164
Ag1 -0.00038 -0.00265 -0.00250
Ag2 -0.00196 -0.00318 -0.00157
Sb1 0.00089 0.00181 0.01008
Sb2 0.05298 -0.07098 -0.01808
Sb3 0.00559 0.01190 0.01204
Sb4 -0.00293 0.00387 0.00336
Sb5 -0.01232 0.01818 -0.00729
Sb6 -0.00092 0.00497 0.00514
Sb7 0.00630 -0.01189 -0.00312
Sb8 0.01668 -0.07641 -0.05191
Sb9 0.00171 -0.01405 -0.01496
Sb10 -0.00105 0.00228 -0.00192
Sb11 0.00008 0.00126 0.00004
Sb12 0.00090 0.00130 -0.00184
Hg1 -0.00167 -0.00335 0.00095
Hg2 0.00088 -0.00154 -0.00226
Hg3 0.00396 0.00399 -0.00475
Hg4 -0.00156 -0.00059 -0.00339
Tl1 0.00523 0.00454 -0.00413
Tl2 0.00055 -0.00082 0.00082

O21 moved by -0.00432 -0.00612 0.01300
O1 0.00061 0.00073 -0.00118
O2 -0.01158 0.01087 0.02485
O3 -0.00102 0.00026 -0.00256
O4 0.00174 0.00185 0.00067
O5 -0.00030 0.00416 0.00050
O6 -0.00006 0.00212 -0.00242
O7 -0.00028 0.00207 -0.00088
O8 0.00003 -0.00004 0.00065
O9 -0.00086 0.00140 0.00182
O10 0.00138 0.00162 0.00011
O11 -0.00018 0.00069 -0.00091
O12 0.00169 0.00017 0.00046
O13 -0.02180 0.01046 0.00467
O14 0.00028 -0.00025 -0.00227
O15 0.00026 0.00481 0.00290
O16 0.00065 0.00157 -0.00354
O17 0.00477 -0.00825 -0.00810
O18 -0.00078 0.00342 0.00346
O19 0.00192 0.00143 -0.00694
O20 0.01115 -0.01450 0.00229
O21 0.04696 -0.04097 -0.12768
O22 0.00192 0.00209 0.00078
O23 0.00474 -0.00116 0.02587
O24 -0.00824 -0.00183 -0.01016
O25 -0.00050 -0.00207 0.00196
O26 0.00164 0.00113 0.00674
O27 0.00074 -0.00163 0.00195
O28 -0.00182 -0.00344 0.00154
O29 0.00164 -0.00256 0.00227
O30 -0.00025 -0.00154 0.00173
O31 0.00003 -0.00216 0.00116
O32 0.00031 0.00114 0.00355
O33 -0.00036 -0.00055 0.00019
O34 0.00001 -0.00155 0.00759
O35 0.00196 -0.00170 -0.00064
O36 0.00025 0.00046 0.00194
K1 -0.00069 0.00014 -0.00107
K2 0.00010 0.00161 -0.00013
K3 0.00094 0.00099 -0.00160
K4 -0.00013 -0.00124 -0.00200
Ag1 0.00147 0.00321 0.00093
Ag2 -0.00025 0.00101 -0.00047
Sb1 -0.00237 -0.00538 -0.01171
Sb2 -0.01607 0.00522 0.03202
Sb3 0.00042 -0.00326 0.00081
Sb4 -0.00052 -0.00337 0.00336
Sb5 -0.00351 0.00289 0.00018
Sb6 -0.00009 -0.00350 -0.00155
Sb7 0.00917 -0.00466 0.00817
Sb8 -0.01460 0.01466 0.06257
Sb9 -0.01176 0.00967 -0.01196
Sb10 -0.00075 0.00218 -0.00479
Sb11 0.00047 0.00582 -0.00594
Sb12 0.00105 0.00400 -0.00576
Hg1 -0.00039 -0.00396 0.00044
Hg2 -0.00048 0.00513 0.00776
Hg3 0.00087 0.00055 0.00326
Hg4 -0.00169 -0.00023 -0.00263
Tl1 0.00275 0.00251 0.00127
Tl2 -0.00055 -0.00227 -0.00358

O21 moved by 0.00432 0.00612 -0.01300
O1 0.00011 0.00127 -0.00064
O2 0.01305 -0.01113 -0.02325
O3 -0.00080 -0.00099 0.00223
O4 -0.00168 -0.00290 -0.00121
O5 0.00104 -0.00373 -0.00125
O6 -0.00595 -0.00344 0.00551
O7 0.00026 -0.00136 0.00153
O8 0.00133 -0.00049 0.00242
O9 0.00047 -0.00033 -0.00071
O10 0.00029 0.00158 0.00329
O11 0.00063 -0.00011 0.00139
O12 0.00027 -0.00126 -0.00204
O13 0.02102 -0.00991 -0.00500
O14 0.00024 0.00206 0.00140
O15 0.00278 -0.00468 -0.00226
O16 0.00002 -0.00179 0.00290
O17 -0.00369 0.00575 0.00612
O18 0.00005 -0.00222 -0.00049
O19 -0.00421 -0.00342 0.00576
O20 -0.01201 0.01305 -0.00251
O21 -0.04215 0.03960 0.13061
O22 -0.00009 0.00058 0.00025
O23 -0.00330 -0.00112 -0.02252
O24 0.01194 0.00152 0.00736
O25 -0.00015 0.00048 -0.00275
O26 -0.00132 0.00283 -0.00592
O27 0.00023 0.00032 -0.00041
O28 0.00058 0.00438 -0.00485
O29 -0.00088 0.00248 -0.00341
O30 0.00101 0.00114 -0.00205
O31 -0.00042 -0.00018 -0.00287
O32 0.00012 -0.00072 -0.00339
O33 -0.00029 -0.00125 -0.00260
O34 -0.00064 0.00337 -0.00326
O35 -0.00064 0.00181 -0.00454
O36 0.00036 0.00016 -0.00220
K1 -0.00057 0.00104 -0.00012
K2 0.00077 0.00001 -0.00153
K3 -0.00189 -0.00186 0.00199
K4 -0.00116 0.00107 0.00309
Ag1 -0.00342 -0.00182 -0.00229
Ag2 -0.00123 -0.00273 -0.00226
Sb1 0.00453 0.00516 0.01229
Sb2 0.01868 -0.00236 -0.03546
Sb3 0.00070 -0.00015 -0.00116
Sb4 -0.00191 0.00188 -0.00097
Sb5 -0.00034 0.00215 -0.00410
Sb6 -0.00094 0.00291 0.00412
Sb7 -0.00590 0.00114 -0.00861
Sb8 0.01276 -0.01592 -0.05807
Sb9 0.01024 -0.01081 0.01105
Sb10 -0.00165 -0.00168 0.00334
Sb11 -0.00079 -0.00331 0.00878
Sb12 0.00130 -0.00238 0.00472
Hg1 -0.00116 0.00307 0.00144
Hg2 -0.00341 -0.00126 -0.00565
Hg3 -0.00107 -0.00140 -0.00083
Hg4 -0.00074 -0.00027 0.00015
Tl1 -0.00128 -0.00402 -0.00195
Tl2 0.00091 0.00019 0.00138

O22 moved by 0.01500 0.00000 0.00000
O1 0.00040 0.00096 -0.00102
O2 0.00013 -0.00068 0.00000
O3 -0.00193 -0.00071 0.00075
O4 -0.00071 -0.00134 -0.00019
O5 0.00062 -0.00049 0.00008
O6 -0.00158 -0.00001 0.00338
O7 0.00010 0.00008 0.00036
O8 0.00063 0.00020 0.00028
O9 0.00089 -0.00081 -0.00160
O10 0.00131 0.00241 0.00081
O11 -0.00021 0.00109 -0.00049
O12 -0.00012 -0.00153 -0.00212
O13 0.03580 0.00819 -0.01388
O14 0.00136 0.00268 -0.00226
O15 0.00548 -0.00165 0.00082
O16 -0.00049 0.00150 -0.00314
O17 0.00241 0.00115 -0.00337
O18 0.00707 0.02330 0.00400
O19 -0.00492 -0.00934 0.00691
O20 0.00274 0.00807 0.01177
O21 0.00581 -0.00198 0.00317
O22 -0.19949 -0.12229 0.06007
O23 0.03713 -0.00604 0.00726
O24 -0.00557 -0.00463 -0.00592
O25 -0.00068 -0.00002 -0.00051
O26 0.00288 0.00761 -0.01774
O27 -0.00084 0.00064 0.00006
O28 0.00536 0.00436 -0.00339
O29 -0.00440 0.00273 -0.00279
O30 0.00182 0.00158 -0.00096
O31 -0.00010 -0.00181 -0.00001
O32 0.00057 0.00072 0.00260
O33 -0.00163 0.00327 0.00073
O34 0.00013 0.00145 0.00216
O35 0.00035 0.00042 -0.00254
O36 0.00096 0.00130 0.00021
K1 0.00013 0.00061 -0.00057
K2 0.00142 -0.00003 -0.00072
K3 0.01448 -0.00735 0.00410
K4 -0.00297 0.00074 0.00096
Ag1 -0.00148 0.00269 0.00139
Ag2 -0.00086 -0.00112 -0.00048
Sb1 0.00109 0.00017 -0.00086
Sb2 0.00528 0.00876 -0.01158
Sb3 0.00018 -0.00202 -0.00009
Sb4 -0.00116 0.00007 0.00196
Sb5 -0.00206 0.00056 0.00058
Sb6 -0.00910 -0.00727 -0.00149
Sb7 0.03452 0.02092 -0.01724
Sb8 -0.02184 0.00632 -0.01291
Sb9 0.09112 0.06458 -0.01500
Sb10 0.00015 -0.00322 0.00793
Sb11 -0.00196 -0.00104 0.00169
Sb12 0.00318 -0.00273 0.00059
Hg1 -0.00067 -0.00024 0.00107
Hg2 -0.00197 0.00186 0.00183
Hg3 0.00004 -0.00026 0.00040
Hg4 -0.00127 -0.00036 -0.00145
Tl1 -0.00159 -0.00225 -0.00021
Tl2 0.00407 0.00024 -0.00343

O22 moved by -0.01500 0.00000 0.00000
O1 0.00035 0.00103 -0.00082
O2 0.00096 0.00068 0.00221
O3 0.00017 -0.00005 -0.00110
O4 0.00080 0.00034 -0.00040
O5 0.00011 0.00098 -0.00083
O6 -0.00442 -0.00149 -0.00047
O7 -0.00015 0.00064 0.00026
O8 0.00073 -0.00071 0.00281
O9 -0.00130 0.00190 0.00273
O10 0.00034 0.00076 0.00259
O11 0.00066 -0.00052 0.00098
O12 0.00210 0.00046 0.00056
O13 -0.03559 -0.00762 0.01302
O14 -0.00085 -0.00088 0.00140
O15 -0.00248 0.00188 -0.00014
O16 0.00115 -0.00177 0.00256
O17 -0.00129 -0.00370 0.00136
O18 -0.00795 -0.02201 -0.00104
O19 0.00287 0.00747 -0.00796
O20 -0.00370 -0.00950 -0.01214
O21 -0.00222 0.00307 0.00056
O22 0.20586 0.13202 -0.06155
O23 -0.03696 0.00387 -0.00469
O24 0.00938 0.00442 0.00333
O25 0.00003 -0.00159 -0.00026
O26 -0.00263 -0.00369 0.01899
O27 0.00183 -0.00195 0.00148
O28 -0.00655 -0.00340 0.00009
O29 0.00528 -0.00288 0.00168
O30 -0.00109 -0.00200 0.00066
O31 -0.00027 -0.00056 -0.00166
O32 -0.00016 -0.00029 -0.00244
O33 0.00099 -0.00510 -0.00315
O34 -0.00077 0.00034 0.00223
O35 0.00100 -0.00034 -0.00263
O36 -0.00036 -0.00069 -0.00046
K1 -0.00140 0.00058 -0.00062
K2 -0.00056 0.00167 -0.00094
K3 -0.01438 0.00584 -0.00330
K4 0.00168 -0.00093 0.00010
Ag1 -0.00043 -0.00132 -0.00272
Ag2 -0.00061 -0.00056 -0.00225
Sb1 0.00103 -0.00041 0.00136
Sb2 -0.00244 -0.00615 0.00817
Sb3 0.00097 -0.00135 -0.00015
Sb4 -0.00127 -0.00160 0.00045
Sb5 -0.00176 0.00449 -0.00450
Sb6 0.00814 0.00673 0.00407
Sb7 -0.03166 -0.02410 0.01644
Sb8 0.02044 -0.01012 0.01647
Sb9 -0.09741 -0.07256 0.01621
Sb10 -0.00255 0.00375 -0.00945
Sb11 0.00165 0.00362 0.00108
Sb12 -0.00081 0.00442 -0.00166
Hg1 -0.00085 -0.00065 0.00084
Hg2 -0.00157 0.00185 0.00081
Hg3 -0.00026 -0.00058 0.00203
Hg4 -0.00118 -0.00014 -0.00106
Tl1 0.00309 0.00076 -0.00048
Tl2 -0.00368 -0.00233 0.00129

O22 moved by -0.00003 0.01500 0.00000
O1 0.00062 0.00114 -0.00076
O2 0.00026 -0.00068 0.00020
O3 -0.00232 -0.00056 0.00208
O4 0.00131 -0.00093 0.00304
O5 0.00093 -0.00055 0.00073
O6 -0.00118 0.00043 0.00596
O7 0.00002 0.00009 0.00106
O8 0.00074 0.00040 -0.00157
O9 0.00118 -0.00151 -0.00240
O10 0.00147 0.00356 0.00085
O11 -0.00045 0.00202 -0.00067
O12 -0.00015 -0.00297 -0.00236
O13 0.01672 -0.00235 -0.00519
O14 0.00203 0.00576 -0.00338
O15 0.00376 -0.00082 0.00121
O16 0.00143 0.00316 -0.00624
O17 -0.00184 0.00059 -0.00463
O18 0.02169 0.03939 0.00583
O19 -0.01592 0.00794 -0.01462
O20 0.01146 0.00825 0.01953
O21 0.00454 -0.00478 0.00119
O22 -0.12402 -0.24709 0.13872
O23 0.00672 -0.01522 0.00801
O24 -0.00261 -0.01157 -0.00415
O25 0.00210 0.00314 -0.00225
O26 0.00627 0.00233 -0.01882
O27 -0.00062 -0.00061 -0.00421
O28 0.00446 0.00515 -0.00323
O29 -0.00298 0.03129 -0.02024
O30 0.00184 0.00110 -0.00275
O31 -0.00213 0.00069 -0.00324
O32 0.00139 0.00198 0.00432
O33 -0.00449 0.01051 0.00302
O34 0.00053 0.00279 0.00117
O35 0.00007 0.00203 -0.00346
O36 0.00133 0.00367 0.00103
K1 0.00058 -0.00305 -0.00179
K2 0.00150 -0.00292 -0.00239
K3 -0.00615 0.00645 -0.00334
K4 -0.00126 0.00210 0.00020
Ag1 -0.00099 0.00234 0.00009
Ag2 -0.00083 -0.00087 0.00015
Sb1 0.00022 -0.00244 -0.00122
Sb2 0.00480 0.01425 -0.01691
Sb3 0.00038 -0.00185 -0.00206
Sb4 -0.00109 -0.00032 0.00116
Sb5 -0.00236 -0.00249 0.00263
Sb6 -0.01289 -0.01687 -0.00501
Sb7 0.02906 0.08935 -0.07302
Sb8 0.00124 0.00871 -0.00361
Sb9 0.05542 0.08385 -0.01826
Sb10 -0.00057 -0.00208 0.01135
Sb11 -0.00215 -0.00458 0.00397
Sb12 0.00640 -0.01439 0.01243
Hg1 -0.00029 -0.00086 0.00082
Hg2 -0.00176 0.00209 0.00264
Hg3 -0.00025 -0.00295 0.00664
Hg4 -0.00082 0.00015 0.00179
Tl1 -0.00209 -0.00409 -0.00183
Tl2 -0.00021 0.00267 -0.00825

O22 moved by 0.00003 -0.01500 0.00000
O1 0.00013 0.00086 -0.00109
O2 0.00083 0.00069 0.00202
O3 0.00056 -0.00020 -0.00245
O4 -0.00123 -0.00009 -0.00361
O5 -0.00019 0.00103 -0.00148
O6 -0.00482 -0.00193 -0.00305
O7 -0.00006 0.00064 -0.00044
O8 0.00062 -0.00091 0.00464
O9 -0.00159 0.00259 0.00350
O10 0.00019 -0.00038 0.00254
O11 0.00089 -0.00144 0.00114
O12 0.00212 0.00188 0.00078
O13 -0.01705 0.00259 0.00479
O14 -0.00147 -0.00391 0.00244
O15 -0.00068 0.00092 -0.00056
O16 -0.00077 -0.00346 0.00567
O17 0.00290 -0.00319 0.00264
O18 -0.02185 -0.03705 -0.00274
O19 0.01336 -0.00969 0.01329
O20 -0.01271 -0.00971 -0.02006
O21 -0.00101 0.00590 0.00263
O22 0.12960 0.25027 -0.13370
O23 -0.00519 0.01303 -0.00535
O24 0.00641 0.01128 0.00154
O25 -0.00283 -0.00477 0.00151
O26 -0.00601 0.00181 0.01974
O27 0.00159 -0.00066 0.00579
O28 -0.00566 -0.00412 -0.00009
O29 0.00390 -0.03231 0.01957
O30 -0.00108 -0.00149 0.00244
O31 0.00182 -0.00301 0.00157
O32 -0.00094 -0.00157 -0.00409
O33 0.00386 -0.01232 -0.00541
O34 -0.00117 -0.00101 0.00323
O35 0.00128 -0.00195 -0.00169
O36 -0.00072 -0.00305 -0.00128
K1 -0.00181 0.00422 0.00059
K2 -0.00063 0.00456 0.00076
K3 0.00536 -0.00739 0.00385
K4 -0.00003 -0.00225 0.00091
Ag1 -0.00093 -0.00099 -0.00145
Ag2 -0.00064 -0.00082 -0.00287
Sb1 0.00190 0.00219 0.00169
Sb2 -0.00191 -0.01171 0.01350
Sb3 0.00077 -0.00151 0.00183
Sb4 -0.00134 -0.00120 0.00129
Sb5 -0.00148 0.00754 -0.00651
Sb6 0.01170 0.01626 0.00754
Sb7 -0.02354 -0.08855 0.06588
Sb8 -0.00250 -0.01205 0.00686
Sb9 -0.06343 -0.09024 0.01945
Sb10 -0.00180 0.00256 -0.01276
Sb11 0.00186 0.00709 -0.00118
Sb12 -0.00407 0.01610 -0.01364
Hg1 -0.00123 -0.00003 0.00108
Hg2 -0.00178 0.00163 -0.00002
Hg3 0.00003 0.00209 -0.00415
Hg4 -0.00163 -0.00065 -0.00429
Tl1 0.00358 0.00256 0.00113
Tl2 0.00058 -0.00464 0.00612

O22 moved by -0.00432 -0.00612 0.01300
O1 0.00058 0.00122 0.00023
O2 0.00233 0.00207 0.00718
O3 -0.00048 0.00315 0.00075
O4 0.00209 0.00119 0.00129
O5 -0.00017 0.00172 0.00031
O6 -0.00317 0.00003 0.00039
O7 -0.00051 0.00155 0.00134
O8 0.00057 -0.00151 0.00634
O9 -0.00320 0.00390 0.00680
O10 0.00032 -0.00015 0.00351
O11 0.00071 -0.00126 0.00209
O12 0.00324 0.00187 0.00388
O13 -0.03298 -0.00583 0.00715
O14 -0.00085 -0.00236 0.00022
O15 -0.00038 -0.00022 -0.00280
O16 -0.00138 -0.00668 0.00691
O17 0.00231 -0.00515 0.00379
O18 -0.01390 -0.02442 -0.00662
O19 0.01408 -0.01008 0.00757
O20 0.00029 0.00215 -0.01629
O21 0.00056 0.00447 0.00292
O22 0.16435 0.25413 -0.23360
O23 -0.01759 0.01174 -0.01350
O24 0.00745 0.00875 0.02590
O25 -0.00268 -0.00384 0.00133
O26 -0.01671 -0.00893 0.04226
O27 0.00330 -0.00279 0.00584
O28 -0.00578 -0.00432 -0.00228
O29 0.00564 -0.03008 0.01292
O30 -0.00322 -0.00422 0.00314
O31 0.00183 -0.00276 0.00111
O32 0.00029 -0.00022 -0.00361
O33 0.00358 -0.01044 -0.00526
O34 -0.00109 -0.00109 0.00416
O35 0.00152 -0.00151 -0.00052
O36 -0.00059 -0.00228 -0.00172
K1 -0.00116 0.00275 0.00154
K2 -0.00017 0.00234 0.00100
K3 0.00193 -0.00519 0.00447
K4 0.00114 -0.00250 0.00064
Ag1 0.00134 -0.00257 -0.00350
Ag2 0.00023 0.00071 -0.00565
Sb1 0.00034 -0.00148 -0.00235
Sb2 -0.01120 -0.01746 0.00121
Sb3 0.00038 -0.00300 -0.00423
Sb4 -0.00043 -0.00422 -0.00408
Sb5 -0.00129 0.00889 -0.00702
Sb6 0.00787 0.01241 0.00865
Sb7 -0.03773 -0.10017 0.12283
Sb8 0.00443 -0.00992 0.01528
Sb9 -0.06394 -0.07426 0.04490
Sb10 -0.00270 0.00837 -0.02313
Sb11 0.00257 0.00752 -0.00003
Sb12 -0.00384 0.01456 -0.01200
Hg1 -0.00088 -0.00135 -0.00066
Hg2 -0.00234 0.00229 -0.00138
Hg3 -0.00021 0.00251 -0.00444
Hg4 -0.00178 -0.00029 -0.00496
Tl1 0.00190 0.00052 0.00156
Tl2 -0.00483 -0.00824 -0.00185

O22 moved by 0.00432 0.00612 -0.01300
O1 0.00015 0.00078 -0.00207
O2 -0.00130 -0.00211 -0.00506
O3 -0.00129 -0.00396 -0.00110
O4 -0.00204 -0.00222 -0.00188
O5 0.00091 -0.00125 -0.00107
O6 -0.00281 -0.00152 0.00260
O7 0.00048 -0.00083 -0.00071
O8 0.00080 0.00101 -0.00329
O9 0.00276 -0.00278 -0.00566
O10 0.00134 0.00335 -0.00011
O11 -0.00026 0.00185 -0.00161
O12 -0.00124 -0.00293 -0.00546
O13 0.03361 0.00630 -0.00779
O14 0.00138 0.00421 -0.00109
O15 0.00343 0.00038 0.00351
O16 0.00204 0.00643 -0.00749
O17 -0.00124 0.00262 -0.00584
O18 0.01337 0.02610 0.00991
O19 -0.01677 0.00838 -0.00870
O20 -0.00110 -0.00323 0.01641
O21 0.00302 -0.00343 0.00087
O22 -0.16147 -0.25850 0.24672
O23 0.01919 -0.01405 0.01615
O24 -0.00382 -0.00933 -0.02957
O25 0.00201 0.00225 -0.00211
O26 0.01642 0.01270 -0.04042
O27 -0.00229 0.00147 -0.00433
O28 0.00460 0.00537 -0.00106
O29 -0.00475 0.02958 -0.01407
O30 0.00392 0.00376 -0.00347
O31 -0.00219 0.00043 -0.00284
O32 0.00015 0.00063 0.00382
O33 -0.00424 0.00866 0.00286
O34 0.00046 0.00288 0.00021
O35 -0.00018 0.00161 -0.00468
O36 0.00120 0.00292 0.00146
K1 -0.00010 -0.00158 -0.00275
K2 0.00104 -0.00074 -0.00267
K3 -0.00297 0.00437 -0.00414
K4 -0.00243 0.00234 0.00048
Ag1 -0.00331 0.00398 0.00217
Ag2 -0.00171 -0.00244 0.00299
Sb1 0.00179 0.00126 0.00289
Sb2 0.01434 0.02044 -0.00489
Sb3 0.00077 -0.00041 0.00396
Sb4 -0.00200 0.00269 0.00651
Sb5 -0.00256 -0.00392 0.00312
Sb6 -0.00898 -0.01306 -0.00611
Sb7 0.04551 0.10930 -0.13653
Sb8 -0.00588 0.00654 -0.01217
Sb9 0.05643 0.06706 -0.04500
Sb10 0.00029 -0.00784 0.02164
Sb11 -0.00288 -0.00502 0.00290
Sb12 0.00621 -0.01295 0.01099
Hg1 -0.00064 0.00046 0.00258
Hg2 -0.00120 0.00143 0.00402
Hg3 0.00000 -0.00339 0.00694
Hg4 -0.00067 -0.00021 0.00248
Tl1 -0.00046 -0.00207 -0.00228
Tl2 0.00521 0.00619 -0.00024

O23 moved by 0.01500 0.00000 0.00000
O1 0.00049 0.00102 -0.00090
O2 0.00022 0.00062 0.00210
O3 0.00042 -0.00089 -0.00213
O4 0.00111 0.00033 -0.00035
O5 0.00003 0.00040 -0.00166
O6 -0.00447 -0.00093 0.00021
O7 -0.00014 0.00063 0.00034
O8 0.00069 -0.00061 0.00281
O9 -0.00170 0.00202 0.00159
O10 0.00040 0.00104 0.00281
O11 0.00083 -0.00070 0.00095
O12 0.00215 0.00064 0.00141
O13 0.03634 -0.00865 0.01391
O14 0.00171 -0.00046 0.00141
O15 0.00920 -0.02214 -0.00227
O16 0.00224 -0.00253 0.00184
O17 -0.00044 -0.00267 0.00186
O18 0.00381 0.00253 0.00085
O19 -0.00504 0.00712 -0.00766
O20 0.00202 -0.01070 -0.01375
O21 -0.00552 0.00485 0.00627
O22 0.03854 0.00745 -0.00561
O23 -0.20121 0.13335 -0.05369
O24 0.00613 0.00242 -0.00254
O25 -0.00084 -0.00151 -0.00025
O26 0.00370 -0.00381 0.01893
O27 0.00194 -0.00236 0.00171
O28 -0.00563 -0.00269 0.00075
O29 0.00635 -0.00405 0.00144
O30 -0.00094 -0.00150 0.00058
O31 -0.00011 -0.00083 -0.00145
O32 0.00167 -0.00072 -0.00234
O33 0.00059 -0.00205 -0.00146
O34 -0.00062 0.00033 0.00214
O35 0.00118 -0.00053 -0.00247
O36 -0.00099 -0.00385 -0.00224
K1 0.00050 0.00057 -0.00054
K2 -0.00046 0.00196 -0.00082
K3 0.00614 0.00206 -0.00114
K4 0.00288 -0.00314 -0.00165
Ag1 -0.00174 -0.00130 -0.00269
Ag2 -0.00078 -0.00083 -0.00168
Sb1 0.00026 0.00006 0.00164
Sb2 0.00432 -0.00624 0.00894
Sb3 0.00073 -0.00183 -0.00107
Sb4 -0.00135 -0.00086 0.00175
Sb5 -0.00211 0.00423 -0.00477
Sb6 -0.00984 0.00683 0.00391
Sb7 -0.01990 -0.00960 0.01447
Sb8 0.03376 -0.02455 0.01867
Sb9 0.09548 -0.06596 0.01459
Sb10 -0.00008 0.00354 -0.00969
Sb11 0.00179 0.00529 0.00045
Sb12 -0.00055 0.00323 -0.00106
Hg1 -0.00058 -0.00079 0.00064
Hg2 -0.00203 0.00220 0.00001
Hg3 0.00018 -0.00060 0.00202
Hg4 -0.00146 -0.00020 -0.00114
Tl1 0.00264 -0.00077 -0.00100
Tl2 -0.00187 -0.00389 -0.00304

O23 moved by -0.01500 0.00000 0.00000
O1 0.00025 0.00097 -0.00095
O2 0.00083 -0.00062 0.00010
O3 -0.00218 0.00011 0.00176
O4 -0.00101 -0.00134 -0.00022
O5 0.00069 0.00010 0.00090
O6 -0.00153 -0.00055 0.00271
O7 0.00010 0.00009 0.00028
O8 0.00067 0.00010 0.00028
O9 0.00127 -0.00093 -0.00047
O10 0.00126 0.00213 0.00059
O11 -0.00037 0.00127 -0.00047
O12 -0.00016 -0.00171 -0.00296
O13 -0.03723 0.00923 -0.01479
O14 -0.00118 0.00226 -0.00226
O15 -0.00598 0.02235 0.00294
O16 -0.00159 0.00235 -0.00248
O17 0.00155 0.00004 -0.00380
O18 -0.00449 -0.00126 0.00213
O19 0.00254 -0.00900 0.00661
O20 -0.00310 0.00926 0.01337
O21 0.00903 -0.00369 -0.00219
O22 -0.03555 -0.00460 0.00656
O23 0.19729 -0.12881 0.05384
O24 -0.00240 -0.00271 -0.00038
O25 0.00018 -0.00009 -0.00052
O26 -0.00333 0.00774 -0.01770
O27 -0.00094 0.00105 -0.00017
O28 0.00427 0.00359 -0.00404
O29 -0.00562 0.00395 -0.00256
O30 0.00168 0.00108 -0.00088
O31 -0.00026 -0.00154 -0.00022
O32 -0.00122 0.00113 0.00249
O33 -0.00123 0.00023 -0.00095
O34 -0.00001 0.00145 0.00226
O35 0.00017 0.00061 -0.00270
O36 0.00159 0.00444 0.00197
K1 -0.00175 0.00062 -0.00065
K2 0.00133 -0.00031 -0.00084
K3 -0.00790 -0.00334 0.00180
K4 -0.00413 0.00299 0.00281
Ag1 -0.00023 0.00268 0.00136
Ag2 -0.00070 -0.00088 -0.00101
Sb1 0.00184 -0.00031 -0.00112
Sb2 -0.00118 0.00885 -0.01235
Sb3 0.00042 -0.00154 0.00080
Sb4 -0.00108 -0.00066 0.00069
Sb5 -0.00174 0.00082 0.00083
Sb6 0.00869 -0.00736 -0.00133
Sb7 0.02313 0.00579 -0.01479
Sb8 -0.03475 0.02119 -0.01547
Sb9 -0.09162 0.05810 -0.01336
Sb10 -0.00230 -0.00300 0.00817
Sb11 -0.00211 -0.00273 0.00235
Sb12 0.00290 -0.00153 -0.00003
Hg1 -0.00093 -0.00011 0.00127
Hg2 -0.00154 0.00154 0.00258
Hg3 -0.00039 -0.00024 0.00041
Hg4 -0.00099 -0.00030 -0.00137
Tl1 -0.00116 -0.00074 0.00030
Tl2 0.00223 0.00177 0.00081

O23 moved by -0.00003 0.01500 0.00000
O1 0.00030 0.00129 -0.00073
O2 0.00079 -0.00089 0.00003
O3 -0.00278 0.00051 0.00321
O4 -0.00030 -0.00122 0.00166
O5 0.00102 -0.00014 0.00127
O6 -0.00170 -0.00082 0.00443
O7 -0.00002 0.00010 0.00089
O8 0.00056 0.00036 -0.00143
O9 0.00131 -0.00133 -0.00093
O10 0.00132 0.00378 0.00114
O11 -0.00047 0.00221 -0.00080
O12 -0.00044 -0.00246 -0.00307
O13 -0.01735 -0.00177 -0.00581
O14 -0.00130 0.00634 -0.00373
O15 -0.02180 0.03872 0.00372
O16 0.00277 0.00216 -0.00364
O17 -0.00053 0.00185 -0.00740
O18 -0.00308 -0.00010 0.00264
O19 0.01266 0.00724 -0.01388
O20 -0.01246 0.00962 0.02211
O21 0.00614 -0.01008 -0.00156
O22 -0.00422 -0.01277 0.00713
O23 0.13044 -0.25249 0.13322
O24 -0.00099 -0.00562 -0.00257
O25 -0.00261 0.00274 -0.00208
O26 -0.00610 0.00194 -0.01749
O27 -0.00100 0.00035 -0.00185
O28 0.00332 0.03542 -0.02114
O29 -0.00404 0.00448 -0.00250
O30 0.00120 -0.00019 -0.00461
O31 0.00182 0.00047 -0.00308
O32 -0.00099 0.00237 0.00466
O33 -0.00147 0.00235 -0.00015
O34 0.00023 0.00255 0.00140
O35 -0.00025 0.00189 -0.00345
O36 0.00439 0.01157 0.00405
K1 -0.00216 -0.00330 -0.00192
K2 0.00149 -0.00162 -0.00126
K3 0.00214 0.00483 -0.00192
K4 -0.00325 0.00578 0.00271
Ag1 -0.00084 0.00264 0.00036
Ag2 -0.00073 -0.00075 -0.00023
Sb1 0.00118 -0.00209 -0.00192
Sb2 -0.00073 0.01489 -0.01655
Sb3 0.00068 -0.00171 -0.00097
Sb4 -0.00119 -0.00142 0.00012
Sb5 -0.00205 -0.00279 0.00277
Sb6 0.01268 -0.01765 -0.00477
Sb7 0.00006 0.00771 -0.00503
Sb8 -0.02839 0.09436 -0.07564
Sb9 -0.05473 0.07655 -0.01627
Sb10 -0.00111 -0.00200 0.01024
Sb11 -0.00509 -0.01293 0.01313
Sb12 0.00323 -0.00455 0.00204
Hg1 -0.00069 -0.00030 0.00124
Hg2 -0.00141 0.00198 0.00331
Hg3 0.00012 -0.00303 0.00664
Hg4 -0.00130 0.00018 0.00159
Tl1 -0.00278 -0.00628 -0.00440
Tl2 0.00053 0.00108 -0.00293

O23 moved by 0.00003 -0.01500 0.00000
O1 0.00045 0.00070 -0.00112
O2 0.00026 0.00089 0.00218
O3 0.00103 -0.00129 -0.00359
O4 0.00039 0.00020 -0.00222
O5 -0.00029 0.00062 -0.00203
O6 -0.00430 -0.00066 -0.00151
O7 -0.00002 0.00062 -0.00027
O8 0.00080 -0.00086 0.00450
O9 -0.00171 0.00241 0.00202
O10 0.00034 -0.00061 0.00225
O11 0.00091 -0.00163 0.00126
O12 0.00240 0.00137 0.00148
O13 0.01698 0.00201 0.00541
O14 0.00179 -0.00448 0.00279
O15 0.02425 -0.03744 -0.00291
O16 -0.00206 -0.00239 0.00301
O17 0.00164 -0.00451 0.00547
O18 0.00232 0.00121 0.00031
O19 -0.01463 -0.00898 0.01255
O20 0.01171 -0.01110 -0.02268
O21 -0.00262 0.01114 0.00558
O22 0.00583 0.01551 -0.00607
O23 -0.13250 0.25005 -0.12600
O24 0.00479 0.00536 -0.00027
O25 0.00202 -0.00436 0.00134
O26 0.00643 0.00218 0.01836
O27 0.00196 -0.00163 0.00338
O28 -0.00471 -0.03548 0.01832
O29 0.00478 -0.00449 0.00135
O30 -0.00043 -0.00018 0.00434
O31 -0.00226 -0.00279 0.00141
O32 0.00140 -0.00196 -0.00442
O33 0.00082 -0.00415 -0.00225
O34 -0.00085 -0.00077 0.00301
O35 0.00160 -0.00181 -0.00171
O36 -0.00379 -0.01094 -0.00428
K1 0.00088 0.00446 0.00072
K2 -0.00063 0.00325 -0.00040
K3 -0.00321 -0.00576 0.00239
K4 0.00190 -0.00592 -0.00149
Ag1 -0.00112 -0.00129 -0.00172
Ag2 -0.00075 -0.00095 -0.00247
Sb1 0.00092 0.00185 0.00239
Sb2 0.00381 -0.01232 0.01314
Sb3 0.00047 -0.00165 0.00073
Sb4 -0.00125 -0.00009 0.00235
Sb5 -0.00178 0.00785 -0.00664
Sb6 -0.01357 0.01702 0.00729
Sb7 0.00302 -0.01104 0.00439
Sb8 0.02475 -0.09333 0.07200
Sb9 0.05954 -0.08228 0.01728
Sb10 -0.00130 0.00248 -0.01164
Sb11 0.00480 0.01548 -0.01044
Sb12 -0.00088 0.00617 -0.00310
Hg1 -0.00083 -0.00060 0.00067
Hg2 -0.00215 0.00176 -0.00071
Hg3 -0.00033 0.00216 -0.00415
Hg4 -0.00114 -0.00068 -0.00408
Tl1 0.00428 0.00477 0.00373
Tl2 -0.00016 -0.00313 0.00074

O23 moved by -0.00432 -0.00612 0.01300
O1 0.00026 0.00125 0.00017
O2 -0.00072 0.00157 0.00615
O3 -0.00114 0.00079 0.00024
O4 0.00060 0.00064 0.00070
O5 0.00041 0.00256 0.00149
O6 -0.00228 0.00226 0.00205
O7 0.00012 0.00164 0.00103
O8 0.00086 -0.00133 0.00545
O9 -0.00134 0.00209 0.00518
O10 0.00069 0.00033 0.00282
O11 0.00052 -0.00088 0.00173
O12 0.00328 0.00200 0.00383
O13 0.01217 -0.00154 -0.00042
O14 0.00064 -0.00139 -0.00077
O15 0.01058 -0.01161 -0.00570
O16 -0.00244 -0.00274 0.00257
O17 0.00264 -0.00675 0.00490
O18 -0.00053 -0.00071 -0.00158
O19 -0.01292 -0.01355 0.01066
O20 -0.00275 0.00815 -0.00899
O21 0.00119 0.00553 0.02660
O22 -0.00272 0.01107 -0.01069
O23 -0.03960 0.17117 -0.21681
O24 0.00132 0.00237 -0.00004
O25 0.00196 -0.00372 0.00135
O26 0.01519 -0.00498 0.03030
O27 0.00317 -0.00343 0.00358
O28 -0.00343 -0.03194 0.01053
O29 0.00148 -0.00264 -0.00148
O30 -0.00136 -0.00184 0.00412
O31 -0.00220 -0.00311 0.00151
O32 0.00004 0.00100 -0.00214
O33 0.00011 -0.00281 -0.00250
O34 -0.00026 -0.00062 0.00433
O35 0.00126 -0.00149 -0.00082
O36 -0.00262 -0.00658 -0.00296
K1 -0.00035 0.00270 0.00134
K2 0.00035 0.00152 0.00003
K3 -0.00568 -0.00549 0.00507
K4 -0.00251 0.00094 0.01030
Ag1 -0.00205 -0.00112 -0.00214
Ag2 -0.00058 -0.00034 -0.00311
Sb1 0.00100 -0.00167 -0.00319
Sb2 0.01039 -0.01221 -0.00397
Sb3 0.00022 -0.00418 -0.00429
Sb4 -0.00090 -0.00300 -0.00322
Sb5 -0.00199 0.00775 -0.00550
Sb6 -0.00457 0.00801 0.00712
Sb7 0.00804 -0.00473 0.00515
Sb8 0.02063 -0.09915 0.12537
Sb9 0.00181 -0.02584 0.03314
Sb10 -0.00155 0.00631 -0.01693
Sb11 0.00339 0.01326 -0.00905
Sb12 -0.00013 0.00563 -0.00209
Hg1 -0.00138 -0.00156 -0.00026
Hg2 -0.00399 0.00412 -0.00372
Hg3 -0.00018 0.00258 -0.00473
Hg4 -0.00117 -0.00029 -0.00488
Tl1 0.00103 0.00043 0.00388
Tl2 -0.00194 -0.00441 -0.00074

O23 moved by 0.00432 0.00612 -0.01300
O1 0.00049 0.00075 -0.00201
O2 0.00181 -0.00160 -0.00401
O3 -0.00065 -0.00155 -0.00054
O4 -0.00053 -0.00167 -0.00127
O5 0.00032 -0.00209 -0.00223
O6 -0.00369 -0.00377 0.00092
O7 -0.00017 -0.00092 -0.00040
O8 0.00051 0.00083 -0.00241
O9 0.00095 -0.00101 -0.00409
O10 0.00096 0.00286 0.00058
O11 -0.00008 0.00148 -0.00125
O12 -0.00130 -0.00307 -0.00542
O13 -0.01288 0.00190 0.00003
O14 -0.00012 0.00324 -0.00010
O15 -0.00770 0.01202 0.00659
O16 0.00318 0.00255 -0.00323
O17 -0.00155 0.00415 -0.00686
O18 -0.00019 0.00186 0.00457
O19 0.01114 0.01212 -0.01205
O20 0.00162 -0.00933 0.00925
O21 0.00233 -0.00465 -0.02355
O22 0.00419 -0.00859 0.01194
O23 0.04591 -0.18260 0.22820
O24 0.00246 -0.00270 -0.00279
O25 -0.00259 0.00213 -0.00212
O26 -0.01458 0.00895 -0.02921
O27 -0.00219 0.00212 -0.00208
O28 0.00219 0.03248 -0.01383
O29 -0.00078 0.00263 0.00031
O30 0.00212 0.00144 -0.00446
O31 0.00182 0.00078 -0.00322
O32 0.00037 -0.00058 0.00233
O33 -0.00077 0.00101 0.00010
O34 -0.00037 0.00243 0.00003
O35 0.00008 0.00159 -0.00437
O36 0.00323 0.00723 0.00270
K1 -0.00091 -0.00154 -0.00256
K2 0.00053 0.00008 -0.00169
K3 0.00424 0.00438 -0.00458
K4 0.00105 -0.00076 -0.00870
Ag1 0.00012 0.00250 0.00080
Ag2 -0.00089 -0.00137 0.00042
Sb1 0.00112 0.00144 0.00372
Sb2 -0.00750 0.01518 0.00031
Sb3 0.00094 0.00081 0.00404
Sb4 -0.00153 0.00147 0.00564
Sb5 -0.00184 -0.00279 0.00161
Sb6 0.00359 -0.00864 -0.00457
Sb7 -0.00499 0.00143 -0.00594
Sb8 -0.02650 0.10494 -0.13126
Sb9 -0.00266 0.02418 -0.03413
Sb10 -0.00083 -0.00584 0.01559
Sb11 -0.00373 -0.01081 0.01192
Sb12 0.00250 -0.00402 0.00108
Hg1 -0.00014 0.00067 0.00217
Hg2 0.00049 -0.00043 0.00641
Hg3 -0.00003 -0.00347 0.00728
Hg4 -0.00127 -0.00021 0.00241
Tl1 0.00042 -0.00199 -0.00461
Tl2 0.00232 0.00235 -0.00142

O24 moved by 0.01500 0.00000 0.00000
O1 -0.00012 0.00124 -0.00080
O2 0.00457 0.00586 0.02035
O3 -0.01028 -0.00047 0.00115
O4 0.00162 0.00101 0.00087
O5 -0.00086 0.00129 0.00025
O6 0.00137 0.00419 0.00297
O7 0.00004 0.00074 0.00045
O8 0.00118 0.00023 -0.00015
O9 -0.00054 0.00100 0.00060
O10 0.00165 0.00242 0.00131
O11 -0.00102 0.00394 -0.00133
O12 0.00144 0.00001 -0.00062
O13 0.03700 0.01362 0.01743
O14 0.00100 0.00239 0.00066
O15 0.00337 0.00274 0.00194
O16 0.00629 0.02073 -0.00289
O17 0.00398 -0.00245 -0.00215
O18 -0.00130 0.00213 0.00359
O19 -0.00076 -0.01415 -0.00733
O20 0.00448 0.00863 -0.01217
O21 0.03354 -0.00498 -0.00166
O22 -0.00652 -0.00315 0.00227
O23 0.00496 -0.00403 0.00077
O24 -0.18531 -0.11485 -0.05661
O25 -0.00037 -0.00059 -0.00067
O26 -0.00008 0.00143 0.00111
O27 0.00084 -0.00094 -0.00012
O28 0.00091 0.00137 -0.00379
O29 -0.00080 0.00025 -0.00209
O30 0.00010 -0.00074 -0.00073
O31 0.00002 -0.00137 -0.00100
O32 0.00027 0.00049 0.00123
O33 -0.00073 -0.00016 -0.00078
O34 -0.00121 -0.00004 0.00409
O35 0.00270 -0.00136 -0.00128
O36 0.00073 0.00115 0.00075
K1 -0.00061 0.00047 -0.00041
K2 0.00147 -0.00012 -0.00098
K3 -0.00073 0.00077 -0.00110
K4 -0.00077 -0.00010 0.00006
Ag1 0.01113 -0.00490 -0.00161
Ag2 -0.00011 0.00355 -0.00230
Sb1 0.00136 -0.00352 -0.00900
Sb2 0.08655 0.05928 0.01345
Sb3 -0.00084 -0.00421 -0.00104
Sb4 -0.00022 -0.00366 0.00064
Sb5 -0.00896 -0.00282 0.00012
Sb6 -0.00026 -0.00281 -0.00109
Sb7 0.03574 0.01849 0.01657
Sb8 -0.02343 0.00231 0.01426
Sb9 0.00161 0.00632 0.01066
Sb10 -0.00106 0.00004 0.00010
Sb11 -0.00028 0.00100 0.00146
Sb12 0.00131 0.00090 -0.00035
Hg1 0.00108 -0.00038 0.00056
Hg2 -0.00406 0.00402 -0.00184
Hg3 0.00193 0.00142 -0.00010
Hg4 -0.00119 -0.00030 -0.00142
Tl1 -0.00179 -0.00214 -0.00036
Tl2 0.00002 -0.00118 -0.00194

O24 moved by -0.01500 0.00000 0.00000
O1 0.00087 0.00074 -0.00104
O2 -0.00354 -0.00588 -0.01866
O3 0.00858 -0.00038 -0.00151
O4 -0.00155 -0.00205 -0.00146
O5 0.00160 -0.00083 -0.00100
O6 -0.00737 -0.00564 -0.00002
O7 -0.00006 -0.00003 0.00018
O8 0.00018 -0.00075 0.00323
O9 0.00015 0.00007 0.00050
O10 0.00000 0.00075 0.00208
O11 0.00147 -0.00339 0.00182
O12 0.00052 -0.00112 -0.00097
O13 -0.03668 -0.01286 -0.01720
O14 -0.00049 -0.00059 -0.00153
O15 -0.00031 -0.00255 -0.00126
O16 -0.00578 -0.02092 0.00224
O17 -0.00290 -0.00005 0.00014
O18 0.00056 -0.00099 -0.00068
O19 -0.00125 0.01236 0.00627
O20 -0.00548 -0.01012 0.01235
O21 -0.03103 0.00621 0.00547
O22 0.00843 0.00590 -0.00150
O23 -0.00356 0.00172 0.00196
O24 0.19343 0.12144 0.05620
O25 -0.00028 -0.00100 -0.00011
O26 0.00040 0.00256 -0.00036
O27 0.00014 -0.00034 0.00164
O28 -0.00216 -0.00042 0.00053
O29 0.00158 -0.00032 0.00097
O30 0.00066 0.00035 0.00041
O31 -0.00040 -0.00097 -0.00070
O32 0.00015 -0.00007 -0.00108
O33 0.00008 -0.00165 -0.00164
O34 0.00059 0.00186 0.00026
O35 -0.00137 0.00148 -0.00394
O36 -0.00013 -0.00053 -0.00100
K1 -0.00065 0.00072 -0.00077
K2 -0.00061 0.00176 -0.00069
K3 -0.00021 -0.00165 0.00150
K4 -0.00053 -0.00006 0.00103
Ag1 -0.01194 0.00559 -0.00001
Ag2 -0.00144 -0.00527 -0.00041
Sb1 0.00075 0.00331 0.00960
Sb2 -0.08857 -0.06302 -0.01921
Sb3 0.00200 0.00089 0.00081
Sb4 -0.00221 0.00220 0.00180
Sb5 0.00522 0.00792 -0.00405
Sb6 -0.00076 0.00224 0.00366
Sb7 -0.03272 -0.02188 -0.01701
Sb8 0.02195 -0.00610 -0.01104
Sb9 -0.00320 -0.00776 -0.01170
Sb10 -0.00133 0.00045 -0.00152
Sb11 -0.00003 0.00151 0.00135
Sb12 0.00105 0.00072 -0.00068
Hg1 -0.00259 -0.00052 0.00133
Hg2 0.00057 -0.00034 0.00452
Hg3 -0.00218 -0.00227 0.00253
Hg4 -0.00126 -0.00021 -0.00108
Tl1 0.00330 0.00064 -0.00035
Tl2 0.00035 -0.00089 -0.00023

O24 moved by -0.00003 0.01500 0.00000
O1 0.00358 0.00520 0.00097
O2 0.00458 -0.00208 0.01724
O3 -0.00207 0.03834 0.02266
O4 0.00106 0.00027 0.00192
O5 0.00007 -0.00058 0.00358
O6 0.00269 0.00268 0.00271
O7 -0.00314 0.00197 0.00231
O8 0.00173 0.00078 -0.00247
O9 -0.00078 0.00245 0.00144
O10 0.00158 0.00507 0.00080
O11 -0.00365 0.01114 -0.00372
O12 0.00170 0.00149 0.00025
O13 0.01647 -0.00350 0.00223
O14 0.00186 0.00580 0.00168
O15 -0.00079 0.00240 0.00322
O16 0.02036 0.03826 -0.00359
O17 0.00112 -0.00219 -0.00347
O18 0.00078 0.00417 0.00715
O19 -0.02177 0.01093 0.00946
O20 0.01146 0.00742 -0.01889
O21 0.00711 -0.01153 -0.00396
O22 -0.00358 -0.01011 0.00397
O23 0.00322 -0.00663 0.00253
O24 -0.11411 -0.24667 -0.12992
O25 -0.00040 -0.00074 -0.00011
O26 -0.00032 0.00125 0.00185
O27 -0.00012 -0.00181 -0.00085
O28 0.00101 0.00132 -0.00565
O29 -0.00099 -0.00003 -0.00298
O30 0.00038 -0.00108 -0.00149
O31 0.00005 -0.00189 -0.00192
O32 0.00036 0.00077 0.00339
O33 -0.00083 0.00070 -0.00032
O34 -0.00119 -0.00091 0.00400
O35 0.00184 -0.00171 0.00009
O36 0.00086 0.00224 0.00073
K1 -0.00063 -0.00144 -0.00196
K2 0.00144 -0.00285 0.00075
K3 -0.00059 0.00084 0.00037
K4 -0.00062 -0.00017 -0.00051
Ag1 -0.00481 0.00749 0.00318
Ag2 0.00290 0.00407 -0.00294
Sb1 0.00062 -0.00192 -0.00920
Sb2 0.05629 0.08261 0.01779
Sb3 -0.00095 -0.00676 -0.00202
Sb4 0.00391 -0.01652 -0.01206
Sb5 -0.01303 -0.01307 0.00386
Sb6 -0.00058 -0.00543 -0.00325
Sb7 0.02102 0.07965 0.06291
Sb8 0.00441 0.00856 0.00492
Sb9 0.00289 0.01298 0.01358
Sb10 -0.00093 -0.00180 0.00032
Sb11 -0.00078 0.00096 0.00245
Sb12 0.00157 0.00161 -0.00035
Hg1 0.00006 0.00157 0.00010
Hg2 -0.00258 0.00569 0.00180
Hg3 0.00360 -0.00410 0.00725
Hg4 -0.00127 0.00009 0.00098
Tl1 -0.00197 -0.00388 0.00057
Tl2 -0.00008 -0.00139 -0.00344

O24 moved by 0.00003 -0.01500 0.00000
O1 -0.00292 -0.00324 -0.00286
O2 -0.00351 0.00227 -0.01508
O3 0.00045 -0.04034 -0.02362
O4 -0.00096 -0.00125 -0.00250
O5 0.00065 0.00112 -0.00439
O6 -0.00864 -0.00409 0.00025
O7 0.00318 -0.00124 -0.00172
O8 -0.00035 -0.00131 0.00547
O9 0.00039 -0.00139 -0.00036
O10 0.00007 -0.00189 0.00260
O11 0.00411 -0.01056 0.00418
O12 0.00026 -0.00259 -0.00186
O13 -0.01677 0.00371 -0.00268
O14 -0.00130 -0.00394 -0.00245
O15 0.00379 -0.00226 -0.00254
O16 -0.01913 -0.03728 0.00283
O17 0.00000 -0.00044 0.00147
O18 -0.00151 -0.00306 -0.00423
O19 0.01902 -0.01257 -0.01028
O20 -0.01272 -0.00888 0.01915
O21 -0.00343 0.01267 0.00775
O22 0.00544 0.01273 -0.00311
O23 -0.00190 0.00434 0.00014
O24 0.12154 0.24656 0.12374
O25 -0.00025 -0.00086 -0.00065
O26 0.00063 0.00273 -0.00111
O27 0.00110 0.00050 0.00236
O28 -0.00227 -0.00037 0.00239
O29 0.00177 -0.00005 0.00188
O30 0.00037 0.00067 0.00118
O31 -0.00042 -0.00045 0.00022
O32 0.00007 -0.00035 -0.00322
O33 0.00018 -0.00250 -0.00207
O34 0.00057 0.00271 0.00039
O35 -0.00051 0.00180 -0.00526
O36 -0.00025 -0.00161 -0.00097
K1 -0.00063 0.00261 0.00075
K2 -0.00058 0.00449 -0.00244
K3 -0.00036 -0.00173 0.00004
K4 -0.00067 0.00001 0.00160
Ag1 0.00314 -0.00620 -0.00463
Ag2 -0.00428 -0.00571 0.00000
Sb1 0.00153 0.00163 0.00969
Sb2 -0.05933 -0.08420 -0.02329
Sb3 0.00212 0.00337 0.00180
Sb4 -0.00639 0.01508 0.01469
Sb5 0.00902 0.01805 -0.00774
Sb6 -0.00047 0.00486 0.00575
Sb7 -0.01598 -0.07906 -0.05752
Sb8 -0.00560 -0.01190 -0.00153
Sb9 -0.00439 -0.01442 -0.01460
Sb10 -0.00146 0.00231 -0.00169
Sb11 0.00046 0.00157 0.00034
Sb12 0.00079 0.00005 -0.00072
Hg1 -0.00160 -0.00251 0.00183
Hg2 -0.00098 -0.00194 0.00082
Hg3 -0.00377 0.00326 -0.00473
Hg4 -0.00118 -0.00058 -0.00346
Tl1 0.00346 0.00235 -0.00128
Tl2 0.00045 -0.00068 0.00125

O24 moved by -0.00432 -0.00612 0.01300
O1 0.00051 0.00017 -0.00116
O2 0.01299 0.01052 0.01560
O3 0.00051 0.00098 -0.00561
O4 0.00155 0.00196 0.00070
O5 -0.00037 0.00175 -0.00037
O6 -0.00480 -0.00258 -0.00184
O7 -0.00021 0.00069 -0.00032
O8 0.00005 -0.00118 0.00236
O9 -0.00062 0.00075 0.00174
O10 0.00082 0.00073 0.00088
O11 0.00055 -0.00165 0.00045
O12 0.00145 -0.00055 0.00027
O13 0.00101 0.00341 -0.00467
O14 -0.00051 -0.00050 -0.00294
O15 0.00063 0.00152 0.00085
O16 -0.00705 -0.01902 -0.00663
O17 -0.00151 0.00099 -0.00354
O18 0.00091 0.00407 0.00267
O19 -0.00365 0.00835 -0.00304
O20 -0.01459 -0.01699 0.00676
O21 -0.00561 0.00220 -0.00444
O22 0.00095 0.00489 0.02408
O23 -0.00256 0.00094 0.00160
O24 0.05543 0.02385 -0.09823
O25 -0.00044 -0.00174 0.00137
O26 -0.00097 0.00128 0.00605
O27 0.00125 -0.00116 0.00308
O28 -0.00279 -0.00215 0.00204
O29 0.00196 -0.00396 0.00337
O30 -0.00003 -0.00069 0.00144
O31 -0.00026 -0.00176 0.00119
O32 0.00027 0.00088 0.00229
O33 0.00007 -0.00114 -0.00011
O34 -0.00119 0.00021 0.00433
O35 0.00096 -0.00106 0.00101
O36 -0.00001 0.00012 0.00064
K1 -0.00063 0.00029 -0.00093
K2 -0.00050 0.00298 -0.00006
K3 -0.00199 0.00037 -0.00102
K4 -0.00046 -0.00054 -0.00053
Ag1 -0.00546 0.00445 0.00024
Ag2 -0.00187 -0.00546 0.00702
Sb1 0.00200 -0.00431 -0.00771
Sb2 -0.03263 -0.03022 0.02037
Sb3 0.00053 -0.00144 0.00173
Sb4 -0.00141 0.00007 0.00209
Sb5 0.00394 0.00641 -0.00113
Sb6 -0.00066 -0.00203 0.00074
Sb7 -0.00258 0.00805 0.05290
Sb8 0.00421 -0.00691 0.00341
Sb9 0.00849 0.00573 -0.01698
Sb10 -0.00151 0.00234 -0.00585
Sb11 0.00071 0.00443 -0.00368
Sb12 0.00010 0.00430 -0.00664
Hg1 -0.00168 -0.00159 0.00162
Hg2 -0.00223 0.00183 0.00461
Hg3 -0.00245 -0.00109 0.00395
Hg4 -0.00148 -0.00030 -0.00289
Tl1 0.00348 0.00139 0.00115
Tl2 -0.00056 -0.00291 -0.00432

O24 moved by 0.00432 0.00612 -0.01300
O1 0.00025 0.00184 -0.00068
O2 -0.01220 -0.01069 -0.01362
O3 -0.00222 -0.00164 0.00535
O4 -0.00146 -0.00299 -0.00127
O5 0.00111 -0.00127 -0.00037
O6 -0.00116 0.00112 0.00478
O7 0.00015 0.00004 0.00096
O8 0.00132 0.00067 0.00070
O9 0.00022 0.00032 -0.00064
O10 0.00083 0.00245 0.00252
O11 -0.00011 0.00224 0.00002
O12 0.00051 -0.00054 -0.00186
O13 -0.00139 -0.00307 0.00418
O14 0.00104 0.00232 0.00210
O15 0.00241 -0.00138 -0.00020
O16 0.00781 0.01914 0.00614
O17 0.00261 -0.00360 0.00157
O18 -0.00162 -0.00291 0.00026
O19 0.00143 -0.01024 0.00184
O20 0.01324 0.01523 -0.00673
O21 0.00919 -0.00106 0.00818
O22 0.00097 -0.00209 -0.02242
O23 0.00385 -0.00319 0.00104
O24 -0.05205 -0.02546 0.09723
O25 -0.00023 0.00015 -0.00214
O26 0.00126 0.00269 -0.00525
O27 -0.00029 -0.00014 -0.00156
O28 0.00153 0.00310 -0.00531
O29 -0.00118 0.00385 -0.00448
O30 0.00078 0.00026 -0.00171
O31 -0.00010 -0.00058 -0.00289
O32 0.00017 -0.00046 -0.00214
O33 -0.00072 -0.00067 -0.00230
O34 0.00058 0.00159 0.00005
O35 0.00038 0.00116 -0.00621
O36 0.00062 0.00049 -0.00090
K1 -0.00062 0.00089 -0.00026
K2 0.00137 -0.00134 -0.00160
K3 0.00102 -0.00126 0.00143
K4 -0.00083 0.00037 0.00162
Ag1 0.00350 -0.00313 -0.00151
Ag2 0.00064 0.00437 -0.01083
Sb1 0.00009 0.00407 0.00825
Sb2 0.03556 0.03292 -0.02476
Sb3 0.00063 -0.00191 -0.00199
Sb4 -0.00100 -0.00164 0.00028
Sb5 -0.00779 -0.00137 -0.00279
Sb6 -0.00040 0.00146 0.00182
Sb7 0.00620 -0.01070 -0.05374
Sb8 -0.00550 0.00340 0.00000
Sb9 -0.00982 -0.00700 0.01589
Sb10 -0.00086 -0.00182 0.00442
Sb11 -0.00103 -0.00191 0.00648
Sb12 0.00226 -0.00265 0.00559
Hg1 0.00019 0.00068 0.00026
Hg2 -0.00128 0.00189 -0.00201
Hg3 0.00224 0.00026 -0.00151
Hg4 -0.00098 -0.00019 0.00040
Tl1 -0.00198 -0.00289 -0.00185
Tl2 0.00092 0.00081 0.00211

O25 moved by 0.01500 0.00000 0.00000
O1 0.00165 0.00108 -0.00089
O2 0.00344 0.00004 0.00133
O3 -0.00072 -0.00044 -0.00055
O4 0.00004 -0.00278 0.00125
O5 0.00022 0.00269 -0.00222
O6 -0.00345 -0.00066 0.00192
O7 -0.00143 0.00047 0.00047
O8 -0.00112 -0.00033 0.00186
O9 -0.00070 -0.00180 -0.00080
O10 0.00086 0.00187 0.00201
O11 0.00047 0.00028 -0.00006
O12 0.00062 0.00163 0.00093
O13 0.00134 0.00009 -0.00034
O14 0.00374 0.00119 -0.00068
O15 0.00167 0.00215 0.00183
O16 0.00066 0.00006 -0.00044
O17 0.00081 -0.00147 -0.00103
O18 -0.00032 -0.00183 -0.00014
O19 -0.00256 -0.00087 -0.00054
O20 -0.00286 -0.00053 -0.00038
O21 0.00157 0.00059 0.00165
O22 0.00057 0.00380 -0.00113
O23 0.00015 -0.00347 0.00270
O24 0.00186 -0.00020 -0.00159
O25 -0.43148 -0.00597 0.00134
O26 -0.00365 0.00157 0.00068
O27 0.00061 0.01730 0.01405
O28 -0.00305 -0.01750 0.00976
O29 -0.00264 0.01926 -0.01214
O30 -0.00016 -0.01793 -0.01269
O31 0.01797 -0.00085 -0.00078
O32 0.00478 -0.00012 0.00017
O33 0.03708 -0.01880 -0.02054
O34 0.03548 0.01809 -0.01973
O35 0.03539 -0.01620 0.01763
O36 0.03601 0.01753 0.01829
K1 0.00472 0.00053 -0.00042
K2 0.00078 0.00078 0.00167
K3 -0.00343 -0.00058 0.00032
K4 -0.00083 -0.00022 0.00052
Ag1 -0.00113 0.00094 -0.00077
Ag2 -0.00055 -0.00080 0.00135
Sb1 -0.02444 0.00021 0.00025
Sb2 0.00223 0.00128 -0.00127
Sb3 0.00056 -0.00183 -0.00321
Sb4 -0.00141 -0.00107 0.00388
Sb5 -0.00213 0.00235 -0.00201
Sb6 -0.02762 -0.00015 0.00169
Sb7 0.00132 -0.00174 0.00275
Sb8 -0.00071 -0.00181 -0.00057
Sb9 0.02314 -0.00138 -0.00028
Sb10 0.01965 0.00054 -0.00150
Sb11 0.13077 -0.04612 0.00299
Sb12 0.14971 0.05246 -0.00251
Hg1 0.00492 -0.00181 0.00330
Hg2 -0.00080 0.00197 -0.00197
Hg3 0.00033 -0.00041 0.00123
Hg4 -0.00884 -0.00056 -0.00167
Tl1 0.00020 -0.00083 -0.00382
Tl2 0.00073 0.00030 -0.00118

O25 moved by -0.01500 0.00000 0.00000
O1 -0.00090 0.00090 -0.00096
O2 -0.00237 -0.00006 0.00102
O3 -0.00103 -0.00034 0.00020
O4 0.00002 0.00170 -0.00179
O5 0.00055 -0.00227 0.00150
O6 -0.00256 -0.00085 0.00102
O7 0.00138 0.00025 0.00016
O8 0.00248 -0.00019 0.00122
O9 0.00031 0.00285 0.00189
O10 0.00080 0.00131 0.00138
O11 -0.00003 0.00030 0.00051
O12 0.00134 -0.00273 -0.00253
O13 -0.00167 0.00035 -0.00009
O14 -0.00321 0.00060 -0.00035
O15 0.00140 -0.00204 -0.00119
O16 0.00000 -0.00028 -0.00021
O17 0.00028 -0.00112 -0.00099
O18 -0.00044 0.00295 0.00307
O19 0.00028 -0.00097 -0.00055
O20 0.00185 -0.00078 0.00025
O21 0.00193 0.00053 0.00215
O22 0.00127 -0.00113 0.00219
O23 0.00117 0.00117 -0.00002
O24 0.00195 -0.00005 -0.00124
O25 0.43051 -0.00916 -0.00257
O26 0.00395 0.00239 0.00011
O27 0.00020 -0.01843 -0.01240
O28 0.00198 0.01861 -0.01317
O29 0.00323 -0.01919 0.01088
O30 0.00109 0.01768 0.01248
O31 -0.01833 -0.00148 -0.00088
O32 -0.00435 0.00045 -0.00001
O33 -0.03706 0.01667 0.01751
O34 -0.03676 -0.01667 0.02480
O35 -0.03345 0.01599 -0.02219
O36 -0.03604 -0.01720 -0.01916
K1 -0.00598 0.00073 -0.00064
K2 0.00011 0.00085 -0.00334
K3 0.00247 -0.00030 0.00009
K4 -0.00047 0.00006 0.00058
Ag1 -0.00081 0.00042 -0.00056
Ag2 -0.00094 -0.00093 -0.00405
Sb1 0.02654 -0.00031 0.00023
Sb2 0.00078 0.00145 -0.00221
Sb3 0.00061 -0.00149 0.00296
Sb4 -0.00103 -0.00041 -0.00145
Sb5 -0.00171 0.00272 -0.00185
Sb6 0.02655 -0.00025 0.00092
Sb7 0.00183 -0.00178 -0.00328
Sb8 -0.00062 -0.00171 0.00393
Sb9 -0.02455 0.00018 -0.00079
Sb10 -0.02203 0.00004 0.00012
Sb11 -0.14666 0.05581 -0.00010
Sb12 -0.13142 -0.04393 0.00157
Hg1 -0.00650 0.00084 -0.00127
Hg2 -0.00270 0.00173 0.00457
Hg3 -0.00055 -0.00045 0.00125
Hg4 0.00640 0.00003 -0.00084
Tl1 0.00127 -0.00071 0.00312
Tl2 -0.00034 -0.00237 -0.00101

O25 moved by -0.00003 0.01500 0.00000
O1 0.00027 0.00172 -0.00106
O2 0.00031 0.00040 -0.00227
O3 -0.00058 -0.00014 -0.00112
O4 0.00068 0.00074 -0.00180
O5 -0.00018 0.00200 -0.00170
O6 -0.00298 -0.00042 0.00035
O7 -0.00010 0.00119 0.00035
O8 0.00097 -0.00073 0.00478
O9 -0.00076 0.00370 0.00217
O10 0.00071 0.00146 0.00203
O11 0.00041 0.00034 0.00083
O12 0.00167 0.00313 -0.00024
O13 -0.00016 0.00095 -0.00051
O14 0.00015 0.00082 0.00310
O15 0.00170 0.00240 0.00173
O16 0.00071 -0.00030 0.00084
O17 0.00007 -0.00179 0.00000
O18 -0.00039 0.00256 0.00289
O19 -0.00124 0.00062 0.00109
O20 -0.00066 0.00024 -0.00425
O21 0.00113 0.00085 0.00036
O22 0.00171 0.00529 -0.00086
O23 -0.00005 0.00241 -0.00060
O24 0.00210 -0.00007 -0.00242
O25 0.00224 -0.13812 -0.01334
O26 0.00074 0.00700 0.00122
O27 0.01205 0.00778 0.01132
O28 -0.01097 0.00903 -0.01044
O29 0.01100 0.00948 -0.00966
O30 -0.01090 0.00898 0.01055
O31 -0.00047 -0.00329 -0.00113
O32 0.00026 0.00129 0.00006
O33 -0.01023 -0.00200 0.00488
O34 0.01011 0.00008 -0.00546
O35 -0.00907 -0.00083 -0.00907
O36 0.00894 -0.00162 0.00549
K1 -0.00045 0.00551 0.00553
K2 0.00022 0.00257 -0.00049
K3 -0.00056 -0.00174 0.00076
K4 -0.00055 -0.00196 0.00058
Ag1 -0.00103 0.00043 0.00030
Ag2 -0.00035 0.00089 -0.00179
Sb1 0.00097 -0.00518 0.00314
Sb2 0.00149 -0.00038 0.00225
Sb3 0.00023 -0.00389 0.00054
Sb4 -0.00069 -0.00378 0.00130
Sb5 -0.00201 0.00197 -0.00507
Sb6 -0.00038 -0.00443 -0.00159
Sb7 0.00137 -0.00455 -0.00047
Sb8 -0.00044 -0.00461 0.00193
Sb9 -0.00018 -0.01515 0.00614
Sb10 -0.00227 -0.01150 -0.00710
Sb11 -0.05859 0.06270 0.00088
Sb12 0.05698 0.06003 -0.00184
Hg1 -0.00115 -0.00336 0.00766
Hg2 -0.00135 0.00472 0.00070
Hg3 -0.00007 -0.00024 -0.00009
Hg4 -0.00162 0.00021 -0.00290
Tl1 0.00160 0.00124 0.00138
Tl2 -0.00036 -0.00464 0.00014

O25 moved by 0.00003 -0.01500 0.00000
O1 0.00047 0.00027 -0.00078
O2 0.00075 -0.00041 0.00444
O3 -0.00118 -0.00064 0.00077
O4 -0.00058 -0.00174 0.00123
O5 0.00090 -0.00152 0.00095
O6 -0.00302 -0.00108 0.00258
O7 0.00005 -0.00047 0.00027
O8 0.00039 0.00023 -0.00172
O9 0.00036 -0.00263 -0.00107
O10 0.00094 0.00172 0.00137
O11 0.00004 0.00024 -0.00035
O12 0.00029 -0.00424 -0.00134
O13 -0.00018 -0.00050 0.00010
O14 0.00038 0.00100 -0.00395
O15 0.00132 -0.00223 -0.00105
O16 -0.00002 0.00009 -0.00148
O17 0.00101 -0.00078 -0.00199
O18 -0.00031 -0.00135 0.00008
O19 -0.00103 -0.00249 -0.00218
O20 -0.00034 -0.00156 0.00414
O21 0.00240 0.00026 0.00345
O22 0.00013 -0.00262 0.00191
O23 0.00137 -0.00470 0.00328
O24 0.00169 -0.00020 -0.00043
O25 -0.00257 0.13752 0.01312
O26 -0.00044 -0.00305 -0.00043
O27 -0.01082 -0.00900 -0.00962
O28 0.00949 -0.00798 0.00697
O29 -0.00998 -0.00949 0.00835
O30 0.01139 -0.00928 -0.01067
O31 0.00009 0.00092 -0.00060
O32 0.00017 -0.00084 0.00009
O33 0.00956 0.00025 -0.00735
O34 -0.01077 0.00178 0.00988
O35 0.01043 0.00099 0.00392
O36 -0.00831 0.00229 -0.00580
K1 -0.00082 -0.00462 -0.00725
K2 0.00064 -0.00093 -0.00119
K3 -0.00040 0.00087 -0.00036
K4 -0.00074 0.00180 0.00052
Ag1 -0.00092 0.00094 -0.00165
Ag2 -0.00113 -0.00260 -0.00090
Sb1 0.00115 0.00488 -0.00257
Sb2 0.00151 0.00311 -0.00568
Sb3 0.00092 0.00054 -0.00079
Sb4 -0.00175 0.00228 0.00114
Sb5 -0.00183 0.00305 0.00114
Sb6 -0.00065 0.00373 0.00411
Sb7 0.00175 0.00100 -0.00008
Sb8 -0.00085 0.00108 0.00139
Sb9 -0.00122 0.01387 -0.00711
Sb10 -0.00012 0.01201 0.00565
Sb11 0.05630 -0.06071 0.00198
Sb12 -0.05297 -0.05903 0.00085
Hg1 -0.00033 0.00246 -0.00582
Hg2 -0.00219 -0.00101 0.00195
Hg3 -0.00015 -0.00062 0.00257
Hg4 -0.00082 -0.00071 0.00042
Tl1 -0.00011 -0.00274 -0.00210
Tl2 0.00071 0.00256 -0.00235

O25 moved by -0.00432 -0.00612 0.01300
O1 -0.00011 0.00076 -0.00048
O2 -0.00012 -0.00122 0.00515
O3 -0.00140 -0.00084 0.00171
O4 -0.00064 -0.00121 -0.00060
O5 0.00032 -0.00226 0.00072
O6 -0.00310 -0.00124 0.00328
O7 0.00089 -0.00095 0.00074
O8 0.00098 0.00112 0.00184
O9 0.00012 0.00114 0.00048
O10 0.00066 0.00170 0.00296
O11 0.00016 0.00028 0.00159
O12 0.00087 -0.00134 -0.00156
O13 -0.00066 0.00021 0.00118
O14 -0.00085 0.00171 0.00221
O15 0.00207 0.00017 0.00015
O16 0.00026 0.00011 0.00095
O17 0.00056 -0.00049 0.00071
O18 -0.00062 0.00210 0.00183
O19 -0.00064 -0.00048 0.00142
O20 0.00040 -0.00224 0.00510
O21 0.00299 0.00027 0.00520
O22 0.00059 -0.00260 0.00248
O23 0.00121 -0.00341 0.00282
O24 0.00159 0.00010 0.00082
O25 0.12316 0.04343 -0.05777
O26 0.00104 -0.00043 -0.00423
O27 0.00290 -0.00012 -0.00495
O28 0.01107 -0.00758 0.00039
O29 -0.00982 -0.02037 0.00814
O30 -0.00198 0.01074 0.00154
O31 -0.00531 -0.00105 -0.00432
O32 -0.00115 0.00010 -0.00505
O33 -0.01858 0.00900 0.00297
O34 -0.02711 -0.00793 0.01437
O35 0.00492 0.00144 -0.00410
O36 -0.00236 0.00005 -0.00638
K1 -0.00203 0.00203 0.00455
K2 0.00140 0.00051 -0.00483
K3 0.00049 0.00067 0.00019
K4 -0.00066 0.00067 0.00146
Ag1 -0.00077 0.00108 -0.00257
Ag2 -0.00071 -0.00174 -0.00350
Sb1 0.00920 0.00940 0.00056
Sb2 0.00124 0.00427 -0.00786
Sb3 0.00035 -0.00067 -0.00119
Sb4 -0.00109 0.00129 -0.00169
Sb5 -0.00162 0.00084 -0.00522
Sb6 0.00707 -0.00708 0.00217
Sb7 0.00229 -0.00141 -0.00476
Sb8 -0.00116 -0.00167 -0.00208
Sb9 -0.00833 0.01528 -0.00461
Sb10 -0.00709 -0.00189 0.00343
Sb11 -0.02111 -0.00793 0.02629
Sb12 -0.05597 -0.03595 0.02625
Hg1 -0.00208 0.00571 -0.00523
Hg2 -0.00310 -0.00003 0.00055
Hg3 -0.00024 -0.00047 0.00023
Hg4 0.00094 -0.00033 -0.00051
Tl1 0.00023 -0.00105 -0.00320
Tl2 0.00048 -0.00022 0.00023

O25 moved by 0.00432 0.00612 -0.01300
O1 0.00086 0.00122 -0.00137
O2 0.00118 0.00121 -0.00295
O3 -0.00036 0.00005 -0.00207
O4 0.00073 0.00019 0.00002
O5 0.00041 0.00272 -0.00147
O6 -0.00291 -0.00027 -0.00035
O7 -0.00093 0.00167 -0.00012
O8 0.00037 -0.00162 0.00120
O9 -0.00051 -0.00009 0.00061
O10 0.00099 0.00147 0.00044
O11 0.00029 0.00029 -0.00112
O12 0.00109 0.00022 -0.00004
O13 0.00033 0.00024 -0.00159
O14 0.00138 0.00011 -0.00307
O15 0.00095 0.00001 0.00053
O16 0.00042 -0.00032 -0.00159
O17 0.00053 -0.00207 -0.00270
O18 -0.00009 -0.00091 0.00112
O19 -0.00164 -0.00137 -0.00252
O20 -0.00142 0.00094 -0.00521
O21 0.00055 0.00085 -0.00137
O22 0.00125 0.00531 -0.00144
O23 0.00011 0.00111 -0.00013
O24 0.00221 -0.00036 -0.00367
O25 -0.12671 -0.04514 0.05635
O26 -0.00076 0.00438 0.00505
O27 -0.00203 -0.00124 0.00645
O28 -0.01248 0.00855 -0.00363
O29 0.01090 0.02085 -0.00952
O30 0.00280 -0.01114 -0.00194
O31 0.00496 -0.00131 0.00262
O32 0.00158 0.00031 0.00519
O33 0.01828 -0.01101 -0.00555
O34 0.02579 0.00958 -0.00969
O35 -0.00361 -0.00134 -0.00105
O36 0.00313 0.00065 0.00614
K1 0.00077 -0.00103 -0.00583
K2 -0.00055 0.00113 0.00321
K3 -0.00147 -0.00154 0.00021
K4 -0.00064 -0.00083 -0.00037
Ag1 -0.00118 0.00030 0.00120
Ag2 -0.00078 0.00002 0.00081
Sb1 -0.00702 -0.00963 -0.00001
Sb2 0.00176 -0.00154 0.00443
Sb3 0.00081 -0.00266 0.00095
Sb4 -0.00135 -0.00275 0.00413
Sb5 -0.00222 0.00418 0.00131
Sb6 -0.00820 0.00644 0.00038
Sb7 0.00084 -0.00215 0.00423
Sb8 -0.00014 -0.00188 0.00539
Sb9 0.00711 -0.01660 0.00358
Sb10 0.00471 0.00251 -0.00482
Sb11 0.02133 0.01010 -0.02365
Sb12 0.06067 0.03799 -0.02635
Hg1 0.00058 -0.00661 0.00716
Hg2 -0.00045 0.00372 0.00212
Hg3 0.00003 -0.00039 0.00225
Hg4 -0.00338 -0.00017 -0.00196
Tl1 0.00126 -0.00045 0.00247
Tl2 -0.00011 -0.00187 -0.00243

O26 moved by 0.01500 0.00000 0.00000
O1 0.00401 0.00100 -0.00092
O2 0.00066 0.00007 0.00127
O3 -0.00091 -0.00045 -0.00025
O4 0.00146 0.00015 0.00026
O5 0.00061 -0.00107 -0.00101
O6 -0.00321 -0.00064 0.00185
O7 -0.00267 0.00039 0.00056
O8 -0.00043 -0.00026 0.00171
O9 0.00268 -0.00552 -0.01475
O10 0.00044 0.00134 0.00349
O11 -0.00005 0.00069 -0.00141
O12 0.00448 0.00580 0.01554
O13 0.00326 0.00009 -0.00008
O14 0.00055 0.00099 -0.00047
O15 0.00227 -0.00136 0.00091
O16 0.00046 0.00000 -0.00032
O17 0.00064 -0.00143 -0.00092
O18 0.00078 0.00124 0.00131
O19 -0.00330 -0.00101 -0.00053
O20 -0.00174 -0.00072 0.00012
O21 0.00152 0.00095 0.00371
O22 0.00371 0.00753 -0.01488
O23 0.00414 -0.00735 0.01665
O24 0.00166 -0.00061 -0.00302
O25 -0.00413 -0.00021 -0.00033
O26 -0.06663 0.00580 -0.00179
O27 0.00476 -0.01236 0.00912
O28 0.00328 0.01434 0.00734
O29 0.00301 -0.01188 -0.00823
O30 0.00449 0.01241 -0.00899
O31 0.00445 -0.00101 -0.00093
O32 0.00253 -0.00129 -0.00007
O33 0.00110 -0.00245 -0.00137
O34 0.00049 0.00226 0.00205
O35 0.00191 -0.00108 -0.00234
O36 0.00138 0.00198 -0.00005
K1 0.00007 0.00054 -0.00024
K2 0.00041 0.00107 -0.00010
K3 -0.00630 -0.00060 0.00042
K4 0.00336 -0.00042 0.00039
Ag1 -0.00121 0.00079 -0.00085
Ag2 -0.00095 -0.00132 -0.00028
Sb1 -0.00213 0.00010 0.00077
Sb2 0.00268 0.00146 -0.00185
Sb3 -0.00080 -0.00590 -0.00501
Sb4 -0.00238 0.00361 0.00576
Sb5 -0.00099 0.00246 -0.00206
Sb6 -0.00404 0.00033 0.00105
Sb7 -0.00008 -0.00555 0.00371
Sb8 -0.00176 0.00240 -0.00320
Sb9 0.02482 -0.00228 -0.00347
Sb10 0.02354 -0.00160 0.00391
Sb11 -0.00243 -0.00870 0.00240
Sb12 -0.00157 0.00919 -0.00135
Hg1 0.00017 -0.00071 0.00058
Hg2 -0.00188 0.00226 0.00005
Hg3 -0.00001 -0.00042 0.00123
Hg4 -0.00609 -0.00035 -0.00135
Tl1 0.00037 -0.00156 -0.00219
Tl2 -0.00044 -0.00116 -0.00157

O26 moved by -0.01500 0.00000 0.00000
O1 -0.00326 0.00098 -0.00092
O2 0.00041 -0.00008 0.00090
O3 -0.00086 -0.00033 -0.00011
O4 -0.00138 -0.00116 -0.00084
O5 0.00011 0.00156 0.00026
O6 -0.00278 -0.00086 0.00109
O7 0.00263 0.00033 0.00007
O8 0.00178 -0.00023 0.00130
O9 -0.00315 0.00666 0.01600
O10 0.00121 0.00183 -0.00008
O11 0.00050 -0.00012 0.00190
O12 -0.00243 -0.00681 -0.01689
O13 -0.00360 0.00035 -0.00035
O14 -0.00003 0.00083 -0.00039
O15 0.00075 0.00153 -0.00024
O16 0.00023 -0.00021 -0.00032
O17 0.00044 -0.00114 -0.00108
O18 -0.00149 -0.00004 0.00166
O19 0.00104 -0.00084 -0.00057
O20 0.00074 -0.00057 -0.00017
O21 0.00200 0.00015 0.00008
O22 -0.00181 -0.00477 0.01573
O23 -0.00289 0.00515 -0.01415
O24 0.00213 0.00034 0.00016
O25 0.00347 -0.00137 -0.00044
O26 0.06755 -0.00314 0.00255
O27 -0.00378 0.01092 -0.00752
O28 -0.00454 -0.01357 -0.01072
O29 -0.00224 0.01163 0.00703
O30 -0.00373 -0.01295 0.00876
O31 -0.00482 -0.00133 -0.00076
O32 -0.00212 0.00173 0.00024
O33 -0.00175 0.00065 -0.00104
O34 -0.00111 -0.00046 0.00232
O35 -0.00057 0.00118 -0.00285
O36 -0.00077 -0.00135 -0.00020
K1 -0.00132 0.00063 -0.00096
K2 0.00045 0.00056 -0.00157
K3 0.00534 -0.00026 0.00003
K4 -0.00508 0.00063 0.00072
Ag1 -0.00073 0.00058 -0.00049
Ag2 -0.00053 -0.00039 -0.00241
Sb1 0.00425 -0.00036 -0.00025
Sb2 0.00032 0.00127 -0.00159
Sb3 0.00194 0.00255 0.00477
Sb4 -0.00006 -0.00509 -0.00331
Sb5 -0.00285 0.00257 -0.00184
Sb6 0.00301 -0.00094 0.00151
Sb7 0.00321 0.00201 -0.00426
Sb8 0.00046 -0.00592 0.00654
Sb9 -0.02629 0.00156 0.00336
Sb10 -0.02602 0.00265 -0.00625
Sb11 0.00208 0.01119 0.00041
Sb12 0.00395 -0.00758 0.00030
Hg1 -0.00169 -0.00020 0.00133
Hg2 -0.00166 0.00145 0.00258
Hg3 -0.00021 -0.00044 0.00125
Hg4 0.00364 -0.00015 -0.00114
Tl1 0.00111 0.00004 0.00147
Tl2 0.00079 -0.00088 -0.00063

O26 moved by -0.00003 0.01500 0.00000
O1 0.00077 0.00063 0.00053
O2 0.00083 0.00112 0.00117
O3 -0.00115 0.00014 0.00110
O4 0.00282 0.00039 0.00462
O5 0.00077 0.00185 0.00076
O6 -0.00311 -0.00016 0.00379
O7 -0.00042 0.00111 0.00158
O8 0.00047 -0.00055 -0.00244
O9 -0.00605 0.00026 0.01103
O10 0.00030 0.00086 0.00354
O11 0.00072 -0.00068 0.00197
O12 0.00652 -0.00090 0.00938
O13 0.00008 0.00009 -0.00126
O14 0.00032 0.00198 -0.00016
O15 0.00136 0.00120 -0.00079
O16 0.00020 0.00051 -0.00186
O17 0.00082 -0.00061 -0.00225
O18 0.00070 0.00140 -0.00097
O19 -0.00130 -0.00003 -0.00232
O20 -0.00042 -0.00159 0.00489
O21 0.00231 -0.00016 0.00077
O22 0.00659 0.00158 -0.00991
O23 -0.00515 -0.00129 -0.00869
O24 0.00133 -0.00088 -0.00277
O25 -0.00074 0.00424 -0.00094
O26 0.00477 -0.13640 -0.00033
O27 -0.00988 0.00886 -0.01176
O28 0.01024 0.01148 0.01073
O29 -0.00910 0.01014 0.01020
O30 0.01101 0.01031 -0.01315
O31 -0.00003 0.00090 -0.00094
O32 0.00379 0.00488 -0.00072
O33 -0.00170 0.00452 -0.00058
O34 0.00130 0.00556 0.00085
O35 -0.00039 0.00546 -0.00368
O36 0.00209 0.00514 0.00090
K1 -0.00007 -0.00127 0.00019
K2 0.00058 -0.00005 -0.00235
K3 -0.00026 0.00272 -0.00054
K4 -0.00434 0.00364 0.00085
Ag1 -0.00108 0.00077 -0.00063
Ag2 -0.00107 -0.00196 0.00036
Sb1 -0.00118 -0.00748 -0.00117
Sb2 0.00152 0.00241 -0.00370
Sb3 0.00113 -0.00215 -0.00564
Sb4 -0.00132 -0.00243 -0.00284
Sb5 -0.00210 0.00355 -0.00127
Sb6 -0.00157 -0.00747 0.00350
Sb7 0.00182 -0.00320 0.00370
Sb8 -0.00076 -0.00363 0.00535
Sb9 -0.00206 0.05305 0.04172
Sb10 -0.00228 0.05122 -0.04396
Sb11 -0.00471 -0.01468 0.00287
Sb12 0.00586 -0.01619 0.00212
Hg1 0.00019 -0.00335 -0.00025
Hg2 -0.00210 0.00021 0.00302
Hg3 -0.00009 -0.00067 0.00261
Hg4 -0.00086 0.00173 0.00141
Tl1 0.00048 -0.00173 -0.00384
Tl2 -0.00638 0.00561 -0.00385

O26 moved by 0.00003 -0.01500 0.00000
O1 -0.00001 0.00135 -0.00238
O2 0.00024 -0.00113 0.00101
O3 -0.00061 -0.00092 -0.00145
O4 -0.00274 -0.00145 -0.00516
O5 -0.00004 -0.00139 -0.00151
O6 -0.00288 -0.00134 -0.00085
O7 0.00037 -0.00042 -0.00096
O8 0.00089 0.00007 0.00546
O9 0.00559 0.00075 -0.00996
O10 0.00136 0.00231 -0.00014
O11 -0.00027 0.00125 -0.00150
O12 -0.00450 -0.00026 -0.01098
O13 -0.00040 0.00034 0.00084
O14 0.00020 -0.00016 -0.00070
O15 0.00167 -0.00106 0.00146
O16 0.00049 -0.00072 0.00122
O17 0.00026 -0.00196 0.00026
O18 -0.00142 -0.00024 0.00393
O19 -0.00097 -0.00185 0.00123
O20 -0.00058 0.00030 -0.00496
O21 0.00122 0.00127 0.00305
O22 -0.00470 0.00105 0.01098
O23 0.00642 -0.00106 0.01140
O24 0.00246 0.00061 -0.00007
O25 0.00007 -0.00580 0.00016
O26 -0.00439 0.13863 0.00121
O27 0.01104 -0.01022 0.01353
O28 -0.01169 -0.01060 -0.01428
O29 0.01008 -0.01031 -0.01157
O30 -0.01046 -0.01079 0.01309
O31 -0.00034 -0.00322 -0.00077
O32 -0.00331 -0.00444 0.00087
O33 0.00105 -0.00631 -0.00183
O34 -0.00192 -0.00375 0.00352
O35 0.00174 -0.00533 -0.00151
O36 -0.00148 -0.00449 -0.00115
K1 -0.00117 0.00245 -0.00138
K2 0.00029 0.00168 0.00069
K3 -0.00070 -0.00361 0.00093
K4 0.00266 -0.00358 0.00025
Ag1 -0.00087 0.00060 -0.00072
Ag2 -0.00040 0.00026 -0.00306
Sb1 0.00326 0.00723 0.00167
Sb2 0.00147 0.00032 0.00024
Sb3 0.00005 -0.00115 0.00545
Sb4 -0.00114 0.00099 0.00533
Sb5 -0.00173 0.00147 -0.00264
Sb6 0.00051 0.00687 -0.00090
Sb7 0.00133 -0.00029 -0.00432
Sb8 -0.00056 0.00014 -0.00208
Sb9 0.00068 -0.05373 -0.04431
Sb10 -0.00006 -0.05003 0.04400
Sb11 0.00443 0.01715 -0.00006
Sb12 -0.00354 0.01778 -0.00317
Hg1 -0.00168 0.00244 0.00212
Hg2 -0.00145 0.00349 -0.00039
Hg3 -0.00012 -0.00019 -0.00013
Hg4 -0.00159 -0.00225 -0.00389
Tl1 0.00100 0.00022 0.00313
Tl2 0.00693 -0.00702 0.00168

O26 moved by -0.00432 -0.00612 0.01300
O1 -0.00156 0.00433 0.00177
O2 0.00028 0.00002 0.00429
O3 -0.00194 0.00269 0.00300
O4 -0.00082 0.00298 -0.00507
O5 -0.00120 0.00376 -0.00187
O6 -0.00230 0.00200 0.00472
O7 0.00106 0.00410 0.00216
O8 0.00158 -0.00475 0.01135
O9 -0.01417 0.01794 0.02895
O10 -0.00004 0.00137 0.00630
O11 0.00136 -0.00084 0.00597
O12 0.01308 0.01252 0.01628
O13 -0.00112 -0.00248 0.00421
O14 0.00018 0.00028 0.00362
O15 0.00328 -0.00404 -0.00048
O16 -0.00019 -0.00334 0.00426
O17 0.00090 -0.00438 0.00373
O18 -0.00216 -0.00397 0.00036
O19 -0.00035 -0.00566 0.00507
O20 0.00037 0.00328 0.00777
O21 0.00140 0.00155 0.00849
O22 -0.01776 -0.01711 0.03691
O23 0.01767 -0.01476 0.02856
O24 0.00282 0.00157 0.00601
O25 0.00118 -0.00230 -0.00443
O26 0.01533 0.06052 -0.37600
O27 0.01569 -0.01858 -0.00038
O28 0.00647 0.01149 -0.01267
O29 -0.00762 0.01757 -0.00723
O30 -0.01786 -0.02682 0.00416
O31 -0.00165 -0.00287 -0.00718
O32 -0.00143 -0.00087 -0.00441
O33 -0.00173 0.00005 -0.00265
O34 -0.00211 -0.00316 0.00147
O35 0.00164 -0.00361 -0.00349
O36 0.00084 0.00028 -0.00169
K1 -0.00089 0.00136 -0.00072
K2 0.00071 -0.00032 -0.00282
K3 0.00155 -0.00232 0.00227
K4 -0.00039 -0.00150 0.00694
Ag1 -0.00075 -0.00087 -0.00277
Ag2 0.00005 0.00134 -0.00478
Sb1 0.00320 0.00117 0.00241
Sb2 0.00134 -0.00244 -0.01054
Sb3 -0.00034 -0.01424 -0.00976
Sb4 0.00051 -0.01630 -0.01205
Sb5 -0.00238 0.00578 -0.01119
Sb6 0.00059 0.00361 0.00221
Sb7 0.00358 0.01480 -0.01755
Sb8 -0.00163 0.01223 -0.01334
Sb9 -0.00940 0.01245 0.09974
Sb10 -0.00566 -0.05563 0.15215
Sb11 0.00133 0.00913 0.02477
Sb12 0.00156 0.00336 0.02272
Hg1 -0.00181 -0.00045 0.00213
Hg2 -0.00266 0.00493 -0.00228
Hg3 -0.00009 0.00158 -0.00314
Hg4 -0.00042 0.00101 -0.00241
Tl1 -0.00003 -0.00256 -0.00310
Tl2 0.00295 -0.00488 0.00920

O26 moved by 0.00432 0.00612 -0.01300
O1 0.00225 -0.00232 -0.00358
O2 0.00078 -0.00003 -0.00212
O3 0.00017 -0.00346 -0.00335
O4 0.00091 -0.00395 0.00444
O5 0.00190 -0.00322 0.00107
O6 -0.00370 -0.00348 -0.00176
O7 -0.00107 -0.00334 -0.00152
O8 -0.00021 0.00423 -0.00835
O9 0.01322 -0.01637 -0.02713
O10 0.00168 0.00181 -0.00286
O11 -0.00089 0.00140 -0.00542
O12 -0.01076 -0.01335 -0.01770
O13 0.00083 0.00293 -0.00465
O14 0.00035 0.00155 -0.00444
O15 -0.00026 0.00423 0.00120
O16 0.00088 0.00312 -0.00487
O17 0.00017 0.00181 -0.00571
O18 0.00146 0.00523 0.00268
O19 -0.00195 0.00382 -0.00616
O20 -0.00138 -0.00458 -0.00775
O21 0.00214 -0.00046 -0.00470
O22 0.02026 0.02014 -0.03681
O23 -0.01677 0.01255 -0.02621
O24 0.00096 -0.00188 -0.00893
O25 -0.00183 0.00071 0.00361
O26 -0.01576 -0.04773 0.36800
O27 -0.01439 0.01700 0.00178
O28 -0.00753 -0.01023 0.00954
O29 0.00830 -0.01758 0.00627
O30 0.01807 0.02570 -0.00435
O31 0.00126 0.00052 0.00540
O32 0.00183 0.00126 0.00454
O33 0.00106 -0.00183 0.00025
O34 0.00145 0.00491 0.00289
O35 -0.00030 0.00369 -0.00172
O36 -0.00021 0.00039 0.00144
K1 -0.00038 -0.00020 -0.00050
K2 0.00015 0.00194 0.00112
K3 -0.00253 0.00147 -0.00189
K4 -0.00085 0.00130 -0.00582
Ag1 -0.00120 0.00225 0.00142
Ag2 -0.00152 -0.00303 0.00207
Sb1 -0.00105 -0.00140 -0.00180
Sb2 0.00168 0.00520 0.00708
Sb3 0.00150 0.01082 0.00947
Sb4 -0.00293 0.01466 0.01437
Sb5 -0.00147 -0.00075 0.00722
Sb6 -0.00164 -0.00424 0.00027
Sb7 -0.00047 -0.01844 0.01702
Sb8 0.00032 -0.01577 0.01663
Sb9 0.00761 -0.01752 -0.10847
Sb10 0.00431 0.05060 -0.13731
Sb11 -0.00170 -0.00667 -0.02160
Sb12 0.00086 -0.00180 -0.02356
Hg1 0.00029 -0.00045 -0.00019
Hg2 -0.00088 -0.00120 0.00492
Hg3 -0.00012 -0.00244 0.00562
Hg4 -0.00198 -0.00151 -0.00008
Tl1 0.00151 0.00104 0.00232
Tl2 -0.00244 0.00294 -0.01133

O27 moved by 0.01500 0.00000 0.00000
O1 -0.00006 0.00127 -0.00184
O2 0.00068 -0.00076 0.00203
O3 -0.00041 -0.00101 -0.00052
O4 -0.00177 -0.00429 0.00067
O5 0.00126 -0.00065 -0.00030
O6 -0.00333 -0.00127 0.00109
O7 -0.00015 0.00007 -0.00038
O8 0.00594 -0.00540 -0.01978
O9 0.00461 -0.00374 -0.00194
O10 -0.00041 0.00119 0.00029
O11 0.00199 -0.00011 -0.00108
O12 -0.00434 -0.00426 -0.00391
O13 0.00017 -0.00023 0.00004
O14 0.00037 0.00118 -0.00091
O15 0.00170 -0.00056 0.00033
O16 0.00461 0.00088 -0.00018
O17 -0.00174 -0.00048 -0.00224
O18 -0.00059 0.00028 0.00207
O19 -0.00162 -0.00256 0.00218
O20 -0.00070 -0.00029 -0.00048
O21 0.00092 0.00044 0.00187
O22 -0.00041 0.00021 0.00279
O23 0.00210 -0.00262 0.00422
O24 0.00225 -0.00075 -0.00071
O25 0.00003 0.01062 0.00791
O26 0.00445 -0.00839 0.01412
O27 -0.19548 0.11906 0.04714
O28 0.00389 0.00326 -0.00073
O29 -0.00725 0.00364 -0.00128
O30 0.03882 0.00633 0.00312
O31 0.04491 -0.01626 -0.02178
O32 0.00066 -0.00142 -0.00061
O33 -0.00151 -0.00183 -0.00265
O34 0.00334 0.00110 0.00331
O35 0.00669 -0.01916 0.00020
O36 0.00232 -0.00226 -0.00182
K1 -0.00066 0.00026 -0.00133
K2 0.00051 0.00070 -0.00067
K3 -0.00098 -0.00202 0.00155
K4 -0.00182 0.00086 0.00028
Ag1 -0.00119 0.00082 -0.00026
Ag2 -0.00324 -0.00106 -0.00010
Sb1 -0.00512 0.00550 -0.00171
Sb2 0.00178 0.00244 -0.00208
Sb3 0.00249 0.00182 0.00320
Sb4 -0.00296 0.00100 0.00330
Sb5 -0.00265 0.00367 0.00846
Sb6 -0.00015 0.00168 0.00228
Sb7 0.00081 0.00007 -0.00217
Sb8 0.00030 -0.00005 0.00061
Sb9 0.00102 -0.00662 -0.01337
Sb10 0.07490 -0.05471 -0.01090
Sb11 -0.02672 -0.00315 -0.01093
Sb12 0.03827 -0.02248 -0.02038
Hg1 -0.00097 -0.00032 0.00119
Hg2 0.00124 -0.00110 0.00264
Hg3 0.00333 -0.00049 -0.00178
Hg4 0.00716 0.00130 0.01286
Tl1 0.00052 -0.00094 0.00019
Tl2 0.00223 0.00157 -0.00116

O27 moved by -0.01500 0.00000 0.00000
O1 0.00081 0.00073 -0.00001
O2 0.00038 0.00076 0.00012
O3 -0.00135 0.00024 0.00017
O4 0.00186 0.00330 -0.00126
O5 -0.00053 0.00115 -0.00045
O6 -0.00266 -0.00022 0.00185
O7 0.00012 0.00067 0.00100
O8 -0.00461 0.00492 0.02328
O9 -0.00496 0.00478 0.00302
O10 0.00208 0.00202 0.00311
O11 -0.00154 0.00073 0.00156
O12 0.00641 0.00320 0.00230
O13 -0.00051 0.00066 -0.00045
O14 0.00015 0.00064 0.00008
O15 0.00132 0.00073 0.00035
O16 -0.00391 -0.00112 -0.00041
O17 0.00283 -0.00212 0.00028
O18 -0.00011 0.00092 0.00092
O19 -0.00065 0.00066 -0.00322
O20 -0.00028 -0.00103 0.00041
O21 0.00260 0.00065 0.00193
O22 0.00225 0.00243 -0.00173
O23 -0.00078 0.00033 -0.00154
O24 0.00155 0.00046 -0.00215
O25 -0.00038 -0.01224 -0.00867
O26 -0.00409 0.01251 -0.01360
O27 0.19948 -0.12653 -0.04853
O28 -0.00503 -0.00227 -0.00262
O29 0.00809 -0.00383 0.00048
O30 -0.03927 -0.00684 -0.00341
O31 -0.04439 0.01348 0.01920
O32 -0.00024 0.00185 0.00078
O33 0.00082 0.00007 0.00029
O34 -0.00397 0.00062 0.00110
O35 -0.00555 0.01924 -0.00540
O36 -0.00166 0.00283 0.00154
K1 -0.00060 0.00089 0.00011
K2 0.00036 0.00091 -0.00102
K3 0.00004 0.00114 -0.00113
K4 0.00053 -0.00103 0.00082
Ag1 -0.00076 0.00054 -0.00107
Ag2 0.00176 -0.00060 -0.00260
Sb1 0.00733 -0.00581 0.00227
Sb2 0.00122 0.00030 -0.00137
Sb3 -0.00132 -0.00520 -0.00341
Sb4 0.00053 -0.00256 -0.00087
Sb5 -0.00120 0.00131 -0.01242
Sb6 -0.00086 -0.00229 0.00023
Sb7 0.00231 -0.00356 0.00158
Sb8 -0.00158 -0.00345 0.00270
Sb9 -0.00263 0.00550 0.01236
Sb10 -0.08196 0.06154 0.01164
Sb11 0.02607 0.00594 0.01384
Sb12 -0.03589 0.02395 0.01923
Hg1 -0.00057 -0.00059 0.00074
Hg2 -0.00479 0.00484 0.00007
Hg3 -0.00349 -0.00035 0.00428
Hg4 -0.00784 -0.00155 -0.01439
Tl1 0.00097 -0.00057 -0.00090
Tl2 -0.00187 -0.00366 -0.00105

O27 moved by -0.00003 0.01500 0.00000
O1 0.00288 0.00212 0.00002
O2 -0.00016 0.00081 -0.00301
O3 -0.00147 0.00135 0.00048
O4 0.00431 0.00997 -0.00369
O5 0.00013 0.00347 -0.00132
O6 -0.00268 0.00087 0.00231
O7 -0.00328 0.00535 0.00186
O8 -0.00484 -0.00124 0.01972
O9 -0.00546 0.00392 0.00211
O10 0.00084 0.00194 0.00523
O11 -0.00042 0.00142 0.00172
O12 0.00379 0.03519 0.01926
O13 -0.00029 -0.00008 -0.00059
O14 0.00012 0.00154 0.00303
O15 0.00083 0.00194 0.00166
O16 -0.00061 -0.00178 0.00231
O17 0.00147 -0.00314 0.00105
O18 0.00055 0.00221 0.00244
O19 -0.00122 -0.00111 0.00033
O20 -0.00008 -0.00151 0.00144
O21 0.00148 -0.00037 0.00025
O22 0.00222 0.00137 -0.00151
O23 -0.00105 -0.00015 -0.00199
O24 0.00160 -0.00128 -0.00265
O25 0.01734 0.00753 0.01002
O26 -0.01163 0.01161 -0.01976
O27 0.12575 -0.24151 -0.12717
O28 -0.00279 -0.00517 -0.00022
O29 0.00458 -0.01149 0.00215
O30 -0.00596 -0.01273 -0.00727
O31 -0.01973 -0.00349 0.00274
O32 -0.00064 0.00443 0.00255
O33 -0.00186 0.00284 0.00426
O34 -0.00151 0.00082 -0.00010
O35 -0.01980 0.03593 -0.00722
O36 0.00280 0.00266 0.00303
K1 -0.00051 -0.00121 -0.00207
K2 0.00054 0.00055 -0.00224
K3 -0.00099 0.00070 0.00117
K4 0.00045 -0.00174 0.00091
Ag1 -0.00133 -0.00016 0.00020
Ag2 -0.00070 0.00143 -0.00108
Sb1 0.01163 -0.01414 0.00661
Sb2 0.00159 0.00024 -0.00070
Sb3 -0.00420 -0.01514 -0.01269
Sb4 0.00012 -0.00608 0.00011
Sb5 -0.00179 0.00026 -0.01163
Sb6 -0.00044 -0.00559 -0.00371
Sb7 0.00121 -0.00112 -0.00073
Sb8 -0.00006 -0.00190 0.00207
Sb9 -0.00373 0.01269 0.01358
Sb10 -0.06015 0.08593 0.01928
Sb11 -0.00561 0.01104 0.00527
Sb12 -0.01512 0.08007 0.05819
Hg1 -0.00153 -0.00424 0.00294
Hg2 -0.00220 0.00651 0.00642
Hg3 -0.00003 -0.00070 0.00106
Hg4 -0.00094 0.00653 0.00448
Tl1 0.00079 -0.00104 -0.00195
Tl2 -0.00216 -0.00712 0.00099

O27 moved by 0.00003 -0.01500 0.00000
O1 -0.00206 -0.00015 -0.00184
O2 0.00126 -0.00080 0.00527
O3 -0.00029 -0.00213 -0.00081
O4 -0.00420 -0.01098 0.00314
O5 0.00060 -0.00298 0.00057
O6 -0.00332 -0.00236 0.00065
O7 0.00315 -0.00459 -0.00120
O8 0.00616 0.00056 -0.01654
O9 0.00511 -0.00293 -0.00103
O10 0.00080 0.00120 -0.00177
O11 0.00087 -0.00088 -0.00123
O12 -0.00170 -0.03520 -0.02037
O13 -0.00005 0.00053 0.00016
O14 0.00040 0.00027 -0.00390
O15 0.00221 -0.00179 -0.00101
O16 0.00125 0.00158 -0.00297
O17 -0.00036 0.00057 -0.00305
O18 -0.00126 -0.00103 0.00050
O19 -0.00104 -0.00073 -0.00147
O20 -0.00091 0.00020 -0.00152
O21 0.00204 0.00149 0.00356
O22 -0.00037 0.00131 0.00253
O23 0.00236 -0.00213 0.00464
O24 0.00220 0.00103 -0.00019
O25 -0.01838 -0.00928 -0.01103
O26 0.01168 -0.00747 0.02012
O27 -0.12057 0.24005 0.13243
O28 0.00155 0.00612 -0.00305
O29 -0.00378 0.01144 -0.00308
O30 0.00686 0.01226 0.00696
O31 0.01937 0.00144 -0.00432
O32 0.00110 -0.00405 -0.00249
O33 0.00119 -0.00457 -0.00662
O34 0.00093 0.00104 0.00447
O35 0.02171 -0.03701 0.00213
O36 -0.00221 -0.00201 -0.00329
K1 -0.00074 0.00238 0.00088
K2 0.00033 0.00107 0.00057
K3 0.00004 -0.00156 -0.00077
K4 -0.00174 0.00158 0.00019
Ag1 -0.00062 0.00152 -0.00155
Ag2 -0.00077 -0.00317 -0.00160
Sb1 -0.00969 0.01394 -0.00612
Sb2 0.00141 0.00247 -0.00280
Sb3 0.00532 0.01174 0.01226
Sb4 -0.00254 0.00461 0.00229
Sb5 -0.00201 0.00481 0.00773
Sb6 -0.00062 0.00498 0.00633
Sb7 0.00193 -0.00244 0.00022
Sb8 -0.00126 -0.00165 0.00129
Sb9 0.00223 -0.01381 -0.01454
Sb10 0.05159 -0.08080 -0.01867
Sb11 0.00543 -0.00868 -0.00251
Sb12 0.01933 -0.08271 -0.06529
Hg1 0.00004 0.00331 -0.00105
Hg2 -0.00133 -0.00290 -0.00371
Hg3 -0.00022 -0.00017 0.00145
Hg4 -0.00155 -0.00710 -0.00706
Tl1 0.00070 -0.00048 0.00123
Tl2 0.00253 0.00502 -0.00314

O27 moved by -0.00432 -0.00612 0.01300
O1 0.00016 0.00140 -0.00117
O2 0.00023 -0.00002 0.00070
O3 -0.00178 0.00017 0.00108
O4 0.00023 -0.00029 -0.00132
O5 -0.00093 -0.00003 -0.00126
O6 -0.00253 -0.00023 0.00310
O7 0.00048 -0.00140 0.00054
O8 -0.01117 0.01013 0.02802
O9 -0.00028 0.00078 -0.00168
O10 0.00202 0.00358 0.00256
O11 -0.00149 0.00310 0.00141
O12 0.00318 0.00099 -0.00553
O13 -0.00027 -0.00053 0.00156
O14 0.00019 0.00167 0.00235
O15 0.00152 0.00040 0.00137
O16 -0.00068 -0.00200 0.00350
O17 0.00175 -0.00276 0.00143
O18 -0.00036 0.00086 0.00256
O19 -0.00109 -0.00221 0.00184
O20 0.00091 -0.00193 0.00588
O21 0.00302 -0.00028 0.00347
O22 0.00015 -0.00268 0.00354
O23 0.00176 -0.00339 0.00390
O24 0.00115 -0.00088 0.00028
O25 0.00378 0.00160 -0.00464
O26 0.01082 -0.00978 0.00074
O27 0.04835 -0.04894 -0.11934
O28 0.00090 0.00092 -0.00116
O29 0.00462 0.00026 0.02331
O30 -0.01072 -0.00268 -0.00881
O31 -0.02525 0.00896 0.00268
O32 0.00029 0.00017 -0.00197
O33 -0.00184 0.00310 0.00107
O34 -0.00101 0.00326 -0.00145
O35 0.00431 -0.00484 -0.00753
O36 0.00069 0.00298 0.00150
K1 -0.00072 -0.00030 -0.00130
K2 0.00078 -0.00044 -0.00319
K3 0.00194 0.00156 -0.00207
K4 -0.00098 0.00082 0.00129
Ag1 -0.00050 0.00141 -0.00213
Ag2 0.00039 0.00070 -0.00126
Sb1 0.00075 -0.00106 0.00212
Sb2 0.00189 0.00302 -0.00589
Sb3 -0.00042 -0.00267 0.00027
Sb4 0.00002 -0.00203 0.00202
Sb5 -0.00345 -0.00212 -0.01388
Sb6 -0.00030 -0.00372 -0.00043
Sb7 0.00204 0.00181 -0.00603
Sb8 -0.00081 0.00095 -0.00307
Sb9 -0.01194 0.00966 -0.01080
Sb10 -0.01558 0.00517 0.02917
Sb11 0.00545 -0.00077 0.00931
Sb12 -0.01126 0.02092 0.05883
Hg1 0.00031 0.00031 0.00364
Hg2 -0.00556 0.00533 -0.00300
Hg3 0.00049 0.00020 0.00115
Hg4 0.00482 0.00227 0.00504
Tl1 0.00042 -0.00134 -0.00288
Tl2 0.00114 0.00084 0.00053

O27 moved by 0.00432 0.00612 -0.01300
O1 0.00057 0.00059 -0.00069
O2 0.00084 0.00001 0.00146
O3 0.00001 -0.00095 -0.00145
O4 -0.00015 -0.00075 0.00074
O5 0.00164 0.00049 0.00050
O6 -0.00346 -0.00127 -0.00017
O7 -0.00049 0.00207 0.00008
O8 0.01213 -0.01032 -0.02430
O9 -0.00007 0.00025 0.00275
O10 -0.00034 -0.00038 0.00083
O11 0.00190 -0.00249 -0.00094
O12 -0.00121 -0.00223 0.00379
O13 -0.00006 0.00098 -0.00197
O14 0.00033 0.00015 -0.00321
O15 0.00151 -0.00024 -0.00069
O16 0.00133 0.00176 -0.00411
O17 -0.00064 0.00017 -0.00342
O18 -0.00035 0.00034 0.00041
O19 -0.00118 0.00035 -0.00294
O20 -0.00193 0.00063 -0.00602
O21 0.00051 0.00141 0.00032
O22 0.00168 0.00537 -0.00249
O23 -0.00043 0.00109 -0.00121
O24 0.00264 0.00062 -0.00313
O25 -0.00445 -0.00314 0.00395
O26 -0.01064 0.01386 0.00014
O27 -0.04802 0.05028 0.12205
O28 -0.00214 0.00003 -0.00210
O29 -0.00396 -0.00037 -0.02510
O30 0.01156 0.00230 0.00844
O31 0.02533 -0.01140 -0.00440
O32 0.00013 0.00026 0.00214
O33 0.00119 -0.00486 -0.00342
O34 0.00038 -0.00145 0.00582
O35 -0.00296 0.00488 0.00235
O36 -0.00006 -0.00237 -0.00176
K1 -0.00053 0.00147 0.00009
K2 0.00008 0.00208 0.00153
K3 -0.00293 -0.00245 0.00250
K4 -0.00032 -0.00098 -0.00020
Ag1 -0.00144 -0.00002 0.00077
Ag2 -0.00186 -0.00241 -0.00141
Sb1 0.00140 0.00080 -0.00156
Sb2 0.00112 -0.00030 0.00246
Sb3 0.00158 -0.00062 -0.00040
Sb4 -0.00245 0.00054 0.00045
Sb5 -0.00041 0.00713 0.00989
Sb6 -0.00075 0.00313 0.00297
Sb7 0.00110 -0.00536 0.00547
Sb8 -0.00050 -0.00448 0.00639
Sb9 0.01065 -0.01106 0.00971
Sb10 0.01369 -0.00498 -0.03068
Sb11 -0.00587 0.00326 -0.00657
Sb12 0.01398 -0.02152 -0.06083
Hg1 -0.00183 -0.00123 -0.00169
Hg2 0.00199 -0.00171 0.00573
Hg3 -0.00070 -0.00106 0.00136
Hg4 -0.00738 -0.00279 -0.00769
Tl1 0.00106 -0.00016 0.00217
Tl2 -0.00077 -0.00291 -0.00274

O28 moved by 0.01500 0.00000 0.00000
O1 0.00013 0.00084 -0.00063
O2 0.00044 0.00003 0.00052
O3 0.00075 -0.00156 -0.00211
O4 0.00074 0.00015 -0.00003
O5 0.00021 0.00077 -0.00072
O6 -0.00670 -0.00320 0.00152
O7 0.00022 0.00040 0.00110
O8 0.00050 -0.00060 0.00128
O9 -0.00150 0.00097 0.00235
O10 0.00010 0.00280 0.00408
O11 0.00110 -0.00019 0.00079
O12 0.00239 0.00049 0.00208
O13 -0.00006 0.00006 -0.00010
O14 0.00141 0.00206 0.00062
O15 0.00001 0.00412 0.00201
O16 0.00076 0.00073 -0.00069
O17 0.00031 -0.00037 -0.00128
O18 0.00065 0.00153 0.00125
O19 -0.00155 0.00001 -0.00131
O20 0.00303 0.00620 -0.02032
O21 0.00016 0.00183 0.00057
O22 0.00685 0.00641 -0.00110
O23 -0.00435 0.00289 -0.00167
O24 0.00345 0.00152 -0.00264
O25 -0.00298 -0.01106 0.00756
O26 0.00404 0.01305 0.01507
O27 0.00491 -0.00280 0.00300
O28 -0.19083 -0.11964 0.04703
O29 0.03180 -0.00482 0.00532
O30 -0.00730 -0.00416 -0.00272
O31 0.02897 0.00548 -0.01470
O32 0.00176 0.00159 -0.00125
O33 0.00381 -0.00370 -0.00115
O34 -0.00122 0.00189 0.00063
O35 0.00243 0.00210 -0.00350
O36 0.00768 0.02140 0.00277
K1 0.00046 0.00143 -0.00021
K2 -0.00158 0.00269 0.00144
K3 0.00348 -0.00351 -0.00148
K4 0.00057 0.00001 0.00074
Ag1 -0.00161 0.00152 -0.00101
Ag2 -0.00085 -0.00110 -0.00077
Sb1 0.00086 -0.00163 0.00180
Sb2 0.00266 -0.00128 0.00905
Sb3 0.00087 -0.00165 -0.00258
Sb4 -0.00151 -0.00046 0.00087
Sb5 -0.00294 0.00116 -0.00285
Sb6 -0.00916 -0.00594 0.00007
Sb7 -0.00018 -0.00458 0.00105
Sb8 0.00143 -0.00616 0.00401
Sb9 0.09793 0.06027 -0.01719
Sb10 0.00161 0.00746 -0.01288
Sb11 0.03176 0.01704 -0.00997
Sb12 -0.01853 0.00898 -0.01643
Hg1 -0.00038 -0.00044 0.00013
Hg2 -0.00170 0.00164 0.00147
Hg3 0.00009 -0.00079 0.00220
Hg4 -0.00182 0.00154 0.00224
Tl1 0.00835 -0.00016 -0.00167
Tl2 -0.00187 -0.00327 -0.00172

O28 moved by -0.01500 0.00000 0.00000
O1 0.00062 0.00114 -0.00122
O2 0.00063 -0.00004 0.00163
O3 -0.00249 0.00077 0.00172
O4 -0.00064 -0.00116 -0.00055
O5 0.00052 -0.00027 -0.00004
O6 0.00069 0.00169 0.00137
O7 -0.00027 0.00032 -0.00048
O8 0.00084 0.00008 0.00175
O9 0.00110 0.00008 -0.00125
O10 0.00155 0.00036 -0.00068
O11 -0.00064 0.00076 -0.00032
O12 -0.00043 -0.00158 -0.00366
O13 -0.00028 0.00040 -0.00033
O14 -0.00087 -0.00022 -0.00146
O15 0.00301 -0.00393 -0.00133
O16 -0.00007 -0.00093 0.00005
O17 0.00077 -0.00219 -0.00073
O18 -0.00135 -0.00033 0.00172
O19 -0.00072 -0.00186 0.00020
O20 -0.00399 -0.00746 0.01975
O21 0.00335 -0.00070 0.00322
O22 -0.00506 -0.00373 0.00215
O23 0.00555 -0.00512 0.00433
O24 0.00037 -0.00177 -0.00023
O25 0.00204 0.00941 -0.00833
O26 -0.00378 -0.00890 -0.01400
O27 -0.00400 0.00152 -0.00143
O28 0.18412 0.11339 -0.04749
O29 -0.03005 0.00456 -0.00632
O30 0.00802 0.00369 0.00211
O31 -0.02975 -0.00792 0.01344
O32 -0.00132 -0.00116 0.00141
O33 -0.00444 0.00183 -0.00126
O34 0.00062 -0.00003 0.00368
O35 -0.00112 -0.00202 -0.00169
O36 -0.00687 -0.02082 -0.00303
K1 -0.00170 -0.00027 -0.00100
K2 0.00243 -0.00103 -0.00308
K3 -0.00508 0.00306 0.00190
K4 -0.00187 -0.00018 0.00034
Ag1 -0.00034 -0.00015 -0.00032
Ag2 -0.00063 -0.00062 -0.00190
Sb1 0.00124 0.00136 -0.00124
Sb2 0.00034 0.00396 -0.01240
Sb3 0.00029 -0.00169 0.00235
Sb4 -0.00093 -0.00103 0.00159
Sb5 -0.00089 0.00387 -0.00106
Sb6 0.00803 0.00527 0.00245
Sb7 0.00330 0.00098 -0.00156
Sb8 -0.00274 0.00258 -0.00066
Sb9 -0.09372 -0.05495 0.01382
Sb10 -0.00384 -0.00683 0.01141
Sb11 -0.03191 -0.01441 0.01260
Sb12 0.02102 -0.00704 0.01517
Hg1 -0.00113 -0.00048 0.00180
Hg2 -0.00184 0.00206 0.00117
Hg3 -0.00030 -0.00008 0.00029
Hg4 -0.00067 -0.00205 -0.00474
Tl1 -0.00689 -0.00138 0.00083
Tl2 0.00223 0.00117 -0.00049

O28 moved by -0.00003 0.01500 0.00000
O1 0.00050 0.00095 -0.00064
O2 0.00063 0.00050 -0.00200
O3 0.00083 -0.00180 -0.00246
O4 0.00134 0.00115 -0.00084
O5 -0.00006 0.00211 -0.00121
O6 -0.00549 -0.00237 0.00026
O7 -0.00012 0.00084 0.00063
O8 0.00041 -0.00132 0.00020
O9 -0.00143 0.00061 0.00316
O10 0.00019 0.00090 0.00266
O11 0.00087 -0.00042 0.00129
O12 0.00279 0.00072 0.00278
O13 -0.00247 0.00179 -0.00229
O14 0.00080 0.00163 0.00411
O15 -0.00269 0.01119 0.00456
O16 0.00105 0.00157 -0.00144
O17 0.00019 0.00017 -0.00207
O18 0.00060 0.00367 0.00244
O19 0.00092 0.00301 -0.00332
O20 0.00492 -0.00120 -0.01766
O21 0.00084 0.00045 -0.00299
O22 0.00476 0.00593 -0.00158
O23 -0.00253 0.03481 -0.02045
O24 0.00279 0.00069 -0.00376
O25 -0.01818 0.00761 -0.01159
O26 0.01423 0.01312 0.02295
O27 0.00324 -0.00628 -0.00047
O28 -0.11851 -0.24507 0.12559
O29 0.00425 -0.01360 0.00551
O30 -0.00345 -0.01139 -0.00358
O31 0.01383 -0.00325 -0.00726
O32 0.00224 0.00466 -0.00238
O33 0.00136 -0.00138 0.00009
O34 0.00086 0.00498 -0.00425
O35 -0.00154 0.00266 -0.00590
O36 0.02236 0.03717 0.00343
K1 0.00101 -0.00333 -0.00246
K2 0.00053 0.00212 -0.00198
K3 -0.00240 0.00514 -0.00052
K4 0.00084 -0.00376 -0.00154
Ag1 -0.00124 0.00127 0.00022
Ag2 -0.00092 -0.00093 0.00013
Sb1 0.00077 -0.00504 0.00472
Sb2 0.00141 -0.00089 0.00911
Sb3 0.00060 -0.00248 -0.00109
Sb4 -0.00131 -0.00115 0.00099
Sb5 -0.00203 0.00136 -0.00319
Sb6 -0.01203 -0.01708 -0.00553
Sb7 0.00026 -0.00740 0.00243
Sb8 0.00453 -0.01587 0.01488
Sb9 0.05729 0.07700 -0.01882
Sb10 0.00127 0.01385 -0.01581
Sb11 0.01508 0.09139 -0.06338
Sb12 0.00757 0.01233 -0.00478
Hg1 -0.00037 -0.00265 0.00310
Hg2 -0.00130 0.00176 0.00298
Hg3 0.00001 -0.00109 0.00294
Hg4 -0.00159 0.00176 0.00127
Tl1 0.00444 0.00442 -0.00317
Tl2 -0.00272 -0.00556 -0.00209

O28 moved by 0.00003 -0.01500 0.00000
O1 0.00025 0.00104 -0.00120
O2 0.00044 -0.00052 0.00418
O3 -0.00259 0.00102 0.00211
O4 -0.00125 -0.00218 0.00030
O5 0.00080 -0.00163 0.00048
O6 -0.00054 0.00086 0.00269
O7 0.00007 -0.00012 0.00002
O8 0.00094 0.00081 0.00284
O9 0.00103 0.00045 -0.00205
O10 0.00146 0.00231 0.00075
O11 -0.00042 0.00101 -0.00082
O12 -0.00081 -0.00181 -0.00434
O13 0.00207 -0.00136 0.00184
O14 -0.00029 0.00022 -0.00507
O15 0.00570 -0.01104 -0.00391
O16 -0.00037 -0.00178 0.00078
O17 0.00089 -0.00274 0.00005
O18 -0.00132 -0.00249 0.00052
O19 -0.00312 -0.00484 0.00217
O20 -0.00591 -0.00028 0.01750
O21 0.00270 0.00062 0.00673
O22 -0.00298 -0.00333 0.00265
O23 0.00373 -0.03606 0.02263
O24 0.00100 -0.00099 0.00090
O25 0.01791 -0.00937 0.01107
O26 -0.01366 -0.00897 -0.02175
O27 -0.00227 0.00499 0.00198
O28 0.11385 0.24706 -0.13359
O29 -0.00366 0.01347 -0.00665
O30 0.00420 0.01106 0.00307
O31 -0.01428 0.00108 0.00559
O32 -0.00184 -0.00427 0.00264
O33 -0.00206 -0.00036 -0.00249
O34 -0.00146 -0.00311 0.00860
O35 0.00290 -0.00256 0.00073
O36 -0.02233 -0.03773 -0.00380
K1 -0.00230 0.00452 0.00127
K2 0.00033 -0.00051 0.00031
K3 0.00124 -0.00589 0.00088
K4 -0.00212 0.00358 0.00260
Ag1 -0.00070 0.00012 -0.00156
Ag2 -0.00057 -0.00079 -0.00281
Sb1 0.00134 0.00479 -0.00425
Sb2 0.00157 0.00366 -0.01258
Sb3 0.00056 -0.00087 0.00081
Sb4 -0.00113 -0.00035 0.00142
Sb5 -0.00181 0.00364 -0.00067
Sb6 0.01116 0.01655 0.00814
Sb7 0.00286 0.00389 -0.00295
Sb8 -0.00579 0.01230 -0.01138
Sb9 -0.05289 -0.07438 0.01592
Sb10 -0.00357 -0.01321 0.01436
Sb11 -0.01732 -0.09376 0.07298
Sb12 -0.00525 -0.01089 0.00380
Hg1 -0.00115 0.00176 -0.00121
Hg2 -0.00223 0.00194 -0.00034
Hg3 -0.00022 0.00021 -0.00044
Hg4 -0.00088 -0.00226 -0.00374
Tl1 -0.00294 -0.00599 0.00240
Tl2 0.00308 0.00347 -0.00013

O28 moved by -0.00432 -0.00612 0.01300
O1 -0.00004 0.00221 0.00012
O2 0.00032 -0.00154 0.00631
O3 -0.00342 0.00255 0.00578
O4 -0.00096 -0.00225 0.00168
O5 0.00076 -0.00162 0.00170
O6 -0.00122 0.00157 0.00646
O7 0.00041 0.00065 0.00236
O8 0.00230 0.00164 0.00760
O9 0.00001 0.00400 0.00140
O10 0.00091 0.00510 0.00357
O11 -0.00018 0.00238 0.00107
O12 0.00073 0.00047 -0.00118
O13 0.00192 -0.00187 0.00068
O14 -0.00013 0.00262 -0.00496
O15 0.00506 -0.00927 -0.00359
O16 0.00000 -0.00197 0.00182
O17 0.00037 -0.00300 0.00138
O18 -0.00082 -0.00185 0.00008
O19 -0.00287 -0.00497 0.00243
O20 -0.01531 -0.01238 0.03941
O21 0.00424 -0.00247 0.00674
O22 -0.00391 -0.00342 0.00014
O23 0.00539 -0.03357 0.01581
O24 -0.00076 -0.00441 0.00128
O25 0.01789 -0.00889 0.00369
O26 0.00105 0.00505 -0.01645
O27 -0.00114 0.00353 0.00194
O28 0.14050 0.25048 -0.23835
O29 -0.01469 0.01218 -0.01441
O30 0.00615 0.00791 0.02848
O31 -0.02982 -0.00723 0.00907
O32 -0.00110 -0.00300 0.00062
O33 -0.00147 -0.00110 -0.00474
O34 -0.00199 -0.00631 0.00972
O35 0.00236 -0.00469 0.00172
O36 -0.01313 -0.02493 -0.00825
K1 -0.00147 0.00211 0.00158
K2 0.00170 -0.00223 -0.00061
K3 -0.00052 -0.00357 0.00409
K4 -0.00133 0.00042 0.00242
Ag1 -0.00089 0.00151 -0.00228
Ag2 0.00014 0.00084 -0.00527
Sb1 0.00131 0.00644 -0.00530
Sb2 0.00087 0.01002 -0.02282
Sb3 0.00066 -0.00422 -0.00526
Sb4 -0.00088 -0.00442 -0.00473
Sb5 -0.00211 -0.00042 -0.00476
Sb6 0.00793 0.01265 0.00885
Sb7 0.00275 0.00522 -0.00131
Sb8 -0.00494 0.01235 -0.00964
Sb9 -0.06016 -0.06118 0.04459
Sb10 -0.01324 -0.01931 0.00221
Sb11 -0.02868 -0.10514 0.12492
Sb12 0.00239 -0.00829 0.01289
Hg1 -0.00142 0.00248 -0.00204
Hg2 -0.00244 0.00348 -0.00189
Hg3 -0.00027 0.00011 -0.00185
Hg4 0.00192 -0.00281 -0.00717
Tl1 -0.00008 -0.00856 0.00241
Tl2 0.00138 0.00094 -0.00015

O28 moved by 0.00432 0.00612 -0.01300
O1 0.00077 -0.00022 -0.00197
O2 0.00075 0.00151 -0.00412
O3 0.00171 -0.00337 -0.00618
O4 0.00103 0.00121 -0.00225
O5 -0.00003 0.00209 -0.00245
O6 -0.00486 -0.00312 -0.00351
O7 -0.00044 0.00006 -0.00172
O8 -0.00091 -0.00213 -0.00447
O9 -0.00040 -0.00289 -0.00032
O10 0.00075 -0.00189 -0.00016
O11 0.00063 -0.00179 -0.00059
O12 0.00121 -0.00158 -0.00047
O13 -0.00228 0.00229 -0.00109
O14 0.00064 -0.00079 0.00405
O15 -0.00204 0.00941 0.00426
O16 0.00069 0.00176 -0.00245
O17 0.00071 0.00042 -0.00336
O18 0.00010 0.00302 0.00289
O19 0.00062 0.00310 -0.00352
O20 0.01488 0.01128 -0.04057
O21 -0.00076 0.00360 -0.00294
O22 0.00570 0.00601 0.00098
O23 -0.00417 0.03181 -0.01313
O24 0.00461 0.00420 -0.00413
O25 -0.01816 0.00717 -0.00450
O26 -0.00097 -0.00131 0.01696
O27 0.00204 -0.00476 -0.00041
O28 -0.14436 -0.24232 0.22452
O29 0.01524 -0.01225 0.01331
O30 -0.00520 -0.00804 -0.02799
O31 0.02854 0.00483 -0.01046
O32 0.00151 0.00340 -0.00044
O33 0.00080 -0.00070 0.00230
O34 0.00139 0.00815 -0.00539
O35 -0.00102 0.00473 -0.00686
O36 0.01361 0.02511 0.00768
K1 0.00021 -0.00095 -0.00277
K2 -0.00084 0.00386 -0.00107
K3 -0.00038 0.00263 -0.00368
K4 0.00002 -0.00055 -0.00132
Ag1 -0.00106 -0.00013 0.00093
Ag2 -0.00161 -0.00252 0.00255
Sb1 0.00082 -0.00662 0.00582
Sb2 0.00217 -0.00731 0.01948
Sb3 0.00050 0.00089 0.00502
Sb4 -0.00156 0.00293 0.00718
Sb5 -0.00174 0.00541 0.00085
Sb6 -0.00890 -0.01318 -0.00630
Sb7 0.00036 -0.00873 0.00071
Sb8 0.00365 -0.01585 0.01296
Sb9 0.06490 0.06523 -0.04657
Sb10 0.01073 0.01956 -0.00338
Sb11 0.02523 0.09536 -0.11018
Sb12 0.00013 0.00981 -0.01374
Hg1 -0.00011 -0.00336 0.00394
Hg2 -0.00110 0.00024 0.00452
Hg3 0.00005 -0.00098 0.00433
Hg4 -0.00433 0.00228 0.00463
Tl1 0.00153 0.00696 -0.00337
Tl2 -0.00098 -0.00297 -0.00205

O29 moved by 0.01500 0.00000 0.00000
O1 0.00054 0.00133 -0.00094
O2 0.00055 -0.00041 0.00222
O3 -0.00177 0.00059 0.00110
O4 -0.00056 -0.00119 0.00008
O5 0.00073 -0.00063 0.00031
O6 -0.00145 0.00088 0.00306
O7 -0.00002 0.00034 0.00049
O8 0.00029 0.00034 0.00249
O9 0.00098 -0.00021 -0.00160
O10 0.00111 0.00233 0.00103
O11 -0.00003 0.00108 -0.00045
O12 -0.00014 -0.00047 -0.00194
O13 -0.00002 0.00026 -0.00106
O14 0.00101 0.00081 -0.00261
O15 0.00222 -0.00076 0.00013
O16 0.00022 -0.00061 -0.00019
O17 0.00073 -0.00202 -0.00076
O18 -0.00185 -0.00355 -0.00022
O19 -0.00141 -0.00186 -0.00001
O20 0.00287 -0.00651 0.01704
O21 0.00324 -0.00137 0.00292
O22 -0.00386 -0.00206 0.00328
O23 0.00667 -0.00555 0.00256
O24 0.00071 -0.00150 -0.00066
O25 -0.00312 0.00967 -0.00838
O26 0.00281 -0.00753 -0.01231
O27 -0.00718 0.00349 0.00498
O28 0.02982 0.00443 -0.00671
O29 -0.18164 0.10158 -0.04343
O30 0.00447 0.00204 -0.00173
O31 0.02792 -0.00707 0.01306
O32 0.00098 -0.00143 0.00195
O33 0.00709 -0.02373 -0.00348
O34 0.00155 -0.00127 0.00361
O35 0.00008 -0.00147 -0.00035
O36 0.00423 0.00250 -0.00032
K1 0.00019 -0.00012 -0.00089
K2 0.00294 -0.00068 0.00059
K3 0.00997 0.00720 0.00254
K4 -0.00208 0.00030 0.00018
Ag1 -0.00091 0.00087 -0.00064
Ag2 -0.00072 -0.00065 -0.00165
Sb1 0.00075 0.00178 -0.00223
Sb2 0.00276 0.00487 -0.01073
Sb3 0.00060 -0.00258 -0.00060
Sb4 -0.00146 -0.00083 0.00139
Sb5 -0.00195 0.00222 -0.00109
Sb6 -0.00935 0.00638 0.00366
Sb7 0.00361 0.00202 -0.00158
Sb8 -0.00232 0.00073 0.00127
Sb9 0.08934 -0.05699 0.01298
Sb10 0.00258 -0.00743 0.00963
Sb11 -0.01956 -0.00612 0.01567
Sb12 0.03285 -0.00924 0.00358
Hg1 -0.00108 -0.00019 0.00141
Hg2 -0.00178 0.00248 0.00033
Hg3 -0.00009 -0.00025 0.00031
Hg4 -0.00153 -0.00212 -0.00522
Tl1 -0.00269 -0.00307 -0.00116
Tl2 0.00217 0.00095 -0.00097

O29 moved by -0.01500 0.00000 0.00000
O1 0.00021 0.00065 -0.00091
O2 0.00051 0.00040 -0.00007
O3 0.00002 -0.00139 -0.00148
O4 0.00065 0.00019 -0.00066
O5 0.00000 0.00112 -0.00107
O6 -0.00456 -0.00239 -0.00018
O7 -0.00003 0.00038 0.00013
O8 0.00108 -0.00085 0.00054
O9 -0.00138 0.00128 0.00271
O10 0.00054 0.00083 0.00236
O11 0.00047 -0.00051 0.00094
O12 0.00211 -0.00065 0.00035
O13 -0.00031 0.00020 0.00062
O14 -0.00050 0.00100 0.00177
O15 0.00080 0.00093 0.00054
O16 0.00046 0.00041 -0.00046
O17 0.00035 -0.00055 -0.00125
O18 0.00114 0.00477 0.00320
O19 -0.00085 0.00001 -0.00109
O20 -0.00396 0.00526 -0.01761
O21 0.00026 0.00251 0.00086
O22 0.00582 0.00483 -0.00225
O23 -0.00530 0.00325 0.00012
O24 0.00310 0.00125 -0.00220
O25 0.00274 -0.01130 0.00760
O26 -0.00244 0.01164 0.01335
O27 0.00816 -0.00485 -0.00374
O28 -0.03203 -0.00360 0.00352
O29 0.18723 -0.10888 0.04465
O30 -0.00366 -0.00243 0.00145
O31 -0.02791 0.00464 -0.01436
O32 -0.00055 0.00187 -0.00179
O33 -0.00792 0.02184 0.00106
O34 -0.00214 0.00306 0.00076
O35 0.00123 0.00162 -0.00490
O36 -0.00363 -0.00193 0.00007
K1 -0.00146 0.00127 -0.00033
K2 -0.00208 0.00237 -0.00223
K3 -0.01009 -0.00741 -0.00213
K4 0.00078 -0.00048 0.00089
Ag1 -0.00103 0.00050 -0.00069
Ag2 -0.00076 -0.00105 -0.00104
Sb1 0.00137 -0.00205 0.00278
Sb2 0.00022 -0.00218 0.00739
Sb3 0.00056 -0.00075 0.00039
Sb4 -0.00098 -0.00065 0.00105
Sb5 -0.00187 0.00281 -0.00281
Sb6 0.00839 -0.00704 -0.00114
Sb7 -0.00047 -0.00560 0.00105
Sb8 0.00102 -0.00432 0.00210
Sb9 -0.09598 0.06222 -0.01621
Sb10 -0.00511 0.00806 -0.01107
Sb11 0.01911 0.00893 -0.01305
Sb12 -0.03050 0.01075 -0.00458
Hg1 -0.00044 -0.00073 0.00052
Hg2 -0.00176 0.00121 0.00233
Hg3 -0.00013 -0.00062 0.00217
Hg4 -0.00085 0.00161 0.00272
Tl1 0.00419 0.00160 0.00052
Tl2 -0.00182 -0.00305 -0.00124

O29 moved by -0.00003 0.01500 0.00000
O1 0.00034 0.00077 -0.00065
O2 0.00040 0.00062 -0.00232
O3 0.00022 -0.00228 -0.00161
O4 0.00138 0.00111 -0.00091
O5 -0.00024 0.00219 -0.00146
O6 -0.00460 -0.00249 -0.00113
O7 -0.00029 0.00067 0.00029
O8 0.00101 -0.00125 0.00008
O9 -0.00193 0.00161 0.00441
O10 0.00018 0.00040 0.00255
O11 0.00022 -0.00015 0.00241
O12 0.00224 -0.00044 0.00136
O13 0.00202 0.00238 -0.00212
O14 -0.00117 0.00197 0.00416
O15 0.00069 0.00365 0.00153
O16 0.00077 0.00168 -0.00132
O17 -0.00010 0.00047 -0.00219
O18 0.00382 0.01183 0.00567
O19 -0.00314 0.00308 -0.00318
O20 -0.00690 -0.00093 -0.01707
O21 0.00048 0.00189 -0.00081
O22 0.00379 0.03361 -0.01822
O23 -0.00333 0.00330 -0.00091
O24 0.00218 -0.00013 -0.00586
O25 0.01872 0.00863 -0.01316
O26 -0.01173 0.01229 0.02180
O27 0.00423 -0.01209 -0.00315
O28 -0.00528 -0.01311 0.00454
O29 0.10781 -0.23964 0.10428
O30 -0.00231 -0.00598 -0.00145
O31 -0.01423 -0.00354 -0.00714
O32 -0.00084 0.00476 -0.00281
O33 -0.02200 0.03629 0.00198
O34 0.00191 0.00371 -0.00181
O35 -0.00085 0.00396 -0.00898
O36 -0.00125 -0.00045 0.00141
K1 -0.00222 -0.00342 -0.00238
K2 -0.00017 0.00732 -0.00006
K3 0.00536 0.00881 -0.00065
K4 0.00035 -0.00222 -0.00021
Ag1 -0.00130 0.00108 0.00048
Ag2 -0.00089 -0.00105 0.00001
Sb1 0.00112 -0.00522 0.00525
Sb2 0.00103 -0.00095 0.00956
Sb3 0.00056 -0.00119 0.00011
Sb4 -0.00104 -0.00118 0.00013
Sb5 -0.00141 0.00117 -0.00343
Sb6 0.01150 -0.01747 -0.00535
Sb7 -0.00337 -0.01655 0.01233
Sb8 0.00038 -0.00802 0.00448
Sb9 -0.05687 0.08102 -0.01879
Sb10 -0.00432 0.01405 -0.01587
Sb11 -0.00721 0.01356 -0.00257
Sb12 -0.01132 0.07627 -0.04810
Hg1 -0.00033 -0.00286 0.00342
Hg2 -0.00148 0.00159 0.00332
Hg3 -0.00024 -0.00117 0.00288
Hg4 -0.00083 0.00181 0.00133
Tl1 0.00299 0.00259 -0.00112
Tl2 -0.00251 -0.00635 -0.00298

O29 moved by 0.00003 -0.01500 0.00000
O1 0.00040 0.00122 -0.00120
O2 0.00067 -0.00063 0.00449
O3 -0.00198 0.00150 0.00125
O4 -0.00130 -0.00212 0.00036
O5 0.00098 -0.00171 0.00072
O6 -0.00141 0.00099 0.00408
O7 0.00025 0.00005 0.00034
O8 0.00036 0.00073 0.00295
O9 0.00152 -0.00053 -0.00329
O10 0.00148 0.00278 0.00084
O11 0.00022 0.00073 -0.00193
O12 -0.00027 -0.00067 -0.00294
O13 -0.00229 -0.00195 0.00168
O14 0.00172 -0.00014 -0.00509
O15 0.00234 -0.00350 -0.00087
O16 -0.00008 -0.00188 0.00066
O17 0.00118 -0.00304 0.00018
O18 -0.00452 -0.01064 -0.00272
O19 0.00081 -0.00492 0.00203
O20 0.00585 -0.00054 0.01687
O21 0.00305 -0.00080 0.00460
O22 -0.00184 -0.03001 0.01886
O23 0.00470 -0.00566 0.00361
O24 0.00161 -0.00017 0.00296
O25 -0.01974 -0.01038 0.01265
O26 0.01179 -0.00816 -0.02060
O27 -0.00326 0.01085 0.00444
O28 0.00421 0.01399 -0.00782
O29 -0.10336 0.23963 -0.10905
O30 0.00306 0.00558 0.00112
O31 0.01391 0.00136 0.00545
O32 0.00129 -0.00437 0.00306
O33 0.02187 -0.03919 -0.00453
O34 -0.00256 -0.00189 0.00620
O35 0.00217 -0.00379 0.00375
O36 0.00191 0.00114 -0.00165
K1 0.00099 0.00460 0.00119
K2 0.00107 -0.00582 -0.00184
K3 -0.00597 -0.00948 0.00100
K4 -0.00164 0.00207 0.00130
Ag1 -0.00065 0.00030 -0.00181
Ag2 -0.00059 -0.00066 -0.00270
Sb1 0.00099 0.00495 -0.00476
Sb2 0.00199 0.00371 -0.01302
Sb3 0.00059 -0.00216 -0.00037
Sb4 -0.00140 -0.00032 0.00230
Sb5 -0.00242 0.00386 -0.00043
Sb6 -0.01267 0.01691 0.00793
Sb7 0.00646 0.01296 -0.01273
Sb8 -0.00168 0.00450 -0.00113
Sb9 0.04936 -0.07783 0.01582
Sb10 0.00184 -0.01339 0.01443
Sb11 0.00692 -0.01122 0.00546
Sb12 0.01556 -0.07902 0.05309
Hg1 -0.00118 0.00196 -0.00152
Hg2 -0.00206 0.00210 -0.00067
Hg3 0.00002 0.00029 -0.00037
Hg4 -0.00157 -0.00230 -0.00379
Tl1 -0.00150 -0.00412 0.00038
Tl2 0.00287 0.00426 0.00075

O29 moved by -0.00432 -0.00612 0.01300
O1 0.00057 0.00195 0.00001
O2 0.00063 -0.00108 0.00542
O3 -0.00254 0.00109 0.00390
O4 -0.00060 -0.00153 0.00107
O5 0.00055 -0.00122 0.00112
O6 -0.00089 0.00161 0.00687
O7 0.00001 0.00052 0.00157
O8 -0.00057 0.00127 0.00702
O9 -0.00057 0.00176 0.00082
O10 0.00124 0.00326 0.00288
O11 -0.00085 0.00209 0.00188
O12 0.00130 0.00243 0.00045
O13 -0.00248 -0.00193 0.00142
O14 0.00014 0.00148 -0.00282
O15 0.00177 -0.00219 -0.00086
O16 0.00033 -0.00163 0.00182
O17 0.00082 -0.00296 0.00114
O18 -0.00315 -0.00656 -0.00141
O19 0.00088 -0.00442 0.00227
O20 0.01348 -0.00783 0.02708
O21 0.00428 -0.00269 0.00483
O22 -0.00078 -0.02770 0.01204
O23 0.00233 -0.00341 0.00083
O24 0.00080 -0.00185 0.00265
O25 -0.01758 -0.01577 0.00913
O26 -0.00236 0.00993 -0.00925
O27 0.00041 0.00521 0.02645
O28 -0.00239 0.01021 -0.01247
O29 -0.02931 0.16368 -0.19175
O30 -0.00047 0.00274 0.00152
O31 0.01087 -0.00248 -0.00029
O32 0.00054 -0.00212 -0.00030
O33 0.00888 -0.01281 -0.00744
O34 -0.00293 -0.00241 0.00584
O35 0.00312 -0.00561 0.00337
O36 -0.00072 -0.00083 -0.00347
K1 -0.00055 0.00225 0.00180
K2 0.00210 -0.00036 0.00361
K3 -0.00484 -0.00764 0.00268
K4 -0.00044 0.00059 0.00167
Ag1 -0.00042 0.00082 -0.00222
Ag2 -0.00041 -0.00005 -0.00338
Sb1 0.00091 0.00504 -0.00367
Sb2 0.00211 0.00779 -0.01869
Sb3 -0.00027 -0.00494 -0.00505
Sb4 -0.00073 -0.00267 -0.00317
Sb5 -0.00151 0.00067 -0.00499
Sb6 -0.00413 0.00863 0.00707
Sb7 0.00512 0.01099 -0.01127
Sb8 -0.00107 0.00394 -0.00005
Sb9 -0.00145 -0.02528 0.03561
Sb10 0.00843 -0.01441 -0.00296
Sb11 0.01074 -0.00472 0.00665
Sb12 0.00995 -0.08210 0.10265
Hg1 -0.00100 0.00214 -0.00189
Hg2 -0.00239 0.00382 -0.00278
Hg3 0.00006 0.00004 -0.00129
Hg4 -0.00474 -0.00170 -0.00454
Tl1 -0.00068 -0.00346 -0.00019
Tl2 0.00049 0.00043 0.00104

O29 moved by 0.00432 0.00612 -0.01300
O1 0.00018 0.00003 -0.00186
O2 0.00043 0.00106 -0.00322
O3 0.00077 -0.00188 -0.00425
O4 0.00068 0.00050 -0.00165
O5 0.00018 0.00168 -0.00187
O6 -0.00512 -0.00312 -0.00393
O7 -0.00005 0.00019 -0.00094
O8 0.00191 -0.00175 -0.00391
O9 0.00020 -0.00071 0.00022
O10 0.00042 -0.00007 0.00052
O11 0.00130 -0.00149 -0.00141
O12 0.00064 -0.00350 -0.00207
O13 0.00216 0.00236 -0.00183
O14 0.00039 0.00035 0.00193
O15 0.00126 0.00234 0.00153
O16 0.00036 0.00142 -0.00244
O17 0.00027 0.00038 -0.00312
O18 0.00244 0.00773 0.00438
O19 -0.00317 0.00254 -0.00336
O20 -0.01480 0.00651 -0.02744
O21 -0.00076 0.00380 -0.00101
O22 0.00260 0.03075 -0.01095
O23 -0.00095 0.00104 0.00189
O24 0.00299 0.00158 -0.00548
O25 0.01636 0.01368 -0.00968
O26 0.00279 -0.00609 0.00966
O27 0.00057 -0.00627 -0.02416
O28 0.00149 -0.00908 0.00901
O29 0.02675 -0.15576 0.18284
O30 0.00125 -0.00307 -0.00186
O31 -0.01088 0.00019 -0.00139
O32 -0.00011 0.00252 0.00047
O33 -0.00938 0.01075 0.00482
O34 0.00226 0.00418 -0.00142
O35 -0.00178 0.00572 -0.00856
O36 0.00134 0.00148 0.00318
K1 -0.00070 -0.00108 -0.00299
K2 -0.00126 0.00179 -0.00548
K3 0.00414 0.00694 -0.00220
K4 -0.00087 -0.00073 -0.00057
Ag1 -0.00153 0.00056 0.00087
Ag2 -0.00106 -0.00165 0.00068
Sb1 0.00119 -0.00523 0.00418
Sb2 0.00089 -0.00503 0.01518
Sb3 0.00142 0.00160 0.00480
Sb4 -0.00171 0.00119 0.00563
Sb5 -0.00232 0.00434 0.00107
Sb6 0.00303 -0.00917 -0.00450
Sb7 -0.00198 -0.01446 0.01068
Sb8 -0.00024 -0.00742 0.00334
Sb9 -0.00046 0.02436 -0.03664
Sb10 -0.01069 0.01466 0.00177
Sb11 -0.01097 0.00699 -0.00361
Sb12 -0.00420 0.07572 -0.09601
Hg1 -0.00051 -0.00300 0.00377
Hg2 -0.00115 -0.00010 0.00538
Hg3 -0.00027 -0.00091 0.00376
Hg4 0.00225 0.00118 0.00204
Tl1 0.00215 0.00193 -0.00056
Tl2 -0.00010 -0.00246 -0.00323

O30 moved by 0.01500 0.00000 0.00000
O1 -0.00041 0.00100 -0.00003
O2 0.00103 0.00083 0.00002
O3 -0.00127 0.00018 0.00001
O4 0.00113 0.00058 0.00001
O5 -0.00109 0.00415 -0.00200
O6 -0.00270 -0.00004 0.00199
O7 -0.00009 0.00102 0.00098
O8 0.00611 0.00412 0.02131
O9 -0.00567 0.00531 0.00402
O10 0.00251 0.00207 0.00304
O11 -0.00075 0.00071 0.00158
O12 0.00587 0.00377 0.00154
O13 0.00011 0.00052 -0.00046
O14 0.00036 0.00081 0.00019
O15 0.00140 0.00046 0.00018
O16 -0.00126 -0.00088 0.00073
O17 0.00462 -0.00219 -0.00053
O18 0.00004 0.00126 0.00138
O19 -0.00145 0.00030 -0.00266
O20 -0.00083 -0.00106 0.00049
O21 0.00226 0.00076 0.00144
O22 0.00238 0.00280 -0.00242
O23 -0.00065 -0.00035 -0.00072
O24 0.00161 -0.00013 -0.00198
O25 -0.00111 -0.01195 -0.00858
O26 0.00423 0.01280 -0.01404
O27 0.04012 -0.00703 -0.00210
O28 -0.00830 -0.00340 0.00072
O29 0.00440 -0.00271 -0.00148
O30 -0.18473 -0.12194 -0.04920
O31 0.04203 0.01236 0.01676
O32 0.00148 0.00171 0.00065
O33 0.00160 0.00145 0.00026
O34 0.00545 0.02015 -0.00082
O35 0.00388 -0.00031 -0.00352
O36 -0.00057 0.00136 0.00152
K1 -0.00046 0.00080 0.00000
K2 0.00036 0.00090 -0.00097
K3 -0.00133 0.00105 -0.00098
K4 0.00047 -0.00038 0.00074
Ag1 -0.00090 0.00051 -0.00093
Ag2 -0.00086 0.00280 -0.00294
Sb1 -0.00512 -0.00555 0.00226
Sb2 0.00162 0.00039 -0.00127
Sb3 -0.00084 -0.00349 -0.00230
Sb4 0.00059 -0.00525 -0.00209
Sb5 -0.00195 0.00122 -0.01173
Sb6 -0.00049 -0.00235 0.00008
Sb7 0.00227 -0.00301 0.00103
Sb8 -0.00117 -0.00320 0.00307
Sb9 0.00180 0.00589 0.01209
Sb10 0.07652 0.05655 0.00949
Sb11 0.03673 0.02322 0.02131
Sb12 -0.02368 0.00553 0.01124
Hg1 0.00138 -0.00122 0.00119
Hg2 -0.00498 0.00389 -0.00090
Hg3 0.00259 -0.00034 0.00409
Hg4 -0.00329 -0.00217 -0.00847
Tl1 0.00081 -0.00079 -0.00120
Tl2 -0.00180 -0.00349 -0.00115

O30 moved by -0.01500 0.00000 0.00000
O1 0.00115 0.00100 -0.00182
O2 0.00004 -0.00083 0.00213
O3 -0.00050 -0.00095 -0.00036
O4 -0.00104 -0.00158 -0.00058
O5 0.00181 -0.00364 0.00123
O6 -0.00330 -0.00145 0.00095
O7 0.00004 -0.00029 -0.00036
O8 -0.00470 -0.00461 -0.01783
O9 0.00515 -0.00419 -0.00294
O10 -0.00085 0.00115 0.00037
O11 0.00119 -0.00010 -0.00110
O12 -0.00394 -0.00488 -0.00315
O13 -0.00045 -0.00009 0.00005
O14 0.00016 0.00102 -0.00102
O15 0.00162 -0.00029 0.00051
O16 0.00194 0.00065 -0.00134
O17 -0.00355 -0.00041 -0.00142
O18 -0.00074 -0.00007 0.00160
O19 -0.00082 -0.00219 0.00162
O20 -0.00019 -0.00026 -0.00057
O21 0.00127 0.00033 0.00236
O22 -0.00054 -0.00013 0.00347
O23 0.00197 -0.00198 0.00340
O24 0.00218 -0.00015 -0.00087
O25 0.00014 0.01034 0.00784
O26 -0.00399 -0.00869 0.01458
O27 -0.03796 0.00563 0.00366
O28 0.00702 0.00427 -0.00367
O29 -0.00373 0.00264 0.00032
O30 0.18158 0.11565 0.04658
O31 -0.04323 -0.01511 -0.01928
O32 -0.00104 -0.00128 -0.00048
O33 -0.00230 -0.00330 -0.00268
O34 -0.00588 -0.01835 0.00518
O35 -0.00253 0.00033 -0.00164
O36 0.00123 -0.00069 -0.00172
K1 -0.00080 0.00035 -0.00122
K2 0.00051 0.00072 -0.00070
K3 0.00034 -0.00194 0.00140
K4 -0.00176 0.00023 0.00035
Ag1 -0.00104 0.00086 -0.00041
Ag2 -0.00059 -0.00451 0.00032
Sb1 0.00714 0.00524 -0.00170
Sb2 0.00138 0.00235 -0.00217
Sb3 0.00199 0.00009 0.00205
Sb4 -0.00303 0.00372 0.00456
Sb5 -0.00187 0.00376 0.00776
Sb6 -0.00058 0.00174 0.00244
Sb7 0.00084 -0.00050 -0.00160
Sb8 -0.00012 -0.00029 0.00022
Sb9 -0.00301 -0.00703 -0.01311
Sb10 -0.07412 -0.04986 -0.00886
Sb11 -0.03710 -0.02095 -0.01872
Sb12 0.02638 -0.00361 -0.01219
Hg1 -0.00288 0.00030 0.00076
Hg2 0.00145 -0.00011 0.00351
Hg3 -0.00285 -0.00051 -0.00159
Hg4 -0.00026 0.00181 0.00649
Tl1 0.00067 -0.00075 0.00044
Tl2 0.00217 0.00139 -0.00104

O30 moved by -0.00003 0.01500 0.00000
O1 -0.00258 0.00197 0.00022
O2 0.00126 0.00161 -0.00276
O3 -0.00144 0.00117 0.00033
O4 0.00146 0.00226 -0.00093
O5 -0.00277 0.01072 -0.00426
O6 -0.00243 0.00110 0.00254
O7 0.00267 0.00484 0.00193
O8 0.00598 -0.00242 0.01775
O9 -0.00252 0.03634 0.02175
O10 0.00138 0.00254 0.00346
O11 0.00041 -0.00003 0.00408
O12 0.00642 0.00293 0.00046
O13 0.00005 0.00006 -0.00051
O14 0.00037 0.00147 0.00291
O15 0.00104 0.00184 0.00132
O16 -0.00043 -0.00156 0.00109
O17 0.00162 -0.00319 0.00145
O18 0.00048 0.00233 0.00246
O19 -0.00120 -0.00093 0.00016
O20 -0.00086 -0.00139 0.00133
O21 0.00174 -0.00015 0.00002
O22 0.00272 0.00264 -0.00288
O23 -0.00063 -0.00116 -0.00099
O24 0.00136 -0.00100 -0.00257
O25 -0.01793 0.00823 0.01050
O26 0.01296 0.01263 -0.02091
O27 0.00691 -0.01315 -0.00579
O28 -0.00454 -0.01072 0.00106
O29 0.00261 -0.00582 0.00082
O30 -0.12003 -0.23096 -0.11861
O31 0.01824 -0.00317 0.00244
O32 0.00211 0.00419 0.00191
O33 -0.00286 0.00155 0.00174
O34 0.01824 0.03653 -0.00212
O35 0.00166 0.00019 -0.00444
O36 0.00206 0.00368 0.00521
K1 -0.00057 -0.00112 -0.00209
K2 0.00057 0.00074 -0.00204
K3 -0.00015 0.00070 0.00093
K4 0.00099 -0.00369 0.00259
Ag1 -0.00107 0.00019 -0.00030
Ag2 -0.00008 0.00232 0.00044
Sb1 -0.00947 -0.01363 0.00611
Sb2 0.00180 -0.00021 -0.00027
Sb3 -0.00067 -0.00604 -0.00178
Sb4 0.00400 -0.01546 -0.01111
Sb5 -0.00205 0.00124 -0.01130
Sb6 -0.00067 -0.00552 -0.00321
Sb7 0.00109 -0.00239 0.00029
Sb8 -0.00046 -0.00146 0.00174
Sb9 0.00200 0.01236 0.01352
Sb10 0.05182 0.08039 0.01650
Sb11 0.01523 0.07744 0.05839
Sb12 0.00735 0.01017 0.00296
Hg1 0.00206 -0.00530 0.00525
Hg2 -0.00224 0.00577 0.00200
Hg3 -0.00035 -0.00054 0.00111
Hg4 -0.00074 0.00533 0.00314
Tl1 0.00070 -0.00103 -0.00233
Tl2 -0.00260 -0.00541 -0.00074

O30 moved by 0.00003 -0.01500 0.00000
O1 0.00324 0.00000 -0.00203
O2 -0.00021 -0.00161 0.00501
O3 -0.00032 -0.00194 -0.00066
O4 -0.00138 -0.00327 0.00036
O5 0.00350 -0.01023 0.00353
O6 -0.00357 -0.00259 0.00041
O7 -0.00263 -0.00407 -0.00127
O8 -0.00458 0.00175 -0.01458
O9 0.00203 -0.03419 -0.02014
O10 0.00027 0.00061 -0.00004
O11 0.00005 0.00057 -0.00355
O12 -0.00449 -0.00409 -0.00207
O13 -0.00038 0.00039 0.00008
O14 0.00015 0.00034 -0.00377
O15 0.00200 -0.00169 -0.00067
O16 0.00109 0.00134 -0.00174
O17 -0.00050 0.00062 -0.00346
O18 -0.00119 -0.00114 0.00048
O19 -0.00107 -0.00092 -0.00129
O20 -0.00016 0.00007 -0.00141
O21 0.00179 0.00127 0.00379
O22 -0.00086 0.00005 0.00390
O23 0.00194 -0.00114 0.00365
O24 0.00244 0.00075 -0.00029
O25 0.01766 -0.01000 -0.01153
O26 -0.01239 -0.00847 0.02126
O27 -0.00610 0.01179 0.00731
O28 0.00328 0.01173 -0.00415
O29 -0.00184 0.00572 -0.00193
O30 0.11693 0.23029 0.12192
O31 -0.01864 0.00109 -0.00404
O32 -0.00172 -0.00379 -0.00183
O33 0.00223 -0.00334 -0.00415
O34 -0.01939 -0.03588 0.00660
O35 -0.00035 -0.00003 -0.00076
O36 -0.00143 -0.00298 -0.00542
K1 -0.00068 0.00229 0.00090
K2 0.00030 0.00089 0.00038
K3 -0.00082 -0.00156 -0.00053
K4 -0.00227 0.00351 -0.00146
Ag1 -0.00088 0.00117 -0.00105
Ag2 -0.00145 -0.00408 -0.00301
Sb1 0.01174 0.01342 -0.00562
Sb2 0.00120 0.00293 -0.00321
Sb3 0.00181 0.00271 0.00151
Sb4 -0.00640 0.01389 0.01336
Sb5 -0.00182 0.00384 0.00740
Sb6 -0.00037 0.00491 0.00582
Sb7 0.00204 -0.00117 -0.00081
Sb8 -0.00085 -0.00210 0.00162
Sb9 -0.00331 -0.01349 -0.01450
Sb10 -0.04840 -0.07560 -0.01608
Sb11 -0.01737 -0.07880 -0.06135
Sb12 -0.00512 -0.00869 -0.00406
Hg1 -0.00363 0.00439 -0.00338
Hg2 -0.00132 -0.00210 0.00064
Hg3 0.00016 -0.00032 0.00141
Hg4 -0.00169 -0.00588 -0.00567
Tl1 0.00079 -0.00050 0.00159
Tl2 0.00296 0.00331 -0.00145

O30 moved by -0.00432 -0.00612 0.01300
O1 0.00052 0.00163 -0.00162
O2 -0.00016 -0.00138 0.00164
O3 -0.00119 -0.00013 0.00103
O4 -0.00063 -0.00098 -0.00156
O5 0.00037 -0.00182 -0.00018
O6 -0.00319 -0.00070 0.00282
O7 0.00024 -0.00093 0.00042
O8 0.01000 0.00703 0.01267
O9 0.00045 0.00067 -0.00511
O10 0.00094 0.00451 0.00246
O11 -0.00025 0.00189 0.00009
O12 -0.00173 -0.00222 -0.00444
O13 -0.00030 -0.00089 0.00142
O14 0.00020 0.00205 0.00195
O15 0.00162 0.00007 0.00167
O16 0.00029 -0.00063 0.00198
O17 -0.00103 -0.00277 0.00290
O18 -0.00045 0.00063 0.00258
O19 -0.00091 -0.00296 0.00294
O20 -0.00146 -0.00181 0.00548
O21 0.00220 -0.00071 0.00418
O22 -0.00093 -0.00186 0.00477
O23 0.00219 -0.00525 0.00555
O24 0.00171 -0.00092 0.00004
O25 -0.00382 0.00786 -0.00003
O26 -0.01373 -0.01655 0.00938
O27 -0.01063 0.00008 -0.00628
O28 0.00103 0.00322 0.02255
O29 -0.00306 0.00195 -0.00014
O30 0.06018 0.02416 -0.09590
O31 -0.00120 0.00037 -0.00806
O32 -0.00086 -0.00074 -0.00209
O33 -0.00182 0.00030 -0.00064
O34 -0.00759 -0.01579 -0.00285
O35 -0.00131 0.00213 -0.00523
O36 0.00243 0.00368 0.00127
K1 -0.00072 -0.00040 -0.00169
K2 0.00067 0.00014 -0.00202
K3 -0.00188 0.00037 -0.00091
K4 -0.00188 0.00245 0.00097
Ag1 -0.00101 0.00116 -0.00136
Ag2 0.00159 -0.00284 0.00040
Sb1 0.00667 0.00290 0.00139
Sb2 0.00149 0.00407 -0.00651
Sb3 0.00050 -0.00270 0.00188
Sb4 -0.00177 0.00040 0.00265
Sb5 -0.00027 -0.00195 -0.00783
Sb6 -0.00059 -0.00241 0.00024
Sb7 0.00124 0.00204 -0.00574
Sb8 -0.00063 0.00264 -0.00499
Sb9 0.00793 0.00508 -0.01768
Sb10 -0.03185 -0.02867 0.02439
Sb11 -0.00799 0.00959 0.05279
Sb12 0.01001 -0.00316 0.00073
Hg1 -0.00171 0.00093 0.00194
Hg2 -0.00145 0.00384 0.00166
Hg3 -0.00208 0.00031 -0.00085
Hg4 -0.00668 0.00383 0.00909
Tl1 -0.00020 -0.00266 -0.00470
Tl2 0.00251 0.00184 0.00042

O30 moved by 0.00432 0.00612 -0.01300
O1 0.00024 0.00035 -0.00024
O2 0.00122 0.00136 0.00053
O3 -0.00058 -0.00065 -0.00139
O4 0.00073 -0.00003 0.00099
O5 0.00036 0.00228 -0.00057
O6 -0.00281 -0.00080 0.00011
O7 -0.00029 0.00163 0.00020
O8 -0.00844 -0.00744 -0.00948
O9 -0.00087 0.00030 0.00611
O10 0.00072 -0.00132 0.00094
O11 0.00070 -0.00131 0.00037
O12 0.00366 0.00109 0.00283
O13 -0.00004 0.00133 -0.00184
O14 0.00032 -0.00023 -0.00279
O15 0.00141 0.00010 -0.00099
O16 0.00039 0.00042 -0.00261
O17 0.00209 0.00018 -0.00488
O18 -0.00025 0.00057 0.00039
O19 -0.00135 0.00109 -0.00402
O20 0.00046 0.00051 -0.00561
O21 0.00132 0.00181 -0.00038
O22 0.00277 0.00454 -0.00373
O23 -0.00088 0.00296 -0.00288
O24 0.00210 0.00068 -0.00294
O25 0.00311 -0.00947 -0.00064
O26 0.01436 0.02103 -0.00876
O27 0.01154 -0.00142 0.00789
O28 -0.00240 -0.00238 -0.02641
O29 0.00385 -0.00207 -0.00095
O30 -0.05900 -0.02387 0.09442
O31 0.00093 -0.00263 0.00639
O32 0.00128 0.00116 0.00224
O33 0.00115 -0.00208 -0.00174
O34 0.00690 0.01732 0.00711
O35 0.00264 -0.00199 0.00001
O36 -0.00181 -0.00302 -0.00149
K1 -0.00054 0.00156 0.00048
K2 0.00019 0.00150 0.00035
K3 0.00092 -0.00124 0.00131
K4 0.00059 -0.00262 0.00011
Ag1 -0.00093 0.00021 0.00001
Ag2 -0.00309 0.00085 -0.00264
Sb1 -0.00455 -0.00318 -0.00084
Sb2 0.00150 -0.00135 0.00307
Sb3 0.00065 -0.00065 -0.00211
Sb4 -0.00068 -0.00185 -0.00015
Sb5 -0.00355 0.00697 0.00393
Sb6 -0.00043 0.00179 0.00229
Sb7 0.00189 -0.00556 0.00520
Sb8 -0.00066 -0.00617 0.00831
Sb9 -0.00939 -0.00637 0.01674
Sb10 0.02977 0.02946 -0.02483
Sb11 0.00714 -0.00806 -0.04984
Sb12 -0.00763 0.00477 -0.00188
Hg1 0.00020 -0.00185 -0.00002
Hg2 -0.00207 -0.00013 0.00101
Hg3 0.00184 -0.00114 0.00339
Hg4 0.00379 -0.00417 -0.01153
Tl1 0.00170 0.00116 0.00400
Tl2 -0.00216 -0.00395 -0.00263

O31 moved by 0.01500 0.00000 0.00000
O1 -0.00109 0.00089 -0.00093
O2 -0.00123 -0.00007 0.00071
O3 -0.00089 -0.00043 0.00005
O4 -0.00028 0.00215 -0.00190
O5 0.00015 -0.00258 0.00160
O6 -0.00262 -0.00074 0.00111
O7 0.00139 0.00039 0.00019
O8 0.00378 -0.00029 0.00111
O9 0.00000 0.00300 0.00229
O10 0.00085 0.00158 0.00133
O11 0.00007 0.00008 0.00061
O12 0.00114 -0.00288 -0.00263
O13 -0.00154 0.00026 -0.00004
O14 -0.00190 0.00067 -0.00050
O15 0.00121 -0.00174 -0.00080
O16 -0.00004 -0.00009 -0.00041
O17 0.00016 -0.00132 -0.00084
O18 -0.00069 0.00267 0.00279
O19 0.00016 -0.00091 -0.00050
O20 0.00252 -0.00070 -0.00022
O21 0.00200 0.00036 0.00214
O22 0.00102 -0.00060 0.00193
O23 0.00072 0.00093 -0.00002
O24 0.00211 0.00012 -0.00134
O25 0.01782 -0.00104 -0.00039
O26 0.00479 0.00219 0.00033
O27 0.04473 -0.01988 -0.02233
O28 0.02898 0.01473 -0.01919
O29 0.02807 -0.01394 0.01443
O30 0.04340 0.01855 0.02187
O31 -0.32445 0.00516 0.00389
O32 -0.00318 0.00055 0.00035
O33 -0.00399 0.01258 0.00772
O34 0.00027 -0.02029 0.01581
O35 -0.00022 0.02154 -0.01595
O36 -0.00369 -0.01443 -0.00986
K1 -0.00314 0.00065 -0.00059
K2 0.00016 0.00068 -0.00266
K3 0.00391 -0.00076 0.00046
K4 -0.00045 -0.00056 0.00068
Ag1 -0.00088 0.00041 -0.00051
Ag2 -0.00079 -0.00036 -0.00403
Sb1 0.02403 -0.00134 0.00066
Sb2 0.00129 0.00136 -0.00185
Sb3 0.00056 -0.00158 0.00311
Sb4 -0.00116 -0.00064 -0.00173
Sb5 -0.00113 0.00274 -0.00182
Sb6 0.01960 -0.00011 0.00072
Sb7 0.00160 -0.00183 -0.00270
Sb8 -0.00058 -0.00186 0.00365
Sb9 -0.02504 -0.00023 -0.00061
Sb10 -0.02896 0.00046 0.00009
Sb11 0.09184 -0.02378 -0.00342
Sb12 0.07305 0.02061 0.00209
Hg1 -0.00531 0.00056 -0.00069
Hg2 -0.00248 0.00135 0.00468
Hg3 -0.00114 -0.00051 0.00144
Hg4 0.01445 0.00028 -0.00100
Tl1 0.00143 -0.00046 0.00293
Tl2 -0.00036 -0.00156 -0.00133

O31 moved by -0.01500 0.00000 0.00000
O1 0.00183 0.00106 -0.00091
O2 0.00230 0.00008 0.00149
O3 -0.00087 -0.00035 -0.00042
O4 0.00038 -0.00317 0.00133
O5 0.00058 0.00306 -0.00235
O6 -0.00338 -0.00076 0.00181
O7 -0.00143 0.00033 0.00044
O8 -0.00241 -0.00021 0.00218
O9 -0.00044 -0.00187 -0.00116
O10 0.00083 0.00158 0.00208
O11 0.00036 0.00048 -0.00013
O12 0.00087 0.00183 0.00108
O13 0.00120 0.00018 -0.00037
O14 0.00243 0.00112 -0.00040
O15 0.00182 0.00190 0.00146
O16 0.00068 -0.00012 -0.00024
O17 0.00098 -0.00126 -0.00118
O18 -0.00002 -0.00148 0.00017
O19 -0.00242 -0.00094 -0.00063
O20 -0.00353 -0.00057 -0.00006
O21 0.00151 0.00078 0.00165
O22 0.00085 0.00334 -0.00092
O23 0.00057 -0.00315 0.00265
O24 0.00169 -0.00036 -0.00152
O25 -0.01848 -0.00055 -0.00036
O26 -0.00449 0.00186 0.00045
O27 -0.04458 0.01907 0.02472
O28 -0.02974 -0.01350 0.01538
O29 -0.02776 0.01410 -0.01601
O30 -0.04186 -0.01850 -0.02140
O31 0.32335 0.00182 -0.00433
O32 0.00361 -0.00014 -0.00019
O33 0.00345 -0.01456 -0.01025
O34 -0.00103 0.02185 -0.01124
O35 0.00171 -0.02166 0.01095
O36 0.00419 0.01487 0.00947
K1 0.00189 0.00054 -0.00060
K2 0.00069 0.00097 0.00102
K3 -0.00487 -0.00031 0.00006
K4 -0.00082 0.00040 0.00041
Ag1 -0.00107 0.00095 -0.00084
Ag2 -0.00069 -0.00134 0.00132
Sb1 -0.02191 0.00104 -0.00011
Sb2 0.00170 0.00132 -0.00153
Sb3 0.00057 -0.00176 -0.00337
Sb4 -0.00124 -0.00086 0.00416
Sb5 -0.00271 0.00232 -0.00214
Sb6 -0.02064 -0.00046 0.00183
Sb7 0.00152 -0.00175 0.00221
Sb8 -0.00070 -0.00172 -0.00026
Sb9 0.02364 -0.00125 -0.00033
Sb10 0.02656 -0.00011 -0.00157
Sb11 -0.08055 0.02140 0.00503
Sb12 -0.08156 -0.02376 -0.00426
Hg1 0.00379 -0.00147 0.00259
Hg2 -0.00108 0.00238 -0.00208
Hg3 0.00093 -0.00036 0.00119
Hg4 -0.01695 -0.00075 -0.00149
Tl1 0.00008 -0.00104 -0.00361
Tl2 0.00071 -0.00054 -0.00088

O31 moved by -0.00003 0.01500 0.00000
O1 0.00043 0.00250 -0.00115
O2 0.00023 0.00013 -0.00297
O3 -0.00085 -0.00018 -0.00076
O4 0.00121 0.00322 -0.00216
O5 -0.00032 0.00431 -0.00244
O6 -0.00308 -0.00035 0.00090
O7 -0.00015 0.00135 0.00033
O8 0.00080 -0.00054 0.00483
O9 -0.00047 0.00276 0.00196
O10 0.00039 0.00212 0.00248
O11 0.00056 0.00084 0.00112
O12 0.00119 0.00188 0.00038
O13 -0.00004 0.00165 -0.00161
O14 0.00023 0.00166 0.00434
O15 0.00059 0.00395 0.00260
O16 0.00141 -0.00016 0.00136
O17 -0.00093 -0.00176 0.00068
O18 0.00063 0.00442 0.00378
O19 -0.00120 -0.00060 0.00055
O20 -0.00057 -0.00066 -0.00257
O21 0.00154 0.00000 0.00043
O22 0.00029 0.00319 -0.00065
O23 0.00102 0.00047 -0.00002
O24 0.00170 -0.00086 -0.00251
O25 -0.00005 -0.00288 -0.00112
O26 0.00030 0.00403 -0.00054
O27 -0.01446 -0.00316 0.00645
O28 0.00600 -0.00173 -0.00737
O29 -0.00550 -0.00251 -0.00524
O30 0.01402 -0.00239 0.00511
O31 0.00216 -0.13474 0.00023
O32 0.00041 0.00402 0.00003
O33 0.00753 0.00688 0.00696
O34 -0.01480 0.01325 -0.01023
O35 0.01391 0.01322 -0.01507
O36 -0.00815 0.00897 0.00945
K1 -0.00054 -0.00034 -0.00144
K2 -0.00002 0.00188 -0.00172
K3 -0.00087 0.01174 -0.00888
K4 -0.00095 -0.00284 0.00038
Ag1 -0.00108 0.00086 -0.00002
Ag2 -0.00007 0.00111 -0.00115
Sb1 0.00239 -0.01308 0.00787
Sb2 0.00163 0.00103 0.00168
Sb3 0.00008 -0.00551 0.00022
Sb4 -0.00071 -0.00477 0.00153
Sb5 -0.00182 0.00024 -0.00583
Sb6 -0.00056 -0.01440 -0.00641
Sb7 0.00139 -0.00407 -0.00114
Sb8 -0.00056 -0.00378 0.00096
Sb9 -0.00046 -0.00258 0.00220
Sb10 -0.00118 -0.00788 -0.00418
Sb11 -0.02836 0.05219 0.01053
Sb12 0.02657 0.05308 0.00724
Hg1 0.00099 -0.00253 0.00360
Hg2 -0.00176 0.00535 0.00220
Hg3 -0.00037 -0.00112 -0.00399
Hg4 -0.00011 0.00572 0.00088
Tl1 0.00142 0.00124 -0.00092
Tl2 -0.00101 -0.00388 -0.00116

O31 moved by 0.00003 -0.01500 0.00000
O1 0.00031 -0.00051 -0.00069
O2 0.00084 -0.00015 0.00514
O3 -0.00091 -0.00060 0.00040
O4 -0.00112 -0.00423 0.00159
O5 0.00104 -0.00383 0.00168
O6 -0.00292 -0.00115 0.00204
O7 0.00011 -0.00063 0.00030
O8 0.00056 0.00003 -0.00176
O9 0.00009 -0.00169 -0.00085
O10 0.00127 0.00106 0.00093
O11 -0.00011 -0.00027 -0.00064
O12 0.00076 -0.00298 -0.00196
O13 -0.00029 -0.00119 0.00117
O14 0.00030 0.00016 -0.00520
O15 0.00244 -0.00378 -0.00193
O16 -0.00072 -0.00005 -0.00200
O17 0.00200 -0.00081 -0.00267
O18 -0.00134 -0.00323 -0.00081
O19 -0.00107 -0.00127 -0.00164
O20 -0.00043 -0.00065 0.00247
O21 0.00198 0.00110 0.00338
O22 0.00153 -0.00052 0.00170
O23 0.00031 -0.00278 0.00270
O24 0.00210 0.00058 -0.00034
O25 -0.00061 0.00132 0.00034
O26 0.00000 -0.00009 0.00132
O27 0.01544 0.00175 -0.00491
O28 -0.00729 0.00262 0.00406
O29 0.00632 0.00236 0.00410
O30 -0.01327 0.00188 -0.00541
O31 -0.00239 0.13165 -0.00112
O32 0.00002 -0.00359 0.00014
O33 -0.00837 -0.00878 -0.00953
O34 0.01451 -0.01161 0.01483
O35 -0.01291 -0.01328 0.01014
O36 0.00896 -0.00845 -0.00990
K1 -0.00071 0.00151 0.00024
K2 0.00088 -0.00026 0.00005
K3 -0.00013 -0.01193 0.00856
K4 -0.00036 0.00266 0.00071
Ag1 -0.00087 0.00052 -0.00132
Ag2 -0.00141 -0.00281 -0.00154
Sb1 -0.00028 0.01284 -0.00736
Sb2 0.00137 0.00171 -0.00512
Sb3 0.00108 0.00215 -0.00046
Sb4 -0.00173 0.00326 0.00091
Sb5 -0.00201 0.00477 0.00193
Sb6 -0.00048 0.01382 0.00899
Sb7 0.00174 0.00052 0.00060
Sb8 -0.00075 0.00024 0.00237
Sb9 -0.00094 0.00141 -0.00324
Sb10 -0.00121 0.00848 0.00278
Sb11 0.02933 -0.04931 -0.00784
Sb12 -0.02558 -0.05115 -0.00843
Hg1 -0.00252 0.00165 -0.00170
Hg2 -0.00177 -0.00165 0.00044
Hg3 0.00015 0.00022 0.00648
Hg4 -0.00232 -0.00611 -0.00328
Tl1 0.00007 -0.00276 0.00019
Tl2 0.00138 0.00180 -0.00105

O31 moved by -0.00432 -0.00612 0.01300
O1 0.00073 0.00258 -0.00068
O2 0.00097 -0.00082 0.00383
O3 -0.00120 0.00008 0.00160
O4 -0.00046 -0.00321 0.00047
O5 0.00039 -0.00128 -0.00025
O6 -0.00361 -0.00060 0.00429
O7 -0.00018 0.00016 0.00090
O8 -0.00029 0.00060 0.00282
O9 0.00000 0.00014 -0.00087
O10 0.00018 0.00287 0.00327
O11 0.00073 0.00102 0.00117
O12 0.00066 0.00059 -0.00119
O13 0.00013 -0.00166 0.00273
O14 0.00091 0.00213 0.00257
O15 0.00150 0.00128 0.00162
O16 0.00164 -0.00080 0.00216
O17 -0.00091 -0.00193 0.00182
O18 -0.00001 0.00077 0.00182
O19 -0.00146 -0.00206 0.00158
O20 -0.00147 -0.00203 0.00612
O21 0.00194 -0.00025 0.00398
O22 0.00186 -0.00093 0.00182
O23 -0.00004 -0.00433 0.00354
O24 0.00179 -0.00084 0.00055
O25 -0.00564 -0.00008 -0.00365
O26 -0.00132 0.00102 -0.00555
O27 -0.02428 0.00911 0.00437
O28 -0.02374 -0.00821 0.00861
O29 0.00666 -0.00047 -0.00109
O30 -0.00194 -0.00187 -0.00925
O31 0.09661 0.05256 -0.09344
O32 0.00123 -0.00040 -0.00445
O33 0.00380 0.00353 -0.00319
O34 0.01172 -0.00659 0.00315
O35 -0.01106 -0.02132 0.00619
O36 -0.00171 0.01341 0.00390
K1 0.00013 -0.00021 -0.00081
K2 0.00029 0.00000 -0.00236
K3 -0.00146 -0.01021 0.00917
K4 -0.00028 0.00136 0.00185
Ag1 -0.00106 0.00091 -0.00176
Ag2 -0.00019 -0.00099 -0.00152
Sb1 -0.00613 0.00997 -0.00057
Sb2 0.00200 0.00396 -0.00752
Sb3 0.00149 -0.00259 -0.00293
Sb4 -0.00227 -0.00107 0.00033
Sb5 -0.00213 -0.00014 -0.00548
Sb6 -0.00648 -0.00733 0.00121
Sb7 0.00038 0.00152 -0.00484
Sb8 0.00052 0.00144 -0.00437
Sb9 0.00590 0.01057 -0.00140
Sb10 0.00695 -0.00705 0.00182
Sb11 -0.00433 -0.00899 0.02898
Sb12 -0.04250 -0.02353 0.02560
Hg1 -0.00060 0.00117 0.00021
Hg2 -0.00099 0.00237 -0.00147
Hg3 0.00001 0.00087 -0.00551
Hg4 -0.00492 -0.00254 0.02566
Tl1 0.00089 -0.00173 -0.00632
Tl2 0.00066 0.00004 0.00068

O31 moved by 0.00432 0.00612 -0.01300
O1 0.00002 -0.00059 -0.00117
O2 0.00010 0.00082 -0.00167
O3 -0.00056 -0.00086 -0.00197
O4 0.00055 0.00218 -0.00104
O5 0.00033 0.00179 -0.00052
O6 -0.00239 -0.00090 -0.00136
O7 0.00013 0.00056 -0.00027
O8 0.00164 -0.00111 0.00027
O9 -0.00039 0.00093 0.00196
O10 0.00147 0.00030 0.00013
O11 -0.00028 -0.00045 -0.00069
O12 0.00131 -0.00167 -0.00039
O13 -0.00047 0.00212 -0.00317
O14 -0.00039 -0.00031 -0.00339
O15 0.00152 -0.00109 -0.00094
O16 -0.00095 0.00059 -0.00279
O17 0.00198 -0.00064 -0.00381
O18 -0.00070 0.00046 0.00116
O19 -0.00080 0.00020 -0.00267
O20 0.00048 0.00072 -0.00626
O21 0.00158 0.00136 -0.00019
O22 -0.00004 0.00362 -0.00078
O23 0.00136 0.00206 -0.00088
O24 0.00201 0.00057 -0.00340
O25 0.00497 -0.00148 0.00288
O26 0.00162 0.00295 0.00635
O27 0.02478 -0.01019 -0.00271
O28 0.02300 0.00934 -0.01219
O29 -0.00581 0.00033 0.00001
O30 0.00256 0.00140 0.00893
O31 -0.09534 -0.05626 0.09121
O32 -0.00080 0.00084 0.00459
O33 -0.00439 -0.00526 0.00085
O34 -0.01222 0.00834 0.00119
O35 0.01205 0.02084 -0.01115
O36 0.00229 -0.01286 -0.00411
K1 -0.00139 0.00137 -0.00039
K2 0.00057 0.00164 0.00069
K3 0.00043 0.01027 -0.00942
K4 -0.00101 -0.00154 -0.00077
Ag1 -0.00089 0.00046 0.00042
Ag2 -0.00127 -0.00071 -0.00114
Sb1 0.00812 -0.01024 0.00114
Sb2 0.00100 -0.00124 0.00411
Sb3 -0.00033 -0.00076 0.00269
Sb4 -0.00016 -0.00044 0.00212
Sb5 -0.00170 0.00516 0.00154
Sb6 0.00548 0.00661 0.00129
Sb7 0.00275 -0.00509 0.00429
Sb8 -0.00182 -0.00501 0.00771
Sb9 -0.00738 -0.01181 0.00038
Sb10 -0.00927 0.00759 -0.00325
Sb11 0.00395 0.01168 -0.02598
Sb12 0.04363 0.02514 -0.02720
Hg1 -0.00088 -0.00208 0.00170
Hg2 -0.00255 0.00134 0.00410
Hg3 -0.00022 -0.00170 0.00800
Hg4 0.00245 0.00262 -0.02683
Tl1 0.00059 0.00024 0.00564
Tl2 -0.00031 -0.00214 -0.00288

O32 moved by 0.01500 0.00000 0.00000
O1 -0.00171 0.00098 -0.00102
O2 -0.00046 -0.00023 0.00131
O3 -0.00113 -0.00016 0.00122
O4 0.00351 0.00467 -0.01399
O5 0.00500 -0.00470 0.01267
O6 -0.00311 -0.00121 -0.00023
O7 0.00313 0.00006 -0.00024
O8 0.00081 -0.00003 0.00133
O9 0.00123 -0.00014 0.00100
O10 0.00089 0.00176 0.00125
O11 0.00012 0.00028 0.00032
O12 0.00100 0.00112 -0.00213
O13 -0.00243 0.00011 -0.00032
O14 -0.00097 0.00096 -0.00094
O15 0.00494 -0.00622 -0.01422
O16 0.00004 -0.00044 0.00115
O17 0.00030 -0.00094 -0.00277
O18 0.00304 0.00591 0.01511
O19 0.00194 -0.00096 -0.00042
O20 -0.00017 -0.00072 -0.00002
O21 0.00189 0.00040 0.00198
O22 0.00129 0.00251 0.00127
O23 0.00210 -0.00234 0.00105
O24 0.00196 0.00001 -0.00128
O25 0.00424 -0.00074 -0.00042
O26 0.00247 0.00551 0.00095
O27 0.00095 -0.00153 0.00059
O28 0.00091 0.00251 -0.00168
O29 0.00116 -0.00112 -0.00043
O30 0.00163 0.00171 -0.00007
O31 -0.00358 -0.00099 -0.00072
O32 -0.07356 0.01359 0.00100
O33 0.00206 -0.01248 0.00601
O34 0.00478 0.01340 0.01142
O35 0.00375 -0.01198 -0.01136
O36 0.00325 0.01222 -0.00762
K1 -0.00397 0.00085 -0.00049
K2 0.00027 0.00107 -0.00145
K3 0.00035 -0.00025 0.00033
K4 0.00609 -0.01018 0.00033
Ag1 -0.00105 0.00061 -0.00051
Ag2 -0.00117 -0.00111 -0.00250
Sb1 0.02550 0.00097 -0.00382
Sb2 0.00214 0.00154 -0.00187
Sb3 0.00013 -0.00501 0.00471
Sb4 -0.00234 0.00334 -0.00232
Sb5 -0.00088 0.00239 -0.00154
Sb6 0.02551 0.00002 0.00508
Sb7 0.00112 -0.00553 -0.00470
Sb8 -0.00215 0.00253 0.00602
Sb9 -0.00410 -0.00125 -0.00196
Sb10 -0.00430 -0.00122 0.00059
Sb11 -0.00374 -0.00889 0.00079
Sb12 -0.00134 0.00863 0.00026
Hg1 -0.00510 0.00016 0.00041
Hg2 -0.00220 0.00205 0.00265
Hg3 -0.00046 -0.00048 0.00124
Hg4 -0.00027 -0.00028 -0.00131
Tl1 0.00069 -0.00136 0.00103
Tl2 0.00005 -0.00937 -0.00074

O32 moved by -0.01500 0.00000 0.00000
O1 0.00245 0.00100 -0.00083
O2 0.00152 0.00020 0.00080
O3 -0.00064 -0.00061 -0.00157
O4 -0.00350 -0.00576 0.01359
O5 -0.00421 0.00513 -0.01328
O6 -0.00288 -0.00028 0.00317
O7 -0.00319 0.00067 0.00088
O8 0.00055 -0.00048 0.00174
O9 -0.00163 0.00120 0.00011
O10 0.00077 0.00141 0.00216
O11 0.00033 0.00030 0.00017
O12 0.00098 -0.00223 0.00056
O13 0.00209 0.00034 -0.00010
O14 0.00149 0.00083 0.00015
O15 -0.00188 0.00633 0.01476
O16 0.00065 0.00023 -0.00179
O17 0.00077 -0.00163 0.00077
O18 -0.00384 -0.00479 -0.01232
O19 -0.00422 -0.00090 -0.00068
O20 -0.00084 -0.00059 -0.00010
O21 0.00163 0.00071 0.00182
O22 0.00056 0.00017 -0.00023
O23 -0.00079 0.00005 0.00160
O24 0.00184 -0.00028 -0.00158
O25 -0.00489 -0.00086 -0.00035
O26 -0.00217 -0.00160 -0.00017
O27 0.00004 0.00020 0.00092
O28 -0.00217 -0.00158 -0.00160
O29 -0.00037 0.00100 -0.00068
O30 -0.00089 -0.00213 -0.00025
O31 0.00320 -0.00137 -0.00099
O32 0.07440 -0.01164 -0.00095
O33 -0.00269 0.01081 -0.00847
O34 -0.00541 -0.01145 -0.00695
O35 -0.00239 0.01219 0.00623
O36 -0.00266 -0.01149 0.00729
K1 0.00271 0.00030 -0.00069
K2 0.00059 0.00057 -0.00022
K3 -0.00131 -0.00062 0.00008
K4 -0.00711 0.00945 0.00078
Ag1 -0.00089 0.00076 -0.00083
Ag2 -0.00030 -0.00059 -0.00019
Sb1 -0.02346 -0.00172 0.00370
Sb2 0.00086 0.00118 -0.00155
Sb3 0.00100 0.00164 -0.00496
Sb4 -0.00008 -0.00487 0.00475
Sb5 -0.00296 0.00263 -0.00240
Sb6 -0.02665 -0.00112 -0.00184
Sb7 0.00199 0.00197 0.00415
Sb8 0.00087 -0.00610 -0.00269
Sb9 0.00270 0.00001 0.00098
Sb10 0.00191 0.00177 -0.00204
Sb11 0.00347 0.01148 0.00205
Sb12 0.00365 -0.00689 -0.00131
Hg1 0.00359 -0.00109 0.00148
Hg2 -0.00134 0.00166 -0.00001
Hg3 0.00024 -0.00039 0.00124
Hg4 -0.00217 -0.00022 -0.00116
Tl1 0.00080 -0.00015 -0.00174
Tl2 -0.00010 0.00721 -0.00145

O32 moved by -0.00003 0.01500 0.00000
O1 0.00014 0.00177 -0.00212
O2 0.00047 -0.00103 0.00516
O3 -0.00048 -0.00126 -0.00165
O4 0.00727 -0.00079 -0.01386
O5 -0.00574 -0.00226 -0.00860
O6 -0.00320 -0.00176 -0.00086
O7 0.00039 0.00007 -0.00126
O8 0.00066 0.00076 0.00211
O9 -0.00101 0.00276 -0.00140
O10 0.00116 0.00213 0.00065
O11 -0.00007 0.00084 -0.00099
O12 0.00136 0.00155 -0.00150
O13 -0.00010 0.00117 0.00120
O14 0.00024 0.00000 -0.00458
O15 -0.00438 -0.00009 0.01080
O16 -0.00010 -0.00087 0.00162
O17 0.00093 -0.00192 0.00093
O18 0.00634 -0.00003 0.01304
O19 -0.00120 -0.00100 0.00108
O20 -0.00054 0.00034 -0.00074
O21 0.00171 0.00108 0.00321
O22 0.00142 0.00312 0.00103
O23 -0.00027 0.00102 0.00295
O24 0.00218 0.00042 -0.00030
O25 -0.00062 0.00026 -0.00010
O26 -0.00135 0.00663 0.00085
O27 -0.00115 0.00359 0.00216
O28 0.00075 0.00494 -0.00278
O29 -0.00126 0.00451 -0.00164
O30 0.00187 0.00378 0.00112
O31 0.00017 0.00263 0.00035
O32 0.01252 -0.14420 -0.00036
O33 -0.00985 0.00885 -0.01287
O34 0.00985 0.00902 0.01425
O35 -0.00969 0.01091 0.01126
O36 0.00873 0.00905 -0.01037
K1 -0.00062 0.00353 0.00009
K2 0.00065 0.00051 0.00069
K3 -0.00082 -0.00325 -0.00031
K4 -0.01274 0.01517 0.00051
Ag1 -0.00084 0.00088 -0.00115
Ag2 -0.00101 -0.00147 -0.00304
Sb1 0.00391 0.05532 0.04587
Sb2 0.00157 0.00229 -0.00236
Sb3 -0.00003 -0.00479 0.00524
Sb4 -0.00120 -0.00179 0.00570
Sb5 -0.00177 0.00320 -0.00106
Sb6 0.00150 0.05657 -0.04364
Sb7 0.00084 -0.00471 -0.00509
Sb8 -0.00014 -0.00415 -0.00361
Sb9 -0.00008 -0.00797 -0.00093
Sb10 -0.00060 -0.00708 -0.00047
Sb11 -0.00480 -0.01208 -0.00013
Sb12 0.00649 -0.01396 -0.00167
Hg1 -0.00143 0.00459 -0.00043
Hg2 -0.00101 0.00083 -0.00113
Hg3 -0.00008 -0.00027 0.00025
Hg4 -0.00136 -0.00246 -0.00296
Tl1 0.00032 -0.00198 0.00216
Tl2 -0.00386 -0.00290 -0.00032

O32 moved by 0.00003 -0.01500 0.00000
O1 0.00060 0.00023 0.00027
O2 0.00060 0.00101 -0.00302
O3 -0.00129 0.00049 0.00128
O4 -0.00725 -0.00017 0.01333
O5 0.00651 0.00279 0.00781
O6 -0.00279 0.00027 0.00379
O7 -0.00044 0.00065 0.00189
O8 0.00071 -0.00127 0.00096
O9 0.00061 -0.00168 0.00252
O10 0.00050 0.00104 0.00275
O11 0.00052 -0.00027 0.00147
O12 0.00060 -0.00263 -0.00008
O13 -0.00023 -0.00071 -0.00161
O14 0.00028 0.00180 0.00377
O15 0.00746 0.00030 -0.01010
O16 0.00079 0.00067 -0.00225
O17 0.00015 -0.00065 -0.00291
O18 -0.00710 0.00127 -0.01009
O19 -0.00107 -0.00086 -0.00218
O20 -0.00046 -0.00165 0.00063
O21 0.00181 0.00004 0.00059
O22 0.00041 -0.00043 0.00001
O23 0.00159 -0.00331 -0.00030
O24 0.00162 -0.00069 -0.00255
O25 -0.00003 -0.00186 -0.00067
O26 0.00168 -0.00267 -0.00007
O27 0.00213 -0.00489 -0.00064
O28 -0.00200 -0.00399 -0.00051
O29 0.00204 -0.00461 0.00053
O30 -0.00112 -0.00419 -0.00144
O31 -0.00054 -0.00498 -0.00204
O32 -0.01298 0.14628 0.00035
O33 0.00900 -0.01053 0.01019
O34 -0.01028 -0.00714 -0.00963
O35 0.01081 -0.01069 -0.01615
O36 -0.00796 -0.00834 0.00990
K1 -0.00063 -0.00236 -0.00129
K2 0.00022 0.00113 -0.00236
K3 -0.00014 0.00239 0.00073
K4 0.01236 -0.01629 0.00062
Ag1 -0.00110 0.00049 -0.00020
Ag2 -0.00047 -0.00024 0.00035
Sb1 -0.00175 -0.05613 -0.04373
Sb2 0.00143 0.00044 -0.00107
Sb3 0.00117 0.00140 -0.00546
Sb4 -0.00122 0.00024 -0.00324
Sb5 -0.00207 0.00184 -0.00286
Sb6 -0.00253 -0.05775 0.04470
Sb7 0.00227 0.00114 0.00452
Sb8 -0.00114 0.00056 0.00691
Sb9 -0.00133 0.00670 -0.00006
Sb10 -0.00180 0.00760 -0.00097
Sb11 0.00446 0.01462 0.00294
Sb12 -0.00411 0.01561 0.00060
Hg1 -0.00007 -0.00548 0.00234
Hg2 -0.00253 0.00287 0.00375
Hg3 -0.00013 -0.00060 0.00222
Hg4 -0.00109 0.00196 0.00048
Tl1 0.00117 0.00047 -0.00286
Tl2 0.00419 0.00076 -0.00189

O32 moved by -0.00432 -0.00612 0.01300
O1 0.00171 -0.00216 0.00178
O2 0.00130 0.00402 0.00752
O3 -0.00166 0.00128 0.00507
O4 -0.02352 -0.01859 0.03876
O5 0.01703 -0.00633 0.01946
O6 -0.00269 0.00123 0.00954
O7 -0.00170 -0.00217 0.00426
O8 0.00051 -0.00061 0.00445
O9 0.00108 -0.00324 -0.00028
O10 -0.00063 -0.00131 0.00593
O11 0.00158 -0.00280 0.00434
O12 -0.00132 -0.00533 -0.00187
O13 0.00051 0.00363 0.00268
O14 0.00033 -0.00292 0.01134
O15 -0.01179 0.01631 0.02557
O16 0.00002 -0.00093 0.00500
O17 0.00098 -0.00172 0.00553
O18 0.01290 0.01417 0.01987
O19 -0.00186 0.00113 0.00383
O20 -0.00056 -0.00045 0.00435
O21 0.00125 0.00291 0.00582
O22 0.00278 0.00391 -0.00116
O23 -0.00146 0.00221 -0.00031
O24 0.00277 0.00245 0.00195
O25 -0.00144 -0.00126 -0.00556
O26 -0.00004 -0.00160 -0.00478
O27 0.00042 0.00004 -0.00099
O28 -0.00276 -0.00408 -0.00203
O29 0.00246 -0.00413 -0.00118
O30 -0.00011 -0.00078 -0.00195
O31 0.00087 -0.00283 -0.00582
O32 0.01717 0.05116 -0.33458
O33 0.01408 -0.02033 -0.00275
O34 0.00492 0.01000 -0.00977
O35 -0.00784 0.01854 -0.00997
O36 -0.01377 -0.02323 0.00175
K1 0.00053 0.00000 -0.00030
K2 -0.00009 0.00218 -0.00366
K3 -0.00054 -0.00019 0.00118
K4 0.00298 -0.00414 0.00592
Ag1 -0.00101 -0.00088 -0.00270
Ag2 -0.00114 -0.00198 -0.00258
Sb1 -0.00526 0.00946 0.09471
Sb2 0.00117 -0.00237 -0.01038
Sb3 0.00290 0.01463 -0.01705
Sb4 -0.00203 0.01030 -0.01023
Sb5 -0.00185 0.00576 -0.01228
Sb6 -0.01136 -0.05227 0.12043
Sb7 -0.00024 -0.01361 -0.01148
Sb8 0.00194 -0.01602 -0.01249
Sb9 -0.00005 0.00104 0.00177
Sb10 -0.00012 0.00560 0.00139
Sb11 0.00343 0.01051 0.02522
Sb12 -0.00064 0.00552 0.02527
Hg1 -0.00202 -0.00571 0.00125
Hg2 -0.00216 -0.00056 -0.00182
Hg3 0.00003 0.00096 -0.00183
Hg4 -0.00167 0.00043 -0.00055
Tl1 0.00204 0.00211 -0.00587
Tl2 0.00368 0.00301 0.01024

O32 moved by 0.00432 0.00612 -0.01300
O1 -0.00092 0.00413 -0.00364
O2 -0.00023 -0.00404 -0.00548
O3 -0.00011 -0.00205 -0.00544
O4 0.02287 0.01723 -0.03823
O5 -0.01599 0.00684 -0.02010
O6 -0.00329 -0.00269 -0.00655
O7 0.00158 0.00289 -0.00362
O8 0.00084 0.00009 -0.00141
O9 -0.00148 0.00431 0.00134
O10 0.00229 0.00449 -0.00255
O11 -0.00113 0.00338 -0.00389
O12 0.00325 0.00419 0.00024
O13 -0.00087 -0.00323 -0.00313
O14 0.00018 0.00474 -0.01216
O15 0.01534 -0.01663 -0.02555
O16 0.00067 0.00073 -0.00568
O17 0.00009 -0.00084 -0.00762
O18 -0.01399 -0.01330 -0.01715
O19 -0.00037 -0.00301 -0.00499
O20 -0.00044 -0.00085 -0.00448
O21 0.00227 -0.00181 -0.00205
O22 -0.00096 -0.00127 0.00224
O23 0.00281 -0.00457 0.00302
O24 0.00102 -0.00274 -0.00483
O25 0.00080 -0.00035 0.00486
O26 0.00033 0.00562 0.00561
O27 0.00056 -0.00137 0.00251
O28 0.00155 0.00509 -0.00123
O29 -0.00169 0.00406 0.00009
O30 0.00085 0.00034 0.00163
O31 -0.00126 0.00048 0.00417
O32 -0.01672 -0.05943 0.34374
O33 -0.01509 0.01886 0.00048
O34 -0.00575 -0.00850 0.01405
O35 0.00932 -0.01860 0.00463
O36 0.01483 0.02453 -0.00205
K1 -0.00181 0.00117 -0.00092
K2 0.00095 -0.00055 0.00200
K3 -0.00043 -0.00070 -0.00079
K4 -0.00433 0.00411 -0.00492
Ag1 -0.00093 0.00225 0.00138
Ag2 -0.00033 0.00029 -0.00007
Sb1 0.00794 -0.00626 -0.08747
Sb2 0.00182 0.00506 0.00700
Sb3 -0.00174 -0.01791 0.01679
Sb4 -0.00039 -0.01184 0.01275
Sb5 -0.00198 -0.00074 0.00845
Sb6 0.01026 0.05728 -0.13338
Sb7 0.00335 0.01014 0.01100
Sb8 -0.00325 0.01263 0.01597
Sb9 -0.00138 -0.00233 -0.00284
Sb10 -0.00225 -0.00509 -0.00278
Sb11 -0.00374 -0.00795 -0.02279
Sb12 0.00295 -0.00377 -0.02658
Hg1 0.00055 0.00475 0.00071
Hg2 -0.00138 0.00430 0.00451
Hg3 -0.00025 -0.00183 0.00434
Hg4 -0.00077 -0.00092 -0.00192
Tl1 -0.00055 -0.00365 0.00519
Tl2 -0.00346 -0.00522 -0.01240

O33 moved by 0.01500 0.00000 0.00000
O1 0.00058 0.00102 -0.00095
O2 0.00024 0.00059 0.00001
O3 -0.00126 -0.00037 0.00117
O4 -0.00137 -0.00075 0.00101
O5 0.00165 -0.00004 0.00144
O6 -0.00193 0.00006 0.00153
O7 -0.00020 0.00054 0.00023
O8 0.00065 -0.00060 0.00025
O9 0.00038 -0.00046 -0.00016
O10 0.00203 0.00278 -0.00056
O11 -0.00130 0.00172 -0.00074
O12 0.00055 -0.00112 -0.00194
O13 -0.00065 -0.00042 -0.00031
O14 0.00384 -0.00479 -0.01874
O15 0.00751 -0.00389 -0.00163
O16 -0.00095 -0.00136 -0.00110
O17 0.00182 -0.00307 -0.00212
O18 -0.00539 -0.00255 -0.00107
O19 -0.00105 -0.00053 0.00004
O20 0.00096 -0.00160 0.00240
O21 0.00229 0.00004 0.00179
O22 -0.00039 -0.00285 0.00264
O23 0.00157 -0.00230 0.00161
O24 0.00149 -0.00065 -0.00135
O25 0.03647 -0.01055 -0.01375
O26 0.00158 0.00060 -0.00139
O27 -0.00066 -0.00221 -0.00212
O28 0.00351 0.00223 -0.00078
O29 0.00799 -0.02194 0.00216
O30 0.00230 -0.00273 -0.00242
O31 -0.00402 0.00676 0.00635
O32 0.00256 -0.00928 0.01340
O33 -0.20741 0.13559 0.05278
O34 0.00366 0.00354 0.00318
O35 -0.00720 0.00469 -0.00692
O36 0.03814 0.00665 0.00570
K1 0.00660 0.00352 0.00057
K2 0.00403 -0.00242 0.00183
K3 0.00063 -0.00039 0.00014
K4 -0.00155 0.00105 0.00052
Ag1 -0.00075 0.00052 -0.00037
Ag2 -0.00079 -0.00075 -0.00101
Sb1 0.00401 -0.00788 -0.01016
Sb2 0.00070 0.00158 -0.00307
Sb3 0.00068 -0.00172 0.00082
Sb4 -0.00124 -0.00091 0.00074
Sb5 -0.00066 0.00577 0.00695
Sb6 0.10093 -0.07079 -0.01507
Sb7 0.00357 0.00212 0.00072
Sb8 -0.00243 0.00047 0.00219
Sb9 -0.00983 0.00650 -0.00310
Sb10 -0.00135 0.00206 0.00209
Sb11 -0.02175 -0.00639 -0.01324
Sb12 0.03497 -0.01949 -0.01566
Hg1 -0.00149 -0.00184 0.00242
Hg2 -0.00185 0.00220 0.00232
Hg3 -0.00030 -0.00042 0.00110
Hg4 -0.00077 -0.00037 -0.00195
Tl1 -0.00141 -0.00401 0.00186
Tl2 0.00211 -0.00124 -0.00029

O33 moved by -0.01500 0.00000 0.00000
O1 0.00017 0.00097 -0.00090
O2 0.00081 -0.00059 0.00213
O3 -0.00051 -0.00041 -0.00152
O4 0.00146 -0.00024 -0.00157
O5 -0.00092 0.00053 -0.00218
O6 -0.00406 -0.00155 0.00140
O7 0.00016 0.00019 0.00039
O8 0.00071 0.00009 0.00280
O9 -0.00077 0.00153 0.00125
O10 -0.00035 0.00041 0.00392
O11 0.00173 -0.00112 0.00119
O12 0.00142 0.00002 0.00034
O13 0.00031 0.00085 -0.00011
O14 -0.00324 0.00656 0.01743
O15 -0.00453 0.00404 0.00231
O16 0.00162 0.00113 0.00046
O17 -0.00072 0.00047 0.00010
O18 0.00456 0.00369 0.00403
O19 -0.00122 -0.00135 -0.00116
O20 -0.00195 0.00029 -0.00251
O21 0.00124 0.00106 0.00200
O22 0.00223 0.00551 -0.00158
O23 -0.00025 0.00000 0.00106
O24 0.00230 0.00037 -0.00151
O25 -0.03768 0.00910 0.01343
O26 -0.00127 0.00335 0.00218
O27 0.00167 0.00085 0.00359
O28 -0.00474 -0.00121 -0.00251
O29 -0.00702 0.02189 -0.00328
O30 -0.00159 0.00235 0.00211
O31 0.00342 -0.00912 -0.00809
O32 -0.00220 0.00956 -0.01297
O33 0.20140 -0.13030 -0.05261
O34 -0.00436 -0.00177 0.00127
O35 0.00850 -0.00453 0.00146
O36 -0.03638 -0.00585 -0.00587
K1 -0.00870 -0.00278 -0.00201
K2 -0.00312 0.00407 -0.00357
K3 -0.00158 -0.00047 0.00025
K4 0.00026 -0.00120 0.00056
Ag1 -0.00119 0.00084 -0.00097
Ag2 -0.00069 -0.00095 -0.00168
Sb1 -0.00174 0.00750 0.01068
Sb2 0.00229 0.00114 -0.00034
Sb3 0.00047 -0.00165 -0.00103
Sb4 -0.00118 -0.00060 0.00171
Sb5 -0.00316 -0.00071 -0.01077
Sb6 -0.09648 0.06330 0.01532
Sb7 -0.00045 -0.00562 -0.00126
Sb8 0.00113 -0.00395 0.00119
Sb9 0.00832 -0.00772 0.00207
Sb10 -0.00106 -0.00153 -0.00350
Sb11 0.02154 0.00866 0.01582
Sb12 -0.03236 0.02139 0.01479
Hg1 -0.00004 0.00094 -0.00052
Hg2 -0.00170 0.00152 0.00035
Hg3 0.00008 -0.00045 0.00140
Hg4 -0.00167 -0.00011 -0.00048
Tl1 0.00289 0.00246 -0.00254
Tl2 -0.00175 -0.00085 -0.00192

O33 moved by -0.00003 0.01500 0.00000
O1 0.00015 0.00126 -0.00110
O2 0.00083 -0.00084 0.00232
O3 -0.00021 -0.00069 -0.00181
O4 0.00120 -0.00064 -0.00340
O5 -0.00173 0.00055 -0.00355
O6 -0.00342 -0.00141 -0.00040
O7 0.00009 0.00016 -0.00017
O8 0.00061 0.00029 0.00453
O9 -0.00083 0.00243 0.00155
O10 -0.00066 -0.00031 0.00403
O11 0.00177 -0.00155 0.00169
O12 0.00146 0.00177 -0.00032
O13 -0.00243 0.00387 0.00163
O14 -0.00600 0.00079 0.01728
O15 -0.00286 0.00462 0.00238
O16 0.00106 -0.00019 0.00435
O17 -0.00075 -0.00015 0.00181
O18 0.00362 0.03540 0.02133
O19 0.00093 0.00061 0.00174
O20 -0.00167 0.00154 -0.00465
O21 0.00086 0.00227 0.00280
O22 0.00510 0.01277 -0.00374
O23 -0.00048 0.00211 0.00028
O24 0.00264 0.00147 -0.00071
O25 -0.01815 -0.00204 0.00475
O26 -0.00141 0.00742 0.00356
O27 -0.00044 0.00301 0.00675
O28 -0.00342 -0.00008 -0.00303
O29 -0.02269 0.03824 -0.00406
O30 0.00275 0.00224 0.00315
O31 0.01354 0.00673 0.01253
O32 -0.01131 0.00981 -0.02165
O33 0.13112 -0.24940 -0.12797
O34 -0.00299 -0.00464 0.00345
O35 0.00571 -0.01147 0.00096
O36 -0.00470 -0.01386 -0.00667
K1 0.00233 0.00622 0.00157
K2 -0.00240 0.00671 -0.00339
K3 -0.00193 -0.00428 0.00146
K4 0.00040 -0.00251 0.00103
Ag1 -0.00102 0.00029 -0.00125
Ag2 -0.00074 -0.00089 -0.00253
Sb1 -0.00149 0.01386 0.01487
Sb2 0.00158 -0.00063 0.00036
Sb3 0.00078 -0.00176 0.00076
Sb4 -0.00140 -0.00117 0.00212
Sb5 -0.00183 0.00035 -0.01283
Sb6 -0.05918 0.08178 0.01822
Sb7 -0.00347 -0.01596 -0.01224
Sb8 0.00129 -0.00712 -0.00103
Sb9 0.01220 -0.01793 0.00547
Sb10 -0.00129 -0.00533 -0.00556
Sb11 -0.00090 0.01036 0.00637
Sb12 -0.02491 0.08975 0.07074
Hg1 -0.00047 0.00166 0.00036
Hg2 -0.00157 0.00170 -0.00041
Hg3 -0.00034 0.00000 -0.00140
Hg4 -0.00094 -0.00256 -0.00685
Tl1 0.00111 0.00153 0.00160
Tl2 -0.00306 -0.00618 0.00290

O33 moved by 0.00003 -0.01500 0.00000
O1 0.00059 0.00073 -0.00074
O2 0.00023 0.00084 -0.00019
O3 -0.00155 -0.00010 0.00146
O4 -0.00112 -0.00036 0.00284
O5 0.00247 -0.00006 0.00281
O6 -0.00258 -0.00009 0.00333
O7 -0.00013 0.00056 0.00080
O8 0.00075 -0.00080 -0.00146
O9 0.00043 -0.00135 -0.00044
O10 0.00232 0.00349 -0.00063
O11 -0.00133 0.00213 -0.00121
O12 0.00051 -0.00286 -0.00126
O13 0.00216 -0.00346 -0.00209
O14 0.00655 0.00118 -0.01822
O15 0.00585 -0.00437 -0.00168
O16 -0.00036 0.00002 -0.00504
O17 0.00182 -0.00240 -0.00382
O18 -0.00447 -0.03523 -0.01884
O19 -0.00326 -0.00246 -0.00286
O20 0.00065 -0.00286 0.00445
O21 0.00267 -0.00116 0.00098
O22 -0.00327 -0.01009 0.00478
O23 0.00180 -0.00439 0.00239
O24 0.00115 -0.00174 -0.00217
O25 0.01745 0.00024 -0.00553
O26 0.00169 -0.00341 -0.00268
O27 0.00144 -0.00440 -0.00529
O28 0.00212 0.00096 -0.00024
O29 0.02291 -0.03724 0.00280
O30 -0.00198 -0.00266 -0.00348
O31 -0.01362 -0.00895 -0.01400
O32 0.01199 -0.00956 0.02226
O33 -0.13551 0.24795 0.12148
O34 0.00236 0.00645 0.00091
O35 -0.00439 0.01151 -0.00636
O36 0.00508 0.01453 0.00640
K1 -0.00371 -0.00510 -0.00284
K2 0.00320 -0.00505 0.00160
K3 0.00095 0.00340 -0.00106
K4 -0.00169 0.00234 0.00006
Ag1 -0.00093 0.00109 -0.00008
Ag2 -0.00074 -0.00081 -0.00015
Sb1 0.00371 -0.01428 -0.01435
Sb2 0.00141 0.00335 -0.00373
Sb3 0.00037 -0.00160 -0.00101
Sb4 -0.00103 -0.00034 0.00030
Sb5 -0.00202 0.00465 0.00889
Sb6 0.06465 -0.08701 -0.01772
Sb7 0.00662 0.01245 0.01183
Sb8 -0.00259 0.00355 0.00438
Sb9 -0.01346 0.01663 -0.00645
Sb10 -0.00109 0.00586 0.00408
Sb11 0.00054 -0.00763 -0.00346
Sb12 0.02501 -0.08381 -0.06521
Hg1 -0.00105 -0.00258 0.00156
Hg2 -0.00198 0.00203 0.00307
Hg3 0.00013 -0.00088 0.00388
Hg4 -0.00149 0.00206 0.00435
Tl1 0.00039 -0.00301 -0.00233
Tl2 0.00343 0.00410 -0.00515

O33 moved by -0.00432 -0.00612 0.01300
O1 0.00057 0.00059 0.00039
O2 0.00187 -0.00131 0.00627
O3 -0.00077 -0.00220 0.00248
O4 -0.00107 -0.00349 0.00215
O5 0.00139 -0.00144 0.00162
O6 -0.00383 -0.00172 0.00392
O7 -0.00008 -0.00069 0.00168
O8 0.00058 0.00077 0.00376
O9 -0.00032 0.00080 0.00165
O10 -0.00098 -0.00002 0.00577
O11 0.00095 -0.00042 0.00420
O12 0.00099 -0.00074 0.00059
O13 -0.00036 0.00050 0.00005
O14 -0.01148 0.01109 0.02468
O15 0.00049 0.00126 -0.00099
O16 0.00209 0.00219 0.00084
O17 -0.00146 0.00175 0.00061
O18 0.00195 0.00572 -0.00090
O19 -0.00068 -0.00068 -0.00034
O20 -0.00018 -0.00265 -0.00009
O21 0.00171 0.00075 0.00322
O22 0.00128 0.00155 -0.00013
O23 0.00064 -0.00123 0.00074
O24 0.00209 0.00013 -0.00016
O25 -0.02045 0.00782 0.00274
O26 0.00023 0.00071 -0.00161
O27 -0.00006 0.00298 0.00314
O28 -0.00064 0.00131 -0.00431
O29 0.00555 -0.00628 -0.00543
O30 0.00012 0.00209 0.00131
O31 0.00316 0.00048 -0.00445
O32 0.01062 -0.01107 0.00096
O33 0.05069 -0.04755 -0.14862
O34 0.00077 0.00124 0.00208
O35 0.00402 0.00049 0.02248
O36 -0.01370 -0.00152 -0.00954
K1 -0.00223 -0.00046 0.00157
K2 0.00270 -0.00319 0.00948
K3 -0.00018 0.00049 0.00113
K4 -0.00092 0.00053 0.00103
Ag1 -0.00089 0.00123 -0.00152
Ag2 -0.00078 -0.00149 -0.00246
Sb1 -0.00901 0.00807 -0.00844
Sb2 0.00140 0.00464 -0.00618
Sb3 0.00079 0.00078 -0.00565
Sb4 -0.00137 0.00170 -0.00409
Sb5 -0.00229 -0.00371 -0.01454
Sb6 -0.01103 -0.00352 0.02994
Sb7 0.00085 -0.00417 -0.00162
Sb8 0.00011 -0.00333 0.00174
Sb9 -0.00204 0.00094 0.00207
Sb10 -0.00094 -0.00171 -0.00191
Sb11 0.00682 0.00119 0.01154
Sb12 -0.01948 0.03652 0.07605
Hg1 -0.00016 0.00099 -0.00085
Hg2 -0.00097 0.00001 -0.00219
Hg3 -0.00010 -0.00080 0.00003
Hg4 -0.00161 -0.00122 -0.00254
Tl1 0.00394 0.00285 -0.00255
Tl2 0.00175 0.00245 -0.00084

O33 moved by 0.00432 0.00612 -0.01300
O1 0.00017 0.00140 -0.00224
O2 -0.00078 0.00129 -0.00407
O3 -0.00098 0.00143 -0.00286
O4 0.00117 0.00247 -0.00274
O5 -0.00067 0.00192 -0.00239
O6 -0.00217 0.00023 -0.00100
O7 0.00004 0.00141 -0.00106
O8 0.00078 -0.00129 -0.00070
O9 -0.00008 0.00027 -0.00056
O10 0.00265 0.00321 -0.00239
O11 -0.00050 0.00100 -0.00374
O12 0.00097 -0.00036 -0.00219
O13 0.00002 -0.00003 -0.00045
O14 0.01228 -0.00945 -0.02604
O15 0.00250 -0.00104 0.00169
O16 -0.00143 -0.00242 -0.00144
O17 0.00256 -0.00436 -0.00260
O18 -0.00268 -0.00441 0.00399
O19 -0.00158 -0.00118 -0.00074
O20 -0.00083 0.00136 -0.00001
O21 0.00182 0.00037 0.00059
O22 0.00057 0.00115 0.00117
O23 0.00067 -0.00105 0.00193
O24 0.00171 -0.00038 -0.00268
O25 0.01938 -0.00932 -0.00343
O26 0.00007 0.00325 0.00239
O27 0.00105 -0.00431 -0.00167
O28 -0.00061 -0.00036 0.00102
O29 -0.00478 0.00621 0.00426
O30 0.00062 -0.00248 -0.00163
O31 -0.00348 -0.00286 0.00267
O32 -0.01005 0.01135 -0.00088
O33 -0.04979 0.04228 0.14536
O34 -0.00141 0.00055 0.00228
O35 -0.00260 -0.00037 -0.02696
O36 0.01424 0.00210 0.00935
K1 0.00098 0.00165 -0.00279
K2 -0.00222 0.00520 -0.01198
K3 -0.00079 -0.00138 -0.00073
K4 -0.00037 -0.00070 0.00007
Ag1 -0.00105 0.00013 0.00017
Ag2 -0.00070 -0.00022 -0.00023
Sb1 0.01104 -0.00820 0.00906
Sb2 0.00160 -0.00193 0.00274
Sb3 0.00037 -0.00414 0.00542
Sb4 -0.00106 -0.00321 0.00656
Sb5 -0.00154 0.00877 0.01062
Sb6 0.00941 0.00324 -0.02726
Sb7 0.00226 0.00058 0.00098
Sb8 -0.00140 -0.00023 0.00155
Sb9 0.00061 -0.00222 -0.00311
Sb10 -0.00145 0.00221 0.00049
Sb11 -0.00703 0.00139 -0.00863
Sb12 0.02126 -0.03209 -0.07577
Hg1 -0.00133 -0.00188 0.00276
Hg2 -0.00256 0.00368 0.00479
Hg3 -0.00012 -0.00006 0.00244
Hg4 -0.00084 0.00072 0.00008
Tl1 -0.00248 -0.00437 0.00184
Tl2 -0.00139 -0.00452 -0.00134

O34 moved by 0.01500 0.00000 0.00000
O1 -0.00029 0.00129 -0.00112
O2 0.00534 0.00550 -0.01913
O3 -0.00202 0.00055 -0.00090
O4 0.00456 0.00475 -0.00274
O5 -0.00895 0.00022 -0.00226
O6 -0.00140 0.00022 0.00029
O7 -0.00056 0.00080 -0.00062
O8 0.00066 0.00152 0.00268
O9 -0.00142 0.00410 0.00172
O10 0.00130 0.00243 0.00148
O11 -0.00021 0.00096 0.00026
O12 0.00187 0.00057 -0.00086
O13 -0.00053 0.00053 0.00049
O14 -0.00004 0.00052 -0.00047
O15 0.00020 0.00075 0.00241
O16 -0.00004 -0.00048 0.00069
O17 0.00107 -0.00070 0.00075
O18 0.00117 0.00172 0.00431
O19 -0.00059 -0.00087 -0.00012
O20 -0.00031 -0.00075 -0.00049
O21 0.00521 -0.00129 0.00258
O22 0.00137 0.00219 0.00018
O23 0.00036 -0.00061 0.00156
O24 0.00101 -0.00100 -0.00315
O25 0.03609 0.00984 -0.01425
O26 0.00094 0.00358 -0.00063
O27 0.00414 -0.00183 0.00060
O28 -0.00156 0.00161 -0.00332
O29 0.00225 0.00221 -0.00189
O30 0.00594 0.01862 0.00221
O31 0.00061 -0.01578 0.00627
O32 0.00531 0.01019 0.01251
O33 0.00373 -0.00358 0.00010
O34 -0.19389 -0.12097 0.05568
O35 0.03235 -0.00654 0.00127
O36 -0.00707 -0.00397 -0.00110
K1 -0.00095 0.00164 0.00035
K2 0.00031 0.00086 -0.00056
K3 -0.00043 -0.00046 -0.00019
K4 0.00036 -0.00113 0.00073
Ag1 -0.00011 0.00123 -0.00223
Ag2 -0.00078 0.00418 0.00052
Sb1 0.09267 0.05722 -0.01405
Sb2 0.00083 -0.00097 0.00789
Sb3 -0.00020 -0.00416 0.00160
Sb4 -0.00100 -0.00380 0.00184
Sb5 -0.00142 0.00142 -0.00339
Sb6 0.00188 0.00584 -0.01133
Sb7 0.00148 -0.00225 -0.00143
Sb8 -0.00030 -0.00249 -0.00042
Sb9 -0.00067 -0.00259 0.00083
Sb10 -0.00771 -0.00484 -0.00122
Sb11 0.03458 0.02598 -0.01944
Sb12 -0.02099 0.00813 -0.01472
Hg1 0.01231 0.00078 0.00509
Hg2 -0.00483 0.00089 0.00401
Hg3 -0.00025 -0.00056 0.00158
Hg4 0.00035 0.00251 0.00101
Tl1 0.00067 -0.00062 -0.00001
Tl2 -0.00236 -0.00309 -0.00147

O34 moved by -0.01500 0.00000 0.00000
O1 0.00104 0.00070 -0.00073
O2 -0.00431 -0.00552 0.02176
O3 0.00027 -0.00135 0.00055
O4 -0.00446 -0.00574 0.00216
O5 0.00973 0.00020 0.00149
O6 -0.00462 -0.00176 0.00265
O7 0.00053 -0.00004 0.00124
O8 0.00069 -0.00202 0.00036
O9 0.00103 -0.00305 -0.00064
O10 0.00035 0.00074 0.00193
O11 0.00067 -0.00039 0.00022
O12 0.00009 -0.00167 -0.00073
O13 0.00019 -0.00007 -0.00089
O14 0.00058 0.00132 -0.00034
O15 0.00284 -0.00055 -0.00173
O16 0.00073 0.00028 -0.00133
O17 0.00001 -0.00184 -0.00273
O18 -0.00188 -0.00053 -0.00136
O19 -0.00168 -0.00098 -0.00098
O20 -0.00069 -0.00056 0.00040
O21 -0.00169 0.00241 0.00128
O22 0.00047 0.00049 0.00087
O23 0.00096 -0.00169 0.00113
O24 0.00281 0.00076 0.00032
O25 -0.03614 -0.01118 0.01292
O26 -0.00066 0.00036 0.00143
O27 -0.00316 0.00059 0.00092
O28 0.00028 -0.00071 0.00010
O29 -0.00144 -0.00227 0.00077
O30 -0.00538 -0.01902 -0.00254
O31 -0.00069 0.01351 -0.00800
O32 -0.00487 -0.00995 -0.01266
O33 -0.00430 0.00175 -0.00256
O34 0.19850 0.12963 -0.05421
O35 -0.03207 0.00678 -0.00649
O36 0.00776 0.00466 0.00115
K1 -0.00028 -0.00048 -0.00154
K2 0.00056 0.00078 -0.00111
K3 -0.00053 -0.00040 0.00058
K4 -0.00166 0.00097 0.00037
Ag1 -0.00183 0.00015 0.00087
Ag2 -0.00074 -0.00589 -0.00317
Sb1 -0.09618 -0.06430 0.01715
Sb2 0.00215 0.00374 -0.01138
Sb3 0.00138 0.00085 -0.00185
Sb4 -0.00145 0.00233 0.00060
Sb5 -0.00240 0.00359 -0.00054
Sb6 -0.00312 -0.00660 0.01392
Sb7 0.00165 -0.00130 0.00088
Sb8 -0.00099 -0.00107 0.00371
Sb9 -0.00072 0.00133 -0.00186
Sb10 0.00541 0.00543 -0.00018
Sb11 -0.03501 -0.02317 0.02204
Sb12 0.02319 -0.00674 0.01379
Hg1 -0.01301 -0.00215 -0.00268
Hg2 0.00135 0.00281 -0.00136
Hg3 0.00004 -0.00031 0.00091
Hg4 -0.00284 -0.00299 -0.00342
Tl1 0.00083 -0.00086 -0.00074
Tl2 0.00273 0.00102 -0.00072

O34 moved by -0.00003 0.01500 0.00000
O1 0.00347 0.00511 -0.00266
O2 0.00420 -0.00163 -0.01429
O3 -0.00080 -0.00096 -0.00438
O4 0.00520 0.00300 -0.00118
O5 -0.00296 0.04186 -0.02530
O6 -0.00211 0.00027 -0.00071
O7 -0.00336 0.00153 -0.00071
O8 0.00174 -0.00008 0.00565
O9 -0.00403 0.01118 0.00464
O10 0.00148 0.00353 0.00069
O11 -0.00033 0.00214 -0.00069
O12 0.00172 0.00282 0.00037
O13 -0.00011 0.00014 -0.00074
O14 -0.00018 0.00014 -0.00234
O15 0.00022 -0.00009 0.00247
O16 0.00041 -0.00104 0.00089
O17 -0.00004 -0.00280 0.00028
O18 0.00132 0.00132 0.00506
O19 -0.00105 -0.00180 0.00036
O20 -0.00039 -0.00002 -0.00383
O21 0.00246 -0.00111 -0.00151
O22 0.00148 0.00325 -0.00070
O23 0.00010 0.00052 0.00016
O24 0.00095 -0.00194 -0.00339
O25 0.01702 -0.00174 -0.00507
O26 0.00152 0.00666 -0.00166
O27 0.00074 -0.00078 0.00352
O28 0.00033 0.00448 -0.00774
O29 -0.00179 0.00274 -0.00376
O30 0.01989 0.03658 0.00424
O31 -0.02152 0.01138 -0.01079
O32 0.01251 0.00823 0.01849
O33 0.00233 -0.00644 -0.00253
O34 -0.12341 -0.24616 0.14102
O35 0.00533 -0.01266 0.00461
O36 -0.00432 -0.01120 -0.00478
K1 -0.00067 0.00204 -0.00061
K2 0.00044 0.00067 0.00041
K3 -0.00051 -0.00254 0.00165
K4 0.00037 -0.00378 -0.00104
Ag1 -0.00094 0.00130 0.00016
Ag2 0.00139 0.00209 -0.00293
Sb1 0.06139 0.08263 -0.02224
Sb2 0.00143 -0.00057 0.00773
Sb3 -0.00096 -0.00691 0.00130
Sb4 0.00369 -0.01692 0.01401
Sb5 -0.00186 0.00098 -0.00244
Sb6 0.00304 0.01373 -0.01196
Sb7 0.00084 -0.00188 -0.00068
Sb8 -0.00026 -0.00066 0.00240
Sb9 -0.00055 -0.00607 0.00455
Sb10 -0.01164 -0.01522 -0.00743
Sb11 0.02118 0.08327 -0.06367
Sb12 0.00474 0.01065 -0.00419
Hg1 0.00181 0.00335 -0.00152
Hg2 -0.00149 0.00653 0.00094
Hg3 -0.00021 -0.00027 -0.00079
Hg4 0.00266 -0.00377 -0.00783
Tl1 0.00053 -0.00129 0.00242
Tl2 -0.00240 -0.00375 -0.00194

O34 moved by 0.00003 -0.01500 0.00000
O1 -0.00281 -0.00316 0.00085
O2 -0.00314 0.00182 0.01647
O3 -0.00098 0.00024 0.00409
O4 -0.00505 -0.00391 0.00058
O5 0.00387 -0.04273 0.02522
O6 -0.00388 -0.00173 0.00366
O7 0.00342 -0.00079 0.00137
O8 -0.00035 -0.00047 -0.00250
O9 0.00366 -0.01012 -0.00353
O10 0.00017 -0.00037 0.00274
O11 0.00079 -0.00157 0.00119
O12 0.00025 -0.00391 -0.00196
O13 -0.00022 0.00030 0.00031
O14 0.00072 0.00168 0.00152
O15 0.00281 0.00027 -0.00181
O16 0.00027 0.00081 -0.00153
O17 0.00112 0.00020 -0.00227
O18 -0.00203 -0.00013 -0.00212
O19 -0.00123 -0.00007 -0.00146
O20 -0.00062 -0.00128 0.00371
O21 0.00105 0.00222 0.00527
O22 0.00037 -0.00055 0.00172
O23 0.00121 -0.00280 0.00249
O24 0.00285 0.00168 0.00053
O25 -0.01760 -0.00007 0.00431
O26 -0.00119 -0.00265 0.00236
O27 0.00027 -0.00057 -0.00199
O28 -0.00160 -0.00360 0.00450
O29 0.00254 -0.00285 0.00264
O30 -0.01861 -0.03583 -0.00443
O31 0.02063 -0.01346 0.00880
O32 -0.01233 -0.00794 -0.01869
O33 -0.00297 0.00463 0.00012
O34 0.12647 0.24779 -0.13315
O35 -0.00378 0.01277 -0.00976
O36 0.00493 0.01173 0.00469
K1 -0.00057 -0.00088 -0.00059
K2 0.00042 0.00097 -0.00208
K3 -0.00045 0.00166 -0.00123
K4 -0.00166 0.00362 0.00216
Ag1 -0.00102 0.00006 -0.00149
Ag2 -0.00280 -0.00376 0.00033
Sb1 -0.06537 -0.08689 0.02489
Sb2 0.00162 0.00322 -0.01112
Sb3 0.00212 0.00352 -0.00157
Sb4 -0.00617 0.01550 -0.01177
Sb5 -0.00198 0.00407 -0.00153
Sb6 -0.00417 -0.01446 0.01452
Sb7 0.00228 -0.00165 0.00017
Sb8 -0.00103 -0.00286 0.00097
Sb9 -0.00085 0.00480 -0.00549
Sb10 0.00908 0.01568 0.00594
Sb11 -0.01946 -0.07642 0.06041
Sb12 -0.00230 -0.00880 0.00306
Hg1 -0.00326 -0.00433 0.00359
Hg2 -0.00205 -0.00277 0.00170
Hg3 -0.00001 -0.00058 0.00325
Hg4 -0.00505 0.00328 0.00530
Tl1 0.00096 -0.00021 -0.00315
Tl2 0.00275 0.00164 -0.00026

O34 moved by -0.00432 -0.00612 0.01300
O1 -0.00210 -0.00184 0.00045
O2 -0.01581 -0.01168 0.03933
O3 0.00059 -0.00164 0.00378
O4 -0.00454 -0.00474 -0.00208
O5 0.00603 -0.03695 0.01575
O6 -0.00617 -0.00458 0.00500
O7 0.00285 -0.00136 0.00151
O8 0.00006 0.00027 -0.00216
O9 0.00335 -0.00852 -0.00358
O10 -0.00044 -0.00036 0.00375
O11 0.00127 -0.00173 0.00224
O12 -0.00010 -0.00312 -0.00279
O13 -0.00007 0.00103 0.00170
O14 0.00189 0.00260 0.00718
O15 0.00172 0.00386 0.00163
O16 0.00088 0.00153 0.00024
O17 0.00021 0.00074 -0.00009
O18 -0.00041 0.00205 0.00087
O19 -0.00131 0.00036 0.00061
O20 -0.00070 -0.00194 0.00579
O21 -0.00050 0.00350 0.00901
O22 0.00053 -0.00056 0.00265
O23 0.00092 -0.00267 0.00355
O24 0.00423 0.00244 0.00331
O25 -0.03657 -0.01014 0.00779
O26 -0.00075 -0.00152 0.00021
O27 0.00029 -0.00223 -0.00453
O28 -0.00208 -0.00709 0.00587
O29 0.00197 -0.00527 0.00352
O30 -0.01164 -0.02396 -0.01008
O31 0.01972 -0.01276 0.00089
O32 0.00173 0.00445 -0.01542
O33 -0.00171 0.00318 -0.00036
O34 0.15593 0.25379 -0.22986
O35 -0.01305 0.01259 -0.01764
O36 0.00852 0.00822 0.02832
K1 0.00118 -0.00213 -0.00272
K2 0.00033 0.00136 -0.00319
K3 -0.00049 0.00163 -0.00118
K4 -0.00115 0.00121 0.00258
Ag1 -0.00104 0.00039 -0.00151
Ag2 -0.00387 -0.00209 0.00348
Sb1 -0.07503 -0.07952 0.05181
Sb2 0.00020 0.00893 -0.02233
Sb3 0.00253 0.00409 -0.00040
Sb4 -0.00554 0.01354 -0.00934
Sb5 -0.00181 0.00182 -0.00608
Sb6 -0.01405 -0.02183 0.00208
Sb7 0.00144 -0.00431 -0.00481
Sb8 0.00000 -0.00593 -0.00480
Sb9 -0.00074 0.00703 -0.00640
Sb10 0.00598 0.01270 0.00693
Sb11 -0.03066 -0.08031 0.10630
Sb12 0.00642 -0.00532 0.01179
Hg1 0.00190 -0.00691 0.00783
Hg2 -0.00009 -0.00362 0.00123
Hg3 0.00016 -0.00051 0.00122
Hg4 -0.00328 0.00210 0.00629
Tl1 0.00165 0.00179 -0.00661
Tl2 0.00127 -0.00007 0.00143

O34 moved by 0.00432 0.00612 -0.01300
O1 0.00282 0.00382 -0.00230
O2 0.01625 0.01150 -0.03606
O3 -0.00232 0.00085 -0.00414
O4 0.00471 0.00381 0.00146
O5 -0.00509 0.03678 -0.01647
O6 0.00013 0.00303 -0.00208
O7 -0.00286 0.00210 -0.00088
O8 0.00132 -0.00082 0.00529
O9 -0.00374 0.00961 0.00469
O10 0.00209 0.00353 -0.00036
O11 -0.00083 0.00230 -0.00178
O12 0.00207 0.00203 0.00121
O13 -0.00026 -0.00058 -0.00213
O14 -0.00139 -0.00081 -0.00811
O15 0.00130 -0.00374 -0.00095
O16 -0.00021 -0.00176 -0.00088
O17 0.00087 -0.00334 -0.00193
O18 -0.00028 -0.00087 0.00213
O19 -0.00096 -0.00223 -0.00171
O20 -0.00030 0.00066 -0.00594
O21 0.00393 -0.00234 -0.00521
O22 0.00131 0.00327 -0.00162
O23 0.00039 0.00039 -0.00089
O24 -0.00039 -0.00268 -0.00614
O25 0.03697 0.00861 -0.00883
O26 0.00106 0.00552 0.00057
O27 0.00069 0.00095 0.00612
O28 0.00081 0.00801 -0.00911
O29 -0.00120 0.00524 -0.00468
O30 0.01252 0.02398 0.01007
O31 -0.02054 0.01059 -0.00253
O32 -0.00111 -0.00386 0.01579
O33 0.00111 -0.00507 -0.00206
O34 -0.15444 -0.25784 0.24413
O35 0.01463 -0.01253 0.01248
O36 -0.00814 -0.00788 -0.02941
K1 -0.00246 0.00333 0.00154
K2 0.00053 0.00027 0.00154
K3 -0.00047 -0.00252 0.00159
K4 -0.00013 -0.00141 -0.00149
Ag1 -0.00091 0.00096 0.00020
Ag2 0.00245 0.00051 -0.00602
Sb1 0.07065 0.07371 -0.05032
Sb2 0.00278 -0.00620 0.01880
Sb3 -0.00137 -0.00745 0.00020
Sb4 0.00311 -0.01506 0.01177
Sb5 -0.00203 0.00325 0.00219
Sb6 0.01316 0.02152 0.00027
Sb7 0.00168 0.00074 0.00427
Sb8 -0.00129 0.00238 0.00817
Sb9 -0.00067 -0.00838 0.00543
Sb10 -0.00843 -0.01226 -0.00840
Sb11 0.03395 0.09435 -0.11485
Sb12 -0.00421 0.00706 -0.01303
Hg1 -0.00320 0.00583 -0.00582
Hg2 -0.00340 0.00738 0.00141
Hg3 -0.00037 -0.00035 0.00127
Hg4 0.00085 -0.00259 -0.00882
Tl1 -0.00016 -0.00332 0.00594
Tl2 -0.00094 -0.00204 -0.00363

O35 moved by 0.01500 0.00000 0.00000
O1 0.00030 0.00041 -0.00050
O2 0.00585 -0.00589 0.02062
O3 0.00096 -0.00132 0.00080
O4 -0.00553 -0.00548 0.00249
O5 0.00645 -0.00357 0.00273
O6 -0.00424 -0.00179 0.00284
O7 -0.00060 0.00030 0.00090
O8 0.00103 -0.00080 0.00008
O9 0.00078 -0.00054 0.00046
O10 0.00027 0.00096 0.00186
O11 0.00076 -0.00042 0.00054
O12 -0.00069 -0.00429 -0.00267
O13 -0.00018 0.00000 -0.00075
O14 -0.00010 0.00147 0.00040
O15 0.00287 -0.00084 -0.00217
O16 0.00089 0.00013 -0.00114
O17 -0.00036 -0.00168 -0.00236
O18 -0.00170 0.00034 -0.00019
O19 -0.00108 -0.00087 -0.00068
O20 -0.00044 -0.00081 0.00094
O21 -0.00016 0.00178 0.00336
O22 0.00059 0.00073 0.00112
O23 0.00117 -0.00207 0.00176
O24 0.00395 0.00106 0.00016
O25 0.03382 -0.01038 0.01116
O26 0.00140 0.00091 0.00143
O27 0.00669 -0.02137 -0.00278
O28 0.00114 -0.00173 -0.00015
O29 -0.00017 -0.00158 0.00140
O30 0.00358 0.00083 -0.00090
O31 -0.00130 0.01225 -0.00820
O32 0.00325 -0.01011 -0.01376
O33 -0.00819 0.00416 0.00252
O34 0.03241 0.00557 -0.00093
O35 -0.19206 0.13917 -0.06408
O36 0.00403 0.00319 -0.00110
K1 -0.00114 -0.00056 -0.00158
K2 0.00044 0.00093 -0.00150
K3 -0.00022 -0.00027 0.00041
K4 -0.00157 0.00116 0.00062
Ag1 -0.00126 -0.00029 0.00075
Ag2 -0.00367 -0.00191 -0.00275
Sb1 0.10231 -0.07241 0.01928
Sb2 0.00191 0.00450 -0.01163
Sb3 0.00261 0.00302 -0.00233
Sb4 -0.00281 0.00150 -0.00016
Sb5 -0.00219 0.00322 -0.00130
Sb6 0.00237 -0.00796 0.01315
Sb7 0.00151 -0.00161 -0.00007
Sb8 -0.00055 -0.00145 0.00270
Sb9 -0.00101 0.00161 -0.00277
Sb10 -0.00812 0.00547 0.00158
Sb11 -0.02052 -0.00505 0.01458
Sb12 0.03476 -0.02141 0.02049
Hg1 -0.00527 -0.00118 -0.00175
Hg2 0.00290 -0.00031 -0.00001
Hg3 -0.00009 -0.00038 0.00072
Hg4 0.00109 -0.00286 -0.00224
Tl1 0.00090 -0.00082 -0.00082
Tl2 0.00228 -0.00067 -0.00055

O35 moved by -0.01500 0.00000 0.00000
O1 0.00044 0.00157 -0.00135
O2 -0.00470 0.00585 -0.01799
O3 -0.00271 0.00051 -0.00114
O4 0.00548 0.00437 -0.00305
O5 -0.00575 0.00407 -0.00350
O6 -0.00177 0.00027 0.00011
O7 0.00056 0.00042 -0.00027
O8 0.00033 0.00029 0.00297
O9 -0.00118 0.00160 0.00063
O10 0.00138 0.00220 0.00155
O11 -0.00031 0.00098 -0.00005
O12 0.00265 0.00316 0.00107
O13 -0.00016 0.00045 0.00035
O14 0.00060 0.00036 -0.00121
O15 0.00016 0.00100 0.00284
O16 -0.00020 -0.00033 0.00050
O17 0.00144 -0.00087 0.00038
O18 0.00099 0.00088 0.00316
O19 -0.00118 -0.00098 -0.00042
O20 -0.00057 -0.00051 -0.00103
O21 0.00367 -0.00065 0.00050
O22 0.00125 0.00195 -0.00006
O23 0.00016 -0.00023 0.00093
O24 -0.00012 -0.00130 -0.00297
O25 -0.03502 0.00899 -0.01241
O26 -0.00109 0.00304 -0.00064
O27 -0.00555 0.02011 0.00429
O28 -0.00242 0.00270 -0.00314
O29 0.00098 0.00143 -0.00246
O30 -0.00284 -0.00119 0.00058
O31 0.00063 -0.01457 0.00648
O32 -0.00289 0.01038 0.01364
O33 0.00750 -0.00591 -0.00465
O34 -0.03201 -0.00367 0.00529
O35 0.18725 -0.13228 0.05645
O36 -0.00350 -0.00259 0.00080
K1 -0.00014 0.00173 0.00039
K2 0.00042 0.00072 -0.00018
K3 -0.00074 -0.00059 -0.00002
K4 0.00028 -0.00132 0.00048
Ag1 -0.00069 0.00166 -0.00211
Ag2 0.00216 0.00018 0.00005
Sb1 -0.09428 0.06495 -0.01616
Sb2 0.00110 -0.00173 0.00812
Sb3 -0.00146 -0.00634 0.00209
Sb4 0.00037 -0.00295 0.00258
Sb5 -0.00164 0.00180 -0.00264
Sb6 -0.00323 0.00721 -0.01060
Sb7 0.00161 -0.00196 -0.00051
Sb8 -0.00074 -0.00211 0.00061
Sb9 -0.00042 -0.00287 0.00174
Sb10 0.00566 -0.00489 -0.00297
Sb11 0.02038 0.00735 -0.01166
Sb12 -0.03231 0.02350 -0.02189
Hg1 0.00359 0.00024 0.00360
Hg2 -0.00644 0.00410 0.00282
Hg3 -0.00013 -0.00049 0.00177
Hg4 -0.00349 0.00240 -0.00016
Tl1 0.00060 -0.00069 0.00010
Tl2 -0.00192 -0.00144 -0.00165

O35 moved by -0.00003 0.01500 0.00000
O1 -0.00230 0.00468 -0.00259
O2 -0.00529 -0.00045 -0.01508
O3 -0.00174 0.00055 -0.00172
O4 0.00358 0.03278 -0.01836
O5 -0.00588 0.00277 -0.00214
O6 -0.00238 -0.00067 -0.00245
O7 0.00225 0.00056 -0.00046
O8 0.00051 -0.00074 0.00572
O9 -0.00084 0.00337 0.00142
O10 0.00129 0.00299 0.00102
O11 -0.00036 0.00190 -0.00055
O12 0.00452 0.00946 0.00240
O13 -0.00015 0.00035 -0.00035
O14 0.00072 0.00011 -0.00174
O15 -0.00043 0.00127 0.00398
O16 0.00062 -0.00108 0.00123
O17 0.00031 -0.00257 0.00016
O18 0.00101 0.00039 0.00428
O19 -0.00137 -0.00168 0.00062
O20 -0.00062 0.00003 -0.00340
O21 0.00278 -0.00082 -0.00044
O22 0.00130 0.00333 -0.00023
O23 0.00008 0.00071 0.00023
O24 0.00048 -0.00190 -0.00402
O25 -0.01651 -0.00182 -0.00459
O26 -0.00100 0.00739 -0.00170
O27 -0.01899 0.03640 0.00597
O28 0.00145 0.00309 -0.00517
O29 -0.00115 0.00379 -0.00576
O30 0.00003 -0.00012 0.00217
O31 0.02165 0.01221 -0.01189
O32 -0.01173 0.01091 0.02236
O33 0.00429 -0.01242 -0.00448
O34 -0.00714 -0.01181 0.00849
O35 0.13462 -0.24203 0.12908
O36 -0.00238 -0.00536 -0.00164
K1 -0.00052 0.00205 -0.00060
K2 0.00053 0.00067 0.00042
K3 -0.00053 -0.00258 0.00163
K4 0.00034 -0.00243 0.00036
Ag1 -0.00072 0.00134 -0.00056
Ag2 0.00028 0.00159 -0.00183
Sb1 -0.06210 0.08391 -0.01920
Sb2 0.00144 -0.00122 0.00817
Sb3 -0.00458 -0.01485 0.01127
Sb4 0.00061 -0.00523 0.00251
Sb5 -0.00204 0.00123 -0.00267
Sb6 -0.00318 0.01389 -0.01345
Sb7 0.00125 -0.00137 -0.00075
Sb8 -0.00022 -0.00205 0.00098
Sb9 -0.00026 -0.00640 0.00383
Sb10 0.00880 -0.01476 -0.00699
Sb11 -0.00469 0.01143 -0.00151
Sb12 -0.02090 0.08492 -0.06891
Hg1 -0.00274 0.00212 0.00181
Hg2 -0.00199 0.00572 -0.00245
Hg3 0.00010 -0.00016 -0.00091
Hg4 -0.00589 -0.00515 -0.00821
Tl1 0.00041 -0.00101 0.00180
Tl2 -0.00457 -0.00723 -0.00513

O35 moved by 0.00003 -0.01500 0.00000
O1 0.00312 -0.00272 0.00078
O2 0.00638 0.00063 0.01730
O3 -0.00003 -0.00130 0.00136
O4 -0.00355 -0.03483 0.01826
O5 0.00659 -0.00219 0.00137
O6 -0.00360 -0.00079 0.00544
O7 -0.00237 0.00019 0.00111
O8 0.00083 0.00021 -0.00257
O9 0.00044 -0.00229 -0.00032
O10 0.00036 0.00018 0.00241
O11 0.00082 -0.00133 0.00104
O12 -0.00258 -0.01055 -0.00397
O13 -0.00019 0.00009 -0.00008
O14 -0.00021 0.00172 0.00093
O15 0.00347 -0.00111 -0.00333
O16 0.00006 0.00086 -0.00186
O17 0.00076 -0.00002 -0.00216
O18 -0.00172 0.00082 -0.00132
O19 -0.00089 -0.00019 -0.00171
O20 -0.00038 -0.00133 0.00328
O21 0.00073 0.00193 0.00424
O22 0.00054 -0.00065 0.00125
O23 0.00123 -0.00299 0.00242
O24 0.00333 0.00163 0.00115
O25 0.01580 0.00003 0.00382
O26 0.00127 -0.00339 0.00240
O27 0.01944 -0.03655 -0.00435
O28 -0.00267 -0.00215 0.00188
O29 0.00195 -0.00397 0.00470
O30 0.00068 -0.00034 -0.00249
O31 -0.02154 -0.01433 0.00988
O32 0.01244 -0.01069 -0.02268
O33 -0.00495 0.01057 0.00229
O34 0.00630 0.01366 -0.00411
O35 -0.13755 0.24222 -0.13038
O36 0.00298 0.00598 0.00139
K1 -0.00075 -0.00089 -0.00060
K2 0.00033 0.00097 -0.00210
K3 -0.00044 0.00170 -0.00121
K4 -0.00164 0.00227 0.00073
Ag1 -0.00122 0.00002 -0.00076
Ag2 -0.00176 -0.00326 -0.00085
Sb1 0.07065 -0.08851 0.02185
Sb2 0.00153 0.00391 -0.01156
Sb3 0.00578 0.01156 -0.01169
Sb4 -0.00306 0.00368 -0.00009
Sb5 -0.00179 0.00381 -0.00130
Sb6 0.00226 -0.01467 0.01602
Sb7 0.00187 -0.00216 0.00022
Sb8 -0.00106 -0.00148 0.00238
Sb9 -0.00115 0.00515 -0.00478
Sb10 -0.01103 0.01521 0.00550
Sb11 0.00430 -0.00871 0.00427
Sb12 0.02112 -0.07918 0.06179
Hg1 0.00125 -0.00310 0.00012
Hg2 -0.00157 -0.00195 0.00512
Hg3 -0.00031 -0.00069 0.00338
Hg4 0.00339 0.00465 0.00568
Tl1 0.00109 -0.00049 -0.00251
Tl2 0.00497 0.00517 0.00299

O35 moved by -0.00432 -0.00612 0.01300
O1 0.00243 -0.00150 0.00030
O2 0.01405 -0.00682 0.02819
O3 0.00023 -0.00341 0.00185
O4 -0.00229 -0.02948 0.00994
O5 0.00098 -0.00166 -0.00282
O6 -0.00446 -0.00213 0.00510
O7 -0.00135 -0.00145 0.00063
O8 0.00110 0.00034 -0.00181
O9 0.00033 -0.00171 -0.00122
O10 0.00005 0.00009 0.00349
O11 0.00100 -0.00145 0.00204
O12 -0.00170 -0.00688 -0.00399
O13 -0.00013 0.00123 0.00208
O14 -0.00144 0.00209 0.00620
O15 0.00117 0.00183 0.00134
O16 0.00039 0.00155 0.00079
O17 0.00106 0.00099 0.00032
O18 0.00049 0.00462 0.00297
O19 -0.00102 0.00026 0.00049
O20 -0.00044 -0.00185 0.00506
O21 0.00046 0.00248 0.00471
O22 0.00090 -0.00005 0.00238
O23 0.00084 -0.00238 0.00311
O24 0.00305 0.00257 0.00426
O25 0.01341 -0.00327 -0.00049
O26 0.00047 -0.00083 -0.00033
O27 0.00893 -0.01348 -0.00626
O28 -0.00274 -0.00281 0.00203
O29 0.00316 -0.00671 0.00506
O30 -0.00122 -0.00214 -0.00452
O31 -0.02006 -0.02109 0.00528
O32 -0.00343 0.01068 -0.00920
O33 -0.00355 0.00536 0.02376
O34 -0.00369 0.01091 -0.01041
O35 -0.05056 0.16786 -0.19745
O36 -0.00088 0.00228 0.00153
K1 -0.00198 -0.00131 -0.00179
K2 -0.00015 0.00193 -0.00388
K3 -0.00051 0.00154 -0.00140
K4 -0.00063 0.00047 0.00152
Ag1 -0.00113 0.00133 -0.00267
Ag2 -0.00044 -0.00430 -0.00014
Sb1 0.02041 -0.03738 0.03940
Sb2 0.00374 0.00652 -0.01649
Sb3 0.00400 0.00827 -0.00812
Sb4 -0.00257 0.00431 0.00140
Sb5 -0.00188 0.00146 -0.00577
Sb6 0.01144 -0.01757 -0.00452
Sb7 0.00130 -0.00568 -0.00627
Sb8 -0.00085 -0.00422 -0.00314
Sb9 -0.00149 0.00563 -0.00501
Sb10 -0.00476 0.00983 0.00541
Sb11 0.00777 -0.00204 0.00545
Sb12 0.01321 -0.07154 0.10208
Hg1 -0.00079 -0.00217 0.00660
Hg2 -0.00311 -0.00220 0.00493
Hg3 0.00002 -0.00058 0.00169
Hg4 0.00025 0.00327 0.00688
Tl1 0.00158 0.00068 -0.00428
Tl2 0.00106 -0.00029 0.00369

O35 moved by 0.00432 0.00612 -0.01300
O1 -0.00167 0.00349 -0.00214
O2 -0.01263 0.00680 -0.02574
O3 -0.00198 0.00262 -0.00223
O4 0.00245 0.02804 -0.01053
O5 -0.00033 0.00220 0.00202
O6 -0.00154 0.00064 -0.00219
O7 0.00130 0.00221 -0.00002
O8 0.00025 -0.00086 0.00492
O9 -0.00074 0.00280 0.00231
O10 0.00162 0.00310 -0.00010
O11 -0.00056 0.00203 -0.00158
O12 0.00367 0.00581 0.00240
O13 -0.00020 -0.00078 -0.00250
O14 0.00199 -0.00029 -0.00710
O15 0.00183 -0.00165 -0.00061
O16 0.00029 -0.00176 -0.00142
O17 0.00003 -0.00359 -0.00230
O18 -0.00118 -0.00346 0.00003
O19 -0.00125 -0.00212 -0.00158
O20 -0.00057 0.00056 -0.00521
O21 0.00303 -0.00136 -0.00094
O22 0.00094 0.00275 -0.00134
O23 0.00047 0.00011 -0.00045
O24 0.00076 -0.00283 -0.00711
O25 -0.01442 0.00158 -0.00025
O26 -0.00018 0.00483 0.00111
O27 -0.00806 0.01239 0.00799
O28 0.00153 0.00379 -0.00534
O29 -0.00238 0.00660 -0.00614
O30 0.00199 0.00173 0.00423
O31 0.02031 0.01936 -0.00713
O32 0.00373 -0.01014 0.00976
O33 0.00295 -0.00744 -0.02694
O34 0.00268 -0.00928 0.01494
O35 0.05548 -0.17596 0.20049
O36 0.00148 -0.00172 -0.00177
K1 0.00074 0.00250 0.00059
K2 0.00102 -0.00030 0.00224
K3 -0.00046 -0.00245 0.00181
K4 -0.00065 -0.00067 -0.00042
Ag1 -0.00082 0.00004 0.00134
Ag2 -0.00102 0.00260 -0.00253
Sb1 -0.01762 0.03680 -0.03895
Sb2 -0.00071 -0.00383 0.01312
Sb3 -0.00284 -0.01169 0.00791
Sb4 0.00013 -0.00586 0.00108
Sb5 -0.00197 0.00357 0.00186
Sb6 -0.01265 0.01729 0.00686
Sb7 0.00182 0.00213 0.00572
Sb8 -0.00044 0.00067 0.00647
Sb9 0.00010 -0.00697 0.00403
Sb10 0.00240 -0.00937 -0.00685
Sb11 -0.00818 0.00479 -0.00282
Sb12 -0.01483 0.08134 -0.11139
Hg1 -0.00085 0.00116 -0.00466
Hg2 -0.00049 0.00612 -0.00201
Hg3 -0.00023 -0.00029 0.00079
Hg4 -0.00269 -0.00375 -0.00943
Tl1 -0.00009 -0.00220 0.00359
Tl2 -0.00074 -0.00186 -0.00590

O36 moved by 0.01500 0.00000 0.00000
O1 0.00032 0.00095 -0.00084
O2 0.00017 -0.00066 0.00211
O3 -0.00064 -0.00114 -0.00064
O4 0.00146 0.00032 -0.00223
O5 -0.00065 -0.00024 -0.00117
O6 -0.00372 -0.00162 0.00140
O7 0.00016 0.00008 0.00026
O8 0.00064 0.00023 0.00278
O9 -0.00062 0.00134 0.00127
O10 -0.00031 0.00060 0.00310
O11 0.00135 -0.00103 0.00237
O12 0.00147 0.00031 0.00010
O13 -0.00052 0.00105 -0.00003
O14 0.00307 0.00655 0.01810
O15 -0.00327 0.00304 0.00269
O16 0.00179 0.00168 0.00054
O17 -0.00064 0.00012 -0.00015
O18 0.00567 0.00454 0.00335
O19 -0.00104 -0.00154 -0.00133
O20 -0.00019 -0.00020 -0.00255
O21 0.00150 0.00091 0.00191
O22 0.00158 0.00237 0.00020
O23 -0.00063 0.00293 -0.00054
O24 0.00233 0.00042 -0.00140
O25 0.03596 0.00796 0.01271
O26 0.00122 0.00377 0.00220
O27 0.00250 0.00187 0.00304
O28 0.00657 0.02288 -0.00413
O29 0.00431 -0.00158 -0.00119
O30 -0.00054 0.00151 0.00278
O31 -0.00402 -0.00974 -0.00852
O32 0.00319 0.00849 -0.01139
O33 0.03636 -0.00567 -0.00717
O34 -0.00773 -0.00370 0.00701
O35 0.00447 -0.00263 -0.00393
O36 -0.20090 -0.12033 -0.05866
K1 0.01436 -0.00663 -0.00394
K2 -0.00190 0.00163 -0.00121
K3 0.00025 -0.00048 0.00016
K4 0.00035 -0.00090 0.00044
Ag1 -0.00098 0.00081 -0.00087
Ag2 -0.00085 -0.00109 -0.00208
Sb1 0.00491 0.00702 0.01007
Sb2 0.00153 0.00172 -0.00058
Sb3 0.00018 -0.00208 -0.00012
Sb4 -0.00120 0.00015 0.00043
Sb5 -0.00068 -0.00099 -0.01059
Sb6 0.09148 0.06419 0.01466
Sb7 -0.00021 -0.00406 -0.00061
Sb8 0.00134 -0.00525 0.00044
Sb9 -0.00909 -0.00761 0.00228
Sb10 -0.00130 -0.00175 -0.00326
Sb11 0.03313 0.02224 0.01647
Sb12 -0.02036 0.00906 0.01403
Hg1 -0.00114 0.00108 -0.00082
Hg2 -0.00195 0.00158 0.00097
Hg3 -0.00022 -0.00054 0.00147
Hg4 -0.00121 -0.00008 -0.00045
Tl1 0.00511 0.00060 0.00241
Tl2 -0.00219 -0.00244 -0.00137

O36 moved by -0.01500 0.00000 0.00000
O1 0.00043 0.00104 -0.00101
O2 0.00091 0.00066 0.00004
O3 -0.00112 0.00037 0.00027
O4 -0.00136 -0.00133 0.00168
O5 0.00139 0.00075 0.00041
O6 -0.00229 0.00013 0.00155
O7 -0.00021 0.00065 0.00037
O8 0.00072 -0.00074 0.00028
O9 0.00023 -0.00027 -0.00018
O10 0.00199 0.00260 0.00027
O11 -0.00092 0.00163 -0.00193
O12 0.00049 -0.00141 -0.00169
O13 0.00020 -0.00062 -0.00040
O14 -0.00259 -0.00478 -0.01943
O15 0.00640 -0.00294 -0.00202
O16 -0.00112 -0.00192 -0.00120
O17 0.00174 -0.00271 -0.00186
O18 -0.00633 -0.00335 -0.00038
O19 -0.00123 -0.00035 0.00021
O20 -0.00083 -0.00110 0.00243
O21 0.00202 0.00019 0.00187
O22 0.00025 0.00031 0.00085
O23 0.00195 -0.00524 0.00322
O24 0.00146 -0.00069 -0.00147
O25 -0.03609 -0.00943 -0.01305
O26 -0.00093 0.00019 -0.00141
O27 -0.00148 -0.00314 -0.00150
O28 -0.00798 -0.02182 0.00085
O29 -0.00355 0.00156 0.00006
O30 0.00126 -0.00197 -0.00315
O31 0.00386 0.00739 0.00678
O32 -0.00272 -0.00820 0.01179
O33 -0.03816 0.00398 0.00487
O34 0.00711 0.00557 -0.00291
O35 -0.00306 0.00271 -0.00118
O36 0.20604 0.12794 0.06077
K1 -0.01453 0.00716 0.00239
K2 0.00276 -0.00003 -0.00041
K3 -0.00123 -0.00038 0.00023
K4 -0.00164 0.00074 0.00065
Ag1 -0.00097 0.00057 -0.00047
Ag2 -0.00062 -0.00061 -0.00058
Sb1 -0.00295 -0.00737 -0.00957
Sb2 0.00148 0.00100 -0.00282
Sb3 0.00097 -0.00129 -0.00012
Sb4 -0.00123 -0.00168 0.00204
Sb5 -0.00317 0.00605 0.00677
Sb6 -0.09747 -0.07149 -0.01424
Sb7 0.00333 0.00058 0.00011
Sb8 -0.00262 0.00175 0.00291
Sb9 0.00777 0.00636 -0.00331
Sb10 -0.00107 0.00228 0.00183
Sb11 -0.03365 -0.01928 -0.01333
Sb12 0.02262 -0.00768 -0.01531
Hg1 -0.00033 -0.00199 0.00274
Hg2 -0.00159 0.00214 0.00167
Hg3 0.00000 -0.00033 0.00103
Hg4 -0.00123 -0.00040 -0.00199
Tl1 -0.00360 -0.00212 -0.00318
Tl2 0.00256 0.00037 -0.00085

O36 moved by -0.00003 0.01500 0.00000
O1 0.00050 0.00108 -0.00112
O2 0.00037 -0.00056 0.00175
O3 -0.00048 -0.00136 -0.00130
O4 0.00184 0.00071 -0.00504
O5 -0.00125 -0.00027 -0.00258
O6 -0.00164 -0.00115 -0.00196
O7 0.00007 0.00000 -0.00047
O8 0.00076 0.00032 0.00461
O9 -0.00082 0.00219 0.00138
O10 -0.00039 -0.00085 0.00337
O11 0.00170 -0.00179 0.00322
O12 0.00162 0.00149 -0.00005
O13 0.00208 0.00452 0.00198
O14 0.00660 0.00139 0.01945
O15 -0.00191 0.03136 0.02001
O16 0.00176 0.00125 0.00233
O17 -0.00040 -0.00083 0.00414
O18 0.00458 0.00543 0.00337
O19 -0.00310 0.00092 0.00196
O20 0.00067 0.00106 -0.00408
O21 0.00136 0.00252 0.00284
O22 0.00192 0.00470 -0.00057
O23 -0.00348 0.01009 -0.00272
O24 0.00273 0.00179 -0.00047
O25 0.01696 -0.00284 0.00409
O26 0.00183 0.00682 0.00319
O27 -0.00207 0.00166 0.00410
O28 0.02075 0.03849 -0.00592
O29 0.00262 -0.00087 -0.00151
O30 0.00139 0.00309 0.00558
O31 -0.01497 0.00758 0.01367
O32 0.01194 0.00883 -0.01921
O33 0.00595 -0.01502 -0.00787
O34 -0.00461 -0.01057 0.00450
O35 0.00355 -0.00561 -0.00199
O36 -0.12161 -0.24162 -0.13132
K1 -0.00646 0.00769 0.00278
K2 -0.00021 0.00300 -0.00058
K3 0.00066 -0.00398 0.00131
K4 0.00043 -0.00386 0.00214
Ag1 -0.00063 -0.00013 -0.00106
Ag2 -0.00081 -0.00089 -0.00265
Sb1 0.00393 0.01242 0.01563
Sb2 0.00063 -0.00094 -0.00028
Sb3 0.00043 -0.00176 0.00198
Sb4 -0.00123 -0.00001 0.00125
Sb5 -0.00124 0.00009 -0.01403
Sb6 0.05475 0.08285 0.01745
Sb7 -0.00009 -0.00783 -0.00307
Sb8 0.00437 -0.01697 -0.01151
Sb9 -0.01270 -0.01684 0.00560
Sb10 -0.00148 -0.00494 -0.00535
Sb11 0.02662 0.08710 0.06794
Sb12 0.00225 0.01135 0.00518
Hg1 -0.00099 0.00141 0.00055
Hg2 -0.00172 0.00147 0.00002
Hg3 0.00008 -0.00003 -0.00157
Hg4 -0.00134 -0.00245 -0.00688
Tl1 0.00051 0.00350 0.00738
Tl2 -0.00257 -0.00420 0.00041

O36 moved by 0.00003 -0.01500 0.00000
O1 0.00024 0.00091 -0.00072
O2 0.00071 0.00057 0.00037
O3 -0.00128 0.00058 0.00093
O4 -0.00176 -0.00173 0.00450
O5 0.00199 0.00079 0.00183
O6 -0.00436 -0.00034 0.00489
O7 -0.00012 0.00073 0.00110
O8 0.00060 -0.00083 -0.00154
O9 0.00042 -0.00112 -0.00027
O10 0.00205 0.00403 0.00003
O11 -0.00126 0.00238 -0.00275
O12 0.00035 -0.00258 -0.00152
O13 -0.00248 -0.00412 -0.00244
O14 -0.00611 0.00060 -0.02044
O15 0.00508 -0.03212 -0.01979
O16 -0.00107 -0.00145 -0.00297
O17 0.00147 -0.00172 -0.00620
O18 -0.00525 -0.00417 -0.00037
O19 0.00089 -0.00276 -0.00308
O20 -0.00166 -0.00237 0.00388
O21 0.00217 -0.00141 0.00093
O22 -0.00008 -0.00201 0.00161
O23 0.00481 -0.01239 0.00538
O24 0.00106 -0.00206 -0.00241
O25 -0.01762 0.00104 -0.00488
O26 -0.00150 -0.00281 -0.00232
O27 0.00302 -0.00299 -0.00258
O28 -0.02145 -0.03640 0.00253
O29 -0.00180 0.00071 0.00042
O30 -0.00067 -0.00357 -0.00596
O31 0.01431 -0.00981 -0.01513
O32 -0.01175 -0.00857 0.01978
O33 -0.00640 0.01332 0.00548
O34 0.00399 0.01236 -0.00038
O35 -0.00221 0.00572 -0.00321
O36 0.12598 0.24294 0.12743
K1 0.00540 -0.00658 -0.00408
K2 0.00107 -0.00136 -0.00110
K3 -0.00161 0.00310 -0.00091
K4 -0.00172 0.00370 -0.00107
Ag1 -0.00131 0.00150 -0.00027
Ag2 -0.00066 -0.00080 -0.00002
Sb1 -0.00193 -0.01284 -0.01512
Sb2 0.00238 0.00367 -0.00309
Sb3 0.00072 -0.00160 -0.00223
Sb4 -0.00120 -0.00151 0.00119
Sb5 -0.00258 0.00492 0.01009
Sb6 -0.06236 -0.08853 -0.01698
Sb7 0.00323 0.00428 0.00255
Sb8 -0.00569 0.01349 0.01501
Sb9 0.01114 0.01554 -0.00657
Sb10 -0.00091 0.00547 0.00388
Sb11 -0.02460 -0.08051 -0.05893
Sb12 0.00014 -0.00951 -0.00615
Hg1 -0.00050 -0.00234 0.00138
Hg2 -0.00182 0.00225 0.00263
Hg3 -0.00030 -0.00084 0.00407
Hg4 -0.00111 0.00195 0.00438
Tl1 0.00098 -0.00487 -0.00818
Tl2 0.00294 0.00210 -0.00261

O36 moved by -0.00432 -0.00612 0.01300
O1 0.00005 0.00083 0.00034
O2 -0.00051 -0.00124 0.00594
O3 -0.00044 -0.00038 0.00181
O4 -0.00215 -0.00279 0.00358
O5 0.00191 -0.00294 0.00304
O6 -0.00576 -0.00149 0.00590
O7 0.00032 -0.00017 0.00221
O8 0.00070 0.00058 0.00306
O9 0.00004 0.00036 0.00129
O10 0.00016 0.00187 0.00416
O11 0.00138 -0.00040 0.00273
O12 0.00073 -0.00076 -0.00012
O13 0.00026 -0.00094 -0.00051
O14 0.01022 0.00817 0.01466
O15 0.00191 0.00203 -0.00383
O16 0.00184 0.00171 0.00049
O17 -0.00043 0.00008 -0.00015
O18 -0.00278 -0.00088 -0.00144
O19 -0.00147 -0.00070 -0.00011
O20 -0.00170 -0.00185 0.00089
O21 0.00157 -0.00007 0.00356
O22 0.00061 0.00068 0.00004
O23 0.00089 -0.00329 0.00179
O24 0.00219 -0.00033 -0.00046
O25 -0.00157 0.00237 -0.00451
O26 -0.00077 0.00039 -0.00237
O27 -0.00049 0.00040 0.00117
O28 -0.00878 -0.01797 -0.00483
O29 -0.00181 0.00204 -0.00273
O30 0.00161 0.00253 0.00062
O31 -0.00144 0.00612 0.00061
O32 -0.01207 -0.01474 0.00705
O33 -0.00853 0.00063 -0.00723
O34 0.00267 0.00287 0.02665
O35 -0.00242 0.00183 -0.00171
O36 0.05756 0.02240 -0.09242
K1 -0.00634 0.00352 0.00259
K2 0.00055 0.00090 -0.00067
K3 -0.00132 0.00025 0.00144
K4 -0.00151 0.00197 0.00108
Ag1 -0.00134 0.00147 -0.00152
Ag2 -0.00141 -0.00175 -0.00359
Sb1 0.00854 0.00372 -0.01518
Sb2 0.00242 0.00463 -0.00594
Sb3 0.00114 -0.00037 -0.00590
Sb4 -0.00201 0.00137 -0.00387
Sb5 -0.00162 -0.00179 -0.00953
Sb6 -0.04293 -0.03966 0.02260
Sb7 0.00129 -0.00139 0.00079
Sb8 -0.00077 -0.00064 0.00152
Sb9 0.00573 0.00395 0.00030
Sb10 -0.00123 -0.00112 -0.00044
Sb11 0.00024 0.01776 0.06139
Sb12 0.00715 -0.00438 0.00037
Hg1 -0.00375 0.00127 -0.00180
Hg2 -0.00175 0.00117 -0.00031
Hg3 0.00004 -0.00069 -0.00002
Hg4 -0.00110 -0.00127 -0.00320
Tl1 0.00380 0.00299 -0.00876
Tl2 0.00274 0.00116 -0.00055

O36 moved by 0.00432 0.00612 -0.01300
O1 0.00070 0.00115 -0.00219
O2 0.00157 0.00123 -0.00378
O3 -0.00133 -0.00041 -0.00218
O4 0.00224 0.00178 -0.00415
O5 -0.00118 0.00342 -0.00380
O6 -0.00021 -0.00002 -0.00299
O7 -0.00037 0.00088 -0.00160
O8 0.00067 -0.00109 0.00000
O9 -0.00043 0.00070 -0.00020
O10 0.00150 0.00129 -0.00076
O11 -0.00094 0.00097 -0.00226
O12 0.00123 -0.00034 -0.00147
O13 -0.00059 0.00142 0.00011
O14 -0.00985 -0.00642 -0.01569
O15 0.00113 -0.00182 0.00457
O16 -0.00116 -0.00193 -0.00112
O17 0.00152 -0.00265 -0.00183
O18 0.00210 0.00212 0.00442
O19 -0.00080 -0.00115 -0.00097
O20 0.00069 0.00055 -0.00099
O21 0.00196 0.00120 0.00025
O22 0.00123 0.00200 0.00101
O23 0.00042 0.00102 0.00088
O24 0.00160 0.00008 -0.00239
O25 0.00087 -0.00404 0.00371
O26 0.00108 0.00357 0.00316
O27 0.00149 -0.00173 0.00033
O28 0.00759 0.01918 0.00159
O29 0.00260 -0.00217 0.00164
O30 -0.00087 -0.00297 -0.00099
O31 0.00109 -0.00846 -0.00239
O32 0.01222 0.01476 -0.00678
O33 0.00797 -0.00240 0.00474
O34 -0.00316 -0.00095 -0.02172
O35 0.00375 -0.00170 -0.00352
O36 -0.05716 -0.02239 0.09326
K1 0.00515 -0.00245 -0.00374
K2 0.00031 0.00075 -0.00101
K3 0.00036 -0.00111 -0.00105
K4 0.00021 -0.00213 0.00002
Ag1 -0.00059 -0.00013 0.00020
Ag2 -0.00007 0.00004 0.00089
Sb1 -0.00638 -0.00397 0.01566
Sb2 0.00057 -0.00193 0.00250
Sb3 0.00002 -0.00296 0.00569
Sb4 -0.00043 -0.00285 0.00632
Sb5 -0.00222 0.00683 0.00558
Sb6 0.04160 0.03875 -0.02119
Sb7 0.00184 -0.00218 -0.00135
Sb8 -0.00051 -0.00297 0.00175
Sb9 -0.00713 -0.00520 -0.00134
Sb10 -0.00117 0.00166 -0.00097
Sb11 0.00004 -0.01424 -0.05885
Sb12 -0.00479 0.00608 -0.00134
Hg1 0.00222 -0.00217 0.00372
Hg2 -0.00179 0.00253 0.00295
Hg3 -0.00025 -0.00018 0.00250
Hg4 -0.00134 0.00078 0.00075
Tl1 -0.00237 -0.00442 0.00800
Tl2 -0.00236 -0.00324 -0.00164

K1 moved by 0.01500 0.00000 0.00000
O1 0.00046 0.00099 -0.00095
O2 0.00038 -0.00008 0.00104
O3 -0.00089 -0.00079 0.00025
O4 -0.00045 -0.00069 -0.00055
O5 0.00034 0.00003 -0.00001
O6 -0.00267 -0.00069 0.00122
O7 -0.00015 0.00029 0.00009
O8 0.00041 -0.00014 0.00135
O9 0.00001 0.00049 0.00069
O10 0.00051 0.00191 0.00086
O11 -0.00040 0.00033 0.00084
O12 0.00089 -0.00007 -0.00152
O13 -0.00302 0.00020 -0.00027
O14 -0.00526 0.00113 -0.00091
O15 0.01134 0.00551 -0.00010
O16 -0.00039 0.00019 0.00149
O17 0.00009 -0.00175 -0.00329
O18 0.00475 -0.00164 0.00093
O19 0.00328 -0.00120 -0.00074
O20 0.00030 -0.00100 -0.00008
O21 0.00203 0.00051 0.00190
O22 0.00169 0.00254 0.00073
O23 0.00178 -0.00266 0.00132
O24 0.00192 -0.00014 -0.00143
O25 0.00502 -0.00063 -0.00016
O26 0.00084 0.00254 0.00059
O27 0.00046 -0.00053 0.00070
O28 0.00045 0.00213 -0.00147
O29 0.00123 -0.00165 -0.00095
O30 0.00054 -0.00014 -0.00018
O31 -0.00270 -0.00109 -0.00077
O32 -0.00312 0.00021 0.00030
O33 0.00776 0.00233 0.00105
O34 -0.00066 0.00084 0.00415
O35 0.00018 0.00016 -0.00428
O36 0.01417 -0.00529 -0.00455
K1 -0.07881 -0.00183 0.00188
K2 0.00160 0.00704 -0.00563
K3 0.00009 -0.00042 0.00013
K4 -0.00032 0.00133 -0.00077
Ag1 -0.00083 0.00070 -0.00059
Ag2 -0.00086 -0.00096 -0.00164
Sb1 0.00328 -0.00005 -0.00028
Sb2 0.00090 0.00160 -0.00185
Sb3 0.00049 -0.00190 0.00109
Sb4 -0.00137 -0.00036 0.00052
Sb5 0.00171 0.00259 -0.00107
Sb6 0.03893 -0.00059 0.00057
Sb7 0.00276 -0.01033 -0.00644
Sb8 -0.00072 0.00786 0.00863
Sb9 -0.00413 -0.00046 -0.00073
Sb10 -0.00165 -0.00018 -0.00044
Sb11 -0.00032 -0.00721 -0.00680
Sb12 0.00182 0.00847 0.00730
Hg1 -0.00131 -0.00021 0.00091
Hg2 -0.00184 0.00203 0.00187
Hg3 -0.00132 -0.00044 0.00123
Hg4 -0.00110 -0.00028 -0.00126
Tl1 0.00138 -0.00254 0.00137
Tl2 0.00054 -0.00603 0.00468

K1 moved by -0.01500 0.00000 0.00000
O1 0.00028 0.00100 -0.00090
O2 0.00069 0.00007 0.00113
O3 -0.00087 0.00001 -0.00061
O4 0.00055 -0.00032 -0.00002
O5 0.00038 0.00045 -0.00075
O6 -0.00334 -0.00081 0.00171
O7 0.00010 0.00043 0.00054
O8 0.00095 -0.00036 0.00173
O9 -0.00041 0.00058 0.00041
O10 0.00114 0.00126 0.00255
O11 0.00086 0.00023 -0.00035
O12 0.00108 -0.00103 -0.00005
O13 0.00268 0.00025 -0.00015
O14 0.00579 0.00067 0.00011
O15 -0.00923 -0.00598 0.00074
O16 0.00109 -0.00038 -0.00210
O17 0.00098 -0.00081 0.00131
O18 -0.00479 0.00245 0.00201
O19 -0.00555 -0.00060 -0.00031
O20 -0.00131 -0.00030 -0.00004
O21 0.00149 0.00060 0.00190
O22 0.00016 0.00015 0.00032
O23 -0.00047 0.00038 0.00136
O24 0.00188 -0.00014 -0.00143
O25 -0.00568 -0.00102 -0.00067
O26 -0.00055 0.00143 0.00020
O27 0.00052 -0.00076 0.00083
O28 -0.00171 -0.00118 -0.00181
O29 -0.00043 0.00155 -0.00016
O30 0.00020 -0.00025 -0.00014
O31 0.00233 -0.00125 -0.00093
O32 0.00356 0.00022 -0.00018
O33 -0.00754 -0.00375 -0.00318
O34 0.00002 0.00094 0.00022
O35 0.00117 -0.00007 -0.00093
O36 -0.01472 0.00654 0.00469
K1 0.07829 0.00297 -0.00377
K2 -0.00079 -0.00535 0.00393
K3 -0.00105 -0.00046 0.00027
K4 -0.00096 -0.00150 0.00186
Ag1 -0.00111 0.00068 -0.00075
Ag2 -0.00062 -0.00074 -0.00106
Sb1 -0.00117 -0.00019 0.00086
Sb2 0.00210 0.00113 -0.00157
Sb3 0.00066 -0.00146 -0.00134
Sb4 -0.00107 -0.00114 0.00192
Sb5 -0.00554 0.00242 -0.00293
Sb6 -0.04007 -0.00005 0.00208
Sb7 0.00029 0.00673 0.00586
Sb8 -0.00050 -0.01145 -0.00532
Sb9 0.00272 -0.00083 -0.00027
Sb10 -0.00073 0.00067 -0.00100
Sb11 0.00007 0.00979 0.00964
Sb12 0.00048 -0.00676 -0.00831
Hg1 -0.00020 -0.00069 0.00100
Hg2 -0.00170 0.00168 0.00076
Hg3 0.00111 -0.00043 0.00128
Hg4 -0.00135 -0.00022 -0.00122
Tl1 0.00012 0.00105 -0.00210
Tl2 -0.00024 0.00392 -0.00689

K1 moved by -0.00003 0.01500 0.00000
O1 0.00056 0.00109 -0.00047
O2 0.00058 0.00006 0.00031
O3 -0.00092 -0.00094 0.00072
O4 0.00111 0.00023 0.00133
O5 0.00046 0.00062 0.00011
O6 -0.00313 -0.00098 0.00238
O7 -0.00020 0.00037 0.00090
O8 0.00061 -0.00013 0.00045
O9 -0.00022 0.00020 0.00088
O10 0.00101 0.00213 0.00232
O11 -0.00011 0.00106 0.00102
O12 0.00097 -0.00146 0.00002
O13 -0.00025 -0.00117 -0.00099
O14 0.00011 0.00397 0.00031
O15 0.00850 0.00886 0.00223
O16 0.00179 0.00101 -0.00234
O17 -0.00087 -0.00040 -0.00336
O18 -0.00357 0.00616 0.00351
O19 -0.00120 0.00960 0.00516
O20 -0.00032 -0.00332 0.00086
O21 0.00176 -0.00140 0.00047
O22 0.00092 -0.00229 0.00132
O23 0.00065 -0.00501 0.00196
O24 0.00177 -0.00216 -0.00276
O25 -0.00043 0.00439 0.00395
O26 0.00010 0.00011 0.00039
O27 0.00017 -0.00245 -0.00121
O28 0.00024 -0.00346 -0.00145
O29 -0.00032 -0.00407 -0.00077
O30 0.00060 -0.00190 -0.00202
O31 -0.00013 -0.00208 -0.00218
O32 0.00050 0.00315 0.00088
O33 0.00289 0.00479 0.00132
O34 0.00075 0.00236 0.00008
O35 -0.00047 0.00151 -0.00448
O36 -0.00674 0.00748 0.00445
K1 -0.00286 -0.06296 -0.02580
K2 0.00618 0.00593 -0.00786
K3 -0.00046 0.00085 0.00001
K4 0.00026 0.00128 -0.00112
Ag1 -0.00100 0.00121 -0.00027
Ag2 -0.00069 -0.00069 -0.00063
Sb1 0.00058 -0.00324 0.00063
Sb2 0.00141 0.00426 -0.00226
Sb3 0.00051 -0.00159 -0.00202
Sb4 -0.00109 -0.00090 -0.00020
Sb5 -0.00182 -0.00119 -0.00137
Sb6 -0.00005 -0.01624 -0.00250
Sb7 -0.00634 0.00723 0.00596
Sb8 0.00766 0.00886 0.00924
Sb9 -0.00094 0.00914 -0.00155
Sb10 -0.00087 0.00263 0.00010
Sb11 -0.00910 0.00870 0.01110
Sb12 0.00971 0.00706 0.00812
Hg1 -0.00052 -0.00150 0.00171
Hg2 -0.00167 0.00223 0.00231
Hg3 -0.00012 -0.00200 0.00457
Hg4 -0.00119 0.00030 0.00018
Tl1 -0.00029 0.00068 -0.00276
Tl2 -0.00439 0.00400 -0.01092

K1 moved by 0.00003 -0.01500 0.00000
O1 0.00019 0.00090 -0.00137
O2 0.00049 -0.00007 0.00187
O3 -0.00085 0.00017 -0.00107
O4 -0.00101 -0.00124 -0.00189
O5 0.00027 -0.00014 -0.00086
O6 -0.00287 -0.00051 0.00056
O7 0.00016 0.00035 -0.00027
O8 0.00074 -0.00038 0.00262
O9 -0.00018 0.00087 0.00022
O10 0.00064 0.00106 0.00107
O11 0.00056 -0.00048 -0.00055
O12 0.00099 0.00036 -0.00160
O13 -0.00009 0.00160 0.00057
O14 0.00042 -0.00215 -0.00117
O15 -0.00588 -0.00892 -0.00164
O16 -0.00111 -0.00124 0.00171
O17 0.00196 -0.00219 0.00136
O18 0.00308 -0.00512 -0.00059
O19 -0.00105 -0.01208 -0.00689
O20 -0.00068 0.00201 -0.00095
O21 0.00177 0.00251 0.00335
O22 0.00089 0.00498 -0.00027
O23 0.00069 0.00274 0.00072
O24 0.00202 0.00189 -0.00008
O25 -0.00021 -0.00573 -0.00429
O26 0.00020 0.00384 0.00038
O27 0.00081 0.00115 0.00273
O28 -0.00146 0.00439 -0.00185
O29 0.00107 0.00395 -0.00037
O30 0.00015 0.00151 0.00169
O31 -0.00024 -0.00024 0.00049
O32 -0.00006 -0.00274 -0.00072
O33 -0.00338 -0.00653 -0.00365
O34 -0.00138 -0.00056 0.00431
O35 0.00182 -0.00142 -0.00070
O36 0.00709 -0.00679 -0.00459
K1 0.00167 0.06484 0.02471
K2 -0.00518 -0.00423 0.00605
K3 -0.00050 -0.00173 0.00040
K4 -0.00156 -0.00144 0.00223
Ag1 -0.00094 0.00016 -0.00108
Ag2 -0.00078 -0.00101 -0.00207
Sb1 0.00153 0.00300 -0.00012
Sb2 0.00159 -0.00153 -0.00120
Sb3 0.00064 -0.00177 0.00177
Sb4 -0.00134 -0.00061 0.00264
Sb5 -0.00201 0.00623 -0.00252
Sb6 -0.00097 0.01568 0.00504
Sb7 0.00960 -0.01080 -0.00660
Sb8 -0.00911 -0.01246 -0.00603
Sb9 -0.00046 -0.01041 0.00056
Sb10 -0.00151 -0.00213 -0.00152
Sb11 0.00868 -0.00619 -0.00816
Sb12 -0.00726 -0.00544 -0.00909
Hg1 -0.00099 0.00061 0.00020
Hg2 -0.00188 0.00148 0.00032
Hg3 -0.00010 0.00114 -0.00209
Hg4 -0.00125 -0.00080 -0.00266
Tl1 0.00176 -0.00220 0.00203
Tl2 0.00486 -0.00615 0.00890

K1 moved by -0.00432 -0.00612 0.01300
O1 0.00019 0.00136 -0.00186
O2 0.00047 -0.00010 -0.00025
O3 -0.00084 0.00023 -0.00146
O4 -0.00042 -0.00059 -0.00232
O5 0.00017 0.00074 -0.00188
O6 -0.00310 -0.00050 0.00062
O7 0.00011 0.00078 -0.00059
O8 0.00085 -0.00057 0.00021
O9 -0.00003 0.00066 -0.00047
O10 0.00038 0.00207 0.00009
O11 0.00086 0.00052 -0.00168
O12 0.00087 0.00025 -0.00247
O13 0.00064 0.00034 0.00034
O14 0.00174 0.00028 0.00107
O15 -0.00621 -0.00435 0.00231
O16 0.00102 -0.00120 -0.00123
O17 0.00024 -0.00231 -0.00097
O18 0.00083 -0.00034 0.00390
O19 -0.00249 0.00211 0.00301
O20 -0.00094 0.00094 0.00035
O21 0.00137 0.00025 0.00138
O22 0.00071 0.00144 0.00181
O23 0.00039 -0.00027 0.00252
O24 0.00210 -0.00049 -0.00173
O25 -0.00172 0.00270 0.00574
O26 0.00028 0.00326 0.00065
O27 0.00000 -0.00123 0.00009
O28 -0.00094 -0.00001 -0.00025
O29 0.00019 0.00050 0.00122
O30 0.00076 -0.00081 -0.00092
O31 0.00052 -0.00154 -0.00087
O32 0.00116 -0.00040 0.00032
O33 -0.00271 -0.00218 0.00063
O34 0.00017 0.00030 0.00062
O35 0.00043 -0.00059 -0.00281
O36 -0.00378 0.00209 0.00298
K1 0.02537 0.00537 -0.02546
K2 -0.00552 -0.00836 0.00415
K3 -0.00060 -0.00081 -0.00012
K4 -0.00172 -0.00222 0.00171
Ag1 -0.00109 0.00057 -0.00049
Ag2 -0.00070 -0.00050 -0.00065
Sb1 0.00056 0.00045 0.00292
Sb2 0.00185 0.00041 -0.00015
Sb3 0.00067 -0.00293 0.00334
Sb4 -0.00125 -0.00215 0.00465
Sb5 -0.00284 0.00363 0.00004
Sb6 -0.01228 0.00191 -0.00572
Sb7 -0.00075 0.00328 -0.00162
Sb8 0.00134 -0.00177 -0.00349
Sb9 0.00025 -0.00283 -0.00285
Sb10 -0.00145 -0.00043 0.00074
Sb11 -0.00356 0.00872 0.00312
Sb12 0.00435 0.00316 -0.00348
Hg1 -0.00043 -0.00052 0.00284
Hg2 -0.00156 0.00238 0.00199
Hg3 0.00013 0.00059 0.00400
Hg4 -0.00116 -0.00022 -0.00027
Tl1 0.00137 -0.00197 -0.00064
Tl2 0.00577 -0.00913 0.00735

K1 moved by 0.00432 0.00612 -0.01300
O1 0.00057 0.00063 0.00002
O2 0.00060 0.00009 0.00243
O3 -0.00092 -0.00102 0.00110
O4 0.00053 -0.00042 0.00177
O5 0.00056 -0.00026 0.00112
O6 -0.00289 -0.00100 0.00232
O7 -0.00016 -0.00006 0.00122
O8 0.00051 0.00007 0.00286
O9 -0.00037 0.00042 0.00158
O10 0.00128 0.00110 0.00332
O11 -0.00043 0.00006 0.00218
O12 0.00110 -0.00135 0.00090
O13 -0.00098 0.00009 -0.00077
O14 -0.00125 0.00155 -0.00195
O15 0.00904 0.00442 -0.00174
O16 -0.00034 0.00101 0.00060
O17 0.00084 -0.00025 -0.00103
O18 -0.00162 0.00156 -0.00092
O19 0.00021 -0.00399 -0.00407
O20 -0.00006 -0.00226 -0.00048
O21 0.00215 0.00085 0.00242
O22 0.00112 0.00123 -0.00076
O23 0.00093 -0.00202 0.00016
O24 0.00170 0.00022 -0.00113
O25 0.00108 -0.00413 -0.00641
O26 0.00002 0.00070 0.00014
O27 0.00098 -0.00007 0.00144
O28 -0.00031 0.00098 -0.00304
O29 0.00059 -0.00059 -0.00234
O30 -0.00001 0.00042 0.00061
O31 -0.00089 -0.00079 -0.00081
O32 -0.00071 0.00081 -0.00014
O33 0.00202 0.00035 -0.00303
O34 -0.00080 0.00148 0.00375
O35 0.00092 0.00067 -0.00237
O36 0.00439 -0.00143 -0.00330
K1 -0.02665 -0.00438 0.02421
K2 0.00658 0.01028 -0.00594
K3 -0.00037 -0.00007 0.00053
K4 0.00041 0.00202 -0.00061
Ag1 -0.00085 0.00081 -0.00085
Ag2 -0.00078 -0.00120 -0.00204
Sb1 0.00152 -0.00070 -0.00237
Sb2 0.00114 0.00233 -0.00328
Sb3 0.00048 -0.00042 -0.00361
Sb4 -0.00118 0.00065 -0.00222
Sb5 -0.00097 0.00138 -0.00395
Sb6 0.01120 -0.00249 0.00824
Sb7 0.00384 -0.00680 0.00113
Sb8 -0.00261 -0.00170 0.00686
Sb9 -0.00165 0.00154 0.00186
Sb10 -0.00093 0.00093 -0.00218
Sb11 0.00327 -0.00616 -0.00036
Sb12 -0.00203 -0.00156 0.00237
Hg1 -0.00107 -0.00038 -0.00091
Hg2 -0.00199 0.00133 0.00064
Hg3 -0.00035 -0.00148 -0.00154
Hg4 -0.00129 -0.00028 -0.00223
Tl1 0.00011 0.00046 -0.00005
Tl2 -0.00523 0.00682 -0.00937

K2 moved by 0.01500 0.00000 0.00000
O1 0.00078 0.00065 -0.00209
O2 0.00053 0.00008 0.00079
O3 0.00144 -0.00052 -0.00305
O4 0.00000 -0.00035 -0.00054
O5 0.00048 0.00038 -0.00075
O6 -0.00556 -0.00059 0.00099
O7 -0.00044 -0.00024 0.00077
O8 0.00046 -0.00003 0.00208
O9 -0.00019 0.00067 0.00120
O10 -0.00167 0.00090 0.00257
O11 0.00422 -0.00410 -0.00510
O12 0.00086 -0.00054 -0.00061
O13 -0.00033 0.00033 -0.00024
O14 0.00362 -0.00201 -0.00050
O15 0.00013 0.00106 0.00009
O16 0.00141 0.00150 -0.00002
O17 -0.00051 -0.00020 -0.00068
O18 0.00081 0.00206 0.00120
O19 -0.00096 -0.00126 -0.00086
O20 0.00546 -0.01217 -0.00033
O21 0.00075 0.00151 0.00163
O22 0.00191 0.00241 0.00066
O23 -0.00024 -0.00008 0.00144
O24 0.00294 0.00088 -0.00168
O25 0.00000 -0.00101 0.00075
O26 0.00013 0.00213 0.00078
O27 0.00056 -0.00054 0.00125
O28 -0.00262 0.00057 -0.00080
O29 0.00288 -0.00067 0.00190
O30 0.00030 -0.00007 0.00015
O31 -0.00044 -0.00162 -0.00131
O32 0.00005 0.00042 -0.00047
O33 0.00324 -0.00372 0.00152
O34 -0.00044 0.00091 0.00203
O35 0.00068 0.00015 -0.00322
O36 -0.00203 -0.00033 -0.00108
K1 0.00058 0.00623 -0.00449
K2 -0.03934 0.02602 0.00715
K3 -0.00018 0.00037 0.00082
K4 -0.00058 -0.00014 0.00054
Ag1 -0.00096 0.00121 -0.00102
Ag2 -0.00088 -0.00099 -0.00141
Sb1 0.00125 -0.00029 0.00101
Sb2 0.00235 -0.00561 0.00448
Sb3 0.00267 -0.00101 0.00099
Sb4 -0.00491 0.00156 -0.00084
Sb5 0.00294 -0.00411 -0.00929
Sb6 0.00351 -0.00628 0.00827
Sb7 0.00004 -0.00362 -0.00017
Sb8 0.00069 -0.00299 0.00180
Sb9 0.00006 -0.00686 -0.00640
Sb10 -0.00096 0.00005 -0.00154
Sb11 0.00172 0.00205 0.00052
Sb12 -0.00205 0.00313 0.00094
Hg1 -0.00088 -0.00033 0.00076
Hg2 -0.00158 0.00168 0.00129
Hg3 -0.00037 0.00010 0.00160
Hg4 -0.00126 -0.00019 -0.00103
Tl1 0.01990 0.00466 -0.00138
Tl2 0.00004 -0.00122 -0.00108

K2 moved by -0.01500 0.00000 0.00000
O1 -0.00006 0.00134 0.00024
O2 0.00053 -0.00009 0.00139
O3 -0.00322 -0.00030 0.00277
O4 0.00009 -0.00067 -0.00003
O5 0.00026 0.00010 -0.00001
O6 -0.00043 -0.00093 0.00197
O7 0.00042 0.00096 -0.00013
O8 0.00091 -0.00048 0.00099
O9 -0.00020 0.00040 -0.00011
O10 0.00334 0.00229 0.00085
O11 -0.00382 0.00461 0.00552
O12 0.00111 -0.00055 -0.00097
O13 0.00000 0.00011 -0.00019
O14 -0.00269 0.00348 -0.00035
O15 0.00289 -0.00089 0.00058
O16 -0.00072 -0.00171 -0.00061
O17 0.00159 -0.00237 -0.00132
O18 -0.00150 -0.00087 0.00177
O19 -0.00132 -0.00061 -0.00024
O20 -0.00670 0.01144 0.00023
O21 0.00277 -0.00040 0.00217
O22 -0.00007 0.00028 0.00039
O23 0.00155 -0.00220 0.00124
O24 0.00086 -0.00114 -0.00117
O25 -0.00068 -0.00059 -0.00152
O26 0.00017 0.00184 0.00001
O27 0.00041 -0.00075 0.00028
O28 0.00138 0.00037 -0.00250
O29 -0.00213 0.00055 -0.00306
O30 0.00045 -0.00033 -0.00048
O31 0.00008 -0.00072 -0.00039
O32 0.00038 -0.00001 0.00063
O33 -0.00391 0.00187 -0.00389
O34 -0.00019 0.00089 0.00234
O35 0.00067 -0.00005 -0.00197
O36 0.00264 0.00096 0.00080
K1 -0.00180 -0.00513 0.00333
K2 0.03961 -0.02442 -0.00886
K3 -0.00080 -0.00124 -0.00042
K4 -0.00072 -0.00002 0.00055
Ag1 -0.00100 0.00017 -0.00033
Ag2 -0.00060 -0.00071 -0.00128
Sb1 0.00086 0.00005 -0.00047
Sb2 0.00072 0.00836 -0.00792
Sb3 -0.00151 -0.00234 -0.00128
Sb4 0.00245 -0.00307 0.00336
Sb5 -0.00680 0.00905 0.00531
Sb6 -0.00457 0.00562 -0.00566
Sb7 0.00307 0.00009 -0.00037
Sb8 -0.00198 -0.00055 0.00154
Sb9 -0.00140 0.00560 0.00540
Sb10 -0.00143 0.00045 0.00010
Sb11 -0.00202 0.00048 0.00233
Sb12 0.00438 -0.00148 -0.00206
Hg1 -0.00063 -0.00057 0.00115
Hg2 -0.00197 0.00203 0.00134
Hg3 0.00017 -0.00097 0.00088
Hg4 -0.00118 -0.00032 -0.00145
Tl1 -0.01798 -0.00603 0.00065
Tl2 0.00032 -0.00086 -0.00113

K2 moved by -0.00003 0.01500 0.00000
O1 0.00019 0.00256 -0.00123
O2 0.00079 -0.00081 0.00256
O3 -0.00276 0.00795 -0.00488
O4 0.00003 -0.00046 0.00055
O5 0.00057 -0.00004 0.00098
O6 -0.00096 0.00046 0.00379
O7 -0.00008 0.00189 0.00067
O8 0.00111 -0.00093 0.00019
O9 0.00006 0.00044 -0.00063
O10 0.00200 0.00355 0.00048
O11 -0.00470 0.00714 0.00669
O12 0.00091 -0.00059 -0.00108
O13 -0.00028 -0.00171 -0.00037
O14 0.00080 0.00383 -0.00037
O15 0.00189 -0.00206 0.00040
O16 0.00006 -0.00366 -0.00146
O17 0.00141 -0.00300 -0.00160
O18 -0.00019 -0.00309 0.00250
O19 -0.00161 -0.00372 -0.00079
O20 -0.00992 0.01513 0.00023
O21 0.00298 -0.00180 0.00212
O22 0.00007 -0.00241 0.00024
O23 0.00180 -0.00358 0.00140
O24 0.00096 -0.00381 -0.00096
O25 -0.00036 0.00095 0.00007
O26 0.00041 0.00113 -0.00123
O27 0.00039 -0.00091 -0.00085
O28 0.00124 0.00180 -0.00392
O29 -0.00117 0.00661 0.00091
O30 0.00047 -0.00028 -0.00095
O31 -0.00033 -0.00010 -0.00134
O32 0.00046 -0.00011 0.00159
O33 -0.00353 0.00496 -0.00427
O34 -0.00027 0.00075 0.00276
O35 0.00078 -0.00010 -0.00134
O36 0.00114 0.00249 0.00126
K1 0.00549 0.00563 -0.00682
K2 0.02607 -0.05962 0.00333
K3 0.00080 0.00082 0.00142
K4 -0.00070 0.00030 0.00054
Ag1 0.00037 0.00179 -0.00103
Ag2 -0.00050 -0.00013 -0.00132
Sb1 0.00048 0.00004 -0.00192
Sb2 -0.00520 0.01288 -0.01279
Sb3 0.00026 -0.00480 -0.00093
Sb4 0.00048 -0.00909 0.00056
Sb5 -0.00965 0.00854 0.00633
Sb6 -0.00651 0.00444 -0.00685
Sb7 0.00200 0.00717 -0.00022
Sb8 -0.00020 0.00326 0.00189
Sb9 -0.00704 0.00975 0.01012
Sb10 -0.00167 0.00047 0.00140
Sb11 -0.00067 -0.00173 0.00198
Sb12 0.00305 -0.00657 0.00061
Hg1 -0.00060 -0.00015 0.00053
Hg2 -0.00186 0.00285 0.00117
Hg3 0.00110 0.00118 0.00262
Hg4 -0.00110 -0.00022 -0.00044
Tl1 0.00085 -0.00500 -0.00066
Tl2 0.00045 -0.00028 -0.00166

K2 moved by 0.00003 -0.01500 0.00000
O1 0.00055 -0.00057 -0.00063
O2 0.00028 0.00081 -0.00039
O3 0.00096 -0.00849 0.00414
O4 0.00006 -0.00055 -0.00112
O5 0.00016 0.00052 -0.00174
O6 -0.00503 -0.00193 -0.00086
O7 0.00004 -0.00116 -0.00005
O8 0.00025 0.00041 0.00289
O9 -0.00046 0.00063 0.00172
O10 -0.00035 -0.00039 0.00291
O11 0.00527 -0.00659 -0.00645
O12 0.00105 -0.00051 -0.00052
O13 -0.00007 0.00215 -0.00005
O14 -0.00004 -0.00218 -0.00048
O15 0.00114 0.00221 0.00027
O16 0.00061 0.00347 0.00085
O17 -0.00033 0.00042 -0.00039
O18 -0.00054 0.00430 0.00043
O19 -0.00064 0.00187 -0.00030
O20 0.00811 -0.01548 -0.00032
O21 0.00055 0.00292 0.00169
O22 0.00178 0.00508 0.00078
O23 -0.00048 0.00130 0.00128
O24 0.00284 0.00353 -0.00186
O25 -0.00029 -0.00255 -0.00083
O26 -0.00011 0.00285 0.00202
O27 0.00059 -0.00038 0.00238
O28 -0.00248 -0.00083 0.00064
O29 0.00190 -0.00653 -0.00177
O30 0.00028 -0.00012 0.00063
O31 -0.00004 -0.00224 -0.00035
O32 -0.00003 0.00051 -0.00143
O33 0.00297 -0.00680 0.00203
O34 -0.00036 0.00105 0.00162
O35 0.00057 0.00019 -0.00384
O36 -0.00053 -0.00188 -0.00152
K1 -0.00688 -0.00453 0.00577
K2 -0.02453 0.06006 -0.00493
K3 -0.00175 -0.00170 -0.00100
K4 -0.00059 -0.00047 0.00056
Ag1 -0.00230 -0.00042 -0.00033
Ag2 -0.00098 -0.00157 -0.00139
Sb1 0.00163 -0.00029 0.00245
Sb2 0.00807 -0.01008 0.00919
Sb3 0.00090 0.00144 0.00071
Sb4 -0.00293 0.00757 0.00197
Sb5 0.00591 -0.00348 -0.01033
Sb6 0.00554 -0.00498 0.00949
Sb7 0.00113 -0.01073 -0.00033
Sb8 -0.00110 -0.00680 0.00144
Sb9 0.00552 -0.01098 -0.01098
Sb10 -0.00072 0.00003 -0.00283
Sb11 0.00037 0.00425 0.00081
Sb12 -0.00070 0.00820 -0.00174
Hg1 -0.00091 -0.00075 0.00138
Hg2 -0.00168 0.00086 0.00146
Hg3 -0.00133 -0.00204 -0.00017
Hg4 -0.00134 -0.00028 -0.00205
Tl1 0.00059 0.00343 -0.00004
Tl2 -0.00009 -0.00180 -0.00053

K2 moved by -0.00432 -0.00612 0.01300
O1 -0.00201 0.00005 -0.00346
O2 -0.00016 0.00151 -0.00131
O3 -0.00149 -0.00582 0.01072
O4 0.00013 0.00056 -0.00236
O5 -0.00013 0.00178 -0.00311
O6 -0.00525 -0.00005 0.00150
O7 0.00198 0.00085 -0.00164
O8 0.00123 -0.00152 -0.00001
O9 0.00051 -0.00072 -0.00159
O10 0.00140 0.00040 0.00248
O11 -0.00387 0.00361 0.01512
O12 0.00051 -0.00138 -0.00240
O13 -0.00004 0.00112 0.00086
O14 -0.00079 0.00027 0.00607
O15 0.00207 0.00134 0.00113
O16 -0.00001 -0.00088 0.00134
O17 0.00071 -0.00120 -0.00007
O18 -0.00094 0.00355 0.00229
O19 -0.00109 0.00044 0.00091
O20 0.00157 -0.00349 0.00568
O21 0.00149 0.00150 0.00269
O22 0.00108 0.00121 0.00182
O23 0.00046 -0.00082 0.00197
O24 0.00186 0.00245 -0.00016
O25 0.00177 -0.00115 -0.00408
O26 0.00069 0.00098 -0.00143
O27 0.00066 -0.00179 -0.00160
O28 0.00116 -0.00109 -0.00053
O29 0.00153 -0.00172 0.00361
O30 0.00025 -0.00126 -0.00165
O31 -0.00164 -0.00225 -0.00293
O32 -0.00037 0.00159 -0.00276
O33 0.00251 -0.00484 0.01023
O34 -0.00006 0.00203 0.00022
O35 0.00005 0.00117 -0.00566
O36 0.00029 -0.00017 -0.00026
K1 -0.00773 -0.00930 0.00398
K2 0.00815 0.02161 -0.07305
K3 -0.00002 0.00018 -0.00039
K4 -0.00064 -0.00022 0.00117
Ag1 -0.00278 -0.00143 -0.00084
Ag2 -0.00089 -0.00107 -0.00084
Sb1 0.00228 -0.00214 0.00496
Sb2 0.00989 -0.01075 -0.00087
Sb3 0.00189 -0.00116 0.00303
Sb4 -0.00355 0.00058 0.02069
Sb5 -0.00694 0.01001 -0.00550
Sb6 0.00705 -0.00814 0.00087
Sb7 0.00189 -0.00503 -0.00460
Sb8 -0.00119 -0.00373 -0.00062
Sb9 -0.00456 0.00666 -0.00437
Sb10 -0.00198 0.00241 0.00275
Sb11 -0.00215 0.00290 0.00519
Sb12 0.00347 0.00393 0.01608
Hg1 -0.00089 -0.00198 0.00257
Hg2 -0.00191 0.00162 0.00176
Hg3 0.00044 0.00072 0.00053
Hg4 -0.00104 0.00047 0.00017
Tl1 -0.00489 -0.00075 -0.00477
Tl2 0.00009 -0.00165 0.00044

K2 moved by 0.00432 0.00612 -0.01300
O1 0.00278 0.00195 0.00162
O2 0.00122 -0.00152 0.00348
O3 -0.00029 0.00577 -0.01218
O4 -0.00004 -0.00157 0.00179
O5 0.00086 -0.00130 0.00235
O6 -0.00072 -0.00144 0.00140
O7 -0.00204 -0.00013 0.00228
O8 0.00013 0.00101 0.00307
O9 -0.00091 0.00180 0.00269
O10 0.00024 0.00277 0.00090
O11 0.00454 -0.00345 -0.01530
O12 0.00145 0.00029 0.00081
O13 -0.00029 -0.00068 -0.00128
O14 0.00128 0.00158 -0.00691
O15 0.00096 -0.00118 -0.00045
O16 0.00070 0.00066 -0.00198
O17 0.00037 -0.00138 -0.00193
O18 0.00023 -0.00234 0.00069
O19 -0.00117 -0.00230 -0.00200
O20 -0.00254 0.00212 -0.00579
O21 0.00203 -0.00038 0.00111
O22 0.00076 0.00149 -0.00077
O23 0.00085 -0.00145 0.00070
O24 0.00194 -0.00273 -0.00270
O25 -0.00241 -0.00046 0.00326
O26 -0.00039 0.00299 0.00222
O27 0.00032 0.00049 0.00313
O28 -0.00240 0.00202 -0.00273
O29 -0.00072 0.00174 -0.00450
O30 0.00051 0.00085 0.00132
O31 0.00127 -0.00010 0.00123
O32 0.00080 -0.00118 0.00292
O33 -0.00277 0.00267 -0.01177
O34 -0.00057 -0.00023 0.00416
O35 0.00129 -0.00107 0.00048
O36 0.00032 0.00079 0.00001
K1 0.00629 0.01020 -0.00507
K2 -0.00785 -0.01981 0.07209
K3 -0.00095 -0.00107 0.00079
K4 -0.00065 0.00006 -0.00009
Ag1 0.00086 0.00282 -0.00050
Ag2 -0.00058 -0.00063 -0.00185
Sb1 -0.00017 0.00190 -0.00442
Sb2 -0.00699 0.01354 -0.00251
Sb3 -0.00073 -0.00219 -0.00326
Sb4 0.00113 -0.00212 -0.01856
Sb5 0.00308 -0.00498 0.00163
Sb6 -0.00804 0.00753 0.00165
Sb7 0.00123 0.00148 0.00405
Sb8 -0.00010 0.00018 0.00395
Sb9 0.00318 -0.00797 0.00327
Sb10 -0.00041 -0.00192 -0.00418
Sb11 0.00180 -0.00034 -0.00237
Sb12 -0.00104 -0.00221 -0.01696
Hg1 -0.00062 0.00108 -0.00065
Hg2 -0.00163 0.00209 0.00087
Hg3 -0.00065 -0.00158 0.00196
Hg4 -0.00141 -0.00097 -0.00265
Tl1 0.00642 -0.00078 0.00411
Tl2 0.00027 -0.00044 -0.00264

K3 moved by 0.01500 0.00000 0.00000
O1 0.00050 0.00099 -0.00091
O2 0.00036 -0.00007 0.00110
O3 -0.00089 -0.00055 -0.00050
O4 0.00038 -0.00041 -0.00004
O5 0.00036 -0.00012 -0.00079
O6 -0.00346 -0.00091 0.00170
O7 -0.00020 0.00036 0.00052
O8 0.00042 -0.00017 0.00173
O9 -0.00086 0.00059 -0.00009
O10 0.00074 0.00201 0.00239
O11 0.00042 0.00026 0.00008
O12 0.00064 -0.00018 0.00014
O13 0.00506 0.00033 -0.00042
O14 0.00095 0.00146 -0.00061
O15 0.00235 -0.00158 0.00073
O16 0.00051 -0.00003 -0.00032
O17 0.00052 -0.00119 -0.00094
O18 0.00075 0.00236 0.00132
O19 -0.00367 -0.00087 -0.00061
O20 -0.00370 -0.00069 -0.00031
O21 0.00144 0.00068 0.00350
O22 0.01478 -0.00409 0.00524
O23 0.00809 0.00173 -0.00093
O24 0.00163 -0.00025 -0.00329
O25 -0.00328 -0.00088 -0.00028
O26 -0.00567 0.00219 0.00088
O27 -0.00003 -0.00115 0.00315
O28 0.00398 -0.00152 -0.00115
O29 0.00997 0.00533 0.00026
O30 -0.00045 0.00014 -0.00191
O31 0.00420 -0.00150 -0.00067
O32 0.00104 -0.00013 0.00013
O33 0.00077 -0.00234 -0.00117
O34 -0.00026 0.00087 0.00219
O35 0.00093 0.00000 -0.00255
O36 0.00105 0.00145 -0.00032
K1 -0.00006 0.00061 -0.00053
K2 0.00075 0.00209 0.00041
K3 -0.07655 -0.00353 -0.00383
K4 0.00084 0.00649 0.00547
Ag1 -0.00158 0.00087 -0.00070
Ag2 -0.00083 -0.00100 -0.00104
Sb1 0.00044 0.00007 0.00041
Sb2 0.00349 0.00152 -0.00111
Sb3 0.00046 -0.00197 -0.00132
Sb4 -0.00137 -0.00038 0.00194
Sb5 -0.00235 0.00211 -0.00223
Sb6 -0.00396 -0.00014 0.00148
Sb7 0.00131 -0.00990 0.00792
Sb8 0.00003 0.00547 -0.00605
Sb9 0.03842 -0.00079 0.00037
Sb10 0.00277 0.00026 -0.00172
Sb11 0.00124 -0.00731 0.00731
Sb12 0.00105 0.01065 -0.00732
Hg1 -0.00057 -0.00046 0.00082
Hg2 -0.00190 0.00206 0.00083
Hg3 0.00001 -0.00048 0.00127
Hg4 -0.00258 -0.00023 -0.00124
Tl1 0.00086 -0.00543 -0.00574
Tl2 0.00074 -0.00269 -0.00266

K3 moved by -0.01500 0.00000 0.00000
O1 0.00025 0.00100 -0.00094
O2 0.00070 0.00006 0.00108
O3 -0.00088 -0.00022 0.00015
O4 -0.00029 -0.00061 -0.00053
O5 0.00037 0.00060 0.00004
O6 -0.00253 -0.00057 0.00124
O7 0.00016 0.00036 0.00011
O8 0.00093 -0.00033 0.00133
O9 0.00048 0.00047 0.00117
O10 0.00091 0.00116 0.00101
O11 0.00003 0.00032 0.00040
O12 0.00131 -0.00092 -0.00173
O13 -0.00539 0.00007 0.00006
O14 -0.00043 0.00036 -0.00024
O15 0.00069 0.00173 -0.00007
O16 0.00017 -0.00017 -0.00032
O17 0.00056 -0.00139 -0.00106
O18 -0.00147 -0.00118 0.00165
O19 0.00140 -0.00100 -0.00049
O20 0.00270 -0.00060 0.00023
O21 0.00209 0.00043 0.00033
O22 -0.01408 0.00738 -0.00462
O23 -0.00596 -0.00366 0.00333
O24 0.00216 -0.00002 0.00046
O25 0.00262 -0.00071 -0.00049
O26 0.00597 0.00177 -0.00016
O27 0.00099 -0.00013 -0.00165
O28 -0.00459 0.00211 -0.00212
O29 -0.01009 -0.00605 -0.00138
O30 0.00122 -0.00052 0.00156
O31 -0.00458 -0.00078 -0.00107
O32 -0.00062 0.00055 0.00003
O33 -0.00143 0.00054 -0.00124
O34 -0.00036 0.00092 0.00220
O35 0.00041 0.00009 -0.00263
O36 -0.00043 -0.00083 0.00006
K1 -0.00120 0.00056 -0.00067
K2 0.00012 -0.00047 -0.00208
K3 0.07636 0.00265 0.00503
K4 -0.00218 -0.00658 -0.00434
Ag1 -0.00036 0.00051 -0.00064
Ag2 -0.00065 -0.00070 -0.00166
Sb1 0.00167 -0.00030 0.00011
Sb2 -0.00049 0.00121 -0.00237
Sb3 0.00069 -0.00138 0.00108
Sb4 -0.00106 -0.00112 0.00050
Sb5 -0.00148 0.00291 -0.00168
Sb6 0.00292 -0.00046 0.00108
Sb7 0.00186 0.00640 -0.00849
Sb8 -0.00137 -0.00895 0.00934
Sb9 -0.03994 -0.00055 -0.00148
Sb10 -0.00516 0.00022 0.00038
Sb11 -0.00162 0.00977 -0.00446
Sb12 0.00139 -0.00905 0.00630
Hg1 -0.00094 -0.00044 0.00110
Hg2 -0.00164 0.00165 0.00180
Hg3 -0.00022 -0.00039 0.00120
Hg4 0.00014 -0.00027 -0.00128
Tl1 0.00057 0.00390 0.00502
Tl2 -0.00036 0.00063 0.00047

K3 moved by -0.00003 0.01500 0.00000
O1 0.00052 0.00111 -0.00138
O2 0.00061 0.00003 0.00187
O3 -0.00083 -0.00009 -0.00060
O4 -0.00013 -0.00079 -0.00127
O5 0.00018 -0.00043 -0.00125
O6 -0.00212 -0.00005 0.00000
O7 -0.00016 0.00035 -0.00023
O8 0.00062 -0.00010 0.00264
O9 -0.00054 0.00135 -0.00026
O10 0.00080 0.00078 0.00090
O11 0.00021 0.00000 -0.00007
O12 0.00121 0.00010 -0.00147
O13 -0.00036 0.00443 -0.00282
O14 0.00018 -0.00089 -0.00034
O15 0.00079 -0.00381 0.00074
O16 0.00053 -0.00173 0.00150
O17 0.00025 -0.00292 0.00100
O18 0.00048 -0.00332 0.00154
O19 -0.00106 -0.00190 0.00083
O20 -0.00021 0.00221 -0.00089
O21 0.00074 0.00184 0.00380
O22 -0.00582 0.00829 -0.00401
O23 0.00341 0.00418 -0.00100
O24 0.00311 0.00116 0.00053
O25 -0.00046 -0.00211 0.00023
O26 -0.00001 0.00515 -0.00036
O27 -0.00108 0.00047 0.00307
O28 -0.00380 0.00592 -0.00370
O29 0.00746 0.00899 -0.00221
O30 0.00187 0.00093 0.00180
O31 -0.00040 0.01033 -0.00684
O32 0.00040 -0.00262 -0.00091
O33 -0.00027 -0.00473 -0.00192
O34 -0.00034 -0.00121 0.00358
O35 0.00083 -0.00209 -0.00125
O36 0.00024 -0.00322 -0.00102
K1 -0.00061 0.00188 -0.00042
K2 0.00123 0.00207 0.00073
K3 -0.00340 -0.06231 0.02395
K4 0.00551 0.00519 0.00761
Ag1 -0.00081 -0.00074 -0.00176
Ag2 -0.00068 -0.00067 -0.00210
Sb1 0.00093 0.00289 0.00093
Sb2 0.00099 -0.00158 -0.00209
Sb3 0.00056 -0.00167 0.00176
Sb4 -0.00120 -0.00082 0.00258
Sb5 -0.00155 0.00471 -0.00280
Sb6 -0.00073 0.00939 0.00220
Sb7 -0.00672 0.00523 -0.00984
Sb8 0.00731 0.00403 -0.00692
Sb9 -0.00018 -0.01647 0.00330
Sb10 -0.00097 -0.00376 -0.00138
Sb11 -0.00786 0.01031 -0.00438
Sb12 0.00936 0.01167 -0.00768
Hg1 -0.00087 0.00016 0.00082
Hg2 -0.00176 0.00211 0.00026
Hg3 -0.00015 0.00011 -0.00012
Hg4 -0.00121 -0.00168 -0.00483
Tl1 -0.00322 0.00402 0.00871
Tl2 -0.00078 0.00033 0.00117

K3 moved by 0.00003 -0.01500 0.00000
O1 0.00023 0.00088 -0.00047
O2 0.00046 -0.00005 0.00030
O3 -0.00093 -0.00069 0.00024
O4 0.00022 -0.00022 0.00069
O5 0.00054 0.00091 0.00048
O6 -0.00387 -0.00145 0.00293
O7 0.00011 0.00037 0.00086
O8 0.00074 -0.00041 0.00043
O9 0.00014 -0.00027 0.00136
O10 0.00085 0.00239 0.00249
O11 0.00024 0.00058 0.00055
O12 0.00076 -0.00119 -0.00012
O13 0.00004 -0.00378 0.00205
O14 0.00033 0.00269 -0.00049
O15 0.00221 0.00395 -0.00004
O16 0.00015 0.00152 -0.00213
O17 0.00084 0.00035 -0.00299
O18 -0.00116 0.00449 0.00145
O19 -0.00121 0.00005 -0.00193
O20 -0.00080 -0.00352 0.00077
O21 0.00278 -0.00073 -0.00001
O22 0.00742 -0.00555 0.00493
O23 -0.00196 -0.00641 0.00360
O24 0.00069 -0.00142 -0.00338
O25 -0.00020 0.00050 -0.00100
O26 0.00031 -0.00118 0.00115
O27 0.00207 -0.00178 -0.00155
O28 0.00278 -0.00511 0.00046
O29 -0.00711 -0.00931 0.00116
O30 -0.00112 -0.00134 -0.00212
O31 0.00006 -0.01335 0.00581
O32 0.00003 0.00303 0.00104
O33 -0.00035 0.00294 -0.00050
O34 -0.00029 0.00300 0.00079
O35 0.00051 0.00218 -0.00395
O36 0.00034 0.00386 0.00077
K1 -0.00065 -0.00070 -0.00078
K2 -0.00038 -0.00044 -0.00242
K3 0.00251 0.06233 -0.02380
K4 -0.00665 -0.00528 -0.00637
Ag1 -0.00113 0.00212 0.00043
Ag2 -0.00079 -0.00104 -0.00059
Sb1 0.00118 -0.00313 -0.00036
Sb2 0.00201 0.00431 -0.00132
Sb3 0.00059 -0.00169 -0.00199
Sb4 -0.00124 -0.00069 -0.00014
Sb5 -0.00228 0.00032 -0.00113
Sb6 -0.00031 -0.00996 0.00033
Sb7 0.00974 -0.00879 0.00918
Sb8 -0.00852 -0.00760 0.01017
Sb9 -0.00120 0.01521 -0.00429
Sb10 -0.00141 0.00427 -0.00008
Sb11 0.00768 -0.00783 0.00728
Sb12 -0.00717 -0.01009 0.00675
Hg1 -0.00064 -0.00106 0.00110
Hg2 -0.00178 0.00160 0.00237
Hg3 -0.00007 -0.00098 0.00260
Hg4 -0.00123 0.00118 0.00235
Tl1 0.00481 -0.00559 -0.00958
Tl2 0.00112 -0.00242 -0.00335

K3 moved by -0.00432 -0.00612 0.01300
O1 0.00031 0.00046 -0.00155
O2 0.00058 0.00012 -0.00094
O3 -0.00097 -0.00125 -0.00107
O4 0.00009 -0.00064 -0.00055
O5 0.00031 0.00032 -0.00068
O6 -0.00296 -0.00127 0.00058
O7 0.00007 -0.00021 -0.00036
O8 0.00071 -0.00018 -0.00087
O9 -0.00019 -0.00045 -0.00042
O10 0.00100 0.00122 0.00032
O11 -0.00003 0.00039 -0.00042
O12 0.00149 -0.00182 -0.00250
O13 -0.00155 -0.00545 0.00716
O14 -0.00021 0.00082 -0.00016
O15 0.00179 0.00368 0.00155
O16 -0.00027 0.00185 -0.00257
O17 0.00121 0.00063 -0.00343
O18 -0.00129 0.00330 0.00292
O19 -0.00050 0.00030 -0.00172
O20 0.00021 -0.00244 0.00093
O21 0.00307 0.00009 -0.00081
O22 0.00268 -0.00293 0.00484
O23 -0.00353 -0.00584 0.00634
O24 0.00036 -0.00048 -0.00321
O25 0.00068 0.00024 -0.00041
O26 0.00208 -0.00001 0.00240
O27 0.00246 -0.00011 -0.00239
O28 -0.00201 -0.00185 0.00218
O29 -0.00357 -0.00624 0.00266
O30 -0.00103 -0.00013 -0.00162
O31 -0.00115 -0.01396 0.00781
O32 0.00001 0.00102 0.00128
O33 -0.00070 0.00217 0.00050
O34 -0.00065 0.00301 0.00071
O35 0.00071 0.00217 -0.00412
O36 0.00008 0.00239 0.00198
K1 -0.00086 -0.00012 -0.00112
K2 0.00055 0.00100 -0.00174
K3 0.01879 0.04675 -0.04093
K4 -0.00003 0.00141 -0.00302
Ag1 -0.00087 0.00208 0.00191
Ag2 -0.00079 -0.00132 -0.00015
Sb1 0.00137 -0.00177 0.00133
Sb2 0.00131 0.00316 0.00076
Sb3 0.00054 -0.00007 0.00262
Sb4 -0.00115 0.00077 0.00320
Sb5 -0.00173 0.00156 0.00043
Sb6 0.00070 -0.00612 -0.00199
Sb7 0.01176 -0.01015 0.00459
Sb8 -0.01063 -0.01301 0.01027
Sb9 -0.01185 0.01020 -0.01097
Sb10 -0.00284 0.00244 0.00238
Sb11 0.00764 -0.00615 0.00118
Sb12 -0.00744 -0.01360 0.00380
Hg1 -0.00046 -0.00081 0.00176
Hg2 -0.00169 0.00099 0.00332
Hg3 -0.00016 -0.00087 0.00325
Hg4 -0.00068 -0.00035 0.00463
Tl1 -0.00074 0.00506 0.00232
Tl2 0.00000 0.00000 -0.00227

K3 moved by 0.00432 0.00612 -0.01300
O1 0.00044 0.00152 -0.00030
O2 0.00049 -0.00012 0.00312
O3 -0.00079 0.00047 0.00071
O4 0.00000 -0.00038 -0.00002
O5 0.00042 0.00017 -0.00007
O6 -0.00302 -0.00022 0.00234
O7 -0.00011 0.00093 0.00098
O8 0.00065 -0.00034 0.00393
O9 -0.00020 0.00152 0.00153
O10 0.00066 0.00194 0.00307
O11 0.00048 0.00018 0.00089
O12 0.00048 0.00071 0.00090
O13 0.00125 0.00662 -0.00847
O14 0.00074 0.00098 -0.00070
O15 0.00123 -0.00354 -0.00089
O16 0.00095 -0.00206 0.00193
O17 -0.00013 -0.00321 0.00143
O18 0.00059 -0.00211 0.00002
O19 -0.00178 -0.00215 0.00061
O20 -0.00123 0.00114 -0.00106
O21 0.00044 0.00102 0.00463
O22 -0.00080 0.00561 -0.00377
O23 0.00526 0.00378 -0.00380
O24 0.00345 0.00022 0.00036
O25 -0.00133 -0.00185 -0.00035
O26 -0.00176 0.00397 -0.00159
O27 -0.00145 -0.00117 0.00389
O28 0.00070 0.00282 -0.00546
O29 0.00410 0.00593 -0.00380
O30 0.00177 -0.00027 0.00130
O31 0.00085 0.01061 -0.00882
O32 0.00042 -0.00058 -0.00111
O33 0.00006 -0.00397 -0.00290
O34 0.00002 -0.00122 0.00367
O35 0.00062 -0.00207 -0.00106
O36 0.00052 -0.00177 -0.00223
K1 -0.00039 0.00129 -0.00008
K2 0.00032 0.00065 0.00009
K3 -0.02004 -0.04723 0.04181
K4 -0.00132 -0.00165 0.00406
Ag1 -0.00108 -0.00072 -0.00329
Ag2 -0.00068 -0.00039 -0.00255
Sb1 0.00075 0.00152 -0.00081
Sb2 0.00169 -0.00046 -0.00419
Sb3 0.00061 -0.00327 -0.00285
Sb4 -0.00128 -0.00227 -0.00076
Sb5 -0.00210 0.00348 -0.00434
Sb6 -0.00175 0.00554 0.00455
Sb7 -0.00875 0.00666 -0.00511
Sb8 0.00950 0.00965 -0.00703
Sb9 0.01052 -0.01148 0.00997
Sb10 0.00042 -0.00190 -0.00382
Sb11 -0.00789 0.00865 0.00159
Sb12 0.00967 0.01504 -0.00486
Hg1 -0.00106 -0.00009 0.00015
Hg2 -0.00185 0.00271 -0.00069
Hg3 -0.00005 0.00001 -0.00076
Hg4 -0.00175 -0.00018 -0.00704
Tl1 0.00223 -0.00663 -0.00300
Tl2 0.00037 -0.00210 0.00004

K4 moved by 0.01500 0.00000 0.00000
O1 0.00083 0.00066 0.00027
O2 0.00056 0.00003 0.00137
O3 -0.00081 -0.00030 0.00015
O4 -0.00273 -0.00041 0.00009
O5 0.00290 0.00026 0.00228
O6 -0.00305 -0.00062 0.00170
O7 -0.00050 -0.00034 -0.00014
O8 0.00045 0.00003 0.00097
O9 0.00371 -0.00383 0.00572
O10 0.00071 0.00159 0.00151
O11 0.00022 0.00044 -0.00043
O12 -0.00155 -0.00119 -0.00171
O13 0.00014 -0.00004 -0.00127
O14 0.00023 0.00107 -0.00084
O15 0.00406 -0.00060 -0.00207
O16 0.00027 0.00003 -0.00063
O17 0.00060 -0.00119 -0.00150
O18 -0.00239 0.00066 0.00058
O19 -0.00135 -0.00139 -0.00007
O20 -0.00065 -0.00045 0.00049
O21 0.00183 0.00065 0.00256
O22 -0.00141 0.00073 0.00153
O23 0.00415 -0.00373 -0.00077
O24 0.00178 -0.00011 -0.00124
O25 -0.00051 -0.00070 -0.00041
O26 0.00459 -0.00170 0.00042
O27 -0.00069 0.00045 0.00050
O28 0.00061 0.00196 -0.00132
O29 -0.00104 0.00095 -0.00031
O30 0.00150 0.00143 -0.00044
O31 -0.00001 -0.00147 -0.00050
O32 0.00669 -0.01202 0.00059
O33 -0.00124 0.00014 -0.00133
O34 0.00069 0.00192 0.00241
O35 -0.00026 0.00103 -0.00242
O36 0.00130 0.00139 -0.00028
K1 -0.00031 0.00150 -0.00130
K2 0.00050 0.00076 -0.00083
K3 0.00104 0.00560 0.00428
K4 -0.04307 0.02600 -0.00868
Ag1 -0.00100 0.00079 -0.00055
Ag2 -0.00086 -0.00097 -0.00129
Sb1 0.00188 -0.00685 -0.00601
Sb2 0.00165 0.00122 -0.00244
Sb3 0.00270 -0.00098 -0.00116
Sb4 -0.00486 0.00142 0.00345
Sb5 -0.00167 0.00229 -0.00114
Sb6 0.00039 -0.00651 0.00722
Sb7 0.00341 -0.00095 0.00052
Sb8 -0.00387 0.00054 0.00031
Sb9 0.00320 -0.00671 -0.00761
Sb10 0.00373 -0.00665 0.00671
Sb11 -0.00167 -0.00061 0.00131
Sb12 0.00253 -0.00049 -0.00056
Hg1 -0.00102 -0.00004 0.00139
Hg2 -0.00166 0.00171 0.00129
Hg3 -0.00015 -0.00036 0.00103
Hg4 -0.00141 0.00021 -0.00159
Tl1 0.00059 -0.00095 -0.00039
Tl2 0.02031 0.00468 0.00056

K4 moved by -0.01500 0.00000 0.00000
O1 -0.00011 0.00132 -0.00212
O2 0.00050 -0.00004 0.00080
O3 -0.00095 -0.00048 -0.00050
O4 0.00283 -0.00063 -0.00068
O5 -0.00219 0.00019 -0.00309
O6 -0.00295 -0.00088 0.00123
O7 0.00048 0.00105 0.00076
O8 0.00092 -0.00054 0.00210
O9 -0.00415 0.00484 -0.00457
O10 0.00095 0.00158 0.00189
O11 0.00023 0.00013 0.00091
O12 0.00352 0.00011 0.00009
O13 -0.00049 0.00048 0.00085
O14 0.00029 0.00075 -0.00002
O15 -0.00105 0.00074 0.00279
O16 0.00041 -0.00024 0.00000
O17 0.00048 -0.00138 -0.00050
O18 0.00168 0.00051 0.00240
O19 -0.00090 -0.00048 -0.00102
O20 -0.00035 -0.00086 -0.00061
O21 0.00169 0.00046 0.00124
O22 0.00325 0.00197 -0.00046
O23 -0.00285 0.00140 0.00343
O24 0.00202 -0.00016 -0.00161
O25 -0.00014 -0.00090 -0.00036
O26 -0.00385 0.00528 0.00036
O27 0.00166 -0.00174 0.00102
O28 -0.00184 -0.00100 -0.00196
O29 0.00181 -0.00103 -0.00080
O30 -0.00073 -0.00184 0.00012
O31 -0.00038 -0.00088 -0.00119
O32 -0.00651 0.01304 -0.00044
O33 0.00058 -0.00195 -0.00108
O34 -0.00133 -0.00011 0.00197
O35 0.00160 -0.00094 -0.00276
O36 -0.00069 -0.00077 0.00003
K1 -0.00096 -0.00032 0.00010
K2 0.00036 0.00087 -0.00083
K3 -0.00197 -0.00656 -0.00393
K4 0.04113 -0.02622 0.00982
Ag1 -0.00095 0.00058 -0.00080
Ag2 -0.00062 -0.00073 -0.00141
Sb1 0.00030 0.00665 0.00655
Sb2 0.00135 0.00151 -0.00100
Sb3 -0.00154 -0.00237 0.00096
Sb4 0.00240 -0.00292 -0.00110
Sb5 -0.00216 0.00273 -0.00277
Sb6 -0.00136 0.00595 -0.00468
Sb7 -0.00028 -0.00259 -0.00110
Sb8 0.00256 -0.00408 0.00309
Sb9 -0.00463 0.00535 0.00655
Sb10 -0.00615 0.00706 -0.00808
Sb11 0.00135 0.00314 0.00150
Sb12 -0.00017 0.00214 -0.00049
Hg1 -0.00051 -0.00085 0.00053
Hg2 -0.00188 0.00200 0.00135
Hg3 -0.00007 -0.00050 0.00144
Hg4 -0.00102 -0.00072 -0.00090
Tl1 0.00089 -0.00056 -0.00032
Tl2 -0.01946 -0.00660 -0.00273

K4 moved by -0.00003 0.01500 0.00000
O1 -0.00003 0.00244 -0.00048
O2 0.00075 -0.00073 -0.00032
O3 -0.00064 -0.00055 -0.00148
O4 0.00208 0.00065 -0.00270
O5 -0.00175 0.00740 0.00328
O6 -0.00302 -0.00065 0.00071
O7 -0.00003 0.00194 0.00000
O8 0.00116 -0.00115 0.00295
O9 -0.00507 0.00745 -0.00601
O10 0.00071 0.00151 0.00203
O11 0.00053 0.00012 0.00147
O12 0.00215 0.00144 0.00038
O13 -0.00020 0.00190 -0.00065
O14 0.00052 0.00002 0.00119
O15 -0.00004 0.00626 -0.00048
O16 0.00043 -0.00022 0.00046
O17 0.00047 -0.00152 0.00061
O18 0.00148 0.00194 0.00375
O19 -0.00134 0.00016 -0.00005
O20 -0.00027 -0.00094 -0.00159
O21 0.00172 0.00047 0.00050
O22 0.00176 0.00352 -0.00097
O23 -0.00237 0.00469 0.00397
O24 0.00188 -0.00022 -0.00200
O25 -0.00048 -0.00268 -0.00045
O26 -0.00024 0.00551 0.00030
O27 0.00144 -0.00231 0.00134
O28 -0.00054 -0.00318 -0.00276
O29 0.00078 -0.00220 -0.00067
O30 0.00006 -0.00379 0.00095
O31 -0.00065 -0.00392 -0.00063
O32 -0.01003 0.01642 -0.00057
O33 0.00080 -0.00332 -0.00126
O34 -0.00137 -0.00282 0.00159
O35 0.00192 -0.00230 -0.00263
O36 -0.00051 -0.00348 0.00020
K1 0.00079 0.00195 -0.00194
K2 0.00037 0.00120 -0.00083
K3 0.00598 0.00476 0.00652
K4 0.02588 -0.06035 -0.00250
Ag1 -0.00091 0.00079 -0.00047
Ag2 -0.00055 -0.00026 -0.00143
Sb1 -0.00568 0.01099 0.01118
Sb2 0.00105 0.00142 0.00040
Sb3 0.00039 -0.00474 0.00057
Sb4 0.00022 -0.00892 0.00139
Sb5 -0.00242 0.00287 -0.00400
Sb6 -0.00690 0.00990 -0.00919
Sb7 0.00103 -0.00482 -0.00081
Sb8 0.00123 -0.00912 0.00057
Sb9 -0.00656 0.00411 0.00786
Sb10 -0.00917 0.00651 -0.00932
Sb11 0.00039 0.01022 0.00148
Sb12 0.00145 0.00589 -0.00071
Hg1 0.00108 0.00102 0.00228
Hg2 -0.00156 0.00271 0.00139
Hg3 -0.00002 -0.00035 0.00052
Hg4 -0.00013 0.00131 -0.00260
Tl1 0.00107 0.00009 0.00018
Tl2 0.00098 -0.00504 -0.00056

K4 moved by 0.00003 -0.01500 0.00000
O1 0.00077 -0.00046 -0.00135
O2 0.00032 0.00073 0.00249
O3 -0.00112 -0.00022 0.00113
O4 -0.00197 -0.00165 0.00214
O5 0.00245 -0.00669 -0.00369
O6 -0.00298 -0.00084 0.00222
O7 -0.00002 -0.00121 0.00063
O8 0.00020 0.00063 0.00012
O9 0.00480 -0.00641 0.00735
O10 0.00094 0.00166 0.00138
O11 -0.00008 0.00045 -0.00099
O12 -0.00019 -0.00254 -0.00196
O13 -0.00014 -0.00146 0.00022
O14 0.00000 0.00180 -0.00204
O15 0.00303 -0.00594 0.00092
O16 0.00025 0.00001 -0.00110
O17 0.00061 -0.00105 -0.00261
O18 -0.00218 -0.00074 -0.00079
O19 -0.00093 -0.00201 -0.00106
O20 -0.00073 -0.00037 0.00147
O21 0.00181 0.00064 0.00329
O22 0.00008 -0.00084 0.00201
O23 0.00377 -0.00702 -0.00146
O24 0.00191 -0.00004 -0.00086
O25 -0.00020 0.00108 -0.00033
O26 0.00082 -0.00173 0.00049
O27 -0.00046 0.00101 0.00018
O28 -0.00073 0.00416 -0.00049
O29 -0.00001 0.00209 -0.00044
O30 0.00067 0.00341 -0.00131
O31 0.00030 0.00159 -0.00106
O32 0.00963 -0.01505 0.00069
O33 -0.00145 0.00153 -0.00114
O34 0.00074 0.00460 0.00276
O35 -0.00057 0.00240 -0.00256
O36 0.00113 0.00409 -0.00043
K1 -0.00203 -0.00078 0.00072
K2 0.00049 0.00043 -0.00083
K3 -0.00709 -0.00571 -0.00627
K4 -0.02651 0.05908 0.00355
Ag1 -0.00104 0.00058 -0.00088
Ag2 -0.00092 -0.00144 -0.00126
Sb1 0.00766 -0.01115 -0.01049
Sb2 0.00195 0.00131 -0.00383
Sb3 0.00077 0.00138 -0.00083
Sb4 -0.00266 0.00739 0.00096
Sb5 -0.00142 0.00216 0.00009
Sb6 0.00574 -0.01044 0.01160
Sb7 0.00210 0.00127 0.00028
Sb8 -0.00253 0.00556 0.00285
Sb9 0.00523 -0.00535 -0.00894
Sb10 0.00688 -0.00597 0.00797
Sb11 -0.00069 -0.00770 0.00133
Sb12 0.00090 -0.00425 -0.00034
Hg1 -0.00258 -0.00193 -0.00034
Hg2 -0.00198 0.00100 0.00125
Hg3 -0.00019 -0.00051 0.00196
Hg4 -0.00233 -0.00181 0.00013
Tl1 0.00042 -0.00160 -0.00091
Tl2 -0.00066 0.00289 -0.00165

K4 moved by -0.00432 -0.00612 0.01300
O1 0.00267 0.00078 -0.00444
O2 0.00094 -0.00080 -0.00016
O3 -0.00059 -0.00176 -0.00201
O4 0.00207 -0.00233 0.00156
O5 0.00062 -0.00120 0.00492
O6 -0.00303 -0.00196 -0.00002
O7 -0.00186 -0.00092 -0.00106
O8 -0.00007 0.00133 -0.00081
O9 0.00621 -0.00680 0.01900
O10 0.00141 0.00244 -0.00001
O11 -0.00067 0.00154 -0.00247
O12 0.00085 -0.00069 -0.00045
O13 -0.00225 -0.00088 -0.00277
O14 -0.00045 0.00252 -0.00337
O15 0.00023 -0.00234 0.00553
O16 0.00049 0.00093 -0.00227
O17 0.00033 -0.00022 -0.00449
O18 -0.00237 0.00097 0.00109
O19 0.00058 -0.00040 -0.00332
O20 -0.00004 -0.00189 -0.00199
O21 0.00212 -0.00037 -0.00059
O22 0.00161 0.00033 0.00090
O23 -0.00096 -0.00109 0.01029
O24 0.00152 -0.00102 -0.00289
O25 -0.00025 -0.00003 0.00056
O26 -0.00102 0.00179 0.00689
O27 0.00021 0.00003 0.00142
O28 -0.00084 -0.00025 -0.00019
O29 0.00033 -0.00012 0.00013
O30 0.00034 0.00256 0.00077
O31 0.00007 -0.00011 0.00025
O32 0.00213 -0.00266 0.00552
O33 -0.00054 0.00021 -0.00047
O34 -0.00002 0.00074 0.00380
O35 0.00049 0.00057 -0.00171
O36 0.00027 0.00293 0.00094
K1 -0.00242 -0.00167 0.00024
K2 0.00043 0.00067 -0.00021
K3 0.00069 0.00177 -0.00283
K4 -0.00765 0.01416 -0.06126
Ag1 -0.00086 0.00159 0.00020
Ag2 -0.00071 -0.00115 -0.00073
Sb1 -0.00203 0.00574 -0.00435
Sb2 0.00080 0.00335 0.00149
Sb3 -0.00153 0.00008 0.00289
Sb4 0.00154 0.00367 0.01874
Sb5 -0.00096 0.00035 0.00272
Sb6 0.00790 -0.01218 0.00277
Sb7 0.00254 -0.00140 0.00342
Sb8 -0.00232 -0.00001 0.01991
Sb9 -0.00558 0.00680 -0.00349
Sb10 0.00745 -0.00838 -0.00175
Sb11 0.00010 -0.00179 -0.00285
Sb12 0.00055 -0.00072 -0.00261
Hg1 0.00051 0.00126 0.00039
Hg2 -0.00145 0.00159 0.00235
Hg3 -0.00031 -0.00137 0.00330
Hg4 -0.00247 -0.00272 -0.00063
Tl1 0.00070 -0.00074 0.00071
Tl2 -0.00545 -0.00071 -0.00653

K4 moved by 0.00432 0.00612 -0.01300
O1 -0.00190 0.00120 0.00254
O2 0.00012 0.00079 0.00235
O3 -0.00117 0.00098 0.00165
O4 -0.00197 0.00129 -0.00210
O5 0.00016 0.00181 -0.00548
O6 -0.00297 0.00046 0.00295
O7 0.00181 0.00163 0.00168
O8 0.00143 -0.00184 0.00388
O9 -0.00603 0.00733 -0.01676
O10 0.00025 0.00073 0.00340
O11 0.00111 -0.00097 0.00295
O12 0.00113 -0.00040 -0.00113
O13 0.00193 0.00134 0.00236
O14 0.00097 -0.00071 0.00251
O15 0.00276 0.00296 -0.00567
O16 0.00019 -0.00114 0.00163
O17 0.00076 -0.00236 0.00250
O18 0.00167 0.00022 0.00184
O19 -0.00286 -0.00146 0.00224
O20 -0.00097 0.00059 0.00187
O21 0.00141 0.00149 0.00439
O22 0.00021 0.00236 0.00013
O23 0.00242 -0.00144 -0.00813
O24 0.00228 0.00075 0.00004
O25 -0.00041 -0.00156 -0.00134
O26 0.00127 0.00221 -0.00608
O27 0.00077 -0.00132 0.00011
O28 -0.00040 0.00120 -0.00310
O29 0.00044 0.00001 -0.00124
O30 0.00040 -0.00294 -0.00108
O31 -0.00044 -0.00223 -0.00194
O32 -0.00168 0.00303 -0.00536
O33 -0.00011 -0.00201 -0.00194
O34 -0.00060 0.00108 0.00059
O35 0.00085 -0.00046 -0.00347
O36 0.00035 -0.00232 -0.00120
K1 0.00119 0.00288 -0.00144
K2 0.00043 0.00097 -0.00145
K3 -0.00161 -0.00258 0.00329
K4 0.00547 -0.01420 0.06232
Ag1 -0.00108 -0.00022 -0.00155
Ag2 -0.00076 -0.00056 -0.00196
Sb1 0.00418 -0.00603 0.00478
Sb2 0.00220 -0.00063 -0.00492
Sb3 0.00263 -0.00340 -0.00314
Sb4 -0.00387 -0.00508 -0.01608
Sb5 -0.00287 0.00467 -0.00663
Sb6 -0.00904 0.01166 -0.00016
Sb7 0.00059 -0.00215 -0.00395
Sb8 0.00103 -0.00356 -0.01682
Sb9 0.00417 -0.00811 0.00254
Sb10 -0.00978 0.00886 0.00029
Sb11 -0.00041 0.00432 0.00565
Sb12 0.00181 0.00237 0.00155
Hg1 -0.00203 -0.00217 0.00151
Hg2 -0.00210 0.00211 0.00028
Hg3 0.00009 0.00051 -0.00082
Hg4 0.00001 0.00218 -0.00185
Tl1 0.00079 -0.00076 -0.00141
Tl2 0.00583 -0.00139 0.00436

Ag1 moved by 0.01500 0.00000 0.00000
O1 -0.00340 0.00027 -0.00146
O2 -0.00315 0.00044 -0.00042
O3 0.00266 0.00083 -0.00331
O4 -0.00041 -0.00068 0.00090
O5 0.00113 0.00151 -0.00249
O6 -0.00767 0.00163 0.00176
O7 0.00423 0.00088 0.00048
O8 0.00149 -0.00105 0.00124
O9 0.00010 0.00052 0.00047
O10 0.00131 0.00275 0.00203
O11 0.00185 -0.00170 0.00026
O12 0.00073 -0.00067 -0.00080
O13 0.00612 0.00030 0.00004
O14 0.00104 0.00183 -0.00014
O15 0.00146 0.00024 0.00030
O16 0.00171 0.00212 -0.00023
O17 0.00118 -0.00303 -0.00121
O18 -0.00002 0.00073 0.00163
O19 -0.00518 -0.00049 -0.00037
O20 -0.00448 -0.00098 0.00106
O21 0.00255 0.00002 0.00466
O22 0.00038 0.00131 0.00301
O23 -0.00009 -0.00102 -0.00012
O24 0.01276 -0.00374 -0.00448
O25 -0.00049 -0.00085 -0.00024
O26 -0.00009 0.00188 0.00052
O27 0.00027 -0.00100 0.00107
O28 -0.00125 0.00021 -0.00188
O29 0.00044 -0.00037 -0.00006
O30 0.00045 -0.00029 -0.00023
O31 -0.00009 -0.00127 -0.00096
O32 0.00014 0.00034 0.00008
O33 -0.00010 -0.00095 -0.00106
O34 0.00053 0.00094 0.00242
O35 0.00040 0.00029 -0.00275
O36 0.00030 0.00065 -0.00039
K1 -0.00049 0.00056 -0.00070
K2 0.00046 0.00214 -0.00229
K3 -0.00109 -0.00028 0.00019
K4 -0.00067 -0.00002 0.00069
Ag1 -0.04827 -0.00087 -0.00009
Ag2 -0.00166 -0.00332 0.00242
Sb1 0.00240 -0.00029 0.00157
Sb2 0.04493 0.00078 -0.00162
Sb3 0.00146 -0.00800 -0.00599
Sb4 -0.00476 0.00911 0.01164
Sb5 -0.00549 0.00261 -0.00215
Sb6 -0.00102 -0.00076 0.00147
Sb7 -0.00060 -0.01398 -0.01193
Sb8 -0.00005 0.00722 0.01053
Sb9 0.00188 -0.00027 -0.00187
Sb10 -0.00142 0.00069 -0.00091
Sb11 -0.00010 0.00147 0.00178
Sb12 0.00120 0.00095 -0.00105
Hg1 -0.00500 -0.00188 0.00232
Hg2 -0.00056 0.01273 -0.00907
Hg3 0.00112 -0.00049 0.00134
Hg4 -0.00103 -0.00018 -0.00097
Tl1 0.00191 -0.00828 0.00682
Tl2 0.00009 -0.00126 -0.00148

Ag1 moved by -0.01500 0.00000 0.00000
O1 0.00413 0.00174 -0.00037
O2 0.00422 -0.00046 0.00268
O3 -0.00530 -0.00216 0.00285
O4 0.00051 -0.00034 -0.00143
O5 -0.00042 -0.00103 0.00176
O6 0.00186 -0.00314 0.00115
O7 -0.00429 -0.00015 0.00013
O8 -0.00014 0.00056 0.00184
O9 -0.00051 0.00055 0.00063
O10 0.00037 0.00043 0.00136
O11 -0.00142 0.00230 0.00022
O12 0.00125 -0.00042 -0.00078
O13 -0.00646 0.00021 -0.00043
O14 -0.00053 -0.00003 -0.00074
O15 0.00158 -0.00007 0.00037
O16 -0.00105 -0.00235 -0.00042
O17 -0.00007 0.00043 -0.00080
O18 -0.00071 0.00047 0.00134
O19 0.00289 -0.00140 -0.00074
O20 0.00350 -0.00030 -0.00125
O21 0.00153 0.00127 -0.00073
O22 0.00144 0.00136 -0.00198
O23 0.00142 -0.00128 0.00276
O24 -0.01031 0.00419 0.00194
O25 -0.00017 -0.00074 -0.00055
O26 0.00039 0.00209 0.00026
O27 0.00071 -0.00029 0.00045
O28 0.00002 0.00076 -0.00140
O29 0.00032 0.00029 -0.00107
O30 0.00030 -0.00010 -0.00009
O31 -0.00028 -0.00107 -0.00073
O32 0.00029 0.00008 0.00009
O33 -0.00055 -0.00086 -0.00135
O34 -0.00119 0.00085 0.00197
O35 0.00097 -0.00021 -0.00244
O36 0.00031 -0.00003 0.00015
K1 -0.00077 0.00062 -0.00049
K2 0.00042 -0.00052 0.00064
K3 0.00013 -0.00059 0.00020
K4 -0.00062 -0.00015 0.00040
Ag1 0.04812 0.00172 -0.00163
Ag2 0.00020 0.00167 -0.00518
Sb1 -0.00028 0.00006 -0.00113
Sb2 -0.04214 0.00190 -0.00180
Sb3 -0.00041 0.00455 0.00563
Sb4 0.00242 -0.01070 -0.00931
Sb5 0.00165 0.00242 -0.00176
Sb6 -0.00001 0.00017 0.00108
Sb7 0.00389 0.01056 0.01153
Sb8 -0.00141 -0.01061 -0.00703
Sb9 -0.00328 -0.00102 0.00095
Sb10 -0.00097 -0.00020 -0.00052
Sb11 -0.00021 0.00104 0.00103
Sb12 0.00115 0.00068 0.00001
Hg1 0.00356 0.00098 -0.00025
Hg2 -0.00307 -0.00881 0.01145
Hg3 -0.00133 -0.00037 0.00113
Hg4 -0.00142 -0.00033 -0.00153
Tl1 -0.00048 0.00662 -0.00738
Tl2 0.00027 -0.00082 -0.00073

Ag1 moved by -0.00003 0.01500 0.00000
O1 -0.00036 -0.00107 -0.00212
O2 0.00027 0.00362 0.00185
O3 -0.00069 0.00567 0.00068
O4 0.00099 0.00129 -0.00285
O5 -0.00140 0.00220 -0.00329
O6 -0.00262 0.00100 0.00300
O7 0.00057 0.00129 -0.00221
O8 0.00085 -0.00168 0.00186
O9 -0.00023 -0.00196 -0.00135
O10 0.00067 -0.00184 0.00275
O11 0.00064 -0.00393 0.00156
O12 0.00108 -0.00281 -0.00280
O13 -0.00064 0.00246 0.00435
O14 -0.00006 -0.00175 0.00061
O15 0.00135 -0.00277 -0.00150
O16 0.00027 -0.00408 0.00163
O17 0.00055 -0.00401 0.00163
O18 -0.00003 -0.00210 -0.00054
O19 -0.00068 -0.00228 -0.00072
O20 0.00020 0.00263 0.00226
O21 0.00490 0.00391 0.00742
O22 0.00293 0.00301 -0.00181
O23 -0.00134 0.00081 -0.00049
O24 -0.00353 0.00675 0.00450
O25 -0.00006 -0.00105 0.00003
O26 0.00026 0.00208 -0.00132
O27 0.00063 -0.00149 0.00124
O28 0.00021 0.00106 -0.00014
O29 0.00058 0.00034 -0.00016
O30 0.00020 -0.00069 0.00010
O31 -0.00046 -0.00100 -0.00059
O32 0.00014 0.00041 -0.00166
O33 -0.00048 -0.00130 -0.00081
O34 0.00022 0.00152 0.00233
O35 -0.00030 0.00071 -0.00186
O36 0.00042 -0.00051 0.00045
K1 -0.00062 0.00111 -0.00049
K2 0.00094 0.00192 -0.00258
K3 -0.00030 -0.00187 0.00120
K4 -0.00054 0.00003 0.00167
Ag1 -0.00219 -0.03651 -0.01128
Ag2 -0.00140 0.00044 -0.00431
Sb1 0.00209 -0.00423 0.00234
Sb2 0.00254 -0.02076 -0.00869
Sb3 -0.00588 0.00531 0.00489
Sb4 0.00543 0.01046 0.00950
Sb5 -0.00167 0.01032 -0.00380
Sb6 -0.00037 0.00338 0.00185
Sb7 -0.01025 0.00988 0.00773
Sb8 0.01085 0.00634 0.00622
Sb9 -0.00156 -0.00499 -0.00002
Sb10 -0.00158 0.00374 0.00076
Sb11 -0.00018 0.00156 0.00035
Sb12 0.00123 0.00090 -0.00141
Hg1 -0.00200 -0.01072 0.00301
Hg2 0.00496 0.01331 -0.00957
Hg3 -0.00033 0.00115 0.00024
Hg4 -0.00120 0.00022 -0.00147
Tl1 -0.00320 0.00559 -0.00908
Tl2 0.00021 -0.00105 0.00085

Ag1 moved by 0.00003 -0.01500 0.00000
O1 0.00110 0.00306 0.00027
O2 0.00080 -0.00364 0.00032
O3 -0.00141 -0.00665 -0.00113
O4 -0.00091 -0.00232 0.00229
O5 0.00214 -0.00174 0.00254
O6 -0.00333 -0.00255 -0.00010
O7 -0.00060 -0.00078 0.00266
O8 0.00050 0.00119 0.00121
O9 -0.00017 0.00305 0.00246
O10 0.00098 0.00503 0.00064
O11 -0.00019 0.00453 -0.00109
O12 0.00088 0.00173 0.00122
O13 0.00033 -0.00165 -0.00425
O14 0.00058 0.00357 -0.00147
O15 0.00168 0.00293 0.00218
O16 0.00042 0.00387 -0.00226
O17 0.00052 0.00145 -0.00361
O18 -0.00067 0.00329 0.00350
O19 -0.00158 0.00042 -0.00037
O20 -0.00121 -0.00395 -0.00237
O21 -0.00124 -0.00274 -0.00354
O22 -0.00108 -0.00033 0.00286
O23 0.00265 -0.00310 0.00317
O24 0.00699 -0.00694 -0.00723
O25 -0.00059 -0.00054 -0.00080
O26 0.00004 0.00190 0.00212
O27 0.00035 0.00019 0.00029
O28 -0.00146 -0.00010 -0.00314
O29 0.00020 -0.00044 -0.00095
O30 0.00055 0.00030 -0.00042
O31 0.00008 -0.00134 -0.00110
O32 0.00029 0.00001 0.00182
O33 -0.00016 -0.00051 -0.00160
O34 -0.00086 0.00028 0.00204
O35 0.00165 -0.00061 -0.00332
O36 0.00018 0.00113 -0.00071
K1 -0.00064 0.00007 -0.00071
K2 -0.00009 -0.00029 0.00093
K3 -0.00066 0.00099 -0.00080
K4 -0.00076 -0.00019 -0.00058
Ag1 0.00023 0.03753 0.00945
Ag2 -0.00011 -0.00212 0.00156
Sb1 0.00003 0.00401 -0.00181
Sb2 0.00047 0.02355 0.00528
Sb3 0.00715 -0.00872 -0.00517
Sb4 -0.00804 -0.01207 -0.00717
Sb5 -0.00215 -0.00532 -0.00011
Sb6 -0.00067 -0.00397 0.00071
Sb7 0.01320 -0.01333 -0.00816
Sb8 -0.01200 -0.00982 -0.00282
Sb9 0.00016 0.00370 -0.00099
Sb10 -0.00081 -0.00326 -0.00220
Sb11 -0.00013 0.00095 0.00247
Sb12 0.00112 0.00074 0.00036
Hg1 0.00048 0.00985 -0.00094
Hg2 -0.00811 -0.00918 0.01171
Hg3 0.00012 -0.00203 0.00224
Hg4 -0.00125 -0.00073 -0.00101
Tl1 0.00489 -0.00737 0.00869
Tl2 0.00015 -0.00103 -0.00306

Ag1 moved by -0.00432 -0.00612 0.01300
O1 0.00153 0.00148 -0.00026
O2 0.00196 -0.00071 0.00328
O3 -0.00209 -0.00073 0.00242
O4 0.00055 -0.00108 -0.00057
O5 0.00047 -0.00013 0.00113
O6 -0.00043 -0.00177 0.00261
O7 -0.00192 0.00370 0.00106
O8 -0.00001 0.00174 0.00278
O9 -0.00052 0.00056 0.00040
O10 0.00066 0.00176 0.00297
O11 -0.00028 0.00108 0.00107
O12 0.00122 -0.00049 -0.00082
O13 -0.00178 0.00016 0.00281
O14 0.00040 0.00200 -0.00044
O15 0.00114 -0.00109 -0.00057
O16 0.00048 -0.00167 0.00126
O17 -0.00015 -0.00201 0.00048
O18 0.00010 -0.00047 0.00031
O19 -0.00007 -0.00147 -0.00010
O20 0.00041 -0.00066 -0.00047
O21 -0.00171 0.00094 0.00059
O22 0.00204 0.00133 -0.00117
O23 -0.00006 -0.00109 0.00087
O24 0.00004 0.00161 -0.00067
O25 -0.00048 0.00016 -0.00211
O26 0.00002 0.00201 -0.00107
O27 0.00084 0.00054 -0.00049
O28 -0.00108 0.00108 -0.00353
O29 0.00032 0.00088 -0.00193
O30 0.00020 0.00035 -0.00086
O31 0.00004 -0.00065 -0.00170
O32 0.00041 -0.00032 -0.00140
O33 -0.00006 -0.00124 -0.00240
O34 -0.00212 0.00134 0.00109
O35 0.00238 -0.00020 -0.00440
O36 0.00008 0.00021 -0.00137
K1 -0.00060 0.00073 -0.00025
K2 -0.00009 -0.00033 -0.00011
K3 -0.00040 -0.00085 0.00195
K4 -0.00058 0.00003 0.00104
Ag1 0.01383 0.00683 -0.03274
Ag2 0.00079 -0.00155 -0.00262
Sb1 0.00013 0.00184 -0.00018
Sb2 -0.01159 0.00303 -0.00561
Sb3 -0.00118 0.00128 -0.00062
Sb4 0.00193 -0.00330 -0.00426
Sb5 -0.00118 0.00198 -0.00480
Sb6 -0.00082 0.00074 0.00357
Sb7 -0.00418 0.00610 0.00224
Sb8 0.00525 -0.00027 -0.00150
Sb9 -0.00094 -0.00154 0.00221
Sb10 -0.00076 -0.00115 0.00038
Sb11 0.00044 -0.00022 0.00455
Sb12 0.00058 -0.00048 0.00286
Hg1 0.00604 0.00236 0.02633
Hg2 -0.01192 -0.01574 0.00819
Hg3 -0.00025 -0.00033 0.00030
Hg4 -0.00144 -0.00043 -0.00136
Tl1 0.00417 -0.00527 0.00169
Tl2 0.00027 -0.00064 -0.00013

Ag1 moved by 0.00432 0.00612 -0.01300
O1 -0.00079 0.00050 -0.00158
O2 -0.00090 0.00070 -0.00114
O3 0.00035 -0.00004 -0.00281
O4 -0.00046 0.00007 -0.00002
O5 0.00022 0.00059 -0.00191
O6 -0.00556 0.00025 0.00033
O7 0.00186 -0.00305 -0.00040
O8 0.00139 -0.00225 0.00027
O9 0.00012 0.00050 0.00069
O10 0.00100 0.00140 0.00044
O11 0.00073 -0.00052 -0.00059
O12 0.00074 -0.00061 -0.00078
O13 0.00146 0.00031 -0.00325
O14 0.00012 -0.00016 -0.00040
O15 0.00188 0.00126 0.00125
O16 0.00020 0.00148 -0.00189
O17 0.00123 -0.00053 -0.00246
O18 -0.00081 0.00167 0.00266
O19 -0.00219 -0.00038 -0.00099
O20 -0.00141 -0.00067 0.00038
O21 0.00527 0.00016 0.00332
O22 -0.00019 0.00134 0.00222
O23 0.00139 -0.00121 0.00182
O24 0.00377 -0.00185 -0.00222
O25 -0.00018 -0.00177 0.00136
O26 0.00028 0.00195 0.00186
O27 0.00013 -0.00186 0.00203
O28 -0.00018 -0.00014 0.00024
O29 0.00046 -0.00098 0.00082
O30 0.00055 -0.00076 0.00053
O31 -0.00041 -0.00169 0.00000
O32 0.00002 0.00074 0.00155
O33 -0.00059 -0.00057 0.00000
O34 0.00151 0.00046 0.00327
O35 -0.00106 0.00031 -0.00078
O36 0.00053 0.00043 0.00111
K1 -0.00065 0.00044 -0.00095
K2 0.00094 0.00195 -0.00155
K3 -0.00056 -0.00003 -0.00152
K4 -0.00072 -0.00020 0.00005
Ag1 -0.01626 -0.00616 0.03335
Ag2 -0.00231 -0.00013 -0.00005
Sb1 0.00201 -0.00211 0.00075
Sb2 0.01457 -0.00023 0.00217
Sb3 0.00231 -0.00460 0.00041
Sb4 -0.00433 0.00183 0.00670
Sb5 -0.00265 0.00303 0.00088
Sb6 -0.00022 -0.00135 -0.00102
Sb7 0.00727 -0.00965 -0.00286
Sb8 -0.00652 -0.00331 0.00477
Sb9 -0.00047 0.00028 -0.00323
Sb10 -0.00165 0.00167 -0.00180
Sb11 -0.00077 0.00275 -0.00172
Sb12 0.00179 0.00213 -0.00393
Hg1 -0.00786 -0.00336 -0.02601
Hg2 0.00901 0.02048 -0.00612
Hg3 0.00004 -0.00054 0.00219
Hg4 -0.00100 -0.00007 -0.00112
Tl1 -0.00251 0.00353 -0.00227
Tl2 0.00009 -0.00145 -0.00206

Ag2 moved by 0.01500 0.00000 0.00000
O1 0.00049 0.00160 -0.00102
O2 0.00274 0.00313 0.00087
O3 0.00061 -0.00237 0.00010
O4 -0.00215 -0.00176 -0.00100
O5 0.00175 -0.00171 -0.00073
O6 -0.00481 -0.00232 0.00207
O7 0.00015 0.00178 -0.00044
O8 0.00011 0.00548 0.00128
O9 0.00088 -0.00081 0.00063
O10 -0.00079 0.00075 0.00130
O11 0.00141 -0.00116 0.00019
O12 -0.00047 -0.00144 -0.00047
O13 -0.00004 0.00102 -0.00009
O14 -0.00008 0.00040 -0.00113
O15 0.00146 0.00009 0.00016
O16 -0.00019 0.00089 -0.00387
O17 -0.00169 -0.00061 -0.00119
O18 -0.00052 0.00049 0.00052
O19 -0.00096 -0.00005 -0.00143
O20 -0.00087 -0.00100 0.00088
O21 -0.00055 0.00177 0.00225
O22 0.00079 0.00125 0.00156
O23 0.00062 -0.00113 0.00151
O24 0.00258 0.00344 -0.00098
O25 -0.00013 -0.00041 -0.00010
O26 -0.00006 0.00165 0.00108
O27 -0.00201 -0.00061 0.00126
O28 -0.00073 0.00030 -0.00076
O29 0.00041 -0.00019 -0.00024
O30 0.00025 0.00049 0.00283
O31 -0.00024 -0.00051 0.00004
O32 -0.00022 -0.00006 -0.00065
O33 -0.00037 -0.00091 -0.00126
O34 -0.00034 0.00297 -0.00044
O35 -0.00224 0.00105 -0.00272
O36 0.00019 0.00023 -0.00097
K1 -0.00075 0.00063 -0.00057
K2 0.00029 0.00105 -0.00094
K3 -0.00057 -0.00039 0.00013
K4 -0.00076 0.00010 0.00062
Ag1 -0.00191 0.00003 0.00052
Ag2 -0.04153 0.00134 0.00613
Sb1 0.00519 0.00634 0.01040
Sb2 0.00571 0.00898 -0.01205
Sb3 0.00291 -0.00036 0.00020
Sb4 -0.00397 0.00190 0.00130
Sb5 0.00128 0.00870 0.00448
Sb6 0.00015 -0.00002 0.00244
Sb7 -0.00116 -0.00707 -0.00048
Sb8 -0.00016 -0.00262 0.00148
Sb9 -0.00019 -0.00031 -0.00186
Sb10 0.00107 0.00571 -0.00712
Sb11 -0.00250 -0.00307 0.00157
Sb12 0.00165 0.00038 -0.00076
Hg1 -0.00048 -0.01523 -0.00710
Hg2 0.02673 -0.00176 0.00453
Hg3 0.00746 -0.00868 -0.00847
Hg4 0.00518 -0.00595 0.00803
Tl1 0.00103 -0.00053 -0.00054
Tl2 0.00040 -0.00093 -0.00099

Ag2 moved by -0.01500 0.00000 0.00000
O1 0.00025 0.00038 -0.00083
O2 -0.00208 -0.00359 0.00128
O3 -0.00239 0.00159 -0.00048
O4 0.00224 0.00076 0.00044
O5 -0.00106 0.00218 -0.00002
O6 -0.00117 0.00083 0.00085
O7 -0.00018 -0.00106 0.00106
O8 0.00133 -0.00566 0.00179
O9 -0.00127 0.00189 0.00047
O10 0.00245 0.00241 0.00209
O11 -0.00096 0.00175 0.00028
O12 0.00243 0.00033 -0.00111
O13 -0.00028 -0.00057 -0.00032
O14 0.00061 0.00143 0.00027
O15 0.00156 0.00008 0.00051
O16 0.00088 -0.00112 0.00315
O17 0.00277 -0.00194 -0.00081
O18 -0.00019 0.00070 0.00246
O19 -0.00133 -0.00184 0.00039
O20 -0.00014 -0.00030 -0.00101
O21 0.00409 -0.00067 0.00151
O22 0.00105 0.00144 -0.00051
O23 0.00070 -0.00116 0.00117
O24 0.00124 -0.00375 -0.00192
O25 -0.00051 -0.00119 -0.00068
O26 0.00036 0.00232 -0.00028
O27 0.00299 -0.00067 0.00028
O28 -0.00051 0.00065 -0.00253
O29 0.00037 0.00010 -0.00087
O30 0.00052 -0.00088 -0.00313
O31 -0.00015 -0.00185 -0.00180
O32 0.00064 0.00048 0.00082
O33 -0.00028 -0.00091 -0.00114
O34 -0.00030 -0.00121 0.00489
O35 0.00359 -0.00097 -0.00242
O36 0.00042 0.00039 0.00072
K1 -0.00051 0.00054 -0.00063
K2 0.00057 0.00058 -0.00072
K3 -0.00039 -0.00050 0.00027
K4 -0.00053 -0.00027 0.00047
Ag1 -0.00005 0.00132 -0.00183
Ag2 0.03930 -0.00286 -0.00870
Sb1 -0.00305 -0.00667 -0.01005
Sb2 -0.00268 -0.00634 0.00882
Sb3 -0.00177 -0.00299 -0.00044
Sb4 0.00154 -0.00340 0.00114
Sb5 -0.00515 -0.00365 -0.00830
Sb6 -0.00119 -0.00057 0.00011
Sb7 0.00427 0.00353 -0.00016
Sb8 -0.00112 -0.00089 0.00187
Sb9 -0.00121 -0.00098 0.00086
Sb10 -0.00351 -0.00521 0.00559
Sb11 0.00218 0.00562 0.00131
Sb12 0.00072 0.00129 -0.00031
Hg1 -0.00102 0.01389 0.00877
Hg2 -0.02862 0.00528 -0.00179
Hg3 -0.00799 0.00825 0.01134
Hg4 -0.00788 0.00575 -0.01087
Tl1 0.00046 -0.00098 -0.00016
Tl2 -0.00004 -0.00116 -0.00123

Ag2 moved by -0.00003 0.01500 0.00000
O1 0.00036 -0.00123 -0.00093
O2 0.00294 0.00063 0.00049
O3 0.00063 -0.00400 -0.00033
O4 -0.00136 -0.00395 -0.00101
O5 0.00265 -0.00174 -0.00013
O6 -0.00479 -0.00386 0.00207
O7 -0.00017 -0.00193 0.00075
O8 0.00013 0.00161 0.00156
O9 0.00071 -0.00280 0.00064
O10 -0.00015 -0.00156 0.00119
O11 0.00118 -0.00334 0.00023
O12 -0.00006 -0.00360 -0.00022
O13 0.00038 0.00235 0.00012
O14 -0.00021 -0.00030 -0.00226
O15 0.00167 0.00005 -0.00047
O16 0.00536 0.00521 0.00197
O17 0.00011 0.00107 -0.00409
O18 -0.00056 0.00061 -0.00040
O19 -0.00101 0.00158 -0.00148
O20 -0.00109 -0.00153 0.00188
O21 -0.00032 0.00289 0.00447
O22 0.00064 0.00132 0.00224
O23 0.00069 -0.00105 0.00199
O24 0.00625 0.00472 -0.00319
O25 -0.00026 0.00095 -0.00056
O26 -0.00032 0.00088 0.00224
O27 0.00026 0.00166 0.00357
O28 -0.00086 0.00041 0.00018
O29 0.00059 -0.00024 0.00034
O30 0.00407 0.00304 0.00037
O31 0.00030 0.00079 0.00007
O32 -0.00005 -0.00041 -0.00160
O33 -0.00022 -0.00094 -0.00192
O34 0.00468 0.00381 0.00368
O35 -0.00037 0.00246 -0.00578
O36 0.00006 0.00026 -0.00126
K1 -0.00074 0.00074 -0.00016
K2 0.00029 0.00154 -0.00079
K3 -0.00063 -0.00026 -0.00029
K4 -0.00076 0.00051 0.00044
Ag1 -0.00344 0.00195 -0.00170
Ag2 0.00157 -0.04584 -0.00983
Sb1 0.00521 0.00781 0.01231
Sb2 0.00906 0.01181 -0.01354
Sb3 0.00131 0.00510 -0.00033
Sb4 -0.00214 0.00712 0.00174
Sb5 0.00337 0.01192 0.00807
Sb6 0.00000 0.00017 0.00409
Sb7 -0.00106 -0.01346 -0.00027
Sb8 -0.00031 -0.00614 0.00219
Sb9 0.00005 -0.00006 -0.00362
Sb10 0.00335 0.00863 -0.01058
Sb11 -0.00182 -0.00765 0.00015
Sb12 0.00151 -0.00337 -0.00074
Hg1 -0.01353 0.01737 0.00888
Hg2 -0.00082 -0.00967 0.00034
Hg3 -0.01277 0.00510 0.01041
Hg4 -0.01129 0.00268 -0.00974
Tl1 0.00116 0.00030 -0.00072
Tl2 0.00060 -0.00012 -0.00072

Ag2 moved by 0.00003 -0.01500 0.00000
O1 0.00038 0.00322 -0.00091
O2 -0.00227 -0.00094 0.00167
O3 -0.00240 0.00322 -0.00004
O4 0.00146 0.00294 0.00045
O5 -0.00196 0.00218 -0.00062
O6 -0.00120 0.00236 0.00086
O7 0.00013 0.00262 -0.00013
O8 0.00146 -0.00188 0.00151
O9 -0.00110 0.00385 0.00047
O10 0.00180 0.00472 0.00220
O11 -0.00072 0.00390 0.00023
O12 0.00202 0.00249 -0.00136
O13 -0.00071 -0.00190 -0.00053
O14 0.00073 0.00212 0.00139
O15 0.00136 0.00011 0.00114
O16 -0.00456 -0.00532 -0.00235
O17 0.00097 -0.00362 0.00208
O18 -0.00015 0.00058 0.00336
O19 -0.00125 -0.00344 0.00039
O20 0.00008 0.00022 -0.00200
O21 0.00385 -0.00178 -0.00066
O22 0.00120 0.00136 -0.00119
O23 0.00063 -0.00124 0.00069
O24 -0.00256 -0.00506 0.00059
O25 -0.00039 -0.00254 -0.00021
O26 0.00062 0.00310 -0.00144
O27 0.00071 -0.00294 -0.00203
O28 -0.00038 0.00055 -0.00346
O29 0.00019 0.00015 -0.00146
O30 -0.00323 -0.00337 -0.00082
O31 -0.00068 -0.00313 -0.00178
O32 0.00047 0.00082 0.00176
O33 -0.00043 -0.00087 -0.00049
O34 -0.00539 -0.00205 0.00058
O35 0.00172 -0.00238 0.00060
O36 0.00054 0.00035 0.00100
K1 -0.00052 0.00043 -0.00104
K2 0.00057 0.00010 -0.00087
K3 -0.00033 -0.00062 0.00070
K4 -0.00053 -0.00067 0.00064
Ag1 0.00155 -0.00061 0.00040
Ag2 -0.00277 0.04480 0.00734
Sb1 -0.00317 -0.00811 -0.01192
Sb2 -0.00618 -0.00916 0.01028
Sb3 -0.00016 -0.00843 0.00009
Sb4 -0.00030 -0.00860 0.00069
Sb5 -0.00711 -0.00681 -0.01181
Sb6 -0.00105 -0.00076 -0.00153
Sb7 0.00418 0.00990 -0.00032
Sb8 -0.00099 0.00260 0.00114
Sb9 -0.00145 -0.00122 0.00261
Sb10 -0.00567 -0.00806 0.00898
Sb11 0.00150 0.01016 0.00270
Sb12 0.00085 0.00501 -0.00031
Hg1 0.01276 -0.01909 -0.00754
Hg2 -0.00283 0.01338 0.00230
Hg3 0.01212 -0.00578 -0.00765
Hg4 0.00853 -0.00309 0.00702
Tl1 0.00032 -0.00181 0.00001
Tl2 -0.00024 -0.00196 -0.00148

Ag2 moved by -0.00432 -0.00612 0.01300
O1 0.00045 0.00187 -0.00003
O2 -0.00120 -0.00162 0.00774
O3 -0.00190 0.00392 0.00188
O4 0.00108 0.00086 0.00069
O5 -0.00105 -0.00026 0.00133
O6 -0.00144 0.00125 0.00193
O7 -0.00007 0.00022 0.00156
O8 0.00113 -0.00237 0.00654
O9 -0.00094 0.00383 0.00180
O10 0.00160 0.00277 0.00290
O11 -0.00051 0.00052 0.00198
O12 0.00189 0.00145 -0.00055
O13 -0.00346 -0.00071 -0.00205
O14 -0.00050 0.00002 -0.00163
O15 0.00168 -0.00105 -0.00070
O16 0.00023 -0.00278 0.00574
O17 -0.00001 -0.00251 0.00196
O18 -0.00075 -0.00081 -0.00070
O19 0.00182 -0.00298 -0.00035
O20 0.00113 0.00158 -0.00344
O21 0.00537 -0.00055 0.00244
O22 0.00184 0.00269 -0.00393
O23 0.00037 -0.00022 -0.00038
O24 -0.00106 -0.00478 0.00791
O25 0.00191 -0.00199 -0.00195
O26 0.00132 0.00401 -0.00296
O27 0.00235 -0.00137 0.00001
O28 0.00000 0.00183 -0.00577
O29 0.00004 0.00125 -0.00258
O30 -0.00242 -0.00008 0.00025
O31 -0.00267 -0.00199 -0.00237
O32 -0.00055 -0.00093 -0.00130
O33 -0.00007 -0.00192 -0.00240
O34 -0.00076 -0.00233 0.00686
O35 0.00073 -0.00165 -0.00068
O36 -0.00021 -0.00078 -0.00241
K1 -0.00080 0.00113 0.00012
K2 0.00047 0.00048 -0.00031
K3 -0.00013 -0.00119 0.00140
K4 -0.00051 -0.00045 0.00116
Ag1 0.00366 -0.00222 -0.00198
Ag2 0.01681 0.00979 -0.04178
Sb1 0.00596 0.00277 -0.00984
Sb2 -0.01316 -0.01521 0.00205
Sb3 -0.00062 -0.00480 -0.00202
Sb4 0.00021 -0.00476 -0.00371
Sb5 0.00290 0.00466 -0.01152
Sb6 0.00044 0.00216 0.00451
Sb7 0.00318 0.00661 0.01930
Sb8 -0.00047 0.00064 0.00292
Sb9 -0.00267 -0.00377 0.00615
Sb10 -0.01037 -0.01225 0.00309
Sb11 0.00163 0.00558 0.01727
Sb12 0.00066 0.00257 0.00199
Hg1 -0.00471 0.00838 -0.00085
Hg2 -0.01077 0.00679 -0.00343
Hg3 -0.00815 0.00639 -0.00118
Hg4 0.01061 -0.00491 -0.00084
Tl1 0.00052 -0.00142 0.00055
Tl2 -0.00003 -0.00136 -0.00042

Ag2 moved by 0.00432 0.00612 -0.01300
O1 0.00031 0.00014 -0.00182
O2 0.00205 0.00139 -0.00553
O3 0.00014 -0.00465 -0.00221
O4 -0.00099 -0.00189 -0.00127
O5 0.00179 0.00074 -0.00209
O6 -0.00455 -0.00275 0.00103
O7 0.00001 0.00047 -0.00092
O8 0.00032 0.00199 -0.00353
O9 0.00055 -0.00280 -0.00073
O10 0.00005 0.00041 0.00050
O11 0.00096 0.00006 -0.00150
O12 0.00006 -0.00255 -0.00105
O13 0.00309 0.00113 0.00162
O14 0.00102 0.00181 0.00079
O15 0.00135 0.00120 0.00137
O16 0.00046 0.00267 -0.00614
O17 0.00107 -0.00008 -0.00394
O18 0.00004 0.00199 0.00367
O19 -0.00407 0.00107 -0.00072
O20 -0.00212 -0.00287 0.00332
O21 -0.00181 0.00166 0.00140
O22 0.00000 -0.00001 0.00496
O23 0.00095 -0.00208 0.00306
O24 0.00456 0.00384 -0.00948
O25 -0.00260 0.00042 0.00119
O26 -0.00104 -0.00006 0.00376
O27 -0.00144 0.00007 0.00149
O28 -0.00124 -0.00088 0.00252
O29 0.00073 -0.00134 0.00146
O30 0.00330 -0.00005 -0.00105
O31 0.00234 -0.00033 0.00067
O32 0.00099 0.00135 0.00145
O33 -0.00058 0.00012 -0.00001
O34 0.00012 0.00408 -0.00266
O35 0.00063 0.00176 -0.00455
O36 0.00083 0.00142 0.00216
K1 -0.00046 0.00004 -0.00132
K2 0.00039 0.00115 -0.00135
K3 -0.00084 0.00031 -0.00100
K4 -0.00078 0.00029 -0.00007
Ag1 -0.00550 0.00353 0.00061
Ag2 -0.01758 -0.01113 0.03796
Sb1 -0.00385 -0.00298 0.01046
Sb2 0.01585 0.01762 -0.00549
Sb3 0.00177 0.00146 0.00177
Sb4 -0.00264 0.00325 0.00615
Sb5 -0.00676 0.00031 0.00760
Sb6 -0.00149 -0.00276 -0.00197
Sb7 0.00000 -0.00994 -0.01950
Sb8 -0.00082 -0.00414 0.00039
Sb9 0.00126 0.00250 -0.00716
Sb10 0.00821 0.01300 -0.00453
Sb11 -0.00202 -0.00319 -0.01475
Sb12 0.00172 -0.00095 -0.00302
Hg1 0.00317 -0.00923 0.00288
Hg2 0.00720 -0.00314 0.00611
Hg3 0.00792 -0.00715 0.00356
Hg4 -0.01333 0.00451 -0.00158
Tl1 0.00096 -0.00010 -0.00127
Tl2 0.00039 -0.00072 -0.00177

Sb1 moved by 0.01500 0.00000 0.00000
O1 0.02204 0.00034 0.00040
O2 0.02304 0.00163 0.00242
O3 0.00165 -0.00353 -0.01168
O4 0.08847 0.06611 -0.02079
O5 0.06895 -0.03771 -0.00085
O6 -0.00109 0.00252 0.01299
O7 -0.02568 0.00295 -0.00123
O8 -0.00132 -0.00126 0.00186
O9 -0.00703 0.01073 0.00198
O10 0.00066 0.00169 0.00170
O11 0.00050 0.00067 -0.00043
O12 -0.00650 -0.01111 -0.00069
O13 0.00062 -0.00014 -0.00070
O14 0.00151 0.00092 -0.00127
O15 0.00288 -0.00071 -0.00113
O16 0.00048 -0.00002 -0.00082
O17 0.00073 -0.00158 -0.00184
O18 0.00072 0.00011 0.00113
O19 -0.00136 -0.00109 -0.00136
O20 0.00013 -0.00042 -0.00080
O21 0.00170 0.00072 -0.00201
O22 0.00095 0.00050 -0.00068
O23 -0.00013 -0.00102 0.00107
O24 0.00224 -0.00057 -0.00040
O25 -0.02581 -0.00097 0.00043
O26 -0.00303 -0.00021 0.00072
O27 -0.00575 0.01004 0.00335
O28 -0.00081 0.00019 -0.00155
O29 0.00007 0.00002 -0.00079
O30 -0.00574 -0.01078 -0.00070
O31 0.02278 0.00017 -0.00077
O32 0.02473 0.00333 0.00252
O33 0.00254 -0.00350 -0.01302
O34 0.09714 0.06793 -0.02192
O35 0.09571 -0.06256 0.01966
O36 0.00425 0.00326 0.01118
K1 0.00159 0.00012 -0.00065
K2 0.00063 0.00024 0.00038
K3 -0.00110 -0.00056 0.00029
K4 0.00012 -0.00677 -0.00593
Ag1 0.00036 0.00172 -0.00081
Ag2 0.00336 0.00336 0.00768
Sb1 -0.50017 -0.04548 0.00156
Sb2 -0.00719 0.00062 -0.00055
Sb3 0.01393 0.03101 -0.03655
Sb4 0.00676 -0.03857 0.03701
Sb5 -0.00112 0.00267 -0.00082
Sb6 -0.01192 -0.00104 0.00340
Sb7 0.00129 -0.00143 0.00277
Sb8 -0.00056 -0.00045 0.00319
Sb9 0.00158 0.00016 0.00107
Sb10 0.01669 0.00124 -0.00327
Sb11 0.01117 0.03681 -0.03451
Sb12 0.01573 -0.03440 0.03301
Hg1 0.05560 0.00392 0.01152
Hg2 0.00533 -0.00120 -0.00850
Hg3 -0.00015 -0.00029 0.00153
Hg4 -0.00743 -0.00111 -0.00219
Tl1 0.00127 0.00004 -0.00189
Tl2 0.01401 0.01275 0.01625

Sb1 moved by -0.01500 0.00000 0.00000
O1 -0.02126 0.00171 -0.00231
O2 -0.02201 -0.00213 -0.00151
O3 -0.00338 0.00274 0.01130
O4 -0.09380 -0.07405 0.02259
O5 -0.06271 0.03290 0.00188
O6 -0.00493 -0.00402 -0.01007
O7 0.02566 -0.00223 0.00190
O8 0.00269 0.00068 0.00125
O9 0.00664 -0.00969 -0.00090
O10 0.00099 0.00148 0.00169
O11 -0.00005 -0.00010 0.00090
O12 0.00842 0.00993 -0.00095
O13 -0.00095 0.00058 0.00027
O14 -0.00099 0.00089 0.00041
O15 0.00020 0.00083 0.00175
O16 0.00022 -0.00019 0.00016
O17 0.00033 -0.00101 -0.00019
O18 -0.00149 0.00103 0.00179
O19 -0.00091 -0.00078 0.00026
O20 -0.00114 -0.00088 0.00069
O21 0.00173 0.00044 0.00584
O22 0.00088 0.00218 0.00175
O23 0.00145 -0.00127 0.00161
O24 0.00163 0.00034 -0.00239
O25 0.02517 -0.00068 -0.00123
O26 0.00334 0.00424 0.00003
O27 0.00669 -0.01125 -0.00179
O28 -0.00043 0.00077 -0.00172
O29 0.00070 -0.00011 -0.00031
O30 0.00652 0.01045 0.00041
O31 -0.02316 -0.00260 -0.00088
O32 -0.02423 -0.00241 -0.00115
O33 -0.00322 0.00171 0.01066
O34 -0.09170 -0.05922 0.02371
O35 -0.10088 0.06986 -0.02730
O36 -0.00361 -0.00262 -0.01141
K1 -0.00285 0.00106 -0.00057
K2 0.00024 0.00139 -0.00204
K3 0.00013 -0.00031 0.00011
K4 -0.00145 0.00657 0.00699
Ag1 -0.00232 -0.00035 -0.00050
Ag2 -0.00488 -0.00503 -0.01032
Sb1 0.50210 0.04333 -0.00022
Sb2 0.01019 0.00216 -0.00310
Sb3 -0.01294 -0.03459 0.03645
Sb4 -0.00899 0.03683 -0.03438
Sb5 -0.00272 0.00237 -0.00307
Sb6 0.01089 0.00037 -0.00067
Sb7 0.00183 -0.00210 -0.00332
Sb8 -0.00073 -0.00307 0.00017
Sb9 -0.00299 -0.00145 -0.00209
Sb10 -0.01906 -0.00074 0.00182
Sb11 -0.01130 -0.03403 0.03718
Sb12 -0.01359 0.03639 -0.03427
Hg1 -0.05657 -0.00481 -0.00942
Hg2 -0.00875 0.00506 0.01119
Hg3 -0.00006 -0.00058 0.00095
Hg4 0.00498 0.00059 -0.00028
Tl1 0.00022 -0.00155 0.00118
Tl2 -0.01372 -0.01502 -0.01858

Sb1 moved by -0.00003 0.01500 0.00000
O1 0.00287 -0.01203 0.00831
O2 0.00212 0.05263 0.04152
O3 -0.00708 0.01225 0.01155
O4 0.06694 0.09206 -0.02730
O5 -0.02338 0.06572 -0.00540
O6 0.00290 0.01242 0.01634
O7 -0.00139 -0.00334 0.01069
O8 0.00020 -0.00462 0.00055
O9 0.00441 -0.01273 -0.00236
O10 -0.00061 -0.00321 0.00624
O11 0.00191 -0.00486 0.00474
O12 -0.00517 -0.01592 -0.00434
O13 -0.00015 -0.00112 -0.00238
O14 0.00024 0.00188 0.00344
O15 0.00512 -0.00235 -0.00716
O16 -0.00060 -0.00150 -0.00264
O17 0.00152 -0.00270 -0.00334
O18 -0.00303 -0.00146 -0.00656
O19 -0.00116 -0.00099 -0.00348
O20 -0.00036 0.00020 0.00401
O21 0.00508 -0.00137 -0.00393
O22 0.00120 -0.00098 -0.00204
O23 0.00085 -0.00312 -0.00130
O24 -0.00149 -0.00189 -0.00821
O25 -0.00002 -0.00580 0.00827
O26 0.00037 -0.00536 -0.00151
O27 0.00617 -0.01466 -0.00504
O28 -0.00213 -0.00444 0.00309
O29 0.00231 -0.00513 0.00362
O30 -0.00502 -0.01369 -0.00481
O31 -0.00142 -0.01420 0.00436
O32 0.00149 0.05598 0.03515
O33 -0.00801 0.01317 0.01228
O34 0.06314 0.08762 -0.02702
O35 -0.07130 0.08839 -0.02870
O36 0.00749 0.01297 0.01265
K1 -0.00057 -0.00253 -0.00138
K2 0.00027 0.00098 -0.00314
K3 -0.00030 0.00257 -0.00023
K4 -0.00732 0.01092 0.01022
Ag1 -0.00115 -0.00344 -0.00039
Ag2 0.00579 0.00713 0.00791
Sb1 -0.04076 -0.49835 -0.00019
Sb2 0.00087 -0.02353 0.01113
Sb3 0.01828 0.03517 -0.04025
Sb4 -0.01560 0.02900 -0.03136
Sb5 -0.00206 0.01083 -0.00421
Sb6 -0.00073 -0.02753 0.01792
Sb7 0.00233 0.00285 0.00851
Sb8 -0.00134 0.00239 0.01017
Sb9 -0.00110 0.00854 -0.00121
Sb10 -0.00055 0.02542 0.00476
Sb11 0.01559 0.03329 -0.03325
Sb12 -0.01650 0.03458 -0.03690
Hg1 -0.00112 -0.03464 0.01109
Hg2 -0.01170 0.00733 0.01059
Hg3 -0.00036 0.00173 0.00374
Hg4 -0.00131 0.01255 0.00532
Tl1 0.00133 -0.00052 -0.00461
Tl2 0.01402 0.00744 0.01646

Sb1 moved by 0.00003 -0.01500 0.00000
O1 -0.00211 0.01411 -0.01030
O2 -0.00102 -0.05279 -0.03804
O3 0.00530 -0.01308 -0.01194
O4 -0.07365 -0.09838 0.02902
O5 0.02797 -0.06798 0.00576
O6 -0.00888 -0.01396 -0.01345
O7 0.00134 0.00400 -0.00998
O8 0.00114 0.00416 0.00252
O9 -0.00486 0.01379 0.00342
O10 0.00230 0.00638 -0.00285
O11 -0.00149 0.00543 -0.00427
O12 0.00717 0.01478 0.00272
O13 -0.00018 0.00157 0.00197
O14 0.00028 -0.00006 -0.00431
O15 -0.00205 0.00246 0.00779
O16 0.00128 0.00131 0.00198
O17 -0.00042 0.00016 0.00133
O18 0.00227 0.00261 0.00948
O19 -0.00110 -0.00086 0.00236
O20 -0.00065 -0.00152 -0.00411
O21 -0.00159 0.00251 0.00783
O22 0.00063 0.00365 0.00311
O23 0.00047 0.00082 0.00401
O24 0.00534 0.00167 0.00541
O25 -0.00064 0.00425 -0.00913
O26 -0.00009 0.00935 0.00231
O27 -0.00517 0.01344 0.00657
O28 0.00086 0.00540 -0.00636
O29 -0.00151 0.00504 -0.00472
O30 0.00575 0.01334 0.00450
O31 0.00106 0.01174 -0.00597
O32 -0.00112 -0.05547 -0.03622
O33 0.00737 -0.01495 -0.01465
O34 -0.05799 -0.08190 0.02952
O35 0.06638 -0.08401 0.02162
O36 -0.00689 -0.01231 -0.01287
K1 -0.00069 0.00370 0.00018
K2 0.00060 0.00065 0.00148
K3 -0.00067 -0.00344 0.00061
K4 0.00618 -0.01122 -0.00931
Ag1 -0.00079 0.00481 -0.00096
Ag2 -0.00721 -0.00879 -0.01051
Sb1 0.04627 0.49800 0.00120
Sb2 0.00212 0.02639 -0.01461
Sb3 -0.01769 -0.03870 0.04030
Sb4 0.01369 -0.03063 0.03410
Sb5 -0.00177 -0.00583 0.00031
Sb6 -0.00031 0.02684 -0.01535
Sb7 0.00081 -0.00641 -0.00905
Sb8 0.00003 -0.00594 -0.00687
Sb9 -0.00030 -0.00981 0.00017
Sb10 -0.00182 -0.02497 -0.00618
Sb11 -0.01539 -0.03061 0.03582
Sb12 0.01833 -0.03275 0.03559
Hg1 -0.00040 0.03369 -0.00928
Hg2 0.00816 -0.00363 -0.00791
Hg3 0.00014 -0.00261 -0.00120
Hg4 -0.00115 -0.01295 -0.00776
Tl1 0.00016 -0.00099 0.00390
Tl2 -0.01377 -0.00952 -0.01876

Sb1 moved by -0.00432 -0.00612 0.01300
O1 -0.00716 0.01184 -0.00532
O2 -0.00555 0.01448 0.10115
O3 -0.00832 0.00528 -0.00702
O4 -0.07575 -0.08487 0.05428
O5 -0.00309 -0.03008 0.03218
O6 0.00441 0.00409 -0.01572
O7 0.00795 0.00340 -0.00340
O8 0.00146 0.00189 0.00348
O9 -0.00195 0.00748 0.00585
O10 0.00393 0.00743 -0.00286
O11 -0.00275 0.00634 -0.00405
O12 0.00859 0.01320 0.00526
O13 -0.00088 -0.00308 -0.00394
O14 0.00015 0.00231 -0.01150
O15 0.00747 -0.00844 -0.01126
O16 0.00028 -0.00094 -0.00331
O17 0.00046 -0.00181 -0.00363
O18 -0.00880 -0.00791 -0.00903
O19 -0.00065 -0.00376 -0.00359
O20 -0.00053 -0.00066 -0.01060
O21 0.00974 -0.00721 -0.00744
O22 -0.00017 0.00125 -0.00160
O23 0.00201 -0.00225 -0.00143
O24 -0.00484 -0.00748 -0.01343
O25 0.00689 0.00377 -0.00277
O26 0.00141 0.00439 0.00273
O27 -0.00175 0.00755 0.00623
O28 0.00134 0.00644 -0.00689
O29 -0.00246 0.00633 -0.00480
O30 0.00606 0.01348 0.00597
O31 -0.00594 0.01025 -0.00063
O32 -0.01086 0.01396 0.09024
O33 -0.00700 0.00675 -0.00907
O34 -0.06277 -0.06989 0.05679
O35 0.01572 -0.03395 0.03708
O36 0.00472 0.00762 -0.01482
K1 -0.00178 0.00230 0.00236
K2 0.00109 -0.00098 0.00377
K3 -0.00025 -0.00106 0.00172
K4 -0.00357 0.00671 -0.00351
Ag1 -0.00012 0.00388 0.00003
Ag2 0.00427 0.00519 -0.00998
Sb1 0.16436 0.21548 -0.42400
Sb2 0.00321 0.00074 0.06115
Sb3 -0.02283 -0.04812 0.02888
Sb4 0.01400 -0.02252 0.00490
Sb5 -0.00194 -0.00302 0.00623
Sb6 0.00229 -0.00152 0.06785
Sb7 0.00423 0.00978 0.01235
Sb8 -0.00331 0.00948 0.01498
Sb9 -0.00117 -0.00592 0.00730
Sb10 -0.00667 -0.01461 -0.01045
Sb11 -0.02129 -0.04465 0.02610
Sb12 0.01691 -0.02691 0.00521
Hg1 -0.01237 0.02066 -0.01536
Hg2 -0.00817 0.00888 -0.00229
Hg3 -0.00024 -0.00141 0.00186
Hg4 0.00013 -0.00764 -0.00951
Tl1 -0.00174 -0.00463 0.00954
Tl2 0.00365 0.00269 -0.02228

Sb1 moved by 0.00432 0.00612 -0.01300
O1 0.00786 -0.00975 0.00347
O2 0.00702 -0.01125 -0.09284
O3 0.00647 -0.00604 0.00664
O4 0.06962 0.07789 -0.05388
O5 0.00361 0.03087 -0.03315
O6 -0.01032 -0.00552 0.01847
O7 -0.00796 -0.00269 0.00413
O8 -0.00011 -0.00238 -0.00038
O9 0.00155 -0.00644 -0.00474
O10 -0.00224 -0.00421 0.00627
O11 0.00318 -0.00574 0.00454
O12 -0.00662 -0.01435 -0.00684
O13 0.00056 0.00352 0.00353
O14 0.00038 -0.00047 0.01070
O15 -0.00441 0.00863 0.01194
O16 0.00042 0.00075 0.00267
O17 0.00062 -0.00073 0.00165
O18 0.00806 0.00910 0.01195
O19 -0.00162 0.00190 0.00249
O20 -0.00048 -0.00067 0.01045
O21 -0.00622 0.00828 0.01130
O22 0.00200 0.00141 0.00265
O23 -0.00069 -0.00006 0.00411
O24 0.00867 0.00721 0.01062
O25 -0.00759 -0.00536 0.00190
O26 -0.00112 -0.00043 -0.00198
O27 0.00273 -0.00880 -0.00474
O28 -0.00262 -0.00552 0.00360
O29 0.00326 -0.00644 0.00367
O30 -0.00531 -0.01384 -0.00630
O31 0.00564 -0.01272 -0.00111
O32 0.01079 -0.01666 -0.09615
O33 0.00644 -0.00857 0.00668
O34 0.06812 0.07679 -0.05335
O35 -0.01435 0.03365 -0.04174
O36 -0.00417 -0.00706 0.01474
K1 0.00054 -0.00116 -0.00357
K2 -0.00022 0.00261 -0.00544
K3 -0.00071 0.00020 -0.00132
K4 0.00226 -0.00687 0.00464
Ag1 -0.00183 -0.00248 -0.00137
Ag2 -0.00577 -0.00692 0.00725
Sb1 -0.16178 -0.21497 0.42414
Sb2 -0.00008 0.00233 -0.06382
Sb3 0.02345 0.04416 -0.02909
Sb4 -0.01613 0.02090 -0.00259
Sb5 -0.00190 0.00797 -0.01019
Sb6 -0.00352 0.00057 -0.06599
Sb7 -0.00111 -0.01332 -0.01289
Sb8 0.00203 -0.01303 -0.01168
Sb9 -0.00022 0.00471 -0.00827
Sb10 0.00430 0.01511 0.00902
Sb11 0.02157 0.04783 -0.02335
Sb12 -0.01487 0.02871 -0.00615
Hg1 0.01076 -0.02159 0.01718
Hg2 0.00469 -0.00516 0.00486
Hg3 0.00002 0.00054 0.00062
Hg4 -0.00259 0.00713 0.00707
Tl1 0.00321 0.00312 -0.01024
Tl2 -0.00323 -0.00471 0.02013

Sb2 moved by 0.01500 0.00000 0.00000
O1 0.02353 0.00150 -0.00078
O2 0.02452 0.00013 0.00382
O3 0.09021 -0.05487 -0.00613
O4 0.00216 0.00233 -0.01186
O5 0.00131 -0.00458 0.01200
O6 0.08907 0.06318 0.02201
O7 -0.02538 0.00090 0.00141
O8 -0.00187 -0.00032 0.00140
O9 -0.00009 0.00074 0.00108
O10 -0.00639 -0.00907 0.00224
O11 -0.00745 0.01127 -0.00092
O12 0.00110 -0.00045 -0.00074
O13 -0.02562 -0.00004 -0.00089
O14 -0.00294 -0.00081 -0.00094
O15 0.00140 -0.00008 0.00040
O16 -0.00628 -0.01164 0.00043
O17 -0.00585 0.01051 -0.00227
O18 -0.00071 0.00003 0.00086
O19 0.02089 -0.00107 -0.00096
O20 0.02373 0.00379 -0.00610
O21 0.07698 -0.04508 -0.01410
O22 0.00479 0.00471 -0.01136
O23 0.00339 -0.00340 0.01148
O24 0.09224 0.06113 0.01671
O25 0.00039 -0.00081 -0.00044
O26 0.00132 0.00201 0.00060
O27 0.00076 -0.00056 0.00135
O28 0.00050 0.00038 -0.00202
O29 0.00168 -0.00055 0.00037
O30 0.00050 0.00010 0.00002
O31 -0.00039 -0.00104 -0.00027
O32 0.00086 0.00028 -0.00005
O33 -0.00111 -0.00083 -0.00155
O34 -0.00094 0.00082 0.00041
O35 0.00104 0.00002 0.00006
O36 0.00033 -0.00056 0.00052
K1 -0.00123 0.00050 -0.00043
K2 0.00123 -0.00584 0.00606
K3 0.00151 -0.00095 0.00042
K4 -0.00049 -0.00054 -0.00043
Ag1 0.04266 0.00182 -0.00078
Ag2 0.00344 0.00680 -0.01312
Sb1 -0.00763 -0.00073 -0.00093
Sb2 -0.49228 -0.03076 -0.00581
Sb3 0.01192 0.03227 0.03534
Sb4 0.01078 -0.03947 -0.03874
Sb5 0.01700 0.00264 -0.00055
Sb6 0.00174 0.00069 0.00082
Sb7 0.01401 0.03396 0.03669
Sb8 0.01123 -0.03397 -0.03167
Sb9 -0.01136 -0.00207 -0.00109
Sb10 -0.00037 -0.00006 -0.00130
Sb11 -0.00041 0.00085 -0.00029
Sb12 0.00126 0.00134 -0.00071
Hg1 0.00454 0.00294 -0.00055
Hg2 0.00858 -0.00744 0.01702
Hg3 -0.00601 -0.00062 0.00142
Hg4 -0.00133 -0.00028 -0.00173
Tl1 0.01263 0.01086 -0.01629
Tl2 0.00092 -0.00005 0.00081

Sb2 moved by -0.01500 0.00000 0.00000
O1 -0.02278 0.00054 -0.00102
O2 -0.02343 -0.00066 -0.00037
O3 -0.08578 0.04762 0.00372
O4 -0.00210 -0.00335 0.01131
O5 -0.00056 0.00506 -0.01274
O6 -0.10093 -0.07169 -0.02142
O7 0.02536 -0.00012 -0.00079
O8 0.00324 -0.00023 0.00162
O9 -0.00030 0.00034 0.00002
O10 0.00801 0.01218 0.00121
O11 0.00793 -0.01075 0.00143
O12 0.00086 -0.00064 -0.00084
O13 0.02530 0.00040 0.00046
O14 0.00348 0.00269 0.00013
O15 0.00162 0.00024 0.00026
O16 0.00700 0.01150 -0.00110
O17 0.00690 -0.01301 0.00026
O18 0.00001 0.00116 0.00209
O19 -0.02319 -0.00088 -0.00017
O20 -0.02462 -0.00464 0.00477
O21 -0.07909 0.05225 0.02000
O22 -0.00292 -0.00201 0.01238
O23 -0.00211 0.00114 -0.00885
O24 -0.08287 -0.05484 -0.01724
O25 -0.00105 -0.00080 -0.00032
O26 -0.00103 0.00196 0.00019
O27 0.00020 -0.00074 0.00019
O28 -0.00182 0.00053 -0.00122
O29 -0.00085 0.00041 -0.00143
O30 0.00026 -0.00050 -0.00033
O31 0.00002 -0.00130 -0.00142
O32 -0.00043 0.00014 0.00020
O33 0.00047 -0.00099 -0.00087
O34 0.00038 0.00101 0.00391
O35 0.00023 0.00011 -0.00529
O36 0.00027 0.00119 -0.00080
K1 -0.00002 0.00068 -0.00077
K2 -0.00040 0.00743 -0.00771
K3 -0.00247 0.00007 0.00001
K4 -0.00080 0.00037 0.00152
Ag1 -0.04440 -0.00041 -0.00055
Ag2 -0.00495 -0.00846 0.01038
Sb1 0.00975 0.00055 0.00166
Sb2 0.49481 0.03442 0.00232
Sb3 -0.01092 -0.03589 -0.03574
Sb4 -0.01302 0.03769 0.04102
Sb5 -0.02083 0.00238 -0.00337
Sb6 -0.00280 -0.00128 0.00174
Sb7 -0.01076 -0.03725 -0.03710
Sb8 -0.01269 0.03073 0.03519
Sb9 0.00997 0.00072 -0.00009
Sb10 -0.00202 0.00056 -0.00014
Sb11 0.00009 0.00169 0.00311
Sb12 0.00110 0.00031 -0.00036
Hg1 -0.00609 -0.00387 0.00241
Hg2 -0.01210 0.01129 -0.01444
Hg3 0.00580 -0.00026 0.00104
Hg4 -0.00112 -0.00023 -0.00075
Tl1 -0.01119 -0.01254 0.01570
Tl2 -0.00056 -0.00204 -0.00302

Sb2 moved by -0.00003 0.01500 0.00000
O1 0.00083 -0.01302 -0.01107
O2 0.00128 0.05521 -0.04331
O3 -0.04861 0.07364 0.01005
O4 0.00578 0.01332 -0.01543
O5 -0.00470 0.01526 -0.01387
O6 0.05907 0.08474 0.02585
O7 -0.00084 -0.00110 -0.01118
O8 0.00024 -0.00512 0.00291
O9 0.00186 -0.00463 -0.00410
O10 -0.00534 -0.01366 0.00536
O11 0.00596 -0.01456 0.00340
O12 -0.00086 -0.00513 -0.00542
O13 -0.00088 -0.00482 -0.00952
O14 0.00057 -0.00635 0.00174
O15 0.00339 -0.00482 -0.00385
O16 -0.00513 -0.01466 0.00398
O17 0.00595 -0.01566 0.00405
O18 -0.00188 -0.00421 -0.00296
O19 -0.00062 -0.01353 -0.00573
O20 0.00177 0.05233 -0.03190
O21 -0.04966 0.07289 0.02408
O22 0.00837 0.01435 -0.01274
O23 -0.00689 0.01247 -0.01062
O24 0.06580 0.08541 0.02265
O25 -0.00041 -0.00254 0.00211
O26 0.00024 0.00303 -0.00348
O27 0.00156 -0.00175 0.00252
O28 -0.00328 -0.00182 0.00645
O29 0.00394 -0.00240 0.00694
O30 -0.00061 -0.00177 0.00192
O31 -0.00017 -0.00150 0.00201
O32 0.00039 0.00113 -0.00372
O33 -0.00010 -0.00290 0.00171
O34 -0.00264 -0.00097 0.00922
O35 0.00377 -0.00249 0.00318
O36 0.00066 -0.00200 0.00269
K1 -0.00039 0.00349 -0.00026
K2 -0.00648 0.01223 -0.01170
K3 -0.00033 -0.00338 0.00095
K4 -0.00079 -0.00002 0.00282
Ag1 -0.00163 -0.02148 -0.00940
Ag2 0.00696 0.00967 -0.01284
Sb1 0.00030 -0.02503 -0.01263
Sb2 -0.02994 -0.49701 0.00432
Sb3 0.02106 0.03452 0.04036
Sb4 -0.02094 0.03377 0.04100
Sb5 -0.00166 0.02863 -0.00738
Sb6 -0.00087 0.00887 0.00179
Sb7 0.01773 0.03186 0.03633
Sb8 -0.01605 0.02852 0.03681
Sb9 -0.00189 -0.02726 -0.01709
Sb10 -0.00121 0.00881 0.00138
Sb11 0.00053 0.00659 -0.00772
Sb12 0.00064 0.00548 -0.00906
Hg1 -0.00167 -0.01121 0.00373
Hg2 -0.01445 0.01069 -0.01269
Hg3 -0.00033 0.01175 -0.00497
Hg4 -0.00175 0.00171 -0.00385
Tl1 0.01359 0.00740 -0.01699
Tl2 0.00080 -0.00097 0.00310

Sb2 moved by 0.00003 -0.01500 0.00000
O1 -0.00009 0.01508 0.00936
O2 -0.00022 -0.05529 0.04394
O3 0.05209 -0.07805 -0.01184
O4 -0.00568 -0.01437 0.01490
O5 0.00540 -0.01482 0.01312
O6 -0.07147 -0.09095 -0.02491
O7 0.00081 0.00179 0.01173
O8 0.00110 0.00462 0.00015
O9 -0.00228 0.00570 0.00521
O10 0.00704 0.01677 -0.00194
O11 -0.00555 0.01511 -0.00289
O12 0.00285 0.00403 0.00385
O13 0.00057 0.00529 0.00917
O14 -0.00007 0.00818 -0.00260
O15 -0.00034 0.00499 0.00451
O16 0.00581 0.01451 -0.00464
O17 -0.00485 0.01317 -0.00605
O18 0.00115 0.00540 0.00591
O19 -0.00165 0.01156 0.00456
O20 -0.00284 -0.05346 0.03280
O21 0.04800 -0.06807 -0.01869
O22 -0.00653 -0.01163 0.01376
O23 0.00821 -0.01472 0.01325
O24 -0.05614 -0.08142 -0.02358
O25 -0.00024 0.00095 -0.00289
O26 0.00006 0.00094 0.00428
O27 -0.00058 0.00047 -0.00097
O28 0.00197 0.00273 -0.00967
O29 -0.00311 0.00225 -0.00801
O30 0.00135 0.00138 -0.00221
O31 -0.00021 -0.00083 -0.00368
O32 0.00004 -0.00072 0.00387
O33 -0.00055 0.00108 -0.00415
O34 0.00206 0.00283 -0.00490
O35 -0.00247 0.00263 -0.00842
O36 -0.00006 0.00260 -0.00296
K1 -0.00087 -0.00231 -0.00092
K2 0.00749 -0.01073 0.01021
K3 -0.00063 0.00250 -0.00055
K4 -0.00050 -0.00014 -0.00173
Ag1 -0.00034 0.02283 0.00806
Ag2 -0.00835 -0.01130 0.01004
Sb1 0.00182 0.02489 0.01322
Sb2 0.03347 0.50002 -0.00739
Sb3 -0.02044 -0.03803 -0.04086
Sb4 0.01902 -0.03539 -0.03883
Sb5 -0.00215 -0.02364 0.00348
Sb6 -0.00016 -0.00945 0.00079
Sb7 -0.01414 -0.03526 -0.03665
Sb8 0.01428 -0.03189 -0.03325
Sb9 0.00049 0.02587 0.01605
Sb10 -0.00117 -0.00831 -0.00283
Sb11 -0.00084 -0.00408 0.01051
Sb12 0.00171 -0.00385 0.00801
Hg1 0.00015 0.01027 -0.00180
Hg2 0.01087 -0.00698 0.01528
Hg3 0.00011 -0.01254 0.00742
Hg4 -0.00070 -0.00222 0.00130
Tl1 -0.01219 -0.00890 0.01636
Tl2 -0.00044 -0.00111 -0.00530

Sb2 moved by -0.00432 -0.00612 0.01300
O1 -0.00618 0.00134 0.00281
O2 -0.00599 -0.05575 0.12435
O3 -0.01619 -0.00038 0.02942
O4 -0.01333 -0.01825 0.00150
O5 0.01252 -0.01367 -0.00355
O6 -0.04158 -0.03645 0.01980
O7 0.00750 -0.00074 0.00507
O8 0.00142 0.00228 0.00243
O9 0.00105 -0.00125 -0.00041
O10 0.00261 0.00651 0.00448
O11 0.00198 -0.00134 0.00365
O12 -0.00076 -0.00245 -0.00166
O13 0.00701 -0.00019 0.00473
O14 0.00058 0.00560 0.00073
O15 0.00288 -0.00221 -0.00050
O16 0.00274 0.00385 0.00166
O17 0.00196 -0.00420 0.00125
O18 -0.00106 -0.00132 0.00036
O19 -0.00728 -0.00232 0.00409
O20 -0.00664 -0.06358 0.13472
O21 -0.00972 -0.00109 0.03491
O22 -0.01183 -0.01818 0.00334
O23 0.01220 -0.01894 -0.00188
O24 -0.03404 -0.03308 0.02018
O25 -0.00010 0.00335 -0.00579
O26 -0.00034 -0.00016 -0.00775
O27 -0.00034 0.00070 -0.00396
O28 0.00938 0.01083 -0.01843
O29 -0.00924 0.01079 -0.01882
O30 0.00113 0.00163 -0.00511
O31 -0.00028 0.00188 -0.00665
O32 -0.00018 -0.00075 -0.00732
O33 -0.00137 0.00165 -0.00633
O34 0.00920 0.00990 -0.01414
O35 -0.00930 0.00964 -0.01938
O36 0.00112 0.00272 -0.00480
K1 -0.00068 -0.00103 0.00052
K2 0.00846 -0.01152 -0.00022
K3 -0.00057 0.00058 0.00234
K4 -0.00125 0.00185 0.00376
Ag1 -0.01320 0.00333 -0.00378
Ag2 -0.01401 -0.01754 0.00258
Sb1 0.00495 0.02144 0.07351
Sb2 0.15362 0.21905 -0.42962
Sb3 0.00159 -0.00492 -0.02463
Sb4 -0.00912 0.01736 -0.00140
Sb5 -0.00715 -0.00402 -0.00861
Sb6 -0.00097 -0.00289 0.00905
Sb7 0.00355 -0.00161 -0.02492
Sb8 -0.00955 0.01743 -0.00431
Sb9 0.00282 0.02286 0.07989
Sb10 -0.00159 -0.00109 0.00662
Sb11 -0.00357 -0.01403 0.02236
Sb12 0.00479 -0.01471 0.02047
Hg1 -0.00706 0.00050 0.00189
Hg2 0.00731 -0.00632 -0.00556
Hg3 0.00189 -0.00276 -0.00179
Hg4 -0.00072 -0.00147 0.00169
Tl1 -0.02106 -0.01875 0.00305
Tl2 0.00200 0.00191 0.00408

Sb2 moved by 0.00432 0.00612 -0.01300
O1 0.00691 0.00059 -0.00471
O2 0.00648 0.06204 -0.13785
O3 0.01373 0.00014 -0.02945
O4 0.01351 0.01738 -0.00205
O5 -0.01191 0.01427 0.00283
O6 0.03551 0.03504 -0.01745
O7 -0.00756 0.00145 -0.00452
O8 -0.00007 -0.00282 0.00060
O9 -0.00144 0.00231 0.00148
O10 -0.00099 -0.00339 -0.00104
O11 -0.00150 0.00184 -0.00313
O12 0.00273 0.00136 0.00006
O13 -0.00732 0.00065 -0.00507
O14 -0.00006 -0.00371 -0.00154
O15 0.00014 0.00237 0.00119
O16 -0.00202 -0.00399 -0.00233
O17 -0.00092 0.00172 -0.00326
O18 0.00036 0.00252 0.00262
O19 0.00501 0.00051 -0.00514
O20 0.00535 0.05650 -0.11881
O21 0.01396 0.00155 -0.03144
O22 0.01359 0.02074 -0.00231
O23 -0.01082 0.01653 0.00450
O24 0.03784 0.03270 -0.02248
O25 -0.00056 -0.00494 0.00500
O26 0.00064 0.00412 0.00850
O27 0.00131 -0.00198 0.00549
O28 -0.01068 -0.00990 0.01518
O29 0.01007 -0.01091 0.01768
O30 -0.00037 -0.00203 0.00480
O31 -0.00010 -0.00422 0.00495
O32 0.00061 0.00117 0.00751
O33 0.00073 -0.00346 0.00390
O34 -0.00980 -0.00807 0.01849
O35 0.01059 -0.00953 0.01416
O36 -0.00052 -0.00210 0.00453
K1 -0.00058 0.00219 -0.00172
K2 -0.00751 0.01304 -0.00143
K3 -0.00039 -0.00145 -0.00193
K4 -0.00004 -0.00202 -0.00266
Ag1 0.01123 -0.00198 0.00246
Ag2 0.01273 0.01608 -0.00534
Sb1 -0.00291 -0.02161 -0.07398
Sb2 -0.14966 -0.21673 0.42578
Sb3 -0.00041 0.00157 0.02455
Sb4 0.00666 -0.01888 0.00407
Sb5 0.00332 0.00903 0.00468
Sb6 -0.00007 0.00228 -0.00650
Sb7 -0.00042 -0.00192 0.02417
Sb8 0.00823 -0.02086 0.00742
Sb9 -0.00421 -0.02419 -0.07988
Sb10 -0.00080 0.00160 -0.00802
Sb11 0.00326 0.01656 -0.01954
Sb12 -0.00243 0.01634 -0.02149
Hg1 0.00559 -0.00139 0.00002
Hg2 -0.01082 0.01005 0.00828
Hg3 -0.00211 0.00188 0.00431
Hg4 -0.00172 0.00096 -0.00418
Tl1 0.02231 0.01700 -0.00373
Tl2 -0.00165 -0.00400 -0.00628

Sb3 moved by 0.01500 0.00000 0.00000
O1 0.17513 -0.05742 -0.00176
O2 -0.00136 -0.00453 0.00130
O3 -0.02304 -0.00780 -0.00349
O4 0.03046 0.01408 -0.00986
O5 -0.02536 -0.00729 0.00081
O6 0.02802 0.01302 0.01023
O7 0.09093 -0.01942 -0.00237
O8 -0.00241 -0.00322 0.00177
O9 -0.02191 -0.00148 -0.00006
O10 0.03283 0.02220 -0.01449
O11 -0.02097 -0.00129 0.00074
O12 0.03333 0.02120 0.01685
O13 -0.00031 -0.00015 -0.00001
O14 -0.00116 0.00156 0.00073
O15 0.00153 0.00012 0.00130
O16 -0.00101 -0.00136 0.00077
O17 0.00226 -0.00567 0.00170
O18 -0.00003 0.00065 0.00120
O19 -0.00102 -0.00130 -0.00132
O20 -0.00079 -0.00148 -0.00243
O21 0.00436 -0.00439 0.00027
O22 0.00053 0.00115 0.00007
O23 0.00081 -0.00104 0.00102
O24 0.00048 -0.00168 -0.00269
O25 -0.00037 -0.00114 -0.00082
O26 -0.00124 0.00252 -0.00088
O27 0.00240 -0.00543 -0.00200
O28 -0.00033 0.00049 -0.00144
O29 0.00040 -0.00006 -0.00154
O30 -0.00104 -0.00143 -0.00130
O31 -0.00018 -0.00167 -0.00003
O32 -0.00020 -0.00039 0.00230
O33 -0.00022 -0.00070 -0.00083
O34 -0.00109 -0.00065 0.00347
O35 0.00271 -0.00510 -0.00042
O36 -0.00009 0.00017 0.00032
K1 -0.00071 0.00052 -0.00055
K2 0.00252 0.00050 0.00126
K3 -0.00060 -0.00046 0.00012
K4 0.00148 -0.00026 -0.00127
Ag1 -0.00002 -0.00579 -0.00541
Ag2 0.00160 -0.00011 -0.00160
Sb1 0.01438 0.01798 -0.01357
Sb2 0.01280 0.02224 0.01307
Sb3 -0.49704 -0.00306 -0.00160
Sb4 0.15134 0.02730 -0.00064
Sb5 0.01249 0.01910 -0.01765
Sb6 -0.00066 -0.00041 -0.00173
Sb7 0.00319 -0.00054 -0.00002
Sb8 -0.00271 0.00032 0.00086
Sb9 -0.00082 -0.00045 0.00265
Sb10 0.01314 0.01733 0.01501
Sb11 0.00164 0.00263 0.00125
Sb12 -0.00110 0.00333 -0.00005
Hg1 0.00704 -0.02001 0.01246
Hg2 -0.00613 0.00331 0.00059
Hg3 -0.00189 -0.00622 0.00629
Hg4 -0.00304 -0.00455 -0.00563
Tl1 -0.00390 -0.00633 -0.00420
Tl2 -0.00499 -0.00744 0.00321

Sb3 moved by -0.01500 0.00000 0.00000
O1 -0.15613 0.05229 -0.00018
O2 0.00250 0.00453 0.00088
O3 0.02116 0.00690 0.00309
O4 -0.03076 -0.01559 0.00970
O5 0.02592 0.00764 -0.00154
O6 -0.03442 -0.01505 -0.00774
O7 -0.10400 0.02530 0.00299
O8 0.00369 0.00275 0.00130
O9 0.02160 0.00267 0.00122
O10 -0.03069 -0.01864 0.01757
O11 0.02151 0.00200 -0.00034
O12 -0.03087 -0.02194 -0.01816
O13 -0.00005 0.00059 -0.00041
O14 0.00164 0.00026 -0.00155
O15 0.00150 0.00003 -0.00063
O16 0.00169 0.00117 -0.00142
O17 -0.00117 0.00305 -0.00367
O18 -0.00068 0.00053 0.00176
O19 -0.00122 -0.00057 0.00022
O20 -0.00018 0.00017 0.00236
O21 -0.00084 0.00556 0.00356
O22 0.00131 0.00154 0.00096
O23 0.00050 -0.00125 0.00165
O24 0.00333 0.00139 -0.00018
O25 -0.00031 -0.00045 0.00005
O26 0.00150 0.00144 0.00164
O27 -0.00142 0.00408 0.00351
O28 -0.00092 0.00046 -0.00184
O29 0.00037 -0.00003 0.00042
O30 0.00179 0.00105 0.00099
O31 -0.00017 -0.00067 -0.00166
O32 0.00067 0.00081 -0.00220
O33 -0.00044 -0.00111 -0.00158
O34 0.00048 0.00243 0.00093
O35 -0.00136 0.00525 -0.00479
O36 0.00071 0.00046 -0.00057
K1 -0.00055 0.00065 -0.00064
K2 -0.00165 0.00113 -0.00285
K3 -0.00037 -0.00042 0.00029
K4 -0.00276 0.00011 0.00230
Ag1 -0.00188 0.00724 0.00412
Ag2 -0.00308 -0.00159 -0.00109
Sb1 -0.01249 -0.01803 0.01397
Sb2 -0.01004 -0.01929 -0.01636
Sb3 0.49253 0.00175 0.00157
Sb4 -0.15356 -0.02876 0.00306
Sb5 -0.01609 -0.01437 0.01392
Sb6 -0.00038 -0.00018 0.00429
Sb7 -0.00007 -0.00300 -0.00048
Sb8 0.00142 -0.00386 0.00245
Sb9 -0.00058 -0.00083 -0.00366
Sb10 -0.01530 -0.01710 -0.01662
Sb11 -0.00195 -0.00011 0.00153
Sb12 0.00346 -0.00168 -0.00098
Hg1 -0.00854 0.01927 -0.01064
Hg2 0.00264 0.00042 0.00205
Hg3 0.00163 0.00536 -0.00377
Hg4 0.00055 0.00405 0.00311
Tl1 0.00545 0.00481 0.00342
Tl2 0.00542 0.00535 -0.00535

Sb3 moved by -0.00003 0.01500 0.00000
O1 -0.05199 0.05308 -0.00061
O2 -0.00777 -0.01502 0.00128
O3 -0.00725 0.00931 0.00288
O4 0.02208 0.08425 -0.05920
O5 -0.00582 0.00799 -0.00254
O6 0.01872 0.08546 0.06130
O7 -0.03330 0.04605 0.00058
O8 -0.00624 -0.01894 0.00195
O9 -0.00622 0.00913 0.00254
O10 0.01448 0.07528 -0.05253
O11 -0.00601 0.00871 -0.00148
O12 0.01535 0.07449 0.05471
O13 -0.00012 -0.00269 -0.00094
O14 -0.00400 0.00043 0.01609
O15 0.00063 0.00033 0.00387
O16 -0.00132 -0.00464 0.00367
O17 0.00395 -0.01524 0.00470
O18 -0.00025 -0.00031 0.00455
O19 -0.00124 -0.00488 0.00209
O20 -0.00400 -0.00370 -0.01627
O21 0.00573 -0.01296 -0.00497
O22 0.00059 0.00119 -0.00117
O23 0.00051 -0.00116 -0.00162
O24 -0.00066 -0.00520 -0.00441
O25 -0.00051 -0.00301 -0.00032
O26 -0.00409 0.00146 -0.01575
O27 0.00400 -0.01410 -0.00555
O28 -0.00061 -0.00034 -0.00495
O29 -0.00052 0.00042 -0.00439
O30 -0.00142 -0.00458 -0.00397
O31 -0.00009 -0.00500 -0.00366
O32 -0.00310 -0.00288 0.01625
O33 -0.00036 -0.00098 0.00160
O34 -0.00281 -0.00432 0.00558
O35 0.00535 -0.01311 0.00428
O36 -0.00008 0.00025 0.00121
K1 -0.00085 0.00068 -0.00207
K2 0.00109 -0.00230 -0.00149
K3 -0.00077 -0.00043 0.00196
K4 0.00004 -0.00314 0.00135
Ag1 -0.00728 0.00771 0.00397
Ag2 0.00057 0.00591 -0.00133
Sb1 0.03396 0.03693 -0.02490
Sb2 0.03569 0.03775 0.02317
Sb3 -0.00131 -0.48770 -0.00153
Sb4 -0.02885 -0.04607 0.00024
Sb5 0.03407 0.03897 -0.02710
Sb6 -0.00073 0.00346 -0.01371
Sb7 0.00121 0.00581 -0.00182
Sb8 -0.00160 0.00917 0.00117
Sb9 -0.00066 0.00281 0.01478
Sb10 0.03459 0.03613 0.02402
Sb11 0.00006 0.00855 0.00331
Sb12 -0.00030 0.01176 0.00055
Hg1 -0.00921 0.01237 -0.00337
Hg2 -0.00397 0.01444 0.00100
Hg3 -0.00611 0.00960 -0.00333
Hg4 -0.00650 0.00884 0.00299
Tl1 -0.00672 -0.01759 0.00640
Tl2 -0.00799 -0.01844 -0.00910

Sb3 moved by 0.00003 -0.01500 0.00000
O1 0.05368 -0.05053 -0.00124
O2 0.00874 0.01494 0.00089
O3 0.00540 -0.00999 -0.00318
O4 -0.02014 -0.08054 0.05271
O5 0.00646 -0.00739 0.00173
O6 -0.02291 -0.08216 -0.05237
O7 0.03221 -0.04548 0.00005
O8 0.00772 0.01851 0.00111
O9 0.00589 -0.00816 -0.00149
O10 -0.01441 -0.07560 0.06134
O11 0.00653 -0.00823 0.00200
O12 -0.01502 -0.07901 -0.06170
O13 -0.00023 0.00314 0.00050
O14 0.00449 0.00136 -0.01684
O15 0.00241 -0.00019 -0.00323
O16 0.00198 0.00442 -0.00436
O17 -0.00286 0.01262 -0.00674
O18 -0.00047 0.00147 -0.00161
O19 -0.00101 0.00303 -0.00323
O20 0.00301 0.00242 0.01623
O21 -0.00222 0.01412 0.00873
O22 0.00126 0.00152 0.00219
O23 0.00080 -0.00110 0.00426
O24 0.00445 0.00494 0.00151
O25 -0.00017 0.00142 -0.00042
O26 0.00435 0.00249 0.01644
O27 -0.00301 0.01275 0.00711
O28 -0.00065 0.00127 0.00169
O29 0.00131 -0.00054 0.00330
O30 0.00215 0.00417 0.00370
O31 -0.00027 0.00266 0.00201
O32 0.00355 0.00332 -0.01617
O33 -0.00030 -0.00081 -0.00397
O34 0.00220 0.00612 -0.00114
O35 -0.00401 0.01326 -0.00943
O36 0.00070 0.00040 -0.00144
K1 -0.00041 0.00050 0.00088
K2 -0.00023 0.00394 -0.00018
K3 -0.00019 -0.00044 -0.00155
K4 -0.00134 0.00298 -0.00026
Ag1 0.00527 -0.00632 -0.00526
Ag2 -0.00205 -0.00762 -0.00135
Sb1 -0.03161 -0.03700 0.02494
Sb2 -0.03243 -0.03485 -0.02611
Sb3 0.00227 0.48124 0.00121
Sb4 0.02642 0.04455 0.00219
Sb5 -0.03815 -0.03402 0.02369
Sb6 -0.00032 -0.00405 0.01625
Sb7 0.00193 -0.00936 0.00137
Sb8 0.00029 -0.01271 0.00225
Sb9 -0.00074 -0.00409 -0.01578
Sb10 -0.03723 -0.03569 -0.02594
Sb11 -0.00036 -0.00603 -0.00060
Sb12 0.00264 -0.01012 -0.00169
Hg1 0.00759 -0.01327 0.00518
Hg2 0.00044 -0.01071 0.00166
Hg3 0.00594 -0.01049 0.00591
Hg4 0.00409 -0.00937 -0.00558
Tl1 0.00822 0.01603 -0.00717
Tl2 0.00835 0.01629 0.00695

Sb3 moved by -0.00432 -0.00612 0.01300
O1 -0.02698 -0.00396 0.02232
O2 0.00451 0.00720 0.02257
O3 -0.00338 0.00087 0.00650
O4 -0.02795 -0.08155 0.09365
O5 0.02270 -0.00214 0.00703
O6 -0.00821 0.01086 0.04951
O7 -0.01496 -0.01259 0.02535
O8 0.00449 0.00866 0.02433
O9 -0.00429 0.00156 0.00740
O10 -0.02575 -0.09215 0.12531
O11 0.02133 -0.00609 0.00827
O12 -0.00395 0.01427 0.06168
O13 0.00227 0.00012 -0.00236
O14 0.00664 0.00554 -0.02087
O15 0.00219 -0.00030 -0.00627
O16 0.00312 0.00340 -0.00144
O17 -0.00358 0.01616 -0.00659
O18 0.00154 0.00155 -0.00584
O19 -0.00352 0.00034 -0.00304
O20 -0.00299 -0.00369 -0.00596
O21 0.00141 -0.00292 0.00192
O22 0.00120 -0.00021 -0.00353
O23 -0.00014 -0.00190 -0.00215
O24 0.00255 0.00073 0.00096
O25 -0.00293 0.00077 -0.00197
O26 -0.00198 -0.00276 -0.00602
O27 0.00138 -0.00464 0.00033
O28 -0.00287 -0.00003 -0.00661
O29 0.00033 -0.00004 -0.00368
O30 -0.00037 0.00051 0.00243
O31 0.00260 0.00083 -0.00168
O32 0.00588 0.00626 -0.02055
O33 0.00046 -0.00016 -0.00735
O34 0.00242 0.00471 0.00123
O35 -0.00375 0.01688 -0.01000
O36 0.00058 0.00222 -0.00573
K1 0.00054 -0.00107 0.00304
K2 0.00054 0.00148 0.00198
K3 -0.00137 0.00119 0.00267
K4 -0.00244 0.00181 0.00372
Ag1 -0.00371 0.00404 -0.00133
Ag2 -0.00167 -0.00400 -0.00316
Sb1 -0.04761 -0.05495 0.01620
Sb2 0.01510 0.01574 -0.01377
Sb3 0.14315 0.19579 -0.44469
Sb4 -0.03287 0.00869 -0.02306
Sb5 -0.05475 -0.05429 0.01548
Sb6 -0.00296 -0.00971 0.02623
Sb7 0.00043 -0.00348 0.00649
Sb8 0.00123 -0.00537 0.01288
Sb9 0.00180 0.00571 0.01025
Sb10 0.01402 0.01761 -0.01250
Sb11 -0.00045 -0.00321 0.00667
Sb12 0.00220 -0.00530 0.01019
Hg1 0.00404 -0.00451 -0.00440
Hg2 -0.00079 -0.00364 -0.00412
Hg3 0.00829 -0.00845 -0.00098
Hg4 -0.00382 0.00252 -0.00475
Tl1 -0.00145 0.01175 0.02703
Tl2 0.01257 0.00335 0.03077

Sb3 moved by 0.00432 0.00612 -0.01300
O1 0.02644 0.00620 -0.02395
O2 -0.00349 -0.00727 -0.02048
O3 0.00164 -0.00156 -0.00679
O4 0.03141 0.09206 -0.10524
O5 -0.02221 0.00266 -0.00788
O6 0.00232 -0.01207 -0.04697
O7 0.01580 0.01302 -0.02475
O8 -0.00307 -0.00906 -0.02117
O9 0.00388 -0.00055 -0.00637
O10 0.02370 0.08407 -0.10927
O11 -0.02066 0.00661 -0.00771
O12 0.00560 -0.01619 -0.06339
O13 -0.00263 0.00033 0.00195
O14 -0.00614 -0.00370 0.02012
O15 0.00084 0.00046 0.00695
O16 -0.00242 -0.00359 0.00081
O17 0.00467 -0.01878 0.00461
O18 -0.00228 -0.00038 0.00885
O19 0.00127 -0.00221 0.00197
O20 0.00199 0.00239 0.00596
O21 0.00210 0.00409 0.00191
O22 0.00065 0.00291 0.00460
O23 0.00145 -0.00039 0.00483
O24 0.00125 -0.00098 -0.00380
O25 0.00225 -0.00238 0.00119
O26 0.00227 0.00676 0.00671
O27 -0.00039 0.00329 0.00117
O28 0.00159 0.00097 0.00328
O29 0.00045 -0.00006 0.00256
O30 0.00113 -0.00092 -0.00275
O31 -0.00295 -0.00318 -0.00004
O32 -0.00545 -0.00590 0.02065
O33 -0.00111 -0.00165 0.00495
O34 -0.00307 -0.00293 0.00315
O35 0.00508 -0.01675 0.00479
O36 0.00003 -0.00158 0.00547
K1 -0.00180 0.00225 -0.00424
K2 0.00032 0.00017 -0.00364
K3 0.00041 -0.00206 -0.00226
K4 0.00118 -0.00200 -0.00265
Ag1 0.00178 -0.00270 -0.00004
Ag2 0.00019 0.00230 0.00047
Sb1 0.05014 0.05550 -0.01613
Sb2 -0.01214 -0.01317 0.01038
Sb3 -0.14081 -0.19899 0.44319
Sb4 0.03043 -0.01015 0.02551
Sb5 0.05043 0.05853 -0.01886
Sb6 0.00192 0.00913 -0.02370
Sb7 0.00268 -0.00008 -0.00707
Sb8 -0.00252 0.00181 -0.00959
Sb9 -0.00320 -0.00700 -0.01127
Sb10 -0.01638 -0.01700 0.01102
Sb11 0.00014 0.00574 -0.00382
Sb12 0.00015 0.00699 -0.01120
Hg1 -0.00552 0.00356 0.00633
Hg2 -0.00273 0.00735 0.00677
Hg3 -0.00849 0.00761 0.00345
Hg4 0.00135 -0.00298 0.00227
Tl1 0.00295 -0.01311 -0.02741
Tl2 -0.01237 -0.00547 -0.03340

Sb4 moved by 0.01500 0.00000 0.00000
O1 0.15217 0.05135 0.00052
O2 -0.00167 0.00391 0.00041
O3 0.03356 -0.00990 -0.00904
O4 -0.01991 0.00674 -0.00504
O5 0.03969 -0.00385 0.00676
O6 -0.02360 0.00631 0.00578
O7 0.12085 0.02783 0.00224
O8 -0.00205 0.00354 0.00133
O9 0.03113 -0.02058 -0.01850
O10 -0.01993 0.00313 0.00099
O11 0.03175 -0.02137 0.01939
O12 -0.01991 0.00186 0.00038
O13 -0.00011 0.00094 -0.00022
O14 -0.00088 0.00063 -0.00174
O15 0.00126 0.00024 -0.00012
O16 0.00205 0.00524 -0.00261
O17 -0.00110 -0.00028 -0.00271
O18 -0.00066 0.00050 0.00147
O19 -0.00125 -0.00053 0.00038
O20 -0.00195 -0.00027 0.00197
O21 -0.00050 0.00224 0.00275
O22 0.00097 0.00146 0.00151
O23 0.00053 -0.00111 0.00166
O24 0.00290 0.00504 0.00110
O25 -0.00051 -0.00027 -0.00005
O26 -0.00099 0.00189 0.00193
O27 -0.00126 0.00069 0.00223
O28 -0.00091 0.00039 -0.00139
O29 0.00015 0.00013 0.00002
O30 0.00218 0.00497 0.00224
O31 -0.00015 -0.00066 -0.00181
O32 -0.00093 0.00022 -0.00125
O33 -0.00035 -0.00109 -0.00148
O34 -0.00009 0.00586 -0.00041
O35 -0.00091 0.00187 -0.00382
O36 0.00032 0.00030 -0.00104
K1 -0.00078 0.00071 -0.00063
K2 -0.00323 0.00252 -0.00397
K3 -0.00064 -0.00042 0.00024
K4 -0.00426 0.00135 0.00315
Ag1 -0.00459 0.00744 0.00494
Ag2 -0.00349 -0.00177 -0.00105
Sb1 0.00903 -0.01461 0.01331
Sb2 0.01351 -0.01847 -0.01618
Sb3 0.15289 -0.02904 0.00109
Sb4 -0.50084 -0.01131 0.00876
Sb5 0.01338 -0.01630 0.01443
Sb6 -0.00013 -0.00012 0.00405
Sb7 -0.00066 -0.00477 -0.00080
Sb8 0.00074 -0.00285 0.00187
Sb9 -0.00031 -0.00101 -0.00385
Sb10 0.01387 -0.01891 -0.01712
Sb11 -0.00258 -0.00175 0.00171
Sb12 0.00273 -0.00033 -0.00053
Hg1 -0.01145 0.02136 -0.01255
Hg2 0.00198 0.00006 0.00182
Hg3 -0.00083 0.00528 -0.00368
Hg4 -0.00166 0.00401 0.00301
Tl1 0.00391 0.00079 0.00154
Tl2 0.00359 0.00077 -0.00343

Sb4 moved by -0.01500 0.00000 0.00000
O1 -0.16911 -0.05670 -0.00253
O2 0.00269 -0.00393 0.00176
O3 -0.03501 0.00866 0.00826
O4 0.02019 -0.00788 0.00454
O5 -0.03876 0.00383 -0.00707
O6 0.01776 -0.00793 -0.00292
O7 -0.10688 -0.02185 -0.00167
O8 0.00347 -0.00403 0.00173
O9 -0.03210 0.02208 0.01999
O10 0.02149 0.00018 0.00236
O11 -0.03189 0.02239 -0.01932
O12 0.02179 -0.00283 -0.00192
O13 -0.00020 -0.00050 -0.00020
O14 0.00144 0.00120 0.00093
O15 0.00177 -0.00007 0.00079
O16 -0.00137 -0.00551 0.00201
O17 0.00219 -0.00227 0.00072
O18 -0.00005 0.00069 0.00151
O19 -0.00103 -0.00134 -0.00147
O20 0.00091 -0.00104 -0.00206
O21 0.00402 -0.00116 0.00105
O22 0.00087 0.00122 -0.00046
O23 0.00079 -0.00117 0.00101
O24 0.00091 -0.00526 -0.00393
O25 -0.00013 -0.00133 -0.00072
O26 0.00133 0.00208 -0.00119
O27 0.00224 -0.00196 -0.00071
O28 -0.00034 0.00056 -0.00191
O29 0.00063 -0.00023 -0.00113
O30 -0.00144 -0.00544 -0.00259
O31 -0.00024 -0.00168 0.00011
O32 0.00132 0.00019 0.00139
O33 -0.00029 -0.00072 -0.00093
O34 -0.00053 -0.00400 0.00477
O35 0.00227 -0.00180 -0.00137
O36 0.00029 0.00033 0.00078
K1 -0.00048 0.00046 -0.00057
K2 0.00413 -0.00088 0.00228
K3 -0.00032 -0.00046 0.00017
K4 0.00299 -0.00151 -0.00203
Ag1 0.00259 -0.00601 -0.00623
Ag2 0.00202 0.00008 -0.00164
Sb1 -0.00672 0.01464 -0.01293
Sb2 -0.01030 0.02145 0.01291
Sb3 -0.15199 0.02564 -0.00135
Sb4 0.50293 0.01174 -0.00607
Sb5 -0.01745 0.02107 -0.01821
Sb6 -0.00091 -0.00047 -0.00150
Sb7 0.00378 0.00124 0.00022
Sb8 -0.00203 -0.00068 0.00148
Sb9 -0.00110 -0.00027 0.00285
Sb10 -0.01649 0.01916 0.01556
Sb11 0.00227 0.00428 0.00114
Sb12 -0.00038 0.00198 -0.00053
Hg1 0.00982 -0.02211 0.01434
Hg2 -0.00549 0.00367 0.00082
Hg3 0.00065 -0.00614 0.00618
Hg4 -0.00075 -0.00451 -0.00552
Tl1 -0.00244 -0.00230 -0.00216
Tl2 -0.00325 -0.00285 0.00113

Sb4 moved by -0.00003 0.01500 0.00000
O1 0.05355 0.05291 0.00039
O2 0.00836 -0.01385 0.00166
O3 -0.01417 0.07108 0.05474
O4 0.00684 0.01104 -0.00231
O5 -0.01189 0.05773 -0.04384
O6 0.00472 0.01105 0.00419
O7 0.03372 0.04958 0.00022
O8 0.01156 -0.02175 0.00192
O9 -0.01561 0.08180 0.06845
O10 0.00843 0.01067 0.00072
O11 -0.01593 0.08346 -0.06886
O12 0.00867 0.00904 0.00077
O13 -0.00048 -0.00363 -0.00159
O14 0.00492 -0.00045 0.01680
O15 0.00148 -0.00056 0.00238
O16 -0.00410 -0.01504 0.00663
O17 0.00231 -0.00707 0.00249
O18 0.00002 0.00014 0.00526
O19 -0.00115 -0.00504 0.00149
O20 0.00376 -0.00227 -0.01514
O21 0.00377 -0.00409 -0.00267
O22 0.00176 0.00179 -0.00299
O23 0.00055 -0.00180 -0.00160
O24 -0.00102 -0.01592 -0.00886
O25 -0.00065 -0.00383 0.00042
O26 0.00451 0.00028 -0.01688
O27 0.00228 -0.00600 -0.00262
O28 -0.00034 0.00007 -0.00596
O29 0.00031 -0.00049 -0.00301
O30 -0.00412 -0.01492 -0.00724
O31 -0.00008 -0.00518 -0.00305
O32 0.00432 -0.00080 0.01372
O33 -0.00048 -0.00131 0.00140
O34 -0.00338 -0.01528 0.01005
O35 0.00289 -0.00441 0.00195
O36 0.00123 0.00107 0.00297
K1 -0.00024 0.00044 -0.00215
K2 0.00276 -0.00751 -0.00245
K3 -0.00011 -0.00050 0.00205
K4 0.00153 -0.00823 0.00250
Ag1 0.00898 0.01198 0.00499
Ag2 0.00192 0.00702 -0.00139
Sb1 -0.03675 0.02972 -0.02352
Sb2 -0.03720 0.03597 0.02287
Sb3 0.02830 -0.04688 -0.00124
Sb4 -0.01208 -0.49996 -0.00931
Sb5 -0.04201 0.04389 -0.03009
Sb6 -0.00038 0.00334 -0.01377
Sb7 0.00257 0.01116 0.00004
Sb8 -0.00005 0.00658 0.00252
Sb9 -0.00036 0.00340 0.01564
Sb10 -0.04070 0.04127 0.02714
Sb11 0.00135 0.01397 0.00151
Sb12 0.00143 0.00868 -0.00084
Hg1 0.02181 0.02863 -0.00699
Hg2 -0.00211 0.01505 0.00200
Hg3 0.00557 0.00901 -0.00290
Hg4 0.00359 0.00793 0.00256
Tl1 -0.00203 -0.00656 0.00075
Tl2 -0.00227 -0.00646 -0.00193

Sb4 moved by 0.00003 -0.01500 0.00000
O1 -0.05397 -0.05051 -0.00225
O2 -0.00721 0.01379 0.00051
O3 0.01079 -0.06742 -0.04963
O4 -0.00664 -0.01194 0.00167
O5 0.01119 -0.05302 0.03818
O6 -0.01063 -0.01245 -0.00120
O7 -0.03283 -0.04920 0.00042
O8 -0.01031 0.02129 0.00115
O9 0.01713 -0.08520 -0.07370
O10 -0.00684 -0.00759 0.00275
O11 0.01835 -0.08753 0.07581
O12 -0.00677 -0.01022 -0.00242
O13 0.00016 0.00407 0.00115
O14 -0.00437 0.00226 -0.01754
O15 0.00156 0.00070 -0.00172
O16 0.00476 0.01478 -0.00730
O17 -0.00121 0.00449 -0.00452
O18 -0.00074 0.00104 -0.00232
O19 -0.00113 0.00319 -0.00262
O20 -0.00479 0.00097 0.01510
O21 -0.00025 0.00521 0.00643
O22 0.00009 0.00091 0.00401
O23 0.00075 -0.00047 0.00425
O24 0.00485 0.01571 0.00599
O25 0.00001 0.00223 -0.00117
O26 -0.00419 0.00368 0.01756
O27 -0.00129 0.00469 0.00419
O28 -0.00092 0.00087 0.00271
O29 0.00048 0.00037 0.00192
O30 0.00485 0.01447 0.00696
O31 -0.00031 0.00285 0.00138
O32 -0.00390 0.00122 -0.01361
O33 -0.00018 -0.00048 -0.00378
O34 0.00276 0.01717 -0.00567
O35 -0.00156 0.00451 -0.00709
O36 -0.00061 -0.00043 -0.00320
K1 -0.00102 0.00073 0.00096
K2 -0.00189 0.00915 0.00072
K3 -0.00085 -0.00037 -0.00165
K4 -0.00282 0.00807 -0.00135
Ag1 -0.01084 -0.01055 -0.00625
Ag2 -0.00339 -0.00872 -0.00130
Sb1 0.03869 -0.02983 0.02368
Sb2 0.03999 -0.03312 -0.02588
Sb3 -0.02717 0.04353 0.00100
Sb4 0.00856 0.49832 0.01110
Sb5 0.03844 -0.03898 0.02667
Sb6 -0.00065 -0.00392 0.01631
Sb7 0.00056 -0.01471 -0.00052
Sb8 -0.00126 -0.01011 0.00089
Sb9 -0.00104 -0.00468 -0.01664
Sb10 0.03857 -0.04088 -0.02906
Sb11 -0.00166 -0.01146 0.00125
Sb12 0.00092 -0.00703 -0.00029
Hg1 -0.02305 -0.02924 0.00867
Hg2 -0.00139 -0.01128 0.00067
Hg3 -0.00582 -0.00989 0.00547
Hg4 -0.00607 -0.00845 -0.00513
Tl1 0.00351 0.00503 -0.00148
Tl2 0.00261 0.00436 -0.00025

Sb4 moved by -0.00432 -0.00612 0.01300
O1 -0.06694 -0.03467 0.02024
O2 -0.00135 0.00344 0.02206
O3 -0.01219 0.01184 0.05326
O4 -0.00686 -0.01026 0.00823
O5 0.00002 -0.04265 0.07365
O6 0.01179 -0.00388 0.00595
O7 -0.04511 -0.02826 0.02615
O8 -0.00321 0.00834 0.02473
O9 -0.01443 0.03016 0.07346
O10 -0.00863 -0.00588 0.00933
O11 0.01165 -0.09193 0.12627
O12 0.01660 -0.00136 0.00481
O13 -0.00270 0.00082 -0.00203
O14 -0.00542 0.00520 -0.02021
O15 0.00128 0.00126 -0.00474
O16 0.00425 0.01492 -0.00634
O17 -0.00107 0.00194 0.00005
O18 -0.00010 0.00094 -0.00571
O19 0.00172 0.00028 -0.00288
O20 0.00176 -0.00455 -0.00644
O21 0.00362 0.00013 0.00549
O22 0.00122 0.00108 -0.00343
O23 0.00119 -0.00184 -0.00229
O24 0.00231 -0.00672 -0.00382
O25 0.00218 0.00036 -0.00292
O26 0.00264 -0.00081 -0.00665
O27 0.00208 0.00021 0.00267
O28 -0.00097 0.00048 -0.00609
O29 0.00064 -0.00087 -0.00452
O30 -0.00121 -0.00635 -0.00252
O31 -0.00281 0.00058 -0.00129
O32 -0.00420 0.00446 -0.01581
O33 -0.00068 0.00011 -0.00729
O34 0.00142 0.01730 -0.00540
O35 -0.00096 0.00246 -0.00379
O36 -0.00077 0.00003 -0.00643
K1 -0.00136 -0.00062 0.00270
K2 -0.00128 0.00313 0.01963
K3 0.00004 0.00075 0.00218
K4 0.00146 0.00299 0.01704
Ag1 0.00508 0.00136 -0.00365
Ag2 -0.00096 -0.00334 -0.00611
Sb1 0.04495 -0.03615 0.00671
Sb2 -0.02073 0.02756 -0.00541
Sb3 -0.05633 0.02380 -0.02525
Sb4 0.15313 0.19887 -0.42516
Sb5 0.04564 -0.04726 0.00910
Sb6 0.00017 -0.00849 0.02354
Sb7 0.00149 -0.00490 0.01153
Sb8 -0.00082 -0.00431 0.00555
Sb9 -0.00182 0.00475 0.01150
Sb10 -0.02431 0.02641 -0.00150
Sb11 -0.00025 -0.00379 0.01378
Sb12 0.00073 -0.00242 0.00537
Hg1 -0.02199 -0.03053 0.00265
Hg2 -0.00435 -0.00426 -0.00228
Hg3 -0.00701 -0.01056 0.00159
Hg4 0.00103 -0.00076 -0.00698
Tl1 0.00288 0.00285 0.00341
Tl2 -0.00211 -0.00139 0.00427

Sb4 moved by 0.00432 0.00612 -0.01300
O1 0.06559 0.03613 -0.02292
O2 0.00245 -0.00347 -0.01996
O3 0.01026 -0.01128 -0.05286
O4 0.00709 0.00934 -0.00892
O5 -0.00152 0.04996 -0.08103
O6 -0.01772 0.00241 -0.00293
O7 0.04691 0.02935 -0.02496
O8 0.00453 -0.00884 -0.02159
O9 0.01436 -0.03130 -0.07360
O10 0.01020 0.00901 -0.00584
O11 -0.00739 0.08326 -0.11635
O12 -0.01470 0.00023 -0.00649
O13 0.00239 -0.00037 0.00162
O14 0.00592 -0.00336 0.01945
O15 0.00175 -0.00111 0.00543
O16 -0.00360 -0.01519 0.00575
O17 0.00215 -0.00450 -0.00203
O18 -0.00062 0.00025 0.00870
O19 -0.00400 -0.00214 0.00180
O20 -0.00278 0.00321 0.00641
O21 -0.00010 0.00099 -0.00168
O22 0.00062 0.00161 0.00449
O23 0.00011 -0.00043 0.00498
O24 0.00150 0.00654 0.00100
O25 -0.00281 -0.00196 0.00214
O26 -0.00234 0.00481 0.00734
O27 -0.00109 -0.00151 -0.00115
O28 -0.00028 0.00048 0.00281
O29 0.00014 0.00076 0.00339
O30 0.00194 0.00588 0.00218
O31 0.00241 -0.00293 -0.00042
O32 0.00463 -0.00409 0.01594
O33 0.00002 -0.00191 0.00486
O34 -0.00204 -0.01543 0.00974
O35 0.00231 -0.00237 -0.00140
O36 0.00138 0.00058 0.00618
K1 0.00009 0.00179 -0.00389
K2 0.00214 -0.00145 -0.02093
K3 -0.00100 -0.00164 -0.00178
K4 -0.00281 -0.00322 -0.01621
Ag1 -0.00707 -0.00005 0.00228
Ag2 -0.00052 0.00164 0.00342
Sb1 -0.04312 0.03630 -0.00635
Sb2 0.02378 -0.02483 0.00200
Sb3 0.05745 -0.02714 0.02499
Sb4 -0.15726 -0.19726 0.42539
Sb5 -0.04911 0.05184 -0.01275
Sb6 -0.00119 0.00792 -0.02101
Sb7 0.00163 0.00132 -0.01213
Sb8 -0.00048 0.00076 -0.00225
Sb9 0.00041 -0.00604 -0.01251
Sb10 0.02191 -0.02594 0.00003
Sb11 -0.00006 0.00635 -0.01093
Sb12 0.00163 0.00408 -0.00639
Hg1 0.02069 0.03000 -0.00078
Hg2 0.00086 0.00802 0.00494
Hg3 0.00677 0.00966 0.00091
Hg4 -0.00345 0.00031 0.00446
Tl1 -0.00138 -0.00434 -0.00413
Tl2 0.00250 -0.00069 -0.00649

Sb5 moved by 0.01500 0.00000 0.00000
O1 -0.02603 0.00073 -0.00125
O2 -0.00193 -0.00022 0.00079
O3 -0.00763 0.01081 0.00064
O4 0.00030 -0.00039 0.00005
O5 0.00081 0.00069 -0.00066
O6 -0.01016 -0.01195 0.00019
O7 0.02338 0.00130 -0.00028
O8 0.02400 -0.00363 -0.00051
O9 0.00313 -0.00287 -0.01237
O10 0.10572 0.06418 -0.00936
O11 0.11197 -0.07161 0.01404
O12 0.00376 0.00134 0.01027
O13 0.01990 -0.00100 -0.00010
O14 0.02436 0.00056 -0.00177
O15 0.00488 -0.00259 -0.00928
O16 0.07135 0.04602 -0.01362
O17 0.07274 -0.05242 0.01590
O18 0.00265 0.00343 0.01345
O19 -0.02760 -0.00133 -0.00038
O20 -0.00371 -0.00007 -0.00024
O21 -0.00553 0.01100 0.00257
O22 0.00077 0.00091 0.00100
O23 0.00048 -0.00128 0.00112
O24 -0.00520 -0.01120 -0.00222
O25 -0.00054 -0.00088 -0.00015
O26 0.00108 0.00180 0.00009
O27 -0.00019 -0.00055 -0.00119
O28 -0.00165 0.00037 -0.00225
O29 0.00034 0.00046 0.00013
O30 0.00030 -0.00033 0.00166
O31 0.00060 -0.00106 -0.00077
O32 0.00125 0.00036 0.00058
O33 0.00090 -0.00079 -0.00115
O34 0.00017 0.00097 0.00251
O35 0.00040 -0.00007 -0.00269
O36 0.00158 0.00100 0.00098
K1 0.00300 0.00069 -0.00040
K2 0.00530 -0.00690 -0.00862
K3 -0.00092 -0.00007 0.00044
K4 -0.00040 -0.00058 0.00150
Ag1 -0.00454 0.00092 -0.00090
Ag2 0.00249 0.00437 0.00775
Sb1 0.00186 -0.00027 0.00044
Sb2 0.02041 0.00164 -0.00134
Sb3 0.01496 0.03464 -0.03916
Sb4 0.01411 -0.04076 0.04199
Sb5 -0.49037 0.02268 -0.00116
Sb6 -0.01128 -0.00081 0.00042
Sb7 0.01395 0.03226 -0.03542
Sb8 0.01073 -0.03175 0.03460
Sb9 0.00162 -0.00045 -0.00087
Sb10 -0.01129 0.00193 -0.00105
Sb11 0.00003 0.00081 0.00205
Sb12 0.00115 0.00103 -0.00162
Hg1 -0.00206 -0.00162 0.00055
Hg2 -0.00209 -0.00585 -0.01151
Hg3 0.04928 -0.00093 0.00085
Hg4 -0.00115 -0.00026 -0.00106
Tl1 -0.00158 0.00754 0.00999
Tl2 0.00020 0.00007 -0.00320

Sb5 moved by -0.01500 0.00000 0.00000
O1 0.02675 0.00120 -0.00061
O2 0.00301 0.00024 0.00135
O3 0.00585 -0.01153 -0.00095
O4 -0.00020 -0.00063 -0.00061
O5 -0.00009 -0.00022 -0.00008
O6 0.00420 0.01051 0.00276
O7 -0.02340 -0.00068 0.00097
O8 -0.02273 0.00361 0.00490
O9 -0.00355 0.00393 0.01349
O10 -0.09765 -0.05416 0.01079
O11 -0.11844 0.07993 -0.01609
O12 -0.00177 -0.00244 -0.01184
O13 -0.02024 0.00152 -0.00037
O14 -0.02382 0.00075 -0.00056
O15 -0.00181 0.00273 0.00991
O16 -0.07583 -0.05223 0.01494
O17 -0.06722 0.04416 -0.01624
O18 -0.00340 -0.00226 -0.01053
O19 0.02530 -0.00046 -0.00071
O20 0.00271 -0.00125 0.00017
O21 0.00910 -0.00996 0.00122
O22 0.00107 0.00178 0.00004
O23 0.00084 -0.00100 0.00155
O24 0.00898 0.01088 -0.00066
O25 -0.00012 -0.00070 -0.00062
O26 -0.00078 0.00217 0.00070
O27 0.00126 -0.00077 0.00269
O28 0.00040 0.00059 -0.00103
O29 0.00043 -0.00055 -0.00125
O30 0.00037 -0.00010 -0.00200
O31 -0.00097 -0.00126 -0.00089
O32 -0.00082 0.00005 -0.00042
O33 -0.00160 -0.00098 -0.00121
O34 -0.00081 0.00084 0.00188
O35 0.00095 0.00018 -0.00249
O36 -0.00092 -0.00034 -0.00118
K1 -0.00426 0.00049 -0.00075
K2 -0.00445 0.00865 0.00702
K3 -0.00004 -0.00081 -0.00004
K4 -0.00089 0.00042 -0.00040
Ag1 0.00260 0.00044 -0.00045
Ag2 -0.00394 -0.00612 -0.01047
Sb1 0.00026 0.00002 0.00010
Sb2 -0.01742 0.00108 -0.00208
Sb3 -0.01362 -0.03763 0.03871
Sb4 -0.01672 0.03962 -0.03977
Sb5 0.48787 -0.02060 -0.00163
Sb6 0.01024 0.00029 0.00198
Sb7 -0.01098 -0.03610 0.03505
Sb8 -0.01189 0.02792 -0.03111
Sb9 -0.00303 -0.00085 -0.00015
Sb10 0.00891 -0.00147 -0.00022
Sb11 -0.00032 0.00169 0.00074
Sb12 0.00119 0.00059 0.00055
Hg1 0.00055 0.00072 0.00136
Hg2 -0.00153 0.00959 0.01414
Hg3 -0.04942 -0.00008 0.00161
Hg4 -0.00131 -0.00023 -0.00155
Tl1 0.00301 -0.00906 -0.01069
Tl2 0.00016 -0.00215 0.00100

Sb5 moved by -0.00003 0.01500 0.00000
O1 0.00098 -0.00306 0.00945
O2 0.00019 -0.00547 0.00037
O3 0.00410 -0.01615 -0.00369
O4 -0.00095 -0.00633 0.00535
O5 0.00144 -0.00629 0.00408
O6 -0.00800 -0.01612 -0.00203
O7 0.00036 -0.01908 0.01233
O8 -0.00187 0.05025 0.04326
O9 -0.00693 0.01354 0.01581
O10 0.06727 0.07983 -0.01250
O11 -0.08208 0.09480 -0.01954
O12 0.00711 0.01123 0.01233
O13 -0.00022 -0.01213 0.00659
O14 -0.00116 0.05003 0.03848
O15 -0.00597 0.01355 0.01240
O16 0.04993 0.07452 -0.02046
O17 -0.04970 0.07423 -0.02323
O18 0.00685 0.01380 0.01482
O19 -0.00096 -0.00827 0.01063
O20 -0.00174 -0.00783 -0.00246
O21 0.00680 -0.01520 -0.00339
O22 -0.00103 -0.00368 0.00489
O23 0.00236 -0.00647 0.00548
O24 -0.00345 -0.01572 -0.00605
O25 -0.00052 -0.00134 -0.00262
O26 0.00009 0.00302 0.00462
O27 0.00168 -0.00295 -0.00529
O28 -0.00199 -0.00066 -0.00604
O29 0.00009 -0.00138 -0.00342
O30 -0.00090 -0.00153 -0.00638
O31 0.00003 -0.00345 -0.00492
O32 0.00009 0.00089 0.00412
O33 0.00289 -0.00303 -0.00831
O34 -0.00140 -0.00066 0.00029
O35 0.00138 -0.00125 -0.00415
O36 -0.00319 -0.00208 -0.00738
K1 -0.00055 -0.00312 -0.00102
K2 -0.00620 0.00684 0.00851
K3 -0.00088 0.00175 0.00001
K4 -0.00087 0.00027 -0.00185
Ag1 -0.00087 0.00851 0.00243
Ag2 0.00539 0.00849 0.00756
Sb1 0.00120 0.00822 -0.00211
Sb2 0.00159 0.02752 0.00309
Sb3 0.01755 0.03484 -0.04253
Sb4 -0.02021 0.04079 -0.04291
Sb5 0.02095 -0.51373 -0.01324
Sb6 -0.00069 -0.02529 0.01762
Sb7 0.01570 0.03077 -0.03523
Sb8 -0.01446 0.03064 -0.03330
Sb9 0.00016 0.00864 -0.00079
Sb10 0.00060 -0.02629 0.01030
Sb11 -0.00063 0.00475 0.01032
Sb12 0.00142 0.00524 0.00771
Hg1 0.00047 0.00946 -0.00005
Hg2 -0.00768 0.02174 0.01745
Hg3 -0.00145 -0.01761 0.01277
Hg4 -0.00106 -0.00154 0.00141
Tl1 0.00884 0.01966 0.01585
Tl2 0.00016 -0.00008 -0.00543

Sb5 moved by 0.00003 -0.01500 0.00000
O1 -0.00026 0.00509 -0.01137
O2 0.00087 0.00545 0.00180
O3 -0.00582 0.01541 0.00338
O4 0.00102 0.00533 -0.00591
O5 -0.00069 0.00678 -0.00483
O6 0.00198 0.01469 0.00500
O7 -0.00039 0.01970 -0.01157
O8 0.00325 -0.05048 -0.04145
O9 0.00655 -0.01243 -0.01470
O10 -0.05983 -0.07271 0.01443
O11 0.07580 -0.08969 0.01808
O12 -0.00515 -0.01228 -0.01391
O13 -0.00011 0.01266 -0.00710
O14 0.00165 -0.04857 -0.03835
O15 0.00901 -0.01345 -0.01178
O16 -0.05477 -0.07902 0.02158
O17 0.05657 -0.08169 0.02302
O18 -0.00756 -0.01266 -0.01189
O19 -0.00134 0.00635 -0.01162
O20 0.00071 0.00650 0.00235
O21 -0.00328 0.01622 0.00719
O22 0.00289 0.00635 -0.00386
O23 -0.00106 0.00416 -0.00282
O24 0.00726 0.01538 0.00318
O25 -0.00015 -0.00026 0.00186
O26 0.00020 0.00095 -0.00386
O27 -0.00068 0.00160 0.00674
O28 0.00072 0.00162 0.00267
O29 0.00067 0.00131 0.00227
O30 0.00163 0.00108 0.00599
O31 -0.00039 0.00108 0.00318
O32 0.00034 -0.00047 -0.00395
O33 -0.00359 0.00127 0.00596
O34 0.00078 0.00243 0.00412
O35 -0.00004 0.00132 -0.00098
O36 0.00385 0.00277 0.00718
K1 -0.00070 0.00429 -0.00019
K2 0.00697 -0.00519 -0.01010
K3 -0.00009 -0.00264 0.00042
K4 -0.00043 -0.00044 0.00295
Ag1 -0.00108 -0.00713 -0.00378
Ag2 -0.00695 -0.01025 -0.01036
Sb1 0.00090 -0.00845 0.00263
Sb2 0.00140 -0.02476 -0.00653
Sb3 -0.01587 -0.03808 0.04202
Sb4 0.01723 -0.04216 0.04506
Sb5 -0.02413 0.51964 0.00961
Sb6 -0.00036 0.02482 -0.01513
Sb7 -0.01307 -0.03447 0.03492
Sb8 0.01366 -0.03437 0.03686
Sb9 -0.00154 -0.00991 -0.00017
Sb10 -0.00298 0.02666 -0.01165
Sb11 0.00030 -0.00221 -0.00748
Sb12 0.00094 -0.00356 -0.00875
Hg1 -0.00203 -0.01038 0.00190
Hg2 0.00431 -0.01816 -0.01502
Hg3 0.00126 0.01690 -0.01025
Hg4 -0.00139 0.00106 -0.00390
Tl1 -0.00719 -0.02100 -0.01638
Tl2 0.00020 -0.00201 0.00322

Sb5 moved by -0.00432 -0.00612 0.01300
O1 0.00624 0.00436 -0.00503
O2 0.00130 0.00301 0.00324
O3 -0.00330 0.00835 0.00520
O4 0.00198 0.00539 -0.00604
O5 -0.00338 0.00595 -0.00467
O6 0.00145 0.01393 0.00869
O7 -0.00593 0.01303 -0.00436
O8 -0.00513 0.00519 0.09789
O9 -0.00615 0.00602 -0.00808
O10 -0.06434 -0.05830 0.04382
O11 0.01926 -0.03743 0.03596
O12 0.00523 0.00472 -0.01593
O13 -0.00586 0.01059 -0.00202
O14 -0.00972 0.02093 0.12127
O15 -0.00554 0.00856 -0.00705
O16 -0.05357 -0.06271 0.04720
O17 0.01036 -0.03117 0.04043
O18 0.00626 0.00720 -0.01407
O19 0.00657 0.00431 -0.00311
O20 -0.00024 0.00197 0.00324
O21 -0.00022 0.00855 0.00751
O22 0.00398 0.00750 -0.00387
O23 -0.00242 0.00514 -0.00273
O24 0.00794 0.01440 0.00448
O25 -0.00026 -0.00324 -0.00409
O26 -0.00019 0.00222 -0.01018
O27 0.00927 -0.00812 -0.00907
O28 -0.00055 -0.00011 -0.00327
O29 0.00126 -0.00094 -0.00299
O30 -0.00755 -0.00775 -0.01068
O31 -0.00037 -0.00365 -0.00428
O32 0.00033 0.00065 -0.01161
O33 0.00566 -0.00947 -0.01276
O34 -0.00126 0.00111 -0.00185
O35 0.00105 0.00000 -0.00582
O36 -0.00613 -0.00937 -0.01243
K1 -0.00091 0.00258 0.00202
K2 -0.00462 0.00784 -0.00466
K3 -0.00043 -0.00218 0.00218
K4 0.00008 -0.00185 0.00533
Ag1 -0.00015 -0.00418 -0.00552
Ag2 0.00136 0.00245 -0.01128
Sb1 0.00175 -0.00540 0.00882
Sb2 -0.00278 -0.01407 -0.01223
Sb3 -0.02376 -0.04868 0.03057
Sb4 0.01596 -0.03055 0.01150
Sb5 0.12999 0.19695 -0.44206
Sb6 0.00094 -0.00102 0.06750
Sb7 -0.02044 -0.04680 0.02387
Sb8 0.01384 -0.02719 0.00386
Sb9 -0.00112 -0.00628 0.00736
Sb10 0.00129 0.00122 0.06059
Sb11 0.00244 0.01185 0.01474
Sb12 -0.00133 0.01124 0.01292
Hg1 0.00054 -0.00572 0.00405
Hg2 -0.01042 0.01559 -0.00981
Hg3 -0.01422 0.01290 -0.01259
Hg4 -0.00206 0.00210 -0.00164
Tl1 0.00884 0.00350 -0.01709
Tl2 -0.00082 -0.00514 0.00866

Sb5 moved by 0.00432 0.00612 -0.01300
O1 -0.00554 -0.00236 0.00311
O2 -0.00023 -0.00303 -0.00109
O3 0.00153 -0.00909 -0.00556
O4 -0.00191 -0.00645 0.00545
O5 0.00410 -0.00551 0.00390
O6 -0.00745 -0.01538 -0.00576
O7 0.00594 -0.01246 0.00500
O8 0.00639 -0.00905 -0.10141
O9 0.00586 -0.00501 0.00920
O10 0.07121 0.06583 -0.04086
O11 -0.01875 0.03751 -0.03490
O12 -0.00335 -0.00588 0.01448
O13 0.00547 -0.01003 0.00161
O14 0.01052 -0.01538 -0.11448
O15 0.00848 -0.00836 0.00768
O16 0.04923 0.05787 -0.04706
O17 -0.00932 0.02886 -0.04283
O18 -0.00689 -0.00594 0.01687
O19 -0.00880 -0.00621 0.00215
O20 -0.00076 -0.00327 -0.00332
O21 0.00375 -0.00749 -0.00370
O22 -0.00211 -0.00477 0.00492
O23 0.00372 -0.00741 0.00542
O24 -0.00413 -0.01471 -0.00733
O25 -0.00039 0.00165 0.00331
O26 0.00049 0.00177 0.01101
O27 -0.00828 0.00684 0.01055
O28 -0.00069 0.00109 -0.00002
O29 -0.00049 0.00086 0.00187
O30 0.00828 0.00736 0.01034
O31 -0.00001 0.00129 0.00255
O32 0.00009 -0.00026 0.01172
O33 -0.00633 0.00763 0.01034
O34 0.00061 0.00067 0.00623
O35 0.00031 0.00007 0.00063
O36 0.00677 0.00998 0.01220
K1 -0.00037 -0.00139 -0.00321
K2 0.00547 -0.00616 0.00296
K3 -0.00053 0.00127 -0.00177
K4 -0.00137 0.00169 -0.00423
Ag1 -0.00179 0.00553 0.00417
Ag2 -0.00283 -0.00413 0.00860
Sb1 0.00038 0.00523 -0.00824
Sb2 0.00577 0.01680 0.00880
Sb3 0.02547 0.04597 -0.03088
Sb4 -0.01869 0.02921 -0.00891
Sb5 -0.13423 -0.19179 0.43654
Sb6 -0.00184 0.00077 -0.06420
Sb7 0.02299 0.04261 -0.02435
Sb8 -0.01481 0.02345 -0.00065
Sb9 -0.00030 0.00493 -0.00841
Sb10 -0.00378 -0.00106 -0.06277
Sb11 -0.00277 -0.00932 -0.01191
Sb12 0.00369 -0.00957 -0.01394
Hg1 -0.00205 0.00486 -0.00214
Hg2 0.00687 -0.01181 0.01252
Hg3 0.01399 -0.01371 0.01512
Hg4 -0.00038 -0.00261 -0.00086
Tl1 -0.00738 -0.00509 0.01633
Tl2 0.00118 0.00307 -0.01086

Sb6 moved by 0.01500 0.00000 0.00000
O1 0.00076 0.00101 -0.00080
O2 0.00161 0.00010 0.00176
O3 -0.00079 0.00032 -0.00064
O4 0.00150 -0.00046 -0.00062
O5 0.00158 0.00023 0.00019
O6 -0.00416 -0.00070 0.00250
O7 0.00016 0.00045 0.00123
O8 0.00187 -0.00051 0.00214
O9 -0.00108 0.00073 0.00005
O10 0.00192 0.00170 0.00148
O11 0.00193 -0.00006 0.00083
O12 0.00114 -0.00171 0.00050
O13 0.02275 0.00051 0.00024
O14 0.02554 -0.00009 0.00074
O15 0.09493 -0.05502 -0.00626
O16 0.00277 0.00278 -0.01302
O17 0.00247 -0.00345 0.01271
O18 0.09041 0.05197 0.01403
O19 -0.02591 -0.00074 -0.00010
O20 -0.00393 0.00001 -0.00023
O21 0.00141 0.00096 0.00247
O22 -0.00771 -0.01100 0.00161
O23 -0.00859 0.01193 -0.00026
O24 0.00215 -0.00018 -0.00151
O25 -0.02742 -0.00077 -0.00055
O26 -0.00337 0.00097 0.00005
O27 0.00084 -0.00056 0.00118
O28 -0.00919 -0.01110 -0.00026
O29 -0.00849 0.01204 -0.00198
O30 0.00042 -0.00036 -0.00032
O31 0.01993 -0.00119 -0.00108
O32 0.02633 0.00251 -0.00340
O33 0.09538 -0.05926 -0.00824
O34 0.00220 0.00451 -0.01100
O35 0.00345 -0.00266 0.01094
O36 0.09751 0.06231 0.01103
K1 0.03893 0.00114 -0.00081
K2 0.00447 -0.00515 0.00635
K3 -0.00392 -0.00066 0.00037
K4 0.00021 -0.00642 0.00766
Ag1 -0.00148 0.00083 -0.00112
Ag2 -0.00007 -0.00033 0.00024
Sb1 -0.01035 -0.00039 -0.00036
Sb2 0.00377 0.00100 -0.00164
Sb3 0.00044 -0.00188 -0.00307
Sb4 -0.00083 -0.00061 0.00220
Sb5 -0.01267 0.00236 -0.00395
Sb6 -0.51048 0.00088 0.00514
Sb7 0.01330 0.03508 0.03921
Sb8 0.01370 -0.04153 -0.04048
Sb9 0.02169 -0.00157 0.00026
Sb10 0.00111 0.00105 -0.00152
Sb11 0.01632 0.03736 0.04199
Sb12 0.01764 -0.03710 -0.04173
Hg1 0.00155 -0.00164 0.00113
Hg2 -0.00143 0.00078 -0.00166
Hg3 0.00331 -0.00022 0.00085
Hg4 -0.00179 -0.00039 -0.00139
Tl1 0.00011 0.00472 -0.00896
Tl2 0.00620 0.00744 -0.01417

Sb6 moved by -0.01500 0.00000 0.00000
O1 -0.00002 0.00098 -0.00105
O2 -0.00054 -0.00011 0.00042
O3 -0.00098 -0.00110 0.00030
O4 -0.00149 -0.00062 0.00008
O5 -0.00080 0.00023 -0.00091
O6 -0.00183 -0.00079 0.00043
O7 -0.00020 0.00026 -0.00061
O8 -0.00051 0.00000 0.00092
O9 0.00069 0.00034 0.00103
O10 -0.00021 0.00150 0.00187
O11 -0.00154 0.00068 -0.00040
O12 0.00082 0.00063 -0.00213
O13 -0.02310 -0.00001 -0.00061
O14 -0.02501 0.00141 -0.00023
O15 -0.08625 0.04892 0.00486
O16 -0.00212 -0.00300 0.01243
O17 -0.00136 0.00087 -0.01469
O18 -0.09712 -0.05720 -0.01333
O19 0.02365 -0.00102 -0.00099
O20 0.00294 -0.00133 0.00007
O21 0.00211 0.00016 0.00134
O22 0.00953 0.01363 -0.00052
O23 0.00994 -0.01429 0.00297
O24 0.00165 -0.00008 -0.00133
O25 0.02675 -0.00094 -0.00026
O26 0.00368 0.00305 0.00080
O27 0.00013 -0.00074 0.00033
O28 0.00799 0.01213 -0.00304
O29 0.00924 -0.01209 0.00082
O30 0.00033 -0.00005 -0.00002
O31 -0.02031 -0.00119 -0.00065
O32 -0.02581 -0.00161 0.00233
O33 -0.10203 0.06423 0.00792
O34 -0.00280 -0.00271 0.01534
O35 -0.00214 0.00277 -0.01616
O36 -0.09145 -0.05514 -0.00936
K1 -0.04007 0.00006 -0.00044
K2 -0.00361 0.00689 -0.00809
K3 0.00296 -0.00023 0.00003
K4 -0.00154 0.00621 -0.00653
Ag1 -0.00046 0.00053 -0.00023
Ag2 -0.00141 -0.00138 -0.00293
Sb1 0.01246 0.00007 0.00073
Sb2 -0.00078 0.00171 -0.00178
Sb3 0.00072 -0.00146 0.00285
Sb4 -0.00160 -0.00089 0.00024
Sb5 0.00884 0.00274 0.00017
Sb6 0.51025 -0.00213 -0.00237
Sb7 -0.01035 -0.03898 -0.03998
Sb8 -0.01482 0.03764 0.04361
Sb9 -0.02311 0.00028 -0.00128
Sb10 -0.00351 -0.00056 0.00009
Sb11 -0.01649 -0.03446 -0.03899
Sb12 -0.01542 0.03911 0.04091
Hg1 -0.00306 0.00074 0.00080
Hg2 -0.00211 0.00293 0.00429
Hg3 -0.00352 -0.00065 0.00160
Hg4 -0.00065 -0.00011 -0.00108
Tl1 0.00133 -0.00624 0.00824
Tl2 -0.00583 -0.00963 0.01211

Sb6 moved by -0.00003 0.01500 0.00000
O1 0.00041 0.00012 0.00113
O2 0.00041 0.00094 -0.00342
O3 -0.00093 -0.00218 0.00191
O4 -0.00186 -0.00249 0.00790
O5 0.00424 0.00025 0.00577
O6 -0.00525 -0.00232 0.00594
O7 0.00000 -0.00068 0.00321
O8 0.00060 0.00071 -0.00330
O9 0.00013 -0.00151 0.00316
O10 -0.00247 0.00005 0.00816
O11 0.00313 -0.00119 0.00665
O12 0.00121 -0.00325 0.00148
O13 -0.00071 -0.01515 -0.01214
O14 -0.00129 0.05245 -0.04053
O15 -0.05409 0.07541 0.01043
O16 0.00702 0.01277 -0.01576
O17 -0.00525 0.01049 -0.01717
O18 0.05395 0.07450 0.01834
O19 -0.00034 -0.00283 -0.01278
O20 -0.00119 -0.00790 0.00151
O21 0.00354 -0.00470 -0.00367
O22 -0.00605 -0.01524 0.00511
O23 0.00776 -0.01852 0.00518
O24 -0.00062 -0.00529 -0.00669
O25 -0.00023 -0.00488 -0.01006
O26 0.00079 -0.00517 0.00176
O27 0.00248 -0.00593 -0.00503
O28 -0.00622 -0.01628 0.00346
O29 0.00712 -0.01722 0.00384
O30 -0.00168 -0.00541 -0.00572
O31 -0.00005 -0.01531 -0.01553
O32 0.00072 0.05743 -0.03536
O33 -0.07064 0.08580 0.01324
O34 0.00590 0.01501 -0.01410
O35 -0.00692 0.01433 -0.01854
O36 0.07118 0.08859 0.01844
K1 -0.00099 -0.01538 -0.00565
K2 -0.00557 0.00554 -0.00969
K3 -0.00032 0.00922 -0.00192
K4 -0.00682 0.01004 -0.01044
Ag1 -0.00144 0.00435 0.00210
Ag2 -0.00046 -0.00038 0.00180
Sb1 0.00037 -0.02735 -0.01400
Sb2 0.00249 0.01054 -0.00008
Sb3 0.00046 0.00206 -0.00928
Sb4 -0.00104 0.00287 -0.00648
Sb5 -0.00245 -0.02250 -0.01493
Sb6 0.00173 -0.52566 -0.00298
Sb7 0.02245 0.03603 0.04212
Sb8 -0.02213 0.03894 0.04696
Sb9 -0.00161 0.03050 -0.00723
Sb10 -0.00117 0.00976 0.00140
Sb11 0.01923 0.03967 0.04481
Sb12 -0.01921 0.04093 0.04489
Hg1 0.00008 -0.00454 0.00267
Hg2 -0.00205 0.00291 0.00556
Hg3 -0.00009 -0.00403 0.00786
Hg4 -0.00127 0.00318 0.00626
Tl1 0.00766 0.01367 -0.01551
Tl2 0.00737 0.00425 -0.01513

Sb6 moved by 0.00003 -0.01500 0.00000
O1 0.00033 0.00188 -0.00298
O2 0.00066 -0.00095 0.00561
O3 -0.00084 0.00141 -0.00224
O4 0.00188 0.00142 -0.00841
O5 -0.00346 0.00019 -0.00649
O6 -0.00078 0.00082 -0.00293
O7 -0.00004 0.00141 -0.00257
O8 0.00076 -0.00121 0.00636
O9 -0.00053 0.00258 -0.00209
O10 0.00418 0.00320 -0.00481
O11 -0.00274 0.00182 -0.00623
O12 0.00074 0.00215 -0.00309
O13 0.00037 0.01566 0.01183
O14 0.00181 -0.05089 0.03860
O15 0.06294 -0.07972 -0.01155
O16 -0.00634 -0.01302 0.01515
O17 0.00633 -0.01310 0.01517
O18 -0.06026 -0.07735 -0.01713
O19 -0.00192 0.00097 0.01160
O20 0.00016 0.00657 -0.00165
O21 -0.00003 0.00580 0.00749
O22 0.00792 0.01787 -0.00403
O23 -0.00646 0.01617 -0.00246
O24 0.00443 0.00501 0.00386
O25 -0.00043 0.00328 0.00935
O26 -0.00049 0.00916 -0.00097
O27 -0.00149 0.00464 0.00654
O28 0.00497 0.01731 -0.00679
O29 -0.00632 0.01718 -0.00500
O30 0.00242 0.00502 0.00539
O31 -0.00032 0.01291 0.01372
O32 -0.00033 -0.05689 0.03670
O33 0.06378 -0.08296 -0.01384
O34 -0.00653 -0.01319 0.01846
O35 0.00827 -0.01421 0.01335
O36 -0.06415 -0.08282 -0.01679
K1 -0.00030 0.01654 0.00446
K2 0.00635 -0.00388 0.00795
K3 -0.00065 -0.01013 0.00233
K4 0.00564 -0.01031 0.01168
Ag1 -0.00051 -0.00300 -0.00346
Ag2 -0.00101 -0.00132 -0.00449
Sb1 0.00174 0.02702 0.01449
Sb2 0.00053 -0.00779 -0.00338
Sb3 0.00069 -0.00544 0.00901
Sb4 -0.00139 -0.00439 0.00892
Sb5 -0.00139 0.02762 0.01108
Sb6 -0.00313 0.52387 0.00519
Sb7 -0.01980 -0.03972 -0.04294
Sb8 0.02130 -0.04262 -0.04388
Sb9 0.00020 -0.03178 0.00625
Sb10 -0.00121 -0.00926 -0.00281
Sb11 -0.01909 -0.03695 -0.04176
Sb12 0.02110 -0.03911 -0.04567
Hg1 -0.00159 0.00364 -0.00077
Hg2 -0.00149 0.00081 -0.00293
Hg3 -0.00012 0.00316 -0.00536
Hg4 -0.00117 -0.00366 -0.00872
Tl1 -0.00608 -0.01510 0.01466
Tl2 -0.00704 -0.00631 0.01298

Sb6 moved by -0.00432 -0.00612 0.01300
O1 0.00010 0.00435 -0.00589
O2 -0.00001 -0.00099 -0.00635
O3 -0.00144 0.00122 -0.00469
O4 0.01041 0.00990 -0.01840
O5 -0.01067 0.00736 -0.01671
O6 -0.00052 0.00106 -0.00548
O7 -0.00038 0.00421 -0.00556
O8 0.00054 -0.00227 -0.00516
O9 -0.00041 0.00261 -0.00483
O10 0.01022 0.01146 -0.01598
O11 -0.00972 0.01020 -0.01735
O12 0.00130 0.00266 -0.00637
O13 -0.00656 0.00087 0.00314
O14 -0.00402 -0.05195 0.12567
O15 -0.01399 -0.00117 0.03025
O16 -0.01374 -0.01815 0.00165
O17 0.01209 -0.01799 -0.00759
O18 -0.03665 -0.03008 0.02362
O19 0.00547 -0.00223 0.00401
O20 0.00196 0.00241 0.00098
O21 0.00273 -0.00080 0.00011
O22 0.00383 0.00616 0.00239
O23 0.00272 -0.00312 0.00441
O24 0.00080 -0.00193 -0.00232
O25 0.00778 -0.00163 0.00349
O26 0.00071 0.00715 0.00178
O27 0.00046 -0.00287 -0.00044
O28 0.00312 0.00479 0.00028
O29 0.00226 -0.00222 0.00180
O30 0.00018 -0.00194 -0.00104
O31 -0.00653 -0.00206 0.00188
O32 -0.00449 -0.06501 0.13348
O33 -0.01410 -0.00235 0.02697
O34 -0.01455 -0.01745 0.00448
O35 0.01328 -0.01781 -0.00829
O36 -0.04187 -0.03655 0.02315
K1 -0.01251 0.00366 -0.00720
K2 0.00769 -0.00641 -0.00102
K3 0.00061 -0.00352 -0.00181
K4 0.00683 -0.01146 0.00196
Ag1 -0.00047 -0.00036 0.00092
Ag2 -0.00003 0.00124 0.00163
Sb1 0.00641 0.02545 0.08101
Sb2 0.00005 -0.00182 0.00546
Sb3 -0.00194 -0.01613 0.02245
Sb4 0.00100 -0.01531 0.02103
Sb5 0.00070 0.02699 0.07574
Sb6 0.14890 0.20988 -0.44049
Sb7 0.00316 -0.00437 -0.02410
Sb8 -0.00915 0.01591 0.00160
Sb9 -0.00742 -0.00727 -0.00762
Sb10 -0.00188 -0.00362 0.00593
Sb11 -0.00042 0.00007 -0.02271
Sb12 -0.00883 0.02206 -0.00143
Hg1 0.00168 0.00165 0.00508
Hg2 -0.00216 0.00617 0.00732
Hg3 -0.00125 0.00099 0.00338
Hg4 -0.00083 0.00039 0.00084
Tl1 -0.01182 -0.02299 0.00568
Tl2 -0.01859 -0.01709 0.00528

Sb6 moved by 0.00432 0.00612 -0.01300
O1 0.00063 -0.00236 0.00403
O2 0.00108 0.00096 0.00849
O3 -0.00033 -0.00199 0.00434
O4 -0.01040 -0.01097 0.01788
O5 0.01147 -0.00691 0.01595
O6 -0.00550 -0.00256 0.00847
O7 0.00034 -0.00350 0.00619
O8 0.00082 0.00178 0.00826
O9 0.00002 -0.00153 0.00591
O10 -0.00850 -0.00826 0.01938
O11 0.01011 -0.00958 0.01781
O12 0.00065 -0.00374 0.00476
O13 0.00621 -0.00050 -0.00363
O14 0.00412 0.05955 -0.14289
O15 0.01626 0.00197 -0.02925
O16 0.01451 0.01806 -0.00226
O17 -0.01108 0.01554 0.00563
O18 0.03591 0.03136 -0.02116
O19 -0.00776 0.00037 -0.00519
O20 -0.00299 -0.00374 -0.00115
O21 0.00080 0.00190 0.00367
O22 -0.00202 -0.00355 -0.00131
O23 -0.00136 0.00074 -0.00170
O24 0.00299 0.00165 -0.00056
O25 -0.00842 0.00003 -0.00419
O26 -0.00041 -0.00311 -0.00093
O27 0.00051 0.00158 0.00199
O28 -0.00434 -0.00376 -0.00362
O29 -0.00153 0.00221 -0.00295
O30 0.00058 0.00155 0.00074
O31 0.00615 -0.00022 -0.00349
O32 0.00495 0.05948 -0.11735
O33 0.01434 -0.00020 -0.02974
O34 0.01385 0.01913 -0.00012
O35 -0.01187 0.01776 0.00307
O36 0.04272 0.03729 -0.02277
K1 0.01131 -0.00251 0.00604
K2 -0.00690 0.00810 -0.00063
K3 -0.00158 0.00263 0.00222
K4 -0.00805 0.01119 -0.00085
Ag1 -0.00148 0.00174 -0.00224
Ag2 -0.00144 -0.00294 -0.00433
Sb1 -0.00427 -0.02570 -0.07950
Sb2 0.00296 0.00458 -0.00885
Sb3 0.00310 0.01278 -0.02270
Sb4 -0.00344 0.01379 -0.01857
Sb5 -0.00460 -0.02193 -0.08066
Sb6 -0.14981 -0.21042 0.44329
Sb7 -0.00001 0.00084 0.02375
Sb8 0.00783 -0.01946 0.00200
Sb9 0.00603 0.00598 0.00661
Sb10 -0.00051 0.00407 -0.00738
Sb11 0.00010 0.00245 0.02534
Sb12 0.01122 -0.02038 0.00009
Hg1 -0.00319 -0.00255 -0.00317
Hg2 -0.00137 -0.00246 -0.00469
Hg3 0.00105 -0.00186 -0.00089
Hg4 -0.00161 -0.00091 -0.00335
Tl1 0.01343 0.02170 -0.00648
Tl2 0.01878 0.01482 -0.00740

Sb7 moved by 0.01500 0.00000 0.00000
O1 0.00040 0.00185 -0.00103
O2 -0.00094 -0.00061 0.00010
O3 0.00076 -0.00472 -0.00227
O4 0.00042 -0.00027 -0.00009
O5 0.00074 0.00064 -0.00119
O6 -0.00505 -0.00173 0.00132
O7 -0.00010 0.00050 0.00055
O8 -0.00041 -0.00031 0.00333
O9 -0.00014 0.00133 0.00121
O10 -0.00100 0.00106 0.00324
O11 0.00185 -0.00438 0.00282
O12 0.00055 0.00006 -0.00028
O13 0.12710 -0.04966 0.00677
O14 -0.00201 -0.00348 0.00053
O15 -0.01817 -0.00560 -0.00129
O16 0.03689 0.01767 -0.01273
O17 -0.02427 -0.00711 0.00300
O18 0.03161 0.01947 0.01724
O19 0.07854 -0.02768 -0.01013
O20 -0.00439 -0.00566 -0.00132
O21 -0.02024 -0.00422 0.00103
O22 0.03431 0.02777 -0.02411
O23 -0.02082 -0.00260 0.00098
O24 0.03639 0.01862 0.01379
O25 -0.00059 -0.00100 0.00027
O26 -0.00152 0.00223 0.00232
O27 -0.00027 -0.00101 0.00088
O28 -0.00237 -0.00081 -0.00147
O29 0.00244 -0.00498 0.00192
O30 0.00109 -0.00068 -0.00052
O31 -0.00014 -0.00135 -0.00231
O32 -0.00020 -0.00051 -0.00246
O33 0.00168 -0.00592 -0.00371
O34 -0.00040 0.00018 0.00168
O35 0.00063 -0.00026 -0.00305
O36 -0.00146 -0.00137 -0.00183
K1 0.00062 -0.00733 -0.00656
K2 -0.00108 0.00125 -0.00075
K3 -0.00078 -0.00871 0.00810
K4 0.00120 -0.00062 0.00206
Ag1 -0.00325 -0.01108 -0.01359
Ag2 -0.00345 -0.00348 -0.00161
Sb1 0.00079 0.00064 0.00363
Sb2 0.01399 0.01723 0.01213
Sb3 0.00221 -0.00204 -0.00106
Sb4 -0.00343 0.00025 0.00089
Sb5 0.01045 0.01703 -0.01617
Sb6 0.01116 0.02096 0.01704
Sb7 -0.44487 -0.01580 -0.00493
Sb8 0.15209 0.03063 -0.00361
Sb9 0.01582 0.01937 -0.01473
Sb10 -0.00101 -0.00031 -0.00393
Sb11 0.00139 0.00310 0.00276
Sb12 -0.00091 0.00415 -0.00009
Hg1 -0.00121 -0.00044 -0.00016
Hg2 0.00053 0.00167 -0.00095
Hg3 -0.00051 -0.01718 0.02830
Hg4 -0.00083 0.00054 0.00292
Tl1 0.00282 -0.00044 -0.00069
Tl2 -0.00260 -0.00487 -0.00221

Sb7 moved by -0.01500 0.00000 0.00000
O1 0.00033 0.00013 -0.00082
O2 0.00197 0.00059 0.00202
O3 -0.00252 0.00388 0.00187
O4 -0.00034 -0.00076 -0.00049
O5 -0.00001 -0.00016 0.00043
O6 -0.00096 0.00024 0.00162
O7 0.00007 0.00023 0.00008
O8 0.00180 -0.00020 -0.00030
O9 -0.00026 -0.00025 -0.00012
O10 0.00266 0.00210 0.00018
O11 -0.00139 0.00501 -0.00237
O12 0.00142 -0.00114 -0.00131
O13 -0.11320 0.04370 -0.00718
O14 0.00261 0.00529 -0.00137
O15 0.02115 0.00562 0.00191
O16 -0.03671 -0.01827 0.01243
O17 0.02518 0.00447 -0.00494
O18 -0.03283 -0.01883 -0.01473
O19 -0.09248 0.03061 0.00815
O20 0.00331 0.00436 0.00121
O21 0.02389 0.00541 0.00283
O22 -0.03188 -0.02490 0.02504
O23 0.02221 0.00044 0.00166
O24 -0.03207 -0.01844 -0.01624
O25 -0.00009 -0.00061 -0.00105
O26 0.00178 0.00174 -0.00149
O27 0.00123 -0.00029 0.00063
O28 0.00111 0.00180 -0.00183
O29 -0.00164 0.00484 -0.00300
O30 -0.00034 0.00027 0.00020
O31 -0.00022 -0.00099 0.00058
O32 0.00067 0.00092 0.00265
O33 -0.00234 0.00415 0.00132
O34 -0.00022 0.00162 0.00269
O35 0.00072 0.00036 -0.00214
O36 0.00208 0.00196 0.00155
K1 -0.00185 0.00860 0.00541
K2 0.00195 0.00038 -0.00091
K3 -0.00023 0.00775 -0.00764
K4 -0.00249 0.00045 -0.00092
Ag1 0.00124 0.01238 0.01216
Ag2 0.00198 0.00177 -0.00100
Sb1 0.00132 -0.00088 -0.00307
Sb2 -0.01078 -0.01468 -0.01569
Sb3 -0.00105 -0.00132 0.00080
Sb4 0.00100 -0.00175 0.00159
Sb5 -0.01448 -0.01179 0.01210
Sb6 -0.01249 -0.02133 -0.01436
Sb7 0.44526 0.01412 0.00558
Sb8 -0.15329 -0.03426 0.00679
Sb9 -0.01696 -0.02087 0.01385
Sb10 -0.00137 0.00081 0.00250
Sb11 -0.00171 -0.00056 0.00010
Sb12 0.00328 -0.00249 -0.00098
Hg1 -0.00031 -0.00047 0.00205
Hg2 -0.00408 0.00204 0.00351
Hg3 0.00037 0.01652 -0.02603
Hg4 -0.00162 -0.00105 -0.00546
Tl1 -0.00133 -0.00107 -0.00003
Tl2 0.00298 0.00278 -0.00005

Sb7 moved by -0.00003 0.01500 0.00000
O1 0.00001 -0.00193 -0.00138
O2 -0.00414 -0.00250 -0.01507
O3 0.00223 -0.01506 -0.00876
O4 -0.00005 -0.00163 -0.00348
O5 -0.00016 0.00034 -0.00396
O6 -0.00660 -0.00548 -0.00242
O7 0.00033 -0.00248 -0.00087
O8 -0.00356 -0.00168 0.01475
O9 -0.00087 0.00051 0.00367
O10 -0.00219 -0.00400 0.00420
O11 0.00367 -0.01323 0.00791
O12 0.00109 -0.00059 0.00073
O13 -0.04125 0.05980 -0.00044
O14 -0.00994 -0.01542 0.00149
O15 -0.00620 0.01224 0.00368
O16 0.02441 0.08121 -0.05671
O17 -0.00415 0.00947 -0.00177
O18 0.01845 0.09773 0.07507
O19 -0.02623 0.05153 -0.00505
O20 -0.01078 -0.01431 -0.00099
O21 -0.00382 0.01073 0.00145
O22 0.02235 0.08819 -0.06769
O23 -0.00697 0.00818 -0.00035
O24 0.02115 0.07717 0.05059
O25 -0.00031 -0.00357 -0.00127
O26 -0.00364 0.00051 0.01767
O27 0.00231 0.00001 0.00580
O28 -0.00340 -0.00517 0.00281
O29 0.00421 -0.01479 0.00842
O30 -0.00089 -0.00082 0.00351
O31 -0.00022 -0.00347 0.00185
O32 -0.00352 -0.00271 -0.01621
O33 0.00352 -0.01508 -0.00936
O34 -0.00078 0.00080 -0.00094
O35 0.00084 0.00045 -0.00687
O36 -0.00202 -0.00575 -0.00331
K1 -0.00923 0.00964 0.00669
K2 -0.00143 0.00977 -0.00100
K3 -0.00859 0.00655 -0.00886
K4 0.00017 -0.00312 -0.00018
Ag1 -0.01317 0.01226 0.00976
Ag2 -0.00604 -0.01253 0.00097
Sb1 0.00139 0.00450 0.01588
Sb2 0.03697 0.03489 0.02584
Sb3 0.00180 0.00592 0.00186
Sb4 -0.00421 0.01218 0.00268
Sb5 0.03236 0.03524 -0.02705
Sb6 0.03663 0.03769 0.02865
Sb7 -0.01297 -0.52620 0.00258
Sb8 -0.03303 -0.05361 0.00444
Sb9 0.03569 0.03861 -0.03015
Sb10 -0.00198 0.00471 -0.01523
Sb11 0.00149 0.00821 0.00022
Sb12 -0.00209 0.01228 -0.00163
Hg1 -0.00062 -0.00063 0.00240
Hg2 -0.00006 -0.00530 0.00237
Hg3 -0.01686 0.00411 -0.01517
Hg4 -0.00067 -0.00082 -0.00536
Tl1 0.00577 0.00817 -0.00048
Tl2 -0.00417 -0.01171 0.00402

Sb7 moved by 0.00003 -0.01500 0.00000
O1 0.00073 0.00392 -0.00046
O2 0.00518 0.00248 0.01716
O3 -0.00396 0.01425 0.00845
O4 0.00013 0.00059 0.00293
O5 0.00089 0.00013 0.00323
O6 0.00061 0.00398 0.00540
O7 -0.00036 0.00320 0.00153
O8 0.00495 0.00119 -0.01176
O9 0.00046 0.00057 -0.00255
O10 0.00383 0.00718 -0.00076
O11 -0.00324 0.01384 -0.00738
O12 0.00089 -0.00049 -0.00230
O13 0.04246 -0.05932 0.00004
O14 0.01033 0.01714 -0.00234
O15 0.00917 -0.01201 -0.00297
O16 -0.02194 -0.07749 0.05056
O17 0.00513 -0.01196 -0.00028
O18 -0.01731 -0.09160 -0.06543
O19 0.02295 -0.05336 0.00385
O20 0.00989 0.01308 0.00086
O21 0.00743 -0.00969 0.00230
O22 -0.02260 -0.08970 0.07498
O23 0.00834 -0.01054 0.00306
O24 -0.01916 -0.08154 -0.05918
O25 -0.00035 0.00198 0.00047
O26 0.00391 0.00344 -0.01679
O27 -0.00133 -0.00132 -0.00430
O28 0.00216 0.00613 -0.00613
O29 -0.00340 0.01468 -0.00959
O30 0.00163 0.00040 -0.00385
O31 -0.00014 0.00113 -0.00359
O32 0.00398 0.00315 0.01644
O33 -0.00420 0.01329 0.00690
O34 0.00017 0.00102 0.00530
O35 0.00049 -0.00034 0.00166
O36 0.00263 0.00636 0.00301
K1 0.00784 -0.00839 -0.00777
K2 0.00228 -0.00812 -0.00067
K3 0.00771 -0.00747 0.00939
K4 -0.00147 0.00296 0.00127
Ag1 0.01135 -0.01096 -0.01122
Ag2 0.00456 0.01083 -0.00360
Sb1 0.00072 -0.00475 -0.01534
Sb2 -0.03420 -0.03230 -0.02976
Sb3 -0.00065 -0.00927 -0.00218
Sb4 0.00178 -0.01368 -0.00032
Sb5 -0.03595 -0.03008 0.02262
Sb6 -0.03739 -0.03811 -0.02557
Sb7 0.01586 0.52206 -0.00471
Sb8 0.03173 0.05006 -0.00111
Sb9 -0.03737 -0.04001 0.02964
Sb10 -0.00041 -0.00420 0.01380
Sb11 -0.00181 -0.00568 0.00267
Sb12 0.00445 -0.01063 0.00067
Hg1 -0.00089 -0.00028 -0.00051
Hg2 -0.00349 0.00902 0.00026
Hg3 0.01656 -0.00504 0.01757
Hg4 -0.00178 0.00033 0.00286
Tl1 -0.00428 -0.00968 -0.00024
Tl2 0.00453 0.00961 -0.00627

Sb7 moved by -0.00432 -0.00612 0.01300
O1 -0.00228 0.00253 -0.00278
O2 -0.00135 -0.00234 -0.00407
O3 -0.00227 -0.00332 -0.00098
O4 -0.00245 -0.00112 -0.00615
O5 -0.00090 -0.00008 -0.00380
O6 -0.00205 0.00053 0.00464
O7 0.00280 0.00081 -0.00195
O8 0.00638 0.00246 -0.01559
O9 0.00134 0.00014 -0.00624
O10 0.00266 0.00549 0.00151
O11 -0.00211 0.01654 -0.00787
O12 0.00013 0.00121 -0.00725
O13 -0.01964 -0.00787 0.02443
O14 0.00398 0.00723 0.02238
O15 -0.00232 0.00046 0.00735
O16 -0.03572 -0.08346 0.09989
O17 0.02002 -0.00729 0.00358
O18 -0.00542 0.01752 0.05694
O19 -0.01162 -0.02191 0.03365
O20 0.00549 0.00783 0.02430
O21 -0.00119 0.00022 0.00799
O22 -0.03479 -0.10931 0.14005
O23 0.02277 -0.00860 0.01001
O24 -0.00176 0.01404 0.05469
O25 0.00234 0.00023 -0.00392
O26 0.00561 0.00601 -0.02163
O27 -0.00166 -0.00123 -0.00782
O28 0.00215 0.00551 -0.00305
O29 -0.00286 0.01822 -0.01118
O30 0.00182 0.00066 -0.00642
O31 -0.00230 -0.00093 -0.00717
O32 -0.00197 -0.00257 -0.00695
O33 -0.00163 -0.00406 -0.00307
O34 -0.00110 0.00079 -0.00143
O35 0.00080 -0.00044 -0.00685
O36 0.00145 0.00083 0.00147
K1 -0.00283 0.00464 -0.00243
K2 0.00171 -0.00291 -0.00506
K3 0.01008 -0.00920 0.00502
K4 -0.00081 0.00085 0.00412
Ag1 -0.00551 0.00622 0.00121
Ag2 0.00205 0.00465 0.01704
Sb1 0.00365 0.00540 0.01001
Sb2 0.01543 0.01482 -0.01611
Sb3 -0.00019 -0.00604 0.00554
Sb4 0.00020 -0.00605 0.01253
Sb5 -0.04979 -0.04508 0.01166
Sb6 0.01527 0.01499 -0.00945
Sb7 0.13187 0.22063 -0.47097
Sb8 -0.02686 0.01286 -0.02590
Sb9 -0.05589 -0.06078 0.02150
Sb10 -0.00180 -0.00877 0.02291
Sb11 -0.00246 -0.00169 0.00935
Sb12 0.00390 -0.00420 0.01520
Hg1 -0.00063 0.00204 0.00471
Hg2 -0.00338 0.00651 0.00412
Hg3 0.02543 -0.00535 0.00829
Hg4 -0.00128 0.00009 0.00494
Tl1 -0.00202 -0.00425 -0.00410
Tl2 0.00153 0.00593 0.01913

Sb7 moved by 0.00432 0.00612 -0.01300
O1 0.00300 -0.00055 0.00092
O2 0.00239 0.00233 0.00614
O3 0.00052 0.00247 0.00058
O4 0.00248 0.00008 0.00553
O5 0.00163 0.00055 0.00304
O6 -0.00395 -0.00205 -0.00171
O7 -0.00282 -0.00009 0.00256
O8 -0.00501 -0.00299 0.01858
O9 -0.00174 0.00094 0.00734
O10 -0.00102 -0.00234 0.00188
O11 0.00254 -0.01592 0.00834
O12 0.00184 -0.00228 0.00564
O13 0.01827 0.00863 -0.02472
O14 -0.00352 -0.00550 -0.02336
O15 0.00538 -0.00025 -0.00662
O16 0.04030 0.09468 -0.11243
O17 -0.01919 0.00480 -0.00567
O18 0.00495 -0.01582 -0.05428
O19 0.01026 0.01965 -0.03458
O20 -0.00644 -0.00908 -0.02436
O21 0.00471 0.00084 -0.00427
O22 0.03192 0.09907 -0.12533
O23 -0.02125 0.00628 -0.00727
O24 0.00529 -0.01489 -0.05732
O25 -0.00302 -0.00182 0.00316
O26 -0.00532 -0.00201 0.02252
O27 0.00264 -0.00006 0.00934
O28 -0.00338 -0.00452 -0.00023
O29 0.00369 -0.01834 0.01007
O30 -0.00107 -0.00107 0.00611
O31 0.00195 -0.00139 0.00546
O32 0.00240 0.00298 0.00723
O33 0.00097 0.00233 0.00070
O34 0.00048 0.00102 0.00582
O35 0.00054 0.00054 0.00167
O36 -0.00084 -0.00019 -0.00172
K1 0.00159 -0.00347 0.00119
K2 -0.00085 0.00454 0.00340
K3 -0.01094 0.00822 -0.00457
K4 -0.00048 -0.00100 -0.00302
Ag1 0.00353 -0.00481 -0.00248
Ag2 -0.00356 -0.00644 -0.02000
Sb1 -0.00152 -0.00562 -0.00949
Sb2 -0.01236 -0.01194 0.01262
Sb3 0.00135 0.00270 -0.00575
Sb4 -0.00265 0.00458 -0.01005
Sb5 0.04632 0.05077 -0.01605
Sb6 -0.01637 -0.01574 0.01204
Sb7 -0.12748 -0.22244 0.46861
Sb8 0.02550 -0.01638 0.02923
Sb9 0.05403 0.05875 -0.02198
Sb10 -0.00061 0.00926 -0.02434
Sb11 0.00215 0.00419 -0.00655
Sb12 -0.00153 0.00580 -0.01629
Hg1 -0.00089 -0.00296 -0.00281
Hg2 -0.00013 -0.00283 -0.00149
Hg3 -0.02587 0.00457 -0.00580
Hg4 -0.00116 -0.00059 -0.00748
Tl1 0.00350 0.00275 0.00338
Tl2 -0.00113 -0.00795 -0.02116

Sb8 moved by 0.01500 0.00000 0.00000
O1 0.00022 0.00008 -0.00085
O2 -0.00057 0.00047 0.00184
O3 -0.00281 -0.00001 0.00012
O4 -0.00036 -0.00100 -0.00003
O5 0.00022 0.00021 0.00009
O6 -0.00125 0.00350 0.00284
O7 -0.00005 0.00031 -0.00001
O8 -0.00075 0.00022 -0.00065
O9 -0.00039 0.00010 0.00022
O10 0.00253 0.00547 -0.00106
O11 -0.00151 0.00138 -0.00076
O12 0.00122 -0.00107 -0.00164
O13 0.11823 0.04421 -0.00664
O14 -0.00262 0.00546 -0.00191
O15 0.03401 -0.01756 -0.01611
O16 -0.02384 0.00565 -0.00405
O17 0.03630 -0.01904 0.00946
O18 -0.01999 0.00576 0.00288
O19 0.09167 0.03233 0.00824
O20 -0.00252 0.00450 0.00134
O21 0.03757 -0.01743 -0.01032
O22 -0.02026 0.00324 0.00029
O23 0.03458 -0.02749 0.02723
O24 -0.02085 0.00486 -0.00101
O25 -0.00036 -0.00060 -0.00090
O26 -0.00094 0.00189 -0.00113
O27 0.00143 -0.00005 0.00118
O28 0.00146 0.00562 -0.00346
O29 -0.00128 0.00100 -0.00112
O30 -0.00014 0.00000 -0.00023
O31 -0.00014 -0.00107 0.00056
O32 -0.00132 0.00070 0.00282
O33 -0.00211 0.00102 -0.00002
O34 0.00003 0.00128 0.00322
O35 0.00076 0.00047 -0.00260
O36 0.00229 0.00537 0.00276
K1 -0.00076 0.00901 0.00560
K2 0.00177 0.00127 -0.00081
K3 0.00023 0.00743 -0.00743
K4 -0.00385 0.00180 -0.00159
Ag1 -0.00027 0.01207 0.01168
Ag2 -0.00026 -0.00051 -0.00086
Sb1 0.00115 -0.00080 -0.00311
Sb2 0.01336 -0.01389 -0.01521
Sb3 -0.00149 -0.00263 0.00093
Sb4 0.00017 -0.00015 0.00175
Sb5 0.00949 -0.01142 0.01165
Sb6 0.01388 -0.02189 -0.01393
Sb7 0.15418 -0.03386 0.00504
Sb8 -0.45066 0.00783 0.00536
Sb9 0.01490 -0.02126 0.01433
Sb10 -0.00126 0.00065 0.00251
Sb11 -0.00224 -0.00194 0.00014
Sb12 0.00274 -0.00099 -0.00146
Hg1 -0.00011 -0.00055 0.00220
Hg2 -0.00687 0.00633 0.00502
Hg3 -0.00194 0.01660 -0.02634
Hg4 -0.00098 -0.00104 -0.00553
Tl1 -0.00164 -0.00206 -0.00013
Tl2 0.00206 0.00023 -0.00042

Sb8 moved by -0.01500 0.00000 0.00000
O1 0.00053 0.00190 -0.00099
O2 0.00167 -0.00048 0.00028
O3 0.00105 -0.00075 -0.00047
O4 0.00044 -0.00003 -0.00055
O5 0.00050 0.00027 -0.00084
O6 -0.00475 -0.00506 0.00007
O7 -0.00001 0.00042 0.00064
O8 0.00208 -0.00073 0.00366
O9 0.00000 0.00098 0.00089
O10 -0.00087 -0.00224 0.00444
O11 0.00196 -0.00082 0.00125
O12 0.00075 -0.00001 0.00004
O13 -0.13337 -0.05013 0.00621
O14 0.00307 -0.00366 0.00106
O15 -0.03057 0.01734 0.01646
O16 0.02470 -0.00593 0.00346
O17 -0.03475 0.01608 -0.01111
O18 0.01933 -0.00470 0.00002
O19 -0.08235 -0.02918 -0.01029
O20 0.00159 -0.00580 -0.00145
O21 -0.03450 0.01893 0.01444
O22 0.02202 -0.00042 0.00071
O23 -0.03393 0.02548 -0.02481
O24 0.02454 -0.00506 -0.00180
O25 -0.00027 -0.00101 0.00012
O26 0.00128 0.00209 0.00195
O27 -0.00045 -0.00125 0.00034
O28 -0.00272 -0.00471 0.00020
O29 0.00206 -0.00106 -0.00002
O30 0.00090 -0.00040 -0.00010
O31 -0.00026 -0.00127 -0.00229
O32 0.00170 -0.00029 -0.00264
O33 0.00145 -0.00286 -0.00241
O34 -0.00067 0.00052 0.00115
O35 0.00057 -0.00037 -0.00259
O36 -0.00167 -0.00470 -0.00299
K1 -0.00054 -0.00776 -0.00676
K2 -0.00091 0.00036 -0.00086
K3 -0.00117 -0.00839 0.00789
K4 0.00258 -0.00196 0.00265
Ag1 -0.00164 -0.01079 -0.01311
Ag2 -0.00122 -0.00119 -0.00189
Sb1 0.00098 0.00057 0.00365
Sb2 -0.01056 0.01641 0.01162
Sb3 0.00264 -0.00073 -0.00113
Sb4 -0.00260 -0.00136 0.00066
Sb5 -0.01313 0.01666 -0.01571
Sb6 -0.01464 0.02150 0.01661
Sb7 -0.15119 0.03030 -0.00572
Sb8 0.45293 -0.01000 -0.00069
Sb9 -0.01659 0.01977 -0.01520
Sb10 -0.00114 -0.00016 -0.00393
Sb11 0.00192 0.00447 0.00266
Sb12 -0.00037 0.00264 0.00045
Hg1 -0.00141 -0.00033 -0.00030
Hg2 0.00339 -0.00262 -0.00227
Hg3 0.00165 -0.01727 0.02862
Hg4 -0.00145 0.00054 0.00299
Tl1 0.00315 0.00057 -0.00058
Tl2 -0.00170 -0.00232 -0.00172

Sb8 moved by -0.00003 0.01500 0.00000
O1 0.00035 -0.00183 -0.00126
O2 0.00513 -0.00197 -0.01415
O3 0.00196 -0.00511 -0.00384
O4 0.00045 -0.00060 -0.00438
O5 -0.00038 -0.00078 -0.00277
O6 -0.00702 -0.01343 -0.00556
O7 0.00020 -0.00248 -0.00053
O8 0.00493 -0.00314 0.01579
O9 -0.00047 -0.00065 0.00281
O10 -0.00245 -0.01183 0.00741
O11 0.00314 -0.00488 0.00351
O12 0.00172 -0.00071 0.00182
O13 0.04083 0.05842 0.00000
O14 0.00803 -0.01602 0.00278
O15 -0.01301 0.08731 0.06921
O16 0.00425 0.00888 -0.00145
O17 -0.02194 0.07727 -0.04884
O18 0.00780 0.01169 0.00366
O19 0.02551 0.05279 -0.00485
O20 0.00681 -0.01441 -0.00200
O21 -0.02005 0.07521 0.04544
O22 0.00916 0.01170 -0.00134
O23 -0.02123 0.09045 -0.07654
O24 0.00610 0.01005 -0.00119
O25 -0.00038 -0.00365 -0.00164
O26 0.00433 0.00010 0.01709
O27 0.00219 -0.00078 0.00439
O28 -0.00502 -0.01364 0.00653
O29 0.00291 -0.00630 0.00387
O30 -0.00108 0.00011 0.00457
O31 -0.00026 -0.00318 0.00188
O32 0.00452 -0.00214 -0.01609
O33 0.00189 -0.00624 -0.00479
O34 -0.00103 0.00201 -0.00235
O35 0.00100 -0.00023 -0.00545
O36 -0.00319 -0.01492 -0.00715
K1 0.00910 0.01131 0.00765
K2 -0.00079 0.00584 -0.00113
K3 0.00669 0.00536 -0.00767
K4 0.00167 -0.00742 -0.00010
Ag1 0.00789 0.00874 0.00779
Ag2 -0.00161 -0.00522 -0.00094
Sb1 0.00237 0.00405 0.01566
Sb2 -0.03073 0.03145 0.02358
Sb3 0.00267 0.00928 0.00153
Sb4 -0.00230 0.00759 0.00182
Sb5 -0.03192 0.03506 -0.02611
Sb6 -0.04026 0.04052 0.02799
Sb7 0.03373 -0.05349 0.00300
Sb8 0.00918 -0.50869 0.02324
Sb9 -0.03802 0.03894 -0.03027
Sb10 -0.00130 0.00523 -0.01543
Sb11 0.00284 0.01218 0.00076
Sb12 -0.00062 0.00779 -0.00145
Hg1 -0.00104 -0.00049 0.00190
Hg2 0.00684 -0.01749 0.00509
Hg3 0.01709 0.00522 -0.01611
Hg4 -0.00192 -0.00083 -0.00537
Tl1 0.00673 0.01298 -0.00015
Tl2 -0.00195 -0.00502 0.00007

Sb8 moved by 0.00003 -0.01500 0.00000
O1 0.00039 0.00382 -0.00057
O2 -0.00402 0.00194 0.01626
O3 -0.00373 0.00434 0.00352
O4 -0.00037 -0.00044 0.00383
O5 0.00110 0.00122 0.00203
O6 0.00101 0.01188 0.00854
O7 -0.00024 0.00316 0.00119
O8 -0.00361 0.00267 -0.01280
O9 0.00006 0.00174 -0.00170
O10 0.00412 0.01502 -0.00392
O11 -0.00267 0.00545 -0.00299
O12 0.00026 -0.00037 -0.00338
O13 -0.04247 -0.05783 -0.00040
O14 -0.00737 0.01777 -0.00367
O15 0.01419 -0.08249 -0.06236
O16 -0.00345 -0.00900 0.00077
O17 0.02144 -0.07641 0.04181
O18 -0.00847 -0.01043 -0.00067
O19 -0.02663 -0.05457 0.00362
O20 -0.00794 0.01321 0.00185
O21 0.02524 -0.07782 -0.04694
O22 -0.00737 -0.00908 0.00242
O23 0.02469 -0.09725 0.08591
O24 -0.00240 -0.01040 -0.00171
O25 -0.00027 0.00205 0.00082
O26 -0.00401 0.00386 -0.01622
O27 -0.00120 -0.00054 -0.00289
O28 0.00374 0.01457 -0.00986
O29 -0.00215 0.00622 -0.00503
O30 0.00182 -0.00053 -0.00492
O31 -0.00012 0.00084 -0.00362
O32 -0.00411 0.00256 0.01633
O33 -0.00254 0.00442 0.00234
O34 0.00039 -0.00019 0.00668
O35 0.00033 0.00035 0.00024
O36 0.00383 0.01557 0.00684
K1 -0.01021 -0.01002 -0.00870
K2 0.00165 -0.00421 -0.00054
K3 -0.00773 -0.00627 0.00817
K4 -0.00296 0.00726 0.00117
Ag1 -0.00994 -0.00741 -0.00920
Ag2 0.00013 0.00352 -0.00177
Sb1 -0.00025 -0.00429 -0.01511
Sb2 0.03400 -0.02889 -0.02754
Sb3 -0.00152 -0.01261 -0.00186
Sb4 -0.00013 -0.00909 0.00055
Sb5 0.02780 -0.02989 0.02166
Sb6 0.03895 -0.04097 -0.02491
Sb7 -0.03057 0.04993 -0.00355
Sb8 -0.01082 0.50502 -0.02230
Sb9 0.03688 -0.04033 0.02976
Sb10 -0.00110 -0.00473 0.01401
Sb11 -0.00316 -0.00966 0.00216
Sb12 0.00299 -0.00614 0.00049
Hg1 -0.00047 -0.00040 -0.00001
Hg2 -0.01033 0.02123 -0.00236
Hg3 -0.01717 -0.00613 0.01848
Hg4 -0.00052 0.00034 0.00287
Tl1 -0.00526 -0.01453 -0.00058
Tl2 0.00231 0.00293 -0.00227

Sb8 moved by -0.00432 -0.00612 0.01300
O1 0.00198 0.00293 -0.00258
O2 0.00208 -0.00201 -0.00395
O3 -0.00142 0.00081 0.00259
O4 -0.00043 -0.00057 -0.00560
O5 -0.00123 -0.00133 -0.00428
O6 -0.00313 -0.00615 0.00129
O7 -0.00164 -0.00010 -0.00086
O8 -0.00393 0.00348 -0.01547
O9 -0.00010 0.00186 -0.00577
O10 0.00214 0.01491 -0.00263
O11 -0.00063 0.00296 0.00071
O12 -0.00041 0.00009 -0.00711
O13 -0.05162 -0.03406 0.02763
O14 -0.00093 0.00367 0.02215
O15 -0.00870 0.02148 0.06369
O16 -0.00446 -0.00847 0.00752
O17 0.01443 -0.07202 0.08794
O18 0.01567 -0.00179 0.00721
O19 -0.04057 -0.03915 0.02879
O20 -0.00404 0.00557 0.02501
O21 -0.01499 0.02238 0.06407
O22 -0.00912 -0.00801 0.00875
O23 0.01715 -0.10055 0.13508
O24 0.01764 -0.00294 0.00498
O25 -0.00224 0.00054 -0.00400
O26 -0.00546 0.00600 -0.02077
O27 -0.00137 -0.00044 -0.00571
O28 0.00255 0.01610 -0.00971
O29 -0.00052 0.00465 -0.00288
O30 0.00233 -0.00033 -0.00828
O31 0.00151 -0.00097 -0.00814
O32 0.00266 -0.00355 -0.00917
O33 -0.00028 -0.00163 -0.00095
O34 -0.00191 0.00097 -0.00305
O35 0.00141 -0.00055 -0.00622
O36 0.00010 -0.00637 -0.00396
K1 0.00150 0.00043 -0.00577
K2 0.00065 -0.00117 -0.00287
K3 -0.01037 -0.01261 0.00865
K4 -0.00186 0.00140 0.01905
Ag1 0.00282 -0.00194 -0.00644
Ag2 -0.00069 0.00127 -0.00024
Sb1 0.00180 0.00577 0.01221
Sb2 -0.01775 0.02374 -0.00951
Sb3 -0.00037 -0.00631 0.00969
Sb4 -0.00100 -0.00360 0.00511
Sb5 0.03534 -0.03688 0.00116
Sb6 -0.02488 0.02864 0.00109
Sb7 -0.06010 0.03098 -0.03112
Sb8 0.12704 0.22297 -0.47784
Sb9 0.04576 -0.05061 0.01457
Sb10 -0.00047 -0.00900 0.02113
Sb11 -0.00124 -0.00243 0.01806
Sb12 0.00217 -0.00113 0.00860
Hg1 0.00145 0.00310 0.00396
Hg2 0.00245 0.01024 0.02566
Hg3 -0.02597 -0.01656 0.02456
Hg4 -0.00022 0.00062 0.00692
Tl1 -0.00066 -0.00581 -0.00808
Tl2 0.00210 0.00147 0.00510

Sb8 moved by 0.00432 0.00612 -0.01300
O1 -0.00122 -0.00098 0.00072
O2 -0.00099 0.00201 0.00602
O3 -0.00033 -0.00161 -0.00297
O4 0.00051 -0.00046 0.00502
O5 0.00195 0.00178 0.00350
O6 -0.00289 0.00456 0.00160
O7 0.00159 0.00081 0.00148
O8 0.00526 -0.00397 0.01842
O9 -0.00033 -0.00077 0.00684
O10 -0.00046 -0.01171 0.00603
O11 0.00108 -0.00239 -0.00025
O12 0.00239 -0.00118 0.00553
O13 0.04927 0.03386 -0.02863
O14 0.00149 -0.00187 -0.02312
O15 0.01141 -0.01947 -0.06191
O16 0.00528 0.00834 -0.00828
O17 -0.01686 0.07720 -0.09827
O18 -0.01636 0.00298 -0.00417
O19 0.04110 0.03823 -0.02955
O20 0.00300 -0.00686 -0.02509
O21 0.01891 -0.02329 -0.06150
O22 0.01088 0.01065 -0.00761
O23 -0.01153 0.08867 -0.12243
O24 -0.01391 0.00264 -0.00791
O25 0.00160 -0.00212 0.00325
O26 0.00575 -0.00201 0.02167
O27 0.00237 -0.00086 0.00725
O28 -0.00386 -0.01518 0.00647
O29 0.00131 -0.00472 0.00178
O30 -0.00162 -0.00007 0.00798
O31 -0.00190 -0.00133 0.00645
O32 -0.00224 0.00393 0.00944
O33 -0.00037 -0.00016 -0.00144
O34 0.00128 0.00085 0.00744
O35 -0.00007 0.00067 0.00104
O36 0.00053 0.00709 0.00376
K1 -0.00279 0.00070 0.00455
K2 0.00021 0.00280 0.00121
K3 0.00924 0.01153 -0.00813
K4 0.00057 -0.00153 -0.01769
Ag1 -0.00473 0.00337 0.00516
Ag2 -0.00078 -0.00300 -0.00245
Sb1 0.00031 -0.00601 -0.01167
Sb2 0.02070 -0.02100 0.00605
Sb3 0.00152 0.00301 -0.00990
Sb4 -0.00142 0.00214 -0.00263
Sb5 -0.03942 0.04219 -0.00528
Sb6 0.02391 -0.02923 0.00147
Sb7 0.06322 -0.03450 0.03052
Sb8 -0.13026 -0.22484 0.48029
Sb9 -0.04685 0.04895 -0.01536
Sb10 -0.00191 0.00951 -0.02253
Sb11 0.00093 0.00488 -0.01531
Sb12 0.00017 0.00273 -0.00968
Hg1 -0.00298 -0.00403 -0.00208
Hg2 -0.00604 -0.00661 -0.02325
Hg3 0.02622 0.01604 -0.02242
Hg4 -0.00224 -0.00113 -0.00950
Tl1 0.00215 0.00431 0.00735
Tl2 -0.00173 -0.00354 -0.00730

Sb9 moved by 0.01500 0.00000 0.00000
O1 0.00070 0.00096 -0.00102
O2 0.00177 0.00014 0.00066
O3 0.00023 -0.00077 -0.00095
O4 -0.00102 -0.00053 -0.00130
O5 0.00026 0.00078 0.00002
O6 -0.00146 -0.00072 0.00191
O7 0.00024 0.00019 -0.00054
O8 0.00171 -0.00042 0.00091
O9 0.00141 0.00012 -0.00006
O10 0.00098 0.00042 0.00055
O11 -0.00065 0.00039 0.00083
O12 0.00210 -0.00061 -0.00069
O13 -0.02708 0.00036 0.00002
O14 -0.00326 -0.00019 -0.00001
O15 -0.00749 0.01254 0.00188
O16 0.00036 -0.00036 -0.00011
O17 0.00084 -0.00118 -0.00125
O18 -0.00920 -0.01145 -0.00013
O19 0.01918 -0.00087 -0.00045
O20 0.02535 0.00236 0.00460
O21 0.00352 -0.00180 -0.01130
O22 0.09789 0.06421 -0.01060
O23 0.09133 -0.05489 0.00720
O24 0.00432 0.00351 0.01166
O25 0.02350 -0.00021 -0.00114
O26 0.02572 0.00040 -0.00227
O27 0.00233 -0.00363 -0.01308
O28 0.09212 0.05251 -0.01486
O29 0.09595 -0.05621 0.00579
O30 0.00276 0.00246 0.01186
O31 -0.02452 -0.00092 -0.00118
O32 -0.00318 0.00082 0.00003
O33 -0.00938 0.01188 0.00026
O34 -0.00029 0.00105 0.00222
O35 0.00038 0.00050 -0.00340
O36 -0.00813 -0.01165 -0.00114
K1 -0.00405 0.00034 -0.00075
K2 0.00114 -0.00549 -0.00803
K3 0.03877 0.00016 0.00061
K4 0.00327 -0.00592 -0.00651
Ag1 0.00160 -0.00017 -0.00050
Ag2 -0.00023 -0.00010 -0.00309
Sb1 0.00334 -0.00052 0.00029
Sb2 -0.00917 0.00012 -0.00170
Sb3 0.00046 -0.00163 0.00273
Sb4 -0.00082 -0.00041 0.00022
Sb5 0.00040 0.00336 -0.00126
Sb6 0.02187 -0.00116 0.00056
Sb7 0.01802 0.03497 -0.04115
Sb8 0.01503 -0.03901 0.04261
Sb9 -0.50944 -0.00474 -0.00110
Sb10 -0.01245 0.00055 0.00147
Sb11 0.01076 0.03821 -0.03763
Sb12 0.01503 -0.03949 0.04197
Hg1 -0.00126 -0.00021 0.00159
Hg2 -0.00086 0.00049 0.00419
Hg3 -0.00063 -0.00046 0.00133
Hg4 0.00249 -0.00009 -0.00074
Tl1 0.00769 0.00851 0.01361
Tl2 -0.00021 0.00346 0.00633

Sb9 moved by -0.01500 0.00000 0.00000
O1 0.00004 0.00103 -0.00083
O2 -0.00070 -0.00015 0.00152
O3 -0.00194 -0.00004 0.00055
O4 0.00112 -0.00048 0.00073
O5 0.00046 -0.00029 -0.00078
O6 -0.00462 -0.00084 0.00100
O7 -0.00028 0.00052 0.00117
O8 -0.00035 -0.00009 0.00216
O9 -0.00186 0.00099 0.00120
O10 0.00067 0.00277 0.00289
O11 0.00111 0.00018 -0.00034
O12 -0.00009 -0.00045 -0.00085
O13 0.02674 -0.00002 -0.00041
O14 0.00380 0.00205 -0.00090
O15 0.01049 -0.01233 -0.00117
O16 0.00033 0.00014 -0.00051
O17 0.00024 -0.00140 -0.00074
O18 0.00854 0.01272 0.00312
O19 -0.02146 -0.00103 -0.00061
O20 -0.02624 -0.00320 -0.00348
O21 -0.00003 0.00293 0.01513
O22 -0.09065 -0.05499 0.00965
O23 -0.09577 0.05905 -0.00656
O24 -0.00049 -0.00377 -0.01449
O25 -0.02418 -0.00134 0.00031
O26 -0.02539 0.00306 0.00168
O27 -0.00133 0.00233 0.01458
O28 -0.09953 -0.05807 0.01384
O29 -0.08937 0.04971 -0.00486
O30 -0.00205 -0.00287 -0.01222
O31 0.02416 -0.00131 -0.00053
O32 0.00362 -0.00042 0.00017
O33 0.00877 -0.01375 -0.00271
O34 -0.00034 0.00076 0.00215
O35 0.00097 -0.00039 -0.00180
O36 0.00872 0.01222 0.00085
K1 0.00280 0.00083 -0.00044
K2 -0.00032 0.00708 0.00633
K3 -0.03960 -0.00101 -0.00014
K4 -0.00456 0.00586 0.00768
Ag1 -0.00355 0.00153 -0.00086
Ag2 -0.00125 -0.00161 0.00040
Sb1 -0.00123 0.00027 0.00024
Sb2 0.01216 0.00253 -0.00157
Sb3 0.00070 -0.00171 -0.00300
Sb4 -0.00161 -0.00109 0.00222
Sb5 -0.00425 0.00166 -0.00267
Sb6 -0.02293 0.00056 0.00201
Sb7 -0.01476 -0.03814 0.04041
Sb8 -0.01647 0.03583 -0.03951
Sb9 0.50862 0.00338 -0.00001
Sb10 0.01006 0.00002 -0.00304
Sb11 -0.01124 -0.03604 0.04066
Sb12 -0.01250 0.04080 -0.04283
Hg1 -0.00025 -0.00070 0.00032
Hg2 -0.00268 0.00321 -0.00156
Hg3 0.00042 -0.00040 0.00114
Hg4 -0.00493 -0.00041 -0.00172
Tl1 -0.00621 -0.01013 -0.01445
Tl2 0.00053 -0.00556 -0.00853

Sb9 moved by -0.00003 0.01500 0.00000
O1 0.00029 0.00011 -0.00301
O2 0.00061 0.00108 0.00560
O3 0.00238 -0.00130 -0.00650
O4 -0.00252 -0.00207 -0.00495
O5 0.00000 -0.00165 -0.00255
O6 -0.00510 -0.00263 -0.00634
O7 0.00011 -0.00060 -0.00248
O8 0.00063 0.00066 0.00629
O9 0.00267 -0.00105 -0.00595
O10 0.00106 -0.00092 -0.00052
O11 0.00067 -0.00184 -0.00232
O12 -0.00222 -0.00167 -0.00716
O13 -0.00018 -0.00290 0.01035
O14 0.00089 -0.00616 -0.00161
O15 0.00841 -0.01718 -0.00397
O16 -0.00176 -0.00525 0.00529
O17 0.00242 -0.00600 0.00508
O18 -0.00634 -0.01642 -0.00347
O19 -0.00088 -0.01549 0.01407
O20 0.00072 0.05503 0.03386
O21 -0.00481 0.01388 0.01783
O22 0.07253 0.09099 -0.01822
O23 -0.06448 0.08049 -0.01171
O24 0.00894 0.01359 0.01470
O25 -0.00116 -0.01528 0.01086
O26 -0.00182 0.05526 0.04270
O27 -0.00557 0.01259 0.01696
O28 0.05399 0.07419 -0.01892
O29 -0.05641 0.07711 -0.01082
O30 0.00684 0.01271 0.01465
O31 0.00038 -0.00316 0.01134
O32 -0.00042 -0.00714 -0.00163
O33 0.00679 -0.01823 -0.00517
O34 -0.00227 -0.00454 0.00786
O35 0.00291 -0.00573 0.00270
O36 -0.00666 -0.01590 -0.00480
K1 -0.00044 0.01035 0.00154
K2 -0.00573 0.01113 0.01035
K3 -0.00069 -0.01629 0.00521
K4 -0.00672 0.00466 0.00942
Ag1 -0.00060 -0.00366 -0.00363
Ag2 -0.00041 -0.00027 -0.00458
Sb1 0.00187 0.00906 -0.00127
Sb2 0.00012 -0.02525 0.01248
Sb3 0.00077 0.00177 0.00891
Sb4 -0.00159 0.00329 0.00922
Sb5 -0.00172 0.01179 -0.00401
Sb6 -0.00149 0.03084 0.00796
Sb7 0.02188 0.03761 -0.04410
Sb8 -0.02143 0.03799 -0.04418
Sb9 -0.00422 -0.52358 0.00286
Sb10 -0.00075 -0.02520 0.01245
Sb11 0.02190 0.03876 -0.04089
Sb12 -0.02110 0.04084 -0.04545
Hg1 -0.00154 0.00227 -0.00064
Hg2 -0.00261 0.00244 -0.00291
Hg3 -0.00017 0.00324 -0.00592
Hg4 -0.00149 -0.00352 -0.00818
Tl1 0.00873 0.00547 0.01479
Tl2 0.00684 0.01164 0.01250

Sb9 moved by 0.00003 -0.01500 0.00000
O1 0.00045 0.00188 0.00116
O2 0.00045 -0.00110 -0.00345
O3 -0.00409 0.00047 0.00609
O4 0.00258 0.00106 0.00430
O5 0.00071 0.00214 0.00177
O6 -0.00096 0.00107 0.00921
O7 -0.00015 0.00132 0.00309
O8 0.00073 -0.00117 -0.00322
O9 -0.00312 0.00218 0.00711
O10 0.00059 0.00408 0.00394
O11 -0.00022 0.00241 0.00283
O12 0.00423 0.00064 0.00562
O13 -0.00015 0.00334 -0.01083
O14 -0.00037 0.00799 0.00074
O15 -0.00536 0.01740 0.00469
O16 0.00244 0.00505 -0.00591
O17 -0.00133 0.00343 -0.00706
O18 0.00563 0.01768 0.00648
O19 -0.00138 0.01357 -0.01505
O20 -0.00176 -0.05616 -0.03502
O21 0.00833 -0.01274 -0.01402
O22 -0.06426 -0.08314 0.01728
O23 0.05990 -0.07832 0.01262
O24 -0.00514 -0.01383 -0.01753
O25 0.00049 0.01374 -0.01175
O26 0.00210 -0.05153 -0.04074
O27 0.00654 -0.01391 -0.01544
O28 -0.06084 -0.07719 0.01734
O29 0.06312 -0.08172 0.01145
O30 -0.00608 -0.01315 -0.01499
O31 -0.00074 0.00082 -0.01295
O32 0.00083 0.00754 0.00181
O33 -0.00747 0.01636 0.00272
O34 0.00165 0.00633 -0.00350
O35 -0.00157 0.00581 -0.00790
O36 0.00729 0.01646 0.00452
K1 -0.00082 -0.00921 -0.00275
K2 0.00672 -0.00960 -0.01217
K3 -0.00031 0.01539 -0.00482
K4 0.00535 -0.00480 -0.00825
Ag1 -0.00134 0.00502 0.00230
Ag2 -0.00107 -0.00143 0.00189
Sb1 0.00026 -0.00929 0.00183
Sb2 0.00288 0.02788 -0.01587
Sb3 0.00038 -0.00514 -0.00912
Sb4 -0.00085 -0.00480 -0.00678
Sb5 -0.00211 -0.00676 0.00007
Sb6 0.00044 -0.03143 -0.00543
Sb7 -0.01830 -0.04095 0.04329
Sb8 0.01967 -0.04135 0.04724
Sb9 0.00204 0.52116 -0.00358
Sb10 -0.00165 0.02578 -0.01394
Sb11 -0.02271 -0.03638 0.04397
Sb12 0.02394 -0.03934 0.04465
Hg1 0.00003 -0.00318 0.00256
Hg2 -0.00093 0.00127 0.00554
Hg3 -0.00005 -0.00409 0.00837
Hg4 -0.00095 0.00301 0.00566
Tl1 -0.00728 -0.00695 -0.01555
Tl2 -0.00638 -0.01366 -0.01457

Sb9 moved by -0.00432 -0.00612 0.01300
O1 0.00012 -0.00190 -0.00420
O2 0.00003 0.00027 -0.00961
O3 0.00592 -0.00862 -0.01170
O4 0.00005 -0.00116 -0.00320
O5 0.00062 -0.00031 -0.00354
O6 -0.01246 -0.00955 -0.01003
O7 0.00017 -0.00290 -0.00276
O8 0.00028 0.00060 -0.00892
O9 0.00624 -0.00819 -0.01148
O10 0.00017 0.00118 -0.00114
O11 0.00085 -0.00049 -0.00322
O12 -0.00613 -0.00939 -0.01314
O13 0.00763 0.00418 -0.00440
O14 0.00121 0.00225 0.00148
O15 -0.00075 0.00942 0.00542
O16 0.00228 0.00621 -0.00600
O17 -0.00135 0.00500 -0.00714
O18 0.00584 0.01716 0.00829
O19 -0.00712 0.01184 -0.00999
O20 -0.01097 0.01120 0.09148
O21 -0.00728 0.00829 -0.01013
O22 -0.06487 -0.06501 0.04306
O23 0.01113 -0.03173 0.03534
O24 0.00799 0.00542 -0.01916
O25 -0.00667 0.01074 -0.00610
O26 -0.00922 0.01969 0.10816
O27 -0.00876 0.00699 -0.01010
O28 -0.06792 -0.06380 0.04434
O29 0.01064 -0.03199 0.03555
O30 0.00801 0.00596 -0.01762
O31 0.00651 0.00196 -0.00548
O32 0.00018 0.00264 0.00253
O33 -0.00285 0.00759 0.00425
O34 0.00166 0.00745 -0.00361
O35 -0.00212 0.00601 -0.00793
O36 0.00800 0.01560 0.00617
K1 0.00008 -0.00424 -0.00428
K2 -0.00236 0.00753 -0.00455
K3 -0.01093 0.00914 -0.01061
K4 -0.00545 0.00698 -0.00265
Ag1 -0.00307 0.00311 0.00300
Ag2 -0.00220 -0.00400 0.00547
Sb1 0.00143 -0.00438 0.00883
Sb2 0.00463 -0.00197 0.06517
Sb3 0.00327 0.01016 0.01328
Sb4 -0.00408 0.01149 0.01587
Sb5 -0.00297 -0.00175 0.00636
Sb6 -0.00592 -0.01858 -0.01089
Sb7 -0.02349 -0.05396 0.03472
Sb8 0.01585 -0.03308 0.01554
Sb9 0.14711 0.21566 -0.44675
Sb10 0.00260 -0.00294 0.06661
Sb11 -0.02651 -0.04928 0.03456
Sb12 0.01968 -0.02733 0.01048
Hg1 -0.00009 -0.00200 0.00472
Hg2 0.00051 -0.00209 0.00915
Hg3 0.00007 -0.00380 0.00889
Hg4 -0.00134 0.00091 0.00655
Tl1 0.00922 0.00546 -0.01500
Tl2 0.00693 0.00636 -0.00995

Sb9 moved by 0.00432 0.00612 -0.01300
O1 0.00064 0.00388 0.00235
O2 0.00105 -0.00025 0.01182
O3 -0.00766 0.00786 0.01134
O4 0.00006 0.00017 0.00263
O5 0.00010 0.00080 0.00279
O6 0.00642 0.00803 0.01289
O7 -0.00024 0.00362 0.00338
O8 0.00107 -0.00112 0.01195
O9 -0.00668 0.00924 0.01259
O10 0.00148 0.00198 0.00454
O11 -0.00040 0.00105 0.00369
O12 0.00814 0.00830 0.01160
O13 -0.00801 -0.00376 0.00391
O14 -0.00069 -0.00044 -0.00238
O15 0.00376 -0.00921 -0.00475
O16 -0.00162 -0.00645 0.00535
O17 0.00245 -0.00758 0.00513
O18 -0.00654 -0.01590 -0.00531
O19 0.00488 -0.01376 0.00889
O20 0.00943 -0.01565 -0.09815
O21 0.01088 -0.00721 0.01395
O22 0.07232 0.07309 -0.04278
O23 -0.00977 0.02916 -0.03228
O24 -0.00427 -0.00575 0.01646
O25 0.00597 -0.01225 0.00535
O26 0.00980 -0.01217 -0.10028
O27 0.00965 -0.00825 0.01160
O28 0.06103 0.05997 -0.04678
O29 -0.00986 0.03214 -0.03703
O30 -0.00718 -0.00628 0.01714
O31 -0.00684 -0.00427 0.00388
O32 0.00025 -0.00222 -0.00232
O33 0.00221 -0.00944 -0.00665
O34 -0.00226 -0.00561 0.00800
O35 0.00345 -0.00589 0.00276
O36 -0.00739 -0.01503 -0.00642
K1 -0.00134 0.00541 0.00308
K2 0.00321 -0.00590 0.00293
K3 0.00991 -0.01002 0.01101
K4 0.00415 -0.00710 0.00372
Ag1 0.00116 -0.00176 -0.00434
Ag2 0.00072 0.00230 -0.00816
Sb1 0.00067 0.00407 -0.00834
Sb2 -0.00179 0.00438 -0.06927
Sb3 -0.00212 -0.01350 -0.01352
Sb4 0.00165 -0.01299 -0.01342
Sb5 -0.00085 0.00684 -0.01022
Sb6 0.00488 0.01799 0.01344
Sb7 0.02713 0.05103 -0.03530
Sb8 -0.01741 0.02965 -0.01202
Sb9 -0.14817 -0.21795 0.44503
Sb10 -0.00483 0.00377 -0.06734
Sb11 0.02565 0.05116 -0.03169
Sb12 -0.01705 0.02887 -0.01171
Hg1 -0.00141 0.00106 -0.00282
Hg2 -0.00406 0.00579 -0.00652
Hg3 -0.00028 0.00296 -0.00640
Hg4 -0.00113 -0.00141 -0.00905
Tl1 -0.00770 -0.00692 0.01437
Tl2 -0.00659 -0.00850 0.00770

Sb10 moved by 0.01500 0.00000 0.00000
O1 -0.02656 0.00073 -0.00063
O2 -0.00167 -0.00041 0.00087
O3 -0.00070 -0.00021 -0.00005
O4 -0.00698 -0.01183 0.00094
O5 -0.00512 0.01159 -0.00103
O6 -0.00268 -0.00066 0.00125
O7 0.02481 0.00085 0.00072
O8 0.02338 -0.00294 0.00357
O9 0.10558 -0.06646 -0.01261
O10 0.00337 0.00366 -0.00935
O11 0.00355 -0.00348 0.01319
O12 0.10185 0.05882 0.00944
O13 -0.00039 0.00025 -0.00026
O14 0.00121 0.00068 -0.00003
O15 0.00142 0.00071 -0.00018
O16 0.00021 -0.00005 -0.00226
O17 0.00004 -0.00116 0.00123
O18 -0.00129 0.00059 0.00219
O19 -0.00029 -0.00068 -0.00060
O20 0.00060 -0.00061 -0.00012
O21 0.00170 0.00042 0.00233
O22 0.00229 0.00198 -0.00049
O23 0.00175 -0.00103 0.00131
O24 0.00203 0.00014 -0.00163
O25 0.02051 -0.00179 -0.00074
O26 0.02496 0.00067 0.00304
O27 0.08147 -0.05952 -0.01733
O28 0.00208 0.00290 -0.01340
O29 0.00425 -0.00313 0.01033
O30 0.07307 0.04701 0.01195
O31 -0.02795 -0.00117 -0.00073
O32 -0.00289 0.00080 0.00054
O33 -0.00047 -0.00100 -0.00100
O34 -0.00689 -0.00950 0.00345
O35 -0.00620 0.00993 -0.00434
O36 0.00019 0.00003 -0.00033
K1 -0.00109 0.00091 -0.00090
K2 0.00067 0.00034 -0.00189
K3 0.00348 -0.00021 -0.00028
K4 0.00428 -0.00804 0.00832
Ag1 -0.00120 0.00030 -0.00042
Ag2 0.00156 0.00365 -0.00917
Sb1 0.01892 0.00054 0.00018
Sb2 0.00232 0.00134 -0.00191
Sb3 0.01489 0.03444 0.03915
Sb4 0.01388 -0.04018 -0.03894
Sb5 -0.01201 0.00426 -0.00164
Sb6 0.00179 -0.00028 0.00127
Sb7 0.00175 -0.00256 -0.00126
Sb8 -0.00072 -0.00188 0.00244
Sb9 -0.01196 -0.00018 0.00032
Sb10 -0.49223 0.02531 0.00195
Sb11 0.01252 0.03583 0.03670
Sb12 0.01257 -0.03271 -0.03432
Hg1 -0.00491 -0.00049 -0.00001
Hg2 -0.00233 -0.00303 0.00923
Hg3 0.00019 -0.00033 0.00121
Hg4 0.04902 -0.00110 0.00029
Tl1 0.00091 0.00044 0.00170
Tl2 -0.00250 0.00749 -0.01130

Sb10 moved by -0.01500 0.00000 0.00000
O1 0.02728 0.00120 -0.00121
O2 0.00274 0.00043 0.00135
O3 -0.00107 -0.00058 -0.00032
O4 0.00711 0.01088 -0.00153
O5 0.00583 -0.01105 0.00023
O6 -0.00331 -0.00084 0.00168
O7 -0.02483 -0.00023 -0.00015
O8 -0.02210 0.00289 -0.00175
O9 -0.11252 0.07494 0.01620
O10 -0.00169 -0.00049 0.01274
O11 -0.00313 0.00404 -0.01273
O12 -0.09376 -0.05330 -0.00910
O13 0.00005 0.00020 -0.00016
O14 -0.00069 0.00113 -0.00083
O15 0.00161 -0.00055 0.00085
O16 0.00039 -0.00019 0.00166
O17 0.00114 -0.00144 -0.00318
O18 0.00059 0.00060 0.00077
O19 -0.00198 -0.00117 -0.00053
O20 -0.00161 -0.00069 0.00000
O21 0.00183 0.00070 0.00146
O22 -0.00040 0.00075 0.00148
O23 -0.00048 -0.00122 0.00131
O24 0.00176 -0.00040 -0.00123
O25 -0.02117 0.00027 0.00002
O26 -0.02460 0.00279 -0.00083
O27 -0.07539 0.05195 0.01683
O28 -0.00336 -0.00196 0.01016
O29 -0.00344 0.00302 -0.01140
O30 -0.07758 -0.05350 -0.01419
O31 0.02757 -0.00109 -0.00098
O32 0.00333 -0.00039 -0.00042
O33 -0.00018 -0.00080 -0.00140
O34 0.00623 0.01124 0.00095
O35 0.00758 -0.00989 -0.00083
O36 0.00042 0.00060 0.00009
K1 -0.00017 0.00026 -0.00030
K2 0.00019 0.00130 0.00023
K3 -0.00444 -0.00066 0.00063
K4 -0.00559 0.00799 -0.00730
Ag1 -0.00075 0.00107 -0.00093
Ag2 -0.00301 -0.00538 0.00651
Sb1 -0.01682 -0.00079 0.00034
Sb2 0.00067 0.00138 -0.00153
Sb3 -0.01355 -0.03743 -0.03919
Sb4 -0.01648 0.03904 0.04159
Sb5 0.00819 0.00072 -0.00244
Sb6 -0.00283 -0.00032 0.00130
Sb7 0.00139 -0.00100 0.00074
Sb8 -0.00059 -0.00168 0.00091
Sb9 0.01056 -0.00104 -0.00117
Sb10 0.49042 -0.02652 -0.00408
Sb11 -0.01299 -0.03361 -0.03406
Sb12 -0.01006 0.03405 0.03311
Hg1 0.00339 -0.00041 0.00192
Hg2 -0.00128 0.00679 -0.00662
Hg3 -0.00041 -0.00052 0.00138
Hg4 -0.05136 0.00042 -0.00275
Tl1 0.00058 -0.00195 -0.00242
Tl2 0.00280 -0.00957 0.00908

Sb10 moved by -0.00003 0.01500 0.00000
O1 0.00122 -0.00278 -0.01135
O2 0.00007 -0.00537 0.00226
O3 0.00079 -0.00604 -0.00463
O4 -0.00546 -0.01646 0.00326
O5 0.00350 -0.01684 0.00292
O6 -0.00416 -0.00626 -0.00414
O7 0.00050 -0.01903 -0.00913
O8 -0.00165 0.04836 -0.03766
O9 -0.07867 0.09181 0.02024
O10 0.00700 0.01402 -0.01159
O11 -0.00659 0.01373 -0.01509
O12 0.06549 0.07645 0.01318
O13 -0.00045 -0.00071 0.00169
O14 0.00026 0.00206 -0.00481
O15 0.00121 -0.00134 0.00314
O16 -0.00086 -0.00171 0.00632
O17 0.00187 -0.00395 0.00560
O18 -0.00160 -0.00066 0.00575
O19 -0.00089 -0.00374 0.00379
O20 -0.00057 0.00008 -0.00464
O21 0.00239 -0.00148 0.00336
O22 -0.00254 -0.00095 0.00760
O23 0.00390 -0.00335 0.00835
O24 0.00169 -0.00220 -0.00007
O25 -0.00011 -0.01251 -0.00832
O26 -0.00204 0.05245 -0.03824
O27 -0.05479 0.08037 0.02561
O28 0.00652 0.01399 -0.01528
O29 -0.00736 0.01364 -0.01345
O30 0.05064 0.07563 0.01982
O31 0.00015 -0.00938 -0.01311
O32 -0.00129 -0.00715 0.00229
O33 0.00146 -0.00651 -0.00550
O34 -0.00543 -0.01457 0.00762
O35 0.00585 -0.01499 0.00317
O36 -0.00170 -0.00491 -0.00484
K1 -0.00106 0.00296 -0.00042
K2 0.00023 0.00104 0.00170
K3 -0.00047 -0.00446 0.00083
K4 -0.00756 0.00617 -0.00880
Ag1 -0.00053 0.00419 -0.00049
Ag2 0.00468 0.00748 -0.01011
Sb1 0.00201 0.02509 -0.00469
Sb2 0.00119 0.00993 0.00067
Sb3 0.01803 0.03427 0.04254
Sb4 -0.02054 0.04043 0.04464
Sb5 -0.00020 -0.02403 -0.01259
Sb6 0.00029 0.00923 0.00156
Sb7 0.00099 0.00268 -0.00879
Sb8 -0.00024 0.00323 -0.00654
Sb9 -0.00042 -0.02608 -0.01627
Sb10 0.02585 -0.51382 0.00110
Sb11 0.01446 0.03413 0.03703
Sb12 -0.01315 0.03500 0.03410
Hg1 -0.00063 0.01327 -0.00146
Hg2 -0.00564 0.01649 -0.01089
Hg3 -0.00006 -0.00250 -0.00104
Hg4 -0.00443 -0.01423 -0.01369
Tl1 0.00071 0.00004 0.00420
Tl2 0.00819 0.01979 -0.01674

Sb10 moved by 0.00003 -0.01500 0.00000
O1 -0.00050 0.00480 0.00957
O2 0.00100 0.00535 -0.00008
O3 -0.00252 0.00527 0.00426
O4 0.00553 0.01551 -0.00388
O5 -0.00274 0.01736 -0.00372
O6 -0.00186 0.00477 0.00706
O7 -0.00054 0.01966 0.00963
O8 0.00304 -0.04865 0.04192
O9 0.07173 -0.08618 -0.01716
O10 -0.00535 -0.01081 0.01498
O11 0.00705 -0.01312 0.01556
O12 -0.05780 -0.07353 -0.01327
O13 0.00011 0.00115 -0.00212
O14 0.00026 -0.00023 0.00398
O15 0.00181 0.00152 -0.00243
O16 0.00152 0.00145 -0.00689
O17 -0.00076 0.00131 -0.00752
O18 0.00087 0.00186 -0.00270
O19 -0.00138 0.00185 -0.00483
O20 -0.00043 -0.00139 0.00451
O21 0.00111 0.00257 0.00038
O22 0.00443 0.00370 -0.00661
O23 -0.00264 0.00112 -0.00573
O24 0.00210 0.00191 -0.00281
O25 -0.00054 0.01100 0.00765
O26 0.00230 -0.04879 0.03798
O27 0.06172 -0.08636 -0.02598
O28 -0.00776 -0.01309 0.01204
O29 0.00814 -0.01378 0.01238
O30 -0.05548 -0.08037 -0.02183
O31 -0.00053 0.00698 0.01129
O32 0.00169 0.00754 -0.00213
O33 -0.00213 0.00468 0.00310
O34 0.00482 0.01631 -0.00322
O35 -0.00453 0.01501 -0.00834
O36 0.00233 0.00551 0.00460
K1 -0.00021 -0.00180 -0.00080
K2 0.00063 0.00059 -0.00337
K3 -0.00050 0.00358 -0.00041
K4 0.00617 -0.00631 0.00982
Ag1 -0.00142 -0.00281 -0.00082
Ag2 -0.00623 -0.00922 0.00751
Sb1 0.00009 -0.02530 0.00524
Sb2 0.00181 -0.00719 -0.00408
Sb3 -0.01636 -0.03749 -0.04251
Sb4 0.01758 -0.04180 -0.04191
Sb5 -0.00363 0.02893 0.00859
Sb6 -0.00131 -0.00980 0.00094
Sb7 0.00211 -0.00622 0.00821
Sb8 -0.00105 -0.00674 0.00986
Sb9 -0.00099 0.02491 0.01531
Sb10 -0.02778 0.51480 -0.00256
Sb11 -0.01531 -0.03177 -0.03447
Sb12 0.01604 -0.03354 -0.03541
Hg1 -0.00091 -0.01418 0.00336
Hg2 0.00222 -0.01282 0.01367
Hg3 -0.00016 0.00167 0.00354
Hg4 0.00202 0.01387 0.01116
Tl1 0.00078 -0.00156 -0.00490
Tl2 -0.00766 -0.02169 0.01438

Sb10 moved by -0.00432 -0.00612 0.01300
O1 0.00937 0.00110 0.00298
O2 0.00151 0.00155 0.00184
O3 0.00077 -0.00225 -0.00135
O4 0.00383 0.00455 0.00339
O5 0.00401 -0.00055 0.00218
O6 -0.00412 -0.00238 0.00031
O7 -0.00843 0.00321 0.00294
O8 -0.00416 -0.04644 0.13328
O9 -0.02040 0.00584 0.02924
O10 -0.01039 -0.01472 0.00356
O11 0.01018 -0.01396 -0.00364
O12 -0.03962 -0.03338 0.02561
O13 0.00023 0.00332 -0.00530
O14 0.00008 -0.00032 -0.00775
O15 0.00079 0.00198 -0.00398
O16 0.00953 0.00878 -0.01526
O17 -0.00923 0.00822 -0.01860
O18 0.00121 0.00240 -0.00369
O19 -0.00178 0.00363 -0.00704
O20 -0.00119 -0.00174 -0.00802
O21 0.00092 0.00248 -0.00261
O22 0.00951 0.01258 -0.01705
O23 -0.00876 0.00922 -0.01591
O24 0.00264 0.00150 -0.00642
O25 -0.00713 -0.00125 0.00425
O26 -0.00213 -0.05361 0.13530
O27 -0.00854 -0.00175 0.02978
O28 -0.01481 -0.01878 0.00048
O29 0.01138 -0.01780 -0.00396
O30 -0.03511 -0.03236 0.02120
O31 0.00839 -0.00085 0.00540
O32 0.00284 0.00323 0.00159
O33 0.00141 -0.00277 -0.00189
O34 0.00321 0.00435 0.00442
O35 0.00253 -0.00215 -0.00019
O36 -0.00105 -0.00149 -0.00050
K1 -0.00008 0.00023 0.00128
K2 -0.00027 0.00269 0.00253
K3 -0.00253 0.00057 0.00261
K4 0.00710 -0.00777 -0.00031
Ag1 -0.00126 0.00065 0.00082
Ag2 -0.00919 -0.01413 0.00252
Sb1 -0.00669 -0.00584 -0.00592
Sb2 0.00088 -0.00030 0.00536
Sb3 0.00317 -0.00499 -0.02585
Sb4 -0.01197 0.01827 0.00103
Sb5 -0.00001 0.02227 0.06877
Sb6 -0.00220 -0.00235 0.00845
Sb7 -0.00105 -0.01594 0.02024
Sb8 0.00199 -0.01651 0.02154
Sb9 0.00434 0.02110 0.07822
Sb10 0.13194 0.20397 -0.43829
Sb11 0.00246 0.00086 -0.02422
Sb12 -0.00826 0.01956 -0.00598
Hg1 -0.00143 -0.00446 -0.00295
Hg2 0.01097 -0.02277 0.00382
Hg3 0.00033 -0.00153 0.00328
Hg4 -0.01536 0.00023 -0.00645
Tl1 0.00198 0.00214 0.00490
Tl2 -0.01234 -0.02534 -0.00001

Sb10 moved by 0.00432 0.00612 -0.01300
O1 -0.00862 0.00089 -0.00475
O2 -0.00044 -0.00155 0.00037
O3 -0.00253 0.00148 0.00102
O4 -0.00374 -0.00550 -0.00404
O5 -0.00332 0.00110 -0.00297
O6 -0.00188 0.00088 0.00264
O7 0.00841 -0.00243 -0.00225
O8 0.00643 0.04049 -0.11527
O9 0.02092 -0.00547 -0.02866
O10 0.01196 0.01778 -0.00018
O11 -0.00963 0.01437 0.00408
O12 0.04192 0.03240 -0.02662
O13 -0.00058 -0.00288 0.00488
O14 0.00043 0.00213 0.00686
O15 0.00222 -0.00180 0.00468
O16 -0.00886 -0.00900 0.01463
O17 0.01037 -0.01081 0.01668
O18 -0.00193 -0.00121 0.00669
O19 -0.00047 -0.00550 0.00597
O20 0.00019 0.00044 0.00795
O21 0.00261 -0.00139 0.00639
O22 -0.00761 -0.00988 0.01811
O23 0.01003 -0.01147 0.01858
O24 0.00115 -0.00177 0.00356
O25 0.00647 -0.00039 -0.00507
O26 0.00151 0.06341 -0.15120
O27 0.00872 0.00128 -0.02786
O28 0.01364 0.01985 -0.00374
O29 -0.01065 0.01784 0.00290
O30 0.03566 0.03193 -0.02208
O31 -0.00878 -0.00151 -0.00719
O32 -0.00244 -0.00285 -0.00147
O33 -0.00206 0.00095 -0.00055
O34 -0.00386 -0.00263 -0.00001
O35 -0.00116 0.00215 -0.00498
O36 0.00165 0.00210 0.00022
K1 -0.00118 0.00095 -0.00248
K2 0.00113 -0.00106 -0.00419
K3 0.00160 -0.00145 -0.00222
K4 -0.00847 0.00766 0.00143
Ag1 -0.00069 0.00071 -0.00217
Ag2 0.00759 0.01226 -0.00516
Sb1 0.00882 0.00562 0.00647
Sb2 0.00211 0.00303 -0.00883
Sb3 -0.00202 0.00166 0.02545
Sb4 0.00955 -0.01970 0.00113
Sb5 -0.00373 -0.01733 -0.07170
Sb6 0.00118 0.00178 -0.00588
Sb7 0.00417 0.01241 -0.02082
Sb8 -0.00329 0.01300 -0.01823
Sb9 -0.00585 -0.02233 -0.08023
Sb10 -0.13456 -0.20398 0.43873
Sb11 -0.00278 0.00165 0.02722
Sb12 0.01063 -0.01799 0.00517
Hg1 -0.00010 0.00351 0.00481
Hg2 -0.01439 0.02636 -0.00116
Hg3 -0.00056 0.00066 -0.00079
Hg4 0.01281 -0.00071 0.00388
Tl1 -0.00049 -0.00365 -0.00561
Tl2 0.01284 0.02353 -0.00219

Sb11 moved by 0.01500 0.00000 0.00000
O1 0.00042 0.00166 -0.00070
O2 -0.00058 -0.00045 0.00220
O3 -0.00064 0.00000 0.00089
O4 -0.00158 -0.00203 0.00002
O5 0.00133 -0.00504 0.00226
O6 -0.00267 -0.00049 0.00154
O7 -0.00028 0.00080 0.00010
O8 -0.00048 -0.00030 -0.00021
O9 0.00149 -0.00431 -0.00209
O10 0.00028 0.00211 0.00135
O11 0.00036 0.00098 -0.00027
O12 -0.00081 -0.00126 -0.00237
O13 -0.00041 0.00002 -0.00078
O14 -0.00143 0.00127 -0.00215
O15 0.00366 -0.00474 -0.00216
O16 0.00096 -0.00056 0.00002
O17 -0.00022 -0.00168 -0.00119
O18 -0.00202 -0.00043 0.00114
O19 -0.00105 -0.00097 0.00098
O20 -0.00082 -0.00146 0.00273
O21 0.00170 0.00031 0.00250
O22 -0.00088 -0.00068 0.00214
O23 0.00261 -0.00607 0.00376
O24 0.00177 -0.00075 -0.00076
O25 0.14622 -0.06166 -0.00583
O26 -0.00207 -0.00260 -0.00077
O27 -0.02600 -0.00626 -0.00412
O28 0.03099 0.01641 -0.01423
O29 -0.01898 -0.00722 0.00224
O30 0.03705 0.01593 0.01086
O31 0.08012 -0.02758 0.00985
O32 -0.00342 -0.00442 0.00083
O33 -0.02193 -0.00160 -0.00074
O34 0.03474 0.02148 -0.01409
O35 -0.01971 -0.00444 -0.00235
O36 0.03396 0.02601 0.02315
K1 -0.00084 -0.00835 -0.00882
K2 0.00230 0.00030 -0.00277
K3 0.00096 -0.00816 0.00596
K4 -0.00215 0.00045 0.00060
Ag1 -0.00092 0.00066 0.00004
Ag2 -0.00308 -0.00252 -0.00083
Sb1 0.01240 0.01528 -0.01335
Sb2 0.00124 0.00205 -0.00543
Sb3 0.00237 -0.00146 0.00025
Sb4 -0.00364 0.00075 0.00099
Sb5 -0.00174 0.00204 0.00088
Sb6 0.01601 0.01877 0.01538
Sb7 0.00311 -0.00011 -0.00167
Sb8 -0.00272 0.00123 0.00114
Sb9 0.01015 0.02180 -0.01651
Sb10 0.01146 0.01528 0.01365
Sb11 -0.46700 -0.00285 0.01090
Sb12 0.15618 0.03170 0.00647
Hg1 -0.00661 -0.00527 0.00841
Hg2 0.00027 0.00169 0.00238
Hg3 0.00002 -0.00002 -0.00294
Hg4 0.00042 -0.01702 -0.02953
Tl1 -0.00224 -0.00524 0.00106
Tl2 0.00242 -0.00099 -0.00006

Sb11 moved by -0.01500 0.00000 0.00000
O1 0.00030 0.00032 -0.00115
O2 0.00162 0.00043 0.00002
O3 -0.00112 -0.00078 -0.00124
O4 0.00166 0.00103 -0.00060
O5 -0.00060 0.00545 -0.00298
O6 -0.00333 -0.00101 0.00140
O7 0.00025 -0.00006 0.00052
O8 0.00187 -0.00020 0.00332
O9 -0.00188 0.00543 0.00321
O10 0.00137 0.00107 0.00205
O11 0.00009 -0.00040 0.00075
O12 0.00278 0.00015 0.00076
O13 0.00006 0.00042 0.00037
O14 0.00191 0.00055 0.00126
O15 -0.00061 0.00485 0.00281
O16 -0.00028 0.00034 -0.00065
O17 0.00129 -0.00089 -0.00079
O18 0.00130 0.00165 0.00184
O19 -0.00120 -0.00089 -0.00204
O20 -0.00015 0.00015 -0.00287
O21 0.00182 0.00080 0.00131
O22 0.00273 0.00333 -0.00107
O23 -0.00130 0.00382 -0.00111
O24 0.00203 0.00049 -0.00209
O25 -0.13122 0.05292 0.00498
O26 0.00244 0.00656 0.00155
O27 0.02679 0.00488 0.00558
O28 -0.03268 -0.01607 0.01147
O29 0.01969 0.00698 -0.00329
O30 -0.03678 -0.01676 -0.01155
O31 -0.09228 0.02995 -0.01070
O32 0.00379 0.00485 -0.00068
O33 0.02135 -0.00008 -0.00164
O34 -0.03486 -0.01924 0.01809
O35 0.02119 0.00463 -0.00290
O36 -0.03283 -0.02527 -0.02336
K1 -0.00046 0.00943 0.00756
K2 -0.00143 0.00133 0.00104
K3 -0.00190 0.00737 -0.00560
K4 0.00087 -0.00062 0.00050
Ag1 -0.00103 0.00070 -0.00138
Ag2 0.00160 0.00081 -0.00192
Sb1 -0.01008 -0.01574 0.01404
Sb2 0.00175 0.00069 0.00198
Sb3 -0.00122 -0.00189 -0.00047
Sb4 0.00121 -0.00225 0.00141
Sb5 -0.00209 0.00297 -0.00480
Sb6 -0.01680 -0.01960 -0.01297
Sb7 0.00001 -0.00342 0.00107
Sb8 0.00144 -0.00476 0.00220
Sb9 -0.01185 -0.02284 0.01536
Sb10 -0.01404 -0.01453 -0.01490
Sb11 0.46250 0.00816 -0.00909
Sb12 -0.15357 -0.03015 -0.00738
Hg1 0.00504 0.00435 -0.00654
Hg2 -0.00380 0.00202 0.00031
Hg3 -0.00024 -0.00084 0.00548
Hg4 -0.00280 0.01673 0.02730
Tl1 0.00376 0.00373 -0.00171
Tl2 -0.00206 -0.00109 -0.00213

Sb11 moved by -0.00003 0.01500 0.00000
O1 0.00023 -0.00178 -0.00064
O2 -0.00322 -0.00269 0.01662
O3 -0.00147 -0.00033 0.00347
O4 -0.00392 -0.00511 0.00326
O5 0.00397 -0.01458 0.00824
O6 -0.00308 -0.00217 0.00436
O7 0.00037 -0.00224 0.00075
O8 -0.00383 -0.00007 -0.01211
O9 0.00316 -0.01282 -0.00738
O10 0.00112 0.00180 0.00009
O11 -0.00063 0.00053 -0.00292
O12 -0.00189 -0.00588 -0.00350
O13 -0.00031 -0.00229 0.00092
O14 -0.00350 -0.00032 -0.01738
O15 0.00526 -0.01437 -0.00830
O16 -0.00101 -0.00051 -0.00365
O17 0.00228 0.00006 -0.00542
O18 -0.00314 -0.00504 -0.00262
O19 -0.00093 -0.00301 -0.00317
O20 -0.00420 -0.00380 0.01665
O21 0.00292 0.00058 0.00758
O22 -0.00141 -0.00450 0.00426
O23 0.00465 -0.01532 0.00990
O24 0.00166 -0.00042 0.00201
O25 -0.05063 0.06098 0.00132
O26 -0.00986 -0.01399 -0.00129
O27 -0.00406 0.00925 0.00160
O28 0.01591 0.09548 -0.07166
O29 -0.00713 0.01238 -0.00401
O30 0.02328 0.07987 0.05691
O31 -0.02331 0.04959 0.00364
O32 -0.00990 -0.01311 0.00107
O33 -0.00778 0.00804 0.00039
O34 0.02328 0.07858 -0.04976
O35 -0.00543 0.01007 -0.00384
O36 0.02003 0.08215 0.06177
K1 -0.00907 0.00800 0.00861
K2 0.00122 -0.00217 -0.00011
K3 -0.00910 0.00867 -0.00699
K4 -0.00252 0.00888 0.00062
Ag1 -0.00076 0.00098 -0.00217
Ag2 -0.00509 -0.00976 -0.00195
Sb1 0.03633 0.03178 -0.02598
Sb2 0.00108 0.00669 -0.01699
Sb3 0.00195 0.00561 -0.00136
Sb4 -0.00423 0.01196 0.00038
Sb5 -0.00235 0.00600 0.01174
Sb6 0.03521 0.03798 0.02960
Sb7 0.00339 0.00517 0.00017
Sb8 -0.00384 0.00914 0.00147
Sb9 0.03654 0.03705 -0.02866
Sb10 0.03363 0.03331 0.02612
Sb11 -0.00515 -0.51500 0.00100
Sb12 -0.03096 -0.04990 -0.00337
Hg1 -0.01450 0.00973 -0.01428
Hg2 -0.00202 -0.00508 0.00123
Hg3 0.00054 -0.00103 0.00493
Hg4 -0.01846 0.00299 0.01601
Tl1 -0.00427 -0.01315 -0.00567
Tl2 0.00501 0.00711 -0.00151

Sb11 moved by 0.00003 -0.01500 0.00000
O1 0.00050 0.00377 -0.00122
O2 0.00427 0.00267 -0.01438
O3 -0.00029 -0.00046 -0.00385
O4 0.00402 0.00410 -0.00388
O5 -0.00325 0.01500 -0.00904
O6 -0.00293 0.00065 -0.00145
O7 -0.00040 0.00297 -0.00014
O8 0.00522 -0.00043 0.01525
O9 -0.00358 0.01392 0.00842
O10 0.00055 0.00139 0.00330
O11 0.00106 0.00006 0.00337
O12 0.00384 0.00479 0.00187
O13 -0.00003 0.00274 -0.00131
O14 0.00400 0.00212 0.01644
O15 -0.00220 0.01452 0.00903
O16 0.00167 0.00027 0.00303
O17 -0.00119 -0.00264 0.00346
O18 0.00244 0.00624 0.00563
O19 -0.00133 0.00114 0.00211
O20 0.00323 0.00251 -0.01684
O21 0.00059 0.00055 -0.00374
O22 0.00325 0.00717 -0.00316
O23 -0.00336 0.01306 -0.00717
O24 0.00216 0.00018 -0.00485
O25 0.05160 -0.06246 -0.00212
O26 0.01003 0.01786 0.00207
O27 0.00492 -0.01047 -0.00003
O28 -0.01546 -0.08966 0.06184
O29 0.00785 -0.01240 0.00286
O30 -0.02082 -0.07639 -0.05172
O31 0.02203 -0.05194 -0.00524
O32 0.01046 0.01361 -0.00090
O33 0.00719 -0.00992 -0.00283
O34 -0.02579 -0.08112 0.06000
O35 0.00689 -0.01006 -0.00131
O36 -0.02143 -0.08544 -0.06783
K1 0.00792 -0.00688 -0.00995
K2 -0.00035 0.00381 -0.00156
K3 0.00800 -0.00946 0.00727
K4 0.00122 -0.00903 0.00048
Ag1 -0.00118 0.00037 0.00083
Ag2 0.00360 0.00807 -0.00078
Sb1 -0.03447 -0.03221 0.02704
Sb2 0.00192 -0.00398 0.01355
Sb3 -0.00079 -0.00897 0.00119
Sb4 0.00179 -0.01346 0.00212
Sb5 -0.00148 -0.00096 -0.01566
Sb6 -0.03654 -0.03870 -0.02755
Sb7 -0.00026 -0.00871 -0.00080
Sb8 0.00255 -0.01268 0.00177
Sb9 -0.03767 -0.03816 0.02712
Sb10 -0.03577 -0.03267 -0.02704
Sb11 0.00472 0.51697 0.00273
Sb12 0.03331 0.05155 0.00233
Hg1 0.01303 -0.01065 0.01627
Hg2 -0.00150 0.00882 0.00141
Hg3 -0.00076 0.00018 -0.00243
Hg4 0.01594 -0.00357 -0.01842
Tl1 0.00576 0.01162 0.00502
Tl2 -0.00465 -0.00920 -0.00067

Sb11 moved by -0.00432 -0.00612 0.01300
O1 0.00314 0.00116 -0.00319
O2 0.00583 0.00487 -0.01724
O3 -0.00012 -0.00133 -0.00754
O4 0.00321 0.00294 -0.00007
O5 -0.00165 0.01877 -0.01001
O6 -0.00076 0.00046 -0.00663
O7 -0.00326 0.00192 -0.00297
O8 -0.00050 -0.00310 -0.00346
O9 -0.00142 -0.00217 0.00031
O10 0.00182 -0.00073 -0.00312
O11 -0.00065 -0.00011 -0.00366
O12 0.00248 0.00017 0.00217
O13 -0.00231 0.00169 -0.00386
O14 -0.00113 -0.00218 -0.00804
O15 0.00066 -0.00352 -0.00187
O16 -0.00038 -0.00017 -0.00431
O17 0.00130 -0.00172 -0.00647
O18 0.00019 0.00094 0.00338
O19 0.00068 0.00107 -0.00574
O20 0.00486 0.00502 -0.02227
O21 0.00057 0.00178 -0.00763
O22 0.00265 0.00652 -0.00178
O23 -0.00238 0.01630 -0.00881
O24 0.00209 0.00109 -0.00765
O25 -0.01869 -0.00977 0.02572
O26 0.00568 0.01104 0.02544
O27 -0.00080 0.00033 0.00783
O28 -0.02440 -0.09488 0.10956
O29 0.02136 -0.00649 0.00764
O30 -0.00175 0.01544 0.05591
O31 -0.01921 -0.00569 0.02428
O32 0.00489 0.00570 0.02272
O33 -0.00363 -0.00013 0.00588
O34 -0.04030 -0.09731 0.11440
O35 0.02057 -0.00527 0.00464
O36 -0.00498 0.01343 0.05713
K1 -0.00423 0.00843 0.00129
K2 -0.00120 0.00268 0.00317
K3 0.00766 -0.00691 0.00056
K4 0.00047 -0.00383 -0.00374
Ag1 -0.00075 -0.00035 0.00256
Ag2 0.00184 0.00218 0.01437
Sb1 -0.04789 -0.04798 0.01558
Sb2 0.00028 -0.00890 0.02232
Sb3 -0.00062 -0.00303 0.00629
Sb4 0.00096 -0.00627 0.01410
Sb5 -0.00122 0.00894 0.00878
Sb6 0.01524 0.01619 -0.00920
Sb7 0.00152 -0.00612 0.00776
Sb8 0.00016 -0.00766 0.01794
Sb9 -0.05272 -0.05887 0.01976
Sb10 0.01161 0.01345 -0.01657
Sb11 0.14516 0.21224 -0.46093
Sb12 -0.03641 0.00893 -0.02937
Hg1 0.01870 -0.01323 0.01359
Hg2 -0.00106 0.00414 0.00533
Hg3 -0.00038 -0.00068 0.00635
Hg4 -0.01420 0.01107 0.00857
Tl1 0.00593 0.00374 0.02561
Tl2 -0.00249 -0.00421 -0.00485

Sb11 moved by 0.00432 0.00612 -0.01300
O1 -0.00243 0.00082 0.00135
O2 -0.00476 -0.00484 0.01948
O3 -0.00163 0.00056 0.00718
O4 -0.00311 -0.00393 -0.00049
O5 0.00240 -0.01836 0.00927
O6 -0.00528 -0.00198 0.00960
O7 0.00325 -0.00117 0.00361
O8 0.00187 0.00259 0.00663
O9 0.00102 0.00332 0.00082
O10 -0.00016 0.00394 0.00654
O11 0.00109 0.00070 0.00413
O12 -0.00051 -0.00124 -0.00375
O13 0.00196 -0.00127 0.00343
O14 0.00164 0.00402 0.00706
O15 0.00238 0.00362 0.00251
O16 0.00105 -0.00006 0.00367
O17 -0.00021 -0.00087 0.00448
O18 -0.00090 0.00023 -0.00042
O19 -0.00292 -0.00294 0.00464
O20 -0.00585 -0.00637 0.02208
O21 0.00294 -0.00068 0.01143
O22 -0.00082 -0.00387 0.00283
O23 0.00366 -0.01855 0.01147
O24 0.00172 -0.00135 0.00479
O25 0.01686 0.00853 -0.02637
O26 -0.00545 -0.00714 -0.02474
O27 0.00177 -0.00155 -0.00622
O28 0.02638 0.10838 -0.12528
O29 -0.02078 0.00643 -0.00884
O30 0.00280 -0.01518 -0.05634
O31 0.01922 0.00324 -0.02619
O32 -0.00440 -0.00521 -0.02245
O33 0.00297 -0.00172 -0.00834
O34 0.03582 0.08735 -0.09825
O35 -0.01899 0.00528 -0.00972
O36 0.00533 -0.01337 -0.05717
K1 0.00297 -0.00729 -0.00246
K2 0.00209 -0.00107 -0.00485
K3 -0.00868 0.00608 -0.00015
K4 -0.00176 0.00366 0.00484
Ag1 -0.00119 0.00172 -0.00388
Ag2 -0.00329 -0.00383 -0.01685
Sb1 0.04959 0.04703 -0.01455
Sb2 0.00273 0.01164 -0.02576
Sb3 0.00177 -0.00035 -0.00656
Sb4 -0.00339 0.00472 -0.01171
Sb5 -0.00262 -0.00393 -0.01269
Sb6 -0.01622 -0.01663 0.01168
Sb7 0.00160 0.00262 -0.00830
Sb8 -0.00146 0.00419 -0.01457
Sb9 0.05173 0.05835 -0.02125
Sb10 -0.01407 -0.01312 0.01520
Sb11 -0.14411 -0.21092 0.46418
Sb12 0.03880 -0.00728 0.02836
Hg1 -0.02010 0.01220 -0.01163
Hg2 -0.00247 -0.00038 -0.00268
Hg3 0.00016 -0.00019 -0.00384
Hg4 0.01169 -0.01144 -0.01111
Tl1 -0.00447 -0.00527 -0.02654
Tl2 0.00284 0.00213 0.00264

Sb12 moved by 0.01500 0.00000 0.00000
O1 0.00018 0.00024 -0.00117
O2 -0.00056 0.00035 -0.00036
O3 -0.00116 -0.00065 -0.00091
O4 0.00170 0.00448 -0.00212
O5 -0.00094 0.00139 -0.00115
O6 -0.00331 -0.00131 0.00088
O7 0.00006 0.00004 0.00048
O8 -0.00043 0.00001 0.00344
O9 -0.00194 0.00185 0.00160
O10 0.00115 0.00108 0.00241
O11 -0.00001 -0.00009 0.00043
O12 0.00262 0.00363 0.00201
O13 -0.00027 0.00056 0.00037
O14 -0.00093 0.00073 0.00104
O15 -0.00028 0.00111 0.00107
O16 -0.00004 0.00013 -0.00013
O17 0.00141 -0.00055 -0.00129
O18 0.00176 0.00575 0.00374
O19 -0.00107 -0.00088 -0.00196
O20 -0.00198 -0.00017 -0.00286
O21 0.00209 0.00084 0.00200
O22 0.00292 0.00660 -0.00216
O23 -0.00107 0.00089 0.00022
O24 0.00203 0.00026 -0.00244
O25 0.13224 0.05111 0.00485
O26 -0.00265 0.00668 0.00209
O27 0.03782 -0.01806 -0.00979
O28 -0.02037 0.00679 -0.00387
O29 0.03222 -0.01361 0.01194
O30 -0.02456 0.00595 0.00459
O31 0.08265 0.02742 -0.01218
O32 -0.00225 0.00550 -0.00034
O33 0.03303 -0.02567 -0.02514
O34 -0.02247 0.00442 0.00259
O35 0.03394 -0.02070 0.01468
O36 -0.02123 0.00139 0.00013
K1 0.00005 0.00902 0.00726
K2 -0.00278 0.00269 0.00159
K3 -0.00067 0.00787 -0.00585
K4 0.00070 0.00020 0.00040
Ag1 -0.00095 0.00074 -0.00134
Ag2 -0.00028 -0.00052 -0.00162
Sb1 0.01563 -0.01761 0.01537
Sb2 0.00159 0.00084 0.00222
Sb3 -0.00170 -0.00316 -0.00041
Sb4 0.00034 -0.00050 0.00135
Sb5 -0.00194 0.00275 -0.00476
Sb6 0.01587 -0.02053 -0.01434
Sb7 -0.00054 -0.00504 0.00063
Sb8 0.00091 -0.00357 0.00247
Sb9 0.01321 -0.02303 0.01462
Sb10 0.01023 -0.01420 -0.01464
Sb11 0.15457 -0.03059 -0.00549
Sb12 -0.45642 0.01306 -0.01329
Hg1 0.00067 0.00510 -0.00771
Hg2 -0.00528 0.00379 0.00017
Hg3 0.00035 -0.00090 0.00552
Hg4 -0.00411 0.01763 0.02807
Tl1 0.00277 0.00077 -0.00092
Tl2 -0.00248 -0.00233 -0.00203

Sb12 moved by -0.01500 0.00000 0.00000
O1 0.00058 0.00174 -0.00067
O2 0.00166 -0.00037 0.00259
O3 -0.00060 -0.00013 0.00055
O4 -0.00162 -0.00556 0.00158
O5 0.00167 -0.00090 0.00039
O6 -0.00270 -0.00019 0.00207
O7 -0.00013 0.00069 0.00015
O8 0.00176 -0.00052 -0.00032
O9 0.00154 -0.00080 -0.00052
O10 0.00051 0.00210 0.00100
O11 0.00046 0.00068 0.00004
O12 -0.00066 -0.00467 -0.00357
O13 -0.00004 -0.00013 -0.00078
O14 0.00150 0.00110 -0.00193
O15 0.00332 -0.00092 -0.00038
O16 0.00074 -0.00034 -0.00049
O17 -0.00033 -0.00203 -0.00070
O18 -0.00248 -0.00461 -0.00081
O19 -0.00122 -0.00099 0.00090
O20 0.00093 -0.00115 0.00272
O21 0.00142 0.00027 0.00180
O22 -0.00106 -0.00387 0.00318
O23 0.00238 -0.00321 0.00248
O24 0.00177 -0.00053 -0.00041
O25 -0.14890 -0.05959 -0.00575
O26 0.00287 -0.00272 -0.00130
O27 -0.03634 0.01624 0.01086
O28 0.01918 -0.00596 0.00065
O29 -0.03114 0.01311 -0.01272
O30 0.02550 -0.00643 -0.00497
O31 -0.07197 -0.02517 0.01126
O32 0.00275 -0.00509 0.00048
O33 -0.03430 0.02410 0.02294
O34 0.02170 -0.00253 0.00172
O35 -0.03313 0.02115 -0.02010
O36 0.02176 -0.00064 -0.00033
K1 -0.00128 -0.00794 -0.00852
K2 0.00366 -0.00105 -0.00323
K3 -0.00034 -0.00866 0.00622
K4 -0.00200 -0.00036 0.00070
Ag1 -0.00100 0.00063 -0.00001
Ag2 -0.00120 -0.00119 -0.00103
Sb1 -0.01370 0.01716 -0.01468
Sb2 0.00142 0.00190 -0.00566
Sb3 0.00286 -0.00020 0.00012
Sb4 -0.00278 -0.00101 0.00111
Sb5 -0.00190 0.00227 0.00083
Sb6 -0.01720 0.01973 0.01676
Sb7 0.00365 0.00151 -0.00116
Sb8 -0.00220 0.00004 0.00083
Sb9 -0.01433 0.02196 -0.01575
Sb10 -0.01242 0.01495 0.01336
Sb11 -0.15517 0.03308 0.00843
Sb12 0.46433 -0.00896 0.01133
Hg1 -0.00212 -0.00605 0.00961
Hg2 0.00178 -0.00006 0.00240
Hg3 -0.00056 0.00005 -0.00298
Hg4 0.00158 -0.01792 -0.03031
Tl1 -0.00129 -0.00229 0.00013
Tl2 0.00286 0.00026 -0.00016

Sb12 moved by -0.00003 0.01500 0.00000
O1 0.00052 -0.00171 -0.00061
O2 0.00522 -0.00229 0.01698
O3 -0.00106 -0.00105 0.00226
O4 -0.00502 -0.01368 0.00722
O5 0.00343 -0.00442 0.00301
O6 -0.00263 -0.00102 0.00539
O7 0.00039 -0.00215 0.00057
O8 0.00429 -0.00092 -0.01326
O9 0.00259 -0.00433 -0.00284
O10 0.00180 0.00175 -0.00118
O11 -0.00032 -0.00058 -0.00210
O12 -0.00237 -0.01493 -0.00703
O13 -0.00040 -0.00257 0.00096
O14 0.00454 -0.00086 -0.01730
O15 0.00411 -0.00633 -0.00422
O16 -0.00129 0.00035 -0.00505
O17 0.00225 -0.00093 -0.00429
O18 -0.00503 -0.01406 -0.00697
O19 -0.00093 -0.00285 -0.00344
O20 0.00393 -0.00302 0.01613
O21 0.00267 0.00010 0.00568
O22 -0.00265 -0.01391 0.00807
O23 0.00305 -0.00651 0.00520
O24 0.00199 0.00065 0.00300
O25 0.04684 0.05884 0.00095
O26 0.00861 -0.01502 -0.00182
O27 -0.02368 0.08284 0.05874
O28 0.00745 0.01213 -0.00397
O29 -0.01051 0.07979 -0.06127
O30 0.00505 0.00927 0.00124
O31 0.02227 0.05097 0.00303
O32 0.00792 -0.01453 0.00108
O33 -0.01982 0.08376 0.06933
O34 0.00711 0.01060 0.00211
O35 -0.02094 0.08009 -0.05674
O36 0.00869 0.01072 0.00151
K1 0.00694 0.00681 0.00753
K2 0.00274 -0.00657 0.00001
K3 0.00944 0.01051 -0.00799
K4 -0.00196 0.00499 0.00072
Ag1 -0.00084 0.00076 -0.00210
Ag2 -0.00119 -0.00505 -0.00143
Sb1 -0.03421 0.03341 -0.02753
Sb2 0.00202 0.00603 -0.01729
Sb3 0.00309 0.00928 -0.00119
Sb4 -0.00238 0.00710 0.00080
Sb5 -0.00170 0.00691 0.01219
Sb6 -0.03852 0.03964 0.03170
Sb7 0.00488 0.00970 0.00041
Sb8 -0.00247 0.00520 0.00207
Sb9 -0.04101 0.03949 -0.02771
Sb10 -0.03473 0.03456 0.02626
Sb11 0.03049 -0.04936 -0.00280
Sb12 0.01306 -0.51189 -0.02591
Hg1 0.00367 0.00446 -0.00685
Hg2 0.00166 -0.01072 -0.00114
Hg3 -0.00070 -0.00089 0.00501
Hg4 0.01894 0.00355 0.01795
Tl1 -0.00160 -0.00523 -0.00134
Tl2 0.00631 0.01311 -0.00176

Sb12 moved by 0.00003 -0.01500 0.00000
O1 0.00022 0.00370 -0.00125
O2 -0.00412 0.00227 -0.01472
O3 -0.00069 0.00026 -0.00263
O4 0.00509 0.01261 -0.00784
O5 -0.00273 0.00488 -0.00379
O6 -0.00339 -0.00050 -0.00248
O7 -0.00044 0.00285 0.00005
O8 -0.00296 0.00043 0.01641
O9 -0.00297 0.00540 0.00389
O10 -0.00013 0.00144 0.00455
O11 0.00076 0.00118 0.00257
O12 0.00435 0.01387 0.00536
O13 0.00007 0.00301 -0.00134
O14 -0.00399 0.00267 0.01635
O15 -0.00109 0.00650 0.00493
O16 0.00196 -0.00058 0.00445
O17 -0.00116 -0.00167 0.00232
O18 0.00429 0.01522 0.00998
O19 -0.00135 0.00098 0.00238
O20 -0.00496 0.00172 -0.01633
O21 0.00083 0.00103 -0.00186
O22 0.00452 0.01662 -0.00696
O23 -0.00172 0.00421 -0.00249
O24 0.00182 -0.00091 -0.00582
O25 -0.04881 -0.06020 -0.00174
O26 -0.00817 0.01893 0.00263
O27 0.02290 -0.07991 -0.05147
O28 -0.00865 -0.01110 0.00065
O29 0.00964 -0.07551 0.05443
O30 -0.00418 -0.00958 -0.00151
O31 -0.02166 -0.05325 -0.00462
O32 -0.00761 0.01504 -0.00090
O33 0.02121 -0.08981 -0.07804
O34 -0.00785 -0.00887 0.00231
O35 0.02414 -0.08401 0.05741
O36 -0.00813 -0.01016 -0.00181
K1 -0.00829 -0.00568 -0.00884
K2 -0.00187 0.00820 -0.00165
K3 -0.01025 -0.01127 0.00824
K4 0.00067 -0.00515 0.00038
Ag1 -0.00111 0.00061 0.00075
Ag2 -0.00028 0.00334 -0.00125
Sb1 0.03665 -0.03385 0.02859
Sb2 0.00099 -0.00330 0.01384
Sb3 -0.00193 -0.01262 0.00103
Sb4 -0.00006 -0.00860 0.00169
Sb5 -0.00214 -0.00188 -0.01612
Sb6 0.03774 -0.04033 -0.02963
Sb7 -0.00176 -0.01323 -0.00104
Sb8 0.00118 -0.00873 0.00119
Sb9 0.03934 -0.04063 0.02620
Sb10 0.03206 -0.03390 -0.02716
Sb11 -0.03076 0.05186 0.00561
Sb12 -0.01117 0.51285 0.02523
Hg1 -0.00520 -0.00535 0.00878
Hg2 -0.00515 0.01447 0.00369
Hg3 0.00048 0.00005 -0.00251
Hg4 -0.02125 -0.00412 -0.02032
Tl1 0.00308 0.00372 0.00063
Tl2 -0.00596 -0.01525 -0.00042

Sb12 moved by -0.00432 -0.00612 0.01300
O1 -0.00138 0.00161 -0.00300
O2 -0.00402 0.00357 -0.01690
O3 -0.00002 0.00071 -0.00625
O4 0.00344 0.01303 -0.00578
O5 0.00030 0.00363 -0.00048
O6 -0.00268 -0.00063 -0.00673
O7 0.00126 0.00260 -0.00215
O8 0.00228 -0.00238 -0.00423
O9 -0.00072 0.00128 0.00298
O10 0.00144 0.00118 -0.00284
O11 0.00059 -0.00019 -0.00423
O12 0.00138 -0.00533 -0.00233
O13 0.00219 0.00122 -0.00459
O14 0.00324 -0.00145 -0.00888
O15 0.00126 0.00023 0.00148
O16 -0.00010 -0.00012 -0.00493
O17 0.00031 -0.00219 -0.00504
O18 -0.00095 -0.00609 -0.00109
O19 -0.00329 0.00097 -0.00475
O20 -0.00580 0.00455 -0.02078
O21 0.00020 0.00179 -0.00474
O22 0.00281 0.01737 -0.00764
O23 -0.00027 0.00267 -0.00059
O24 0.00198 -0.00041 -0.00893
O25 -0.06314 -0.04244 0.02231
O26 -0.00317 0.00984 0.02476
O27 -0.01800 0.02550 0.06106
O28 -0.01185 -0.00981 0.00691
O29 -0.00261 -0.06758 0.09517
O30 0.01590 -0.00275 0.00406
O31 -0.02823 -0.02307 0.03164
O32 -0.00157 0.00375 0.02554
O33 -0.01463 0.02854 0.07419
O34 -0.00940 -0.00727 0.00898
O35 0.02054 -0.08825 0.10628
O36 0.01576 0.00069 0.00649
K1 0.00285 0.00307 -0.00336
K2 0.00170 0.00428 0.01546
K3 -0.01028 -0.01341 0.00465
K4 -0.00053 -0.00239 -0.00164
Ag1 -0.00150 -0.00013 0.00300
Ag2 -0.00089 0.00059 0.00113
Sb1 0.04057 -0.04036 0.00811
Sb2 0.00112 -0.00777 0.02094
Sb3 0.00062 -0.00477 0.01166
Sb4 -0.00120 -0.00429 0.00712
Sb5 -0.00294 0.00777 0.00955
Sb6 -0.02556 0.02837 -0.00098
Sb7 0.00119 -0.00646 0.01459
Sb8 -0.00117 -0.00490 0.00973
Sb9 0.04828 -0.04925 0.01095
Sb10 -0.02003 0.02054 -0.00868
Sb11 -0.05130 0.02862 -0.02290
Sb12 0.11835 0.18489 -0.44944
Hg1 -0.00816 -0.00927 0.00790
Hg2 -0.00477 0.00503 0.02127
Hg3 -0.00058 -0.00057 0.00372
Hg4 0.01403 0.00315 -0.00682
Tl1 -0.00037 -0.00074 0.00703
Tl2 -0.00241 -0.00680 -0.00800

Sb12 moved by 0.00432 0.00612 -0.01300
O1 0.00214 0.00039 0.00116
O2 0.00511 -0.00357 0.01916
O3 -0.00173 -0.00149 0.00591
O4 -0.00337 -0.01409 0.00524
O5 0.00044 -0.00313 -0.00026
O6 -0.00335 -0.00088 0.00969
O7 -0.00133 -0.00183 0.00278
O8 -0.00094 0.00185 0.00741
O9 0.00031 -0.00019 -0.00187
O10 0.00021 0.00203 0.00625
O11 -0.00015 0.00080 0.00472
O12 0.00059 0.00432 0.00078
O13 -0.00250 -0.00081 0.00417
O14 -0.00270 0.00330 0.00791
O15 0.00176 -0.00009 -0.00081
O16 0.00081 -0.00011 0.00430
O17 0.00075 -0.00042 0.00304
O18 0.00022 0.00720 0.00402
O19 0.00100 -0.00286 0.00366
O20 0.00479 -0.00590 0.02055
O21 0.00329 -0.00068 0.00852
O22 -0.00091 -0.01465 0.00867
O23 0.00158 -0.00497 0.00326
O24 0.00184 0.00013 0.00607
O25 0.06038 0.04030 -0.02386
O26 0.00351 -0.00588 -0.02402
O27 0.01872 -0.02492 -0.05853
O28 0.01067 0.01083 -0.01029
O29 0.00026 0.07577 -0.10466
O30 -0.01508 0.00238 -0.00430
O31 0.02872 0.02096 -0.03303
O32 0.00196 -0.00329 -0.02527
O33 0.01444 -0.03276 -0.07807
O34 0.00866 0.00899 -0.00449
O35 -0.01534 0.07986 -0.10264
O36 -0.01521 -0.00008 -0.00682
K1 -0.00408 -0.00188 0.00220
K2 -0.00088 -0.00271 -0.01734
K3 0.00946 0.01276 -0.00430
K4 -0.00076 0.00223 0.00274
Ag1 -0.00046 0.00149 -0.00431
Ag2 -0.00060 -0.00227 -0.00382
Sb1 -0.03815 0.03974 -0.00732
Sb2 0.00189 0.01052 -0.02438
Sb3 0.00054 0.00136 -0.01196
Sb4 -0.00125 0.00274 -0.00470
Sb5 -0.00090 -0.00277 -0.01346
Sb6 0.02448 -0.02897 0.00349
Sb7 0.00192 0.00300 -0.01511
Sb8 -0.00011 0.00142 -0.00638
Sb9 -0.05001 0.04837 -0.01219
Sb10 0.01770 -0.02007 0.00729
Sb11 0.05102 -0.02610 0.02571
Sb12 -0.11564 -0.18235 0.44889
Hg1 0.00655 0.00825 -0.00598
Hg2 0.00126 -0.00125 -0.01841
Hg3 0.00037 -0.00029 -0.00124
Hg4 -0.01652 -0.00366 0.00419
Tl1 0.00187 -0.00079 -0.00777
Tl2 0.00277 0.00471 0.00579

Hg1 moved by 0.01500 0.00000 0.00000
O1 -0.00499 -0.00093 0.00054
O2 -0.00486 0.00141 0.00573
O3 -0.00014 -0.00010 0.00474
O4 -0.00967 0.00132 0.00088
O5 0.00953 0.00304 0.00706
O6 -0.00513 -0.00103 0.00021
O7 0.00741 0.00341 -0.00116
O8 0.00232 -0.00407 0.00299
O9 0.00322 -0.00267 0.00123
O10 -0.00036 0.00164 0.00128
O11 0.00174 0.00040 -0.00020
O12 0.00078 0.00067 -0.00041
O13 -0.00008 0.00003 -0.00099
O14 0.00022 0.00064 -0.00145
O15 0.00177 -0.00066 -0.00113
O16 0.00104 -0.00008 -0.00055
O17 -0.00039 -0.00328 -0.00364
O18 -0.00121 -0.00011 0.00113
O19 -0.00142 -0.00109 -0.00065
O20 -0.00090 -0.00025 -0.00022
O21 0.00003 0.00145 0.00221
O22 0.00101 0.00181 0.00064
O23 0.00084 -0.00107 0.00073
O24 0.00372 0.00070 -0.00150
O25 0.00538 -0.00119 -0.00021
O26 0.00108 0.00293 -0.00006
O27 0.00030 -0.00145 0.00154
O28 -0.00025 0.00086 -0.00208
O29 0.00007 0.00037 -0.00074
O30 0.00249 0.00263 0.00077
O31 -0.00475 0.00055 -0.00137
O32 -0.00413 -0.00047 -0.00313
O33 -0.00105 -0.00061 -0.00061
O34 0.01184 0.00367 0.01020
O35 -0.00369 -0.00201 -0.00501
O36 -0.00010 0.00006 -0.00380
K1 -0.00118 0.00082 -0.00031
K2 0.00031 0.00097 -0.00096
K3 -0.00030 -0.00056 0.00055
K4 -0.00090 0.00173 0.00278
Ag1 -0.00527 -0.00055 0.00521
Ag2 -0.00047 -0.01378 -0.01185
Sb1 0.05693 -0.00045 0.00531
Sb2 0.00680 0.00048 -0.00758
Sb3 0.00828 -0.01017 0.00413
Sb4 -0.01177 0.02159 -0.01634
Sb5 -0.00321 0.00374 -0.00033
Sb6 0.00179 0.00054 0.00519
Sb7 0.00112 -0.00165 -0.00023
Sb8 0.00000 -0.00206 0.00427
Sb9 -0.00121 -0.00142 -0.00029
Sb10 -0.00534 0.00038 -0.00276
Sb11 -0.00593 -0.01243 0.01531
Sb12 0.00252 0.00535 -0.00654
Hg1 -0.08135 -0.04076 -0.03208
Hg2 0.02572 0.04746 0.02895
Hg3 0.00077 -0.00021 0.00046
Hg4 0.00040 -0.00068 -0.00184
Tl1 0.00076 -0.00116 0.00075
Tl2 -0.00011 -0.00373 -0.00477

Hg1 moved by -0.01500 0.00000 0.00000
O1 0.00571 0.00295 -0.00242
O2 0.00597 -0.00147 -0.00371
O3 -0.00168 -0.00068 -0.00514
O4 0.00975 -0.00223 -0.00147
O5 -0.01022 -0.00362 -0.00816
O6 -0.00084 -0.00046 0.00267
O7 -0.00738 -0.00265 0.00174
O8 -0.00098 0.00364 0.00006
O9 -0.00365 0.00376 -0.00016
O10 0.00204 0.00153 0.00213
O11 -0.00132 0.00019 0.00068
O12 0.00122 -0.00174 -0.00121
O13 -0.00026 0.00043 0.00060
O14 0.00030 0.00117 0.00063
O15 0.00124 0.00084 0.00184
O16 -0.00037 -0.00012 -0.00007
O17 0.00148 0.00074 0.00169
O18 0.00050 0.00132 0.00187
O19 -0.00083 -0.00077 -0.00043
O20 -0.00010 -0.00107 0.00011
O21 0.00358 -0.00037 0.00165
O22 0.00083 0.00087 0.00042
O23 0.00049 -0.00122 0.00197
O24 0.00004 -0.00098 -0.00135
O25 -0.00604 -0.00040 -0.00056
O26 -0.00078 0.00105 0.00086
O27 0.00070 0.00012 -0.00006
O28 -0.00100 0.00008 -0.00118
O29 0.00071 -0.00048 -0.00036
O30 -0.00177 -0.00307 -0.00112
O31 0.00435 -0.00294 -0.00031
O32 0.00456 0.00091 0.00336
O33 0.00040 -0.00119 -0.00175
O34 -0.01349 -0.00144 -0.00652
O35 0.00517 0.00201 -0.00024
O36 0.00071 0.00055 0.00359
K1 -0.00008 0.00035 -0.00090
K2 0.00056 0.00066 -0.00071
K3 -0.00067 -0.00032 -0.00016
K4 -0.00039 -0.00192 -0.00170
Ag1 0.00329 0.00194 -0.00680
Ag2 -0.00101 0.01250 0.00942
Sb1 -0.05525 0.00005 -0.00500
Sb2 -0.00383 0.00228 0.00434
Sb3 -0.00730 0.00660 -0.00419
Sb4 0.00950 -0.02323 0.01889
Sb5 -0.00060 0.00125 -0.00362
Sb6 -0.00282 -0.00115 -0.00275
Sb7 0.00202 -0.00191 -0.00036
Sb8 -0.00130 -0.00150 -0.00101
Sb9 -0.00020 0.00015 -0.00074
Sb10 0.00296 0.00011 0.00141
Sb11 0.00572 0.01512 -0.01264
Sb12 -0.00027 -0.00352 0.00534
Hg1 0.08242 0.03889 0.03447
Hg2 -0.02909 -0.04240 -0.02541
Hg3 -0.00099 -0.00066 0.00203
Hg4 -0.00285 0.00020 -0.00061
Tl1 0.00072 -0.00034 -0.00148
Tl2 0.00042 0.00157 0.00249

Hg1 moved by -0.00003 0.01500 0.00000
O1 -0.00144 -0.00260 0.00066
O2 -0.00109 0.00710 0.00087
O3 -0.00495 0.00377 0.00563
O4 0.00140 0.00325 -0.00287
O5 0.00545 0.02068 0.00108
O6 -0.00032 0.00334 0.00566
O7 0.00134 0.01675 -0.00117
O8 0.00129 -0.00436 0.00174
O9 0.00037 -0.00752 -0.00252
O10 0.00158 -0.00421 0.00579
O11 -0.00022 -0.00570 0.00402
O12 0.00120 -0.00691 -0.00370
O13 0.00051 0.00037 -0.00119
O14 0.00048 0.00010 0.00142
O15 0.00197 0.00005 -0.00093
O16 0.00002 -0.00159 -0.00161
O17 0.00063 -0.00483 -0.00417
O18 0.00022 0.00080 -0.00075
O19 -0.00190 -0.00073 -0.00152
O20 -0.00079 0.00064 0.00225
O21 -0.00106 0.00341 -0.00172
O22 0.00112 0.00092 -0.00065
O23 0.00032 -0.00101 0.00002
O24 0.00196 0.00190 -0.00175
O25 -0.00167 -0.00370 0.00493
O26 -0.00011 -0.00091 -0.00104
O27 0.00062 -0.00441 -0.00010
O28 -0.00060 -0.00174 0.00070
O29 0.00066 -0.00246 0.00137
O30 -0.00038 -0.00506 -0.00110
O31 0.00085 -0.00326 0.00038
O32 0.00085 0.00525 -0.00336
O33 -0.00171 0.00121 0.00099
O34 0.00116 0.00471 -0.00289
O35 -0.00003 0.00266 -0.00354
O36 0.00184 0.00219 0.00326
K1 -0.00039 -0.00047 -0.00110
K2 0.00055 0.00111 -0.00241
K3 -0.00049 0.00017 0.00007
K4 -0.00025 0.00139 0.00334
Ag1 -0.00240 -0.00956 -0.00275
Ag2 -0.01567 0.01780 0.01288
Sb1 0.00533 -0.03427 0.01004
Sb2 0.00487 -0.00931 -0.00452
Sb3 -0.01888 0.01101 -0.00526
Sb4 0.02024 0.02794 -0.01274
Sb5 -0.00307 0.01237 -0.00380
Sb6 -0.00171 -0.00439 0.00135
Sb7 0.00158 -0.00195 0.00252
Sb8 -0.00076 -0.00182 0.00568
Sb9 -0.00046 0.00210 -0.00092
Sb10 -0.00121 0.01394 0.00116
Sb11 -0.00499 0.01151 -0.01016
Sb12 0.00679 0.00574 -0.00647
Hg1 -0.04058 -0.11746 -0.03392
Hg2 0.04441 0.05344 0.03982
Hg3 -0.00007 0.00120 0.00195
Hg4 -0.00176 0.00211 -0.00079
Tl1 0.00077 -0.00088 -0.00331
Tl2 -0.00139 0.00019 0.00507

Hg1 moved by 0.00003 -0.01500 0.00000
O1 0.00217 0.00459 -0.00250
O2 0.00218 -0.00715 0.00128
O3 0.00326 -0.00459 -0.00603
O4 -0.00136 -0.00435 0.00234
O5 -0.00581 -0.02102 -0.00196
O6 -0.00572 -0.00488 -0.00277
O7 -0.00114 -0.01749 0.00256
O8 0.00003 0.00402 0.00131
O9 -0.00075 0.00866 0.00363
O10 0.00007 0.00744 -0.00242
O11 0.00067 0.00635 -0.00358
O12 0.00075 0.00588 0.00213
O13 -0.00085 0.00009 0.00079
O14 0.00004 0.00173 -0.00227
O15 0.00105 0.00013 0.00162
O16 0.00065 0.00140 0.00098
O17 0.00046 0.00231 0.00222
O18 -0.00093 0.00040 0.00374
O19 -0.00035 -0.00113 0.00043
O20 -0.00021 -0.00197 -0.00237
O21 0.00464 -0.00233 0.00558
O22 0.00071 0.00176 0.00171
O23 0.00100 -0.00130 0.00268
O24 0.00183 -0.00218 -0.00110
O25 0.00100 0.00212 -0.00567
O26 0.00040 0.00488 0.00185
O27 0.00035 0.00314 0.00159
O28 -0.00064 0.00268 -0.00398
O29 0.00011 0.00236 -0.00248
O30 0.00114 0.00465 0.00075
O31 -0.00120 0.00092 -0.00208
O32 -0.00042 -0.00483 0.00355
O33 0.00106 -0.00302 -0.00339
O34 -0.00174 -0.00296 0.00725
O35 0.00138 -0.00257 -0.00169
O36 -0.00123 -0.00156 -0.00350
K1 -0.00087 0.00164 -0.00011
K2 0.00031 0.00052 0.00076
K3 -0.00047 -0.00105 0.00033
K4 -0.00106 -0.00155 -0.00226
Ag1 0.00045 0.01101 0.00131
Ag2 0.01346 -0.01866 -0.01496
Sb1 -0.00318 0.03405 -0.00944
Sb2 -0.00191 0.01216 0.00112
Sb3 0.02043 -0.01458 0.00509
Sb4 -0.02328 -0.02993 0.01535
Sb5 -0.00074 -0.00746 -0.00014
Sb6 0.00067 0.00379 0.00117
Sb7 0.00156 -0.00160 -0.00309
Sb8 -0.00054 -0.00173 -0.00241
Sb9 -0.00095 -0.00336 -0.00011
Sb10 -0.00115 -0.01351 -0.00254
Sb11 0.00460 -0.00891 0.01285
Sb12 -0.00436 -0.00407 0.00540
Hg1 0.03879 0.11673 0.03280
Hg2 -0.04597 -0.04808 -0.03546
Hg3 -0.00016 -0.00207 0.00052
Hg4 -0.00070 -0.00262 -0.00168
Tl1 0.00072 -0.00063 0.00261
Tl2 0.00179 -0.00229 -0.00736

Hg1 moved by -0.00432 -0.00612 0.01300
O1 0.00232 0.00249 -0.00080
O2 0.00164 -0.00379 0.00458
O3 0.00257 -0.00243 -0.00405
O4 -0.00016 -0.00365 0.00458
O5 0.00292 -0.00779 0.00675
O6 -0.00459 -0.00283 -0.00056
O7 -0.00336 -0.01218 0.00189
O8 0.00118 0.00065 0.00262
O9 -0.00079 0.00587 0.00408
O10 0.00010 0.00557 -0.00119
O11 0.00063 0.00443 -0.00263
O12 0.00047 0.00254 0.00362
O13 -0.00032 -0.00108 -0.00107
O14 0.00044 0.00173 -0.00376
O15 0.00133 -0.00085 -0.00054
O16 0.00054 0.00064 -0.00090
O17 0.00027 -0.00001 -0.00091
O18 0.00011 0.00005 0.00013
O19 -0.00093 -0.00122 -0.00128
O20 -0.00046 -0.00150 -0.00369
O21 0.00351 -0.00089 0.00286
O22 0.00091 0.00125 -0.00066
O23 0.00048 -0.00099 0.00088
O24 0.00099 -0.00197 -0.00103
O25 0.00056 0.00630 -0.00540
O26 -0.00034 0.00186 0.00168
O27 0.00068 0.00282 0.00438
O28 -0.00145 0.00311 -0.00481
O29 0.00074 0.00293 -0.00297
O30 0.00027 0.00468 0.00271
O31 -0.00073 0.00147 -0.00134
O32 0.00074 -0.00284 0.00196
O33 0.00170 -0.00235 -0.00387
O34 -0.00124 -0.00355 0.00868
O35 -0.00009 0.00032 0.00362
O36 -0.00173 -0.00074 -0.00388
K1 -0.00061 0.00159 0.00167
K2 0.00025 0.00028 0.00123
K3 -0.00065 -0.00077 0.00086
K4 -0.00037 -0.00006 -0.00113
Ag1 0.00208 0.00702 0.02654
Ag2 -0.00169 0.00255 -0.00482
Sb1 -0.00764 0.02261 -0.01422
Sb2 -0.00275 0.00845 0.00279
Sb3 0.01643 -0.00817 -0.00301
Sb4 -0.01882 -0.02599 0.00659
Sb5 -0.00141 -0.00277 0.00087
Sb6 -0.00054 0.00259 0.00496
Sb7 0.00073 -0.00047 0.00258
Sb8 0.00029 -0.00083 0.00298
Sb9 -0.00011 -0.00287 0.00288
Sb10 -0.00084 -0.00746 -0.00597
Sb11 0.00978 -0.01208 0.01062
Sb12 -0.00886 -0.00913 0.00481
Hg1 0.01037 0.03063 -0.03830
Hg2 -0.00408 0.00040 -0.00950
Hg3 -0.00027 -0.00142 0.00142
Hg4 -0.00117 -0.00242 -0.00351
Tl1 0.00091 -0.00139 0.00318
Tl2 0.00006 0.00166 -0.00325

Hg1 moved by 0.00432 0.00612 -0.01300
O1 -0.00160 -0.00052 -0.00101
O2 -0.00059 0.00377 -0.00240
O3 -0.00431 0.00163 0.00370
O4 0.00023 0.00261 -0.00516
O5 -0.00250 0.00801 -0.00748
O6 -0.00140 0.00131 0.00351
O7 0.00344 0.01204 -0.00103
O8 0.00016 -0.00107 0.00042
O9 0.00042 -0.00482 -0.00299
O10 0.00155 -0.00237 0.00459
O11 -0.00019 -0.00382 0.00311
O12 0.00148 -0.00362 -0.00522
O13 -0.00002 0.00151 0.00067
O14 0.00008 0.00011 0.00295
O15 0.00169 0.00102 0.00123
O16 0.00014 -0.00084 0.00029
O17 0.00082 -0.00251 -0.00102
O18 -0.00082 0.00116 0.00285
O19 -0.00132 -0.00064 0.00020
O20 -0.00054 0.00017 0.00360
O21 0.00006 0.00197 0.00101
O22 0.00093 0.00141 0.00172
O23 0.00085 -0.00132 0.00181
O24 0.00277 0.00168 -0.00178
O25 -0.00119 -0.00799 0.00461
O26 0.00064 0.00210 -0.00090
O27 0.00029 -0.00417 -0.00293
O28 0.00023 -0.00220 0.00155
O29 0.00001 -0.00307 0.00188
O30 0.00050 -0.00512 -0.00311
O31 0.00032 -0.00382 -0.00038
O32 -0.00033 0.00328 -0.00183
O33 -0.00240 0.00058 0.00150
O34 0.00052 0.00548 -0.00443
O35 0.00142 -0.00017 -0.00891
O36 0.00238 0.00138 0.00363
K1 -0.00065 -0.00045 -0.00291
K2 0.00062 0.00135 -0.00290
K3 -0.00031 -0.00010 -0.00045
K4 -0.00093 -0.00009 0.00225
Ag1 -0.00378 -0.00551 -0.02633
Ag2 0.00034 -0.00436 0.00201
Sb1 0.01004 -0.02308 0.01489
Sb2 0.00565 -0.00561 -0.00621
Sb3 -0.01512 0.00480 0.00272
Sb4 0.01609 0.02415 -0.00430
Sb5 -0.00241 0.00772 -0.00483
Sb6 -0.00048 -0.00325 -0.00243
Sb7 0.00239 -0.00306 -0.00317
Sb8 -0.00158 -0.00269 0.00027
Sb9 -0.00130 0.00167 -0.00392
Sb10 -0.00158 0.00799 0.00462
Sb11 -0.01045 0.01474 -0.00779
Sb12 0.01151 0.01100 -0.00596
Hg1 -0.01155 -0.02989 0.03879
Hg2 0.00016 0.00290 0.01206
Hg3 0.00005 0.00054 0.00105
Hg4 -0.00126 0.00193 0.00107
Tl1 0.00058 -0.00012 -0.00390
Tl2 0.00030 -0.00375 0.00110

Hg2 moved by 0.01500 0.00000 0.00000
O1 -0.00042 -0.00040 -0.00040
O2 -0.00405 0.00487 0.00316
O3 -0.00380 0.00163 0.00009
O4 0.00227 0.00146 0.00016
O5 -0.00628 -0.00063 0.00007
O6 -0.00091 0.00293 0.00205
O7 0.00105 -0.00299 0.00219
O8 -0.00116 -0.00319 0.00074
O9 -0.00237 0.00175 -0.00055
O10 0.00302 0.00266 0.00289
O11 -0.00225 0.00153 0.00150
O12 0.00303 0.00044 -0.00174
O13 0.00148 -0.00058 -0.00052
O14 0.00028 0.00088 0.00023
O15 0.00172 -0.00033 0.00039
O16 -0.00296 -0.00094 0.00101
O17 0.00522 -0.00044 0.00690
O18 -0.00036 0.00039 0.00116
O19 -0.00218 -0.00219 -0.00142
O20 -0.00135 0.00082 -0.00135
O21 0.00769 -0.00223 0.00437
O22 0.00072 0.00135 -0.00021
O23 0.00041 -0.00077 -0.00116
O24 -0.00044 -0.00093 -0.00313
O25 0.00062 -0.00037 -0.00141
O26 0.00004 0.00166 -0.00082
O27 0.00349 -0.00106 -0.00281
O28 -0.00056 0.00094 -0.00217
O29 0.00038 0.00024 -0.00114
O30 -0.00285 -0.00066 -0.00108
O31 -0.00089 -0.00116 -0.00017
O32 -0.00022 0.00097 -0.00016
O33 -0.00040 -0.00070 -0.00021
O34 -0.00347 0.00119 0.00318
O35 0.00534 -0.00018 -0.00264
O36 0.00012 0.00036 -0.00014
K1 -0.00070 0.00069 -0.00032
K2 0.00063 0.00073 -0.00097
K3 -0.00061 -0.00043 0.00025
K4 -0.00054 0.00013 0.00105
Ag1 0.00030 0.00712 -0.00917
Ag2 0.02612 0.00030 -0.00206
Sb1 0.00815 -0.01013 -0.00961
Sb2 0.01187 -0.01137 0.00637
Sb3 -0.00385 -0.00388 -0.00150
Sb4 0.00255 -0.00107 -0.00073
Sb5 -0.00213 -0.00349 -0.01481
Sb6 -0.00017 -0.00058 0.00080
Sb7 0.00387 -0.00006 -0.00054
Sb8 -0.00581 0.00685 0.00887
Sb9 0.00021 -0.00149 0.00205
Sb10 -0.00169 -0.00368 0.01186
Sb11 0.00188 0.00098 0.00276
Sb12 -0.00238 0.00425 -0.00358
Hg1 0.02647 0.04409 0.02851
Hg2 -0.06778 -0.03531 -0.02433
Hg3 0.00301 0.00173 0.00422
Hg4 0.00091 0.00087 -0.00489
Tl1 0.00004 -0.00135 -0.00052
Tl2 -0.00027 -0.00122 -0.00059

Hg2 moved by -0.01500 0.00000 0.00000
O1 0.00115 0.00235 -0.00144
O2 0.00521 -0.00487 -0.00096
O3 0.00198 -0.00238 -0.00045
O4 -0.00215 -0.00246 -0.00071
O5 0.00688 0.00105 -0.00083
O6 -0.00505 -0.00439 0.00087
O7 -0.00107 0.00360 -0.00153
O8 0.00255 0.00272 0.00237
O9 0.00198 -0.00071 0.00164
O10 -0.00135 0.00051 0.00050
O11 0.00269 -0.00098 -0.00102
O12 -0.00106 -0.00156 0.00016
O13 -0.00183 0.00102 0.00009
O14 0.00023 0.00095 -0.00108
O15 0.00131 0.00049 0.00030
O16 0.00361 0.00072 -0.00167
O17 -0.00425 -0.00211 -0.00882
O18 -0.00035 0.00079 0.00179
O19 -0.00006 0.00033 0.00031
O20 0.00035 -0.00212 0.00123
O21 -0.00413 0.00315 -0.00039
O22 0.00112 0.00133 0.00124
O23 0.00090 -0.00151 0.00383
O24 0.00419 0.00067 0.00026
O25 -0.00128 -0.00121 0.00063
O26 0.00025 0.00231 0.00161
O27 -0.00253 -0.00020 0.00430
O28 -0.00069 0.00001 -0.00111
O29 0.00040 -0.00033 0.00002
O30 0.00358 0.00027 0.00078
O31 0.00052 -0.00117 -0.00151
O32 0.00064 -0.00055 0.00031
O33 -0.00025 -0.00111 -0.00219
O34 0.00271 0.00064 0.00116
O35 -0.00401 0.00023 -0.00253
O36 0.00048 0.00026 -0.00012
K1 -0.00056 0.00048 -0.00087
K2 0.00024 0.00091 -0.00069
K3 -0.00035 -0.00045 0.00015
K4 -0.00075 -0.00029 0.00004
Ag1 -0.00221 -0.00595 0.00798
Ag2 -0.02924 -0.00182 -0.00069
Sb1 -0.00593 0.00971 0.00989
Sb2 -0.00882 0.01391 -0.00954
Sb3 0.00492 0.00055 0.00125
Sb4 -0.00493 -0.00036 0.00313
Sb5 -0.00157 0.00852 0.01097
Sb6 -0.00085 -0.00002 0.00175
Sb7 -0.00075 -0.00350 0.00007
Sb8 0.00445 -0.01030 -0.00558
Sb9 -0.00161 0.00020 -0.00304
Sb10 -0.00064 0.00419 -0.01336
Sb11 -0.00219 0.00149 0.00003
Sb12 0.00468 -0.00255 0.00253
Hg1 -0.02835 -0.04637 -0.02737
Hg2 0.06637 0.04081 0.02740
Hg3 -0.00324 -0.00256 -0.00165
Hg4 -0.00336 -0.00135 0.00231
Tl1 0.00144 -0.00016 -0.00019
Tl2 0.00063 -0.00086 -0.00161

Hg2 moved by -0.00003 0.01500 0.00000
O1 0.00018 -0.00249 -0.00069
O2 0.00592 -0.00163 0.00060
O3 -0.00020 -0.00385 0.00017
O4 -0.00151 -0.00475 -0.00087
O5 -0.00315 -0.00679 -0.00080
O6 -0.00421 -0.00571 0.00170
O7 0.00063 -0.00331 0.00073
O8 -0.00013 0.01369 0.00256
O9 0.00278 -0.00551 0.00168
O10 -0.00167 -0.00524 0.00116
O11 0.00301 -0.00558 -0.00064
O12 -0.00136 -0.00663 0.00020
O13 -0.00053 0.00417 0.00014
O14 0.00072 -0.00143 -0.00386
O15 0.00221 -0.00024 -0.00289
O16 0.00327 0.00368 -0.00523
O17 -0.00289 0.00816 -0.00334
O18 -0.00053 0.00054 -0.00041
O19 -0.00155 0.00331 -0.00275
O20 0.00029 -0.00211 0.00307
O21 -0.00231 0.00400 0.00581
O22 0.00092 0.00157 0.00113
O23 0.00099 -0.00103 0.00413
O24 0.00408 0.00370 0.00107
O25 -0.00020 0.00208 -0.00117
O26 0.00056 0.00034 0.00331
O27 -0.00252 0.00412 0.00606
O28 -0.00083 0.00039 0.00012
O29 0.00102 -0.00029 0.00181
O30 0.00240 0.00376 0.00468
O31 -0.00071 0.00235 0.00123
O32 0.00041 -0.00082 -0.00316
O33 0.00002 -0.00107 -0.00330
O34 -0.00130 0.00556 -0.00231
O35 -0.00153 0.00388 -0.00633
O36 0.00002 -0.00008 -0.00120
K1 -0.00046 0.00097 0.00025
K2 0.00026 0.00182 -0.00069
K3 -0.00028 -0.00018 -0.00061
K4 -0.00079 0.00078 0.00061
Ag1 0.00960 0.01171 -0.01242
Ag2 -0.00429 -0.01243 -0.00221
Sb1 -0.00204 0.00537 0.00988
Sb2 -0.00782 0.01018 -0.01010
Sb3 0.00201 0.01094 -0.00008
Sb4 -0.00302 0.01248 -0.00028
Sb5 -0.00969 0.02264 0.02095
Sb6 -0.00160 0.00076 0.00641
Sb7 0.00138 -0.00896 0.00170
Sb8 0.00382 -0.02114 0.00375
Sb9 -0.00206 -0.00006 -0.00523
Sb10 -0.00616 0.01504 -0.02405
Sb11 -0.00032 -0.00573 0.00070
Sb12 0.00310 -0.01183 -0.00218
Hg1 0.04315 0.04950 0.03749
Hg2 -0.03820 -0.09021 -0.02399
Hg3 0.00585 -0.00020 0.00369
Hg4 0.00302 -0.00086 -0.00445
Tl1 0.00148 0.00176 -0.00104
Tl2 0.00079 0.00089 -0.00051

Hg2 moved by 0.00003 -0.01500 0.00000
O1 0.00055 0.00446 -0.00114
O2 -0.00491 0.00159 0.00161
O3 -0.00159 0.00306 -0.00051
O4 0.00161 0.00372 0.00033
O5 0.00381 0.00722 0.00005
O6 -0.00178 0.00422 0.00124
O7 -0.00064 0.00385 -0.00005
O8 0.00086 -0.01292 0.00045
O9 -0.00315 0.00652 -0.00057
O10 0.00331 0.00834 0.00223
O11 -0.00253 0.00609 0.00111
O12 0.00330 0.00545 -0.00177
O13 0.00020 -0.00371 -0.00056
O14 -0.00021 0.00324 0.00298
O15 0.00082 0.00040 0.00355
O16 -0.00255 -0.00386 0.00453
O17 0.00392 -0.01036 0.00172
O18 -0.00018 0.00064 0.00335
O19 -0.00073 -0.00516 0.00163
O20 -0.00130 0.00080 -0.00318
O21 0.00584 -0.00283 -0.00207
O22 0.00091 0.00111 -0.00009
O23 0.00033 -0.00126 -0.00146
O24 -0.00029 -0.00395 -0.00391
O25 -0.00045 -0.00364 0.00038
O26 -0.00026 0.00361 -0.00251
O27 0.00343 -0.00528 -0.00454
O28 -0.00041 0.00058 -0.00340
O29 -0.00025 0.00021 -0.00291
O30 -0.00160 -0.00412 -0.00494
O31 0.00032 -0.00465 -0.00291
O32 0.00002 0.00123 0.00328
O33 -0.00066 -0.00074 0.00088
O34 0.00061 -0.00373 0.00665
O35 0.00290 -0.00379 0.00114
O36 0.00058 0.00070 0.00093
K1 -0.00080 0.00021 -0.00144
K2 0.00060 -0.00018 -0.00097
K3 -0.00068 -0.00069 0.00101
K4 -0.00050 -0.00093 0.00049
Ag1 -0.01195 -0.01079 0.01158
Ag2 0.00285 0.01064 -0.00049
Sb1 0.00425 -0.00562 -0.00944
Sb2 0.01095 -0.00750 0.00674
Sb3 -0.00090 -0.01423 -0.00019
Sb4 0.00061 -0.01385 0.00268
Sb5 0.00574 -0.01726 -0.02436
Sb6 0.00055 -0.00134 -0.00382
Sb7 0.00175 0.00537 -0.00221
Sb8 -0.00515 0.01759 -0.00043
Sb9 0.00066 -0.00123 0.00422
Sb10 0.00366 -0.01427 0.02218
Sb11 0.00002 0.00816 0.00213
Sb12 -0.00076 0.01337 0.00114
Hg1 -0.04663 -0.05202 -0.03721
Hg2 0.03769 0.09406 0.02749
Hg3 -0.00597 -0.00064 -0.00119
Hg4 -0.00539 0.00036 0.00193
Tl1 0.00000 -0.00327 0.00034
Tl2 -0.00043 -0.00296 -0.00170

Hg2 moved by -0.00432 -0.00612 0.01300
O1 0.00024 0.00305 -0.00014
O2 -0.00048 -0.00127 0.00875
O3 -0.00077 0.00104 0.00159
O4 -0.00058 -0.00137 0.00123
O5 0.00114 0.00106 -0.00028
O6 -0.00274 0.00315 0.00401
O7 0.00047 0.00113 0.00115
O8 0.00031 -0.00257 0.00972
O9 -0.00106 0.00306 0.00072
O10 0.00129 0.00206 0.00459
O11 -0.00024 0.00219 0.00181
O12 0.00164 0.00319 0.00027
O13 0.00393 -0.00090 -0.00272
O14 0.00174 -0.00013 -0.00186
O15 0.00214 -0.00178 -0.00270
O16 0.00312 -0.00257 0.00359
O17 0.00090 -0.01079 -0.00023
O18 -0.00029 -0.00091 0.00007
O19 -0.00522 -0.00355 -0.00046
O20 -0.00236 0.00239 -0.00416
O21 0.00640 0.00296 0.00957
O22 0.00141 0.00239 -0.00153
O23 -0.00052 0.00044 -0.00371
O24 -0.00110 -0.00104 0.00068
O25 -0.00345 -0.00261 -0.00176
O26 -0.00107 0.00420 -0.00371
O27 0.00195 0.00198 -0.00239
O28 -0.00043 0.00182 -0.00469
O29 -0.00073 0.00170 -0.00489
O30 -0.00141 -0.00108 -0.00190
O31 0.00311 -0.00182 -0.00333
O32 0.00140 -0.00169 -0.00233
O33 0.00041 -0.00239 -0.00453
O34 0.00324 -0.00137 0.00421
O35 -0.00098 -0.00473 0.00035
O36 0.00017 -0.00067 -0.00196
K1 -0.00020 0.00126 0.00022
K2 0.00043 0.00031 -0.00048
K3 -0.00094 -0.00146 0.00195
K4 -0.00064 -0.00043 0.00144
Ag1 -0.01495 -0.01553 0.00684
Ag2 -0.00447 0.00271 -0.00509
Sb1 -0.00812 0.00842 -0.00343
Sb2 0.01605 -0.01074 -0.00875
Sb3 0.00059 -0.00644 -0.00554
Sb4 -0.00110 -0.00541 -0.00084
Sb5 -0.00979 0.01014 -0.01579
Sb6 -0.00275 0.00302 0.00620
Sb7 -0.00099 0.00158 0.00160
Sb8 0.00220 0.00700 0.02590
Sb9 0.00207 -0.00428 0.00763
Sb10 0.00770 -0.01508 0.00492
Sb11 0.00021 0.00406 0.00560
Sb12 0.00046 0.00284 0.01936
Hg1 -0.00326 -0.00129 -0.00978
Hg2 0.01047 0.02827 -0.02912
Hg3 0.00356 0.00269 -0.00532
Hg4 -0.00886 -0.00261 -0.00147
Tl1 0.00032 -0.00242 0.00087
Tl2 0.00043 -0.00120 0.00001

Hg2 moved by 0.00432 0.00612 -0.01300
O1 0.00048 -0.00107 -0.00170
O2 0.00154 0.00122 -0.00655
O3 -0.00100 -0.00181 -0.00191
O4 0.00067 0.00036 -0.00182
O5 -0.00052 -0.00066 -0.00050
O6 -0.00325 -0.00462 -0.00104
O7 -0.00048 -0.00052 -0.00049
O8 0.00097 0.00217 -0.00672
O9 0.00065 -0.00201 0.00034
O10 0.00038 0.00111 -0.00116
O11 0.00067 -0.00162 -0.00131
O12 0.00033 -0.00434 -0.00191
O13 -0.00423 0.00133 0.00229
O14 -0.00122 0.00195 0.00103
O15 0.00088 0.00193 0.00338
O16 -0.00245 0.00234 -0.00420
O17 0.00021 0.00818 -0.00158
O18 -0.00041 0.00209 0.00289
O19 0.00294 0.00166 -0.00064
O20 0.00134 -0.00368 0.00406
O21 -0.00246 -0.00196 -0.00512
O22 0.00043 0.00028 0.00258
O23 0.00184 -0.00273 0.00636
O24 0.00485 0.00078 -0.00346
O25 0.00287 0.00106 0.00099
O26 0.00140 -0.00028 0.00450
O27 -0.00097 -0.00321 0.00373
O28 -0.00082 -0.00087 0.00141
O29 0.00152 -0.00180 0.00382
O30 0.00219 0.00069 0.00155
O31 -0.00357 -0.00050 0.00164
O32 -0.00100 0.00214 0.00247
O33 -0.00107 0.00060 0.00216
O34 -0.00397 0.00322 0.00007
O35 0.00237 0.00484 -0.00578
O36 0.00044 0.00130 0.00169
K1 -0.00106 -0.00010 -0.00142
K2 0.00044 0.00132 -0.00120
K3 -0.00002 0.00058 -0.00155
K4 -0.00065 0.00027 -0.00033
Ag1 0.01235 0.01590 -0.00762
Ag2 0.00311 -0.00440 0.00233
Sb1 0.01045 -0.00882 0.00412
Sb2 -0.01289 0.01337 0.00515
Sb3 0.00051 0.00311 0.00529
Sb4 -0.00129 0.00397 0.00322
Sb5 0.00599 -0.00515 0.01174
Sb6 0.00173 -0.00363 -0.00366
Sb7 0.00406 -0.00509 -0.00216
Sb8 -0.00342 -0.01032 -0.02228
Sb9 -0.00349 0.00302 -0.00864
Sb10 -0.01034 0.01586 -0.00618
Sb11 -0.00054 -0.00161 -0.00274
Sb12 0.00193 -0.00128 -0.02082
Hg1 0.00203 0.00088 0.01198
Hg2 -0.01432 -0.02414 0.03058
Hg3 -0.00382 -0.00356 0.00782
Hg4 0.00662 0.00218 -0.00097
Tl1 0.00116 0.00089 -0.00160
Tl2 -0.00007 -0.00088 -0.00220

Hg3 moved by 0.01500 0.00000 0.00000
O1 0.00402 0.00081 -0.00079
O2 0.00116 0.00001 0.00100
O3 -0.00024 -0.00093 0.00008
O4 0.00009 -0.00049 -0.00034
O5 0.00030 0.00027 -0.00029
O6 -0.00211 -0.00001 0.00124
O7 -0.00277 0.00038 0.00024
O8 -0.00428 -0.00018 0.00066
O9 -0.00062 0.00099 0.00195
O10 -0.00373 0.00825 -0.00061
O11 -0.00478 -0.00552 0.00267
O12 0.00083 -0.00081 -0.00220
O13 -0.00718 0.00022 -0.00010
O14 -0.00426 0.00068 -0.00048
O15 0.00103 0.00043 0.00346
O16 0.00106 0.00151 0.00721
O17 0.00482 -0.00243 -0.00981
O18 -0.00076 0.00025 -0.00191
O19 0.01359 -0.00071 -0.00055
O20 0.00040 -0.00072 -0.00002
O21 0.00381 -0.00352 0.00178
O22 0.00109 0.00118 0.00039
O23 0.00092 -0.00094 0.00146
O24 0.00400 0.00357 -0.00172
O25 0.00011 -0.00077 -0.00038
O26 0.00025 0.00201 0.00045
O27 0.00385 -0.00054 0.00262
O28 -0.00042 0.00059 -0.00172
O29 0.00041 -0.00018 -0.00044
O30 0.00315 -0.00044 -0.00164
O31 -0.00122 -0.00147 -0.00125
O32 -0.00013 0.00023 0.00013
O33 -0.00050 -0.00116 -0.00139
O34 -0.00045 0.00078 0.00241
O35 0.00069 0.00023 -0.00234
O36 0.00019 0.00048 0.00007
K1 -0.00184 0.00056 -0.00074
K2 0.00015 0.00204 0.00029
K3 -0.00037 -0.00049 0.00017
K4 -0.00068 0.00000 0.00034
Ag1 0.00025 0.00046 -0.00055
Ag2 0.00712 -0.01355 -0.01414
Sb1 0.00101 -0.00035 -0.00002
Sb2 -0.00441 0.00114 -0.00149
Sb3 -0.00112 -0.00768 0.00607
Sb4 -0.00202 0.00498 -0.00437
Sb5 0.04742 0.00152 -0.00247
Sb6 0.00289 -0.00026 0.00117
Sb7 0.00086 -0.01863 0.02156
Sb8 -0.00218 0.01522 -0.02075
Sb9 -0.00123 -0.00069 -0.00049
Sb10 -0.00089 0.00028 -0.00018
Sb11 -0.00005 0.00195 0.00147
Sb12 0.00166 0.00027 -0.00118
Hg1 0.00011 -0.00041 0.00108
Hg2 0.00137 0.00769 0.00929
Hg3 -0.04993 0.00639 0.00726
Hg4 -0.01152 0.00034 0.00010
Tl1 0.00105 -0.00154 -0.00157
Tl2 0.00012 -0.00129 -0.00071

Hg3 moved by -0.01500 0.00000 0.00000
O1 -0.00326 0.00122 -0.00105
O2 -0.00009 -0.00006 0.00121
O3 -0.00149 0.00013 -0.00043
O4 -0.00002 -0.00052 -0.00022
O5 0.00045 0.00021 -0.00046
O6 -0.00391 -0.00151 0.00170
O7 0.00272 0.00032 0.00042
O8 0.00564 -0.00032 0.00263
O9 0.00026 0.00010 -0.00081
O10 0.00529 -0.00518 0.00409
O11 0.00529 0.00596 -0.00211
O12 0.00110 -0.00026 0.00065
O13 0.00684 0.00033 -0.00039
O14 0.00478 0.00106 -0.00051
O15 0.00194 -0.00025 -0.00286
O16 0.00067 -0.00174 -0.00730
O17 -0.00516 -0.00026 0.00858
O18 0.00011 0.00096 0.00480
O19 -0.01585 -0.00142 -0.00022
O20 -0.00141 -0.00058 -0.00014
O21 -0.00037 0.00466 0.00201
O22 0.00080 0.00147 0.00067
O23 0.00035 -0.00139 0.00122
O24 -0.00012 -0.00380 -0.00115
O25 -0.00077 -0.00085 -0.00040
O26 0.00005 0.00198 0.00034
O27 -0.00298 -0.00074 -0.00111
O28 -0.00082 0.00036 -0.00159
O29 0.00036 0.00009 -0.00070
O30 -0.00230 0.00005 0.00130
O31 0.00085 -0.00095 -0.00059
O32 0.00057 0.00018 0.00002
O33 -0.00013 -0.00069 -0.00106
O34 -0.00016 0.00098 0.00198
O35 0.00065 -0.00018 -0.00284
O36 0.00041 0.00010 -0.00037
K1 0.00059 0.00059 -0.00048
K2 0.00069 -0.00039 -0.00193
K3 -0.00060 -0.00041 0.00026
K4 -0.00061 -0.00017 0.00075
Ag1 -0.00220 0.00091 -0.00081
Ag2 -0.00833 0.01132 0.01097
Sb1 0.00109 0.00015 0.00055
Sb2 0.00740 0.00161 -0.00196
Sb3 0.00239 0.00438 -0.00645
Sb4 -0.00053 -0.00641 0.00667
Sb5 -0.05128 0.00404 -0.00149
Sb6 -0.00394 -0.00031 0.00154
Sb7 0.00174 0.01479 -0.02163
Sb8 0.00141 -0.01904 0.02455
Sb9 -0.00017 -0.00056 -0.00048
Sb10 -0.00149 0.00018 -0.00145
Sb11 -0.00031 0.00065 0.00140
Sb12 0.00075 0.00145 0.00018
Hg1 -0.00165 -0.00049 0.00082
Hg2 -0.00488 -0.00414 -0.00687
Hg3 0.04985 -0.00604 -0.00728
Hg4 0.00913 -0.00082 -0.00159
Tl1 0.00046 0.00006 0.00089
Tl2 0.00023 -0.00080 -0.00150

Hg3 moved by -0.00003 0.01500 0.00000
O1 0.00017 0.00011 0.00333
O2 0.00085 0.00029 -0.00095
O3 -0.00054 -0.00448 -0.00182
O4 0.00051 -0.00282 0.00159
O5 0.00005 -0.00214 0.00089
O6 -0.00342 -0.00494 -0.00037
O7 0.00027 -0.00257 0.00187
O8 0.00049 0.00279 0.00144
O9 -0.00133 0.00200 0.00310
O10 0.00622 0.00033 0.00221
O11 -0.00422 -0.00012 0.00082
O12 0.00180 0.00075 0.00183
O13 -0.00033 0.00023 -0.00006
O14 0.00025 0.00325 -0.00313
O15 -0.00060 0.00232 0.00197
O16 -0.00166 0.00564 -0.00721
O17 0.00193 0.00469 -0.00785
O18 0.00157 0.00274 0.00316
O19 -0.00092 0.00259 0.00179
O20 -0.00061 -0.00284 -0.00026
O21 -0.00064 -0.00389 0.00013
O22 0.00108 -0.00120 0.00281
O23 0.00047 -0.00376 0.00355
O24 0.00372 -0.00385 -0.00333
O25 -0.00031 -0.00061 -0.00033
O26 0.00016 0.00175 0.00262
O27 0.00040 -0.00090 0.00134
O28 -0.00098 -0.00018 -0.00144
O29 0.00056 -0.00077 -0.00030
O30 0.00047 -0.00030 0.00065
O31 -0.00026 -0.00187 0.00023
O32 0.00017 0.00037 0.00177
O33 -0.00031 -0.00046 -0.00142
O34 -0.00044 0.00103 0.00213
O35 0.00073 0.00030 -0.00261
O36 0.00020 0.00071 -0.00027
K1 -0.00063 -0.00100 -0.00015
K2 0.00097 0.00243 0.00145
K3 -0.00053 0.00010 -0.00007
K4 -0.00057 0.00000 -0.00049
Ag1 -0.00103 0.00228 0.00018
Ag2 -0.00903 0.00453 0.00612
Sb1 0.00120 0.00208 0.00017
Sb2 0.00133 0.01348 0.00128
Sb3 -0.00532 0.00846 -0.00666
Sb4 0.00461 0.00878 -0.00413
Sb5 -0.00244 -0.01497 0.00522
Sb6 -0.00031 -0.00391 0.00129
Sb7 -0.01528 0.00290 -0.00946
Sb8 0.01627 0.00401 -0.00875
Sb9 -0.00073 0.00305 -0.00268
Sb10 -0.00110 -0.00188 -0.00295
Sb11 0.00022 0.00066 0.00097
Sb12 0.00073 0.00036 -0.00107
Hg1 -0.00053 0.00121 0.00067
Hg2 0.00037 0.00210 0.00571
Hg3 0.00601 -0.02698 0.00620
Hg4 -0.00060 -0.00213 0.00038
Tl1 0.00095 0.00105 0.00173
Tl2 -0.00004 -0.00082 -0.00288

Hg3 moved by 0.00003 -0.01500 0.00000
O1 0.00057 0.00189 -0.00514
O2 0.00020 -0.00039 0.00316
O3 -0.00124 0.00365 0.00144
O4 -0.00040 0.00175 -0.00211
O5 0.00066 0.00257 -0.00160
O6 -0.00256 0.00338 0.00327
O7 -0.00030 0.00325 -0.00122
O8 0.00087 -0.00323 0.00160
O9 0.00089 -0.00089 -0.00196
O10 -0.00449 0.00293 0.00118
O11 0.00460 0.00078 -0.00036
O12 0.00021 -0.00181 -0.00336
O13 -0.00001 0.00016 -0.00035
O14 0.00028 -0.00137 0.00224
O15 0.00360 -0.00214 -0.00126
O16 0.00236 -0.00579 0.00655
O17 -0.00086 -0.00720 0.00582
O18 -0.00225 -0.00153 -0.00014
O19 -0.00135 -0.00472 -0.00262
O20 -0.00039 0.00153 0.00009
O21 0.00422 0.00494 0.00364
O22 0.00076 0.00384 -0.00174
O23 0.00084 0.00143 -0.00086
O24 0.00004 0.00352 0.00046
O25 -0.00035 -0.00099 -0.00043
O26 0.00014 0.00223 -0.00180
O27 0.00055 -0.00037 0.00019
O28 -0.00026 0.00114 -0.00186
O29 0.00020 0.00068 -0.00083
O30 0.00031 -0.00008 -0.00097
O31 -0.00011 -0.00053 -0.00206
O32 0.00026 0.00004 -0.00157
O33 -0.00035 -0.00134 -0.00099
O34 -0.00019 0.00073 0.00225
O35 0.00062 -0.00023 -0.00256
O36 0.00041 -0.00009 0.00001
K1 -0.00063 0.00214 -0.00107
K2 -0.00010 -0.00079 -0.00307
K3 -0.00044 -0.00098 0.00047
K4 -0.00072 -0.00016 0.00156
Ag1 -0.00091 -0.00089 -0.00151
Ag2 0.00792 -0.00637 -0.00905
Sb1 0.00091 -0.00225 0.00029
Sb2 0.00167 -0.01080 -0.00468
Sb3 0.00625 -0.01162 0.00630
Sb4 -0.00682 -0.01012 0.00648
Sb5 -0.00140 0.01954 -0.00898
Sb6 -0.00073 0.00328 0.00124
Sb7 0.01842 -0.00625 0.00899
Sb8 -0.01760 -0.00734 0.01217
Sb9 -0.00068 -0.00429 0.00169
Sb10 -0.00128 0.00228 0.00148
Sb11 -0.00059 0.00188 0.00184
Sb12 0.00168 0.00130 0.00002
Hg1 -0.00098 -0.00206 0.00124
Hg2 -0.00391 0.00167 -0.00310
Hg3 -0.00661 0.02640 -0.00454
Hg4 -0.00183 0.00152 -0.00218
Tl1 0.00053 -0.00255 -0.00239
Tl2 0.00039 -0.00126 0.00063

Hg3 moved by -0.00432 -0.00612 0.01300
O1 -0.00038 0.00477 -0.00238
O2 0.00005 -0.00115 0.00467
O3 -0.00104 0.00314 0.00242
O4 -0.00077 0.00116 -0.00232
O5 0.00068 0.00186 -0.00159
O6 -0.00333 0.00231 0.00419
O7 0.00077 0.00157 0.00048
O8 0.00215 -0.00222 0.00706
O9 0.00175 0.00091 -0.00116
O10 -0.00161 -0.00069 0.00611
O11 0.00512 0.00108 0.00287
O12 -0.00068 0.00045 -0.00191
O13 0.00201 0.00148 -0.00036
O14 0.00152 -0.00212 0.00085
O15 0.00591 -0.00306 -0.00437
O16 0.00760 -0.00693 0.01048
O17 -0.01100 -0.00791 0.01613
O18 -0.00400 -0.00226 -0.00178
O19 -0.00546 -0.00320 0.02191
O20 -0.00058 0.00166 0.00011
O21 0.00342 0.00878 0.00759
O22 0.00011 0.00710 -0.00410
O23 0.00135 0.00454 -0.00318
O24 -0.00061 0.00551 0.00424
O25 -0.00047 -0.00205 -0.00198
O26 0.00011 0.00328 -0.00435
O27 -0.00313 -0.00075 -0.00110
O28 0.00030 0.00219 -0.00385
O29 -0.00051 0.00171 -0.00285
O30 0.00206 -0.00021 -0.00145
O31 0.00025 -0.00538 -0.01010
O32 0.00033 -0.00073 -0.00411
O33 -0.00041 -0.00332 -0.00340
O34 0.00007 -0.00090 0.00140
O35 0.00019 -0.00199 -0.00323
O36 0.00057 -0.00237 -0.00249
K1 -0.00029 0.00413 0.00340
K2 0.00060 0.00102 -0.00212
K3 -0.00046 -0.00184 0.00180
K4 -0.00084 -0.00077 0.00273
Ag1 -0.00121 -0.00076 -0.00238
Ag2 -0.00807 0.00828 -0.00233
Sb1 0.00126 0.00124 0.00208
Sb2 0.00345 -0.00891 -0.00854
Sb3 0.00773 -0.00801 -0.00194
Sb4 -0.00754 -0.00982 0.00216
Sb5 -0.01630 0.01987 -0.01397
Sb6 -0.00192 0.00693 0.00606
Sb7 0.03232 -0.01302 0.00551
Sb8 -0.03115 -0.02428 0.02124
Sb9 -0.00045 -0.00834 0.00518
Sb10 -0.00138 -0.00095 0.00105
Sb11 -0.00402 0.00453 0.00698
Sb12 0.00493 0.00448 0.00516
Hg1 -0.00178 -0.00050 0.00128
Hg2 -0.00098 0.00219 -0.00758
Hg3 0.01887 0.01462 -0.17717
Hg4 0.00406 0.00600 0.12185
Tl1 0.00049 -0.00091 -0.00116
Tl2 0.00041 -0.00145 0.00223

Hg3 moved by 0.00432 0.00612 -0.01300
O1 0.00115 -0.00279 0.00055
O2 0.00102 0.00111 -0.00246
O3 -0.00073 -0.00393 -0.00279
O4 0.00087 -0.00221 0.00177
O5 0.00003 -0.00142 0.00085
O6 -0.00265 -0.00382 -0.00126
O7 -0.00083 -0.00087 0.00016
O8 -0.00080 0.00173 -0.00395
O9 -0.00216 0.00019 0.00229
O10 0.00327 0.00387 -0.00273
O11 -0.00474 -0.00051 -0.00243
O12 0.00265 -0.00151 0.00034
O13 -0.00232 -0.00104 -0.00005
O14 -0.00099 0.00394 -0.00170
O15 -0.00285 0.00322 0.00501
O16 -0.00690 0.00673 -0.01120
O17 0.01108 0.00514 -0.01777
O18 0.00326 0.00343 0.00473
O19 0.00319 0.00028 -0.02031
O20 -0.00042 -0.00295 -0.00025
O21 0.00013 -0.00760 -0.00373
O22 0.00173 -0.00438 0.00512
O23 -0.00004 -0.00680 0.00583
O24 0.00436 -0.00575 -0.00705
O25 -0.00019 0.00043 0.00119
O26 0.00019 0.00071 0.00512
O27 0.00402 -0.00056 0.00256
O28 -0.00153 -0.00121 0.00053
O29 0.00127 -0.00178 0.00170
O30 -0.00123 -0.00019 0.00108
O31 -0.00063 0.00300 0.00835
O32 0.00010 0.00113 0.00425
O33 -0.00024 0.00148 0.00097
O34 -0.00071 0.00267 0.00298
O35 0.00116 0.00206 -0.00195
O36 0.00004 0.00296 0.00221
K1 -0.00096 -0.00293 -0.00456
K2 0.00026 0.00061 0.00046
K3 -0.00050 0.00094 -0.00138
K4 -0.00045 0.00060 -0.00164
Ag1 -0.00074 0.00213 0.00103
Ag2 0.00664 -0.01006 -0.00030
Sb1 0.00085 -0.00142 -0.00155
Sb2 -0.00042 0.01158 0.00506
Sb3 -0.00672 0.00469 0.00169
Sb4 0.00524 0.00844 0.00023
Sb5 0.01240 -0.01487 0.01008
Sb6 0.00086 -0.00745 -0.00348
Sb7 -0.02877 0.00935 -0.00597
Sb8 0.02926 0.02030 -0.01739
Sb9 -0.00095 0.00699 -0.00613
Sb10 -0.00098 0.00134 -0.00255
Sb11 0.00369 -0.00196 -0.00412
Sb12 -0.00256 -0.00278 -0.00616
Hg1 0.00027 -0.00038 0.00063
Hg2 -0.00252 0.00154 0.01014
Hg3 -0.01733 -0.01288 0.18244
Hg4 -0.00707 -0.00735 -0.13057
Tl1 0.00100 -0.00060 0.00046
Tl2 -0.00005 -0.00064 -0.00443

Hg4 moved by 0.01500 0.00000 0.00000
O1 0.00363 0.00070 -0.00101
O2 0.00112 0.00017 0.00145
O3 -0.00098 -0.00032 -0.00024
O4 0.00084 0.00013 0.00007
O5 0.00073 -0.00018 -0.00067
O6 -0.00292 -0.00074 0.00152
O7 -0.00268 0.00047 0.00040
O8 -0.00391 -0.00055 0.00305
O9 -0.00457 -0.00494 -0.00164
O10 0.00091 0.00116 0.00306
O11 -0.00014 0.00077 -0.00095
O12 -0.00263 0.00631 0.00178
O13 0.00024 0.00027 -0.00029
O14 0.00037 0.00090 -0.00056
O15 0.00158 -0.00009 0.00010
O16 0.00293 -0.00061 0.00119
O17 0.00391 -0.00107 -0.00290
O18 -0.00021 0.00067 0.00145
O19 -0.00211 -0.00096 -0.00072
O20 -0.00088 -0.00056 -0.00031
O21 0.00182 0.00088 0.00153
O22 0.00086 0.00173 0.00008
O23 0.00043 -0.00124 0.00130
O24 0.00194 -0.00020 -0.00173
O25 -0.00796 -0.00116 -0.00058
O26 -0.00472 0.00230 -0.00009
O27 0.00712 -0.00039 0.00999
O28 -0.00117 0.00013 0.00165
O29 0.00002 0.00034 -0.00449
O30 -0.00062 0.00025 -0.00675
O31 0.01554 -0.00016 0.00046
O32 0.00116 0.00008 -0.00016
O33 0.00010 -0.00064 -0.00137
O34 0.00133 0.00477 0.00216
O35 0.00292 -0.00458 -0.00231
O36 0.00034 0.00018 -0.00004
K1 -0.00051 0.00061 -0.00048
K2 0.00039 0.00093 -0.00058
K3 -0.00184 -0.00044 0.00038
K4 -0.00085 0.00102 -0.00044
Ag1 -0.00078 0.00072 -0.00084
Ag2 0.00590 -0.01096 0.01020
Sb1 -0.00515 -0.00019 -0.00025
Sb2 0.00139 0.00086 -0.00142
Sb3 -0.00116 -0.00696 -0.00613
Sb4 -0.00172 0.00411 0.00600
Sb5 -0.00184 0.00266 -0.00273
Sb6 -0.00109 -0.00033 0.00149
Sb7 0.00193 -0.00118 0.00003
Sb8 -0.00039 -0.00244 0.00255
Sb9 0.00301 -0.00090 0.00040
Sb10 0.04896 -0.00259 -0.00174
Sb11 0.00119 -0.01610 -0.02135
Sb12 -0.00140 0.02075 0.02536
Hg1 0.00086 -0.00098 0.00131
Hg2 0.00040 0.00601 -0.00485
Hg3 -0.01044 0.00015 0.00401
Hg4 -0.05230 0.00425 -0.01468
Tl1 0.00067 -0.00098 -0.00074
Tl2 0.00045 -0.00185 0.00004

Hg4 moved by -0.01500 0.00000 0.00000
O1 -0.00287 0.00132 -0.00086
O2 -0.00005 -0.00021 0.00070
O3 -0.00077 -0.00046 -0.00013
O4 -0.00077 -0.00116 -0.00065
O5 0.00003 0.00065 -0.00009
O6 -0.00309 -0.00077 0.00140
O7 0.00263 0.00023 0.00019
O8 0.00525 0.00006 -0.00020
O9 0.00423 0.00588 0.00266
O10 0.00071 0.00204 0.00030
O11 0.00062 -0.00017 0.00138
O12 0.00449 -0.00752 -0.00345
O13 -0.00058 0.00015 -0.00013
O14 0.00015 0.00094 -0.00029
O15 0.00143 0.00025 0.00059
O16 -0.00214 0.00041 -0.00180
O17 -0.00292 -0.00150 0.00092
O18 -0.00050 0.00052 0.00154
O19 -0.00017 -0.00099 -0.00024
O20 -0.00012 -0.00075 0.00020
O21 0.00168 0.00020 0.00226
O22 0.00096 0.00092 0.00101
O23 0.00091 -0.00108 0.00142
O24 0.00187 -0.00010 -0.00113
O25 0.00729 -0.00034 -0.00011
O26 0.00501 0.00159 0.00102
O27 -0.00789 -0.00104 -0.00938
O28 -0.00002 0.00084 -0.00485
O29 0.00070 -0.00041 0.00345
O30 0.00241 -0.00068 0.00591
O31 -0.01587 -0.00243 -0.00251
O32 -0.00073 0.00034 0.00037
O33 -0.00079 -0.00120 -0.00104
O34 -0.00187 -0.00294 0.00223
O35 -0.00167 0.00469 -0.00287
O36 0.00032 0.00040 -0.00023
K1 -0.00075 0.00055 -0.00074
K2 0.00047 0.00069 -0.00109
K3 0.00088 -0.00046 0.00004
K4 -0.00046 -0.00117 0.00151
Ag1 -0.00117 0.00066 -0.00049
Ag2 -0.00716 0.00884 -0.01245
Sb1 0.00726 -0.00001 0.00081
Sb2 0.00160 0.00190 -0.00201
Sb3 0.00242 0.00364 0.00602
Sb4 -0.00081 -0.00555 -0.00342
Sb5 -0.00200 0.00233 -0.00099
Sb6 0.00005 -0.00023 0.00102
Sb7 0.00114 -0.00229 -0.00063
Sb8 -0.00085 -0.00103 0.00073
Sb9 -0.00442 -0.00036 -0.00157
Sb10 -0.05141 0.00367 0.00040
Sb11 -0.00204 0.01830 0.02364
Sb12 0.00429 -0.01943 -0.02691
Hg1 -0.00238 0.00008 0.00062
Hg2 -0.00388 -0.00240 0.00764
Hg3 0.01021 -0.00105 -0.00250
Hg4 0.05041 -0.00363 0.01499
Tl1 0.00081 -0.00054 0.00004
Tl2 -0.00007 -0.00020 -0.00227

Hg4 moved by -0.00003 0.01500 0.00000
O1 0.00016 0.00067 -0.00501
O2 0.00104 0.00055 0.00352
O3 -0.00092 -0.00238 -0.00128
O4 -0.00060 -0.00454 0.00141
O5 0.00054 -0.00361 0.00102
O6 -0.00272 -0.00268 -0.00001
O7 0.00032 -0.00214 -0.00089
O8 0.00059 0.00225 0.00124
O9 -0.00396 -0.00032 -0.00012
O10 0.00126 0.00284 -0.00066
O11 -0.00047 0.00160 -0.00199
O12 0.00594 -0.00230 -0.00131
O13 -0.00016 0.00036 -0.00023
O14 0.00029 0.00063 -0.00244
O15 0.00178 -0.00068 -0.00003
O16 0.00028 -0.00038 -0.00112
O17 0.00076 -0.00155 -0.00162
O18 -0.00076 -0.00012 0.00117
O19 -0.00119 -0.00102 -0.00255
O20 -0.00051 -0.00048 -0.00151
O21 0.00178 0.00088 0.00209
O22 0.00081 0.00174 0.00063
O23 0.00071 -0.00071 0.00151
O24 0.00185 0.00019 -0.00135
O25 -0.00061 -0.00037 -0.00036
O26 0.00006 0.00401 0.00276
O27 0.00191 0.00622 0.00738
O28 0.00119 0.00250 -0.00307
O29 -0.00149 0.00202 -0.00189
O30 -0.00162 0.00544 0.00647
O31 0.00030 0.00462 -0.00105
O32 0.00018 -0.00201 -0.00017
O33 -0.00046 -0.00324 -0.00346
O34 0.00241 -0.00266 0.00416
O35 -0.00193 -0.00487 -0.00170
O36 0.00046 -0.00191 -0.00230
K1 -0.00066 0.00114 -0.00032
K2 0.00050 0.00085 0.00005
K3 -0.00046 -0.00188 -0.00055
K4 -0.00018 0.00148 -0.00141
Ag1 -0.00090 0.00117 -0.00063
Ag2 -0.00648 0.00202 -0.00730
Sb1 0.00023 0.01258 -0.00255
Sb2 0.00147 0.00336 -0.00217
Sb3 -0.00382 0.00752 0.00597
Sb4 0.00314 0.00751 0.00591
Sb5 -0.00193 0.00117 0.00016
Sb6 -0.00066 0.00315 0.00358
Sb7 0.00233 -0.00234 0.00012
Sb8 -0.00141 -0.00235 0.00215
Sb9 -0.00055 -0.00393 -0.00063
Sb10 -0.00205 -0.01402 -0.00712
Sb11 -0.01703 0.00466 0.01033
Sb12 0.01894 0.00479 0.01103
Hg1 -0.00119 0.00193 -0.00058
Hg2 -0.00066 0.00127 -0.00135
Hg3 0.00049 -0.00234 0.00792
Hg4 0.00267 -0.02649 -0.01817
Tl1 0.00057 -0.00060 0.00123
Tl2 0.00045 0.00084 -0.00293

Hg4 moved by 0.00003 -0.01500 0.00000
O1 0.00057 0.00131 0.00311
O2 0.00001 -0.00064 -0.00138
O3 -0.00085 0.00156 0.00088
O4 0.00071 0.00348 -0.00195
O5 0.00018 0.00405 -0.00176
O6 -0.00326 0.00113 0.00289
O7 -0.00036 0.00282 0.00150
O8 0.00077 -0.00269 0.00186
O9 0.00350 0.00146 0.00124
O10 0.00043 0.00037 0.00402
O11 0.00088 -0.00099 0.00242
O12 -0.00390 0.00128 -0.00026
O13 -0.00017 0.00009 -0.00019
O14 0.00023 0.00119 0.00155
O15 0.00124 0.00084 0.00072
O16 0.00043 0.00019 0.00048
O17 0.00030 -0.00101 -0.00038
O18 0.00006 0.00131 0.00181
O19 -0.00107 -0.00092 0.00157
O20 -0.00049 -0.00083 0.00134
O21 0.00175 0.00020 0.00170
O22 0.00103 0.00094 0.00042
O23 0.00061 -0.00157 0.00116
O24 0.00194 -0.00048 -0.00151
O25 -0.00005 -0.00128 -0.00041
O26 0.00024 0.00003 -0.00195
O27 -0.00090 -0.00742 -0.00578
O28 -0.00241 -0.00153 -0.00026
O29 0.00224 -0.00209 0.00073
O30 0.00235 -0.00577 -0.00673
O31 -0.00067 -0.00721 -0.00098
O32 0.00025 0.00242 0.00038
O33 -0.00020 0.00138 0.00104
O34 -0.00309 0.00439 0.00024
O35 0.00333 0.00492 -0.00344
O36 0.00015 0.00248 0.00202
K1 -0.00060 0.00004 -0.00089
K2 0.00037 0.00079 -0.00169
K3 -0.00051 0.00098 0.00098
K4 -0.00111 -0.00164 0.00247
Ag1 -0.00104 0.00022 -0.00070
Ag2 0.00525 -0.00377 0.00478
Sb1 0.00191 -0.01292 0.00305
Sb2 0.00152 -0.00057 -0.00118
Sb3 0.00478 -0.01070 -0.00611
Sb4 -0.00538 -0.00887 -0.00339
Sb5 -0.00190 0.00377 -0.00405
Sb6 -0.00038 -0.00370 -0.00105
Sb7 0.00074 -0.00119 -0.00065
Sb8 0.00016 -0.00118 0.00120
Sb9 -0.00085 0.00260 -0.00034
Sb10 -0.00034 0.01406 0.00551
Sb11 0.01672 -0.00191 -0.00759
Sb12 -0.01661 -0.00287 -0.01217
Hg1 -0.00031 -0.00280 0.00251
Hg2 -0.00286 0.00249 0.00398
Hg3 -0.00071 0.00131 -0.00609
Hg4 -0.00541 0.02625 0.01653
Tl1 0.00091 -0.00091 -0.00190
Tl2 -0.00010 -0.00291 0.00068

Hg4 moved by -0.00432 -0.00612 0.01300
O1 -0.00066 -0.00199 0.00135
O2 0.00046 0.00070 0.00278
O3 -0.00100 -0.00036 -0.00045
O4 0.00024 -0.00054 0.00087
O5 0.00017 0.00034 0.00102
O6 -0.00259 -0.00068 0.00086
O7 0.00048 0.00134 0.00140
O8 0.00203 -0.00042 0.00684
O9 0.00105 0.00373 0.00496
O10 0.00215 -0.00044 0.00198
O11 -0.00085 -0.00170 0.00139
O12 0.00143 -0.00051 0.00271
O13 -0.00034 0.00136 -0.00179
O14 0.00020 -0.00025 -0.00356
O15 0.00224 -0.00105 -0.00171
O16 -0.00348 0.00050 -0.00208
O17 0.00229 -0.00068 -0.00132
O18 -0.00110 -0.00069 -0.00067
O19 -0.00072 0.00410 -0.00828
O20 -0.00037 0.00013 -0.00303
O21 0.00233 0.00217 0.00161
O22 0.00081 0.00368 -0.00191
O23 0.00080 0.00115 -0.00116
O24 0.00175 0.00165 -0.00217
O25 0.00161 -0.00230 -0.00040
O26 0.00149 0.00336 -0.00052
O27 0.00968 0.00147 0.00806
O28 0.00183 0.00194 -0.00586
O29 -0.00220 0.00122 -0.00226
O30 -0.00467 0.00112 0.00893
O31 -0.00468 -0.00250 0.02511
O32 -0.00011 -0.00034 0.00024
O33 -0.00104 -0.00489 -0.00404
O34 0.00001 -0.00443 0.00693
O35 0.00020 -0.00263 0.00200
O36 0.00091 -0.00364 -0.00331
K1 -0.00067 0.00158 0.00079
K2 0.00060 0.00147 0.00054
K3 -0.00009 -0.00296 0.00481
K4 -0.00108 -0.00221 0.00157
Ag1 -0.00081 0.00029 -0.00076
Ag2 0.00808 -0.00649 -0.00244
Sb1 0.00236 0.00034 -0.00434
Sb2 0.00111 -0.00152 0.00017
Sb3 -0.00094 -0.00017 -0.00385
Sb4 0.00087 -0.00214 -0.00493
Sb5 -0.00172 0.00528 -0.00176
Sb6 -0.00043 0.00480 0.00535
Sb7 0.00473 -0.00523 0.00521
Sb8 -0.00406 -0.00488 0.00650
Sb9 -0.00140 -0.00521 0.00437
Sb10 -0.01390 -0.00387 -0.00762
Sb11 -0.01830 0.01963 0.01280
Sb12 0.02002 0.01010 -0.00206
Hg1 -0.00158 -0.00088 -0.00079
Hg2 -0.00598 -0.00190 0.00165
Hg3 0.00364 0.00164 0.12763
Hg4 -0.00169 -0.00539 -0.17843
Tl1 0.00082 -0.00031 0.00211
Tl2 0.00009 -0.00190 -0.00105

Hg4 moved by 0.00432 0.00612 -0.01300
O1 0.00141 0.00396 -0.00320
O2 0.00062 -0.00070 -0.00064
O3 -0.00076 -0.00041 0.00008
O4 -0.00014 -0.00046 -0.00144
O5 0.00056 0.00015 -0.00178
O6 -0.00341 -0.00081 0.00207
O7 -0.00054 -0.00062 -0.00078
O8 -0.00069 -0.00009 -0.00381
O9 -0.00146 -0.00268 -0.00390
O10 -0.00050 0.00363 0.00141
O11 0.00130 0.00229 -0.00094
O12 0.00051 -0.00057 -0.00429
O13 0.00001 -0.00094 0.00138
O14 0.00032 0.00208 0.00272
O15 0.00077 0.00122 0.00241
O16 0.00421 -0.00072 0.00146
O17 -0.00132 -0.00190 -0.00062
O18 0.00040 0.00189 0.00366
O19 -0.00154 -0.00601 0.00731
O20 -0.00063 -0.00144 0.00292
O21 0.00119 -0.00109 0.00218
O22 0.00103 -0.00102 0.00298
O23 0.00051 -0.00346 0.00386
O24 0.00204 -0.00195 -0.00070
O25 -0.00229 0.00071 -0.00037
O26 -0.00121 0.00059 0.00132
O27 -0.00846 -0.00283 -0.00628
O28 -0.00308 -0.00097 0.00262
O29 0.00297 -0.00131 0.00116
O30 0.00579 -0.00166 -0.00924
O31 0.00434 -0.00065 -0.02839
O32 0.00054 0.00076 -0.00006
O33 0.00039 0.00309 0.00165
O34 -0.00066 0.00628 -0.00253
O35 0.00118 0.00275 -0.00717
O36 -0.00029 0.00426 0.00307
K1 -0.00059 -0.00042 -0.00200
K2 0.00027 0.00016 -0.00221
K3 -0.00088 0.00210 -0.00446
K4 -0.00022 0.00206 -0.00049
Ag1 -0.00113 0.00109 -0.00057
Ag2 -0.00930 0.00465 -0.00019
Sb1 -0.00025 -0.00065 0.00486
Sb2 0.00188 0.00425 -0.00355
Sb3 0.00209 -0.00321 0.00361
Sb4 -0.00332 0.00065 0.00742
Sb5 -0.00211 -0.00030 -0.00208
Sb6 -0.00060 -0.00542 -0.00284
Sb7 -0.00165 0.00173 -0.00577
Sb8 0.00281 0.00140 -0.00319
Sb9 0.00001 0.00397 -0.00542
Sb10 0.01172 0.00441 0.00621
Sb11 0.01811 -0.01736 -0.01020
Sb12 -0.01772 -0.00845 0.00103
Hg1 0.00007 -0.00002 0.00271
Hg2 0.00239 0.00557 0.00105
Hg3 -0.00332 -0.00176 -0.11872
Hg4 -0.00227 0.00557 0.17063
Tl1 0.00067 -0.00120 -0.00283
Tl2 0.00028 -0.00019 -0.00116

Tl1 moved by 0.01500 0.00000 0.00000
O1 -0.00108 0.00243 -0.00006
O2 -0.00019 -0.00091 0.00278
O3 -0.00430 0.00184 0.00171
O4 -0.00002 -0.00085 0.00188
O5 0.00012 0.00009 0.00006
O6 0.00822 0.00474 -0.00773
O7 0.00160 0.00146 -0.00015
O8 0.00089 -0.00039 0.00081
O9 -0.00024 0.00049 -0.00016
O10 0.00747 0.00102 -0.00412
O11 -0.00216 0.00020 -0.00344
O12 0.00106 -0.00044 -0.00111
O13 0.00031 -0.00096 -0.00047
O14 -0.00020 -0.00547 -0.00027
O15 0.00358 -0.00273 0.00064
O16 -0.00172 -0.00300 -0.00109
O17 0.00248 -0.00383 -0.00179
O18 -0.00243 -0.00242 0.00215
O19 -0.00158 -0.00207 -0.00031
O20 -0.00046 -0.00470 -0.00146
O21 0.00404 -0.00393 0.00289
O22 -0.00143 -0.00151 -0.00023
O23 0.00257 -0.00468 0.00065
O24 -0.00066 -0.00287 -0.00040
O25 -0.00084 0.00005 -0.00076
O26 -0.00021 0.00173 -0.00074
O27 0.00026 -0.00060 0.00033
O28 0.00705 0.00426 0.00180
O29 -0.00304 0.00219 -0.00231
O30 0.00044 -0.00024 -0.00124
O31 0.00047 -0.00049 -0.00013
O32 0.00015 -0.00023 0.00136
O33 -0.00248 -0.00053 0.00194
O34 -0.00040 0.00068 0.00312
O35 0.00082 -0.00029 -0.00174
O36 0.00463 0.00005 0.00483
K1 -0.00001 -0.00044 -0.00014
K2 0.01916 0.00089 -0.00098
K3 -0.00031 -0.00444 -0.00333
K4 -0.00080 0.00024 0.00060
Ag1 0.00025 -0.00331 0.00163
Ag2 -0.00045 -0.00043 -0.00131
Sb1 0.00158 0.00047 -0.00215
Sb2 0.01343 0.01438 -0.01687
Sb3 -0.00413 -0.00920 -0.00768
Sb4 0.00196 -0.00353 0.00338
Sb5 -0.00413 0.01055 0.01040
Sb6 -0.00107 0.00660 -0.01026
Sb7 0.00364 0.00329 -0.00040
Sb8 -0.00305 0.00425 0.00207
Sb9 0.00624 0.00744 0.01550
Sb10 -0.00103 0.00021 0.00075
Sb11 -0.00317 -0.00378 0.00399
Sb12 0.00321 -0.00153 -0.00221
Hg1 -0.00073 -0.00042 0.00116
Hg2 -0.00247 0.00260 0.00094
Hg3 0.00018 -0.00022 0.00114
Hg4 -0.00129 -0.00042 -0.00126
Tl1 -0.04998 -0.00066 0.00921
Tl2 0.00029 -0.00062 -0.00145

Tl1 moved by -0.01500 0.00000 0.00000
O1 0.00187 -0.00043 -0.00178
O2 0.00127 0.00091 -0.00059
O3 0.00253 -0.00263 -0.00200
O4 0.00011 -0.00016 -0.00246
O5 0.00061 0.00038 -0.00080
O6 -0.01405 -0.00597 0.01025
O7 -0.00169 -0.00072 0.00078
O8 0.00045 -0.00013 0.00225
O9 -0.00016 0.00059 0.00127
O10 -0.00587 0.00208 0.00736
O11 0.00258 0.00044 0.00396
O12 0.00090 -0.00065 -0.00050
O13 -0.00066 0.00139 0.00005
O14 0.00060 0.00727 -0.00058
O15 -0.00055 0.00286 0.00002
O16 0.00240 0.00277 0.00045
O17 -0.00140 0.00122 -0.00020
O18 0.00172 0.00359 0.00081
O19 -0.00067 0.00018 -0.00078
O20 -0.00006 0.00358 0.00134
O21 -0.00049 0.00500 0.00094
O22 0.00325 0.00416 0.00126
O23 -0.00123 0.00237 0.00201
O24 0.00443 0.00257 -0.00244
O25 0.00023 -0.00165 -0.00001
O26 0.00053 0.00225 0.00152
O27 0.00071 -0.00069 0.00118
O28 -0.00818 -0.00315 -0.00488
O29 0.00383 -0.00228 0.00113
O30 0.00031 -0.00015 0.00094
O31 -0.00088 -0.00184 -0.00156
O32 0.00026 0.00063 -0.00119
O33 0.00181 -0.00124 -0.00438
O34 -0.00024 0.00111 0.00130
O35 0.00052 0.00038 -0.00345
O36 -0.00408 0.00051 -0.00496
K1 -0.00128 0.00161 -0.00105
K2 -0.01872 0.00055 -0.00066
K3 -0.00061 0.00359 0.00378
K4 -0.00050 -0.00040 0.00049
Ag1 -0.00214 0.00478 -0.00306
Ag2 -0.00102 -0.00127 -0.00139
Sb1 0.00053 -0.00071 0.00266
Sb2 -0.01039 -0.01145 0.01312
Sb3 0.00522 0.00576 0.00754
Sb4 -0.00439 0.00200 -0.00104
Sb5 0.00046 -0.00546 -0.01433
Sb6 0.00016 -0.00713 0.01283
Sb7 -0.00051 -0.00677 -0.00015
Sb8 0.00174 -0.00772 0.00126
Sb9 -0.00767 -0.00860 -0.01619
Sb10 -0.00135 0.00028 -0.00217
Sb11 0.00283 0.00626 -0.00129
Sb12 -0.00085 0.00315 0.00123
Hg1 -0.00078 -0.00047 0.00074
Hg2 -0.00108 0.00112 0.00168
Hg3 -0.00041 -0.00064 0.00133
Hg4 -0.00115 -0.00008 -0.00123
Tl1 0.05113 -0.00148 -0.00962
Tl2 0.00007 -0.00147 -0.00075

Tl1 moved by -0.00003 0.01500 0.00000
O1 0.00056 0.00346 -0.00134
O2 -0.00027 -0.00107 0.00374
O3 -0.00396 0.00299 0.00157
O4 -0.00010 -0.00037 0.00233
O5 0.00043 0.00053 0.00024
O6 0.00080 0.00427 0.00567
O7 -0.00011 0.00370 -0.00020
O8 0.00005 -0.00271 -0.00122
O9 -0.00008 0.00040 -0.00073
O10 0.00157 0.00668 -0.00504
O11 -0.00381 0.00227 -0.00412
O12 0.00053 -0.00076 -0.00354
O13 0.00073 -0.00255 -0.00014
O14 0.00033 0.00777 0.00048
O15 0.00370 -0.00566 0.00041
O16 -0.00229 -0.00470 -0.00100
O17 0.00303 -0.00741 -0.00170
O18 -0.00275 -0.00413 0.00210
O19 -0.00145 -0.00384 -0.00037
O20 -0.00911 -0.00288 -0.00075
O21 0.00308 -0.00470 0.00364
O22 -0.00058 -0.00196 -0.00005
O23 0.00062 -0.00666 0.00011
O24 0.00052 -0.00323 -0.00088
O25 -0.00039 0.00118 0.00019
O26 -0.00064 0.00102 -0.00240
O27 0.00030 -0.00093 -0.00011
O28 0.00000 0.00570 -0.00790
O29 -0.00193 0.00329 -0.00286
O30 0.00036 -0.00046 -0.00248
O31 0.00010 0.00082 -0.00094
O32 -0.00039 -0.00102 0.00260
O33 -0.00354 0.00134 0.00292
O34 -0.00020 0.00036 0.00491
O35 0.00061 -0.00021 -0.00108
O36 0.00163 0.00441 0.00657
K1 -0.00241 0.00203 -0.00191
K2 0.00572 -0.00334 -0.00102
K3 -0.00518 0.00438 0.00774
K4 -0.00084 0.00076 0.00089
Ag1 -0.00854 0.00727 -0.00534
Ag2 -0.00052 0.00019 -0.00154
Sb1 0.00184 0.00011 -0.00380
Sb2 0.01319 0.00942 -0.01462
Sb3 -0.00497 -0.01838 0.00451
Sb4 0.00032 -0.00650 0.00315
Sb5 0.00632 0.02269 0.01509
Sb6 0.00492 0.01399 -0.01570
Sb7 0.00186 0.00711 -0.00001
Sb8 -0.00195 0.01197 0.00185
Sb9 0.00862 0.00550 0.01267
Sb10 0.00000 0.00105 0.00337
Sb11 -0.00463 -0.01105 -0.00075
Sb12 0.00270 -0.00361 -0.00209
Hg1 -0.00117 -0.00058 0.00003
Hg2 -0.00237 0.00436 0.00039
Hg3 -0.00090 0.00136 0.00162
Hg4 -0.00144 -0.00010 -0.00073
Tl1 0.00150 -0.04316 -0.00112
Tl2 0.00061 -0.00044 -0.00136

Tl1 moved by 0.00003 -0.01500 0.00000
O1 0.00020 -0.00151 -0.00052
O2 0.00135 0.00110 -0.00159
O3 0.00220 -0.00378 -0.00196
O4 0.00020 -0.00063 -0.00295
O5 0.00029 -0.00004 -0.00101
O6 -0.00671 -0.00574 -0.00287
O7 0.00005 -0.00301 0.00080
O8 0.00131 0.00221 0.00432
O9 -0.00032 0.00067 0.00183
O10 0.00007 -0.00385 0.00830
O11 0.00431 -0.00175 0.00466
O12 0.00144 -0.00034 0.00197
O13 -0.00104 0.00305 -0.00026
O14 -0.00014 -0.00675 -0.00131
O15 -0.00069 0.00587 0.00024
O16 0.00301 0.00454 0.00039
O17 -0.00198 0.00488 -0.00026
O18 0.00207 0.00536 0.00084
O19 -0.00083 0.00199 -0.00072
O20 0.00816 0.00174 0.00065
O21 0.00044 0.00585 0.00020
O22 0.00243 0.00468 0.00109
O23 0.00066 0.00438 0.00253
O24 0.00329 0.00300 -0.00197
O25 -0.00026 -0.00280 -0.00095
O26 0.00095 0.00298 0.00320
O27 0.00067 -0.00036 0.00164
O28 -0.00119 -0.00470 0.00472
O29 0.00273 -0.00340 0.00177
O30 0.00039 0.00007 0.00219
O31 -0.00048 -0.00318 -0.00074
O32 0.00082 0.00144 -0.00248
O33 0.00293 -0.00320 -0.00538
O34 -0.00043 0.00144 -0.00055
O35 0.00074 0.00031 -0.00412
O36 -0.00107 -0.00397 -0.00681
K1 0.00118 -0.00085 0.00073
K2 -0.00489 0.00507 -0.00064
K3 0.00415 -0.00523 -0.00718
K4 -0.00045 -0.00093 0.00021
Ag1 0.00637 -0.00568 0.00370
Ag2 -0.00096 -0.00191 -0.00116
Sb1 0.00026 -0.00036 0.00438
Sb2 -0.01017 -0.00687 0.01110
Sb3 0.00616 0.01524 -0.00466
Sb4 -0.00276 0.00508 -0.00071
Sb5 -0.01029 -0.01798 -0.01944
Sb6 -0.00605 -0.01478 0.01864
Sb7 0.00124 -0.01073 -0.00054
Sb8 0.00067 -0.01551 0.00147
Sb9 -0.01000 -0.00693 -0.01362
Sb10 -0.00240 -0.00055 -0.00485
Sb11 0.00435 0.01372 0.00350
Sb12 -0.00035 0.00532 0.00104
Hg1 -0.00034 -0.00033 0.00189
Hg2 -0.00118 -0.00067 0.00223
Hg3 0.00070 -0.00223 0.00083
Hg4 -0.00100 -0.00041 -0.00176
Tl1 0.00049 0.04262 0.00073
Tl2 -0.00025 -0.00165 -0.00083

Tl1 moved by -0.00432 -0.00612 0.01300
O1 0.00429 -0.00192 -0.00350
O2 0.00259 0.00379 -0.00416
O3 0.00336 -0.00126 0.00001
O4 0.00081 0.00146 -0.00769
O5 -0.00046 0.00182 -0.00318
O6 -0.01396 -0.00160 0.01491
O7 -0.00474 0.00015 -0.00346
O8 -0.00031 -0.00160 -0.00035
O9 0.00035 -0.00159 -0.00158
O10 -0.00425 -0.00793 0.00457
O11 0.00047 -0.00274 0.00377
O12 0.00009 -0.00251 -0.00409
O13 -0.00046 0.00125 0.00203
O14 0.00049 0.00112 0.00905
O15 0.00002 0.00510 0.00197
O16 0.00197 0.00234 0.00168
O17 -0.00088 0.00032 0.00177
O18 0.00161 0.00428 0.00169
O19 -0.00084 0.00066 0.00100
O20 0.00289 0.00097 0.01249
O21 0.00023 0.00721 0.00391
O22 0.00232 0.00224 0.00233
O23 -0.00043 -0.00138 0.00443
O24 0.00319 0.00273 -0.00008
O25 -0.00317 -0.00037 -0.00364
O26 -0.00100 -0.00056 -0.00278
O27 0.00110 -0.00193 -0.00178
O28 -0.00409 -0.00514 0.00153
O29 0.00160 -0.00272 0.00054
O30 -0.00035 -0.00178 -0.00427
O31 0.00234 -0.00268 -0.00630
O32 0.00169 0.00302 -0.00544
O33 0.00355 -0.00022 -0.00457
O34 -0.00002 0.00360 -0.00424
O35 0.00026 0.00211 -0.00665
O36 0.00092 0.00539 -0.00865
K1 0.00143 -0.00179 -0.00098
K2 -0.00806 0.00223 -0.00559
K3 -0.00328 0.00669 0.00299
K4 -0.00055 -0.00005 0.00166
Ag1 0.00773 -0.00832 0.00085
Ag2 -0.00107 -0.00172 -0.00057
Sb1 -0.00074 -0.00408 0.01034
Sb2 -0.02032 -0.01999 -0.00013
Sb3 0.00088 0.01303 0.02887
Sb4 -0.00115 0.00336 0.00459
Sb5 0.00432 0.00595 -0.01970
Sb6 -0.01012 -0.02140 0.00902
Sb7 0.00057 -0.00698 -0.00422
Sb8 0.00075 -0.00893 -0.00607
Sb9 0.00563 0.00767 -0.01492
Sb10 0.00006 0.00388 0.00489
Sb11 0.00382 0.00323 0.02593
Sb12 -0.00051 0.00250 0.00746
Hg1 0.00037 -0.00296 0.00394
Hg2 -0.00147 0.00003 0.00271
Hg3 -0.00093 0.00056 0.00079
Hg4 -0.00145 0.00109 0.00156
Tl1 0.02266 0.01566 -0.04619
Tl2 0.00030 -0.00129 0.00149

Tl1 moved by 0.00432 0.00612 -0.01300
O1 -0.00359 0.00395 0.00167
O2 -0.00155 -0.00383 0.00634
O3 -0.00524 0.00048 -0.00043
O4 -0.00071 -0.00248 0.00718
O5 0.00118 -0.00133 0.00242
O6 0.00897 0.00048 -0.01349
O7 0.00478 0.00058 0.00408
O8 0.00167 0.00108 0.00341
O9 -0.00075 0.00268 0.00269
O10 0.00599 0.01113 -0.00134
O11 -0.00004 0.00330 -0.00334
O12 0.00188 0.00143 0.00250
O13 0.00013 -0.00073 -0.00245
O14 -0.00006 0.00036 -0.00979
O15 0.00301 -0.00489 -0.00127
O16 -0.00130 -0.00255 -0.00233
O17 0.00197 -0.00291 -0.00377
O18 -0.00232 -0.00308 0.00131
O19 -0.00143 -0.00252 -0.00210
O20 -0.00384 -0.00222 -0.01275
O21 0.00334 -0.00616 -0.00016
O22 -0.00049 0.00046 -0.00128
O23 0.00177 -0.00087 -0.00175
O24 0.00059 -0.00299 -0.00280
O25 0.00249 -0.00126 0.00286
O26 0.00130 0.00454 0.00359
O27 -0.00012 0.00062 0.00330
O28 0.00296 0.00606 -0.00448
O29 -0.00082 0.00260 -0.00162
O30 0.00110 0.00137 0.00396
O31 -0.00270 0.00029 0.00456
O32 -0.00124 -0.00258 0.00559
O33 -0.00414 -0.00158 0.00216
O34 -0.00061 -0.00180 0.00858
O35 0.00110 -0.00203 0.00146
O36 -0.00030 -0.00481 0.00844
K1 -0.00267 0.00295 -0.00024
K2 0.00895 -0.00056 0.00388
K3 0.00233 -0.00753 -0.00265
K4 -0.00074 -0.00012 -0.00058
Ag1 -0.00997 0.00999 -0.00229
Ag2 -0.00040 0.00002 -0.00211
Sb1 0.00286 0.00384 -0.00981
Sb2 0.02381 0.02306 -0.00323
Sb3 0.00025 -0.01675 -0.02956
Sb4 -0.00127 -0.00490 -0.00208
Sb5 -0.00816 -0.00081 0.01583
Sb6 0.00890 0.02047 -0.00654
Sb7 0.00260 0.00340 0.00368
Sb8 -0.00209 0.00536 0.00945
Sb9 -0.00709 -0.00897 0.01385
Sb10 -0.00245 -0.00338 -0.00633
Sb11 -0.00398 -0.00051 -0.02287
Sb12 0.00282 -0.00079 -0.00850
Hg1 -0.00188 0.00207 -0.00201
Hg2 -0.00208 0.00369 -0.00007
Hg3 0.00072 -0.00142 0.00170
Hg4 -0.00099 -0.00159 -0.00403
Tl1 -0.02242 -0.01751 0.04725
Tl2 0.00005 -0.00081 -0.00371

Tl2 moved by 0.01500 0.00000 0.00000
O1 -0.00142 0.00251 -0.00190
O2 -0.00039 -0.00097 -0.00080
O3 -0.00115 -0.00047 -0.00057
O4 0.01357 0.00568 0.01159
O5 -0.00372 0.00237 -0.00160
O6 -0.00302 -0.00109 -0.00098
O7 0.00189 0.00155 0.00115
O8 0.00097 -0.00047 0.00218
O9 -0.00248 0.00014 0.00425
O10 0.00094 0.00172 0.00192
O11 0.00016 0.00024 0.00091
O12 0.00793 -0.00107 0.00503
O13 -0.00047 0.00092 -0.00002
O14 0.00000 0.00079 0.00051
O15 -0.00170 0.00226 0.00210
O16 0.00041 -0.00012 0.00048
O17 0.00035 -0.00127 -0.00071
O18 0.00726 0.00416 -0.00169
O19 -0.00067 -0.00031 -0.00137
O20 -0.00062 -0.00112 -0.00141
O21 0.00187 0.00019 0.00092
O22 0.00477 0.00092 -0.00422
O23 -0.00140 -0.00079 -0.00163
O24 0.00173 -0.00040 -0.00248
O25 0.00020 -0.00134 -0.00012
O26 -0.00052 -0.00467 0.00016
O27 0.00254 -0.00301 0.00143
O28 -0.00268 -0.00243 -0.00233
O29 0.00239 -0.00274 -0.00081
O30 -0.00161 -0.00299 0.00056
O31 -0.00072 -0.00238 -0.00103
O32 0.00055 -0.00372 0.00233
O33 0.00162 -0.00416 -0.00027
O34 -0.00287 -0.00170 0.00140
O35 0.00279 -0.00474 -0.00311
O36 -0.00208 -0.00247 0.00074
K1 -0.00022 -0.00402 0.00368
K2 0.00029 0.00109 -0.00085
K3 0.00005 -0.00139 -0.00027
K4 0.01900 0.00067 0.00103
Ag1 -0.00107 0.00071 -0.00058
Ag2 -0.00052 -0.00043 -0.00132
Sb1 0.01495 0.01391 0.01556
Sb2 0.00224 0.00198 0.00094
Sb3 -0.00467 -0.00990 0.00864
Sb4 0.00220 -0.00320 -0.00140
Sb5 -0.00190 0.00249 -0.00312
Sb6 0.00548 0.00697 -0.01505
Sb7 -0.00124 -0.00614 -0.00167
Sb8 0.00123 -0.00391 0.00346
Sb9 -0.00102 0.00599 0.01027
Sb10 -0.00376 0.00820 -0.01239
Sb11 0.00209 0.00613 0.00135
Sb12 -0.00150 0.00698 -0.00152
Hg1 -0.00100 -0.00203 0.00000
Hg2 -0.00222 0.00247 0.00174
Hg3 -0.00016 -0.00065 0.00138
Hg4 -0.00097 0.00003 -0.00113
Tl1 0.00085 -0.00032 0.00002
Tl2 -0.05254 -0.00469 -0.01945

Tl2 moved by -0.01500 0.00000 0.00000
O1 0.00220 -0.00051 0.00004
O2 0.00147 0.00096 0.00296
O3 -0.00061 -0.00031 0.00020
O4 -0.01325 -0.00640 -0.01162
O5 0.00445 -0.00190 0.00077
O6 -0.00297 -0.00040 0.00392
O7 -0.00198 -0.00081 -0.00053
O8 0.00038 -0.00005 0.00090
O9 0.00205 0.00099 -0.00320
O10 0.00071 0.00145 0.00151
O11 0.00028 0.00034 -0.00044
O12 -0.00602 -0.00011 -0.00645
O13 0.00017 -0.00047 -0.00040
O14 0.00054 0.00103 -0.00136
O15 0.00474 -0.00210 -0.00136
O16 0.00028 -0.00008 -0.00113
O17 0.00073 -0.00131 -0.00128
O18 -0.00786 -0.00283 0.00447
O19 -0.00163 -0.00154 0.00028
O20 -0.00040 -0.00020 0.00128
O21 0.00165 0.00093 0.00288
O22 -0.00298 0.00170 0.00515
O23 0.00270 -0.00146 0.00433
O24 0.00206 0.00013 -0.00040
O25 -0.00087 -0.00027 -0.00065
O26 0.00071 0.00864 0.00062
O27 -0.00156 0.00168 0.00008
O28 0.00142 0.00337 -0.00095
O29 -0.00161 0.00262 -0.00029
O30 0.00236 0.00258 -0.00089
O31 0.00036 0.00002 -0.00067
O32 0.00040 0.00432 -0.00216
O33 -0.00224 0.00233 -0.00212
O34 0.00222 0.00346 0.00297
O35 -0.00141 0.00480 -0.00209
O36 0.00267 0.00305 -0.00098
K1 -0.00099 0.00522 -0.00491
K2 0.00057 0.00054 -0.00081
K3 -0.00105 0.00051 0.00068
K4 -0.02077 -0.00105 0.00004
Ag1 -0.00088 0.00066 -0.00076
Ag2 -0.00095 -0.00127 -0.00137
Sb1 -0.01278 -0.01393 -0.01469
Sb2 0.00076 0.00075 -0.00435
Sb3 0.00575 0.00646 -0.00898
Sb4 -0.00463 0.00167 0.00394
Sb5 -0.00193 0.00254 -0.00081
Sb6 -0.00655 -0.00745 0.01730
Sb7 0.00434 0.00257 0.00122
Sb8 -0.00253 0.00034 -0.00020
Sb9 -0.00027 -0.00722 -0.01129
Sb10 0.00154 -0.00764 0.01097
Sb11 -0.00239 -0.00354 0.00147
Sb12 0.00384 -0.00527 0.00047
Hg1 -0.00047 0.00116 0.00194
Hg2 -0.00132 0.00125 0.00090
Hg3 -0.00005 -0.00022 0.00109
Hg4 -0.00149 -0.00053 -0.00135
Tl1 0.00064 -0.00119 -0.00074
Tl2 0.05250 0.00200 0.01686

Tl2 moved by -0.00003 0.01500 0.00000
O1 0.00039 0.00353 -0.00051
O2 -0.00034 -0.00099 -0.00159
O3 -0.00099 -0.00004 -0.00066
O4 0.00347 0.00554 -0.00461
O5 -0.00306 0.00300 -0.00210
O6 -0.00305 -0.00058 -0.00107
O7 -0.00008 0.00347 0.00091
O8 0.00006 -0.00309 0.00438
O9 -0.00419 0.00221 0.00472
O10 0.00039 0.00123 0.00463
O11 0.00033 0.00008 0.00155
O12 0.00146 0.00439 0.00570
O13 -0.00020 0.00194 -0.00066
O14 -0.00047 0.00008 0.00229
O15 -0.00060 0.00323 0.00255
O16 0.00030 -0.00043 0.00181
O17 0.00044 -0.00167 -0.00019
O18 0.00029 0.00539 0.00732
O19 -0.00093 0.00081 -0.00039
O20 -0.00104 -0.00170 -0.00226
O21 0.00162 0.00034 0.00034
O22 0.00217 0.00492 -0.00564
O23 -0.00215 0.00093 -0.00248
O24 0.00175 -0.00049 -0.00378
O25 0.00102 -0.00438 -0.00068
O26 -0.00012 0.00796 -0.00121
O27 0.00309 -0.00669 0.00092
O28 -0.00282 -0.00402 -0.00223
O29 0.00238 -0.00532 -0.00071
O30 -0.00205 -0.00454 0.00030
O31 -0.00070 -0.00400 -0.00110
O32 -0.00804 -0.00155 0.00119
O33 -0.00055 -0.00603 0.00035
O34 -0.00236 -0.00177 0.00137
O35 0.00103 -0.00614 -0.00451
O36 -0.00109 -0.00281 0.00047
K1 -0.00564 0.00568 -0.00916
K2 0.00025 0.00157 -0.00124
K3 -0.00213 0.00094 0.00150
K4 0.00493 -0.00398 0.00095
Ag1 -0.00119 0.00067 -0.00028
Ag2 -0.00062 0.00006 -0.00124
Sb1 0.01494 0.00825 0.01317
Sb2 0.00249 0.00143 0.00203
Sb3 -0.00579 -0.01892 -0.00540
Sb4 0.00058 -0.00611 -0.00112
Sb5 -0.00081 0.00348 -0.00586
Sb6 0.00801 0.00491 -0.01179
Sb7 -0.00224 -0.01237 0.00148
Sb8 0.00062 -0.00571 0.00310
Sb9 0.00377 0.01191 0.01533
Sb10 0.00727 0.02083 -0.01609
Sb11 -0.00013 0.00937 0.00160
Sb12 -0.00010 0.01500 -0.00092
Hg1 -0.00341 0.00077 0.00379
Hg2 -0.00195 0.00377 0.00198
Hg3 -0.00035 -0.00022 0.00080
Hg4 -0.00204 0.00162 -0.00161
Tl1 0.00117 -0.00015 -0.00022
Tl2 -0.00293 -0.03565 0.00473

Tl2 moved by 0.00003 -0.01500 0.00000
O1 0.00037 -0.00158 -0.00133
O2 0.00142 0.00103 0.00378
O3 -0.00077 -0.00073 0.00031
O4 -0.00330 -0.00653 0.00416
O5 0.00381 -0.00253 0.00138
O6 -0.00295 -0.00092 0.00406
O7 0.00002 -0.00279 -0.00025
O8 0.00130 0.00260 -0.00135
O9 0.00385 -0.00119 -0.00369
O10 0.00127 0.00193 -0.00124
O11 0.00011 0.00049 -0.00108
O12 0.00050 -0.00585 -0.00712
O13 -0.00012 -0.00152 0.00024
O14 0.00100 0.00176 -0.00315
O15 0.00365 -0.00309 -0.00190
O16 0.00038 0.00022 -0.00248
O17 0.00064 -0.00090 -0.00182
O18 -0.00096 -0.00416 -0.00446
O19 -0.00134 -0.00269 -0.00072
O20 0.00003 0.00040 0.00218
O21 0.00191 0.00078 0.00348
O22 -0.00038 -0.00240 0.00669
O23 0.00350 -0.00327 0.00522
O24 0.00205 0.00022 0.00095
O25 -0.00165 0.00281 -0.00009
O26 0.00014 -0.00469 0.00197
O27 -0.00214 0.00544 0.00056
O28 0.00161 0.00502 -0.00102
O29 -0.00162 0.00527 -0.00038
O30 0.00283 0.00418 -0.00065
O31 0.00032 0.00167 -0.00060
O32 0.00855 0.00213 -0.00105
O33 -0.00015 0.00424 -0.00272
O34 0.00174 0.00361 0.00300
O35 0.00027 0.00625 -0.00074
O36 0.00171 0.00348 -0.00071
K1 0.00431 -0.00447 0.00779
K2 0.00061 0.00005 -0.00044
K3 0.00119 -0.00181 -0.00112
K4 -0.00626 0.00392 0.00014
Ag1 -0.00076 0.00069 -0.00107
Ag2 -0.00086 -0.00178 -0.00145
Sb1 -0.01278 -0.00870 -0.01253
Sb2 0.00050 0.00128 -0.00551
Sb3 0.00698 0.01580 0.00506
Sb4 -0.00302 0.00469 0.00356
Sb5 -0.00303 0.00154 0.00198
Sb6 -0.00904 -0.00565 0.01432
Sb7 0.00540 0.00896 -0.00197
Sb8 -0.00193 0.00223 0.00022
Sb9 -0.00525 -0.01337 -0.01669
Sb10 -0.00980 -0.02066 0.01507
Sb11 -0.00022 -0.00692 0.00121
Sb12 0.00248 -0.01334 -0.00013
Hg1 0.00188 -0.00171 -0.00186
Hg2 -0.00159 -0.00008 0.00066
Hg3 0.00014 -0.00065 0.00169
Hg4 -0.00039 -0.00212 -0.00085
Tl1 0.00032 -0.00137 -0.00051
Tl2 0.00354 0.03475 -0.00703

Tl2 moved by -0.00432 -0.00612 0.01300
O1 -0.00293 0.00112 -0.00337
O2 -0.00045 -0.00248 -0.00089
O3 -0.00009 -0.00221 -0.00229
O4 0.00303 -0.00616 0.01485
O5 0.00038 -0.00325 0.00228
O6 -0.00360 -0.00271 -0.00250
O7 0.00419 -0.00292 -0.00434
O8 0.00199 0.00323 -0.00292
O9 0.00419 0.00215 -0.00124
O10 0.00197 0.00375 -0.00400
O11 -0.00033 0.00253 -0.00326
O12 0.00205 0.00467 -0.00532
O13 0.00258 -0.00228 -0.00303
O14 0.00212 0.00407 -0.00639
O15 0.00382 -0.00133 -0.00174
O16 0.00103 0.00168 -0.00660
O17 0.00016 -0.00004 -0.00447
O18 -0.00132 -0.00007 -0.00031
O19 -0.00393 -0.00138 -0.00521
O20 -0.00133 -0.00207 -0.00276
O21 0.00208 -0.00090 -0.00033
O22 -0.00274 -0.00622 -0.00006
O23 0.00073 -0.00368 0.00278
O24 0.00127 -0.00194 -0.00457
O25 -0.00110 0.00192 0.00146
O26 -0.00006 -0.00123 0.01012
O27 -0.00121 0.00430 0.00297
O28 0.00033 0.00230 -0.00083
O29 -0.00087 0.00126 0.00099
O30 0.00189 0.00269 0.00110
O31 -0.00002 0.00028 0.00099
O32 0.00391 0.00283 0.01063
O33 -0.00009 0.00556 0.00000
O34 0.00093 0.00201 0.00482
O35 0.00039 0.00046 0.00161
O36 0.00133 0.00369 0.00046
K1 0.00620 -0.00862 0.00754
K2 0.00057 -0.00006 0.00065
K3 -0.00132 0.00123 -0.00087
K4 -0.00721 0.00177 -0.00452
Ag1 -0.00118 0.00237 0.00079
Ag2 -0.00074 -0.00103 -0.00054
Sb1 0.00644 0.00763 -0.01831
Sb2 0.00254 0.00479 0.00341
Sb3 0.00853 0.00091 0.02968
Sb4 -0.00496 0.00146 0.00732
Sb5 -0.00418 -0.00163 0.00734
Sb6 -0.01692 -0.01658 0.00810
Sb7 0.00297 0.00816 0.02120
Sb8 -0.00114 0.00145 0.00742
Sb9 0.00399 0.00405 -0.01124
Sb10 -0.01282 -0.02415 0.00076
Sb11 0.00009 -0.00381 -0.00226
Sb12 0.00165 -0.00729 -0.00748
Hg1 -0.00273 0.00488 -0.00065
Hg2 -0.00113 0.00139 0.00241
Hg3 0.00035 -0.00198 0.00409
Hg4 0.00005 -0.00266 -0.00147
Tl1 0.00024 -0.00135 0.00186
Tl2 0.00047 0.01943 -0.04390

Tl2 moved by 0.00432 0.00612 -0.01300
O1 0.00367 0.00083 0.00153
O2 0.00153 0.00249 0.00311
O3 -0.00166 0.00142 0.00194
O4 -0.00254 0.00526 -0.01491
O5 0.00035 0.00372 -0.00298
O6 -0.00240 0.00121 0.00548
O7 -0.00421 0.00357 0.00496
O8 -0.00062 -0.00369 0.00599
O9 -0.00454 -0.00108 0.00235
O10 -0.00032 -0.00059 0.00739
O11 0.00079 -0.00197 0.00374
O12 -0.00001 -0.00604 0.00405
O13 -0.00296 0.00277 0.00264
O14 -0.00162 -0.00229 0.00557
O15 -0.00086 0.00151 0.00239
O16 -0.00035 -0.00189 0.00604
O17 0.00092 -0.00252 0.00249
O18 0.00087 0.00138 0.00282
O19 0.00172 -0.00045 0.00415
O20 0.00033 0.00077 0.00264
O21 0.00145 0.00203 0.00416
O22 0.00464 0.00900 0.00104
O23 0.00058 0.00140 -0.00015
O24 0.00253 0.00169 0.00174
O25 0.00045 -0.00348 -0.00226
O26 0.00029 0.00489 -0.00931
O27 0.00220 -0.00557 -0.00142
O28 -0.00159 -0.00136 -0.00247
O29 0.00167 -0.00137 -0.00212
O30 -0.00115 -0.00309 -0.00140
O31 -0.00036 -0.00263 -0.00270
O32 -0.00342 -0.00236 -0.01065
O33 -0.00056 -0.00747 -0.00246
O34 -0.00156 -0.00021 -0.00045
O35 0.00097 -0.00032 -0.00682
O36 -0.00074 -0.00309 -0.00074
K1 -0.00766 0.01000 -0.00887
K2 0.00029 0.00171 -0.00232
K3 0.00036 -0.00211 0.00129
K4 0.00597 -0.00190 0.00559
Ag1 -0.00076 -0.00100 -0.00215
Ag2 -0.00073 -0.00069 -0.00217
Sb1 -0.00445 -0.00799 0.01889
Sb2 0.00045 -0.00207 -0.00688
Sb3 -0.00711 -0.00408 -0.02960
Sb4 0.00244 -0.00289 -0.00489
Sb5 0.00037 0.00665 -0.01130
Sb6 0.01629 0.01629 -0.00552
Sb7 0.00011 -0.01197 -0.02209
Sb8 -0.00014 -0.00505 -0.00408
Sb9 -0.00543 -0.00531 0.01036
Sb10 0.01027 0.02433 -0.00230
Sb11 -0.00037 0.00634 0.00510
Sb12 0.00067 0.00896 0.00650
Hg1 0.00125 -0.00579 0.00247
Hg2 -0.00243 0.00228 0.00020
Hg3 -0.00057 0.00112 -0.00164
Hg4 -0.00248 0.00215 -0.00102
Tl1 0.00126 -0.00014 -0.00257
Tl2 -0.00100 -0.02132 0.04157
```

### The modes' shifts

Each relaxed mode's eigenvector was applied to the two cells' dynamical matrices, which gives its frequency in each to first order and keeps the modes paired. The bulk modulus from the two cells is 3.2181/0.02400 = 134.1 GPa. For the highest mode the slope is (847.91 − 819.90)/3.2181 = 8.70 cm⁻¹ per GPa, and its Grüneisen parameter, the modulus times the slope over the frequency, is 134.1 × 8.70/833.9 = 1.40. An error bar is half the difference between the slopes from squeezing and from stretching, so it holds both the noise and the curvature.

| cm⁻¹ | Symmetry | Squeezed | Stretched | Slope (cm⁻¹ per GPa) | Grüneisen parameter | Kinetic energy and motion |
| --- | --- | --- | --- | --- | --- | --- |
| 24.24 | A | 25.67 | 23.02 | 0.82 ± 0.05 | 4.56 | Hg 53%, Ag 27% |
| 29.81 | A | 30.23 | 29.47 | 0.24 ± 0.03 | 1.06 | Hg 40%, Tl 33%, K 20% |
| 32.72 | A | 33.89 | 31.75 | 0.66 ± 0.05 | 2.72 | Hg 56%, Ag 19% |
| 34.16 | A | 34.91 | 33.53 | 0.43 ± 0.03 | 1.68 | Hg 69% |
| 37.97 | A | 37.70 | 38.27 | -0.18 ± 0.02 | -0.62 | Tl 59%, K 30% |
| 39.21 | A | 40.38 | 38.16 | 0.69 ± 0.02 | 2.37 | Hg 74% |
| 39.51 | A | 40.81 | 38.34 | 0.77 ± 0.02 | 2.60 | Hg 68%, Ag 17% |
| 41.63 | A | 42.91 | 40.48 | 0.76 ± 0.02 | 2.43 | Hg 67% |
| 45.55 | A | 46.23 | 44.95 | 0.40 ± 0.02 | 1.17 | Tl 63% |
| 48.24 | A | 49.86 | 46.69 | 0.98 ± 0.01 | 2.74 | Tl 63%, Hg 23% |
| 48.33 | A | 49.71 | 47.06 | 0.82 ± 0.02 | 2.29 | Hg 49%, Tl 32% |
| 51.04 | A | 52.33 | 49.81 | 0.78 ± 0.01 | 2.06 | Hg 40%, Tl 34% |
| 54.19 | A | 55.08 | 53.38 | 0.53 ± 0.01 | 1.31 | Hg 54%, Tl 27% |
| 59.13 | A | 59.49 | 58.83 | 0.20 ± 0.02 | 0.46 | Hg 59%, Tl 20% |
| 61.54 | A | 62.19 | 60.97 | 0.38 ± 0.02 | 0.83 | Tl 47%, Hg 22% |
| 67.27 | A | 67.76 | 66.79 | 0.30 ± 0.01 | 0.60 | Hg 68% |
| 67.72 | A | 67.13 | 68.32 | -0.37 ± 0.02 | -0.73 | Sb 33%, O 28%, Hg 21% |
| 76.09 | A | 77.48 | 74.73 | 0.86 ± 0.02 | 1.51 | Ag 52%, Tl 18% |
| 78.00 | A | 79.34 | 76.70 | 0.82 ± 0.02 | 1.42 | K 49%, Tl 28% |
| 80.79 | A | 82.31 | 79.33 | 0.93 ± 0.01 | 1.54 | Ag 62%, Sb 16% |
| 83.62 | A | 85.59 | 81.70 | 1.21 ± 0.03 | 1.94 | Ag 52%, Hg 20% |
| 85.50 | A | 87.42 | 83.67 | 1.16 ± 0.01 | 1.83 | Ag 57%, Hg 27% |
| 92.56 | A | 93.04 | 92.11 | 0.29 ± 0.01 | 0.42 | K 53%, Tl 27% |
| 96.29 | A | 97.66 | 94.95 | 0.84 ± 0.02 | 1.18 | Ag 59%, Hg 20% |
| 99.04 | A | 99.28 | 98.81 | 0.14 ± 0.01 | 0.20 | Sb 31%, O 30%, Ag 19% |
| 101.62 | A | 102.31 | 100.93 | 0.43 ± 0.01 | 0.57 | Ag 43%, Hg 20%, Sb 19% |
| 105.41 | A | 105.75 | 105.08 | 0.21 ± 0.01 | 0.26 | Sb 42%, O 35% |
| 110.26 | A | 111.42 | 109.21 | 0.69 ± 0.02 | 0.83 | K 59%, Sb 21%, O 16% |
| 115.07 | A | 115.32 | 114.82 | 0.16 ± 0.01 | 0.18 | Sb 45%, O 36% |
| 117.85 | A | 118.80 | 116.95 | 0.58 ± 0.01 | 0.65 | K 42%, Sb 27%, O 22% |
| 123.94 | A | 125.60 | 122.44 | 0.98 ± 0.03 | 1.06 | K 42%, Sb 32%, O 22% |
| 127.02 | A | 127.21 | 126.81 | 0.12 ± 0.01 | 0.13 | Sb 42%, O 38% |
| 129.16 | A | 130.67 | 127.75 | 0.91 ± 0.01 | 0.94 | Sb 40%, K 29%, O 25% |
| 129.56 | A | 131.38 | 127.88 | 1.09 ± 0.01 | 1.13 | Sb 37%, K 32%, O 24% |
| 136.88 | A | 138.04 | 135.77 | 0.71 ± 0.01 | 0.69 | Sb 47%, O 26%, K 25% |
| 138.25 | A | 138.71 | 137.78 | 0.29 ± 0.01 | 0.28 | Sb 53%, O 38% |
| 140.31 | A | 141.84 | 138.86 | 0.92 ± 0.01 | 0.88 | Sb 48%, O 33% |
| 142.39 | A | 143.17 | 141.64 | 0.47 ± 0.01 | 0.45 | Sb 56%, O 30% |
| 143.26 | A | 144.38 | 142.22 | 0.67 ± 0.01 | 0.63 | Sb 53%, O 28%, K 16% |
| 143.97 | A | 144.99 | 143.01 | 0.62 ± 0.01 | 0.57 | Sb 52%, O 29% |
| 148.21 | A | 148.26 | 148.13 | 0.04 ± 0.02 | 0.04 | Sb 48%, O 37% |
| 149.90 | A | 150.80 | 148.98 | 0.56 ± 0.03 | 0.50 | Hg 54%, Sb 21% |
| 153.51 | A | 154.42 | 152.59 | 0.57 ± 0.02 | 0.50 | Sb 71%, O 22% |
| 159.91 | A | 160.27 | 159.52 | 0.23 ± 0.02 | 0.19 | Sb 55%, O 27% |
| 160.42 | A | 161.13 | 159.69 | 0.45 ± 0.02 | 0.37 | Sb 54%, O 19% |
| 164.65 | A | 165.03 | 164.26 | 0.24 ± 0.02 | 0.19 | Sb 41%, O 36%, K 19% |
| 169.36 | A | 171.10 | 167.65 | 1.07 ± 0.03 | 0.85 | Sb 38%, K 29%, O 23% |
| 171.35 | A | 173.01 | 169.71 | 1.03 ± 0.03 | 0.80 | K 38%, Sb 30%, O 22% |
| 173.63 | A | 175.55 | 171.74 | 1.18 ± 0.03 | 0.91 | Hg 59%, Sb 18% |
| 176.53 | A | 177.11 | 175.93 | 0.37 ± 0.02 | 0.28 | O 46%, Sb 35%, K 17% |
| 183.04 | A | 185.06 | 181.02 | 1.25 ± 0.04 | 0.92 | K 50%, O 31%, Sb 18% |
| 183.69 | A | 184.28 | 183.10 | 0.37 ± 0.02 | 0.27 | O 48%, Sb 32%, K 16% |
| 184.66 | A | 185.65 | 183.67 | 0.62 ± 0.02 | 0.45 | O 51%, Sb 23%, K 23% |
| 187.11 | A | 188.34 | 185.87 | 0.77 ± 0.03 | 0.55 | O 50%, K 30%, Sb 19% |
| 188.28 | A | 188.99 | 187.56 | 0.44 ± 0.02 | 0.32 | O 42%, Sb 32%, K 24% |
| 190.81 | A | 192.74 | 188.93 | 1.18 ± 0.02 | 0.83 | O 42%, Sb 30%, K 24% |
| 192.22 | A | 193.93 | 190.54 | 1.05 ± 0.03 | 0.74 | Sb 45%, O 36% |
| 194.09 | A | 195.18 | 192.99 | 0.68 ± 0.03 | 0.47 | O 41%, Sb 39%, K 18% |
| 197.48 | A | 199.02 | 195.95 | 0.95 ± 0.03 | 0.65 | O 43%, Sb 40% |
| 198.52 | A | 200.39 | 196.67 | 1.15 ± 0.03 | 0.78 | Sb 51%, O 42% |
| 200.69 | A | 202.56 | 198.84 | 1.16 ± 0.03 | 0.77 | O 46%, Sb 30%, K 22% |
| 206.94 | A | 208.71 | 205.19 | 1.09 ± 0.03 | 0.71 | O 51%, Sb 37% |
| 209.26 | A | 211.11 | 207.42 | 1.15 ± 0.03 | 0.74 | Sb 47%, O 41% |
| 212.80 | A | 214.48 | 211.14 | 1.04 ± 0.03 | 0.65 | O 48%, Sb 42% |
| 213.98 | A | 215.30 | 212.66 | 0.82 ± 0.03 | 0.52 | O 52%, Sb 40% |
| 215.59 | A | 217.33 | 213.85 | 1.08 ± 0.03 | 0.67 | Sb 48%, O 46% |
| 216.16 | A | 217.75 | 214.57 | 0.99 ± 0.03 | 0.61 | O 54%, Sb 37% |
| 220.24 | A | 221.75 | 218.72 | 0.94 ± 0.03 | 0.57 | O 56%, Sb 39% |
| 222.92 | A | 224.49 | 221.36 | 0.97 ± 0.03 | 0.58 | O 50%, Sb 42% |
| 223.55 | A | 225.58 | 221.55 | 1.25 ± 0.04 | 0.75 | O 48%, Sb 39% |
| 229.24 | A | 231.93 | 226.59 | 1.66 ± 0.04 | 0.97 | O 49%, Sb 31%, K 19% |
| 233.27 | A | 235.98 | 230.58 | 1.68 ± 0.04 | 0.96 | O 41%, Sb 36%, K 21% |
| 238.00 | A | 240.56 | 235.49 | 1.57 ± 0.04 | 0.89 | O 50%, Sb 29%, K 19% |
| 241.25 | A | 243.64 | 238.89 | 1.47 ± 0.04 | 0.82 | O 62%, Sb 22%, K 16% |
| 242.39 | A | 244.31 | 240.51 | 1.18 ± 0.03 | 0.65 | O 80%, Sb 16% |
| 245.37 | A | 247.58 | 243.17 | 1.37 ± 0.04 | 0.75 | O 63%, Sb 26% |
| 248.73 | A | 250.69 | 246.82 | 1.20 ± 0.03 | 0.65 | O 64%, Sb 30% |
| 252.50 | A | 255.05 | 249.99 | 1.57 ± 0.04 | 0.84 | O 75%, Sb 18% |
| 252.95 | A | 255.80 | 250.14 | 1.76 ± 0.05 | 0.93 | O 55%, Sb 40% |
| 254.34 | A | 257.36 | 251.36 | 1.86 ± 0.05 | 0.98 | O 55%, Sb 39% |
| 264.07 | A | 267.03 | 261.17 | 1.82 ± 0.04 | 0.93 | O 67%, Sb 26% |
| 267.37 | A | 270.24 | 264.57 | 1.76 ± 0.04 | 0.88 | O 88% |
| 268.96 | A | 272.04 | 265.95 | 1.89 ± 0.04 | 0.94 | O 78%, Sb 18% |
| 271.29 | A | 274.61 | 268.00 | 2.05 ± 0.06 | 1.02 | O 74%, Sb 20% |
| 274.08 | A | 277.05 | 271.14 | 1.84 ± 0.05 | 0.90 | O 83% |
| 275.93 | A | 279.62 | 272.29 | 2.28 ± 0.06 | 1.11 | O 61%, Sb 34% |
| 279.02 | A | 281.85 | 276.27 | 1.74 ± 0.03 | 0.83 | O 88% |
| 281.00 | A | 283.88 | 278.18 | 1.77 ± 0.04 | 0.85 | O 88% |
| 283.67 | A | 286.48 | 280.87 | 1.74 ± 0.06 | 0.82 | Sb 63%, O 36% |
| 285.71 | A | 288.25 | 283.22 | 1.56 ± 0.04 | 0.73 | O 84% |
| 286.53 | A | 289.47 | 283.63 | 1.81 ± 0.05 | 0.85 | O 83% |
| 288.88 | A | 292.02 | 285.78 | 1.94 ± 0.04 | 0.90 | O 75%, Sb 22% |
| 295.74 | A | 299.44 | 292.09 | 2.28 ± 0.06 | 1.03 | O 82% |
| 300.72 | A | 303.41 | 298.05 | 1.67 ± 0.05 | 0.74 | O 75%, Sb 24% |
| 305.50 | A | 307.77 | 303.20 | 1.42 ± 0.05 | 0.62 | O 70%, Sb 29% |
| 310.25 | A | 313.24 | 307.26 | 1.86 ± 0.06 | 0.80 | O 78%, Sb 20% |
| 310.70 | A | 313.13 | 308.27 | 1.51 ± 0.05 | 0.65 | O 74%, Sb 25% |
| 317.58 | A | 319.65 | 315.48 | 1.30 ± 0.05 | 0.55 | O 71%, Sb 28% |
| 324.30 | A | 326.70 | 321.89 | 1.50 ± 0.05 | 0.62 | O 60%, Sb 39% |
| 329.69 | A | 332.72 | 326.68 | 1.88 ± 0.06 | 0.76 | Sb 50%, O 49% |
| 333.70 | A | 335.91 | 331.47 | 1.38 ± 0.05 | 0.55 | O 69%, Sb 30% |
| 335.12 | A | 335.46 | 334.71 | 0.23 ± 0.04 | 0.09 | O 73%, Sb 25% |
| 343.97 | A | 346.56 | 341.40 | 1.60 ± 0.05 | 0.62 | O 85% |
| 347.29 | A | 351.15 | 343.48 | 2.38 ± 0.06 | 0.92 | O 84%, Sb 15% |
| 351.19 | A | 354.13 | 348.25 | 1.83 ± 0.06 | 0.70 | O 81%, Sb 18% |
| 353.14 | A | 355.72 | 350.53 | 1.62 ± 0.06 | 0.61 | O 83%, Sb 16% |
| 355.42 | A | 357.09 | 353.70 | 1.05 ± 0.05 | 0.40 | O 83%, Sb 16% |
| 382.60 | A | 386.83 | 378.42 | 2.61 ± 0.06 | 0.92 | O 88% |
| 388.92 | A | 393.80 | 384.13 | 3.01 ± 0.07 | 1.04 | O 85% |
| 394.54 | A | 399.71 | 389.46 | 3.19 ± 0.07 | 1.08 | O 84%, Sb 15% |
| 396.81 | A | 402.21 | 391.50 | 3.33 ± 0.07 | 1.12 | O 84%, Sb 16% |
| 397.55 | A | 402.65 | 392.55 | 3.14 ± 0.07 | 1.06 | O 89% |
| 400.42 | A | 405.56 | 395.38 | 3.16 ± 0.07 | 1.06 | O 82%, Sb 18% |
| 403.33 | A | 408.20 | 398.56 | 3.00 ± 0.06 | 1.00 | O 88% |
| 406.25 | A | 411.03 | 401.55 | 2.95 ± 0.07 | 0.97 | O 89% |
| 408.99 | A | 413.72 | 404.34 | 2.91 ± 0.07 | 0.96 | O 87% |
| 410.23 | A | 415.39 | 405.15 | 3.18 ± 0.07 | 1.04 | O 84%, Sb 16% |
| 412.01 | A | 416.88 | 407.21 | 3.01 ± 0.07 | 0.98 | O 87% |
| 414.44 | A | 419.70 | 409.24 | 3.25 ± 0.08 | 1.05 | O 86% |
| 417.67 | A | 423.61 | 411.80 | 3.67 ± 0.09 | 1.18 | O 78%, Sb 22% |
| 418.68 | A | 424.19 | 413.24 | 3.40 ± 0.08 | 1.09 | O 79%, Sb 21% |
| 419.48 | A | 424.51 | 414.51 | 3.11 ± 0.08 | 0.99 | O 87% |
| 421.36 | A | 427.15 | 415.64 | 3.58 ± 0.09 | 1.14 | O 76%, Sb 23% |
| 425.46 | A | 430.98 | 420.03 | 3.40 ± 0.08 | 1.07 | O 90% |
| 430.05 | A | 435.48 | 424.70 | 3.35 ± 0.08 | 1.04 | O 90% |
| 431.81 | A | 436.90 | 426.78 | 3.14 ± 0.08 | 0.98 | O 89% |
| 436.80 | A | 441.64 | 432.03 | 2.99 ± 0.07 | 0.92 | O 92% |
| 439.43 | A | 444.44 | 434.48 | 3.09 ± 0.08 | 0.94 | O 90% |
| 444.20 | A | 450.41 | 438.04 | 3.84 ± 0.10 | 1.16 | O 73%, Sb 26% |
| 447.11 | A | 453.38 | 440.92 | 3.87 ± 0.09 | 1.16 | O 70%, Sb 29% |
| 451.63 | A | 458.18 | 445.15 | 4.05 ± 0.10 | 1.20 | O 66%, Sb 34% |
| 461.33 | A | 467.01 | 455.69 | 3.52 ± 0.09 | 1.02 | O 80%, Sb 19% |
| 465.99 | A | 471.98 | 460.06 | 3.70 ± 0.09 | 1.07 | O 81%, Sb 18% |
| 478.43 | A | 482.46 | 474.41 | 2.50 ± 0.07 | 0.70 | O 96% |
| 481.93 | A | 486.46 | 477.43 | 2.80 ± 0.07 | 0.78 | O 91% |
| 485.62 | A | 491.35 | 479.92 | 3.55 ± 0.10 | 0.98 | O 82%, Sb 17% |
| 487.60 | A | 492.59 | 482.65 | 3.09 ± 0.08 | 0.85 | O 93% |
| 489.31 | A | 494.28 | 484.42 | 3.06 ± 0.07 | 0.84 | O 96% |
| 493.18 | A | 497.99 | 488.39 | 2.98 ± 0.09 | 0.81 | O 93% |
| 495.85 | A | 500.94 | 490.84 | 3.14 ± 0.07 | 0.85 | O 98% |
| 502.04 | A | 507.17 | 496.98 | 3.17 ± 0.07 | 0.85 | O 99% |
| 567.66 | A | 583.65 | 551.70 | 9.93 ± 0.28 | 2.34 | O 99%; stretches Sb–O |
| 575.19 | A | 590.74 | 559.68 | 9.65 ± 0.28 | 2.25 | O 99%; stretches Sb–O |
| 583.66 | A | 598.30 | 569.00 | 9.11 ± 0.27 | 2.09 | O 99%; stretches Sb–O |
| 588.65 | A | 604.41 | 572.96 | 9.77 ± 0.27 | 2.23 | O 98%; stretches Sb–O |
| 591.60 | A | 606.65 | 576.53 | 9.36 ± 0.28 | 2.12 | O 99%; stretches Sb–O |
| 613.10 | A | 628.20 | 597.99 | 9.39 ± 0.28 | 2.05 | O 97%; stretches Sb–O |
| 622.46 | A | 637.36 | 607.56 | 9.26 ± 0.27 | 1.99 | O 98%; stretches Sb–O |
| 634.75 | A | 648.84 | 620.67 | 8.75 ± 0.26 | 1.85 | O 95%; stretches Sb–O |
| 637.37 | A | 651.59 | 623.15 | 8.84 ± 0.26 | 1.86 | O 95%; stretches Sb–O |
| 659.00 | A | 672.30 | 645.70 | 8.27 ± 0.25 | 1.68 | O 97%; stretches Sb–O |
| 666.67 | A | 681.02 | 652.35 | 8.91 ± 0.26 | 1.79 | O 96%; stretches Sb–O |
| 668.18 | A | 682.73 | 653.65 | 9.04 ± 0.26 | 1.81 | O 97%; stretches Sb–O |
| 672.31 | A | 686.37 | 658.26 | 8.73 ± 0.26 | 1.74 | O 96%; stretches Sb–O |
| 676.10 | A | 689.51 | 662.66 | 8.34 ± 0.26 | 1.65 | O 96%; stretches Sb–O |
| 678.80 | A | 693.16 | 664.41 | 8.93 ± 0.27 | 1.76 | O 96%; stretches Sb–O |
| 683.14 | A | 697.65 | 668.64 | 9.02 ± 0.26 | 1.77 | O 95%; stretches Sb–O |
| 686.11 | A | 700.16 | 672.05 | 8.74 ± 0.26 | 1.71 | O 95%; stretches Sb–O |
| 688.78 | A | 703.51 | 674.06 | 9.15 ± 0.27 | 1.78 | O 97%; stretches Sb–O |
| 699.52 | A | 714.25 | 684.83 | 9.14 ± 0.26 | 1.75 | O 96%; stretches Sb–O |
| 700.66 | A | 716.32 | 685.06 | 9.71 ± 0.27 | 1.86 | O 96%; stretches Sb–O |
| 710.93 | A | 725.62 | 696.24 | 9.13 ± 0.27 | 1.72 | O 96%; stretches Sb–O |
| 722.26 | A | 737.73 | 706.83 | 9.60 ± 0.27 | 1.78 | O 95%; stretches Sb–O |
| 731.32 | A | 748.30 | 714.44 | 10.52 ± 0.28 | 1.93 | O 95%; stretches Sb–O |
| 737.34 | A | 752.51 | 722.21 | 9.42 ± 0.26 | 1.71 | O 95%; stretches Sb–O |
| 743.55 | A | 759.06 | 728.07 | 9.63 ± 0.28 | 1.74 | O 95%; stretches Sb–O |
| 775.88 | A | 789.61 | 762.20 | 8.52 ± 0.24 | 1.47 | O 94%; stretches Sb–O |
| 779.07 | A | 792.85 | 765.33 | 8.55 ± 0.24 | 1.47 | O 94%; stretches Sb–O |
| 793.88 | A | 807.52 | 780.29 | 8.46 ± 0.24 | 1.43 | O 96%; stretches Sb–O |
| 800.86 | A | 814.86 | 786.94 | 8.68 ± 0.23 | 1.45 | O 98%; stretches Sb–O |
| 802.42 | A | 815.34 | 789.55 | 8.02 ± 0.23 | 1.34 | O 98%; stretches Sb–O |
| 809.22 | A | 822.63 | 795.87 | 8.32 ± 0.23 | 1.38 | O 98%; stretches Sb–O |
| 812.14 | A | 825.82 | 798.51 | 8.49 ± 0.24 | 1.40 | O 98%; stretches Sb–O |
| 815.52 | A | 829.41 | 801.70 | 8.61 ± 0.23 | 1.42 | O 97%; stretches Sb–O |
| 826.39 | A | 840.28 | 812.57 | 8.61 ± 0.24 | 1.40 | O 97%; stretches Sb–O |
| 832.09 | A | 846.38 | 817.88 | 8.86 ± 0.24 | 1.43 | O 96%; stretches Sb–O |
| 833.88 | A | 847.91 | 819.90 | 8.70 ± 0.24 | 1.40 | O 97%; stretches Sb–O |

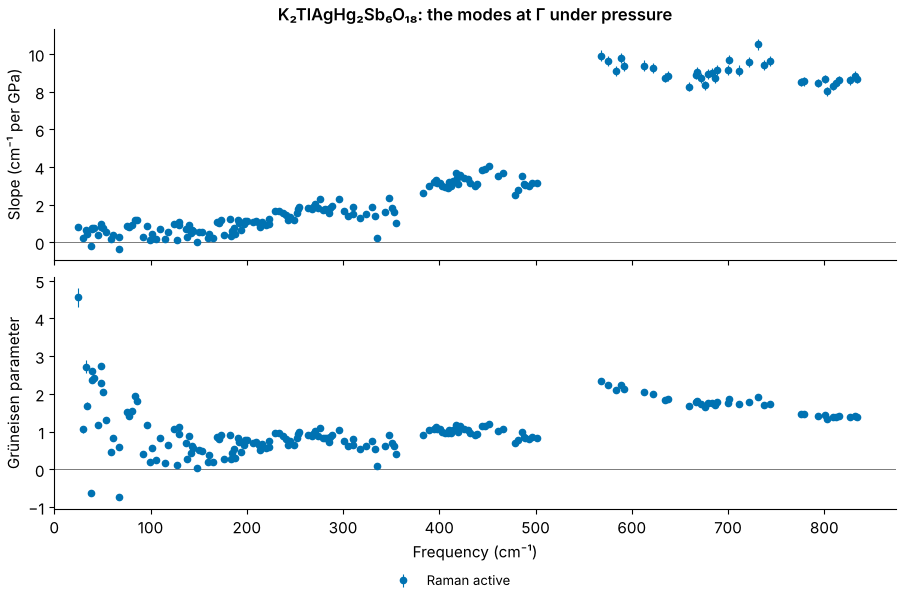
The slope with pressure (top) and the Grüneisen parameter (bottom) of each mode at Γ of ordering F1-1 (P1). An error bar is half the difference between the slopes from squeezing and from stretching.

The error bars are numerical, and rounded up. They leave out the functional's own error, which is usually the larger, and all effects of temperature.

```
Our DFT code, r²SCAN+rVV10, the forces in the squeezed cell: 60 atoms (P1 at rest), 4×3×3 k-points, 500 eV, 6 s (median of 361 runs) on one NVIDIA GB200 GPU
Our DFT code, r²SCAN+rVV10, the forces in the stretched cell: 60 atoms (P1 at rest), 4×3×3 k-points, 500 eV, 6 s (median of 361 runs) on one NVIDIA GB200 GPU
```
